# Simulated properties of KTlV6Ag2Au2O18, polymorph F1 (part 2 of 6)

The nominal charges in KTlV6Ag2Au2O18 are K +1, Tl +1, V +5, Ag +1, Au +1 and O -2. A structure search gave the polymorphs and their orderings their names. “The learned potential” is the interatomic potential of that search. PET-MAD and PET-OMat are open learned potentials, and are named wherever they're used. Our DFT code, like VASP, is a plane-wave DFT code. These logs supplement a report on the compound, whose other calculations supply the inputs that aren't derived here.

F1-3, an ordering of polymorph F1, as relaxed in r²SCAN+rVV10 with no U, in fractional coordinates:
P1; a 8.612, b 9.819, c 10.633, α 110.7, β 104.2, γ 92.2
K 0.010 0.514 0.497
K 0.004 0.517 0.836
Tl 0.842 0.085 0.679
Tl 0.839 0.096 0.317
V 0.577 0.359 0.543
V 0.244 0.282 0.622
V 0.440 0.622 0.772
V 0.742 0.720 0.696
V 0.573 0.348 0.872
V 0.258 0.279 0.954
V 0.442 0.628 0.106
V 0.742 0.716 0.027
V 0.566 0.352 0.210
V 0.246 0.288 0.289
V 0.440 0.632 0.441
V 0.740 0.718 0.360
Ag 0.420 0.968 0.049
Ag 0.418 0.966 0.719
Ag 0.420 0.973 0.382
Ag 0.111 0.637 0.224
Au 0.905 0.368 0.095
Au 0.110 0.917 0.815
Au 0.105 0.921 0.158
Au 0.108 0.918 0.484
O 0.706 0.663 0.837
O 0.257 0.524 0.710
O 0.604 0.184 0.488
O 0.949 0.737 0.734
O 0.287 0.320 0.476
O 0.051 0.278 0.597
O 0.517 0.386 0.706
O 0.759 0.451 0.601
O 0.502 0.603 0.611
O 0.273 0.097 0.563
O 0.696 0.885 0.744
O 0.408 0.795 0.824
O 0.697 0.664 0.169
O 0.259 0.529 0.039
O 0.601 0.177 0.814
O 0.954 0.732 0.079
O 0.322 0.314 0.811
O 0.064 0.277 0.903
O 0.512 0.375 0.037
O 0.767 0.442 0.952
O 0.510 0.600 0.944
O 0.282 0.093 0.899
O 0.699 0.882 0.075
O 0.408 0.801 0.153
O 0.695 0.672 0.503
O 0.249 0.540 0.371
O 0.599 0.179 0.172
O 0.949 0.735 0.406
O 0.308 0.317 0.144
O 0.046 0.292 0.233
O 0.492 0.385 0.373
O 0.746 0.451 0.286
O 0.500 0.607 0.278
O 0.264 0.103 0.235
O 0.698 0.887 0.402
O 0.414 0.806 0.494
K has 9 O at 2.64–3.11 Å (uncounted ones from 3.18); Tl has 6 O at 2.61–3.08 Å; V has 4 or 5 O at 1.61–2.18 Å (uncounted ones from 2.20); Ag has 4 or 6 O at 2.24–2.65 Å; Au has 2 O at 1.98–2.05 Å.
By those neighbours, the K polyhedra share faces with one another and form isolated groups; the Tl polyhedra share faces with one another and form isolated groups; the V polyhedra share corners and edges with one another and form chains; the Ag polyhedra share edges with one another and form isolated groups and chains; no two Au share an anion. All the bonds between cations and anions together form a three-dimensional network.

F1-2, one ordering of polymorph F1, as relaxed in r²SCAN+rVV10 with no U, in fractional coordinates:
P1; a 8.594, b 9.846, c 10.639, α 110.8, β 104.2, γ 92.1
K 0.008 0.512 0.829
K 0.003 0.515 0.169
Tl 0.838 0.087 0.014
Tl 0.844 0.093 0.652
V 0.569 0.351 0.543
V 0.248 0.280 0.621
V 0.437 0.636 0.776
V 0.734 0.723 0.696
V 0.571 0.361 0.876
V 0.249 0.281 0.955
V 0.436 0.623 0.106
V 0.744 0.718 0.029
V 0.572 0.350 0.206
V 0.251 0.282 0.290
V 0.444 0.628 0.439
V 0.744 0.709 0.359
Ag 0.422 0.969 0.058
Ag 0.423 0.974 0.717
Ag 0.422 0.969 0.382
Ag 0.900 0.365 0.431
Au 0.103 0.634 0.562
Au 0.106 0.922 0.828
Au 0.110 0.918 0.144
Au 0.109 0.914 0.497
O 0.687 0.671 0.836
O 0.240 0.547 0.694
O 0.600 0.179 0.505
O 0.941 0.745 0.758
O 0.307 0.316 0.478
O 0.051 0.283 0.582
O 0.495 0.390 0.706
O 0.752 0.447 0.611
O 0.498 0.608 0.611
O 0.268 0.096 0.565
O 0.690 0.890 0.736
O 0.415 0.809 0.831
O 0.716 0.665 0.173
O 0.251 0.532 0.047
O 0.606 0.190 0.824
O 0.951 0.737 0.062
O 0.300 0.322 0.811
O 0.054 0.281 0.923
O 0.508 0.389 0.039
O 0.753 0.460 0.938
O 0.494 0.606 0.944
O 0.275 0.097 0.894
O 0.698 0.883 0.078
O 0.413 0.798 0.162
O 0.698 0.664 0.505
O 0.264 0.522 0.363
O 0.603 0.179 0.144
O 0.962 0.722 0.428
O 0.314 0.313 0.144
O 0.055 0.281 0.252
O 0.513 0.373 0.370
O 0.760 0.447 0.277
O 0.514 0.602 0.278
O 0.277 0.097 0.232
O 0.708 0.877 0.407
O 0.405 0.799 0.482
K has 8 or 9 O at 2.63–2.95 Å; Tl has 6 O at 2.66–3.15 Å; V has 4 or 5 O at 1.61–2.16 Å (uncounted ones from 2.19); Ag has 4 or 6 O at 2.20–2.63 Å; Au has 2 O at 1.98–2.08 Å.
By those neighbours, the K polyhedra share faces with one another and form isolated groups; the Tl polyhedra share faces with one another and form isolated groups; the V polyhedra share corners and edges with one another and form chains; the Ag polyhedra share edges with one another and form isolated groups and chains; the Au polyhedra share corners with one another and form isolated groups. All the bonds between cations and anions together form a three-dimensional network.

A calculation below may use another cell or other axes, or relax the structure again.

## Vibrations at the zone centre, in DFT: polymorph F1 of KTlV6Ag2Au2O18

Polymorph F1 of KTlV6Ag2Au2O18 has several orderings, and each that is calculated stands for those nearest to it. At 300 K, ordering F1-3 (P1) stands for 68% and ordering F1-2 (P1) stands for 32% of the polymorph.

### Ordering F1-3 (P1)

#### The relaxed cell

Frequencies are curvatures of the energy at its minimum, and a low one moves a lot with a small error in the structure. So the cell and the atoms were relaxed again with the settings that give the forces: r²SCAN+rVV10 in our DFT code, with projector-augmented waves up to 500 eV and a mesh of 4×3×3 k-points through Γ. All the runs here are without spin polarisation or spin–orbit coupling. Our DFT code's steps follow, between which the energy can also shift slightly as the basis follows the cell. The aim was forces under 0.004 eV/Å and stresses under 0.01 GPa.

| Step | Energy above the lowest (meV/atom) | Largest force component (eV/Å) | Pressure (GPa) |
| --- | --- | --- | --- |
| 1 | 0.032 | 0.0664 | -0.127 |
| 2 | 0.005 | 0.0339 | -0.017 |
| 3 | 0.000 | 0.0094 | 0.010 |
| 4 | 0.000 | 0.0055 | 0.003 |
| 5 | 0.000 | 0.0058 | 0.004 |
| 6 | 0.000 | 0.0032 | -0.002 |
| 7 | 0.004 | 0.0032 | -0.002 |

The volume went from 13.463 to 13.458 Å³ per atom. The total energy at rest is -2742.0483 eV per atom, which compares only with runs of the same build and settings. The space group is P1 and the point group 1. The gap on this mesh is 1.64 eV. The primitive cell that it returned, averaged over that symmetry, has these vectors, as rows in Å. They fix the Cartesian axes x, y and z of every tensor below:

```
 8.6154  -0.0009   0.0001
-0.3764   9.8086   0.0002
-2.6021  -3.8583   9.5556
```

| Atom | Fractional coordinates in the primitive cell |
| --- | --- |
| O1 | 0.70607 0.66311 0.83703 |
| O2 | 0.25638 0.52434 0.71005 |
| O3 | 0.60466 0.18450 0.48838 |
| O4 | 0.94951 0.73693 0.73390 |
| O5 | 0.28639 0.32065 0.47590 |
| O6 | 0.05073 0.27794 0.59697 |
| O7 | 0.51695 0.38572 0.70634 |
| O8 | 0.75874 0.45179 0.60117 |
| O9 | 0.50184 0.60372 0.61089 |
| O10 | 0.27267 0.09650 0.56190 |
| O11 | 0.69694 0.88552 0.74444 |
| O12 | 0.40888 0.79468 0.82488 |
| O13 | 0.69755 0.66372 0.16893 |
| O14 | 0.25899 0.52848 0.03864 |
| O15 | 0.60112 0.17625 0.81313 |
| O16 | 0.95413 0.73238 0.07925 |
| O17 | 0.32141 0.31374 0.81126 |
| O18 | 0.06390 0.27710 0.90317 |
| O19 | 0.51175 0.37492 0.03729 |
| O20 | 0.76729 0.44201 0.95212 |
| O21 | 0.51057 0.59996 0.94437 |
| O22 | 0.28143 0.09232 0.89931 |
| O23 | 0.69930 0.88190 0.07465 |
| O24 | 0.40834 0.80069 0.15311 |
| O25 | 0.69474 0.67225 0.50336 |
| O26 | 0.24955 0.54015 0.37058 |
| O27 | 0.59894 0.17908 0.17177 |
| O28 | 0.94852 0.73544 0.40623 |
| O29 | 0.30848 0.31687 0.14376 |
| O30 | 0.04633 0.29281 0.23189 |
| O31 | 0.49165 0.38496 0.37313 |
| O32 | 0.74579 0.45098 0.28605 |
| O33 | 0.50014 0.60701 0.27771 |
| O34 | 0.26341 0.10297 0.23490 |
| O35 | 0.69837 0.88672 0.40185 |
| O36 | 0.41433 0.80653 0.49414 |
| K1 | 0.00966 0.51394 0.49714 |
| K2 | 0.00363 0.51661 0.83643 |
| V1 | 0.57678 0.35870 0.54295 |
| V2 | 0.24403 0.28194 0.62219 |
| V3 | 0.43961 0.62178 0.77209 |
| V4 | 0.74179 0.72013 0.69627 |
| V5 | 0.57269 0.34722 0.87177 |
| V6 | 0.25788 0.27857 0.95401 |
| V7 | 0.44193 0.62804 0.10551 |
| V8 | 0.74181 0.71592 0.02761 |
| V9 | 0.56558 0.35121 0.21016 |
| V10 | 0.24614 0.28814 0.28894 |
| V11 | 0.43978 0.63202 0.44121 |
| V12 | 0.73952 0.71855 0.36009 |
| Ag1 | 0.41907 0.96828 0.04944 |
| Ag2 | 0.41741 0.96543 0.71889 |
| Ag3 | 0.42051 0.97316 0.38242 |
| Ag4 | 0.11113 0.63760 0.22388 |
| Au1 | 0.90471 0.36821 0.09441 |
| Au2 | 0.11016 0.91658 0.81437 |
| Au3 | 0.10502 0.92056 0.15837 |
| Au4 | 0.10734 0.91765 0.48432 |
| Tl1 | 0.84230 0.08481 0.67920 |
| Tl2 | 0.83851 0.09521 0.31676 |

#### Displaced cells and force constants

Each atom that symmetry doesn't relate to an earlier one was moved by 0.015 Å, in as many directions as its site's symmetry needs, and in both senses unless symmetry turns one into the other. That takes 360 cells, where there would be 360 without symmetry. Our DFT code returned these energies in eV (at zero smearing) and forces along x, y and z in eV/Å, with the shifts in Å:

```
at rest; energy -164522.895584
O1 0.00159 0.00187 0.00056
O2 0.00055 0.00160 0.00142
O3 -0.00018 -0.00036 0.00011
O4 0.00095 0.00001 -0.00032
O5 -0.00289 0.00123 -0.00118
O6 0.00145 0.00077 0.00050
O7 -0.00018 0.00075 -0.00030
O8 0.00014 -0.00011 -0.00014
O9 0.00144 -0.00081 0.00055
O10 0.00041 -0.00043 -0.00017
O11 -0.00052 0.00100 -0.00032
O12 0.00005 0.00010 -0.00005
O13 -0.00046 -0.00123 0.00029
O14 0.00036 -0.00079 -0.00007
O15 0.00018 0.00071 -0.00021
O16 0.00115 -0.00133 0.00117
O17 0.00132 0.00049 0.00003
O18 -0.00027 -0.00003 0.00095
O19 -0.00003 -0.00032 0.00123
O20 -0.00132 0.00119 -0.00145
O21 0.00107 0.00068 0.00038
O22 0.00114 -0.00072 -0.00024
O23 -0.00036 0.00069 0.00059
O24 -0.00021 -0.00031 0.00048
O25 -0.00276 -0.00077 -0.00187
O26 -0.00023 0.00123 -0.00112
O27 0.00018 -0.00028 0.00024
O28 0.00118 -0.00109 0.00002
O29 0.00087 -0.00014 -0.00089
O30 0.00011 -0.00089 0.00180
O31 -0.00087 -0.00035 0.00008
O32 0.00082 -0.00070 -0.00026
O33 0.00085 -0.00058 -0.00081
O34 0.00049 -0.00029 -0.00093
O35 0.00028 -0.00011 -0.00012
O36 -0.00058 0.00010 -0.00056
K1 0.00015 -0.00063 0.00000
K2 0.00044 -0.00020 -0.00023
V1 0.00131 0.00134 0.00069
V2 -0.00252 -0.00234 -0.00155
V3 -0.00275 -0.00214 -0.00136
V4 -0.00142 -0.00082 0.00254
V5 0.00037 -0.00122 0.00054
V6 -0.00234 0.00153 -0.00046
V7 0.00014 -0.00016 0.00056
V8 -0.00061 -0.00015 -0.00165
V9 -0.00085 0.00013 -0.00178
V10 0.00067 -0.00050 0.00152
V11 0.00108 0.00134 0.00120
V12 -0.00128 0.00319 -0.00029
Ag1 -0.00019 -0.00008 -0.00029
Ag2 0.00000 -0.00020 0.00030
Ag3 -0.00035 -0.00020 -0.00018
Ag4 0.00049 -0.00033 0.00039
Au1 0.00026 -0.00019 0.00030
Au2 0.00081 0.00009 -0.00013
Au3 0.00015 0.00000 0.00047
Au4 0.00102 0.00019 0.00023
Tl1 -0.00007 0.00035 0.00011
Tl2 -0.00023 0.00026 -0.00028

O1 moved by 0.01500 0.00000 0.00000; energy -164522.894648
O1 -0.12596 -0.03468 0.06068
O2 0.01590 0.02293 0.01307
O3 -0.00062 -0.00150 -0.00019
O4 0.02541 0.01304 -0.01252
O5 -0.00394 0.00135 0.00093
O6 0.00286 0.00248 0.00090
O7 -0.00025 0.00935 0.00589
O8 -0.00440 -0.00797 -0.01162
O9 -0.00256 -0.00843 0.02784
O10 -0.00050 0.00228 0.00080
O11 -0.01039 0.01160 0.00253
O12 0.01093 -0.00834 0.00067
O13 0.00144 0.00041 -0.00280
O14 0.00286 0.00080 0.00050
O15 -0.00086 0.00271 0.00039
O16 0.00132 -0.00296 0.01860
O17 0.00176 0.00285 -0.00140
O18 0.00075 -0.00019 0.00186
O19 0.00000 0.00132 0.00061
O20 -0.00417 -0.00112 -0.00097
O21 0.03433 0.02693 -0.03531
O22 0.00208 0.00175 0.00099
O23 -0.00150 -0.00433 -0.00985
O24 0.00062 -0.00158 -0.00081
O25 -0.00246 0.00329 -0.02652
O26 -0.00054 0.00058 -0.00130
O27 0.00027 -0.00109 -0.00018
O28 0.00239 -0.00079 -0.00076
O29 0.00066 0.00026 -0.00040
O30 0.00027 -0.00092 0.00191
O31 -0.00134 0.00019 -0.00054
O32 0.00014 -0.00158 -0.00162
O33 -0.00107 0.00138 -0.00556
O34 0.00076 0.00028 -0.00055
O35 -0.00028 0.00153 -0.00096
O36 -0.00110 -0.00086 -0.00115
K1 -0.00165 0.00047 0.00026
K2 -0.00272 0.00340 -0.00060
V1 0.01149 0.00475 -0.00062
V2 0.00023 -0.01081 -0.00495
V3 -0.01539 -0.02869 -0.02288
V4 0.03984 0.01333 0.00228
V5 0.00404 -0.00633 0.00200
V6 -0.00351 -0.00212 -0.00074
V7 -0.00333 -0.00337 0.01195
V8 0.03141 -0.00024 -0.01840
V9 -0.00034 0.00061 -0.00001
V10 0.00119 -0.00059 0.00000
V11 0.00664 0.00571 -0.00058
V12 -0.00467 -0.00310 0.01026
Ag1 -0.00133 0.00103 0.00051
Ag2 0.00081 0.00053 -0.00012
Ag3 -0.00012 -0.00019 0.00020
Ag4 -0.00076 0.00049 0.00021
Au1 0.00016 -0.00004 0.00018
Au2 -0.00283 -0.00262 -0.00279
Au3 -0.00132 -0.00137 -0.00018
Au4 0.00048 -0.00030 -0.00013
Tl1 -0.00096 -0.00197 0.00024
Tl2 -0.00020 0.00049 0.00082

O1 moved by -0.01500 0.00000 0.00000; energy -164522.894585
O1 0.13220 0.03850 -0.05776
O2 -0.01536 -0.02048 -0.01058
O3 0.00028 0.00077 0.00039
O4 -0.02275 -0.01261 0.01156
O5 -0.00182 0.00113 -0.00336
O6 0.00003 -0.00099 0.00006
O7 -0.00006 -0.00794 -0.00650
O8 0.00466 0.00774 0.01133
O9 0.00571 0.00675 -0.02672
O10 0.00135 -0.00321 -0.00116
O11 0.00918 -0.00969 -0.00297
O12 -0.01124 0.00888 -0.00073
O13 -0.00210 -0.00254 0.00296
O14 -0.00212 -0.00236 -0.00062
O15 0.00124 -0.00128 -0.00079
O16 0.00106 0.00026 -0.01612
O17 0.00090 -0.00190 0.00148
O18 -0.00129 0.00013 0.00004
O19 -0.00004 -0.00196 0.00188
O20 0.00156 0.00364 -0.00194
O21 -0.03274 -0.02627 0.03689
O22 0.00019 -0.00314 -0.00143
O23 0.00091 0.00556 0.01090
O24 -0.00105 0.00099 0.00179
O25 -0.00296 -0.00476 0.02269
O26 0.00008 0.00188 -0.00093
O27 0.00010 0.00053 0.00067
O28 -0.00006 -0.00139 0.00077
O29 0.00109 -0.00054 -0.00134
O30 -0.00007 -0.00087 0.00168
O31 -0.00040 -0.00088 0.00069
O32 0.00150 0.00021 0.00110
O33 0.00281 -0.00253 0.00394
O34 0.00022 -0.00089 -0.00132
O35 0.00085 -0.00177 0.00069
O36 -0.00006 0.00103 0.00000
K1 0.00197 -0.00173 -0.00022
K2 0.00388 -0.00391 0.00010
V1 -0.00891 -0.00209 0.00198
V2 -0.00541 0.00635 0.00195
V3 0.00708 0.02514 0.01950
V4 -0.04288 -0.01463 0.00197
V5 -0.00340 0.00383 -0.00098
V6 -0.00115 0.00516 -0.00024
V7 0.00350 0.00304 -0.01094
V8 -0.03279 -0.00049 0.01486
V9 -0.00139 -0.00036 -0.00355
V10 0.00016 -0.00040 0.00307
V11 -0.00447 -0.00300 0.00298
V12 0.00211 0.00945 -0.01058
Ag1 0.00093 -0.00119 -0.00113
Ag2 -0.00082 -0.00096 0.00073
Ag3 -0.00059 -0.00020 -0.00055
Ag4 0.00174 -0.00114 0.00058
Au1 0.00037 -0.00035 0.00043
Au2 0.00441 0.00275 0.00244
Au3 0.00163 0.00137 0.00114
Au4 0.00157 0.00070 0.00060
Tl1 0.00082 0.00267 -0.00001
Tl2 -0.00026 0.00006 -0.00133

O1 moved by -0.00058 0.01499 0.00000; energy -164522.894461
O1 -0.03078 -0.15318 0.08902
O2 0.00128 0.00233 0.00270
O3 -0.00105 0.00111 0.00019
O4 0.02031 -0.00040 -0.00247
O5 -0.00243 0.00091 -0.00107
O6 0.00249 0.00100 0.00031
O7 0.00518 0.01062 0.00757
O8 -0.00152 -0.00060 0.00575
O9 -0.00644 -0.00731 -0.00993
O10 0.00055 0.00087 0.00034
O11 0.00045 0.03494 -0.01514
O12 -0.00448 -0.00402 -0.00089
O13 0.00348 0.00337 -0.00852
O14 0.00092 0.00043 -0.00035
O15 -0.00107 0.00543 0.00185
O16 -0.00704 -0.00322 -0.00462
O17 0.00337 0.00168 -0.00045
O18 -0.00030 0.00066 0.00173
O19 0.00160 0.00097 -0.00061
O20 0.00116 0.01627 -0.00685
O21 0.02652 0.00794 -0.01709
O22 0.00137 0.00298 0.00127
O23 0.00051 -0.00983 0.01496
O24 0.00041 -0.00119 -0.00038
O25 -0.00216 0.00425 -0.03476
O26 -0.00193 -0.00051 -0.00308
O27 0.00026 -0.00073 0.00006
O28 0.00286 -0.00058 -0.00156
O29 0.00077 -0.00033 0.00002
O30 -0.00060 -0.00095 0.00127
O31 -0.00050 -0.00188 -0.00009
O32 0.00059 -0.00146 -0.00187
O33 0.00043 0.00165 -0.00777
O34 0.00046 -0.00141 -0.00108
O35 0.00005 0.00184 -0.00146
O36 -0.00129 -0.00005 -0.00177
K1 -0.00038 0.00056 0.00086
K2 0.00240 0.00100 -0.00162
V1 0.00225 0.00369 -0.00403
V2 -0.00498 -0.00326 -0.00283
V3 -0.01469 0.01757 -0.01127
V4 0.01820 0.06772 -0.02332
V5 -0.00594 -0.01009 -0.00014
V6 -0.00246 -0.00287 -0.00156
V7 -0.00192 -0.00279 0.00885
V8 -0.00766 0.02607 0.00070
V9 -0.00074 0.00024 0.00008
V10 0.00100 0.00139 0.00192
V11 0.00624 0.00268 0.00787
V12 -0.00715 -0.00517 0.01641
Ag1 -0.00064 0.00054 -0.00108
Ag2 0.00159 -0.00156 0.00056
Ag3 -0.00023 -0.00073 0.00035
Ag4 0.00066 -0.00069 0.00174
Au1 0.00170 -0.00069 0.00192
Au2 -0.00108 -0.00199 -0.00151
Au3 0.00097 0.00110 -0.00002
Au4 0.00082 -0.00026 -0.00012
Tl1 -0.00127 -0.00429 0.00026
Tl2 -0.00012 0.00026 0.00081

O1 moved by 0.00058 -0.01499 0.00000; energy -164522.894415
O1 0.03250 0.15514 -0.08325
O2 -0.00005 0.00103 0.00024
O3 0.00069 -0.00182 0.00001
O4 -0.01796 0.00034 0.00188
O5 -0.00335 0.00156 -0.00130
O6 0.00042 0.00057 0.00068
O7 -0.00571 -0.00935 -0.00836
O8 0.00183 0.00041 -0.00599
O9 0.00937 0.00546 0.01139
O10 0.00026 -0.00171 -0.00067
O11 -0.00146 -0.03155 0.01386
O12 0.00454 0.00419 0.00079
O13 -0.00416 -0.00558 0.00874
O14 -0.00018 -0.00198 0.00022
O15 0.00143 -0.00398 -0.00224
O16 0.00923 0.00062 0.00679
O17 -0.00073 -0.00068 0.00049
O18 -0.00022 -0.00071 0.00019
O19 -0.00166 -0.00158 0.00310
O20 -0.00374 -0.01422 0.00415
O21 -0.02445 -0.00635 0.01785
O22 0.00091 -0.00438 -0.00173
O23 -0.00131 0.01126 -0.01379
O24 -0.00083 0.00058 0.00134
O25 -0.00331 -0.00564 0.03041
O26 0.00146 0.00295 0.00084
O27 0.00010 0.00016 0.00042
O28 -0.00048 -0.00160 0.00158
O29 0.00098 0.00005 -0.00177
O30 0.00082 -0.00084 0.00234
O31 -0.00124 0.00119 0.00025
O32 0.00105 0.00007 0.00133
O33 0.00127 -0.00278 0.00608
O34 0.00052 0.00081 -0.00078
O35 0.00051 -0.00204 0.00119
O36 0.00012 0.00021 0.00063
K1 0.00066 -0.00180 -0.00085
K2 -0.00144 -0.00145 0.00115
V1 0.00031 -0.00108 0.00536
V2 -0.00002 -0.00151 -0.00028
V3 0.00889 -0.02217 0.00830
V4 -0.01961 -0.06782 0.02540
V5 0.00669 0.00750 0.00119
V6 -0.00222 0.00589 0.00061
V7 0.00208 0.00243 -0.00768
V8 0.00627 -0.02689 -0.00441
V9 -0.00097 0.00003 -0.00363
V10 0.00034 -0.00236 0.00111
V11 -0.00396 0.00008 -0.00547
V12 0.00452 0.01143 -0.01664
Ag1 0.00024 -0.00069 0.00049
Ag2 -0.00155 0.00116 0.00004
Ag3 -0.00047 0.00032 -0.00069
Ag4 0.00032 0.00003 -0.00095
Au1 -0.00120 0.00030 -0.00134
Au2 0.00265 0.00211 0.00122
Au3 -0.00065 -0.00109 0.00098
Au4 0.00122 0.00064 0.00058
Tl1 0.00107 0.00490 -0.00003
Tl2 -0.00035 0.00027 -0.00134

O1 moved by -0.00367 -0.00545 0.01349; energy -164522.892594
O1 0.09906 0.14359 -0.35821
O2 0.00044 0.00355 0.00046
O3 -0.00088 0.00480 0.00306
O4 -0.03697 -0.00411 0.00077
O5 -0.00186 0.00148 0.00291
O6 0.00066 0.00065 0.00206
O7 0.00188 0.00418 -0.00778
O8 0.00493 0.01518 0.01781
O9 0.02974 -0.00617 0.04935
O10 0.00069 -0.00039 0.00001
O11 0.00992 -0.04171 -0.00020
O12 0.00013 0.00300 -0.00454
O13 -0.02626 -0.03205 0.04506
O14 -0.00224 -0.00541 -0.00197
O15 0.00172 -0.00577 -0.00421
O16 0.03644 -0.00563 0.02351
O17 -0.00036 -0.00075 -0.00107
O18 -0.00098 -0.00073 -0.00075
O19 -0.00091 -0.00329 0.00110
O20 -0.00561 -0.01506 -0.00167
O21 -0.04899 -0.02465 0.02123
O22 0.00081 -0.00726 -0.00358
O23 -0.01648 0.03547 0.02400
O24 -0.00153 -0.00033 0.00170
O25 -0.00605 -0.01284 0.05869
O26 0.00379 0.00444 0.00404
O27 -0.00114 0.00330 0.00149
O28 -0.00057 -0.00279 0.00531
O29 0.00140 0.00041 -0.00314
O30 0.00190 -0.00073 0.00286
O31 -0.00061 -0.00031 0.00641
O32 0.00114 -0.00085 0.00285
O33 -0.00360 -0.00728 0.01671
O34 0.00049 0.00596 0.00139
O35 -0.00114 -0.00143 0.00491
O36 0.00106 -0.00127 0.00227
K1 0.00154 -0.00216 -0.00285
K2 0.00049 -0.00297 0.00570
V1 -0.01143 -0.01137 -0.00461
V2 -0.00202 -0.00335 -0.00140
V3 -0.01373 -0.01798 0.03103
V4 -0.03689 -0.05878 0.04245
V5 0.00623 0.00804 0.01362
V6 -0.00244 0.00980 0.00415
V7 0.01108 0.00880 -0.01080
V8 -0.00198 0.00203 0.10184
V9 0.00113 -0.00102 -0.00699
V10 -0.00115 -0.00713 -0.00417
V11 -0.00466 0.00545 -0.02200
V12 0.01253 0.02140 -0.04941
Ag1 0.00282 -0.00247 0.00151
Ag2 -0.00282 0.00182 0.00017
Ag3 -0.00076 -0.00006 -0.00255
Ag4 -0.00057 0.00172 -0.00306
Au1 -0.00135 0.00007 -0.00083
Au2 0.00446 0.00356 0.00382
Au3 -0.00333 -0.00402 -0.00052
Au4 0.00043 0.00011 0.00066
Tl1 0.00261 0.00680 -0.00067
Tl2 -0.00019 -0.00341 -0.00786

O1 moved by 0.00367 0.00545 -0.01349; energy -164522.892617
O1 -0.09740 -0.14666 0.35492
O2 0.00115 0.00038 0.00278
O3 0.00046 -0.00542 -0.00280
O4 0.04017 0.00413 -0.00105
O5 -0.00392 0.00097 -0.00513
O6 0.00230 0.00096 -0.00101
O7 -0.00210 -0.00226 0.00738
O8 -0.00453 -0.01555 -0.01806
O9 -0.02769 0.00434 -0.04858
O10 0.00010 -0.00032 -0.00029
O11 -0.01169 0.04503 0.00014
O12 0.00035 -0.00310 0.00443
O13 0.02499 0.02916 -0.04391
O14 0.00293 0.00380 0.00176
O15 -0.00139 0.00730 0.00382
O16 -0.03285 0.00289 -0.02086
O17 0.00304 0.00182 0.00103
O18 0.00044 0.00069 0.00267
O19 0.00092 0.00269 0.00127
O20 0.00303 0.01743 -0.00135
O21 0.05015 0.02573 -0.02075
O22 0.00149 0.00589 0.00312
O23 0.01518 -0.03264 -0.02267
O24 0.00111 -0.00032 -0.00075
O25 0.00056 0.01143 -0.06307
O26 -0.00430 -0.00200 -0.00632
O27 0.00146 -0.00378 -0.00098
O28 0.00305 0.00059 -0.00522
O29 0.00035 -0.00069 0.00136
O30 -0.00167 -0.00105 0.00073
O31 -0.00111 -0.00042 -0.00612
O32 0.00049 -0.00057 -0.00338
O33 0.00524 0.00610 -0.01835
O34 0.00049 -0.00644 -0.00320
O35 0.00164 0.00132 -0.00511
O36 -0.00223 0.00145 -0.00339
K1 -0.00128 0.00095 0.00281
K2 0.00056 0.00252 -0.00610
V1 0.01405 0.01390 0.00553
V2 -0.00298 -0.00169 -0.00187
V3 0.00574 0.01271 -0.03476
V4 0.03935 0.06539 -0.04826
V5 -0.00563 -0.01087 -0.01229
V6 -0.00226 -0.00680 -0.00500
V7 -0.01078 -0.00906 0.01214
V8 -0.00078 -0.00471 -0.08966
V9 -0.00280 0.00124 0.00344
V10 0.00248 0.00611 0.00708
V11 0.00691 -0.00260 0.02427
V12 -0.01507 -0.01508 0.04874
Ag1 -0.00315 0.00230 -0.00204
Ag2 0.00290 -0.00220 0.00041
Ag3 0.00006 -0.00037 0.00218
Ag4 0.00147 -0.00229 0.00380
Au1 0.00189 -0.00046 0.00147
Au2 -0.00294 -0.00350 -0.00419
Au3 0.00357 0.00390 0.00144
Au4 0.00157 0.00024 -0.00021
Tl1 -0.00282 -0.00627 0.00087
Tl2 -0.00030 0.00382 0.00717

O2 moved by 0.01500 0.00000 0.00000; energy -164522.892544
O1 0.01734 0.00313 0.00498
O2 -0.40923 -0.15028 -0.14212
O3 -0.00038 -0.00140 -0.00082
O4 0.01071 -0.00446 -0.00057
O5 -0.00853 -0.00184 0.00421
O6 0.00131 0.02183 0.01055
O7 0.01815 -0.01381 -0.00178
O8 0.00487 -0.00015 0.00038
O9 0.02015 0.01024 -0.02027
O10 -0.00555 0.01287 0.00394
O11 0.00174 0.00105 -0.00123
O12 -0.02793 0.04078 0.01055
O13 -0.00071 -0.00258 0.00380
O14 -0.00368 -0.00191 -0.00419
O15 -0.00032 0.00035 -0.00039
O16 0.00562 -0.00228 0.00224
O17 -0.00313 0.00888 -0.00937
O18 -0.00138 0.00161 0.00007
O19 -0.00113 -0.00164 0.00132
O20 0.00048 0.00070 -0.00157
O21 0.00135 -0.00818 0.02157
O22 -0.00002 0.00433 0.00056
O23 0.00091 0.00068 0.00248
O24 -0.00068 -0.00140 0.00094
O25 -0.00050 0.00025 -0.00450
O26 -0.00428 -0.00085 -0.00170
O27 0.00018 0.00055 0.00092
O28 0.00372 -0.00215 0.00138
O29 -0.00021 -0.00065 -0.00093
O30 -0.00002 -0.00085 0.00250
O31 -0.00136 -0.00125 -0.00146
O32 0.00319 -0.00072 0.00172
O33 0.00188 -0.00097 -0.00114
O34 -0.00005 0.00146 0.00054
O35 0.00056 0.00027 0.00007
O36 -0.00113 0.00123 -0.00141
K1 0.00241 -0.00024 0.00211
K2 -0.00106 -0.00020 0.00156
V1 -0.00109 0.00322 0.00617
V2 0.03511 -0.04671 -0.01587
V3 0.35568 0.13492 0.12911
V4 -0.01779 -0.00314 0.00631
V5 0.00422 0.00370 -0.00145
V6 -0.00238 -0.00532 0.00529
V7 0.00818 0.00372 -0.00222
V8 -0.00718 0.00281 -0.01073
V9 -0.00177 -0.00079 -0.00261
V10 0.00339 0.00061 -0.00507
V11 0.00415 -0.00188 0.01116
V12 -0.00457 0.00338 -0.00207
Ag1 0.00115 -0.00110 -0.00292
Ag2 0.00040 -0.00359 0.00214
Ag3 0.00037 -0.00058 -0.00074
Ag4 0.00060 0.00002 0.00023
Au1 -0.00009 -0.00019 0.00008
Au2 0.00127 0.00189 0.00018
Au3 0.00005 -0.00040 0.00035
Au4 -0.00004 -0.00087 -0.00028
Tl1 -0.00148 -0.00141 0.00041
Tl2 -0.00154 -0.00064 -0.00238

O2 moved by -0.01500 0.00000 0.00000; energy -164522.892625
O1 -0.01391 0.00061 -0.00376
O2 0.39080 0.14082 0.13433
O3 0.00001 0.00067 0.00103
O4 -0.00886 0.00452 -0.00009
O5 0.00262 0.00437 -0.00623
O6 0.00158 -0.02044 -0.00967
O7 -0.01828 0.01504 0.00115
O8 -0.00463 -0.00012 -0.00068
O9 -0.01706 -0.01172 0.02100
O10 0.00630 -0.01360 -0.00422
O11 -0.00278 0.00097 0.00057
O12 0.02677 -0.03958 -0.01055
O13 -0.00021 0.00009 -0.00320
O14 0.00439 0.00031 0.00402
O15 0.00067 0.00107 -0.00002
O16 -0.00329 -0.00037 0.00013
O17 0.00577 -0.00756 0.00921
O18 0.00086 -0.00167 0.00184
O19 0.00108 0.00100 0.00112
O20 -0.00316 0.00165 -0.00135
O21 0.00056 0.00933 -0.02065
O22 0.00229 -0.00566 -0.00102
O23 -0.00162 0.00071 -0.00128
O24 0.00025 0.00078 0.00005
O25 -0.00500 -0.00177 0.00071
O26 0.00376 0.00326 -0.00053
O27 0.00017 -0.00110 -0.00043
O28 -0.00133 -0.00004 -0.00132
O29 0.00193 0.00035 -0.00082
O30 0.00026 -0.00094 0.00111
O31 -0.00039 0.00054 0.00164
O32 -0.00155 -0.00068 -0.00225
O33 -0.00019 -0.00019 -0.00048
O34 0.00102 -0.00199 -0.00235
O35 0.00000 -0.00047 -0.00031
O36 -0.00004 -0.00102 0.00028
K1 -0.00237 -0.00087 -0.00254
K2 0.00141 -0.00032 -0.00176
V1 0.00386 -0.00047 -0.00484
V2 -0.04040 0.04109 0.01236
V3 -0.33985 -0.12657 -0.12066
V4 0.01492 0.00149 -0.00113
V5 -0.00336 -0.00619 0.00267
V6 -0.00236 0.00829 -0.00612
V7 -0.00785 -0.00401 0.00334
V8 0.00595 -0.00306 0.00733
V9 0.00008 0.00105 -0.00095
V10 -0.00201 -0.00156 0.00787
V11 -0.00188 0.00458 -0.00869
V12 0.00200 0.00299 0.00150
Ag1 -0.00151 0.00092 0.00227
Ag2 -0.00041 0.00311 -0.00150
Ag3 -0.00106 0.00017 0.00038
Ag4 0.00038 -0.00066 0.00054
Au1 0.00060 -0.00019 0.00051
Au2 0.00036 -0.00174 -0.00046
Au3 0.00025 0.00038 0.00059
Au4 0.00206 0.00123 0.00073
Tl1 0.00133 0.00210 -0.00019
Tl2 0.00106 0.00115 0.00181

O2 moved by -0.00058 0.01499 0.00000; energy -164522.894364
O1 0.02265 0.00333 0.00865
O2 -0.13148 -0.16884 -0.06690
O3 -0.00111 -0.00101 0.00013
O4 0.00352 0.00054 -0.00044
O5 -0.01171 -0.00042 0.02001
O6 0.00984 0.01799 0.01135
O7 -0.02072 0.00532 -0.00195
O8 -0.00076 -0.00332 -0.00112
O9 0.01623 0.00466 -0.01679
O10 -0.01007 0.02218 0.00670
O11 0.00036 0.00304 -0.00088
O12 0.02377 0.03429 0.02012
O13 -0.00097 -0.00284 0.00300
O14 -0.00146 -0.00303 -0.00246
O15 -0.00098 0.00166 -0.00058
O16 0.00482 -0.00188 0.00348
O17 -0.00330 0.02871 -0.02149
O18 0.00005 0.00060 0.00098
O19 0.00012 -0.00109 -0.00183
O20 -0.00259 -0.00082 -0.00333
O21 -0.00491 -0.01042 0.00995
O22 0.00062 0.00562 0.00041
O23 0.00049 0.00105 0.00250
O24 -0.00060 -0.00074 0.00125
O25 -0.00120 0.00059 -0.00616
O26 -0.00156 -0.00073 -0.00266
O27 0.00016 0.00014 0.00071
O28 0.00371 -0.00030 0.00081
O29 -0.00040 -0.00076 -0.00143
O30 0.00135 -0.00137 0.00215
O31 -0.00093 -0.00244 0.00041
O32 0.00068 -0.00132 -0.00109
O33 0.00196 -0.00123 -0.00171
O34 0.00003 0.00179 0.00120
O35 0.00027 0.00087 0.00019
O36 -0.00147 0.00265 -0.00082
K1 -0.00356 0.00268 -0.00479
K2 -0.00079 0.00228 0.00081
V1 0.00547 0.00878 -0.00232
V2 0.02613 -0.03190 -0.01442
V3 0.08493 0.10362 0.04946
V4 -0.00897 -0.00493 0.01018
V5 0.00611 -0.00052 0.00969
V6 -0.00647 -0.00616 0.00880
V7 0.00467 0.00378 -0.00204
V8 -0.00243 0.00370 -0.01389
V9 0.00018 0.00013 -0.00069
V10 0.00171 0.00265 -0.00736
V11 0.00178 -0.00217 0.01095
V12 -0.00370 0.00219 -0.00036
Ag1 0.00107 -0.00200 -0.00342
Ag2 0.00057 -0.00518 0.00195
Ag3 0.00079 -0.00101 -0.00119
Ag4 0.00064 -0.00008 0.00031
Au1 0.00001 -0.00029 0.00037
Au2 0.00137 -0.00249 -0.00162
Au3 -0.00023 -0.00085 0.00008
Au4 -0.00151 -0.00203 -0.00090
Tl1 -0.00097 -0.00202 0.00035
Tl2 -0.00123 -0.00054 -0.00231

O2 moved by 0.00058 -0.01499 0.00000; energy -164522.894299
O1 -0.01952 0.00046 -0.00755
O2 0.12847 0.17531 0.06866
O3 0.00076 0.00031 0.00009
O4 -0.00165 -0.00052 -0.00020
O5 0.00606 0.00305 -0.02262
O6 -0.00744 -0.01677 -0.01069
O7 0.02058 -0.00375 0.00138
O8 0.00107 0.00314 0.00086
O9 -0.01348 -0.00639 0.01801
O10 0.01121 -0.02378 -0.00719
O11 -0.00140 -0.00108 0.00023
O12 -0.02293 -0.03343 -0.01956
O13 0.00005 0.00039 -0.00248
O14 0.00219 0.00150 0.00232
O15 0.00137 -0.00024 0.00017
O16 -0.00255 -0.00077 -0.00116
O17 0.00612 -0.02863 0.02230
O18 -0.00062 -0.00065 0.00091
O19 -0.00017 0.00047 0.00433
O20 -0.00001 0.00323 0.00044
O21 0.00688 0.01183 -0.00943
O22 0.00167 -0.00717 -0.00090
O23 -0.00120 0.00031 -0.00135
O24 0.00018 0.00014 -0.00029
O25 -0.00433 -0.00214 0.00248
O26 0.00110 0.00319 0.00045
O27 0.00019 -0.00069 -0.00023
O28 -0.00139 -0.00190 -0.00078
O29 0.00217 0.00048 -0.00032
O30 -0.00115 -0.00041 0.00145
O31 -0.00081 0.00177 -0.00023
O32 0.00096 -0.00007 0.00058
O33 -0.00029 0.00010 0.00007
O34 0.00096 -0.00239 -0.00308
O35 0.00028 -0.00109 -0.00043
O36 0.00033 -0.00249 -0.00030
K1 0.00377 -0.00400 0.00467
K2 0.00164 -0.00273 -0.00127
V1 -0.00285 -0.00618 0.00365
V2 -0.03153 0.02573 0.01045
V3 -0.08684 -0.10855 -0.05073
V4 0.00621 0.00334 -0.00516
V5 -0.00546 -0.00203 -0.00865
V6 0.00191 0.00935 -0.00989
V7 -0.00443 -0.00417 0.00326
V8 0.00127 -0.00400 0.01073
V9 -0.00190 0.00013 -0.00289
V10 -0.00038 -0.00366 0.01047
V11 0.00039 0.00492 -0.00866
V12 0.00119 0.00419 -0.00021
Ag1 -0.00145 0.00184 0.00282
Ag2 -0.00060 0.00479 -0.00136
Ag3 -0.00153 0.00061 0.00086
Ag4 0.00034 -0.00057 0.00047
Au1 0.00051 -0.00009 0.00023
Au2 0.00026 0.00271 0.00138
Au3 0.00055 0.00086 0.00087
Au4 0.00361 0.00246 0.00139
Tl1 0.00084 0.00276 -0.00014
Tl2 0.00078 0.00107 0.00179

O2 moved by -0.00367 -0.00545 0.01349; energy -164522.895017
O1 0.00036 0.00253 -0.00121
O2 0.02873 0.03706 -0.06197
O3 -0.00044 0.00009 0.00005
O4 -0.00073 0.00082 -0.00119
O5 -0.01086 0.01036 0.01769
O6 0.00248 0.00119 -0.00427
O7 -0.00052 0.00343 -0.00483
O8 -0.00028 0.00033 -0.00087
O9 -0.01676 -0.00860 0.00102
O10 0.00050 -0.00101 0.00004
O11 -0.00033 0.00049 -0.00050
O12 0.00174 -0.00078 -0.00254
O13 -0.00019 -0.00173 0.00251
O14 0.00170 -0.00090 0.00232
O15 0.00087 0.00021 -0.00058
O16 0.00205 -0.00145 0.00183
O17 0.00539 -0.01933 0.00764
O18 -0.00042 -0.00084 0.00109
O19 0.00035 -0.00098 0.00287
O20 -0.00141 0.00067 -0.00085
O21 0.01784 0.00344 0.01386
O22 0.00115 -0.00312 -0.00021
O23 -0.00072 0.00139 0.00075
O24 -0.00063 0.00085 0.00129
O25 -0.00369 -0.00165 -0.00089
O26 -0.00144 0.00035 -0.00028
O27 0.00007 -0.00002 0.00048
O28 0.00163 -0.00185 0.00050
O29 0.00005 -0.00126 0.00211
O30 0.00083 -0.00088 0.00256
O31 -0.00167 -0.00053 0.00087
O32 0.00196 -0.00063 0.00111
O33 0.00018 -0.00180 0.00238
O34 0.00005 0.00147 0.00092
O35 0.00032 -0.00027 -0.00002
O36 -0.00039 -0.00087 -0.00069
K1 0.00602 -0.00337 0.00878
K2 -0.00205 -0.00132 0.00217
V1 0.00327 -0.00039 0.00140
V2 -0.00729 -0.00583 0.01325
V3 -0.02700 -0.02036 0.01743
V4 0.00273 -0.00035 0.00518
V5 -0.00331 -0.00032 0.00101
V6 -0.00058 0.00658 -0.00651
V7 -0.00054 0.00045 -0.00632
V8 -0.00421 -0.00158 -0.00213
V9 -0.00116 0.00035 -0.00391
V10 0.00245 0.00074 -0.00696
V11 0.00366 0.00474 -0.00392
V12 -0.00172 0.00419 -0.00267
Ag1 -0.00029 -0.00051 -0.00041
Ag2 -0.00008 0.00037 0.00087
Ag3 -0.00036 -0.00036 -0.00030
Ag4 0.00067 0.00000 -0.00054
Au1 0.00021 0.00014 -0.00031
Au2 0.00097 0.00023 0.00026
Au3 -0.00015 -0.00054 0.00024
Au4 0.00116 0.00042 0.00041
Tl1 0.00012 0.00068 0.00053
Tl2 -0.00031 -0.00006 -0.00051

O2 moved by 0.00367 0.00545 -0.01349; energy -164522.895002
O1 0.00252 0.00120 0.00225
O2 -0.02430 -0.03175 0.06627
O3 0.00008 -0.00082 0.00016
O4 0.00262 -0.00080 0.00055
O5 0.00530 -0.00817 -0.02048
O6 0.00046 0.00054 0.00533
O7 -0.00004 -0.00183 0.00424
O8 0.00055 -0.00057 0.00059
O9 0.02008 0.00714 0.00012
O10 0.00025 0.00027 -0.00034
O11 -0.00073 0.00152 -0.00013
O12 -0.00151 0.00066 0.00233
O13 -0.00071 -0.00073 -0.00194
O14 -0.00095 -0.00068 -0.00242
O15 -0.00049 0.00119 0.00016
O16 0.00024 -0.00121 0.00050
O17 -0.00263 0.01988 -0.00748
O18 -0.00011 0.00076 0.00081
O19 -0.00039 0.00035 -0.00041
O20 -0.00124 0.00170 -0.00205
O21 -0.01532 -0.00201 -0.01286
O22 0.00114 0.00162 -0.00029
O23 -0.00001 0.00001 0.00041
O24 0.00020 -0.00144 -0.00032
O25 -0.00182 0.00012 -0.00283
O26 0.00100 0.00212 -0.00194
O27 0.00029 -0.00055 0.00000
O28 0.00075 -0.00032 -0.00045
O29 0.00171 0.00098 -0.00389
O30 -0.00062 -0.00091 0.00104
O31 -0.00006 -0.00016 -0.00069
O32 -0.00034 -0.00077 -0.00165
O33 0.00151 0.00065 -0.00400
O34 0.00093 -0.00209 -0.00281
O35 0.00023 0.00006 -0.00021
O36 -0.00078 0.00108 -0.00042
K1 -0.00613 0.00223 -0.00914
K2 0.00268 0.00086 -0.00252
V1 -0.00062 0.00311 -0.00009
V2 0.00243 0.00129 -0.01625
V3 0.01787 0.01417 -0.02141
V4 -0.00556 -0.00123 -0.00023
V5 0.00403 -0.00215 0.00014
V6 -0.00407 -0.00343 0.00555
V7 0.00078 -0.00079 0.00740
V8 0.00294 0.00122 -0.00103
V9 -0.00054 -0.00007 0.00037
V10 -0.00113 -0.00173 0.01008
V11 -0.00150 -0.00209 0.00632
V12 -0.00083 0.00218 0.00208
Ag1 -0.00011 0.00036 -0.00015
Ag2 0.00008 -0.00075 -0.00028
Ag3 -0.00034 -0.00004 -0.00007
Ag4 0.00032 -0.00066 0.00131
Au1 0.00030 -0.00052 0.00090
Au2 0.00065 -0.00004 -0.00051
Au3 0.00046 0.00055 0.00071
Au4 0.00086 -0.00005 0.00005
Tl1 -0.00027 0.00003 -0.00031
Tl2 -0.00016 0.00059 -0.00005

O3 moved by 0.01500 0.00000 0.00000; energy -164522.894818
O1 0.00114 0.00098 -0.00070
O2 0.00037 0.00066 0.00070
O3 -0.10214 0.09928 0.02829
O4 -0.00005 -0.00096 -0.00094
O5 0.00373 -0.00216 0.00035
O6 0.00358 0.00110 0.00102
O7 0.00734 -0.00519 -0.01795
O8 -0.03304 0.02232 0.00278
O9 0.00054 -0.00140 0.00033
O10 0.00454 0.00075 -0.00191
O11 -0.00101 -0.00082 -0.00067
O12 0.00049 -0.00159 -0.00070
O13 -0.00076 -0.00154 -0.00016
O14 0.00023 -0.00096 -0.00026
O15 -0.00088 0.00211 0.00011
O16 0.00071 -0.00164 0.00092
O17 0.00229 0.00135 -0.00188
O18 0.00076 0.00073 0.00204
O19 0.00087 -0.00007 0.00032
O20 -0.00230 0.00089 -0.00243
O21 0.00104 0.00009 -0.00139
O22 0.00151 0.00046 0.00016
O23 -0.00073 -0.00130 -0.00108
O24 0.00064 -0.00083 -0.00026
O25 -0.00358 -0.00226 -0.00138
O26 -0.00021 0.00043 -0.00100
O27 -0.00122 0.00261 0.00003
O28 0.00154 -0.00134 0.00008
O29 0.00053 -0.00074 0.00087
O30 0.00287 -0.00046 0.00257
O31 -0.00065 -0.00915 0.00812
O32 0.00091 -0.00093 -0.00016
O33 0.00031 -0.00143 -0.00029
O34 0.00246 -0.00038 0.00204
O35 0.00073 -0.00503 -0.00147
O36 -0.00027 -0.00028 -0.00040
K1 0.00032 -0.00035 -0.00041
K2 0.00073 -0.00028 0.00042
V1 0.11180 -0.11870 -0.03396
V2 -0.00891 -0.00287 0.00147
V3 -0.00294 0.00244 0.00074
V4 -0.00113 0.00269 0.00415
V5 0.00127 -0.00571 0.00800
V6 -0.00347 0.00035 -0.00084
V7 0.00022 0.00086 0.00125
V8 -0.00021 0.00166 0.00031
V9 0.00235 -0.00170 -0.00492
V10 -0.00295 0.00125 -0.00482
V11 0.00124 0.00436 0.00174
V12 -0.00147 0.00644 -0.00011
Ag1 -0.00003 -0.00006 -0.00017
Ag2 -0.00001 -0.00046 0.00050
Ag3 0.01130 0.01622 0.00981
Ag4 0.00033 0.00000 0.00033
Au1 0.00031 -0.00042 0.00031
Au2 0.00100 -0.00006 0.00022
Au3 0.00003 -0.00077 -0.00016
Au4 0.00040 -0.00076 -0.00018
Tl1 0.00003 0.00190 -0.00274
Tl2 -0.00249 0.00069 0.00341

O3 moved by -0.01500 0.00000 0.00000; energy -164522.894831
O1 0.00204 0.00276 0.00176
O2 0.00076 0.00254 0.00214
O3 0.10031 -0.10006 -0.02796
O4 0.00192 0.00096 0.00028
O5 -0.00964 0.00478 -0.00270
O6 -0.00062 0.00043 -0.00002
O7 -0.00756 0.00691 0.01724
O8 0.03341 -0.02262 -0.00298
O9 0.00242 -0.00043 0.00070
O10 -0.00381 -0.00161 0.00164
O11 -0.00004 0.00277 0.00001
O12 -0.00038 0.00175 0.00058
O13 -0.00016 -0.00093 0.00073
O14 0.00049 -0.00062 0.00012
O15 0.00124 -0.00068 -0.00051
O16 0.00156 -0.00103 0.00140
O17 0.00037 -0.00035 0.00194
O18 -0.00128 -0.00079 -0.00013
O19 -0.00089 -0.00058 0.00215
O20 -0.00035 0.00148 -0.00048
O21 0.00109 0.00127 0.00211
O22 0.00078 -0.00188 -0.00063
O23 -0.00001 0.00264 0.00222
O24 -0.00106 0.00020 0.00124
O25 -0.00195 0.00068 -0.00232
O26 -0.00022 0.00202 -0.00122
O27 0.00155 -0.00310 0.00045
O28 0.00082 -0.00086 -0.00004
O29 0.00124 0.00046 -0.00261
O30 -0.00262 -0.00132 0.00104
O31 -0.00100 0.00829 -0.00765
O32 0.00073 -0.00048 -0.00036
O33 0.00136 0.00026 -0.00131
O34 -0.00150 -0.00011 -0.00392
O35 -0.00015 0.00473 0.00122
O36 -0.00088 0.00041 -0.00073
K1 -0.00001 -0.00092 0.00039
K2 0.00015 -0.00013 -0.00086
V1 -0.10773 0.12211 0.03538
V2 0.00377 -0.00186 -0.00463
V3 -0.00262 -0.00670 -0.00334
V4 -0.00169 -0.00421 0.00100
V5 -0.00054 0.00320 -0.00679
V6 -0.00121 0.00270 -0.00009
V7 0.00006 -0.00116 -0.00014
V8 -0.00100 -0.00194 -0.00354
V9 -0.00398 0.00196 0.00125
V10 0.00417 -0.00232 0.00780
V11 0.00092 -0.00155 0.00057
V12 -0.00106 0.00001 -0.00049
Ag1 -0.00036 -0.00010 -0.00041
Ag2 0.00000 0.00007 0.00008
Ag3 -0.01211 -0.01725 -0.01057
Ag4 0.00065 -0.00065 0.00045
Au1 0.00020 0.00004 0.00028
Au2 0.00062 0.00025 -0.00048
Au3 0.00027 0.00078 0.00112
Au4 0.00163 0.00116 0.00066
Tl1 -0.00016 -0.00115 0.00291
Tl2 0.00207 -0.00016 -0.00392

O3 moved by -0.00058 0.01499 0.00000; energy -164522.891979
O1 0.00044 0.00331 0.00662
O2 -0.00048 0.00092 0.00138
O3 0.10934 -0.48158 -0.15935
O4 0.00440 0.00311 0.00152
O5 -0.00940 -0.00124 -0.00320
O6 0.00211 -0.00134 0.00038
O7 -0.01616 -0.01357 0.03063
O8 0.04495 0.03638 0.02581
O9 -0.00661 0.01396 0.00289
O10 0.00794 -0.00460 -0.00569
O11 -0.00130 0.00664 0.00068
O12 -0.00162 0.00339 0.00184
O13 -0.00117 -0.00147 0.00325
O14 0.00144 -0.00017 0.00068
O15 0.00228 -0.00384 -0.00246
O16 0.00270 -0.00085 0.00245
O17 -0.00145 -0.00114 0.00050
O18 -0.00222 -0.00152 -0.00137
O19 -0.00219 0.00060 0.00039
O20 -0.00052 0.00119 -0.00001
O21 0.00060 0.00027 0.00450
O22 0.00051 -0.00200 -0.00092
O23 -0.00030 0.00228 0.00229
O24 -0.00041 0.00359 0.00253
O25 -0.00090 0.00577 -0.00751
O26 -0.00109 0.00247 -0.00181
O27 0.00202 -0.00588 -0.00010
O28 -0.00042 -0.00003 -0.00025
O29 -0.00088 0.00004 -0.00473
O30 -0.00119 -0.00116 0.00072
O31 -0.00923 0.02505 -0.03227
O32 0.00096 0.00132 -0.00074
O33 0.00242 0.00234 -0.00264
O34 0.00424 -0.00841 0.00090
O35 -0.01078 0.01836 0.00426
O36 -0.00070 0.00903 0.00066
K1 -0.00236 -0.00200 0.00138
K2 -0.00147 0.00058 -0.00328
V1 -0.13176 0.41830 0.12968
V2 0.00013 0.00838 0.00207
V3 0.00237 -0.00612 -0.01060
V4 -0.00075 -0.01949 -0.00332
V5 -0.00045 0.00897 -0.01001
V6 -0.00048 0.00252 0.00138
V7 0.00050 -0.00416 -0.00183
V8 -0.00072 -0.00052 -0.00822
V9 -0.00761 0.00043 0.01112
V10 0.00837 0.00766 0.00949
V11 0.00243 -0.01444 0.00558
V12 0.00092 -0.01037 -0.00075
Ag1 0.00037 0.00016 -0.00136
Ag2 0.00003 -0.00155 0.00128
Ag3 0.00283 0.00463 0.00362
Ag4 0.00051 -0.00116 0.00012
Au1 -0.00017 0.00000 0.00056
Au2 -0.00011 -0.00016 -0.00112
Au3 -0.00121 -0.00034 -0.00044
Au4 0.00014 -0.00085 0.00014
Tl1 0.00461 -0.00389 0.00874
Tl2 0.00654 0.00227 -0.00602

O3 moved by 0.00058 -0.01499 0.00000; energy -164522.892142
O1 0.00268 0.00041 -0.00536
O2 0.00158 0.00225 0.00145
O3 -0.09784 0.45091 0.14724
O4 -0.00247 -0.00306 -0.00214
O5 0.00371 0.00358 0.00080
O6 0.00082 0.00286 0.00060
O7 0.01568 0.01441 -0.03088
O8 -0.04309 -0.03589 -0.02542
O9 0.00932 -0.01525 -0.00175
O10 -0.00707 0.00373 0.00532
O11 0.00023 -0.00451 -0.00131
O12 0.00169 -0.00317 -0.00192
O13 0.00025 -0.00099 -0.00269
O14 -0.00070 -0.00139 -0.00081
O15 -0.00191 0.00523 0.00206
O16 -0.00036 -0.00180 -0.00009
O17 0.00405 0.00211 -0.00047
O18 0.00168 0.00146 0.00328
O19 0.00212 -0.00125 0.00211
O20 -0.00209 0.00119 -0.00287
O21 0.00153 0.00108 -0.00371
O22 0.00178 0.00057 0.00046
O23 -0.00042 -0.00086 -0.00108
O24 -0.00006 -0.00414 -0.00153
O25 -0.00460 -0.00725 0.00370
O26 0.00061 -0.00002 -0.00044
O27 -0.00163 0.00518 0.00062
O28 0.00284 -0.00215 0.00030
O29 0.00260 -0.00035 0.00296
O30 0.00140 -0.00063 0.00288
O31 0.00740 -0.02544 0.03177
O32 0.00068 -0.00272 0.00021
O33 -0.00072 -0.00348 0.00096
O34 -0.00317 0.00774 -0.00270
O35 0.01146 -0.01879 -0.00461
O36 -0.00051 -0.00881 -0.00176
K1 0.00260 0.00074 -0.00136
K2 0.00231 -0.00097 0.00277
V1 0.12209 -0.38460 -0.11537
V2 -0.00526 -0.01299 -0.00501
V3 -0.00778 0.00187 0.00777
V4 -0.00201 0.01750 0.00829
V5 0.00116 -0.01133 0.01103
V6 -0.00418 0.00054 -0.00232
V7 -0.00019 0.00376 0.00291
V8 -0.00052 0.00019 0.00483
V9 0.00580 -0.00001 -0.01460
V10 -0.00703 -0.00841 -0.00650
V11 -0.00021 0.01697 -0.00307
V12 -0.00353 0.01671 0.00023
Ag1 -0.00075 -0.00033 0.00074
Ag2 -0.00002 0.00114 -0.00067
Ag3 -0.00445 -0.00617 -0.00484
Ag4 0.00047 0.00051 0.00066
Au1 0.00067 -0.00037 0.00003
Au2 0.00169 0.00036 0.00084
Au3 0.00148 0.00031 0.00138
Au4 0.00188 0.00121 0.00031
Tl1 -0.00479 0.00450 -0.00853
Tl2 -0.00689 -0.00184 0.00537

O3 moved by -0.00367 -0.00545 0.01349; energy -164522.895252
O1 0.00186 0.00164 0.00156
O2 0.00015 0.00207 0.00133
O3 0.01320 0.00785 -0.04274
O4 0.00018 -0.00032 -0.00067
O5 -0.00250 0.00250 -0.00433
O6 0.00092 0.00114 -0.00009
O7 -0.01028 0.01596 0.01325
O8 0.00243 -0.00058 -0.00354
O9 0.00145 -0.00048 -0.00047
O10 -0.00198 -0.00070 0.00001
O11 -0.00075 -0.00012 -0.00057
O12 0.00039 0.00077 0.00038
O13 -0.00045 -0.00115 0.00030
O14 0.00080 -0.00040 0.00044
O15 -0.00024 0.00179 0.00068
O16 0.00181 -0.00095 0.00155
O17 0.00074 0.00038 0.00029
O18 0.00091 0.00053 0.00216
O19 -0.00081 -0.00163 0.00506
O20 -0.00022 0.00156 -0.00008
O21 0.00070 0.00108 0.00240
O22 0.00138 -0.00004 0.00048
O23 -0.00028 0.00200 0.00161
O24 -0.00108 0.00119 0.00217
O25 -0.00280 -0.00009 -0.00367
O26 -0.00009 0.00026 -0.00153
O27 0.00045 -0.00289 0.00142
O28 0.00081 -0.00129 -0.00031
O29 0.00097 -0.00078 0.00118
O30 -0.00005 -0.00173 0.00200
O31 0.00556 -0.01972 0.00181
O32 -0.00014 -0.00156 -0.00036
O33 0.00104 -0.00149 -0.00085
O34 0.00231 -0.00207 -0.00005
O35 0.00017 0.00115 -0.00109
O36 -0.00052 -0.00285 -0.00062
K1 0.00034 -0.00033 0.00056
K2 0.00022 -0.00053 -0.00058
V1 -0.01245 -0.00463 0.03815
V2 0.00035 -0.00416 0.00000
V3 -0.00266 -0.00552 -0.00253
V4 -0.00076 0.00019 0.00293
V5 0.00186 0.00058 -0.00780
V6 -0.00303 0.00126 -0.00323
V7 0.00047 -0.00116 -0.00104
V8 -0.00114 -0.00157 -0.00346
V9 0.00028 0.00491 -0.00718
V10 -0.00258 0.00187 0.00204
V11 0.00088 0.00524 0.00435
V12 -0.00105 0.00309 0.00101
Ag1 -0.00038 -0.00040 -0.00140
Ag2 0.00018 0.00032 0.00028
Ag3 -0.00030 0.00021 -0.00136
Ag4 0.00045 -0.00043 0.00041
Au1 0.00034 0.00014 -0.00041
Au2 0.00105 -0.00028 0.00026
Au3 -0.00025 -0.00038 0.00057
Au4 0.00125 0.00088 0.00035
Tl1 -0.00113 0.00094 -0.00002
Tl2 0.00205 -0.00124 -0.00096

O3 moved by 0.00367 0.00545 -0.01349; energy -164522.895242
O1 0.00133 0.00210 -0.00050
O2 0.00096 0.00113 0.00151
O3 -0.01459 -0.00554 0.04421
O4 0.00167 0.00031 0.00000
O5 -0.00321 -0.00004 0.00200
O6 0.00197 0.00041 0.00109
O7 0.00974 -0.01412 -0.01368
O8 -0.00266 0.00003 0.00305
O9 0.00157 -0.00142 0.00149
O10 0.00276 -0.00014 -0.00034
O11 -0.00027 0.00207 -0.00009
O12 -0.00028 -0.00059 -0.00050
O13 -0.00047 -0.00132 0.00029
O14 -0.00008 -0.00118 -0.00059
O15 0.00060 -0.00035 -0.00106
O16 0.00047 -0.00172 0.00078
O17 0.00190 0.00061 -0.00027
O18 -0.00144 -0.00057 -0.00025
O19 0.00076 0.00099 -0.00260
O20 -0.00240 0.00083 -0.00282
O21 0.00144 0.00030 -0.00167
O22 0.00090 -0.00138 -0.00095
O23 -0.00044 -0.00063 -0.00045
O24 0.00067 -0.00180 -0.00120
O25 -0.00272 -0.00149 -0.00002
O26 -0.00036 0.00220 -0.00068
O27 -0.00009 0.00244 -0.00099
O28 0.00153 -0.00091 0.00035
O29 0.00077 0.00049 -0.00292
O30 0.00029 -0.00005 0.00161
O31 -0.00741 0.01935 -0.00160
O32 0.00180 0.00018 -0.00013
O33 0.00064 0.00034 -0.00075
O34 -0.00135 0.00153 -0.00181
O35 0.00034 -0.00130 0.00088
O36 -0.00063 0.00302 -0.00048
K1 -0.00002 -0.00092 -0.00058
K2 0.00066 0.00011 0.00016
V1 0.01665 0.00373 -0.03814
V2 -0.00541 -0.00059 -0.00308
V3 -0.00290 0.00119 -0.00006
V4 -0.00207 -0.00164 0.00225
V5 -0.00112 -0.00307 0.00890
V6 -0.00163 0.00179 0.00231
V7 -0.00020 0.00084 0.00215
V8 -0.00008 0.00127 0.00022
V9 -0.00199 -0.00471 0.00357
V10 0.00388 -0.00290 0.00091
V11 0.00128 -0.00249 -0.00212
V12 -0.00146 0.00329 -0.00164
Ag1 -0.00001 0.00024 0.00083
Ag2 -0.00019 -0.00070 0.00031
Ag3 -0.00021 -0.00033 0.00117
Ag4 0.00054 -0.00022 0.00036
Au1 0.00017 -0.00053 0.00101
Au2 0.00058 0.00048 -0.00051
Au3 0.00055 0.00038 0.00037
Au4 0.00078 -0.00049 0.00012
Tl1 0.00098 -0.00023 0.00024
Tl2 -0.00253 0.00177 0.00040

O4 moved by 0.01500 0.00000 0.00000; energy -164522.892415
O1 0.02554 0.02168 -0.02725
O2 0.01029 0.00451 0.00340
O3 -0.00117 0.00304 0.00038
O4 -0.41913 -0.08136 -0.10799
O5 -0.00137 0.00234 -0.00034
O6 0.00196 0.00013 0.00006
O7 0.00136 0.00295 -0.00128
O8 0.00284 0.00779 0.00419
O9 0.02473 0.01068 0.00987
O10 0.00094 -0.00018 -0.00044
O11 0.02085 -0.04388 -0.00832
O12 0.00697 -0.00332 -0.00191
O13 0.00101 0.00029 0.00005
O14 0.00235 0.00163 0.00240
O15 0.00019 -0.00122 -0.00027
O16 -0.00478 -0.00175 -0.00064
O17 0.00398 0.00329 -0.00311
O18 -0.00188 -0.00075 0.00072
O19 0.00158 0.00067 0.00182
O20 -0.00191 0.00248 -0.00170
O21 0.00334 0.00270 -0.00207
O22 -0.00172 0.02062 0.00923
O23 0.00030 -0.00074 -0.00130
O24 0.00051 -0.00109 0.00083
O25 -0.00206 -0.00878 0.03126
O26 0.00432 0.00423 0.00228
O27 0.00042 0.00049 0.00063
O28 -0.00421 -0.00052 -0.00293
O29 0.00077 -0.00047 0.00483
O30 -0.00009 -0.00074 0.00182
O31 -0.00070 0.00081 0.00277
O32 0.00064 0.00087 0.00082
O33 0.00013 -0.00130 0.00389
O34 0.00046 0.00084 0.00017
O35 0.00017 -0.00269 -0.00085
O36 0.00089 -0.00073 0.00142
K1 0.00113 -0.00019 0.00223
K2 0.00287 0.00154 -0.00104
V1 -0.00078 -0.00580 -0.00253
V2 -0.00418 -0.00406 0.00075
V3 -0.02174 -0.00863 0.00442
V4 0.28535 0.01342 0.06048
V5 -0.00210 -0.00247 0.00167
V6 0.00049 -0.01115 -0.00553
V7 -0.00387 -0.00036 -0.00172
V8 0.00028 -0.00361 0.01608
V9 -0.00217 -0.00169 -0.00477
V10 0.00138 -0.00246 -0.00293
V11 -0.00589 0.00210 -0.01299
V12 0.00837 0.00994 -0.00850
Ag1 -0.00211 0.00152 -0.00157
Ag2 -0.00499 0.00156 0.00173
Ag3 -0.00092 0.00054 -0.00058
Ag4 0.00024 -0.00009 0.00013
Au1 0.00099 -0.00026 0.00030
Au2 0.06267 0.06010 0.03133
Au3 0.00038 0.00026 0.00100
Au4 0.00098 0.00060 -0.00096
Tl1 0.00541 0.00591 0.00018
Tl2 0.00072 0.00083 0.00041

O4 moved by -0.01500 0.00000 0.00000; energy -164522.892252
O1 -0.02262 -0.01847 0.02923
O2 -0.00929 -0.00141 -0.00060
O3 0.00080 -0.00375 -0.00016
O4 0.44795 0.07752 0.11221
O5 -0.00441 0.00011 -0.00204
O6 0.00092 0.00143 0.00094
O7 -0.00171 -0.00147 0.00064
O8 -0.00228 -0.00788 -0.00437
O9 -0.02248 -0.01268 -0.00907
O10 -0.00012 -0.00068 0.00011
O11 -0.02249 0.04799 0.00822
O12 -0.00701 0.00356 0.00185
O13 -0.00195 -0.00279 0.00052
O14 -0.00167 -0.00322 -0.00259
O15 0.00018 0.00271 -0.00012
O16 0.00723 -0.00091 0.00300
O17 -0.00136 -0.00234 0.00317
O18 0.00132 0.00071 0.00118
O19 -0.00165 -0.00133 0.00065
O20 -0.00069 -0.00011 -0.00119
O21 -0.00123 -0.00137 0.00287
O22 0.00402 -0.02172 -0.00950
O23 -0.00104 0.00217 0.00251
O24 -0.00095 0.00049 0.00014
O25 -0.00290 0.00743 -0.03558
O26 -0.00487 -0.00181 -0.00456
O27 -0.00006 -0.00105 -0.00014
O28 0.00668 -0.00169 0.00304
O29 0.00098 0.00017 -0.00662
O30 0.00031 -0.00105 0.00178
O31 -0.00102 -0.00154 -0.00260
O32 0.00102 -0.00229 -0.00135
O33 0.00157 0.00016 -0.00558
O34 0.00053 -0.00144 -0.00204
O35 0.00038 0.00254 0.00062
O36 -0.00208 0.00091 -0.00261
K1 -0.00071 -0.00117 -0.00246
K2 -0.00199 -0.00209 0.00065
V1 0.00323 0.00851 0.00389
V2 -0.00084 -0.00059 -0.00385
V3 0.01654 0.00447 -0.00731
V4 -0.31713 -0.01678 -0.06313
V5 0.00286 -0.00001 -0.00060
V6 -0.00518 0.01445 0.00469
V7 0.00422 0.00004 0.00286
V8 -0.00161 0.00331 -0.01968
V9 0.00047 0.00198 0.00122
V10 -0.00005 0.00153 0.00599
V11 0.00812 0.00056 0.01567
V12 -0.01110 -0.00367 0.00798
Ag1 0.00176 -0.00171 0.00099
Ag2 0.00517 -0.00204 -0.00114
Ag3 0.00022 -0.00096 0.00024
Ag4 0.00075 -0.00057 0.00066
Au1 -0.00048 -0.00012 0.00029
Au2 -0.05839 -0.05590 -0.02934
Au3 -0.00006 -0.00025 -0.00007
Au4 0.00107 -0.00022 0.00144
Tl1 -0.00571 -0.00533 0.00007
Tl2 -0.00120 -0.00032 -0.00097

O4 moved by -0.00058 0.01499 0.00000; energy -164522.894339
O1 0.01346 0.00125 0.00063
O2 -0.00427 0.00186 0.00117
O3 -0.00110 0.00255 0.00071
O4 -0.06598 -0.16930 -0.05334
O5 -0.00224 0.00118 -0.00052
O6 0.00035 0.00179 0.00058
O7 0.00065 0.00131 -0.00190
O8 0.01133 0.01019 0.00745
O9 -0.00562 -0.00308 -0.00138
O10 0.00027 0.00071 0.00008
O11 -0.02264 -0.00720 -0.00633
O12 0.00189 -0.00204 -0.00022
O13 -0.00022 -0.00081 -0.00132
O14 -0.00073 -0.00030 -0.00106
O15 -0.00036 0.00173 0.00020
O16 0.00123 -0.00177 0.00032
O17 0.00177 0.00149 -0.00108
O18 -0.00137 -0.00008 0.00039
O19 0.00041 0.00005 0.00136
O20 -0.00022 0.00196 -0.00171
O21 0.00170 0.00099 -0.00023
O22 0.00421 -0.00029 0.00439
O23 -0.00033 0.00051 0.00030
O24 -0.00012 -0.00044 0.00026
O25 -0.00427 -0.00317 -0.00829
O26 -0.00134 0.00061 -0.00170
O27 0.00012 0.00006 0.00052
O28 0.00119 -0.00151 -0.00019
O29 0.00065 -0.00027 0.00061
O30 -0.00019 -0.00089 0.00209
O31 -0.00048 -0.00138 0.00141
O32 0.00147 -0.00074 0.00037
O33 0.00094 -0.00034 -0.00197
O34 0.00050 -0.00001 -0.00048
O35 0.00009 -0.00036 -0.00059
O36 -0.00060 0.00033 -0.00051
K1 0.00048 0.00094 -0.00053
K2 0.00052 0.00681 -0.00189
V1 -0.00544 -0.00191 -0.00232
V2 -0.00106 -0.00440 -0.00119
V3 -0.00036 0.00098 -0.00408
V4 -0.00437 0.04681 0.00794
V5 -0.00058 -0.00335 0.00109
V6 0.00172 -0.00424 -0.00139
V7 0.00089 -0.00019 0.00201
V8 -0.00146 -0.00090 0.00192
V9 -0.00126 -0.00015 -0.00304
V10 0.00112 -0.00008 0.00002
V11 0.00212 0.00070 0.00432
V12 -0.00158 0.00302 0.00224
Ag1 -0.00034 0.00061 -0.00044
Ag2 0.00062 -0.00022 0.00070
Ag3 -0.00042 -0.00045 -0.00019
Ag4 0.00054 -0.00036 0.00084
Au1 0.00033 -0.00031 0.00036
Au2 0.07787 0.12147 0.05415
Au3 0.00034 0.00018 0.00100
Au4 0.00123 0.00072 -0.00087
Tl1 -0.00108 -0.00016 -0.00017
Tl2 -0.00002 -0.00004 -0.00041

O4 moved by 0.00058 -0.01499 0.00000; energy -164522.894360
O1 -0.01032 0.00255 0.00055
O2 0.00545 0.00137 0.00167
O3 0.00074 -0.00328 -0.00051
O4 0.05966 0.16492 0.04830
O5 -0.00356 0.00130 -0.00185
O6 0.00259 -0.00025 0.00041
O7 -0.00103 0.00020 0.00132
O8 -0.01124 -0.01064 -0.00791
O9 0.00882 0.00168 0.00267
O10 0.00054 -0.00159 -0.00042
O11 0.02112 0.00954 0.00596
O12 -0.00181 0.00224 0.00013
O13 -0.00070 -0.00166 0.00192
O14 0.00148 -0.00127 0.00094
O15 0.00073 -0.00032 -0.00061
O16 0.00106 -0.00088 0.00204
O17 0.00086 -0.00051 0.00112
O18 0.00084 -0.00005 0.00152
O19 -0.00045 -0.00068 0.00113
O20 -0.00243 0.00042 -0.00118
O21 0.00044 0.00038 0.00097
O22 -0.00160 -0.00105 -0.00460
O23 -0.00039 0.00088 0.00087
O24 -0.00030 -0.00016 0.00071
O25 -0.00119 0.00153 0.00479
O26 0.00090 0.00186 -0.00050
O27 0.00024 -0.00061 -0.00003
O28 0.00117 -0.00068 0.00024
O29 0.00109 -0.00001 -0.00236
O30 0.00041 -0.00089 0.00151
O31 -0.00127 0.00071 -0.00125
O32 0.00017 -0.00064 -0.00088
O33 0.00074 -0.00082 0.00038
O34 0.00048 -0.00057 -0.00137
O35 0.00046 0.00010 0.00034
O36 -0.00056 -0.00016 -0.00062
K1 -0.00015 -0.00223 0.00044
K2 0.00042 -0.00799 0.00176
V1 0.00816 0.00458 0.00372
V2 -0.00403 -0.00028 -0.00190
V3 -0.00524 -0.00532 0.00146
V4 0.00464 -0.04896 -0.00287
V5 0.00134 0.00090 -0.00001
V6 -0.00633 0.00731 0.00047
V7 -0.00063 -0.00015 -0.00092
V8 0.00024 0.00058 -0.00522
V9 -0.00046 0.00041 -0.00053
V10 0.00023 -0.00091 0.00301
V11 0.00002 0.00205 -0.00206
V12 -0.00096 0.00341 -0.00290
Ag1 -0.00004 -0.00077 -0.00013
Ag2 -0.00058 -0.00017 -0.00011
Ag3 -0.00028 0.00005 -0.00017
Ag4 0.00044 -0.00029 -0.00007
Au1 0.00018 -0.00007 0.00023
Au2 -0.07135 -0.11603 -0.05102
Au3 -0.00003 -0.00019 -0.00006
Au4 0.00081 -0.00033 0.00132
Tl1 0.00086 0.00094 0.00036
Tl2 -0.00045 0.00057 -0.00013

O4 moved by -0.00367 -0.00545 0.01349; energy -164522.895117
O1 -0.01991 -0.00548 0.00478
O2 -0.00040 0.00064 0.00002
O3 -0.00014 -0.00066 -0.00001
O4 0.03626 0.03233 -0.04573
O5 -0.00308 0.00137 -0.00145
O6 0.00166 0.00081 0.00006
O7 -0.00026 0.00025 -0.00074
O8 0.00045 0.00030 -0.00182
O9 -0.00074 -0.00148 -0.00152
O10 0.00043 -0.00124 -0.00067
O11 -0.00050 0.00573 -0.00526
O12 -0.00062 0.00084 -0.00014
O13 -0.00150 -0.00293 0.00468
O14 0.00108 -0.00104 0.00067
O15 0.00038 0.00042 -0.00043
O16 0.00132 -0.00144 0.00208
O17 0.00118 0.00046 -0.00054
O18 0.00055 -0.00062 0.00100
O19 -0.00015 -0.00067 0.00178
O20 -0.00207 0.00043 -0.00123
O21 -0.00036 -0.00035 0.00189
O22 0.00373 0.00218 -0.01042
O23 -0.00067 0.00119 0.00140
O24 -0.00021 -0.00037 0.00076
O25 0.01526 -0.00107 0.01404
O26 -0.00021 0.00230 -0.00037
O27 0.00012 0.00016 0.00042
O28 0.00166 -0.00181 0.00126
O29 0.00127 -0.00009 -0.00111
O30 -0.00025 -0.00067 0.00214
O31 -0.00074 0.00009 -0.00003
O32 0.00164 -0.00031 0.00074
O33 0.00130 -0.00116 0.00156
O34 0.00050 0.00058 -0.00087
O35 0.00047 -0.00093 0.00009
O36 -0.00040 -0.00024 -0.00090
K1 -0.00081 -0.00011 0.00286
K2 0.00021 -0.00644 0.00274
V1 0.00120 0.00157 0.00184
V2 -0.00286 -0.00137 -0.00023
V3 0.00145 -0.00099 0.00093
V4 -0.02257 -0.01315 0.02644
V5 0.00109 -0.00020 0.00055
V6 -0.00368 0.00275 -0.00030
V7 -0.00008 0.00046 -0.00176
V8 0.00197 0.00284 -0.01046
V9 -0.00140 -0.00047 -0.00273
V10 0.00115 -0.00195 0.00141
V11 -0.00271 -0.00127 0.00146
V12 -0.00081 0.00632 -0.00813
Ag1 0.00022 -0.00029 -0.00013
Ag2 0.00017 -0.00046 0.00037
Ag3 -0.00045 -0.00006 -0.00037
Ag4 0.00059 0.00003 -0.00047
Au1 0.00026 -0.00002 -0.00011
Au2 -0.01052 -0.01567 0.01732
Au3 -0.00056 -0.00070 0.00119
Au4 0.00138 0.00028 0.00158
Tl1 -0.00007 0.00129 0.00068
Tl2 -0.00026 0.00015 -0.00075

O4 moved by 0.00367 0.00545 -0.01349; energy -164522.895132
O1 0.02283 0.00918 -0.00383
O2 0.00156 0.00258 0.00282
O3 -0.00022 -0.00004 0.00022
O4 -0.03574 -0.03117 0.04539
O5 -0.00270 0.00110 -0.00090
O6 0.00125 0.00072 0.00093
O7 -0.00011 0.00127 0.00013
O8 -0.00014 -0.00046 0.00157
O9 0.00396 0.00001 0.00278
O10 0.00039 0.00037 0.00033
O11 -0.00047 -0.00390 0.00460
O12 0.00069 -0.00063 0.00003
O13 0.00058 0.00047 -0.00411
O14 -0.00034 -0.00053 -0.00080
O15 -0.00001 0.00098 0.00001
O16 0.00092 -0.00122 0.00025
O17 0.00148 0.00054 0.00056
O18 -0.00111 0.00055 0.00090
O19 0.00012 0.00004 0.00069
O20 -0.00058 0.00195 -0.00168
O21 0.00250 0.00173 -0.00117
O22 -0.00123 -0.00335 0.01013
O23 -0.00005 0.00019 -0.00024
O24 -0.00021 -0.00024 0.00021
O25 -0.02104 -0.00060 -0.01776
O26 -0.00022 0.00017 -0.00183
O27 0.00024 -0.00071 0.00007
O28 0.00065 -0.00036 -0.00125
O29 0.00048 -0.00020 -0.00061
O30 0.00047 -0.00111 0.00146
O31 -0.00100 -0.00077 0.00023
O32 -0.00001 -0.00107 -0.00125
O33 0.00038 0.00000 -0.00315
O34 0.00048 -0.00115 -0.00099
O35 0.00008 0.00070 -0.00033
O36 -0.00076 0.00041 -0.00020
K1 0.00121 -0.00127 -0.00303
K2 0.00073 0.00568 -0.00312
V1 0.00142 0.00105 -0.00049
V2 -0.00221 -0.00334 -0.00286
V3 -0.00706 -0.00337 -0.00351
V4 0.02208 0.01182 -0.02111
V5 -0.00036 -0.00225 0.00055
V6 -0.00097 0.00022 -0.00065
V7 0.00033 -0.00078 0.00286
V8 -0.00317 -0.00316 0.00727
V9 -0.00031 0.00073 -0.00085
V10 0.00019 0.00094 0.00157
V11 0.00485 0.00402 0.00075
V12 -0.00165 0.00012 0.00747
Ag1 -0.00063 0.00014 -0.00046
Ag2 -0.00020 0.00007 0.00022
Ag3 -0.00026 -0.00034 0.00001
Ag4 0.00039 -0.00067 0.00124
Au1 0.00026 -0.00036 0.00071
Au2 0.01093 0.01475 -0.01814
Au3 0.00087 0.00070 -0.00023
Au4 0.00065 0.00010 -0.00112
Tl1 -0.00003 -0.00057 -0.00046
Tl2 -0.00020 0.00038 0.00021

O5 moved by 0.01500 0.00000 0.00000; energy -164522.894766
O1 0.00052 0.00228 0.00161
O2 -0.00499 -0.00752 -0.01279
O3 0.00662 -0.00678 -0.00024
O4 0.00248 0.00075 0.00018
O5 -0.10625 -0.03906 0.07481
O6 0.02043 0.01149 -0.01559
O7 0.00035 -0.00549 0.02744
O8 0.01211 0.01286 0.00758
O9 0.00150 0.00520 0.00527
O10 -0.00792 0.01429 0.00120
O11 -0.00082 0.00259 -0.00005
O12 -0.00031 -0.00084 0.00001
O13 -0.00055 -0.00108 0.00051
O14 -0.00007 -0.00127 -0.00116
O15 0.00004 -0.00115 -0.00104
O16 0.00064 -0.00167 0.00134
O17 -0.00447 0.00525 -0.02528
O18 0.00124 0.00032 -0.00004
O19 -0.00238 0.00187 -0.00390
O20 -0.00101 0.00018 -0.00121
O21 0.00035 0.00122 -0.00080
O22 0.00135 0.00066 -0.00132
O23 -0.00035 0.00120 0.00123
O24 -0.00005 -0.00089 0.00007
O25 -0.00207 0.00113 -0.00255
O26 -0.00271 0.00087 -0.00050
O27 0.00149 -0.00304 -0.00053
O28 0.00364 -0.00067 0.00107
O29 0.00253 0.00107 -0.00282
O30 -0.00431 -0.00520 0.01567
O31 0.03234 0.02568 -0.03388
O32 0.00271 0.00076 0.00016
O33 0.00091 0.00107 -0.00149
O34 -0.00290 -0.00779 -0.00975
O35 0.00080 -0.00009 -0.00010
O36 -0.00165 0.00287 0.00038
K1 -0.00318 0.00292 -0.00020
K2 -0.00114 0.00057 0.00005
V1 -0.03270 -0.01665 -0.02045
V2 0.05539 0.01155 -0.00905
V3 0.00800 -0.00012 -0.00245
V4 -0.00137 -0.00523 0.00018
V5 0.00678 0.00479 -0.00347
V6 -0.00709 -0.00366 0.00954
V7 0.00050 -0.00017 0.00238
V8 0.00037 -0.00044 -0.00212
V9 -0.00395 -0.00188 0.00929
V10 0.03501 -0.00073 -0.00481
V11 0.00322 -0.00507 0.00106
V12 -0.00420 0.00160 -0.00053
Ag1 -0.00034 0.00028 0.00057
Ag2 0.00065 -0.00060 0.00061
Ag3 0.00101 0.00195 -0.00024
Ag4 0.00059 -0.00046 0.00012
Au1 -0.00170 0.00111 0.00012
Au2 0.00056 -0.00013 -0.00041
Au3 0.00079 0.00125 -0.00057
Au4 -0.00011 -0.00166 -0.00011
Tl1 -0.00236 -0.00020 -0.00028
Tl2 -0.00409 -0.00003 -0.00270

O5 moved by -0.01500 0.00000 0.00000; energy -164522.894857
O1 0.00263 0.00145 -0.00044
O2 0.00616 0.01070 0.01558
O3 -0.00676 0.00583 0.00042
O4 -0.00056 -0.00069 -0.00080
O5 0.09968 0.04211 -0.07931
O6 -0.01816 -0.01034 0.01713
O7 -0.00093 0.00697 -0.02791
O8 -0.01141 -0.01258 -0.00760
O9 0.00137 -0.00671 -0.00414
O10 0.00889 -0.01509 -0.00166
O11 -0.00024 -0.00057 -0.00059
O12 0.00039 0.00104 -0.00010
O13 -0.00037 -0.00138 0.00004
O14 0.00079 -0.00032 0.00102
O15 0.00032 0.00257 0.00064
O16 0.00169 -0.00099 0.00102
O17 0.00708 -0.00435 0.02560
O18 -0.00175 -0.00040 0.00199
O19 0.00228 -0.00251 0.00639
O20 -0.00162 0.00220 -0.00169
O21 0.00179 0.00014 0.00157
O22 0.00092 -0.00208 0.00087
O23 -0.00038 0.00018 -0.00006
O24 -0.00039 0.00029 0.00089
O25 -0.00346 -0.00263 -0.00121
O26 0.00218 0.00138 -0.00171
O27 -0.00114 0.00245 0.00100
O28 -0.00128 -0.00151 -0.00102
O29 -0.00110 -0.00163 0.00147
O30 0.00440 0.00348 -0.01217
O31 -0.03345 -0.02567 0.03324
O32 -0.00107 -0.00216 -0.00069
O33 0.00076 -0.00222 -0.00015
O34 0.00371 0.00737 0.00818
O35 -0.00024 -0.00013 -0.00015
O36 0.00048 -0.00270 -0.00151
K1 0.00332 -0.00413 0.00024
K2 0.00200 -0.00098 -0.00055
V1 0.03591 0.01871 0.02173
V2 -0.06069 -0.01698 0.00724
V3 -0.01343 -0.00413 -0.00029
V4 -0.00142 0.00349 0.00486
V5 -0.00607 -0.00725 0.00451
V6 0.00244 0.00680 -0.01074
V7 -0.00020 -0.00015 -0.00127
V8 -0.00162 0.00014 -0.00121
V9 0.00231 0.00215 -0.01272
V10 -0.03317 0.00003 0.00802
V11 -0.00092 0.00778 0.00141
V12 0.00164 0.00477 -0.00002
Ag1 -0.00003 -0.00044 -0.00116
Ag2 -0.00065 0.00020 -0.00003
Ag3 -0.00168 -0.00234 -0.00009
Ag4 0.00038 -0.00018 0.00066
Au1 0.00223 -0.00151 0.00048
Au2 0.00104 0.00030 0.00015
Au3 -0.00049 -0.00126 0.00147
Au4 0.00216 0.00206 0.00056
Tl1 0.00222 0.00095 0.00047
Tl2 0.00360 0.00057 0.00220

O5 moved by -0.00058 0.01499 0.00000; energy -164522.894538
O1 0.00174 0.00153 0.00072
O2 -0.00235 0.00004 0.01064
O3 -0.00387 -0.00265 -0.00044
O4 0.00201 -0.00003 0.00011
O5 -0.03889 -0.14222 0.08180
O6 0.01933 -0.00248 0.00091
O7 -0.00597 -0.00371 -0.00738
O8 0.00064 -0.00109 0.00054
O9 0.00490 0.00369 0.00570
O10 0.00112 0.04509 -0.00943
O11 -0.00019 0.00225 -0.00008
O12 -0.00050 0.00039 -0.00001
O13 0.00011 -0.00116 0.00088
O14 0.00058 -0.00079 -0.00145
O15 -0.00030 -0.00032 -0.00152
O16 0.00050 -0.00177 0.00108
O17 -0.00311 0.00687 -0.02767
O18 0.00084 0.00060 -0.00115
O19 0.00010 0.00193 -0.00569
O20 -0.00393 -0.00008 -0.00363
O21 0.00153 -0.00035 0.00010
O22 0.00187 -0.00005 -0.00233
O23 -0.00022 0.00114 0.00121
O24 -0.00003 -0.00062 0.00021
O25 -0.00049 0.00036 -0.00187
O26 0.00787 0.02503 -0.00748
O27 0.00138 -0.00239 0.00012
O28 0.00422 0.00039 0.00174
O29 0.00955 0.00727 -0.01399
O30 -0.00969 -0.00014 -0.00506
O31 0.02072 0.00451 -0.01310
O32 0.00121 0.00038 -0.00047
O33 0.00294 0.00098 -0.00287
O34 -0.00112 -0.00603 0.01489
O35 0.00036 0.00022 0.00014
O36 -0.00212 0.00593 0.00219
K1 0.00288 -0.00055 -0.00169
K2 0.00003 0.00066 0.00079
V1 -0.00488 0.01829 -0.00575
V2 0.02186 0.04504 -0.02786
V3 -0.00209 -0.00003 -0.00456
V4 -0.00412 -0.00101 0.00088
V5 0.00621 0.00082 0.00803
V6 -0.00841 -0.00427 0.01712
V7 -0.00031 -0.00065 0.00234
V8 -0.00022 0.00006 -0.00144
V9 -0.00340 -0.00110 0.00412
V10 -0.00768 0.02000 0.00136
V11 -0.00907 -0.00755 -0.00342
V12 -0.00501 0.00146 -0.00094
Ag1 0.00018 -0.00023 -0.00014
Ag2 0.00121 -0.00233 0.00118
Ag3 0.00256 -0.00308 -0.00256
Ag4 0.00141 -0.00153 0.00093
Au1 0.00124 -0.00143 0.00063
Au2 0.00088 -0.00004 -0.00058
Au3 0.00022 -0.00074 -0.00010
Au4 -0.00122 -0.00441 -0.00312
Tl1 -0.00148 -0.00112 0.00058
Tl2 -0.00158 0.00105 -0.00313

O5 moved by 0.00058 -0.01499 0.00000; energy -164522.894490
O1 0.00143 0.00220 0.00042
O2 0.00343 0.00306 -0.00786
O3 0.00357 0.00195 0.00065
O4 -0.00010 0.00005 -0.00075
O5 0.03436 0.14615 -0.08704
O6 -0.01676 0.00417 -0.00003
O7 0.00550 0.00534 0.00647
O8 -0.00044 0.00078 -0.00086
O9 -0.00192 -0.00521 -0.00448
O10 -0.00040 -0.04751 0.00950
O11 -0.00085 -0.00026 -0.00056
O12 0.00060 -0.00022 -0.00009
O13 -0.00102 -0.00130 -0.00035
O14 0.00014 -0.00080 0.00130
O15 0.00067 0.00177 0.00113
O16 0.00182 -0.00088 0.00127
O17 0.00577 -0.00600 0.02796
O18 -0.00138 -0.00066 0.00308
O19 -0.00016 -0.00259 0.00818
O20 0.00130 0.00247 0.00073
O21 0.00061 0.00170 0.00064
O22 0.00040 -0.00140 0.00188
O23 -0.00050 0.00024 -0.00004
O24 -0.00039 0.00003 0.00076
O25 -0.00502 -0.00190 -0.00186
O26 -0.00832 -0.02206 0.00498
O27 -0.00103 0.00183 0.00036
O28 -0.00190 -0.00259 -0.00174
O29 -0.00797 -0.00763 0.01247
O30 0.00989 -0.00163 0.00866
O31 -0.02240 -0.00541 0.01330
O32 0.00042 -0.00180 -0.00006
O33 -0.00124 -0.00214 0.00120
O34 0.00209 0.00554 -0.01673
O35 0.00019 -0.00042 -0.00038
O36 0.00097 -0.00575 -0.00330
K1 -0.00265 -0.00065 0.00169
K2 0.00085 -0.00107 -0.00125
V1 0.00786 -0.01544 0.00726
V2 -0.02818 -0.05030 0.02731
V3 -0.00333 -0.00415 0.00186
V4 0.00124 -0.00058 0.00419
V5 -0.00551 -0.00335 -0.00690
V6 0.00376 0.00737 -0.01819
V7 0.00059 0.00032 -0.00121
V8 -0.00103 -0.00038 -0.00185
V9 0.00175 0.00139 -0.00770
V10 0.00916 -0.02118 0.00150
V11 0.01122 0.01036 0.00581
V12 0.00250 0.00491 0.00039
Ag1 -0.00057 0.00007 -0.00045
Ag2 -0.00125 0.00197 -0.00064
Ag3 -0.00326 0.00263 0.00225
Ag4 -0.00042 0.00088 -0.00013
Au1 -0.00073 0.00102 -0.00003
Au2 0.00074 0.00022 0.00033
Au3 0.00009 0.00073 0.00104
Au4 0.00332 0.00487 0.00372
Tl1 0.00135 0.00184 -0.00037
Tl2 0.00112 -0.00053 0.00262

O5 moved by -0.00367 -0.00545 0.01349; energy -164522.892684
O1 0.00373 0.00206 0.00480
O2 0.00769 0.02400 0.02991
O3 0.00067 0.00047 -0.00310
O4 0.00090 0.00045 -0.00045
O5 0.10825 0.14521 -0.34121
O6 -0.04125 -0.00083 -0.00078
O7 0.02383 -0.00226 0.03192
O8 -0.00212 0.00064 -0.00258
O9 0.00339 0.00212 -0.00716
O10 0.00866 -0.05726 -0.00628
O11 -0.00039 -0.00126 -0.00064
O12 -0.00019 0.00628 0.00172
O13 -0.00046 -0.00130 -0.00096
O14 -0.00054 -0.00204 0.00304
O15 0.00102 0.00227 0.00255
O16 0.00689 0.00015 0.00359
O17 0.00826 -0.01418 0.06083
O18 -0.00270 -0.00199 0.00718
O19 -0.00370 -0.00691 0.01865
O20 0.00629 0.00392 0.00461
O21 0.00149 -0.00023 0.00824
O22 -0.00105 -0.00085 0.00594
O23 -0.00039 0.00014 -0.00002
O24 -0.00197 0.00281 0.00198
O25 -0.00482 -0.00167 -0.00428
O26 -0.01017 -0.02327 -0.00248
O27 -0.00282 0.00249 -0.00003
O28 -0.00421 -0.00306 -0.00364
O29 -0.03210 -0.02729 0.04667
O30 0.03378 -0.00820 0.01435
O31 -0.04084 -0.01940 0.01470
O32 -0.00050 -0.00438 -0.00185
O33 -0.00061 -0.00348 -0.00050
O34 -0.01202 0.03878 0.03118
O35 0.00032 0.00033 -0.00074
O36 0.00169 -0.00847 -0.00520
K1 -0.00002 -0.00332 0.00564
K2 0.00217 -0.00143 -0.00356
V1 -0.00486 -0.00909 0.02814
V2 -0.05860 -0.05246 0.05693
V3 -0.02154 -0.01569 -0.00835
V4 -0.00234 -0.00021 0.00486
V5 -0.01127 -0.00052 -0.02334
V6 0.01201 0.01795 -0.04874
V7 0.00304 -0.00013 -0.00512
V8 -0.00680 -0.00049 -0.00750
V9 0.00873 0.00587 -0.00995
V10 0.00889 -0.00615 0.07052
V11 0.01173 0.01241 0.01614
V12 0.00423 0.00571 0.00325
Ag1 0.00148 -0.00119 -0.00310
Ag2 -0.00123 0.00170 -0.00096
Ag3 -0.00154 -0.00140 0.00474
Ag4 -0.00028 0.00144 0.00099
Au1 -0.00319 0.00184 -0.00022
Au2 0.00048 -0.00083 0.00032
Au3 -0.00254 -0.00468 -0.00126
Au4 0.00432 0.00590 0.00552
Tl1 0.00256 0.00317 -0.00111
Tl2 0.00055 -0.00213 0.00621

O5 moved by 0.00367 0.00545 -0.01349; energy -164522.892706
O1 -0.00056 0.00168 -0.00380
O2 -0.00669 -0.02051 -0.02705
O3 -0.00131 -0.00099 0.00332
O4 0.00092 -0.00046 -0.00025
O5 -0.11042 -0.13808 0.34212
O6 0.04247 0.00259 0.00120
O7 -0.02372 0.00400 -0.03283
O8 0.00201 -0.00131 0.00205
O9 -0.00066 -0.00405 0.00811
O10 -0.00731 0.05516 0.00520
O11 -0.00066 0.00318 -0.00003
O12 0.00032 -0.00614 -0.00186
O13 -0.00047 -0.00118 0.00154
O14 0.00131 0.00052 -0.00316
O15 -0.00064 -0.00083 -0.00296
O16 -0.00469 -0.00283 -0.00130
O17 -0.00551 0.01493 -0.05999
O18 0.00204 0.00195 -0.00530
O19 0.00372 0.00628 -0.01616
O20 -0.00897 -0.00150 -0.00753
O21 0.00063 0.00163 -0.00762
O22 0.00337 -0.00075 -0.00648
O23 -0.00033 0.00124 0.00118
O24 0.00157 -0.00344 -0.00102
O25 -0.00074 0.00005 0.00063
O26 0.00959 0.02577 0.00041
O27 0.00318 -0.00300 0.00056
O28 0.00649 0.00082 0.00365
O29 0.03442 0.02744 -0.04924
O30 -0.03505 0.00662 -0.01080
O31 0.03970 0.01870 -0.01404
O32 0.00218 0.00303 0.00137
O33 0.00223 0.00227 -0.00101
O34 0.01331 -0.04076 -0.03321
O35 0.00021 -0.00053 0.00050
O36 -0.00281 0.00856 0.00407
K1 0.00011 0.00214 -0.00568
K2 -0.00127 0.00097 0.00312
V1 0.00987 0.01248 -0.02587
V2 0.04738 0.03976 -0.04709
V3 0.01609 0.01158 0.00608
V4 -0.00042 -0.00126 0.00034
V5 0.01192 -0.00210 0.02468
V6 -0.01663 -0.01483 0.04793
V7 -0.00281 -0.00019 0.00619
V8 0.00566 0.00016 0.00431
V9 -0.01048 -0.00562 0.00611
V10 -0.00595 0.00938 -0.08341
V11 -0.00935 -0.00935 -0.01391
V12 -0.00669 0.00069 -0.00391
Ag1 -0.00193 0.00105 0.00254
Ag2 0.00116 -0.00203 0.00152
Ag3 0.00076 0.00091 -0.00515
Ag4 0.00124 -0.00209 -0.00024
Au1 0.00388 -0.00235 0.00084
Au2 0.00116 0.00106 -0.00056
Au3 0.00291 0.00475 0.00224
Au4 -0.00220 -0.00544 -0.00495
Tl1 -0.00258 -0.00240 0.00136
Tl2 -0.00095 0.00269 -0.00674

O6 moved by 0.01500 0.00000 0.00000; energy -164522.891093
O1 0.00298 0.00296 0.00048
O2 0.00016 0.01010 0.00589
O3 0.00192 0.00035 0.00037
O4 0.00148 -0.00110 -0.00040
O5 0.01641 0.02023 -0.03525
O6 -0.60822 0.02405 -0.08008
O7 0.01815 0.00616 0.00498
O8 0.01701 0.00090 0.00340
O9 0.00299 -0.00015 0.00169
O10 0.01407 -0.04791 -0.01594
O11 0.00172 0.00633 -0.00031
O12 0.00014 0.00053 0.00037
O13 0.00031 -0.00029 0.00008
O14 -0.00063 0.00014 -0.00020
O15 0.00322 -0.00077 -0.00073
O16 0.00047 -0.00140 -0.00010
O17 -0.00077 -0.00861 0.03033
O18 -0.00546 0.00194 -0.00435
O19 -0.00038 -0.00102 0.00428
O20 0.00213 0.00357 0.00035
O21 0.00180 0.00175 0.00113
O22 0.00010 -0.00262 -0.00054
O23 0.00010 0.00549 0.00536
O24 -0.00013 -0.00009 0.00033
O25 -0.00183 -0.00091 -0.00015
O26 -0.00033 0.00241 -0.00091
O27 0.00241 -0.00333 0.00095
O28 -0.00091 -0.00255 -0.00029
O29 0.00340 0.00138 -0.00220
O30 -0.00375 -0.00086 0.00105
O31 0.00114 0.00035 -0.00054
O32 0.00142 -0.00072 0.00124
O33 0.00156 -0.00020 -0.00104
O34 0.00038 -0.00281 -0.00308
O35 0.00054 0.00218 0.00072
O36 0.00033 -0.00171 -0.00095
K1 0.00190 0.00473 -0.00287
K2 -0.00069 0.00190 0.00507
V1 -0.01807 -0.00639 0.00206
V2 0.56282 -0.00483 0.08703
V3 -0.00315 -0.00487 -0.00290
V4 -0.00321 -0.00269 0.00069
V5 -0.00607 0.00042 -0.00901
V6 0.00808 0.00560 -0.00425
V7 -0.00023 -0.00099 0.00051
V8 -0.00040 -0.00472 -0.00199
V9 -0.00297 0.00207 -0.00303
V10 -0.00020 -0.00397 0.01812
V11 -0.00101 0.00191 0.00066
V12 0.00053 0.00109 -0.00132
Ag1 -0.00072 -0.00001 -0.00044
Ag2 -0.00091 0.00117 -0.00049
Ag3 -0.00241 0.00021 0.00081
Ag4 0.00060 -0.00056 0.00079
Au1 0.00010 0.00008 0.00042
Au2 0.00169 0.00057 0.00055
Au3 0.00114 0.00082 0.00059
Au4 0.00343 0.00505 0.00186
Tl1 -0.00866 -0.00838 0.00292
Tl2 -0.00548 -0.00196 -0.01171

O6 moved by -0.01500 0.00000 0.00000; energy -164522.891281
O1 0.00014 0.00078 0.00065
O2 0.00042 -0.00718 -0.00325
O3 -0.00228 -0.00110 -0.00018
O4 0.00044 0.00110 -0.00025
O5 -0.02218 -0.01737 0.03216
O6 0.56479 -0.02079 0.07265
O7 -0.01812 -0.00448 -0.00538
O8 -0.01670 -0.00102 -0.00366
O9 -0.00015 -0.00148 -0.00054
O10 -0.01340 0.04584 0.01514
O11 -0.00278 -0.00435 -0.00034
O12 -0.00003 -0.00039 -0.00049
O13 -0.00122 -0.00218 0.00048
O14 0.00135 -0.00170 0.00004
O15 -0.00283 0.00218 0.00032
O16 0.00181 -0.00126 0.00243
O17 0.00293 0.00941 -0.02977
O18 0.00486 -0.00197 0.00619
O19 0.00032 0.00037 -0.00178
O20 -0.00473 -0.00118 -0.00324
O21 0.00032 -0.00036 -0.00043
O22 0.00218 0.00116 0.00007
O23 -0.00083 -0.00407 -0.00415
O24 -0.00029 -0.00052 0.00064
O25 -0.00368 -0.00062 -0.00358
O26 -0.00014 0.00006 -0.00131
O27 -0.00202 0.00272 -0.00045
O28 0.00321 0.00028 0.00030
O29 -0.00162 -0.00164 0.00041
O30 0.00391 -0.00091 0.00255
O31 -0.00288 -0.00102 0.00067
O32 0.00024 -0.00067 -0.00174
O33 0.00013 -0.00095 -0.00059
O34 0.00061 0.00221 0.00121
O35 0.00003 -0.00236 -0.00096
O36 -0.00150 0.00188 -0.00017
K1 -0.00170 -0.00582 0.00279
K2 0.00141 -0.00222 -0.00537
V1 0.02059 0.00900 -0.00060
V2 -0.52075 -0.00117 -0.08128
V3 -0.00206 0.00067 0.00027
V4 0.00036 0.00104 0.00437
V5 0.00680 -0.00280 0.00994
V6 -0.01261 -0.00252 0.00334
V7 0.00051 0.00065 0.00062
V8 -0.00081 0.00436 -0.00129
V9 0.00122 -0.00178 -0.00051
V10 0.00158 0.00294 -0.01499
V11 0.00320 0.00077 0.00171
V12 -0.00307 0.00526 0.00073
Ag1 0.00033 -0.00015 -0.00013
Ag2 0.00091 -0.00153 0.00105
Ag3 0.00168 -0.00059 -0.00113
Ag4 0.00039 -0.00009 -0.00001
Au1 0.00040 -0.00045 0.00017
Au2 -0.00008 -0.00038 -0.00081
Au3 -0.00083 -0.00081 0.00036
Au4 -0.00131 -0.00447 -0.00133
Tl1 0.00855 0.00921 -0.00275
Tl2 0.00493 0.00251 0.01120

O6 moved by -0.00058 0.01499 0.00000; energy -164522.895014
O1 0.00327 0.00210 0.00099
O2 0.02187 0.01960 0.01484
O3 0.00007 -0.00248 -0.00025
O4 0.00028 0.00106 -0.00004
O5 0.00725 -0.00250 0.00010
O6 0.04816 -0.07522 -0.00256
O7 -0.00660 -0.00150 -0.00094
O8 -0.00735 0.00000 -0.00096
O9 0.00248 -0.00001 -0.00138
O10 -0.02458 0.00395 0.00036
O11 -0.00006 0.00453 -0.00026
O12 -0.00092 0.00282 0.00084
O13 -0.00043 -0.00138 0.00069
O14 0.00066 -0.00116 0.00031
O15 0.00123 -0.00017 -0.00106
O16 0.00128 -0.00141 0.00181
O17 -0.00136 -0.00125 -0.00602
O18 -0.00069 -0.00051 0.00041
O19 -0.00003 -0.00024 0.00011
O20 -0.00249 0.00038 -0.00213
O21 0.00143 -0.00055 0.00234
O22 0.00089 -0.00029 -0.00036
O23 -0.00027 0.00127 0.00115
O24 -0.00034 -0.00021 0.00070
O25 -0.00281 -0.00035 -0.00205
O26 0.00069 0.00170 -0.00145
O27 0.00095 -0.00127 0.00037
O28 0.00075 -0.00119 -0.00062
O29 0.00089 0.00000 -0.00246
O30 -0.00002 -0.00125 0.00132
O31 -0.00050 0.00012 -0.00093
O32 -0.00026 -0.00083 -0.00146
O33 0.00096 -0.00066 -0.00076
O34 0.00033 -0.00059 -0.00111
O35 -0.00010 0.00014 0.00036
O36 -0.00130 0.00154 -0.00028
K1 0.00086 0.00171 0.00030
K2 0.00075 0.00127 -0.00066
V1 0.00491 0.00519 -0.00055
V2 -0.03789 0.04984 -0.00752
V3 -0.01115 -0.00552 -0.00498
V4 -0.00037 -0.00370 0.00239
V5 0.00137 -0.00053 0.00331
V6 -0.00261 0.00192 0.00203
V7 0.00025 0.00018 -0.00049
V8 -0.00089 0.00001 -0.00285
V9 -0.00006 0.00075 0.00000
V10 0.00100 -0.00058 0.00519
V11 0.00067 -0.00067 0.00171
V12 -0.00046 0.00228 -0.00018
Ag1 -0.00009 -0.00030 -0.00050
Ag2 0.00028 -0.00129 0.00088
Ag3 0.00025 -0.00008 -0.00079
Ag4 0.00052 -0.00051 0.00016
Au1 0.00026 -0.00029 0.00059
Au2 0.00070 -0.00064 -0.00025
Au3 0.00024 -0.00009 0.00010
Au4 -0.00176 0.00341 0.00045
Tl1 -0.00039 0.00180 -0.00061
Tl2 0.00026 0.00170 0.00268

O6 moved by 0.00058 -0.01499 0.00000; energy -164522.895000
O1 -0.00009 0.00162 0.00016
O2 -0.02039 -0.01612 -0.01172
O3 -0.00044 0.00176 0.00046
O4 0.00162 -0.00102 -0.00059
O5 -0.01308 0.00476 -0.00226
O6 -0.04148 0.07532 0.00408
O7 0.00601 0.00289 0.00024
O8 0.00750 -0.00026 0.00067
O9 0.00040 -0.00162 0.00245
O10 0.02595 -0.00490 -0.00078
O11 -0.00100 -0.00262 -0.00039
O12 0.00101 -0.00261 -0.00093
O13 -0.00049 -0.00109 -0.00011
O14 0.00007 -0.00043 -0.00047
O15 -0.00092 0.00163 0.00067
O16 0.00103 -0.00125 0.00054
O17 0.00401 0.00236 0.00579
O18 0.00019 0.00045 0.00152
O19 -0.00002 -0.00039 0.00232
O20 -0.00018 0.00197 -0.00080
O21 0.00071 0.00189 -0.00158
O22 0.00139 -0.00112 -0.00011
O23 -0.00045 0.00010 0.00001
O24 -0.00009 -0.00041 0.00027
O25 -0.00270 -0.00118 -0.00171
O26 -0.00115 0.00074 -0.00079
O27 -0.00062 0.00074 0.00011
O28 0.00163 -0.00095 0.00067
O29 0.00084 -0.00029 0.00068
O30 0.00028 -0.00054 0.00227
O31 -0.00125 -0.00083 0.00111
O32 0.00188 -0.00057 0.00092
O33 0.00073 -0.00049 -0.00087
O34 0.00065 0.00003 -0.00073
O35 0.00066 -0.00036 -0.00061
O36 0.00012 -0.00134 -0.00084
K1 -0.00059 -0.00251 -0.00046
K2 0.00008 -0.00163 0.00027
V1 -0.00214 -0.00243 0.00185
V2 0.02853 -0.05354 0.00391
V3 0.00563 0.00129 0.00225
V4 -0.00247 0.00211 0.00271
V5 -0.00055 -0.00197 -0.00209
V6 -0.00213 0.00109 -0.00288
V7 0.00003 -0.00049 0.00160
V8 -0.00034 -0.00029 -0.00046
V9 -0.00162 -0.00050 -0.00354
V10 0.00034 -0.00038 -0.00228
V11 0.00151 0.00336 0.00070
V12 -0.00212 0.00409 -0.00039
Ag1 -0.00029 0.00014 -0.00009
Ag2 -0.00028 0.00089 -0.00029
Ag3 -0.00096 -0.00032 0.00044
Ag4 0.00046 -0.00014 0.00062
Au1 0.00025 -0.00009 0.00001
Au2 0.00090 0.00082 -0.00002
Au3 0.00006 0.00009 0.00085
Au4 0.00388 -0.00310 -0.00001
Tl1 0.00019 -0.00116 0.00088
Tl2 -0.00071 -0.00112 -0.00320

O6 moved by -0.00367 -0.00545 0.01349; energy -164522.895148
O1 0.00097 0.00134 0.00200
O2 0.00194 0.00305 -0.00281
O3 -0.00036 0.00014 -0.00033
O4 0.00066 -0.00002 -0.00092
O5 -0.02602 -0.00240 0.00204
O6 0.07021 0.01670 -0.03887
O7 -0.00274 0.00070 -0.00344
O8 -0.00132 -0.00061 -0.00186
O9 0.00120 -0.00110 -0.00012
O10 -0.00023 0.00626 -0.00506
O11 -0.00130 -0.00230 -0.00031
O12 0.00023 -0.00008 -0.00016
O13 -0.00012 -0.00102 0.00025
O14 0.00132 -0.00033 0.00094
O15 -0.00064 0.00103 0.00014
O16 0.00093 -0.00086 0.00170
O17 0.01856 0.00043 0.00691
O18 0.00234 -0.00164 0.00414
O19 0.00045 -0.00071 0.00308
O20 -0.00113 0.00187 -0.00060
O21 0.00141 0.00099 0.00052
O22 0.00147 -0.00145 -0.00030
O23 -0.00035 0.00327 0.00333
O24 -0.00037 0.00024 0.00071
O25 -0.00264 -0.00060 -0.00306
O26 -0.00095 0.00064 -0.00112
O27 0.00092 -0.00145 0.00077
O28 0.00177 -0.00129 -0.00007
O29 -0.00002 -0.00155 0.00338
O30 0.00085 -0.00107 0.00211
O31 -0.00208 -0.00122 0.00122
O32 0.00117 -0.00087 0.00030
O33 0.00092 -0.00075 -0.00046
O34 0.00017 -0.00007 -0.00069
O35 0.00069 0.00040 -0.00118
O36 -0.00064 -0.00013 -0.00070
K1 -0.00066 -0.00282 0.00159
K2 0.00044 -0.00052 0.00084
V1 0.00552 0.00239 0.00266
V2 -0.06448 -0.02102 0.03677
V3 -0.00327 -0.00200 -0.00071
V4 -0.00120 0.00115 0.00379
V5 -0.00202 -0.00381 0.00068
V6 -0.00466 0.00362 -0.00701
V7 -0.00084 -0.00109 -0.00053
V8 0.00011 -0.00219 -0.00329
V9 -0.00130 0.00114 -0.00361
V10 0.00164 0.00265 -0.00727
V11 0.00184 0.00215 0.00178
V12 -0.00223 0.00326 -0.00005
Ag1 -0.00046 -0.00005 -0.00069
Ag2 -0.00003 0.00011 0.00048
Ag3 0.00001 -0.00061 -0.00024
Ag4 0.00062 -0.00030 0.00012
Au1 0.00046 0.00019 -0.00046
Au2 0.00072 0.00029 0.00007
Au3 0.00020 -0.00034 0.00042
Au4 0.00080 -0.00113 0.00177
Tl1 0.00298 0.00224 0.00075
Tl2 -0.00149 0.00120 0.00069

O6 moved by 0.00367 0.00545 -0.01349; energy -164522.895160
O1 0.00217 0.00239 -0.00089
O2 -0.00096 -0.00003 0.00556
O3 -0.00001 -0.00086 0.00055
O4 0.00123 0.00004 0.00027
O5 0.02076 0.00498 -0.00445
O6 -0.06333 -0.01517 0.03952
O7 0.00204 0.00070 0.00269
O8 0.00159 0.00036 0.00159
O9 0.00167 -0.00054 0.00122
O10 0.00093 -0.00669 0.00493
O11 0.00024 0.00425 -0.00033
O12 -0.00014 0.00025 0.00005
O13 -0.00080 -0.00145 0.00033
O14 -0.00058 -0.00124 -0.00108
O15 0.00099 0.00039 -0.00055
O16 0.00138 -0.00180 0.00065
O17 -0.01563 0.00053 -0.00668
O18 -0.00283 0.00152 -0.00212
O19 -0.00049 0.00008 -0.00064
O20 -0.00153 0.00050 -0.00232
O21 0.00072 0.00037 0.00021
O22 0.00081 0.00000 -0.00020
O23 -0.00038 -0.00193 -0.00221
O24 -0.00005 -0.00085 0.00026
O25 -0.00288 -0.00094 -0.00068
O26 0.00050 0.00182 -0.00111
O27 -0.00057 0.00091 -0.00028
O28 0.00061 -0.00089 0.00012
O29 0.00177 0.00126 -0.00514
O30 -0.00064 -0.00074 0.00150
O31 0.00036 0.00053 -0.00104
O32 0.00047 -0.00052 -0.00082
O33 0.00077 -0.00040 -0.00115
O34 0.00081 -0.00052 -0.00114
O35 -0.00014 -0.00064 0.00093
O36 -0.00054 0.00035 -0.00041
K1 0.00092 0.00177 -0.00163
K2 0.00037 0.00020 -0.00118
V1 -0.00285 0.00033 -0.00145
V2 0.05532 0.01595 -0.03972
V3 -0.00220 -0.00221 -0.00197
V4 -0.00163 -0.00275 0.00131
V5 0.00275 0.00127 0.00056
V6 -0.00008 -0.00052 0.00606
V7 0.00111 0.00077 0.00164
V8 -0.00133 0.00192 0.00002
V9 -0.00040 -0.00088 0.00006
V10 -0.00028 -0.00364 0.01032
V11 0.00034 0.00052 0.00059
V12 -0.00034 0.00313 -0.00053
Ag1 0.00008 -0.00011 0.00011
Ag2 0.00003 -0.00052 0.00012
Ag3 -0.00071 0.00020 -0.00013
Ag4 0.00037 -0.00036 0.00064
Au1 0.00006 -0.00058 0.00106
Au2 0.00089 -0.00010 -0.00032
Au3 0.00010 0.00034 0.00052
Au4 0.00122 0.00152 -0.00132
Tl1 -0.00307 -0.00150 -0.00052
Tl2 0.00103 -0.00072 -0.00129

O7 moved by 0.01500 0.00000 0.00000; energy -164522.894410
O1 0.00145 0.00727 0.00495
O2 0.01847 -0.01805 -0.00190
O3 0.00730 -0.01622 -0.01548
O4 0.00248 0.00092 0.00038
O5 -0.00215 -0.00446 0.02313
O6 0.01928 -0.00474 0.00053
O7 -0.15608 -0.01465 0.08063
O8 0.02226 0.01553 -0.01084
O9 -0.00477 0.00141 0.00405
O10 -0.00018 0.00629 0.00348
O11 -0.00175 0.00280 0.00007
O12 0.00035 -0.01036 -0.00386
O13 -0.00107 -0.00079 -0.00072
O14 0.00048 -0.00101 -0.00110
O15 -0.00307 -0.00205 0.00462
O16 0.00093 -0.00113 0.00121
O17 0.03301 0.02626 -0.03317
O18 0.00166 0.00031 0.00096
O19 -0.00269 0.00052 0.00258
O20 0.00124 -0.00350 0.01010
O21 0.00132 -0.00254 -0.01295
O22 0.00138 0.00090 -0.00039
O23 -0.00116 0.00110 0.00069
O24 0.00023 -0.00077 -0.00071
O25 -0.00290 0.00111 -0.00262
O26 -0.00139 0.00163 -0.00105
O27 0.00089 -0.00161 -0.00115
O28 0.00267 -0.00062 0.00055
O29 -0.00156 -0.00003 -0.00689
O30 0.00047 -0.00061 0.00176
O31 -0.01083 0.01135 -0.01968
O32 0.00138 -0.00002 -0.00103
O33 0.00050 0.00124 -0.00243
O34 -0.00020 0.00044 -0.00072
O35 0.00101 -0.00100 -0.00046
O36 -0.00117 0.00133 0.00023
K1 -0.00210 -0.00041 -0.00063
K2 -0.00277 -0.00010 -0.00117
V1 0.06677 0.00353 -0.03069
V2 -0.03580 -0.00507 -0.01456
V3 0.01768 0.02080 0.00595
V4 0.00047 -0.00837 0.00079
V5 0.03202 -0.00607 -0.00099
V6 -0.00334 -0.00264 0.01164
V7 -0.00076 -0.00225 0.00593
V8 0.00322 -0.00059 -0.00349
V9 -0.00524 -0.00080 0.00638
V10 0.00796 0.00206 -0.00255
V11 0.00259 -0.00235 -0.00047
V12 -0.00317 0.00265 0.00101
Ag1 -0.00024 0.00049 0.00096
Ag2 0.00066 0.00005 -0.00009
Ag3 0.00122 0.00117 0.00054
Ag4 0.00027 -0.00050 0.00040
Au1 -0.00191 0.00098 -0.00006
Au2 0.00011 -0.00025 -0.00026
Au3 0.00018 0.00002 0.00046
Au4 0.00043 -0.00119 -0.00036
Tl1 -0.00301 0.00184 -0.00143
Tl2 -0.00304 0.00083 -0.00004

O7 moved by -0.01500 0.00000 0.00000; energy -164522.894408
O1 0.00164 -0.00362 -0.00382
O2 -0.01796 0.02188 0.00483
O3 -0.00760 0.01507 0.01537
O4 -0.00060 -0.00088 -0.00101
O5 -0.00344 0.00697 -0.02550
O6 -0.01698 0.00648 0.00051
O7 0.15726 0.01465 -0.07766
O8 -0.02129 -0.01524 0.01021
O9 0.00759 -0.00324 -0.00282
O10 0.00102 -0.00725 -0.00383
O11 0.00068 -0.00079 -0.00071
O12 -0.00027 0.01059 0.00379
O13 0.00016 -0.00167 0.00125
O14 0.00026 -0.00057 0.00095
O15 0.00331 0.00361 -0.00510
O16 0.00134 -0.00153 0.00112
O17 -0.03090 -0.02587 0.03394
O18 -0.00219 -0.00036 0.00095
O19 0.00289 -0.00114 -0.00041
O20 -0.00387 0.00583 -0.01287
O21 0.00095 0.00385 0.01362
O22 0.00091 -0.00233 -0.00010
O23 0.00045 0.00026 0.00047
O24 -0.00064 0.00013 0.00166
O25 -0.00263 -0.00262 -0.00112
O26 0.00093 0.00083 -0.00119
O27 -0.00054 0.00108 0.00162
O28 -0.00032 -0.00157 -0.00051
O29 0.00332 -0.00022 0.00508
O30 -0.00027 -0.00117 0.00184
O31 0.00903 -0.01182 0.01946
O32 0.00027 -0.00136 0.00048
O33 0.00119 -0.00237 0.00077
O34 0.00117 -0.00100 -0.00114
O35 -0.00045 0.00077 0.00022
O36 0.00001 -0.00115 -0.00133
K1 0.00238 -0.00087 0.00065
K2 0.00365 -0.00031 0.00067
V1 -0.06341 -0.00004 0.02945
V2 0.03021 -0.00027 0.01092
V3 -0.02362 -0.02452 -0.00861
V4 -0.00319 0.00668 0.00420
V5 -0.03190 0.00408 0.00194
V6 -0.00143 0.00566 -0.01260
V7 0.00101 0.00196 -0.00474
V8 -0.00442 0.00033 0.00030
V9 0.00349 0.00094 -0.00971
V10 -0.00651 -0.00306 0.00557
V11 -0.00041 0.00501 0.00280
V12 0.00062 0.00373 -0.00154
Ag1 -0.00014 -0.00065 -0.00153
Ag2 -0.00068 -0.00045 0.00067
Ag3 -0.00191 -0.00154 -0.00088
Ag4 0.00072 -0.00014 0.00039
Au1 0.00241 -0.00134 0.00065
Au2 0.00150 0.00043 -0.00001
Au3 0.00014 -0.00001 0.00049
Au4 0.00161 0.00159 0.00083
Tl1 0.00289 -0.00109 0.00160
Tl2 0.00256 -0.00029 -0.00045

O7 moved by -0.00058 0.01499 0.00000; energy -164522.894425
O1 0.01034 0.01208 0.01057
O2 -0.01470 0.00630 0.00214
O3 -0.00651 -0.01400 0.01005
O4 0.00311 0.00061 -0.00006
O5 -0.00907 -0.00338 -0.00908
O6 0.00610 -0.00103 0.00113
O7 -0.00819 -0.15567 0.08855
O8 0.01087 0.00408 -0.00397
O9 0.00443 0.03072 -0.01797
O10 0.00331 0.00235 0.00300
O11 -0.00108 0.00455 0.00026
O12 -0.00194 0.01813 0.00716
O13 -0.00019 -0.00328 0.00057
O14 -0.00046 -0.00321 -0.00131
O15 -0.00538 0.02611 -0.01468
O16 0.00295 -0.00284 0.00232
O17 0.02767 0.00811 -0.01519
O18 -0.00006 0.00000 0.00134
O19 0.01393 0.00271 -0.01802
O20 -0.01147 -0.00606 -0.00962
O21 -0.00157 -0.00137 0.01576
O22 0.00098 0.00331 0.00054
O23 -0.00003 0.00076 0.00135
O24 -0.00054 -0.00161 0.00073
O25 -0.00096 0.00094 -0.00521
O26 -0.00240 0.00058 -0.00353
O27 0.00009 0.00189 -0.00058
O28 0.00216 -0.00079 0.00004
O29 0.00303 0.00182 -0.00645
O30 -0.00157 -0.00075 0.00103
O31 -0.00034 0.00253 -0.00856
O32 0.00196 -0.00104 -0.00289
O33 0.00287 -0.00080 -0.00359
O34 0.00026 0.00063 -0.00120
O35 0.00071 0.00010 0.00004
O36 -0.00112 0.00275 -0.00165
K1 0.00019 -0.00078 0.00120
K2 0.00084 0.00164 -0.00146
V1 0.00980 0.03775 -0.00669
V2 -0.00988 0.01681 -0.00796
V3 0.00020 -0.02866 -0.02116
V4 -0.00699 -0.00835 0.00398
V5 -0.01489 0.05699 -0.01603
V6 -0.00590 -0.00259 0.00464
V7 0.00228 0.00627 -0.00018
V8 -0.00365 0.00508 -0.00953
V9 -0.00305 -0.00605 0.00989
V10 0.00221 -0.00263 0.00851
V11 0.00114 -0.00303 0.01346
V12 -0.00332 0.00284 0.00208
Ag1 0.00023 -0.00130 -0.00136
Ag2 -0.00063 -0.00452 -0.00018
Ag3 0.00012 -0.00052 -0.00083
Ag4 0.00094 0.00025 0.00098
Au1 0.00030 -0.00057 0.00028
Au2 0.00039 -0.00116 -0.00088
Au3 0.00032 -0.00010 0.00043
Au4 0.00081 -0.00110 -0.00015
Tl1 0.00201 -0.00128 -0.00212
Tl2 -0.00066 -0.00015 0.00008

O7 moved by 0.00058 -0.01499 0.00000; energy -164522.894404
O1 -0.00694 -0.00812 -0.00928
O2 0.01552 -0.00320 0.00066
O3 0.00615 0.01325 -0.00980
O4 -0.00119 -0.00060 -0.00059
O5 0.00342 0.00571 0.00697
O6 -0.00314 0.00251 -0.00016
O7 0.00904 0.15707 -0.09314
O8 -0.01063 -0.00443 0.00357
O9 -0.00143 -0.03154 0.01855
O10 -0.00254 -0.00325 -0.00339
O11 0.00007 -0.00258 -0.00092
O12 0.00198 -0.01741 -0.00711
O13 -0.00073 0.00081 0.00003
O14 0.00119 0.00164 0.00116
O15 0.00601 -0.02576 0.01483
O16 -0.00063 0.00019 0.00004
O17 -0.02524 -0.00697 0.01525
O18 -0.00050 -0.00006 0.00057
O19 -0.01416 -0.00346 0.02079
O20 0.00906 0.00865 0.00675
O21 0.00373 0.00263 -0.01505
O22 0.00128 -0.00472 -0.00100
O23 -0.00070 0.00064 -0.00017
O24 0.00012 0.00101 0.00024
O25 -0.00453 -0.00249 0.00145
O26 0.00191 0.00183 0.00128
O27 0.00027 -0.00245 0.00109
O28 0.00020 -0.00141 0.00001
O29 -0.00131 -0.00214 0.00478
O30 0.00183 -0.00105 0.00260
O31 -0.00121 -0.00343 0.00907
O32 -0.00031 -0.00037 0.00240
O33 -0.00116 -0.00036 0.00195
O34 0.00073 -0.00119 -0.00063
O35 -0.00017 -0.00029 -0.00027
O36 -0.00005 -0.00254 0.00051
K1 0.00012 -0.00046 -0.00121
K2 0.00004 -0.00205 0.00104
V1 -0.00764 -0.03472 0.00809
V2 0.00429 -0.02150 0.00483
V3 -0.00632 0.02523 0.01866
V4 0.00406 0.00679 0.00117
V5 0.01559 -0.06058 0.01987
V6 0.00129 0.00565 -0.00558
V7 -0.00201 -0.00663 0.00131
V8 0.00246 -0.00541 0.00619
V9 0.00141 0.00639 -0.01367
V10 -0.00094 0.00168 -0.00566
V11 0.00102 0.00577 -0.01091
V12 0.00077 0.00353 -0.00269
Ag1 -0.00060 0.00114 0.00074
Ag2 0.00067 0.00414 0.00082
Ag3 -0.00083 0.00009 0.00047
Ag4 0.00004 -0.00090 -0.00021
Au1 0.00019 0.00022 0.00029
Au2 0.00124 0.00135 0.00061
Au3 -0.00002 0.00009 0.00051
Au4 0.00122 0.00149 0.00061
Tl1 -0.00220 0.00196 0.00239
Tl2 0.00020 0.00066 -0.00065

O7 moved by -0.00367 -0.00545 0.01349; energy -164522.892754
O1 0.00387 0.00399 -0.00737
O2 0.00023 0.00327 -0.00354
O3 -0.01548 0.03497 0.02039
O4 -0.00109 -0.00191 -0.00185
O5 0.02383 -0.00100 0.03249
O6 0.00004 0.00243 -0.00168
O7 0.11152 0.14807 -0.32882
O8 -0.03192 -0.02214 -0.00813
O9 0.00457 -0.03141 0.00833
O10 0.00181 0.00102 -0.00326
O11 0.00202 -0.00376 -0.00212
O12 0.00073 -0.00122 -0.00157
O13 -0.00076 -0.00016 0.00592
O14 -0.00031 0.00111 0.00142
O15 0.00992 -0.03227 -0.00509
O16 0.00265 0.00087 0.00139
O17 -0.04654 -0.02327 0.01841
O18 -0.00096 -0.00044 -0.00021
O19 -0.02261 -0.00877 0.03665
O20 0.02377 0.00824 0.02095
O21 -0.00834 0.01735 0.02300
O22 0.00010 -0.00547 -0.00056
O23 -0.00032 0.00300 0.00195
O24 -0.00176 0.00356 0.00342
O25 -0.00431 -0.00495 0.00086
O26 0.00266 -0.00072 0.00191
O27 -0.00024 -0.00323 0.00376
O28 0.00041 -0.00137 0.00072
O29 -0.00320 -0.00582 0.01575
O30 0.00609 -0.00271 0.00495
O31 0.00768 -0.02011 0.03838
O32 -0.00220 -0.00221 0.00506
O33 -0.00120 -0.00337 0.00700
O34 0.00106 -0.00026 0.00152
O35 -0.00173 0.00239 0.00066
O36 0.00002 -0.00302 -0.00026
K1 0.00218 0.00109 -0.00118
K2 0.00114 -0.00234 0.00416
V1 -0.06136 -0.01435 0.08120
V2 -0.01128 -0.01573 0.02963
V3 -0.00980 -0.00818 0.02207
V4 -0.00202 0.01268 0.01124
V5 0.01035 -0.05286 0.06337
V6 0.00432 0.00878 -0.01344
V7 0.00374 -0.00368 -0.01175
V8 -0.00416 -0.00987 -0.00196
V9 0.00936 0.01430 -0.03238
V10 -0.00657 0.00638 -0.02301
V11 0.00095 0.01163 -0.00930
V12 0.00190 0.00324 -0.00827
Ag1 0.00015 0.00000 -0.00121
Ag2 0.00075 0.00277 0.00252
Ag3 -0.00212 -0.00373 -0.00257
Ag4 -0.00018 -0.00108 -0.00139
Au1 -0.00115 0.00171 -0.00088
Au2 0.00220 0.00173 0.00069
Au3 -0.00093 -0.00106 -0.00014
Au4 0.00093 -0.00004 0.00010
Tl1 -0.00106 -0.00110 0.00653
Tl2 0.00267 -0.00090 -0.00436

O7 moved by 0.00367 0.00545 -0.01349; energy -164522.892763
O1 -0.00104 -0.00061 0.00828
O2 0.00132 -0.00051 0.00628
O3 0.01541 -0.03717 -0.02056
O4 0.00299 0.00196 0.00124
O5 -0.03014 0.00329 -0.03480
O6 0.00347 -0.00106 0.00267
O7 -0.11830 -0.14225 0.32970
O8 0.03334 0.02262 0.00848
O9 -0.00188 0.03006 -0.00697
O10 -0.00095 -0.00160 0.00305
O11 -0.00308 0.00573 0.00149
O12 -0.00059 0.00078 0.00122
O13 -0.00016 -0.00224 -0.00540
O14 0.00105 -0.00266 -0.00159
O15 -0.00918 0.03252 0.00395
O16 -0.00038 -0.00349 0.00093
O17 0.04828 0.02394 -0.01862
O18 0.00043 0.00039 0.00211
O19 0.02224 0.00799 -0.03364
O20 -0.02544 -0.00553 -0.02334
O21 0.01038 -0.01560 -0.02224
O22 0.00219 0.00398 0.00006
O23 -0.00041 -0.00161 -0.00080
O24 0.00133 -0.00414 -0.00246
O25 -0.00124 0.00344 -0.00453
O26 -0.00313 0.00318 -0.00411
O27 0.00063 0.00258 -0.00330
O28 0.00200 -0.00080 -0.00065
O29 0.00489 0.00552 -0.01754
O30 -0.00584 0.00094 -0.00136
O31 -0.00951 0.01964 -0.03860
O32 0.00390 0.00087 -0.00554
O33 0.00285 0.00226 -0.00862
O34 -0.00009 -0.00033 -0.00337
O35 0.00231 -0.00265 -0.00092
O36 -0.00121 0.00323 -0.00083
K1 -0.00197 -0.00235 0.00114
K2 -0.00034 0.00193 -0.00460
V1 0.07119 0.02014 -0.09206
V2 0.00402 0.01063 -0.03333
V3 0.00420 0.00598 -0.02398
V4 -0.00057 -0.01437 -0.00644
V5 -0.00943 0.04383 -0.05146
V6 -0.00898 -0.00578 0.01268
V7 -0.00347 0.00323 0.01297
V8 0.00303 0.00939 -0.00104
V9 -0.01114 -0.01397 0.02879
V10 0.00798 -0.00734 0.02584
V11 0.00128 -0.00897 0.01154
V12 -0.00449 0.00312 0.00768
Ag1 -0.00054 -0.00012 0.00069
Ag2 -0.00067 -0.00306 -0.00189
Ag3 0.00151 0.00341 0.00225
Ag4 0.00114 0.00040 0.00215
Au1 0.00153 -0.00196 0.00142
Au2 -0.00059 -0.00152 -0.00094
Au3 0.00124 0.00107 0.00110
Au4 0.00109 0.00036 0.00034
Tl1 0.00077 0.00184 -0.00632
Tl2 -0.00326 0.00146 0.00383

O8 moved by 0.01500 0.00000 0.00000; energy -164522.892331
O1 -0.00288 -0.00001 0.00371
O2 0.00533 0.00089 0.00197
O3 -0.03271 0.04192 0.01112
O4 0.00348 0.01141 0.00531
O5 0.00881 0.00224 0.00010
O6 0.01835 -0.00607 0.00073
O7 0.02148 0.01226 -0.02575
O8 -0.43010 -0.15896 -0.13805
O9 0.01368 -0.01259 -0.00168
O10 0.00288 -0.00160 -0.00151
O11 -0.00443 0.00743 0.00094
O12 0.00013 -0.00115 -0.00071
O13 -0.00138 -0.00176 -0.00035
O14 0.00252 -0.00117 0.00169
O15 -0.00035 0.00230 -0.00056
O16 0.00147 -0.00092 0.00265
O17 0.00357 0.00134 -0.00122
O18 0.00083 -0.00146 0.00202
O19 0.00117 -0.00049 0.00036
O20 -0.00481 -0.00063 -0.00210
O21 0.00092 -0.00058 -0.00085
O22 0.00180 0.00095 0.00061
O23 -0.00081 0.00133 0.00102
O24 -0.00049 0.00068 0.00110
O25 -0.00643 0.00583 -0.00924
O26 0.00169 0.00043 -0.00188
O27 -0.00028 -0.00065 0.00077
O28 0.00104 0.00050 -0.00074
O29 0.00049 -0.00120 0.00251
O30 0.00329 -0.00234 0.00251
O31 0.00212 -0.01071 0.02220
O32 -0.00328 -0.00161 -0.00557
O33 -0.00014 -0.00213 -0.00072
O34 0.00149 -0.00032 0.00047
O35 -0.00172 0.00382 0.00020
O36 -0.00088 -0.00029 -0.00090
K1 0.00033 -0.00040 0.00114
K2 0.00140 0.00116 -0.00024
V1 0.39523 0.13861 0.13018
V2 -0.02261 -0.00174 0.00099
V3 -0.00554 0.00155 0.00267
V4 0.02158 -0.02556 -0.00510
V5 0.00260 -0.00662 0.01250
V6 -0.00381 0.00139 -0.00256
V7 -0.00058 -0.00099 -0.00042
V8 0.00117 0.00112 -0.00571
V9 0.00749 0.00359 -0.00458
V10 -0.00586 0.00236 -0.00498
V11 0.00387 0.00621 0.00129
V12 -0.00069 -0.00204 0.00517
Ag1 -0.00005 -0.00022 -0.00093
Ag2 0.00019 -0.00080 0.00064
Ag3 -0.00176 -0.00259 -0.00144
Ag4 0.00019 -0.00024 0.00029
Au1 -0.00005 0.00006 0.00013
Au2 -0.00232 -0.00172 -0.00143
Au3 -0.00062 -0.00086 -0.00023
Au4 0.00026 -0.00057 -0.00007
Tl1 0.00194 -0.00005 0.00203
Tl2 0.00178 0.00176 0.00052

O8 moved by -0.01500 0.00000 0.00000; energy -164522.892210
O1 0.00618 0.00369 -0.00285
O2 -0.00418 0.00235 0.00089
O3 0.03375 -0.04364 -0.01099
O4 -0.00164 -0.01136 -0.00593
O5 -0.01471 0.00025 -0.00251
O6 -0.01534 0.00750 0.00027
O7 -0.02206 -0.01092 0.02560
O8 0.45370 0.17288 0.14959
O9 -0.01087 0.01112 0.00281
O10 -0.00206 0.00070 0.00117
O11 0.00344 -0.00553 -0.00160
O12 -0.00002 0.00135 0.00060
O13 0.00048 -0.00069 0.00092
O14 -0.00180 -0.00039 -0.00183
O15 0.00072 -0.00090 0.00015
O16 0.00079 -0.00174 -0.00032
O17 -0.00095 -0.00038 0.00131
O18 -0.00136 0.00140 -0.00012
O19 -0.00122 -0.00015 0.00212
O20 0.00222 0.00305 -0.00080
O21 0.00123 0.00197 0.00158
O22 0.00049 -0.00238 -0.00109
O23 0.00010 0.00001 0.00012
O24 0.00008 -0.00130 -0.00014
O25 0.00090 -0.00766 0.00570
O26 -0.00211 0.00206 -0.00034
O27 0.00064 0.00011 -0.00029
O28 0.00130 -0.00269 0.00078
O29 0.00126 0.00093 -0.00430
O30 -0.00307 0.00056 0.00108
O31 -0.00367 0.01026 -0.02224
O32 0.00493 0.00024 0.00509
O33 0.00183 0.00099 -0.00088
O34 -0.00052 -0.00026 -0.00233
O35 0.00229 -0.00409 -0.00045
O36 -0.00027 0.00047 -0.00021
K1 0.00052 -0.00061 -0.00139
K2 -0.00034 -0.00160 0.00013
V1 -0.41790 -0.15007 -0.14114
V2 0.01755 -0.00291 -0.00414
V3 -0.00012 -0.00591 -0.00533
V4 -0.02437 0.02478 0.01051
V5 -0.00195 0.00418 -0.01149
V6 -0.00085 0.00168 0.00163
V7 0.00084 0.00067 0.00153
V8 -0.00242 -0.00146 0.00259
V9 -0.00927 -0.00337 0.00101
V10 0.00721 -0.00339 0.00807
V11 -0.00181 -0.00349 0.00094
V12 -0.00180 0.00849 -0.00585
Ag1 -0.00034 0.00006 0.00036
Ag2 -0.00020 0.00042 -0.00005
Ag3 0.00110 0.00227 0.00113
Ag4 0.00080 -0.00041 0.00049
Au1 0.00057 -0.00045 0.00047
Au2 0.00394 0.00192 0.00118
Au3 0.00094 0.00087 0.00118
Au4 0.00178 0.00096 0.00054
Tl1 -0.00209 0.00081 -0.00186
Tl2 -0.00228 -0.00122 -0.00101

O8 moved by -0.00058 0.01499 0.00000; energy -164522.894463
O1 -0.00613 0.00108 0.01513
O2 0.00035 -0.00162 0.00059
O3 0.02315 0.03471 0.02008
O4 0.00879 0.01039 0.00643
O5 0.00939 0.00074 0.00314
O6 0.00179 0.00118 0.00027
O7 0.01441 0.00520 -0.01812
O8 -0.14651 -0.15534 -0.06217
O9 -0.01895 0.00566 -0.00066
O10 0.00162 0.00153 -0.00035
O11 -0.00737 0.01347 0.00180
O12 -0.00057 -0.00084 0.00051
O13 -0.00145 -0.00191 -0.00094
O14 0.00042 -0.00139 -0.00029
O15 -0.00030 0.00273 -0.00010
O16 0.00286 -0.00142 0.00224
O17 0.00270 0.00155 -0.00287
O18 -0.00040 -0.00021 0.00114
O19 0.00092 -0.00067 -0.00013
O20 -0.00245 -0.00010 -0.00254
O21 0.00086 -0.00146 0.00106
O22 0.00153 0.00165 0.00067
O23 -0.00069 0.00198 0.00203
O24 -0.00053 0.00050 0.00086
O25 -0.00596 0.02241 -0.01953
O26 -0.00098 -0.00067 -0.00319
O27 0.00004 -0.00055 0.00069
O28 0.00275 -0.00023 -0.00005
O29 0.00036 -0.00113 0.00114
O30 0.00198 -0.00172 0.00242
O31 -0.00686 -0.01148 0.00820
O32 -0.00094 -0.00248 -0.00329
O33 0.00102 -0.00136 -0.00346
O34 0.00118 -0.00021 0.00057
O35 -0.00089 0.00486 0.00015
O36 -0.00145 0.00151 -0.00124
K1 -0.00018 0.00126 0.00081
K2 -0.00185 0.00201 -0.00395
V1 0.11728 0.11588 0.05628
V2 -0.00871 -0.00411 0.00310
V3 0.00164 0.00596 -0.00479
V4 0.01653 -0.03398 -0.01111
V5 0.00054 -0.00554 0.00976
V6 -0.00250 0.00000 -0.00066
V7 0.00126 -0.00022 0.00113
V8 -0.00045 0.00205 -0.00788
V9 0.00326 0.00297 -0.00288
V10 -0.00088 0.00308 -0.00574
V11 0.00565 0.00148 0.01061
V12 -0.00465 -0.00305 0.00851
Ag1 0.00003 -0.00036 -0.00107
Ag2 0.00057 -0.00130 0.00050
Ag3 -0.00163 -0.00335 -0.00163
Ag4 0.00041 -0.00024 0.00066
Au1 -0.00001 -0.00013 0.00044
Au2 -0.00203 -0.00163 -0.00135
Au3 -0.00045 -0.00075 -0.00007
Au4 0.00024 -0.00097 -0.00022
Tl1 0.00069 -0.00456 0.00192
Tl2 0.00155 -0.00080 -0.00250

O8 moved by 0.00058 -0.01499 0.00000; energy -164522.894475
O1 0.00922 0.00256 -0.01385
O2 0.00074 0.00478 0.00224
O3 -0.02433 -0.03602 -0.02051
O4 -0.00667 -0.01017 -0.00691
O5 -0.01512 0.00171 -0.00549
O6 0.00116 0.00033 0.00070
O7 -0.01466 -0.00360 0.01737
O8 0.15089 0.15356 0.06394
O9 0.02151 -0.00727 0.00173
O10 -0.00081 -0.00235 0.00004
O11 0.00603 -0.01098 -0.00239
O12 0.00067 0.00101 -0.00060
O13 0.00052 -0.00056 0.00147
O14 0.00030 -0.00020 0.00013
O15 0.00065 -0.00127 -0.00031
O16 -0.00054 -0.00124 0.00011
O17 -0.00005 -0.00056 0.00289
O18 -0.00014 0.00015 0.00077
O19 -0.00096 0.00002 0.00259
O20 -0.00018 0.00248 -0.00038
O21 0.00129 0.00280 -0.00031
O22 0.00076 -0.00304 -0.00114
O23 -0.00003 -0.00058 -0.00084
O24 0.00010 -0.00111 0.00010
O25 0.00035 -0.02327 0.01525
O26 0.00050 0.00310 0.00093
O27 0.00032 -0.00001 -0.00019
O28 -0.00034 -0.00195 0.00011
O29 0.00139 0.00084 -0.00289
O30 -0.00175 -0.00008 0.00119
O31 0.00526 0.01077 -0.00794
O32 0.00258 0.00105 0.00276
O33 0.00067 0.00019 0.00180
O34 -0.00020 -0.00035 -0.00241
O35 0.00144 -0.00499 -0.00039
O36 0.00027 -0.00132 0.00011
K1 0.00053 -0.00249 -0.00082
K2 0.00271 -0.00237 0.00348
V1 -0.11805 -0.11225 -0.05616
V2 0.00361 -0.00060 -0.00617
V3 -0.00713 -0.01012 0.00206
V4 -0.01899 0.03217 0.01627
V5 0.00019 0.00302 -0.00856
V6 -0.00217 0.00305 -0.00027
V7 -0.00097 -0.00009 0.00000
V8 -0.00078 -0.00235 0.00455
V9 -0.00495 -0.00266 -0.00075
V10 0.00218 -0.00406 0.00869
V11 -0.00342 0.00126 -0.00814
V12 0.00202 0.00935 -0.00895
Ag1 -0.00042 0.00019 0.00048
Ag2 -0.00055 0.00089 0.00010
Ag3 0.00095 0.00297 0.00129
Ag4 0.00058 -0.00041 0.00013
Au1 0.00053 -0.00025 0.00015
Au2 0.00361 0.00179 0.00108
Au3 0.00075 0.00075 0.00102
Au4 0.00179 0.00134 0.00068
Tl1 -0.00085 0.00522 -0.00170
Tl2 -0.00200 0.00128 0.00191

O8 moved by -0.00367 -0.00545 0.01349; energy -164522.895046
O1 -0.00485 0.00758 0.01166
O2 -0.00012 0.00208 0.00063
O3 0.00229 -0.00093 -0.00330
O4 0.00131 0.00036 -0.00201
O5 -0.00346 0.00204 -0.00316
O6 0.00015 0.00176 -0.00060
O7 -0.02079 -0.00769 0.00041
O8 0.03739 0.03599 -0.05479
O9 0.00150 0.00120 -0.00312
O10 0.00048 -0.00096 -0.00056
O11 -0.00050 0.00073 -0.00049
O12 -0.00013 0.00062 -0.00010
O13 -0.00103 -0.00226 0.00283
O14 0.00150 -0.00091 0.00113
O15 0.00030 0.00007 -0.00007
O16 0.00170 -0.00110 0.00210
O17 0.00002 -0.00048 0.00115
O18 0.00055 -0.00071 0.00154
O19 -0.00070 -0.00161 0.00457
O20 -0.00160 0.00060 -0.00034
O21 0.00037 0.00044 0.00108
O22 0.00117 -0.00098 -0.00003
O23 -0.00073 0.00185 0.00187
O24 -0.00032 -0.00012 0.00073
O25 -0.00001 -0.01435 0.00283
O26 -0.00067 0.00078 -0.00073
O27 -0.00025 0.00077 0.00091
O28 0.00060 -0.00191 0.00019
O29 0.00114 -0.00066 0.00109
O30 0.00051 -0.00138 0.00253
O31 0.01453 0.00295 0.00928
O32 0.00271 -0.00100 0.00297
O33 0.00124 -0.00109 0.00052
O34 0.00022 0.00053 -0.00092
O35 0.00046 -0.00155 -0.00018
O36 -0.00017 -0.00042 -0.00090
K1 -0.00328 -0.00252 0.00259
K2 0.00529 -0.00092 0.00830
V1 -0.02948 -0.02070 0.02777
V2 0.00123 -0.00211 0.00104
V3 -0.00057 -0.00402 -0.00070
V4 -0.00412 -0.00465 0.01250
V5 0.00208 0.00229 -0.00627
V6 -0.00319 0.00259 -0.00264
V7 -0.00036 -0.00006 -0.00138
V8 0.00079 0.00076 -0.00737
V9 -0.00232 0.00054 -0.00794
V10 -0.00219 -0.00151 0.00046
V11 -0.00132 0.00262 0.00179
V12 0.00001 0.00664 -0.00516
Ag1 -0.00022 -0.00035 -0.00058
Ag2 0.00005 -0.00010 0.00050
Ag3 -0.00038 -0.00001 -0.00021
Ag4 0.00056 -0.00008 -0.00021
Au1 0.00037 0.00023 -0.00077
Au2 0.00096 0.00016 -0.00026
Au3 -0.00008 -0.00034 0.00037
Au4 0.00131 0.00057 0.00038
Tl1 -0.00047 0.00206 0.00045
Tl2 0.00053 -0.00130 -0.00138

O8 moved by 0.00367 0.00545 -0.01349; energy -164522.895047
O1 0.00786 -0.00369 -0.01031
O2 0.00124 0.00112 0.00221
O3 -0.00284 0.00060 0.00365
O4 0.00055 -0.00039 0.00133
O5 -0.00211 0.00042 0.00085
O6 0.00276 -0.00022 0.00158
O7 0.01995 0.00902 -0.00099
O8 -0.04088 -0.03867 0.05316
O9 0.00154 -0.00291 0.00419
O10 0.00036 0.00010 0.00022
O11 -0.00052 0.00125 -0.00016
O12 0.00022 -0.00043 -0.00001
O13 0.00010 -0.00021 -0.00226
O14 -0.00075 -0.00067 -0.00126
O15 0.00008 0.00132 -0.00035
O16 0.00062 -0.00155 0.00026
O17 0.00260 0.00146 -0.00111
O18 -0.00107 0.00064 0.00036
O19 0.00064 0.00097 -0.00211
O20 -0.00105 0.00177 -0.00257
O21 0.00176 0.00092 -0.00034
O22 0.00111 -0.00047 -0.00045
O23 0.00001 -0.00045 -0.00068
O24 -0.00011 -0.00048 0.00025
O25 -0.00559 0.01310 -0.00663
O26 0.00023 0.00168 -0.00151
O27 0.00061 -0.00135 -0.00042
O28 0.00177 -0.00027 -0.00013
O29 0.00059 0.00037 -0.00286
O30 -0.00029 -0.00041 0.00108
O31 -0.01658 -0.00369 -0.00930
O32 -0.00110 -0.00038 -0.00356
O33 0.00043 -0.00007 -0.00213
O34 0.00077 -0.00112 -0.00092
O35 0.00007 0.00139 -0.00005
O36 -0.00099 0.00063 -0.00021
K1 0.00386 0.00138 -0.00268
K2 -0.00409 0.00050 -0.00839
V1 0.03613 0.02522 -0.02541
V2 -0.00629 -0.00260 -0.00402
V3 -0.00495 -0.00027 -0.00197
V4 0.00126 0.00302 -0.00742
V5 -0.00134 -0.00470 0.00733
V6 -0.00150 0.00049 0.00172
V7 0.00063 -0.00028 0.00248
V8 -0.00200 -0.00107 0.00404
V9 0.00065 -0.00025 0.00441
V10 0.00357 0.00056 0.00247
V11 0.00350 0.00008 0.00055
V12 -0.00255 -0.00033 0.00459
Ag1 -0.00016 0.00019 -0.00001
Ag2 -0.00005 -0.00029 0.00009
Ag3 -0.00034 -0.00041 -0.00016
Ag4 0.00043 -0.00058 0.00098
Au1 0.00013 -0.00060 0.00137
Au2 0.00067 0.00002 0.00000
Au3 0.00038 0.00033 0.00057
Au4 0.00072 -0.00020 0.00008
Tl1 0.00033 -0.00134 -0.00021
Tl2 -0.00099 0.00184 0.00082

O9 moved by 0.01500 0.00000 0.00000; energy -164522.894307
O1 -0.00264 -0.00623 0.02808
O2 0.01880 0.01686 -0.00757
O3 -0.00112 -0.00837 -0.00346
O4 0.02481 -0.00638 0.00092
O5 -0.00278 0.00467 0.00245
O6 0.00303 0.00186 0.00110
O7 -0.00633 0.00356 0.00260
O8 0.01263 -0.02016 -0.00485
O9 -0.17237 -0.02876 0.05590
O10 -0.00079 0.00218 0.00080
O11 -0.00235 0.00989 0.00314
O12 0.00848 -0.01510 -0.01610
O13 -0.00279 -0.00176 -0.00612
O14 0.00138 0.00025 -0.00024
O15 -0.00049 0.00211 0.00061
O16 0.00045 -0.00102 0.00141
O17 0.00096 0.00284 -0.00104
O18 0.00061 0.00015 0.00159
O19 -0.00033 0.00138 0.00000
O20 -0.00214 0.00129 -0.00144
O21 -0.00624 0.01198 -0.02114
O22 0.00220 0.00031 0.00039
O23 -0.00183 0.00168 0.00062
O24 0.00039 -0.00082 -0.00139
O25 0.02934 0.02598 -0.03844
O26 -0.00002 -0.00503 0.01286
O27 0.00045 -0.00090 -0.00052
O28 0.00361 -0.00054 -0.00056
O29 0.00010 0.00046 -0.00125
O30 0.00027 -0.00053 0.00167
O31 -0.00232 -0.00279 -0.01133
O32 0.00048 -0.00114 -0.00152
O33 -0.00427 -0.00072 0.00207
O34 0.00008 0.00052 -0.00063
O35 -0.00011 0.00144 -0.00076
O36 -0.00217 -0.00493 0.00241
K1 -0.00345 -0.00016 -0.00062
K2 -0.00167 0.00049 -0.00095
V1 0.02240 0.02051 0.00768
V2 -0.00053 -0.01278 -0.00408
V3 0.05896 0.00041 -0.02221
V4 -0.00744 0.01159 0.00090
V5 0.00217 -0.00397 -0.00093
V6 -0.00325 -0.00067 0.00008
V7 -0.00456 -0.00145 0.00785
V8 0.00695 0.00212 -0.00540
V9 -0.00130 -0.00124 0.00263
V10 0.00365 -0.00203 -0.00125
V11 0.03709 0.00291 0.00056
V12 -0.00260 -0.00139 0.01445
Ag1 -0.00059 0.00089 0.00096
Ag2 0.00077 0.00213 0.00026
Ag3 0.00049 0.00065 0.00039
Ag4 -0.00044 0.00058 0.00019
Au1 0.00000 -0.00028 0.00037
Au2 -0.00175 -0.00135 -0.00104
Au3 -0.00006 -0.00007 0.00036
Au4 0.00034 -0.00022 -0.00005
Tl1 -0.00113 -0.00098 -0.00067
Tl2 -0.00104 0.00015 0.00031

O9 moved by -0.01500 0.00000 0.00000; energy -164522.894281
O1 0.00562 0.00992 -0.02702
O2 -0.01842 -0.01430 0.01069
O3 0.00076 0.00765 0.00365
O4 -0.02238 0.00626 -0.00161
O5 -0.00292 -0.00216 -0.00485
O6 -0.00011 -0.00035 -0.00013
O7 0.00603 -0.00183 -0.00338
O8 -0.01193 0.01940 0.00448
O9 0.17169 0.02724 -0.05932
O10 0.00165 -0.00309 -0.00115
O11 0.00119 -0.00764 -0.00373
O12 -0.00848 0.01574 0.01637
O13 0.00186 -0.00074 0.00671
O14 -0.00066 -0.00183 0.00013
O15 0.00086 -0.00067 -0.00102
O16 0.00187 -0.00165 0.00093
O17 0.00170 -0.00191 0.00111
O18 -0.00114 -0.00022 0.00032
O19 0.00028 -0.00204 0.00251
O20 -0.00049 0.00108 -0.00146
O21 0.00837 -0.01085 0.02234
O22 0.00007 -0.00171 -0.00085
O23 0.00113 -0.00031 0.00056
O24 -0.00082 0.00019 0.00240
O25 -0.03431 -0.02696 0.03393
O26 -0.00050 0.00750 -0.01530
O27 -0.00010 0.00038 0.00103
O28 -0.00126 -0.00165 0.00061
O29 0.00166 -0.00075 -0.00047
O30 -0.00004 -0.00125 0.00194
O31 0.00044 0.00218 0.01171
O32 0.00114 -0.00024 0.00100
O33 0.00567 -0.00049 -0.00339
O34 0.00089 -0.00108 -0.00122
O35 0.00064 -0.00164 0.00052
O36 0.00112 0.00493 -0.00349
K1 0.00376 -0.00110 0.00067
K2 0.00257 -0.00088 0.00048
V1 -0.01937 -0.01839 -0.00636
V2 -0.00468 0.00827 0.00111
V3 -0.06487 -0.00542 0.02173
V4 0.00725 -0.01155 0.00589
V5 -0.00146 0.00153 0.00208
V6 -0.00142 0.00371 -0.00107
V7 0.00489 0.00125 -0.00701
V8 -0.00829 -0.00243 0.00214
V9 -0.00038 0.00149 -0.00629
V10 -0.00235 0.00097 0.00419
V11 -0.03401 -0.00055 0.00220
V12 0.00016 0.00783 -0.01500
Ag1 0.00022 -0.00107 -0.00159
Ag2 -0.00078 -0.00258 0.00037
Ag3 -0.00119 -0.00104 -0.00075
Ag4 0.00143 -0.00124 0.00058
Au1 0.00052 -0.00010 0.00022
Au2 0.00332 0.00150 0.00076
Au3 0.00036 0.00007 0.00058
Au4 0.00170 0.00061 0.00052
Tl1 0.00098 0.00166 0.00091
Tl2 0.00058 0.00037 -0.00086

O9 moved by -0.00058 0.01499 0.00000; energy -164522.894422
O1 -0.00590 -0.00440 -0.01126
O2 0.01079 0.00696 -0.00154
O3 -0.00062 0.01430 0.00644
O4 0.01169 -0.00164 0.00119
O5 0.00299 0.00573 0.00558
O6 0.00205 0.00156 0.00068
O7 0.00232 0.03145 -0.02107
O8 -0.01204 0.00669 0.00154
O9 -0.02057 -0.15499 0.09998
O10 -0.00043 0.00385 0.00121
O11 0.00666 0.00702 0.00491
O12 -0.00651 -0.00846 0.01021
O13 0.00165 0.00109 -0.00614
O14 0.00045 -0.00139 -0.00228
O15 -0.00062 0.00362 -0.00040
O16 0.00018 -0.00123 0.00014
O17 0.00274 0.00224 -0.00196
O18 -0.00013 -0.00002 0.00120
O19 0.00213 -0.00048 -0.00142
O20 -0.00322 0.00074 -0.00348
O21 0.00096 0.00433 -0.00980
O22 0.00159 0.00019 -0.00002
O23 -0.00071 0.00105 0.00037
O24 -0.00009 0.00131 -0.00119
O25 0.02366 0.00802 -0.02000
O26 -0.00944 -0.00825 -0.00837
O27 -0.00035 -0.00074 0.00048
O28 0.00318 -0.00088 -0.00012
O29 0.00117 -0.00156 -0.00086
O30 0.00146 -0.00247 0.00222
O31 -0.00327 -0.00163 0.01838
O32 0.00039 -0.00309 -0.00182
O33 0.01376 0.00325 -0.01959
O34 0.00084 -0.00042 -0.00015
O35 0.00012 0.00272 0.00002
O36 -0.00673 0.02833 -0.01233
K1 0.00054 0.00120 -0.00082
K2 0.00054 0.00012 0.00061
V1 0.00367 -0.02943 -0.01971
V2 -0.00509 -0.01109 -0.00249
V3 0.01021 0.02993 -0.01127
V4 -0.00982 0.03022 -0.00033
V5 -0.00010 -0.00639 0.01245
V6 -0.00336 0.00103 0.00138
V7 -0.00161 -0.00492 0.01332
V8 -0.00040 -0.00196 0.00452
V9 0.00128 0.00532 -0.00275
V10 -0.00319 0.00577 -0.00391
V11 -0.01069 0.05320 -0.02617
V12 -0.00634 -0.00067 0.00740
Ag1 -0.00020 -0.00063 -0.00066
Ag2 0.00220 -0.00505 -0.00275
Ag3 -0.00093 -0.00345 -0.00013
Ag4 0.00106 -0.00011 0.00171
Au1 0.00011 -0.00037 0.00054
Au2 0.00047 -0.00135 -0.00100
Au3 0.00012 -0.00029 0.00036
Au4 0.00072 -0.00106 -0.00026
Tl1 0.00009 -0.00214 0.00008
Tl2 0.00057 -0.00067 -0.00083

O9 moved by 0.00058 -0.01499 0.00000; energy -164522.894450
O1 0.00896 0.00833 0.01206
O2 -0.00973 -0.00373 0.00449
O3 0.00027 -0.01549 -0.00640
O4 -0.00984 0.00174 -0.00185
O5 -0.00890 -0.00338 -0.00802
O6 0.00083 -0.00002 0.00031
O7 -0.00281 -0.03077 0.02103
O8 0.01259 -0.00685 -0.00179
O9 0.02216 0.15298 -0.09607
O10 0.00122 -0.00469 -0.00154
O11 -0.00748 -0.00483 -0.00539
O12 0.00660 0.00869 -0.01026
O13 -0.00255 -0.00353 0.00664
O14 0.00028 -0.00017 0.00212
O15 0.00099 -0.00224 0.00000
O16 0.00208 -0.00143 0.00217
O17 -0.00012 -0.00125 0.00204
O18 -0.00040 -0.00004 0.00070
O19 -0.00220 -0.00015 0.00392
O20 0.00061 0.00167 0.00059
O21 0.00109 -0.00284 0.01025
O22 0.00069 -0.00166 -0.00047
O23 -0.00001 0.00032 0.00079
O24 -0.00032 -0.00192 0.00213
O25 -0.02898 -0.00971 0.01624
O26 0.00879 0.01052 0.00613
O27 0.00071 0.00018 0.00001
O28 -0.00082 -0.00131 0.00017
O29 0.00059 0.00127 -0.00094
O30 -0.00125 0.00067 0.00138
O31 0.00154 0.00106 -0.01820
O32 0.00124 0.00169 0.00131
O33 -0.01198 -0.00434 0.01780
O34 0.00014 -0.00018 -0.00171
O35 0.00046 -0.00296 -0.00027
O36 0.00537 -0.02711 0.01064
K1 -0.00024 -0.00247 0.00080
K2 0.00033 -0.00054 -0.00106
V1 -0.00064 0.03167 0.02105
V2 0.00009 0.00636 -0.00065
V3 -0.01549 -0.03430 0.00866
V4 0.00777 -0.03175 0.00569
V5 0.00087 0.00394 -0.01151
V6 -0.00131 0.00206 -0.00228
V7 0.00180 0.00455 -0.01206
V8 -0.00079 0.00163 -0.00766
V9 -0.00298 -0.00502 -0.00083
V10 0.00449 -0.00671 0.00698
V11 0.01291 -0.04989 0.02611
V12 0.00376 0.00706 -0.00798
Ag1 -0.00019 0.00046 0.00008
Ag2 -0.00217 0.00466 0.00327
Ag3 0.00023 0.00301 -0.00019
Ag4 -0.00006 -0.00056 -0.00091
Au1 0.00041 0.00000 0.00006
Au2 0.00116 0.00154 0.00074
Au3 0.00019 0.00029 0.00060
Au4 0.00133 0.00144 0.00073
Tl1 -0.00026 0.00287 0.00012
Tl2 -0.00104 0.00119 0.00030

O9 moved by -0.00367 -0.00545 0.01349; energy -164522.892494
O1 0.03033 -0.00230 0.05001
O2 -0.02705 -0.02111 -0.00658
O3 0.00007 -0.00135 -0.00137
O4 -0.00097 0.00088 -0.00166
O5 -0.00070 0.00352 -0.00912
O6 0.00180 -0.00151 -0.00082
O7 0.00367 -0.02766 0.00833
O8 -0.00071 0.00164 -0.00413
O9 0.10884 0.15090 -0.36836
O10 0.00349 -0.00725 -0.00328
O11 0.00029 0.00221 -0.00361
O12 -0.01465 0.02999 0.01971
O13 -0.00454 -0.00766 0.01780
O14 -0.00118 -0.00182 0.00436
O15 0.00101 -0.00183 -0.00030
O16 0.00647 -0.00205 0.00530
O17 0.00053 -0.00336 0.00151
O18 -0.00069 -0.00030 0.00107
O19 -0.00171 -0.00297 0.00835
O20 0.00116 -0.00053 0.00155
O21 0.00593 -0.01826 0.03919
O22 -0.00053 0.00236 0.00106
O23 0.00055 0.00142 0.00309
O24 -0.00147 -0.00279 0.00599
O25 -0.05122 -0.02772 0.02060
O26 0.02094 0.01115 0.02020
O27 -0.00097 0.00309 0.00242
O28 -0.00210 -0.00165 0.00017
O29 0.00068 0.00009 0.00546
O30 0.00006 0.00089 0.00234
O31 -0.00905 0.01611 0.02317
O32 -0.00012 0.00115 0.00139
O33 -0.02131 -0.00971 0.03379
O34 0.00015 0.00290 -0.00012
O35 -0.00087 -0.00269 0.00018
O36 0.00709 -0.03208 -0.00278
K1 0.00087 -0.00267 0.00375
K2 0.00190 0.00091 -0.00097
V1 -0.00411 -0.00506 0.02094
V2 -0.00717 0.01535 0.00963
V3 -0.06921 -0.02005 0.08740
V4 -0.00781 -0.01417 0.03679
V5 -0.00012 0.00731 -0.00958
V6 -0.00045 0.00095 -0.00781
V7 0.00927 0.01237 -0.03101
V8 -0.00405 0.00617 -0.02489
V9 0.00236 -0.00239 -0.01281
V10 -0.00046 -0.01321 -0.00085
V11 0.01595 -0.04742 0.07327
V12 0.00768 0.00960 -0.01675
Ag1 0.00074 -0.00140 -0.00335
Ag2 -0.00079 -0.00233 0.00459
Ag3 -0.00038 0.00207 -0.00115
Ag4 -0.00075 0.00035 -0.00279
Au1 0.00043 0.00044 -0.00090
Au2 0.00171 -0.00060 -0.00027
Au3 -0.00064 -0.00074 -0.00008
Au4 0.00141 0.00158 0.00085
Tl1 0.00039 0.00110 0.00213
Tl2 0.00002 0.00017 -0.00102

O9 moved by 0.00367 0.00545 -0.01349; energy -164522.892485
O1 -0.02628 0.00620 -0.04850
O2 0.02715 0.02359 0.00893
O3 -0.00041 0.00116 0.00182
O4 0.00203 -0.00062 0.00098
O5 -0.00481 -0.00089 0.00685
O6 0.00105 0.00300 0.00178
O7 -0.00384 0.02895 -0.00923
O8 0.00072 -0.00138 0.00400
O9 -0.09946 -0.15604 0.36902
O10 -0.00264 0.00640 0.00294
O11 -0.00145 -0.00053 0.00283
O12 0.01436 -0.02835 -0.01937
O13 0.00368 0.00521 -0.01721
O14 0.00187 0.00019 -0.00456
O15 -0.00062 0.00321 -0.00014
O16 -0.00411 -0.00064 -0.00293
O17 0.00215 0.00427 -0.00146
O18 0.00013 0.00023 0.00081
O19 0.00170 0.00229 -0.00588
O20 -0.00380 0.00291 -0.00449
O21 -0.00374 0.01938 -0.03793
O22 0.00279 -0.00386 -0.00157
O23 -0.00123 -0.00004 -0.00192
O24 0.00103 0.00226 -0.00499
O25 0.04678 0.02657 -0.02416
O26 -0.02237 -0.00908 -0.02306
O27 0.00132 -0.00365 -0.00192
O28 0.00445 -0.00054 -0.00011
O29 0.00110 -0.00043 -0.00724
O30 0.00018 -0.00273 0.00126
O31 0.00739 -0.01719 -0.02290
O32 0.00176 -0.00256 -0.00188
O33 0.02333 0.00869 -0.03590
O34 0.00086 -0.00352 -0.00172
O35 0.00142 0.00251 -0.00039
O36 -0.00858 0.03353 0.00221
K1 -0.00049 0.00140 -0.00378
K2 -0.00094 -0.00134 0.00056
V1 0.00668 0.00579 -0.02034
V2 0.00190 -0.01980 -0.01250
V3 0.05662 0.01213 -0.07873
V4 0.00737 0.01282 -0.03110
V5 0.00078 -0.00976 0.01085
V6 -0.00422 0.00223 0.00693
V7 -0.00896 -0.01274 0.03212
V8 0.00269 -0.00652 0.02177
V9 -0.00407 0.00276 0.00912
V10 0.00164 0.01249 0.00375
V11 -0.01450 0.05637 -0.08236
V12 -0.01022 -0.00314 0.01599
Ag1 -0.00110 0.00116 0.00268
Ag2 0.00073 0.00189 -0.00403
Ag3 -0.00037 -0.00261 0.00079
Ag4 0.00179 -0.00107 0.00362
Au1 0.00009 -0.00081 0.00150
Au2 0.00000 0.00083 0.00004
Au3 0.00094 0.00073 0.00103
Au4 0.00064 -0.00122 -0.00039
Tl1 -0.00049 -0.00037 -0.00191
Tl2 -0.00045 0.00033 0.00044

O10 moved by 0.01500 0.00000 0.00000; energy -164522.894612
O1 0.00065 0.00198 0.00069
O2 -0.00545 -0.00945 -0.00453
O3 0.00406 0.00738 0.00171
O4 0.00148 -0.00010 -0.00020
O5 -0.01134 0.00154 0.00561
O6 0.01480 -0.02365 -0.00638
O7 -0.00076 0.00370 0.00229
O8 0.00262 0.00121 0.00113
O9 0.00020 -0.00169 0.00329
O10 -0.12991 -0.00865 -0.00938
O11 0.00000 0.00113 -0.00023
O12 0.00007 -0.00022 -0.00095
O13 -0.00011 -0.00108 0.00017
O14 0.00006 -0.00101 -0.00082
O15 0.00158 0.00481 0.00417
O16 0.00075 -0.00144 0.00102
O17 -0.00342 0.00124 -0.01217
O18 -0.00063 0.00006 0.00060
O19 -0.00075 -0.00036 0.00102
O20 -0.00043 0.00154 -0.00095
O21 0.00073 0.00128 -0.00085
O22 0.00083 0.00031 0.00045
O23 -0.00055 0.00127 0.00108
O24 -0.00024 0.00053 0.00176
O25 -0.00198 -0.00055 -0.00155
O26 -0.00150 0.00064 -0.00160
O27 0.00068 -0.00083 0.00027
O28 -0.00258 0.00138 0.00271
O29 0.00078 0.00005 -0.00217
O30 -0.00063 -0.00117 0.00160
O31 -0.00102 -0.00037 -0.00093
O32 0.00132 -0.00044 -0.00001
O33 0.00181 -0.00014 -0.00221
O34 0.00008 0.00209 -0.00130
O35 -0.00030 -0.00046 -0.00058
O36 0.00001 -0.00810 -0.00212
K1 -0.00017 0.00032 -0.00058
K2 -0.00042 0.00012 0.00052
V1 0.00181 -0.00532 -0.00076
V2 0.05289 -0.04164 -0.01483
V3 0.00660 0.00042 0.00029
V4 -0.00190 -0.00108 0.00153
V5 0.00377 -0.00420 -0.00277
V6 -0.00362 -0.00074 0.00400
V7 0.00016 -0.00062 0.00247
V8 0.00016 -0.00079 -0.00133
V9 -0.00161 0.00043 -0.00098
V10 0.00199 -0.00060 -0.00024
V11 0.00038 0.00568 0.00187
V12 -0.00616 0.00500 -0.00075
Ag1 -0.00032 0.00003 0.00008
Ag2 -0.00208 0.00120 -0.00144
Ag3 -0.00030 0.00000 -0.00327
Ag4 0.00079 -0.00015 0.00068
Au1 0.00030 -0.00013 0.00020
Au2 0.00110 0.00046 -0.00071
Au3 -0.00015 -0.00003 0.00043
Au4 0.07888 0.07029 0.03658
Tl1 -0.00185 -0.00050 -0.00032
Tl2 -0.00118 -0.00052 -0.00126

O10 moved by -0.01500 0.00000 0.00000; energy -164522.894596
O1 0.00250 0.00176 0.00044
O2 0.00641 0.01230 0.00720
O3 -0.00429 -0.00797 -0.00149
O4 0.00043 0.00013 -0.00044
O5 0.00547 0.00068 -0.00794
O6 -0.01268 0.02588 0.00744
O7 0.00044 -0.00211 -0.00280
O8 -0.00232 -0.00141 -0.00140
O9 0.00265 0.00006 -0.00215
O10 0.13151 0.01159 0.01138
O11 -0.00103 0.00083 -0.00042
O12 0.00001 0.00040 0.00083
O13 -0.00081 -0.00138 0.00041
O14 0.00067 -0.00057 0.00066
O15 -0.00119 -0.00335 -0.00448
O16 0.00155 -0.00122 0.00132
O17 0.00609 -0.00038 0.01197
O18 0.00012 -0.00012 0.00131
O19 0.00068 -0.00028 0.00145
O20 -0.00220 0.00085 -0.00193
O21 0.00140 0.00010 0.00159
O22 0.00145 -0.00175 -0.00094
O23 -0.00017 0.00009 0.00007
O24 -0.00019 -0.00110 -0.00074
O25 -0.00352 -0.00097 -0.00219
O26 0.00101 0.00181 -0.00064
O27 -0.00033 0.00029 0.00021
O28 0.00501 -0.00384 -0.00281
O29 0.00097 -0.00033 0.00038
O30 0.00084 -0.00062 0.00200
O31 -0.00072 -0.00032 0.00108
O32 0.00031 -0.00095 -0.00051
O33 -0.00011 -0.00099 0.00057
O34 0.00090 -0.00265 -0.00059
O35 0.00089 0.00026 0.00034
O36 -0.00115 0.00815 0.00099
K1 0.00045 -0.00161 0.00058
K2 0.00129 -0.00054 -0.00100
V1 0.00084 0.00792 0.00214
V2 -0.05666 0.03670 0.01174
V3 -0.01185 -0.00466 -0.00297
V4 -0.00096 -0.00055 0.00355
V5 -0.00296 0.00173 0.00379
V6 -0.00111 0.00378 -0.00484
V7 0.00013 0.00026 -0.00135
V8 -0.00139 0.00048 -0.00196
V9 -0.00010 -0.00018 -0.00257
V10 -0.00064 -0.00037 0.00322
V11 0.00180 -0.00298 0.00052
V12 0.00359 0.00130 0.00015
Ag1 -0.00007 -0.00018 -0.00065
Ag2 0.00207 -0.00158 0.00197
Ag3 -0.00021 -0.00050 0.00259
Ag4 0.00020 -0.00051 0.00008
Au1 0.00022 -0.00025 0.00039
Au2 0.00051 -0.00028 0.00045
Au3 0.00046 0.00003 0.00054
Au4 -0.07858 -0.07318 -0.03776
Tl1 0.00167 0.00125 0.00056
Tl2 0.00070 0.00109 0.00070

O10 moved by -0.00058 0.01499 0.00000; energy -164522.892791
O1 0.00438 0.00327 0.00183
O2 0.01411 0.02576 0.01411
O3 0.00082 -0.00488 -0.00163
O4 0.00118 0.00118 -0.00069
O5 0.01237 0.04863 -0.04168
O6 -0.04679 0.00413 -0.00394
O7 0.00665 0.00369 0.00415
O8 -0.00114 0.00173 -0.00033
O9 0.00414 0.00361 -0.00467
O10 0.00119 -0.37446 -0.12645
O11 -0.00069 0.00119 -0.00078
O12 -0.00076 0.00444 0.00221
O13 -0.00009 -0.00241 0.00693
O14 0.00183 0.00112 0.00305
O15 0.00025 -0.00605 -0.00469
O16 0.00300 -0.00123 0.00327
O17 0.00038 -0.00535 0.03959
O18 -0.00080 -0.00117 0.00093
O19 0.00070 -0.00051 0.00466
O20 -0.00085 0.00209 -0.00013
O21 0.00176 0.00057 0.00491
O22 0.00317 -0.00797 -0.00398
O23 -0.00004 -0.00042 0.00029
O24 -0.00050 0.00013 0.00107
O25 -0.00070 0.00233 -0.00618
O26 0.00341 0.00700 -0.00021
O27 0.00169 -0.00185 0.00093
O28 0.02134 0.00090 0.00976
O29 0.00350 0.00156 -0.00212
O30 -0.00274 -0.00030 0.00074
O31 0.00064 0.00296 -0.00191
O32 0.00140 0.00144 0.00091
O33 0.00192 0.00034 0.00298
O34 0.00197 -0.00811 -0.00479
O35 0.00026 -0.00285 -0.00066
O36 -0.00825 0.01584 0.00563
K1 0.00154 -0.00523 0.00174
K2 0.00213 -0.00168 -0.00273
V1 -0.00651 0.00092 0.00359
V2 -0.04477 0.20950 0.06631
V3 -0.02082 -0.01369 -0.00848
V4 -0.00264 -0.00439 0.00625
V5 -0.00903 0.00385 -0.00499
V6 0.00271 0.01300 -0.01176
V7 -0.00189 -0.00199 -0.00630
V8 -0.00242 0.00127 -0.00690
V9 -0.00249 -0.00010 -0.00265
V10 -0.00312 -0.00701 0.03108
V11 -0.00037 -0.01244 -0.00124
V12 -0.01572 0.00278 -0.00583
Ag1 -0.00015 -0.00015 -0.00062
Ag2 0.00042 0.00070 -0.00075
Ag3 0.00161 0.00116 -0.00153
Ag4 0.00166 -0.00130 -0.00202
Au1 0.00051 -0.00031 0.00019
Au2 0.00213 0.00111 -0.00129
Au3 0.00031 0.00002 0.00179
Au4 0.06569 0.09076 0.03934
Tl1 0.00172 0.00418 0.00101
Tl2 0.00077 0.00274 0.00267

O10 moved by 0.00058 -0.01499 0.00000; energy -164522.892872
O1 -0.00118 0.00048 -0.00071
O2 -0.01281 -0.02205 -0.01108
O3 -0.00123 0.00394 0.00180
O4 0.00073 -0.00114 0.00004
O5 -0.01764 -0.04505 0.03798
O6 0.04795 -0.00301 0.00453
O7 -0.00693 -0.00221 -0.00471
O8 0.00135 -0.00196 0.00003
O9 -0.00123 -0.00520 0.00573
O10 0.01131 0.36055 0.12198
O11 -0.00039 0.00082 0.00014
O12 0.00084 -0.00409 -0.00226
O13 -0.00082 -0.00005 -0.00637
O14 -0.00109 -0.00269 -0.00318
O15 0.00013 0.00734 0.00416
O16 -0.00068 -0.00143 -0.00092
O17 0.00236 0.00575 -0.03911
O18 0.00025 0.00109 0.00098
O19 -0.00072 -0.00013 -0.00216
O20 -0.00180 0.00028 -0.00277
O21 0.00038 0.00078 -0.00412
O22 -0.00085 0.00640 0.00346
O23 -0.00068 0.00180 0.00087
O24 0.00007 -0.00072 -0.00011
O25 -0.00482 -0.00386 0.00246
O26 -0.00382 -0.00447 -0.00201
O27 -0.00131 0.00127 -0.00044
O28 -0.01947 -0.00327 -0.00999
O29 -0.00168 -0.00181 0.00029
O30 0.00288 -0.00149 0.00283
O31 -0.00233 -0.00363 0.00207
O32 0.00024 -0.00281 -0.00143
O33 -0.00023 -0.00149 -0.00460
O34 -0.00093 0.00729 0.00285
O35 0.00027 0.00269 0.00043
O36 0.00710 -0.01567 -0.00678
K1 -0.00123 0.00389 -0.00171
K2 -0.00122 0.00124 0.00222
V1 0.00908 0.00199 -0.00218
V2 0.03441 -0.19488 -0.06065
V3 0.01510 0.00920 0.00562
V4 -0.00021 0.00270 -0.00117
V5 0.00967 -0.00612 0.00616
V6 -0.00736 -0.00976 0.01080
V7 0.00217 0.00164 0.00737
V8 0.00117 -0.00158 0.00359
V9 0.00077 0.00037 -0.00090
V10 0.00437 0.00609 -0.02745
V11 0.00256 0.01494 0.00359
V12 0.01306 0.00354 0.00520
Ag1 -0.00024 -0.00001 0.00004
Ag2 -0.00024 -0.00155 0.00167
Ag3 -0.00212 -0.00169 0.00101
Ag4 -0.00067 0.00063 0.00278
Au1 0.00001 -0.00008 0.00041
Au2 -0.00051 -0.00092 0.00102
Au3 0.00001 -0.00002 -0.00080
Au4 -0.06876 -0.09628 -0.04250
Tl1 -0.00182 -0.00339 -0.00079
Tl2 -0.00121 -0.00217 -0.00314

O10 moved by -0.00367 -0.00545 0.01349; energy -164522.895083
O1 0.00168 0.00182 0.00065
O2 0.00076 0.00194 0.00203
O3 -0.00319 -0.00570 -0.00194
O4 0.00048 -0.00016 -0.00070
O5 -0.00492 -0.02426 0.00290
O6 0.00124 0.00583 -0.00501
O7 0.00077 0.00193 -0.00362
O8 -0.00124 -0.00134 -0.00120
O9 0.00164 -0.00093 -0.00059
O10 0.02590 0.02388 -0.05739
O11 -0.00062 0.00050 -0.00046
O12 0.00064 0.00132 -0.00057
O13 -0.00034 -0.00093 0.00043
O14 0.00081 0.00020 0.00142
O15 0.00266 0.00416 0.00284
O16 0.00190 -0.00094 0.00119
O17 0.00046 0.01453 0.02400
O18 -0.00097 -0.00006 0.00074
O19 0.00001 -0.00077 0.00343
O20 0.00026 0.00234 -0.00027
O21 0.00118 0.00139 0.00092
O22 -0.00014 -0.00131 0.00148
O23 -0.00020 0.00082 0.00074
O24 -0.00055 0.00005 -0.00025
O25 -0.00279 -0.00079 -0.00260
O26 -0.00082 -0.00015 -0.00091
O27 0.00011 -0.00044 0.00057
O28 0.00298 0.00232 -0.00962
O29 -0.00071 -0.00212 0.00468
O30 0.00154 -0.00123 0.00250
O31 -0.00162 -0.00108 0.00131
O32 0.00081 -0.00077 0.00007
O33 0.00069 -0.00085 -0.00032
O34 0.00093 -0.00204 0.00055
O35 0.00055 0.00028 -0.00036
O36 0.00059 0.00178 -0.00454
K1 -0.00002 -0.00042 0.00020
K2 0.00073 -0.00056 -0.00018
V1 0.00209 0.00532 0.00420
V2 -0.01407 -0.00922 0.03220
V3 -0.00344 -0.00270 -0.00045
V4 -0.00108 0.00008 0.00349
V5 -0.00419 -0.00529 -0.00122
V6 0.00190 0.00475 -0.01050
V7 -0.00044 -0.00114 -0.00100
V8 -0.00166 -0.00088 -0.00227
V9 -0.00038 0.00090 -0.00397
V10 0.00195 0.00498 -0.00911
V11 0.00200 0.00174 0.00207
V12 -0.00094 0.00256 0.00008
Ag1 -0.00008 0.00015 -0.00088
Ag2 0.00089 -0.00294 0.00636
Ag3 -0.00401 -0.00124 0.00513
Ag4 0.00047 -0.00030 0.00029
Au1 0.00017 0.00006 -0.00011
Au2 0.00013 -0.00007 0.00138
Au3 0.00046 -0.00087 0.00276
Au4 -0.01078 -0.01480 0.00938
Tl1 0.00051 0.00057 0.00089
Tl2 -0.00069 0.00015 -0.00079

O10 moved by 0.00367 0.00545 -0.01349; energy -164522.895084
O1 0.00146 0.00191 0.00047
O2 0.00014 0.00090 0.00061
O3 0.00291 0.00509 0.00220
O4 0.00142 0.00019 0.00006
O5 -0.00093 0.02693 -0.00493
O6 0.00188 -0.00433 0.00596
O7 -0.00118 -0.00043 0.00302
O8 0.00155 0.00112 0.00094
O9 0.00120 -0.00072 0.00176
O10 -0.02679 -0.02422 0.05732
O11 -0.00044 0.00151 -0.00018
O12 -0.00053 -0.00117 0.00044
O13 -0.00056 -0.00153 0.00009
O14 -0.00010 -0.00179 -0.00160
O15 -0.00224 -0.00265 -0.00316
O16 0.00039 -0.00172 0.00115
O17 0.00220 -0.01312 -0.02396
O18 0.00044 0.00002 0.00116
O19 -0.00007 0.00013 -0.00100
O20 -0.00289 0.00004 -0.00263
O21 0.00096 -0.00001 -0.00022
O22 0.00235 -0.00006 -0.00187
O23 -0.00052 0.00057 0.00043
O24 0.00014 -0.00066 0.00122
O25 -0.00273 -0.00077 -0.00109
O26 0.00033 0.00257 -0.00133
O27 0.00024 -0.00011 -0.00009
O28 -0.00081 -0.00474 0.00950
O29 0.00245 0.00185 -0.00647
O30 -0.00132 -0.00056 0.00111
O31 -0.00013 0.00037 -0.00113
O32 0.00083 -0.00063 -0.00059
O33 0.00101 -0.00029 -0.00134
O34 0.00000 0.00163 -0.00243
O35 -0.00003 -0.00044 0.00013
O36 -0.00174 -0.00168 0.00340
K1 0.00030 -0.00081 -0.00023
K2 0.00012 0.00017 -0.00025
V1 0.00061 -0.00268 -0.00285
V2 0.00944 0.00294 -0.03592
V3 -0.00177 -0.00147 -0.00219
V4 -0.00175 -0.00171 0.00156
V5 0.00505 0.00280 0.00234
V6 -0.00662 -0.00184 0.00971
V7 0.00073 0.00082 0.00217
V8 0.00044 0.00056 -0.00097
V9 -0.00134 -0.00064 0.00042
V10 -0.00057 -0.00599 0.01191
V11 0.00019 0.00102 0.00031
V12 -0.00154 0.00378 -0.00065
Ag1 -0.00031 -0.00030 0.00031
Ag2 -0.00080 0.00231 -0.00560
Ag3 0.00361 0.00069 -0.00577
Ag4 0.00051 -0.00034 0.00049
Au1 0.00035 -0.00044 0.00070
Au2 0.00147 0.00025 -0.00162
Au3 -0.00016 0.00087 -0.00184
Au4 0.01362 0.01641 -0.00845
Tl1 -0.00068 0.00012 -0.00068
Tl2 0.00022 0.00035 0.00022

O11 moved by 0.01500 0.00000 0.00000; energy -164522.894526
O1 -0.00816 0.00257 0.01011
O2 0.00281 0.00256 0.00264
O3 -0.00067 -0.00112 -0.00062
O4 0.02295 -0.02141 -0.00297
O5 -0.00318 0.00155 -0.00099
O6 0.00372 0.00134 0.00048
O7 -0.00139 0.00013 0.00195
O8 -0.00374 -0.00690 -0.00393
O9 -0.00032 0.00613 0.00382
O10 0.00093 -0.00057 -0.00017
O11 -0.14016 0.16991 0.06084
O12 0.00611 0.00982 -0.00255
O13 -0.00120 -0.00162 -0.00117
O14 0.00062 -0.00079 0.00004
O15 0.00088 -0.01101 -0.00421
O16 0.00079 -0.00154 0.00115
O17 0.00213 0.00071 0.00036
O18 0.00056 -0.00028 0.00192
O19 0.00068 0.00004 -0.00014
O20 -0.00301 0.00032 -0.00238
O21 0.00048 0.00057 -0.00115
O22 0.00081 -0.00070 -0.00007
O23 -0.00090 0.00176 0.00085
O24 -0.00015 -0.00055 0.00035
O25 -0.00583 0.00014 -0.01866
O26 0.00111 0.00206 -0.00073
O27 0.00022 -0.00040 -0.00015
O28 0.00167 -0.00103 -0.00020
O29 0.00091 0.00009 -0.00095
O30 0.00001 -0.00070 0.00168
O31 -0.00153 0.00051 -0.00055
O32 0.00045 -0.00101 -0.00108
O33 -0.00076 -0.00084 -0.00058
O34 0.00044 0.00032 -0.00068
O35 -0.00041 0.00057 0.00001
O36 0.00019 0.00488 0.00921
K1 -0.00089 -0.00025 0.00089
K2 0.00000 0.00082 -0.00105
V1 0.00767 0.00242 0.00152
V2 -0.00408 -0.00254 -0.00252
V3 -0.00193 -0.00931 -0.00133
V4 0.10921 -0.15831 -0.04871
V5 -0.00048 0.00420 0.00232
V6 -0.00352 0.00125 -0.00040
V7 -0.00007 0.00003 0.00128
V8 0.00102 0.00061 -0.00321
V9 -0.00068 0.00016 -0.00030
V10 0.00117 -0.00166 0.00128
V11 0.00558 -0.00337 -0.00286
V12 -0.00217 0.00089 0.00500
Ag1 -0.00103 0.00010 0.00041
Ag2 0.00109 0.00007 0.00012
Ag3 -0.00019 0.00058 -0.00064
Ag4 0.00030 -0.00019 0.00031
Au1 0.00028 -0.00023 0.00048
Au2 0.00319 -0.00257 -0.00079
Au3 0.00006 -0.00006 0.00033
Au4 0.00014 0.00013 -0.00019
Tl1 0.00859 0.01161 -0.00368
Tl2 -0.00029 0.00017 0.00032

O11 moved by -0.01500 0.00000 0.00000; energy -164522.894530
O1 0.01141 0.00142 -0.00905
O2 -0.00172 0.00062 0.00019
O3 0.00030 0.00045 0.00082
O4 -0.02040 0.02071 0.00227
O5 -0.00260 0.00091 -0.00139
O6 -0.00078 0.00022 0.00051
O7 0.00104 0.00138 -0.00256
O8 0.00413 0.00680 0.00373
O9 0.00322 -0.00788 -0.00281
O10 -0.00011 -0.00032 -0.00015
O11 0.14146 -0.16517 -0.06023
O12 -0.00622 -0.00991 0.00257
O13 0.00030 -0.00085 0.00176
O14 0.00011 -0.00079 -0.00018
O15 -0.00044 0.01253 0.00385
O16 0.00152 -0.00112 0.00119
O17 0.00049 0.00025 -0.00030
O18 -0.00106 0.00020 0.00002
O19 -0.00074 -0.00069 0.00263
O20 0.00039 0.00207 -0.00051
O21 0.00168 0.00079 0.00193
O22 0.00145 -0.00077 -0.00045
O23 0.00019 -0.00039 0.00032
O24 -0.00027 -0.00006 0.00062
O25 0.00023 -0.00162 0.01522
O26 -0.00158 0.00039 -0.00151
O27 0.00014 -0.00015 0.00064
O28 0.00068 -0.00116 0.00026
O29 0.00085 -0.00038 -0.00083
O30 0.00021 -0.00109 0.00192
O31 -0.00020 -0.00120 0.00071
O32 0.00119 -0.00037 0.00058
O33 0.00247 -0.00030 -0.00105
O34 0.00054 -0.00091 -0.00117
O35 0.00096 -0.00083 -0.00026
O36 -0.00137 -0.00476 -0.01057
K1 0.00119 -0.00101 -0.00089
K2 0.00088 -0.00123 0.00059
V1 -0.00517 0.00021 -0.00017
V2 -0.00101 -0.00211 -0.00058
V3 -0.00365 0.00509 -0.00139
V4 -0.11432 0.15397 0.05271
V5 0.00122 -0.00666 -0.00125
V6 -0.00117 0.00189 -0.00052
V7 0.00035 -0.00034 -0.00018
V8 -0.00229 -0.00095 0.00003
V9 -0.00105 0.00010 -0.00327
V10 0.00016 0.00067 0.00177
V11 -0.00351 0.00608 0.00525
V12 -0.00032 0.00557 -0.00571
Ag1 0.00065 -0.00027 -0.00100
Ag2 -0.00169 -0.00023 0.00041
Ag3 -0.00051 -0.00099 0.00029
Ag4 0.00069 -0.00046 0.00047
Au1 0.00023 -0.00015 0.00011
Au2 -0.00150 0.00265 0.00052
Au3 0.00025 0.00006 0.00062
Au4 0.00190 0.00026 0.00067
Tl1 -0.00866 -0.01048 0.00376
Tl2 -0.00018 0.00035 -0.00086

O11 moved by -0.00058 0.01499 0.00000; energy -164522.891926
O1 0.01250 0.03522 -0.03120
O2 0.00053 0.00364 0.00166
O3 -0.00194 0.00515 0.00064
O4 -0.04535 -0.00897 -0.01126
O5 -0.00130 0.00255 -0.00271
O6 0.00672 0.00454 -0.00016
O7 0.00165 0.00442 -0.00370
O8 0.00675 0.01252 0.00647
O9 0.01021 0.00522 0.00685
O10 0.00054 -0.00024 -0.00061
O11 0.16453 -0.47735 -0.13918
O12 -0.00043 -0.00575 0.00024
O13 0.00152 0.00075 -0.00021
O14 0.00067 0.00024 0.00042
O15 -0.00526 0.02082 0.00618
O16 -0.00091 -0.00092 -0.00061
O17 0.00086 0.00076 0.00041
O18 0.00294 0.00084 0.00487
O19 -0.00066 -0.00030 0.00419
O20 0.00137 0.00466 0.00021
O21 0.00276 0.00312 -0.00024
O22 0.00097 -0.00355 -0.00077
O23 0.00083 -0.00434 -0.00147
O24 0.00000 -0.00015 0.00043
O25 -0.00634 -0.01175 0.03049
O26 -0.00048 0.00116 -0.00036
O27 -0.00034 0.00050 0.00079
O28 -0.00129 -0.00214 -0.00035
O29 0.00095 -0.00055 0.00089
O30 0.00051 -0.00081 0.00228
O31 -0.00028 -0.00029 0.00202
O32 0.00155 0.00052 0.00197
O33 0.00187 -0.00036 0.00054
O34 0.00065 -0.00135 -0.00133
O35 0.00054 -0.00498 -0.00077
O36 -0.00054 -0.00662 -0.00850
K1 0.00143 -0.00171 -0.00148
K2 0.00133 -0.00372 0.00012
V1 -0.00777 -0.00831 -0.00311
V2 -0.00653 -0.00526 -0.00122
V3 -0.01099 -0.00097 0.00022
V4 -0.13597 0.44426 0.13283
V5 0.00146 -0.01382 -0.00361
V6 -0.00532 0.00321 -0.00303
V7 -0.00106 -0.00133 0.00017
V8 -0.00345 -0.00219 0.01755
V9 -0.00173 -0.00089 -0.00544
V10 -0.00052 0.00012 0.00126
V11 -0.00558 0.00902 -0.00124
V12 0.00422 0.01098 -0.00830
Ag1 0.00030 0.00021 -0.00077
Ag2 0.01037 -0.00285 0.00174
Ag3 -0.00048 -0.00083 0.00085
Ag4 0.00052 -0.00059 0.00062
Au1 0.00077 -0.00036 -0.00053
Au2 0.00488 0.00432 0.00074
Au3 0.00054 0.00062 0.00054
Au4 0.00153 0.00096 0.00112
Tl1 -0.00450 -0.00754 0.00177
Tl2 0.00025 0.00051 0.00111

O11 moved by 0.00058 -0.01499 0.00000; energy -164522.891727
O1 -0.00953 -0.03203 0.03298
O2 0.00063 -0.00040 0.00121
O3 0.00160 -0.00592 -0.00044
O4 0.04810 0.00969 0.01102
O5 -0.00448 -0.00006 0.00032
O6 -0.00378 -0.00297 0.00115
O7 -0.00203 -0.00289 0.00311
O8 -0.00651 -0.01294 -0.00684
O9 -0.00745 -0.00676 -0.00576
O10 0.00028 -0.00063 0.00027
O11 -0.18145 0.51234 0.15157
O12 0.00060 0.00613 -0.00035
O13 -0.00245 -0.00322 0.00077
O14 0.00006 -0.00181 -0.00056
O15 0.00545 -0.01906 -0.00645
O16 0.00323 -0.00174 0.00295
O17 0.00177 0.00022 -0.00035
O18 -0.00350 -0.00092 -0.00299
O19 0.00061 -0.00034 -0.00170
O20 -0.00399 -0.00227 -0.00308
O21 -0.00064 -0.00173 0.00098
O22 0.00137 0.00218 0.00033
O23 -0.00158 0.00583 0.00264
O24 -0.00042 -0.00045 0.00054
O25 0.00070 0.01077 -0.03426
O26 0.00004 0.00131 -0.00186
O27 0.00070 -0.00105 -0.00030
O28 0.00365 -0.00006 0.00039
O29 0.00080 0.00026 -0.00265
O30 -0.00029 -0.00097 0.00132
O31 -0.00146 -0.00037 -0.00186
O32 0.00008 -0.00190 -0.00247
O33 -0.00020 -0.00080 -0.00216
O34 0.00033 0.00077 -0.00053
O35 0.00003 0.00478 0.00052
O36 -0.00059 0.00683 0.00747
K1 -0.00115 0.00045 0.00148
K2 -0.00047 0.00332 -0.00059
V1 0.01048 0.01102 0.00453
V2 0.00145 0.00055 -0.00188
V3 0.00542 -0.00364 -0.00296
V4 0.14874 -0.48007 -0.14155
V5 -0.00071 0.01133 0.00467
V6 0.00068 -0.00016 0.00209
V7 0.00133 0.00099 0.00093
V8 0.00225 0.00175 -0.02094
V9 0.00000 0.00115 0.00187
V10 0.00186 -0.00112 0.00178
V11 0.00770 -0.00644 0.00346
V12 -0.00674 -0.00456 0.00765
Ag1 -0.00070 -0.00036 0.00022
Ag2 -0.01047 0.00262 -0.00114
Ag3 -0.00022 0.00045 -0.00121
Ag4 0.00046 -0.00006 0.00015
Au1 -0.00026 -0.00002 0.00111
Au2 -0.00344 -0.00425 -0.00104
Au3 -0.00023 -0.00062 0.00041
Au4 0.00049 -0.00056 -0.00065
Tl1 0.00454 0.00849 -0.00165
Tl2 -0.00071 0.00001 -0.00162

O11 moved by -0.00367 -0.00545 0.01349; energy -164522.895099
O1 0.00260 -0.02372 0.00504
O2 -0.00083 0.00008 0.00040
O3 0.00028 -0.00125 0.00014
O4 0.00465 0.00299 -0.00494
O5 -0.00314 0.00091 -0.00083
O6 -0.00100 -0.00067 0.00077
O7 -0.00017 0.00014 -0.00116
O8 -0.00004 -0.00089 -0.00057
O9 0.00182 -0.00002 -0.00304
O10 0.00032 -0.00088 -0.00029
O11 0.02834 0.00696 -0.06080
O12 -0.00281 -0.00386 0.00015
O13 -0.00179 -0.00305 0.00448
O14 0.00020 -0.00113 -0.00005
O15 0.00017 0.00151 -0.00132
O16 0.00269 -0.00146 0.00228
O17 0.00090 0.00028 -0.00033
O18 -0.00199 -0.00052 -0.00127
O19 -0.00048 -0.00065 0.00161
O20 -0.00141 0.00022 -0.00128
O21 0.00015 -0.00028 0.00157
O22 0.00046 0.00004 -0.00049
O23 -0.00040 0.00083 0.00094
O24 -0.00024 -0.00054 0.00080
O25 -0.00894 0.01559 0.01774
O26 0.00076 0.00199 -0.00064
O27 -0.00002 0.00046 0.00066
O28 0.00067 -0.00119 0.00020
O29 0.00102 0.00002 -0.00119
O30 0.00027 -0.00086 0.00191
O31 -0.00081 -0.00001 0.00012
O32 0.00105 0.00003 0.00088
O33 0.00097 -0.00088 0.00058
O34 0.00046 0.00024 -0.00068
O35 0.00054 -0.00087 -0.00103
O36 0.00075 0.00197 0.00285
K1 0.00043 -0.00075 0.00032
K2 0.00011 0.00073 0.00005
V1 0.00123 0.00236 0.00187
V2 -0.00080 -0.00089 -0.00072
V3 0.00024 0.00185 0.00166
V4 -0.02528 0.00441 0.05046
V5 0.00128 -0.00071 0.00069
V6 -0.00074 0.00117 0.00010
V7 0.00093 0.00085 -0.00123
V8 0.00095 0.00284 -0.01211
V9 -0.00110 -0.00081 -0.00272
V10 0.00051 -0.00128 0.00108
V11 -0.00224 -0.00171 0.00096
V12 0.00121 0.00807 -0.00819
Ag1 0.00050 -0.00030 -0.00088
Ag2 0.00110 -0.00110 0.00142
Ag3 -0.00053 0.00020 -0.00063
Ag4 0.00042 -0.00022 -0.00005
Au1 0.00011 -0.00029 0.00015
Au2 0.00064 -0.00095 0.00147
Au3 -0.00027 -0.00026 0.00025
Au4 0.00121 0.00010 0.00053
Tl1 -0.00468 -0.00509 0.00386
Tl2 -0.00022 0.00031 -0.00152

O11 moved by 0.00367 0.00545 -0.01349; energy -164522.895117
O1 0.00059 0.02691 -0.00388
O2 0.00192 0.00312 0.00244
O3 -0.00064 0.00060 0.00010
O4 -0.00322 -0.00306 0.00421
O5 -0.00262 0.00156 -0.00154
O6 0.00394 0.00224 0.00021
O7 -0.00017 0.00138 0.00052
O8 0.00045 0.00095 0.00044
O9 0.00114 -0.00154 0.00418
O10 0.00051 0.00002 -0.00004
O11 -0.02784 -0.00856 0.05879
O12 0.00282 0.00400 -0.00025
O13 0.00086 0.00058 -0.00392
O14 0.00052 -0.00045 -0.00011
O15 0.00022 -0.00016 0.00088
O16 -0.00037 -0.00119 0.00007
O17 0.00173 0.00070 0.00038
O18 0.00150 0.00047 0.00322
O19 0.00044 0.00001 0.00085
O20 -0.00123 0.00215 -0.00162
O21 0.00199 0.00164 -0.00083
O22 0.00182 -0.00150 0.00001
O23 -0.00031 0.00054 0.00023
O24 -0.00018 -0.00007 0.00016
O25 0.00356 -0.01754 -0.02192
O26 -0.00124 0.00046 -0.00159
O27 0.00037 -0.00100 -0.00017
O28 0.00171 -0.00101 -0.00013
O29 0.00073 -0.00031 -0.00058
O30 -0.00005 -0.00093 0.00169
O31 -0.00092 -0.00069 0.00009
O32 0.00059 -0.00143 -0.00140
O33 0.00072 -0.00028 -0.00219
O34 0.00052 -0.00082 -0.00118
O35 0.00002 0.00067 0.00083
O36 -0.00197 -0.00182 -0.00404
K1 -0.00012 -0.00051 -0.00034
K2 0.00076 -0.00117 -0.00050
V1 0.00120 0.00020 -0.00058
V2 -0.00429 -0.00381 -0.00238
V3 -0.00577 -0.00613 -0.00432
V4 0.02101 -0.00166 -0.04357
V5 -0.00054 -0.00175 0.00042
V6 -0.00397 0.00193 -0.00103
V7 -0.00064 -0.00116 0.00235
V8 -0.00219 -0.00316 0.00880
V9 -0.00060 0.00107 -0.00086
V10 0.00082 0.00029 0.00194
V11 0.00441 0.00444 0.00136
V12 -0.00378 -0.00174 0.00761
Ag1 -0.00087 0.00014 0.00030
Ag2 -0.00094 0.00064 -0.00081
Ag3 -0.00018 -0.00062 0.00028
Ag4 0.00056 -0.00043 0.00083
Au1 0.00040 -0.00009 0.00044
Au2 0.00096 0.00117 -0.00173
Au3 0.00058 0.00026 0.00069
Au4 0.00082 0.00028 -0.00006
Tl1 0.00468 0.00601 -0.00368
Tl2 -0.00024 0.00020 0.00097

O12 moved by 0.01500 0.00000 0.00000; energy -164522.894794
O1 0.01278 -0.00235 0.00182
O2 -0.02684 0.02390 0.00474
O3 0.00025 -0.00199 -0.00006
O4 0.00787 0.00210 0.00168
O5 -0.00324 0.00067 -0.00178
O6 0.00154 -0.00019 0.00034
O7 0.00007 -0.00108 -0.00024
O8 0.00021 -0.00073 -0.00056
O9 0.00989 -0.00716 -0.01582
O10 0.00044 -0.00121 0.00017
O11 0.00570 0.00074 -0.00192
O12 -0.10513 0.12009 0.04304
O13 -0.00100 -0.00191 0.00182
O14 0.00006 -0.00152 -0.00026
O15 0.00072 0.00062 -0.00034
O16 0.00275 -0.00136 0.00198
O17 0.00019 -0.00127 0.00148
O18 0.00045 -0.00097 0.00102
O19 -0.00070 -0.00089 0.00125
O20 -0.00132 0.00050 -0.00132
O21 0.00007 -0.00711 0.00750
O22 0.00120 -0.00840 -0.00174
O23 0.00051 0.00039 0.00251
O24 -0.00092 0.00232 -0.00020
O25 -0.00190 -0.00013 -0.00278
O26 -0.00077 0.00105 -0.00178
O27 0.00086 0.00045 0.00018
O28 0.00174 -0.00093 0.00036
O29 0.00092 0.00016 -0.00287
O30 0.00027 -0.00093 0.00162
O31 -0.00064 -0.00082 -0.00167
O32 0.00060 -0.00091 -0.00054
O33 0.00139 -0.00031 -0.00217
O34 0.00037 -0.00048 -0.00121
O35 0.00027 0.00039 0.00024
O36 -0.00121 0.00176 -0.00087
K1 0.00017 -0.00110 -0.00004
K2 0.00011 -0.00021 -0.00056
V1 0.00089 0.00514 0.00233
V2 -0.00273 0.00061 -0.00124
V3 0.09900 -0.12455 -0.03732
V4 -0.01102 -0.00270 0.00466
V5 0.00071 0.00153 0.00048
V6 -0.00237 0.00647 0.00080
V7 0.00323 -0.00036 -0.00147
V8 -0.00173 0.00091 -0.00697
V9 -0.00036 0.00025 -0.00076
V10 0.00042 -0.00029 0.00338
V11 0.00152 -0.00198 0.00799
V12 -0.00181 0.00275 -0.00072
Ag1 -0.00154 -0.00133 -0.00245
Ag2 0.00013 0.00446 -0.00388
Ag3 -0.00031 -0.00020 -0.00007
Ag4 0.00045 -0.00032 0.00040
Au1 -0.00004 -0.00012 0.00037
Au2 0.00883 -0.00264 0.00260
Au3 0.00003 -0.00024 0.00035
Au4 0.00102 0.00006 0.00032
Tl1 -0.00167 0.00125 -0.00125
Tl2 -0.00038 0.00019 -0.00055

O12 moved by -0.01500 0.00000 0.00000; energy -164522.894784
O1 -0.00938 0.00583 -0.00066
O2 0.02785 -0.02071 -0.00200
O3 -0.00062 0.00129 0.00028
O4 -0.00612 -0.00213 -0.00238
O5 -0.00254 0.00180 -0.00056
O6 0.00137 0.00174 0.00066
O7 -0.00055 0.00282 -0.00030
O8 0.00006 0.00050 0.00028
O9 -0.00707 0.00531 0.01688
O10 0.00038 0.00038 -0.00050
O11 -0.00663 0.00130 0.00122
O12 0.10679 -0.11893 -0.04269
O13 0.00007 -0.00056 -0.00127
O14 0.00068 -0.00004 0.00012
O15 -0.00036 0.00084 -0.00006
O16 -0.00046 -0.00129 0.00036
O17 0.00247 0.00229 -0.00146
O18 -0.00099 0.00094 0.00089
O19 0.00067 0.00027 0.00120
O20 -0.00134 0.00188 -0.00159
O21 0.00203 0.00862 -0.00698
O22 0.00112 0.00715 0.00133
O23 -0.00122 0.00099 -0.00129
O24 0.00050 -0.00296 0.00118
O25 -0.00363 -0.00141 -0.00098
O26 0.00030 0.00141 -0.00045
O27 -0.00050 -0.00103 0.00030
O28 0.00062 -0.00126 -0.00032
O29 0.00083 -0.00045 0.00113
O30 -0.00005 -0.00085 0.00199
O31 -0.00109 0.00013 0.00185
O32 0.00103 -0.00049 0.00002
O33 0.00028 -0.00084 0.00053
O34 0.00060 -0.00008 -0.00063
O35 0.00029 -0.00061 -0.00049
O36 0.00005 -0.00158 -0.00029
K1 0.00012 -0.00014 0.00004
K2 0.00077 -0.00019 0.00011
V1 0.00178 -0.00244 -0.00107
V2 -0.00235 -0.00538 -0.00189
V3 -0.10601 0.11951 0.03452
V4 0.00838 0.00111 0.00046
V5 0.00003 -0.00409 0.00069
V6 -0.00232 -0.00349 -0.00174
V7 -0.00302 0.00003 0.00266
V8 0.00063 -0.00123 0.00370
V9 -0.00136 0.00001 -0.00280
V10 0.00093 -0.00071 -0.00039
V11 0.00066 0.00471 -0.00565
V12 -0.00073 0.00362 0.00016
Ag1 0.00126 0.00115 0.00174
Ag2 -0.00024 -0.00506 0.00459
Ag3 -0.00040 -0.00020 -0.00029
Ag4 0.00053 -0.00033 0.00038
Au1 0.00056 -0.00027 0.00022
Au2 -0.00739 0.00289 -0.00295
Au3 0.00027 0.00024 0.00060
Au4 0.00101 0.00033 0.00015
Tl1 0.00156 -0.00058 0.00151
Tl2 -0.00008 0.00033 0.00000

O12 moved by -0.00058 0.01499 0.00000; energy -164522.892152
O1 -0.00746 -0.00231 -0.00020
O2 0.04106 0.03585 0.02544
O3 -0.00185 0.00288 0.00170
O4 -0.00276 -0.00233 -0.00143
O5 -0.00380 0.00152 0.00555
O6 0.00190 0.00350 0.00153
O7 -0.01056 0.01799 0.00272
O8 -0.00109 -0.00105 -0.00026
O9 -0.01426 -0.00939 0.02553
O10 0.00017 0.00375 0.00285
O11 0.00907 -0.00453 -0.00417
O12 0.11771 -0.44861 -0.12247
O13 -0.00120 -0.00116 -0.00262
O14 0.00098 0.00151 -0.00022
O15 -0.00086 0.00752 -0.00041
O16 0.00008 -0.00109 0.00046
O17 0.00379 0.00656 -0.00637
O18 -0.00246 0.00164 0.00049
O19 0.00160 0.00233 -0.00079
O20 -0.00253 0.00225 -0.00244
O21 -0.00592 0.02826 -0.02908
O22 -0.00622 0.01625 0.00603
O23 0.00381 -0.00498 0.00154
O24 0.00136 -0.00457 -0.00012
O25 -0.00393 -0.00160 -0.00323
O26 -0.00116 0.00063 -0.00050
O27 -0.00032 0.00237 0.00264
O28 0.00069 -0.00132 -0.00043
O29 0.00019 -0.00091 0.00345
O30 0.00013 -0.00098 0.00230
O31 -0.00069 -0.00143 0.00374
O32 0.00189 -0.00003 0.00046
O33 0.00032 0.00049 -0.00256
O34 0.00109 0.00034 -0.00009
O35 0.00006 -0.00024 -0.00065
O36 0.00138 -0.00357 -0.00445
K1 -0.00116 0.00098 -0.00183
K2 -0.00133 -0.00060 0.00109
V1 0.00613 -0.00027 -0.00900
V2 0.00060 -0.02339 -0.00726
V3 -0.12838 0.37818 0.10895
V4 0.00284 0.01186 0.00530
V5 0.00146 -0.01439 0.00669
V6 -0.00204 -0.01216 -0.00215
V7 -0.00727 -0.00318 0.01364
V8 0.00396 0.00720 0.00431
V9 -0.00107 -0.00312 -0.00357
V10 0.00185 0.00081 -0.00558
V11 0.00142 0.00815 -0.00547
V12 -0.00134 0.00296 0.00158
Ag1 0.00118 -0.00169 -0.00481
Ag2 0.00236 0.00804 -0.00583
Ag3 -0.00024 -0.00080 -0.00053
Ag4 0.00041 -0.00029 0.00062
Au1 0.00068 -0.00041 0.00033
Au2 -0.00205 -0.00068 -0.00114
Au3 0.00032 0.00002 0.00044
Au4 0.00040 -0.00037 -0.00051
Tl1 0.00132 -0.00225 0.00193
Tl2 -0.00019 -0.00013 -0.00110

O12 moved by 0.00058 -0.01499 0.00000; energy -164522.892000
O1 0.01059 0.00624 0.00138
O2 -0.04136 -0.03325 -0.02316
O3 0.00152 -0.00367 -0.00152
O4 0.00466 0.00237 0.00080
O5 -0.00195 0.00093 -0.00802
O6 0.00098 -0.00203 -0.00057
O7 0.01039 -0.01690 -0.00337
O8 0.00140 0.00084 0.00000
O9 0.01721 0.00848 -0.02475
O10 0.00079 -0.00482 -0.00316
O11 -0.01016 0.00657 0.00357
O12 -0.12951 0.47822 0.13608
O13 0.00032 -0.00129 0.00322
O14 -0.00027 -0.00308 0.00008
O15 0.00128 -0.00618 -0.00006
O16 0.00220 -0.00158 0.00188
O17 -0.00116 -0.00563 0.00643
O18 0.00192 -0.00171 0.00141
O19 -0.00166 -0.00299 0.00329
O20 -0.00009 0.00012 -0.00046
O21 0.00814 -0.02734 0.03070
O22 0.00839 -0.01751 -0.00641
O23 -0.00466 0.00649 -0.00044
O24 -0.00180 0.00413 0.00106
O25 -0.00154 0.00008 -0.00049
O26 0.00068 0.00184 -0.00173
O27 0.00071 -0.00295 -0.00216
O28 0.00167 -0.00088 0.00048
O29 0.00156 0.00060 -0.00521
O30 0.00009 -0.00080 0.00130
O31 -0.00104 0.00075 -0.00359
O32 -0.00025 -0.00137 -0.00098
O33 0.00140 -0.00164 0.00093
O34 -0.00007 -0.00097 -0.00180
O35 0.00049 0.00004 0.00041
O36 -0.00256 0.00386 0.00342
K1 0.00145 -0.00228 0.00183
K2 0.00221 0.00017 -0.00158
V1 -0.00358 0.00297 0.01050
V2 -0.00575 0.01918 0.00431
V3 0.13576 -0.41372 -0.12459
V4 -0.00564 -0.01363 -0.00038
V5 -0.00076 0.01217 -0.00567
V6 -0.00263 0.01532 0.00122
V7 0.00771 0.00272 -0.01267
V8 -0.00517 -0.00777 -0.00757
V9 -0.00066 0.00343 0.00003
V10 -0.00053 -0.00177 0.00869
V11 0.00082 -0.00566 0.00785
V12 -0.00121 0.00339 -0.00217
Ag1 -0.00173 0.00173 0.00448
Ag2 -0.00216 -0.00652 0.00537
Ag3 -0.00046 0.00041 0.00017
Ag4 0.00058 -0.00037 0.00016
Au1 -0.00017 0.00003 0.00026
Au2 0.00372 0.00083 0.00090
Au3 -0.00002 -0.00002 0.00052
Au4 0.00162 0.00075 0.00095
Tl1 -0.00146 0.00300 -0.00172
Tl2 -0.00027 0.00067 0.00057

O12 moved by -0.00367 -0.00545 0.01349; energy -164522.895015
O1 0.00257 0.00375 -0.00410
O2 0.00239 0.00162 -0.00068
O3 -0.00026 0.00054 0.00054
O4 -0.00120 0.00009 -0.00108
O5 -0.00243 0.00130 -0.00163
O6 0.00165 0.00084 0.00049
O7 0.00001 0.00136 -0.00117
O8 -0.00001 0.00086 0.00001
O9 -0.00948 0.01246 0.01456
O10 -0.00028 0.00022 -0.00124
O11 -0.00782 0.00325 0.00113
O12 0.02148 0.02015 -0.07037
O13 -0.00026 -0.00182 0.00241
O14 -0.00082 -0.00186 -0.00047
O15 0.00081 -0.00032 0.00040
O16 0.00285 -0.00125 0.00162
O17 0.00134 0.00129 -0.00120
O18 -0.00033 -0.00015 0.00086
O19 0.00027 -0.00180 0.00142
O20 -0.00111 0.00043 -0.00170
O21 0.00784 -0.01954 0.00334
O22 0.00240 0.00108 -0.00481
O23 0.00562 -0.00310 0.00298
O24 -0.00094 -0.00430 0.00389
O25 -0.00383 -0.00163 -0.00023
O26 0.00071 0.00185 0.00003
O27 -0.00112 -0.00056 0.00100
O28 0.00157 -0.00126 0.00038
O29 0.00074 -0.00034 -0.00062
O30 0.00013 -0.00081 0.00193
O31 -0.00154 0.00041 0.00228
O32 0.00108 -0.00063 0.00008
O33 -0.00068 -0.00285 0.00507
O34 0.00120 0.00005 -0.00132
O35 0.00029 -0.00036 0.00025
O36 -0.00137 0.00015 0.00312
K1 -0.00036 -0.00104 -0.00040
K2 0.00095 -0.00004 0.00030
V1 0.00107 -0.00234 -0.00006
V2 -0.00242 -0.00250 -0.00194
V3 -0.01717 -0.00609 0.03778
V4 0.00416 -0.00452 0.00424
V5 -0.00022 0.00127 0.00332
V6 -0.00276 0.00229 0.00059
V7 0.00275 0.00544 -0.00674
V8 -0.00665 0.00213 -0.00031
V9 -0.00044 0.00033 -0.00330
V10 0.00048 -0.00137 0.00067
V11 0.00250 0.00365 -0.00913
V12 -0.00109 0.00418 -0.00329
Ag1 -0.00087 0.00341 0.01475
Ag2 -0.00459 -0.01561 0.00995
Ag3 -0.00023 -0.00008 -0.00079
Ag4 0.00061 -0.00011 -0.00028
Au1 0.00020 -0.00012 0.00013
Au2 0.00152 0.00154 -0.00289
Au3 0.00001 -0.00043 0.00041
Au4 0.00116 0.00024 0.00064
Tl1 0.00032 0.00071 0.00023
Tl2 -0.00037 0.00004 -0.00101

O12 moved by 0.00367 0.00545 -0.01349; energy -164522.895018
O1 0.00049 -0.00001 0.00519
O2 -0.00080 0.00184 0.00372
O3 -0.00011 -0.00126 -0.00030
O4 0.00311 -0.00008 0.00043
O5 -0.00337 0.00115 -0.00065
O6 0.00125 0.00073 0.00052
O7 -0.00056 0.00044 0.00065
O8 0.00029 -0.00110 -0.00028
O9 0.01266 -0.01456 -0.01376
O10 0.00111 -0.00104 0.00096
O11 0.00696 -0.00128 -0.00179
O12 -0.02075 -0.02513 0.06829
O13 -0.00065 -0.00064 -0.00185
O14 0.00152 0.00027 0.00030
O15 -0.00048 0.00171 -0.00089
O16 -0.00054 -0.00141 0.00072
O17 0.00133 -0.00026 0.00116
O18 -0.00022 0.00009 0.00104
O19 -0.00029 0.00115 0.00102
O20 -0.00154 0.00194 -0.00123
O21 -0.00546 0.02034 -0.00261
O22 -0.00021 -0.00238 0.00435
O23 -0.00619 0.00442 -0.00174
O24 0.00048 0.00352 -0.00276
O25 -0.00168 0.00009 -0.00349
O26 -0.00120 0.00058 -0.00227
O27 0.00143 -0.00005 -0.00053
O28 0.00080 -0.00093 -0.00033
O29 0.00100 0.00004 -0.00112
O30 0.00008 -0.00098 0.00167
O31 -0.00018 -0.00114 -0.00210
O32 0.00056 -0.00078 -0.00060
O33 0.00240 0.00168 -0.00669
O34 -0.00019 -0.00062 -0.00055
O35 0.00027 0.00015 -0.00048
O36 0.00026 0.00005 -0.00443
K1 0.00064 -0.00020 0.00037
K2 -0.00009 -0.00037 -0.00073
V1 0.00162 0.00514 0.00129
V2 -0.00261 -0.00240 -0.00124
V3 0.01007 0.00585 -0.03903
V4 -0.00700 0.00298 0.00081
V5 0.00093 -0.00371 -0.00201
V6 -0.00193 0.00071 -0.00149
V7 -0.00250 -0.00563 0.00787
V8 0.00540 -0.00239 -0.00287
V9 -0.00128 -0.00002 -0.00025
V10 0.00088 0.00042 0.00231
V11 -0.00035 -0.00087 0.01158
V12 -0.00149 0.00220 0.00269
Ag1 0.00031 -0.00310 -0.01438
Ag2 0.00477 0.01641 -0.00980
Ag3 -0.00047 -0.00034 0.00042
Ag4 0.00039 -0.00053 0.00106
Au1 0.00032 -0.00027 0.00047
Au2 0.00017 -0.00138 0.00264
Au3 0.00029 0.00042 0.00054
Au4 0.00086 0.00013 -0.00020
Tl1 -0.00046 -0.00002 -0.00001
Tl2 -0.00009 0.00048 0.00044

O13 moved by 0.01500 0.00000 0.00000; energy -164522.894459
O1 0.00342 0.00580 -0.02597
O2 0.00031 0.00108 0.00143
O3 -0.00047 -0.00108 -0.00025
O4 0.00240 0.00032 -0.00097
O5 -0.00299 0.00179 -0.00095
O6 0.00221 0.00083 0.00110
O7 -0.00080 0.00100 -0.00070
O8 -0.00078 -0.00112 -0.00144
O9 -0.00086 0.00120 -0.00385
O10 0.00076 -0.00007 0.00020
O11 -0.00126 0.00295 -0.00122
O12 -0.00048 -0.00069 -0.00030
O13 -0.14875 -0.03375 0.05065
O14 0.01948 0.02415 0.01432
O15 -0.00035 -0.00024 -0.00026
O16 0.03141 0.00931 -0.00745
O17 -0.00029 0.00061 0.00187
O18 0.00044 0.00182 0.00208
O19 -0.00092 0.00648 0.00595
O20 -0.00307 -0.00749 -0.01232
O21 -0.00597 -0.00614 0.02897
O22 0.00036 0.00206 0.00073
O23 -0.01016 0.01259 0.00367
O24 0.01149 -0.01166 0.00008
O25 -0.00246 -0.00036 -0.00375
O26 0.00151 0.00303 -0.00183
O27 -0.00082 0.00174 0.00035
O28 0.00172 -0.00277 0.01865
O29 0.00157 0.00249 -0.00261
O30 0.00121 -0.00085 0.00199
O31 -0.00061 0.00141 -0.00098
O32 -0.00175 -0.00199 -0.00013
O33 0.03411 0.02476 -0.03793
O34 0.00121 0.00213 0.00005
O35 -0.00257 -0.00506 -0.00998
O36 0.00023 -0.00124 -0.00184
K1 -0.00014 -0.00051 -0.00001
K2 -0.00163 0.00106 -0.00047
V1 0.00239 0.00176 0.00254
V2 -0.00278 -0.00246 -0.00287
V3 0.00219 0.00131 -0.00278
V4 -0.00447 -0.00788 0.01286
V5 0.00986 0.00103 -0.00010
V6 0.00132 -0.00766 -0.00389
V7 0.00708 -0.02901 -0.01759
V8 0.03534 0.01607 0.00126
V9 0.00161 -0.00482 -0.00030
V10 -0.00090 -0.00436 0.00187
V11 -0.00165 -0.00202 0.01409
V12 0.03365 0.00505 -0.01806
Ag1 0.00090 0.00082 -0.00089
Ag2 0.00027 -0.00030 0.00057
Ag3 -0.00141 0.00095 0.00096
Ag4 -0.00610 0.00240 0.00052
Au1 -0.00073 0.00045 -0.00009
Au2 0.00018 -0.00039 -0.00059
Au3 -0.00305 -0.00275 -0.00214
Au4 -0.00070 -0.00075 -0.00038
Tl1 -0.00027 0.00024 0.00072
Tl2 0.00049 -0.00120 -0.00254

O13 moved by -0.01500 0.00000 0.00000; energy -164522.894446
O1 -0.00011 -0.00199 0.02692
O2 0.00081 0.00212 0.00141
O3 0.00012 0.00035 0.00047
O4 -0.00055 -0.00028 0.00030
O5 -0.00280 0.00067 -0.00138
O6 0.00068 0.00071 -0.00012
O7 0.00044 0.00051 0.00009
O8 0.00108 0.00093 0.00116
O9 0.00379 -0.00282 0.00494
O10 0.00006 -0.00082 -0.00054
O11 0.00024 -0.00096 0.00055
O12 0.00058 0.00087 0.00018
O13 0.15305 0.03119 -0.04740
O14 -0.01945 -0.02655 -0.01486
O15 0.00072 0.00164 -0.00015
O16 -0.02813 -0.01155 0.00953
O17 0.00294 0.00037 -0.00186
O18 -0.00100 -0.00193 -0.00022
O19 0.00093 -0.00717 -0.00346
O20 0.00039 0.00985 0.00935
O21 0.00837 0.00740 -0.02808
O22 0.00194 -0.00356 -0.00123
O23 0.00920 -0.01130 -0.00226
O24 -0.01237 0.01151 0.00094
O25 -0.00273 -0.00077 -0.00044
O26 -0.00196 -0.00054 -0.00038
O27 0.00118 -0.00224 0.00016
O28 0.00074 0.00053 -0.01833
O29 0.00021 -0.00280 0.00086
O30 -0.00102 -0.00095 0.00162
O31 -0.00110 -0.00210 0.00116
O32 0.00346 0.00081 -0.00038
O33 -0.03301 -0.02663 0.03720
O34 -0.00023 -0.00264 -0.00187
O35 0.00328 0.00459 0.00952
O36 -0.00138 0.00146 0.00074
K1 0.00045 -0.00076 0.00002
K2 0.00252 -0.00146 0.00006
V1 0.00021 0.00090 -0.00117
V2 -0.00226 -0.00220 -0.00022
V3 -0.00767 -0.00554 0.00006
V4 0.00163 0.00619 -0.00747
V5 -0.00912 -0.00349 0.00116
V6 -0.00613 0.01094 0.00304
V7 -0.01136 0.02951 0.01736
V8 -0.03675 -0.01595 -0.00558
V9 -0.00346 0.00499 -0.00333
V10 0.00227 0.00332 0.00111
V11 0.00367 0.00467 -0.01182
V12 -0.03658 0.00079 0.01720
Ag1 -0.00130 -0.00102 0.00032
Ag2 -0.00028 -0.00010 0.00002
Ag3 0.00068 -0.00135 -0.00137
Ag4 0.00711 -0.00302 0.00016
Au1 0.00129 -0.00087 0.00068
Au2 0.00145 0.00058 0.00033
Au3 0.00332 0.00267 0.00299
Au4 0.00274 0.00113 0.00086
Tl1 0.00014 0.00050 -0.00046
Tl2 -0.00093 0.00176 0.00197

O13 moved by -0.00058 0.01499 0.00000; energy -164522.894467
O1 0.00303 0.00632 -0.03050
O2 -0.00078 -0.00005 -0.00017
O3 -0.00047 -0.00060 0.00003
O4 0.00244 0.00049 -0.00158
O5 -0.00274 0.00128 -0.00118
O6 0.00237 0.00066 0.00093
O7 0.00028 -0.00128 0.00016
O8 -0.00036 -0.00077 -0.00166
O9 0.00102 0.00141 -0.00568
O10 0.00055 -0.00163 -0.00029
O11 -0.00088 0.00290 -0.00163
O12 -0.00061 0.00015 -0.00087
O13 -0.02786 -0.14914 0.08484
O14 0.00132 0.00008 0.00068
O15 -0.00023 0.00168 0.00022
O16 0.01986 -0.00196 0.00105
O17 0.00178 -0.00046 0.00122
O18 0.00016 -0.00055 0.00110
O19 0.00349 0.00702 0.00817
O20 -0.00383 0.00229 0.00602
O21 -0.00698 -0.00717 -0.01222
O22 0.00126 0.00067 0.00040
O23 0.00352 0.03349 -0.01400
O24 -0.00559 -0.00422 -0.00091
O25 0.00105 0.00361 -0.01004
O26 0.00047 0.00245 -0.00151
O27 -0.00126 0.00549 0.00191
O28 -0.00710 -0.00369 -0.00418
O29 0.00299 0.00088 -0.00126
O30 -0.00055 -0.00032 0.00156
O31 0.00047 0.00077 -0.00209
O32 0.00687 0.01774 -0.00383
O33 0.02443 0.00552 -0.01786
O34 0.00051 0.00302 0.00024
O35 0.00023 -0.00882 0.01673
O36 0.00003 -0.00070 -0.00138
K1 0.00058 -0.00133 0.00090
K2 -0.00007 0.00090 0.00028
V1 0.00187 0.00130 0.00252
V2 -0.00386 -0.00030 -0.00144
V3 0.00117 -0.00151 0.00437
V4 -0.00617 -0.00962 0.01792
V5 0.00024 0.00158 -0.00556
V6 -0.00444 0.00102 -0.00233
V7 -0.01244 0.02024 -0.00885
V8 0.01560 0.06361 -0.01970
V9 -0.00877 -0.00895 -0.00467
V10 0.00071 -0.00448 0.00149
V11 -0.00132 -0.00152 0.00929
V12 -0.00601 0.02763 0.00019
Ag1 0.00119 -0.00143 -0.00041
Ag2 0.00015 -0.00077 0.00074
Ag3 -0.00072 0.00031 -0.00069
Ag4 0.00043 0.00119 -0.00114
Au1 0.00189 -0.00074 -0.00055
Au2 0.00055 -0.00032 -0.00051
Au3 -0.00122 -0.00191 -0.00060
Au4 0.00177 0.00132 -0.00009
Tl1 0.00005 0.00004 0.00054
Tl2 -0.00006 -0.00281 -0.00403

O13 moved by 0.00058 -0.01499 0.00000; energy -164522.894510
O1 0.00021 -0.00245 0.03102
O2 0.00187 0.00323 0.00301
O3 0.00011 -0.00014 0.00018
O4 -0.00052 -0.00045 0.00092
O5 -0.00305 0.00118 -0.00117
O6 0.00054 0.00088 0.00007
O7 -0.00065 0.00279 -0.00077
O8 0.00065 0.00055 0.00137
O9 0.00186 -0.00301 0.00671
O10 0.00028 0.00075 -0.00005
O11 -0.00016 -0.00089 0.00096
O12 0.00070 0.00002 0.00075
O13 0.02549 0.14528 -0.08025
O14 -0.00044 -0.00144 -0.00070
O15 0.00061 -0.00026 -0.00063
O16 -0.01713 -0.00079 0.00135
O17 0.00084 0.00144 -0.00117
O18 -0.00071 0.00051 0.00080
O19 -0.00364 -0.00785 -0.00585
O20 0.00121 0.00011 -0.00898
O21 0.00917 0.00828 0.01342
O22 0.00101 -0.00209 -0.00088
O23 -0.00409 -0.03073 0.01450
O24 0.00509 0.00359 0.00187
O25 -0.00631 -0.00488 0.00598
O26 -0.00092 0.00004 -0.00072
O27 0.00161 -0.00603 -0.00142
O28 0.00936 0.00155 0.00409
O29 -0.00125 -0.00114 -0.00053
O30 0.00077 -0.00147 0.00205
O31 -0.00221 -0.00143 0.00228
O32 -0.00526 -0.01957 0.00353
O33 -0.02278 -0.00644 0.01624
O34 0.00047 -0.00356 -0.00208
O35 0.00024 0.00859 -0.01688
O36 -0.00119 0.00089 0.00025
K1 -0.00028 0.00006 -0.00090
K2 0.00093 -0.00129 -0.00073
V1 0.00075 0.00139 -0.00114
V2 -0.00119 -0.00436 -0.00166
V3 -0.00657 -0.00270 -0.00709
V4 0.00326 0.00785 -0.01250
V5 0.00047 -0.00407 0.00663
V6 -0.00017 0.00195 0.00141
V7 0.01260 -0.02097 0.00974
V8 -0.01559 -0.06273 0.01411
V9 0.00707 0.00908 0.00113
V10 0.00064 0.00344 0.00153
V11 0.00338 0.00417 -0.00684
V12 0.00318 -0.02166 -0.00139
Ag1 -0.00153 0.00126 -0.00016
Ag2 -0.00015 0.00037 -0.00014
Ag3 0.00001 -0.00070 0.00032
Ag4 0.00054 -0.00182 0.00189
Au1 -0.00136 0.00034 0.00116
Au2 0.00106 0.00050 0.00025
Au3 0.00149 0.00187 0.00153
Au4 0.00028 -0.00093 0.00058
Tl1 -0.00020 0.00067 -0.00030
Tl2 -0.00042 0.00331 0.00338

O13 moved by -0.00367 -0.00545 0.01349; energy -164522.892563
O1 -0.00195 -0.00853 0.05879
O2 0.00424 0.00489 0.00611
O3 -0.00041 0.00259 0.00120
O4 -0.00013 -0.00171 0.00406
O5 -0.00270 0.00164 -0.00222
O6 0.00075 0.00114 0.00025
O7 -0.00108 0.00161 0.00521
O8 -0.00002 -0.00073 0.00268
O9 -0.00359 -0.00812 0.01743
O10 0.00017 0.00593 0.00236
O11 -0.00154 -0.00063 0.00403
O12 0.00180 -0.00230 0.00178
O13 0.09139 0.13355 -0.37055
O14 -0.00044 0.00070 0.00001
O15 -0.00088 0.00511 0.00179
O16 -0.03677 -0.00499 -0.00280
O17 0.00324 0.00165 0.00234
O18 0.00104 0.00122 0.00256
O19 0.00174 0.00264 -0.00442
O20 -0.00150 0.01629 0.01196
O21 0.03107 -0.00554 0.06199
O22 0.00167 -0.00109 -0.00045
O23 0.00631 -0.04074 -0.00128
O24 0.00043 0.00178 -0.00355
O25 -0.02918 -0.03138 0.04195
O26 -0.00297 -0.00367 -0.00199
O27 0.00121 -0.00729 -0.00304
O28 0.03755 -0.00338 0.01858
O29 -0.00124 -0.00145 -0.00189
O30 0.00053 -0.00126 0.00132
O31 -0.00198 -0.00330 0.00125
O32 -0.00675 -0.02205 -0.00177
O33 -0.04936 -0.02455 0.02131
O34 0.00056 -0.00582 -0.00346
O35 -0.01468 0.03844 0.02480
O36 -0.00217 0.00001 0.00051
K1 -0.00105 0.00233 -0.00154
K2 0.00164 -0.00167 -0.00216
V1 0.00313 0.00111 -0.00493
V2 -0.00093 -0.00957 -0.00647
V3 -0.00566 0.00270 -0.02193
V4 0.01003 0.01911 -0.04429
V5 -0.00875 -0.01212 -0.00427
V6 -0.00323 0.00028 0.00103
V7 -0.00954 -0.01493 0.03253
V8 -0.02884 -0.05734 0.03300
V9 0.00745 0.01075 0.00988
V10 0.00053 0.00689 0.00421
V11 0.01274 0.01059 -0.01050
V12 -0.00024 0.00839 0.10557
Ag1 -0.00273 0.00204 0.00024
Ag2 -0.00027 0.00043 -0.00170
Ag3 0.00258 -0.00248 0.00122
Ag4 -0.00050 -0.00187 0.00569
Au1 0.00057 -0.00178 0.00312
Au2 0.00040 -0.00001 0.00023
Au3 0.00294 0.00341 0.00370
Au4 -0.00267 -0.00442 -0.00124
Tl1 -0.00038 -0.00219 -0.00588
Tl2 -0.00158 -0.00021 0.00768

O13 moved by 0.00367 0.00545 -0.01349; energy -164522.892544
O1 0.00518 0.01241 -0.05847
O2 -0.00315 -0.00174 -0.00329
O3 0.00002 -0.00326 -0.00097
O4 0.00214 0.00173 -0.00467
O5 -0.00306 0.00084 -0.00019
O6 0.00218 0.00039 0.00077
O7 0.00072 -0.00017 -0.00566
O8 0.00027 0.00047 -0.00298
O9 0.00643 0.00647 -0.01639
O10 0.00067 -0.00670 -0.00264
O11 0.00044 0.00274 -0.00466
O12 -0.00173 0.00249 -0.00187
O13 -0.09440 -0.14231 0.36671
O14 0.00179 -0.00144 0.00033
O15 0.00120 -0.00360 -0.00214
O16 0.04037 0.00228 0.00550
O17 -0.00059 -0.00070 -0.00213
O18 -0.00150 -0.00120 -0.00057
O19 -0.00170 -0.00293 0.00707
O20 -0.00106 -0.01405 -0.01478
O21 -0.02998 0.00671 -0.06207
O22 0.00058 -0.00020 0.00002
O23 -0.00766 0.04345 0.00309
O24 -0.00044 -0.00278 0.00447
O25 0.02333 0.02948 -0.04516
O26 0.00247 0.00610 -0.00031
O27 -0.00091 0.00688 0.00353
O28 -0.03390 0.00122 -0.01823
O29 0.00304 0.00126 0.00002
O30 -0.00034 -0.00050 0.00225
O31 0.00029 0.00265 -0.00118
O32 0.00846 0.02054 0.00119
O33 0.05003 0.02312 -0.02318
O34 0.00043 0.00534 0.00164
O35 0.01472 -0.03715 -0.02491
O36 0.00102 0.00014 -0.00166
K1 0.00134 -0.00355 0.00156
K2 -0.00082 0.00133 0.00166
V1 -0.00044 0.00156 0.00630
V2 -0.00417 0.00487 0.00325
V3 0.00023 -0.00683 0.01911
V4 -0.01289 -0.02083 0.04939
V5 0.00947 0.00958 0.00489
V6 -0.00140 0.00242 -0.00211
V7 0.00727 0.01353 -0.03251
V8 0.03317 0.06440 -0.04625
V9 -0.00930 -0.01086 -0.01327
V10 0.00080 -0.00798 -0.00108
V11 -0.01057 -0.00788 0.01316
V12 -0.00335 -0.00409 -0.09106
Ag1 0.00243 -0.00218 -0.00084
Ag2 0.00028 -0.00086 0.00227
Ag3 -0.00324 0.00208 -0.00152
Ag4 0.00139 0.00130 -0.00484
Au1 0.00004 0.00133 -0.00256
Au2 0.00118 0.00016 -0.00051
Au3 -0.00271 -0.00351 -0.00285
Au4 0.00461 0.00466 0.00168
Tl1 0.00021 0.00281 0.00596
Tl2 0.00107 0.00062 -0.00830

O14 moved by 0.01500 0.00000 0.00000; energy -164522.892805
O1 0.00408 0.00252 -0.00141
O2 -0.00353 -0.00042 0.00100
O3 -0.00031 0.00071 0.00099
O4 0.00297 -0.00101 0.00060
O5 -0.00333 0.00143 -0.00223
O6 0.00047 0.00103 0.00139
O7 -0.00008 -0.00008 -0.00135
O8 0.00230 0.00003 0.00175
O9 0.00246 -0.00069 -0.00082
O10 0.00010 0.00104 0.00086
O11 -0.00027 0.00132 -0.00030
O12 -0.00027 0.00071 -0.00120
O13 0.01913 0.00038 0.00504
O14 -0.37396 -0.14818 -0.15857
O15 0.00034 -0.00010 -0.00059
O16 0.01516 -0.00896 0.00465
O17 -0.00080 -0.00220 0.00038
O18 0.00026 0.01821 0.00987
O19 0.01595 -0.01520 -0.00098
O20 0.00273 0.00077 -0.00053
O21 0.02256 0.01125 -0.01842
O22 -0.00285 0.00906 0.00197
O23 0.00207 -0.00008 -0.00045
O24 -0.02849 0.04077 0.00989
O25 -0.00353 -0.00220 0.00162
O26 -0.00629 0.00119 -0.00817
O27 -0.00003 -0.00034 0.00015
O28 0.00377 -0.00126 0.00250
O29 -0.00209 0.00774 -0.00902
O30 -0.00100 0.00052 0.00017
O31 -0.00250 -0.00165 0.00039
O32 0.00118 -0.00212 -0.00040
O33 0.00128 -0.01001 0.02409
O34 -0.00068 0.00438 -0.00011
O35 0.00147 -0.00004 0.00190
O36 -0.00057 -0.00151 -0.00052
K1 -0.00001 -0.00027 -0.00032
K2 0.00493 -0.00090 0.00470
V1 0.00041 0.00004 -0.00034
V2 -0.00073 -0.00257 -0.00423
V3 -0.00001 -0.00430 0.00842
V4 -0.00391 -0.00052 0.00078
V5 -0.00352 0.00114 0.00480
V6 0.02839 -0.03263 -0.00791
V7 0.32527 0.12786 0.13070
V8 -0.01970 -0.00349 0.00169
V9 0.00282 0.00454 -0.00318
V10 0.00128 -0.00688 0.00743
V11 0.00939 0.00666 -0.00280
V12 -0.00608 0.00641 -0.01027
Ag1 -0.00013 -0.00321 0.00123
Ag2 0.00038 -0.00048 0.00006
Ag3 0.00086 -0.00130 -0.00296
Ag4 -0.00643 0.00290 0.00806
Au1 -0.00053 0.00113 0.00184
Au2 0.00038 -0.00040 -0.00046
Au3 0.00111 0.00096 0.00117
Au4 0.00049 -0.00014 0.00032
Tl1 -0.00133 -0.00079 -0.00190
Tl2 -0.00103 -0.00070 -0.00094

O14 moved by -0.01500 0.00000 0.00000; energy -164522.892885
O1 -0.00089 0.00124 0.00247
O2 0.00455 0.00356 0.00186
O3 -0.00005 -0.00144 -0.00077
O4 -0.00105 0.00105 -0.00124
O5 -0.00248 0.00102 -0.00011
O6 0.00246 0.00051 -0.00038
O7 -0.00031 0.00155 0.00077
O8 -0.00201 -0.00026 -0.00203
O9 0.00042 -0.00095 0.00192
O10 0.00071 -0.00186 -0.00115
O11 -0.00078 0.00069 -0.00035
O12 0.00035 -0.00051 0.00109
O13 -0.01978 -0.00287 -0.00438
O14 0.35660 0.13469 0.14791
O15 0.00001 0.00151 0.00017
O16 -0.01295 0.00637 -0.00236
O17 0.00329 0.00324 -0.00010
O18 -0.00075 -0.01835 -0.00808
O19 -0.01585 0.01431 0.00343
O20 -0.00543 0.00157 -0.00243
O21 -0.02016 -0.00973 0.01882
O22 0.00508 -0.01032 -0.00237
O23 -0.00279 0.00148 0.00163
O24 0.02683 -0.04034 -0.00892
O25 -0.00198 0.00066 -0.00534
O26 0.00580 0.00126 0.00593
O27 0.00037 -0.00019 0.00033
O28 -0.00128 -0.00094 -0.00248
O29 0.00388 -0.00771 0.00702
O30 0.00124 -0.00232 0.00344
O31 0.00078 0.00095 -0.00025
O32 0.00046 0.00071 -0.00014
O33 0.00013 0.00862 -0.02560
O34 0.00165 -0.00486 -0.00173
O35 -0.00089 -0.00019 -0.00212
O36 -0.00061 0.00170 -0.00057
K1 0.00029 -0.00099 0.00032
K2 -0.00444 0.00069 -0.00569
V1 0.00223 0.00265 0.00170
V2 -0.00431 -0.00207 0.00095
V3 -0.00534 0.00005 -0.01106
V4 0.00104 -0.00115 0.00432
V5 0.00445 -0.00350 -0.00373
V6 -0.03317 0.03459 0.00660
V7 -0.30538 -0.11646 -0.11818
V8 0.01844 0.00318 -0.00490
V9 -0.00446 -0.00433 -0.00025
V10 -0.00001 0.00577 -0.00432
V11 -0.00713 -0.00395 0.00521
V12 0.00345 0.00001 0.00958
Ag1 -0.00026 0.00297 -0.00177
Ag2 -0.00037 0.00007 0.00053
Ag3 -0.00154 0.00089 0.00254
Ag4 0.00715 -0.00355 -0.00704
Au1 0.00105 -0.00150 -0.00124
Au2 0.00122 0.00057 0.00018
Au3 -0.00079 -0.00097 -0.00022
Au4 0.00154 0.00053 0.00015
Tl1 0.00117 0.00149 0.00210
Tl2 0.00057 0.00121 0.00038

O14 moved by -0.00058 0.01499 0.00000; energy -164522.894391
O1 0.00306 0.00310 -0.00352
O2 -0.00041 -0.00063 0.00008
O3 -0.00034 0.00020 0.00070
O4 0.00327 0.00062 0.00025
O5 -0.00335 0.00121 -0.00267
O6 0.00239 0.00043 0.00108
O7 -0.00041 -0.00165 0.00079
O8 -0.00033 -0.00073 -0.00069
O9 0.00243 -0.00138 -0.00047
O10 0.00021 0.00139 0.00160
O11 -0.00053 0.00201 -0.00028
O12 -0.00067 0.00232 -0.00047
O13 0.02411 0.00048 0.00888
O14 -0.12888 -0.16279 -0.07098
O15 -0.00079 0.00053 0.00021
O16 0.00412 -0.00090 0.00159
O17 -0.00602 0.00033 0.01380
O18 0.00750 0.01631 0.01308
O19 -0.01990 0.00715 0.00005
O20 -0.00177 -0.00162 -0.00186
O21 0.01350 0.00395 -0.01464
O22 -0.00582 0.01933 0.00515
O23 0.00044 0.00186 0.00051
O24 0.02245 0.03214 0.02124
O25 -0.00356 -0.00235 0.00050
O26 -0.00244 -0.00029 -0.00414
O27 -0.00104 0.00159 -0.00052
O28 0.00454 -0.00131 0.00215
O29 -0.00059 0.02578 -0.02143
O30 0.00096 -0.00039 0.00090
O31 -0.00092 -0.00109 -0.00269
O32 -0.00036 -0.00314 -0.00211
O33 -0.00658 -0.01198 0.00728
O34 0.00017 0.00570 -0.00034
O35 0.00106 0.00048 0.00181
O36 -0.00087 -0.00033 -0.00023
K1 0.00016 -0.00027 0.00027
K2 -0.00421 0.00293 -0.00553
V1 0.00264 0.00137 0.00131
V2 -0.00319 -0.00018 -0.00737
V3 -0.00219 -0.00432 0.00694
V4 -0.00352 -0.00203 0.00262
V5 0.00499 0.00536 -0.00345
V6 0.02056 -0.03618 -0.01341
V7 0.08919 0.10833 0.05504
V8 -0.00889 -0.00440 0.00673
V9 0.00339 0.00018 0.00691
V10 -0.00367 -0.00787 0.01172
V11 0.00548 0.00480 -0.00057
V12 -0.00180 0.00718 -0.01306
Ag1 0.00023 -0.00483 0.00104
Ag2 0.00093 -0.00105 -0.00042
Ag3 0.00077 -0.00190 -0.00314
Ag4 -0.00256 0.00241 0.00374
Au1 -0.00090 0.00021 0.00106
Au2 -0.00141 -0.00145 -0.00125
Au3 0.00062 -0.00196 -0.00069
Au4 0.00047 -0.00054 0.00002
Tl1 -0.00124 -0.00075 -0.00204
Tl2 -0.00049 -0.00133 -0.00103

O14 moved by 0.00058 -0.01499 0.00000; energy -164522.894401
O1 0.00009 0.00062 0.00469
O2 0.00151 0.00384 0.00277
O3 -0.00001 -0.00093 -0.00049
O4 -0.00142 -0.00061 -0.00091
O5 -0.00243 0.00125 0.00035
O6 0.00049 0.00111 -0.00009
O7 0.00004 0.00317 -0.00138
O8 0.00062 0.00051 0.00042
O9 0.00044 -0.00023 0.00155
O10 0.00062 -0.00228 -0.00194
O11 -0.00052 -0.00002 -0.00037
O12 0.00078 -0.00216 0.00038
O13 -0.02505 -0.00286 -0.00834
O14 0.12553 0.16389 0.06920
O15 0.00116 0.00090 -0.00061
O16 -0.00184 -0.00178 0.00075
O17 0.00875 0.00074 -0.01391
O18 -0.00838 -0.01659 -0.01153
O19 0.02011 -0.00778 0.00243
O20 -0.00085 0.00402 -0.00103
O21 -0.01149 -0.00268 0.01549
O22 0.00831 -0.02145 -0.00577
O23 -0.00115 -0.00050 0.00065
O24 -0.02215 -0.03207 -0.01959
O25 -0.00195 0.00083 -0.00428
O26 0.00198 0.00279 0.00190
O27 0.00142 -0.00214 0.00102
O28 -0.00221 -0.00087 -0.00211
O29 0.00242 -0.02690 0.02038
O30 -0.00079 -0.00139 0.00270
O31 -0.00080 0.00042 0.00289
O32 0.00201 0.00178 0.00161
O33 0.00812 0.01088 -0.00915
O34 0.00081 -0.00637 -0.00152
O35 -0.00050 -0.00073 -0.00206
O36 -0.00028 0.00053 -0.00090
K1 0.00013 -0.00100 -0.00027
K2 0.00500 -0.00341 0.00499
V1 -0.00004 0.00131 0.00005
V2 -0.00185 -0.00451 0.00431
V3 -0.00330 0.00009 -0.00975
V4 0.00071 0.00040 0.00247
V5 -0.00425 -0.00787 0.00451
V6 -0.02539 0.03839 0.01201
V7 -0.08547 -0.10947 -0.05235
V8 0.00775 0.00413 -0.01008
V9 -0.00516 0.00000 -0.01050
V10 0.00513 0.00698 -0.00888
V11 -0.00336 -0.00217 0.00308
V12 -0.00069 -0.00080 0.01260
Ag1 -0.00064 0.00466 -0.00162
Ag2 -0.00096 0.00065 0.00104
Ag3 -0.00146 0.00150 0.00277
Ag4 0.00350 -0.00310 -0.00294
Au1 0.00143 -0.00059 -0.00047
Au2 0.00309 0.00165 0.00102
Au3 -0.00030 0.00200 0.00166
Au4 0.00157 0.00094 0.00045
Tl1 0.00112 0.00147 0.00228
Tl2 0.00002 0.00186 0.00049

O14 moved by -0.00367 -0.00545 0.01349; energy -164522.895056
O1 0.00091 0.00102 0.00074
O2 -0.00172 0.00064 0.00246
O3 -0.00025 -0.00019 0.00039
O4 0.00183 -0.00075 0.00025
O5 -0.00359 -0.00009 0.00196
O6 0.00125 0.00116 0.00117
O7 -0.00105 0.00069 0.00039
O8 0.00133 -0.00005 0.00114
O9 0.00065 -0.00263 0.00490
O10 -0.00010 0.00128 0.00137
O11 -0.00049 0.00100 -0.00011
O12 0.00021 -0.00101 -0.00008
O13 -0.00151 -0.00114 -0.00025
O14 0.00501 0.02781 -0.06590
O15 -0.00037 0.00114 -0.00043
O16 -0.00297 0.00160 -0.00181
O17 -0.00595 0.00772 0.01190
O18 0.00093 0.00400 -0.00172
O19 -0.00050 0.00199 -0.00283
O20 -0.00217 0.00169 -0.00291
O21 -0.01808 -0.00692 0.00159
O22 0.00051 0.00019 -0.00019
O23 -0.00039 0.00043 0.00050
O24 0.00007 -0.00092 -0.00290
O25 -0.00209 -0.00147 0.00097
O26 0.00232 -0.00010 0.00398
O27 0.00051 -0.00081 0.00008
O28 0.00362 -0.00168 -0.00045
O29 0.00298 -0.01774 0.00576
O30 0.00015 -0.00150 0.00223
O31 -0.00010 -0.00107 0.00149
O32 0.00119 -0.00103 -0.00032
O33 0.01822 0.00271 0.01656
O34 0.00050 -0.00262 -0.00095
O35 0.00003 0.00069 0.00000
O36 -0.00127 0.00169 0.00033
K1 0.00028 -0.00026 -0.00081
K2 0.00708 -0.00268 0.00824
V1 0.00070 0.00164 -0.00141
V2 -0.00097 -0.00213 -0.00874
V3 0.00101 0.00163 -0.00665
V4 -0.00230 0.00016 -0.00005
V5 0.00426 -0.00294 0.00207
V6 -0.00295 -0.00735 0.01274
V7 -0.00314 -0.01023 0.02074
V8 0.00468 0.00065 0.00251
V9 -0.00320 0.00111 -0.00066
V10 0.00219 0.00410 -0.00423
V11 0.00122 0.00135 -0.00705
V12 -0.00640 0.00191 -0.00063
Ag1 -0.00019 0.00054 0.00041
Ag2 0.00010 -0.00034 0.00006
Ag3 -0.00042 -0.00055 -0.00020
Ag4 -0.00203 -0.00126 0.00401
Au1 -0.00072 -0.00142 0.00053
Au2 0.00078 0.00022 0.00003
Au3 0.00005 0.00012 0.00064
Au4 0.00089 -0.00034 -0.00003
Tl1 -0.00028 0.00002 -0.00028
Tl2 -0.00026 0.00039 -0.00050

O14 moved by 0.00367 0.00545 -0.01349; energy -164522.895054
O1 0.00227 0.00273 0.00040
O2 0.00287 0.00257 0.00038
O3 -0.00010 -0.00055 -0.00018
O4 0.00008 0.00079 -0.00089
O5 -0.00218 0.00255 -0.00433
O6 0.00165 0.00036 -0.00018
O7 0.00068 0.00081 -0.00096
O8 -0.00106 -0.00018 -0.00144
O9 0.00224 0.00100 -0.00378
O10 0.00093 -0.00218 -0.00173
O11 -0.00055 0.00101 -0.00054
O12 -0.00013 0.00123 0.00000
O13 0.00018 -0.00133 0.00071
O14 -0.00106 -0.02734 0.06708
O15 0.00074 0.00027 0.00002
O16 0.00521 -0.00422 0.00412
O17 0.00876 -0.00694 -0.01209
O18 -0.00144 -0.00388 0.00376
O19 0.00025 -0.00251 0.00531
O20 -0.00048 0.00068 0.00001
O21 0.02062 0.00841 -0.00077
O22 0.00171 -0.00151 -0.00026
O23 -0.00035 0.00096 0.00069
O24 -0.00035 -0.00002 0.00376
O25 -0.00340 -0.00005 -0.00471
O26 -0.00271 0.00250 -0.00607
O27 -0.00015 0.00024 0.00039
O28 -0.00120 -0.00052 0.00044
O29 -0.00114 0.01702 -0.00741
O30 0.00007 -0.00030 0.00138
O31 -0.00161 0.00039 -0.00133
O32 0.00045 -0.00036 -0.00021
O33 -0.01604 -0.00376 -0.01785
O34 0.00049 0.00198 -0.00092
O35 0.00052 -0.00090 -0.00026
O36 0.00011 -0.00147 -0.00144
K1 0.00002 -0.00100 0.00082
K2 -0.00661 0.00238 -0.00900
V1 0.00194 0.00107 0.00280
V2 -0.00409 -0.00253 0.00571
V3 -0.00654 -0.00593 0.00390
V4 -0.00056 -0.00181 0.00513
V5 -0.00350 0.00052 -0.00106
V6 -0.00153 0.01039 -0.01364
V7 0.00007 0.00805 -0.02120
V8 -0.00583 -0.00088 -0.00597
V9 0.00145 -0.00087 -0.00283
V10 -0.00084 -0.00501 0.00722
V11 0.00089 0.00128 0.00941
V12 0.00374 0.00442 0.00022
Ag1 -0.00019 -0.00068 -0.00099
Ag2 -0.00009 -0.00006 0.00052
Ag3 -0.00030 0.00016 -0.00013
Ag4 0.00272 0.00069 -0.00295
Au1 0.00121 0.00101 0.00006
Au2 0.00082 -0.00006 -0.00030
Au3 0.00026 -0.00011 0.00031
Au4 0.00116 0.00074 0.00049
Tl1 0.00012 0.00069 0.00049
Tl2 -0.00020 0.00014 -0.00005

O15 moved by 0.01500 0.00000 0.00000; energy -164522.894747
O1 0.00052 0.00056 0.00150
O2 0.00007 0.00041 0.00156
O3 -0.00125 0.00172 0.00018
O4 0.00095 -0.00055 -0.00032
O5 -0.00302 0.00076 -0.00050
O6 0.00449 0.00197 0.00089
O7 -0.00337 -0.00519 0.00724
O8 -0.00040 -0.00062 -0.00036
O9 0.00075 -0.00166 0.00094
O10 0.00178 -0.00027 0.00295
O11 0.00015 -0.00438 -0.00233
O12 0.00060 -0.00098 0.00038
O13 -0.00099 -0.00168 -0.00123
O14 0.00053 -0.00176 -0.00104
O15 -0.11207 0.12088 0.03795
O16 0.00101 -0.00159 0.00104
O17 0.01630 -0.00880 0.00120
O18 0.00041 0.00016 0.00289
O19 0.00665 -0.00633 -0.01142
O20 -0.02087 0.02056 0.00274
O21 0.00091 -0.00159 -0.00006
O22 0.00456 0.00127 -0.00159
O23 -0.00051 0.00050 0.00061
O24 -0.00007 -0.00135 0.00001
O25 -0.00306 -0.00107 -0.00281
O26 -0.00034 0.00079 -0.00139
O27 -0.00064 0.00132 0.00029
O28 0.00065 -0.00133 -0.00025
O29 0.00162 0.00036 -0.00240
O30 0.00078 -0.00126 0.00201
O31 -0.00047 -0.00023 -0.00090
O32 0.00160 -0.00095 -0.00137
O33 0.00091 -0.00098 -0.00250
O34 0.00053 0.00037 -0.00076
O35 -0.00002 -0.00173 -0.00184
O36 0.00010 -0.00015 -0.00093
K1 0.00010 -0.00036 0.00014
K2 0.00013 -0.00003 -0.00054
V1 0.00464 0.00036 -0.00152
V2 -0.00514 -0.00073 -0.00874
V3 -0.00230 0.00095 -0.00162
V4 -0.00152 0.00270 0.00300
V5 0.10103 -0.13175 -0.04560
V6 -0.00807 -0.00097 0.00297
V7 0.00009 0.00296 0.00283
V8 0.00035 0.00042 -0.00160
V9 -0.00100 -0.00303 0.00262
V10 0.00025 -0.00099 0.00180
V11 0.00138 0.00234 0.00227
V12 -0.00097 0.00520 0.00205
Ag1 -0.00015 -0.00025 -0.00036
Ag2 0.01251 0.01724 0.00907
Ag3 -0.00007 -0.00029 0.00021
Ag4 0.00015 -0.00027 0.00071
Au1 -0.00077 0.00112 0.00058
Au2 0.00039 -0.00082 -0.00002
Au3 0.00011 -0.00010 0.00044
Au4 0.00092 -0.00039 -0.00062
Tl1 -0.00078 -0.00007 0.00115
Tl2 -0.00006 -0.00035 0.00045

O15 moved by -0.01500 0.00000 0.00000; energy -164522.894750
O1 0.00262 0.00314 -0.00034
O2 0.00106 0.00279 0.00129
O3 0.00087 -0.00239 0.00003
O4 0.00093 0.00055 -0.00033
O5 -0.00274 0.00173 -0.00188
O6 -0.00156 -0.00042 0.00010
O7 0.00301 0.00645 -0.00756
O8 0.00067 0.00038 0.00008
O9 0.00210 0.00000 0.00017
O10 -0.00099 -0.00049 -0.00334
O11 -0.00117 0.00629 0.00167
O12 -0.00049 0.00112 -0.00050
O13 0.00008 -0.00079 0.00173
O14 0.00021 0.00018 0.00089
O15 0.11075 -0.11963 -0.03817
O16 0.00127 -0.00108 0.00129
O17 -0.01401 0.01016 -0.00111
O18 -0.00092 -0.00023 -0.00097
O19 -0.00659 0.00586 0.01381
O20 0.01819 -0.01819 -0.00548
O21 0.00129 0.00273 0.00075
O22 -0.00239 -0.00266 0.00121
O23 -0.00022 0.00087 0.00055
O24 -0.00034 0.00071 0.00094
O25 -0.00246 -0.00048 -0.00094
O26 -0.00013 0.00166 -0.00086
O27 0.00099 -0.00184 0.00020
O28 0.00168 -0.00088 0.00027
O29 0.00015 -0.00062 0.00064
O30 -0.00056 -0.00053 0.00160
O31 -0.00124 -0.00047 0.00107
O32 0.00005 -0.00045 0.00084
O33 0.00077 -0.00017 0.00084
O34 0.00045 -0.00094 -0.00109
O35 0.00057 0.00148 0.00156
O36 -0.00127 0.00031 -0.00018
K1 0.00020 -0.00089 -0.00014
K2 0.00075 -0.00038 0.00007
V1 -0.00193 0.00233 0.00279
V2 0.00000 -0.00402 0.00560
V3 -0.00321 -0.00510 -0.00118
V4 -0.00129 -0.00426 0.00207
V5 -0.09815 0.13004 0.04675
V6 0.00330 0.00398 -0.00395
V7 0.00013 -0.00327 -0.00159
V8 -0.00153 -0.00066 -0.00165
V9 -0.00073 0.00325 -0.00609
V10 0.00109 -0.00002 0.00124
V11 0.00080 0.00038 0.00013
V12 -0.00156 0.00121 -0.00256
Ag1 -0.00024 0.00010 -0.00023
Ag2 -0.01266 -0.01834 -0.00888
Ag3 -0.00064 -0.00011 -0.00055
Ag4 0.00083 -0.00038 0.00008
Au1 0.00126 -0.00150 -0.00006
Au2 0.00122 0.00103 -0.00023
Au3 0.00020 0.00011 0.00051
Au4 0.00111 0.00079 0.00108
Tl1 0.00082 0.00075 -0.00099
Tl2 -0.00040 0.00086 -0.00097

O15 moved by -0.00058 0.01499 0.00000; energy -164522.891717
O1 0.00363 0.00671 -0.00427
O2 0.00021 0.00258 0.00115
O3 0.00127 -0.00497 -0.00014
O4 -0.00098 0.00099 -0.00078
O5 -0.00475 0.00012 -0.00044
O6 -0.00015 -0.00024 0.00005
O7 -0.00289 0.02702 -0.02727
O8 0.00177 0.00197 0.00045
O9 0.00286 0.00222 -0.00070
O10 0.00447 -0.00701 0.00199
O11 -0.01222 0.02055 0.00530
O12 -0.00011 0.00700 0.00155
O13 -0.00139 -0.00028 0.00534
O14 -0.00045 -0.00097 0.00014
O15 0.13135 -0.51697 -0.17739
O16 0.00227 0.00021 0.00190
O17 -0.01180 -0.00131 -0.00425
O18 0.00174 -0.00139 -0.00064
O19 -0.01160 -0.01330 0.02205
O20 0.03050 0.02211 0.02428
O21 -0.00385 0.01239 0.00244
O22 0.00833 -0.00606 -0.00557
O23 -0.00110 0.00372 0.00130
O24 -0.00094 0.00154 0.00152
O25 -0.00344 -0.00107 0.00185
O26 0.00113 0.00231 0.00017
O27 0.00168 -0.00407 -0.00076
O28 0.00235 -0.00058 0.00102
O29 -0.00088 -0.00065 -0.00174
O30 0.00074 -0.00083 0.00195
O31 -0.00248 0.00055 0.00022
O32 -0.00040 -0.00049 0.00120
O33 0.00033 -0.00091 0.00250
O34 0.00065 -0.00110 -0.00112
O35 0.00026 0.00128 0.00171
O36 -0.00073 0.00435 0.00253
K1 -0.00001 -0.00103 -0.00047
K2 -0.00089 -0.00115 0.00084
V1 -0.00550 0.00084 0.01076
V2 0.00126 0.00462 0.00457
V3 -0.00159 -0.01485 0.00128
V4 0.00184 -0.01396 0.00052
V5 -0.14581 0.46297 0.15658
V6 -0.00065 0.01161 0.00270
V7 0.00369 -0.00267 -0.00613
V8 -0.00085 -0.01150 -0.00337
V9 -0.00049 0.00604 -0.00743
V10 -0.00062 0.00012 0.00079
V11 0.00082 -0.00314 -0.00215
V12 -0.00093 0.00225 -0.00649
Ag1 -0.00055 -0.00136 0.00103
Ag2 0.00168 0.00271 0.00083
Ag3 -0.00008 0.00012 -0.00173
Ag4 0.00034 -0.00060 -0.00075
Au1 0.00176 0.00251 -0.00098
Au2 0.00010 -0.00053 -0.00043
Au3 -0.00021 -0.00028 0.00030
Au4 -0.00008 -0.00038 -0.00025
Tl1 0.01212 0.00146 -0.00638
Tl2 -0.00073 0.00085 -0.00115

O15 moved by 0.00058 -0.01499 0.00000; energy -164522.891854
O1 -0.00045 -0.00295 0.00538
O2 0.00088 0.00061 0.00168
O3 -0.00160 0.00414 0.00035
O4 0.00294 -0.00096 0.00015
O5 -0.00105 0.00232 -0.00192
O6 0.00304 0.00177 0.00095
O7 0.00252 -0.02508 0.02599
O8 -0.00147 -0.00219 -0.00072
O9 0.00002 -0.00382 0.00176
O10 -0.00357 0.00608 -0.00228
O11 0.01134 -0.01884 -0.00604
O12 0.00015 -0.00677 -0.00163
O13 0.00045 -0.00218 -0.00469
O14 0.00116 -0.00061 -0.00029
O15 -0.11779 0.48739 0.16242
O16 0.00007 -0.00286 0.00047
O17 0.01446 0.00200 0.00416
O18 -0.00226 0.00132 0.00253
O19 0.01141 0.01207 -0.01919
O20 -0.03200 -0.01954 -0.02650
O21 0.00589 -0.01071 -0.00163
O22 -0.00603 0.00457 0.00505
O23 0.00036 -0.00230 -0.00011
O24 0.00051 -0.00212 -0.00054
O25 -0.00207 -0.00046 -0.00559
O26 -0.00160 0.00016 -0.00240
O27 -0.00131 0.00347 0.00125
O28 0.00005 -0.00160 -0.00096
O29 0.00259 0.00035 -0.00004
O30 -0.00051 -0.00097 0.00167
O31 0.00072 -0.00123 -0.00004
O32 0.00206 -0.00088 -0.00169
O33 0.00135 -0.00024 -0.00409
O34 0.00033 0.00052 -0.00073
O35 0.00030 -0.00147 -0.00191
O36 -0.00047 -0.00411 -0.00364
K1 0.00030 -0.00023 0.00047
K2 0.00174 0.00075 -0.00127
V1 0.00802 0.00194 -0.00929
V2 -0.00636 -0.00912 -0.00769
V3 -0.00386 0.01041 -0.00394
V4 -0.00472 0.01231 0.00459
V5 0.13329 -0.43290 -0.14037
V6 -0.00406 -0.00845 -0.00350
V7 -0.00334 0.00234 0.00713
V8 -0.00039 0.01104 0.00003
V9 -0.00123 -0.00572 0.00378
V10 0.00195 -0.00112 0.00222
V11 0.00139 0.00575 0.00451
V12 -0.00164 0.00409 0.00583
Ag1 0.00018 0.00119 -0.00160
Ag2 -0.00261 -0.00423 -0.00093
Ag3 -0.00062 -0.00052 0.00134
Ag4 0.00065 -0.00005 0.00151
Au1 -0.00128 -0.00283 0.00141
Au2 0.00149 0.00070 0.00016
Au3 0.00051 0.00028 0.00064
Au4 0.00208 0.00074 0.00071
Tl1 -0.01218 -0.00089 0.00653
Tl2 0.00025 -0.00032 0.00058

O15 moved by -0.00367 -0.00545 0.01349; energy -164522.895225
O1 0.00164 0.00229 -0.00101
O2 0.00064 0.00120 0.00093
O3 -0.00014 -0.00124 0.00030
O4 0.00158 0.00016 -0.00025
O5 -0.00294 0.00054 0.00042
O6 0.00077 0.00003 0.00046
O7 0.00593 -0.02010 -0.00118
O8 -0.00061 -0.00066 -0.00019
O9 0.00183 -0.00184 0.00096
O10 0.00245 -0.00190 0.00075
O11 -0.00005 0.00080 -0.00171
O12 -0.00017 -0.00231 -0.00019
O13 -0.00003 -0.00108 0.00092
O14 0.00027 -0.00011 -0.00008
O15 0.01736 0.00219 -0.04703
O16 0.00112 -0.00083 0.00098
O17 0.00067 0.00227 -0.00416
O18 -0.00064 -0.00022 -0.00036
O19 -0.00988 0.01307 0.01361
O20 0.00255 0.00416 -0.00268
O21 0.00076 0.00267 -0.00012
O22 -0.00133 -0.00163 -0.00011
O23 -0.00024 0.00066 0.00085
O24 -0.00030 0.00071 0.00092
O25 -0.00268 -0.00074 -0.00137
O26 0.00065 0.00138 -0.00008
O27 0.00041 -0.00095 0.00073
O28 0.00166 -0.00065 0.00058
O29 0.00014 -0.00049 -0.00041
O30 0.00035 -0.00070 0.00167
O31 -0.00130 -0.00126 0.00305
O32 0.00082 -0.00061 0.00079
O33 0.00044 -0.00026 0.00093
O34 0.00056 -0.00084 -0.00079
O35 0.00025 0.00076 0.00061
O36 -0.00151 0.00156 0.00132
K1 0.00019 -0.00055 -0.00040
K2 0.00059 -0.00015 0.00037
V1 0.00274 0.00434 -0.00470
V2 -0.00413 -0.00032 0.00021
V3 -0.00353 0.00088 0.00186
V4 -0.00209 -0.00051 0.00322
V5 -0.01814 -0.00180 0.04208
V6 0.00113 0.00115 0.00118
V7 0.00022 -0.00351 -0.00105
V8 -0.00074 -0.00067 -0.00152
V9 0.00068 0.00306 -0.00793
V10 0.00004 0.00069 -0.00069
V11 0.00096 0.00029 -0.00108
V12 -0.00151 0.00181 -0.00194
Ag1 0.00021 0.00047 -0.00031
Ag2 -0.00042 -0.00115 -0.00192
Ag3 -0.00032 -0.00051 -0.00111
Ag4 0.00034 -0.00087 -0.00021
Au1 0.00224 0.00042 0.00370
Au2 0.00086 0.00092 -0.00017
Au3 0.00006 -0.00011 0.00044
Au4 0.00069 -0.00043 0.00042
Tl1 -0.00069 -0.00019 0.00198
Tl2 -0.00043 0.00075 -0.00145

O15 moved by 0.00367 0.00545 -0.01349; energy -164522.895236
O1 0.00152 0.00141 0.00219
O2 0.00047 0.00199 0.00192
O3 -0.00021 0.00056 -0.00010
O4 0.00030 -0.00015 -0.00040
O5 -0.00285 0.00193 -0.00280
O6 0.00213 0.00151 0.00054
O7 -0.00642 0.02203 0.00054
O8 0.00092 0.00044 -0.00006
O9 0.00104 0.00023 0.00015
O10 -0.00168 0.00107 -0.00109
O11 -0.00102 0.00125 0.00107
O12 0.00027 0.00247 0.00011
O13 -0.00087 -0.00138 -0.00041
O14 0.00045 -0.00146 -0.00008
O15 -0.01832 0.00248 0.04833
O16 0.00116 -0.00184 0.00134
O17 0.00212 -0.00132 0.00425
O18 0.00009 0.00018 0.00229
O19 0.00961 -0.01340 -0.01087
O20 -0.00551 -0.00198 -0.00046
O21 0.00148 -0.00158 0.00080
O22 0.00355 0.00023 -0.00034
O23 -0.00047 0.00068 0.00030
O24 -0.00011 -0.00134 0.00003
O25 -0.00283 -0.00079 -0.00237
O26 -0.00113 0.00107 -0.00217
O27 -0.00005 0.00041 -0.00025
O28 0.00069 -0.00154 -0.00054
O29 0.00161 0.00022 -0.00138
O30 -0.00015 -0.00109 0.00191
O31 -0.00045 0.00058 -0.00291
O32 0.00085 -0.00077 -0.00132
O33 0.00124 -0.00088 -0.00258
O34 0.00041 0.00027 -0.00106
O35 0.00031 -0.00099 -0.00086
O36 0.00035 -0.00137 -0.00243
K1 0.00011 -0.00071 0.00040
K2 0.00029 -0.00025 -0.00084
V1 -0.00013 -0.00170 0.00608
V2 -0.00091 -0.00439 -0.00340
V3 -0.00196 -0.00511 -0.00473
V4 -0.00073 -0.00112 0.00184
V5 0.02050 -0.00461 -0.04277
V6 -0.00581 0.00184 -0.00206
V7 0.00000 0.00313 0.00228
V8 -0.00046 0.00049 -0.00172
V9 -0.00241 -0.00280 0.00435
V10 0.00135 -0.00170 0.00375
V11 0.00121 0.00240 0.00349
V12 -0.00103 0.00456 0.00141
Ag1 -0.00060 -0.00061 -0.00028
Ag2 0.00065 0.00107 0.00262
Ag3 -0.00038 0.00012 0.00077
Ag4 0.00064 0.00022 0.00100
Au1 -0.00172 -0.00081 -0.00306
Au2 0.00076 -0.00073 -0.00009
Au3 0.00026 0.00011 0.00051
Au4 0.00134 0.00082 0.00004
Tl1 0.00055 0.00089 -0.00178
Tl2 -0.00004 -0.00023 0.00091

O16 moved by 0.01500 0.00000 0.00000; energy -164522.892991
O1 0.00197 -0.00618 0.03550
O2 0.00497 0.00543 0.00517
O3 -0.00060 0.00114 0.00134
O4 -0.00499 -0.00014 -0.00177
O5 -0.00341 0.00055 0.00481
O6 0.00079 0.00087 0.00012
O7 -0.00038 0.00251 0.00205
O8 0.00049 0.00159 0.00124
O9 0.00074 -0.00178 0.00580
O10 0.00002 0.00138 0.00129
O11 -0.00089 -0.00106 0.00043
O12 0.00163 -0.00090 0.00183
O13 0.02908 0.01815 -0.02615
O14 0.01435 0.00268 0.00060
O15 0.00005 0.00181 0.00018
O16 -0.34344 -0.05932 -0.10963
O17 0.00307 0.00183 0.00101
O18 -0.00005 -0.00028 0.00094
O19 0.00119 0.00153 0.00095
O20 -0.00022 0.00957 0.00009
O21 0.02562 0.01432 0.00954
O22 0.00184 -0.00076 -0.00048
O23 0.02171 -0.03708 -0.01149
O24 0.00603 -0.00325 -0.00182
O25 -0.00180 -0.00010 -0.00004
O26 -0.00239 0.00705 -0.00357
O27 0.00022 -0.00114 -0.00130
O28 -0.00653 -0.00184 -0.00083
O29 0.00359 0.00263 -0.00434
O30 -0.00101 -0.00140 0.00198
O31 0.00068 0.00058 0.00088
O32 0.00120 0.00095 -0.00023
O33 0.00292 0.00115 -0.00335
O34 -0.00525 0.01984 0.00762
O35 0.00085 -0.00222 -0.00176
O36 0.00036 -0.00114 0.00000
K1 0.00030 -0.00081 -0.00049
K2 0.00230 -0.00054 0.00062
V1 0.00014 -0.00145 -0.00293
V2 -0.00079 -0.00511 -0.00659
V3 -0.01002 -0.00201 -0.01575
V4 0.00814 0.00697 -0.00892
V5 -0.00059 -0.00712 -0.00095
V6 -0.00415 0.00023 0.00221
V7 -0.02070 -0.00838 0.00538
V8 0.21345 -0.00707 0.05644
V9 -0.00356 -0.00122 -0.00163
V10 0.00243 -0.01338 -0.00386
V11 -0.00179 0.00279 -0.00116
V12 -0.00037 0.00096 0.01701
Ag1 -0.00408 0.00136 0.00123
Ag2 -0.00080 0.00073 -0.00041
Ag3 -0.00167 0.00111 -0.00100
Ag4 0.00531 -0.01073 0.00878
Au1 0.00139 -0.00128 0.00117
Au2 0.00082 0.00083 -0.00086
Au3 0.05697 0.06184 0.02599
Au4 0.00065 0.00057 0.00244
Tl1 0.00112 0.00111 0.00037
Tl2 0.00310 0.00369 0.00634

O16 moved by -0.01500 0.00000 0.00000; energy -164522.892853
O1 0.00173 0.01010 -0.03505
O2 -0.00395 -0.00229 -0.00239
O3 0.00024 -0.00188 -0.00113
O4 0.00702 0.00016 0.00117
O5 -0.00236 0.00190 -0.00722
O6 0.00213 0.00067 0.00090
O7 0.00003 -0.00105 -0.00265
O8 -0.00019 -0.00184 -0.00153
O9 0.00216 0.00018 -0.00480
O10 0.00082 -0.00228 -0.00164
O11 -0.00016 0.00312 -0.00109
O12 -0.00157 0.00110 -0.00200
O13 -0.03045 -0.02115 0.02757
O14 -0.01376 -0.00437 -0.00080
O15 0.00032 -0.00039 -0.00059
O16 0.36662 0.05292 0.11720
O17 -0.00043 -0.00088 -0.00096
O18 -0.00050 0.00022 0.00096
O19 -0.00123 -0.00219 0.00149
O20 -0.00222 -0.00716 -0.00290
O21 -0.02415 -0.01336 -0.00903
O22 0.00043 -0.00068 0.00001
O23 -0.02311 0.04035 0.01335
O24 -0.00658 0.00266 0.00282
O25 -0.00374 -0.00146 -0.00371
O26 0.00185 -0.00464 0.00133
O27 0.00013 0.00065 0.00183
O28 0.00911 -0.00035 0.00086
O29 -0.00186 -0.00294 0.00258
O30 0.00120 -0.00035 0.00160
O31 -0.00245 -0.00129 -0.00073
O32 0.00044 -0.00236 -0.00029
O33 -0.00129 -0.00234 0.00181
O34 0.00621 -0.02007 -0.00936
O35 -0.00030 0.00206 0.00157
O36 -0.00153 0.00134 -0.00114
K1 -0.00002 -0.00046 0.00049
K2 -0.00135 0.00004 -0.00127
V1 0.00251 0.00416 0.00433
V2 -0.00430 0.00050 0.00354
V3 0.00460 -0.00228 0.01333
V4 -0.01116 -0.00875 0.01414
V5 0.00119 0.00475 0.00201
V6 -0.00050 0.00287 -0.00313
V7 0.02135 0.00822 -0.00441
V8 -0.23686 0.00641 -0.06776
V9 0.00189 0.00147 -0.00193
V10 -0.00110 0.01260 0.00698
V11 0.00406 -0.00011 0.00362
V12 -0.00236 0.00543 -0.01795
Ag1 0.00386 -0.00160 -0.00183
Ag2 0.00081 -0.00115 0.00102
Ag3 0.00099 -0.00153 0.00064
Ag4 -0.00389 0.00960 -0.00747
Au1 -0.00087 0.00095 -0.00056
Au2 0.00080 -0.00066 0.00062
Au3 -0.05472 -0.05868 -0.02312
Au4 0.00140 -0.00018 -0.00202
Tl1 -0.00128 -0.00042 -0.00017
Tl2 -0.00366 -0.00324 -0.00710

O16 moved by -0.00058 0.01499 0.00000; energy -164522.894282
O1 0.00003 0.00016 -0.00669
O2 -0.00056 0.00087 0.00065
O3 -0.00047 0.00004 0.00059
O4 0.00076 -0.00044 -0.00069
O5 -0.00322 0.00079 -0.00003
O6 0.00141 0.00068 0.00099
O7 0.00002 -0.00081 0.00147
O8 0.00055 -0.00025 0.00015
O9 0.00178 -0.00066 -0.00031
O10 0.00032 -0.00041 0.00022
O11 -0.00072 0.00148 -0.00040
O12 -0.00005 0.00038 0.00006
O13 0.00881 -0.00215 0.00006
O14 -0.00779 -0.00077 0.00110
O15 -0.00006 0.00218 0.00088
O16 -0.04552 -0.17485 -0.03872
O17 0.00290 0.00021 0.00100
O18 -0.00071 0.00046 0.00063
O19 0.00100 0.00012 -0.00017
O20 0.00876 0.00999 0.00592
O21 -0.00803 -0.00281 -0.00240
O22 0.00115 0.00065 0.00003
O23 -0.02014 -0.00718 -0.00731
O24 0.00214 -0.00286 0.00036
O25 -0.00186 0.00021 -0.00429
O26 0.00315 -0.00243 0.00330
O27 -0.00005 0.00111 -0.00008
O28 0.00343 -0.00083 -0.00225
O29 0.00158 0.00093 -0.00211
O30 -0.00283 -0.00014 -0.00016
O31 -0.00037 -0.00015 -0.00011
O32 0.00119 -0.00035 -0.00016
O33 0.00190 0.00014 -0.00173
O34 0.00307 0.00369 0.00522
O35 0.00036 -0.00123 -0.00054
O36 -0.00060 0.00044 -0.00071
K1 0.00030 -0.00075 0.00019
K2 0.00045 0.00150 0.00030
V1 0.00130 0.00117 -0.00058
V2 -0.00246 -0.00126 -0.00309
V3 -0.00176 -0.00284 0.00210
V4 -0.00173 -0.00212 0.00599
V5 -0.00692 -0.00197 -0.00342
V6 -0.00179 -0.00075 0.00010
V7 0.00337 0.00418 -0.00203
V8 -0.00692 0.04368 0.00714
V9 -0.00180 -0.00169 -0.00092
V10 0.00636 -0.00793 0.00072
V11 -0.00098 -0.00057 0.00172
V12 -0.00352 0.00215 0.00379
Ag1 0.00036 -0.00032 -0.00001
Ag2 -0.00011 -0.00048 0.00028
Ag3 -0.00043 0.00040 -0.00023
Ag4 -0.00774 0.01886 -0.01674
Au1 0.00137 0.00135 0.00143
Au2 0.00094 0.00044 -0.00103
Au3 0.06927 0.12081 0.05029
Au4 0.00116 -0.00018 0.00079
Tl1 0.00022 -0.00005 -0.00014
Tl2 -0.00025 0.00023 -0.00035

O16 moved by 0.00058 -0.01499 0.00000; energy -164522.894345
O1 0.00325 0.00350 0.00797
O2 0.00168 0.00235 0.00221
O3 0.00011 -0.00077 -0.00037
O4 0.00114 0.00047 0.00005
O5 -0.00257 0.00166 -0.00232
O6 0.00150 0.00086 0.00002
O7 -0.00039 0.00234 -0.00208
O8 -0.00025 0.00003 -0.00042
O9 0.00110 -0.00096 0.00141
O10 0.00050 -0.00046 -0.00056
O11 -0.00033 0.00051 -0.00025
O12 0.00015 -0.00019 -0.00016
O13 -0.00975 -0.00027 0.00054
O14 0.00861 -0.00079 -0.00126
O15 0.00044 -0.00079 -0.00131
O16 0.03958 0.16756 0.03548
O17 -0.00029 0.00078 -0.00095
O18 0.00018 -0.00052 0.00128
O19 -0.00107 -0.00075 0.00265
O20 -0.01162 -0.00785 -0.00903
O21 0.01037 0.00441 0.00329
O22 0.00113 -0.00210 -0.00051
O23 0.01904 0.00884 0.00863
O24 -0.00258 0.00227 0.00062
O25 -0.00366 -0.00175 0.00058
O26 -0.00362 0.00495 -0.00556
O27 0.00041 -0.00168 0.00057
O28 -0.00110 -0.00137 0.00234
O29 0.00017 -0.00120 0.00032
O30 0.00304 -0.00169 0.00375
O31 -0.00136 -0.00053 0.00029
O32 0.00044 -0.00104 -0.00036
O33 -0.00023 -0.00129 0.00011
O34 -0.00176 -0.00407 -0.00680
O35 0.00019 0.00103 0.00031
O36 -0.00056 -0.00025 -0.00041
K1 -0.00001 -0.00052 -0.00020
K2 0.00047 -0.00194 -0.00085
V1 0.00132 0.00150 0.00194
V2 -0.00259 -0.00342 -0.00002
V3 -0.00377 -0.00141 -0.00491
V4 -0.00110 0.00052 -0.00095
V5 0.00778 -0.00049 0.00455
V6 -0.00288 0.00382 -0.00101
V7 -0.00314 -0.00454 0.00318
V8 0.00824 -0.04484 -0.00996
V9 0.00010 0.00195 -0.00264
V10 -0.00495 0.00691 0.00232
V11 0.00318 0.00326 0.00067
V12 0.00098 0.00422 -0.00441
Ag1 -0.00070 0.00016 -0.00057
Ag2 0.00011 0.00009 0.00032
Ag3 -0.00025 -0.00080 -0.00011
Ag4 0.00945 -0.02044 0.01865
Au1 -0.00085 -0.00174 -0.00082
Au2 0.00068 -0.00024 0.00076
Au3 -0.06418 -0.11491 -0.04583
Au4 0.00088 0.00057 -0.00032
Tl1 -0.00037 0.00077 0.00036
Tl2 -0.00026 0.00033 -0.00017

O16 moved by -0.00367 -0.00545 0.01349; energy -164522.895081
O1 0.01760 -0.00001 0.01871
O2 0.00078 0.00300 0.00252
O3 -0.00018 0.00023 0.00039
O4 0.00091 -0.00062 0.00032
O5 -0.00250 0.00149 -0.00068
O6 0.00051 0.00130 0.00085
O7 -0.00017 0.00190 -0.00089
O8 0.00124 0.00051 0.00109
O9 0.00171 -0.00152 0.00331
O10 0.00041 0.00097 0.00005
O11 -0.00038 -0.00024 -0.00004
O12 0.00040 -0.00037 -0.00018
O13 -0.01928 -0.00642 0.00080
O14 0.00289 -0.00119 -0.00259
O15 0.00019 0.00053 -0.00065
O16 0.00548 0.03928 -0.05888
O17 0.00109 0.00081 -0.00027
O18 -0.00069 0.00039 0.00069
O19 -0.00032 -0.00050 0.00102
O20 -0.00184 0.00268 -0.00415
O21 0.00406 0.00250 0.00038
O22 0.00115 -0.00160 -0.00073
O23 0.00144 0.00214 -0.00403
O24 -0.00099 0.00097 0.00026
O25 -0.00452 -0.00291 0.00331
O26 -0.00326 0.00457 -0.00598
O27 0.00004 -0.00068 0.00020
O28 -0.00275 -0.00164 0.00345
O29 0.00086 0.00017 -0.00175
O30 0.00214 -0.00171 0.00278
O31 -0.00087 -0.00051 0.00086
O32 0.00059 -0.00111 -0.00038
O33 -0.00093 -0.00167 0.00038
O34 0.00251 0.00105 -0.01104
O35 -0.00025 0.00075 0.00033
O36 -0.00037 -0.00053 -0.00034
K1 0.00015 -0.00027 -0.00076
K2 -0.00045 0.00007 0.00316
V1 0.00030 0.00028 -0.00044
V2 -0.00127 -0.00468 -0.00218
V3 -0.00661 -0.00397 -0.00303
V4 0.00017 0.00377 -0.00678
V5 0.00110 -0.00214 0.00255
V6 -0.00198 0.00247 0.00098
V7 0.00227 -0.00121 0.00405
V8 -0.00741 -0.01053 0.02065
V9 -0.00033 0.00085 -0.00205
V10 -0.00187 0.00008 0.00071
V11 0.00328 0.00390 -0.00031
V12 0.00490 0.00616 -0.00696
Ag1 -0.00039 0.00001 -0.00008
Ag2 -0.00013 0.00014 0.00005
Ag3 -0.00002 -0.00032 0.00003
Ag4 0.01080 -0.02463 0.02197
Au1 -0.00033 -0.00244 0.00041
Au2 0.00112 0.00021 0.00110
Au3 -0.00968 -0.00975 0.01601
Au4 -0.00018 0.00006 0.00251
Tl1 -0.00002 0.00048 -0.00024
Tl2 -0.00015 -0.00047 -0.00043

O16 moved by 0.00367 0.00545 -0.01349; energy -164522.895049
O1 -0.01472 0.00363 -0.01758
O2 0.00037 0.00021 0.00036
O3 -0.00018 -0.00095 -0.00018
O4 0.00094 0.00065 -0.00097
O5 -0.00329 0.00097 -0.00165
O6 0.00240 0.00023 0.00014
O7 -0.00021 -0.00038 0.00031
O8 -0.00096 -0.00072 -0.00136
O9 0.00115 -0.00011 -0.00219
O10 0.00041 -0.00183 -0.00039
O11 -0.00067 0.00223 -0.00060
O12 -0.00029 0.00055 0.00009
O13 0.01813 0.00393 -0.00049
O14 -0.00209 -0.00036 0.00244
O15 0.00017 0.00089 0.00024
O16 -0.00525 -0.03962 0.06031
O17 0.00155 0.00018 0.00033
O18 0.00017 -0.00045 0.00122
O19 0.00026 -0.00012 0.00144
O20 -0.00081 -0.00024 0.00123
O21 -0.00158 -0.00095 0.00052
O22 0.00113 0.00015 0.00025
O23 -0.00206 -0.00092 0.00517
O24 0.00055 -0.00156 0.00070
O25 -0.00101 0.00137 -0.00702
O26 0.00279 -0.00207 0.00366
O27 0.00032 0.00011 0.00027
O28 0.00493 -0.00056 -0.00328
O29 0.00091 -0.00043 -0.00006
O30 -0.00193 -0.00009 0.00082
O31 -0.00085 -0.00017 -0.00069
O32 0.00104 -0.00028 -0.00015
O33 0.00262 0.00054 -0.00204
O34 -0.00136 -0.00140 0.00932
O35 0.00079 -0.00095 -0.00058
O36 -0.00078 0.00072 -0.00078
K1 0.00014 -0.00098 0.00076
K2 0.00146 -0.00063 -0.00383
V1 0.00232 0.00240 0.00180
V2 -0.00378 -0.00002 -0.00096
V3 0.00109 -0.00024 0.00012
V4 -0.00294 -0.00535 0.01179
V5 -0.00032 -0.00036 -0.00147
V6 -0.00271 0.00058 -0.00189
V7 -0.00210 0.00081 -0.00281
V8 0.00827 0.01013 -0.02325
V9 -0.00139 -0.00059 -0.00149
V10 0.00320 -0.00113 0.00231
V11 -0.00110 -0.00120 0.00272
V12 -0.00730 0.00020 0.00651
Ag1 -0.00001 -0.00016 -0.00050
Ag2 0.00013 -0.00053 0.00053
Ag3 -0.00070 -0.00008 -0.00040
Ag4 -0.00897 0.02288 -0.02032
Au1 0.00085 0.00204 0.00020
Au2 0.00049 -0.00002 -0.00137
Au3 0.00901 0.00855 -0.01559
Au4 0.00221 0.00033 -0.00201
Tl1 -0.00011 0.00024 0.00046
Tl2 -0.00030 0.00101 -0.00007

O17 moved by 0.01500 0.00000 0.00000; energy -164522.894189
O1 0.00200 0.00395 -0.00038
O2 -0.00396 -0.00347 0.00272
O3 0.00078 -0.00312 -0.00139
O4 0.00362 0.00057 0.00047
O5 -0.00887 -0.00360 0.00323
O6 -0.00051 -0.00195 0.01771
O7 0.03211 0.02889 -0.03361
O8 0.00242 0.00136 -0.00037
O9 0.00105 0.00061 0.00012
O10 -0.00442 -0.00144 -0.00268
O11 0.00031 0.00057 -0.00074
O12 -0.00109 0.00251 0.00062
O13 -0.00209 -0.00082 0.00216
O14 -0.00167 -0.00825 -0.01184
O15 0.01568 -0.01219 -0.00203
O16 0.00291 0.00036 0.00208
O17 -0.18839 -0.03787 0.02886
O18 0.02272 0.01101 -0.01296
O19 -0.00625 -0.00698 0.03200
O20 0.02163 0.02005 0.01839
O21 0.00085 0.00771 0.00440
O22 -0.00487 0.01667 0.00003
O23 -0.00091 0.00194 0.00123
O24 -0.00075 -0.00077 0.00059
O25 -0.00283 -0.00056 -0.00174
O26 -0.00066 0.00034 -0.00161
O27 -0.00026 -0.00233 -0.00034
O28 0.00139 -0.00110 0.00061
O29 -0.00228 0.00419 -0.02797
O30 0.00316 -0.00072 0.00072
O31 -0.00420 0.00141 -0.00431
O32 -0.00045 -0.00171 -0.00003
O33 0.00017 -0.00013 -0.00151
O34 0.00053 0.00114 -0.00136
O35 0.00023 0.00029 0.00031
O36 -0.00065 -0.00009 -0.00091
K1 -0.00031 -0.00050 -0.00026
K2 -0.00383 0.00213 0.00020
V1 -0.00124 -0.00167 0.01509
V2 0.04445 0.00080 -0.00047
V3 0.00193 -0.00763 -0.00043
V4 -0.00433 -0.00222 0.00294
V5 0.01835 -0.02550 -0.02094
V6 0.06293 0.01595 -0.00415
V7 0.00931 0.00094 -0.00011
V8 0.00004 -0.00572 -0.00399
V9 0.00571 0.00556 -0.00463
V10 -0.00568 -0.00422 0.00810
V11 0.00167 0.00132 0.00238
V12 -0.00092 0.00287 -0.00174
Ag1 0.00092 -0.00051 0.00013
Ag2 0.00236 0.00194 0.00069
Ag3 -0.00010 -0.00003 0.00039
Ag4 -0.00048 -0.00052 0.00026
Au1 -0.00212 0.00172 -0.00077
Au2 -0.00007 -0.00152 -0.00083
Au3 -0.00039 -0.00053 0.00006
Au4 0.00114 0.00070 -0.00090
Tl1 -0.00478 -0.00008 -0.00087
Tl2 -0.00105 0.00031 -0.00062

O17 moved by -0.01500 0.00000 0.00000; energy -164522.894180
O1 0.00114 -0.00019 0.00150
O2 0.00494 0.00631 0.00016
O3 -0.00113 0.00232 0.00157
O4 -0.00171 -0.00054 -0.00110
O5 0.00269 0.00572 -0.00516
O6 0.00318 0.00356 -0.01710
O7 -0.03181 -0.02653 0.03208
O8 -0.00210 -0.00157 0.00008
O9 0.00179 -0.00223 0.00098
O10 0.00509 0.00091 0.00280
O11 -0.00134 0.00141 0.00008
O12 0.00118 -0.00236 -0.00074
O13 0.00115 -0.00164 -0.00155
O14 0.00243 0.00669 0.01167
O15 -0.01463 0.01294 0.00148
O16 -0.00059 -0.00297 0.00029
O17 0.18481 0.03967 -0.03313
O18 -0.02437 -0.01145 0.01537
O19 0.00597 0.00640 -0.02938
O20 -0.02354 -0.01710 -0.02077
O21 0.00124 -0.00627 -0.00366
O22 0.00735 -0.01806 -0.00066
O23 0.00017 -0.00052 -0.00005
O24 0.00032 0.00017 0.00038
O25 -0.00268 -0.00096 -0.00201
O26 0.00019 0.00211 -0.00060
O27 0.00063 0.00175 0.00083
O28 0.00103 -0.00107 -0.00054
O29 0.00390 -0.00459 0.02657
O30 -0.00290 -0.00110 0.00294
O31 0.00241 -0.00209 0.00450
O32 0.00209 0.00032 -0.00049
O33 0.00151 -0.00101 -0.00011
O34 0.00044 -0.00175 -0.00046
O35 0.00032 -0.00051 -0.00056
O36 -0.00053 0.00031 -0.00021
K1 0.00059 -0.00075 0.00025
K2 0.00464 -0.00256 -0.00063
V1 0.00392 0.00436 -0.01353
V2 -0.04828 -0.00506 -0.00235
V3 -0.00718 0.00343 -0.00221
V4 0.00148 0.00058 0.00217
V5 -0.01247 0.02256 0.02342
V6 -0.06797 -0.01392 0.00510
V7 -0.00898 -0.00127 0.00126
V8 -0.00120 0.00529 0.00066
V9 -0.00744 -0.00529 0.00107
V10 0.00701 0.00338 -0.00549
V11 0.00051 0.00135 -0.00002
V12 -0.00167 0.00351 0.00112
Ag1 -0.00130 0.00035 -0.00071
Ag2 -0.00229 -0.00232 -0.00006
Ag3 -0.00057 -0.00037 -0.00076
Ag4 0.00145 -0.00015 0.00050
Au1 0.00266 -0.00206 0.00123
Au2 0.00170 0.00171 0.00055
Au3 0.00069 0.00052 0.00088
Au4 0.00086 -0.00037 0.00135
Tl1 0.00459 0.00083 0.00118
Tl2 0.00056 0.00022 0.00005

O17 moved by -0.00058 0.01499 0.00000; energy -164522.894510
O1 0.00395 0.00305 0.00034
O2 0.00893 0.03114 -0.00665
O3 0.00063 -0.00185 -0.00038
O4 0.00364 0.00109 0.00080
O5 0.00204 0.00796 -0.01342
O6 -0.00750 -0.00128 -0.00354
O7 0.02471 0.00815 -0.01477
O8 0.00091 0.00091 -0.00053
O9 0.00384 0.00096 -0.00232
O10 0.00141 -0.00584 0.01326
O11 -0.00032 0.00130 -0.00036
O12 -0.00168 0.00603 0.00275
O13 -0.00027 -0.00220 0.00117
O14 -0.00229 -0.00082 0.00767
O15 -0.00977 -0.00080 -0.00153
O16 0.00244 -0.00163 0.00176
O17 -0.02974 -0.14477 0.09009
O18 0.01183 -0.00291 0.00187
O19 -0.00629 -0.00634 -0.01396
O20 -0.00055 0.00107 -0.00155
O21 0.00521 0.00722 0.00731
O22 0.00519 0.03699 -0.00928
O23 -0.00017 0.00068 0.00054
O24 -0.00069 0.00022 0.00076
O25 -0.00216 -0.00071 -0.00171
O26 -0.00049 0.00098 -0.00240
O27 -0.00097 0.00087 -0.00059
O28 0.00069 -0.00135 -0.00004
O29 -0.00001 0.00454 -0.02538
O30 -0.00015 -0.00002 -0.00031
O31 -0.00096 0.00153 -0.00635
O32 0.00000 -0.00178 -0.00232
O33 0.00155 -0.00186 -0.00071
O34 0.00082 0.00134 -0.00252
O35 0.00051 -0.00003 0.00041
O36 -0.00033 -0.00049 -0.00104
K1 0.00075 -0.00147 0.00099
K2 0.00260 -0.00032 -0.00135
V1 -0.00068 -0.00045 0.00866
V2 -0.00938 0.01920 -0.01130
V3 -0.01438 -0.01169 -0.00632
V4 -0.00511 -0.00263 0.00270
V5 -0.00753 0.02280 -0.00427
V6 0.02280 0.04308 -0.01764
V7 0.00020 0.00217 -0.00384
V8 -0.00422 0.00087 -0.00371
V9 0.00091 -0.00071 0.00386
V10 -0.00379 -0.00680 0.01787
V11 0.00086 0.00104 0.00357
V12 -0.00134 0.00417 -0.00022
Ag1 0.00116 -0.00219 0.00032
Ag2 0.00239 -0.00387 -0.00222
Ag3 -0.00006 -0.00035 -0.00010
Ag4 0.00086 0.00011 0.00048
Au1 0.00009 -0.00089 0.00019
Au2 -0.00061 -0.00347 -0.00308
Au3 0.00013 -0.00028 0.00017
Au4 0.00117 -0.00002 -0.00048
Tl1 -0.00114 0.00044 -0.00223
Tl2 0.00039 -0.00002 0.00095

O17 moved by 0.00058 -0.01499 0.00000; energy -164522.894496
O1 -0.00077 0.00066 0.00080
O2 -0.00785 -0.02720 0.00915
O3 -0.00099 0.00113 0.00059
O4 -0.00178 -0.00108 -0.00148
O5 -0.00800 -0.00564 0.01129
O6 0.01036 0.00281 0.00455
O7 -0.02492 -0.00681 0.01410
O8 -0.00064 -0.00116 0.00025
O9 -0.00094 -0.00260 0.00336
O10 -0.00057 0.00510 -0.01366
O11 -0.00072 0.00071 -0.00028
O12 0.00178 -0.00584 -0.00282
O13 -0.00064 -0.00028 -0.00060
O14 0.00299 -0.00078 -0.00780
O15 0.01034 0.00227 0.00114
O16 -0.00012 -0.00105 0.00058
O17 0.03346 0.14607 -0.09178
O18 -0.01264 0.00299 -0.00002
O19 0.00617 0.00593 0.01606
O20 -0.00228 0.00117 -0.00150
O21 -0.00295 -0.00569 -0.00638
O22 -0.00315 -0.03974 0.00922
O23 -0.00054 0.00070 0.00064
O24 0.00027 -0.00084 0.00022
O25 -0.00334 -0.00081 -0.00206
O26 0.00001 0.00146 0.00016
O27 0.00134 -0.00140 0.00109
O28 0.00169 -0.00083 0.00009
O29 0.00176 -0.00491 0.02382
O30 0.00036 -0.00178 0.00393
O31 -0.00077 -0.00223 0.00653
O32 0.00165 0.00039 0.00180
O33 0.00015 0.00070 -0.00091
O34 0.00015 -0.00190 0.00069
O35 0.00004 -0.00018 -0.00065
O36 -0.00083 0.00069 -0.00009
K1 -0.00045 0.00022 -0.00098
K2 -0.00173 -0.00008 0.00089
V1 0.00337 0.00316 -0.00731
V2 0.00468 -0.02411 0.00825
V3 0.00884 0.00758 0.00356
V4 0.00229 0.00100 0.00240
V5 0.00833 -0.02504 0.00551
V6 -0.02848 -0.04012 0.01823
V7 0.00012 -0.00242 0.00497
V8 0.00293 -0.00111 0.00040
V9 -0.00268 0.00092 -0.00738
V10 0.00516 0.00584 -0.01501
V11 0.00132 0.00164 -0.00115
V12 -0.00123 0.00220 -0.00035
Ag1 -0.00158 0.00207 -0.00095
Ag2 -0.00241 0.00341 0.00285
Ag3 -0.00065 -0.00006 -0.00025
Ag4 0.00013 -0.00075 0.00030
Au1 0.00044 0.00048 0.00039
Au2 0.00227 0.00371 0.00293
Au3 0.00018 0.00028 0.00078
Au4 0.00087 0.00040 0.00095
Tl1 0.00101 0.00027 0.00248
Tl2 -0.00086 0.00054 -0.00151

O17 moved by -0.00367 -0.00545 0.01349; energy -164522.892674
O1 -0.00070 0.00039 -0.00066
O2 -0.00974 -0.02763 0.00124
O3 -0.00244 0.00126 0.00064
O4 -0.00359 -0.00163 -0.00272
O5 -0.02593 -0.02580 0.04567
O6 0.03151 -0.00204 0.00987
O7 -0.04714 -0.02382 0.01786
O8 -0.00186 -0.00349 -0.00017
O9 -0.00033 -0.00369 0.00221
O10 -0.00940 0.03622 0.03062
O11 -0.00053 0.00136 -0.00033
O12 0.00231 -0.00843 -0.00436
O13 0.00158 0.00015 0.00257
O14 0.00204 0.01371 0.01723
O15 0.00071 0.00092 -0.00467
O16 0.00107 -0.00078 0.00101
O17 0.09221 0.14801 -0.34642
O18 -0.03202 -0.00142 -0.00364
O19 0.02748 -0.00682 0.05980
O20 -0.00504 0.00068 -0.00376
O21 0.00238 0.00331 -0.00549
O22 0.00492 -0.04706 -0.00425
O23 0.00018 0.00156 0.00172
O24 -0.00056 0.00423 0.00159
O25 -0.00292 -0.00064 -0.00226
O26 -0.00034 0.00062 0.00176
O27 0.00319 -0.00432 0.00224
O28 0.00638 0.00056 0.00179
O29 0.00089 -0.01075 0.05088
O30 0.00241 -0.00349 0.00706
O31 -0.00422 -0.00558 0.01550
O32 0.00383 0.00153 0.00490
O33 0.00023 -0.00045 0.00520
O34 -0.00103 -0.00290 0.00398
O35 0.00006 0.00013 -0.00075
O36 -0.00228 0.00366 0.00110
K1 -0.00099 0.00189 -0.00150
K2 0.00048 -0.00158 0.00330
V1 0.00848 0.00778 -0.01342
V2 0.01636 -0.00970 0.07241
V3 0.00973 0.01032 0.01206
V4 0.00366 0.00189 0.00381
V5 -0.00519 -0.01124 0.03388
V6 -0.06015 -0.04432 0.05506
V7 -0.01075 -0.01098 -0.00398
V8 -0.00117 -0.00192 0.00050
V9 -0.00187 0.00592 -0.01970
V10 0.01081 0.01675 -0.04492
V11 0.00346 0.00072 -0.00485
V12 -0.00583 0.00112 -0.00483
Ag1 -0.00175 0.00189 -0.00112
Ag2 -0.00092 -0.00165 0.00474
Ag3 0.00170 -0.00125 -0.00275
Ag4 0.00157 -0.00134 -0.00165
Au1 0.00072 0.00045 0.00058
Au2 0.00269 0.00413 0.00433
Au3 0.00011 -0.00037 0.00082
Au4 -0.00222 -0.00592 0.00003
Tl1 0.00090 -0.00064 0.00541
Tl2 -0.00313 0.00053 -0.00514

O17 moved by 0.00367 0.00545 -0.01349; energy -164522.892693
O1 0.00383 0.00327 0.00187
O2 0.01076 0.03105 0.00175
O3 0.00208 -0.00197 -0.00040
O4 0.00540 0.00164 0.00205
O5 0.02048 0.02855 -0.04858
O6 -0.02999 0.00360 -0.00892
O7 0.04776 0.02566 -0.01823
O8 0.00214 0.00329 -0.00009
O9 0.00314 0.00201 -0.00104
O10 0.01056 -0.03836 -0.03132
O11 -0.00056 0.00065 -0.00030
O12 -0.00218 0.00855 0.00427
O13 -0.00248 -0.00262 -0.00214
O14 -0.00137 -0.01513 -0.01741
O15 -0.00083 0.00079 0.00432
O16 0.00115 -0.00195 0.00129
O17 -0.08316 -0.14371 0.34862
O18 0.03007 0.00152 0.00520
O19 -0.02654 0.00630 -0.05654
O20 0.00170 0.00112 0.00026
O21 -0.00037 -0.00230 0.00608
O22 -0.00225 0.04451 0.00328
O23 -0.00089 -0.00026 -0.00062
O24 0.00018 -0.00491 -0.00066
O25 -0.00260 -0.00090 -0.00147
O26 -0.00011 0.00188 -0.00399
O27 -0.00282 0.00380 -0.00177
O28 -0.00411 -0.00278 -0.00178
O29 0.00093 0.01030 -0.05194
O30 -0.00231 0.00171 -0.00343
O31 0.00250 0.00490 -0.01532
O32 -0.00211 -0.00287 -0.00541
O33 0.00145 -0.00067 -0.00695
O34 0.00202 0.00225 -0.00587
O35 0.00049 -0.00036 0.00049
O36 0.00115 -0.00352 -0.00222
K1 0.00128 -0.00319 0.00150
K2 0.00032 0.00120 -0.00382
V1 -0.00579 -0.00508 0.01461
V2 -0.02264 0.00839 -0.08846
V3 -0.01512 -0.01423 -0.01495
V4 -0.00638 -0.00352 0.00120
V5 0.00841 0.00971 -0.03153
V6 0.04874 0.04119 -0.04600
V7 0.01102 0.01081 0.00548
V8 0.00002 0.00182 -0.00368
V9 0.00006 -0.00579 0.01624
V10 -0.00941 -0.01777 0.04797
V11 -0.00132 0.00198 0.00724
V12 0.00335 0.00525 0.00437
Ag1 0.00131 -0.00200 0.00051
Ag2 0.00085 0.00116 -0.00421
Ag3 -0.00246 0.00088 0.00243
Ag4 -0.00058 0.00070 0.00247
Au1 -0.00009 -0.00090 0.00001
Au2 -0.00104 -0.00389 -0.00450
Au3 0.00022 0.00041 0.00015
Au4 0.00434 0.00643 0.00042
Tl1 -0.00087 0.00142 -0.00519
Tl2 0.00273 0.00003 0.00471

O18 moved by 0.01500 0.00000 0.00000; energy -164522.891696
O1 0.00261 0.00186 0.00006
O2 -0.00057 0.00191 0.00107
O3 0.00085 -0.00229 0.00092
O4 -0.00068 -0.00119 -0.00032
O5 -0.00141 0.00240 -0.00290
O6 -0.00379 0.00012 0.00174
O7 0.00175 0.00107 -0.00047
O8 0.00126 -0.00019 0.00103
O9 0.00232 -0.00064 0.00039
O10 0.00004 -0.00098 -0.00128
O11 0.00030 0.00428 -0.00074
O12 0.00076 -0.00207 -0.00079
O13 0.00024 -0.00078 0.00207
O14 0.00066 0.00705 0.00447
O15 0.00088 0.00271 0.00037
O16 0.00137 -0.00178 0.00058
O17 0.02496 0.01382 -0.02309
O18 -0.52485 0.06121 -0.15198
O19 0.02642 0.00830 0.00804
O20 0.01922 -0.00228 0.00637
O21 0.00253 0.00114 0.00029
O22 0.01325 -0.04828 -0.01243
O23 0.00038 -0.00012 0.00047
O24 0.00002 0.00006 0.00086
O25 -0.00211 0.00003 -0.00157
O26 -0.00036 0.00177 -0.00034
O27 0.00150 -0.00032 0.00136
O28 0.00069 -0.00088 -0.00003
O29 -0.00290 -0.00926 0.03149
O30 -0.00695 0.00250 -0.00676
O31 -0.00251 -0.00169 0.00291
O32 -0.00027 0.00084 0.00426
O33 0.00105 0.00031 0.00059
O34 -0.00051 -0.00038 0.00020
O35 0.00004 0.00447 0.00521
O36 -0.00052 0.00067 -0.00044
K1 0.00015 -0.00050 -0.00026
K2 0.00064 0.00280 -0.00081
V1 -0.00056 0.00284 -0.00077
V2 0.00202 -0.00513 0.00965
V3 -0.00375 -0.00055 -0.00050
V4 -0.00030 -0.00284 0.00203
V5 -0.02066 -0.01103 0.00210
V6 0.47622 -0.03729 0.14203
V7 -0.00041 -0.00305 -0.00064
V8 -0.00252 0.00142 -0.00081
V9 -0.00168 0.00240 -0.01253
V10 0.00979 0.00440 -0.00414
V11 0.00037 0.00039 0.00005
V12 -0.00028 -0.00230 -0.00282
Ag1 -0.00069 0.00083 -0.00068
Ag2 -0.00175 0.00019 0.00143
Ag3 -0.00091 -0.00013 -0.00079
Ag4 0.00094 -0.00037 0.00055
Au1 -0.00930 0.00307 0.00501
Au2 0.00322 0.00459 0.00123
Au3 0.00064 0.00023 0.00074
Au4 0.00159 0.00045 0.00018
Tl1 -0.00783 -0.00470 -0.01039
Tl2 -0.00056 0.00093 -0.00146

O18 moved by -0.01500 0.00000 0.00000; energy -164522.891898
O1 0.00057 0.00187 0.00109
O2 0.00166 0.00131 0.00179
O3 -0.00119 0.00153 -0.00071
O4 0.00252 0.00114 -0.00035
O5 -0.00439 0.00007 0.00062
O6 0.00652 0.00140 -0.00069
O7 -0.00210 0.00048 -0.00020
O8 -0.00093 -0.00001 -0.00128
O9 0.00056 -0.00097 0.00069
O10 0.00079 0.00009 0.00092
O11 -0.00132 -0.00222 0.00008
O12 -0.00068 0.00226 0.00069
O13 -0.00120 -0.00170 -0.00152
O14 -0.00035 -0.00888 -0.00487
O15 -0.00045 -0.00136 -0.00083
O16 0.00094 -0.00090 0.00176
O17 -0.02211 -0.01248 0.02252
O18 0.48537 -0.05584 0.13946
O19 -0.02591 -0.00871 -0.00534
O20 -0.02206 0.00488 -0.00929
O21 -0.00043 0.00023 0.00052
O22 -0.01120 0.04574 0.01157
O23 -0.00110 0.00149 0.00069
O24 -0.00042 -0.00071 0.00009
O25 -0.00339 -0.00156 -0.00219
O26 -0.00011 0.00072 -0.00189
O27 -0.00112 -0.00023 -0.00087
O28 0.00166 -0.00133 0.00006
O29 0.00401 0.00883 -0.03269
O30 0.00700 -0.00427 0.01042
O31 0.00080 0.00101 -0.00274
O32 0.00228 -0.00213 -0.00484
O33 0.00064 -0.00143 -0.00227
O34 0.00149 -0.00026 -0.00208
O35 0.00050 -0.00467 -0.00544
O36 -0.00064 -0.00049 -0.00068
K1 0.00013 -0.00076 0.00027
K2 0.00014 -0.00307 0.00029
V1 0.00314 -0.00016 0.00218
V2 -0.00681 0.00046 -0.01269
V3 -0.00172 -0.00375 -0.00225
V4 -0.00253 0.00117 0.00303
V5 0.02125 0.00859 -0.00089
V6 -0.44166 0.03539 -0.12781
V7 0.00096 0.00278 0.00185
V8 0.00129 -0.00174 -0.00253
V9 -0.00027 -0.00219 0.00871
V10 -0.00817 -0.00539 0.00709
V11 0.00179 0.00228 0.00238
V12 -0.00228 0.00865 0.00227
Ag1 0.00029 -0.00095 0.00007
Ag2 0.00173 -0.00057 -0.00080
Ag3 0.00020 -0.00026 0.00044
Ag4 0.00005 -0.00024 0.00027
Au1 0.01003 -0.00362 -0.00473
Au2 -0.00153 -0.00420 -0.00145
Au3 -0.00033 -0.00022 0.00022
Au4 0.00044 -0.00005 0.00029
Tl1 0.00754 0.00540 0.01068
Tl2 0.00009 -0.00041 0.00093

O18 moved by -0.00058 0.01499 0.00000; energy -164522.894893
O1 0.00138 0.00255 0.00002
O2 0.00225 0.00227 0.00127
O3 0.00053 -0.00172 0.00030
O4 0.00029 0.00004 -0.00119
O5 -0.00259 0.00183 -0.00296
O6 0.00364 0.00039 -0.00095
O7 0.00007 0.00077 -0.00063
O8 -0.00134 -0.00034 -0.00143
O9 0.00159 -0.00080 0.00031
O10 0.00052 -0.00153 -0.00059
O11 -0.00079 0.00174 -0.00056
O12 -0.00094 0.00183 0.00025
O13 0.00140 -0.00172 0.00188
O14 0.01878 0.01620 0.01620
O15 0.00034 -0.00071 -0.00093
O16 0.00089 -0.00082 0.00180
O17 0.01160 -0.00263 0.00140
O18 0.07872 -0.08974 0.01395
O19 -0.01307 -0.00420 -0.00221
O20 -0.00784 0.00154 -0.00173
O21 0.00187 0.00100 -0.00086
O22 -0.02485 0.01008 -0.00274
O23 -0.00051 0.00123 0.00076
O24 -0.00091 0.00197 0.00130
O25 -0.00256 -0.00069 -0.00196
O26 -0.00020 0.00115 -0.00101
O27 -0.00004 0.00006 -0.00008
O28 0.00121 -0.00129 0.00019
O29 -0.00298 -0.00026 -0.00849
O30 0.00032 -0.00107 0.00164
O31 -0.00040 -0.00018 -0.00115
O32 0.00060 -0.00106 -0.00167
O33 0.00114 -0.00185 0.00116
O34 0.00024 0.00000 -0.00127
O35 0.00029 0.00152 0.00182
O36 -0.00065 0.00027 -0.00039
K1 0.00016 -0.00093 0.00049
K2 -0.00048 0.01102 -0.00217
V1 0.00224 0.00229 0.00243
V2 -0.00537 -0.00183 0.00135
V3 -0.00357 -0.00440 -0.00109
V4 -0.00056 -0.00233 0.00343
V5 0.00428 0.00154 -0.00377
V6 -0.06233 0.05529 -0.01788
V7 -0.00832 -0.00207 -0.00379
V8 -0.00013 -0.00100 -0.00194
V9 -0.00081 -0.00129 0.00253
V10 0.00049 -0.00148 0.00518
V11 0.00121 0.00150 0.00049
V12 -0.00141 0.00261 -0.00183
Ag1 0.00028 -0.00125 0.00040
Ag2 0.00069 -0.00026 -0.00042
Ag3 -0.00046 -0.00030 -0.00047
Ag4 0.00132 -0.00020 -0.00056
Au1 0.00165 -0.00156 -0.00148
Au2 -0.00183 0.00399 -0.00013
Au3 -0.00011 -0.00052 0.00039
Au4 0.00132 0.00037 -0.00009
Tl1 0.00375 0.00490 0.00780
Tl2 -0.00001 0.00015 -0.00029

O18 moved by 0.00058 -0.01499 0.00000; energy -164522.894909
O1 0.00178 0.00119 0.00110
O2 -0.00112 0.00092 0.00157
O3 -0.00091 0.00105 -0.00011
O4 0.00163 0.00004 0.00055
O5 -0.00320 0.00063 0.00057
O6 -0.00066 0.00115 0.00192
O7 -0.00046 0.00071 0.00006
O8 0.00160 0.00012 0.00113
O9 0.00129 -0.00082 0.00078
O10 0.00030 0.00067 0.00027
O11 -0.00024 0.00025 -0.00007
O12 0.00102 -0.00161 -0.00034
O13 -0.00229 -0.00076 -0.00132
O14 -0.01772 -0.01749 -0.01600
O15 0.00000 0.00214 0.00054
O16 0.00140 -0.00183 0.00056
O17 -0.00903 0.00343 -0.00114
O18 -0.07673 0.08657 -0.01062
O19 0.01283 0.00335 0.00461
O20 0.00511 0.00081 -0.00116
O21 0.00028 0.00035 0.00160
O22 0.02775 -0.01177 0.00224
O23 -0.00022 0.00016 0.00041
O24 0.00047 -0.00256 -0.00033
O25 -0.00295 -0.00085 -0.00177
O26 -0.00027 0.00130 -0.00124
O27 0.00038 -0.00059 0.00056
O28 0.00117 -0.00090 -0.00014
O29 0.00478 0.00011 0.00644
O30 -0.00007 -0.00072 0.00197
O31 -0.00134 -0.00050 0.00126
O32 0.00102 -0.00037 0.00111
O33 0.00055 0.00068 -0.00277
O34 0.00074 -0.00055 -0.00059
O35 0.00027 -0.00178 -0.00211
O36 -0.00051 -0.00008 -0.00073
K1 0.00014 -0.00033 -0.00048
K2 0.00117 -0.01041 0.00145
V1 0.00043 0.00036 -0.00104
V2 0.00027 -0.00282 -0.00454
V3 -0.00192 0.00011 -0.00163
V4 -0.00231 0.00070 0.00166
V5 -0.00339 -0.00395 0.00474
V6 0.05440 -0.05001 0.01600
V7 0.00855 0.00178 0.00488
V8 -0.00108 0.00069 -0.00135
V9 -0.00085 0.00152 -0.00595
V10 0.00079 0.00041 -0.00203
V11 0.00097 0.00120 0.00191
V12 -0.00116 0.00382 0.00125
Ag1 -0.00066 0.00109 -0.00099
Ag2 -0.00069 -0.00014 0.00101
Ag3 -0.00023 -0.00011 0.00012
Ag4 -0.00034 -0.00045 0.00132
Au1 -0.00100 0.00125 0.00186
Au2 0.00354 -0.00391 -0.00014
Au3 0.00041 0.00051 0.00055
Au4 0.00070 0.00001 0.00056
Tl1 -0.00396 -0.00407 -0.00768
Tl2 -0.00046 0.00036 -0.00024

O18 moved by -0.00367 -0.00545 0.01349; energy -164522.895163
O1 0.00221 0.00235 -0.00030
O2 -0.00056 0.00128 0.00150
O3 0.00028 -0.00142 0.00046
O4 0.00142 -0.00020 -0.00023
O5 -0.00430 -0.00123 0.00515
O6 -0.00269 0.00040 0.00222
O7 -0.00077 0.00102 -0.00116
O8 0.00136 0.00020 0.00096
O9 0.00173 -0.00061 0.00105
O10 0.00015 0.00006 -0.00004
O11 0.00022 0.00344 -0.00070
O12 0.00027 -0.00036 -0.00020
O13 -0.00029 -0.00101 0.00115
O14 0.00162 0.00234 -0.00314
O15 0.00170 -0.00069 -0.00151
O16 0.00118 -0.00169 0.00072
O17 -0.02104 -0.00144 -0.00222
O18 -0.02693 0.02235 -0.06159
O19 0.00547 0.00227 0.00272
O20 -0.00636 0.00446 -0.00796
O21 0.00080 0.00105 0.00006
O22 0.00372 -0.00378 -0.00816
O23 -0.00022 0.00055 0.00054
O24 -0.00010 -0.00031 0.00052
O25 -0.00232 -0.00045 -0.00125
O26 0.00004 0.00196 -0.00053
O27 0.00080 -0.00155 0.00029
O28 0.00108 -0.00080 0.00021
O29 0.01565 -0.00274 0.01022
O30 0.00099 -0.00365 0.00857
O31 0.00009 -0.00036 0.00352
O32 0.00406 0.00102 0.00021
O33 0.00107 0.00010 -0.00054
O34 0.00081 -0.00219 -0.00125
O35 0.00010 0.00168 0.00240
O36 -0.00058 0.00066 -0.00035
K1 0.00031 -0.00059 -0.00065
K2 0.00082 -0.00561 0.00105
V1 -0.00024 0.00221 -0.00117
V2 0.00300 0.00021 -0.00660
V3 -0.00229 -0.00174 -0.00102
V4 -0.00187 -0.00212 0.00177
V5 0.00317 0.00114 0.00864
V6 0.02364 -0.01729 0.05177
V7 0.00028 -0.00100 0.00097
V8 -0.00094 -0.00060 -0.00121
V9 -0.00558 -0.00089 -0.00535
V10 0.00091 0.00371 -0.01030
V11 0.00034 0.00014 0.00001
V12 -0.00085 0.00085 -0.00184
Ag1 -0.00055 0.00065 -0.00024
Ag2 0.00001 -0.00044 0.00034
Ag3 -0.00062 -0.00002 -0.00050
Ag4 0.00067 -0.00034 0.00068
Au1 -0.00187 -0.00248 0.00837
Au2 0.00118 -0.00103 0.00110
Au3 0.00031 0.00051 0.00074
Au4 0.00116 -0.00001 0.00040
Tl1 -0.00135 0.00122 0.00272
Tl2 -0.00027 0.00087 -0.00098

O18 moved by 0.00367 0.00545 -0.01349; energy -164522.895131
O1 0.00096 0.00139 0.00144
O2 0.00168 0.00192 0.00136
O3 -0.00062 0.00069 -0.00026
O4 0.00051 0.00024 -0.00042
O5 -0.00148 0.00368 -0.00747
O6 0.00568 0.00116 -0.00133
O7 0.00040 0.00050 0.00056
O8 -0.00107 -0.00042 -0.00124
O9 0.00115 -0.00101 0.00004
O10 0.00067 -0.00095 -0.00030
O11 -0.00127 -0.00148 0.00005
O12 -0.00019 0.00059 0.00011
O13 -0.00065 -0.00147 -0.00059
O14 -0.00100 -0.00406 0.00287
O15 -0.00131 0.00205 0.00108
O16 0.00112 -0.00097 0.00163
O17 0.02410 0.00245 0.00238
O18 0.03000 -0.02353 0.06491
O19 -0.00592 -0.00306 -0.00040
O20 0.00357 -0.00197 0.00492
O21 0.00132 0.00030 0.00072
O22 -0.00156 0.00275 0.00781
O23 -0.00051 0.00084 0.00063
O24 -0.00031 -0.00033 0.00043
O25 -0.00319 -0.00108 -0.00248
O26 -0.00050 0.00051 -0.00171
O27 -0.00044 0.00099 0.00018
O28 0.00129 -0.00139 -0.00016
O29 -0.01335 0.00244 -0.01179
O30 -0.00077 0.00170 -0.00466
O31 -0.00178 -0.00031 -0.00334
O32 -0.00235 -0.00239 -0.00079
O33 0.00062 -0.00125 -0.00111
O34 0.00019 0.00157 -0.00063
O35 0.00046 -0.00190 -0.00265
O36 -0.00058 -0.00047 -0.00077
K1 -0.00001 -0.00067 0.00065
K2 -0.00002 0.00546 -0.00152
V1 0.00285 0.00047 0.00255
V2 -0.00811 -0.00485 0.00344
V3 -0.00321 -0.00258 -0.00173
V4 -0.00101 0.00048 0.00331
V5 -0.00231 -0.00348 -0.00769
V6 -0.03205 0.02108 -0.05441
V7 0.00003 0.00075 0.00018
V8 -0.00026 0.00028 -0.00210
V9 0.00373 0.00103 0.00194
V10 0.00031 -0.00462 0.01318
V11 0.00183 0.00253 0.00239
V12 -0.00170 0.00554 0.00128
Ag1 0.00017 -0.00081 -0.00033
Ag2 0.00000 0.00004 0.00025
Ag3 -0.00009 -0.00037 0.00015
Ag4 0.00031 -0.00029 0.00011
Au1 0.00232 0.00208 -0.00751
Au2 0.00042 0.00120 -0.00136
Au3 0.00000 -0.00050 0.00021
Au4 0.00088 0.00040 0.00007
Tl1 0.00120 -0.00051 -0.00250
Tl2 -0.00018 -0.00034 0.00044

O19 moved by 0.01500 0.00000 0.00000; energy -164522.894356
O1 0.00160 0.00352 0.00022
O2 -0.00055 0.00170 0.00157
O3 0.00070 -0.00248 -0.00140
O4 0.00256 0.00051 0.00016
O5 -0.00522 0.00127 -0.00592
O6 0.00110 0.00076 0.00092
O7 -0.00293 0.01483 -0.02056
O8 0.00134 0.00088 -0.00017
O9 0.00113 0.00135 -0.00059
O10 -0.00031 0.00026 -0.00004
O11 0.00019 0.00038 -0.00089
O12 -0.00063 0.00170 0.00073
O13 -0.00142 0.00226 0.00338
O14 0.01606 -0.01995 -0.00396
O15 0.00682 -0.01072 -0.01392
O16 0.00235 -0.00024 0.00162
O17 -0.00472 -0.00600 0.02592
O18 0.02552 -0.01185 0.00953
O19 -0.16314 -0.02913 0.04879
O20 0.02840 0.01328 -0.01025
O21 -0.00348 0.00333 0.00267
O22 0.00047 0.00716 0.00371
O23 -0.00122 0.00197 0.00118
O24 -0.00048 -0.00701 -0.00196
O25 -0.00300 -0.00036 -0.00279
O26 0.00039 0.00095 -0.00150
O27 -0.00224 -0.00157 0.00528
O28 0.00073 -0.00077 0.00031
O29 0.03354 0.02212 -0.03269
O30 0.00290 -0.00045 0.00063
O31 -0.00529 0.00046 0.00155
O32 0.00256 -0.00832 0.01234
O33 0.00206 -0.00304 -0.01093
O34 0.00095 0.00078 -0.00140
O35 -0.00029 0.00058 0.00023
O36 -0.00027 -0.00007 -0.00134
K1 -0.00020 -0.00066 -0.00025
K2 -0.00155 0.00017 -0.00061
V1 -0.00337 0.00072 0.00901
V2 0.00228 -0.00056 -0.00350
V3 -0.00083 -0.00604 -0.00332
V4 -0.00352 -0.00172 0.00345
V5 0.04745 -0.00518 -0.01256
V6 -0.01887 0.01651 -0.01750
V7 0.01659 0.01883 0.00700
V8 0.00069 -0.00576 -0.00333
V9 0.03048 0.00471 -0.01038
V10 -0.00261 -0.00430 0.01503
V11 -0.00021 -0.00100 0.00562
V12 0.00174 0.00264 -0.00166
Ag1 0.00071 -0.00011 -0.00045
Ag2 0.00135 0.00079 0.00078
Ag3 -0.00032 0.00027 0.00082
Ag4 -0.00142 -0.00072 0.00077
Au1 -0.00123 0.00456 0.00190
Au2 0.00054 -0.00159 -0.00074
Au3 -0.00043 -0.00034 0.00018
Au4 0.00106 0.00016 0.00022
Tl1 -0.00377 0.00016 -0.00062
Tl2 -0.00071 0.00045 -0.00026

O19 moved by -0.01500 0.00000 0.00000; energy -164522.894341
O1 0.00155 0.00025 0.00093
O2 0.00166 0.00149 0.00126
O3 -0.00105 0.00176 0.00158
O4 -0.00068 -0.00048 -0.00082
O5 -0.00055 0.00119 0.00357
O6 0.00181 0.00078 0.00007
O7 0.00264 -0.01307 0.01956
O8 -0.00105 -0.00109 -0.00013
O9 0.00174 -0.00296 0.00163
O10 0.00112 -0.00110 -0.00029
O11 -0.00123 0.00159 0.00023
O12 0.00073 -0.00152 -0.00082
O13 0.00042 -0.00480 -0.00280
O14 -0.01573 0.01888 0.00389
O15 -0.00642 0.01179 0.01324
O16 -0.00007 -0.00239 0.00074
O17 0.00750 0.00693 -0.02561
O18 -0.02680 0.01207 -0.00773
O19 0.16627 0.02812 -0.04276
O20 -0.02988 -0.01032 0.00709
O21 0.00556 -0.00216 -0.00178
O22 0.00188 -0.00874 -0.00422
O23 0.00047 -0.00055 0.00001
O24 0.00007 0.00638 0.00294
O25 -0.00251 -0.00116 -0.00100
O26 -0.00083 0.00150 -0.00072
O27 0.00247 0.00126 -0.00486
O28 0.00161 -0.00143 -0.00027
O29 -0.03234 -0.02289 0.03169
O30 -0.00266 -0.00135 0.00297
O31 0.00386 -0.00115 -0.00169
O32 -0.00092 0.00695 -0.01271
O33 -0.00028 0.00184 0.00921
O34 0.00004 -0.00136 -0.00046
O35 0.00086 -0.00082 -0.00049
O36 -0.00088 0.00024 0.00020
K1 0.00050 -0.00060 0.00026
K2 0.00239 -0.00061 0.00018
V1 0.00597 0.00186 -0.00737
V2 -0.00724 -0.00410 0.00035
V3 -0.00465 0.00175 0.00053
V4 0.00069 0.00008 0.00169
V5 -0.04639 0.00324 0.01168
V6 0.01184 -0.01495 0.01514
V7 -0.01666 -0.01861 -0.00582
V8 -0.00177 0.00538 -0.00007
V9 -0.03298 -0.00422 0.00663
V10 0.00381 0.00327 -0.01206
V11 0.00234 0.00372 -0.00313
V12 -0.00428 0.00382 0.00118
Ag1 -0.00111 -0.00008 -0.00015
Ag2 -0.00134 -0.00116 -0.00017
Ag3 -0.00039 -0.00067 -0.00116
Ag4 0.00240 0.00007 -0.00002
Au1 0.00179 -0.00483 -0.00140
Au2 0.00106 0.00181 0.00049
Au3 0.00074 0.00033 0.00077
Au4 0.00098 0.00023 0.00024
Tl1 0.00362 0.00059 0.00091
Tl2 0.00028 0.00004 -0.00026

O19 moved by -0.00058 0.01499 0.00000; energy -164522.894588
O1 0.00323 0.00314 -0.00178
O2 -0.00074 0.00074 -0.00003
O3 0.00004 0.00065 -0.00084
O4 0.00188 0.00040 -0.00030
O5 -0.00062 0.00356 -0.00675
O6 0.00078 0.00081 -0.00012
O7 0.00080 0.00323 -0.00720
O8 -0.00008 -0.00051 -0.00175
O9 0.00316 -0.00100 -0.00191
O10 0.00040 -0.00063 -0.00074
O11 -0.00019 0.00107 -0.00055
O12 -0.00051 0.00269 -0.00082
O13 0.00648 0.00643 0.00829
O14 -0.01515 0.00684 0.00133
O15 -0.00618 -0.01182 0.00817
O16 0.00297 -0.00087 0.00165
O17 -0.00506 -0.00577 -0.01246
O18 0.00726 -0.00308 0.00452
O19 -0.02179 -0.13347 0.09016
O20 0.01283 0.00431 -0.00454
O21 0.00495 0.02729 -0.01384
O22 0.00555 0.00414 0.00406
O23 -0.00077 0.00363 0.00166
O24 -0.00204 0.01302 0.00571
O25 -0.00222 -0.00237 -0.00215
O26 -0.00079 -0.00065 -0.00192
O27 -0.00428 0.02269 -0.01441
O28 0.00219 -0.00202 0.00052
O29 0.02480 0.00453 -0.01409
O30 0.00078 -0.00051 0.00107
O31 0.00988 0.00131 -0.01491
O32 -0.00882 -0.01191 -0.00526
O33 -0.00137 -0.00152 0.01256
O34 0.00054 0.00260 -0.00065
O35 0.00082 0.00042 0.00073
O36 -0.00094 -0.00084 -0.00037
K1 0.00112 -0.00047 0.00119
K2 0.00063 -0.00005 0.00043
V1 0.00099 -0.00273 0.01096
V2 -0.00350 -0.00418 0.00336
V3 -0.00271 -0.00560 0.00797
V4 -0.00315 -0.00144 0.00462
V5 0.00497 0.03378 -0.00194
V6 -0.00423 0.02748 -0.00786
V7 0.00592 -0.03136 -0.01860
V8 -0.00668 -0.00588 -0.00139
V9 -0.00715 0.05375 -0.02955
V10 -0.00336 -0.00457 0.00811
V11 0.00268 0.00675 0.00019
V12 -0.00390 0.00855 -0.00624
Ag1 -0.00120 -0.00479 -0.00083
Ag2 0.00038 -0.00082 -0.00085
Ag3 -0.00010 -0.00125 -0.00097
Ag4 0.00141 0.00026 -0.00053
Au1 -0.00263 0.00124 -0.00160
Au2 0.00054 -0.00158 -0.00084
Au3 -0.00022 -0.00101 0.00006
Au4 0.00121 0.00026 0.00017
Tl1 -0.00086 0.00001 -0.00001
Tl2 0.00202 -0.00278 0.00117

O19 moved by 0.00058 -0.01499 0.00000; energy -164522.894600
O1 -0.00004 0.00059 0.00287
O2 0.00181 0.00240 0.00285
O3 -0.00040 -0.00137 0.00107
O4 0.00002 -0.00038 -0.00034
O5 -0.00518 -0.00113 0.00446
O6 0.00214 0.00071 0.00113
O7 -0.00108 -0.00193 0.00692
O8 0.00036 0.00027 0.00149
O9 -0.00027 -0.00064 0.00300
O10 0.00042 -0.00020 0.00044
O11 -0.00086 0.00096 -0.00009
O12 0.00059 -0.00247 0.00070
O13 -0.00723 -0.00870 -0.00759
O14 0.01555 -0.00844 -0.00151
O15 0.00651 0.01316 -0.00853
O16 -0.00065 -0.00181 0.00069
O17 0.00784 0.00652 0.01289
O18 -0.00772 0.00290 -0.00258
O19 0.02276 0.13239 -0.09056
O20 -0.01547 -0.00203 0.00160
O21 -0.00268 -0.02519 0.01415
O22 -0.00338 -0.00568 -0.00463
O23 0.00006 -0.00225 -0.00049
O24 0.00155 -0.01321 -0.00462
O25 -0.00330 0.00084 -0.00156
O26 0.00033 0.00311 -0.00032
O27 0.00481 -0.02397 0.01543
O28 0.00019 -0.00017 -0.00046
O29 -0.02317 -0.00464 0.01231
O30 -0.00058 -0.00128 0.00253
O31 -0.01170 -0.00206 0.01525
O32 0.01061 0.01074 0.00473
O33 0.00305 0.00030 -0.01417
O34 0.00042 -0.00314 -0.00119
O35 -0.00028 -0.00062 -0.00096
O36 -0.00022 0.00104 -0.00074
K1 -0.00084 -0.00078 -0.00121
K2 0.00025 -0.00034 -0.00088
V1 0.00172 0.00547 -0.00976
V2 -0.00158 -0.00046 -0.00659
V3 -0.00277 0.00137 -0.01053
V4 0.00030 -0.00022 0.00045
V5 -0.00453 -0.03583 0.00285
V6 -0.00098 -0.02419 0.00684
V7 -0.00581 0.03126 0.01968
V8 0.00537 0.00560 -0.00185
V9 0.00523 -0.05398 0.02815
V10 0.00475 0.00356 -0.00509
V11 -0.00049 -0.00409 0.00221
V12 0.00138 -0.00221 0.00560
Ag1 0.00085 0.00464 0.00029
Ag2 -0.00039 0.00040 0.00143
Ag3 -0.00059 0.00084 0.00058
Ag4 -0.00042 -0.00090 0.00130
Au1 0.00314 -0.00163 0.00219
Au2 0.00108 0.00179 0.00058
Au3 0.00054 0.00101 0.00089
Au4 0.00082 0.00012 0.00029
Tl1 0.00071 0.00068 0.00020
Tl2 -0.00254 0.00333 -0.00176

O19 moved by -0.00367 -0.00545 0.01349; energy -164522.892756
O1 0.00040 -0.00070 0.00061
O2 0.00139 -0.00089 0.00247
O3 -0.00129 -0.00104 0.00410
O4 0.00074 -0.00012 0.00030
O5 -0.00776 -0.00605 0.01562
O6 0.00450 -0.00013 0.00286
O7 0.00154 -0.02103 0.03565
O8 -0.00085 -0.00145 0.00310
O9 -0.00026 -0.00373 0.00755
O10 0.00040 0.00253 0.00341
O11 -0.00206 0.00372 0.00099
O12 0.00043 -0.00307 -0.00049
O13 0.00138 0.00144 -0.00548
O14 0.00005 0.00007 -0.00471
O15 -0.01044 0.02563 0.01654
O16 -0.00006 -0.00305 0.00010
O17 0.03234 -0.00809 0.05822
O18 -0.00334 0.00114 -0.00038
O19 0.08958 0.14041 -0.34000
O20 -0.03215 -0.01542 -0.00722
O21 0.00193 -0.02198 0.00380
O22 0.00171 0.00061 -0.00356
O23 0.00156 -0.00352 -0.00160
O24 0.00034 -0.00142 -0.00096
O25 -0.00383 0.00004 0.00440
O26 -0.00173 0.00294 -0.00051
O27 0.00957 -0.04005 -0.00151
O28 0.00373 0.00046 0.00086
O29 -0.04915 -0.02177 0.01766
O30 -0.00186 -0.00223 0.00320
O31 -0.02133 -0.00663 0.03108
O32 0.02753 0.01357 0.02444
O33 -0.00768 0.01239 0.01505
O34 -0.00079 -0.00310 -0.00027
O35 -0.00045 0.00176 0.00100
O36 -0.00185 0.00355 0.00211
K1 -0.00194 -0.00027 -0.00281
K2 0.00165 0.00099 -0.00052
V1 0.00867 0.01261 -0.03025
V2 -0.00177 0.00437 -0.02214
V3 -0.00163 0.00720 -0.00585
V4 0.00058 -0.00076 -0.00409
V5 -0.04349 -0.00765 0.05758
V6 -0.00952 -0.01184 0.03396
V7 -0.00407 -0.00654 0.02050
V8 -0.00044 0.00825 0.00676
V9 0.00699 -0.04996 0.08764
V10 0.01098 0.00687 -0.01525
V11 0.00542 -0.00201 -0.01052
V12 -0.00295 -0.00859 -0.00305
Ag1 0.00112 0.00349 0.00261
Ag2 -0.00103 -0.00271 -0.00129
Ag3 0.00019 -0.00013 -0.00137
Ag4 0.00109 -0.00052 0.00139
Au1 -0.00208 -0.00155 0.00455
Au2 0.00070 0.00025 -0.00009
Au3 0.00122 0.00116 0.00098
Au4 -0.00030 -0.00123 -0.00026
Tl1 0.00326 -0.00110 -0.00262
Tl2 -0.00488 0.00492 -0.00426

O19 moved by 0.00367 0.00545 -0.01349; energy -164522.892726
O1 0.00274 0.00445 0.00058
O2 -0.00028 0.00410 0.00042
O3 0.00097 0.00020 -0.00392
O4 0.00121 0.00017 -0.00091
O5 0.00193 0.00852 -0.01803
O6 -0.00163 0.00168 -0.00186
O7 -0.00190 0.02289 -0.03682
O8 0.00119 0.00128 -0.00333
O9 0.00309 0.00215 -0.00645
O10 0.00041 -0.00339 -0.00375
O11 0.00104 -0.00175 -0.00165
O12 -0.00036 0.00330 0.00043
O13 -0.00258 -0.00418 0.00584
O14 0.00108 -0.00213 0.00443
O15 0.01105 -0.02551 -0.01735
O16 0.00237 0.00040 0.00226
O17 -0.03070 0.00899 -0.05897
O18 0.00360 -0.00154 0.00257
O19 -0.09429 -0.13693 0.34143
O20 0.03070 0.01823 0.00475
O21 0.00007 0.02350 -0.00281
O22 0.00062 -0.00169 0.00324
O23 -0.00228 0.00484 0.00276
O24 -0.00073 0.00033 0.00175
O25 -0.00170 -0.00151 -0.00815
O26 0.00127 -0.00046 -0.00176
O27 -0.00889 0.03811 0.00149
O28 -0.00140 -0.00261 -0.00082
O29 0.04991 0.02120 -0.01961
O30 0.00210 0.00045 0.00037
O31 0.01931 0.00587 -0.03052
O32 -0.02482 -0.01436 -0.02430
O33 0.00931 -0.01329 -0.01684
O34 0.00177 0.00249 -0.00161
O35 0.00098 -0.00196 -0.00125
O36 0.00070 -0.00334 -0.00324
K1 0.00218 -0.00100 0.00276
K2 -0.00085 -0.00138 0.00003
V1 -0.00614 -0.00989 0.03169
V2 -0.00322 -0.00905 0.01890
V3 -0.00380 -0.01153 0.00293
V4 -0.00347 -0.00089 0.00913
V5 0.05029 0.00797 -0.06647
V6 0.00249 0.01479 -0.03579
V7 0.00431 0.00803 -0.01865
V8 -0.00061 -0.00854 -0.01024
V9 -0.00879 0.04411 -0.07910
V10 -0.00963 -0.00795 0.01847
V11 -0.00326 0.00457 0.01302
V12 0.00053 0.01470 0.00268
Ag1 -0.00141 -0.00357 -0.00313
Ag2 0.00112 0.00237 0.00189
Ag3 -0.00090 -0.00023 0.00107
Ag4 -0.00017 -0.00013 -0.00057
Au1 0.00238 0.00132 -0.00395
Au2 0.00091 -0.00015 -0.00020
Au3 -0.00092 -0.00114 -0.00003
Au4 0.00234 0.00162 0.00074
Tl1 -0.00356 0.00181 0.00281
Tl2 0.00429 -0.00428 0.00366

O20 moved by 0.01500 0.00000 0.00000; energy -164522.893414
O1 -0.00126 0.00408 -0.00396
O2 0.00239 0.00039 0.00134
O3 -0.00114 0.00037 0.00133
O4 0.00032 0.00110 -0.00088
O5 -0.00259 -0.00137 0.00634
O6 0.00487 -0.00025 0.00123
O7 0.00247 -0.00928 0.02344
O8 -0.00334 -0.00136 -0.00190
O9 0.00062 -0.00274 0.00229
O10 0.00129 0.00007 0.00202
O11 -0.00221 0.00358 0.00017
O12 0.00006 -0.00112 -0.00030
O13 -0.00212 -0.00383 -0.00157
O14 0.00444 -0.00108 -0.00001
O15 -0.01881 0.03077 0.01117
O16 0.00214 0.00891 0.00502
O17 0.02372 0.00222 0.00313
O18 0.02032 -0.00574 -0.00123
O19 0.02880 0.01480 -0.01931
O20 -0.28574 -0.05064 -0.12879
O21 0.01377 -0.01159 -0.00158
O22 0.00340 -0.00175 -0.00171
O23 -0.00255 0.00413 0.00188
O24 0.00034 -0.00161 -0.00043
O25 -0.00324 -0.00131 -0.00147
O26 0.00247 0.00153 0.00128
O27 -0.00028 0.00055 0.00046
O28 0.00090 -0.00069 0.00091
O29 0.00393 0.00145 -0.00348
O30 0.00397 -0.00487 0.00698
O31 0.00111 -0.00120 0.00150
O32 -0.00350 -0.00229 -0.00129
O33 0.00112 -0.00110 -0.00200
O34 0.00189 -0.00098 -0.00058
O35 -0.00009 0.00028 0.00017
O36 -0.00081 0.00137 0.00069
K1 0.00023 -0.00049 -0.00042
K2 0.00152 0.00074 0.00044
V1 0.00771 0.00456 -0.00831
V2 -0.00792 0.00134 -0.01216
V3 -0.00156 0.00338 -0.00274
V4 0.00015 -0.00344 0.00490
V5 0.20094 0.05567 0.09418
V6 -0.02444 0.00062 0.00298
V7 -0.00367 0.00222 0.00559
V8 0.01741 -0.01217 -0.00224
V9 -0.00096 -0.00530 0.00844
V10 -0.01129 0.00113 -0.00335
V11 -0.00077 0.00031 -0.00157
V12 0.00022 0.00354 -0.00224
Ag1 -0.00017 -0.00039 0.00031
Ag2 -0.00085 -0.00142 -0.00030
Ag3 -0.00035 -0.00038 -0.00098
Ag4 -0.00136 -0.00154 -0.00206
Au1 0.02730 -0.01863 0.02035
Au2 0.00018 -0.00037 -0.00045
Au3 -0.00221 -0.00129 -0.00036
Au4 0.00021 -0.00074 -0.00033
Tl1 0.00262 0.00180 0.00089
Tl2 0.00041 0.00011 -0.00136

O20 moved by -0.01500 0.00000 0.00000; energy -164522.893384
O1 0.00447 -0.00061 0.00532
O2 -0.00125 0.00283 0.00152
O3 0.00081 -0.00112 -0.00115
O4 0.00155 -0.00107 0.00023
O5 -0.00320 0.00384 -0.00870
O6 -0.00200 0.00179 -0.00025
O7 -0.00264 0.01107 -0.02444
O8 0.00368 0.00118 0.00165
O9 0.00227 0.00116 -0.00121
O10 -0.00048 -0.00095 -0.00238
O11 0.00119 -0.00166 -0.00082
O12 0.00004 0.00133 0.00021
O13 0.00134 0.00134 0.00196
O14 -0.00372 -0.00047 -0.00011
O15 0.02025 -0.03028 -0.01180
O16 0.00013 -0.01156 -0.00265
O17 -0.02144 -0.00124 -0.00306
O18 -0.02097 0.00564 0.00317
O19 -0.02948 -0.01576 0.02237
O20 0.29699 0.06114 0.13371
O21 -0.01185 0.01322 0.00238
O22 -0.00115 0.00030 0.00125
O23 0.00189 -0.00288 -0.00076
O24 -0.00076 0.00100 0.00141
O25 -0.00225 -0.00020 -0.00229
O26 -0.00297 0.00095 -0.00355
O27 0.00065 -0.00111 0.00003
O28 0.00144 -0.00151 -0.00089
O29 -0.00218 -0.00172 0.00172
O30 -0.00373 0.00274 -0.00308
O31 -0.00283 0.00054 -0.00137
O32 0.00534 0.00101 0.00075
O33 0.00059 -0.00003 0.00038
O34 -0.00090 0.00038 -0.00129
O35 0.00066 -0.00054 -0.00044
O36 -0.00034 -0.00120 -0.00183
K1 0.00007 -0.00078 0.00043
K2 -0.00019 -0.00090 -0.00114
V1 -0.00519 -0.00193 0.00981
V2 0.00294 -0.00605 0.00913
V3 -0.00401 -0.00772 -0.00008
V4 -0.00294 0.00189 0.00009
V5 -0.21524 -0.06494 -0.10235
V6 0.02001 0.00245 -0.00393
V7 0.00385 -0.00260 -0.00451
V8 -0.01880 0.01263 -0.00083
V9 -0.00095 0.00553 -0.01221
V10 0.01262 -0.00213 0.00640
V11 0.00295 0.00237 0.00402
V12 -0.00281 0.00283 0.00182
Ag1 -0.00023 0.00024 -0.00090
Ag2 0.00089 0.00110 0.00093
Ag3 -0.00036 0.00000 0.00063
Ag4 0.00234 0.00088 0.00282
Au1 -0.02620 0.01724 -0.01858
Au2 0.00145 0.00056 0.00020
Au3 0.00253 0.00131 0.00133
Au4 0.00185 0.00114 0.00081
Tl1 -0.00284 -0.00107 -0.00063
Tl2 -0.00087 0.00043 0.00084

O20 moved by -0.00058 0.01499 0.00000; energy -164522.894452
O1 -0.00071 0.01713 -0.01202
O2 0.00000 -0.00042 -0.00011
O3 -0.00044 -0.00040 0.00038
O4 0.00229 0.00079 -0.00046
O5 -0.00391 0.00001 0.00073
O6 0.00370 0.00010 0.00161
O7 -0.00494 -0.00641 0.00213
O8 -0.00156 -0.00144 -0.00177
O9 0.00157 -0.00120 -0.00160
O10 0.00072 0.00049 0.00150
O11 -0.00133 0.00435 -0.00027
O12 -0.00065 0.00119 -0.00065
O13 -0.00911 -0.00040 0.01526
O14 -0.00021 -0.00363 -0.00078
O15 0.02007 0.02086 0.01647
O16 0.00958 0.00762 0.00873
O17 0.01919 0.00103 0.00505
O18 -0.00457 0.00041 0.00370
O19 0.01072 0.00276 -0.01201
O20 -0.04640 -0.15408 -0.00247
O21 -0.01574 0.00741 -0.00133
O22 0.00152 0.00182 -0.00009
O23 -0.00539 0.01068 0.00482
O24 -0.00081 -0.00071 0.00098
O25 -0.00365 -0.00146 -0.00267
O26 -0.00097 0.00093 -0.00198
O27 -0.00055 0.00189 0.00033
O28 0.00274 -0.00109 0.00079
O29 0.00158 0.00078 -0.00468
O30 -0.00005 -0.00851 0.00128
O31 0.00039 -0.00036 -0.00139
O32 0.00140 -0.00140 -0.00243
O33 0.00027 -0.00249 0.00032
O34 0.00062 0.00245 -0.00021
O35 0.00002 0.00116 0.00132
O36 -0.00081 0.00050 -0.00038
K1 0.00009 -0.00037 0.00038
K2 0.00001 0.00187 0.00033
V1 0.00419 0.00293 0.00068
V2 -0.00323 0.00203 -0.01022
V3 0.00018 -0.00214 0.00608
V4 -0.00358 -0.00540 0.00893
V5 0.05344 0.06334 0.05491
V6 -0.00518 -0.00143 0.00597
V7 0.00519 0.00576 -0.00246
V8 0.01342 -0.03281 -0.01520
V9 0.00022 -0.00313 0.00428
V10 0.00089 -0.00256 0.00091
V11 0.00260 0.00173 0.00186
V12 -0.00137 0.00549 -0.00651
Ag1 0.00027 -0.00113 -0.00024
Ag2 -0.00085 -0.00270 -0.00065
Ag3 -0.00013 -0.00044 -0.00083
Ag4 -0.00051 0.00053 -0.00113
Au1 -0.04003 0.07328 -0.06016
Au2 0.00019 -0.00089 -0.00068
Au3 -0.00213 -0.00185 -0.00053
Au4 0.00045 -0.00051 -0.00006
Tl1 0.00160 -0.00079 -0.00208
Tl2 -0.00033 -0.00112 -0.00163

O20 moved by 0.00058 -0.01499 0.00000; energy -164522.894414
O1 0.00383 -0.01300 0.01281
O2 0.00108 0.00358 0.00293
O3 0.00008 -0.00032 -0.00016
O4 -0.00035 -0.00076 -0.00018
O5 -0.00188 0.00244 -0.00309
O6 -0.00079 0.00143 -0.00059
O7 0.00458 0.00787 -0.00271
O8 0.00185 0.00119 0.00149
O9 0.00131 -0.00043 0.00267
O10 0.00010 -0.00131 -0.00182
O11 0.00029 -0.00231 -0.00039
O12 0.00073 -0.00099 0.00054
O13 0.00808 -0.00212 -0.01449
O14 0.00092 0.00202 0.00061
O15 -0.02015 -0.01995 -0.01745
O16 -0.00707 -0.01007 -0.00623
O17 -0.01619 -0.00015 -0.00486
O18 0.00417 -0.00048 -0.00185
O19 -0.01061 -0.00332 0.01444
O20 0.04276 0.15649 -0.00274
O21 0.01755 -0.00598 0.00206
O22 0.00074 -0.00321 -0.00037
O23 0.00444 -0.00890 -0.00350
O24 0.00038 0.00009 -0.00001
O25 -0.00187 -0.00008 -0.00109
O26 0.00049 0.00151 -0.00026
O27 0.00090 -0.00240 0.00015
O28 -0.00036 -0.00111 -0.00074
O29 0.00019 -0.00105 0.00287
O30 0.00031 0.00674 0.00251
O31 -0.00214 -0.00034 0.00155
O32 0.00022 -0.00002 0.00192
O33 0.00142 0.00132 -0.00194
O34 0.00035 -0.00296 -0.00163
O35 0.00054 -0.00135 -0.00154
O36 -0.00035 -0.00031 -0.00074
K1 0.00021 -0.00088 -0.00037
K2 0.00096 -0.00222 -0.00082
V1 -0.00155 -0.00023 0.00068
V2 -0.00178 -0.00669 0.00697
V3 -0.00564 -0.00211 -0.00873
V4 0.00068 0.00372 -0.00376
V5 -0.05393 -0.06407 -0.05461
V6 0.00040 0.00442 -0.00680
V7 -0.00488 -0.00600 0.00355
V8 -0.01439 0.03238 0.01183
V9 -0.00192 0.00337 -0.00774
V10 0.00053 0.00151 0.00215
V11 -0.00041 0.00097 0.00054
V12 -0.00118 0.00091 0.00588
Ag1 -0.00063 0.00096 -0.00034
Ag2 0.00087 0.00232 0.00125
Ag3 -0.00058 0.00004 0.00047
Ag4 0.00149 -0.00114 0.00190
Au1 0.04270 -0.07579 0.06411
Au2 0.00143 0.00107 0.00041
Au3 0.00240 0.00182 0.00147
Au4 0.00158 0.00088 0.00052
Tl1 -0.00174 0.00146 0.00226
Tl2 -0.00015 0.00161 0.00105

O20 moved by -0.00367 -0.00545 0.01349; energy -164522.894588
O1 0.00355 -0.00903 0.00421
O2 0.00018 0.00094 0.00189
O3 -0.00070 0.00069 0.00131
O4 0.00040 -0.00079 -0.00006
O5 -0.00240 0.00039 0.00150
O6 0.00136 0.00073 0.00099
O7 0.01106 -0.00093 0.01455
O8 0.00108 -0.00030 0.00147
O9 0.00161 -0.00200 0.00316
O10 0.00051 0.00032 0.00046
O11 -0.00063 0.00058 0.00006
O12 0.00042 -0.00087 -0.00032
O13 -0.00669 0.00558 0.00870
O14 0.00037 -0.00002 -0.00120
O15 0.00159 0.00849 -0.00011
O16 -0.00082 -0.00045 -0.00215
O17 0.00686 0.00048 0.00051
O18 0.00304 0.00130 -0.00403
O19 -0.01949 -0.00852 0.00207
O20 -0.03026 0.06890 -0.12744
O21 0.00577 -0.00064 -0.00345
O22 0.00178 -0.00199 -0.00127
O23 0.00026 -0.00030 -0.00011
O24 -0.00024 0.00019 0.00007
O25 -0.00325 -0.00175 0.00126
O26 0.00205 0.00110 0.00131
O27 0.00075 -0.00244 0.00032
O28 0.00149 -0.00069 0.00089
O29 -0.00050 -0.00092 0.00032
O30 0.00451 0.00178 -0.00542
O31 -0.00142 -0.00213 0.00431
O32 -0.00512 -0.00334 0.00321
O33 0.00024 -0.00032 -0.00050
O34 0.00093 -0.00175 -0.00079
O35 -0.00014 0.00113 0.00105
O36 -0.00075 0.00091 0.00038
K1 0.00020 -0.00023 -0.00127
K2 -0.00189 -0.00218 0.00219
V1 0.00187 0.00336 -0.00862
V2 -0.00438 -0.00336 -0.00369
V3 -0.00408 0.00080 -0.00180
V4 -0.00022 0.00181 -0.00265
V5 -0.00602 -0.00045 0.01635
V6 -0.00105 0.00046 0.00493
V7 0.00106 -0.00276 0.00348
V8 -0.00372 0.00281 0.01181
V9 0.00248 0.00557 -0.00455
V10 -0.00261 0.00157 -0.00045
V11 -0.00047 0.00088 -0.00245
V12 0.00009 0.00321 -0.00555
Ag1 -0.00019 0.00021 0.00023
Ag2 -0.00028 -0.00018 0.00012
Ag3 -0.00034 -0.00054 -0.00059
Ag4 0.00059 -0.00140 0.00092
Au1 0.03865 -0.06378 0.08623
Au2 0.00098 0.00059 0.00007
Au3 0.00026 0.00034 0.00026
Au4 0.00059 -0.00035 -0.00007
Tl1 0.00139 -0.00135 -0.00100
Tl2 -0.00035 0.00070 -0.00100

O20 moved by 0.00367 0.00545 -0.01349; energy -164522.894654
O1 -0.00045 0.01299 -0.00314
O2 0.00093 0.00226 0.00096
O3 0.00036 -0.00145 -0.00112
O4 0.00150 0.00083 -0.00058
O5 -0.00341 0.00207 -0.00389
O6 0.00154 0.00080 0.00001
O7 -0.01173 0.00254 -0.01558
O8 -0.00080 0.00008 -0.00175
O9 0.00126 0.00038 -0.00206
O10 0.00031 -0.00117 -0.00077
O11 -0.00043 0.00146 -0.00070
O12 -0.00033 0.00107 0.00024
O13 0.00565 -0.00788 -0.00800
O14 0.00037 -0.00155 0.00105
O15 -0.00130 -0.00686 -0.00019
O16 0.00306 -0.00228 0.00444
O17 -0.00380 0.00050 -0.00039
O18 -0.00354 -0.00135 0.00588
O19 0.01892 0.00771 0.00036
O20 0.02245 -0.06405 0.11893
O21 -0.00344 0.00186 0.00425
O22 0.00051 0.00055 0.00078
O23 -0.00095 0.00165 0.00127
O24 -0.00018 -0.00080 0.00088
O25 -0.00227 0.00022 -0.00500
O26 -0.00249 0.00136 -0.00353
O27 -0.00039 0.00188 0.00015
O28 0.00088 -0.00149 -0.00083
O29 0.00224 0.00064 -0.00211
O30 -0.00397 -0.00376 0.00901
O31 -0.00031 0.00145 -0.00416
O32 0.00661 0.00191 -0.00364
O33 0.00145 -0.00081 -0.00114
O34 0.00006 0.00113 -0.00107
O35 0.00070 -0.00133 -0.00128
O36 -0.00042 -0.00070 -0.00148
K1 0.00009 -0.00103 0.00127
K2 0.00306 0.00193 -0.00276
V1 0.00074 -0.00067 0.01011
V2 -0.00057 -0.00125 0.00044
V3 -0.00138 -0.00509 -0.00102
V4 -0.00262 -0.00349 0.00774
V5 0.00896 -0.00106 -0.01347
V6 -0.00360 0.00252 -0.00568
V7 -0.00082 0.00241 -0.00230
V8 0.00243 -0.00289 -0.01509
V9 -0.00412 -0.00526 0.00109
V10 0.00392 -0.00255 0.00352
V11 0.00263 0.00178 0.00483
V12 -0.00265 0.00315 0.00496
Ag1 -0.00020 -0.00037 -0.00080
Ag2 0.00027 -0.00022 0.00046
Ag3 -0.00036 0.00014 0.00023
Ag4 0.00040 0.00075 -0.00014
Au1 -0.03528 0.05953 -0.08172
Au2 0.00063 -0.00041 -0.00033
Au3 0.00006 -0.00033 0.00070
Au4 0.00144 0.00073 0.00053
Tl1 -0.00153 0.00208 0.00121
Tl2 -0.00013 -0.00017 0.00046

O21 moved by 0.01500 0.00000 0.00000; energy -164522.894150
O1 0.03546 0.02897 -0.03509
O2 0.00093 -0.00427 0.01746
O3 -0.00022 -0.00081 -0.00048
O4 0.00323 0.00073 -0.00100
O5 -0.00361 0.00166 -0.00069
O6 0.00220 0.00116 0.00125
O7 -0.00008 -0.00187 -0.01164
O8 -0.00002 -0.00033 -0.00104
O9 -0.00603 -0.00119 0.00394
O10 0.00007 0.00026 0.00015
O11 -0.00113 0.00269 -0.00083
O12 -0.00086 -0.00708 0.00424
O13 -0.00770 -0.00961 0.02887
O14 0.02128 0.01223 -0.01025
O15 -0.00001 -0.00415 -0.00262
O16 0.02624 -0.00964 0.00776
O17 0.00117 0.00460 0.00316
O18 0.00123 0.00081 0.00141
O19 -0.00451 0.00343 0.00242
O20 0.01166 -0.01518 0.00064
O21 -0.19304 -0.03159 0.03650
O22 0.00055 0.00129 0.00037
O23 -0.00345 0.01090 0.00567
O24 0.00801 -0.01582 -0.01355
O25 -0.00531 -0.00140 -0.00746
O26 0.00072 0.00271 -0.00159
O27 -0.00038 0.00103 0.00051
O28 -0.00012 -0.00087 0.00060
O29 0.00103 0.00207 -0.00210
O30 0.00142 -0.00075 0.00234
O31 -0.00122 0.00156 -0.00099
O32 -0.00048 -0.00044 -0.00020
O33 -0.00404 0.01130 -0.02411
O34 0.00129 0.00079 -0.00041
O35 -0.00135 0.00074 0.00007
O36 -0.00008 -0.00075 -0.00197
K1 -0.00047 -0.00064 -0.00021
K2 -0.00278 0.00037 -0.00073
V1 0.00099 -0.00070 0.00463
V2 -0.00067 -0.00435 -0.00485
V3 0.03858 0.00011 -0.00029
V4 -0.00234 -0.00686 0.01707
V5 0.01412 0.01269 0.00549
V6 -0.00138 -0.00698 -0.00202
V7 0.06215 -0.00027 -0.01795
V8 0.01159 0.02027 -0.00495
V9 0.00058 -0.00296 -0.00207
V10 -0.00094 -0.00265 0.00175
V11 -0.00386 0.00046 0.00819
V12 0.00638 0.00531 -0.00301
Ag1 0.00067 0.00256 -0.00003
Ag2 0.00065 0.00056 0.00060
Ag3 -0.00066 0.00073 0.00107
Ag4 -0.00265 0.00063 0.00032
Au1 -0.00038 0.00037 -0.00236
Au2 0.00014 -0.00026 -0.00034
Au3 -0.00221 -0.00125 -0.00058
Au4 0.00068 0.00010 0.00027
Tl1 -0.00088 0.00015 0.00033
Tl2 -0.00016 -0.00051 -0.00159

O21 moved by -0.01500 0.00000 0.00000; energy -164522.894141
O1 -0.03162 -0.02462 0.03529
O2 0.00013 0.00749 -0.01489
O3 -0.00016 0.00012 0.00073
O4 -0.00134 -0.00070 0.00036
O5 -0.00217 0.00079 -0.00160
O6 0.00072 0.00039 -0.00023
O7 -0.00045 0.00342 0.01122
O8 0.00029 0.00011 0.00077
O9 0.00858 -0.00050 -0.00257
O10 0.00074 -0.00109 -0.00046
O11 0.00006 -0.00067 0.00019
O12 0.00110 0.00706 -0.00431
O13 0.00664 0.00711 -0.02837
O14 -0.02145 -0.01442 0.01041
O15 0.00037 0.00562 0.00223
O16 -0.02351 0.00687 -0.00539
O17 0.00156 -0.00355 -0.00309
O18 -0.00174 -0.00089 0.00049
O19 0.00453 -0.00386 -0.00012
O20 -0.01396 0.01715 -0.00353
O21 0.19066 0.03207 -0.04080
O22 0.00176 -0.00277 -0.00087
O23 0.00255 -0.00919 -0.00438
O24 -0.00854 0.01566 0.01484
O25 -0.00022 -0.00016 0.00375
O26 -0.00118 -0.00027 -0.00060
O27 0.00074 -0.00155 -0.00003
O28 0.00251 -0.00133 -0.00057
O29 0.00074 -0.00239 0.00032
O30 -0.00119 -0.00104 0.00127
O31 -0.00050 -0.00227 0.00120
O32 0.00212 -0.00096 -0.00033
O33 0.00567 -0.01272 0.02298
O34 -0.00032 -0.00133 -0.00142
O35 0.00193 -0.00096 -0.00031
O36 -0.00110 0.00095 0.00090
K1 0.00076 -0.00062 0.00019
K2 0.00366 -0.00078 0.00032
V1 0.00167 0.00336 -0.00339
V2 -0.00439 -0.00039 0.00163
V3 -0.04294 -0.00467 -0.00204
V4 -0.00040 0.00525 -0.01192
V5 -0.01308 -0.01573 -0.00449
V6 -0.00345 0.01019 0.00123
V7 -0.06236 -0.00059 0.02142
V8 -0.00899 -0.01840 0.00390
V9 -0.00231 0.00322 -0.00142
V10 0.00228 0.00165 0.00121
V11 0.00608 0.00233 -0.00612
V12 -0.00905 0.00106 0.00245
Ag1 -0.00107 -0.00277 -0.00051
Ag2 -0.00065 -0.00095 -0.00002
Ag3 -0.00004 -0.00116 -0.00147
Ag4 0.00370 -0.00127 0.00039
Au1 0.00090 -0.00076 0.00293
Au2 0.00147 0.00044 0.00008
Au3 0.00248 0.00122 0.00151
Au4 0.00135 0.00028 0.00019
Tl1 0.00074 0.00056 -0.00012
Tl2 -0.00030 0.00101 0.00099

O21 moved by -0.00058 0.01499 0.00000; energy -164522.894452
O1 0.02696 0.00892 -0.01557
O2 -0.00828 -0.00973 -0.00317
O3 -0.00077 -0.00078 0.00023
O4 0.00290 0.00037 -0.00075
O5 -0.00232 0.00021 -0.00251
O6 0.00247 -0.00043 0.00061
O7 -0.00339 -0.00121 0.01672
O8 -0.00113 -0.00228 -0.00160
O9 0.01314 0.00325 -0.01580
O10 0.00102 -0.00055 0.00072
O11 -0.00059 0.00334 -0.00043
O12 -0.00791 0.02834 -0.01372
O13 -0.00701 -0.00878 -0.01288
O14 0.01001 0.00244 -0.00380
O15 -0.00194 0.01214 0.00618
O16 0.01402 -0.00406 0.00535
O17 0.00822 0.00695 0.00757
O18 0.00013 0.00029 0.00161
O19 0.00284 0.02552 -0.01249
O20 -0.01407 0.00802 -0.00376
O21 -0.02403 -0.15261 0.09460
O22 0.00067 0.00345 0.00089
O23 0.00728 0.00725 0.00693
O24 -0.00666 -0.00685 0.01025
O25 -0.00068 0.00149 -0.00734
O26 -0.00112 0.00100 -0.00339
O27 -0.00059 0.00248 -0.00017
O28 0.00022 -0.00091 -0.00060
O29 0.00234 0.00114 -0.00272
O30 -0.00035 -0.00080 0.00106
O31 0.00075 -0.00062 -0.00229
O32 -0.00033 -0.00137 -0.00171
O33 0.00125 0.00171 -0.00762
O34 0.00063 0.00115 -0.00069
O35 0.00013 -0.00001 -0.00031
O36 -0.00040 0.00110 -0.00209
K1 0.00102 -0.00063 0.00131
K2 0.00081 0.00145 -0.00092
V1 0.00386 0.00650 -0.00031
V2 -0.00619 0.00462 -0.00539
V3 -0.01539 0.05215 -0.03586
V4 -0.00595 -0.00504 0.00981
V5 0.00793 -0.02798 -0.01962
V6 -0.00606 -0.00521 -0.00083
V7 0.00906 0.02877 -0.00670
V8 -0.00477 0.03603 -0.00362
V9 -0.00150 -0.00354 0.00693
V10 0.00045 -0.00186 0.00401
V11 0.00080 -0.00242 0.01246
V12 -0.00217 0.00149 0.00440
Ag1 0.00253 -0.00585 -0.00357
Ag2 -0.00039 -0.00320 0.00052
Ag3 -0.00037 -0.00066 -0.00059
Ag4 -0.00036 0.00069 0.00069
Au1 0.00067 -0.00088 0.00215
Au2 0.00068 -0.00108 -0.00085
Au3 0.00001 -0.00156 -0.00014
Au4 0.00091 0.00001 0.00026
Tl1 0.00076 -0.00076 -0.00047
Tl2 0.00022 -0.00059 -0.00099

O21 moved by 0.00058 -0.01499 0.00000; energy -164522.894434
O1 -0.02361 -0.00536 0.01665
O2 0.00925 0.01274 0.00604
O3 0.00041 0.00005 -0.00002
O4 -0.00100 -0.00034 0.00010
O5 -0.00345 0.00226 0.00011
O6 0.00042 0.00196 0.00037
O7 0.00302 0.00283 -0.01732
O8 0.00141 0.00206 0.00132
O9 -0.01024 -0.00482 0.01681
O10 -0.00019 -0.00033 -0.00107
O11 -0.00043 -0.00137 -0.00023
O12 0.00774 -0.02720 0.01302
O13 0.00597 0.00654 0.01307
O14 -0.00932 -0.00396 0.00374
O15 0.00237 -0.01117 -0.00681
O16 -0.01172 0.00147 -0.00302
O17 -0.00576 -0.00618 -0.00765
O18 -0.00067 -0.00034 0.00029
O19 -0.00300 -0.02689 0.01539
O20 0.01171 -0.00566 0.00091
O21 0.02480 0.15381 -0.09088
O22 0.00159 -0.00488 -0.00136
O23 -0.00775 -0.00561 -0.00555
O24 0.00618 0.00625 -0.00917
O25 -0.00482 -0.00300 0.00355
O26 0.00067 0.00147 0.00115
O27 0.00096 -0.00307 0.00067
O28 0.00211 -0.00128 0.00062
O29 -0.00060 -0.00141 0.00097
O30 0.00057 -0.00098 0.00255
O31 -0.00250 -0.00006 0.00247
O32 0.00199 0.00001 0.00121
O33 0.00036 -0.00273 0.00568
O34 0.00035 -0.00175 -0.00117
O35 0.00043 -0.00023 0.00005
O36 -0.00075 -0.00091 0.00095
K1 -0.00072 -0.00064 -0.00130
K2 0.00006 -0.00186 0.00045
V1 -0.00124 -0.00380 0.00167
V2 0.00110 -0.00926 0.00235
V3 0.00993 -0.05606 0.03086
V4 0.00309 0.00341 -0.00470
V5 -0.00698 0.02522 0.02078
V6 0.00146 0.00826 -0.00015
V7 -0.00831 -0.02911 0.00753
V8 0.00439 -0.03627 0.00070
V9 -0.00022 0.00379 -0.01062
V10 0.00089 0.00088 -0.00097
V11 0.00128 0.00508 -0.00995
V12 -0.00035 0.00486 -0.00486
Ag1 -0.00289 0.00569 0.00293
Ag2 0.00039 0.00276 0.00010
Ag3 -0.00035 0.00026 0.00024
Ag4 0.00134 -0.00135 0.00008
Au1 -0.00015 0.00050 -0.00157
Au2 0.00096 0.00126 0.00059
Au3 0.00031 0.00155 0.00109
Au4 0.00114 0.00039 0.00021
Tl1 -0.00093 0.00148 0.00071
Tl2 -0.00069 0.00113 0.00044

O21 moved by -0.00367 -0.00545 0.01349; energy -164522.892446
O1 -0.04817 -0.02444 0.02089
O2 0.02217 0.01634 0.02097
O3 -0.00152 0.00353 0.00329
O4 -0.00257 -0.00093 0.00068
O5 -0.00396 0.00118 0.00667
O6 0.00158 0.00286 0.00131
O7 -0.01095 0.01539 0.02124
O8 -0.00045 0.00130 0.00128
O9 -0.02033 -0.01188 0.03469
O10 -0.00080 0.00343 0.00133
O11 -0.00172 -0.00088 0.00044
O12 0.00948 -0.03417 -0.00207
O13 0.02994 -0.00677 0.06281
O14 -0.02593 -0.01991 -0.00530
O15 0.00063 -0.00027 -0.00167
O16 -0.00204 -0.00029 -0.00086
O17 0.00259 0.00343 -0.00572
O18 -0.00092 -0.00149 -0.00022
O19 0.00216 -0.02339 0.00468
O20 -0.00189 0.00149 -0.00615
O21 0.09777 0.14730 -0.37916
O22 0.00334 -0.00681 -0.00278
O23 0.00051 0.00155 -0.00262
O24 -0.01245 0.02818 0.01540
O25 -0.00742 -0.00802 0.01557
O26 0.00025 -0.00031 0.00344
O27 0.00074 -0.00224 0.00049
O28 0.00614 -0.00204 0.00368
O29 -0.00049 -0.00334 -0.00024
O30 0.00055 -0.00123 0.00256
O31 -0.00170 -0.00285 0.00714
O32 0.00259 -0.00259 0.00068
O33 0.00351 -0.01872 0.03617
O34 -0.00073 0.00196 0.00040
O35 0.00070 0.00154 0.00252
O36 -0.00206 -0.00100 0.00487
K1 -0.00139 0.00028 -0.00295
K2 0.00105 -0.00210 0.00326
V1 0.00438 -0.00133 -0.01150
V2 0.00016 -0.01732 -0.00668
V3 0.01673 -0.05333 0.08352
V4 0.00719 0.00723 -0.01445
V5 -0.00270 -0.00941 0.02155
V6 -0.00437 0.01508 0.00954
V7 -0.06430 -0.01255 0.08461
V8 -0.00690 -0.01288 0.03619
V9 0.00060 0.00723 -0.00799
V10 0.00168 0.00021 -0.00668
V11 0.00796 0.01309 -0.03149
V12 -0.00149 0.01007 -0.02169
Ag1 -0.00170 -0.00113 0.00426
Ag2 -0.00007 0.00228 -0.00088
Ag3 0.00049 -0.00164 -0.00302
Ag4 0.00305 -0.00012 -0.00147
Au1 -0.00001 -0.00010 0.00078
Au2 0.00096 0.00160 0.00070
Au3 0.00060 -0.00033 0.00067
Au4 0.00002 -0.00095 -0.00045
Tl1 0.00024 0.00082 -0.00069
Tl2 -0.00074 -0.00056 -0.00152

O21 moved by 0.00367 0.00545 -0.01349; energy -164522.892449
O1 0.05248 0.02854 -0.01964
O2 -0.02196 -0.01376 -0.01869
O3 0.00118 -0.00427 -0.00308
O4 0.00447 0.00096 -0.00132
O5 -0.00179 0.00124 -0.00911
O6 0.00130 -0.00139 -0.00035
O7 0.01071 -0.01426 -0.02186
O8 0.00073 -0.00154 -0.00154
O9 0.02348 0.01042 -0.03405
O10 0.00166 -0.00434 -0.00165
O11 0.00068 0.00290 -0.00106
O12 -0.00973 0.03565 0.00247
O13 -0.02978 0.00444 -0.06132
O14 0.02564 0.01772 0.00485
O15 -0.00030 0.00204 0.00145
O16 0.00349 -0.00209 0.00299
O17 0.00031 -0.00228 0.00595
O18 0.00035 0.00140 0.00211
O19 -0.00207 0.02256 -0.00239
O20 -0.00107 0.00129 0.00320
O21 -0.08889 -0.15019 0.38048
O22 -0.00104 0.00541 0.00230
O23 -0.00133 -0.00050 0.00359
O24 0.01174 -0.02750 -0.01412
O25 0.00194 0.00649 -0.01929
O26 -0.00075 0.00270 -0.00570
O27 -0.00037 0.00167 -0.00001
O28 -0.00371 -0.00015 -0.00363
O29 0.00227 0.00299 -0.00153
O30 -0.00039 -0.00056 0.00101
O31 0.00000 0.00212 -0.00700
O32 -0.00093 0.00121 -0.00123
O33 -0.00180 0.01733 -0.03731
O34 0.00169 -0.00259 -0.00229
O35 -0.00011 -0.00174 -0.00277
O36 0.00088 0.00127 -0.00597
K1 0.00174 -0.00154 0.00300
K2 -0.00008 0.00170 -0.00373
V1 -0.00178 0.00411 0.01281
V2 -0.00536 0.01302 0.00354
V3 -0.02362 0.05494 -0.09796
V4 -0.01002 -0.00879 0.01939
V5 0.00355 0.00541 -0.02120
V6 -0.00048 -0.01187 -0.01030
V7 0.05761 0.00966 -0.07325
V8 0.00790 0.01281 -0.03871
V9 -0.00239 -0.00696 0.00453
V10 -0.00030 -0.00113 0.00978
V11 -0.00575 -0.01044 0.03391
V12 -0.00117 -0.00370 0.02124
Ag1 0.00126 0.00092 -0.00489
Ag2 0.00004 -0.00281 0.00148
Ag3 -0.00118 0.00118 0.00259
Ag4 -0.00194 -0.00057 0.00224
Au1 0.00055 -0.00030 -0.00010
Au2 0.00067 -0.00144 -0.00098
Au3 -0.00021 0.00038 0.00031
Au4 0.00203 0.00132 0.00091
Tl1 -0.00035 -0.00013 0.00089
Tl2 0.00027 0.00110 0.00104

O22 moved by 0.01500 0.00000 0.00000; energy -164522.894623
O1 0.00253 0.00214 0.00054
O2 -0.00061 0.00102 0.00088
O3 0.00018 -0.00098 0.00021
O4 -0.00188 0.00267 0.00270
O5 -0.00267 0.00198 -0.00329
O6 0.00040 0.00047 0.00046
O7 0.00005 0.00061 -0.00146
O8 0.00080 0.00030 0.00024
O9 0.00251 -0.00031 -0.00082
O10 0.00010 0.00158 -0.00085
O11 -0.00082 0.00078 -0.00124
O12 0.00009 -0.00727 -0.00154
O13 -0.00126 -0.00114 0.00071
O14 -0.00365 -0.00817 -0.00482
O15 0.00372 0.00810 0.00099
O16 0.00186 -0.00129 0.00139
O17 -0.00485 0.00433 0.00394
O18 0.01167 -0.02556 -0.00325
O19 -0.00069 0.00419 0.00349
O20 0.00097 0.00168 0.00007
O21 0.00045 0.00019 0.00247
O22 -0.12904 -0.00802 -0.01871
O23 0.00020 -0.00004 0.00072
O24 0.00011 0.00082 -0.00024
O25 -0.00248 -0.00064 -0.00169
O26 -0.00059 0.00100 -0.00177
O27 0.00143 0.00370 0.00462
O28 0.00067 -0.00118 -0.00005
O29 -0.00185 -0.00120 -0.01524
O30 0.00029 -0.00093 0.00113
O31 -0.00159 -0.00043 -0.00007
O32 0.00159 -0.00009 0.00024
O33 0.00052 -0.00010 -0.00157
O34 0.00016 0.00081 -0.00052
O35 0.00002 0.00059 0.00063
O36 -0.00090 0.00158 0.00194
K1 0.00033 -0.00061 0.00000
K2 0.00020 0.00064 -0.00054
V1 0.00042 0.00164 0.00141
V2 -0.00184 -0.00299 -0.00124
V3 -0.00372 0.00160 -0.00054
V4 -0.00687 0.00078 0.00233
V5 0.00022 -0.00641 -0.00096
V6 0.05000 -0.03665 -0.00826
V7 0.00659 0.00110 0.00145
V8 -0.00169 0.00022 -0.00227
V9 0.00224 -0.00306 -0.00426
V10 -0.00106 -0.00296 0.00728
V11 0.00128 0.00039 0.00272
V12 -0.00039 0.00224 -0.00056
Ag1 -0.00243 -0.00243 0.00037
Ag2 0.00188 0.00011 -0.00571
Ag3 -0.00044 -0.00011 0.00003
Ag4 0.00009 -0.00018 0.00077
Au1 -0.00121 0.00025 0.00108
Au2 0.07930 0.06531 0.03790
Au3 0.00041 0.00027 -0.00019
Au4 0.00085 0.00026 0.00025
Tl1 -0.00100 -0.00106 -0.00066
Tl2 -0.00057 0.00050 -0.00058

O22 moved by -0.01500 0.00000 0.00000; energy -164522.894585
O1 0.00065 0.00161 0.00058
O2 0.00170 0.00216 0.00196
O3 -0.00055 0.00027 -0.00001
O4 0.00385 -0.00292 -0.00351
O5 -0.00311 0.00050 0.00091
O6 0.00249 0.00106 0.00053
O7 -0.00043 0.00090 0.00085
O8 -0.00051 -0.00052 -0.00052
O9 0.00038 -0.00129 0.00190
O10 0.00071 -0.00243 0.00048
O11 -0.00018 0.00121 0.00061
O12 0.00001 0.00736 0.00144
O13 0.00032 -0.00132 -0.00015
O14 0.00428 0.00627 0.00451
O15 -0.00323 -0.00654 -0.00139
O16 0.00045 -0.00136 0.00095
O17 0.00737 -0.00354 -0.00389
O18 -0.01280 0.02615 0.00509
O19 0.00072 -0.00469 -0.00092
O20 -0.00358 0.00072 -0.00296
O21 0.00167 0.00117 -0.00168
O22 0.13227 0.01087 0.02116
O23 -0.00090 0.00142 0.00046
O24 -0.00054 -0.00143 0.00118
O25 -0.00303 -0.00090 -0.00203
O26 0.00013 0.00146 -0.00047
O27 -0.00103 -0.00424 -0.00406
O28 0.00171 -0.00100 0.00010
O29 0.00366 0.00084 0.01327
O30 -0.00006 -0.00085 0.00247
O31 -0.00016 -0.00025 0.00023
O32 0.00006 -0.00130 -0.00075
O33 0.00115 -0.00104 -0.00008
O34 0.00083 -0.00139 -0.00134
O35 0.00053 -0.00083 -0.00090
O36 -0.00028 -0.00133 -0.00298
K1 -0.00003 -0.00066 -0.00001
K2 0.00067 -0.00107 0.00009
V1 0.00220 0.00102 -0.00004
V2 -0.00321 -0.00168 -0.00189
V3 -0.00177 -0.00588 -0.00221
V4 0.00399 -0.00248 0.00272
V5 0.00058 0.00388 0.00207
V6 -0.05354 0.03886 0.00719
V7 -0.00608 -0.00140 -0.00028
V8 0.00046 -0.00054 -0.00103
V9 -0.00391 0.00332 0.00064
V10 0.00235 0.00194 -0.00416
V11 0.00090 0.00224 -0.00032
V12 -0.00216 0.00415 -0.00001
Ag1 0.00200 0.00225 -0.00099
Ag2 -0.00164 -0.00063 0.00585
Ag3 -0.00026 -0.00029 -0.00038
Ag4 0.00088 -0.00047 0.00001
Au1 0.00174 -0.00063 -0.00050
Au2 -0.07969 -0.06838 -0.04001
Au3 -0.00010 -0.00027 0.00115
Au4 0.00118 0.00013 0.00023
Tl1 0.00080 0.00184 0.00083
Tl2 0.00009 0.00003 0.00004

O22 moved by -0.00058 0.01499 0.00000; energy -164522.892692
O1 0.00400 0.00564 -0.00455
O2 0.00562 0.00826 0.00284
O3 0.00099 -0.00160 0.00066
O4 0.02202 0.00103 0.00874
O5 -0.00151 0.00194 -0.00050
O6 -0.00041 0.00112 -0.00071
O7 0.00145 0.00485 -0.00343
O8 0.00180 0.00230 0.00099
O9 0.00241 0.00013 0.00473
O10 0.00147 -0.00775 -0.00347
O11 -0.00048 -0.00183 -0.00057
O12 -0.00773 0.01697 0.00650
O13 0.00241 0.00026 0.00114
O14 0.01027 0.02049 0.01218
O15 0.00200 -0.00493 -0.00289
O16 0.00108 0.00004 0.00073
O17 0.01918 0.03981 -0.03107
O18 -0.04864 0.01000 -0.01197
O19 0.00802 0.00472 0.00674
O20 -0.00247 0.00366 -0.00222
O21 0.00312 0.00496 -0.00424
O22 0.00202 -0.38774 -0.11920
O23 -0.00035 0.00138 -0.00015
O24 -0.00169 0.00313 0.00239
O25 -0.00252 -0.00226 0.00547
O26 0.00142 0.00308 0.00197
O27 -0.00068 -0.00864 -0.00426
O28 0.00241 -0.00105 0.00153
O29 -0.00382 -0.00483 0.03903
O30 -0.00005 -0.00195 0.00403
O31 -0.00007 -0.00044 0.00411
O32 0.00063 -0.00024 0.00126
O33 0.00126 -0.00054 0.00338
O34 0.00212 -0.00843 -0.00433
O35 0.00055 -0.00130 -0.00029
O36 -0.00076 0.00021 -0.00043
K1 0.00037 -0.00178 -0.00148
K2 0.00161 -0.00471 0.00135
V1 -0.00134 0.00052 0.00014
V2 -0.00222 -0.00745 0.02043
V3 -0.00492 -0.01713 -0.00457
V4 -0.01632 -0.00207 -0.00195
V5 -0.01099 -0.00142 0.00447
V6 -0.04095 0.22974 0.06682
V7 -0.01490 -0.01125 -0.00627
V8 -0.00155 -0.00412 0.00271
V9 -0.00850 0.00651 -0.00897
V10 0.00581 0.01153 -0.01210
V11 -0.00126 -0.00034 -0.00612
V12 -0.00243 0.00475 -0.00551
Ag1 -0.00021 0.00666 -0.00556
Ag2 0.00092 0.00126 0.00028
Ag3 -0.00044 -0.00019 -0.00035
Ag4 0.00155 -0.00158 -0.00099
Au1 0.00274 -0.00034 -0.00125
Au2 0.06338 0.08321 0.03900
Au3 0.00082 0.00074 -0.00001
Au4 0.00148 0.00102 0.00125
Tl1 0.00243 0.00484 0.00446
Tl2 -0.00017 0.00118 0.00007

O22 moved by 0.00058 -0.01499 0.00000; energy -164522.892793
O1 -0.00082 -0.00189 0.00568
O2 -0.00445 -0.00497 0.00003
O3 -0.00133 0.00084 -0.00046
O4 -0.02050 -0.00113 -0.00965
O5 -0.00424 0.00054 -0.00188
O6 0.00327 0.00041 0.00166
O7 -0.00177 -0.00331 0.00280
O8 -0.00148 -0.00249 -0.00125
O9 0.00048 -0.00175 -0.00362
O10 -0.00060 0.00669 0.00308
O11 -0.00058 0.00388 -0.00006
O12 0.00781 -0.01676 -0.00662
O13 -0.00328 -0.00271 -0.00057
O14 -0.00940 -0.02159 -0.01212
O15 -0.00165 0.00610 0.00242
O16 0.00122 -0.00269 0.00161
O17 -0.01600 -0.03794 0.03004
O18 0.04626 -0.01022 0.01319
O19 -0.00793 -0.00537 -0.00419
O20 -0.00024 -0.00125 -0.00072
O21 -0.00097 -0.00356 0.00497
O22 0.01079 0.37110 0.11439
O23 -0.00041 0.00004 0.00133
O24 0.00126 -0.00358 -0.00137
O25 -0.00298 0.00073 -0.00918
O26 -0.00185 -0.00060 -0.00417
O27 0.00103 0.00790 0.00462
O28 -0.00003 -0.00115 -0.00148
O29 0.00559 0.00397 -0.04022
O30 0.00025 0.00014 -0.00038
O31 -0.00163 -0.00025 -0.00391
O32 0.00101 -0.00117 -0.00178
O33 0.00044 -0.00062 -0.00497
O34 -0.00110 0.00769 0.00241
O35 0.00001 0.00107 0.00003
O36 -0.00041 -0.00001 -0.00071
K1 -0.00009 0.00051 0.00147
K2 -0.00074 0.00421 -0.00179
V1 0.00393 0.00218 0.00126
V2 -0.00282 0.00283 -0.02308
V3 -0.00058 0.01263 0.00180
V4 0.01328 0.00036 0.00697
V5 0.01161 -0.00080 -0.00333
V6 0.03144 -0.20580 -0.05926
V7 0.01499 0.01070 0.00724
V8 0.00032 0.00372 -0.00601
V9 0.00667 -0.00602 0.00546
V10 -0.00443 -0.01231 0.01502
V11 0.00343 0.00299 0.00846
V12 -0.00015 0.00164 0.00490
Ag1 0.00021 -0.00761 0.00561
Ag2 -0.00072 -0.00180 0.00013
Ag3 -0.00026 -0.00021 -0.00001
Ag4 -0.00056 0.00091 0.00174
Au1 -0.00215 -0.00003 0.00178
Au2 -0.06640 -0.08809 -0.04277
Au3 -0.00051 -0.00073 0.00096
Au4 0.00056 -0.00063 -0.00075
Tl1 -0.00251 -0.00402 -0.00412
Tl2 -0.00028 -0.00065 -0.00059

O22 moved by -0.00367 -0.00545 0.01349; energy -164522.895053
O1 0.00155 0.00181 -0.00004
O2 -0.00028 -0.00006 0.00153
O3 -0.00034 -0.00036 0.00044
O4 0.00229 0.00315 -0.01075
O5 -0.00443 -0.00114 0.00426
O6 0.00211 0.00059 0.00077
O7 -0.00097 -0.00002 0.00107
O8 0.00014 -0.00025 0.00012
O9 0.00137 -0.00105 0.00092
O10 0.00072 -0.00158 0.00168
O11 -0.00030 0.00163 -0.00039
O12 0.00148 0.00136 -0.00477
O13 -0.00042 -0.00119 0.00011
O14 -0.00031 -0.00171 -0.00078
O15 -0.00260 -0.00394 -0.00170
O16 0.00078 -0.00160 0.00082
O17 -0.00320 -0.02282 0.00321
O18 0.00312 0.00028 -0.00535
O19 0.00080 0.00073 -0.00213
O20 -0.00282 0.00025 -0.00292
O21 0.00103 0.00028 -0.00043
O22 0.01765 0.03439 -0.05976
O23 -0.00061 0.00039 0.00051
O24 0.00080 0.00128 -0.00023
O25 -0.00270 -0.00047 -0.00183
O26 0.00008 0.00209 0.00003
O27 0.00285 0.00426 0.00444
O28 0.00186 -0.00077 0.00012
O29 -0.00203 0.01416 0.01878
O30 -0.00072 -0.00080 0.00158
O31 -0.00081 -0.00062 0.00188
O32 0.00259 0.00092 0.00065
O33 0.00079 0.00008 -0.00063
O34 -0.00061 -0.00067 0.00048
O35 0.00032 -0.00008 0.00003
O36 -0.00064 -0.00008 -0.00222
K1 0.00000 -0.00057 -0.00028
K2 0.00031 0.00016 -0.00015
V1 0.00178 0.00202 -0.00150
V2 -0.00212 0.00279 -0.01064
V3 -0.00183 -0.00121 -0.00030
V4 -0.00069 -0.00153 0.00304
V5 0.00354 0.00169 0.00497
V6 -0.00951 -0.01260 0.03272
V7 0.00043 -0.00032 0.00176
V8 -0.00022 0.00054 -0.00084
V9 -0.00339 -0.00474 -0.00240
V10 0.00522 0.00251 -0.00836
V11 0.00052 0.00095 0.00007
V12 -0.00201 0.00239 -0.00061
Ag1 0.00177 -0.00860 0.00944
Ag2 -0.00605 -0.00150 0.00815
Ag3 -0.00022 -0.00004 -0.00067
Ag4 0.00063 -0.00045 0.00032
Au1 0.00023 -0.00048 0.00064
Au2 -0.00661 -0.00914 0.01242
Au3 -0.00042 -0.00009 0.00190
Au4 0.00115 -0.00071 0.00213
Tl1 -0.00042 -0.00019 -0.00032
Tl2 -0.00065 0.00072 -0.00092

O22 moved by 0.00367 0.00545 -0.01349; energy -164522.895061
O1 0.00162 0.00191 0.00122
O2 0.00136 0.00322 0.00131
O3 -0.00002 -0.00036 -0.00023
O4 -0.00058 -0.00334 0.00997
O5 -0.00136 0.00361 -0.00665
O6 0.00078 0.00094 0.00024
O7 0.00059 0.00150 -0.00165
O8 0.00014 0.00002 -0.00039
O9 0.00151 -0.00056 0.00014
O10 0.00006 0.00085 -0.00205
O11 -0.00078 0.00043 -0.00025
O12 -0.00139 -0.00126 0.00465
O13 -0.00053 -0.00128 0.00045
O14 0.00089 -0.00014 0.00047
O15 0.00304 0.00549 0.00134
O16 0.00153 -0.00106 0.00152
O17 0.00580 0.02408 -0.00291
O18 -0.00345 -0.00044 0.00735
O19 -0.00091 -0.00139 0.00458
O20 0.00021 0.00213 0.00004
O21 0.00108 0.00105 0.00124
O22 -0.01734 -0.03469 0.05916
O23 -0.00014 0.00100 0.00067
O24 -0.00120 -0.00192 0.00117
O25 -0.00280 -0.00105 -0.00195
O26 -0.00056 0.00036 -0.00228
O27 -0.00242 -0.00471 -0.00386
O28 0.00049 -0.00142 -0.00007
O29 0.00380 -0.01404 -0.02059
O30 0.00093 -0.00097 0.00200
O31 -0.00093 -0.00007 -0.00174
O32 -0.00094 -0.00231 -0.00118
O33 0.00090 -0.00122 -0.00105
O34 0.00153 0.00017 -0.00226
O35 0.00023 -0.00013 -0.00027
O36 -0.00051 0.00027 0.00113
K1 0.00029 -0.00068 0.00028
K2 0.00055 -0.00054 -0.00032
V1 0.00084 0.00067 0.00288
V2 -0.00291 -0.00750 0.00737
V3 -0.00365 -0.00301 -0.00243
V4 -0.00208 -0.00014 0.00204
V5 -0.00270 -0.00418 -0.00392
V6 0.00522 0.01373 -0.03419
V7 0.00007 0.00008 -0.00057
V8 -0.00100 -0.00084 -0.00249
V9 0.00178 0.00495 -0.00111
V10 -0.00393 -0.00364 0.01152
V11 0.00166 0.00173 0.00238
V12 -0.00053 0.00397 0.00007
Ag1 -0.00193 0.00791 -0.00968
Ag2 0.00644 0.00094 -0.00796
Ag3 -0.00050 -0.00036 0.00032
Ag4 0.00034 -0.00019 0.00048
Au1 0.00028 0.00009 -0.00004
Au2 0.00906 0.01051 -0.01210
Au3 0.00072 0.00010 -0.00094
Au4 0.00088 0.00109 -0.00170
Tl1 0.00026 0.00087 0.00050
Tl2 0.00019 -0.00020 0.00037

O23 moved by 0.01500 0.00000 0.00000; energy -164522.894636
O1 0.00034 0.00275 -0.01692
O2 0.00181 0.00249 0.00173
O3 -0.00055 -0.00031 0.00012
O4 0.00161 0.00007 -0.00046
O5 -0.00288 0.00137 -0.00116
O6 0.00192 0.00088 0.00069
O7 -0.00099 0.00105 -0.00034
O8 -0.00031 -0.00045 -0.00080
O9 -0.00003 -0.00121 0.00097
O10 0.00022 -0.00013 0.00008
O11 -0.00106 0.00218 -0.00004
O12 0.00090 0.00434 0.00837
O13 -0.01008 0.00232 0.00677
O14 0.00279 0.00009 0.00092
O15 0.00004 -0.00002 -0.00042
O16 0.02388 -0.02037 0.00167
O17 0.00078 0.00064 0.00054
O18 0.00047 -0.00015 0.00127
O19 -0.00087 -0.00077 0.00295
O20 -0.00350 -0.00376 -0.00338
O21 -0.00194 0.00802 0.00352
O22 0.00168 -0.00068 -0.00032
O23 -0.12555 0.16648 0.04346
O24 0.00635 0.00957 -0.00228
O25 -0.00327 -0.00087 -0.00377
O26 -0.00010 0.00140 -0.00121
O27 0.00095 -0.01036 -0.00422
O28 0.00067 -0.00140 0.00013
O29 0.00163 0.00021 -0.00103
O30 0.00031 -0.00116 0.00197
O31 -0.00025 -0.00006 -0.00120
O32 -0.00073 -0.00164 -0.00129
O33 0.00053 -0.00062 -0.00243
O34 -0.00032 -0.00023 -0.00093
O35 -0.00043 0.00068 -0.00025
O36 -0.00054 -0.00011 -0.00056
K1 0.00007 -0.00053 0.00005
K2 -0.00058 0.00034 0.00054
V1 0.00187 0.00115 0.00171
V2 -0.00247 -0.00316 -0.00210
V3 0.00108 -0.00629 -0.00508
V4 -0.00234 -0.00403 0.00812
V5 0.00482 -0.00041 0.00107
V6 -0.00295 0.00164 -0.00117
V7 0.00094 -0.00708 0.00027
V8 0.10007 -0.15618 -0.04969
V9 -0.00179 0.00515 -0.00049
V10 -0.00023 -0.00114 0.00175
V11 0.00074 0.00155 0.00167
V12 0.00007 0.00398 0.00010
Ag1 0.00009 0.00010 0.00114
Ag2 0.00007 0.00041 -0.00030
Ag3 -0.00107 0.00002 0.00041
Ag4 -0.00061 0.00054 -0.00045
Au1 0.00021 -0.00003 -0.00041
Au2 0.00003 -0.00006 -0.00061
Au3 0.00466 -0.00173 0.00093
Au4 0.00086 0.00028 -0.00003
Tl1 -0.00023 0.00029 0.00021
Tl2 0.00317 0.00504 0.01023

O23 moved by -0.01500 0.00000 0.00000; energy -164522.894633
O1 0.00274 0.00102 0.01826
O2 -0.00072 0.00070 0.00110
O3 0.00017 -0.00040 0.00011
O4 0.00028 -0.00004 -0.00018
O5 -0.00291 0.00109 -0.00122
O6 0.00100 0.00066 0.00031
O7 0.00063 0.00044 -0.00024
O8 0.00061 0.00024 0.00055
O9 0.00293 -0.00040 0.00013
O10 0.00060 -0.00074 -0.00041
O11 0.00003 -0.00019 -0.00060
O12 -0.00083 -0.00420 -0.00868
O13 0.00928 -0.00454 -0.00626
O14 -0.00208 -0.00168 -0.00108
O15 0.00033 0.00145 0.00001
O16 -0.02095 0.01711 0.00070
O17 0.00186 0.00032 -0.00049
O18 -0.00101 0.00009 0.00064
O19 0.00083 0.00013 -0.00050
O20 0.00094 0.00625 0.00053
O21 0.00406 -0.00679 -0.00286
O22 0.00058 -0.00078 -0.00014
O23 0.12758 -0.16253 -0.04150
O24 -0.00702 -0.01048 0.00337
O25 -0.00224 -0.00067 0.00005
O26 -0.00037 0.00106 -0.00103
O27 -0.00056 0.00995 0.00476
O28 0.00171 -0.00079 -0.00008
O29 0.00011 -0.00050 -0.00075
O30 -0.00008 -0.00063 0.00163
O31 -0.00149 -0.00063 0.00137
O32 0.00239 0.00027 0.00077
O33 0.00117 -0.00054 0.00083
O34 0.00130 -0.00036 -0.00095
O35 0.00098 -0.00094 0.00002
O36 -0.00062 0.00030 -0.00056
K1 0.00023 -0.00073 -0.00005
K2 0.00146 -0.00075 -0.00099
V1 0.00075 0.00151 -0.00036
V2 -0.00259 -0.00150 -0.00100
V3 -0.00666 0.00204 0.00238
V4 -0.00045 0.00245 -0.00315
V5 -0.00419 -0.00202 -0.00001
V6 -0.00173 0.00145 0.00026
V7 -0.00076 0.00683 0.00083
V8 -0.10384 0.15367 0.04558
V9 0.00009 -0.00493 -0.00307
V10 0.00157 0.00017 0.00130
V11 0.00143 0.00113 0.00071
V12 -0.00266 0.00241 -0.00058
Ag1 -0.00093 -0.00005 -0.00182
Ag2 -0.00007 -0.00082 0.00089
Ag3 0.00038 -0.00042 -0.00079
Ag4 0.00159 -0.00118 0.00120
Au1 0.00031 -0.00036 0.00102
Au2 0.00159 0.00024 0.00036
Au3 -0.00425 0.00166 0.00001
Au4 0.00118 0.00011 0.00049
Tl1 0.00009 0.00042 0.00000
Tl2 -0.00378 -0.00451 -0.01077

O23 moved by -0.00058 0.01499 0.00000; energy -164522.891808
O1 -0.00335 -0.00859 0.03325
O2 0.00050 0.00194 0.00232
O3 -0.00213 0.00112 0.00163
O4 -0.00052 -0.00023 -0.00025
O5 -0.00238 0.00170 -0.00147
O6 0.00620 0.00154 0.00499
O7 0.00027 0.00082 0.00241
O8 0.00082 0.00121 0.00188
O9 0.00248 -0.00040 0.00177
O10 0.00101 -0.00153 -0.00031
O11 0.00057 -0.00408 -0.00192
O12 -0.00027 -0.00578 -0.00690
O13 0.01173 0.03092 -0.03002
O14 -0.00050 0.00034 -0.00015
O15 0.00001 0.00373 0.00095
O16 -0.03803 -0.00984 -0.01131
O17 0.00256 0.00052 0.00138
O18 -0.00109 0.00048 0.00076
O19 0.00126 0.00269 -0.00193
O20 0.00226 0.01120 0.00248
O21 0.01112 0.00724 0.00686
O22 0.00038 -0.00008 -0.00052
O23 0.16130 -0.49257 -0.12707
O24 -0.00090 -0.00790 0.00051
O25 -0.00114 0.00083 -0.00190
O26 0.00013 0.00186 -0.00087
O27 -0.00521 0.01727 0.00774
O28 -0.00041 -0.00131 -0.00156
O29 0.00033 0.00026 -0.00147
O30 0.00129 0.00028 0.00127
O31 -0.00174 0.00000 0.00191
O32 0.00400 0.00360 0.00110
O33 0.00206 0.00153 -0.00155
O34 0.00043 -0.00160 -0.00123
O35 0.00106 -0.00606 -0.00188
O36 -0.00016 -0.00016 -0.00081
K1 -0.00010 -0.00201 -0.00056
K2 0.00171 -0.00111 -0.00155
V1 0.00110 -0.00104 -0.00314
V2 -0.00701 -0.00195 -0.00319
V3 -0.00847 0.00486 -0.00399
V4 0.00228 0.00766 -0.00514
V5 -0.00657 -0.00730 -0.00362
V6 -0.00151 -0.00062 -0.00007
V7 -0.00811 0.00354 0.00323
V8 -0.14089 0.46141 0.13036
V9 0.00005 -0.01238 -0.00420
V10 -0.00032 -0.00053 0.00158
V11 0.00029 0.00048 0.00132
V12 -0.00318 0.00207 0.01764
Ag1 0.01125 -0.00297 0.00013
Ag2 0.00016 -0.00085 0.00135
Ag3 -0.00007 0.00021 -0.00068
Ag4 0.00125 -0.00113 0.00130
Au1 0.00093 -0.00161 0.00165
Au2 0.00141 0.00032 0.00070
Au3 0.00262 0.00370 0.00147
Au4 0.00123 0.00114 -0.00002
Tl1 0.00056 0.00111 -0.00030
Tl2 -0.00257 -0.00392 -0.01431

O23 moved by 0.00058 -0.01499 0.00000; energy -164522.891613
O1 0.00644 0.01295 -0.03244
O2 0.00063 0.00127 0.00052
O3 0.00178 -0.00186 -0.00143
O4 0.00245 0.00026 -0.00039
O5 -0.00341 0.00077 -0.00090
O6 -0.00332 0.00000 -0.00401
O7 -0.00064 0.00069 -0.00301
O8 -0.00053 -0.00143 -0.00215
O9 0.00038 -0.00123 -0.00068
O10 -0.00018 0.00067 -0.00002
O11 -0.00162 0.00610 0.00127
O12 0.00039 0.00603 0.00691
O13 -0.01290 -0.03394 0.03126
O14 0.00126 -0.00190 0.00002
O15 0.00036 -0.00233 -0.00137
O16 0.04105 0.00773 0.01407
O17 0.00006 0.00046 -0.00132
O18 0.00057 -0.00054 0.00115
O19 -0.00133 -0.00332 0.00439
O20 -0.00492 -0.00903 -0.00543
O21 -0.00918 -0.00582 -0.00615
O22 0.00189 -0.00137 0.00003
O23 -0.17752 0.52835 0.14118
O24 0.00055 0.00745 0.00044
O25 -0.00438 -0.00237 -0.00184
O26 -0.00060 0.00060 -0.00136
O27 0.00543 -0.01756 -0.00713
O28 0.00278 -0.00087 0.00162
O29 0.00141 -0.00054 -0.00032
O30 -0.00109 -0.00208 0.00234
O31 0.00000 -0.00069 -0.00173
O32 -0.00235 -0.00499 -0.00160
O33 -0.00039 -0.00267 -0.00009
O34 0.00059 0.00108 -0.00061
O35 -0.00053 0.00594 0.00165
O36 -0.00100 0.00036 -0.00030
K1 0.00039 0.00076 0.00055
K2 -0.00086 0.00071 0.00110
V1 0.00152 0.00373 0.00451
V2 0.00199 -0.00274 0.00009
V3 0.00297 -0.00927 0.00114
V4 -0.00515 -0.00933 0.01022
V5 0.00739 0.00487 0.00475
V6 -0.00316 0.00368 -0.00085
V7 0.00833 -0.00416 -0.00213
V8 0.15523 -0.49694 -0.14731
V9 -0.00175 0.01261 0.00063
V10 0.00168 -0.00047 0.00145
V11 0.00189 0.00220 0.00107
V12 0.00066 0.00419 -0.01832
Ag1 -0.01167 0.00295 -0.00069
Ag2 -0.00015 0.00046 -0.00076
Ag3 -0.00064 -0.00060 0.00034
Ag4 -0.00028 0.00049 -0.00056
Au1 -0.00044 0.00124 -0.00107
Au2 0.00020 -0.00014 -0.00096
Au3 -0.00247 -0.00380 -0.00054
Au4 0.00080 -0.00075 0.00048
Tl1 -0.00071 -0.00039 0.00051
Tl2 0.00209 0.00456 0.01378

O23 moved by -0.00367 -0.00545 0.01349; energy -164522.895113
O1 -0.00558 0.01793 0.01886
O2 0.00194 0.00304 0.00237
O3 -0.00086 0.00054 0.00077
O4 -0.00039 -0.00023 -0.00008
O5 -0.00250 0.00162 -0.00130
O6 0.00390 0.00114 0.00304
O7 -0.00004 0.00133 0.00043
O8 0.00042 0.00080 0.00122
O9 0.00147 -0.00105 0.00243
O10 0.00070 -0.00036 0.00000
O11 -0.00054 0.00070 -0.00014
O12 0.00163 0.00208 0.00343
O13 0.00024 -0.02692 0.00317
O14 -0.00089 -0.00152 -0.00069
O15 0.00031 0.00046 -0.00002
O16 -0.00164 -0.00093 -0.00514
O17 0.00159 0.00041 0.00074
O18 -0.00026 -0.00003 0.00093
O19 0.00026 -0.00030 0.00029
O20 -0.00083 0.00271 -0.00118
O21 0.00272 0.00220 -0.00232
O22 0.00138 -0.00162 -0.00043
O23 0.00986 0.02253 -0.05854
O24 -0.00300 -0.00366 0.00082
O25 -0.00389 -0.00240 0.00261
O26 -0.00001 0.00131 -0.00084
O27 0.00050 0.00007 -0.00077
O28 0.00213 -0.00109 0.00029
O29 0.00089 -0.00001 -0.00145
O30 0.00104 -0.00009 0.00130
O31 -0.00091 -0.00033 0.00051
O32 0.00015 -0.00152 -0.00045
O33 0.00007 -0.00099 -0.00012
O34 0.00094 0.00014 -0.00108
O35 0.00061 0.00021 -0.00026
O36 -0.00050 -0.00011 -0.00029
K1 -0.00005 -0.00120 -0.00057
K2 0.00095 -0.00072 -0.00029
V1 0.00102 -0.00010 -0.00097
V2 -0.00471 -0.00331 -0.00292
V3 -0.00598 -0.00577 -0.00341
V4 0.00174 0.00378 -0.00646
V5 -0.00117 -0.00172 0.00074
V6 -0.00242 0.00247 0.00014
V7 0.00218 0.00180 0.00389
V8 -0.00612 -0.02162 0.04260
V9 -0.00007 0.00050 -0.00101
V10 -0.00008 -0.00083 0.00165
V11 0.00134 0.00192 -0.00067
V12 0.00044 0.00505 -0.00934
Ag1 -0.00118 -0.00010 0.00047
Ag2 -0.00046 0.00042 -0.00038
Ag3 0.00009 -0.00030 -0.00041
Ag4 0.00028 0.00001 0.00035
Au1 0.00021 -0.00020 0.00085
Au2 0.00109 0.00033 0.00015
Au3 -0.00095 -0.00035 0.00149
Au4 0.00067 0.00027 0.00025
Tl1 0.00035 0.00099 -0.00082
Tl2 0.00195 0.00270 0.00658

O23 moved by 0.00367 0.00545 -0.01349; energy -164522.895102
O1 0.00890 -0.01460 -0.01814
O2 -0.00084 0.00015 0.00047
O3 0.00050 -0.00126 -0.00055
O4 0.00231 0.00026 -0.00055
O5 -0.00328 0.00085 -0.00108
O6 -0.00096 0.00040 -0.00201
O7 -0.00033 0.00016 -0.00098
O8 -0.00014 -0.00103 -0.00149
O9 0.00141 -0.00058 -0.00133
O10 0.00012 -0.00051 -0.00033
O11 -0.00050 0.00129 -0.00051
O12 -0.00158 -0.00192 -0.00360
O13 -0.00116 0.02385 -0.00253
O14 0.00159 -0.00006 0.00054
O15 0.00006 0.00101 -0.00036
O16 0.00355 -0.00181 0.00731
O17 0.00107 0.00056 -0.00066
O18 -0.00028 -0.00003 0.00097
O19 -0.00030 -0.00032 0.00215
O20 -0.00174 -0.00010 -0.00164
O21 -0.00049 -0.00079 0.00313
O22 0.00089 0.00020 -0.00005
O23 -0.00908 -0.02490 0.05858
O24 0.00249 0.00299 0.00015
O25 -0.00164 0.00086 -0.00634
O26 -0.00046 0.00114 -0.00140
O27 -0.00014 -0.00065 0.00124
O28 0.00027 -0.00109 -0.00024
O29 0.00086 -0.00027 -0.00034
O30 -0.00080 -0.00168 0.00228
O31 -0.00083 -0.00036 -0.00035
O32 0.00147 0.00012 -0.00009
O33 0.00162 -0.00016 -0.00153
O34 0.00005 -0.00073 -0.00078
O35 -0.00003 -0.00044 0.00004
O36 -0.00066 0.00030 -0.00083
K1 0.00034 -0.00007 0.00056
K2 -0.00007 0.00032 -0.00019
V1 0.00162 0.00279 0.00232
V2 -0.00039 -0.00137 -0.00021
V3 0.00048 0.00155 0.00061
V4 -0.00459 -0.00545 0.01155
V5 0.00177 -0.00080 0.00025
V6 -0.00225 0.00058 -0.00105
V7 -0.00193 -0.00212 -0.00272
V8 0.00353 0.02599 -0.04442
V9 -0.00163 -0.00025 -0.00252
V10 0.00141 -0.00015 0.00140
V11 0.00085 0.00077 0.00308
V12 -0.00301 0.00133 0.00872
Ag1 0.00094 -0.00011 -0.00103
Ag2 0.00046 -0.00083 0.00098
Ag3 -0.00078 -0.00010 0.00005
Ag4 0.00071 -0.00067 0.00043
Au1 0.00031 -0.00020 -0.00022
Au2 0.00053 -0.00015 -0.00041
Au3 0.00120 0.00037 -0.00054
Au4 0.00137 0.00012 0.00021
Tl1 -0.00049 -0.00028 0.00102
Tl2 -0.00234 -0.00205 -0.00700

O24 moved by 0.01500 0.00000 0.00000; energy -164522.894794
O1 0.00241 0.00252 -0.00043
O2 0.00009 0.00119 0.00067
O3 0.00067 -0.00051 -0.00069
O4 0.00167 0.00013 -0.00008
O5 -0.00272 0.00142 -0.00301
O6 0.00153 0.00065 0.00029
O7 0.00025 0.00043 -0.00201
O8 -0.00014 -0.00044 -0.00046
O9 0.00203 -0.00067 -0.00063
O10 0.00038 -0.00071 -0.00066
O11 -0.00046 0.00121 -0.00026
O12 -0.00066 0.00165 -0.00042
O13 0.01157 -0.00626 0.00206
O14 -0.02730 0.02048 0.00117
O15 0.00032 -0.00001 -0.00056
O16 0.00738 0.00124 0.00306
O17 0.00078 -0.00001 -0.00072
O18 -0.00004 -0.00071 0.00086
O19 -0.00033 -0.00204 0.00104
O20 -0.00078 0.00061 -0.00157
O21 0.00932 -0.00554 -0.01329
O22 0.00146 -0.00217 0.00037
O23 0.00638 0.00023 -0.00087
O24 -0.10484 0.11686 0.03760
O25 -0.00321 -0.00140 -0.00043
O26 -0.00077 0.00022 -0.00109
O27 0.00064 -0.00067 0.00087
O28 0.00286 -0.00110 0.00066
O29 -0.00031 -0.00181 0.00059
O30 0.00110 -0.00157 0.00209
O31 -0.00150 -0.00100 0.00023
O32 0.00074 -0.00144 -0.00027
O33 -0.00088 -0.00721 0.00697
O34 0.00065 -0.00735 -0.00245
O35 0.00100 0.00021 0.00182
O36 -0.00115 0.00211 -0.00053
K1 0.00007 -0.00046 0.00016
K2 0.00046 -0.00067 -0.00032
V1 0.00144 0.00217 0.00196
V2 -0.00289 -0.00185 0.00038
V3 -0.00215 -0.00490 0.00494
V4 -0.00220 -0.00103 0.00228
V5 -0.00032 0.00156 0.00217
V6 -0.00249 0.00426 -0.00017
V7 0.10192 -0.12008 -0.02952
V8 -0.01018 -0.00207 0.00015
V9 -0.00043 0.00299 -0.00195
V10 0.00034 0.00485 0.00255
V11 0.00384 0.00197 -0.00116
V12 -0.00240 0.00375 -0.00604
Ag1 -0.00034 0.00627 -0.00529
Ag2 0.00014 -0.00023 0.00039
Ag3 -0.00128 -0.00123 -0.00129
Ag4 0.00078 -0.00063 0.00034
Au1 -0.00014 -0.00007 -0.00007
Au2 0.00083 -0.00013 -0.00004
Au3 0.00838 -0.00308 0.00064
Au4 0.00089 -0.00008 0.00001
Tl1 -0.00029 0.00023 0.00004
Tl2 -0.00212 -0.00004 0.00000

O24 moved by -0.01500 0.00000 0.00000; energy -164522.894794
O1 0.00074 0.00122 0.00153
O2 0.00102 0.00200 0.00217
O3 -0.00104 -0.00022 0.00091
O4 0.00022 -0.00011 -0.00057
O5 -0.00306 0.00104 0.00068
O6 0.00137 0.00089 0.00071
O7 -0.00062 0.00106 0.00144
O8 0.00043 0.00022 0.00019
O9 0.00083 -0.00095 0.00171
O10 0.00043 -0.00014 0.00036
O11 -0.00058 0.00079 -0.00040
O12 0.00076 -0.00147 0.00029
O13 -0.01228 0.00351 -0.00147
O14 0.02801 -0.02201 -0.00140
O15 0.00004 0.00143 0.00016
O16 -0.00523 -0.00397 -0.00077
O17 0.00185 0.00100 0.00080
O18 -0.00048 0.00066 0.00105
O19 0.00021 0.00157 0.00146
O20 -0.00188 0.00176 -0.00134
O21 -0.00723 0.00667 0.01404
O22 0.00081 0.00076 -0.00085
O23 -0.00698 0.00117 0.00199
O24 0.10578 -0.11628 -0.03622
O25 -0.00231 -0.00014 -0.00333
O26 0.00032 0.00225 -0.00114
O27 -0.00029 0.00018 -0.00037
O28 -0.00051 -0.00109 -0.00061
O29 0.00209 0.00157 -0.00240
O30 -0.00091 -0.00019 0.00150
O31 -0.00022 0.00033 -0.00008
O32 0.00088 0.00006 -0.00025
O33 0.00256 0.00626 -0.00888
O34 0.00035 0.00696 0.00066
O35 -0.00043 -0.00044 -0.00202
O36 0.00000 -0.00196 -0.00058
K1 0.00022 -0.00080 -0.00017
K2 0.00041 0.00027 -0.00013
V1 0.00118 0.00050 -0.00060
V2 -0.00215 -0.00284 -0.00353
V3 -0.00335 0.00068 -0.00771
V4 -0.00064 -0.00062 0.00283
V5 0.00111 -0.00399 -0.00117
V6 -0.00220 -0.00130 -0.00079
V7 -0.10310 0.11877 0.03053
V8 0.00918 0.00180 -0.00342
V9 -0.00128 -0.00284 -0.00155
V10 0.00100 -0.00597 0.00047
V11 -0.00176 0.00068 0.00367
V12 -0.00002 0.00260 0.00549
Ag1 -0.00017 -0.00665 0.00484
Ag2 -0.00014 -0.00017 0.00020
Ag3 0.00067 0.00083 0.00083
Ag4 0.00022 0.00001 0.00042
Au1 0.00066 -0.00031 0.00068
Au2 0.00079 0.00032 -0.00021
Au3 -0.00826 0.00318 0.00031
Au4 0.00114 0.00047 0.00046
Tl1 0.00015 0.00048 0.00017
Tl2 0.00170 0.00055 -0.00057

O24 moved by -0.00058 0.01499 0.00000; energy -164522.892129
O1 0.00029 0.00092 -0.00013
O2 -0.00053 0.00114 0.00223
O3 -0.00071 0.00347 0.00320
O4 0.00014 -0.00017 -0.00069
O5 -0.00349 0.00087 0.00208
O6 0.00166 0.00088 0.00121
O7 -0.00065 -0.00056 0.00337
O8 0.00115 0.00075 0.00068
O9 0.00092 0.00077 -0.00170
O10 0.00124 0.00002 0.00064
O11 -0.00077 0.00114 -0.00060
O12 0.00269 -0.00414 -0.00531
O13 -0.01246 -0.00528 -0.00211
O14 0.04121 0.03176 0.02371
O15 -0.00084 0.00250 0.00138
O16 -0.00206 -0.00411 0.00061
O17 0.00087 0.00101 0.00518
O18 0.00011 0.00225 0.00198
O19 -0.00665 0.01245 0.00362
O20 -0.00264 0.00076 -0.00144
O21 -0.01491 -0.00591 0.02445
O22 0.00233 0.00262 0.00321
O23 0.00936 -0.00654 -0.00324
O24 0.11439 -0.45146 -0.09959
O25 -0.00370 -0.00059 -0.00461
O26 0.00013 0.00341 -0.00190
O27 0.00041 0.01027 0.00036
O28 0.00008 -0.00072 -0.00065
O29 0.00341 0.00537 -0.00683
O30 -0.00207 0.00075 0.00073
O31 0.00014 0.00245 -0.00166
O32 0.00037 0.00121 -0.00012
O33 -0.00349 0.02774 -0.03227
O34 -0.00525 0.01442 0.00412
O35 0.00504 -0.00698 0.00094
O36 0.00109 -0.00430 -0.00176
K1 0.00012 -0.00091 -0.00004
K2 -0.00101 0.00129 -0.00201
V1 0.00188 -0.00260 -0.00172
V2 -0.00202 -0.00155 -0.00723
V3 -0.00322 0.00470 -0.00725
V4 -0.00088 -0.00113 0.00393
V5 0.00457 -0.00272 -0.00780
V6 -0.00011 -0.01774 -0.00517
V7 -0.12782 0.38067 0.09767
V8 0.00427 0.01308 0.00022
V9 0.00012 -0.01435 0.00186
V10 0.00146 -0.01422 0.00080
V11 -0.00603 -0.00242 0.01562
V12 0.00308 0.01016 0.00718
Ag1 -0.00055 0.01351 -0.01045
Ag2 0.00004 -0.00080 0.00008
Ag3 -0.00011 -0.00209 -0.00586
Ag4 -0.00051 0.00186 0.00217
Au1 0.00050 -0.00056 0.00100
Au2 0.00020 -0.00023 -0.00101
Au3 -0.00198 -0.00104 0.00127
Au4 0.00113 0.00026 0.00039
Tl1 0.00018 -0.00005 -0.00079
Tl2 -0.00011 -0.00128 -0.00192

O24 moved by 0.00058 -0.01499 0.00000; energy -164522.891988
O1 0.00292 0.00284 0.00126
O2 0.00162 0.00206 0.00060
O3 0.00039 -0.00423 -0.00301
O4 0.00177 0.00019 0.00005
O5 -0.00230 0.00157 -0.00442
O6 0.00123 0.00065 -0.00023
O7 0.00029 0.00207 -0.00399
O8 -0.00086 -0.00097 -0.00096
O9 0.00198 -0.00240 0.00281
O10 -0.00039 -0.00092 -0.00100
O11 -0.00028 0.00087 -0.00005
O12 -0.00264 0.00448 0.00533
O13 0.01159 0.00304 0.00277
O14 -0.04197 -0.03392 -0.02444
O15 0.00122 -0.00113 -0.00181
O16 0.00434 0.00146 0.00172
O17 0.00178 -0.00005 -0.00520
O18 -0.00065 -0.00237 -0.00010
O19 0.00671 -0.01340 -0.00120
O20 0.00001 0.00162 -0.00146
O21 0.01719 0.00793 -0.02412
O22 0.00010 -0.00428 -0.00366
O23 -0.01016 0.00801 0.00446
O24 -0.12690 0.48033 0.11319
O25 -0.00177 -0.00092 0.00091
O26 -0.00063 -0.00097 -0.00033
O27 0.00001 -0.01091 0.00011
O28 0.00229 -0.00148 0.00070
O29 -0.00166 -0.00569 0.00506
O30 0.00227 -0.00254 0.00286
O31 -0.00187 -0.00317 0.00185
O32 0.00129 -0.00261 -0.00039
O33 0.00521 -0.02939 0.03162
O34 0.00617 -0.01489 -0.00591
O35 -0.00463 0.00690 -0.00126
O36 -0.00227 0.00462 0.00065
K1 0.00017 -0.00035 0.00004
K2 0.00188 -0.00173 0.00155
V1 0.00073 0.00535 0.00312
V2 -0.00303 -0.00309 0.00419
V3 -0.00217 -0.00922 0.00454
V4 -0.00198 -0.00053 0.00113
V5 -0.00390 0.00031 0.00900
V6 -0.00465 0.02128 0.00438
V7 0.14115 -0.41269 -0.10805
V8 -0.00548 -0.01358 -0.00365
V9 -0.00187 0.01487 -0.00546
V10 -0.00012 0.01330 0.00222
V11 0.00836 0.00504 -0.01343
V12 -0.00564 -0.00403 -0.00777
Ag1 0.00042 -0.01126 0.00848
Ag2 -0.00004 0.00041 0.00050
Ag3 -0.00075 0.00187 0.00574
Ag4 0.00148 -0.00258 -0.00143
Au1 0.00001 0.00018 -0.00041
Au2 0.00140 0.00040 0.00073
Au3 0.00236 0.00099 -0.00030
Au4 0.00090 0.00012 0.00008
Tl1 -0.00032 0.00078 0.00102
Tl2 -0.00036 0.00182 0.00138

O24 moved by -0.00367 -0.00545 0.01349; energy -164522.895018
O1 0.00068 0.00123 0.00166
O2 0.00145 0.00256 0.00251
O3 -0.00089 0.00006 0.00142
O4 0.00137 -0.00015 0.00003
O5 -0.00309 0.00104 -0.00058
O6 0.00121 0.00095 0.00056
O7 -0.00119 0.00147 0.00154
O8 0.00041 0.00002 0.00019
O9 -0.00021 -0.00299 0.00606
O10 0.00126 0.00005 -0.00053
O11 -0.00056 0.00085 0.00002
O12 -0.00133 0.00070 0.00480
O13 0.00038 0.00028 -0.00393
O14 0.00110 0.00059 -0.00253
O15 0.00010 0.00114 0.00002
O16 -0.00140 -0.00120 0.00002
O17 0.00171 0.00067 -0.00038
O18 -0.00011 0.00007 0.00105
O19 0.00021 0.00011 0.00033
O20 -0.00181 0.00191 -0.00188
O21 -0.00787 0.01281 0.00959
O22 0.00003 0.00009 -0.00181
O23 -0.00809 0.00338 0.00197
O24 0.01671 0.04165 -0.06315
O25 -0.00271 -0.00144 0.00021
O26 -0.00056 0.00063 -0.00117
O27 0.00006 -0.00309 0.00063
O28 0.00285 -0.00107 0.00038
O29 0.00098 0.00057 -0.00201
O30 0.00025 -0.00110 0.00183
O31 -0.00059 -0.00181 0.00043
O32 0.00085 -0.00182 -0.00098
O33 0.00670 -0.02045 0.00150
O34 0.00134 0.00117 -0.00388
O35 0.00652 -0.00413 0.00243
O36 -0.00126 -0.00206 0.00148
K1 0.00011 -0.00040 -0.00040
K2 -0.00014 -0.00068 -0.00049
V1 0.00170 0.00112 -0.00097
V2 -0.00200 -0.00359 -0.00250
V3 -0.00095 -0.00126 -0.01076
V4 -0.00126 0.00002 -0.00005
V5 0.00082 -0.00396 0.00021
V6 -0.00226 0.00148 -0.00075
V7 -0.00792 -0.02058 0.03779
V8 0.00554 -0.00371 0.00050
V9 -0.00122 0.00346 0.00052
V10 0.00033 0.00014 0.00215
V11 0.00386 0.00527 -0.00643
V12 -0.00648 0.00615 0.00107
Ag1 -0.00326 -0.01963 0.01069
Ag2 0.00007 0.00010 -0.00019
Ag3 -0.00179 0.00216 0.01196
Ag4 -0.00007 -0.00078 0.00117
Au1 0.00027 -0.00021 0.00059
Au2 0.00095 0.00015 0.00050
Au3 -0.00118 0.00187 -0.00218
Au4 0.00079 -0.00024 0.00005
Tl1 -0.00027 0.00030 -0.00052
Tl2 -0.00016 0.00021 0.00026

O24 moved by 0.00367 0.00545 -0.01349; energy -164522.894997
O1 0.00249 0.00250 -0.00050
O2 -0.00037 0.00060 0.00032
O3 0.00050 -0.00082 -0.00120
O4 0.00053 0.00017 -0.00067
O5 -0.00270 0.00141 -0.00176
O6 0.00169 0.00058 0.00044
O7 0.00083 0.00000 -0.00212
O8 -0.00012 -0.00026 -0.00046
O9 0.00312 0.00135 -0.00497
O10 -0.00041 -0.00090 0.00019
O11 -0.00047 0.00116 -0.00067
O12 0.00148 -0.00051 -0.00511
O13 -0.00142 -0.00274 0.00446
O14 0.00008 -0.00194 0.00258
O15 0.00026 0.00027 -0.00042
O16 0.00372 -0.00148 0.00233
O17 0.00091 0.00030 0.00049
O18 -0.00041 -0.00010 0.00087
O19 -0.00037 -0.00056 0.00220
O20 -0.00083 0.00046 -0.00101
O21 0.01028 -0.01187 -0.00906
O22 0.00227 -0.00149 0.00140
O23 0.00753 -0.00202 -0.00081
O24 -0.01662 -0.04767 0.06277
O25 -0.00280 -0.00009 -0.00397
O26 0.00006 0.00182 -0.00110
O27 0.00028 0.00254 -0.00021
O28 -0.00048 -0.00113 -0.00034
O29 0.00080 -0.00080 0.00015
O30 -0.00005 -0.00068 0.00176
O31 -0.00113 0.00110 -0.00028
O32 0.00077 0.00041 0.00044
O33 -0.00480 0.01872 -0.00310
O34 -0.00043 -0.00163 0.00204
O35 -0.00581 0.00385 -0.00261
O36 0.00007 0.00213 -0.00248
K1 0.00020 -0.00085 0.00040
K2 0.00100 0.00029 0.00002
V1 0.00091 0.00160 0.00235
V2 -0.00305 -0.00105 -0.00063
V3 -0.00457 -0.00291 0.00812
V4 -0.00161 -0.00165 0.00513
V5 -0.00004 0.00161 0.00077
V6 -0.00241 0.00141 -0.00024
V7 0.00667 0.02435 -0.03568
V8 -0.00676 0.00348 -0.00384
V9 -0.00052 -0.00317 -0.00393
V10 0.00100 -0.00120 0.00091
V11 -0.00168 -0.00247 0.00882
V12 0.00391 0.00026 -0.00155
Ag1 0.00306 0.02096 -0.01177
Ag2 -0.00007 -0.00051 0.00077
Ag3 0.00092 -0.00219 -0.01150
Ag4 0.00104 0.00014 -0.00035
Au1 0.00025 -0.00017 0.00001
Au2 0.00065 0.00002 -0.00078
Au3 0.00154 -0.00187 0.00311
Au4 0.00124 0.00061 0.00042
Tl1 0.00013 0.00039 0.00073
Tl2 -0.00030 0.00030 -0.00081

O25 moved by 0.01500 0.00000 0.00000; energy -164522.894383
O1 0.00197 0.00265 -0.00303
O2 0.00281 0.00326 0.00167
O3 -0.00099 0.00148 0.00059
O4 0.00143 -0.00153 0.01947
O5 -0.00218 0.00352 -0.00232
O6 0.00235 0.00074 0.00087
O7 -0.00031 0.00254 -0.00132
O8 -0.00348 -0.00330 0.00063
O9 0.03301 0.02639 -0.03374
O10 0.00118 0.00169 0.00088
O11 -0.00347 -0.00275 -0.00968
O12 0.00091 -0.00105 -0.00147
O13 -0.00025 0.00249 -0.02748
O14 -0.00041 -0.00162 0.00011
O15 -0.00011 0.00000 -0.00048
O16 0.00210 -0.00039 -0.00016
O17 0.00124 0.00108 0.00008
O18 0.00036 0.00019 0.00169
O19 -0.00027 0.00021 0.00020
O20 -0.00181 0.00029 -0.00251
O21 -0.00145 0.00265 -0.00473
O22 0.00141 -0.00050 -0.00002
O23 -0.00087 0.00229 -0.00017
O24 -0.00066 -0.00130 0.00000
O25 -0.15654 -0.03383 0.04670
O26 0.02159 0.02353 0.01599
O27 -0.00043 -0.00134 0.00021
O28 0.02960 0.01089 -0.01141
O29 -0.00092 0.00011 0.00069
O30 0.00150 0.00115 0.00306
O31 -0.00075 0.00618 0.00413
O32 -0.00192 -0.01005 -0.01379
O33 -0.00504 -0.00779 0.02824
O34 -0.00001 0.00251 0.00003
O35 -0.00886 0.01382 0.00178
O36 0.01493 -0.01158 0.00031
K1 -0.00496 0.00307 -0.00009
K2 0.00017 0.00002 -0.00032
V1 0.00482 -0.00359 0.00164
V2 -0.00324 -0.00587 -0.00143
V3 -0.00584 -0.00619 0.01107
V4 0.03273 -0.00055 -0.00537
V5 0.00080 -0.00101 0.00269
V6 -0.00228 0.00137 -0.00138
V7 0.00661 0.00433 -0.00134
V8 -0.00425 -0.00684 0.00991
V9 0.00819 0.00230 -0.00134
V10 0.00292 -0.00917 -0.00201
V11 0.00536 -0.02733 -0.02170
V12 0.04083 0.02041 -0.00061
Ag1 0.00004 -0.00011 0.00008
Ag2 -0.00103 0.00093 0.00147
Ag3 0.00065 0.00071 -0.00082
Ag4 -0.00239 0.00117 -0.00005
Au1 -0.00062 0.00000 0.00038
Au2 -0.00116 -0.00122 -0.00107
Au3 -0.00039 -0.00034 0.00002
Au4 -0.00243 -0.00262 -0.00227
Tl1 0.00068 -0.00057 -0.00221
Tl2 -0.00087 -0.00150 -0.00019

O25 moved by -0.01500 0.00000 0.00000; energy -164522.894437
O1 0.00148 0.00148 0.00371
O2 -0.00169 -0.00004 0.00119
O3 0.00064 -0.00216 -0.00034
O4 0.00059 0.00152 -0.01991
O5 -0.00358 -0.00107 -0.00002
O6 0.00051 0.00079 0.00012
O7 -0.00003 -0.00103 0.00072
O8 0.00386 0.00331 -0.00090
O9 -0.03064 -0.02874 0.03566
O10 -0.00036 -0.00248 -0.00116
O11 0.00260 0.00453 0.00881
O12 -0.00082 0.00128 0.00139
O13 -0.00053 -0.00489 0.02785
O14 0.00114 0.00005 -0.00025
O15 0.00049 0.00140 0.00007
O16 0.00015 -0.00226 0.00245
O17 0.00139 -0.00010 0.00001
O18 -0.00090 -0.00025 0.00020
O19 0.00022 -0.00085 0.00227
O20 -0.00083 0.00210 -0.00042
O21 0.00364 -0.00129 0.00547
O22 0.00086 -0.00098 -0.00048
O23 0.00016 -0.00092 0.00132
O24 0.00024 0.00068 0.00095
O25 0.15660 0.03214 -0.04748
O26 -0.02282 -0.02178 -0.01868
O27 0.00079 0.00080 0.00027
O28 -0.02625 -0.01272 0.01115
O29 0.00270 -0.00039 -0.00250
O30 -0.00129 -0.00299 0.00051
O31 -0.00094 -0.00694 -0.00396
O32 0.00352 0.00865 0.01330
O33 0.00698 0.00657 -0.02984
O34 0.00101 -0.00315 -0.00190
O35 0.00920 -0.01415 -0.00178
O36 -0.01672 0.01233 -0.00139
K1 0.00540 -0.00433 0.00004
K2 0.00072 -0.00045 -0.00012
V1 -0.00236 0.00618 -0.00036
V2 -0.00178 0.00114 -0.00173
V3 0.00023 0.00189 -0.01389
V4 -0.03611 -0.00164 0.01020
V5 -0.00007 -0.00145 -0.00159
V6 -0.00239 0.00173 0.00049
V7 -0.00632 -0.00461 0.00245
V8 0.00303 0.00647 -0.01286
V9 -0.00995 -0.00208 -0.00226
V10 -0.00171 0.00837 0.00511
V11 -0.00767 0.03059 0.02286
V12 -0.04361 -0.01350 -0.00121
Ag1 -0.00043 -0.00005 -0.00065
Ag2 0.00101 -0.00132 -0.00093
Ag3 -0.00137 -0.00115 0.00048
Ag4 0.00335 -0.00185 0.00092
Au1 0.00114 -0.00039 0.00023
Au2 0.00278 0.00141 0.00083
Au3 0.00071 0.00035 0.00093
Au4 0.00444 0.00294 0.00263
Tl1 -0.00079 0.00135 0.00242
Tl2 0.00042 0.00202 -0.00035

O25 moved by -0.00058 0.01499 0.00000; energy -164522.894483
O1 0.00570 0.00706 -0.00980
O2 0.00148 0.00295 0.00128
O3 -0.00161 0.00602 0.00307
O4 -0.00719 -0.00256 -0.00471
O5 -0.00104 0.00236 -0.00110
O6 0.00127 0.00118 0.00080
O7 0.00168 0.00248 -0.00368
O8 0.00704 0.02284 -0.00415
O9 0.02661 0.00811 -0.01707
O10 0.00059 0.00261 0.00110
O11 0.00045 -0.01010 0.01414
O12 0.00066 -0.00067 -0.00111
O13 -0.00024 0.00294 -0.03096
O14 -0.00104 -0.00241 -0.00192
O15 -0.00010 0.00041 -0.00038
O16 0.00179 -0.00035 -0.00058
O17 0.00152 0.00052 0.00025
O18 0.00051 0.00008 0.00153
O19 0.00038 -0.00193 0.00160
O20 -0.00185 0.00051 -0.00295
O21 0.00055 0.00284 -0.00678
O22 0.00126 -0.00223 -0.00049
O23 -0.00044 0.00223 -0.00059
O24 -0.00083 -0.00014 -0.00037
O25 -0.03041 -0.14756 0.08825
O26 0.00200 0.00283 0.00072
O27 -0.00097 0.00162 0.00032
O28 0.01966 -0.00140 -0.00125
O29 0.00134 -0.00082 0.00006
O30 0.00145 -0.00104 0.00226
O31 0.00349 0.00522 0.00666
O32 -0.00171 0.00076 0.00937
O33 -0.00657 -0.00818 -0.01105
O34 0.00063 0.00103 -0.00031
O35 0.00351 0.03461 -0.01553
O36 -0.00869 -0.00311 -0.00165
K1 0.00256 -0.00015 -0.00127
K2 0.00089 -0.00093 0.00091
V1 -0.00844 -0.00865 -0.00357
V2 -0.00273 -0.00637 -0.00220
V3 -0.00512 -0.00524 0.00749
V4 -0.00718 0.02222 0.00152
V5 0.00082 -0.00181 0.00353
V6 -0.00336 0.00378 -0.00031
V7 0.00433 0.00089 0.00600
V8 -0.00574 -0.00824 0.01524
V9 -0.00091 0.00144 -0.00737
V10 -0.00254 -0.00104 -0.00104
V11 -0.01308 0.02146 -0.00908
V12 0.01858 0.06212 -0.02071
Ag1 -0.00012 -0.00064 0.00022
Ag2 -0.00045 0.00043 -0.00038
Ag3 0.00103 -0.00178 -0.00031
Ag4 -0.00034 -0.00006 0.00126
Au1 0.00041 -0.00004 0.00007
Au2 0.00159 0.00123 -0.00045
Au3 -0.00006 -0.00040 0.00015
Au4 -0.00062 -0.00195 -0.00095
Tl1 0.00002 -0.00174 -0.00363
Tl2 -0.00042 -0.00318 -0.00005

O25 moved by 0.00058 -0.01499 0.00000; energy -164522.894508
O1 -0.00233 -0.00308 0.01061
O2 -0.00036 0.00027 0.00157
O3 0.00125 -0.00675 -0.00286
O4 0.00904 0.00265 0.00389
O5 -0.00474 0.00013 -0.00127
O6 0.00163 0.00036 0.00020
O7 -0.00206 -0.00096 0.00311
O8 -0.00672 -0.02361 0.00410
O9 -0.02385 -0.00954 0.01823
O10 0.00023 -0.00343 -0.00142
O11 -0.00154 0.01207 -0.01480
O12 -0.00056 0.00087 0.00100
O13 -0.00064 -0.00529 0.03100
O14 0.00175 0.00081 0.00177
O15 0.00047 0.00099 -0.00003
O16 0.00052 -0.00229 0.00289
O17 0.00111 0.00045 -0.00019
O18 -0.00103 -0.00013 0.00038
O19 -0.00044 0.00129 0.00087
O20 -0.00078 0.00187 0.00004
O21 0.00159 -0.00145 0.00748
O22 0.00102 0.00077 0.00001
O23 -0.00028 -0.00085 0.00173
O24 0.00040 -0.00050 0.00132
O25 0.02355 0.14501 -0.08846
O26 -0.00228 -0.00019 -0.00280
O27 0.00131 -0.00214 0.00016
O28 -0.01688 -0.00089 0.00135
O29 0.00041 0.00055 -0.00185
O30 -0.00123 -0.00071 0.00135
O31 -0.00534 -0.00605 -0.00662
O32 0.00340 -0.00210 -0.00990
O33 0.00833 0.00681 0.00987
O34 0.00035 -0.00158 -0.00154
O35 -0.00281 -0.03348 0.01460
O36 0.00741 0.00330 0.00053
K1 -0.00222 -0.00113 0.00125
K2 -0.00002 0.00051 -0.00136
V1 0.01108 0.01118 0.00496
V2 -0.00231 0.00165 -0.00092
V3 -0.00047 0.00093 -0.01016
V4 0.00401 -0.02420 0.00332
V5 -0.00008 -0.00063 -0.00244
V6 -0.00132 -0.00069 -0.00061
V7 -0.00395 -0.00112 -0.00490
V8 0.00445 0.00784 -0.01821
V9 -0.00086 -0.00126 0.00378
V10 0.00393 -0.00006 0.00407
V11 0.01511 -0.01915 0.01122
V12 -0.01994 -0.05480 0.01784
Ag1 -0.00026 0.00047 -0.00079
Ag2 0.00044 -0.00081 0.00096
Ag3 -0.00169 0.00137 -0.00004
Ag4 0.00129 -0.00058 -0.00047
Au1 0.00010 -0.00034 0.00053
Au2 0.00005 -0.00104 0.00021
Au3 0.00037 0.00040 0.00080
Au4 0.00262 0.00228 0.00139
Tl1 -0.00018 0.00246 0.00377
Tl2 -0.00007 0.00362 -0.00048

O25 moved by -0.00367 -0.00545 0.01349; energy -164522.892578
O1 -0.02221 -0.03048 0.04809
O2 -0.00272 -0.00332 0.00012
O3 0.00095 -0.00811 -0.00482
O4 0.03447 -0.00337 0.01845
O5 -0.00432 0.00025 -0.00360
O6 0.00283 0.00054 -0.00052
O7 -0.00147 -0.00333 0.00244
O8 -0.00805 -0.02362 -0.00242
O9 -0.04902 -0.02891 0.02230
O10 0.00045 -0.00591 -0.00311
O11 -0.01562 0.03526 0.02416
O12 -0.00121 -0.00061 0.00159
O13 -0.00206 -0.01088 0.05852
O14 0.00417 0.00226 0.00516
O15 -0.00049 0.00434 0.00155
O16 0.00238 -0.00404 0.00691
O17 0.00139 0.00048 -0.00036
O18 -0.00042 -0.00020 0.00123
O19 -0.00091 -0.00019 0.00738
O20 -0.00063 0.00095 0.00231
O21 -0.00315 -0.00572 0.01828
O22 0.00118 0.00642 0.00259
O23 -0.00194 -0.00033 0.00519
O24 0.00143 -0.00256 0.00238
O25 0.08832 0.13919 -0.36481
O26 -0.00392 0.00089 -0.00348
O27 0.00062 0.00378 0.00123
O28 -0.03661 -0.00507 -0.00110
O29 0.00290 0.00062 0.00250
O30 -0.00173 -0.00087 0.00133
O31 -0.00020 0.00207 -0.00692
O32 0.00205 0.01592 0.01815
O33 0.02858 -0.00518 0.05287
O34 0.00062 -0.00066 -0.00129
O35 0.00751 -0.04506 -0.00036
O36 -0.00035 0.00231 -0.00562
K1 0.00006 -0.00257 0.00504
K2 -0.00078 0.00279 -0.00228
V1 0.01137 0.01324 0.01348
V2 -0.00426 0.00518 0.00198
V3 0.00756 0.00834 -0.01523
V4 0.00396 0.00993 0.08976
V5 0.00186 -0.00142 -0.00800
V6 -0.00163 -0.00584 -0.00649
V7 -0.00341 0.00365 -0.01962
V8 0.01144 0.01733 -0.05193
V9 -0.01174 -0.01000 -0.00632
V10 0.00209 -0.00122 0.00475
V11 -0.00238 -0.00994 0.03681
V12 -0.03989 -0.05456 0.04610
Ag1 -0.00045 0.00036 -0.00279
Ag2 0.00317 -0.00273 0.00194
Ag3 -0.00274 0.00195 0.00057
Ag4 0.00171 -0.00035 -0.00145
Au1 0.00152 -0.00025 -0.00120
Au2 -0.00280 -0.00448 -0.00172
Au3 -0.00013 -0.00007 0.00063
Au4 0.00423 0.00369 0.00378
Tl1 -0.00266 -0.00398 0.00663
Tl2 0.00106 0.00416 -0.00077

O25 moved by 0.00367 0.00545 -0.01349; energy -164522.892596
O1 0.02509 0.03384 -0.04642
O2 0.00380 0.00647 0.00268
O3 -0.00135 0.00752 0.00505
O4 -0.03132 0.00341 -0.01883
O5 -0.00141 0.00230 0.00113
O6 0.00009 0.00101 0.00151
O7 0.00117 0.00488 -0.00314
O8 0.00849 0.02335 0.00202
O9 0.05084 0.02686 -0.02135
O10 0.00040 0.00511 0.00280
O11 0.01400 -0.03177 -0.02452
O12 0.00130 0.00076 -0.00171
O13 0.00115 0.00854 -0.05874
O14 -0.00350 -0.00388 -0.00531
O15 0.00083 -0.00286 -0.00194
O16 0.00004 0.00139 -0.00454
O17 0.00126 0.00049 0.00041
O18 -0.00009 0.00014 0.00071
O19 0.00087 -0.00049 -0.00477
O20 -0.00201 0.00139 -0.00521
O21 0.00524 0.00705 -0.01754
O22 0.00111 -0.00775 -0.00302
O23 0.00117 0.00181 -0.00399
O24 -0.00187 0.00193 -0.00141
O25 -0.09716 -0.14663 0.35864
O26 0.00412 0.00230 0.00180
O27 -0.00032 -0.00420 -0.00071
O28 0.04029 0.00285 0.00148
O29 -0.00115 -0.00091 -0.00412
O30 0.00199 -0.00084 0.00232
O31 -0.00139 -0.00245 0.00723
O32 -0.00031 -0.01744 -0.01853
O33 -0.02781 0.00381 -0.05502
O34 0.00034 0.00023 -0.00052
O35 -0.00757 0.04622 0.00067
O36 -0.00030 -0.00247 0.00449
K1 0.00037 0.00128 -0.00499
K2 0.00165 -0.00315 0.00184
V1 -0.00892 -0.01094 -0.01196
V2 -0.00085 -0.00993 -0.00500
V3 -0.01309 -0.01257 0.01268
V4 -0.00745 -0.01398 -0.07103
V5 -0.00108 -0.00106 0.00906
V6 -0.00307 0.00887 0.00543
V7 0.00380 -0.00380 0.02060
V8 -0.01268 -0.01770 0.04861
V9 0.00997 0.01009 0.00233
V10 -0.00074 -0.00012 -0.00187
V11 0.00197 0.01150 -0.03554
V12 0.04350 0.06858 -0.05777
Ag1 0.00007 -0.00055 0.00218
Ag2 -0.00311 0.00233 -0.00128
Ag3 0.00211 -0.00233 -0.00094
Ag4 -0.00084 -0.00024 0.00220
Au1 -0.00100 -0.00013 0.00176
Au2 0.00431 0.00451 0.00141
Au3 0.00040 0.00004 0.00029
Au4 -0.00228 -0.00342 -0.00341
Tl1 0.00245 0.00459 -0.00642
Tl2 -0.00155 -0.00378 0.00022

O26 moved by 0.01500 0.00000 0.00000; energy -164522.892880
O1 0.00127 0.00015 0.00432
O2 -0.00348 0.00009 -0.00165
O3 -0.00018 -0.00121 -0.00009
O4 0.00556 -0.00093 0.00057
O5 -0.00532 0.00940 -0.00972
O6 0.00136 0.00169 0.00003
O7 -0.00134 -0.00146 0.00172
O8 0.00203 -0.00079 -0.00040
O9 0.00156 -0.01006 0.02115
O10 -0.00085 0.00319 0.00030
O11 0.00083 0.00078 0.00108
O12 -0.00049 -0.00085 0.00050
O13 0.00129 -0.00046 -0.00200
O14 -0.00575 -0.00327 0.00010
O15 0.00008 0.00208 0.00132
O16 -0.00096 0.00202 -0.00146
O17 0.00088 0.00021 -0.00032
O18 -0.00039 0.00000 0.00124
O19 0.00057 -0.00087 -0.00048
O20 0.00142 0.00055 0.00157
O21 0.00202 -0.00019 0.00086
O22 0.00078 0.00093 0.00069
O23 -0.00022 0.00107 0.00103
O24 -0.00076 0.00006 0.00013
O25 0.01962 0.00223 0.00094
O26 -0.36341 -0.11297 -0.13626
O27 0.00053 -0.00118 -0.00066
O28 0.01718 -0.00569 -0.00189
O29 -0.00192 -0.00266 0.00073
O30 -0.00038 0.01875 0.01187
O31 0.01661 -0.01865 -0.00132
O32 0.00351 -0.00164 0.00013
O33 0.02517 0.01296 -0.02187
O34 -0.00249 0.01026 0.00155
O35 0.00267 -0.00011 -0.00099
O36 -0.02146 0.03978 0.00973
K1 0.00136 0.00048 -0.00003
K2 0.00031 0.00016 -0.00023
V1 0.00364 0.00593 -0.00184
V2 -0.00295 -0.00720 0.00373
V3 0.00449 0.00233 -0.00562
V4 -0.00777 0.00289 -0.00679
V5 -0.00222 -0.00131 -0.00277
V6 -0.00099 0.00115 -0.00369
V7 0.00250 -0.00271 0.01090
V8 -0.00203 0.00041 -0.00328
V9 -0.00291 0.00231 0.00369
V10 0.03215 -0.03539 -0.00494
V11 0.29560 0.09487 0.12548
V12 -0.02144 -0.00082 0.00478
Ag1 0.00021 -0.00029 -0.00068
Ag2 0.00118 -0.00119 -0.00215
Ag3 0.00000 -0.00311 0.00141
Ag4 0.00458 -0.00055 0.00219
Au1 -0.00016 0.00122 -0.00130
Au2 0.00062 -0.00032 -0.00021
Au3 -0.00079 -0.00094 0.00003
Au4 0.00187 0.00078 -0.00004
Tl1 -0.00106 -0.00081 -0.00084
Tl2 -0.00173 -0.00104 -0.00017

O26 moved by -0.01500 0.00000 0.00000; energy -164522.892976
O1 0.00189 0.00356 -0.00313
O2 0.00456 0.00307 0.00446
O3 -0.00019 0.00049 0.00029
O4 -0.00363 0.00096 -0.00119
O5 -0.00043 -0.00660 0.00712
O6 0.00156 -0.00015 0.00096
O7 0.00097 0.00294 -0.00232
O8 -0.00178 0.00054 0.00011
O9 0.00109 0.00816 -0.01977
O10 0.00166 -0.00394 -0.00062
O11 -0.00185 0.00121 -0.00170
O12 0.00058 0.00104 -0.00057
O13 -0.00218 -0.00199 0.00249
O14 0.00633 0.00162 -0.00023
O15 0.00028 -0.00065 -0.00171
O16 0.00329 -0.00460 0.00375
O17 0.00173 0.00075 0.00039
O18 -0.00013 -0.00006 0.00069
O19 -0.00064 0.00021 0.00296
O20 -0.00402 0.00182 -0.00446
O21 0.00013 0.00153 -0.00008
O22 0.00149 -0.00232 -0.00114
O23 -0.00050 0.00032 0.00015
O24 0.00033 -0.00066 0.00082
O25 -0.02479 -0.00375 -0.00462
O26 0.34510 0.10585 0.12349
O27 -0.00018 0.00062 0.00114
O28 -0.01482 0.00352 0.00194
O29 0.00355 0.00243 -0.00229
O30 0.00059 -0.02074 -0.00842
O31 -0.01808 0.01762 0.00146
O32 -0.00190 0.00021 -0.00069
O33 -0.02308 -0.01389 0.01975
O34 0.00344 -0.01064 -0.00332
O35 -0.00210 -0.00007 0.00075
O36 0.01921 -0.03849 -0.01073
K1 -0.00168 -0.00194 0.00036
K2 0.00056 -0.00056 -0.00024
V1 -0.00094 -0.00324 0.00332
V2 -0.00216 0.00240 -0.00671
V3 -0.00991 -0.00654 0.00284
V4 0.00487 -0.00445 0.01176
V5 0.00296 -0.00115 0.00381
V6 -0.00365 0.00193 0.00260
V7 -0.00206 0.00242 -0.00963
V8 0.00077 -0.00072 -0.00002
V9 0.00133 -0.00199 -0.00725
V10 -0.03094 0.03333 0.00753
V11 -0.27425 -0.08275 -0.11212
V12 0.01877 0.00718 -0.00526
Ag1 -0.00059 0.00011 0.00008
Ag2 -0.00115 0.00078 0.00267
Ag3 -0.00070 0.00263 -0.00171
Ag4 -0.00383 0.00018 -0.00170
Au1 0.00070 -0.00152 0.00196
Au2 0.00098 0.00048 -0.00006
Au3 0.00107 0.00094 0.00090
Au4 0.00019 -0.00043 0.00048
Tl1 0.00090 0.00150 0.00103
Tl2 0.00126 0.00155 -0.00036

O26 moved by -0.00058 0.01499 0.00000; energy -164522.894464
O1 0.00095 0.00019 0.00311
O2 -0.00134 -0.00036 -0.00082
O3 -0.00097 0.00089 -0.00069
O4 0.00377 -0.00046 0.00143
O5 -0.00304 0.02411 -0.01839
O6 0.00260 0.00126 0.00038
O7 0.00026 0.00023 -0.00267
O8 -0.00073 -0.00198 -0.00161
O9 -0.00487 -0.01005 0.00533
O10 -0.00012 0.00511 0.00046
O11 0.00027 0.00095 0.00068
O12 -0.00011 -0.00047 0.00034
O13 0.00125 0.00001 -0.00404
O14 0.00056 -0.00222 -0.00215
O15 -0.00024 0.00170 0.00021
O16 0.00707 -0.00496 0.00516
O17 0.00045 0.00022 -0.00100
O18 0.00025 -0.00009 0.00187
O19 -0.00032 -0.00218 0.00235
O20 -0.00113 0.00094 -0.00175
O21 0.00253 0.00054 -0.00098
O22 0.00092 0.00103 0.00135
O23 -0.00019 0.00131 0.00096
O24 -0.00120 0.00181 0.00043
O25 0.01890 0.00152 0.00433
O26 -0.09665 -0.15403 -0.04375
O27 -0.00089 -0.00025 0.00062
O28 0.00104 -0.00023 0.00145
O29 -0.00678 0.00057 0.01296
O30 0.00969 0.01329 0.01547
O31 -0.02312 0.00952 -0.00196
O32 0.00085 -0.00353 -0.00133
O33 0.01334 0.00298 -0.01549
O34 -0.00354 0.01944 0.00461
O35 0.00082 0.00217 -0.00023
O36 0.02360 0.02666 0.01819
K1 -0.00009 0.00166 0.00035
K2 0.00053 0.00013 -0.00005
V1 0.00389 0.00121 0.00882
V2 -0.00583 -0.00938 0.00721
V3 0.00073 0.00115 -0.00222
V4 -0.00179 0.00393 -0.00785
V5 0.00111 -0.00190 0.00088
V6 -0.00184 0.00349 -0.00656
V7 0.00104 -0.00322 0.00817
V8 -0.00476 -0.00154 -0.00237
V9 0.00360 0.00600 -0.00511
V10 0.01681 -0.04001 -0.01353
V11 0.06914 0.08475 0.05210
V12 -0.00754 -0.00066 0.00792
Ag1 0.00046 -0.00073 -0.00093
Ag2 0.00099 -0.00160 -0.00239
Ag3 0.00014 -0.00437 0.00121
Ag4 -0.01638 0.03008 -0.02592
Au1 -0.00169 0.00040 -0.00255
Au2 0.00037 -0.00062 -0.00043
Au3 -0.00222 -0.00045 -0.00063
Au4 0.00099 -0.00130 -0.00010
Tl1 -0.00065 -0.00117 -0.00072
Tl2 -0.00091 -0.00148 -0.00008

O26 moved by 0.00058 -0.01499 0.00000; energy -164522.894417
O1 0.00222 0.00356 -0.00201
O2 0.00246 0.00360 0.00368
O3 0.00062 -0.00161 0.00091
O4 -0.00190 0.00049 -0.00210
O5 -0.00272 -0.02235 0.01661
O6 0.00025 0.00028 0.00060
O7 -0.00063 0.00129 0.00210
O8 0.00104 0.00180 0.00136
O9 0.00767 0.00850 -0.00440
O10 0.00095 -0.00604 -0.00078
O11 -0.00130 0.00102 -0.00134
O12 0.00021 0.00068 -0.00044
O13 -0.00218 -0.00248 0.00465
O14 0.00016 0.00067 0.00200
O15 0.00062 -0.00030 -0.00063
O16 -0.00478 0.00222 -0.00281
O17 0.00220 0.00075 0.00109
O18 -0.00079 0.00003 0.00003
O19 0.00027 0.00156 0.00012
O20 -0.00150 0.00145 -0.00116
O21 -0.00038 0.00084 0.00173
O22 0.00136 -0.00250 -0.00185
O23 -0.00052 0.00006 0.00020
O24 0.00079 -0.00246 0.00054
O25 -0.02467 -0.00301 -0.00813
O26 0.09459 0.15843 0.04203
O27 0.00125 -0.00029 -0.00013
O28 0.00118 -0.00198 -0.00138
O29 0.00863 -0.00079 -0.01492
O30 -0.00979 -0.01525 -0.01219
O31 0.02175 -0.01027 0.00214
O32 0.00080 0.00216 0.00083
O33 -0.01180 -0.00424 0.01398
O34 0.00465 -0.02075 -0.00663
O35 -0.00027 -0.00242 -0.00001
O36 -0.02411 -0.02594 -0.01871
K1 0.00036 -0.00294 -0.00035
K2 0.00034 -0.00054 -0.00041
V1 -0.00130 0.00141 -0.00750
V2 0.00087 0.00478 -0.01047
V3 -0.00628 -0.00550 -0.00044
V4 -0.00103 -0.00559 0.01307
V5 -0.00038 -0.00055 0.00020
V6 -0.00283 -0.00043 0.00569
V7 -0.00076 0.00294 -0.00715
V8 0.00351 0.00124 -0.00093
V9 -0.00533 -0.00580 0.00153
V10 -0.01552 0.03829 0.01621
V11 -0.06500 -0.08350 -0.04879
V12 0.00513 0.00711 -0.00862
Ag1 -0.00086 0.00058 0.00037
Ag2 -0.00098 0.00120 0.00296
Ag3 -0.00087 0.00397 -0.00156
Ag4 0.01649 -0.02950 0.02521
Au1 0.00220 -0.00080 0.00316
Au2 0.00125 0.00081 0.00018
Au3 0.00262 0.00047 0.00161
Au4 0.00104 0.00175 0.00060
Tl1 0.00051 0.00190 0.00094
Tl2 0.00046 0.00202 -0.00046

O26 moved by -0.00367 -0.00545 0.01349; energy -164522.894936
O1 0.00174 0.00116 0.00309
O2 0.00177 0.00129 0.00315
O3 0.00021 -0.00121 -0.00021
O4 0.00180 0.00001 0.00019
O5 -0.00163 -0.01505 0.00386
O6 0.00122 0.00006 0.00058
O7 0.00003 -0.00064 0.00218
O8 -0.00073 -0.00114 -0.00009
O9 0.01651 -0.00111 0.01625
O10 0.00051 -0.00262 -0.00010
O11 -0.00081 0.00175 -0.00021
O12 -0.00036 0.00109 0.00087
O13 -0.00217 -0.00226 0.00129
O14 -0.00442 -0.00258 0.00270
O15 0.00013 0.00113 0.00068
O16 -0.00261 0.00298 -0.00338
O17 0.00129 -0.00052 0.00277
O18 0.00027 0.00011 0.00138
O19 -0.00043 -0.00024 0.00152
O20 0.00007 0.00076 0.00059
O21 -0.00014 -0.00110 0.00436
O22 0.00073 0.00094 0.00103
O23 -0.00053 0.00058 0.00068
O24 0.00031 -0.00187 0.00028
O25 -0.00107 -0.00020 -0.00241
O26 0.01137 0.04340 -0.07378
O27 0.00006 0.00019 -0.00019
O28 0.00200 -0.00028 -0.00261
O29 -0.00483 0.00689 0.00898
O30 -0.00073 0.00264 -0.00347
O31 0.00232 -0.00039 -0.00504
O32 -0.00037 -0.00039 -0.00125
O33 -0.01871 -0.00863 -0.00016
O34 0.00035 -0.00033 -0.00108
O35 0.00058 -0.00075 -0.00048
O36 0.00057 0.00367 -0.00388
K1 -0.00419 -0.00262 0.00342
K2 0.00045 0.00026 -0.00113
V1 0.00046 0.00407 0.00098
V2 -0.00160 0.00245 -0.00711
V3 -0.00266 -0.00021 -0.00965
V4 -0.00507 -0.00221 0.00168
V5 -0.00106 -0.00062 -0.00306
V6 -0.00122 0.00112 -0.00652
V7 0.00328 0.00491 -0.00360
V8 0.00162 0.00135 -0.00347
V9 0.00117 -0.00168 0.00059
V10 -0.00147 -0.00172 0.01822
V11 -0.01472 -0.00814 0.01688
V12 0.00194 0.00262 0.00398
Ag1 -0.00016 -0.00016 -0.00054
Ag2 0.00004 -0.00088 -0.00015
Ag3 -0.00048 0.00013 0.00049
Ag4 0.01560 -0.02605 0.02797
Au1 0.00212 0.00053 0.00250
Au2 0.00049 -0.00054 -0.00041
Au3 -0.00006 -0.00051 0.00054
Au4 0.00140 -0.00001 0.00021
Tl1 -0.00008 0.00025 -0.00022
Tl2 -0.00013 0.00034 0.00035

O26 moved by 0.00367 0.00545 -0.01349; energy -164522.894972
O1 0.00145 0.00259 -0.00196
O2 -0.00064 0.00192 -0.00029
O3 -0.00056 0.00048 0.00041
O4 0.00009 0.00002 -0.00086
O5 -0.00410 0.01714 -0.00612
O6 0.00167 0.00147 0.00040
O7 -0.00038 0.00216 -0.00281
O8 0.00100 0.00091 -0.00019
O9 -0.01325 -0.00048 -0.01490
O10 0.00033 0.00169 -0.00024
O11 -0.00024 0.00025 -0.00045
O12 0.00045 -0.00088 -0.00097
O13 0.00128 -0.00020 -0.00069
O14 0.00528 0.00104 -0.00293
O15 0.00024 0.00027 -0.00112
O16 0.00499 -0.00572 0.00585
O17 0.00135 0.00149 -0.00272
O18 -0.00081 -0.00018 0.00053
O19 0.00037 -0.00041 0.00097
O20 -0.00273 0.00163 -0.00353
O21 0.00230 0.00247 -0.00361
O22 0.00156 -0.00241 -0.00153
O23 -0.00018 0.00080 0.00049
O24 -0.00074 0.00128 0.00070
O25 -0.00492 -0.00136 -0.00142
O26 -0.00805 -0.04056 0.07395
O27 0.00030 -0.00075 0.00069
O28 0.00030 -0.00192 0.00270
O29 0.00672 -0.00737 -0.01096
O30 0.00104 -0.00427 0.00724
O31 -0.00428 -0.00012 0.00518
O32 0.00200 -0.00101 0.00073
O33 0.02085 0.00763 -0.00139
O34 0.00059 -0.00016 -0.00075
O35 -0.00004 0.00054 0.00025
O36 -0.00166 -0.00376 0.00268
K1 0.00412 0.00125 -0.00328
K2 0.00043 -0.00067 0.00067
V1 0.00214 -0.00140 0.00048
V2 -0.00344 -0.00705 0.00398
V3 -0.00286 -0.00408 0.00690
V4 0.00216 0.00050 0.00358
V5 0.00183 -0.00183 0.00419
V6 -0.00346 0.00197 0.00566
V7 -0.00307 -0.00530 0.00466
V8 -0.00292 -0.00168 0.00015
V9 -0.00286 0.00197 -0.00423
V10 0.00292 0.00063 -0.01515
V11 0.01396 0.00935 -0.01596
V12 -0.00444 0.00385 -0.00478
Ag1 -0.00022 -0.00001 -0.00005
Ag2 -0.00006 0.00049 0.00076
Ag3 -0.00023 -0.00052 -0.00085
Ag4 -0.01566 0.02697 -0.02846
Au1 -0.00164 -0.00090 -0.00194
Au2 0.00113 0.00073 0.00016
Au3 0.00036 0.00052 0.00040
Au4 0.00064 0.00041 0.00027
Tl1 -0.00006 0.00048 0.00045
Tl2 -0.00034 0.00019 -0.00089

O27 moved by 0.01500 0.00000 0.00000; energy -164522.894765
O1 0.00167 0.00195 -0.00084
O2 0.00056 0.00159 0.00130
O3 -0.00158 0.00143 0.00076
O4 0.00118 -0.00004 -0.00035
O5 -0.00156 0.00250 -0.00366
O6 0.00367 0.00164 0.00228
O7 0.00054 0.00068 -0.00060
O8 -0.00032 -0.00027 -0.00081
O9 0.00171 -0.00133 -0.00087
O10 0.00092 0.00111 0.00052
O11 -0.00048 0.00048 -0.00074
O12 0.00072 -0.00040 -0.00146
O13 -0.00147 -0.00273 0.00061
O14 0.00017 -0.00203 -0.00026
O15 -0.00064 0.00219 0.00043
O16 0.00119 -0.00157 0.00093
O17 0.00088 -0.00069 0.00280
O18 0.00105 -0.00019 0.00194
O19 -0.00237 -0.00507 0.00914
O20 -0.00180 0.00044 -0.00124
O21 0.00050 -0.00013 0.00052
O22 0.00236 -0.00150 0.00268
O23 0.00040 -0.00465 -0.00101
O24 0.00026 -0.00013 0.00057
O25 -0.00337 -0.00194 -0.00199
O26 0.00014 0.00017 -0.00157
O27 -0.10961 0.11192 0.01094
O28 -0.00006 -0.00206 -0.00054
O29 0.01152 -0.00652 0.00036
O30 0.00196 -0.00054 0.00216
O31 0.00750 -0.00819 -0.01489
O32 -0.02815 0.02042 -0.00458
O33 -0.00015 -0.00148 -0.00138
O34 0.00427 0.00136 -0.00224
O35 -0.00055 -0.00284 -0.00025
O36 -0.00003 -0.00157 -0.00110
K1 0.00048 -0.00084 0.00033
K2 0.00042 -0.00002 -0.00013
V1 0.00258 -0.00267 0.00567
V2 -0.00489 -0.00407 -0.00251
V3 -0.00297 -0.00120 -0.00035
V4 -0.00174 -0.00019 0.00380
V5 0.00305 -0.00117 -0.00252
V6 -0.00367 0.00410 -0.00678
V7 0.00070 0.00246 0.00095
V8 -0.00071 0.00350 -0.00030
V9 0.10510 -0.12476 -0.01823
V10 -0.00701 -0.00240 0.00568
V11 0.00081 0.00577 0.00292
V12 -0.00025 0.00788 0.00100
Ag1 0.01102 0.01590 0.01171
Ag2 0.00012 -0.00021 0.00020
Ag3 -0.00032 -0.00047 -0.00005
Ag4 0.00009 0.00005 0.00035
Au1 0.00005 -0.00060 0.00102
Au2 0.00049 -0.00043 -0.00045
Au3 -0.00032 -0.00069 -0.00002
Au4 0.00097 -0.00018 0.00053
Tl1 0.00025 0.00033 -0.00081
Tl2 0.00471 -0.00202 0.00048

O27 moved by -0.01500 0.00000 0.00000; energy -164522.894767
O1 0.00150 0.00179 0.00195
O2 0.00055 0.00161 0.00155
O3 0.00120 -0.00212 -0.00053
O4 0.00071 0.00006 -0.00030
O5 -0.00419 -0.00002 0.00128
O6 -0.00076 -0.00010 -0.00129
O7 -0.00089 0.00081 0.00003
O8 0.00061 0.00004 0.00053
O9 0.00116 -0.00029 0.00195
O10 -0.00009 -0.00194 -0.00084
O11 -0.00056 0.00151 0.00008
O12 -0.00064 0.00059 0.00140
O13 0.00053 0.00022 -0.00002
O14 0.00058 0.00045 0.00011
O15 0.00099 -0.00075 -0.00082
O16 0.00110 -0.00111 0.00140
O17 0.00177 0.00166 -0.00270
O18 -0.00157 0.00012 -0.00002
O19 0.00234 0.00421 -0.00637
O20 -0.00086 0.00193 -0.00166
O21 0.00162 0.00147 0.00024
O22 -0.00010 0.00012 -0.00320
O23 -0.00110 0.00594 0.00215
O24 -0.00067 -0.00056 0.00039
O25 -0.00214 0.00039 -0.00177
O26 -0.00058 0.00228 -0.00066
O27 0.10847 -0.11242 -0.01053
O28 0.00239 -0.00015 0.00057
O29 -0.00998 0.00653 -0.00214
O30 -0.00171 -0.00125 0.00145
O31 -0.00916 0.00772 0.01505
O32 0.02980 -0.02188 0.00414
O33 0.00190 0.00016 -0.00030
O34 -0.00338 -0.00191 0.00045
O35 0.00109 0.00255 0.00000
O36 -0.00112 0.00174 -0.00003
K1 -0.00018 -0.00043 -0.00032
K2 0.00045 -0.00038 -0.00033
V1 0.00005 0.00531 -0.00424
V2 -0.00017 -0.00064 -0.00062
V3 -0.00253 -0.00307 -0.00237
V4 -0.00110 -0.00144 0.00132
V5 -0.00223 -0.00124 0.00347
V6 -0.00109 -0.00106 0.00583
V7 -0.00043 -0.00266 0.00012
V8 -0.00050 -0.00374 -0.00297
V9 -0.10519 0.12566 0.01461
V10 0.00825 0.00135 -0.00268
V11 0.00131 -0.00307 -0.00044
V12 -0.00226 -0.00137 -0.00153
Ag1 -0.01144 -0.01660 -0.01269
Ag2 -0.00013 -0.00018 0.00039
Ag3 -0.00039 0.00007 -0.00031
Ag4 0.00088 -0.00069 0.00042
Au1 0.00045 0.00017 -0.00040
Au2 0.00113 0.00062 0.00019
Au3 0.00062 0.00071 0.00098
Au4 0.00105 0.00058 -0.00007
Tl1 -0.00038 0.00038 0.00101
Tl2 -0.00498 0.00235 -0.00086

O27 moved by -0.00058 0.01499 0.00000; energy -164522.891812
O1 0.00076 0.00139 0.00414
O2 0.00138 0.00205 0.00213
O3 0.00274 -0.00587 -0.00429
O4 0.00173 0.00039 0.00053
O5 -0.00569 -0.00103 0.00030
O6 -0.00167 -0.00039 -0.00216
O7 -0.00156 0.00288 -0.00303
O8 -0.00021 -0.00039 0.00085
O9 0.00078 -0.00128 0.00399
O10 -0.00017 -0.00207 -0.00116
O11 -0.00065 0.00180 0.00079
O12 0.00073 0.00284 0.00103
O13 0.00158 0.00468 -0.00473
O14 0.00028 0.00111 0.00007
O15 0.00181 -0.00311 -0.00206
O16 0.00027 0.00003 0.00105
O17 -0.00072 0.00158 -0.00472
O18 -0.00037 0.00030 -0.00037
O19 -0.00133 0.02325 -0.03385
O20 -0.00045 0.00340 -0.00276
O21 0.00239 0.00355 -0.00033
O22 0.00511 -0.00886 0.00248
O23 -0.01047 0.01784 0.00510
O24 -0.00068 0.01028 0.00152
O25 -0.00382 0.00112 0.00308
O26 -0.00115 0.00124 -0.00084
O27 0.12282 -0.50412 -0.12392
O28 0.00457 0.00157 0.00147
O29 -0.01295 -0.00288 -0.00458
O30 0.00129 -0.00339 0.00291
O31 -0.01432 -0.00959 0.02350
O32 0.04663 0.03442 0.02994
O33 -0.00569 0.01283 0.00088
O34 0.00715 -0.00783 -0.00584
O35 -0.00055 0.00636 0.00069
O36 -0.00204 0.00316 0.00093
K1 -0.00197 0.00023 -0.00259
K2 0.00017 -0.00068 -0.00040
V1 -0.00098 0.01100 -0.00421
V2 0.00086 -0.00058 0.00049
V3 -0.00235 -0.00528 -0.00425
V4 -0.00100 -0.00048 -0.00321
V5 -0.00641 -0.00409 0.01574
V6 0.00302 0.00742 0.00907
V7 0.00158 -0.01601 0.00381
V8 0.00128 -0.01318 -0.00354
V9 -0.14573 0.44233 0.09008
V10 0.00400 0.01326 0.00195
V11 0.00547 -0.00256 -0.00690
V12 -0.00172 -0.01730 -0.00484
Ag1 0.00214 0.00506 0.00459
Ag2 0.00048 0.00007 -0.00068
Ag3 -0.00049 -0.00173 0.00106
Ag4 0.00055 -0.00171 0.00063
Au1 -0.00132 0.00138 0.00218
Au2 -0.00028 -0.00035 -0.00100
Au3 -0.00068 -0.00065 0.00063
Au4 0.00058 0.00005 -0.00044
Tl1 -0.00119 0.00028 0.00108
Tl2 0.00647 -0.00367 0.00804

O27 moved by 0.00058 -0.01499 0.00000; energy -164522.891989
O1 0.00240 0.00235 -0.00301
O2 -0.00026 0.00116 0.00072
O3 -0.00307 0.00511 0.00450
O4 0.00021 -0.00035 -0.00116
O5 -0.00011 0.00349 -0.00270
O6 0.00455 0.00192 0.00314
O7 0.00118 -0.00136 0.00242
O8 0.00051 0.00017 -0.00112
O9 0.00208 -0.00036 -0.00287
O10 0.00100 0.00122 0.00084
O11 -0.00040 0.00022 -0.00142
O12 -0.00069 -0.00258 -0.00109
O13 -0.00248 -0.00711 0.00524
O14 0.00041 -0.00271 -0.00024
O15 -0.00142 0.00443 0.00164
O16 0.00206 -0.00271 0.00129
O17 0.00332 -0.00062 0.00477
O18 -0.00018 -0.00036 0.00229
O19 0.00131 -0.02365 0.03558
O20 -0.00215 -0.00102 -0.00015
O21 -0.00024 -0.00217 0.00104
O22 -0.00273 0.00731 -0.00287
O23 0.00987 -0.01661 -0.00404
O24 0.00021 -0.01086 -0.00052
O25 -0.00173 -0.00265 -0.00670
O26 0.00068 0.00119 -0.00142
O27 -0.10998 0.47031 0.11531
O28 -0.00216 -0.00374 -0.00141
O29 0.01471 0.00235 0.00270
O30 -0.00105 0.00158 0.00069
O31 0.01253 0.00837 -0.02309
O32 -0.04334 -0.03512 -0.02963
O33 0.00725 -0.01368 -0.00245
O34 -0.00611 0.00724 0.00395
O35 0.00108 -0.00643 -0.00092
O36 0.00086 -0.00295 -0.00204
K1 0.00224 -0.00148 0.00255
K2 0.00069 0.00027 -0.00007
V1 0.00355 -0.00824 0.00562
V2 -0.00589 -0.00411 -0.00359
V3 -0.00312 0.00091 0.00148
V4 -0.00186 -0.00116 0.00821
V5 0.00704 0.00171 -0.01452
V6 -0.00769 -0.00411 -0.01001
V7 -0.00125 0.01553 -0.00259
V8 -0.00253 0.01282 0.00030
V9 0.13072 -0.40753 -0.08405
V10 -0.00274 -0.01418 0.00121
V11 -0.00320 0.00528 0.00919
V12 -0.00077 0.02330 0.00417
Ag1 -0.00341 -0.00634 -0.00621
Ag2 -0.00047 -0.00047 0.00123
Ag3 -0.00020 0.00132 -0.00141
Ag4 0.00043 0.00106 0.00016
Au1 0.00178 -0.00172 -0.00154
Au2 0.00187 0.00050 0.00072
Au3 0.00095 0.00064 0.00033
Au4 0.00141 0.00037 0.00087
Tl1 0.00104 0.00043 -0.00089
Tl2 -0.00674 0.00385 -0.00840

O27 moved by -0.00367 -0.00545 0.01349; energy -164522.895216
O1 0.00148 0.00185 0.00068
O2 0.00086 0.00188 0.00178
O3 -0.00108 0.00086 0.00261
O4 0.00096 0.00015 -0.00025
O5 -0.00290 0.00160 -0.00163
O6 0.00263 0.00111 0.00175
O7 -0.00112 -0.00081 0.00365
O8 0.00089 0.00045 0.00064
O9 0.00091 -0.00032 0.00171
O10 0.00052 0.00040 0.00061
O11 -0.00083 0.00132 -0.00011
O12 -0.00044 0.00139 0.00155
O13 -0.00085 -0.00151 -0.00062
O14 0.00035 -0.00186 -0.00054
O15 -0.00016 0.00080 0.00045
O16 0.00005 -0.00212 0.00071
O17 0.00164 -0.00038 0.00261
O18 0.00044 -0.00036 0.00141
O19 0.00555 -0.02067 0.00623
O20 -0.00130 0.00066 -0.00085
O21 0.00097 -0.00052 0.00076
O22 0.00328 -0.00141 0.00167
O23 -0.00091 0.00234 -0.00012
O24 0.00039 -0.00406 0.00072
O25 -0.00224 -0.00108 -0.00265
O26 -0.00080 0.00180 -0.00165
O27 -0.00464 0.04213 -0.03925
O28 0.00023 -0.00163 -0.00049
O29 0.00375 0.00110 -0.00370
O30 -0.00142 0.00029 0.00058
O31 -0.00999 0.01421 0.00811
O32 -0.00587 -0.00120 -0.00646
O33 0.00170 -0.00259 -0.00211
O34 -0.00173 0.00168 -0.00006
O35 0.00036 -0.00158 -0.00029
O36 -0.00012 0.00017 -0.00057
K1 0.00025 -0.00102 0.00033
K2 0.00045 0.00004 -0.00054
V1 0.00280 0.00086 -0.00536
V2 -0.00347 -0.00284 -0.00412
V3 -0.00245 -0.00272 -0.00264
V4 -0.00125 -0.00190 0.00226
V5 0.00245 0.00162 -0.00733
V6 -0.00611 0.00329 -0.00185
V7 -0.00028 0.00512 0.00224
V8 0.00064 0.00021 -0.00102
V9 0.00544 -0.03833 0.02998
V10 0.00442 -0.00472 0.00451
V11 0.00050 -0.00123 0.00183
V12 -0.00059 0.00655 0.00089
Ag1 0.00096 0.00325 -0.00025
Ag2 -0.00013 -0.00044 -0.00071
Ag3 -0.00024 0.00070 -0.00028
Ag4 0.00056 0.00033 0.00084
Au1 0.00012 -0.00045 0.00037
Au2 0.00050 -0.00065 -0.00035
Au3 0.00051 0.00045 0.00054
Au4 0.00113 -0.00002 0.00055
Tl1 0.00022 0.00062 -0.00104
Tl2 0.00301 -0.00280 0.00432

O27 moved by 0.00367 0.00545 -0.01349; energy -164522.895212
O1 0.00170 0.00189 0.00044
O2 0.00024 0.00131 0.00105
O3 0.00069 -0.00155 -0.00229
O4 0.00094 -0.00013 -0.00040
O5 -0.00287 0.00088 -0.00075
O6 0.00026 0.00043 -0.00076
O7 0.00074 0.00230 -0.00423
O8 -0.00057 -0.00066 -0.00091
O9 0.00197 -0.00129 -0.00063
O10 0.00030 -0.00125 -0.00094
O11 -0.00020 0.00067 -0.00055
O12 0.00054 -0.00121 -0.00167
O13 -0.00008 -0.00100 0.00123
O14 0.00037 0.00028 0.00040
O15 0.00051 0.00063 -0.00085
O16 0.00224 -0.00055 0.00162
O17 0.00099 0.00136 -0.00253
O18 -0.00096 0.00030 0.00050
O19 -0.00574 0.02046 -0.00378
O20 -0.00131 0.00171 -0.00203
O21 0.00116 0.00188 0.00001
O22 -0.00105 -0.00001 -0.00218
O23 0.00016 -0.00095 0.00131
O24 -0.00080 0.00345 0.00025
O25 -0.00326 -0.00045 -0.00113
O26 0.00034 0.00066 -0.00059
O27 0.00408 -0.03930 0.03987
O28 0.00209 -0.00058 0.00052
O29 -0.00187 -0.00139 0.00196
O30 0.00162 -0.00205 0.00300
O31 0.00808 -0.01465 -0.00780
O32 0.00708 -0.00042 0.00564
O33 0.00009 0.00122 0.00042
O34 0.00267 -0.00222 -0.00178
O35 0.00021 0.00132 0.00004
O36 -0.00103 0.00001 -0.00057
K1 0.00006 -0.00024 -0.00031
K2 0.00042 -0.00045 0.00008
V1 -0.00018 0.00176 0.00672
V2 -0.00156 -0.00186 0.00101
V3 -0.00306 -0.00154 -0.00008
V4 -0.00160 0.00025 0.00287
V5 -0.00172 -0.00407 0.00839
V6 0.00144 -0.00023 0.00085
V7 0.00057 -0.00540 -0.00125
V8 -0.00184 -0.00048 -0.00228
V9 -0.00585 0.03467 -0.03385
V10 -0.00309 0.00365 -0.00143
V11 0.00161 0.00386 0.00067
V12 -0.00193 -0.00001 -0.00141
Ag1 -0.00116 -0.00317 -0.00007
Ag2 0.00013 0.00004 0.00132
Ag3 -0.00046 -0.00108 -0.00008
Ag4 0.00042 -0.00097 -0.00006
Au1 0.00040 0.00004 0.00021
Au2 0.00112 0.00085 0.00009
Au3 -0.00021 -0.00044 0.00042
Au4 0.00091 0.00041 -0.00008
Tl1 -0.00037 0.00009 0.00126
Tl2 -0.00338 0.00326 -0.00485

O28 moved by 0.01500 0.00000 0.00000; energy -164522.892675
O1 0.00281 0.00357 -0.00043
O2 0.00305 0.00424 0.00365
O3 0.00017 -0.00195 -0.00084
O4 -0.00441 -0.00019 -0.00133
O5 -0.00044 0.00438 -0.00520
O6 -0.00061 0.00026 0.00037
O7 0.00130 0.00178 -0.00035
O8 0.00004 0.00143 -0.00020
O9 0.00385 0.00126 -0.00156
O10 -0.00339 0.02002 0.00918
O11 -0.00003 -0.00143 -0.00174
O12 0.00060 -0.00037 0.00034
O13 0.00031 -0.00936 0.03652
O14 0.00280 0.00266 0.00469
O15 -0.00034 0.00184 0.00065
O16 -0.00658 0.00062 -0.00440
O17 0.00150 -0.00001 0.00571
O18 -0.00074 -0.00003 0.00071
O19 -0.00047 0.00065 0.00436
O20 -0.00158 0.00272 -0.00057
O21 -0.00024 -0.00031 0.00507
O22 0.00062 0.00047 0.00086
O23 -0.00088 -0.00090 0.00083
O24 0.00146 -0.00136 0.00233
O25 0.02498 0.01834 -0.02880
O26 0.01573 0.00171 0.00439
O27 -0.00105 0.00305 0.00022
O28 -0.38517 -0.07274 -0.11523
O29 0.00307 0.00132 -0.00029
O30 0.00047 -0.00144 0.00192
O31 0.00146 0.00110 -0.00049
O32 0.00494 0.00789 0.00421
O33 0.02622 0.01124 0.00806
O34 0.00112 0.00003 -0.00112
O35 0.02291 -0.04547 -0.00933
O36 0.00491 -0.00139 -0.00237
K1 0.00230 -0.00050 0.00021
K2 0.00051 -0.00034 -0.00059
V1 -0.00127 0.00039 0.00131
V2 0.00070 -0.01514 -0.00701
V3 -0.00660 -0.00268 -0.00354
V4 -0.00080 -0.00439 0.01964
V5 -0.00045 -0.00372 -0.00258
V6 -0.00057 -0.00079 -0.00477
V7 -0.00583 0.00074 -0.01399
V8 0.01058 0.00711 -0.01039
V9 -0.00410 -0.00697 -0.00548
V10 -0.00211 -0.00214 0.00481
V11 -0.02214 -0.00844 0.00544
V12 0.25290 0.00946 0.05883
Ag1 -0.00077 0.00072 -0.00087
Ag2 -0.00142 0.00126 -0.00066
Ag3 -0.00480 0.00174 0.00141
Ag4 -0.00381 -0.00118 0.00117
Au1 0.00081 -0.00102 -0.00026
Au2 0.00074 -0.00003 0.00094
Au3 0.00021 0.00155 -0.00109
Au4 0.06084 0.06401 0.03279
Tl1 0.00262 0.00297 0.00461
Tl2 0.00404 0.00381 0.00029

O28 moved by -0.01500 0.00000 0.00000; energy -164522.892518
O1 0.00036 0.00014 0.00154
O2 -0.00200 -0.00106 -0.00085
O3 -0.00054 0.00129 0.00108
O4 0.00648 0.00021 0.00067
O5 -0.00536 -0.00193 0.00283
O6 0.00349 0.00130 0.00062
O7 -0.00169 -0.00030 -0.00023
O8 0.00029 -0.00165 -0.00007
O9 -0.00101 -0.00293 0.00270
O10 0.00420 -0.02052 -0.00934
O11 -0.00102 0.00348 0.00112
O12 -0.00052 0.00057 -0.00044
O13 -0.00065 0.00708 -0.03657
O14 -0.00225 -0.00429 -0.00485
O15 0.00070 -0.00043 -0.00106
O16 0.00906 -0.00331 0.00681
O17 0.00113 0.00097 -0.00567
O18 0.00023 -0.00003 0.00121
O19 0.00042 -0.00131 -0.00189
O20 -0.00104 -0.00036 -0.00234
O21 0.00239 0.00167 -0.00437
O22 0.00167 -0.00193 -0.00135
O23 0.00016 0.00234 0.00035
O24 -0.00191 0.00073 -0.00143
O25 -0.03086 -0.02038 0.02589
O26 -0.01628 0.00062 -0.00666
O27 0.00140 -0.00359 0.00027
O28 0.41180 0.06601 0.12127
O29 -0.00132 -0.00162 -0.00149
O30 -0.00028 -0.00033 0.00168
O31 -0.00320 -0.00181 0.00063
O32 -0.00312 -0.00922 -0.00466
O33 -0.02520 -0.01274 -0.00994
O34 -0.00014 -0.00061 -0.00072
O35 -0.02291 0.04736 0.00965
O36 -0.00619 0.00160 0.00128
K1 -0.00199 -0.00087 -0.00018
K2 0.00036 -0.00007 0.00014
V1 0.00391 0.00227 0.00005
V2 -0.00581 0.01065 0.00399
V3 0.00117 -0.00158 0.00084
V4 -0.00219 0.00277 -0.01483
V5 0.00119 0.00130 0.00366
V6 -0.00412 0.00389 0.00387
V7 0.00624 -0.00104 0.01539
V8 -0.01207 -0.00753 0.00719
V9 0.00228 0.00726 0.00191
V10 0.00350 0.00117 -0.00179
V11 0.02470 0.01123 -0.00315
V12 -0.28176 -0.00413 -0.06794
Ag1 0.00040 -0.00090 0.00030
Ag2 0.00144 -0.00168 0.00126
Ag3 0.00427 -0.00221 -0.00178
Ag4 0.00516 0.00050 -0.00073
Au1 -0.00029 0.00064 0.00083
Au2 0.00090 0.00023 -0.00121
Au3 0.00010 -0.00155 0.00205
Au4 -0.05622 -0.05966 -0.03017
Tl1 -0.00284 -0.00229 -0.00452
Tl2 -0.00461 -0.00337 -0.00081

O28 moved by -0.00058 0.01499 0.00000; energy -164522.894333
O1 0.00183 0.00232 -0.00097
O2 -0.00058 0.00226 0.00052
O3 -0.00042 0.00075 0.00029
O4 0.00174 -0.00036 -0.00108
O5 -0.00256 0.00262 -0.00247
O6 0.00011 0.00058 -0.00018
O7 0.00023 0.00104 -0.00034
O8 0.00173 0.00075 -0.00024
O9 0.00190 -0.00065 0.00025
O10 0.00333 0.00105 0.00513
O11 -0.00048 0.00005 -0.00077
O12 0.00019 -0.00009 -0.00028
O13 -0.00210 -0.00365 -0.00510
O14 0.00012 -0.00114 -0.00101
O15 -0.00002 0.00117 0.00040
O16 0.00070 -0.00116 0.00069
O17 0.00129 0.00024 0.00156
O18 -0.00001 -0.00021 0.00128
O19 0.00031 -0.00126 0.00254
O20 -0.00089 0.00116 -0.00091
O21 0.00135 0.00091 -0.00070
O22 0.00107 -0.00072 0.00007
O23 -0.00064 0.00051 0.00039
O24 -0.00028 0.00010 0.00059
O25 0.00797 -0.00128 -0.00192
O26 -0.00540 0.00192 -0.00140
O27 -0.00073 0.00221 0.00045
O28 -0.05693 -0.16869 -0.04259
O29 0.00208 -0.00036 -0.00006
O30 -0.00098 -0.00019 0.00176
O31 -0.00048 -0.00015 -0.00060
O32 0.01028 0.00790 0.00644
O33 -0.00707 -0.00248 -0.00259
O34 0.00034 0.00090 -0.00064
O35 -0.02250 -0.00588 -0.00638
O36 0.00106 -0.00163 -0.00074
K1 -0.00069 0.01078 -0.00300
K2 0.00045 -0.00041 0.00026
V1 0.00011 -0.00063 0.00081
V2 0.00191 -0.00891 -0.00306
V3 -0.00212 -0.00213 0.00004
V4 -0.00301 -0.00128 0.00575
V5 -0.00027 -0.00160 -0.00071
V6 -0.00246 0.00257 -0.00185
V7 0.00029 -0.00130 0.00356
V8 0.00028 -0.00054 0.00079
V9 -0.00656 -0.00214 -0.00512
V10 0.00202 -0.00253 0.00200
V11 0.00319 0.00392 -0.00211
V12 -0.00901 0.04575 0.00357
Ag1 -0.00029 -0.00029 -0.00030
Ag2 -0.00007 0.00040 0.00023
Ag3 0.00022 -0.00031 0.00018
Ag4 0.00324 -0.00094 -0.00220
Au1 0.00110 0.00014 -0.00020
Au2 0.00094 0.00030 0.00084
Au3 0.00042 0.00082 -0.00071
Au4 0.07515 0.11992 0.05016
Tl1 -0.00024 0.00062 -0.00011
Tl2 -0.00014 -0.00073 -0.00015

O28 moved by 0.00058 -0.01499 0.00000; energy -164522.894386
O1 0.00133 0.00141 0.00212
O2 0.00172 0.00094 0.00235
O3 0.00008 -0.00148 -0.00008
O4 0.00015 0.00040 0.00045
O5 -0.00321 -0.00015 0.00009
O6 0.00278 0.00089 0.00117
O7 -0.00060 0.00047 -0.00024
O8 -0.00147 -0.00098 -0.00003
O9 0.00098 -0.00096 0.00082
O10 -0.00218 -0.00177 -0.00520
O11 -0.00057 0.00194 0.00013
O12 -0.00010 0.00030 0.00019
O13 0.00125 0.00108 0.00589
O14 0.00063 -0.00042 0.00091
O15 0.00038 0.00025 -0.00081
O16 0.00160 -0.00149 0.00167
O17 0.00134 0.00073 -0.00149
O18 -0.00050 0.00016 0.00064
O19 -0.00038 0.00064 -0.00008
O20 -0.00174 0.00123 -0.00198
O21 0.00079 0.00044 0.00149
O22 0.00121 -0.00073 -0.00056
O23 -0.00007 0.00085 0.00077
O24 -0.00014 -0.00074 0.00036
O25 -0.01347 -0.00019 -0.00179
O26 0.00503 0.00057 -0.00085
O27 0.00108 -0.00277 0.00003
O28 0.05130 0.16240 0.03799
O29 -0.00034 0.00009 -0.00172
O30 0.00123 -0.00160 0.00184
O31 -0.00126 -0.00053 0.00077
O32 -0.00884 -0.00951 -0.00710
O33 0.00911 0.00158 0.00115
O34 0.00064 -0.00150 -0.00122
O35 0.02255 0.00609 0.00636
O36 -0.00224 0.00183 -0.00037
K1 0.00113 -0.01307 0.00338
K2 0.00042 0.00000 -0.00073
V1 0.00253 0.00331 0.00056
V2 -0.00688 0.00423 -0.00006
V3 -0.00340 -0.00217 -0.00279
V4 0.00017 -0.00037 -0.00067
V5 0.00102 -0.00086 0.00178
V6 -0.00221 0.00050 0.00092
V7 -0.00004 0.00105 -0.00260
V8 -0.00150 0.00030 -0.00417
V9 0.00495 0.00238 0.00159
V10 -0.00071 0.00153 0.00104
V11 -0.00113 -0.00130 0.00463
V12 0.00943 -0.04022 -0.00394
Ag1 -0.00009 0.00013 -0.00028
Ag2 0.00008 -0.00080 0.00038
Ag3 -0.00088 -0.00008 -0.00054
Ag4 -0.00232 0.00026 0.00306
Au1 -0.00059 -0.00052 0.00081
Au2 0.00068 -0.00013 -0.00110
Au3 -0.00011 -0.00080 0.00164
Au4 -0.06831 -0.11420 -0.04649
Tl1 0.00005 0.00010 0.00034
Tl2 -0.00035 0.00130 -0.00041

O28 moved by -0.00367 -0.00545 0.01349; energy -164522.895144
O1 0.00049 -0.00018 0.00587
O2 0.00154 0.00144 0.00229
O3 -0.00012 -0.00060 -0.00013
O4 -0.00065 -0.00010 0.00062
O5 -0.00269 0.00152 -0.00244
O6 0.00218 0.00036 0.00036
O7 -0.00024 0.00041 0.00057
O8 -0.00109 -0.00092 -0.00015
O9 0.00012 -0.00156 0.00112
O10 0.00297 0.00291 -0.00961
O11 -0.00087 0.00164 0.00017
O12 0.00016 -0.00010 0.00022
O13 0.01647 -0.00141 0.01454
O14 0.00203 0.00045 0.00005
O15 0.00016 0.00113 0.00021
O16 0.00253 -0.00394 0.00502
O17 0.00179 0.00066 -0.00007
O18 -0.00027 0.00019 0.00113
O19 0.00022 0.00023 0.00106
O20 -0.00059 0.00153 -0.00050
O21 0.00182 0.00032 0.00315
O22 0.00123 0.00032 -0.00002
O23 -0.00004 -0.00026 0.00031
O24 -0.00005 -0.00078 0.00024
O25 -0.02411 -0.00713 0.00045
O26 -0.00414 0.00204 -0.00505
O27 0.00032 -0.00075 0.00005
O28 0.01689 0.03730 -0.04578
O29 0.00069 -0.00007 -0.00091
O30 -0.00016 -0.00065 0.00110
O31 -0.00144 -0.00040 -0.00038
O32 -0.00031 -0.00125 -0.00223
O33 0.00076 -0.00018 -0.00204
O34 0.00045 -0.00092 -0.00144
O35 0.00164 0.00331 -0.00477
O36 -0.00052 -0.00029 -0.00102
K1 0.00082 -0.00881 0.00295
K2 0.00056 0.00002 -0.00096
V1 0.00230 0.00216 0.00089
V2 -0.00362 -0.00214 -0.00128
V3 -0.00347 -0.00145 -0.00365
V4 0.00272 0.00234 -0.00482
V5 -0.00050 -0.00174 -0.00081
V6 -0.00225 -0.00003 -0.00086
V7 -0.00414 -0.00249 -0.00015
V8 -0.00149 0.00310 -0.01089
V9 -0.00017 0.00053 -0.00052
V10 0.00086 -0.00008 0.00306
V11 0.00622 0.00408 0.00591
V12 -0.00168 -0.00834 0.02884
Ag1 -0.00031 0.00013 -0.00050
Ag2 0.00023 -0.00031 0.00042
Ag3 -0.00037 -0.00031 0.00000
Ag4 -0.00083 0.00068 0.00599
Au1 0.00056 0.00044 0.00109
Au2 -0.00004 -0.00068 0.00068
Au3 0.00049 -0.00032 0.00199
Au4 -0.01294 -0.02130 0.01114
Tl1 0.00009 -0.00084 -0.00085
Tl2 -0.00022 0.00113 0.00036

O28 moved by 0.00367 0.00545 -0.01349; energy -164522.895141
O1 0.00268 0.00392 -0.00476
O2 -0.00042 0.00176 0.00057
O3 -0.00023 -0.00014 0.00034
O4 0.00247 0.00012 -0.00126
O5 -0.00307 0.00096 0.00004
O6 0.00068 0.00117 0.00063
O7 -0.00011 0.00109 -0.00116
O8 0.00137 0.00070 -0.00013
O9 0.00277 -0.00005 -0.00006
O10 -0.00196 -0.00353 0.00946
O11 -0.00017 0.00036 -0.00083
O12 -0.00007 0.00030 -0.00031
O13 -0.01774 -0.00122 -0.01391
O14 -0.00132 -0.00202 -0.00013
O15 0.00021 0.00029 -0.00062
O16 -0.00032 0.00140 -0.00285
O17 0.00084 0.00031 0.00017
O18 -0.00026 -0.00024 0.00078
O19 -0.00028 -0.00086 0.00144
O20 -0.00205 0.00086 -0.00240
O21 0.00029 0.00103 -0.00236
O22 0.00105 -0.00176 -0.00046
O23 -0.00070 0.00163 0.00087
O24 -0.00037 0.00015 0.00073
O25 0.01842 0.00561 -0.00439
O26 0.00380 0.00040 0.00288
O27 0.00003 0.00022 0.00044
O28 -0.01603 -0.03825 0.04579
O29 0.00108 -0.00019 -0.00086
O30 0.00038 -0.00114 0.00251
O31 -0.00028 -0.00027 0.00053
O32 0.00197 -0.00008 0.00173
O33 0.00129 -0.00082 0.00056
O34 0.00054 0.00034 -0.00042
O35 -0.00099 -0.00371 0.00451
O36 -0.00066 0.00052 -0.00011
K1 -0.00043 0.00716 -0.00290
K2 0.00031 -0.00043 0.00050
V1 0.00031 0.00052 0.00050
V2 -0.00140 -0.00260 -0.00186
V3 -0.00205 -0.00283 0.00091
V4 -0.00553 -0.00400 0.01003
V5 0.00125 -0.00072 0.00187
V6 -0.00241 0.00308 -0.00010
V7 0.00443 0.00225 0.00107
V8 0.00043 -0.00334 0.00756
V9 -0.00155 -0.00034 -0.00307
V10 0.00045 -0.00094 0.00000
V11 -0.00420 -0.00153 -0.00339
V12 0.00137 0.01482 -0.02890
Ag1 -0.00008 -0.00029 -0.00009
Ag2 -0.00025 -0.00008 0.00016
Ag3 -0.00036 -0.00008 -0.00035
Ag4 0.00200 -0.00138 -0.00541
Au1 -0.00004 -0.00085 -0.00051
Au2 0.00166 0.00086 -0.00093
Au3 -0.00019 0.00033 -0.00106
Au4 0.01389 0.02063 -0.01114
Tl1 -0.00022 0.00155 0.00109
Tl2 -0.00022 -0.00059 -0.00091

O29 moved by 0.01500 0.00000 0.00000; energy -164522.894361
O1 0.00137 0.00176 0.00103
O2 -0.00051 0.00026 -0.00032
O3 -0.00053 -0.00212 -0.00058
O4 0.00087 -0.00020 0.00001
O5 -0.00114 0.00999 -0.03387
O6 0.00397 0.00088 0.00024
O7 -0.00265 0.00283 -0.00462
O8 -0.00024 -0.00064 -0.00015
O9 0.00066 -0.00055 0.00021
O10 0.00032 0.00216 -0.00088
O11 -0.00049 0.00108 -0.00012
O12 0.00008 -0.00058 -0.00046
O13 0.00020 0.00092 -0.00106
O14 -0.00267 -0.00257 0.00076
O15 0.00091 -0.00103 -0.00152
O16 0.00388 -0.00052 0.00221
O17 -0.00197 -0.00069 -0.00102
O18 -0.00381 -0.00399 0.01436
O19 0.03323 0.02530 -0.03510
O20 0.00171 0.00199 -0.00184
O21 0.00120 0.00216 -0.00053
O22 -0.00170 -0.00539 -0.00601
O23 0.00041 0.00017 0.00059
O24 -0.00141 0.00216 0.00125
O25 -0.00458 -0.00037 0.00008
O26 -0.00294 -0.00658 -0.01144
O27 0.01112 -0.01396 0.00087
O28 0.00339 0.00022 0.00094
O29 -0.16470 -0.03554 0.05219
O30 0.03273 0.00410 -0.01194
O31 -0.00768 -0.00570 0.02579
O32 0.02164 0.02424 0.01767
O33 -0.00002 0.00582 0.00330
O34 -0.00520 0.01909 -0.00206
O35 -0.00039 0.00176 0.00016
O36 -0.00128 -0.00038 -0.00039
K1 -0.00192 0.00037 -0.00045
K2 0.00021 -0.00020 -0.00027
V1 0.00503 0.00498 -0.00066
V2 -0.00799 -0.00915 0.00956
V3 -0.00124 -0.00152 0.00034
V4 -0.00090 -0.00041 0.00120
V5 -0.00316 -0.00498 0.01435
V6 0.03858 0.00552 -0.01310
V7 0.00258 -0.00586 0.00158
V8 -0.00408 -0.00118 -0.00138
V9 0.00735 -0.02785 -0.02186
V10 0.05094 0.00811 0.00634
V11 0.01077 0.00314 0.00023
V12 -0.00052 -0.00449 -0.00289
Ag1 0.00188 0.00197 0.00013
Ag2 0.00001 0.00000 0.00107
Ag3 0.00074 -0.00086 0.00019
Ag4 -0.00017 0.00050 0.00026
Au1 -0.00852 0.00568 0.00147
Au2 0.00144 0.00108 -0.00097
Au3 -0.00070 -0.00171 -0.00080
Au4 0.00046 -0.00045 -0.00035
Tl1 -0.00070 0.00024 0.00006
Tl2 -0.00391 0.00101 -0.00176

O29 moved by -0.01500 0.00000 0.00000; energy -164522.894356
O1 0.00180 0.00199 0.00007
O2 0.00162 0.00292 0.00318
O3 0.00017 0.00141 0.00081
O4 0.00107 0.00024 -0.00063
O5 -0.00477 -0.00769 0.03198
O6 -0.00105 0.00065 0.00077
O7 0.00223 -0.00133 0.00403
O8 0.00052 0.00042 -0.00012
O9 0.00222 -0.00107 0.00090
O10 0.00050 -0.00302 0.00059
O11 -0.00055 0.00092 -0.00052
O12 -0.00001 0.00080 0.00036
O13 -0.00115 -0.00337 0.00159
O14 0.00330 0.00069 -0.00089
O15 -0.00055 0.00239 0.00109
O16 -0.00158 -0.00214 0.00013
O17 0.00422 0.00132 0.00151
O18 0.00309 0.00404 -0.01277
O19 -0.03266 -0.02524 0.03673
O20 -0.00439 0.00037 -0.00110
O21 0.00091 -0.00080 0.00127
O22 0.00381 0.00423 0.00586
O23 -0.00112 0.00119 0.00056
O24 0.00099 -0.00282 -0.00031
O25 -0.00096 -0.00117 -0.00376
O26 0.00253 0.00905 0.00921
O27 -0.01037 0.01290 -0.00039
O28 -0.00100 -0.00237 -0.00087
O29 0.16212 0.03602 -0.05788
O30 -0.03392 -0.00619 0.01615
O31 0.00576 0.00512 -0.02580
O32 -0.01931 -0.02485 -0.01773
O33 0.00165 -0.00692 -0.00495
O34 0.00643 -0.01969 0.00007
O35 0.00091 -0.00195 -0.00038
O36 0.00012 0.00057 -0.00073
K1 0.00220 -0.00164 0.00039
K2 0.00065 -0.00021 -0.00019
V1 -0.00243 -0.00234 0.00203
V2 0.00293 0.00458 -0.01301
V3 -0.00425 -0.00276 -0.00308
V4 -0.00198 -0.00123 0.00385
V5 0.00402 0.00256 -0.01312
V6 -0.04245 -0.00204 0.01246
V7 -0.00212 0.00564 -0.00038
V8 0.00285 0.00089 -0.00187
V9 -0.00474 0.02733 0.01955
V10 -0.05010 -0.00990 -0.00167
V11 -0.00857 -0.00045 0.00219
V12 -0.00193 0.01070 0.00228
Ag1 -0.00219 -0.00212 -0.00067
Ag2 0.00001 -0.00040 -0.00050
Ag3 -0.00144 0.00047 -0.00056
Ag4 0.00112 -0.00113 0.00053
Au1 0.00915 -0.00618 -0.00077
Au2 0.00016 -0.00094 0.00069
Au3 0.00102 0.00172 0.00173
Au4 0.00156 0.00082 0.00081
Tl1 0.00054 0.00048 0.00014
Tl2 0.00343 -0.00040 0.00117

O29 moved by -0.00058 0.01499 0.00000; energy -164522.894584
O1 0.00200 0.00170 0.00118
O2 0.00009 0.00100 -0.00016
O3 -0.00076 -0.00011 -0.00066
O4 0.00064 -0.00012 -0.00042
O5 -0.00162 0.00835 -0.02683
O6 0.00286 0.00097 -0.00056
O7 0.00000 0.00264 -0.00560
O8 -0.00090 -0.00112 -0.00141
O9 0.00208 -0.00222 0.00046
O10 0.00060 0.00117 -0.00159
O11 -0.00029 0.00060 -0.00025
O12 0.00035 -0.00061 -0.00047
O13 0.00216 -0.00021 0.00001
O14 0.00821 0.02624 -0.00673
O15 0.00064 0.00029 -0.00061
O16 0.00381 -0.00020 0.00268
O17 0.00573 0.00535 -0.00834
O18 -0.00915 -0.00042 -0.00513
O19 0.02121 0.00405 -0.01294
O20 0.00014 0.00212 -0.00148
O21 0.00330 0.00198 -0.00198
O22 0.00024 -0.00494 0.01353
O23 -0.00004 0.00113 0.00100
O24 -0.00185 0.00506 0.00297
O25 -0.00243 -0.00146 -0.00129
O26 -0.00268 0.00210 0.00677
O27 -0.00667 -0.00261 -0.00131
O28 0.00257 -0.00132 0.00039
O29 -0.02809 -0.13431 0.08193
O30 0.01291 -0.00460 0.00102
O31 -0.00702 -0.00713 -0.01354
O32 0.00118 -0.00158 -0.00077
O33 0.00419 0.00541 0.00531
O34 0.00714 0.03798 -0.01258
O35 0.00065 0.00050 -0.00022
O36 -0.00107 0.00080 -0.00035
K1 -0.00002 0.00015 0.00058
K2 0.00107 -0.00089 0.00045
V1 0.00338 0.00076 0.00603
V2 -0.00703 -0.00849 0.01248
V3 -0.00267 -0.00187 0.00066
V4 -0.00156 0.00035 0.00254
V5 -0.00260 -0.00387 0.00677
V6 -0.00602 0.02240 -0.00800
V7 -0.01052 -0.00889 -0.00320
V8 -0.00453 -0.00157 -0.00207
V9 -0.01082 0.02245 -0.00775
V10 0.01909 0.03773 -0.00986
V11 0.00061 0.00378 -0.00360
V12 -0.00474 0.00363 -0.00200
Ag1 0.00203 -0.00352 -0.00230
Ag2 0.00045 -0.00053 0.00016
Ag3 0.00087 -0.00213 0.00033
Ag4 0.00248 -0.00168 -0.00022
Au1 0.00040 0.00019 -0.00047
Au2 0.00074 -0.00053 -0.00043
Au3 -0.00082 -0.00341 -0.00287
Au4 0.00099 -0.00019 -0.00023
Tl1 0.00040 0.00052 0.00129
Tl2 -0.00132 -0.00084 -0.00029

O29 moved by 0.00058 -0.01499 0.00000; energy -164522.894587
O1 0.00118 0.00204 -0.00008
O2 0.00101 0.00217 0.00299
O3 0.00041 -0.00059 0.00089
O4 0.00127 0.00015 -0.00022
O5 -0.00418 -0.00599 0.02466
O6 0.00003 0.00057 0.00156
O7 -0.00037 -0.00116 0.00502
O8 0.00119 0.00089 0.00113
O9 0.00081 0.00058 0.00064
O10 0.00021 -0.00202 0.00129
O11 -0.00076 0.00140 -0.00040
O12 -0.00026 0.00082 0.00036
O13 -0.00306 -0.00227 0.00058
O14 -0.00746 -0.02715 0.00626
O15 -0.00028 0.00112 0.00020
O16 -0.00155 -0.00248 -0.00038
O17 -0.00328 -0.00451 0.00862
O18 0.00865 0.00034 0.00701
O19 -0.02123 -0.00490 0.01542
O20 -0.00279 0.00023 -0.00143
O21 -0.00115 -0.00063 0.00268
O22 0.00206 0.00357 -0.01413
O23 -0.00068 0.00026 0.00018
O24 0.00144 -0.00567 -0.00198
O25 -0.00307 -0.00009 -0.00244
O26 0.00219 0.00033 -0.00896
O27 0.00719 0.00209 0.00183
O28 -0.00020 -0.00089 -0.00034
O29 0.03090 0.13439 -0.08545
O30 -0.01293 0.00292 0.00256
O31 0.00520 0.00665 0.01330
O32 0.00030 0.00000 0.00012
O33 -0.00240 -0.00641 -0.00678
O34 -0.00648 -0.03992 0.01121
O35 -0.00008 -0.00072 -0.00001
O36 -0.00009 -0.00061 -0.00076
K1 0.00033 -0.00142 -0.00058
K2 -0.00020 0.00049 -0.00090
V1 -0.00079 0.00188 -0.00463
V2 0.00198 0.00384 -0.01574
V3 -0.00282 -0.00240 -0.00336
V4 -0.00131 -0.00200 0.00255
V5 0.00342 0.00145 -0.00571
V6 0.00157 -0.01954 0.00743
V7 0.01075 0.00870 0.00430
V8 0.00332 0.00127 -0.00119
V9 0.00917 -0.02187 0.00434
V10 -0.01854 -0.03863 0.01405
V11 0.00160 -0.00103 0.00598
V12 0.00214 0.00282 0.00139
Ag1 -0.00241 0.00330 0.00176
Ag2 -0.00046 0.00013 0.00044
Ag3 -0.00161 0.00176 -0.00072
Ag4 -0.00149 0.00104 0.00099
Au1 0.00016 -0.00058 0.00107
Au2 0.00088 0.00071 0.00017
Au3 0.00116 0.00347 0.00394
Au4 0.00105 0.00057 0.00070
Tl1 -0.00055 0.00019 -0.00109
Tl2 0.00087 0.00136 -0.00027

O29 moved by -0.00367 -0.00545 0.01349; energy -164522.892665
O1 0.00191 0.00278 -0.00158
O2 0.00097 0.00168 0.00524
O3 0.00170 -0.00338 0.00165
O4 0.00619 0.00165 0.00139
O5 -0.00577 -0.01577 0.05975
O6 -0.00093 -0.00079 0.00428
O7 -0.00499 -0.00573 0.01584
O8 0.00370 0.00234 0.00392
O9 0.00105 -0.00033 0.00687
O10 -0.00077 -0.00288 0.00533
O11 -0.00068 0.00270 -0.00009
O12 -0.00186 0.00435 0.00151
O13 -0.00317 -0.00259 -0.00077
O14 -0.00898 -0.02907 -0.00094
O15 -0.00154 0.00050 0.00009
O16 -0.00368 -0.00318 -0.00186
O17 -0.02385 -0.02397 0.03859
O18 0.03195 -0.00441 0.01608
O19 -0.04479 -0.02141 0.02137
O20 -0.00499 -0.00283 -0.00214
O21 -0.00090 -0.00190 0.00117
O22 -0.01046 0.03658 0.02656
O23 -0.00082 0.00016 -0.00037
O24 0.00206 -0.00824 -0.00348
O25 -0.00096 0.00030 0.00141
O26 0.00271 0.01558 0.01408
O27 0.00083 0.00103 -0.00319
O28 0.00060 -0.00061 0.00007
O29 0.10557 0.13674 -0.34777
O30 -0.03646 0.00050 0.00156
O31 0.02689 -0.00585 0.06194
O32 -0.00166 -0.00116 -0.00118
O33 0.00222 0.00185 -0.00686
O34 0.00165 -0.04911 -0.00227
O35 0.00044 -0.00059 0.00122
O36 -0.00056 0.00448 0.00076
K1 0.00121 -0.00206 -0.00202
K2 -0.00092 0.00228 -0.00117
V1 -0.00112 0.00722 -0.01780
V2 0.00814 0.01685 -0.04642
V3 -0.00115 -0.00397 -0.00712
V4 -0.00608 -0.00429 -0.00184
V5 0.01191 0.00735 -0.01024
V6 0.00316 -0.00758 0.08105
V7 0.01182 0.01140 0.01322
V8 0.00544 0.00236 0.00148
V9 -0.00469 -0.01071 0.02850
V10 -0.04674 -0.03842 0.04151
V11 -0.01017 -0.01004 -0.00408
V12 -0.00115 0.00253 0.00158
Ag1 -0.00049 -0.00127 0.00416
Ag2 0.00183 -0.00110 -0.00218
Ag3 -0.00170 0.00200 -0.00113
Ag4 -0.00014 -0.00080 0.00221
Au1 -0.00053 -0.00129 0.00193
Au2 -0.00217 -0.00497 -0.00091
Au3 0.00131 0.00367 0.00567
Au4 0.00091 -0.00005 0.00103
Tl1 -0.00334 -0.00092 -0.00531
Tl2 0.00201 0.00246 -0.00025

O29 moved by 0.00367 0.00545 -0.01349; energy -164522.892687
O1 0.00125 0.00095 0.00273
O2 0.00018 0.00157 -0.00237
O3 -0.00204 0.00268 -0.00147
O4 -0.00438 -0.00163 -0.00206
O5 -0.00004 0.01797 -0.06119
O6 0.00374 0.00234 -0.00333
O7 0.00465 0.00724 -0.01637
O8 -0.00339 -0.00253 -0.00419
O9 0.00182 -0.00126 -0.00590
O10 0.00162 0.00187 -0.00571
O11 -0.00038 -0.00073 -0.00057
O12 0.00198 -0.00418 -0.00161
O13 0.00220 0.00004 0.00142
O14 0.00960 0.02764 0.00094
O15 0.00191 0.00095 -0.00044
O16 0.00590 0.00050 0.00416
O17 0.02688 0.02525 -0.03905
O18 -0.03403 0.00446 -0.01451
O19 0.04555 0.02090 -0.01854
O20 0.00233 0.00525 -0.00069
O21 0.00297 0.00321 -0.00030
O22 0.01308 -0.03933 -0.02724
O23 0.00006 0.00125 0.00154
O24 -0.00244 0.00754 0.00443
O25 -0.00453 -0.00183 -0.00531
O26 -0.00319 -0.01300 -0.01639
O27 -0.00089 -0.00116 0.00364
O28 0.00167 -0.00163 -0.00006
O29 -0.09957 -0.13400 0.34984
O30 0.03520 -0.00199 0.00176
O31 -0.02764 0.00533 -0.06091
O32 0.00265 -0.00102 0.00008
O33 -0.00062 -0.00334 0.00506
O34 -0.00030 0.04733 -0.00017
O35 0.00013 0.00026 -0.00151
O36 -0.00057 -0.00437 -0.00191
K1 -0.00087 0.00076 0.00206
K2 0.00180 -0.00274 0.00071
V1 0.00371 -0.00463 0.01930
V2 -0.01315 -0.02145 0.04326
V3 -0.00442 -0.00032 0.00436
V4 0.00331 0.00264 0.00704
V5 -0.01115 -0.00977 0.01099
V6 -0.00692 0.01405 -0.09683
V7 -0.01138 -0.01133 -0.01229
V8 -0.00654 -0.00266 -0.00485
V9 0.00557 0.01200 -0.03085
V10 0.04126 0.03171 -0.02838
V11 0.01233 0.01285 0.00692
V12 -0.00133 0.00415 -0.00203
Ag1 0.00005 0.00099 -0.00484
Ag2 -0.00191 0.00074 0.00281
Ag3 0.00094 -0.00235 0.00076
Ag4 0.00103 0.00025 -0.00142
Au1 0.00128 0.00077 -0.00140
Au2 0.00385 0.00523 0.00066
Au3 -0.00098 -0.00361 -0.00460
Au4 0.00116 0.00048 -0.00054
Tl1 0.00330 0.00171 0.00564
Tl2 -0.00234 -0.00197 -0.00022

O30 moved by 0.01500 0.00000 0.00000; energy -164522.892578
O1 0.00176 0.00117 0.00231
O2 0.00042 0.00286 0.00271
O3 0.00258 -0.00157 0.00019
O4 0.00075 -0.00030 -0.00091
O5 -0.00756 -0.00882 0.03212
O6 -0.00240 0.00047 0.00016
O7 0.00018 -0.00094 0.00576
O8 0.00336 0.00189 0.00200
O9 0.00159 0.00057 0.00106
O10 -0.00032 -0.00329 0.00008
O11 -0.00063 0.00140 -0.00002
O12 0.00021 0.00013 0.00003
O13 0.00066 -0.00185 0.00083
O14 -0.00077 0.00005 0.00000
O15 0.00086 0.00136 0.00053
O16 0.00002 -0.00434 0.00192
O17 0.00435 0.00034 0.00344
O18 -0.00737 -0.00011 0.00003
O19 0.00276 0.00047 0.00010
O20 0.00248 0.00131 0.00410
O21 0.00237 0.00027 0.00110
O22 0.00131 -0.00086 -0.00117
O23 -0.00016 0.00189 0.00215
O24 0.00079 -0.00245 0.00006
O25 -0.00138 0.00063 -0.00300
O26 -0.00092 0.01087 0.00162
O27 0.00202 0.00096 -0.00045
O28 0.00156 -0.00220 -0.00062
O29 0.03447 0.01424 -0.02625
O30 -0.40545 0.08801 -0.14455
O31 0.02258 0.00801 0.00763
O32 0.02118 0.00276 0.00091
O33 0.00205 0.00027 -0.00057
O34 0.01474 -0.04035 -0.00901
O35 0.00202 0.00335 -0.00053
O36 -0.00016 0.00010 -0.00077
K1 0.00001 0.00010 0.00455
K2 0.00093 0.00015 -0.00087
V1 -0.00383 0.00358 -0.01063
V2 0.00296 0.00521 -0.01410
V3 -0.00394 -0.00239 -0.00282
V4 -0.00124 -0.00207 0.00186
V5 -0.01136 -0.00382 -0.00610
V6 -0.00333 -0.00150 0.01387
V7 -0.00116 0.00142 0.00080
V8 0.00005 0.00054 -0.00280
V9 -0.02191 -0.01014 -0.00098
V10 0.32413 -0.05276 0.10730
V11 0.00142 -0.00208 0.00172
V12 -0.00350 0.00164 0.00034
Ag1 -0.00190 0.00021 0.00025
Ag2 -0.00037 -0.00025 0.00011
Ag3 -0.00139 0.00096 -0.00052
Ag4 0.00260 0.00307 0.00149
Au1 0.02321 -0.01922 0.02050
Au2 0.00116 0.00049 -0.00016
Au3 0.00132 0.00511 0.00021
Au4 0.00195 0.00127 0.00100
Tl1 0.00023 0.00049 -0.00034
Tl2 -0.00599 -0.00628 0.00240

O30 moved by -0.01500 0.00000 0.00000; energy -164522.892710
O1 0.00142 0.00258 -0.00119
O2 0.00069 0.00036 0.00015
O3 -0.00291 0.00081 0.00003
O4 0.00115 0.00033 0.00026
O5 0.00115 0.01112 -0.03402
O6 0.00525 0.00106 0.00083
O7 -0.00057 0.00244 -0.00635
O8 -0.00301 -0.00208 -0.00223
O9 0.00128 -0.00216 0.00000
O10 0.00114 0.00238 -0.00041
O11 -0.00042 0.00061 -0.00063
O12 -0.00011 0.00008 -0.00013
O13 -0.00158 -0.00062 -0.00024
O14 0.00147 -0.00162 -0.00015
O15 -0.00048 0.00005 -0.00092
O16 0.00224 0.00162 0.00041
O17 -0.00171 0.00063 -0.00334
O18 0.00660 0.00003 0.00193
O19 -0.00280 -0.00110 0.00235
O20 -0.00522 0.00137 -0.00739
O21 -0.00024 0.00109 -0.00033
O22 0.00096 -0.00057 0.00068
O23 -0.00055 -0.00050 -0.00096
O24 -0.00121 0.00182 0.00090
O25 -0.00417 -0.00216 -0.00075
O26 0.00005 -0.00859 -0.00401
O27 -0.00165 -0.00152 0.00094
O28 0.00081 -0.00001 0.00066
O29 -0.03217 -0.01417 0.02382
O30 0.37872 -0.08600 0.13893
O31 -0.02364 -0.00839 -0.00723
O32 -0.01937 -0.00400 -0.00142
O33 -0.00039 -0.00143 -0.00102
O34 -0.01384 0.03854 0.00681
O35 -0.00147 -0.00357 0.00029
O36 -0.00099 0.00005 -0.00037
K1 0.00017 -0.00131 -0.00441
K2 -0.00007 -0.00055 0.00039
V1 0.00645 -0.00082 0.01182
V2 -0.00796 -0.00982 0.01091
V3 -0.00156 -0.00192 0.00011
V4 -0.00161 0.00040 0.00324
V5 0.01209 0.00148 0.00710
V6 -0.00109 0.00456 -0.01465
V7 0.00147 -0.00172 0.00030
V8 -0.00127 -0.00086 -0.00050
V9 0.01997 0.01023 -0.00248
V10 -0.29487 0.04662 -0.09289
V11 0.00103 0.00477 0.00076
V12 0.00093 0.00474 -0.00095
Ag1 0.00150 -0.00036 -0.00081
Ag2 0.00036 -0.00015 0.00048
Ag3 0.00067 -0.00131 0.00013
Ag4 -0.00164 -0.00370 -0.00074
Au1 -0.02368 0.02028 -0.02136
Au2 0.00046 -0.00031 -0.00011
Au3 -0.00096 -0.00492 0.00075
Au4 0.00009 -0.00087 -0.00053
Tl1 -0.00038 0.00023 0.00054
Tl2 0.00548 0.00687 -0.00298

O30 moved by -0.00058 0.01499 0.00000; energy -164522.894513
O1 0.00155 0.00184 0.00065
O2 0.00060 0.00106 0.00120
O3 0.00013 -0.00057 -0.00081
O4 0.00111 0.00003 -0.00001
O5 -0.00708 0.00224 -0.01165
O6 0.00162 0.00043 0.00019
O7 0.00008 0.00098 -0.00242
O8 -0.00142 -0.00106 -0.00150
O9 0.00179 -0.00243 0.00202
O10 0.00016 0.00027 -0.00039
O11 -0.00032 0.00108 -0.00021
O12 0.00000 0.00001 -0.00001
O13 -0.00045 -0.00063 0.00009
O14 0.00182 -0.00027 -0.00014
O15 -0.00020 0.00072 -0.00010
O16 0.00067 -0.00045 0.00041
O17 0.00137 0.00137 -0.00257
O18 0.00336 -0.00008 -0.00107
O19 0.00030 0.00004 0.00008
O20 -0.00546 -0.00655 -0.00300
O21 0.00117 0.00079 0.00005
O22 0.00109 -0.00176 -0.00054
O23 -0.00063 0.00181 0.00180
O24 -0.00094 0.00139 0.00073
O25 -0.00073 -0.00091 -0.00131
O26 0.01969 0.01603 0.01424
O27 0.00046 -0.00278 0.00067
O28 0.00061 -0.00037 0.00045
O29 0.00470 -0.00429 0.00144
O30 0.10344 -0.13882 0.06731
O31 -0.01264 -0.00713 -0.00464
O32 -0.01064 -0.00253 0.00156
O33 0.00187 -0.00019 -0.00225
O34 -0.02142 0.00861 -0.00579
O35 0.00047 0.00280 -0.00021
O36 -0.00106 0.00211 0.00028
K1 0.00056 0.00055 -0.00042
K2 0.00041 -0.00042 0.00019
V1 0.00284 0.00071 0.00612
V2 -0.00328 -0.00393 0.00377
V3 -0.00243 -0.00149 -0.00156
V4 -0.00186 -0.00003 0.00189
V5 0.00324 -0.00106 0.00279
V6 -0.00414 0.00167 0.00079
V7 -0.00068 -0.00226 0.00075
V8 0.00024 -0.00189 -0.00162
V9 0.00482 0.00495 -0.00343
V10 -0.04794 0.06220 -0.00848
V11 -0.00788 0.00046 -0.00263
V12 -0.00055 0.00078 -0.00049
Ag1 0.00037 -0.00016 -0.00090
Ag2 0.00010 -0.00037 0.00017
Ag3 -0.00009 -0.00145 0.00027
Ag4 0.00059 -0.00120 0.00100
Au1 -0.02821 0.06818 -0.05197
Au2 0.00085 0.00008 -0.00025
Au3 -0.00158 0.00097 -0.00025
Au4 0.00089 -0.00047 0.00004
Tl1 -0.00002 0.00007 0.00072
Tl2 -0.00133 0.00134 -0.00104

O30 moved by 0.00058 -0.01499 0.00000; energy -164522.894562
O1 0.00162 0.00190 0.00049
O2 0.00050 0.00212 0.00163
O3 -0.00051 -0.00015 0.00103
O4 0.00079 -0.00001 -0.00063
O5 0.00126 0.00031 0.00925
O6 0.00129 0.00111 0.00080
O7 -0.00045 0.00053 0.00181
O8 0.00171 0.00083 0.00123
O9 0.00109 0.00079 -0.00091
O10 0.00066 -0.00112 0.00006
O11 -0.00072 0.00092 -0.00044
O12 0.00009 0.00019 -0.00009
O13 -0.00046 -0.00184 0.00047
O14 -0.00110 -0.00131 -0.00002
O15 0.00058 0.00066 -0.00032
O16 0.00163 -0.00218 0.00194
O17 0.00123 -0.00041 0.00265
O18 -0.00394 0.00001 0.00299
O19 -0.00039 -0.00070 0.00241
O20 0.00245 0.00898 -0.00037
O21 0.00097 0.00057 0.00070
O22 0.00118 0.00033 0.00007
O23 -0.00009 -0.00043 -0.00064
O24 0.00052 -0.00201 0.00024
O25 -0.00476 -0.00063 -0.00242
O26 -0.01981 -0.01328 -0.01611
O27 -0.00011 0.00226 -0.00019
O28 0.00176 -0.00182 -0.00040
O29 -0.00302 0.00393 -0.00316
O30 -0.10030 0.13270 -0.05974
O31 0.01113 0.00636 0.00484
O32 0.01237 0.00115 -0.00209
O33 -0.00016 -0.00097 0.00060
O34 0.02290 -0.00935 0.00398
O35 0.00008 -0.00306 -0.00003
O36 -0.00010 -0.00189 -0.00139
K1 -0.00029 -0.00180 0.00047
K2 0.00045 0.00001 -0.00065
V1 -0.00016 0.00200 -0.00474
V2 -0.00177 -0.00077 -0.00686
V3 -0.00306 -0.00279 -0.00117
V4 -0.00099 -0.00161 0.00318
V5 -0.00239 -0.00133 -0.00166
V6 -0.00046 0.00142 -0.00179
V7 0.00097 0.00195 0.00037
V8 -0.00149 0.00158 -0.00168
V9 -0.00657 -0.00476 -0.00008
V10 0.04762 -0.06175 0.01066
V11 0.01000 0.00222 0.00501
V12 -0.00202 0.00564 -0.00008
Ag1 -0.00076 -0.00001 0.00032
Ag2 -0.00010 -0.00003 0.00041
Ag3 -0.00061 0.00106 -0.00063
Ag4 0.00039 0.00056 -0.00023
Au1 0.02674 -0.06577 0.04929
Au2 0.00077 0.00010 -0.00002
Au3 0.00200 -0.00104 0.00119
Au4 0.00114 0.00086 0.00042
Tl1 -0.00013 0.00064 -0.00052
Tl2 0.00083 -0.00086 0.00053

O30 moved by -0.00367 -0.00545 0.01349; energy -164522.894765
O1 0.00166 0.00158 0.00098
O2 0.00120 0.00181 0.00225
O3 -0.00033 -0.00092 0.00041
O4 0.00095 0.00035 0.00017
O5 0.01241 -0.00232 0.00803
O6 0.00170 0.00051 0.00063
O7 -0.00039 0.00039 0.00179
O8 0.00052 0.00030 0.00094
O9 0.00116 -0.00020 0.00053
O10 0.00051 -0.00091 0.00011
O11 -0.00067 0.00130 -0.00019
O12 -0.00014 0.00057 0.00018
O13 -0.00058 -0.00151 -0.00029
O14 -0.00134 -0.00206 -0.00040
O15 0.00034 0.00065 -0.00044
O16 0.00178 -0.00262 0.00156
O17 -0.00049 -0.00175 0.00432
O18 -0.00743 -0.00044 0.00618
O19 -0.00191 -0.00135 0.00280
O20 0.00346 0.00374 -0.00861
O21 0.00117 0.00009 0.00096
O22 0.00051 0.00165 0.00053
O23 -0.00016 -0.00051 -0.00091
O24 0.00005 -0.00132 0.00023
O25 -0.00271 -0.00063 -0.00178
O26 0.00178 0.00611 -0.00512
O27 -0.00008 0.00134 -0.00045
O28 0.00140 -0.00111 -0.00066
O29 -0.02139 -0.00345 0.00081
O30 -0.06041 0.07571 -0.10838
O31 0.00885 0.00461 0.00309
O32 0.00594 0.00010 -0.00465
O33 0.00061 -0.00056 -0.00168
O34 0.00391 -0.00262 -0.00686
O35 -0.00008 -0.00245 0.00018
O36 -0.00043 0.00025 -0.00069
K1 0.00048 -0.00152 0.00072
K2 0.00047 0.00035 -0.00097
V1 -0.00015 0.00204 -0.00255
V2 -0.00070 0.00079 -0.00853
V3 -0.00312 -0.00279 -0.00266
V4 -0.00107 -0.00152 0.00165
V5 -0.00049 -0.00137 -0.00150
V6 0.00671 0.00300 -0.00703
V7 0.00170 0.00148 0.00160
V8 -0.00151 0.00150 -0.00137
V9 0.00055 -0.00092 0.00329
V10 0.01748 -0.02464 0.04391
V11 0.00119 0.00002 0.00250
V12 -0.00164 0.00470 0.00102
Ag1 0.00004 -0.00044 -0.00017
Ag2 0.00006 -0.00024 0.00006
Ag3 -0.00042 0.00040 -0.00008
Ag4 0.00050 -0.00059 0.00106
Au1 0.02533 -0.05584 0.07193
Au2 0.00057 -0.00050 -0.00035
Au3 -0.00002 0.00020 0.00180
Au4 0.00093 0.00038 0.00046
Tl1 -0.00038 0.00036 -0.00117
Tl2 0.00208 0.00086 0.00088

O30 moved by 0.00367 0.00545 -0.01349; energy -164522.894680
O1 0.00152 0.00216 0.00015
O2 -0.00008 0.00139 0.00062
O3 -0.00004 0.00021 -0.00020
O4 0.00094 -0.00032 -0.00081
O5 -0.01790 0.00460 -0.00984
O6 0.00119 0.00102 0.00035
O7 0.00006 0.00109 -0.00234
O8 -0.00025 -0.00052 -0.00122
O9 0.00174 -0.00141 0.00055
O10 0.00032 0.00002 -0.00045
O11 -0.00037 0.00070 -0.00046
O12 0.00024 -0.00037 -0.00028
O13 -0.00033 -0.00097 0.00086
O14 0.00208 0.00049 0.00025
O15 0.00004 0.00075 0.00005
O16 0.00052 -0.00003 0.00077
O17 0.00313 0.00271 -0.00419
O18 0.00705 0.00037 -0.00445
O19 0.00188 0.00071 -0.00033
O20 -0.00647 -0.00117 0.00568
O21 0.00096 0.00127 -0.00019
O22 0.00177 -0.00310 -0.00101
O23 -0.00056 0.00188 0.00206
O24 -0.00048 0.00071 0.00075
O25 -0.00282 -0.00092 -0.00196
O26 -0.00236 -0.00379 0.00278
O27 0.00044 -0.00187 0.00094
O28 0.00096 -0.00108 0.00070
O29 0.02391 0.00327 -0.00246
O30 0.06546 -0.08252 0.11753
O31 -0.01084 -0.00544 -0.00301
O32 -0.00422 -0.00142 0.00413
O33 0.00108 -0.00061 0.00007
O34 -0.00300 0.00225 0.00499
O35 0.00062 0.00220 -0.00041
O36 -0.00073 -0.00008 -0.00044
K1 -0.00023 0.00032 -0.00059
K2 0.00040 -0.00076 0.00051
V1 0.00272 0.00057 0.00401
V2 -0.00432 -0.00537 0.00525
V3 -0.00241 -0.00150 -0.00007
V4 -0.00177 -0.00012 0.00344
V5 0.00117 -0.00103 0.00253
V6 -0.01154 0.00012 0.00609
V7 -0.00143 -0.00179 -0.00051
V8 0.00027 -0.00179 -0.00193
V9 -0.00238 0.00108 -0.00697
V10 -0.01859 0.02479 -0.04322
V11 0.00099 0.00270 -0.00007
V12 -0.00090 0.00171 -0.00158
Ag1 -0.00042 0.00028 -0.00042
Ag2 -0.00007 -0.00016 0.00053
Ag3 -0.00029 -0.00080 -0.00027
Ag4 0.00048 -0.00005 -0.00028
Au1 -0.02736 0.05915 -0.07481
Au2 0.00104 0.00068 0.00010
Au3 0.00033 -0.00019 -0.00081
Au4 0.00111 0.00001 0.00001
Tl1 0.00025 0.00035 0.00138
Tl2 -0.00250 -0.00033 -0.00140

O31 moved by 0.01500 0.00000 0.00000; energy -164522.894085
O1 0.00112 0.00223 0.00082
O2 0.00008 0.00152 0.00036
O3 -0.00007 -0.00856 0.00402
O4 0.00110 0.00041 0.00002
O5 0.02966 0.02377 -0.02740
O6 0.00345 0.00122 -0.00013
O7 -0.00998 0.00082 0.00646
O8 0.00307 -0.00611 0.01570
O9 0.00014 -0.00331 -0.01008
O10 0.00027 0.00104 -0.00044
O11 -0.00118 0.00156 -0.00022
O12 0.00028 0.00027 -0.00069
O13 -0.00022 0.00013 -0.00036
O14 -0.00128 -0.00091 0.00027
O15 0.00058 -0.00089 -0.00124
O16 0.00270 -0.00078 0.00180
O17 -0.00198 0.00028 -0.00470
O18 -0.00194 0.00038 0.00171
O19 -0.00458 0.01041 -0.01852
O20 0.00064 0.00254 -0.00103
O21 0.00070 0.00230 -0.00004
O22 0.00042 0.00003 -0.00006
O23 0.00026 -0.00016 0.00036
O24 -0.00085 0.00067 0.00101
O25 -0.00270 0.00363 0.00062
O26 0.01689 -0.02026 -0.00151
O27 0.00855 -0.01358 -0.01297
O28 0.00350 -0.00061 0.00022
O29 -0.00580 -0.00651 0.02506
O30 0.02295 -0.01182 0.01449
O31 -0.19827 -0.00829 0.03777
O32 0.02539 0.01234 -0.01302
O33 -0.00332 0.00329 0.00032
O34 -0.00084 0.00848 0.00254
O35 -0.00016 0.00091 0.00007
O36 -0.00099 -0.00657 -0.00317
K1 -0.00254 -0.00050 -0.00007
K2 -0.00012 -0.00016 -0.00073
V1 0.04554 0.00051 0.00240
V2 -0.00270 -0.00767 0.01206
V3 -0.00276 -0.00539 0.00183
V4 0.00134 -0.00258 -0.00001
V5 -0.00548 -0.00030 0.00429
V6 0.00504 0.00314 -0.00288
V7 0.00187 -0.00271 -0.00011
V8 -0.00308 -0.00034 -0.00174
V9 0.06282 -0.00305 -0.01804
V10 -0.00150 0.01453 -0.01816
V11 0.02070 0.01432 0.00716
V12 -0.00190 -0.00306 -0.00076
Ag1 0.00109 0.00100 0.00037
Ag2 0.00011 0.00020 0.00120
Ag3 0.00072 0.00020 -0.00011
Ag4 0.00007 0.00082 -0.00109
Au1 -0.00275 0.00009 -0.00191
Au2 0.00072 0.00003 -0.00006
Au3 0.00039 -0.00178 0.00001
Au4 0.00061 -0.00007 0.00002
Tl1 -0.00104 0.00080 -0.00028
Tl2 -0.00471 0.00217 -0.00139

O31 moved by -0.01500 0.00000 0.00000; energy -164522.894091
O1 0.00206 0.00152 0.00024
O2 0.00106 0.00168 0.00249
O3 -0.00043 0.00808 -0.00379
O4 0.00077 -0.00039 -0.00068
O5 -0.03614 -0.02191 0.02583
O6 -0.00057 0.00032 0.00113
O7 0.00989 0.00072 -0.00730
O8 -0.00272 0.00579 -0.01567
O9 0.00290 0.00161 0.01096
O10 0.00057 -0.00192 0.00010
O11 0.00015 0.00042 -0.00044
O12 -0.00017 -0.00010 0.00056
O13 -0.00071 -0.00257 0.00094
O14 0.00201 -0.00066 -0.00042
O15 -0.00020 0.00228 0.00078
O16 -0.00042 -0.00189 0.00052
O17 0.00463 0.00072 0.00475
O18 0.00136 -0.00044 0.00021
O19 0.00457 -0.01084 0.02059
O20 -0.00330 -0.00014 -0.00196
O21 0.00142 -0.00092 0.00074
O22 0.00185 -0.00148 -0.00042
O23 -0.00098 0.00153 0.00080
O24 0.00043 -0.00130 -0.00003
O25 -0.00289 -0.00522 -0.00433
O26 -0.01781 0.02332 -0.00071
O27 -0.00811 0.01265 0.01320
O28 -0.00116 -0.00157 -0.00016
O29 0.00764 0.00623 -0.02678
O30 -0.02327 0.01020 -0.01111
O31 0.20069 0.00778 -0.03305
O32 -0.02277 -0.01316 0.01214
O33 0.00494 -0.00461 -0.00181
O34 0.00193 -0.00929 -0.00444
O35 0.00068 -0.00110 -0.00029
O36 -0.00015 0.00667 0.00204
K1 0.00284 -0.00075 0.00003
K2 0.00099 -0.00025 0.00029
V1 -0.04390 0.00235 -0.00129
V2 -0.00244 0.00298 -0.01527
V3 -0.00279 0.00113 -0.00442
V4 -0.00415 0.00100 0.00519
V5 0.00619 -0.00222 -0.00287
V6 -0.00960 -0.00006 0.00196
V7 -0.00158 0.00238 0.00116
V8 0.00189 0.00002 -0.00148
V9 -0.06375 0.00378 0.01209
V10 -0.00062 -0.01717 0.01946
V11 -0.01881 -0.01097 -0.00471
V12 -0.00052 0.00937 0.00008
Ag1 -0.00146 -0.00114 -0.00093
Ag2 -0.00012 -0.00059 -0.00059
Ag3 -0.00145 -0.00062 -0.00027
Ag4 0.00090 -0.00147 0.00187
Au1 0.00320 -0.00048 0.00265
Au2 0.00090 0.00017 -0.00019
Au3 -0.00010 0.00184 0.00095
Au4 0.00143 0.00045 0.00044
Tl1 0.00092 -0.00010 0.00052
Tl2 0.00426 -0.00161 0.00078

O31 moved by -0.00058 0.01499 0.00000; energy -164522.894464
O1 0.00213 0.00034 0.00017
O2 -0.00032 -0.00054 0.00015
O3 -0.00873 0.02445 -0.01382
O4 0.00212 -0.00100 0.00007
O5 0.02143 0.00638 -0.01194
O6 0.00206 0.00125 -0.00007
O7 0.01175 0.00413 -0.01805
O8 -0.01036 -0.01131 -0.00456
O9 -0.00099 -0.00222 0.01820
O10 0.00038 0.00283 0.00037
O11 0.00036 0.00105 0.00031
O12 -0.00044 -0.00101 0.00026
O13 0.00129 -0.00012 -0.00206
O14 -0.00089 -0.00161 -0.00159
O15 0.00028 0.00167 -0.00079
O16 0.00202 -0.00113 0.00130
O17 0.00319 0.00243 -0.00431
O18 -0.00154 0.00006 0.00059
O19 0.00099 0.00090 -0.00389
O20 -0.00226 0.00109 -0.00371
O21 0.00300 0.00040 -0.00194
O22 0.00108 -0.00083 -0.00060
O23 -0.00011 0.00110 0.00084
O24 -0.00085 0.00246 -0.00022
O25 0.00387 0.00503 0.00476
O26 -0.01924 0.01128 -0.00250
O27 -0.00808 -0.00905 0.01087
O28 0.00255 -0.00087 0.00044
O29 -0.00421 -0.00710 -0.01225
O30 0.00744 -0.00695 0.00655
O31 -0.00076 -0.14929 0.08131
O32 0.01063 0.00127 -0.00406
O33 0.00544 0.02637 -0.01633
O34 0.00504 0.00328 0.00230
O35 0.00002 0.00297 0.00054
O36 -0.00240 0.01766 0.00631
K1 0.00095 0.00093 -0.00080
K2 0.00138 -0.00010 0.00112
V1 -0.01570 0.05882 -0.02893
V2 -0.00557 -0.00678 0.00460
V3 -0.00064 0.00439 -0.00243
V4 -0.00510 0.00487 -0.00212
V5 0.00000 -0.00649 0.01180
V6 -0.00286 0.00030 0.00380
V7 -0.00050 -0.00368 0.01067
V8 -0.00223 -0.00100 0.00017
V9 0.00288 0.03180 -0.00477
V10 0.00050 0.03299 -0.00608
V11 0.00375 -0.02767 -0.01851
V12 -0.00703 -0.00174 0.00033
Ag1 0.00003 -0.00063 -0.00091
Ag2 0.00035 -0.00120 -0.00084
Ag3 -0.00122 -0.00517 -0.00050
Ag4 0.00131 -0.00114 0.00186
Au1 -0.00003 0.00102 0.00030
Au2 0.00094 0.00014 -0.00025
Au3 0.00018 -0.00146 0.00009
Au4 0.00070 -0.00084 -0.00016
Tl1 0.00085 -0.00191 0.00108
Tl2 0.00114 -0.00077 -0.00215

O31 moved by 0.00058 -0.01499 0.00000; energy -164522.894479
O1 0.00103 0.00339 0.00099
O2 0.00143 0.00373 0.00269
O3 0.00871 -0.02601 0.01454
O4 -0.00021 0.00103 -0.00070
O5 -0.02735 -0.00376 0.00960
O6 0.00084 0.00028 0.00105
O7 -0.01217 -0.00271 0.01759
O8 0.01083 0.01129 0.00428
O9 0.00386 0.00047 -0.01710
O10 0.00042 -0.00365 -0.00068
O11 -0.00141 0.00095 -0.00096
O12 0.00053 0.00121 -0.00036
O13 -0.00220 -0.00236 0.00261
O14 0.00159 -0.00002 0.00142
O15 0.00008 -0.00024 0.00040
O16 0.00028 -0.00155 0.00104
O17 -0.00056 -0.00148 0.00443
O18 0.00103 -0.00013 0.00136
O19 -0.00097 -0.00171 0.00666
O20 -0.00038 0.00127 0.00082
O21 -0.00085 0.00095 0.00268
O22 0.00120 -0.00058 0.00015
O23 -0.00062 0.00031 0.00034
O24 0.00042 -0.00304 0.00116
O25 -0.00923 -0.00640 -0.00840
O26 0.01834 -0.00879 0.00021
O27 0.00846 0.00851 -0.01038
O28 -0.00018 -0.00133 -0.00039
O29 0.00609 0.00660 0.01084
O30 -0.00717 0.00507 -0.00291
O31 -0.00005 0.14764 -0.08457
O32 -0.00900 -0.00276 0.00345
O33 -0.00360 -0.02681 0.01426
O34 -0.00418 -0.00399 -0.00426
O35 0.00056 -0.00319 -0.00078
O36 0.00115 -0.01690 -0.00725
K1 -0.00066 -0.00218 0.00082
K2 -0.00052 -0.00030 -0.00159
V1 0.01850 -0.05665 0.03268
V2 0.00053 0.00208 -0.00772
V3 -0.00485 -0.00867 -0.00028
V4 0.00230 -0.00653 0.00715
V5 0.00081 0.00409 -0.01087
V6 -0.00182 0.00279 -0.00484
V7 0.00078 0.00339 -0.00941
V8 0.00100 0.00069 -0.00347
V9 -0.00501 -0.03125 0.00129
V10 0.00027 -0.03370 0.00896
V11 -0.00198 0.03112 0.02106
V12 0.00439 0.00816 -0.00085
Ag1 -0.00042 0.00045 0.00032
Ag2 -0.00034 0.00079 0.00139
Ag3 0.00055 0.00478 0.00017
Ag4 -0.00032 0.00049 -0.00107
Au1 0.00053 -0.00141 0.00029
Au2 0.00067 0.00003 -0.00002
Au3 0.00013 0.00149 0.00086
Au4 0.00134 0.00122 0.00062
Tl1 -0.00103 0.00264 -0.00091
Tl2 -0.00161 0.00125 0.00164

O31 moved by -0.00367 -0.00545 0.01349; energy -164522.892781
O1 0.00094 0.00217 0.00669
O2 -0.00039 0.00264 0.00264
O3 0.01018 -0.03652 -0.00391
O4 0.00289 0.00159 0.00050
O5 -0.05093 -0.01970 0.01043
O6 0.00018 -0.00047 0.00147
O7 -0.01967 -0.00918 0.03482
O8 0.02368 0.01386 0.01559
O9 -0.00773 0.01659 0.02359
O10 -0.00045 -0.00383 -0.00006
O11 -0.00125 0.00257 -0.00003
O12 -0.00142 0.00371 0.00307
O13 -0.00213 -0.00398 0.00146
O14 0.00151 -0.00297 0.00088
O15 -0.00083 0.00082 0.00303
O16 0.00118 -0.00169 0.00188
O17 -0.00247 -0.00611 0.01477
O18 0.00314 -0.00115 0.00463
O19 0.00225 -0.01698 0.03378
O20 -0.00016 -0.00038 0.00335
O21 -0.00054 -0.00181 0.00725
O22 0.00121 0.00274 0.00308
O23 -0.00176 0.00234 0.00130
O24 0.00032 -0.00313 0.00037
O25 -0.00164 0.00205 -0.00860
O26 0.00104 0.00110 -0.00674
O27 -0.01232 0.02621 0.01221
O28 -0.00040 -0.00193 -0.00102
O29 0.02722 -0.00723 0.05928
O30 -0.00151 -0.00003 0.00019
O31 0.07916 0.13363 -0.34069
O32 -0.02277 -0.01725 -0.00604
O33 0.00134 -0.02485 0.00425
O34 0.00084 0.00223 -0.00327
O35 0.00214 -0.00351 -0.00155
O36 -0.00025 -0.00176 -0.00246
K1 0.00000 -0.00239 0.00314
K2 -0.00113 0.00049 -0.00330
V1 0.02559 -0.05467 0.09169
V2 0.00234 0.00652 -0.01665
V3 0.00133 -0.00448 -0.01381
V4 -0.00305 -0.01091 0.00028
V5 0.00649 0.01058 -0.03165
V6 -0.00059 0.00644 -0.02054
V7 0.00188 0.00774 -0.00648
V8 0.00111 0.00069 -0.00837
V9 -0.05073 -0.00386 0.05888
V10 -0.01346 -0.01618 0.03557
V11 -0.00261 -0.00295 0.02478
V12 -0.00055 0.01182 0.00748
Ag1 -0.00115 -0.00266 -0.00239
Ag2 0.00052 -0.00052 -0.00046
Ag3 0.00083 0.00334 0.00223
Ag4 0.00028 0.00047 0.00087
Au1 0.00160 0.00066 -0.00094
Au2 -0.00026 -0.00150 -0.00077
Au3 0.00017 -0.00021 0.00052
Au4 0.00200 0.00141 0.00069
Tl1 -0.00221 0.00272 -0.00285
Tl2 0.00099 -0.00233 0.00598

O31 moved by 0.00367 0.00545 -0.01349; energy -164522.892768
O1 0.00221 0.00160 -0.00554
O2 0.00150 0.00057 0.00018
O3 -0.01025 0.03460 0.00360
O4 -0.00101 -0.00152 -0.00114
O5 0.04417 0.02188 -0.01295
O6 0.00275 0.00199 -0.00047
O7 0.01908 0.01055 -0.03502
O8 -0.02250 -0.01349 -0.01544
O9 0.01051 -0.01778 -0.02242
O10 0.00127 0.00294 -0.00029
O11 0.00018 -0.00055 -0.00063
O12 0.00151 -0.00348 -0.00316
O13 0.00119 0.00153 -0.00086
O14 -0.00082 0.00139 -0.00099
O15 0.00121 0.00053 -0.00347
O16 0.00117 -0.00095 0.00049
O17 0.00511 0.00710 -0.01472
O18 -0.00373 0.00111 -0.00271
O19 -0.00231 0.01650 -0.03165
O20 -0.00240 0.00280 -0.00620
O21 0.00265 0.00319 -0.00647
O22 0.00106 -0.00418 -0.00356
O23 0.00106 -0.00100 -0.00014
O24 -0.00076 0.00253 0.00062
O25 -0.00410 -0.00374 0.00470
O26 -0.00113 0.00090 0.00450
O27 0.01289 -0.02785 -0.01193
O28 0.00280 -0.00025 0.00107
O29 -0.02640 0.00687 -0.06215
O30 0.00240 -0.00207 0.00375
O31 -0.08807 -0.13020 0.34073
O32 0.02534 0.01640 0.00579
O33 0.00025 0.02401 -0.00573
O34 0.00018 -0.00251 0.00152
O35 -0.00158 0.00326 0.00132
O36 -0.00089 0.00148 0.00114
K1 0.00020 0.00111 -0.00312
K2 0.00196 -0.00090 0.00279
V1 -0.02075 0.05183 -0.08007
V2 -0.00743 -0.01125 0.01365
V3 -0.00681 0.00010 0.01113
V4 0.00034 0.00903 0.00491
V5 -0.00585 -0.01297 0.03264
V6 -0.00404 -0.00341 0.01955
V7 -0.00154 -0.00806 0.00750
V8 -0.00240 -0.00098 0.00502
V9 0.05515 0.00588 -0.07116
V10 0.01289 0.01508 -0.03357
V11 0.00485 0.00722 -0.02171
V12 -0.00190 -0.00550 -0.00820
Ag1 0.00083 0.00256 0.00183
Ag2 -0.00052 0.00015 0.00110
Ag3 -0.00145 -0.00365 -0.00254
Ag4 0.00068 -0.00108 -0.00014
Au1 -0.00121 -0.00103 0.00149
Au2 0.00188 0.00168 0.00052
Au3 0.00015 0.00015 0.00041
Au4 0.00003 -0.00101 -0.00022
Tl1 0.00201 -0.00192 0.00302
Tl2 -0.00162 0.00290 -0.00654

O32 moved by 0.01500 0.00000 0.00000; energy -164522.892944
O1 0.00092 0.00162 0.00063
O2 0.00293 0.00156 0.00334
O3 -0.00009 -0.00023 -0.00089
O4 0.00075 0.00065 0.00079
O5 -0.00101 0.00169 -0.00194
O6 0.00203 -0.00028 0.00063
O7 0.00038 0.00193 -0.00310
O8 -0.00391 -0.00200 0.00008
O9 0.00112 -0.00123 -0.00078
O10 0.00092 0.00016 0.00020
O11 -0.00088 0.00171 0.00012
O12 -0.00017 0.00116 0.00061
O13 -0.00308 0.00462 -0.00639
O14 0.00072 -0.00196 -0.00002
O15 0.00099 -0.00052 -0.00051
O16 0.00152 -0.00095 0.00118
O17 0.00003 -0.00039 0.00264
O18 -0.00172 -0.00028 0.00411
O19 0.00189 -0.00984 0.02687
O20 -0.00568 0.00163 -0.00900
O21 -0.00023 -0.00053 0.00151
O22 0.00190 -0.00088 0.00186
O23 -0.00191 0.00378 0.00068
O24 -0.00027 -0.00079 0.00032
O25 -0.00541 -0.00346 -0.00248
O26 0.00249 0.00138 -0.00164
O27 -0.02818 0.04312 0.00301
O28 0.00520 0.00865 0.00380
O29 0.02124 0.00110 0.00276
O30 0.02050 -0.01176 0.00868
O31 0.02303 0.01031 -0.01556
O32 -0.34977 -0.12994 -0.16347
O33 0.01550 -0.01525 -0.00226
O34 0.00277 -0.00179 -0.00251
O35 -0.00292 0.00603 0.00129
O36 -0.00037 -0.00122 -0.00140
K1 0.00476 -0.00015 0.00588
K2 0.00022 0.00008 -0.00075
V1 0.00485 -0.00021 0.00989
V2 -0.00317 -0.00186 -0.00288
V3 -0.00366 -0.00378 -0.00311
V4 0.00022 -0.00062 -0.00016
V5 0.00641 0.00196 -0.00385
V6 -0.00322 0.00413 -0.00846
V7 0.00353 0.00410 -0.00105
V8 -0.00077 -0.00409 0.00126
V9 0.30306 0.11166 0.13925
V10 -0.02028 -0.00140 0.00309
V11 -0.00078 0.00375 0.00657
V12 0.01735 -0.02094 -0.00509
Ag1 -0.00141 -0.00193 -0.00189
Ag2 0.00026 -0.00017 -0.00024
Ag3 -0.00023 -0.00060 0.00036
Ag4 -0.00088 -0.00043 0.00149
Au1 -0.00890 0.00496 0.00455
Au2 -0.00001 -0.00083 -0.00083
Au3 -0.00031 -0.00031 0.00029
Au4 -0.00140 -0.00104 -0.00069
Tl1 -0.00054 -0.00009 -0.00042
Tl2 0.00370 0.00002 0.00369

O32 moved by -0.01500 0.00000 0.00000; energy -164522.892828
O1 0.00228 0.00214 0.00049
O2 -0.00181 0.00165 -0.00048
O3 -0.00026 -0.00052 0.00110
O4 0.00113 -0.00063 -0.00145
O5 -0.00480 0.00076 -0.00038
O6 0.00085 0.00182 0.00037
O7 -0.00073 -0.00038 0.00245
O8 0.00430 0.00185 -0.00037
O9 0.00178 -0.00035 0.00185
O10 -0.00009 -0.00103 -0.00053
O11 -0.00015 0.00027 -0.00079
O12 0.00026 -0.00096 -0.00071
O13 0.00212 -0.00731 0.00713
O14 0.00000 0.00039 -0.00010
O15 -0.00056 0.00188 0.00008
O16 0.00076 -0.00173 0.00116
O17 0.00257 0.00136 -0.00256
O18 0.00084 0.00025 -0.00210
O19 -0.00159 0.00947 -0.02448
O20 0.00315 0.00078 0.00610
O21 0.00236 0.00190 -0.00072
O22 0.00036 -0.00055 -0.00234
O23 0.00120 -0.00245 0.00048
O24 -0.00014 0.00015 0.00065
O25 0.00003 0.00186 -0.00146
O26 -0.00292 0.00112 -0.00059
O27 0.02978 -0.04467 -0.00225
O28 -0.00288 -0.01078 -0.00371
O29 -0.01969 -0.00135 -0.00458
O30 -0.02003 0.00972 -0.00500
O31 -0.02512 -0.01119 0.01614
O32 0.36974 0.14009 0.17495
O33 -0.01392 0.01435 0.00063
O34 -0.00178 0.00117 0.00063
O35 0.00353 -0.00637 -0.00156
O36 -0.00077 0.00141 0.00027
K1 -0.00411 -0.00116 -0.00534
K2 0.00065 -0.00048 0.00028
V1 -0.00240 0.00286 -0.00857
V2 -0.00186 -0.00280 -0.00026
V3 -0.00187 -0.00052 0.00037
V4 -0.00309 -0.00105 0.00540
V5 -0.00590 -0.00446 0.00491
V6 -0.00120 -0.00112 0.00765
V7 -0.00329 -0.00436 0.00202
V8 -0.00043 0.00385 -0.00463
V9 -0.32414 -0.12280 -0.15639
V10 0.02165 0.00039 -0.00010
V11 0.00277 -0.00114 -0.00409
V12 -0.01981 0.02816 0.00476
Ag1 0.00107 0.00185 0.00136
Ag2 -0.00026 -0.00022 0.00084
Ag3 -0.00048 0.00022 -0.00071
Ag4 0.00187 -0.00020 -0.00069
Au1 0.00915 -0.00523 -0.00379
Au2 0.00163 0.00101 0.00057
Au3 0.00062 0.00032 0.00066
Au4 0.00343 0.00144 0.00116
Tl1 0.00039 0.00081 0.00063
Tl2 -0.00421 0.00058 -0.00431

O32 moved by -0.00058 0.01499 0.00000; energy -164522.894529
O1 0.00071 0.00108 -0.00018
O2 0.00043 0.00097 0.00116
O3 -0.00041 0.00167 -0.00007
O4 0.00255 0.00000 0.00049
O5 -0.00150 0.00237 -0.00443
O6 0.00140 0.00068 0.00024
O7 0.00047 0.00039 -0.00185
O8 -0.00062 -0.00185 -0.00148
O9 0.00100 -0.00322 0.00157
O10 0.00065 0.00170 0.00068
O11 -0.00083 0.00218 0.00087
O12 -0.00016 0.00072 0.00021
O13 -0.00178 0.01741 -0.01627
O14 -0.00108 -0.00328 -0.00186
O15 -0.00010 0.00094 -0.00009
O16 0.00281 -0.00094 0.00133
O17 0.00035 -0.00061 0.00167
O18 0.00128 -0.00031 0.00303
O19 -0.00767 -0.01160 0.00912
O20 -0.00281 0.00040 -0.00483
O21 0.00138 0.00004 -0.00200
O22 0.00171 -0.00021 0.00185
O23 -0.00126 0.00486 0.00113
O24 -0.00096 0.00160 -0.00021
O25 -0.01205 0.00036 0.01469
O26 -0.00127 -0.00168 -0.00218
O27 0.02202 0.03336 0.01949
O28 0.00969 0.00765 0.00528
O29 0.02465 -0.00008 0.00565
O30 0.00273 -0.00219 0.00260
O31 0.01103 0.00179 -0.01359
O32 -0.11823 -0.14482 -0.08052
O33 -0.02253 0.00956 -0.00295
O34 0.00150 0.00155 -0.00133
O35 -0.00671 0.01401 0.00291
O36 -0.00139 -0.00028 0.00009
K1 -0.00263 0.00106 -0.00344
K2 0.00044 0.00022 -0.00006
V1 0.00188 -0.00081 0.00772
V2 -0.00277 -0.00393 -0.00143
V3 -0.00146 -0.00190 -0.00097
V4 -0.00162 0.00193 -0.00375
V5 0.00409 0.00042 -0.00056
V6 -0.00189 0.00558 -0.01083
V7 0.00402 -0.00063 0.01021
V8 -0.00408 -0.00522 0.00556
V9 0.09023 0.11282 0.06050
V10 -0.00793 -0.00402 0.00940
V11 0.00692 0.00869 -0.00288
V12 0.01455 -0.03361 -0.01218
Ag1 -0.00142 -0.00304 -0.00206
Ag2 0.00034 -0.00049 -0.00049
Ag3 0.00013 -0.00145 -0.00002
Ag4 -0.00025 0.00007 0.00134
Au1 -0.00440 0.00060 0.00390
Au2 0.00010 -0.00077 -0.00071
Au3 -0.00036 -0.00092 0.00005
Au4 -0.00137 -0.00142 -0.00082
Tl1 -0.00056 -0.00096 -0.00126
Tl2 0.00301 -0.00638 0.00260

O32 moved by 0.00058 -0.01499 0.00000; energy -164522.894560
O1 0.00245 0.00265 0.00127
O2 0.00066 0.00221 0.00167
O3 0.00004 -0.00234 0.00028
O4 -0.00063 0.00002 -0.00113
O5 -0.00427 0.00011 0.00203
O6 0.00150 0.00086 0.00075
O7 -0.00083 0.00110 0.00126
O8 0.00091 0.00161 0.00119
O9 0.00188 0.00156 -0.00047
O10 0.00018 -0.00252 -0.00100
O11 -0.00021 -0.00016 -0.00151
O12 0.00025 -0.00052 -0.00031
O13 0.00081 -0.01933 0.01631
O14 0.00178 0.00166 0.00168
O15 0.00046 0.00048 -0.00031
O16 -0.00047 -0.00172 0.00102
O17 0.00228 0.00157 -0.00157
O18 -0.00178 0.00024 -0.00110
O19 0.00772 0.01089 -0.00641
O20 0.00015 0.00194 0.00193
O21 0.00076 0.00130 0.00271
O22 0.00056 -0.00120 -0.00231
O23 0.00053 -0.00341 0.00005
O24 0.00053 -0.00220 0.00116
O25 0.00643 -0.00199 -0.01821
O26 0.00079 0.00409 -0.00007
O27 -0.02248 -0.03445 -0.01971
O28 -0.00711 -0.00967 -0.00509
O29 -0.02282 -0.00028 -0.00738
O30 -0.00248 0.00040 0.00098
O31 -0.01261 -0.00240 0.01362
O32 0.12380 0.14188 0.08241
O33 0.02376 -0.01065 0.00127
O34 -0.00053 -0.00208 -0.00052
O35 0.00693 -0.01366 -0.00305
O36 0.00023 0.00045 -0.00121
K1 0.00289 -0.00226 0.00340
K2 0.00043 -0.00061 -0.00039
V1 0.00075 0.00344 -0.00624
V2 -0.00228 -0.00078 -0.00168
V3 -0.00401 -0.00237 -0.00173
V4 -0.00123 -0.00355 0.00881
V5 -0.00329 -0.00281 0.00152
V6 -0.00283 -0.00249 0.00977
V7 -0.00369 0.00038 -0.00900
V8 0.00276 0.00485 -0.00870
V9 -0.09500 -0.11161 -0.06580
V10 0.00917 0.00298 -0.00631
V11 -0.00474 -0.00589 0.00525
V12 -0.01663 0.03989 0.01159
Ag1 0.00106 0.00289 0.00150
Ag2 -0.00034 0.00009 0.00107
Ag3 -0.00081 0.00103 -0.00033
Ag4 0.00122 -0.00071 -0.00055
Au1 0.00489 -0.00095 -0.00326
Au2 0.00152 0.00095 0.00045
Au3 0.00066 0.00091 0.00089
Au4 0.00337 0.00178 0.00127
Tl1 0.00041 0.00165 0.00144
Tl2 -0.00348 0.00682 -0.00314

O32 moved by -0.00367 -0.00545 0.01349; energy -164522.895023
O1 0.00085 0.00073 0.00300
O2 0.00177 0.00116 0.00261
O3 -0.00002 -0.00157 0.00015
O4 0.00141 0.00045 0.00060
O5 -0.00351 0.00053 -0.00139
O6 0.00265 0.00005 0.00107
O7 -0.00124 -0.00182 0.00511
O8 -0.00334 -0.00191 0.00110
O9 0.00054 -0.00128 0.00124
O10 0.00041 -0.00030 0.00025
O11 -0.00106 0.00237 0.00087
O12 -0.00008 0.00024 0.00022
O13 0.00076 -0.01260 0.00511
O14 0.00066 -0.00126 -0.00019
O15 -0.00090 0.00218 0.00112
O16 0.00050 -0.00149 0.00105
O17 0.00218 -0.00074 0.00323
O18 0.00352 -0.00094 0.00061
O19 0.01334 0.00214 0.01740
O20 -0.00057 -0.00059 0.00401
O21 0.00134 -0.00009 0.00140
O22 0.00117 0.00053 0.00007
O23 -0.00056 -0.00042 0.00041
O24 0.00006 -0.00075 0.00011
O25 -0.01095 0.00782 0.01073
O26 -0.00019 0.00129 -0.00189
O27 -0.00439 0.00288 -0.00390
O28 0.00105 -0.00054 -0.00122
O29 0.00305 -0.00029 -0.00037
O30 -0.00499 0.00398 -0.00365
O31 -0.02290 -0.00776 -0.00144
O32 -0.01555 0.00617 -0.08486
O33 0.00258 0.00042 -0.00496
O34 0.00059 -0.00003 -0.00104
O35 0.00040 -0.00010 -0.00021
O36 -0.00103 0.00087 -0.00061
K1 0.00659 -0.00108 0.00782
K2 0.00052 0.00026 -0.00090
V1 0.00605 0.00526 -0.00384
V2 -0.00380 -0.00108 -0.00394
V3 -0.00317 -0.00161 -0.00315
V4 0.00007 0.00024 -0.00387
V5 0.00248 0.00034 -0.00900
V6 -0.00808 0.00134 -0.00268
V7 -0.00178 0.00145 0.00146
V8 0.00105 0.00234 -0.00535
V9 0.02945 -0.00052 0.04021
V10 0.00523 -0.00111 0.00795
V11 0.00382 -0.00050 0.00243
V12 -0.00329 -0.00226 0.00982
Ag1 -0.00021 -0.00017 -0.00040
Ag2 0.00007 -0.00054 0.00002
Ag3 -0.00022 -0.00013 0.00006
Ag4 0.00019 -0.00070 0.00085
Au1 -0.00323 -0.00287 0.00657
Au2 0.00042 -0.00045 -0.00041
Au3 0.00022 0.00003 0.00047
Au4 0.00095 0.00001 -0.00005
Tl1 -0.00006 -0.00005 -0.00054
Tl2 -0.00085 0.00253 0.00078

O32 moved by 0.00367 0.00545 -0.01349; energy -164522.895031
O1 0.00231 0.00300 -0.00185
O2 -0.00065 0.00204 0.00024
O3 -0.00032 0.00081 0.00004
O4 0.00051 -0.00042 -0.00124
O5 -0.00228 0.00194 -0.00099
O6 0.00025 0.00148 -0.00008
O7 0.00087 0.00334 -0.00575
O8 0.00357 0.00166 -0.00133
O9 0.00233 -0.00034 -0.00018
O10 0.00040 -0.00058 -0.00059
O11 0.00001 -0.00034 -0.00150
O12 0.00017 -0.00003 -0.00031
O13 -0.00175 0.01046 -0.00466
O14 0.00005 -0.00032 0.00006
O15 0.00129 -0.00080 -0.00155
O16 0.00183 -0.00118 0.00131
O17 0.00042 0.00171 -0.00318
O18 -0.00421 0.00091 0.00137
O19 -0.01388 -0.00290 -0.01527
O20 -0.00209 0.00305 -0.00710
O21 0.00078 0.00144 -0.00062
O22 0.00110 -0.00197 -0.00052
O23 -0.00017 0.00184 0.00077
O24 -0.00049 0.00014 0.00087
O25 0.00528 -0.00911 -0.01426
O26 -0.00028 0.00118 -0.00037
O27 0.00461 -0.00307 0.00442
O28 0.00127 -0.00172 0.00123
O29 -0.00093 0.00000 -0.00131
O30 0.00530 -0.00588 0.00734
O31 0.02076 0.00696 0.00154
O32 0.01440 -0.00957 0.08224
O33 -0.00070 -0.00171 0.00334
O34 0.00041 -0.00056 -0.00084
O35 0.00019 -0.00016 -0.00005
O36 -0.00013 -0.00068 -0.00052
K1 -0.00598 -0.00018 -0.00757
K2 0.00034 -0.00066 0.00044
V1 -0.00339 -0.00255 0.00527
V2 -0.00124 -0.00358 0.00084
V3 -0.00234 -0.00269 0.00040
V4 -0.00290 -0.00188 0.00890
V5 -0.00173 -0.00276 0.01013
V6 0.00361 0.00174 0.00165
V7 0.00210 -0.00174 -0.00041
V8 -0.00229 -0.00269 0.00207
V9 -0.02804 0.00230 -0.04160
V10 -0.00396 0.00004 -0.00476
V11 -0.00166 0.00317 0.00005
V12 0.00065 0.00873 -0.01038
Ag1 -0.00018 -0.00001 -0.00019
Ag2 -0.00007 0.00015 0.00057
Ag3 -0.00049 -0.00027 -0.00040
Ag4 0.00081 0.00007 -0.00007
Au1 0.00384 0.00248 -0.00620
Au2 0.00119 0.00062 0.00015
Au3 0.00009 -0.00003 0.00048
Au4 0.00111 0.00039 0.00053
Tl1 -0.00010 0.00076 0.00076
Tl2 0.00040 -0.00199 -0.00129

O33 moved by 0.01500 0.00000 0.00000; energy -164522.894247
O1 -0.00036 0.00136 -0.00507
O2 0.00159 0.00276 0.00144
O3 -0.00071 0.00120 0.00081
O4 0.00023 0.00008 0.00002
O5 -0.00281 0.00331 -0.00190
O6 0.00216 0.00091 0.00084
O7 -0.00053 0.00274 -0.00181
O8 -0.00084 0.00002 0.00010
O9 -0.00354 0.01176 -0.02030
O10 0.00137 0.00070 0.00038
O11 -0.00213 0.00196 -0.00023
O12 0.00059 -0.00043 -0.00180
O13 0.03341 0.02395 -0.03624
O14 0.00092 -0.00814 0.01606
O15 0.00025 0.00022 -0.00082
O16 0.00325 -0.00019 0.00024
O17 0.00064 0.00116 -0.00053
O18 -0.00005 0.00028 0.00139
O19 0.00109 -0.00246 -0.00871
O20 -0.00106 0.00063 -0.00228
O21 -0.00395 0.00092 0.00227
O22 0.00082 -0.00031 -0.00022
O23 -0.00069 0.00192 0.00013
O24 -0.00186 -0.00484 0.00464
O25 -0.00884 -0.00846 0.02467
O26 0.02339 0.01441 -0.01094
O27 -0.00086 -0.00677 -0.00178
O28 0.02717 -0.00828 0.00384
O29 0.00009 0.00315 0.00177
O30 0.00134 0.00016 0.00229
O31 -0.00496 0.00412 0.00124
O32 0.01573 -0.02358 -0.00358
O33 -0.17983 -0.03122 0.04502
O34 -0.00015 0.00217 -0.00005
O35 -0.00095 0.00960 0.00442
O36 0.00650 -0.01459 -0.01436
K1 -0.00188 -0.00009 -0.00063
K2 -0.00007 -0.00017 -0.00032
V1 0.00285 -0.00202 -0.00019
V2 -0.00310 -0.00461 -0.00099
V3 -0.00711 -0.00405 0.00605
V4 0.00510 0.00110 0.00000
V5 -0.00040 -0.00286 0.00530
V6 -0.00005 0.00013 -0.00218
V7 0.03456 0.00492 -0.00184
V8 -0.00213 -0.00447 0.01242
V9 0.01722 0.01654 0.00506
V10 0.00172 -0.00922 -0.00109
V11 0.05650 0.00197 -0.01699
V12 -0.00381 0.02002 -0.00551
Ag1 0.00047 0.00064 0.00022
Ag2 -0.00034 0.00057 0.00148
Ag3 0.00049 0.00171 -0.00035
Ag4 -0.00263 0.00184 0.00039
Au1 -0.00137 0.00009 0.00089
Au2 0.00059 0.00012 -0.00011
Au3 -0.00037 -0.00031 0.00018
Au4 -0.00140 -0.00153 -0.00080
Tl1 -0.00008 -0.00010 -0.00096
Tl2 -0.00119 -0.00036 -0.00093

O33 moved by -0.01500 0.00000 0.00000; energy -164522.894241
O1 0.00352 0.00235 0.00621
O2 -0.00048 0.00043 0.00142
O3 0.00035 -0.00190 -0.00060
O4 0.00167 -0.00006 -0.00067
O5 -0.00296 -0.00088 -0.00047
O6 0.00073 0.00062 0.00016
O7 0.00016 -0.00126 0.00126
O8 0.00112 -0.00025 -0.00038
O9 0.00639 -0.01363 0.02180
O10 -0.00055 -0.00152 -0.00068
O11 0.00110 0.00001 -0.00041
O12 -0.00051 0.00061 0.00175
O13 -0.03371 -0.02588 0.03592
O14 -0.00023 0.00653 -0.01644
O15 0.00010 0.00123 0.00044
O16 -0.00096 -0.00248 0.00211
O17 0.00199 -0.00019 0.00064
O18 -0.00046 -0.00033 0.00054
O19 -0.00124 0.00187 0.01131
O20 -0.00159 0.00176 -0.00063
O21 0.00576 0.00040 -0.00121
O22 0.00145 -0.00111 -0.00025
O23 -0.00005 -0.00052 0.00105
O24 0.00158 0.00400 -0.00364
O25 0.00317 0.00691 -0.02858
O26 -0.02487 -0.01261 0.00901
O27 0.00119 0.00626 0.00224
O28 -0.02424 0.00594 -0.00382
O29 0.00175 -0.00337 -0.00356
O30 -0.00110 -0.00197 0.00129
O31 0.00331 -0.00461 -0.00123
O32 -0.01370 0.02162 0.00301
O33 0.17759 0.02992 -0.05103
O34 0.00116 -0.00279 -0.00183
O35 0.00142 -0.00951 -0.00457
O36 -0.00772 0.01520 0.01356
K1 0.00221 -0.00115 0.00061
K2 0.00094 -0.00023 -0.00015
V1 -0.00022 0.00471 0.00163
V2 -0.00194 -0.00009 -0.00219
V3 0.00165 -0.00012 -0.00904
V4 -0.00805 -0.00274 0.00514
V5 0.00119 0.00038 -0.00432
V6 -0.00464 0.00286 0.00116
V7 -0.03331 -0.00552 0.00336
V8 0.00103 0.00422 -0.01566
V9 -0.01862 -0.01684 -0.00866
V10 -0.00054 0.00838 0.00425
V11 -0.05464 0.00017 0.02150
V12 0.00431 -0.01179 0.00681
Ag1 -0.00085 -0.00079 -0.00081
Ag2 0.00035 -0.00098 -0.00093
Ag3 -0.00121 -0.00216 0.00003
Ag4 0.00359 -0.00254 0.00046
Au1 0.00189 -0.00048 -0.00028
Au2 0.00103 0.00006 -0.00015
Au3 0.00067 0.00031 0.00077
Au4 0.00339 0.00189 0.00125
Tl1 -0.00007 0.00080 0.00114
Tl2 0.00073 0.00087 0.00040

O33 moved by -0.00058 0.01499 0.00000; energy -164522.894470
O1 0.00362 0.00419 -0.00523
O2 0.00013 0.00088 -0.00033
O3 -0.00100 0.00244 0.00000
O4 0.00023 0.00022 -0.00111
O5 -0.00126 0.00277 -0.00323
O6 0.00180 0.00069 0.00036
O7 0.00163 0.00053 -0.00293
O8 -0.00136 -0.00093 -0.00147
O9 0.00147 0.00255 -0.00752
O10 0.00079 0.00045 -0.00001
O11 -0.00073 0.00116 -0.00066
O12 0.00030 0.00119 -0.00201
O13 0.02399 0.00468 -0.01502
O14 -0.00904 -0.01239 -0.00437
O15 -0.00023 0.00037 -0.00009
O16 0.00281 -0.00059 0.00077
O17 0.00179 -0.00080 -0.00023
O18 0.00059 -0.00128 0.00142
O19 -0.00250 -0.00120 0.01480
O20 -0.00186 -0.00071 -0.00207
O21 0.01328 0.00337 -0.01543
O22 0.00163 -0.00068 0.00062
O23 -0.00037 0.00273 0.00097
O24 -0.00697 0.02866 -0.01216
O25 -0.00976 -0.00814 -0.01315
O26 0.01222 0.00486 -0.00442
O27 -0.00059 0.01298 0.00328
O28 0.01215 -0.00236 0.00286
O29 0.00720 0.00580 0.00606
O30 0.00090 -0.00051 0.00221
O31 0.00317 0.02586 -0.01501
O32 -0.01435 0.00970 0.00089
O33 -0.02345 -0.14898 0.09919
O34 0.00003 0.00386 0.00015
O35 0.00774 0.00613 0.00574
O36 -0.00752 -0.00712 0.00980
K1 0.00032 -0.00028 0.00065
K2 0.00137 -0.00013 0.00100
V1 0.00224 -0.00229 0.00937
V2 -0.00360 -0.00295 0.00045
V3 -0.00340 -0.00583 0.01007
V4 -0.00204 -0.00276 0.00738
V5 0.00190 0.00322 -0.00049
V6 -0.00549 0.00777 -0.00510
V7 -0.00813 0.05356 -0.03600
V8 -0.00542 -0.00388 0.00498
V9 0.00181 -0.03174 -0.01924
V10 -0.00416 -0.00792 0.00076
V11 0.01106 0.03095 -0.00389
V12 -0.00667 0.03464 -0.00559
Ag1 -0.00084 -0.00324 -0.00020
Ag2 0.00001 -0.00077 -0.00013
Ag3 0.00182 -0.00526 -0.00334
Ag4 -0.00068 0.00150 -0.00122
Au1 0.00090 0.00016 -0.00080
Au2 0.00078 -0.00012 -0.00024
Au3 0.00002 -0.00120 -0.00005
Au4 0.00077 -0.00145 -0.00049
Tl1 0.00024 -0.00011 -0.00044
Tl2 0.00068 -0.00223 -0.00008

O33 moved by 0.00058 -0.01499 0.00000; energy -164522.894489
O1 -0.00044 -0.00043 0.00630
O2 0.00099 0.00233 0.00316
O3 0.00065 -0.00320 0.00023
O4 0.00163 -0.00019 0.00044
O5 -0.00454 -0.00031 0.00090
O6 0.00110 0.00084 0.00063
O7 -0.00201 0.00098 0.00235
O8 0.00168 0.00075 0.00121
O9 0.00132 -0.00405 0.00832
O10 0.00002 -0.00133 -0.00033
O11 -0.00031 0.00082 0.00000
O12 -0.00020 -0.00100 0.00188
O13 -0.02478 -0.00734 0.01559
O14 0.00963 0.01061 0.00427
O15 0.00060 0.00103 -0.00032
O16 -0.00051 -0.00207 0.00157
O17 0.00085 0.00178 0.00026
O18 -0.00113 0.00121 0.00048
O19 0.00246 0.00064 -0.01236
O20 -0.00078 0.00309 -0.00083
O21 -0.01109 -0.00196 0.01607
O22 0.00066 -0.00078 -0.00112
O23 -0.00032 -0.00137 0.00019
O24 0.00635 -0.02831 0.01249
O25 0.00413 0.00682 0.00906
O26 -0.01275 -0.00235 0.00225
O27 0.00097 -0.01396 -0.00287
O28 -0.00983 0.00025 -0.00282
O29 -0.00560 -0.00626 -0.00794
O30 -0.00070 -0.00127 0.00139
O31 -0.00506 -0.02729 0.01564
O32 0.01635 -0.01111 -0.00138
O33 0.02389 0.14753 -0.09795
O34 0.00093 -0.00443 -0.00200
O35 -0.00696 -0.00613 -0.00582
O36 0.00633 0.00733 -0.01081
K1 -0.00003 -0.00099 -0.00065
K2 -0.00049 -0.00028 -0.00144
V1 0.00035 0.00495 -0.00814
V2 -0.00145 -0.00171 -0.00355
V3 -0.00218 0.00151 -0.01266
V4 -0.00077 0.00109 -0.00218
V5 -0.00116 -0.00564 0.00156
V6 0.00078 -0.00465 0.00424
V7 0.00855 -0.05347 0.03488
V8 0.00417 0.00358 -0.00826
V9 -0.00332 0.03189 0.01568
V10 0.00557 0.00691 0.00223
V11 -0.00852 -0.02830 0.00615
V12 0.00484 -0.02824 0.00527
Ag1 0.00046 0.00303 -0.00034
Ag2 -0.00002 0.00037 0.00072
Ag3 -0.00250 0.00486 0.00292
Ag4 0.00166 -0.00215 0.00199
Au1 -0.00038 -0.00054 0.00140
Au2 0.00085 0.00031 -0.00001
Au3 0.00031 0.00120 0.00100
Au4 0.00128 0.00183 0.00096
Tl1 -0.00038 0.00083 0.00066
Tl2 -0.00118 0.00277 -0.00050

O33 moved by -0.00367 -0.00545 0.01349; energy -164522.892423
O1 -0.00289 -0.00524 0.01792
O2 0.00012 0.00071 0.00481
O3 0.00072 -0.00340 -0.00062
O4 0.00567 -0.00098 0.00303
O5 -0.00410 -0.00175 -0.00092
O6 0.00093 0.00079 0.00075
O7 -0.00217 -0.00225 0.00745
O8 0.00103 -0.00221 0.00066
O9 0.00518 -0.02218 0.03792
O10 -0.00124 0.00230 0.00116
O11 0.00021 0.00191 0.00171
O12 -0.00141 -0.00174 0.00603
O13 -0.05121 -0.02633 0.02159
O14 0.02544 0.01323 0.02360
O15 -0.00118 0.00386 0.00244
O16 -0.00230 -0.00283 0.00179
O17 0.00071 0.00082 0.00620
O18 0.00066 0.00213 0.00204
O19 -0.00845 0.01213 0.01717
O20 -0.00227 0.00300 -0.00057
O21 -0.02310 -0.00710 0.03363
O22 0.00039 0.00288 0.00099
O23 -0.00173 -0.00106 0.00060
O24 0.00958 -0.03727 -0.00307
O25 0.02793 -0.00438 0.05328
O26 -0.03030 -0.01783 -0.00769
O27 0.00024 -0.00176 -0.00109
O28 -0.00182 -0.00003 -0.00172
O29 0.00262 0.00251 -0.00673
O30 -0.00031 -0.00260 0.00017
O31 -0.00027 -0.02495 0.00493
O32 0.00110 -0.00029 -0.00505
O33 0.10190 0.14939 -0.37989
O34 0.00235 -0.00629 -0.00342
O35 0.00055 0.00109 -0.00384
O36 -0.01259 0.02900 0.01653
K1 0.00147 0.00036 -0.00032
K2 -0.00148 0.00058 -0.00309
V1 0.00189 0.00999 -0.00506
V2 -0.00096 -0.00260 -0.00839
V3 0.00502 0.01022 -0.03339
V4 -0.00261 0.00694 -0.01748
V5 0.00432 -0.00422 -0.01166
V6 -0.00085 -0.01303 -0.00477
V7 0.01637 -0.05269 0.08914
V8 0.00976 0.00675 -0.01799
V9 -0.00481 -0.00508 0.01647
V10 -0.00041 0.01323 0.01260
V11 -0.06115 -0.01047 0.08321
V12 -0.00688 -0.01119 0.03892
Ag1 0.00015 0.00237 -0.00156
Ag2 0.00098 -0.00119 -0.00250
Ag3 -0.00153 -0.00126 0.00467
Ag4 -0.00092 -0.00177 0.00649
Au1 0.00056 -0.00079 0.00130
Au2 -0.00017 -0.00094 -0.00072
Au3 0.00030 0.00133 0.00108
Au4 0.00169 -0.00007 0.00050
Tl1 -0.00089 -0.00095 -0.00108
Tl2 0.00016 0.00123 0.00191

O33 moved by 0.00367 0.00545 -0.01349; energy -164522.892439
O1 0.00611 0.00898 -0.01677
O2 0.00094 0.00241 -0.00202
O3 -0.00106 0.00265 0.00081
O4 -0.00373 0.00100 -0.00367
O5 -0.00166 0.00416 -0.00148
O6 0.00195 0.00073 0.00022
O7 0.00185 0.00371 -0.00805
O8 -0.00073 0.00198 -0.00098
O9 -0.00225 0.02024 -0.03626
O10 0.00204 -0.00321 -0.00152
O11 -0.00121 0.00009 -0.00236
O12 0.00149 0.00202 -0.00610
O13 0.05143 0.02420 -0.02086
O14 -0.02573 -0.01542 -0.02436
O15 0.00156 -0.00246 -0.00285
O16 0.00464 0.00014 0.00060
O17 0.00196 0.00010 -0.00615
O18 -0.00119 -0.00225 -0.00014
O19 0.00845 -0.01302 -0.01453
O20 -0.00038 -0.00063 -0.00230
O21 0.02558 0.00858 -0.03337
O22 0.00192 -0.00435 -0.00144
O23 0.00101 0.00247 0.00061
O24 -0.01039 0.03808 0.00464
O25 -0.03244 0.00303 -0.05634
O26 0.02870 0.01975 0.00498
O27 0.00012 0.00169 0.00170
O28 0.00329 -0.00191 0.00163
O29 -0.00058 -0.00259 0.00514
O30 0.00049 0.00077 0.00340
O31 -0.00134 0.02405 -0.00498
O32 0.00017 -0.00053 0.00464
O33 -0.09429 -0.15503 0.37929
O34 -0.00136 0.00574 0.00155
O35 -0.00014 -0.00165 0.00342
O36 0.01113 -0.02740 -0.01726
K1 -0.00109 -0.00164 0.00035
K2 0.00240 -0.00099 0.00267
V1 0.00067 -0.00727 0.00658
V2 -0.00411 -0.00197 0.00534
V3 -0.01046 -0.01451 0.03067
V4 -0.00034 -0.00860 0.02271
V5 -0.00357 0.00188 0.01262
V6 -0.00397 0.01643 0.00371
V7 -0.01655 0.05875 -0.10095
V8 -0.01102 -0.00699 0.01452
V9 0.00303 0.00354 -0.02072
V10 0.00156 -0.01409 -0.00935
V11 0.05655 0.01008 -0.06984
V12 0.00689 0.01778 -0.03874
Ag1 -0.00058 -0.00269 0.00097
Ag2 -0.00097 0.00072 0.00300
Ag3 0.00078 0.00081 -0.00506
Ag4 0.00199 0.00105 -0.00574
Au1 0.00001 0.00040 -0.00074
Au2 0.00179 0.00110 0.00045
Au3 0.00003 -0.00135 -0.00014
Au4 0.00043 0.00051 0.00000
Tl1 0.00074 0.00167 0.00135
Tl2 -0.00057 -0.00072 -0.00246

O34 moved by 0.01500 0.00000 0.00000; energy -164522.894745
O1 0.00186 0.00186 0.00063
O2 0.00001 0.00111 0.00058
O3 0.00182 0.00344 0.00425
O4 0.00091 0.00003 -0.00032
O5 -0.00614 -0.00054 -0.01698
O6 0.00134 0.00061 0.00005
O7 -0.00088 0.00049 0.00005
O8 0.00116 0.00062 0.00013
O9 0.00103 -0.00046 0.00016
O10 0.00000 0.00101 0.00081
O11 -0.00058 0.00116 -0.00031
O12 -0.00007 0.00069 0.00095
O13 0.00027 -0.00118 0.00057
O14 -0.00081 -0.00116 -0.00053
O15 0.00023 0.00086 -0.00005
O16 -0.00452 0.00074 0.00258
O17 0.00136 0.00083 -0.00152
O18 -0.00127 -0.00031 0.00091
O19 0.00042 -0.00023 -0.00004
O20 0.00005 0.00137 -0.00053
O21 0.00188 0.00087 -0.00068
O22 0.00080 0.00089 -0.00089
O23 -0.00115 0.00058 0.00081
O24 -0.00005 -0.00608 -0.00080
O25 -0.00329 -0.00064 -0.00180
O26 -0.00327 -0.00319 -0.00385
O27 0.00408 0.00659 0.00158
O28 0.00182 -0.00122 0.00010
O29 -0.00502 0.00634 0.00130
O30 0.01408 -0.02226 0.00071
O31 -0.00219 0.00426 0.00196
O32 0.00310 0.00042 0.00091
O33 0.00017 -0.00106 0.00090
O34 -0.11232 -0.02276 -0.01850
O35 0.00079 0.00003 -0.00007
O36 -0.00040 0.00105 -0.00101
K1 -0.00057 -0.00025 0.00066
K2 0.00061 -0.00007 -0.00028
V1 0.00348 -0.00211 -0.00190
V2 -0.00332 -0.00520 0.00368
V3 -0.00220 -0.00206 0.00008
V4 -0.00122 -0.00122 0.00255
V5 -0.00129 -0.00128 0.00024
V6 -0.00155 0.00097 0.00071
V7 -0.00057 0.00333 0.00128
V8 -0.00399 0.00146 -0.00237
V9 -0.00095 -0.00571 -0.00267
V10 0.04552 -0.03925 -0.00830
V11 0.00556 0.00207 0.00158
V12 -0.00213 0.00296 -0.00098
Ag1 -0.00199 0.00121 -0.00110
Ag2 -0.00003 -0.00021 0.00054
Ag3 -0.00254 -0.00059 -0.00024
Ag4 0.00115 0.00054 0.00040
Au1 -0.00152 0.00072 -0.00134
Au2 0.00061 0.00022 -0.00018
Au3 0.07187 0.06972 0.03766
Au4 0.00136 0.00053 -0.00051
Tl1 -0.00020 0.00038 -0.00013
Tl2 -0.00132 -0.00083 -0.00140

O34 moved by -0.01500 0.00000 0.00000; energy -164522.894728
O1 0.00132 0.00189 0.00050
O2 0.00109 0.00208 0.00224
O3 -0.00214 -0.00413 -0.00396
O4 0.00099 0.00000 -0.00033
O5 0.00048 0.00293 0.01440
O6 0.00157 0.00093 0.00095
O7 0.00049 0.00102 -0.00065
O8 -0.00085 -0.00083 -0.00038
O9 0.00184 -0.00114 0.00090
O10 0.00082 -0.00186 -0.00116
O11 -0.00047 0.00084 -0.00034
O12 0.00016 -0.00046 -0.00100
O13 -0.00117 -0.00127 0.00000
O14 0.00152 -0.00043 0.00038
O15 0.00014 0.00054 -0.00037
O16 0.00693 -0.00365 -0.00038
O17 0.00126 0.00015 0.00156
O18 0.00073 0.00026 0.00100
O19 -0.00049 -0.00040 0.00249
O20 -0.00273 0.00100 -0.00241
O21 0.00026 0.00052 0.00142
O22 0.00147 -0.00231 0.00037
O23 0.00046 0.00081 0.00036
O24 -0.00035 0.00535 0.00176
O25 -0.00226 -0.00089 -0.00193
O26 0.00268 0.00524 0.00144
O27 -0.00357 -0.00698 -0.00108
O28 0.00056 -0.00096 -0.00004
O29 0.00661 -0.00682 -0.00303
O30 -0.01451 0.02100 0.00269
O31 0.00059 -0.00485 -0.00170
O32 -0.00145 -0.00179 -0.00142
O33 0.00148 -0.00010 -0.00248
O34 0.11375 0.02664 0.01893
O35 -0.00023 -0.00028 -0.00017
O36 -0.00077 -0.00088 -0.00015
K1 0.00085 -0.00102 -0.00068
K2 0.00025 -0.00034 -0.00018
V1 -0.00083 0.00477 0.00319
V2 -0.00179 0.00049 -0.00668
V3 -0.00329 -0.00225 -0.00278
V4 -0.00162 -0.00044 0.00254
V5 0.00206 -0.00115 0.00087
V6 -0.00310 0.00210 -0.00171
V7 0.00085 -0.00362 -0.00018
V8 0.00274 -0.00183 -0.00093
V9 -0.00069 0.00587 -0.00084
V10 -0.04310 0.03712 0.01112
V11 -0.00309 0.00064 0.00089
V12 -0.00043 0.00342 0.00038
Ag1 0.00165 -0.00140 0.00039
Ag2 0.00003 -0.00018 0.00006
Ag3 0.00180 0.00018 -0.00014
Ag4 -0.00019 -0.00122 0.00036
Au1 0.00211 -0.00107 0.00202
Au2 0.00101 -0.00004 -0.00006
Au3 -0.07296 -0.07272 -0.03821
Au4 0.00068 -0.00014 0.00098
Tl1 0.00005 0.00034 0.00035
Tl2 0.00079 0.00140 0.00087

O34 moved by -0.00058 0.01499 0.00000; energy -164522.892454
O1 0.00217 0.00079 0.00716
O2 0.00231 0.00379 0.00478
O3 -0.00039 -0.00866 -0.00541
O4 0.00210 0.00034 0.00108
O5 -0.01033 -0.00514 0.03937
O6 -0.00108 0.00036 -0.00010
O7 0.00058 0.00171 0.00029
O8 0.00008 -0.00008 0.00080
O9 0.00226 -0.00092 0.00432
O10 0.00283 -0.00817 -0.00469
O11 0.00010 -0.00004 0.00001
O12 -0.00015 0.00073 0.00049
O13 0.00190 0.00215 -0.00390
O14 0.00506 0.00548 0.00117
O15 0.00084 -0.00010 -0.00098
O16 0.02106 0.00310 0.00961
O17 0.00277 0.00216 -0.00173
O18 -0.00030 0.00025 -0.00106
O19 0.00104 0.00260 -0.00036
O20 -0.00207 0.00387 -0.00221
O21 0.00209 0.00217 0.00384
O22 0.00228 -0.00891 -0.00365
O23 -0.00027 -0.00061 0.00055
O24 -0.00739 0.01433 0.00595
O25 0.00012 0.00065 -0.00102
O26 0.01041 0.02215 0.01012
O27 0.00164 -0.00815 -0.00022
O28 0.00148 0.00013 -0.00010
O29 0.02079 0.03974 -0.03387
O30 -0.04058 0.00738 -0.00893
O31 0.00816 0.00342 0.00672
O32 -0.00077 0.00102 0.00029
O33 0.00336 0.00370 -0.00520
O34 -0.01420 -0.42076 -0.12790
O35 0.00013 0.00099 -0.00094
O36 -0.00129 0.00423 0.00176
K1 0.00186 -0.00171 -0.00214
K2 0.00063 -0.00177 -0.00122
V1 -0.00543 0.00939 -0.00365
V2 0.00370 0.00985 -0.01294
V3 -0.00556 -0.00466 -0.00776
V4 -0.00314 0.00079 -0.00207
V5 0.00163 -0.00222 0.00269
V6 -0.00602 -0.00156 0.02302
V7 -0.00228 -0.01455 -0.00191
V8 -0.01499 -0.00267 -0.00808
V9 -0.01053 0.00255 -0.00013
V10 -0.03511 0.25493 0.07791
V11 -0.01440 -0.00903 -0.00623
V12 -0.00235 -0.00114 0.00303
Ag1 0.00258 0.00093 -0.00207
Ag2 0.00017 -0.00008 0.00013
Ag3 -0.00026 0.00139 -0.00215
Ag4 0.00139 -0.00583 0.00269
Au1 0.00162 -0.00140 0.00246
Au2 0.00131 0.00058 0.00111
Au3 0.06605 0.09418 0.04163
Au4 0.00227 0.00102 -0.00124
Tl1 -0.00018 0.00138 0.00144
Tl2 0.00032 0.00397 -0.00051

O34 moved by 0.00058 -0.01499 0.00000; energy -164522.892546
O1 0.00102 0.00297 -0.00605
O2 -0.00118 -0.00057 -0.00193
O3 0.00003 0.00779 0.00550
O4 -0.00018 -0.00031 -0.00172
O5 0.00456 0.00689 -0.04119
O6 0.00393 0.00116 0.00107
O7 -0.00092 -0.00019 -0.00091
O8 0.00021 -0.00016 -0.00106
O9 0.00063 -0.00071 -0.00320
O10 -0.00195 0.00716 0.00430
O11 -0.00113 0.00204 -0.00066
O12 0.00024 -0.00052 -0.00059
O13 -0.00281 -0.00462 0.00450
O14 -0.00427 -0.00697 -0.00129
O15 -0.00046 0.00148 0.00055
O16 -0.01926 -0.00601 -0.00761
O17 -0.00011 -0.00116 0.00174
O18 -0.00026 -0.00032 0.00292
O19 -0.00107 -0.00321 0.00282
O20 -0.00060 -0.00147 -0.00073
O21 0.00004 -0.00080 -0.00308
O22 0.00004 0.00725 0.00311
O23 -0.00047 0.00206 0.00065
O24 0.00692 -0.01487 -0.00498
O25 -0.00558 -0.00216 -0.00271
O26 -0.01071 -0.01917 -0.01214
O27 -0.00132 0.00732 0.00070
O28 0.00089 -0.00231 0.00015
O29 -0.01842 -0.03913 0.03089
O30 0.03934 -0.00921 0.01187
O31 -0.00970 -0.00417 -0.00645
O32 0.00235 -0.00241 -0.00083
O33 -0.00164 -0.00482 0.00354
O34 0.02645 0.40406 0.12174
O35 0.00039 -0.00115 0.00071
O36 0.00013 -0.00388 -0.00282
K1 -0.00155 0.00043 0.00209
K2 0.00022 0.00134 0.00076
V1 0.00798 -0.00646 0.00510
V2 -0.00869 -0.01434 0.00981
V3 0.00008 0.00034 0.00501
V4 0.00025 -0.00244 0.00714
V5 -0.00085 -0.00020 -0.00154
V6 0.00130 0.00474 -0.02349
V7 0.00257 0.01403 0.00297
V8 0.01365 0.00226 0.00472
V9 0.00872 -0.00201 -0.00340
V10 0.03154 -0.23253 -0.06556
V11 0.01636 0.01150 0.00848
V12 -0.00020 0.00743 -0.00363
Ag1 -0.00278 -0.00124 0.00132
Ag2 -0.00017 -0.00032 0.00046
Ag3 -0.00016 -0.00233 0.00218
Ag4 -0.00041 0.00509 -0.00190
Au1 -0.00107 0.00095 -0.00175
Au2 0.00031 -0.00039 -0.00133
Au3 -0.07126 -0.10100 -0.04463
Au4 -0.00023 -0.00063 0.00169
Tl1 0.00004 -0.00065 -0.00119
Tl2 -0.00078 -0.00339 -0.00006

O34 moved by -0.00367 -0.00545 0.01349; energy -164522.895053
O1 0.00166 0.00215 0.00046
O2 0.00135 0.00290 0.00342
O3 0.00209 0.00341 0.00337
O4 0.00154 0.00033 -0.00033
O5 -0.00736 0.01801 0.02388
O6 0.00046 0.00072 0.00042
O7 -0.00009 0.00022 0.00178
O8 0.00117 0.00108 0.00036
O9 0.00151 -0.00014 0.00041
O10 -0.00070 -0.00142 0.00126
O11 -0.00051 0.00099 -0.00028
O12 -0.00011 0.00048 -0.00064
O13 -0.00064 -0.00141 -0.00012
O14 -0.00032 -0.00241 0.00000
O15 0.00008 0.00078 0.00014
O16 0.00283 0.00202 -0.00824
O17 0.00037 -0.00167 0.00528
O18 0.00101 -0.00032 0.00156
O19 -0.00095 -0.00118 0.00279
O20 -0.00109 0.00081 -0.00094
O21 0.00094 0.00033 0.00094
O22 0.00117 -0.00115 0.00139
O23 -0.00019 0.00094 0.00029
O24 0.00096 0.00027 -0.00272
O25 -0.00281 -0.00073 -0.00211
O26 -0.00117 -0.00016 -0.00204
O27 -0.00253 -0.00361 -0.00118
O28 0.00073 -0.00125 -0.00041
O29 -0.00573 -0.02675 0.00480
O30 0.00390 -0.00301 -0.00390
O31 -0.00064 0.00016 -0.00310
O32 -0.00060 -0.00203 -0.00142
O33 0.00089 -0.00102 -0.00150
O34 0.01966 0.04329 -0.05496
O35 0.00006 -0.00038 -0.00013
O36 0.00007 0.00073 -0.00123
K1 0.00041 -0.00101 0.00038
K2 0.00036 -0.00010 -0.00051
V1 -0.00021 -0.00283 0.00011
V2 0.00109 0.00254 -0.01257
V3 -0.00395 -0.00312 -0.00263
V4 -0.00214 -0.00153 0.00241
V5 0.00035 -0.00056 -0.00201
V6 -0.00077 0.00613 -0.01130
V7 0.00104 0.00093 0.00110
V8 0.00016 -0.00027 -0.00123
V9 0.00195 0.00302 0.00111
V10 -0.00646 -0.01722 0.03445
V11 0.00165 0.00142 0.00277
V12 -0.00078 0.00398 0.00047
Ag1 -0.00126 -0.00214 0.00201
Ag2 0.00010 -0.00006 -0.00019
Ag3 0.00181 -0.00429 0.00591
Ag4 0.00033 0.00004 0.00049
Au1 0.00023 0.00087 0.00022
Au2 0.00076 -0.00080 0.00152
Au3 -0.01206 -0.01684 0.00813
Au4 0.00040 0.00011 0.00200
Tl1 -0.00028 0.00061 -0.00054
Tl2 0.00024 0.00018 0.00063

O34 moved by 0.00367 0.00545 -0.01349; energy -164522.895079
O1 0.00152 0.00160 0.00062
O2 -0.00026 0.00028 -0.00061
O3 -0.00239 -0.00405 -0.00308
O4 0.00035 -0.00031 -0.00032
O5 0.00163 -0.01508 -0.02621
O6 0.00244 0.00083 0.00057
O7 -0.00028 0.00127 -0.00239
O8 -0.00088 -0.00130 -0.00064
O9 0.00136 -0.00147 0.00064
O10 0.00145 0.00065 -0.00152
O11 -0.00053 0.00102 -0.00037
O12 0.00021 -0.00028 0.00055
O13 -0.00029 -0.00108 0.00074
O14 0.00101 0.00080 -0.00016
O15 0.00028 0.00063 -0.00055
O16 -0.00074 -0.00493 0.01038
O17 0.00226 0.00264 -0.00522
O18 -0.00156 0.00027 0.00037
O19 0.00089 0.00052 -0.00032
O20 -0.00154 0.00155 -0.00196
O21 0.00120 0.00103 -0.00021
O22 0.00107 -0.00015 -0.00190
O23 -0.00055 0.00048 0.00089
O24 -0.00137 -0.00099 0.00367
O25 -0.00273 -0.00081 -0.00164
O26 0.00058 0.00238 -0.00033
O27 0.00295 0.00318 0.00170
O28 0.00164 -0.00094 0.00045
O29 0.00744 0.02678 -0.00631
O30 -0.00352 0.00117 0.00754
O31 -0.00114 -0.00087 0.00324
O32 0.00226 0.00063 0.00090
O33 0.00077 -0.00017 -0.00007
O34 -0.01998 -0.04330 0.05289
O35 0.00047 0.00017 -0.00010
O36 -0.00122 -0.00058 0.00009
K1 -0.00014 -0.00024 -0.00037
K2 0.00051 -0.00030 0.00006
V1 0.00291 0.00547 0.00130
V2 -0.00620 -0.00734 0.00961
V3 -0.00152 -0.00114 -0.00004
V4 -0.00069 -0.00012 0.00272
V5 0.00037 -0.00188 0.00308
V6 -0.00386 -0.00309 0.01020
V7 -0.00074 -0.00117 0.00000
V8 -0.00128 -0.00005 -0.00203
V9 -0.00356 -0.00280 -0.00467
V10 0.00801 0.01426 -0.03190
V11 0.00072 0.00134 -0.00030
V12 -0.00177 0.00241 -0.00109
Ag1 0.00095 0.00192 -0.00270
Ag2 -0.00011 -0.00034 0.00079
Ag3 -0.00237 0.00365 -0.00614
Ag4 0.00064 -0.00064 0.00026
Au1 0.00028 -0.00125 0.00037
Au2 0.00085 0.00099 -0.00181
Au3 0.01314 0.01813 -0.00669
Au4 0.00163 0.00027 -0.00152
Tl1 0.00013 0.00009 0.00075
Tl2 -0.00071 0.00032 -0.00119

O35 moved by 0.01500 0.00000 0.00000; energy -164522.894679
O1 0.00102 0.00162 -0.00122
O2 0.00083 0.00160 0.00155
O3 0.00030 -0.01142 -0.00433
O4 0.00084 -0.00018 -0.00021
O5 -0.00238 0.00133 -0.00093
O6 0.00171 0.00039 0.00088
O7 0.00054 0.00122 -0.00215
O8 -0.00185 -0.00134 -0.00096
O9 0.00108 -0.00100 -0.00090
O10 -0.00019 -0.00047 -0.00003
O11 -0.00120 0.00121 -0.00013
O12 0.00004 -0.00012 -0.00013
O13 -0.00343 -0.00132 -0.01677
O14 0.00154 0.00003 0.00030
O15 -0.00012 0.00068 -0.00033
O16 0.00172 -0.00123 0.00079
O17 0.00127 0.00072 -0.00013
O18 -0.00049 -0.00003 0.00069
O19 -0.00060 0.00021 0.00050
O20 -0.00169 0.00092 -0.00212
O21 -0.00056 0.00047 0.00029
O22 0.00088 -0.00046 -0.00016
O23 -0.00106 0.00144 0.00106
O24 0.00050 0.00452 0.00938
O25 -0.01173 0.00217 0.00516
O26 0.00214 0.00186 0.00013
O27 -0.00066 -0.00109 -0.00024
O28 0.02442 -0.02311 -0.00101
O29 0.00024 0.00020 -0.00076
O30 0.00187 -0.00062 0.00199
O31 -0.00129 -0.00063 0.00191
O32 -0.00235 -0.00757 -0.00378
O33 -0.00033 0.00666 0.00216
O34 0.00100 -0.00041 -0.00105
O35 -0.12056 0.14782 0.03705
O36 0.00486 0.00980 -0.00314
K1 -0.00021 0.00036 -0.00074
K2 0.00033 -0.00009 -0.00013
V1 0.00049 0.00686 0.00251
V2 -0.00321 -0.00257 -0.00147
V3 -0.00298 -0.00206 -0.00060
V4 -0.00052 0.00063 0.00244
V5 0.00074 -0.00159 0.00231
V6 -0.00166 0.00066 -0.00046
V7 0.00480 -0.00475 -0.00299
V8 -0.00130 -0.00286 0.00401
V9 0.00486 0.00112 -0.00042
V10 -0.00097 -0.00027 0.00040
V11 0.00165 -0.00506 0.00109
V12 0.09163 -0.12987 -0.03599
Ag1 -0.00001 0.00072 -0.00080
Ag2 -0.00063 -0.00001 0.00090
Ag3 0.00105 0.00015 0.00059
Ag4 -0.00128 -0.00010 0.00132
Au1 -0.00021 -0.00017 0.00068
Au2 0.00060 0.00013 -0.00040
Au3 -0.00071 -0.00004 0.00011
Au4 0.00424 -0.00277 -0.00008
Tl1 0.00201 0.00217 0.00658
Tl2 0.00498 0.00559 -0.00219

O35 moved by -0.01500 0.00000 0.00000; energy -164522.894658
O1 0.00216 0.00212 0.00237
O2 0.00027 0.00159 0.00129
O3 -0.00059 0.01081 0.00460
O4 0.00106 0.00020 -0.00043
O5 -0.00341 0.00112 -0.00143
O6 0.00120 0.00113 0.00012
O7 -0.00092 0.00028 0.00157
O8 0.00216 0.00115 0.00070
O9 0.00182 -0.00063 0.00201
O10 0.00100 -0.00042 -0.00034
O11 0.00017 0.00075 -0.00052
O12 0.00006 0.00031 0.00003
O13 0.00241 -0.00110 0.01762
O14 -0.00083 -0.00162 -0.00045
O15 0.00047 0.00074 -0.00007
O16 0.00057 -0.00144 0.00156
O17 0.00136 0.00025 0.00018
O18 -0.00003 -0.00003 0.00122
O19 0.00055 -0.00085 0.00198
O20 -0.00094 0.00147 -0.00076
O21 0.00272 0.00089 0.00046
O22 0.00139 -0.00099 -0.00032
O23 0.00035 -0.00009 0.00011
O24 -0.00094 -0.00521 -0.00865
O25 0.00634 -0.00344 -0.00896
O26 -0.00262 0.00059 -0.00238
O27 0.00099 0.00060 0.00072
O28 -0.02141 0.02020 0.00106
O29 0.00153 -0.00048 -0.00102
O30 -0.00162 -0.00115 0.00161
O31 -0.00044 -0.00005 -0.00176
O32 0.00410 0.00633 0.00335
O33 0.00204 -0.00795 -0.00386
O34 -0.00002 -0.00019 -0.00078
O35 0.12357 -0.14627 -0.03670
O36 -0.00621 -0.00991 0.00214
K1 0.00052 -0.00162 0.00073
K2 0.00055 -0.00032 -0.00033
V1 0.00214 -0.00422 -0.00115
V2 -0.00186 -0.00206 -0.00163
V3 -0.00251 -0.00221 -0.00213
V4 -0.00236 -0.00228 0.00276
V5 -0.00001 -0.00087 -0.00125
V6 -0.00302 0.00242 -0.00045
V7 -0.00461 0.00447 0.00409
V8 0.00013 0.00263 -0.00743
V9 -0.00671 -0.00091 -0.00319
V10 0.00228 -0.00070 0.00264
V11 0.00041 0.00781 0.00131
V12 -0.09653 0.13472 0.03481
Ag1 -0.00038 -0.00089 0.00022
Ag2 0.00063 -0.00039 -0.00032
Ag3 -0.00232 -0.00031 -0.00101
Ag4 0.00226 -0.00056 -0.00053
Au1 0.00073 -0.00022 -0.00009
Au2 0.00102 0.00006 0.00014
Au3 0.00102 0.00004 0.00085
Au4 -0.00212 0.00305 0.00053
Tl1 -0.00224 -0.00146 -0.00636
Tl2 -0.00538 -0.00487 0.00159

O35 moved by -0.00058 0.01499 0.00000; energy -164522.892047
O1 0.00325 0.00387 0.00036
O2 0.00091 0.00259 0.00173
O3 -0.00515 0.01861 0.00781
O4 -0.00165 -0.00031 -0.00207
O5 -0.00290 0.00155 -0.00058
O6 0.00369 0.00111 0.00181
O7 -0.00110 0.00089 0.00241
O8 0.00419 0.00502 0.00140
O9 0.00298 0.00211 -0.00071
O10 0.00009 -0.00319 -0.00098
O11 0.00019 -0.00382 -0.00294
O12 0.00055 -0.00001 -0.00024
O13 -0.00521 -0.00983 0.03794
O14 0.00040 -0.00020 0.00107
O15 -0.00140 0.00201 0.00086
O16 -0.00101 -0.00255 0.00105
O17 0.00172 0.00057 0.00046
O18 0.00428 0.00180 0.00491
O19 0.00069 0.00022 0.00374
O20 -0.00089 0.00247 0.00057
O21 0.00197 0.00083 0.00250
O22 0.00186 -0.00189 -0.00049
O23 0.00048 -0.00530 -0.00127
O24 0.00011 -0.00740 -0.00695
O25 0.01145 0.03347 -0.03475
O26 -0.00032 0.00351 -0.00094
O27 -0.00248 0.00603 0.00046
O28 -0.04564 -0.00770 -0.01161
O29 0.00275 0.00054 -0.00060
O30 0.00353 0.00218 0.00139
O31 0.00015 0.00280 -0.00221
O32 0.00712 0.01352 0.00724
O33 0.01038 0.00568 0.00581
O34 0.00063 0.00079 -0.00075
O35 0.14504 -0.46057 -0.10659
O36 -0.00100 -0.00703 -0.00026
K1 0.00094 -0.00398 0.00025
K2 0.00038 -0.00108 -0.00064
V1 0.00139 -0.01140 -0.00355
V2 -0.00514 -0.00106 -0.00228
V3 -0.00404 -0.00318 -0.00153
V4 -0.00224 -0.00488 0.02197
V5 -0.00005 -0.00292 -0.00356
V6 -0.00614 0.00165 -0.00207
V7 -0.00740 0.00755 -0.00331
V8 0.00514 0.00951 -0.01064
V9 -0.00985 -0.01003 -0.00765
V10 -0.00172 -0.00337 0.00041
V11 -0.00956 0.00282 0.00304
V12 -0.11595 0.42696 0.10353
Ag1 -0.00026 -0.00067 0.00067
Ag2 0.00016 0.00016 0.00010
Ag3 0.00979 -0.00287 0.00027
Ag4 0.00209 -0.00022 -0.00107
Au1 0.00165 -0.00106 0.00000
Au2 0.00109 0.00131 -0.00011
Au3 0.00045 0.00044 0.00162
Au4 0.00556 0.00423 0.00131
Tl1 -0.00256 -0.00170 -0.01081
Tl2 -0.00337 -0.00854 0.00453

O35 moved by 0.00058 -0.01499 0.00000; energy -164522.891878
O1 -0.00009 -0.00014 0.00077
O2 0.00020 0.00060 0.00111
O3 0.00463 -0.01902 -0.00745
O4 0.00357 0.00034 0.00143
O5 -0.00289 0.00091 -0.00178
O6 -0.00082 0.00040 -0.00082
O7 0.00073 0.00060 -0.00298
O8 -0.00387 -0.00523 -0.00166
O9 -0.00013 -0.00371 0.00178
O10 0.00077 0.00239 0.00067
O11 -0.00126 0.00590 0.00232
O12 -0.00046 0.00022 0.00014
O13 0.00421 0.00795 -0.03757
O14 0.00034 -0.00136 -0.00120
O15 0.00179 -0.00061 -0.00128
O16 0.00332 -0.00011 0.00128
O17 0.00091 0.00040 -0.00040
O18 -0.00487 -0.00185 -0.00306
O19 -0.00075 -0.00084 -0.00128
O20 -0.00174 -0.00009 -0.00347
O21 0.00015 0.00053 -0.00174
O22 0.00042 0.00045 0.00001
O23 -0.00119 0.00670 0.00242
O24 -0.00049 0.00682 0.00803
O25 -0.01721 -0.03547 0.03170
O26 -0.00009 -0.00102 -0.00126
O27 0.00285 -0.00662 0.00003
O28 0.04886 0.00618 0.01204
O29 -0.00100 -0.00080 -0.00120
O30 -0.00326 -0.00393 0.00221
O31 -0.00189 -0.00346 0.00238
O32 -0.00553 -0.01514 -0.00784
O33 -0.00881 -0.00674 -0.00745
O34 0.00036 -0.00137 -0.00110
O35 -0.15851 0.49437 0.11727
O36 -0.00009 0.00742 -0.00087
K1 -0.00067 0.00272 -0.00027
K2 0.00048 0.00068 0.00018
V1 0.00124 0.01404 0.00489
V2 0.00011 -0.00361 -0.00083
V3 -0.00145 -0.00111 -0.00120
V4 -0.00059 0.00314 -0.01698
V5 0.00078 0.00049 0.00464
V6 0.00151 0.00139 0.00117
V7 0.00765 -0.00800 0.00425
V8 -0.00635 -0.00979 0.00729
V9 0.00821 0.01031 0.00414
V10 0.00303 0.00237 0.00261
V11 0.01168 -0.00045 -0.00065
V12 0.12737 -0.45575 -0.11581
Ag1 -0.00012 0.00052 -0.00124
Ag2 -0.00018 -0.00055 0.00051
Ag3 -0.01059 0.00265 -0.00060
Ag4 -0.00114 -0.00043 0.00185
Au1 -0.00114 0.00067 0.00062
Au2 0.00052 -0.00112 -0.00016
Au3 -0.00017 -0.00043 -0.00066
Au4 -0.00369 -0.00395 -0.00088
Tl1 0.00243 0.00251 0.01109
Tl2 0.00290 0.00910 -0.00509

O35 moved by -0.00367 -0.00545 0.01349; energy -164522.895104
O1 0.00038 -0.00002 0.00541
O2 0.00052 0.00152 0.00153
O3 0.00028 -0.00041 -0.00125
O4 0.00127 -0.00026 0.00013
O5 -0.00300 0.00132 -0.00199
O6 0.00134 0.00121 -0.00073
O7 -0.00034 0.00071 -0.00004
O8 -0.00052 -0.00141 -0.00037
O9 0.00039 -0.00171 0.00153
O10 0.00028 0.00007 -0.00047
O11 -0.00047 0.00214 -0.00055
O12 0.00020 -0.00027 0.00031
O13 -0.00670 0.01660 0.01929
O14 0.00186 0.00060 0.00077
O15 -0.00069 0.00181 0.00039
O16 0.00030 -0.00136 0.00120
O17 0.00157 0.00089 -0.00041
O18 0.00295 0.00127 0.00423
O19 0.00019 0.00012 0.00206
O20 -0.00110 0.00209 -0.00024
O21 0.00133 0.00052 0.00227
O22 0.00164 -0.00049 0.00012
O23 -0.00058 0.00107 0.00030
O24 0.00120 0.00206 0.00425
O25 -0.00403 -0.02780 0.00287
O26 -0.00160 0.00011 -0.00213
O27 0.00124 -0.00159 0.00040
O28 0.00363 0.00094 -0.00490
O29 0.00062 -0.00055 0.00038
O30 -0.00193 -0.00215 0.00205
O31 -0.00096 -0.00080 -0.00072
O32 0.00070 -0.00121 -0.00062
O33 0.00175 0.00067 -0.00434
O34 0.00036 -0.00139 -0.00126
O35 0.01052 0.03423 -0.05434
O36 -0.00292 -0.00329 -0.00031
K1 -0.00010 0.00016 0.00041
K2 0.00031 -0.00047 -0.00065
V1 0.00220 0.00236 0.00168
V2 -0.00217 -0.00284 -0.00082
V3 -0.00236 -0.00121 -0.00349
V4 0.00080 0.00198 -0.00740
V5 0.00019 -0.00274 -0.00111
V6 -0.00462 0.00060 -0.00236
V7 -0.00336 -0.00425 -0.00071
V8 0.00272 0.00378 -0.01077
V9 -0.00139 0.00138 -0.00109
V10 0.00230 0.00102 0.00245
V11 0.00483 0.00382 0.00495
V12 -0.00865 -0.02861 0.03885
Ag1 -0.00059 0.00057 -0.00102
Ag2 0.00042 -0.00032 0.00000
Ag3 -0.00123 -0.00026 0.00069
Ag4 0.00065 -0.00055 0.00077
Au1 0.00055 -0.00014 -0.00031
Au2 0.00039 0.00017 -0.00016
Au3 0.00043 0.00011 0.00071
Au4 0.00036 -0.00037 0.00165
Tl1 0.00007 -0.00041 0.00231
Tl2 -0.00144 0.00105 0.00064

O35 moved by 0.00367 0.00545 -0.01349; energy -164522.895106
O1 0.00278 0.00376 -0.00429
O2 0.00058 0.00167 0.00131
O3 -0.00062 -0.00038 0.00143
O4 0.00064 0.00029 -0.00079
O5 -0.00278 0.00115 -0.00038
O6 0.00160 0.00034 0.00174
O7 -0.00002 0.00080 -0.00056
O8 0.00079 0.00117 0.00008
O9 0.00249 0.00010 -0.00047
O10 0.00055 -0.00095 0.00013
O11 -0.00054 -0.00012 -0.00010
O12 -0.00010 0.00046 -0.00041
O13 0.00590 -0.01949 -0.01906
O14 -0.00113 -0.00217 -0.00091
O15 0.00105 -0.00039 -0.00080
O16 0.00202 -0.00131 0.00117
O17 0.00106 0.00009 0.00045
O18 -0.00342 -0.00131 -0.00225
O19 -0.00024 -0.00077 0.00046
O20 -0.00153 0.00028 -0.00266
O21 0.00081 0.00083 -0.00150
O22 0.00065 -0.00096 -0.00060
O23 -0.00010 0.00029 0.00086
O24 -0.00167 -0.00271 -0.00335
O25 -0.00149 0.02568 -0.00659
O26 0.00112 0.00235 -0.00011
O27 -0.00089 0.00113 0.00011
O28 -0.00178 -0.00319 0.00480
O29 0.00116 0.00027 -0.00213
O30 0.00218 0.00039 0.00154
O31 -0.00076 0.00013 0.00086
O32 0.00106 0.00014 0.00027
O33 0.00003 -0.00175 0.00277
O34 0.00063 0.00082 -0.00059
O35 -0.00882 -0.03775 0.05353
O36 0.00168 0.00343 -0.00081
K1 0.00040 -0.00145 -0.00040
K2 0.00056 0.00006 0.00019
V1 0.00043 0.00033 -0.00028
V2 -0.00292 -0.00182 -0.00227
V3 -0.00314 -0.00305 0.00077
V4 -0.00366 -0.00364 0.01247
V5 0.00056 0.00029 0.00217
V6 -0.00011 0.00247 0.00140
V7 0.00362 0.00397 0.00174
V8 -0.00398 -0.00408 0.00747
V9 -0.00052 -0.00125 -0.00260
V10 -0.00099 -0.00204 0.00057
V11 -0.00268 -0.00116 -0.00249
V12 0.00519 0.03909 -0.03851
Ag1 0.00021 -0.00074 0.00044
Ag2 -0.00042 -0.00008 0.00060
Ag3 0.00066 -0.00018 -0.00104
Ag4 0.00035 -0.00010 -0.00001
Au1 -0.00002 -0.00025 0.00089
Au2 0.00123 0.00002 -0.00010
Au3 -0.00013 -0.00011 0.00024
Au4 0.00165 0.00079 -0.00117
Tl1 -0.00020 0.00115 -0.00199
Tl2 0.00103 -0.00050 -0.00121

O36 moved by 0.01500 0.00000 0.00000; energy -164522.894826
O1 0.00106 0.00114 0.00195
O2 0.00002 0.00068 0.00112
O3 0.00012 -0.00042 0.00022
O4 0.00243 0.00005 0.00030
O5 -0.00394 -0.00033 0.00037
O6 0.00235 0.00011 0.00042
O7 -0.00076 0.00020 -0.00001
O8 -0.00017 -0.00098 -0.00012
O9 -0.00021 -0.00684 0.00623
O10 0.00101 -0.00799 -0.00177
O11 0.00027 0.00104 0.00144
O12 -0.00058 0.00203 -0.00033
O13 0.00034 -0.00059 -0.00103
O14 0.00038 -0.00108 -0.00096
O15 0.00086 0.00060 -0.00109
O16 0.00209 -0.00131 0.00166
O17 0.00126 0.00073 -0.00178
O18 -0.00020 -0.00010 0.00094
O19 0.00028 -0.00067 -0.00023
O20 -0.00155 0.00095 -0.00179
O21 0.00157 0.00087 -0.00104
O22 0.00082 -0.00089 -0.00045
O23 -0.00032 0.00111 0.00085
O24 -0.00078 0.00134 0.00024
O25 0.01325 -0.00839 -0.00058
O26 -0.02056 0.02428 0.00383
O27 0.00071 -0.00169 0.00032
O28 0.00667 0.00074 0.00234
O29 0.00018 -0.00065 -0.00126
O30 0.00053 -0.00135 0.00190
O31 -0.00132 -0.00202 -0.00037
O32 0.00101 -0.00150 -0.00103
O33 0.00792 -0.00734 -0.01475
O34 0.00067 -0.00097 -0.00044
O35 0.00586 -0.00034 -0.00130
O36 -0.10021 0.10636 0.03782
K1 -0.00038 -0.00057 -0.00020
K2 0.00036 -0.00004 -0.00012
V1 0.00187 0.00368 0.00079
V2 -0.00305 0.00237 -0.00018
V3 -0.00011 -0.00176 -0.00270
V4 -0.00153 0.00016 -0.00323
V5 0.00078 -0.00057 0.00175
V6 -0.00269 0.00199 0.00106
V7 -0.00009 -0.00291 0.00657
V8 -0.00148 -0.00057 -0.00189
V9 -0.00090 0.00341 -0.00024
V10 0.00120 0.00017 0.00080
V11 0.08666 -0.10182 -0.02936
V12 -0.00947 0.00067 0.00248
Ag1 -0.00015 -0.00013 -0.00017
Ag2 0.00007 -0.00184 -0.00363
Ag3 -0.00044 0.00372 -0.00439
Ag4 0.00060 -0.00008 0.00018
Au1 -0.00013 -0.00036 0.00016
Au2 0.00078 -0.00005 -0.00041
Au3 0.00019 -0.00036 0.00058
Au4 0.00974 -0.00210 0.00167
Tl1 -0.00150 -0.00044 0.00024
Tl2 -0.00136 0.00072 -0.00134

O36 moved by -0.01500 0.00000 0.00000; energy -164522.894837
O1 0.00210 0.00259 -0.00084
O2 0.00111 0.00253 0.00173
O3 -0.00049 -0.00025 0.00000
O4 -0.00054 -0.00002 -0.00094
O5 -0.00181 0.00284 -0.00278
O6 0.00053 0.00146 0.00058
O7 0.00041 0.00132 -0.00061
O8 0.00044 0.00076 -0.00016
O9 0.00307 0.00540 -0.00537
O10 -0.00016 0.00733 0.00151
O11 -0.00130 0.00094 -0.00205
O12 0.00068 -0.00186 0.00024
O13 -0.00127 -0.00188 0.00157
O14 0.00034 -0.00049 0.00081
O15 -0.00051 0.00080 0.00068
O16 0.00021 -0.00135 0.00067
O17 0.00138 0.00024 0.00186
O18 -0.00032 0.00004 0.00097
O19 -0.00033 0.00002 0.00272
O20 -0.00108 0.00143 -0.00110
O21 0.00055 0.00049 0.00179
O22 0.00144 -0.00052 0.00001
O23 -0.00040 0.00027 0.00031
O24 0.00037 -0.00197 0.00069
O25 -0.01840 0.00651 -0.00313
O26 0.02010 -0.02189 -0.00622
O27 -0.00038 0.00117 0.00017
O28 -0.00444 -0.00299 -0.00235
O29 0.00157 0.00037 -0.00048
O30 -0.00030 -0.00042 0.00171
O31 -0.00048 0.00157 0.00059
O32 0.00061 0.00010 0.00050
O33 -0.00630 0.00598 0.01313
O34 0.00031 0.00043 -0.00142
O35 -0.00520 0.00014 0.00100
O36 0.10045 -0.10594 -0.03888
K1 0.00067 -0.00068 0.00021
K2 0.00051 -0.00037 -0.00034
V1 0.00077 -0.00111 0.00066
V2 -0.00200 -0.00716 -0.00294
V3 -0.00546 -0.00254 0.00006
V4 -0.00120 -0.00181 0.00834
V5 -0.00005 -0.00188 -0.00067
V6 -0.00198 0.00106 -0.00202
V7 0.00037 0.00265 -0.00551
V8 0.00026 0.00026 -0.00138
V9 -0.00076 -0.00314 -0.00342
V10 0.00009 -0.00125 0.00220
V11 -0.08618 0.10457 0.03195
V12 0.00714 0.00573 -0.00303
Ag1 -0.00024 -0.00004 -0.00042
Ag2 0.00007 0.00144 0.00413
Ag3 -0.00036 -0.00431 0.00415
Ag4 0.00040 -0.00057 0.00064
Au1 0.00065 -0.00002 0.00043
Au2 0.00084 0.00024 0.00015
Au3 0.00012 0.00036 0.00037
Au4 -0.00792 0.00254 -0.00125
Tl1 0.00138 0.00114 -0.00005
Tl2 0.00092 -0.00022 0.00082

O36 moved by -0.00058 0.01499 0.00000; energy -164522.892200
O1 0.00068 0.00174 -0.00132
O2 0.00169 0.00424 0.00171
O3 -0.00051 0.00851 0.00031
O4 0.00007 0.00023 -0.00084
O5 -0.00006 0.00723 -0.00756
O6 -0.00039 0.00216 0.00030
O7 0.00108 0.00346 -0.00234
O8 -0.00022 0.00132 -0.00026
O9 -0.00339 0.02669 -0.02594
O10 -0.00780 0.01542 0.00590
O11 0.00419 -0.00548 0.00035
O12 0.00173 -0.00355 -0.00101
O13 -0.00181 -0.00209 -0.00045
O14 -0.00125 -0.00127 0.00107
O15 -0.00006 0.00492 0.00309
O16 -0.00011 -0.00104 0.00024
O17 0.00112 -0.00013 0.00381
O18 0.00031 0.00016 0.00181
O19 -0.00019 -0.00125 0.00469
O20 -0.00003 0.00166 0.00000
O21 0.00022 0.00165 -0.00067
O22 0.00262 -0.00057 0.00003
O23 -0.00057 0.00041 0.00018
O24 0.00183 -0.00469 -0.00302
O25 -0.01533 -0.00402 -0.00394
O26 0.03899 0.02801 0.02436
O27 -0.00149 0.00275 0.00108
O28 -0.00054 -0.00295 -0.00163
O29 0.00044 0.00056 0.00416
O30 0.00011 0.00111 0.00278
O31 -0.00741 0.01655 0.00334
O32 -0.00049 -0.00108 0.00011
O33 -0.01425 -0.00779 0.02366
O34 0.00150 0.00374 0.00171
O35 0.00989 -0.00692 -0.00388
O36 0.10415 -0.44278 -0.12298
K1 -0.00140 -0.00123 0.00117
K2 0.00047 -0.00038 -0.00038
V1 0.00297 -0.01232 0.00472
V2 -0.00191 -0.01584 -0.00344
V3 -0.00977 -0.00614 0.01056
V4 0.00174 0.00598 0.00917
V5 -0.00037 -0.00520 -0.00257
V6 -0.00164 0.00218 -0.00627
V7 0.00115 0.00621 -0.00650
V8 -0.00010 0.00010 -0.00048
V9 0.00334 -0.00224 -0.00994
V10 0.00040 -0.01862 -0.00260
V11 -0.11196 0.38124 0.10777
V12 0.00245 0.01582 0.00146
Ag1 -0.00023 -0.00065 -0.00049
Ag2 -0.00084 -0.00197 -0.00554
Ag3 0.00014 0.00651 -0.00502
Ag4 0.00053 0.00255 0.00029
Au1 0.00046 0.00024 -0.00043
Au2 0.00079 -0.00005 -0.00003
Au3 -0.00049 0.00000 -0.00022
Au4 -0.00062 -0.00069 0.00055
Tl1 -0.00075 -0.00080 -0.00192
Tl2 0.00093 -0.00156 0.00133

O36 moved by 0.00058 -0.01499 0.00000; energy -164522.892045
O1 0.00253 0.00202 0.00246
O2 -0.00060 -0.00106 0.00113
O3 0.00020 -0.00930 -0.00015
O4 0.00182 -0.00021 0.00020
O5 -0.00571 -0.00479 0.00518
O6 0.00326 -0.00063 0.00069
O7 -0.00144 -0.00198 0.00178
O8 0.00053 -0.00154 -0.00001
O9 0.00633 -0.02883 0.02787
O10 0.00848 -0.01606 -0.00613
O11 -0.00538 0.00761 -0.00107
O12 -0.00166 0.00389 0.00090
O13 0.00094 -0.00036 0.00102
O14 0.00196 -0.00031 -0.00124
O15 0.00045 -0.00354 -0.00352
O16 0.00243 -0.00163 0.00211
O17 0.00151 0.00108 -0.00373
O18 -0.00085 -0.00023 0.00008
O19 0.00014 0.00061 -0.00224
O20 -0.00261 0.00072 -0.00290
O21 0.00196 -0.00028 0.00142
O22 -0.00031 -0.00092 -0.00052
O23 -0.00015 0.00098 0.00099
O24 -0.00227 0.00419 0.00405
O25 0.00977 0.00274 0.00031
O26 -0.04079 -0.02581 -0.02727
O27 0.00187 -0.00335 -0.00061
O28 0.00287 0.00077 0.00170
O29 0.00133 -0.00086 -0.00601
O30 0.00009 -0.00293 0.00079
O31 0.00578 -0.01764 -0.00324
O32 0.00214 -0.00031 -0.00062
O33 0.01607 0.00730 -0.02567
O34 -0.00041 -0.00449 -0.00354
O35 -0.00937 0.00676 0.00368
O36 -0.11591 0.47284 0.13559
K1 0.00171 -0.00004 -0.00119
K2 0.00040 -0.00003 -0.00008
V1 -0.00040 0.01522 -0.00339
V2 -0.00313 0.01121 0.00033
V3 0.00441 0.00178 -0.01344
V4 -0.00454 -0.00788 -0.00406
V5 0.00109 0.00281 0.00367
V6 -0.00304 0.00094 0.00541
V7 -0.00082 -0.00671 0.00765
V8 -0.00115 -0.00042 -0.00283
V9 -0.00513 0.00254 0.00648
V10 0.00090 0.01799 0.00575
V11 0.12574 -0.41038 -0.11816
V12 -0.00496 -0.00956 -0.00219
Ag1 -0.00015 0.00049 -0.00009
Ag2 0.00070 0.00179 0.00636
Ag3 -0.00069 -0.00513 0.00363
Ag4 0.00046 -0.00330 0.00055
Au1 0.00006 -0.00063 0.00103
Au2 0.00083 0.00024 -0.00023
Au3 0.00078 -0.00001 0.00116
Au4 0.00274 0.00104 -0.00006
Tl1 0.00061 0.00154 0.00214
Tl2 -0.00140 0.00210 -0.00188

O36 moved by -0.00367 -0.00545 0.01349; energy -164522.894993
O1 0.00154 0.00101 0.00312
O2 -0.00049 0.00060 0.00093
O3 0.00001 -0.00248 0.00037
O4 0.00270 0.00004 -0.00011
O5 -0.00278 0.00199 -0.00272
O6 0.00152 0.00067 0.00044
O7 0.00023 -0.00105 0.00046
O8 0.00004 -0.00103 -0.00079
O9 0.00637 -0.01981 0.00292
O10 0.00178 0.00142 -0.00403
O11 0.00651 -0.00351 0.00211
O12 -0.00069 -0.00267 0.00271
O13 -0.00133 -0.00187 0.00135
O14 0.00094 -0.00025 0.00075
O15 -0.00025 0.00195 0.00174
O16 0.00188 -0.00156 0.00169
O17 0.00109 0.00020 0.00055
O18 -0.00038 0.00007 0.00095
O19 -0.00073 0.00023 0.00291
O20 -0.00059 0.00128 -0.00056
O21 -0.00002 -0.00115 0.00563
O22 0.00293 -0.00052 -0.00128
O23 -0.00029 0.00046 0.00084
O24 -0.00077 -0.00020 0.00329
O25 -0.00161 0.00145 -0.00668
O26 -0.00006 0.00252 -0.00561
O27 0.00016 0.00031 0.00033
O28 -0.00127 -0.00114 -0.00097
O29 0.00136 -0.00008 -0.00115
O30 -0.00018 -0.00076 0.00155
O31 -0.00076 0.00006 -0.00096
O32 0.00049 0.00020 -0.00022
O33 -0.00790 0.01246 0.01071
O34 -0.00028 0.00046 -0.00192
O35 -0.00693 0.00261 0.00122
O36 0.02026 0.02140 -0.07307
K1 0.00060 -0.00044 0.00055
K2 0.00043 0.00002 -0.00066
V1 0.00091 0.00467 0.00342
V2 -0.00284 -0.00169 -0.00058
V3 0.00014 0.00301 -0.00906
V4 -0.00690 0.00241 0.00414
V5 0.00051 -0.00157 -0.00193
V6 -0.00211 0.00087 -0.00135
V7 0.00153 0.00210 -0.00790
V8 -0.00093 0.00073 -0.00477
V9 -0.00120 -0.00269 -0.00209
V10 0.00084 -0.00040 0.00161
V11 -0.01138 -0.00775 0.04099
V12 0.00385 -0.00077 0.00209
Ag1 -0.00005 0.00005 -0.00082
Ag2 -0.00540 0.00317 0.01913
Ag3 -0.00403 -0.01506 0.00907
Ag4 0.00145 -0.00111 0.00288
Au1 0.00039 -0.00018 0.00013
Au2 0.00042 -0.00048 -0.00026
Au3 0.00043 0.00009 0.00094
Au4 0.00096 0.00139 -0.00263
Tl1 -0.00023 -0.00001 0.00059
Tl2 0.00007 0.00039 0.00006

O36 moved by 0.00367 0.00545 -0.01349; energy -164522.895006
O1 0.00164 0.00273 -0.00201
O2 0.00158 0.00257 0.00188
O3 -0.00039 0.00176 -0.00023
O4 -0.00079 -0.00002 -0.00055
O5 -0.00297 0.00053 0.00026
O6 0.00137 0.00086 0.00055
O7 -0.00057 0.00252 -0.00107
O8 0.00024 0.00079 0.00049
O9 -0.00331 0.01765 -0.00183
O10 -0.00103 -0.00217 0.00372
O11 -0.00738 0.00544 -0.00268
O12 0.00074 0.00274 -0.00267
O13 0.00041 -0.00061 -0.00076
O14 -0.00026 -0.00136 -0.00090
O15 0.00059 -0.00056 -0.00212
O16 0.00042 -0.00110 0.00064
O17 0.00154 0.00076 -0.00046
O18 -0.00015 -0.00014 0.00096
O19 0.00069 -0.00090 -0.00043
O20 -0.00204 0.00109 -0.00234
O21 0.00219 0.00249 -0.00486
O22 -0.00059 -0.00092 0.00078
O23 -0.00043 0.00093 0.00033
O24 0.00039 -0.00041 -0.00249
O25 -0.00406 -0.00296 0.00291
O26 0.00000 0.00012 0.00360
O27 0.00019 -0.00086 0.00018
O28 0.00365 -0.00107 0.00102
O29 0.00037 -0.00021 -0.00057
O30 0.00040 -0.00101 0.00207
O31 -0.00110 -0.00047 0.00120
O32 0.00114 -0.00161 -0.00030
O33 0.00986 -0.01406 -0.01265
O34 0.00128 -0.00100 0.00012
O35 0.00767 -0.00286 -0.00148
O36 -0.02078 -0.02638 0.06981
K1 -0.00031 -0.00083 -0.00054
K2 0.00045 -0.00042 0.00021
V1 0.00169 -0.00197 -0.00186
V2 -0.00223 -0.00304 -0.00250
V3 -0.00563 -0.00716 0.00632
V4 0.00402 -0.00401 0.00106
V5 0.00022 -0.00084 0.00302
V6 -0.00255 0.00224 0.00039
V7 -0.00126 -0.00234 0.00910
V8 -0.00032 -0.00103 0.00147
V9 -0.00046 0.00304 -0.00158
V10 0.00045 -0.00076 0.00137
V11 0.01221 0.01438 -0.03727
V12 -0.00639 0.00724 -0.00274
Ag1 -0.00033 -0.00023 0.00022
Ag2 0.00504 -0.00308 -0.01729
Ag3 0.00349 0.01584 -0.00990
Ag4 -0.00047 0.00049 -0.00213
Au1 0.00012 -0.00020 0.00046
Au2 0.00119 0.00065 0.00000
Au3 -0.00014 -0.00009 -0.00001
Au4 0.00114 -0.00101 0.00308
Tl1 0.00008 0.00072 -0.00037
Tl2 -0.00053 0.00011 -0.00060

K1 moved by 0.01500 0.00000 0.00000; energy -164522.895242
O1 -0.00023 0.00127 0.00139
O2 0.00306 -0.00204 0.00758
O3 -0.00001 -0.00283 -0.00065
O4 0.00182 0.00039 -0.00102
O5 -0.00609 0.00387 -0.00108
O6 0.00329 0.00157 0.00043
O7 -0.00242 0.00071 0.00136
O8 -0.00020 -0.00058 -0.00415
O9 -0.00218 -0.00056 0.00041
O10 0.00010 0.00094 0.00012
O11 -0.00156 0.00225 0.00020
O12 0.00007 -0.00120 -0.00113
O13 -0.00076 -0.00082 -0.00096
O14 0.00021 -0.00078 0.00003
O15 0.00014 0.00055 -0.00024
O16 0.00131 -0.00117 0.00128
O17 0.00086 0.00108 -0.00111
O18 -0.00025 -0.00002 0.00114
O19 -0.00038 0.00065 -0.00076
O20 -0.00124 0.00113 -0.00139
O21 0.00046 0.00153 -0.00119
O22 0.00132 -0.00048 -0.00025
O23 -0.00044 0.00044 0.00025
O24 -0.00028 -0.00033 0.00041
O25 -0.00796 0.00141 -0.00256
O26 0.00157 0.00116 -0.00555
O27 0.00051 -0.00237 -0.00041
O28 0.00331 -0.00194 0.00097
O29 -0.00119 -0.00039 -0.00039
O30 0.00007 -0.00048 0.00234
O31 -0.00355 0.00036 -0.00046
O32 0.00509 -0.00326 0.00662
O33 -0.00120 -0.00049 0.00009
O34 -0.00022 0.00140 -0.00013
O35 -0.00009 0.00068 -0.00017
O36 -0.00111 -0.00149 -0.00083
K1 -0.04573 0.00818 -0.01004
K2 -0.00049 0.00047 -0.00203
V1 0.01273 0.00638 0.00258
V2 -0.00020 -0.01142 0.00312
V3 0.00530 -0.00104 0.00433
V4 0.00789 -0.00349 -0.00341
V5 0.00045 -0.00111 0.00074
V6 -0.00201 0.00114 -0.00006
V7 0.00051 -0.00039 0.00106
V8 -0.00044 -0.00009 -0.00145
V9 0.00632 0.00277 0.00383
V10 0.00987 -0.00508 -0.00605
V11 0.01433 0.00551 0.00272
V12 0.00162 -0.00517 0.00509
Ag1 -0.00003 0.00024 0.00009
Ag2 0.00019 0.00026 0.00057
Ag3 0.00013 0.00016 -0.00013
Ag4 0.00030 0.00100 -0.00125
Au1 -0.00091 0.00013 0.00027
Au2 -0.00023 -0.00052 -0.00041
Au3 0.00006 -0.00019 0.00036
Au4 0.00036 0.00012 -0.00013
Tl1 -0.00048 0.00035 -0.00025
Tl2 -0.00136 0.00167 0.00031

K1 moved by -0.01500 0.00000 0.00000; energy -164522.895238
O1 0.00339 0.00246 -0.00028
O2 -0.00173 0.00511 -0.00435
O3 -0.00034 0.00212 0.00087
O4 -0.00002 -0.00032 0.00044
O5 0.00040 -0.00142 -0.00130
O6 -0.00033 -0.00002 0.00056
O7 0.00206 0.00080 -0.00198
O8 -0.00001 0.00013 0.00413
O9 0.00503 -0.00106 0.00066
O10 0.00072 -0.00180 -0.00046
O11 0.00052 -0.00025 -0.00086
O12 0.00002 0.00140 0.00102
O13 -0.00016 -0.00165 0.00153
O14 0.00052 -0.00080 -0.00018
O15 0.00023 0.00087 -0.00017
O16 0.00099 -0.00149 0.00106
O17 0.00177 -0.00010 0.00117
O18 -0.00028 -0.00004 0.00077
O19 0.00033 -0.00129 0.00323
O20 -0.00140 0.00124 -0.00151
O21 0.00168 -0.00017 0.00194
O22 0.00096 -0.00096 -0.00022
O23 -0.00028 0.00094 0.00092
O24 -0.00014 -0.00029 0.00056
O25 0.00240 -0.00297 -0.00116
O26 -0.00147 0.00149 0.00300
O27 -0.00015 0.00182 0.00090
O28 -0.00098 -0.00029 -0.00092
O29 0.00294 0.00011 -0.00138
O30 0.00021 -0.00132 0.00125
O31 0.00182 -0.00105 0.00065
O32 -0.00377 0.00192 -0.00768
O33 0.00288 -0.00067 -0.00170
O34 0.00120 -0.00197 -0.00172
O35 0.00064 -0.00090 -0.00006
O36 -0.00005 0.00166 -0.00029
K1 0.04605 -0.00929 0.01023
K2 0.00138 -0.00086 0.00155
V1 -0.01019 -0.00375 -0.00121
V2 -0.00494 0.00666 -0.00618
V3 -0.01078 -0.00327 -0.00699
V4 -0.01075 0.00192 0.00863
V5 0.00030 -0.00134 0.00036
V6 -0.00266 0.00192 -0.00087
V7 -0.00023 0.00007 0.00004
V8 -0.00079 -0.00022 -0.00183
V9 -0.00804 -0.00250 -0.00742
V10 -0.00850 0.00401 0.00894
V11 -0.01209 -0.00279 -0.00035
V12 -0.00408 0.01166 -0.00572
Ag1 -0.00035 -0.00041 -0.00067
Ag2 -0.00020 -0.00066 0.00002
Ag3 -0.00084 -0.00056 -0.00023
Ag4 0.00067 -0.00164 0.00202
Au1 0.00142 -0.00051 0.00034
Au2 0.00184 0.00069 0.00014
Au3 0.00025 0.00019 0.00059
Au4 0.00166 0.00025 0.00059
Tl1 0.00034 0.00036 0.00047
Tl2 0.00091 -0.00114 -0.00085

K1 moved by -0.00058 0.01499 0.00000; energy -164522.895252
O1 0.00275 0.00311 -0.00040
O2 0.00079 0.00510 -0.00047
O3 0.00011 -0.00164 -0.00002
O4 0.00136 0.00163 0.00119
O5 0.00075 0.00128 -0.00317
O6 0.00668 0.00281 0.00041
O7 0.00013 0.00060 0.00156
O8 0.00020 0.00177 -0.00135
O9 0.00206 0.00103 -0.00084
O10 0.00139 -0.00500 -0.00152
O11 -0.00010 -0.00011 -0.00080
O12 -0.00044 0.00177 0.00005
O13 -0.00032 -0.00194 0.00337
O14 0.00073 -0.00041 0.00058
O15 0.00045 0.00032 -0.00020
O16 0.00097 -0.00146 0.00147
O17 0.00146 -0.00037 0.00258
O18 -0.00014 -0.00032 0.00091
O19 -0.00004 -0.00020 0.00176
O20 -0.00117 0.00145 -0.00086
O21 0.00109 0.00065 0.00146
O22 0.00115 -0.00187 -0.00063
O23 -0.00026 -0.00067 -0.00055
O24 -0.00004 -0.00057 0.00068
O25 0.00116 -0.00019 -0.00273
O26 0.00094 0.00359 -0.00183
O27 -0.00003 0.00063 0.00012
O28 0.00119 0.01141 -0.00425
O29 0.00196 0.00069 -0.00187
O30 0.00085 0.00028 0.00141
O31 -0.00064 0.00119 -0.00118
O32 0.00117 0.00107 -0.00019
O33 0.00146 -0.00020 0.00056
O34 0.00090 -0.00142 -0.00171
O35 0.00128 -0.00345 -0.00029
O36 -0.00051 -0.00042 -0.00055
K1 0.01068 -0.04331 0.01576
K2 0.00115 -0.00055 -0.00287
V1 0.00340 0.00179 0.00115
V2 -0.01640 0.00858 -0.00808
V3 -0.00601 -0.00616 -0.00261
V4 -0.00731 -0.00289 0.00646
V5 -0.00028 -0.00063 -0.00111
V6 -0.00232 0.00262 -0.00102
V7 -0.00044 -0.00012 -0.00128
V8 -0.00064 0.00117 -0.00244
V9 -0.00212 -0.00193 -0.00185
V10 -0.00524 -0.00157 0.00738
V11 0.00195 -0.00020 0.00111
V12 -0.01382 0.01050 -0.00810
Ag1 -0.00012 0.00000 -0.00009
Ag2 -0.00007 0.00019 0.00052
Ag3 -0.00050 0.00054 -0.00011
Ag4 0.00190 0.00057 -0.00204
Au1 0.00081 -0.00080 0.00066
Au2 0.00142 0.00150 0.00106
Au3 0.00028 0.00038 0.00062
Au4 0.00292 0.00390 0.00145
Tl1 0.00014 0.00192 0.00021
Tl2 0.00133 0.00443 0.00257

K1 moved by 0.00058 -0.01499 0.00000; energy -164522.895274
O1 0.00042 0.00063 0.00154
O2 0.00034 -0.00189 0.00332
O3 -0.00045 0.00089 0.00022
O4 0.00046 -0.00155 -0.00172
O5 -0.00655 0.00111 0.00084
O6 -0.00373 -0.00176 0.00077
O7 -0.00050 0.00089 -0.00215
O8 -0.00001 -0.00201 0.00109
O9 0.00083 -0.00266 0.00192
O10 -0.00057 0.00414 0.00119
O11 -0.00094 0.00212 0.00015
O12 0.00052 -0.00156 -0.00014
O13 -0.00059 -0.00053 -0.00278
O14 0.00000 -0.00117 -0.00073
O15 -0.00008 0.00108 -0.00021
O16 0.00133 -0.00120 0.00088
O17 0.00117 0.00135 -0.00255
O18 -0.00040 0.00026 0.00100
O19 -0.00001 -0.00043 0.00069
O20 -0.00146 0.00093 -0.00204
O21 0.00106 0.00071 -0.00069
O22 0.00112 0.00043 0.00015
O23 -0.00046 0.00207 0.00174
O24 -0.00038 -0.00003 0.00029
O25 -0.00663 -0.00129 -0.00103
O26 -0.00135 -0.00112 -0.00041
O27 0.00041 -0.00122 0.00037
O28 0.00098 -0.01252 0.00385
O29 -0.00021 -0.00097 0.00008
O30 -0.00057 -0.00209 0.00214
O31 -0.00110 -0.00188 0.00135
O32 0.00050 -0.00248 -0.00027
O33 0.00025 -0.00094 -0.00220
O34 0.00008 0.00082 -0.00015
O35 -0.00072 0.00323 0.00006
O36 -0.00066 0.00064 -0.00056
K1 -0.01029 0.04148 -0.01563
K2 -0.00027 0.00017 0.00241
V1 -0.00074 0.00095 0.00024
V2 0.01156 -0.01340 0.00510
V3 0.00046 0.00187 -0.00016
V4 0.00449 0.00122 -0.00136
V5 0.00103 -0.00180 0.00220
V6 -0.00235 0.00045 0.00012
V7 0.00071 -0.00021 0.00238
V8 -0.00059 -0.00148 -0.00087
V9 0.00046 0.00224 -0.00166
V10 0.00656 0.00063 -0.00439
V11 0.00016 0.00283 0.00127
V12 0.01108 -0.00404 0.00741
Ag1 -0.00026 -0.00016 -0.00049
Ag2 0.00007 -0.00059 0.00007
Ag3 -0.00020 -0.00094 -0.00025
Ag4 -0.00089 -0.00122 0.00280
Au1 -0.00030 0.00041 -0.00004
Au2 0.00019 -0.00132 -0.00131
Au3 0.00003 -0.00038 0.00033
Au4 -0.00087 -0.00346 -0.00099
Tl1 -0.00030 -0.00121 0.00001
Tl2 -0.00183 -0.00396 -0.00319

K1 moved by -0.00367 -0.00545 0.01349; energy -164522.895193
O1 0.00185 0.00235 -0.00175
O2 0.00213 -0.00300 0.00859
O3 -0.00068 0.00196 0.00131
O4 0.00259 -0.00096 0.00282
O5 -0.00356 -0.00101 0.00450
O6 -0.00344 -0.00012 0.00164
O7 -0.00029 0.00187 -0.00228
O8 0.00112 0.00001 0.00470
O9 0.00157 -0.00230 0.00439
O10 -0.00039 0.00241 0.00094
O11 0.00039 -0.00022 -0.00026
O12 0.00017 -0.00182 -0.00086
O13 -0.00044 -0.00028 -0.00174
O14 -0.00003 -0.00070 -0.00115
O15 0.00022 0.00047 -0.00073
O16 0.00074 -0.00117 0.00022
O17 0.00115 0.00153 -0.00181
O18 -0.00056 0.00051 0.00038
O19 -0.00016 0.00046 -0.00087
O20 -0.00176 0.00144 -0.00292
O21 0.00104 0.00164 -0.00216
O22 0.00109 -0.00169 -0.00091
O23 -0.00033 0.00075 0.00034
O24 -0.00011 -0.00024 0.00006
O25 -0.00290 -0.00267 0.00317
O26 -0.00103 0.00078 0.00359
O27 0.00047 -0.00238 -0.00008
O28 0.00071 -0.00788 0.00302
O29 0.00063 0.00013 -0.00261
O30 0.00392 -0.00171 0.00336
O31 -0.00030 -0.00182 0.00350
O32 0.00442 -0.00355 0.00564
O33 0.00060 -0.00017 -0.00181
O34 0.00113 -0.00220 -0.00107
O35 -0.00066 0.00112 0.00027
O36 -0.00066 0.00175 0.00042
K1 -0.00091 0.02620 -0.04786
K2 -0.00131 -0.00288 0.00610
V1 -0.00555 -0.00208 -0.00390
V2 0.00890 -0.00943 -0.00209
V3 0.00464 0.00108 0.00185
V4 -0.01056 0.00246 0.00085
V5 0.00115 -0.00216 0.00397
V6 -0.00223 0.00131 0.00264
V7 0.00019 -0.00091 0.00315
V8 -0.00043 -0.00122 0.00195
V9 0.00494 0.00336 0.00081
V10 -0.00925 0.00547 -0.00040
V11 -0.00586 -0.00059 -0.00385
V12 0.00811 -0.00106 0.00061
Ag1 -0.00015 0.00019 0.00033
Ag2 0.00001 0.00007 -0.00011
Ag3 -0.00043 -0.00064 -0.00040
Ag4 -0.00117 -0.00269 0.00335
Au1 -0.00039 -0.00083 0.00379
Au2 0.00185 0.00196 0.00093
Au3 0.00027 0.00024 0.00060
Au4 -0.00020 -0.00187 -0.00058
Tl1 -0.00023 0.00005 -0.00005
Tl2 -0.00006 0.00075 -0.00150

K1 moved by 0.00367 0.00545 -0.01349; energy -164522.895188
O1 0.00133 0.00138 0.00289
O2 -0.00065 0.00604 -0.00538
O3 0.00033 -0.00268 -0.00110
O4 -0.00082 0.00109 -0.00325
O5 -0.00220 0.00347 -0.00688
O6 0.00636 0.00146 -0.00057
O7 -0.00007 -0.00038 0.00170
O8 -0.00113 -0.00035 -0.00485
O9 0.00131 0.00067 -0.00329
O10 0.00121 -0.00327 -0.00127
O11 -0.00144 0.00222 -0.00038
O12 -0.00008 0.00201 0.00077
O13 -0.00047 -0.00219 0.00230
O14 0.00074 -0.00088 0.00099
O15 0.00015 0.00095 0.00032
O16 0.00157 -0.00150 0.00212
O17 0.00148 -0.00055 0.00187
O18 0.00002 -0.00056 0.00152
O19 0.00011 -0.00110 0.00332
O20 -0.00085 0.00095 0.00003
O21 0.00110 -0.00028 0.00292
O22 0.00119 0.00026 0.00043
O23 -0.00039 0.00062 0.00083
O24 -0.00032 -0.00038 0.00090
O25 -0.00264 0.00114 -0.00689
O26 0.00095 0.00178 -0.00600
O27 -0.00010 0.00182 0.00056
O28 0.00155 0.00610 -0.00307
O29 0.00111 -0.00041 0.00082
O30 -0.00365 -0.00013 0.00008
O31 -0.00144 0.00113 -0.00334
O32 -0.00313 0.00217 -0.00644
O33 0.00110 -0.00098 0.00017
O34 -0.00015 0.00163 -0.00078
O35 0.00121 -0.00132 -0.00050
O36 -0.00051 -0.00156 -0.00155
K1 0.00118 -0.02761 0.04775
K2 0.00215 0.00243 -0.00644
V1 0.00815 0.00477 0.00524
V2 -0.01389 0.00474 -0.00106
V3 -0.01012 -0.00534 -0.00461
V4 0.00768 -0.00406 0.00420
V5 -0.00043 -0.00029 -0.00290
V6 -0.00242 0.00174 -0.00355
V7 0.00010 0.00059 -0.00203
V8 -0.00082 0.00093 -0.00524
V9 -0.00665 -0.00310 -0.00433
V10 0.01064 -0.00651 0.00348
V11 0.00805 0.00327 0.00628
V12 -0.01069 0.00744 -0.00114
Ag1 -0.00023 -0.00035 -0.00091
Ag2 -0.00002 -0.00048 0.00070
Ag3 -0.00027 0.00024 0.00004
Ag4 0.00219 0.00210 -0.00262
Au1 0.00091 0.00044 -0.00326
Au2 -0.00023 -0.00177 -0.00118
Au3 0.00004 -0.00023 0.00035
Au4 0.00223 0.00226 0.00104
Tl1 0.00008 0.00066 0.00026
Tl2 -0.00040 -0.00020 0.00096

K2 moved by 0.01500 0.00000 0.00000; energy -164522.895271
O1 -0.00182 0.00370 0.00036
O2 -0.00044 0.00039 -0.00219
O3 0.00011 -0.00225 -0.00082
O4 0.00336 0.00014 0.00012
O5 -0.00446 0.00076 0.00011
O6 0.00044 0.00105 0.00036
O7 -0.00338 0.00103 -0.00022
O8 0.00094 -0.00235 0.00425
O9 -0.00068 -0.00079 0.00157
O10 -0.00045 0.00122 0.00061
O11 -0.00097 0.00188 -0.00045
O12 -0.00029 -0.00170 -0.00028
O13 -0.00253 -0.00181 0.00085
O14 0.00520 -0.00530 0.00728
O15 -0.00013 -0.00061 -0.00065
O16 0.00294 -0.00125 0.00065
O17 -0.00293 0.00251 -0.00023
O18 0.00000 -0.00082 0.00117
O19 -0.00199 -0.00020 0.00213
O20 -0.00067 0.00064 -0.00404
O21 -0.00216 0.00094 0.00022
O22 0.00091 0.00045 0.00003
O23 -0.00138 0.00194 0.00138
O24 -0.00019 -0.00174 -0.00073
O25 -0.00304 -0.00032 -0.00312
O26 -0.00035 0.00132 -0.00111
O27 0.00016 -0.00054 0.00015
O28 0.00126 -0.00108 0.00019
O29 0.00065 0.00049 -0.00221
O30 0.00061 -0.00089 0.00198
O31 -0.00142 0.00059 -0.00141
O32 0.00060 -0.00070 -0.00022
O33 0.00034 0.00034 -0.00274
O34 0.00067 -0.00007 -0.00087
O35 0.00017 -0.00016 -0.00031
O36 -0.00066 0.00013 -0.00058
K1 -0.00080 0.00004 -0.00190
K2 -0.04214 0.01200 -0.00901
V1 0.00800 0.00353 0.00566
V2 0.00633 -0.00637 -0.00729
V3 0.01024 0.00244 0.00005
V4 0.00111 -0.00951 0.00830
V5 0.01116 0.00264 0.00166
V6 0.00129 -0.00605 0.00332
V7 0.00856 0.00135 0.00657
V8 0.00961 -0.00339 -0.00954
V9 -0.00055 0.00009 -0.00120
V10 0.00058 -0.00069 0.00139
V11 0.00134 0.00106 0.00166
V12 -0.00100 0.00301 0.00006
Ag1 0.00002 0.00044 -0.00001
Ag2 0.00039 0.00008 0.00026
Ag3 -0.00019 0.00013 0.00018
Ag4 -0.00078 -0.00019 0.00033
Au1 -0.00014 0.00143 -0.00155
Au2 0.00020 0.00018 -0.00032
Au3 -0.00077 -0.00060 0.00019
Au4 0.00088 -0.00005 0.00016
Tl1 -0.00111 0.00137 0.00033
Tl2 -0.00065 0.00025 -0.00051

K2 moved by -0.01500 0.00000 0.00000; energy -164522.895258
O1 0.00478 0.00011 0.00079
O2 0.00202 0.00291 0.00477
O3 -0.00046 0.00152 0.00103
O4 -0.00150 -0.00015 -0.00075
O5 -0.00132 0.00170 -0.00247
O6 0.00253 0.00046 0.00060
O7 0.00304 0.00047 -0.00034
O8 -0.00080 0.00215 -0.00484
O9 0.00355 -0.00084 -0.00046
O10 0.00126 -0.00207 -0.00093
O11 -0.00008 0.00012 -0.00020
O12 0.00037 0.00187 0.00018
O13 0.00161 -0.00066 -0.00029
O14 -0.00416 0.00356 -0.00692
O15 0.00049 0.00204 0.00025
O16 -0.00071 -0.00137 0.00174
O17 0.00554 -0.00149 0.00028
O18 -0.00050 0.00081 0.00075
O19 0.00194 -0.00043 0.00033
O20 -0.00238 0.00152 0.00135
O21 0.00429 0.00043 0.00051
O22 0.00137 -0.00189 -0.00052
O23 0.00066 -0.00056 -0.00021
O24 -0.00024 0.00113 0.00169
O25 -0.00248 -0.00121 -0.00062
O26 -0.00011 0.00114 -0.00113
O27 0.00020 -0.00002 0.00034
O28 0.00111 -0.00111 -0.00015
O29 0.00110 -0.00077 0.00044
O30 -0.00040 -0.00089 0.00162
O31 -0.00031 -0.00127 0.00157
O32 0.00103 -0.00069 -0.00030
O33 0.00135 -0.00149 0.00111
O34 0.00031 -0.00050 -0.00098
O35 0.00039 -0.00005 0.00007
O36 -0.00050 0.00006 -0.00054
K1 0.00107 -0.00131 0.00192
K2 0.04307 -0.01233 0.00831
V1 -0.00537 -0.00082 -0.00433
V2 -0.01138 0.00163 0.00407
V3 -0.01565 -0.00667 -0.00279
V4 -0.00388 0.00798 -0.00327
V5 -0.01047 -0.00512 -0.00056
V6 -0.00604 0.00904 -0.00421
V7 -0.00826 -0.00170 -0.00540
V8 -0.01091 0.00318 0.00642
V9 -0.00116 0.00017 -0.00235
V10 0.00076 -0.00031 0.00163
V11 0.00083 0.00163 0.00072
V12 -0.00155 0.00336 -0.00064
Ag1 -0.00041 -0.00059 -0.00057
Ag2 -0.00039 -0.00048 0.00033
Ag3 -0.00052 -0.00054 -0.00053
Ag4 0.00176 -0.00045 0.00042
Au1 0.00067 -0.00183 0.00215
Au2 0.00140 -0.00001 0.00006
Au3 0.00107 0.00059 0.00075
Au4 0.00116 0.00043 0.00031
Tl1 0.00098 -0.00064 -0.00011
Tl2 0.00019 0.00028 -0.00004

K2 moved by -0.00058 0.01499 0.00000; energy -164522.895234
O1 0.00537 0.00321 -0.00095
O2 0.00068 0.00416 0.00138
O3 -0.00026 0.00047 0.00007
O4 0.00261 0.00789 -0.00375
O5 -0.00206 0.00214 -0.00201
O6 0.00359 0.00225 0.00123
O7 0.00004 0.00258 -0.00189
O8 0.00149 0.00221 0.00020
O9 0.00221 -0.00045 0.00209
O10 0.00077 -0.00195 -0.00110
O11 0.00052 -0.00251 -0.00039
O12 0.00004 -0.00021 -0.00002
O13 0.00088 -0.00007 -0.00059
O14 -0.00060 0.00254 -0.00210
O15 0.00038 -0.00020 -0.00047
O16 0.00075 0.00039 0.00225
O17 0.00380 0.00037 -0.00087
O18 0.00276 0.01031 0.00011
O19 0.00044 -0.00017 0.00269
O20 -0.00058 0.00326 -0.00255
O21 0.00177 0.00235 -0.00089
O22 0.00200 -0.00520 -0.00142
O23 0.00022 -0.00024 -0.00023
O24 -0.00069 0.00124 0.00047
O25 -0.00250 -0.00149 0.00127
O26 0.00013 0.00158 -0.00036
O27 0.00036 -0.00074 0.00038
O28 0.00105 -0.00131 0.00015
O29 0.00089 -0.00085 0.00166
O30 0.00044 -0.00109 0.00242
O31 -0.00080 -0.00027 0.00096
O32 0.00111 -0.00027 0.00050
O33 0.00089 -0.00053 0.00018
O34 0.00062 -0.00185 -0.00141
O35 0.00039 -0.00098 -0.00073
O36 -0.00041 -0.00007 -0.00034
K1 0.00085 -0.00101 -0.00283
K2 0.01427 -0.04588 0.01423
V1 -0.00063 -0.00120 0.00071
V2 -0.00888 -0.00330 0.00228
V3 -0.00262 -0.00404 -0.00183
V4 -0.01477 0.00701 -0.00544
V5 0.00269 -0.00139 0.00153
V6 -0.01515 0.01048 -0.00680
V7 -0.00273 -0.00380 -0.00058
V8 -0.00711 -0.00213 0.00366
V9 -0.00136 0.00049 -0.00346
V10 0.00012 0.00083 0.00067
V11 0.00031 0.00130 -0.00071
V12 -0.00121 0.00413 -0.00126
Ag1 -0.00030 0.00037 -0.00001
Ag2 -0.00014 0.00050 0.00027
Ag3 -0.00038 -0.00011 0.00001
Ag4 0.00084 -0.00134 0.00007
Au1 0.00185 0.00105 -0.00223
Au2 0.00280 0.00360 0.00141
Au3 0.00071 0.00148 0.00156
Au4 0.00130 0.00065 0.00033
Tl1 0.00148 0.00507 0.00213
Tl2 -0.00025 0.00075 0.00039

K2 moved by 0.00058 -0.01499 0.00000; energy -164522.895240
O1 -0.00219 0.00061 0.00205
O2 0.00047 -0.00095 0.00147
O3 -0.00009 -0.00122 0.00013
O4 -0.00083 -0.00704 0.00274
O5 -0.00373 0.00032 -0.00037
O6 -0.00061 -0.00078 -0.00034
O7 -0.00042 -0.00109 0.00131
O8 -0.00120 -0.00245 -0.00043
O9 0.00068 -0.00116 -0.00100
O10 0.00005 0.00107 0.00076
O11 -0.00156 0.00452 -0.00026
O12 0.00004 0.00043 -0.00007
O13 -0.00179 -0.00240 0.00117
O14 0.00134 -0.00409 0.00195
O15 0.00000 0.00159 0.00005
O16 0.00148 -0.00301 0.00020
O17 -0.00122 0.00058 0.00095
O18 -0.00308 -0.01141 0.00211
O19 -0.00049 -0.00048 -0.00022
O20 -0.00216 -0.00093 -0.00031
O21 0.00038 -0.00099 0.00165
O22 0.00027 0.00375 0.00094
O23 -0.00094 0.00163 0.00141
O24 0.00026 -0.00184 0.00051
O25 -0.00300 -0.00004 -0.00499
O26 -0.00059 0.00088 -0.00187
O27 0.00000 0.00018 0.00011
O28 0.00132 -0.00088 -0.00010
O29 0.00086 0.00058 -0.00346
O30 -0.00022 -0.00069 0.00117
O31 -0.00094 -0.00041 -0.00081
O32 0.00053 -0.00113 -0.00102
O33 0.00080 -0.00062 -0.00179
O34 0.00036 0.00127 -0.00045
O35 0.00016 0.00077 0.00050
O36 -0.00075 0.00027 -0.00078
K1 -0.00055 -0.00028 0.00283
K2 -0.01330 0.04570 -0.01466
V1 0.00332 0.00392 0.00071
V2 0.00381 -0.00134 -0.00540
V3 -0.00293 -0.00030 -0.00091
V4 0.01172 -0.00855 0.01041
V5 -0.00191 -0.00100 -0.00043
V6 0.01063 -0.00749 0.00597
V7 0.00296 0.00346 0.00164
V8 0.00590 0.00178 -0.00693
V9 -0.00035 -0.00021 -0.00009
V10 0.00122 -0.00183 0.00239
V11 0.00185 0.00137 0.00309
V12 -0.00134 0.00224 0.00066
Ag1 -0.00008 -0.00054 -0.00057
Ag2 0.00014 -0.00090 0.00032
Ag3 -0.00033 -0.00029 -0.00037
Ag4 0.00015 0.00070 0.00068
Au1 -0.00138 -0.00144 0.00285
Au2 -0.00117 -0.00336 -0.00167
Au3 -0.00041 -0.00148 -0.00061
Au4 0.00074 -0.00027 0.00013
Tl1 -0.00167 -0.00442 -0.00196
Tl2 -0.00022 -0.00023 -0.00094

K2 moved by -0.00367 -0.00545 0.01349; energy -164522.895181
O1 0.00074 -0.00032 0.00648
O2 0.00246 0.00201 0.00542
O3 0.00036 -0.00288 -0.00095
O4 -0.00110 -0.00422 0.00273
O5 -0.00252 0.00195 -0.00412
O6 0.00569 -0.00014 0.00236
O7 -0.00026 -0.00115 0.00395
O8 -0.00089 -0.00371 0.00532
O9 0.00107 -0.00022 -0.00093
O10 0.00118 -0.00251 -0.00069
O11 -0.00152 0.00234 -0.00008
O12 -0.00017 0.00186 0.00091
O13 -0.00065 -0.00107 -0.00133
O14 0.00437 -0.00546 0.00704
O15 -0.00008 0.00231 0.00092
O16 0.00159 -0.00135 0.00502
O17 0.00188 -0.00099 0.00368
O18 -0.00183 -0.00554 0.00176
O19 -0.00004 0.00017 0.00034
O20 -0.00126 0.00101 0.00261
O21 0.00118 -0.00063 0.00399
O22 0.00060 0.00201 0.00069
O23 0.00038 -0.00045 0.00035
O24 -0.00013 -0.00209 -0.00011
O25 -0.00286 0.00040 -0.00436
O26 -0.00034 0.00124 -0.00223
O27 0.00021 -0.00018 -0.00012
O28 0.00089 -0.00060 -0.00071
O29 0.00089 0.00056 -0.00217
O30 -0.00072 -0.00046 0.00077
O31 -0.00121 0.00059 -0.00254
O32 0.00031 -0.00072 -0.00128
O33 0.00088 0.00027 -0.00312
O34 0.00035 -0.00066 -0.00143
O35 0.00035 -0.00014 -0.00039
O36 -0.00052 0.00002 -0.00110
K1 -0.00146 -0.00309 0.00631
K2 -0.00131 0.02594 -0.04933
V1 0.00890 0.00561 0.00400
V2 -0.01240 0.00238 -0.00133
V3 -0.00938 -0.00475 -0.00579
V4 0.00911 -0.00555 0.00371
V5 -0.00633 -0.00298 -0.00513
V6 0.00577 -0.00395 -0.00048
V7 0.00667 0.00282 0.00322
V8 -0.00988 0.00399 -0.00387
V9 -0.00089 -0.00052 0.00063
V10 0.00162 -0.00113 0.00529
V11 0.00146 0.00048 0.00425
V12 -0.00121 0.00217 0.00303
Ag1 -0.00014 0.00005 -0.00074
Ag2 -0.00002 -0.00060 0.00024
Ag3 -0.00026 0.00014 0.00042
Ag4 0.00019 -0.00067 0.00517
Au1 -0.00122 -0.00239 0.00333
Au2 -0.00049 -0.00210 -0.00114
Au3 0.00107 0.00161 0.00128
Au4 0.00115 0.00050 0.00039
Tl1 0.00005 0.00017 -0.00105
Tl2 -0.00035 0.00064 0.00097

K2 moved by 0.00367 0.00545 -0.01349; energy -164522.895189
O1 0.00241 0.00406 -0.00534
O2 -0.00109 0.00122 -0.00272
O3 -0.00071 0.00216 0.00116
O4 0.00293 0.00461 -0.00349
O5 -0.00327 0.00052 0.00174
O6 -0.00272 0.00160 -0.00151
O7 -0.00011 0.00265 -0.00455
O8 0.00087 0.00353 -0.00598
O9 0.00181 -0.00140 0.00201
O10 -0.00036 0.00164 0.00036
O11 0.00048 -0.00034 -0.00057
O12 0.00026 -0.00167 -0.00101
O13 -0.00027 -0.00141 0.00192
O14 -0.00325 0.00376 -0.00687
O15 0.00045 -0.00090 -0.00132
O16 0.00058 -0.00117 -0.00242
O17 0.00077 0.00196 -0.00364
O18 0.00140 0.00522 0.00018
O19 -0.00001 -0.00082 0.00214
O20 -0.00167 0.00122 -0.00537
O21 0.00096 0.00199 -0.00323
O22 0.00168 -0.00345 -0.00117
O23 -0.00110 0.00185 0.00083
O24 -0.00030 0.00148 0.00109
O25 -0.00264 -0.00193 0.00061
O26 -0.00014 0.00121 -0.00001
O27 0.00015 -0.00036 0.00061
O28 0.00148 -0.00160 0.00076
O29 0.00085 -0.00085 0.00041
O30 0.00091 -0.00132 0.00282
O31 -0.00053 -0.00128 0.00270
O32 0.00134 -0.00068 0.00078
O33 0.00081 -0.00142 0.00151
O34 0.00063 0.00010 -0.00043
O35 0.00020 -0.00008 0.00015
O36 -0.00064 0.00017 -0.00003
K1 0.00178 0.00188 -0.00643
K2 0.00224 -0.02641 0.04886
V1 -0.00630 -0.00294 -0.00260
V2 0.00737 -0.00709 -0.00174
V3 0.00391 0.00047 0.00311
V4 -0.01201 0.00393 0.00144
V5 0.00704 0.00054 0.00618
V6 -0.01046 0.00704 -0.00049
V7 -0.00640 -0.00314 -0.00215
V8 0.00862 -0.00425 0.00053
V9 -0.00083 0.00078 -0.00420
V10 -0.00024 0.00012 -0.00226
V11 0.00072 0.00221 -0.00185
V12 -0.00136 0.00422 -0.00362
Ag1 -0.00024 -0.00022 0.00016
Ag2 0.00001 0.00020 0.00035
Ag3 -0.00044 -0.00054 -0.00078
Ag4 0.00080 0.00003 -0.00429
Au1 0.00168 0.00195 -0.00269
Au2 0.00211 0.00229 0.00088
Au3 -0.00076 -0.00161 -0.00033
Au4 0.00089 -0.00012 0.00008
Tl1 -0.00019 0.00057 0.00128
Tl2 -0.00012 -0.00013 -0.00153

V1 moved by 0.01500 0.00000 0.00000; energy -164522.890626
O1 0.01177 0.00317 -0.01032
O2 -0.00194 0.00562 0.00449
O3 0.10975 -0.12444 -0.03585
O4 -0.00105 -0.00690 -0.00378
O5 -0.03736 -0.00639 -0.02163
O6 -0.01792 0.00359 0.00100
O7 0.06451 0.01170 -0.05006
O8 0.42073 0.14119 0.13470
O9 0.02238 0.00199 0.00147
O10 0.00086 -0.00812 -0.00233
O11 0.00583 -0.00781 -0.00213
O12 -0.00038 0.00491 0.00146
O13 0.00063 -0.00063 0.00279
O14 -0.00056 0.00052 -0.00050
O15 0.00347 -0.00595 -0.00041
O16 -0.00003 -0.00139 -0.00030
O17 -0.00123 -0.00159 0.00630
O18 -0.00212 0.00082 -0.00094
O19 -0.00470 -0.00084 0.00792
O20 0.00516 0.00434 0.00216
O21 0.00072 0.00324 0.00470
O22 0.00025 -0.00338 -0.00104
O23 0.00020 0.00050 0.00033
O24 -0.00008 0.00027 0.00118
O25 0.00083 -0.01045 0.00652
O26 0.00202 0.00389 -0.00032
O27 0.00147 -0.00253 0.00131
O28 -0.00137 -0.00241 -0.00010
O29 0.00454 0.00208 -0.00174
O30 -0.00507 0.00043 -0.00067
O31 0.04413 -0.01547 0.03156
O32 0.00454 0.00003 0.00635
O33 0.00237 0.00048 0.00067
O34 0.00261 -0.00689 -0.00471
O35 -0.00052 -0.00009 0.00065
O36 -0.00004 0.00181 -0.00013
K1 0.01163 0.00193 -0.00351
K2 0.00715 -0.00192 0.00941
V1 -0.66690 -0.02036 -0.06142
V2 0.04294 0.02038 -0.02731
V3 -0.00097 -0.02326 -0.01494
V4 -0.02619 0.04349 0.01883
V5 0.00046 0.01177 -0.02863
V6 0.00214 0.00398 -0.00072
V7 0.00026 -0.00113 -0.00221
V8 -0.00253 -0.00395 0.00328
V9 -0.00752 0.00319 -0.01259
V10 -0.00205 -0.01240 0.04753
V11 -0.00597 -0.00761 0.00230
V12 0.00219 0.00610 -0.00849
Ag1 -0.00059 0.00001 -0.00057
Ag2 -0.00045 0.00051 0.00041
Ag3 -0.00581 -0.00270 -0.00230
Ag4 0.00071 -0.00088 0.00029
Au1 0.00129 -0.00069 0.00002
Au2 0.00331 0.00201 0.00087
Au3 0.00076 0.00131 0.00134
Au4 0.00214 0.00214 0.00135
Tl1 0.00270 -0.00429 0.00414
Tl2 0.00683 -0.00290 -0.00569

V1 moved by -0.01500 0.00000 0.00000; energy -164522.890723
O1 -0.00863 0.00045 0.01136
O2 0.00301 -0.00252 -0.00177
O3 -0.10980 0.12099 0.03580
O4 0.00296 0.00687 0.00312
O5 0.03122 0.00899 0.01965
O6 0.02073 -0.00199 -0.00004
O7 -0.06564 -0.01076 0.05266
O8 -0.39244 -0.12586 -0.12164
O9 -0.01939 -0.00396 -0.00030
O10 -0.00011 0.00745 0.00203
O11 -0.00702 0.00995 0.00150
O12 0.00050 -0.00477 -0.00160
O13 -0.00154 -0.00183 -0.00225
O14 0.00126 -0.00209 0.00032
O15 -0.00310 0.00733 -0.00003
O16 0.00234 -0.00127 0.00263
O17 0.00392 0.00267 -0.00645
O18 0.00159 -0.00085 0.00284
O19 0.00465 0.00025 -0.00557
O20 -0.00774 -0.00191 -0.00513
O21 0.00140 -0.00184 -0.00401
O22 0.00203 0.00196 0.00056
O23 -0.00092 0.00088 0.00084
O24 -0.00034 -0.00089 -0.00023
O25 -0.00635 0.00881 -0.01023
O26 -0.00256 -0.00148 -0.00187
O27 -0.00106 0.00191 -0.00089
O28 0.00380 0.00021 0.00017
O29 -0.00292 -0.00237 -0.00020
O30 0.00521 -0.00218 0.00427
O31 -0.04529 0.01534 -0.03182
O32 -0.00272 -0.00139 -0.00671
O33 -0.00070 -0.00153 -0.00233
O34 -0.00170 0.00637 0.00293
O35 0.00113 -0.00018 -0.00090
O36 -0.00114 -0.00160 -0.00094
K1 -0.01127 -0.00310 0.00346
K2 -0.00622 0.00152 -0.00974
V1 0.64233 0.01045 0.04628
V2 -0.04858 -0.02571 0.02471
V3 -0.00448 0.01923 0.01262
V4 0.02362 -0.04518 -0.01373
V5 0.00009 -0.01430 0.03005
V6 -0.00684 -0.00098 -0.00006
V7 0.00002 0.00079 0.00340
V8 0.00130 0.00363 -0.00649
V9 0.00525 -0.00309 0.00948
V10 0.00391 0.01156 -0.04535
V11 0.00834 0.01016 -0.00024
V12 -0.00483 0.00030 0.00787
Ag1 0.00021 -0.00016 0.00002
Ag2 0.00046 -0.00089 0.00019
Ag3 0.00535 0.00258 0.00210
Ag4 0.00027 0.00023 0.00048
Au1 -0.00079 0.00031 0.00059
Au2 -0.00169 -0.00182 -0.00112
Au3 -0.00046 -0.00130 -0.00040
Au4 -0.00012 -0.00178 -0.00090
Tl1 -0.00296 0.00504 -0.00402
Tl2 -0.00741 0.00338 0.00512

V1 moved by -0.00058 0.01499 0.00000; energy -164522.890654
O1 0.00461 0.00438 -0.01116
O2 0.00252 0.00905 0.00290
O3 -0.11867 0.38482 0.11769
O4 -0.00617 -0.00324 -0.00328
O5 -0.01924 0.01758 -0.01075
O6 -0.00549 0.00416 0.00095
O7 -0.00096 0.03615 -0.00195
O8 0.13090 0.11368 0.05745
O9 0.02009 -0.03062 -0.01237
O10 -0.00617 -0.00097 0.00222
O11 0.00031 -0.00826 -0.00265
O12 0.00387 -0.00152 -0.00385
O13 -0.00008 -0.00129 0.00008
O14 -0.00089 -0.00084 -0.00008
O15 -0.00088 0.00026 0.00261
O16 -0.00162 -0.00159 -0.00083
O17 -0.00168 -0.00140 0.00538
O18 0.00129 0.00095 0.00279
O19 -0.00047 -0.00444 0.01174
O20 0.00172 0.00279 0.00228
O21 -0.00098 0.00570 -0.00131
O22 0.00149 -0.00146 0.00029
O23 -0.00056 -0.00169 -0.00202
O24 0.00060 -0.00426 -0.00116
O25 -0.00781 -0.01054 0.00584
O26 0.00432 0.00122 0.00322
O27 -0.00387 0.00921 0.00248
O28 0.00032 -0.00305 -0.00012
O29 0.00439 -0.00064 0.00653
O30 0.00249 -0.00149 0.00308
O31 -0.00352 0.05817 -0.03857
O32 -0.00085 -0.00287 0.00256
O33 -0.00261 -0.00439 0.00636
O34 -0.00299 0.00773 -0.00318
O35 0.00580 -0.01256 -0.00254
O36 0.00179 -0.01365 -0.00174
K1 0.00473 -0.00014 -0.00205
K2 0.00232 -0.00262 0.00372
V1 0.00312 -0.65330 -0.10711
V2 0.02044 -0.00890 -0.00977
V3 -0.02355 -0.02239 0.03097
V4 0.01086 0.03356 0.02342
V5 0.00435 0.00808 -0.02805
V6 -0.00191 0.00333 -0.00701
V7 -0.00019 0.00507 -0.00084
V8 -0.00042 -0.00166 0.00691
V9 0.00934 0.00372 -0.03238
V10 -0.02035 -0.01948 0.00212
V11 -0.00697 0.04474 -0.02864
V12 0.00055 0.01895 -0.00550
Ag1 -0.00096 -0.00013 0.00133
Ag2 -0.00039 0.00356 -0.00012
Ag3 0.01184 0.02315 0.01278
Ag4 0.00012 0.00070 -0.00015
Au1 0.00093 -0.00008 -0.00103
Au2 0.00232 0.00140 0.00133
Au3 0.00159 0.00096 0.00141
Au4 0.00253 0.00295 0.00124
Tl1 -0.00974 0.01309 -0.01131
Tl2 -0.01152 0.00039 0.00986

V1 moved by 0.00058 -0.01499 0.00000; energy -164522.890442
O1 -0.00145 -0.00056 0.01220
O2 -0.00136 -0.00574 -0.00006
O3 0.13064 -0.41825 -0.13083
O4 0.00798 0.00327 0.00261
O5 0.01343 -0.01539 0.00818
O6 0.00840 -0.00265 0.00005
O7 0.00046 -0.03559 0.00213
O8 -0.12611 -0.11526 -0.05677
O9 -0.01716 0.02921 0.01325
O10 0.00710 0.00002 -0.00260
O11 -0.00141 0.01032 0.00199
O12 -0.00375 0.00181 0.00372
O13 -0.00086 -0.00118 0.00057
O14 0.00164 -0.00070 -0.00003
O15 0.00135 0.00092 -0.00312
O16 0.00390 -0.00105 0.00317
O17 0.00415 0.00228 -0.00522
O18 -0.00185 -0.00103 -0.00093
O19 0.00031 0.00377 -0.00910
O20 -0.00426 -0.00037 -0.00506
O21 0.00305 -0.00425 0.00208
O22 0.00080 -0.00003 -0.00078
O23 -0.00016 0.00309 0.00320
O24 -0.00105 0.00368 0.00217
O25 0.00222 0.00893 -0.00958
O26 -0.00468 0.00126 -0.00537
O27 0.00420 -0.00990 -0.00191
O28 0.00200 0.00086 0.00017
O29 -0.00264 0.00038 -0.00834
O30 -0.00231 -0.00027 0.00051
O31 0.00174 -0.05838 0.03601
O32 0.00250 0.00156 -0.00302
O33 0.00424 0.00318 -0.00785
O34 0.00405 -0.00837 0.00133
O35 -0.00533 0.01247 0.00235
O36 -0.00295 0.01385 0.00066
K1 -0.00449 -0.00117 0.00205
K2 -0.00150 0.00220 -0.00422
V1 -0.01680 0.69009 0.12364
V2 -0.02535 0.00443 0.00681
V3 0.01785 0.01754 -0.03326
V4 -0.01325 -0.03520 -0.01799
V5 -0.00373 -0.00995 0.02849
V6 -0.00272 -0.00022 0.00604
V7 0.00048 -0.00545 0.00181
V8 -0.00078 0.00128 -0.01023
V9 -0.01106 -0.00326 0.02853
V10 0.02157 0.01843 0.00097
V11 0.00897 -0.04148 0.03050
V12 -0.00298 -0.01265 0.00476
Ag1 0.00058 -0.00003 -0.00192
Ag2 0.00039 -0.00394 0.00074
Ag3 -0.01271 -0.02388 -0.01337
Ag4 0.00085 -0.00135 0.00090
Au1 -0.00043 -0.00029 0.00162
Au2 -0.00071 -0.00117 -0.00160
Au3 -0.00132 -0.00096 -0.00046
Au4 -0.00051 -0.00258 -0.00078
Tl1 0.00968 -0.01241 0.01165
Tl2 0.01111 0.00018 -0.01043

V1 moved by -0.00367 -0.00545 0.01349; energy -164522.892540
O1 -0.00344 -0.00367 0.00058
O2 0.00551 -0.00470 0.00115
O3 -0.01545 -0.00439 0.03840
O4 0.00114 0.00020 0.00089
O5 -0.00667 -0.00929 0.02695
O6 0.01028 -0.00223 0.00214
O7 -0.04758 -0.02448 0.09645
O8 -0.03140 -0.02133 0.02800
O9 -0.00444 -0.00919 0.01992
O10 0.00137 0.00435 0.00377
O11 -0.00179 0.00330 0.00106
O12 0.00032 -0.00930 -0.00288
O13 0.00077 0.00033 -0.00478
O14 0.00015 -0.00059 -0.00209
O15 -0.00220 0.01148 -0.00355
O16 -0.00081 -0.00248 -0.00024
O17 0.01600 0.00943 -0.01102
O18 -0.00167 0.00090 -0.00081
O19 0.00874 0.01089 -0.02935
O20 -0.01218 -0.00049 -0.01544
O21 0.00550 -0.00256 -0.01169
O22 0.00191 -0.00021 -0.00242
O23 0.00048 -0.00181 -0.00118
O24 0.00061 -0.00118 -0.00132
O25 -0.00102 0.00152 0.00452
O26 -0.00473 0.00773 -0.00034
O27 0.00575 -0.00741 -0.00739
O28 0.00273 0.00009 0.00051
O29 -0.00255 0.00421 -0.02031
O30 -0.00950 0.00347 -0.00222
O31 -0.01059 -0.04219 0.07518
O32 0.00882 0.00653 -0.00260
O33 0.00085 0.00833 -0.00664
O34 -0.00109 -0.00545 -0.00196
O35 0.00014 0.00065 0.00047
O36 -0.00153 0.00823 0.00391
K1 -0.00286 -0.00101 -0.00224
K2 0.00246 0.00130 0.00038
V1 0.12623 0.14175 -0.36067
V2 -0.04605 -0.00691 -0.02260
V3 -0.00960 0.04203 0.01024
V4 0.00333 -0.00117 -0.00962
V5 -0.01185 -0.04217 0.09625
V6 -0.00590 -0.00479 0.01822
V7 -0.00287 -0.00264 0.01201
V8 0.00066 0.00432 0.00768
V9 -0.02609 -0.02611 0.06968
V10 0.05454 0.00638 0.01659
V11 0.00853 -0.03535 -0.01767
V12 -0.00401 -0.00361 0.00192
Ag1 -0.00014 0.00179 0.00243
Ag2 -0.00053 -0.00176 -0.00084
Ag3 0.00046 0.00033 -0.00139
Ag4 0.00107 -0.00099 0.00165
Au1 0.00037 -0.00192 0.00392
Au2 0.00042 0.00024 -0.00023
Au3 0.00083 0.00209 0.00100
Au4 0.00015 -0.00179 -0.00047
Tl1 0.00332 -0.00345 -0.00151
Tl2 -0.00495 0.00479 -0.00036

V1 moved by 0.00367 0.00545 -0.01349; energy -164522.892568
O1 0.00638 0.00736 0.00070
O2 -0.00426 0.00777 0.00167
O3 0.01324 0.00591 -0.03724
O4 0.00074 -0.00008 -0.00150
O5 0.00163 0.01187 -0.02900
O6 -0.00717 0.00375 -0.00118
O7 0.03987 0.02285 -0.08398
O8 0.02859 0.02036 -0.02845
O9 0.00729 0.00681 -0.01905
O10 -0.00059 -0.00512 -0.00401
O11 0.00064 -0.00123 -0.00169
O12 -0.00020 0.00942 0.00272
O13 -0.00171 -0.00282 0.00530
O14 0.00059 -0.00103 0.00195
O15 0.00257 -0.01009 0.00305
O16 0.00309 -0.00019 0.00258
O17 -0.01318 -0.00836 0.01096
O18 0.00116 -0.00097 0.00279
O19 -0.00870 -0.01158 0.03188
O20 0.00962 0.00290 0.01254
O21 -0.00335 0.00386 0.01228
O22 0.00039 -0.00116 0.00197
O23 -0.00123 0.00318 0.00234
O24 -0.00102 0.00050 0.00225
O25 -0.00461 -0.00294 -0.00841
O26 0.00436 -0.00541 -0.00192
O27 -0.00543 0.00688 0.00788
O28 -0.00034 -0.00228 -0.00047
O29 0.00436 -0.00451 0.01861
O30 0.00977 -0.00529 0.00587
O31 0.00723 0.04766 -0.08593
O32 -0.00712 -0.00792 0.00206
O33 0.00079 -0.00959 0.00505
O34 0.00205 0.00502 0.00011
O35 0.00047 -0.00094 -0.00074
O36 0.00036 -0.00817 -0.00501
K1 0.00301 -0.00029 0.00230
K2 -0.00167 -0.00167 -0.00095
V1 -0.10888 -0.14326 0.35930
V2 0.04013 0.00187 0.01931
V3 0.00390 -0.04563 -0.01259
V4 -0.00571 -0.00108 0.01452
V5 0.01217 0.03928 -0.09403
V6 0.00116 0.00781 -0.01917
V7 0.00313 0.00240 -0.01084
V8 -0.00180 -0.00455 -0.01098
V9 0.02446 0.02673 -0.07416
V10 -0.05390 -0.00762 -0.01413
V11 -0.00639 0.03870 0.02013
V12 0.00144 0.01009 -0.00236
Ag1 -0.00024 -0.00196 -0.00299
Ag2 0.00054 0.00139 0.00142
Ag3 -0.00102 -0.00048 0.00117
Ag4 -0.00010 0.00037 -0.00088
Au1 0.00009 0.00158 -0.00334
Au2 0.00116 -0.00010 -0.00004
Au3 -0.00050 -0.00210 -0.00004
Au4 0.00189 0.00217 0.00092
Tl1 -0.00355 0.00427 0.00157
Tl2 0.00435 -0.00427 -0.00004

V2 moved by 0.01500 0.00000 0.00000; energy -164522.890090
O1 0.00439 -0.00052 0.00087
O2 0.03789 0.03140 0.01824
O3 -0.00654 0.00210 0.00261
O4 -0.00073 0.00142 -0.00057
O5 0.05500 0.02915 -0.03435
O6 0.51871 -0.01098 0.07200
O7 -0.03285 -0.00748 -0.02119
O8 -0.01986 -0.00707 -0.00420
O9 0.00352 -0.00338 -0.00492
O10 0.05433 -0.03811 -0.01368
O11 -0.00205 -0.00305 -0.00044
O12 -0.00014 0.00323 0.00127
O13 -0.00071 -0.00258 0.00147
O14 0.00216 -0.00135 0.00193
O15 -0.00235 0.00442 -0.00123
O16 0.00289 -0.00120 0.00308
O17 0.04692 -0.00493 0.03246
O18 0.00402 -0.00264 0.00716
O19 0.00479 -0.00110 0.00308
O20 -0.00671 0.00031 -0.00542
O21 0.00295 -0.00289 0.00245
O22 0.00183 -0.00049 0.00050
O23 -0.00030 -0.00379 -0.00360
O24 -0.00058 0.00019 0.00116
O25 -0.00349 -0.00102 -0.00404
O26 -0.00061 -0.00211 -0.00154
O27 -0.00217 0.00301 -0.00012
O28 0.00438 0.00340 0.00149
O29 -0.00453 -0.00483 0.00763
O30 0.00552 -0.00145 0.00512
O31 -0.00103 -0.00347 0.00437
O32 0.00018 -0.00096 -0.00195
O33 0.00027 -0.00168 0.00036
O34 -0.00026 0.00582 0.00539
O35 -0.00039 -0.00273 -0.00095
O36 -0.00110 0.00068 -0.00080
K1 0.00252 -0.01443 0.00766
K2 0.00924 -0.00617 -0.01114
V1 0.04730 0.02618 -0.02506
V2 -0.72158 0.00482 -0.05134
V3 -0.03407 0.00563 -0.00238
V4 0.00035 0.00259 0.00654
V5 -0.00222 -0.02043 0.04705
V6 -0.00494 0.00787 -0.01748
V7 -0.00038 0.00015 -0.00277
V8 -0.00255 0.00537 -0.00265
V9 0.00379 -0.00048 -0.00372
V10 0.00888 0.00892 -0.03199
V11 0.00374 0.00267 0.00347
V12 -0.00411 0.00577 0.00011
Ag1 0.00059 -0.00053 -0.00120
Ag2 0.00092 -0.00544 0.00253
Ag3 0.00335 -0.00435 -0.00416
Ag4 0.00057 0.00015 -0.00006
Au1 0.00068 -0.00054 0.00012
Au2 0.00027 -0.00025 -0.00087
Au3 -0.00122 -0.00160 0.00038
Au4 0.00005 -0.00710 -0.00204
Tl1 0.01544 0.01232 -0.00289
Tl2 0.01001 0.00366 0.01831

V2 moved by -0.01500 0.00000 0.00000; energy -164522.889907
O1 -0.00125 0.00422 0.00019
O2 -0.03764 -0.02918 -0.01598
O3 0.00614 -0.00280 -0.00232
O4 0.00260 -0.00143 -0.00009
O5 -0.06104 -0.02535 0.02967
O6 -0.56486 0.01405 -0.07965
O7 0.03315 0.00922 0.02055
O8 0.02031 0.00679 0.00397
O9 -0.00063 0.00164 0.00606
O10 -0.05522 0.03677 0.01287
O11 0.00102 0.00506 -0.00021
O12 0.00023 -0.00311 -0.00140
O13 -0.00019 0.00011 -0.00090
O14 -0.00143 -0.00015 -0.00202
O15 0.00279 -0.00301 0.00076
O16 -0.00062 -0.00147 -0.00077
O17 -0.04578 0.00558 -0.03180
O18 -0.00481 0.00266 -0.00546
O19 -0.00472 0.00045 -0.00049
O20 0.00415 0.00217 0.00252
O21 -0.00077 0.00426 -0.00180
O22 0.00046 -0.00115 -0.00101
O23 -0.00042 0.00522 0.00481
O24 0.00016 -0.00078 -0.00019
O25 -0.00203 -0.00054 0.00035
O26 0.00018 0.00462 -0.00066
O27 0.00255 -0.00356 0.00064
O28 -0.00213 -0.00564 -0.00146
O29 0.00640 0.00461 -0.00926
O30 -0.00541 -0.00036 -0.00144
O31 -0.00076 0.00266 -0.00395
O32 0.00149 -0.00042 0.00147
O33 0.00143 0.00052 -0.00194
O34 0.00127 -0.00651 -0.00728
O35 0.00096 0.00257 0.00073
O36 -0.00004 -0.00050 -0.00031
K1 -0.00222 0.01337 -0.00776
K2 -0.00847 0.00586 0.01089
V1 -0.04422 -0.02316 0.02593
V2 0.76832 -0.01177 0.05957
V3 0.02869 -0.00968 -0.00016
V4 -0.00317 -0.00415 -0.00146
V5 0.00255 0.01761 -0.04535
V6 0.00090 -0.00439 0.01604
V7 0.00059 -0.00053 0.00387
V8 0.00136 -0.00572 -0.00055
V9 -0.00553 0.00074 0.00000
V10 -0.00758 -0.00984 0.03492
V11 -0.00161 0.00007 -0.00118
V12 0.00159 0.00057 -0.00074
Ag1 -0.00100 0.00038 0.00062
Ag2 -0.00098 0.00509 -0.00196
Ag3 -0.00411 0.00392 0.00378
Ag4 0.00042 -0.00080 0.00082
Au1 -0.00018 0.00016 0.00048
Au2 0.00137 0.00047 0.00064
Au3 0.00154 0.00163 0.00058
Au4 0.00229 0.00786 0.00266
Tl1 -0.01562 -0.01169 0.00317
Tl2 -0.01045 -0.00314 -0.01896

V2 moved by -0.00058 0.01499 0.00000; energy -164522.892529
O1 -0.00716 0.00075 -0.00323
O2 -0.04527 -0.02946 -0.02739
O3 -0.00046 0.01021 0.00220
O4 -0.00073 -0.00218 -0.00056
O5 0.00972 0.04850 -0.02890
O6 -0.01950 0.05199 -0.00283
O7 -0.00138 0.02007 -0.00725
O8 0.00148 -0.00157 -0.00025
O9 -0.00928 -0.00991 0.01384
O10 -0.03739 0.19086 0.05950
O11 -0.00070 -0.00181 0.00007
O12 0.00305 -0.02124 -0.00792
O13 -0.00058 0.00085 -0.00704
O14 0.00006 0.00142 0.00089
O15 0.00194 0.00750 0.00533
O16 -0.00174 -0.00035 -0.00188
O17 0.00252 0.02216 -0.00169
O18 -0.00325 0.00044 0.00293
O19 0.00158 -0.00206 0.00843
O20 0.00259 0.00577 0.00036
O21 -0.00102 0.00774 -0.01449
O22 0.00046 -0.00603 0.00318
O23 -0.00120 0.00120 -0.00045
O24 0.00030 0.00049 -0.00050
O25 -0.00626 -0.00492 0.00402
O26 -0.00506 -0.00598 -0.00001
O27 -0.00146 0.00131 -0.00007
O28 -0.01187 -0.00841 -0.00616
O29 -0.00574 -0.00638 0.01567
O30 0.00736 -0.00216 0.00664
O31 -0.00623 -0.00486 0.00656
O32 0.00132 -0.00223 0.00071
O33 -0.00142 -0.00123 -0.00209
O34 -0.00233 0.01140 0.00841
O35 0.00004 0.00126 -0.00022
O36 0.00418 -0.01325 -0.00388
K1 -0.00910 0.01062 -0.00640
K2 -0.00391 -0.00116 0.00390
V1 0.02274 -0.00542 0.00070
V2 0.02869 -0.40048 0.01018
V3 0.07008 0.04415 0.03703
V4 0.00453 0.00530 -0.00184
V5 -0.01622 -0.02284 -0.00373
V6 0.00884 0.01369 -0.03313
V7 -0.00245 -0.00334 0.00874
V8 0.00409 -0.00375 0.00819
V9 0.00139 0.00175 -0.00833
V10 0.01141 0.01690 -0.06342
V11 0.00566 0.01944 -0.00348
V12 0.01177 0.00490 0.00348
Ag1 -0.00092 0.00123 0.00091
Ag2 -0.00797 0.01691 -0.00854
Ag3 -0.01303 0.00219 0.01094
Ag4 -0.00062 0.00114 0.00241
Au1 -0.00031 0.00053 -0.00040
Au2 0.00128 0.00257 0.00158
Au3 -0.00053 -0.00086 0.00075
Au4 0.01531 0.04018 0.01903
Tl1 0.00196 -0.00048 -0.00030
Tl2 0.00070 -0.00300 -0.00017

V2 moved by 0.00058 -0.01499 0.00000; energy -164522.892481
O1 0.01021 0.00297 0.00429
O2 0.04538 0.03388 0.03037
O3 0.00005 -0.01094 -0.00198
O4 0.00261 0.00218 -0.00010
O5 -0.01435 -0.04584 0.02419
O6 0.02554 -0.05219 0.00333
O7 0.00092 -0.01869 0.00636
O8 -0.00122 0.00137 -0.00002
O9 0.01192 0.00815 -0.01255
O10 0.04529 -0.21343 -0.06883
O11 -0.00038 0.00370 -0.00072
O12 -0.00295 0.02135 0.00777
O13 -0.00034 -0.00329 0.00755
O14 0.00070 -0.00293 -0.00101
O15 -0.00155 -0.00609 -0.00577
O16 0.00401 -0.00229 0.00418
O17 0.00022 -0.02178 0.00166
O18 0.00267 -0.00053 -0.00100
O19 -0.00159 0.00147 -0.00586
O20 -0.00521 -0.00331 -0.00324
O21 0.00308 -0.00627 0.01493
O22 0.00182 0.00432 -0.00367
O23 0.00047 0.00012 0.00154
O24 -0.00072 -0.00106 0.00146
O25 0.00069 0.00334 -0.00769
O26 0.00451 0.00830 -0.00213
O27 0.00178 -0.00183 0.00055
O28 0.01416 0.00607 0.00617
O29 0.00756 0.00612 -0.01731
O30 -0.00723 0.00038 -0.00300
O31 0.00441 0.00416 -0.00624
O32 0.00033 0.00086 -0.00119
O33 0.00306 0.00009 0.00050
O34 0.00330 -0.01210 -0.01021
O35 0.00051 -0.00147 -0.00003
O36 -0.00538 0.01348 0.00278
K1 0.00915 -0.01174 0.00626
K2 0.00477 0.00065 -0.00438
V1 -0.01980 0.00804 0.00064
V2 -0.04501 0.41851 -0.00098
V3 -0.07415 -0.04766 -0.03897
V4 -0.00725 -0.00684 0.00690
V5 0.01674 0.02015 0.00488
V6 -0.01340 -0.01037 0.03184
V7 0.00265 0.00292 -0.00755
V8 -0.00523 0.00343 -0.01131
V9 -0.00311 -0.00150 0.00465
V10 -0.00995 -0.01775 0.06567
V11 -0.00332 -0.01669 0.00572
V12 -0.01432 0.00145 -0.00410
Ag1 0.00052 -0.00136 -0.00148
Ag2 0.00806 -0.01751 0.00923
Ag3 0.01237 -0.00263 -0.01135
Ag4 0.00160 -0.00179 -0.00166
Au1 0.00083 -0.00091 0.00098
Au2 0.00036 -0.00235 -0.00181
Au3 0.00083 0.00085 0.00026
Au4 -0.01354 -0.04001 -0.01879
Tl1 -0.00203 0.00132 0.00053
Tl2 -0.00106 0.00359 -0.00020

V2 moved by -0.00367 -0.00545 0.01349; energy -164522.892516
O1 0.00087 0.00159 0.00070
O2 -0.00548 -0.00700 0.01378
O3 0.00425 -0.00146 0.00234
O4 0.00404 0.00083 0.00186
O5 -0.02663 -0.04374 0.05003
O6 -0.05358 -0.01677 0.03971
O7 -0.00323 -0.01050 0.03318
O8 0.00706 0.00644 0.00584
O9 0.00237 0.00213 0.00727
O10 -0.01048 -0.00647 0.03407
O11 -0.00095 0.00326 0.00026
O12 -0.00071 0.00174 0.00005
O13 -0.00155 -0.00159 -0.00260
O14 -0.00233 -0.00681 -0.01104
O15 -0.00629 0.00261 0.00024
O16 -0.00283 -0.00328 -0.00072
O17 -0.00999 -0.01660 0.07625
O18 0.00961 0.00354 -0.00247
O19 -0.00357 0.00495 -0.02112
O20 -0.01095 -0.00834 -0.00907
O21 -0.00161 -0.00458 -0.00226
O22 0.00154 0.02067 -0.00273
O23 -0.00058 0.00012 -0.00012
O24 0.00146 -0.00582 -0.00185
O25 -0.00120 0.00019 -0.00010
O26 0.00625 0.01272 -0.00235
O27 0.00049 0.00017 -0.00162
O28 0.00004 -0.00124 0.00015
O29 0.01484 0.01644 -0.04590
O30 -0.01533 0.00408 -0.00897
O31 0.01328 0.00802 -0.01258
O32 -0.00037 -0.00001 -0.00286
O33 0.00233 0.00176 -0.00665
O34 0.00637 -0.01627 -0.01980
O35 0.00060 -0.00058 0.00061
O36 -0.00092 0.00306 0.00133
K1 0.00695 -0.00686 -0.00138
K2 -0.00541 0.00494 0.00121
V1 -0.04109 -0.01089 -0.02346
V2 0.12205 0.14388 -0.36304
V3 0.00403 0.00155 -0.01151
V4 -0.00424 -0.00417 -0.00248
V5 0.06269 0.02104 0.01742
V6 -0.03663 -0.04964 0.10250
V7 0.00514 0.00747 0.01253
V8 0.00416 0.00302 0.00188
V9 -0.00495 -0.00635 0.01614
V10 -0.02343 -0.04236 0.13904
V11 -0.00836 -0.00811 -0.00142
V12 -0.00077 0.00239 0.00258
Ag1 -0.00055 -0.00059 0.00233
Ag2 0.00192 -0.00453 -0.00339
Ag3 -0.00239 0.00505 0.00072
Ag4 0.00030 -0.00079 0.00202
Au1 0.00191 -0.00233 0.00277
Au2 -0.00067 -0.00260 -0.00320
Au3 0.00231 0.00420 0.00145
Au4 0.00126 0.00292 -0.00333
Tl1 -0.00494 -0.00279 -0.00354
Tl2 0.00386 0.00232 0.00136

V2 moved by 0.00367 0.00545 -0.01349; energy -164522.892488
O1 0.00223 0.00208 0.00039
O2 0.00652 0.00905 -0.01151
O3 -0.00470 0.00091 -0.00209
O4 -0.00216 -0.00081 -0.00251
O5 0.02702 0.05510 -0.06566
O6 0.05902 0.01914 -0.03921
O7 0.00179 0.01165 -0.03430
O8 -0.00696 -0.00672 -0.00611
O9 0.00041 -0.00390 -0.00610
O10 0.01179 0.00777 -0.03358
O11 -0.00011 -0.00136 -0.00090
O12 0.00079 -0.00170 -0.00021
O13 0.00061 -0.00088 0.00304
O14 0.00303 0.00514 0.01071
O15 0.00653 -0.00107 -0.00059
O16 0.00509 0.00061 0.00304
O17 0.01307 0.01426 -0.06267
O18 -0.01034 -0.00355 0.00435
O19 0.00350 -0.00555 0.02341
O20 0.00822 0.01068 0.00606
O21 0.00369 0.00585 0.00286
O22 0.00082 -0.02209 0.00219
O23 -0.00016 0.00117 0.00118
O24 -0.00187 0.00514 0.00279
O25 -0.00437 -0.00180 -0.00357
O26 -0.00681 -0.01047 0.00016
O27 -0.00021 -0.00059 0.00208
O28 0.00215 -0.00107 -0.00021
O29 -0.01311 -0.01671 0.04403
O30 0.01529 -0.00583 0.01261
O31 -0.01522 -0.00887 0.01297
O32 0.00200 -0.00141 0.00230
O33 -0.00068 -0.00293 0.00496
O34 -0.00537 0.01557 0.01801
O35 -0.00006 0.00034 -0.00086
O36 -0.00020 -0.00305 -0.00249
K1 -0.00681 0.00560 0.00142
K2 0.00623 -0.00535 -0.00175
V1 0.04482 0.01370 0.02477
V2 -0.13711 -0.15608 0.35998
V3 -0.00908 -0.00552 0.00897
V4 0.00147 0.00265 0.00753
V5 -0.06090 -0.02360 -0.01564
V6 0.03176 0.05231 -0.10208
V7 -0.00478 -0.00765 -0.01116
V8 -0.00532 -0.00323 -0.00502
V9 0.00331 0.00652 -0.01970
V10 0.02520 0.04209 -0.13756
V11 0.01067 0.01112 0.00383
V12 -0.00159 0.00407 -0.00306
Ag1 0.00014 0.00045 -0.00289
Ag2 -0.00192 0.00411 0.00385
Ag3 0.00165 -0.00554 -0.00104
Ag4 0.00065 0.00017 -0.00121
Au1 -0.00133 0.00188 -0.00217
Au2 0.00227 0.00278 0.00295
Au3 -0.00199 -0.00420 -0.00051
Au4 0.00070 -0.00215 0.00395
Tl1 0.00491 0.00361 0.00369
Tl2 -0.00420 -0.00179 -0.00171

V3 moved by 0.01500 0.00000 0.00000; energy -164522.891014
O1 -0.00842 -0.01037 -0.01811
O2 0.33613 0.09405 0.10522
O3 -0.00035 0.00476 0.00228
O4 -0.01823 0.00168 -0.00011
O5 0.00788 0.00234 -0.01879
O6 0.00083 -0.00762 -0.00365
O7 0.02035 0.00508 -0.00085
O8 -0.00254 0.00424 0.00337
O9 0.06355 0.01477 -0.04784
O10 0.00973 -0.01818 -0.00573
O11 0.00038 -0.00728 -0.00005
O12 0.10242 -0.12658 -0.03888
O13 0.00455 0.00284 0.00006
O14 0.00295 -0.00015 0.00506
O15 0.00064 0.00188 -0.00051
O16 -0.00612 -0.00062 -0.00483
O17 0.00590 -0.01093 0.01049
O18 -0.00132 -0.00088 0.00082
O19 0.00191 -0.00027 0.00301
O20 -0.00007 0.00419 -0.00146
O21 0.04137 -0.01057 0.02948
O22 0.00015 -0.00288 -0.00037
O23 0.00357 -0.00493 -0.00425
O24 0.00036 -0.00079 0.00250
O25 -0.00582 -0.00327 0.00793
O26 0.00694 0.00498 0.00254
O27 -0.00004 0.00010 0.00068
O28 -0.00272 -0.00062 -0.00162
O29 0.00238 -0.00002 0.00143
O30 -0.00110 -0.00063 0.00119
O31 -0.00084 0.00173 0.00552
O32 -0.00004 0.00055 -0.00044
O33 -0.00353 -0.00140 0.00636
O34 0.00104 -0.00310 -0.00327
O35 0.00005 -0.00142 -0.00027
O36 0.00209 -0.00690 0.00058
K1 0.00814 -0.00356 0.00915
K2 0.01334 0.00040 -0.00381
V1 0.00303 -0.01945 -0.01495
V2 -0.03409 0.06869 0.02587
V3 -0.60298 0.00334 -0.03939
V4 0.05230 0.03196 -0.03199
V5 -0.00912 -0.01036 0.00541
V6 0.00032 0.00712 -0.00906
V7 -0.00173 0.00301 -0.01480
V8 -0.00729 -0.01437 0.05915
V9 -0.00081 -0.00053 -0.00512
V10 -0.00244 -0.00391 0.01054
V11 0.00094 0.01244 -0.02859
V12 0.00513 0.00621 -0.00168
Ag1 0.00055 -0.00439 -0.00681
Ag2 -0.00345 -0.00471 0.00302
Ag3 -0.00142 0.00024 -0.00029
Ag4 0.00092 -0.00092 0.00043
Au1 0.00114 -0.00037 0.00055
Au2 0.00548 -0.00211 0.00010
Au3 0.00132 0.00146 0.00109
Au4 0.00265 0.00174 0.00093
Tl1 0.00267 0.00269 0.00081
Tl2 0.00136 0.00159 0.00196

V3 moved by -0.01500 0.00000 0.00000; energy -164522.890986
O1 0.01406 0.01409 0.01953
O2 -0.35942 -0.10484 -0.11464
O3 -0.00003 -0.00538 -0.00200
O4 0.02004 -0.00174 -0.00053
O5 -0.01355 0.00028 0.01640
O6 0.00192 0.00922 0.00464
O7 -0.02095 -0.00306 0.00019
O8 0.00287 -0.00433 -0.00349
O9 -0.06026 -0.01572 0.04590
O10 -0.00871 0.01706 0.00533
O11 -0.00134 0.00909 -0.00059
O12 -0.10260 0.12968 0.03904
O13 -0.00531 -0.00528 0.00065
O14 -0.00239 -0.00147 -0.00533
O15 -0.00027 -0.00044 0.00006
O16 0.00851 -0.00207 0.00713
O17 -0.00321 0.01197 -0.01039
O18 0.00072 0.00085 0.00106
O19 -0.00190 -0.00047 -0.00053
O20 -0.00252 -0.00173 -0.00151
O21 -0.04011 0.01166 -0.02856
O22 0.00209 0.00155 -0.00007
O23 -0.00417 0.00622 0.00534
O24 -0.00084 0.00022 -0.00143
O25 0.00025 0.00162 -0.01141
O26 -0.00747 -0.00258 -0.00466
O27 0.00040 -0.00064 -0.00018
O28 0.00506 -0.00160 0.00168
O29 -0.00063 -0.00028 -0.00314
O30 0.00129 -0.00116 0.00242
O31 -0.00087 -0.00247 -0.00524
O32 0.00173 -0.00193 -0.00004
O33 0.00523 0.00016 -0.00784
O34 -0.00006 0.00251 0.00140
O35 0.00051 0.00119 0.00004
O36 -0.00325 0.00709 -0.00165
K1 -0.00793 0.00230 -0.00928
K2 -0.01253 -0.00090 0.00340
V1 -0.00048 0.02184 0.01580
V2 0.02869 -0.07322 -0.02892
V3 0.61958 0.00231 0.05144
V4 -0.05425 -0.03273 0.03647
V5 0.00956 0.00788 -0.00389
V6 -0.00493 -0.00409 0.00812
V7 0.00253 -0.00316 0.01543
V8 0.00544 0.01389 -0.06147
V9 -0.00092 0.00080 0.00146
V10 0.00378 0.00292 -0.00754
V11 0.00147 -0.00960 0.03053
V12 -0.00766 0.00025 0.00094
Ag1 -0.00085 0.00413 0.00601
Ag2 0.00340 0.00407 -0.00232
Ag3 0.00070 -0.00066 -0.00007
Ag4 0.00008 0.00027 0.00034
Au1 -0.00060 -0.00001 0.00006
Au2 -0.00387 0.00236 -0.00036
Au3 -0.00099 -0.00145 -0.00014
Au4 -0.00059 -0.00134 -0.00045
Tl1 -0.00276 -0.00199 -0.00057
Tl2 -0.00181 -0.00107 -0.00251

V3 moved by -0.00058 0.01499 0.00000; energy -164522.890413
O1 -0.02483 0.02150 -0.01533
O2 0.11544 0.10952 0.05782
O3 0.00438 -0.00441 -0.00399
O4 -0.00482 0.00284 0.00037
O5 -0.00127 0.00330 -0.01424
O6 -0.00129 -0.00243 -0.00140
O7 0.02173 -0.02580 -0.01249
O8 0.00394 0.00786 0.00197
O9 0.00205 0.03117 -0.00210
O10 0.00262 -0.01111 -0.00452
O11 -0.00784 0.00246 0.00262
O12 -0.13239 0.41283 0.12637
O13 0.00277 -0.00068 0.00683
O14 -0.00194 -0.00315 0.00238
O15 0.00318 -0.01188 -0.00113
O16 0.00160 -0.00209 -0.00089
O17 -0.00433 -0.00891 0.00781
O18 0.00137 -0.00220 0.00098
O19 -0.00396 -0.00393 0.00898
O20 0.00413 0.00127 0.00336
O21 0.00176 0.05518 -0.03713
O22 0.00494 -0.01539 -0.00416
O23 -0.00474 0.00789 -0.00165
O24 -0.00303 0.00667 0.00331
O25 -0.00662 -0.00387 0.00692
O26 0.00388 0.00454 0.00346
O27 0.00112 -0.00338 -0.00142
O28 0.00079 -0.00111 0.00070
O29 0.00145 0.00013 -0.00274
O30 -0.00008 -0.00027 0.00130
O31 -0.00409 0.00594 -0.00097
O32 -0.00078 -0.00059 -0.00005
O33 -0.00090 -0.00429 0.01054
O34 0.00057 -0.00268 -0.00292
O35 0.00036 -0.00107 0.00052
O36 -0.00032 -0.00345 0.00354
K1 0.00097 -0.00448 0.00192
K2 0.00451 -0.00190 -0.00244
V1 -0.01989 -0.01839 0.03560
V2 0.00615 0.04114 0.02192
V3 0.03001 -0.69281 -0.11816
V4 0.03008 -0.00472 -0.00915
V5 -0.00692 0.04129 -0.03176
V6 -0.00077 0.01920 -0.00363
V7 0.01060 0.00591 -0.03122
V8 -0.01865 -0.02253 0.00973
V9 -0.00050 0.00497 -0.00349
V10 -0.00121 -0.00375 0.01080
V11 0.00364 0.01078 -0.03265
V12 0.00137 0.00549 -0.00821
Ag1 -0.00813 0.01158 0.02370
Ag2 -0.00009 0.03217 -0.00833
Ag3 -0.00037 0.00148 0.00023
Ag4 0.00062 -0.00074 -0.00088
Au1 -0.00027 0.00051 -0.00036
Au2 -0.00606 0.00480 0.00157
Au3 0.00017 0.00045 0.00070
Au4 0.00169 0.00175 0.00084
Tl1 -0.00149 0.00570 -0.00105
Tl2 -0.00032 0.00172 0.00172

V3 moved by 0.00058 -0.01499 0.00000; energy -164522.890650
O1 0.02806 -0.01712 0.01676
O2 -0.11894 -0.10503 -0.05620
O3 -0.00476 0.00362 0.00422
O4 0.00679 -0.00283 -0.00104
O5 -0.00445 -0.00089 0.01192
O6 0.00420 0.00394 0.00239
O7 -0.02196 0.02665 0.01194
O8 -0.00373 -0.00817 -0.00224
O9 0.00095 -0.03211 0.00242
O10 -0.00174 0.01023 0.00421
O11 0.00663 -0.00029 -0.00316
O12 0.11964 -0.37955 -0.11303
O13 -0.00369 -0.00182 -0.00623
O14 0.00262 0.00149 -0.00259
O15 -0.00283 0.01324 0.00067
O16 0.00077 -0.00060 0.00329
O17 0.00708 0.00991 -0.00773
O18 -0.00190 0.00212 0.00093
O19 0.00397 0.00335 -0.00664
O20 -0.00686 0.00111 -0.00636
O21 0.00009 -0.05407 0.04022
O22 -0.00261 0.01391 0.00369
O23 0.00388 -0.00634 0.00280
O24 0.00260 -0.00708 -0.00239
O25 0.00123 0.00241 -0.01076
O26 -0.00443 -0.00216 -0.00580
O27 -0.00076 0.00277 0.00189
O28 0.00160 -0.00107 -0.00065
O29 0.00033 -0.00043 0.00093
O30 0.00029 -0.00154 0.00229
O31 0.00242 -0.00671 0.00113
O32 0.00240 -0.00084 -0.00052
O33 0.00269 0.00314 -0.01229
O34 0.00043 0.00209 0.00106
O35 0.00019 0.00090 -0.00075
O36 -0.00089 0.00390 -0.00470
K1 -0.00064 0.00323 -0.00190
K2 -0.00359 0.00154 0.00198
V1 0.02271 0.02158 -0.03467
V2 -0.01157 -0.04581 -0.02532
V3 -0.01838 0.65397 0.10138
V4 -0.03295 0.00270 0.01420
V5 0.00782 -0.04432 0.03339
V6 -0.00399 -0.01605 0.00283
V7 -0.01026 -0.00638 0.03261
V8 0.01764 0.02224 -0.01333
V9 -0.00122 -0.00464 0.00005
V10 0.00252 0.00285 -0.00773
V11 -0.00140 -0.00841 0.03555
V12 -0.00397 0.00085 0.00767
Ag1 0.00768 -0.01176 -0.02414
Ag2 0.00010 -0.03220 0.00874
Ag3 -0.00034 -0.00191 -0.00058
Ag4 0.00038 0.00010 0.00166
Au1 0.00078 -0.00090 0.00097
Au2 0.00768 -0.00466 -0.00184
Au3 0.00012 -0.00047 0.00025
Au4 0.00034 -0.00140 -0.00038
Tl1 0.00135 -0.00501 0.00125
Tl2 -0.00014 -0.00121 -0.00227

V3 moved by -0.00367 -0.00545 0.01349; energy -164522.892590
O1 -0.00553 -0.01158 0.03493
O2 -0.01845 -0.01333 0.02243
O3 0.00002 -0.00837 -0.00296
O4 0.01315 -0.00374 0.00211
O5 -0.00708 -0.00274 -0.00070
O6 0.00115 0.00077 0.00115
O7 -0.00698 -0.00796 0.02209
O8 0.00299 -0.00701 -0.00135
O9 -0.03118 -0.02426 0.08114
O10 -0.00124 0.00163 0.00156
O11 0.00195 0.00399 0.00210
O12 -0.01220 -0.00833 0.03759
O13 -0.00420 0.00264 -0.02091
O14 0.00925 0.00773 -0.00205
O15 -0.00123 0.00736 0.00437
O16 -0.01025 0.00143 -0.00063
O17 0.00310 0.00236 0.00653
O18 0.00016 0.00125 0.00165
O19 -0.00078 0.00930 -0.00362
O20 -0.00487 0.00708 -0.00126
O21 -0.00864 -0.04963 0.09182
O22 0.00073 0.00240 0.00137
O23 -0.00312 -0.00296 -0.00128
O24 0.00636 -0.00782 -0.01097
O25 0.01060 0.00933 -0.01504
O26 -0.00744 -0.00193 -0.01341
O27 0.00079 -0.00177 -0.00131
O28 0.00033 -0.00001 -0.00215
O29 0.00184 0.00159 -0.00533
O30 -0.00085 -0.00142 0.00038
O31 0.00312 -0.00402 -0.01287
O32 0.00007 -0.00076 -0.00237
O33 0.00938 0.01148 -0.03275
O34 0.00162 -0.00442 -0.00286
O35 0.00099 0.00045 -0.00231
O36 -0.00258 0.01398 -0.00606
K1 0.00291 0.00060 0.00122
K2 -0.00303 -0.00010 -0.00277
V1 -0.00371 0.04206 0.01121
V2 0.00119 -0.00185 -0.01376
V3 0.09958 0.14413 -0.35876
V4 -0.05724 -0.00653 -0.02137
V5 0.01083 -0.03540 -0.01974
V6 -0.00279 -0.00873 -0.00022
V7 -0.03015 -0.03129 0.08219
V8 0.06088 0.01165 0.01165
V9 -0.00368 -0.00196 0.00914
V10 0.00104 0.00704 0.01171
V11 -0.01271 -0.03618 0.09153
V12 -0.00570 -0.00412 0.02138
Ag1 -0.00209 0.00680 0.00020
Ag2 0.00289 -0.00621 -0.00342
Ag3 -0.00056 -0.00062 0.00259
Ag4 0.00008 -0.00148 0.00424
Au1 0.00074 -0.00095 0.00198
Au2 -0.00061 -0.00109 -0.00095
Au3 0.00094 0.00139 0.00123
Au4 0.00145 -0.00010 0.00032
Tl1 -0.00091 -0.00108 -0.00092
Tl2 -0.00032 0.00130 0.00234

V3 moved by 0.00367 0.00545 -0.01349; energy -164522.892574
O1 0.00754 0.01521 -0.03422
O2 0.02224 0.01727 -0.01917
O3 -0.00041 0.00772 0.00325
O4 -0.01152 0.00378 -0.00273
O5 0.00157 0.00518 -0.00199
O6 0.00173 0.00072 -0.00017
O7 0.00650 0.01042 -0.02242
O8 -0.00284 0.00693 0.00110
O9 0.04099 0.02616 -0.09234
O10 0.00218 -0.00267 -0.00194
O11 -0.00292 -0.00211 -0.00282
O12 0.01399 0.00571 -0.03869
O13 0.00325 -0.00506 0.02129
O14 -0.00855 -0.00930 0.00188
O15 0.00159 -0.00584 -0.00480
O16 0.01241 -0.00404 0.00289
O17 -0.00029 -0.00157 -0.00631
O18 -0.00074 -0.00131 0.00025
O19 0.00079 -0.00979 0.00604
O20 0.00215 -0.00456 -0.00163
O21 0.01142 0.04447 -0.07903
O22 0.00147 -0.00371 -0.00180
O23 0.00246 0.00420 0.00244
O24 -0.00674 0.00710 0.01200
O25 -0.01627 -0.01096 0.01142
O26 0.00691 0.00435 0.01120
O27 -0.00045 0.00128 0.00183
O28 0.00196 -0.00217 0.00215
O29 -0.00005 -0.00187 0.00365
O30 0.00104 -0.00037 0.00320
O31 -0.00486 0.00339 0.01326
O32 0.00157 -0.00059 0.00186
O33 -0.00777 -0.01260 0.03110
O34 -0.00062 0.00379 0.00097
O35 -0.00044 -0.00069 0.00205
O36 0.00149 -0.01381 0.00488
K1 -0.00252 -0.00190 -0.00112
K2 0.00406 -0.00029 0.00226
V1 0.00650 -0.03999 -0.01026
V2 -0.00662 -0.00185 0.01102
V3 -0.11798 -0.14460 0.35628
V4 0.05564 0.00547 0.02674
V5 -0.01011 0.03225 0.02079
V6 -0.00186 0.01167 -0.00089
V7 0.03015 0.03052 -0.07996
V8 -0.06103 -0.01159 -0.01422
V9 0.00197 0.00213 -0.01276
V10 0.00022 -0.00809 -0.00859
V11 0.01525 0.03937 -0.09031
V12 0.00322 0.01052 -0.02191
Ag1 0.00170 -0.00687 -0.00093
Ag2 -0.00299 0.00574 0.00415
Ag3 -0.00016 0.00018 -0.00297
Ag4 0.00092 0.00081 -0.00345
Au1 -0.00021 0.00056 -0.00136
Au2 0.00235 0.00124 0.00070
Au3 -0.00061 -0.00137 -0.00027
Au4 0.00062 0.00050 0.00015
Tl1 0.00082 0.00178 0.00117
Tl2 -0.00012 -0.00077 -0.00288

V4 moved by 0.01500 0.00000 0.00000; energy -164522.891176
O1 0.04340 0.02205 -0.02146
O2 -0.01589 -0.00662 -0.00175
O3 0.00009 0.00038 0.00119
O4 0.31760 0.00734 0.06346
O5 -0.00284 -0.00143 -0.00331
O6 -0.00031 0.00179 0.00065
O7 0.00166 -0.00462 -0.00288
O8 0.02341 0.01893 0.01088
O9 -0.00746 -0.01038 -0.01408
O10 -0.00005 -0.00165 -0.00042
O11 0.11248 -0.13501 -0.05046
O12 -0.00968 0.00401 0.00507
O13 -0.00355 -0.00610 0.01017
O14 -0.00213 -0.00300 -0.00263
O15 0.00005 0.00401 0.00034
O16 0.01087 -0.00126 0.00551
O17 -0.00158 -0.00331 0.00326
O18 0.00086 0.00088 0.00116
O19 -0.00213 -0.00213 0.00217
O20 0.00023 -0.00089 -0.00054
O21 0.00014 -0.00384 0.00773
O22 -0.00422 -0.01571 -0.00698
O23 -0.00134 0.00444 0.00537
O24 -0.00100 0.00022 0.00067
O25 0.03226 -0.00499 0.01245
O26 -0.00662 0.00057 -0.00714
O27 -0.00015 0.00014 0.00052
O28 0.00199 -0.00268 0.00422
O29 0.00141 -0.00026 -0.00599
O30 0.00031 -0.00132 0.00207
O31 0.00187 -0.00395 -0.00242
O32 0.00247 -0.00087 0.00176
O33 0.00739 -0.00097 -0.00045
O34 0.00070 -0.00198 -0.00235
O35 0.00118 -0.00082 0.00229
O36 -0.00078 0.00324 -0.00541
K1 0.00954 -0.00623 -0.00997
K2 0.00294 -0.01349 0.00695
V1 -0.02379 0.01226 0.00329
V2 -0.00079 0.00356 -0.00184
V3 0.05029 0.03119 -0.03596
V4 -0.59185 0.08410 -0.00581
V5 0.00321 -0.00037 -0.00133
V6 -0.00404 0.01521 0.00390
V7 0.00632 0.00149 -0.00132
V8 0.00202 0.00868 -0.03475
V9 -0.00151 0.00016 -0.00227
V10 -0.00068 0.00319 0.00718
V11 -0.00506 -0.01805 0.05879
V12 0.00176 0.01103 -0.02150
Ag1 0.00316 -0.00208 0.00002
Ag2 0.01186 -0.00766 -0.00087
Ag3 -0.00039 -0.00174 0.00030
Ag4 0.00129 -0.00063 0.00052
Au1 -0.00051 -0.00010 -0.00012
Au2 0.04374 0.02999 0.02055
Au3 -0.00022 -0.00046 0.00093
Au4 0.00276 0.00142 0.00115
Tl1 -0.01000 -0.00506 0.00183
Tl2 -0.00070 -0.00057 -0.00232

V4 moved by -0.01500 0.00000 0.00000; energy -164522.891380
O1 -0.03929 -0.01892 0.02408
O2 0.01682 0.00983 0.00458
O3 -0.00046 -0.00090 -0.00093
O4 -0.28490 -0.00671 -0.05662
O5 -0.00288 0.00393 0.00099
O6 0.00326 -0.00018 0.00035
O7 -0.00199 0.00630 0.00214
O8 -0.02256 -0.01838 -0.01072
O9 0.00722 0.00776 0.01412
O10 0.00089 0.00082 0.00009
O11 -0.11104 0.14097 0.05158
O12 0.00972 -0.00373 -0.00519
O13 0.00255 0.00358 -0.00974
O14 0.00282 0.00142 0.00244
O15 0.00028 -0.00254 -0.00074
O16 -0.00842 -0.00137 -0.00325
O17 0.00423 0.00432 -0.00325
O18 -0.00138 -0.00096 0.00077
O19 0.00208 0.00149 0.00028
O20 -0.00287 0.00325 -0.00237
O21 0.00209 0.00528 -0.00720
O22 0.00664 0.01432 0.00656
O23 0.00055 -0.00292 -0.00413
O24 0.00056 -0.00083 0.00028
O25 -0.03658 0.00356 -0.01548
O26 0.00603 0.00181 0.00485
O27 0.00049 -0.00070 -0.00002
O28 0.00059 0.00044 -0.00407
O29 0.00033 -0.00004 0.00426
O30 -0.00007 -0.00047 0.00155
O31 -0.00362 0.00325 0.00276
O32 -0.00084 -0.00060 -0.00233
O33 -0.00576 -0.00021 -0.00119
O34 0.00030 0.00140 0.00052
O35 -0.00066 0.00075 -0.00254
O36 -0.00045 -0.00304 0.00430
K1 -0.00910 0.00487 0.00973
K2 -0.00205 0.01283 -0.00728
V1 0.02602 -0.00995 -0.00216
V2 -0.00431 -0.00836 -0.00126
V3 -0.05625 -0.03599 0.03347
V4 0.55669 -0.08917 -0.00009
V5 -0.00243 -0.00221 0.00253
V6 -0.00063 -0.01202 -0.00477
V7 -0.00594 -0.00179 0.00258
V8 -0.00327 -0.00913 0.03158
V9 -0.00013 0.00015 -0.00132
V10 0.00198 -0.00413 -0.00424
V11 0.00754 0.02091 -0.05674
V12 -0.00460 -0.00489 0.02125
Ag1 -0.00353 0.00191 -0.00059
Ag2 -0.01182 0.00735 0.00146
Ag3 -0.00030 0.00131 -0.00065
Ag4 -0.00031 -0.00003 0.00027
Au1 0.00102 -0.00028 0.00071
Au2 -0.04196 -0.02931 -0.02056
Au3 0.00052 0.00047 -0.00004
Au4 -0.00074 -0.00105 -0.00067
Tl1 0.00968 0.00552 -0.00159
Tl2 0.00022 0.00104 0.00174

V4 moved by -0.00058 0.01499 0.00000; energy -164522.890347
O1 0.01325 0.06873 -0.03441
O2 -0.00111 -0.00231 -0.00029
O3 0.00324 -0.01862 -0.00535
O4 0.00389 0.04878 0.00747
O5 -0.00720 0.00095 -0.00183
O6 -0.00036 -0.00224 0.00095
O7 -0.00769 -0.00683 0.00954
O8 -0.02562 -0.03469 -0.02515
O9 0.01306 0.03106 0.00202
O10 0.00018 -0.00390 -0.00065
O11 -0.16947 0.48050 0.15394
O12 -0.00143 0.01263 0.00019
O13 -0.00737 -0.01002 0.01635
O14 0.00076 -0.00192 0.00069
O15 0.00370 -0.01248 -0.00421
O16 0.00865 -0.00235 0.00776
O17 0.00006 -0.00122 0.00175
O18 -0.00234 -0.00167 -0.00171
O19 -0.00082 -0.00089 0.00073
O20 -0.00404 -0.00335 -0.00120
O21 -0.00488 -0.00360 0.00547
O22 0.00297 -0.00120 -0.00075
O23 -0.00356 0.00898 0.00795
O24 -0.00039 -0.00062 0.00122
O25 -0.00350 0.02328 0.01994
O26 0.00365 0.00610 0.00055
O27 0.00081 0.00007 -0.00064
O28 -0.00231 -0.00161 0.00217
O29 0.00126 0.00104 -0.00393
O30 -0.00112 -0.00015 0.00098
O31 -0.00274 0.00537 -0.00900
O32 0.00096 0.00203 0.00199
O33 0.00247 -0.00241 0.00745
O34 0.00010 0.00139 -0.00110
O35 0.00166 -0.00385 0.00175
O36 0.00042 0.00699 0.00634
K1 -0.00292 -0.00251 0.00240
K2 -0.00829 0.00770 -0.00508
V1 0.04606 0.03667 0.02684
V2 0.00075 0.00360 -0.00190
V3 0.02726 -0.00587 0.00103
V4 0.11763 -0.69994 -0.09516
V5 0.00168 0.01567 -0.00216
V6 -0.00035 0.00342 0.00139
V7 0.00314 0.00244 -0.00627
V8 0.01025 0.01541 -0.05409
V9 -0.00355 -0.00240 0.00188
V10 0.00425 -0.00455 0.00489
V11 -0.01583 -0.02217 -0.00335
V12 0.00922 0.02019 -0.03491
Ag1 -0.00018 -0.00061 0.00106
Ag2 -0.02008 0.00874 -0.00073
Ag3 -0.00023 0.00280 -0.00094
Ag4 0.00039 0.00026 -0.00132
Au1 -0.00035 0.00026 0.00044
Au2 0.00306 0.00250 0.00458
Au3 -0.00081 -0.00118 0.00065
Au4 0.00166 0.00124 0.00038
Tl1 0.01367 0.03531 -0.00579
Tl2 -0.00156 0.00112 -0.00081

V4 moved by 0.00058 -0.01499 0.00000; energy -164522.890558
O1 -0.01155 -0.06629 0.03887
O2 0.00226 0.00551 0.00316
O3 -0.00363 0.01816 0.00565
O4 -0.00322 -0.04759 -0.00753
O5 0.00151 0.00151 -0.00048
O6 0.00323 0.00379 0.00004
O7 0.00749 0.00847 -0.01028
O8 0.02646 0.03482 0.02539
O9 -0.01057 -0.03248 -0.00073
O10 0.00066 0.00311 0.00035
O11 0.15153 -0.44243 -0.14026
O12 0.00163 -0.01243 -0.00028
O13 0.00646 0.00762 -0.01617
O14 -0.00005 0.00033 -0.00088
O15 -0.00327 0.01378 0.00376
O16 -0.00632 -0.00031 -0.00549
O17 0.00263 0.00223 -0.00175
O18 0.00175 0.00159 0.00358
O19 0.00082 0.00026 0.00167
O20 0.00141 0.00582 -0.00180
O21 0.00715 0.00497 -0.00487
O22 -0.00071 -0.00005 0.00032
O23 0.00285 -0.00748 -0.00693
O24 -0.00004 0.00002 -0.00027
O25 -0.00195 -0.02349 -0.02462
O26 -0.00417 -0.00375 -0.00285
O27 -0.00046 -0.00063 0.00113
O28 0.00489 -0.00054 -0.00213
O29 0.00048 -0.00135 0.00220
O30 0.00136 -0.00166 0.00263
O31 0.00104 -0.00618 0.00938
O32 0.00066 -0.00348 -0.00255
O33 -0.00086 0.00126 -0.00934
O34 0.00089 -0.00195 -0.00073
O35 -0.00118 0.00399 -0.00192
O36 -0.00156 -0.00670 -0.00733
K1 0.00320 0.00137 -0.00239
K2 0.00938 -0.00820 0.00476
V1 -0.04446 -0.03465 -0.02612
V2 -0.00586 -0.00835 -0.00119
V3 -0.03329 0.00163 -0.00390
V4 -0.09985 0.66145 0.08204
V5 -0.00108 -0.01818 0.00345
V6 -0.00426 -0.00041 -0.00228
V7 -0.00286 -0.00279 0.00757
V8 -0.01169 -0.01609 0.05180
V9 0.00189 0.00275 -0.00547
V10 -0.00298 0.00360 -0.00197
V11 0.01847 0.02497 0.00576
V12 -0.01217 -0.01446 0.03509
Ag1 -0.00022 0.00046 -0.00164
Ag2 0.01994 -0.00911 0.00132
Ag3 -0.00046 -0.00323 0.00057
Ag4 0.00059 -0.00090 0.00213
Au1 0.00087 -0.00065 0.00018
Au2 -0.00175 -0.00295 -0.00506
Au3 0.00111 0.00117 0.00029
Au4 0.00034 -0.00089 0.00004
Tl1 -0.01363 -0.03425 0.00587
Tl2 0.00112 -0.00065 0.00026

V4 moved by -0.00367 -0.00545 0.01349; energy -164522.892748
O1 -0.01615 -0.05449 0.06220
O2 0.00880 0.01222 0.00931
O3 -0.00011 0.00109 0.00049
O4 -0.02378 -0.01298 0.02297
O5 -0.00338 0.00048 0.00066
O6 0.00095 0.00143 0.00099
O7 0.00062 0.00623 0.00565
O8 -0.00329 -0.00453 0.00938
O9 -0.00253 -0.01260 0.03622
O10 -0.00028 0.00448 0.00212
O11 -0.01659 -0.01090 0.04251
O12 0.00503 -0.00292 0.00183
O13 0.01200 0.01727 -0.04682
O14 -0.00072 0.00022 -0.00269
O15 -0.00066 0.00292 0.00121
O16 -0.01438 0.00175 -0.01341
O17 0.00292 0.00229 -0.00003
O18 -0.00025 0.00111 0.00131
O19 0.00163 0.00227 -0.00442
O20 0.00146 0.00926 -0.00407
O21 0.01662 0.01050 -0.01404
O22 0.00176 -0.00049 0.00061
O23 0.00606 -0.00987 -0.01369
O24 -0.00018 0.00091 -0.00198
O25 -0.01772 -0.00797 0.05758
O26 -0.00832 -0.01009 -0.00728
O27 0.00114 -0.00556 -0.00154
O28 0.01782 0.00296 -0.00361
O29 -0.00059 -0.00060 -0.00314
O30 -0.00011 -0.00166 0.00073
O31 -0.00319 -0.00573 -0.00052
O32 -0.00214 -0.00734 -0.01089
O33 -0.00374 0.00437 -0.02285
O34 0.00059 -0.00459 -0.00231
O35 -0.00068 0.01907 -0.00426
O36 -0.00606 0.00249 0.00059
K1 -0.00653 0.00481 -0.00009
K2 0.00827 -0.00661 -0.00055
V1 0.00576 0.00454 -0.01006
V2 -0.00064 -0.00990 -0.00687
V3 -0.05890 -0.02123 -0.03045
V4 0.10840 0.14954 -0.33465
V5 -0.00581 -0.01068 0.00204
V6 -0.00219 -0.00050 0.00231
V7 -0.00410 -0.00775 0.02101
V8 -0.02550 -0.03739 0.12185
V9 0.00416 0.00738 0.00895
V10 0.00073 0.00717 0.00358
V11 0.06382 0.02589 0.01864
V12 -0.03799 -0.04718 0.10591
Ag1 -0.00236 0.00161 0.00100
Ag2 -0.00015 0.00118 -0.00290
Ag3 0.00127 -0.00243 0.00121
Ag4 0.00073 -0.00199 0.00464
Au1 0.00048 -0.00079 0.00248
Au2 -0.00213 0.00038 -0.00546
Au3 0.00321 0.00290 0.00170
Au4 -0.00131 -0.00248 -0.00230
Tl1 -0.00071 -0.00771 -0.00496
Tl2 -0.00106 0.00028 0.00420

V4 moved by 0.00367 0.00545 -0.01349; energy -164522.892670
O1 0.01416 0.04925 -0.04936
O2 -0.00758 -0.00894 -0.00649
O3 -0.00030 -0.00159 -0.00024
O4 0.02357 0.01169 -0.02401
O5 -0.00232 0.00204 -0.00303
O6 0.00203 0.00016 -0.00001
O7 -0.00088 -0.00456 -0.00628
O8 0.00372 0.00506 -0.00933
O9 0.00678 0.01140 -0.03451
O10 0.00111 -0.00532 -0.00247
O11 0.01598 0.00972 -0.04450
O12 -0.00488 0.00293 -0.00192
O13 -0.01288 -0.01971 0.04750
O14 0.00148 -0.00175 0.00261
O15 0.00098 -0.00129 -0.00155
O16 0.01678 -0.00442 0.01568
O17 -0.00021 -0.00123 0.00000
O18 -0.00026 -0.00116 0.00066
O19 -0.00164 -0.00289 0.00698
O20 -0.00405 -0.00673 0.00116
O21 -0.01431 -0.00902 0.01464
O22 0.00063 -0.00065 -0.00094
O23 -0.00689 0.01144 0.01485
O24 -0.00022 -0.00156 0.00295
O25 0.01354 0.00903 -0.07519
O26 0.00793 0.01263 0.00517
O27 -0.00080 0.00509 0.00207
O28 -0.01544 -0.00520 0.00370
O29 0.00235 0.00030 0.00155
O30 0.00032 -0.00012 0.00288
O31 0.00153 0.00512 0.00080
O32 0.00383 0.00608 0.01058
O33 0.00549 -0.00559 0.02149
O34 0.00039 0.00404 0.00047
O35 0.00111 -0.01921 0.00412
O36 0.00498 -0.00242 -0.00184
K1 0.00690 -0.00608 0.00018
K2 -0.00726 0.00622 0.00005
V1 -0.00352 -0.00218 0.01126
V2 -0.00453 0.00511 0.00384
V3 0.05219 0.01680 0.02767
V4 -0.10502 -0.14104 0.34318
V5 0.00647 0.00789 -0.00098
V6 -0.00248 0.00327 -0.00342
V7 0.00429 0.00748 -0.01997
V8 0.02399 0.03639 -0.12392
V9 -0.00599 -0.00728 -0.01278
V10 0.00058 -0.00822 -0.00068
V11 -0.06289 -0.02321 -0.01683
V12 0.03589 0.05392 -0.10799
Ag1 0.00196 -0.00174 -0.00163
Ag2 0.00037 -0.00168 0.00354
Ag3 -0.00198 0.00202 -0.00156
Ag4 0.00022 0.00136 -0.00387
Au1 0.00008 0.00040 -0.00190
Au2 0.00316 -0.00029 0.00509
Au3 -0.00290 -0.00291 -0.00075
Au4 0.00335 0.00286 0.00277
Tl1 0.00046 0.00816 0.00529
Tl2 0.00061 0.00020 -0.00475

V5 moved by 0.01500 0.00000 0.00000; energy -164522.891865
O1 0.00529 -0.00433 0.00572
O2 0.00429 0.00745 0.00080
O3 0.00077 -0.00121 0.00165
O4 -0.00149 -0.00104 -0.00061
O5 0.00346 0.00732 -0.00986
O6 -0.00501 0.00150 -0.00361
O7 0.03218 -0.01315 0.01363
O8 0.00252 0.00020 0.00254
O9 0.00322 -0.00116 0.00037
O10 0.00372 -0.00960 -0.00803
O11 -0.00135 0.00202 0.00087
O12 0.00038 0.00123 -0.00012
O13 0.00900 -0.00101 -0.00719
O14 -0.00360 0.00361 0.00487
O15 0.09940 -0.13613 -0.04944
O16 0.00025 -0.00871 -0.00128
O17 0.01437 -0.00698 -0.00692
O18 -0.02122 0.00301 -0.00049
O19 0.04686 0.00601 -0.03414
O20 0.21584 0.06693 0.07722
O21 0.01471 0.00838 0.00382
O22 0.00093 -0.01191 -0.00139
O23 0.00409 -0.00608 -0.00256
O24 -0.00091 0.00386 0.00244
O25 -0.00232 -0.00029 0.00005
O26 -0.00282 0.00187 -0.00317
O27 0.00282 -0.00692 0.00057
O28 0.00037 -0.00177 -0.00144
O29 -0.00267 -0.00323 0.00957
O30 -0.01158 0.00143 -0.00135
O31 -0.00671 -0.00093 0.00502
O32 0.00702 0.00325 0.00531
O33 0.00005 0.00095 0.00390
O34 -0.00117 0.00088 -0.00093
O35 0.00065 -0.00051 -0.00039
O36 -0.00017 -0.00061 -0.00058
K1 0.00022 -0.00128 0.00063
K2 0.01125 0.00255 -0.00362
V1 0.00127 0.00536 -0.01069
V2 -0.00473 -0.01880 0.05925
V3 -0.01190 -0.00991 0.00443
V4 0.00137 0.00067 -0.00293
V5 -0.49843 0.07927 -0.01684
V6 0.05474 0.03049 -0.03661
V7 0.00175 -0.01769 -0.01498
V8 -0.02351 0.03490 0.00872
V9 0.00501 0.01233 -0.02964
V10 0.01599 -0.00139 0.00445
V11 0.00309 0.00169 0.00006
V12 -0.00248 -0.00023 0.00334
Ag1 -0.00076 0.00073 -0.00045
Ag2 -0.00706 -0.00324 -0.00201
Ag3 -0.00109 -0.00006 -0.00032
Ag4 0.00413 0.00181 0.00334
Au1 0.02359 -0.02498 0.03034
Au2 0.00197 0.00227 0.00116
Au3 0.00227 0.00150 0.00133
Au4 0.00233 0.00249 0.00119
Tl1 0.01036 -0.00406 -0.00587
Tl2 -0.00060 0.00132 0.00091

V5 moved by -0.01500 0.00000 0.00000; energy -164522.891919
O1 -0.00215 0.00802 -0.00451
O2 -0.00330 -0.00443 0.00211
O3 -0.00105 0.00033 -0.00154
O4 0.00346 0.00107 -0.00002
O5 -0.00939 -0.00491 0.00750
O6 0.00785 0.00007 0.00463
O7 -0.03171 0.01490 -0.01441
O8 -0.00204 -0.00033 -0.00271
O9 -0.00041 -0.00033 0.00072
O10 -0.00301 0.00886 0.00787
O11 0.00035 -0.00009 -0.00155
O12 -0.00029 -0.00104 0.00006
O13 -0.00998 -0.00151 0.00769
O14 0.00437 -0.00533 -0.00521
O15 -0.09979 0.13530 0.04887
O16 0.00203 0.00607 0.00359
O17 -0.01643 0.00772 0.00573
O18 0.02068 -0.00305 0.00238
O19 -0.04696 -0.00710 0.03914
O20 -0.20038 -0.05667 -0.06950
O21 -0.01249 -0.00762 -0.00311
O22 0.00129 0.01072 0.00091
O23 -0.00491 0.00754 0.00376
O24 0.00052 -0.00457 -0.00153
O25 -0.00319 -0.00122 -0.00382
O26 0.00236 0.00058 0.00094
O27 -0.00246 0.00634 -0.00014
O28 0.00201 -0.00041 0.00150
O29 0.00452 0.00308 -0.01158
O30 0.01186 -0.00330 0.00497
O31 0.00496 0.00032 -0.00501
O32 -0.00529 -0.00461 -0.00589
O33 0.00164 -0.00205 -0.00566
O34 0.00217 -0.00148 -0.00094
O35 -0.00010 0.00029 0.00014
O36 -0.00100 0.00082 -0.00055
K1 0.00006 0.00003 -0.00064
K2 -0.01038 -0.00289 0.00315
V1 0.00091 -0.00274 0.01264
V2 0.00005 0.01438 -0.06353
V3 0.00678 0.00557 -0.00753
V4 -0.00428 -0.00230 0.00798
V5 0.48625 -0.08615 0.00564
V6 -0.06039 -0.02817 0.03635
V7 -0.00141 0.01765 0.01657
V8 0.02258 -0.03523 -0.01199
V9 -0.00695 -0.01223 0.02670
V10 -0.01468 0.00038 -0.00127
V11 -0.00095 0.00094 0.00241
V12 -0.00007 0.00661 -0.00386
Ag1 0.00041 -0.00087 -0.00012
Ag2 0.00732 0.00308 0.00272
Ag3 0.00040 -0.00031 0.00000
Ag4 -0.00319 -0.00249 -0.00256
Au1 -0.02305 0.02459 -0.02954
Au2 -0.00037 -0.00211 -0.00144
Au3 -0.00197 -0.00150 -0.00038
Au4 -0.00030 -0.00213 -0.00073
Tl1 -0.01064 0.00473 0.00608
Tl2 0.00010 -0.00078 -0.00146

V5 moved by -0.00058 0.01499 0.00000; energy -164522.890639
O1 -0.00368 -0.00693 0.00588
O2 0.00539 0.00233 0.00423
O3 -0.00468 0.00959 0.00493
O4 -0.00021 -0.00212 -0.00038
O5 0.00289 0.00333 0.00261
O6 0.00326 0.00153 -0.00142
O7 -0.00639 0.06042 -0.03387
O8 -0.00532 -0.00457 0.00040
O9 -0.00141 -0.00611 0.00724
O10 -0.00265 0.00478 -0.00322
O11 0.00490 -0.01136 -0.00328
O12 0.00284 -0.01314 -0.00183
O13 0.00144 0.00172 -0.00977
O14 0.00285 0.00580 0.00115
O15 -0.12775 0.43160 0.13862
O16 -0.00480 -0.00202 -0.00175
O17 -0.02295 0.02347 -0.00875
O18 -0.00930 0.00224 0.00184
O19 -0.00623 0.03349 0.00748
O20 0.05175 0.06400 0.03931
O21 0.01476 -0.02562 -0.01478
O22 -0.00396 -0.00087 0.00145
O23 0.00026 -0.00512 -0.00205
O24 0.00261 -0.00185 -0.00252
O25 -0.00257 -0.00136 -0.00228
O26 -0.00022 0.00054 -0.00066
O27 0.00016 -0.00307 0.00219
O28 -0.00130 -0.00153 -0.00137
O29 -0.00285 -0.00287 0.00615
O30 -0.00210 -0.00097 0.00105
O31 0.00026 -0.00559 0.01121
O32 0.00383 0.00095 0.00290
O33 -0.00077 0.00378 -0.00307
O34 0.00049 -0.00138 -0.00063
O35 -0.00010 -0.00181 -0.00258
O36 0.00005 -0.00385 -0.00238
K1 0.00024 -0.00002 -0.00081
K2 0.00389 -0.00038 -0.00102
V1 0.01433 0.01083 -0.03695
V2 -0.02147 -0.02402 0.00683
V3 -0.01161 0.04094 -0.02479
V4 -0.00054 0.01607 -0.00055
V5 0.09450 -0.64902 -0.13528
V6 0.02422 -0.00273 -0.00850
V7 -0.01881 -0.01605 0.02964
V8 0.01538 0.02342 0.01663
V9 0.00389 0.01218 -0.02816
V10 0.00296 0.00229 -0.00504
V11 0.00007 0.00731 -0.00018
V12 -0.00049 0.00197 0.00674
Ag1 -0.00026 0.00380 -0.00090
Ag2 0.01345 0.02560 0.01401
Ag3 -0.00117 -0.00074 0.00163
Ag4 0.00064 -0.00075 0.00186
Au1 0.00516 -0.00599 0.00821
Au2 0.00209 0.00241 0.00132
Au3 0.00088 0.00100 0.00095
Au4 0.00223 0.00132 0.00061
Tl1 -0.01829 0.00224 0.01164
Tl2 0.00020 0.00095 0.00010

V5 moved by 0.00058 -0.01499 0.00000; energy -164522.890494
O1 0.00676 0.01059 -0.00472
O2 -0.00420 0.00091 -0.00131
O3 0.00429 -0.01043 -0.00464
O4 0.00206 0.00215 -0.00026
O5 -0.00865 -0.00083 -0.00497
O6 -0.00045 0.00003 0.00240
O7 0.00619 -0.05783 0.02997
O8 0.00565 0.00442 -0.00060
O9 0.00423 0.00441 -0.00599
O10 0.00354 -0.00567 0.00285
O11 -0.00602 0.01346 0.00270
O12 -0.00274 0.01331 0.00176
O13 -0.00234 -0.00408 0.01020
O14 -0.00210 -0.00727 -0.00129
O15 0.14178 -0.46464 -0.15492
O16 0.00700 -0.00066 0.00405
O17 0.02621 -0.02310 0.00855
O18 0.00870 -0.00226 0.00002
O19 0.00576 -0.03529 -0.00367
O20 -0.05265 -0.06329 -0.04186
O21 -0.01257 0.02710 0.01527
O22 0.00631 -0.00072 -0.00195
O23 -0.00100 0.00648 0.00318
O24 -0.00300 0.00130 0.00345
O25 -0.00297 -0.00016 -0.00137
O26 -0.00025 0.00195 -0.00157
O27 0.00029 0.00222 -0.00178
O28 0.00366 -0.00065 0.00140
O29 0.00441 0.00249 -0.00775
O30 0.00231 -0.00087 0.00260
O31 -0.00210 0.00487 -0.01085
O32 -0.00210 -0.00222 -0.00326
O33 0.00240 -0.00483 0.00143
O34 0.00049 0.00075 -0.00124
O35 0.00064 0.00160 0.00234
O36 -0.00122 0.00406 0.00129
K1 0.00002 -0.00125 0.00078
K2 -0.00304 -0.00008 0.00055
V1 -0.01171 -0.00789 0.03789
V2 0.01637 0.01915 -0.00977
V3 0.00590 -0.04457 0.02155
V4 -0.00216 -0.01774 0.00547
V5 -0.10893 0.68237 0.15523
V6 -0.02857 0.00601 0.00773
V7 0.01886 0.01522 -0.02808
V8 -0.01625 -0.02354 -0.01954
V9 -0.00569 -0.01142 0.02392
V10 -0.00154 -0.00325 0.00799
V11 0.00212 -0.00467 0.00244
V12 -0.00203 0.00429 -0.00731
Ag1 -0.00013 -0.00392 0.00035
Ag2 -0.01363 -0.02631 -0.01364
Ag3 0.00046 0.00035 -0.00199
Ag4 0.00035 0.00008 -0.00107
Au1 -0.00500 0.00590 -0.00815
Au2 -0.00048 -0.00221 -0.00159
Au3 -0.00055 -0.00098 0.00001
Au4 -0.00021 -0.00093 -0.00014
Tl1 0.01822 -0.00146 -0.01144
Tl2 -0.00069 -0.00038 -0.00064

V5 moved by -0.00367 -0.00545 0.01349; energy -164522.893104
O1 0.00379 0.00609 0.01038
O2 -0.00397 0.00793 0.00380
O3 0.00785 -0.01307 -0.01231
O4 0.00303 0.00159 0.00027
O5 -0.01019 0.00546 -0.02256
O6 -0.00607 0.00241 0.00087
O7 -0.00746 -0.02978 0.05234
O8 0.01234 0.01011 -0.00132
O9 0.00062 0.01186 -0.00803
O10 -0.00230 -0.00498 -0.00167
O11 -0.00065 0.00151 -0.00048
O12 -0.00114 0.01010 0.00552
O13 -0.00425 -0.00785 -0.00109
O14 0.00440 -0.00782 -0.00061
O15 -0.01903 0.00621 0.04415
O16 0.00217 -0.00279 0.00303
O17 -0.01273 -0.01109 0.03021
O18 0.00990 -0.00541 0.00798
O19 -0.02403 -0.01853 0.07212
O20 0.01343 0.01474 0.02414
O21 -0.00290 -0.01020 0.02014
O22 0.00167 0.00573 0.00496
O23 -0.00129 0.00083 0.00123
O24 0.00047 -0.00834 -0.00187
O25 -0.00103 0.00208 -0.00911
O26 -0.00251 0.00149 -0.00510
O27 -0.00317 0.01586 -0.00375
O28 -0.00052 -0.00199 -0.00169
O29 0.01554 0.00778 -0.01099
O30 -0.00195 0.00035 -0.00009
O31 0.00348 0.01201 -0.03231
O32 -0.00595 -0.00337 -0.01388
O33 0.00596 -0.00330 -0.01258
O34 0.00064 0.00169 -0.00289
O35 0.00191 -0.00301 -0.00183
O36 0.00017 -0.00107 -0.00319
K1 0.00025 -0.00216 0.00300
K2 -0.00267 0.00005 -0.00406
V1 -0.02976 -0.02925 0.09402
V2 0.04627 0.00738 0.00625
V3 0.00697 -0.04446 -0.02538
V4 -0.00417 -0.00986 0.00507
V5 0.08557 0.08485 -0.31100
V6 -0.05555 -0.00034 -0.03436
V7 -0.00536 0.03879 0.01028
V8 0.00223 0.00538 -0.01634
V9 -0.02078 -0.04097 0.08146
V10 0.00105 -0.00946 0.02519
V11 -0.00032 -0.00230 0.01659
V12 -0.00224 0.00860 0.01091
Ag1 -0.00070 -0.00231 -0.00190
Ag2 0.00167 0.00085 -0.00090
Ag3 -0.00002 0.00237 0.00309
Ag4 0.00030 0.00101 0.00186
Au1 0.00411 -0.00479 -0.00226
Au2 0.00010 -0.00253 -0.00120
Au3 0.00026 0.00012 0.00066
Au4 0.00231 0.00255 0.00118
Tl1 -0.00635 0.00466 -0.00082
Tl2 0.00062 -0.00141 0.00492

V5 moved by 0.00367 0.00545 -0.01349; energy -164522.893068
O1 -0.00076 -0.00237 -0.00931
O2 0.00517 -0.00484 -0.00099
O3 -0.00824 0.01223 0.01251
O4 -0.00113 -0.00157 -0.00091
O5 0.00451 -0.00302 0.02037
O6 0.00898 -0.00087 0.00018
O7 0.00710 0.03853 -0.06472
O8 -0.01204 -0.01032 0.00114
O9 0.00221 -0.01363 0.00918
O10 0.00310 0.00430 0.00133
O11 -0.00033 0.00037 -0.00021
O12 0.00124 -0.01003 -0.00559
O13 0.00317 0.00540 0.00171
O14 -0.00353 0.00611 0.00043
O15 0.01774 -0.00224 -0.04352
O16 0.00009 0.00017 -0.00069
O17 0.01726 0.01236 -0.02978
O18 -0.01018 0.00535 -0.00611
O19 0.01787 0.01507 -0.05891
O20 -0.01747 -0.01233 -0.02890
O21 0.00510 0.01078 -0.01966
O22 0.00057 -0.00709 -0.00534
O23 0.00052 0.00059 -0.00004
O24 -0.00087 0.00769 0.00278
O25 -0.00451 -0.00363 0.00534
O26 0.00206 0.00093 0.00287
O27 0.00353 -0.01651 0.00415
O28 0.00286 -0.00020 0.00174
O29 -0.01365 -0.00798 0.00913
O30 0.00225 -0.00201 0.00355
O31 -0.00512 -0.01276 0.03249
O32 0.00728 0.00199 0.01340
O33 -0.00426 0.00211 0.01079
O34 0.00034 -0.00225 0.00105
O35 -0.00137 0.00280 0.00157
O36 -0.00133 0.00122 0.00205
K1 0.00003 0.00092 -0.00302
K2 0.00345 -0.00049 0.00365
V1 0.03255 0.03255 -0.09375
V2 -0.05179 -0.01233 -0.00979
V3 -0.01258 0.04090 0.02268
V4 0.00135 0.00837 0.00007
V5 -0.07561 -0.09434 0.31418
V6 0.04995 0.00301 0.03316
V7 0.00548 -0.03860 -0.00878
V8 -0.00314 -0.00603 0.01300
V9 0.01880 0.04093 -0.08370
V10 0.00024 0.00843 -0.02218
V11 0.00248 0.00507 -0.01416
V12 -0.00023 -0.00220 -0.01148
Ag1 0.00033 0.00217 0.00131
Ag2 -0.00151 -0.00097 0.00163
Ag3 -0.00067 -0.00278 -0.00342
Ag4 0.00064 -0.00167 -0.00109
Au1 -0.00419 0.00439 0.00243
Au2 0.00153 0.00271 0.00094
Au3 0.00004 -0.00014 0.00029
Au4 -0.00026 -0.00219 -0.00072
Tl1 0.00598 -0.00393 0.00119
Tl2 -0.00110 0.00192 -0.00547

V6 moved by 0.01500 0.00000 0.00000; energy -164522.890411
O1 0.00040 0.00168 0.00010
O2 0.00054 -0.00259 0.00169
O3 -0.00131 0.00146 -0.00025
O4 0.00374 0.00412 0.00061
O5 -0.00766 -0.00507 0.01108
O6 0.01170 0.00091 0.00090
O7 -0.00116 -0.00291 0.00543
O8 -0.00132 -0.00032 -0.00155
O9 0.00052 -0.00187 0.00198
O10 -0.00084 0.00452 0.00624
O11 -0.00169 -0.00203 -0.00007
O12 0.00002 0.00038 -0.00039
O13 0.00323 -0.00325 -0.00056
O14 0.03087 0.02288 0.01694
O15 -0.00548 0.00216 0.00273
O16 -0.00070 -0.00087 0.00126
O17 0.06672 0.02939 -0.03255
O18 0.43825 -0.03845 0.13280
O19 -0.01412 -0.00214 -0.01022
O20 -0.02350 -0.00245 -0.00758
O21 0.00208 -0.00311 -0.00297
O22 0.05226 -0.03479 -0.00831
O23 -0.00098 0.00149 0.00064
O24 -0.00036 0.00189 0.00141
O25 -0.00269 -0.00178 -0.00147
O26 0.00111 0.00182 0.00075
O27 -0.00109 0.00505 -0.00220
O28 0.00295 -0.00115 0.00057
O29 0.04077 -0.00262 0.01530
O30 -0.00122 -0.00280 0.01091
O31 0.00651 -0.00058 0.00393
O32 -0.00010 -0.00020 -0.00685
O33 0.00316 -0.00362 0.00024
O34 0.00128 -0.00405 -0.00048
O35 0.00095 -0.00391 -0.00398
O36 -0.00093 0.00079 -0.00014
K1 0.00047 -0.00060 0.00020
K2 0.00407 -0.01286 0.00461
V1 0.00580 0.00191 -0.00183
V2 -0.00527 0.00877 -0.03611
V3 -0.00012 -0.00040 -0.00053
V4 -0.00311 0.00106 0.00298
V5 0.05827 0.02761 -0.03104
V6 -0.68089 0.02095 -0.09206
V7 -0.02781 0.00974 -0.00089
V8 0.00247 0.00032 0.00016
V9 -0.01111 -0.02109 0.04821
V10 0.00679 0.01251 -0.02950
V11 0.00008 0.00090 -0.00152
V12 -0.00404 0.00939 0.00079
Ag1 -0.00005 -0.00497 0.00159
Ag2 0.00349 -0.00527 -0.00413
Ag3 0.00034 -0.00046 -0.00084
Ag4 0.00236 -0.00171 -0.00229
Au1 0.02992 -0.00747 -0.01704
Au2 -0.00161 -0.00551 -0.00158
Au3 0.00002 0.00029 0.00062
Au4 -0.00016 -0.00124 0.00058
Tl1 0.01717 0.01104 0.02322
Tl2 0.00098 -0.00083 0.00051

V6 moved by -0.01500 0.00000 0.00000; energy -164522.890280
O1 0.00276 0.00202 0.00108
O2 0.00056 0.00580 0.00120
O3 0.00095 -0.00217 0.00046
O4 -0.00193 -0.00416 -0.00126
O5 0.00188 0.00748 -0.01310
O6 -0.00899 0.00060 0.00023
O7 0.00076 0.00436 -0.00590
O8 0.00165 0.00012 0.00132
O9 0.00235 0.00025 -0.00085
O10 0.00167 -0.00545 -0.00657
O11 0.00066 0.00406 -0.00056
O12 0.00007 -0.00021 0.00031
O13 -0.00421 0.00073 0.00106
O14 -0.03070 -0.02546 -0.01775
O15 0.00588 -0.00080 -0.00309
O16 0.00295 -0.00183 0.00105
O17 -0.06416 -0.02694 0.02998
O18 -0.47963 0.04339 -0.14635
O19 0.01658 0.00227 0.01327
O20 0.02095 0.00485 0.00463
O21 0.00001 0.00434 0.00380
O22 -0.05128 0.03355 0.00746
O23 0.00025 -0.00013 0.00052
O24 -0.00007 -0.00264 -0.00050
O25 -0.00280 0.00026 -0.00228
O26 -0.00154 0.00073 -0.00290
O27 0.00149 -0.00557 0.00262
O28 -0.00061 -0.00104 -0.00054
O29 -0.04024 0.00187 -0.01611
O30 0.00103 0.00098 -0.00727
O31 -0.00812 -0.00011 -0.00370
O32 0.00192 -0.00106 0.00634
O33 -0.00143 0.00248 -0.00202
O34 -0.00027 0.00322 -0.00140
O35 -0.00040 0.00369 0.00374
O36 -0.00022 -0.00059 -0.00099
K1 -0.00018 -0.00067 -0.00021
K2 -0.00327 0.01266 -0.00515
V1 -0.00320 0.00076 0.00310
V2 0.00056 -0.01326 0.03265
V3 -0.00536 -0.00383 -0.00230
V4 0.00030 -0.00273 0.00205
V5 -0.05686 -0.02964 0.03183
V6 0.71647 -0.02503 0.10893
V7 0.02842 -0.00972 0.00228
V8 -0.00362 -0.00056 -0.00348
V9 0.00891 0.02098 -0.05127
V10 -0.00481 -0.01296 0.03171
V11 0.00199 0.00172 0.00394
V12 0.00151 -0.00303 -0.00125
Ag1 -0.00040 0.00488 -0.00221
Ag2 -0.00353 0.00483 0.00468
Ag3 -0.00106 0.00008 0.00050
Ag4 -0.00138 0.00108 0.00312
Au1 -0.02934 0.00705 0.01770
Au2 0.00341 0.00611 0.00146
Au3 0.00031 -0.00026 0.00037
Au4 0.00221 0.00164 -0.00011
Tl1 -0.01741 -0.01035 -0.02318
Tl2 -0.00141 0.00136 -0.00103

V6 moved by -0.00058 0.01499 0.00000; energy -164522.892572
O1 -0.00203 -0.00267 0.00703
O2 -0.00628 -0.00631 0.00194
O3 -0.00132 0.00054 -0.00013
O4 -0.01197 -0.00648 -0.00498
O5 -0.00793 -0.00457 0.01283
O6 0.00508 0.00134 0.00411
O7 -0.00434 -0.00337 0.00477
O8 0.00007 -0.00162 0.00044
O9 -0.00074 -0.00136 -0.00104
O10 -0.00179 0.01062 0.00721
O11 -0.00081 0.00277 -0.00015
O12 0.00499 -0.01343 -0.00326
O13 -0.00996 -0.00198 -0.00379
O14 -0.03482 -0.03998 -0.03545
O15 -0.00210 0.01057 0.00265
O16 -0.00011 -0.00369 0.00091
O17 0.01413 0.04148 -0.02587
O18 -0.05298 0.05134 -0.01487
O19 0.01641 0.02591 0.00174
O20 -0.00139 -0.00161 -0.00381
O21 -0.00764 -0.00629 0.01036
O22 -0.03539 0.20518 0.05815
O23 -0.00025 -0.00149 0.00079
O24 0.00257 -0.01983 -0.00662
O25 -0.00294 0.00151 -0.00923
O26 -0.00066 0.00318 -0.00098
O27 0.00284 0.00535 0.00534
O28 -0.00124 -0.00014 -0.00199
O29 0.00312 0.02077 -0.00397
O30 -0.00293 -0.00083 0.00226
O31 0.00047 -0.00149 0.00542
O32 0.00349 0.00346 0.00217
O33 -0.00064 0.00575 -0.01527
O34 -0.00011 -0.00347 0.00274
O35 -0.00063 0.00009 -0.00127
O36 -0.00010 0.00072 -0.00096
K1 -0.00026 0.00043 0.00006
K2 -0.00734 0.00902 -0.00511
V1 0.00361 0.00317 -0.00485
V2 0.00376 0.00957 -0.05055
V3 0.00283 0.01564 -0.00408
V4 0.01223 0.00155 0.00509
V5 0.02764 -0.00561 0.00660
V6 0.04236 -0.39740 0.01068
V7 0.06452 0.04102 0.03758
V8 0.00492 0.00526 -0.00644
V9 -0.01332 -0.01855 -0.00648
V10 0.01200 0.00997 -0.02767
V11 -0.00106 -0.00147 0.00958
V12 0.00279 -0.00097 0.00904
Ag1 -0.00962 0.01836 -0.01010
Ag2 -0.01324 0.00366 0.01269
Ag3 -0.00071 0.00093 0.00081
Ag4 -0.00435 0.00046 0.00525
Au1 -0.00303 -0.00032 0.00442
Au2 0.01437 0.03834 0.01844
Au3 0.00100 0.00239 0.00127
Au4 0.00014 -0.00140 0.00092
Tl1 -0.00061 -0.00511 -0.00308
Tl2 -0.00073 0.00115 -0.00124

V6 moved by 0.00058 -0.01499 0.00000; energy -164522.892386
O1 0.00515 0.00636 -0.00582
O2 0.00732 0.00940 0.00100
O3 0.00094 -0.00121 0.00032
O4 0.01383 0.00636 0.00430
O5 0.00215 0.00699 -0.01497
O6 -0.00223 0.00021 -0.00314
O7 0.00389 0.00491 -0.00526
O8 0.00024 0.00142 -0.00069
O9 0.00357 -0.00025 0.00218
O10 0.00263 -0.01159 -0.00751
O11 -0.00025 -0.00081 -0.00047
O12 -0.00496 0.01370 0.00319
O13 0.00891 -0.00049 0.00425
O14 0.03474 0.03902 0.03504
O15 0.00241 -0.00919 -0.00304
O16 0.00239 0.00101 0.00142
O17 -0.01071 -0.04071 0.02439
O18 0.05457 -0.05429 0.01677
O19 -0.01615 -0.02712 0.00056
O20 -0.00127 0.00403 0.00090
O21 0.00960 0.00755 -0.00948
O22 0.04422 -0.23012 -0.06738
O23 -0.00049 0.00287 0.00037
O24 -0.00299 0.01915 0.00753
O25 -0.00258 -0.00303 0.00545
O26 0.00023 -0.00067 -0.00125
O27 -0.00242 -0.00597 -0.00490
O28 0.00357 -0.00204 0.00202
O29 -0.00134 -0.02164 0.00211
O30 0.00304 -0.00099 0.00140
O31 -0.00216 0.00085 -0.00514
O32 -0.00183 -0.00478 -0.00266
O33 0.00227 -0.00680 0.01334
O34 0.00109 0.00260 -0.00461
O35 0.00118 -0.00040 0.00091
O36 -0.00105 -0.00050 -0.00016
K1 0.00055 -0.00171 -0.00009
K2 0.00802 -0.00936 0.00456
V1 -0.00100 -0.00052 0.00611
V2 -0.00872 -0.01412 0.04688
V3 -0.00817 -0.01991 0.00120
V4 -0.01511 -0.00319 -0.00007
V5 -0.02654 0.00307 -0.00542
V6 -0.05708 0.42763 -0.00044
V7 -0.06304 -0.04074 -0.03574
V8 -0.00600 -0.00555 0.00311
V9 0.01136 0.01869 0.00284
V10 -0.01045 -0.01066 0.03019
V11 0.00317 0.00406 -0.00710
V12 -0.00527 0.00738 -0.00945
Ag1 0.00935 -0.01876 0.00965
Ag2 0.01331 -0.00410 -0.01220
Ag3 0.00000 -0.00130 -0.00115
Ag4 0.00525 -0.00112 -0.00439
Au1 0.00376 -0.00002 -0.00400
Au2 -0.01303 -0.03838 -0.01891
Au3 -0.00067 -0.00234 -0.00030
Au4 0.00189 0.00178 -0.00041
Tl1 0.00062 0.00597 0.00346
Tl2 0.00028 -0.00060 0.00073

V6 moved by -0.00367 -0.00545 0.01349; energy -164522.892541
O1 0.00294 0.00253 0.00251
O2 0.00810 0.01402 0.00005
O3 0.00016 0.00054 -0.00193
O4 0.00022 0.00021 -0.00042
O5 0.00925 0.02114 -0.04859
O6 -0.00601 0.00261 -0.00752
O7 0.01236 0.00817 -0.01161
O8 -0.00135 0.00024 -0.00278
O9 0.00296 0.00132 -0.00582
O10 0.00553 -0.01576 -0.01751
O11 -0.00007 -0.00118 -0.00079
O12 -0.00059 0.00339 0.00195
O13 -0.00115 -0.00227 0.00193
O14 -0.00149 -0.00481 0.01477
O15 0.00553 -0.00032 0.00165
O16 0.00447 -0.00001 0.00356
O17 -0.02145 -0.03491 0.05491
O18 0.02298 -0.01956 0.05334
O19 -0.01737 -0.01690 0.03190
O20 0.00738 0.00898 0.00941
O21 0.00241 0.00372 0.00704
O22 -0.00458 -0.01353 0.03379
O23 -0.00089 0.00160 0.00105
O24 -0.00090 0.00185 0.00087
O25 -0.00355 -0.00123 -0.00552
O26 -0.00324 -0.00528 -0.01084
O27 -0.00616 0.00473 -0.00048
O28 -0.00230 -0.00283 -0.00140
O29 -0.02270 -0.01626 0.08681
O30 0.01432 0.00118 -0.00306
O31 -0.00544 0.00398 -0.02207
O32 -0.00720 -0.01191 -0.00749
O33 -0.00074 -0.00637 -0.00234
O34 0.00165 0.02268 -0.00444
O35 0.00043 -0.00069 -0.00123
O36 0.00073 -0.00553 -0.00313
K1 0.00057 -0.00152 0.00291
K2 0.00563 -0.00588 -0.00106
V1 -0.00094 -0.00539 0.01957
V2 -0.01891 -0.03890 0.11044
V3 -0.01307 -0.01207 -0.00368
V4 -0.00195 -0.00032 0.00618
V5 -0.05634 -0.01545 -0.03952
V6 0.06643 0.14534 -0.37499
V7 0.00278 0.00322 -0.01094
V8 -0.00406 -0.00240 -0.00715
V9 0.05669 0.01924 0.01925
V10 -0.04127 -0.05552 0.11745
V11 0.00621 0.00913 0.01382
V12 0.00216 0.00786 0.00220
Ag1 0.00203 -0.00588 -0.00403
Ag2 -0.00177 0.00571 0.00128
Ag3 -0.00094 -0.00088 0.00235
Ag4 -0.00113 0.00240 0.00104
Au1 -0.00597 0.00318 -0.00327
Au2 0.00133 0.00121 -0.00323
Au3 -0.00106 -0.00302 -0.00278
Au4 0.00346 0.00474 0.00044
Tl1 0.00484 0.00372 0.00385
Tl2 0.00100 -0.00203 0.00338

V6 moved by 0.00367 0.00545 -0.01349; energy -164522.892574
O1 0.00017 0.00114 -0.00130
O2 -0.00711 -0.01106 0.00283
O3 -0.00056 -0.00119 0.00212
O4 0.00150 -0.00029 -0.00033
O5 -0.01512 -0.01878 0.04635
O6 0.00882 -0.00106 0.00852
O7 -0.01292 -0.00676 0.01110
O8 0.00159 -0.00049 0.00247
O9 -0.00012 -0.00296 0.00685
O10 -0.00467 0.01488 0.01727
O11 -0.00099 0.00314 0.00015
O12 0.00073 -0.00338 -0.00210
O13 0.00016 -0.00024 -0.00140
O14 0.00223 0.00238 -0.01525
O15 -0.00527 0.00182 -0.00206
O16 -0.00219 -0.00266 -0.00123
O17 0.02997 0.04233 -0.06524
O18 -0.02101 0.01892 -0.04965
O19 0.01588 0.01558 -0.02974
O20 -0.01037 -0.00668 -0.01249
O21 -0.00039 -0.00251 -0.00625
O22 0.00726 0.01406 -0.03342
O23 0.00016 -0.00022 0.00013
O24 0.00049 -0.00257 0.00004
O25 -0.00197 -0.00030 0.00165
O26 0.00277 0.00765 0.00845
O27 0.00642 -0.00515 0.00102
O28 0.00463 0.00063 0.00143
O29 0.02287 0.01283 -0.07299
O30 -0.01407 -0.00304 0.00675
O31 0.00366 -0.00460 0.02194
O32 0.00869 0.01039 0.00682
O33 0.00239 0.00513 0.00058
O34 -0.00056 -0.02333 0.00244
O35 0.00012 0.00043 0.00092
O36 -0.00188 0.00568 0.00200
K1 -0.00027 0.00027 -0.00291
K2 -0.00483 0.00543 0.00062
V1 0.00366 0.00802 -0.01816
V2 0.01427 0.03502 -0.11505
V3 0.00773 0.00813 0.00098
V4 -0.00070 -0.00122 -0.00102
V5 0.05872 0.01334 0.04088
V6 -0.07878 -0.14600 0.36593
V7 -0.00219 -0.00327 0.01221
V8 0.00292 0.00215 0.00380
V9 -0.05717 -0.01895 -0.02202
V10 0.04197 0.05413 -0.11299
V11 -0.00397 -0.00632 -0.01117
V12 -0.00466 -0.00142 -0.00266
Ag1 -0.00244 0.00569 0.00332
Ag2 0.00174 -0.00622 -0.00064
Ag3 0.00021 0.00049 -0.00269
Ag4 0.00204 -0.00302 -0.00026
Au1 0.00650 -0.00345 0.00381
Au2 0.00025 -0.00070 0.00317
Au3 0.00137 0.00301 0.00376
Au4 -0.00143 -0.00436 0.00001
Tl1 -0.00484 -0.00292 -0.00339
Tl2 -0.00144 0.00254 -0.00390

V7 moved by 0.01500 0.00000 0.00000; energy -164522.891066
O1 -0.00185 -0.00032 0.01105
O2 0.00853 0.00643 0.00488
O3 -0.00010 -0.00001 0.00065
O4 -0.00311 0.00061 -0.00141
O5 -0.00254 0.00078 0.00202
O6 0.00107 0.00086 -0.00065
O7 -0.00106 0.00283 0.00439
O8 -0.00053 0.00098 -0.00042
O9 -0.00327 -0.00275 0.00873
O10 0.00042 -0.00246 -0.00162
O11 -0.00073 -0.00021 0.00001
O12 0.00318 -0.00729 0.00076
O13 0.01083 -0.01335 -0.01099
O14 0.30443 0.09228 0.11795
O15 0.00015 0.00426 0.00137
O16 -0.01993 0.00108 -0.00115
O17 0.01050 0.00092 -0.00942
O18 -0.00100 -0.00848 -0.00253
O19 0.01657 0.00646 0.00373
O20 -0.00510 0.00616 0.00061
O21 0.06358 0.01202 -0.04757
O22 0.00755 -0.01555 -0.00428
O23 0.00054 -0.00761 -0.00021
O24 0.10226 -0.12918 -0.03231
O25 0.00380 0.00366 -0.00231
O26 0.00193 0.00219 0.00340
O27 0.00074 0.00119 0.00049
O28 -0.00478 -0.00118 -0.00644
O29 0.00324 -0.01069 0.00841
O30 -0.00125 -0.00176 0.00282
O31 0.00088 -0.00099 0.00224
O32 0.00428 0.00335 0.00011
O33 0.03437 -0.00774 0.02394
O34 -0.00024 -0.00269 -0.00111
O35 0.00506 -0.00753 -0.00574
O36 -0.00083 0.00110 0.00139
K1 0.00052 -0.00120 -0.00007
K2 0.00881 -0.00272 0.00826
V1 0.00143 0.00101 -0.00281
V2 -0.00299 -0.00491 0.00277
V3 -0.00475 0.00831 -0.03152
V4 0.00471 0.00246 0.00078
V5 0.00193 -0.02012 -0.01288
V6 -0.03061 0.06437 0.01999
V7 -0.59962 0.00914 -0.04458
V8 0.06069 0.03298 -0.03898
V9 -0.00938 -0.00691 0.00048
V10 0.00355 0.00504 -0.00744
V11 0.00505 0.00410 -0.01710
V12 -0.01077 -0.01145 0.06602
Ag1 -0.00414 -0.00519 0.00255
Ag2 -0.00082 0.00040 0.00008
Ag3 0.00015 -0.00414 -0.00663
Ag4 0.02346 -0.00331 -0.01531
Au1 0.00380 -0.00135 -0.00014
Au2 0.00213 0.00101 0.00047
Au3 0.00419 -0.00129 0.00098
Au4 0.00249 0.00158 0.00070
Tl1 0.00175 0.00185 0.00230
Tl2 0.00087 0.00296 0.00134

V7 moved by -0.01500 0.00000 0.00000; energy -164522.890972
O1 0.00498 0.00395 -0.00968
O2 -0.00751 -0.00330 -0.00194
O3 -0.00025 -0.00071 -0.00042
O4 0.00499 -0.00060 0.00077
O5 -0.00325 0.00166 -0.00433
O6 0.00181 0.00067 0.00164
O7 0.00070 -0.00138 -0.00486
O8 0.00087 -0.00119 0.00018
O9 0.00618 0.00103 -0.00745
O10 0.00039 0.00160 0.00130
O11 -0.00030 0.00219 -0.00065
O12 -0.00307 0.00747 -0.00083
O13 -0.00762 0.01100 0.01250
O14 -0.32624 -0.10698 -0.13076
O15 0.00020 -0.00278 -0.00172
O16 0.02212 -0.00382 0.00345
O17 -0.00778 0.00014 0.00950
O18 0.00039 0.00846 0.00441
O19 -0.01668 -0.00657 -0.00126
O20 0.00243 -0.00363 -0.00340
O21 -0.06091 -0.01015 0.04500
O22 -0.00513 0.01389 0.00376
O23 -0.00116 0.00878 0.00138
O24 -0.10277 0.13191 0.03346
O25 -0.00913 -0.00513 -0.00136
O26 -0.00265 0.00021 -0.00572
O27 -0.00038 -0.00168 -0.00003
O28 0.00730 -0.00105 0.00644
O29 -0.00145 0.01042 -0.01015
O30 0.00138 -0.00001 0.00076
O31 -0.00257 0.00017 -0.00204
O32 -0.00254 -0.00462 -0.00065
O33 -0.03347 0.00637 -0.02542
O34 0.00118 0.00222 -0.00071
O35 -0.00435 0.00717 0.00540
O36 -0.00037 -0.00086 -0.00238
K1 -0.00022 -0.00007 0.00007
K2 -0.00800 0.00232 -0.00882
V1 0.00119 0.00168 0.00407
V2 -0.00203 0.00023 -0.00592
V3 -0.00049 -0.01240 0.02834
V4 -0.00754 -0.00402 0.00417
V5 -0.00123 0.01745 0.01349
V6 0.02562 -0.06111 -0.02089
V7 0.61787 -0.00094 0.06058
V8 -0.06090 -0.03243 0.03501
V9 0.00737 0.00718 -0.00374
V10 -0.00210 -0.00607 0.01043
V11 -0.00239 -0.00122 0.01887
V12 0.00750 0.01764 -0.06548
Ag1 0.00369 0.00474 -0.00301
Ag2 0.00080 -0.00082 0.00051
Ag3 -0.00077 0.00364 0.00604
Ag4 -0.02246 0.00266 0.01626
Au1 -0.00322 0.00094 0.00076
Au2 -0.00049 -0.00082 -0.00072
Au3 -0.00387 0.00137 0.00002
Au4 -0.00044 -0.00119 -0.00023
Tl1 -0.00187 -0.00114 -0.00209
Tl2 -0.00131 -0.00241 -0.00186

V7 moved by -0.00058 0.01499 0.00000; energy -164522.890516
O1 -0.00141 -0.00073 0.00804
O2 0.00407 0.00548 0.00464
O3 0.00083 -0.00432 -0.00235
O4 0.00092 -0.00004 0.00034
O5 -0.00290 0.00076 -0.00149
O6 0.00065 0.00105 -0.00060
O7 -0.00223 0.00699 -0.00230
O8 -0.00068 -0.00027 -0.00029
O9 0.00033 -0.00553 0.01184
O10 -0.00002 -0.00218 -0.00206
O11 -0.00033 -0.00009 0.00036
O12 -0.00031 -0.00244 0.00483
O13 -0.03000 0.01914 -0.01498
O14 0.10793 0.10972 0.06344
O15 0.00328 -0.00184 -0.00406
O16 -0.00630 0.00261 -0.00051
O17 0.00208 0.00277 -0.01042
O18 -0.00313 -0.00174 -0.00147
O19 0.01794 -0.03114 -0.01407
O20 0.00121 0.00694 -0.00133
O21 -0.00117 0.02953 0.00125
O22 0.00216 -0.01107 -0.00436
O23 -0.00745 0.00470 0.00243
O24 -0.13021 0.41359 0.10872
O25 0.00146 0.00022 0.00399
O26 -0.00290 -0.00204 0.00237
O27 0.00270 -0.01601 0.00042
O28 0.00235 -0.00225 -0.00255
O29 -0.00491 -0.00874 0.00617
O30 0.00173 -0.00292 0.00318
O31 -0.00345 -0.00393 0.00654
O32 0.00487 -0.00120 0.00248
O33 0.00456 0.05327 -0.03927
O34 0.00401 -0.01436 -0.00453
O35 -0.00458 0.00787 -0.00267
O36 -0.00335 0.00651 0.00363
K1 -0.00008 -0.00056 -0.00087
K2 0.00164 -0.00367 0.00174
V1 0.00035 0.00662 -0.00007
V2 -0.00219 -0.00530 0.00552
V3 0.00047 0.00357 -0.03094
V4 -0.00006 0.00170 -0.00430
V5 -0.01723 -0.01657 0.03243
V6 0.00833 0.04029 0.02149
V7 0.03778 -0.68090 -0.10269
V8 0.03114 -0.00369 -0.01251
V9 -0.00618 0.04170 -0.02703
V10 0.00182 0.01750 -0.00274
V11 0.01043 0.01076 -0.03356
V12 -0.02066 -0.01921 0.01121
Ag1 0.00144 0.03318 -0.00813
Ag2 0.00012 0.00133 0.00025
Ag3 -0.00689 0.01043 0.02292
Ag4 0.00673 -0.00694 -0.00394
Au1 -0.00043 -0.00019 0.00003
Au2 0.00119 0.00126 0.00069
Au3 -0.00622 0.00364 0.00088
Au4 0.00141 0.00041 0.00018
Tl1 -0.00035 0.00181 0.00214
Tl2 -0.00032 0.00453 0.00202

V7 moved by 0.00058 -0.01499 0.00000; energy -164522.890705
O1 0.00473 0.00457 -0.00706
O2 -0.00303 -0.00239 -0.00190
O3 -0.00119 0.00354 0.00253
O4 0.00102 0.00007 -0.00099
O5 -0.00285 0.00169 -0.00092
O6 0.00226 0.00046 0.00158
O7 0.00191 -0.00559 0.00173
O8 0.00094 0.00001 -0.00003
O9 0.00266 0.00389 -0.01085
O10 0.00087 0.00132 0.00173
O11 -0.00072 0.00213 -0.00101
O12 0.00033 0.00291 -0.00492
O13 0.02913 -0.02076 0.01592
O14 -0.11179 -0.10979 -0.06487
O15 -0.00295 0.00321 0.00368
O16 0.00866 -0.00529 0.00281
O17 0.00057 -0.00187 0.01058
O18 0.00265 0.00169 0.00344
O19 -0.01819 0.03053 0.01684
O20 -0.00390 -0.00464 -0.00157
O21 0.00327 -0.02752 -0.00109
O22 0.00015 0.00965 0.00392
O23 0.00652 -0.00311 -0.00111
O24 0.11662 -0.38061 -0.09559
O25 -0.00698 -0.00180 -0.00770
O26 0.00242 0.00441 -0.00465
O27 -0.00237 0.01544 0.00000
O28 0.00010 0.00003 0.00265
O29 0.00676 0.00849 -0.00797
O30 -0.00150 0.00111 0.00041
O31 0.00178 0.00329 -0.00653
O32 -0.00332 -0.00021 -0.00306
O33 -0.00328 -0.05469 0.04009
O34 -0.00298 0.01377 0.00267
O35 0.00500 -0.00790 0.00241
O36 0.00218 -0.00613 -0.00479
K1 0.00039 -0.00069 0.00089
K2 -0.00077 0.00328 -0.00219
V1 0.00229 -0.00384 0.00158
V2 -0.00290 0.00074 -0.00861
V3 -0.00586 -0.00817 0.02872
V4 -0.00287 -0.00341 0.00944
V5 0.01820 0.01463 -0.03180
V6 -0.01327 -0.03740 -0.02277
V7 -0.01942 0.64445 0.09052
V8 -0.03248 0.00288 0.00922
V9 0.00457 -0.04201 0.02401
V10 -0.00059 -0.01845 0.00591
V11 -0.00821 -0.00821 0.03630
V12 0.01831 0.02563 -0.01220
Ag1 -0.00181 -0.03293 0.00736
Ag2 -0.00012 -0.00176 0.00034
Ag3 0.00612 -0.01085 -0.02312
Ag4 -0.00564 0.00636 0.00462
Au1 0.00096 -0.00018 0.00056
Au2 0.00042 -0.00112 -0.00096
Au3 0.00654 -0.00367 0.00006
Au4 0.00060 -0.00005 0.00028
Tl1 0.00020 -0.00113 -0.00194
Tl2 -0.00011 -0.00403 -0.00255

V7 moved by -0.00367 -0.00545 0.01349; energy -164522.892629
O1 0.01380 0.01118 -0.01034
O2 -0.00532 -0.00359 -0.00917
O3 0.00005 -0.00110 -0.00141
O4 -0.00008 0.00112 -0.00267
O5 -0.00132 0.00317 -0.00640
O6 0.00178 -0.00031 -0.00029
O7 0.00559 -0.00254 -0.01194
O8 -0.00025 0.00015 -0.00199
O9 0.00974 0.01308 -0.03067
O10 0.00229 -0.00537 -0.00268
O11 0.00012 0.00139 -0.00240
O12 -0.00246 0.01474 -0.00512
O13 -0.00865 -0.01434 0.03336
O14 -0.00797 -0.01339 0.01767
O15 0.00104 -0.00516 -0.00268
O16 0.01353 -0.00555 0.00609
O17 -0.00183 -0.00446 -0.00029
O18 -0.00017 -0.00117 0.00125
O19 -0.00511 -0.00750 0.02062
O20 0.00320 -0.00465 0.00108
O21 -0.02870 -0.01845 0.07759
O22 -0.00005 0.00075 0.00122
O23 0.00172 0.00374 0.00433
O24 -0.00822 -0.02061 0.03805
O25 -0.00770 0.00259 -0.02262
O26 0.00941 0.00936 -0.00224
O27 -0.00051 0.00804 0.00311
O28 -0.01093 0.00162 -0.00071
O29 0.00334 0.00229 0.00587
O30 0.00006 0.00025 0.00222
O31 -0.00090 0.01020 -0.00638
O32 -0.00297 0.00715 0.00270
O33 -0.01174 -0.05398 0.09533
O34 0.00002 0.00335 0.00030
O35 -0.00235 -0.00468 -0.00129
O36 0.00593 -0.00862 -0.01204
K1 0.00061 -0.00214 0.00239
K2 0.00326 0.00090 0.00073
V1 -0.00088 -0.00181 0.01207
V2 -0.00553 0.00662 0.00872
V3 -0.01675 -0.03598 0.08222
V4 -0.00525 -0.00887 0.02298
V5 -0.00771 0.03450 0.00805
V6 -0.00055 0.00451 -0.01232
V7 0.09449 0.15351 -0.35167
V8 -0.05940 -0.00657 -0.03126
V9 0.00506 -0.03701 -0.01859
V10 -0.00074 -0.01144 0.00219
V11 -0.02990 -0.03099 0.08922
V12 0.06188 0.01452 0.01210
Ag1 0.00241 -0.00719 -0.00381
Ag2 -0.00036 -0.00110 0.00293
Ag3 -0.00243 0.00632 0.00018
Ag4 -0.00588 0.00127 -0.00254
Au1 0.00045 0.00038 -0.00222
Au2 0.00143 -0.00024 -0.00022
Au3 -0.00091 -0.00063 -0.00030
Au4 0.00188 0.00187 0.00109
Tl1 0.00005 0.00113 0.00231
Tl2 0.00041 -0.00021 -0.00171

V7 moved by 0.00367 0.00545 -0.01349; energy -164522.892623
O1 -0.01078 -0.00752 0.01153
O2 0.00641 0.00674 0.01204
O3 -0.00042 0.00045 0.00166
O4 0.00190 -0.00108 0.00198
O5 -0.00444 -0.00071 0.00412
O6 0.00110 0.00184 0.00127
O7 -0.00597 0.00409 0.01150
O8 0.00055 -0.00034 0.00171
O9 -0.00693 -0.01467 0.03180
O10 -0.00146 0.00447 0.00233
O11 -0.00116 0.00059 0.00174
O12 0.00263 -0.01457 0.00494
O13 0.00608 0.01180 -0.03323
O14 0.01145 0.01268 -0.01676
O15 -0.00068 0.00660 0.00231
O16 -0.01158 0.00294 -0.00380
O17 0.00468 0.00541 0.00020
O18 -0.00039 0.00110 0.00067
O19 0.00509 0.00747 -0.01789
O20 -0.00597 0.00715 -0.00400
O21 0.03752 0.02222 -0.08809
O22 0.00241 -0.00230 -0.00172
O23 -0.00241 -0.00246 -0.00320
O24 0.00927 0.01741 -0.03744
O25 0.00212 -0.00408 0.01862
O26 -0.00980 -0.00696 0.00006
O27 0.00087 -0.00843 -0.00263
O28 0.01317 -0.00377 0.00065
O29 -0.00145 -0.00275 -0.00749
O30 0.00010 -0.00203 0.00137
O31 -0.00077 -0.01074 0.00649
O32 0.00453 -0.00832 -0.00315
O33 0.01332 0.04576 -0.08381
O34 0.00089 -0.00380 -0.00212
O35 0.00297 0.00429 0.00102
O36 -0.00705 0.00880 0.01101
K1 -0.00029 0.00086 -0.00239
K2 -0.00228 -0.00134 -0.00109
V1 0.00352 0.00439 -0.01075
V2 0.00045 -0.01133 -0.01179
V3 0.01162 0.03213 -0.08609
V4 0.00245 0.00725 -0.01783
V5 0.00859 -0.03740 -0.00730
V6 -0.00440 -0.00066 0.01166
V7 -0.10572 -0.14823 0.34982
V8 0.05954 0.00680 0.02826
V9 -0.00680 0.03648 0.01489
V10 0.00211 0.01034 0.00066
V11 0.03161 0.03308 -0.08566
V12 -0.06328 -0.00778 -0.01195
Ag1 -0.00291 0.00695 0.00339
Ag2 0.00034 0.00067 -0.00236
Ag3 0.00172 -0.00667 -0.00070
Ag4 0.00716 -0.00186 0.00310
Au1 0.00011 -0.00078 0.00283
Au2 0.00021 0.00043 -0.00004
Au3 0.00131 0.00064 0.00126
Au4 0.00018 -0.00146 -0.00063
Tl1 -0.00016 -0.00040 -0.00209
Tl2 -0.00086 0.00071 0.00115

V8 moved by 0.01500 0.00000 0.00000; energy -164522.891683
O1 0.03423 -0.00378 0.00666
O2 -0.00607 -0.00055 -0.00523
O3 0.00019 -0.00044 -0.00040
O4 0.00201 -0.00081 0.00250
O5 -0.00189 0.00168 -0.00767
O6 0.00171 0.00050 0.00129
O7 0.00361 -0.00217 -0.00433
O8 0.00193 0.00008 0.00196
O9 0.00904 -0.00034 -0.00093
O10 0.00120 -0.00220 -0.00182
O11 0.00111 -0.00171 0.00074
O12 -0.00116 0.00463 -0.00523
O13 0.03601 0.01538 -0.01654
O14 -0.01883 -0.00984 -0.00307
O15 0.00113 0.00056 -0.00016
O16 0.23842 -0.00045 0.05812
O17 0.00198 -0.00306 -0.00186
O18 -0.00217 0.00039 0.00023
O19 0.00122 -0.00622 -0.00080
O20 0.01696 0.01611 0.00610
O21 0.00918 -0.00422 -0.00750
O22 0.00006 -0.00167 -0.00049
O23 0.10279 -0.14167 -0.03425
O24 -0.00992 0.00422 0.00650
O25 -0.00644 -0.00603 0.00837
O26 -0.00164 -0.00298 -0.00068
O27 0.00006 0.00167 0.00236
O28 0.01260 0.00023 0.00255
O29 -0.00258 -0.00418 0.00316
O30 0.00076 0.00000 0.00132
O31 -0.00336 -0.00205 0.00065
O32 0.00064 -0.00414 0.00015
O33 -0.00070 -0.00540 0.00824
O34 -0.00283 -0.01469 -0.00687
O35 -0.00048 0.00566 0.00576
O36 -0.00145 0.00058 -0.00095
K1 0.00032 -0.00066 0.00026
K2 0.01077 -0.00638 -0.01032
V1 -0.00054 0.00147 0.00155
V2 -0.00453 0.00227 0.00500
V3 -0.00898 -0.02046 0.05712
V4 0.00115 0.01011 -0.01962
V5 -0.02282 0.01362 0.00316
V6 0.00070 0.00706 -0.00126
V7 0.06067 0.03378 -0.03516
V8 -0.52367 0.10302 -0.00502
V9 0.00317 0.00208 -0.00296
V10 0.00047 0.01291 0.00639
V11 0.00820 0.00235 0.00044
V12 0.00082 0.01196 -0.03822
Ag1 0.00989 -0.00732 -0.00182
Ag2 0.00021 -0.00173 0.00129
Ag3 0.00264 -0.00194 -0.00022
Ag4 0.01510 -0.01424 0.01332
Au1 -0.00004 -0.00241 0.00234
Au2 0.00271 0.00078 0.00075
Au3 0.03335 0.02669 0.01849
Au4 0.00086 -0.00061 -0.00026
Tl1 -0.00056 -0.00015 -0.00154
Tl2 -0.00720 -0.00522 -0.01156

V8 moved by -0.01500 0.00000 0.00000; energy -164522.891823
O1 -0.02997 0.00769 -0.00483
O2 0.00706 0.00366 0.00800
O3 -0.00060 -0.00026 0.00064
O4 0.00011 0.00082 -0.00307
O5 -0.00389 0.00078 0.00529
O6 0.00129 0.00104 -0.00021
O7 -0.00402 0.00365 0.00394
O8 -0.00167 -0.00038 -0.00230
O9 -0.00620 -0.00131 0.00202
O10 -0.00035 0.00133 0.00151
O11 -0.00220 0.00387 -0.00140
O12 0.00119 -0.00443 0.00516
O13 -0.03607 -0.01856 0.01891
O14 0.01932 0.00827 0.00293
O15 -0.00075 0.00094 -0.00021
O16 -0.21193 -0.00248 -0.04798
O17 0.00073 0.00405 0.00200
O18 0.00164 -0.00042 0.00170
O19 -0.00124 0.00575 0.00318
O20 -0.01927 -0.01311 -0.00872
O21 -0.01140 0.00412 0.00671
O22 0.00222 0.00027 0.00001
O23 -0.10112 0.14649 0.03728
O24 0.00943 -0.00480 -0.00555
O25 0.00084 0.00445 -0.01223
O26 0.00116 0.00541 -0.00157
O27 0.00027 -0.00215 -0.00188
O28 -0.01005 -0.00242 -0.00254
O29 0.00435 0.00394 -0.00500
O30 -0.00056 -0.00178 0.00223
O31 0.00161 0.00137 -0.00051
O32 0.00097 0.00272 -0.00070
O33 0.00247 0.00432 -0.01008
O34 0.00391 0.01422 0.00504
O35 0.00095 -0.00577 -0.00592
O36 0.00028 -0.00040 -0.00019
K1 -0.00004 -0.00062 -0.00026
K2 -0.00974 0.00586 0.00961
V1 0.00329 0.00125 -0.00023
V2 -0.00063 -0.00690 -0.00819
V3 0.00374 0.01635 -0.06014
V4 -0.00415 -0.01204 0.02504
V5 0.02327 -0.01626 -0.00233
V6 -0.00539 -0.00410 0.00034
V7 -0.06092 -0.03456 0.03643
V8 0.49811 -0.10469 -0.00936
V9 -0.00483 -0.00194 -0.00047
V10 0.00089 -0.01385 -0.00327
V11 -0.00590 0.00034 0.00213
V12 -0.00339 -0.00569 0.03779
Ag1 -0.01024 0.00725 0.00124
Ag2 -0.00020 0.00130 -0.00069
Ag3 -0.00333 0.00153 -0.00013
Ag4 -0.01399 0.01343 -0.01235
Au1 0.00058 0.00206 -0.00166
Au2 -0.00111 -0.00062 -0.00100
Au3 -0.03282 -0.02634 -0.01722
Au4 0.00118 0.00100 0.00067
Tl1 0.00040 0.00081 0.00170
Tl2 0.00669 0.00559 0.01074

V8 moved by -0.00058 0.01499 0.00000; energy -164522.890389
O1 0.00052 0.02925 0.01437
O2 0.00371 0.00559 0.00248
O3 0.00160 -0.00065 -0.00108
O4 -0.00244 -0.00082 0.00160
O5 -0.00322 0.00142 -0.00129
O6 -0.00309 0.00075 -0.00307
O7 -0.00078 0.00603 -0.00876
O8 0.00134 0.00209 0.00203
O9 0.00337 -0.00253 0.00745
O10 -0.00025 0.00105 -0.00050
O11 0.00013 -0.00066 0.00246
O12 0.00118 0.00751 0.00608
O13 0.01351 0.06150 -0.03506
O14 -0.00221 -0.00484 -0.00176
O15 0.00069 -0.01046 -0.00521
O16 -0.01457 0.04334 0.00383
O17 -0.00414 0.00139 -0.00311
O18 0.00138 -0.00084 0.00062
O19 -0.00557 -0.00599 0.00670
O20 -0.01428 -0.03225 -0.01515
O21 0.01952 0.03786 0.00651
O22 0.00157 -0.00455 -0.00091
O23 -0.16759 0.49815 0.13154
O24 -0.00173 0.01280 0.00109
O25 -0.00926 -0.00883 0.01187
O26 0.00037 0.00002 0.00012
O27 0.00382 -0.01324 -0.00369
O28 0.00806 -0.00128 0.00543
O29 0.00000 -0.00143 0.00085
O30 0.00074 -0.00263 0.00313
O31 -0.00093 -0.00113 0.00056
O32 -0.00312 -0.00571 -0.00068
O33 -0.00340 -0.00429 0.00366
O34 0.00226 -0.00201 -0.00131
O35 -0.00243 0.00926 0.00706
O36 -0.00096 0.00032 0.00041
K1 0.00021 0.00071 -0.00063
K2 -0.00325 -0.00199 0.00300
V1 -0.00237 -0.00023 0.00390
V2 0.00307 -0.00587 0.00177
V3 -0.01641 -0.02437 -0.00375
V4 0.00723 0.01449 -0.02832
V5 0.03591 0.02283 0.02605
V6 -0.00205 0.00672 -0.00065
V7 0.03024 -0.00348 0.00243
V8 0.13313 -0.69472 -0.11346
V9 0.00086 0.01539 -0.00315
V10 -0.00003 0.00283 0.00110
V11 0.00359 0.00352 -0.00533
V12 0.00899 0.01628 -0.04630
Ag1 -0.01962 0.00879 -0.00026
Ag2 -0.00045 0.00226 -0.00093
Ag3 -0.00011 -0.00080 0.00099
Ag4 -0.00334 -0.00110 -0.00048
Au1 -0.00476 0.00724 -0.00610
Au2 0.00155 0.00127 0.00007
Au3 0.00181 0.00131 0.00234
Au4 0.00017 -0.00117 0.00049
Tl1 -0.00117 0.00169 0.00049
Tl2 0.00298 0.01426 0.02854

V8 moved by 0.00058 -0.01499 0.00000; energy -164522.890592
O1 0.00273 -0.02414 -0.01412
O2 -0.00265 -0.00250 0.00029
O3 -0.00196 -0.00008 0.00129
O4 0.00454 0.00086 -0.00227
O5 -0.00256 0.00104 -0.00108
O6 0.00599 0.00077 0.00404
O7 0.00043 -0.00464 0.00836
O8 -0.00110 -0.00238 -0.00235
O9 -0.00058 0.00092 -0.00662
O10 0.00108 -0.00188 0.00019
O11 -0.00130 0.00301 -0.00300
O12 -0.00104 -0.00720 -0.00600
O13 -0.01575 -0.06475 0.03847
O14 0.00299 0.00326 0.00167
O15 -0.00032 0.01202 0.00487
O16 0.01610 -0.04457 -0.00103
O17 0.00690 -0.00044 0.00326
O18 -0.00193 0.00077 0.00131
O19 0.00565 0.00546 -0.00429
O20 0.01190 0.03502 0.01255
O21 -0.01827 -0.03623 -0.00578
O22 0.00073 0.00318 0.00047
O23 0.15023 -0.45936 -0.11624
O24 0.00139 -0.01337 -0.00011
O25 0.00376 0.00735 -0.01595
O26 -0.00087 0.00244 -0.00242
O27 -0.00342 0.01264 0.00412
O28 -0.00570 -0.00090 -0.00542
O29 0.00180 0.00117 -0.00268
O30 -0.00061 0.00084 0.00043
O31 -0.00076 0.00044 -0.00047
O32 0.00481 0.00441 0.00010
O33 0.00517 0.00312 -0.00539
O34 -0.00128 0.00168 -0.00048
O35 0.00300 -0.00939 -0.00744
O36 -0.00020 -0.00012 -0.00154
K1 0.00009 -0.00195 0.00067
K2 0.00411 0.00170 -0.00345
V1 0.00507 0.00300 -0.00253
V2 -0.00816 0.00124 -0.00496
V3 0.01133 0.02008 0.00111
V4 -0.01036 -0.01685 0.03412
V5 -0.03594 -0.02568 -0.02555
V6 -0.00269 -0.00370 -0.00027
V7 -0.03045 0.00320 -0.00161
V8 -0.11389 0.65532 0.09292
V9 -0.00271 -0.01516 -0.00027
V10 0.00145 -0.00393 0.00198
V11 -0.00139 -0.00086 0.00790
V12 -0.01175 -0.01021 0.04660
Ag1 0.01911 -0.00892 -0.00031
Ag2 0.00045 -0.00267 0.00151
Ag3 -0.00060 0.00041 -0.00134
Ag4 0.00425 0.00062 0.00115
Au1 0.00540 -0.00778 0.00683
Au2 0.00002 -0.00111 -0.00038
Au3 -0.00172 -0.00189 -0.00164
Au4 0.00185 0.00154 -0.00001
Tl1 0.00104 -0.00104 -0.00031
Tl2 -0.00341 -0.01372 -0.02886

V8 moved by -0.00367 -0.00545 0.01349; energy -164522.892637
O1 -0.02020 -0.00345 0.07817
O2 -0.00701 -0.01069 -0.00458
O3 0.00078 -0.00600 -0.00301
O4 0.01807 0.00434 -0.00464
O5 -0.00344 0.00121 -0.00534
O6 0.00276 -0.00023 -0.00055
O7 -0.00263 -0.00751 0.00014
O8 -0.00447 -0.00667 -0.01045
O9 -0.00460 0.00500 -0.02357
O10 0.00074 -0.00521 -0.00207
O11 -0.00274 0.01972 -0.00543
O12 -0.00481 0.00136 0.00112
O13 -0.01474 -0.04765 0.05797
O14 0.00928 0.01076 0.00946
O15 -0.00022 0.00337 0.00113
O16 0.00343 -0.00808 0.02716
O17 0.00111 -0.00083 0.00246
O18 0.00039 -0.00007 0.00183
O19 0.00027 0.00354 0.00791
O20 -0.00190 -0.00222 0.01010
O21 -0.01166 -0.01348 0.03582
O22 0.00071 0.00485 0.00232
O23 -0.01168 -0.01433 0.04580
O24 0.00449 -0.00451 0.00204
O25 0.01082 0.01900 -0.05080
O26 -0.00154 0.00208 -0.00418
O27 0.00006 0.00236 0.00142
O28 -0.01219 0.00057 -0.01322
O29 0.00235 0.00104 0.00043
O30 -0.00134 -0.00050 0.00142
O31 -0.00029 0.00203 -0.00629
O32 0.00500 0.00863 -0.00058
O33 0.01552 0.00852 -0.01512
O34 0.00011 -0.00152 -0.00128
O35 0.00655 -0.01277 -0.01518
O36 -0.00043 0.00092 -0.00357
K1 0.00025 -0.00181 0.00352
K2 -0.00799 0.00652 -0.00112
V1 0.00751 0.00970 0.01286
V2 -0.00504 0.00647 0.00216
V3 0.05763 0.02316 0.01681
V4 -0.03492 -0.05797 0.11405
V5 0.00247 0.00261 -0.01503
V6 -0.00163 -0.00608 -0.00690
V7 -0.06057 -0.01893 -0.03428
V8 0.09128 0.12973 -0.35802
V9 -0.00833 -0.00880 -0.00238
V10 0.00180 -0.00125 0.00580
V11 -0.00241 -0.00716 0.02383
V12 -0.02936 -0.03270 0.12017
Ag1 0.00025 0.00094 -0.00379
Ag2 0.00190 -0.00276 0.00201
Ag3 -0.00220 0.00158 0.00133
Ag4 0.00620 -0.00175 0.00099
Au1 0.00264 -0.00248 -0.00185
Au2 -0.00209 -0.00281 -0.00285
Au3 0.00254 0.00154 -0.00182
Au4 0.00435 0.00334 0.00123
Tl1 -0.00139 -0.00192 0.00379
Tl2 0.00049 0.00729 0.00270

V8 moved by 0.00367 0.00545 -0.01349; energy -164522.892660
O1 0.02556 0.00957 -0.09333
O2 0.00815 0.01393 0.00751
O3 -0.00119 0.00536 0.00328
O4 -0.01613 -0.00436 0.00409
O5 -0.00234 0.00125 0.00313
O6 0.00020 0.00179 0.00161
O7 0.00232 0.00913 -0.00061
O8 0.00480 0.00654 0.01033
O9 0.00756 -0.00670 0.02495
O10 0.00009 0.00436 0.00177
O11 0.00156 -0.01757 0.00487
O12 0.00498 -0.00127 -0.00130
O13 0.00859 0.03742 -0.04672
O14 -0.00840 -0.01221 -0.00963
O15 0.00059 -0.00184 -0.00150
O16 -0.00278 0.00474 -0.02590
O17 0.00160 0.00185 -0.00235
O18 -0.00094 0.00002 0.00008
O19 -0.00024 -0.00401 -0.00545
O20 -0.00077 0.00526 -0.01286
O21 0.01540 0.01547 -0.03446
O22 0.00157 -0.00626 -0.00281
O23 0.01144 0.01254 -0.04595
O24 -0.00485 0.00372 -0.00107
O25 -0.01626 -0.02048 0.04711
O26 0.00112 0.00045 0.00196
O27 0.00023 -0.00268 -0.00088
O28 0.01449 -0.00274 0.01323
O29 -0.00053 -0.00123 -0.00231
O30 0.00155 -0.00128 0.00217
O31 -0.00140 -0.00269 0.00652
O32 -0.00327 -0.00984 0.00008
O33 -0.01365 -0.00957 0.01334
O34 0.00095 0.00122 -0.00043
O35 -0.00608 0.01270 0.01490
O36 -0.00071 -0.00076 0.00246
K1 0.00005 0.00054 -0.00354
K2 0.00899 -0.00696 0.00074
V1 -0.00496 -0.00718 -0.01175
V2 -0.00009 -0.01120 -0.00542
V3 -0.06418 -0.02742 -0.02007
V4 0.03248 0.05670 -0.11033
V5 -0.00197 -0.00529 0.01599
V6 -0.00309 0.00905 0.00603
V7 0.05946 0.01844 0.03522
V8 -0.08777 -0.12187 0.36280
V9 0.00652 0.00871 -0.00120
V10 -0.00046 -0.00003 -0.00288
V11 0.00443 0.00987 -0.02149
V12 0.02648 0.03831 -0.11930
Ag1 -0.00041 -0.00121 0.00324
Ag2 -0.00190 0.00236 -0.00141
Ag3 0.00147 -0.00196 -0.00172
Ag4 -0.00519 0.00115 -0.00035
Au1 -0.00205 0.00204 0.00250
Au2 0.00371 0.00299 0.00257
Au3 -0.00271 -0.00155 0.00249
Au4 -0.00231 -0.00296 -0.00075
Tl1 0.00126 0.00260 -0.00361
Tl2 -0.00097 -0.00689 -0.00355

V9 moved by 0.01500 0.00000 0.00000; energy -164522.890993
O1 0.00212 0.00201 0.00294
O2 -0.00038 0.00260 0.00122
O3 0.00297 -0.00695 -0.00044
O4 -0.00036 -0.00044 -0.00147
O5 -0.00600 -0.00142 0.00745
O6 -0.00063 0.00148 -0.00028
O7 -0.00453 -0.00160 0.00883
O8 0.00857 0.00436 0.00224
O9 0.00098 0.00132 0.00480
O10 -0.00034 -0.00208 -0.00051
O11 -0.00033 0.00014 -0.00090
O12 0.00054 -0.00008 0.00047
O13 0.00206 -0.00908 0.00714
O14 0.00393 0.00356 0.00013
O15 0.00006 0.00101 0.00158
O16 -0.00154 -0.00239 0.00061
O17 0.00781 0.00252 0.00152
O18 -0.00110 0.00000 -0.00439
O19 0.03189 -0.00515 0.01641
O20 -0.00112 0.00231 0.00271
O21 0.00250 0.00015 0.00218
O22 0.00415 -0.00813 -0.00524
O23 -0.00127 0.00152 0.00154
O24 0.00021 0.00069 0.00063
O25 0.00628 -0.00049 -0.01136
O26 -0.00236 0.00556 0.00224
O27 0.10516 -0.13602 -0.01881
O28 -0.00201 -0.00699 -0.00246
O29 0.00498 -0.00997 -0.00932
O30 -0.02088 0.00400 -0.00032
O31 0.06193 0.00583 -0.03744
O32 0.32522 0.11047 0.16711
O33 0.01877 0.00248 0.00103
O34 0.00033 -0.00980 -0.00179
O35 0.00599 -0.00885 -0.00257
O36 -0.00064 0.00429 0.00070
K1 0.00735 -0.00164 0.00803
K2 0.00074 -0.00069 -0.00039
V1 -0.00518 0.01121 -0.02493
V2 0.00212 0.00005 -0.00383
V3 -0.00269 -0.00180 -0.00430
V4 -0.00213 -0.00357 0.00691
V5 0.00602 0.00370 -0.01744
V6 -0.01200 -0.01113 0.05450
V7 -0.00809 -0.00589 0.00245
V8 0.00334 0.00180 -0.00803
V9 -0.61386 0.01453 -0.10632
V10 0.05904 0.02572 -0.03349
V11 0.00008 -0.01830 -0.01099
V12 -0.02138 0.04708 0.01288
Ag1 -0.00617 -0.00210 -0.00302
Ag2 -0.00074 -0.00022 -0.00002
Ag3 -0.00097 0.00070 -0.00003
Ag4 0.00317 -0.00054 0.00020
Au1 0.02559 -0.00337 -0.01726
Au2 0.00174 0.00148 0.00047
Au3 0.00097 0.00186 0.00187
Au4 0.00310 0.00170 0.00118
Tl1 0.00082 0.00167 0.00105
Tl2 0.00610 -0.00903 0.00436

V9 moved by -0.01500 0.00000 0.00000; energy -164522.891097
O1 0.00106 0.00174 -0.00184
O2 0.00147 0.00059 0.00160
O3 -0.00336 0.00623 0.00064
O4 0.00228 0.00047 0.00082
O5 0.00026 0.00397 -0.01003
O6 0.00355 0.00007 0.00129
O7 0.00420 0.00321 -0.00966
O8 -0.00820 -0.00451 -0.00260
O9 0.00190 -0.00290 -0.00381
O10 0.00118 0.00124 0.00018
O11 -0.00070 0.00185 0.00024
O12 -0.00046 0.00029 -0.00058
O13 -0.00301 0.00658 -0.00655
O14 -0.00335 -0.00527 -0.00024
O15 0.00033 0.00028 -0.00209
O16 0.00391 -0.00029 0.00176
O17 -0.00534 -0.00157 -0.00157
O18 0.00031 0.00001 0.00635
O19 -0.03153 0.00482 -0.01436
O20 -0.00111 0.00017 -0.00550
O21 -0.00039 0.00133 -0.00146
O22 -0.00199 0.00681 0.00488
O23 0.00061 -0.00021 -0.00039
O24 -0.00064 -0.00133 0.00036
O25 -0.01186 -0.00114 0.00758
O26 0.00188 -0.00322 -0.00463
O27 -0.10513 0.13233 0.01966
O28 0.00438 0.00477 0.00250
O29 -0.00711 0.00958 0.00669
O30 0.02100 -0.00580 0.00388
O31 -0.06462 -0.00694 0.04057
O32 -0.30198 -0.09921 -0.15247
O33 -0.01707 -0.00406 -0.00264
O34 0.00059 0.00947 -0.00006
O35 -0.00558 0.00877 0.00236
O36 -0.00050 -0.00418 -0.00186
K1 -0.00701 0.00039 -0.00796
K2 0.00012 0.00030 -0.00009
V1 0.00758 -0.00873 0.02673
V2 -0.00721 -0.00481 0.00086
V3 -0.00280 -0.00253 0.00166
V4 -0.00074 0.00193 -0.00178
V5 -0.00593 -0.00635 0.01927
V6 0.00803 0.01435 -0.05641
V7 0.00867 0.00551 -0.00159
V8 -0.00467 -0.00208 0.00474
V9 0.59650 -0.02290 0.08516
V10 -0.05857 -0.02743 0.03720
V11 0.00215 0.02127 0.01378
V12 0.01916 -0.04083 -0.01349
Ag1 0.00603 0.00219 0.00261
Ag2 0.00075 -0.00016 0.00065
Ag3 0.00029 -0.00108 -0.00033
Ag4 -0.00221 -0.00003 0.00060
Au1 -0.02545 0.00291 0.01771
Au2 -0.00013 -0.00129 -0.00073
Au3 -0.00067 -0.00188 -0.00094
Au4 -0.00107 -0.00132 -0.00071
Tl1 -0.00100 -0.00095 -0.00085
Tl2 -0.00678 0.00961 -0.00504

V9 moved by -0.00058 0.01499 0.00000; energy -164522.890488
O1 0.00204 0.00199 -0.00056
O2 -0.00031 0.00155 0.00142
O3 -0.00207 -0.00008 0.00497
O4 -0.00084 -0.00031 -0.00159
O5 -0.00486 -0.00004 0.00387
O6 0.00342 0.00143 0.00244
O7 -0.00093 -0.00541 0.01235
O8 0.00333 0.00271 0.00240
O9 0.00007 0.00427 -0.00078
O10 0.00075 -0.00062 0.00069
O11 -0.00050 0.00002 -0.00175
O12 0.00014 -0.00315 -0.00114
O13 -0.00549 -0.01016 0.00699
O14 0.00470 -0.00069 0.00237
O15 -0.00295 0.00638 0.00448
O16 -0.00011 -0.00316 0.00087
O17 0.00650 -0.00017 0.00770
O18 0.00201 -0.00133 0.00017
O19 0.00349 0.05413 -0.02982
O20 -0.00674 -0.00226 0.00155
O21 -0.00211 -0.00311 0.00590
O22 -0.00212 0.00566 -0.00382
O23 0.00467 -0.01156 -0.00261
O24 0.00269 -0.01484 -0.00088
O25 -0.00090 0.00068 -0.01156
O26 0.00203 0.00710 -0.00028
O27 -0.12251 0.40685 0.09095
O28 -0.00586 -0.00340 -0.00238
O29 -0.02688 0.02095 -0.01233
O30 -0.00928 0.00337 -0.00019
O31 -0.00665 0.03038 0.00816
O32 0.10798 0.11118 0.07182
O33 0.01692 -0.03195 -0.01387
O34 -0.00523 0.00205 0.00157
O35 0.00105 -0.00989 -0.00239
O36 0.00272 -0.00230 -0.00383
K1 0.00250 -0.00259 0.00319
K2 0.00037 0.00016 -0.00083
V1 0.00461 0.00478 -0.02557
V2 -0.00326 -0.00079 -0.00817
V3 -0.00342 0.00258 -0.00185
V4 -0.00138 -0.00333 0.00949
V5 0.01240 0.01096 -0.03618
V6 -0.02305 -0.01747 0.00520
V7 -0.00665 0.04193 -0.02577
V8 0.00132 0.01507 -0.00446
V9 0.03225 -0.67235 -0.09516
V10 0.02728 -0.00655 -0.00821
V11 -0.01883 -0.01333 0.03232
V12 0.01228 0.03624 0.01779
Ag1 0.01275 0.02407 0.01509
Ag2 -0.00078 -0.00040 0.00197
Ag3 -0.00039 0.00389 -0.00086
Ag4 -0.00046 0.00026 -0.00001
Au1 0.00976 -0.00547 -0.00385
Au2 0.00219 0.00140 0.00085
Au3 0.00133 0.00238 0.00129
Au4 0.00187 0.00129 0.00114
Tl1 0.00122 0.00121 -0.00045
Tl2 -0.02206 0.01984 -0.01782

V9 moved by 0.00058 -0.01499 0.00000; energy -164522.890285
O1 0.00111 0.00176 0.00177
O2 0.00145 0.00169 0.00147
O3 0.00182 -0.00090 -0.00490
O4 0.00272 0.00035 0.00094
O5 -0.00108 0.00239 -0.00607
O6 -0.00058 0.00009 -0.00148
O7 0.00048 0.00691 -0.01283
O8 -0.00297 -0.00285 -0.00257
O9 0.00276 -0.00580 0.00188
O10 0.00008 -0.00030 -0.00103
O11 -0.00055 0.00199 0.00110
O12 -0.00007 0.00338 0.00109
O13 0.00450 0.00764 -0.00641
O14 -0.00389 -0.00086 -0.00244
O15 0.00331 -0.00511 -0.00484
O16 0.00236 0.00050 0.00147
O17 -0.00384 0.00119 -0.00765
O18 -0.00262 0.00131 0.00170
O19 -0.00302 -0.05430 0.02969
O20 0.00409 0.00474 -0.00443
O21 0.00418 0.00441 -0.00499
O22 0.00449 -0.00720 0.00334
O23 -0.00547 0.01311 0.00382
O24 -0.00310 0.01424 0.00189
O25 -0.00459 -0.00215 0.00769
O26 -0.00243 -0.00453 -0.00195
O27 0.13608 -0.44369 -0.10050
O28 0.00811 0.00121 0.00239
O29 0.02866 -0.02201 0.01026
O30 0.00946 -0.00518 0.00382
O31 0.00501 -0.03191 -0.00749
O32 -0.10203 -0.11418 -0.07081
O33 -0.01505 0.03063 0.01195
O34 0.00633 -0.00280 -0.00347
O35 -0.00054 0.00969 0.00212
O36 -0.00384 0.00255 0.00267
K1 -0.00222 0.00130 -0.00321
K2 0.00048 -0.00058 0.00035
V1 -0.00216 -0.00166 0.02655
V2 -0.00169 -0.00381 0.00499
V3 -0.00208 -0.00695 -0.00103
V4 -0.00143 0.00161 -0.00440
V5 -0.01168 -0.01320 0.03686
V6 0.01823 0.02040 -0.00585
V7 0.00678 -0.04168 0.02631
V8 -0.00239 -0.01548 0.00102
V9 -0.05200 0.71166 0.10290
V10 -0.02572 0.00589 0.01124
V11 0.02071 0.01550 -0.02945
V12 -0.01442 -0.02975 -0.01804
Ag1 -0.01333 -0.02459 -0.01595
Ag2 0.00077 0.00001 -0.00140
Ag3 -0.00032 -0.00426 0.00054
Ag4 0.00141 -0.00093 0.00079
Au1 -0.00933 0.00500 0.00455
Au2 -0.00058 -0.00122 -0.00112
Au3 -0.00103 -0.00237 -0.00032
Au4 0.00016 -0.00086 -0.00068
Tl1 -0.00136 -0.00046 0.00068
Tl2 0.02188 -0.01951 0.01754

V9 moved by -0.00367 -0.00545 0.01349; energy -164522.892876
O1 0.00286 0.00351 -0.00374
O2 0.00037 0.00231 -0.00047
O3 -0.00308 0.01268 -0.00305
O4 -0.00076 -0.00098 -0.00174
O5 0.00857 0.00809 -0.00828
O6 0.00015 0.00189 -0.00152
O7 0.00849 0.01448 -0.03155
O8 -0.00570 -0.00332 -0.00896
O9 0.00607 -0.00392 -0.01030
O10 0.00121 -0.00068 -0.00268
O11 0.00075 -0.00165 -0.00153
O12 0.00080 -0.00028 -0.00171
O13 0.00201 0.00152 0.00692
O14 -0.00341 0.00574 0.00284
O15 0.00526 -0.00645 -0.00944
O16 0.00245 0.00038 0.00150
O17 -0.00478 0.00515 -0.01970
O18 -0.01045 0.00388 -0.00218
O19 -0.01682 -0.04170 0.07254
O20 0.00989 0.00799 -0.00162
O21 0.00152 0.01001 -0.00521
O22 -0.00067 -0.00762 -0.00154
O23 -0.00077 0.00276 0.00169
O24 -0.00155 0.00793 0.00445
O25 -0.00545 -0.00635 -0.00207
O26 0.00449 -0.00488 0.00030
O27 0.00448 -0.04104 0.02950
O28 0.00122 -0.00187 0.00063
O29 -0.00852 -0.01151 0.02755
O30 0.00977 -0.00526 0.00784
O31 -0.03150 -0.01750 0.07200
O32 0.01287 -0.00714 0.03360
O33 -0.00347 -0.00576 0.01731
O34 0.00180 0.00280 0.00166
O35 -0.00030 0.00050 0.00032
O36 -0.00032 -0.00748 -0.00256
K1 0.00243 0.00045 0.00071
K2 0.00089 -0.00170 0.00198
V1 -0.00836 -0.03039 0.07541
V2 -0.00514 -0.00943 0.01649
V3 -0.00548 -0.00563 0.00903
V4 -0.00166 0.00411 0.01095
V5 -0.03066 -0.03102 0.08390
V6 0.05202 0.00909 0.01469
V7 0.00662 -0.03639 -0.01588
V8 -0.00345 -0.00749 -0.00037
V9 0.05948 0.15102 -0.32191
V10 -0.05056 -0.00068 -0.03138
V11 -0.00457 0.03955 0.00893
V12 0.00019 0.00816 -0.01140
Ag1 -0.00065 -0.00066 -0.00263
Ag2 -0.00004 0.00173 0.00258
Ag3 -0.00099 -0.00253 -0.00114
Ag4 0.00039 -0.00053 -0.00186
Au1 -0.00521 0.00028 -0.00234
Au2 0.00169 0.00233 0.00069
Au3 -0.00049 -0.00200 -0.00020
Au4 0.00112 0.00040 0.00028
Tl1 -0.00010 0.00043 0.00411
Tl2 0.00505 -0.00526 -0.00137

V9 moved by 0.00367 0.00545 -0.01349; energy -164522.892890
O1 0.00029 0.00021 0.00482
O2 0.00074 0.00085 0.00332
O3 0.00268 -0.01338 0.00325
O4 0.00265 0.00101 0.00110
O5 -0.01422 -0.00559 0.00592
O6 0.00279 -0.00035 0.00254
O7 -0.00875 -0.01300 0.03082
O8 0.00595 0.00310 0.00867
O9 -0.00317 0.00225 0.01127
O10 -0.00037 -0.00014 0.00237
O11 -0.00180 0.00366 0.00089
O12 -0.00070 0.00042 0.00158
O13 -0.00303 -0.00389 -0.00650
O14 0.00422 -0.00748 -0.00305
O15 -0.00492 0.00770 0.00899
O16 -0.00013 -0.00305 0.00085
O17 0.00750 -0.00421 0.02002
O18 0.00997 -0.00398 0.00419
O19 0.01724 0.04782 -0.08255
O20 -0.01261 -0.00553 -0.00140
O21 0.00056 -0.00879 0.00600
O22 0.00293 0.00634 0.00105
O23 0.00011 -0.00149 -0.00056
O24 0.00114 -0.00868 -0.00349
O25 -0.00024 0.00485 -0.00151
O26 -0.00483 0.00721 -0.00255
O27 -0.00538 0.04296 -0.02952
O28 0.00115 -0.00029 -0.00058
O29 0.01167 0.01135 -0.02907
O30 -0.00922 0.00335 -0.00413
O31 0.02427 0.01496 -0.06260
O32 -0.01412 0.00515 -0.03612
O33 0.00508 0.00414 -0.01920
O34 -0.00083 -0.00331 -0.00345
O35 0.00077 -0.00065 -0.00054
O36 -0.00083 0.00762 0.00139
K1 -0.00226 -0.00171 -0.00082
K2 -0.00003 0.00130 -0.00243
V1 0.01064 0.03268 -0.07290
V2 0.00005 0.00473 -0.01967
V3 -0.00002 0.00143 -0.01171
V4 -0.00114 -0.00568 -0.00590
V5 0.03183 0.02917 -0.08380
V6 -0.05761 -0.00629 -0.01621
V7 -0.00638 0.03681 0.01717
V8 0.00221 0.00729 -0.00280
V9 -0.05152 -0.15750 0.32470
V10 0.05079 -0.00061 0.03397
V11 0.00668 -0.03631 -0.00625
V12 -0.00247 -0.00233 0.01068
Ag1 0.00043 0.00076 0.00224
Ag2 0.00005 -0.00213 -0.00197
Ag3 0.00030 0.00214 0.00077
Ag4 0.00056 -0.00011 0.00263
Au1 0.00543 -0.00080 0.00304
Au2 -0.00007 -0.00216 -0.00095
Au3 0.00081 0.00200 0.00114
Au4 0.00089 -0.00003 0.00019
Tl1 -0.00006 0.00027 -0.00390
Tl2 -0.00571 0.00599 0.00060

V10 moved by 0.01500 0.00000 0.00000; energy -164522.891557
O1 0.00211 0.00222 -0.00119
O2 0.00329 0.00281 0.00468
O3 -0.00373 0.00724 -0.00143
O4 0.00164 0.00048 0.00058
O5 0.03042 -0.00611 0.01366
O6 0.00045 0.00107 0.00140
O7 0.00708 0.00263 -0.00571
O8 -0.00636 -0.00187 -0.00582
O9 0.00446 -0.00454 -0.00142
O10 0.00175 -0.00426 0.00007
O11 -0.00002 -0.00018 -0.00084
O12 -0.00020 0.00129 0.00013
O13 -0.00206 -0.00128 -0.00028
O14 0.00101 -0.00517 0.00003
O15 -0.00023 -0.00059 -0.00156
O16 0.00289 0.00437 0.00115
O17 -0.00498 -0.00424 0.00776
O18 0.00858 0.00017 0.00384
O19 -0.00329 -0.00456 0.01027
O20 -0.01338 0.00100 -0.00856
O21 -0.00055 0.00039 0.00094
O22 -0.00056 0.00431 0.00643
O23 -0.00126 -0.00033 -0.00089
O24 -0.00054 0.00044 0.00034
O25 -0.00048 -0.00394 -0.00097
O26 0.03108 0.01806 0.01178
O27 -0.00747 0.00282 0.00362
O28 -0.00165 0.00015 -0.00001
O29 0.05124 0.02122 -0.02887
O30 0.29435 -0.03456 0.08594
O31 0.00057 0.00028 -0.01411
O32 -0.02002 -0.01007 -0.00468
O33 0.00195 -0.00549 -0.00350
O34 0.04425 -0.03164 -0.00971
O35 -0.00135 -0.00255 0.00028
O36 -0.00003 -0.00022 -0.00032
K1 0.00928 -0.00614 -0.01071
K2 0.00035 -0.00076 0.00056
V1 -0.00173 -0.01986 0.05187
V2 0.00579 0.00890 -0.02219
V3 -0.00594 -0.00416 -0.00253
V4 -0.00273 0.00274 0.00377
V5 0.01569 0.00163 0.00625
V6 0.00356 0.01310 -0.04078
V7 0.00297 0.00122 0.00021
V8 -0.00078 -0.00091 -0.00075
V9 0.05831 0.02908 -0.03056
V10 -0.53277 0.03798 -0.04896
V11 -0.02506 0.01858 0.00243
V12 0.00339 0.00724 0.00113
Ag1 0.00296 -0.00439 -0.00407
Ag2 0.00056 -0.00010 -0.00045
Ag3 0.00033 -0.00487 0.00151
Ag4 -0.00175 -0.00708 0.00133
Au1 0.03374 -0.02378 0.02982
Au2 -0.00016 -0.00132 0.00009
Au3 -0.00111 -0.00639 0.00056
Au4 0.00067 0.00005 0.00014
Tl1 0.00009 -0.00015 0.00098
Tl2 0.01539 0.01010 -0.00263

V10 moved by -0.01500 0.00000 0.00000; energy -164522.891391
O1 0.00108 0.00152 0.00229
O2 -0.00212 0.00052 -0.00170
O3 0.00340 -0.00791 0.00158
O4 0.00021 -0.00046 -0.00126
O5 -0.03774 0.00813 -0.01563
O6 0.00224 0.00048 -0.00049
O7 -0.00739 -0.00109 0.00504
O8 0.00672 0.00170 0.00559
O9 -0.00154 0.00291 0.00229
O10 -0.00088 0.00313 -0.00046
O11 -0.00103 0.00217 0.00018
O12 0.00031 -0.00108 -0.00024
O13 0.00111 -0.00123 0.00091
O14 -0.00027 0.00358 -0.00014
O15 0.00061 0.00201 0.00118
O16 -0.00066 -0.00709 0.00119
O17 0.00771 0.00521 -0.00744
O18 -0.00938 -0.00022 -0.00187
O19 0.00313 0.00380 -0.00753
O20 0.01053 0.00154 0.00544
O21 0.00267 0.00096 -0.00015
O22 0.00286 -0.00581 -0.00689
O23 0.00054 0.00174 0.00209
O24 0.00013 -0.00111 0.00064
O25 -0.00511 0.00236 -0.00283
O26 -0.03203 -0.01672 -0.01457
O27 0.00779 -0.00333 -0.00307
O28 0.00396 -0.00238 0.00004
O29 -0.04977 -0.02031 0.02451
O30 -0.32467 0.03756 -0.09389
O31 0.00144 0.00006 0.01533
O32 0.02193 0.00865 0.00409
O33 -0.00031 0.00416 0.00196
O34 -0.04437 0.03153 0.00774
O35 0.00190 0.00233 -0.00052
O36 -0.00115 0.00023 -0.00087
K1 -0.00910 0.00496 0.01091
K2 0.00052 0.00035 -0.00102
V1 0.00423 0.02233 -0.05010
V2 -0.01066 -0.01310 0.01851
V3 0.00029 -0.00020 -0.00015
V4 -0.00008 -0.00440 0.00144
V5 -0.01498 -0.00404 -0.00529
V6 -0.00804 -0.00981 0.03939
V7 -0.00267 -0.00141 0.00077
V8 -0.00037 0.00058 -0.00255
V9 -0.05930 -0.02849 0.02691
V10 0.56346 -0.04670 0.06583
V11 0.02768 -0.01553 0.00030
V12 -0.00585 -0.00077 -0.00174
Ag1 -0.00338 0.00418 0.00345
Ag2 -0.00059 -0.00029 0.00106
Ag3 -0.00109 0.00453 -0.00189
Ag4 0.00269 0.00646 -0.00063
Au1 -0.03314 0.02373 -0.02949
Au2 0.00180 0.00152 -0.00034
Au3 0.00148 0.00695 0.00039
Au4 0.00140 0.00039 0.00035
Tl1 -0.00021 0.00087 -0.00075
Tl2 -0.01590 -0.00965 0.00216

V10 moved by -0.00058 0.01499 0.00000; energy -164522.892213
O1 0.00147 0.00375 -0.00603
O2 0.00156 0.00478 0.00426
O3 0.00175 0.00741 0.00654
O4 -0.00108 0.00034 -0.00238
O5 -0.00458 0.02180 -0.00217
O6 -0.00204 0.00052 0.00291
O7 0.00211 -0.00136 0.00744
O8 0.00328 0.00366 0.00124
O9 -0.00020 0.00557 -0.01169
O10 0.00025 -0.00701 0.00322
O11 -0.00171 0.00161 -0.00127
O12 0.00027 0.00137 -0.00047
O13 -0.00426 -0.00535 0.00590
O14 -0.00601 -0.00834 0.00020
O15 -0.00028 0.00134 0.00128
O16 -0.01194 -0.00951 -0.00492
O17 -0.00222 -0.00581 0.01538
O18 0.00426 -0.00082 0.00649
O19 -0.00374 -0.00436 0.00646
O20 0.00072 -0.00071 0.00073
O21 -0.00104 -0.00075 -0.00005
O22 -0.00123 0.01085 0.00703
O23 -0.00098 0.00068 0.00006
O24 0.00518 -0.01387 -0.00276
O25 -0.01167 -0.00148 -0.00526
O26 -0.03616 -0.03958 -0.02865
O27 -0.00141 0.01323 0.00047
O28 -0.00037 -0.00325 -0.00081
O29 0.00819 0.03733 -0.02131
O30 -0.06117 0.05958 -0.01837
O31 0.01534 0.03341 0.00134
O32 0.00077 -0.00383 -0.00243
O33 -0.00808 -0.00820 0.00901
O34 -0.03622 0.23028 0.06459
O35 0.00053 -0.00291 0.00047
O36 0.00010 -0.01819 -0.00756
K1 -0.00476 -0.00174 0.00531
K2 0.00025 0.00113 -0.00048
V1 -0.01060 -0.01721 -0.00467
V2 0.00660 0.01502 -0.03820
V3 -0.00607 -0.00555 0.00480
V4 0.00231 -0.00492 0.01051
V5 -0.00109 0.00143 -0.00879
V6 0.01023 0.01200 -0.05230
V7 0.00566 0.01800 -0.00276
V8 0.01274 0.00374 0.00283
V9 0.02356 -0.00624 0.00455
V10 0.05988 -0.44218 0.00653
V11 0.06632 0.03680 0.03785
V12 0.00407 0.00903 -0.00432
Ag1 -0.01182 0.00261 0.00957
Ag2 -0.00070 0.00070 0.00109
Ag3 -0.00991 0.01716 -0.00912
Ag4 -0.00399 0.01189 -0.00599
Au1 -0.01033 0.00379 -0.00592
Au2 -0.00006 -0.00087 -0.00011
Au3 0.01247 0.04165 0.01966
Au4 0.00196 0.00325 0.00180
Tl1 0.00024 0.00076 -0.00175
Tl2 0.00365 -0.00241 0.00104

V10 moved by 0.00058 -0.01499 0.00000; energy -164522.892081
O1 0.00171 0.00003 0.00710
O2 -0.00040 -0.00152 -0.00141
O3 -0.00210 -0.00822 -0.00640
O4 0.00296 -0.00030 0.00172
O5 -0.00122 -0.01992 -0.00027
O6 0.00480 0.00102 -0.00193
O7 -0.00246 0.00289 -0.00795
O8 -0.00296 -0.00383 -0.00143
O9 0.00303 -0.00708 0.01256
O10 0.00059 0.00582 -0.00359
O11 0.00066 0.00037 0.00061
O12 -0.00017 -0.00113 0.00038
O13 0.00330 0.00285 -0.00527
O14 0.00668 0.00667 -0.00028
O15 0.00066 0.00004 -0.00170
O16 0.01416 0.00677 0.00720
O17 0.00489 0.00676 -0.01512
O18 -0.00483 0.00072 -0.00460
O19 0.00357 0.00373 -0.00387
O20 -0.00345 0.00321 -0.00367
O21 0.00313 0.00213 0.00085
O22 0.00352 -0.01241 -0.00750
O23 0.00027 0.00070 0.00110
O24 -0.00565 0.01330 0.00375
O25 0.00603 -0.00006 0.00147
O26 0.03495 0.04269 0.02635
O27 0.00175 -0.01383 0.00002
O28 0.00273 0.00103 0.00082
O29 -0.00593 -0.03813 0.01839
O30 0.06163 -0.06331 0.02190
O31 -0.01632 -0.03449 -0.00109
O32 0.00095 0.00252 0.00185
O33 0.00959 0.00694 -0.01051
O34 0.04367 -0.25671 -0.07601
O35 -0.00001 0.00262 -0.00071
O36 -0.00128 0.01834 0.00643
K1 0.00502 0.00038 -0.00534
K2 0.00061 -0.00156 -0.00001
V1 0.01311 0.02000 0.00587
V2 -0.01151 -0.01950 0.03471
V3 0.00052 0.00115 -0.00748
V4 -0.00511 0.00322 -0.00533
V5 0.00186 -0.00381 0.00981
V6 -0.01477 -0.00874 0.05083
V7 -0.00522 -0.01828 0.00372
V8 -0.01402 -0.00410 -0.00618
V9 -0.02505 0.00636 -0.00783
V10 -0.06670 0.47037 0.00781
V11 -0.06299 -0.03370 -0.03482
V12 -0.00651 -0.00262 0.00370
Ag1 0.01148 -0.00281 -0.01021
Ag2 0.00068 -0.00106 -0.00050
Ag3 0.00933 -0.01777 0.00887
Ag4 0.00487 -0.01241 0.00665
Au1 0.01100 -0.00454 0.00651
Au2 0.00167 0.00106 -0.00010
Au3 -0.01238 -0.04205 -0.01893
Au4 0.00010 -0.00282 -0.00131
Tl1 -0.00036 0.00000 0.00198
Tl2 -0.00404 0.00305 -0.00157

V10 moved by -0.00367 -0.00545 0.01349; energy -164522.892622
O1 0.00011 0.00142 -0.00255
O2 -0.00633 -0.00814 -0.01398
O3 -0.00568 0.00188 0.00002
O4 -0.00252 -0.00173 -0.00160
O5 -0.01793 -0.00684 0.07922
O6 0.01769 0.00475 -0.00388
O7 -0.00659 0.00731 -0.02475
O8 -0.00519 -0.00773 -0.00448
O9 -0.00122 -0.00717 0.00040
O10 -0.00136 0.02906 -0.00187
O11 -0.00045 0.00083 -0.00044
O12 0.00173 -0.00703 -0.00287
O13 0.00164 0.00023 0.00118
O14 0.00773 0.01241 -0.00063
O15 0.00072 0.00016 -0.00280
O16 0.00046 -0.00081 0.00081
O17 0.01030 0.01897 -0.04613
O18 -0.00930 0.00322 -0.01366
O19 0.01420 0.00858 -0.01380
O20 -0.00349 0.00122 -0.00393
O21 0.00246 0.00352 -0.00688
O22 0.00761 -0.01831 -0.01794
O23 0.00029 0.00103 0.00136
O24 -0.00113 0.00374 0.00231
O25 -0.00338 -0.00215 0.00057
O26 -0.00109 -0.00236 0.01501
O27 0.00643 -0.00544 0.00348
O28 0.00542 -0.00011 0.00288
O29 -0.00826 -0.02694 0.03964
O30 0.03248 -0.01961 0.05323
O31 -0.02402 -0.02049 0.03036
O32 0.00766 0.00994 0.01122
O33 0.00131 0.00258 0.00637
O34 -0.00508 -0.01518 0.03303
O35 -0.00042 0.00046 -0.00018
O36 -0.00160 0.00295 0.00030
K1 -0.00725 0.00626 -0.00092
K2 0.00041 -0.00133 0.00310
V1 0.04856 0.01565 0.01717
V2 -0.03819 -0.07091 0.12388
V3 0.00744 0.00831 0.01270
V4 0.00273 0.00302 0.00427
V5 -0.00038 -0.00866 0.02452
V6 -0.03554 -0.03186 0.12459
V7 -0.01052 -0.01112 -0.00131
V8 -0.00097 -0.00160 0.00197
V9 -0.05601 -0.01492 -0.04174
V10 0.06542 0.15094 -0.36366
V11 0.00230 0.00582 -0.01270
V12 -0.00485 -0.00004 -0.00584
Ag1 -0.00164 0.00508 0.00070
Ag2 -0.00056 -0.00069 0.00295
Ag3 0.00221 -0.00560 -0.00371
Ag4 0.00251 -0.00425 -0.00168
Au1 0.01300 -0.00743 0.00404
Au2 0.00322 0.00471 0.00059
Au3 0.00087 -0.00087 -0.00235
Au4 -0.00126 -0.00416 -0.00379
Tl1 0.00071 -0.00079 0.00452
Tl2 -0.00542 0.00026 -0.00630

V10 moved by 0.00367 0.00545 -0.01349; energy -164522.892616
O1 0.00305 0.00233 0.00354
O2 0.00741 0.01124 0.01660
O3 0.00521 -0.00247 0.00027
O4 0.00440 0.00175 0.00095
O5 0.01005 0.00531 -0.06450
O6 -0.01501 -0.00314 0.00469
O7 0.00611 -0.00575 0.02387
O8 0.00544 0.00750 0.00417
O9 0.00405 0.00548 0.00059
O10 0.00230 -0.03005 0.00139
O11 -0.00061 0.00116 -0.00022
O12 -0.00163 0.00720 0.00276
O13 -0.00262 -0.00276 -0.00055
O14 -0.00711 -0.01424 0.00051
O15 -0.00035 0.00123 0.00238
O16 0.00164 -0.00195 0.00139
O17 -0.00780 -0.01809 0.04630
O18 0.00875 -0.00333 0.01561
O19 -0.01447 -0.00934 0.01648
O20 0.00060 0.00110 0.00100
O21 -0.00038 -0.00218 0.00758
O22 -0.00529 0.01676 0.01756
O23 -0.00103 0.00035 -0.00021
O24 0.00076 -0.00452 -0.00140
O25 -0.00221 0.00055 -0.00432
O26 0.00062 0.00395 -0.01750
O27 -0.00619 0.00503 -0.00300
O28 -0.00309 -0.00210 -0.00284
O29 0.01605 0.03266 -0.05194
O30 -0.03179 0.01677 -0.04686
O31 0.02108 0.01906 -0.03037
O32 -0.00613 -0.01145 -0.01183
O33 0.00028 -0.00391 -0.00798
O34 0.00636 0.01703 -0.03388
O35 0.00095 -0.00076 -0.00005
O36 0.00045 -0.00288 -0.00147
K1 0.00743 -0.00746 0.00085
K2 0.00044 0.00092 -0.00353
V1 -0.04510 -0.01304 -0.01545
V2 0.03281 0.06578 -0.12552
V3 -0.01281 -0.01245 -0.01516
V4 -0.00553 -0.00466 0.00092
V5 0.00134 0.00625 -0.02337
V6 0.03159 0.03579 -0.12720
V7 0.01096 0.01114 0.00242
V8 -0.00004 0.00132 -0.00515
V9 0.05563 0.01534 0.03859
V10 -0.06954 -0.15401 0.35648
V11 0.00017 -0.00290 0.01527
V12 0.00241 0.00656 0.00522
Ag1 0.00123 -0.00534 -0.00124
Ag2 0.00052 0.00033 -0.00235
Ag3 -0.00294 0.00519 0.00325
Ag4 -0.00162 0.00364 0.00241
Au1 -0.01216 0.00711 -0.00343
Au2 -0.00159 -0.00452 -0.00086
Au3 -0.00059 0.00111 0.00350
Au4 0.00330 0.00455 0.00429
Tl1 -0.00083 0.00152 -0.00430
Tl2 0.00508 0.00035 0.00572

V11 moved by 0.01500 0.00000 0.00000; energy -164522.891470
O1 0.00722 0.00722 -0.00219
O2 0.00349 0.00238 0.00538
O3 -0.00003 0.00100 0.00045
O4 -0.00601 0.00079 -0.00614
O5 -0.00081 -0.00882 0.00704
O6 -0.00070 0.00027 0.00054
O7 0.00136 0.00081 -0.00002
O8 0.00304 0.00461 -0.00019
O9 0.03651 -0.01140 0.02298
O10 -0.00032 -0.00186 0.00007
O11 0.00410 -0.00554 -0.00546
O12 0.00045 0.00044 0.00183
O13 -0.00315 -0.00376 0.01166
O14 0.00856 0.00392 0.00432
O15 0.00047 0.00043 -0.00037
O16 -0.00179 -0.00353 0.00193
O17 0.00190 0.00027 0.00279
O18 -0.00099 0.00006 -0.00003
O19 -0.00130 0.00119 0.00641
O20 -0.00317 0.00264 -0.00310
O21 -0.00388 0.00021 0.00654
O22 0.00133 -0.00307 -0.00177
O23 -0.00070 -0.00013 0.00044
O24 0.00259 -0.00741 0.00149
O25 0.00579 -0.01454 -0.00757
O26 0.27353 0.07412 0.08609
O27 -0.00009 0.00411 0.00134
O28 -0.02230 0.00012 -0.00005
O29 0.01059 -0.00023 -0.01082
O30 0.00028 -0.00983 -0.00163
O31 0.01878 0.00364 0.00280
O32 -0.00095 0.00515 0.00474
O33 0.05645 0.01161 -0.04769
O34 0.00487 -0.01563 -0.00541
O35 0.00093 -0.01083 -0.00005
O36 0.08593 -0.11451 -0.03689
K1 0.01334 0.00073 -0.00355
K2 0.00070 -0.00096 -0.00005
V1 -0.00600 -0.00692 0.00389
V2 0.00017 0.00224 -0.00955
V3 -0.00280 0.00045 -0.01622
V4 -0.00804 -0.01835 0.06481
V5 0.00240 -0.00217 -0.00090
V6 -0.00328 -0.00062 0.00405
V7 0.00400 0.00941 -0.02906
V8 0.00644 0.00264 -0.00248
V9 -0.00194 -0.01983 -0.01658
V10 -0.02586 0.06326 0.02122
V11 -0.54662 0.03741 -0.03758
V12 0.06031 0.03889 -0.04340
Ag1 -0.00083 0.00037 -0.00051
Ag2 0.00031 -0.00378 -0.00622
Ag3 -0.00417 -0.00413 0.00276
Ag4 0.01365 -0.01949 0.02240
Au1 0.00292 -0.00025 0.00271
Au2 0.00224 0.00156 0.00054
Au3 0.00179 0.00091 0.00114
Au4 0.00557 -0.00105 0.00093
Tl1 0.00141 0.00374 0.00204
Tl2 0.00235 0.00206 0.00023

V11 moved by -0.01500 0.00000 0.00000; energy -164522.891345
O1 -0.00390 -0.00341 0.00336
O2 -0.00254 0.00075 -0.00265
O3 -0.00034 -0.00167 -0.00027
O4 0.00800 -0.00078 0.00545
O5 -0.00494 0.01133 -0.00941
O6 0.00353 0.00128 0.00043
O7 -0.00165 0.00057 -0.00057
O8 -0.00264 -0.00468 -0.00013
O9 -0.03456 0.00950 -0.02175
O10 0.00110 0.00112 -0.00035
O11 -0.00499 0.00741 0.00470
O12 -0.00041 -0.00018 -0.00182
O13 0.00218 0.00116 -0.01083
O14 -0.00797 -0.00555 -0.00436
O15 -0.00010 0.00098 -0.00003
O16 0.00406 0.00085 0.00042
O17 0.00074 0.00069 -0.00267
O18 0.00044 -0.00013 0.00193
O19 0.00125 -0.00188 -0.00380
O20 0.00055 -0.00024 0.00020
O21 0.00607 0.00108 -0.00564
O22 0.00095 0.00162 0.00129
O23 -0.00001 0.00150 0.00074
O24 -0.00301 0.00678 -0.00047
O25 -0.00723 0.01318 0.00489
O26 -0.29635 -0.08222 -0.10043
O27 0.00041 -0.00454 -0.00080
O28 0.02454 -0.00241 0.00010
O29 -0.00874 0.00001 0.00905
O30 -0.00010 0.00805 0.00526
O31 -0.02073 -0.00364 -0.00261
O32 0.00260 -0.00637 -0.00505
O33 -0.05466 -0.01227 0.04314
O34 -0.00378 0.01483 0.00350
O35 -0.00030 0.01038 -0.00017
O36 -0.08692 0.11653 0.03554
K1 -0.01308 -0.00208 0.00359
K2 0.00019 0.00055 -0.00040
V1 0.00831 0.00959 -0.00215
V2 -0.00518 -0.00696 0.00644
V3 -0.00226 -0.00457 0.01299
V4 0.00456 0.01647 -0.05864
V5 -0.00165 -0.00027 0.00189
V6 -0.00138 0.00369 -0.00502
V7 -0.00344 -0.00954 0.02968
V8 -0.00767 -0.00288 -0.00094
V9 0.00013 0.01981 0.01252
V10 0.02688 -0.06412 -0.01821
V11 0.56729 -0.02747 0.05454
V12 -0.06184 -0.03159 0.04203
Ag1 0.00043 -0.00055 -0.00008
Ag2 -0.00022 0.00329 0.00655
Ag3 0.00341 0.00348 -0.00300
Ag4 -0.01272 0.01898 -0.02181
Au1 -0.00238 -0.00011 -0.00212
Au2 -0.00060 -0.00137 -0.00080
Au3 -0.00145 -0.00090 -0.00019
Au4 -0.00354 0.00151 -0.00045
Tl1 -0.00153 -0.00298 -0.00180
Tl2 -0.00276 -0.00156 -0.00076

V11 moved by -0.00058 0.01499 0.00000; energy -164522.890746
O1 0.00572 0.00312 0.00692
O2 -0.00282 -0.00215 0.00266
O3 0.00275 -0.01600 -0.00113
O4 0.00201 -0.00068 -0.00308
O5 -0.00933 -0.00756 0.00512
O6 0.00211 -0.00121 0.00074
O7 -0.00388 -0.00375 0.00821
O8 0.00484 0.00000 0.00268
O9 0.00167 0.05092 -0.03530
O10 0.00479 -0.01388 -0.00404
O11 -0.00548 0.00887 -0.00179
O12 -0.00331 0.00697 0.00419
O13 -0.00362 -0.00406 0.00793
O14 0.00531 0.00266 0.00266
O15 0.00116 -0.00371 -0.00290
O16 0.00275 -0.00312 0.00363
O17 0.00129 0.00018 -0.00092
O18 -0.00119 0.00007 -0.00054
O19 -0.00231 0.00490 -0.00110
O20 -0.00228 0.00146 -0.00204
O21 0.00039 -0.00308 0.01135
O22 0.00022 -0.00233 -0.00155
O23 -0.00013 -0.00011 0.00095
O24 0.00030 -0.00360 0.00340
O25 -0.03218 0.01934 -0.01354
O26 0.07618 0.08675 0.04480
O27 0.00459 -0.00422 -0.00292
O28 -0.00774 0.00106 0.00137
O29 0.00231 0.00229 -0.01169
O30 -0.00329 -0.00156 -0.00087
O31 0.01106 -0.02968 -0.01385
O32 0.00332 0.00642 0.00116
O33 -0.00029 0.02898 0.00136
O34 0.00104 -0.00993 -0.00464
O35 -0.00626 0.00178 0.00151
O36 -0.11297 0.41332 0.12550
K1 0.00381 -0.00201 -0.00142
K2 0.00016 -0.00022 -0.00128
V1 -0.00721 0.04412 -0.02548
V2 -0.00137 0.01561 -0.00421
V3 0.00829 0.00769 -0.03555
V4 -0.02054 -0.02443 0.01223
V5 0.00066 0.00484 -0.00090
V6 -0.00272 -0.00110 0.00673
V7 0.00268 0.00890 -0.02902
V8 0.00006 0.00194 -0.00988
V9 -0.02049 -0.01405 0.02919
V10 0.01855 0.03291 0.02456
V11 0.06222 -0.65055 -0.10952
V12 0.03000 0.00074 -0.01198
Ag1 0.00008 0.00129 -0.00017
Ag2 -0.00679 0.01012 0.02542
Ag3 0.00064 0.03121 -0.00909
Ag4 -0.00051 -0.00948 0.00055
Au1 0.00050 -0.00084 0.00163
Au2 0.00117 0.00045 0.00002
Au3 0.00071 0.00115 0.00117
Au4 -0.00590 0.00492 0.00115
Tl1 0.00117 0.00405 0.00290
Tl2 -0.00190 0.00430 -0.00127

V11 moved by 0.00058 -0.01499 0.00000; energy -164522.890889
O1 -0.00255 0.00059 -0.00580
O2 0.00387 0.00526 0.00010
O3 -0.00314 0.01529 0.00130
O4 -0.00007 0.00068 0.00247
O5 0.00368 0.01007 -0.00750
O6 0.00080 0.00274 0.00023
O7 0.00359 0.00534 -0.00899
O8 -0.00463 -0.00024 -0.00303
O9 0.00093 -0.05309 0.03900
O10 -0.00392 0.01305 0.00374
O11 0.00431 -0.00674 0.00113
O12 0.00340 -0.00657 -0.00435
O13 0.00286 0.00169 -0.00751
O14 -0.00466 -0.00435 -0.00294
O15 -0.00078 0.00508 0.00246
O16 -0.00038 0.00043 -0.00126
O17 0.00137 0.00077 0.00095
O18 0.00065 -0.00015 0.00245
O19 0.00231 -0.00563 0.00359
O20 -0.00036 0.00089 -0.00088
O21 0.00188 0.00445 -0.01076
O22 0.00208 0.00088 0.00107
O23 -0.00058 0.00153 0.00023
O24 -0.00077 0.00326 -0.00248
O25 0.02615 -0.02012 0.01006
O26 -0.07924 -0.08230 -0.04759
O27 -0.00426 0.00362 0.00345
O28 0.01011 -0.00330 -0.00132
O29 -0.00054 -0.00267 0.01002
O30 0.00357 -0.00022 0.00452
O31 -0.01267 0.02842 0.01413
O32 -0.00171 -0.00791 -0.00168
O33 0.00216 -0.02942 -0.00374
O34 -0.00005 0.00937 0.00281
O35 0.00666 -0.00181 -0.00164
O36 0.10017 -0.37925 -0.11307
K1 -0.00347 0.00080 0.00142
K2 0.00074 -0.00018 0.00085
V1 0.00998 -0.04206 0.02734
V2 -0.00377 -0.02027 0.00123
V3 -0.01376 -0.01215 0.03320
V4 0.01791 0.02286 -0.00737
V5 0.00007 -0.00724 0.00213
V6 -0.00198 0.00430 -0.00764
V7 -0.00237 -0.00953 0.03072
V8 -0.00141 -0.00231 0.00665
V9 0.01897 0.01478 -0.03321
V10 -0.01754 -0.03401 -0.02190
V11 -0.04574 0.61750 0.09642
V12 -0.03263 0.00533 0.01127
Ag1 -0.00047 -0.00149 -0.00041
Ag2 0.00670 -0.01055 -0.02468
Ag3 -0.00134 -0.03127 0.00855
Ag4 0.00173 0.00863 0.00055
Au1 0.00000 0.00048 -0.00105
Au2 0.00043 -0.00028 -0.00029
Au3 -0.00040 -0.00118 -0.00023
Au4 0.00793 -0.00457 -0.00068
Tl1 -0.00129 -0.00335 -0.00268
Tl2 0.00146 -0.00382 0.00070

V11 moved by -0.00367 -0.00545 0.01349; energy -164522.892783
O1 -0.00300 0.00600 -0.02233
O2 0.00991 0.01191 0.00089
O3 -0.00077 0.00897 0.00541
O4 -0.01056 0.00245 -0.00005
O5 -0.00115 0.00282 0.00775
O6 0.00125 0.00206 0.00103
O7 -0.00066 0.01338 -0.00997
O8 -0.00219 0.00718 0.00293
O9 -0.00850 -0.04410 0.08237
O10 -0.00043 0.00277 0.00140
O11 -0.00353 -0.00250 -0.00059
O12 0.00731 -0.00822 -0.01305
O13 0.01297 0.00810 -0.01092
O14 -0.00711 -0.00509 -0.01216
O15 0.00071 -0.00055 -0.00240
O16 -0.00083 0.00023 -0.00185
O17 0.00227 0.00281 -0.00518
O18 -0.00079 -0.00077 0.00000
O19 0.00506 -0.00337 -0.01014
O20 -0.00301 0.00123 -0.00495
O21 0.00903 0.01252 -0.03201
O22 0.00281 -0.00606 -0.00278
O23 0.00008 0.00132 -0.00122
O24 -0.00326 0.01577 -0.00383
O25 -0.01480 -0.01438 0.03056
O26 0.00569 0.00005 0.02400
O27 0.00013 -0.00711 -0.00075
O28 0.01417 -0.00511 0.00411
O29 -0.00293 -0.00537 -0.00192
O30 0.00175 -0.00177 0.00370
O31 -0.00498 -0.00786 0.02226
O32 0.00509 -0.00817 -0.00093
O33 -0.02716 -0.01804 0.07385
O34 -0.00049 0.00050 0.00052
O35 0.00240 0.00358 0.00362
O36 -0.01116 -0.01482 0.03730
K1 -0.00315 -0.00049 -0.00328
K2 0.00091 -0.00171 0.00260
V1 0.00746 -0.03914 -0.01984
V2 -0.00156 -0.01419 -0.00226
V3 -0.03341 -0.03840 0.08641
V4 0.05963 0.01034 0.01439
V5 -0.00130 -0.00446 0.01605
V6 -0.00443 0.01049 0.01057
V7 -0.01777 -0.03780 0.08844
V8 -0.00344 -0.00761 0.02163
V9 -0.00449 0.03759 0.00604
V10 0.00171 0.00394 -0.01243
V11 0.07897 0.13195 -0.34121
V12 -0.05946 -0.00138 -0.03012
Ag1 -0.00072 -0.00069 0.00273
Ag2 -0.00276 0.00767 0.00155
Ag3 0.00220 -0.00652 -0.00422
Ag4 0.00736 -0.00031 -0.00018
Au1 -0.00067 -0.00022 0.00084
Au2 0.00152 0.00189 0.00087
Au3 0.00047 -0.00056 0.00049
Au4 -0.00020 -0.00140 -0.00101
Tl1 0.00063 0.00110 -0.00092
Tl2 -0.00080 -0.00039 -0.00180

V11 moved by 0.00367 0.00545 -0.01349; energy -164522.892775
O1 0.00610 -0.00221 0.02320
O2 -0.00880 -0.00869 0.00188
O3 0.00040 -0.00953 -0.00520
O4 0.01233 -0.00239 -0.00068
O5 -0.00449 -0.00048 -0.01001
O6 0.00158 -0.00051 -0.00004
O7 0.00034 -0.01168 0.00925
O8 0.00240 -0.00722 -0.00315
O9 0.01160 0.03558 -0.06934
O10 0.00116 -0.00349 -0.00167
O11 0.00255 0.00432 -0.00008
O12 -0.00717 0.00837 0.01301
O13 -0.01405 -0.01067 0.01162
O14 0.00798 0.00347 0.01198
O15 -0.00036 0.00202 0.00201
O16 0.00309 -0.00297 0.00420
O17 0.00039 -0.00184 0.00531
O18 0.00026 0.00071 0.00190
O19 -0.00514 0.00276 0.01281
O20 0.00036 0.00119 0.00202
O21 -0.00696 -0.01110 0.03272
O22 -0.00051 0.00457 0.00229
O23 -0.00080 0.00004 0.00238
O24 0.00291 -0.01636 0.00475
O25 0.00745 0.01261 -0.03472
O26 -0.00383 0.00295 -0.02518
O27 0.00019 0.00664 0.00129
O28 -0.01215 0.00290 -0.00402
O29 0.00488 0.00505 0.00005
O30 -0.00151 -0.00004 -0.00008
O31 0.00321 0.00811 -0.02170
O32 -0.00359 0.00696 0.00045
O33 0.03552 0.01980 -0.08732
O34 0.00152 -0.00118 -0.00240
O35 -0.00178 -0.00392 -0.00392
O36 0.01137 0.01228 -0.03926
K1 0.00357 -0.00076 0.00323
K2 -0.00002 0.00128 -0.00304
V1 -0.00477 0.04101 0.02116
V2 -0.00348 0.00934 -0.00098
V3 0.02761 0.03353 -0.08788
V4 -0.06147 -0.01163 -0.00859
V5 0.00208 0.00188 -0.01497
V6 -0.00029 -0.00740 -0.01150
V7 0.01833 0.03790 -0.08866
V8 0.00227 0.00733 -0.02485
V9 0.00290 -0.03786 -0.01003
V10 -0.00074 -0.00424 0.01567
V11 -0.08772 -0.12384 0.34258
V12 0.05829 0.00837 0.02971
Ag1 0.00032 0.00048 -0.00333
Ag2 0.00275 -0.00797 -0.00113
Ag3 -0.00301 0.00604 0.00400
Ag4 -0.00622 -0.00044 0.00131
Au1 0.00119 -0.00018 -0.00025
Au2 0.00012 -0.00168 -0.00112
Au3 -0.00013 0.00056 0.00047
Au4 0.00234 0.00178 0.00150
Tl1 -0.00077 -0.00039 0.00112
Tl2 0.00039 0.00090 0.00128

V12 moved by 0.01500 0.00000 0.00000; energy -164522.891448
O1 -0.00183 -0.00412 0.01249
O2 -0.00275 -0.00098 -0.00103
O3 -0.00040 0.00188 0.00117
O4 0.01076 0.00009 0.00277
O5 -0.00580 -0.00261 0.00250
O6 0.00326 0.00166 0.00030
O7 -0.00208 -0.00137 0.00187
O8 0.00070 -0.00343 0.00008
O9 0.00010 -0.00588 0.00796
O10 -0.00439 -0.01497 -0.00702
O11 -0.00149 0.00649 0.00442
O12 -0.00050 0.00001 -0.00001
O13 0.03520 -0.00438 0.01054
O14 -0.00447 -0.00158 -0.00734
O15 0.00045 0.00108 -0.00023
O16 0.00226 -0.00354 0.00736
O17 0.00169 0.00044 -0.00497
O18 0.00079 -0.00011 0.00170
O19 0.00297 -0.00286 -0.00081
O20 0.00019 0.00111 0.00045
O21 0.00875 0.00005 0.00205
O22 0.00203 -0.00183 -0.00125
O23 0.00098 -0.00110 0.00211
O24 -0.00143 0.00400 -0.00386
O25 0.03993 0.01969 -0.02720
O26 -0.02042 -0.00586 -0.00591
O27 0.00116 -0.00061 0.00110
O28 0.28268 -0.00012 0.07587
O29 0.00163 -0.00354 -0.00193
O30 -0.00209 -0.00022 0.00105
O31 -0.00154 -0.00601 -0.00171
O32 0.01964 0.01600 0.00942
O33 -0.00491 -0.00702 -0.01248
O34 -0.00035 -0.00137 -0.00105
O35 0.09561 -0.11676 -0.02910
O36 -0.00893 0.00352 0.00424
K1 0.00302 -0.01310 0.00630
K2 0.00070 -0.00013 -0.00004
V1 0.00484 0.00319 -0.00057
V2 -0.00538 0.01064 0.00339
V3 0.00369 0.00079 -0.00333
V4 0.00171 0.00994 -0.03320
V5 -0.00079 -0.00048 -0.00064
V6 -0.00516 0.00549 0.00411
V7 -0.00881 -0.01988 0.05945
V8 0.00137 0.01016 -0.02772
V9 -0.02130 0.01253 -0.00090
V10 0.00526 0.00491 0.00094
V11 0.06188 0.03476 -0.03395
V12 -0.55518 0.06911 -0.01890
Ag1 -0.00024 -0.00154 0.00033
Ag2 0.00286 -0.00210 0.00049
Ag3 0.00957 -0.00725 -0.00168
Ag4 0.02147 -0.00351 -0.01129
Au1 0.00210 -0.00075 -0.00141
Au2 0.00069 -0.00013 0.00007
Au3 0.00166 0.00025 0.00144
Au4 0.04100 0.02822 0.01942
Tl1 -0.00579 -0.00332 -0.00673
Tl2 -0.00657 -0.00350 0.00092

V12 moved by -0.01500 0.00000 0.00000; energy -164522.891634
O1 0.00495 0.00781 -0.01153
O2 0.00382 0.00417 0.00383
O3 0.00001 -0.00255 -0.00096
O4 -0.00870 -0.00005 -0.00353
O5 0.00004 0.00513 -0.00492
O6 -0.00035 -0.00014 0.00069
O7 0.00171 0.00287 -0.00249
O8 -0.00041 0.00320 -0.00038
O9 0.00286 0.00434 -0.00707
O10 0.00535 0.01420 0.00675
O11 0.00037 -0.00440 -0.00503
O12 0.00058 0.00018 -0.00010
O13 -0.03502 0.00211 -0.00937
O14 0.00507 -0.00010 0.00713
O15 -0.00013 0.00035 -0.00015
O16 0.00026 0.00090 -0.00496
O17 0.00093 0.00053 0.00505
O18 -0.00123 0.00006 0.00028
O19 -0.00305 0.00220 0.00346
O20 -0.00284 0.00119 -0.00340
O21 -0.00668 0.00128 -0.00129
O22 0.00027 0.00038 0.00080
O23 -0.00175 0.00263 -0.00096
O24 0.00095 -0.00464 0.00484
O25 -0.04449 -0.02206 0.02548
O26 0.01979 0.00836 0.00368
O27 -0.00084 0.00026 -0.00058
O28 -0.25200 -0.00212 -0.06721
O29 0.00022 0.00329 0.00024
O30 0.00234 -0.00153 0.00255
O31 -0.00017 0.00547 0.00180
O32 -0.01755 -0.01662 -0.00949
O33 0.00320 0.00478 0.00980
O34 0.00135 0.00084 -0.00079
O35 -0.09254 0.11918 0.03030
O36 0.00768 -0.00325 -0.00536
K1 -0.00268 0.01160 -0.00619
K2 0.00015 -0.00028 -0.00041
V1 -0.00218 -0.00062 0.00204
V2 0.00032 -0.01525 -0.00643
V3 -0.00911 -0.00505 0.00075
V4 -0.00466 -0.01171 0.03849
V5 0.00162 -0.00193 0.00167
V6 0.00040 -0.00237 -0.00514
V7 0.00945 0.01983 -0.05875
V8 -0.00283 -0.01074 0.02479
V9 0.01923 -0.01262 -0.00298
V10 -0.00397 -0.00602 0.00209
V11 -0.06026 -0.03261 0.03656
V12 0.52314 -0.06406 0.00636
Ag1 -0.00013 0.00135 -0.00092
Ag2 -0.00285 0.00168 0.00012
Ag3 -0.01023 0.00693 0.00132
Ag4 -0.02029 0.00282 0.01192
Au1 -0.00156 0.00039 0.00198
Au2 0.00093 0.00033 -0.00038
Au3 -0.00138 -0.00027 -0.00048
Au4 -0.03878 -0.02737 -0.01875
Tl1 0.00559 0.00395 0.00675
Tl2 0.00605 0.00384 -0.00142

V12 moved by -0.00058 0.01499 0.00000; energy -164522.890713
O1 -0.00456 -0.00643 0.01504
O2 0.00086 0.00069 0.00226
O3 0.00306 -0.01388 -0.00460
O4 0.00739 0.00008 0.00485
O5 -0.00434 -0.00039 0.00028
O6 -0.00072 -0.00026 -0.00040
O7 -0.00062 0.00046 -0.00065
O8 -0.00510 -0.00632 -0.00032
O9 -0.00307 -0.00467 0.00440
O10 0.00244 -0.00008 -0.00018
O11 -0.00282 0.00852 0.00736
O12 -0.00037 -0.00012 0.00083
O13 0.00035 0.02425 0.01718
O14 0.00371 0.00329 0.00131
O15 0.00217 -0.00015 -0.00153
O16 -0.00104 -0.00234 0.00318
O17 0.00099 0.00145 -0.00175
O18 -0.00578 -0.00085 -0.00351
O19 -0.00072 0.00507 -0.00948
O20 -0.00103 0.00347 -0.00047
O21 0.00285 -0.00090 0.00776
O22 0.00016 0.00086 -0.00071
O23 0.00034 -0.00011 0.00243
O24 0.00042 0.00670 0.00701
O25 0.01196 0.05727 -0.03932
O26 -0.00343 -0.00255 -0.00431
O27 0.00474 -0.02023 -0.00298
O28 -0.00290 0.04286 0.00387
O29 -0.00666 0.00009 -0.00372
O30 -0.00136 -0.00341 0.00206
O31 -0.00697 -0.00526 0.00594
O32 -0.02415 -0.03884 -0.02833
O33 0.01663 0.03190 0.00087
O34 0.00030 -0.00451 -0.00183
O35 -0.14325 0.45943 0.10961
O36 -0.00274 0.01257 -0.00079
K1 -0.00826 0.00675 -0.00439
K2 0.00025 0.00075 -0.00102
V1 0.00400 0.01714 0.00040
V2 0.00020 -0.00104 -0.00122
V3 -0.00001 0.00018 -0.00754
V4 0.00631 0.01627 -0.04259
V5 -0.00296 -0.00250 0.00511
V6 0.00395 -0.00252 0.00456
V7 -0.01381 -0.02232 -0.00253
V8 0.00794 0.01274 -0.03187
V9 0.04333 0.03402 0.02960
V10 0.00444 0.00524 0.00139
V11 0.03369 -0.00087 0.00625
V12 0.09548 -0.65631 -0.07217
Ag1 -0.00008 0.00282 -0.00090
Ag2 0.00027 -0.00070 0.00132
Ag3 -0.01958 0.00910 -0.00006
Ag4 0.00057 -0.00208 0.00123
Au1 -0.00349 0.00012 0.00381
Au2 -0.00006 -0.00145 -0.00012
Au3 0.00082 0.00120 0.00038
Au4 0.00206 0.00336 0.00368
Tl1 0.00230 0.00725 0.02230
Tl2 0.00591 0.02527 -0.00695

V12 moved by 0.00058 -0.01499 0.00000; energy -164522.890817
O1 0.00773 0.01020 -0.01426
O2 0.00022 0.00248 0.00054
O3 -0.00338 0.01313 0.00478
O4 -0.00546 -0.00005 -0.00555
O5 -0.00140 0.00289 -0.00271
O6 0.00358 0.00178 0.00137
O7 0.00031 0.00103 -0.00002
O8 0.00546 0.00623 -0.00002
O9 0.00603 0.00302 -0.00341
O10 -0.00163 -0.00059 -0.00011
O11 0.00179 -0.00643 -0.00812
O12 0.00046 0.00033 -0.00094
O13 -0.00122 -0.02544 -0.01704
O14 -0.00304 -0.00499 -0.00151
O15 -0.00180 0.00156 0.00112
O16 0.00350 -0.00027 -0.00084
O17 0.00165 -0.00050 0.00184
O18 0.00524 0.00077 0.00540
O19 0.00068 -0.00584 0.01223
O20 -0.00163 -0.00115 -0.00244
O21 -0.00080 0.00226 -0.00727
O22 0.00213 -0.00227 0.00026
O23 -0.00112 0.00180 -0.00118
O24 -0.00082 -0.00722 -0.00593
O25 -0.01872 -0.05934 0.03835
O26 0.00302 0.00499 0.00212
O27 -0.00442 0.01998 0.00353
O28 0.00397 -0.04353 -0.00353
O29 0.00857 -0.00038 0.00204
O30 0.00157 0.00163 0.00154
O31 0.00540 0.00467 -0.00588
O32 0.02636 0.03780 0.02841
O33 -0.01540 -0.03265 -0.00230
O34 0.00069 0.00399 0.00000
O35 0.12872 -0.42218 -0.09778
O36 0.00168 -0.01236 -0.00032
K1 0.00877 -0.00809 0.00451
K2 0.00062 -0.00113 0.00060
V1 -0.00153 -0.01454 0.00110
V2 -0.00522 -0.00370 -0.00186
V3 -0.00547 -0.00447 0.00498
V4 -0.00936 -0.01816 0.04845
V5 0.00378 0.00014 -0.00408
V6 -0.00867 0.00565 -0.00561
V7 0.01454 0.02212 0.00368
V8 -0.00954 -0.01362 0.02924
V9 -0.04608 -0.03438 -0.03391
V10 -0.00321 -0.00630 0.00168
V11 -0.03205 0.00359 -0.00403
V12 -0.07921 0.62321 0.05602
Ag1 -0.00030 -0.00300 0.00030
Ag2 -0.00028 0.00031 -0.00073
Ag3 0.01875 -0.00947 -0.00029
Ag4 0.00030 0.00144 -0.00038
Au1 0.00407 -0.00050 -0.00328
Au2 0.00166 0.00162 -0.00014
Au3 -0.00054 -0.00123 0.00052
Au4 -0.00028 -0.00357 -0.00343
Tl1 -0.00243 -0.00658 -0.02201
Tl2 -0.00627 -0.02462 0.00631

V12 moved by -0.00367 -0.00545 0.01349; energy -164522.892512
O1 0.01409 0.02170 -0.04824
O2 -0.00029 0.00248 -0.00111
O3 -0.00114 0.00364 0.00276
O4 -0.01129 0.00201 -0.01207
O5 -0.00180 0.00227 0.00054
O6 0.00085 0.00097 0.00089
O7 0.00164 0.00361 -0.00751
O8 0.00693 0.01118 -0.00042
O9 0.01679 0.00939 -0.01265
O10 0.00057 -0.00159 -0.00005
O11 0.00533 -0.01004 -0.01380
O12 -0.00005 0.00186 -0.00280
O13 -0.02476 -0.00826 0.07767
O14 -0.00851 -0.01395 -0.00630
O15 0.00143 -0.00450 -0.00300
O16 0.01740 0.00392 -0.00188
O17 0.00007 0.00015 -0.00289
O18 -0.00076 -0.00116 -0.00034
O19 -0.00180 -0.00697 0.00043
O20 -0.00364 -0.00523 -0.01028
O21 -0.00402 0.00545 -0.02314
O22 0.00102 -0.00569 -0.00209
O23 -0.00074 0.01778 -0.00284
O24 -0.00527 0.00252 0.00174
O25 -0.02198 -0.04884 0.07000
O26 0.01075 0.01210 0.00999
O27 -0.00064 0.00326 0.00106
O28 -0.01075 -0.01198 0.02646
O29 0.00119 -0.00094 0.00098
O30 0.00181 -0.00029 0.00329
O31 0.00123 0.00353 0.00632
O32 0.00082 -0.00142 0.01236
O33 -0.00869 -0.01562 0.03706
O34 0.00018 0.00453 0.00125
O35 -0.00649 -0.03379 0.03889
O36 0.00488 -0.00364 0.00210
K1 0.00743 -0.00691 -0.00056
K2 0.00075 -0.00142 0.00308
V1 -0.00802 -0.00998 -0.00071
V2 -0.00238 -0.00289 0.00130
V3 -0.00664 -0.01091 0.01984
V4 -0.02448 -0.04249 0.11771
V5 0.00512 0.00543 0.01373
V6 -0.00303 0.01034 0.00247
V7 0.06615 0.02586 0.01934
V8 -0.03826 -0.05059 0.10862
V9 -0.00021 0.00084 -0.01484
V10 -0.00068 -0.00762 -0.00487
V11 -0.06578 -0.01863 -0.03680
V12 0.09862 0.16488 -0.36113
Ag1 0.00136 -0.00269 0.00123
Ag2 -0.00208 0.00133 0.00148
Ag3 0.00048 0.00038 -0.00359
Ag4 -0.00417 0.00169 -0.00298
Au1 -0.00203 0.00226 0.00026
Au2 0.00401 0.00336 0.00112
Au3 -0.00208 -0.00274 -0.00175
Au4 0.00108 0.00069 -0.00398
Tl1 0.00145 0.00857 0.00376
Tl2 -0.00096 -0.00712 -0.00507

V12 moved by 0.00367 0.00545 -0.01349; energy -164522.892546
O1 -0.01087 -0.01788 0.04935
O2 0.00145 0.00076 0.00399
O3 0.00075 -0.00415 -0.00248
O4 0.01323 -0.00197 0.01134
O5 -0.00392 0.00029 -0.00300
O6 0.00205 0.00058 0.00012
O7 -0.00197 -0.00208 0.00695
O8 -0.00653 -0.01118 0.00014
O9 -0.01372 -0.01090 0.01361
O10 0.00034 0.00099 -0.00013
O11 -0.00645 0.01218 0.01308
O12 0.00016 -0.00169 0.00270
O13 0.02570 0.00794 -0.09289
O14 0.00932 0.01245 0.00628
O15 -0.00112 0.00599 0.00265
O16 -0.01516 -0.00656 0.00421
O17 0.00259 0.00082 0.00310
O18 0.00033 0.00115 0.00235
O19 0.00180 0.00642 0.00220
O20 0.00101 0.00771 0.00749
O21 0.00621 -0.00416 0.02416
O22 0.00127 0.00426 0.00164
O23 -0.00011 -0.01626 0.00409
O24 0.00493 -0.00324 -0.00088
O25 0.01068 0.03925 -0.06195
O26 -0.01101 -0.00954 -0.01219
O27 0.00093 -0.00355 -0.00055
O28 0.01118 0.00882 -0.02714
O29 0.00067 0.00070 -0.00272
O30 -0.00156 -0.00146 0.00030
O31 -0.00286 -0.00408 -0.00618
O32 0.00096 0.00091 -0.01239
O33 0.01196 0.01498 -0.03810
O34 0.00081 -0.00507 -0.00311
O35 0.00720 0.03056 -0.03989
O36 -0.00598 0.00369 -0.00318
K1 -0.00701 0.00568 0.00052
K2 0.00013 0.00100 -0.00355
V1 0.01051 0.01231 0.00204
V2 -0.00266 -0.00208 -0.00454
V3 0.00103 0.00666 -0.02260
V4 0.02131 0.04008 -0.11132
V5 -0.00443 -0.00804 -0.01289
V6 -0.00172 -0.00731 -0.00355
V7 -0.06710 -0.02616 -0.01892
V8 0.03754 0.05061 -0.11322
V9 -0.00194 -0.00095 0.01100
V10 0.00191 0.00652 0.00796
V11 0.06649 0.02105 0.03907
V12 -0.09469 -0.14964 0.36582
Ag1 -0.00175 0.00252 -0.00181
Ag2 0.00206 -0.00170 -0.00092
Ag3 -0.00099 -0.00089 0.00326
Ag4 0.00510 -0.00237 0.00392
Au1 0.00262 -0.00268 0.00032
Au2 -0.00239 -0.00319 -0.00137
Au3 0.00239 0.00274 0.00269
Au4 0.00042 -0.00037 0.00423
Tl1 -0.00160 -0.00789 -0.00374
Tl2 0.00048 0.00746 0.00463

Ag1 moved by 0.01500 0.00000 0.00000; energy -164522.895395
O1 0.00045 0.00139 0.00339
O2 0.00189 0.00291 0.00221
O3 -0.00001 0.00020 0.00017
O4 -0.00099 -0.00022 -0.00047
O5 -0.00305 0.00160 0.00082
O6 0.00092 0.00084 0.00008
O7 -0.00023 0.00117 0.00023
O8 0.00029 0.00012 -0.00003
O9 0.00104 -0.00083 0.00145
O10 0.00028 -0.00039 -0.00006
O11 -0.00136 0.00148 0.00041
O12 -0.00141 0.00150 -0.00047
O13 0.00064 0.00018 -0.00172
O14 0.00043 -0.00035 0.00012
O15 0.00023 0.00034 0.00011
O16 -0.00280 -0.00094 0.00005
O17 0.00243 0.00191 -0.00081
O18 -0.00076 0.00042 0.00060
O19 0.00089 -0.00130 0.00247
O20 -0.00128 0.00164 -0.00125
O21 0.00195 0.00342 0.00007
O22 -0.00107 -0.00099 0.00109
O23 0.00046 0.01216 0.00426
O24 -0.00026 -0.00080 -0.00327
O25 -0.00252 -0.00068 -0.00206
O26 0.00017 0.00190 -0.00070
O27 0.01149 0.00320 0.00599
O28 0.00060 -0.00121 -0.00031
O29 0.00289 0.00214 0.00029
O30 -0.00159 -0.00040 0.00179
O31 0.00040 -0.00008 -0.00054
O32 -0.00041 -0.00198 -0.00113
O33 0.00151 -0.00120 -0.00048
O34 -0.00140 0.00236 -0.00149
O35 0.00047 -0.00016 -0.00054
O36 -0.00053 0.00006 -0.00040
K1 0.00031 -0.00056 0.00012
K2 0.00065 -0.00030 -0.00015
V1 0.00091 0.00056 0.00031
V2 -0.00172 -0.00303 -0.00198
V3 -0.00207 -0.01001 -0.00646
V4 0.00192 -0.00067 0.00110
V5 -0.00022 -0.00131 -0.00021
V6 -0.00214 -0.00794 -0.00176
V7 -0.00380 0.00138 0.00305
V8 0.00950 -0.01935 -0.00627
V9 -0.00696 0.01291 0.00112
V10 0.00384 -0.01196 -0.00384
V11 0.00046 0.00159 0.00055
V12 -0.00133 0.00329 0.00147
Ag1 -0.02509 -0.00208 -0.00694
Ag2 -0.00107 0.00097 0.00011
Ag3 -0.00113 0.00084 -0.00237
Ag4 0.00072 -0.00015 0.00036
Au1 0.00082 -0.00023 0.00021
Au2 0.00589 0.00229 0.00480
Au3 0.00556 0.00361 0.00201
Au4 0.00115 0.00039 0.00021
Tl1 0.00057 0.00026 0.00052
Tl2 0.00351 0.00013 0.00423

Ag1 moved by -0.01500 0.00000 0.00000; energy -164522.895402
O1 0.00271 0.00236 -0.00224
O2 -0.00078 0.00028 0.00062
O3 -0.00034 -0.00093 0.00003
O4 0.00288 0.00023 -0.00018
O5 -0.00274 0.00085 -0.00319
O6 0.00197 0.00069 0.00090
O7 -0.00013 0.00033 -0.00084
O8 0.00000 -0.00034 -0.00024
O9 0.00185 -0.00078 -0.00036
O10 0.00053 -0.00048 -0.00028
O11 0.00032 0.00053 -0.00104
O12 0.00139 -0.00130 0.00046
O13 -0.00155 -0.00263 0.00229
O14 0.00030 -0.00123 -0.00026
O15 0.00014 0.00106 -0.00052
O16 0.00514 -0.00169 0.00233
O17 0.00021 -0.00092 0.00084
O18 0.00022 -0.00048 0.00130
O19 -0.00093 0.00068 -0.00004
O20 -0.00134 0.00074 -0.00165
O21 0.00020 -0.00207 0.00067
O22 0.00336 -0.00041 -0.00158
O23 -0.00057 -0.01081 -0.00294
O24 -0.00009 0.00020 0.00419
O25 -0.00299 -0.00085 -0.00167
O26 -0.00064 0.00055 -0.00154
O27 -0.01097 -0.00320 -0.00508
O28 0.00177 -0.00098 0.00036
O29 -0.00118 -0.00246 -0.00207
O30 0.00180 -0.00140 0.00180
O31 -0.00215 -0.00062 0.00074
O32 0.00207 0.00061 0.00063
O33 0.00018 0.00005 -0.00115
O34 0.00224 -0.00286 -0.00015
O35 0.00009 -0.00004 0.00030
O36 -0.00063 0.00013 -0.00072
K1 -0.00001 -0.00070 -0.00012
K2 0.00022 -0.00011 -0.00030
V1 0.00171 0.00214 0.00106
V2 -0.00331 -0.00165 -0.00110
V3 -0.00347 0.00575 0.00374
V4 -0.00477 -0.00098 0.00396
V5 0.00095 -0.00113 0.00132
V6 -0.00250 0.01102 0.00083
V7 0.00403 -0.00156 -0.00193
V8 -0.01064 0.01864 0.00285
V9 0.00524 -0.01271 -0.00470
V10 -0.00251 0.01112 0.00694
V11 0.00171 0.00109 0.00184
V12 -0.00122 0.00306 -0.00205
Ag1 0.02444 0.00150 0.00572
Ag2 0.00105 -0.00138 0.00051
Ag3 0.00044 -0.00126 0.00202
Ag4 0.00027 -0.00051 0.00042
Au1 -0.00031 -0.00015 0.00039
Au2 -0.00444 -0.00205 -0.00534
Au3 -0.00547 -0.00373 -0.00102
Au4 0.00089 -0.00001 0.00026
Tl1 -0.00072 0.00045 -0.00030
Tl2 -0.00394 0.00041 -0.00469

Ag1 moved by -0.00058 0.01499 0.00000; energy -164522.894975
O1 0.00274 0.00255 -0.00164
O2 -0.00051 -0.00041 -0.00016
O3 -0.00016 -0.00014 -0.00015
O4 0.00265 0.00078 0.00019
O5 -0.00253 0.00108 -0.00245
O6 0.00154 0.00055 0.00048
O7 0.00038 -0.00046 -0.00058
O8 0.00000 -0.00040 -0.00059
O9 0.00243 -0.00132 -0.00084
O10 0.00052 -0.00050 0.00008
O11 -0.00030 0.00127 -0.00043
O12 -0.00110 -0.00172 0.00242
O13 0.00041 -0.00259 0.00243
O14 -0.00275 -0.00567 -0.00221
O15 0.00001 -0.00058 -0.00019
O16 0.00279 -0.00153 0.00164
O17 0.00084 -0.00172 0.00123
O18 0.00063 -0.00118 0.00157
O19 -0.00008 -0.00501 0.00317
O20 -0.00164 0.00011 -0.00165
O21 0.00373 -0.00506 -0.00234
O22 -0.00132 0.00660 -0.00756
O23 -0.00022 -0.00272 -0.00071
O24 0.00605 0.01122 -0.01440
O25 -0.00279 -0.00133 -0.00158
O26 -0.00045 0.00054 -0.00154
O27 0.01648 0.00636 0.01107
O28 0.00201 -0.00127 0.00042
O29 0.00282 -0.00359 -0.00299
O30 0.00046 -0.00098 0.00145
O31 0.00015 -0.00086 -0.00269
O32 -0.00099 -0.00366 -0.00204
O33 0.00153 -0.00366 0.00095
O34 0.00182 0.00078 -0.00232
O35 0.00107 -0.00066 0.00062
O36 -0.00063 -0.00047 -0.00065
K1 0.00047 -0.00054 0.00041
K2 0.00094 0.00028 0.00025
V1 0.00141 0.00133 0.00278
V2 -0.00301 -0.00103 -0.00173
V3 -0.00701 0.00967 0.00983
V4 -0.00356 -0.00144 0.00366
V5 0.00120 0.00269 -0.00012
V6 -0.00729 0.02043 -0.00081
V7 -0.00466 0.03240 0.00456
V8 -0.00825 0.00913 0.00119
V9 -0.00273 0.02398 0.00661
V10 -0.00375 0.00248 0.00740
V11 0.00157 0.00273 0.00124
V12 -0.00271 0.00602 -0.00249
Ag1 -0.00122 -0.08106 -0.00070
Ag2 0.00166 -0.00163 -0.00157
Ag3 0.00063 -0.00153 -0.00367
Ag4 0.00100 0.00017 -0.00001
Au1 0.00036 0.00006 0.00006
Au2 -0.00362 -0.00410 -0.00488
Au3 0.00119 -0.00210 0.00009
Au4 0.00094 0.00004 0.00012
Tl1 -0.00028 0.00010 -0.00038
Tl2 0.00111 -0.00233 0.00015

Ag1 moved by 0.00058 -0.01499 0.00000; energy -164522.894973
O1 0.00044 0.00120 0.00275
O2 0.00160 0.00361 0.00300
O3 -0.00019 -0.00059 0.00036
O4 -0.00072 -0.00074 -0.00082
O5 -0.00326 0.00138 0.00010
O6 0.00135 0.00098 0.00051
O7 -0.00076 0.00197 0.00000
O8 0.00029 0.00018 0.00032
O9 0.00045 -0.00031 0.00195
O10 0.00030 -0.00037 -0.00041
O11 -0.00073 0.00073 -0.00022
O12 0.00127 0.00190 -0.00274
O13 -0.00134 0.00014 -0.00186
O14 0.00343 0.00410 0.00205
O15 0.00036 0.00196 -0.00023
O16 -0.00047 -0.00113 0.00072
O17 0.00179 0.00268 -0.00119
O18 -0.00119 0.00111 0.00034
O19 0.00003 0.00434 -0.00075
O20 -0.00100 0.00226 -0.00126
O21 -0.00153 0.00649 0.00304
O22 0.00319 -0.00752 0.00647
O23 -0.00034 0.00408 0.00190
O24 -0.00689 -0.01408 0.01673
O25 -0.00272 -0.00021 -0.00214
O26 -0.00002 0.00192 -0.00069
O27 -0.01515 -0.00604 -0.00961
O28 0.00035 -0.00092 -0.00037
O29 -0.00111 0.00326 0.00119
O30 -0.00025 -0.00081 0.00215
O31 -0.00189 0.00015 0.00287
O32 0.00269 0.00231 0.00155
O33 0.00015 0.00251 -0.00252
O34 -0.00093 -0.00129 0.00051
O35 -0.00053 0.00046 -0.00086
O36 -0.00053 0.00067 -0.00046
K1 -0.00017 -0.00072 -0.00042
K2 -0.00007 -0.00069 -0.00071
V1 0.00121 0.00137 -0.00142
V2 -0.00204 -0.00364 -0.00139
V3 0.00156 -0.01395 -0.01273
V4 0.00068 -0.00020 0.00141
V5 -0.00044 -0.00510 0.00121
V6 0.00255 -0.01704 -0.00021
V7 0.00495 -0.03321 -0.00337
V8 0.00709 -0.00947 -0.00450
V9 0.00109 -0.02354 -0.01000
V10 0.00505 -0.00350 -0.00431
V11 0.00060 -0.00005 0.00111
V12 0.00017 0.00032 0.00191
Ag1 0.00050 0.08180 -0.00142
Ag2 -0.00164 0.00121 0.00213
Ag3 -0.00135 0.00115 0.00336
Ag4 -0.00002 -0.00082 0.00079
Au1 0.00015 -0.00044 0.00054
Au2 0.00521 0.00423 0.00458
Au3 -0.00091 0.00213 0.00086
Au4 0.00109 0.00035 0.00035
Tl1 0.00013 0.00061 0.00060
Tl2 -0.00158 0.00285 -0.00071

Ag1 moved by -0.00367 -0.00545 0.01349; energy -164522.895149
O1 0.00220 0.00108 0.00233
O2 -0.00175 -0.00091 -0.00015
O3 -0.00011 -0.00154 -0.00128
O4 -0.00031 -0.00039 -0.00069
O5 -0.00221 0.00136 -0.00378
O6 0.00141 0.00064 0.00010
O7 0.00075 0.00018 -0.00135
O8 -0.00042 -0.00079 -0.00073
O9 0.00234 -0.00090 -0.00202
O10 0.00073 -0.00071 -0.00091
O11 0.00025 0.00036 -0.00106
O12 -0.00091 -0.00415 0.01088
O13 -0.00160 -0.00123 0.00038
O14 0.00280 0.00212 0.00222
O15 0.00018 0.00243 0.00014
O16 0.00298 -0.00105 0.00201
O17 0.00158 0.00151 -0.00069
O18 -0.00082 0.00088 0.00102
O19 -0.00037 0.00111 0.00283
O20 -0.00066 0.00152 -0.00074
O21 0.00013 -0.00085 0.00489
O22 0.00289 -0.00780 0.00945
O23 0.00081 -0.00063 0.00140
O24 -0.00721 -0.01437 0.01385
O25 -0.00247 -0.00011 -0.00412
O26 -0.00060 0.00071 -0.00165
O27 0.00238 0.00178 -0.00007
O28 0.00051 -0.00103 -0.00039
O29 0.00000 -0.00131 0.00344
O30 0.00089 -0.00152 0.00197
O31 -0.00098 -0.00077 -0.00091
O32 0.00034 -0.00094 -0.00056
O33 0.00089 0.00077 -0.00261
O34 -0.00036 -0.00281 0.00142
O35 -0.00052 0.00096 -0.00079
O36 -0.00047 0.00015 -0.00112
K1 0.00034 -0.00049 0.00061
K2 0.00045 -0.00009 -0.00069
V1 0.00111 0.00301 0.00325
V2 -0.00337 -0.00158 0.00145
V3 -0.00713 0.01685 0.00348
V4 -0.00125 0.00058 0.00438
V5 0.00008 -0.00316 -0.00088
V6 0.00111 -0.01161 -0.00678
V7 0.00542 -0.01935 -0.00726
V8 -0.00185 0.00137 -0.00541
V9 -0.00112 0.00207 -0.00308
V10 -0.00194 0.01022 0.00439
V11 0.00088 0.00086 0.00435
V12 -0.00018 0.00160 0.00150
Ag1 0.00157 0.03096 -0.05131
Ag2 -0.00273 -0.00327 0.00570
Ag3 -0.00061 -0.00095 0.00534
Ag4 0.00011 -0.00068 0.00070
Au1 0.00033 -0.00009 -0.00010
Au2 0.01023 0.00192 0.00617
Au3 -0.00592 -0.00246 -0.00048
Au4 0.00111 0.00025 0.00035
Tl1 0.00023 -0.00015 0.00099
Tl2 0.00085 0.00053 0.00070

Ag1 moved by 0.00367 0.00545 -0.01349; energy -164522.895153
O1 0.00098 0.00268 -0.00122
O2 0.00283 0.00410 0.00298
O3 -0.00024 0.00080 0.00149
O4 0.00222 0.00042 0.00005
O5 -0.00357 0.00110 0.00141
O6 0.00149 0.00090 0.00090
O7 -0.00111 0.00131 0.00074
O8 0.00071 0.00056 0.00046
O9 0.00056 -0.00071 0.00307
O10 0.00009 -0.00017 0.00057
O11 -0.00130 0.00165 0.00042
O12 0.00128 0.00374 -0.01215
O13 0.00069 -0.00123 0.00022
O14 -0.00211 -0.00370 -0.00237
O15 0.00019 -0.00104 -0.00056
O16 -0.00063 -0.00160 0.00035
O17 0.00106 -0.00053 0.00072
O18 0.00027 -0.00095 0.00088
O19 0.00033 -0.00178 -0.00035
O20 -0.00197 0.00084 -0.00217
O21 0.00205 0.00221 -0.00413
O22 -0.00112 0.00718 -0.01038
O23 -0.00155 0.00200 -0.00025
O24 0.00656 0.01193 -0.01236
O25 -0.00303 -0.00142 0.00039
O26 0.00014 0.00175 -0.00058
O27 -0.00226 -0.00260 0.00025
O28 0.00186 -0.00116 0.00045
O29 0.00176 0.00102 -0.00519
O30 -0.00068 -0.00027 0.00163
O31 -0.00075 0.00006 0.00106
O32 0.00128 -0.00046 0.00003
O33 0.00080 -0.00195 0.00104
O34 0.00103 0.00240 -0.00305
O35 0.00107 -0.00116 0.00056
O36 -0.00070 0.00007 0.00001
K1 -0.00004 -0.00077 -0.00061
K2 0.00042 -0.00032 0.00024
V1 0.00151 -0.00031 -0.00186
V2 -0.00168 -0.00308 -0.00453
V3 0.00165 -0.02125 -0.00615
V4 -0.00161 -0.00224 0.00070
V5 0.00067 0.00076 0.00198
V6 -0.00579 0.01474 0.00588
V7 -0.00510 0.01899 0.00830
V8 0.00054 -0.00165 0.00211
V9 -0.00060 -0.00178 -0.00048
V10 0.00326 -0.01112 -0.00133
V11 0.00129 0.00181 -0.00197
V12 -0.00238 0.00477 -0.00211
Ag1 -0.00049 -0.02933 0.05214
Ag2 0.00280 0.00295 -0.00524
Ag3 -0.00010 0.00053 -0.00557
Ag4 0.00088 0.00002 0.00007
Au1 0.00018 -0.00029 0.00070
Au2 -0.00892 -0.00173 -0.00665
Au3 0.00603 0.00241 0.00144
Au4 0.00092 0.00013 0.00011
Tl1 -0.00037 0.00086 -0.00077
Tl2 -0.00133 -0.00001 -0.00126

Ag2 moved by 0.01500 0.00000 0.00000; energy -164522.895299
O1 0.00241 0.00348 -0.00176
O2 0.00096 0.00219 0.00169
O3 -0.00018 -0.00034 0.00032
O4 -0.00411 0.00042 -0.00133
O5 -0.00223 0.00249 -0.00184
O6 0.00052 0.00100 0.00031
O7 0.00049 0.00013 0.00040
O8 0.00034 0.00045 0.00020
O9 0.00222 0.00139 0.00080
O10 -0.00167 -0.00016 0.00030
O11 0.00125 0.01142 0.00553
O12 0.00027 0.00235 -0.00431
O13 -0.00018 -0.00108 0.00012
O14 0.00073 0.00017 0.00052
O15 0.01291 0.00367 0.00389
O16 0.00035 -0.00147 0.00075
O17 0.00363 0.00298 0.00067
O18 -0.00201 0.00059 0.00072
O19 0.00131 0.00011 0.00060
O20 -0.00217 0.00030 -0.00234
O21 0.00172 0.00032 0.00035
O22 0.00272 0.00028 -0.00606
O23 -0.00029 0.00085 0.00016
O24 -0.00007 -0.00026 0.00061
O25 -0.00378 -0.00124 0.00117
O26 0.00094 0.00226 -0.00033
O27 0.00031 0.00020 0.00033
O28 -0.00025 -0.00123 -0.00015
O29 0.00087 0.00031 0.00138
O30 -0.00026 -0.00081 0.00180
O31 -0.00076 0.00000 0.00083
O32 0.00108 -0.00035 0.00003
O33 0.00050 -0.00058 0.00018
O34 0.00046 -0.00012 -0.00076
O35 -0.00035 0.00004 0.00024
O36 -0.00068 -0.00071 -0.00667
K1 0.00034 -0.00069 0.00004
K2 0.00083 -0.00033 -0.00019
V1 0.00085 0.00093 -0.00018
V2 -0.00156 -0.01031 -0.00237
V3 -0.00620 -0.00230 0.00089
V4 0.01047 -0.02059 -0.00249
V5 -0.00683 0.01203 0.00569
V6 0.00117 -0.01157 -0.00673
V7 -0.00067 -0.00008 -0.00003
V8 -0.00041 -0.00061 0.00035
V9 -0.00160 -0.00067 -0.00236
V10 0.00125 -0.00116 0.00082
V11 0.00133 -0.00538 -0.00452
V12 0.00158 0.00356 -0.00168
Ag1 -0.00124 0.00152 -0.00300
Ag2 -0.03798 -0.00422 0.01128
Ag3 -0.00112 0.00081 -0.00053
Ag4 0.00039 -0.00015 0.00050
Au1 0.00051 -0.00024 0.00054
Au2 0.01025 0.00570 0.00037
Au3 0.00031 0.00024 0.00047
Au4 0.00566 0.00179 0.00509
Tl1 0.00543 0.00250 -0.00034
Tl2 0.00024 0.00020 0.00007

Ag2 moved by -0.01500 0.00000 0.00000; energy -164522.895300
O1 0.00077 0.00028 0.00287
O2 0.00015 0.00099 0.00115
O3 -0.00016 -0.00040 -0.00011
O4 0.00604 -0.00038 0.00070
O5 -0.00354 -0.00002 -0.00055
O6 0.00235 0.00052 0.00067
O7 -0.00085 0.00138 -0.00103
O8 -0.00004 -0.00068 -0.00047
O9 0.00067 -0.00304 0.00028
O10 0.00249 -0.00067 -0.00066
O11 -0.00152 -0.00954 -0.00596
O12 -0.00010 -0.00219 0.00417
O13 -0.00073 -0.00139 0.00046
O14 -0.00001 -0.00175 -0.00067
O15 -0.01226 -0.00157 -0.00388
O16 0.00195 -0.00119 0.00159
O17 -0.00102 -0.00201 -0.00064
O18 0.00147 -0.00066 0.00116
O19 -0.00138 -0.00076 0.00191
O20 -0.00043 0.00209 -0.00054
O21 0.00042 0.00105 0.00041
O22 -0.00080 -0.00150 0.00615
O23 -0.00043 0.00054 0.00101
O24 -0.00035 -0.00035 0.00036
O25 -0.00174 -0.00028 -0.00487
O26 -0.00140 0.00020 -0.00191
O27 0.00005 -0.00076 0.00016
O28 0.00261 -0.00097 0.00020
O29 0.00087 -0.00060 -0.00315
O30 0.00047 -0.00097 0.00180
O31 -0.00098 -0.00069 -0.00067
O32 0.00056 -0.00105 -0.00055
O33 0.00119 -0.00057 -0.00180
O34 0.00052 -0.00046 -0.00110
O35 0.00091 -0.00025 -0.00047
O36 -0.00067 0.00083 0.00554
K1 -0.00004 -0.00057 -0.00005
K2 0.00004 -0.00008 -0.00026
V1 0.00176 0.00175 0.00158
V2 -0.00346 0.00566 -0.00071
V3 0.00065 -0.00184 -0.00359
V4 -0.01321 0.01856 0.00745
V5 0.00754 -0.01451 -0.00464
V6 -0.00585 0.01473 0.00589
V7 0.00095 -0.00025 0.00112
V8 -0.00082 0.00028 -0.00364
V9 -0.00011 0.00094 -0.00121
V10 0.00010 0.00017 0.00224
V11 0.00080 0.00810 0.00691
V12 -0.00413 0.00280 0.00107
Ag1 0.00088 -0.00170 0.00243
Ag2 0.03793 0.00338 -0.01160
Ag3 0.00040 -0.00121 0.00019
Ag4 0.00060 -0.00050 0.00027
Au1 0.00000 -0.00014 0.00006
Au2 -0.00909 -0.00572 -0.00049
Au3 0.00000 -0.00024 0.00047
Au4 -0.00379 -0.00135 -0.00491
Tl1 -0.00552 -0.00172 0.00053
Tl2 -0.00071 0.00033 -0.00062

Ag2 moved by -0.00058 0.01499 0.00000; energy -164522.895057
O1 0.00229 0.00048 0.00256
O2 -0.00282 -0.00353 -0.00094
O3 -0.00044 -0.00174 0.00004
O4 0.00295 0.00004 -0.00006
O5 -0.00331 -0.00099 -0.00007
O6 0.00283 -0.00028 0.00081
O7 0.00003 -0.00355 0.00121
O8 -0.00048 -0.00126 -0.00067
O9 0.00380 -0.00565 -0.00311
O10 0.00178 0.00086 -0.00239
O11 -0.00033 -0.00215 -0.00257
O12 0.00465 0.00658 -0.01283
O13 -0.00057 -0.00181 0.00076
O14 0.00007 -0.00168 -0.00068
O15 0.01801 0.00524 0.00529
O16 0.00212 -0.00157 0.00172
O17 0.00335 -0.00318 -0.00246
O18 0.00018 -0.00010 0.00078
O19 0.00089 -0.00092 -0.00152
O20 -0.00251 -0.00133 -0.00275
O21 0.00179 -0.00225 0.00224
O22 0.00136 0.00083 -0.00059
O23 0.00025 0.00006 0.00121
O24 -0.00025 -0.00090 0.00057
O25 -0.00159 -0.00008 -0.00423
O26 -0.00127 -0.00025 -0.00275
O27 0.00016 -0.00003 0.00008
O28 0.00272 -0.00043 0.00058
O29 0.00107 -0.00049 -0.00207
O30 0.00007 -0.00107 0.00167
O31 -0.00048 -0.00133 -0.00060
O32 0.00083 -0.00100 -0.00076
O33 0.00163 -0.00112 -0.00191
O34 0.00048 -0.00018 -0.00073
O35 0.00049 0.00025 -0.00007
O36 -0.00219 -0.00184 0.00182
K1 0.00060 -0.00022 0.00059
K2 0.00070 0.00051 -0.00031
V1 0.00204 0.00516 0.00069
V2 -0.00787 0.01513 -0.00091
V3 -0.00699 0.02964 0.00368
V4 -0.00935 0.00857 0.00576
V5 -0.00248 0.02423 0.01101
V6 -0.00755 0.00568 0.00657
V7 0.00078 0.00140 0.00038
V8 -0.00213 0.00226 -0.00401
V9 -0.00086 -0.00004 0.00030
V10 0.00074 0.00042 0.00135
V11 -0.00245 0.01183 0.01318
V12 -0.00329 0.00259 0.00069
Ag1 0.00101 -0.00151 -0.00386
Ag2 -0.00269 -0.07015 -0.00610
Ag3 0.00106 -0.00122 -0.00175
Ag4 0.00076 -0.00030 0.00054
Au1 0.00025 -0.00020 0.00060
Au2 0.00245 -0.00246 -0.00111
Au3 0.00010 -0.00022 0.00034
Au4 -0.00328 -0.00354 -0.00393
Tl1 0.00129 -0.00119 -0.00043
Tl2 -0.00044 0.00006 -0.00077

Ag2 moved by 0.00058 -0.01499 0.00000; energy -164522.895060
O1 0.00086 0.00327 -0.00142
O2 0.00390 0.00674 0.00378
O3 0.00008 0.00098 0.00017
O4 -0.00103 -0.00002 -0.00057
O5 -0.00247 0.00344 -0.00230
O6 0.00006 0.00181 0.00019
O7 -0.00041 0.00504 -0.00185
O8 0.00076 0.00103 0.00038
O9 -0.00084 0.00405 0.00416
O10 -0.00116 -0.00147 0.00178
O11 -0.00053 0.00411 0.00193
O12 -0.00486 -0.00817 0.01384
O13 -0.00034 -0.00065 -0.00017
O14 0.00065 0.00011 0.00053
O15 -0.01658 -0.00286 -0.00498
O16 0.00018 -0.00108 0.00063
O17 -0.00073 0.00413 0.00243
O18 -0.00071 0.00004 0.00113
O19 -0.00096 0.00026 0.00400
O20 -0.00006 0.00372 -0.00011
O21 0.00034 0.00362 -0.00144
O22 0.00075 -0.00219 0.00021
O23 -0.00098 0.00134 -0.00004
O24 -0.00018 0.00031 0.00040
O25 -0.00392 -0.00145 0.00048
O26 0.00079 0.00271 0.00052
O27 0.00020 -0.00053 0.00041
O28 -0.00032 -0.00175 -0.00051
O29 0.00067 0.00020 0.00031
O30 0.00015 -0.00072 0.00193
O31 -0.00126 0.00065 0.00078
O32 0.00080 -0.00039 0.00025
O33 0.00006 -0.00004 0.00030
O34 0.00051 -0.00041 -0.00112
O35 0.00007 -0.00047 -0.00017
O36 0.00108 0.00198 -0.00312
K1 -0.00031 -0.00104 -0.00060
K2 0.00017 -0.00092 -0.00014
V1 0.00060 -0.00243 0.00069
V2 0.00272 -0.01950 -0.00225
V3 0.00151 -0.03442 -0.00634
V4 0.00656 -0.01020 -0.00069
V5 0.00328 -0.02642 -0.00977
V6 0.00281 -0.00270 -0.00740
V7 -0.00050 -0.00173 0.00070
V8 0.00091 -0.00259 0.00071
V9 -0.00085 0.00031 -0.00387
V10 0.00060 -0.00140 0.00166
V11 0.00464 -0.00909 -0.01095
V12 0.00071 0.00378 -0.00128
Ag1 -0.00141 0.00138 0.00332
Ag2 0.00203 0.07030 0.00521
Ag3 -0.00174 0.00079 0.00137
Ag4 0.00023 -0.00035 0.00023
Au1 0.00026 -0.00018 -0.00001
Au2 -0.00084 0.00269 0.00085
Au3 0.00020 0.00022 0.00061
Au4 0.00529 0.00387 0.00435
Tl1 -0.00143 0.00188 0.00065
Tl2 -0.00003 0.00047 0.00022

Ag2 moved by -0.00367 -0.00545 0.01349; energy -164522.895129
O1 0.00073 0.00218 0.00032
O2 0.00329 0.00486 0.00385
O3 0.00011 0.00099 0.00047
O4 0.00285 0.00032 0.00045
O5 -0.00262 0.00254 -0.00226
O6 0.00048 0.00158 0.00063
O7 -0.00078 0.00199 0.00088
O8 0.00063 0.00034 0.00033
O9 0.00036 -0.00234 0.00500
O10 -0.00125 -0.00183 0.00543
O11 -0.00107 0.00071 0.00061
O12 -0.00562 -0.00912 0.01289
O13 -0.00024 -0.00066 -0.00159
O14 0.00016 -0.00137 -0.00056
O15 -0.00142 -0.00049 -0.00275
O16 0.00037 -0.00125 0.00065
O17 0.00032 -0.00110 0.00439
O18 0.00102 -0.00078 0.00114
O19 -0.00028 -0.00124 0.00052
O20 -0.00120 0.00146 -0.00141
O21 0.00092 0.00203 -0.00128
O22 -0.00498 -0.00145 0.00835
O23 -0.00114 0.00182 0.00002
O24 -0.00016 -0.00027 -0.00011
O25 -0.00183 -0.00144 -0.00013
O26 -0.00234 -0.00099 -0.00279
O27 0.00007 -0.00136 -0.00111
O28 0.00014 -0.00140 -0.00027
O29 0.00151 -0.00024 -0.00338
O30 0.00005 -0.00097 0.00152
O31 -0.00023 -0.00106 -0.00082
O32 0.00026 -0.00140 -0.00085
O33 0.00175 -0.00071 -0.00329
O34 0.00072 -0.00052 -0.00153
O35 0.00091 -0.00043 -0.00044
O36 -0.00328 -0.00483 0.01442
K1 0.00018 -0.00055 -0.00048
K2 0.00021 -0.00045 -0.00028
V1 0.00127 -0.00029 -0.00034
V2 0.00116 -0.01444 -0.00782
V3 0.00211 -0.02132 -0.01001
V4 -0.00268 -0.00011 -0.00124
V5 0.00116 -0.00150 -0.00143
V6 -0.00532 0.01450 0.00299
V7 -0.00008 -0.00081 0.00333
V8 0.00077 -0.00199 0.00021
V9 -0.00096 0.00192 0.00043
V10 -0.00018 0.00004 0.00451
V11 -0.00342 0.02153 0.00710
V12 -0.00113 0.00422 0.00133
Ag1 -0.00054 -0.00167 0.00655
Ag2 0.02176 0.02251 -0.05295
Ag3 -0.00266 -0.00313 0.00425
Ag4 0.00060 -0.00027 0.00124
Au1 0.00020 -0.00016 0.00046
Au2 -0.00888 -0.00382 -0.00068
Au3 0.00019 0.00009 0.00061
Au4 0.00952 0.00191 0.00573
Tl1 -0.00170 0.00035 -0.00138
Tl2 0.00020 -0.00008 0.00062

Ag2 moved by 0.00367 0.00545 -0.01349; energy -164522.895119
O1 0.00244 0.00156 0.00084
O2 -0.00222 -0.00167 -0.00102
O3 -0.00046 -0.00175 -0.00027
O4 -0.00091 -0.00029 -0.00108
O5 -0.00316 -0.00008 -0.00013
O6 0.00240 -0.00006 0.00036
O7 0.00041 -0.00053 -0.00147
O8 -0.00035 -0.00058 -0.00061
O9 0.00255 0.00070 -0.00391
O10 0.00180 0.00143 -0.00604
O11 -0.00002 0.00128 -0.00126
O12 0.00554 0.00777 -0.01247
O13 -0.00067 -0.00181 0.00217
O14 0.00057 -0.00020 0.00042
O15 0.00151 0.00161 0.00224
O16 0.00194 -0.00141 0.00170
O17 0.00234 0.00208 -0.00434
O18 -0.00156 0.00071 0.00075
O19 0.00024 0.00058 0.00194
O20 -0.00144 0.00092 -0.00150
O21 0.00123 -0.00070 0.00209
O22 0.00656 0.00037 -0.00828
O23 0.00041 -0.00042 0.00115
O24 -0.00027 -0.00031 0.00108
O25 -0.00367 -0.00007 -0.00362
O26 0.00185 0.00345 0.00053
O27 0.00030 0.00079 0.00159
O28 0.00223 -0.00079 0.00033
O29 0.00024 -0.00005 0.00162
O30 0.00017 -0.00082 0.00208
O31 -0.00150 0.00035 0.00098
O32 0.00137 0.00000 0.00032
O33 -0.00003 -0.00042 0.00161
O34 0.00026 -0.00007 -0.00033
O35 -0.00036 0.00023 0.00021
O36 0.00251 0.00434 -0.01704
K1 0.00012 -0.00071 0.00048
K2 0.00066 0.00005 -0.00017
V1 0.00136 0.00302 0.00173
V2 -0.00623 0.00985 0.00477
V3 -0.00756 0.01700 0.00718
V4 -0.00024 -0.00150 0.00632
V5 -0.00041 -0.00094 0.00251
V6 0.00064 -0.01136 -0.00389
V7 0.00036 0.00047 -0.00223
V8 -0.00200 0.00167 -0.00352
V9 -0.00075 -0.00163 -0.00396
V10 0.00152 -0.00102 -0.00146
V11 0.00562 -0.01899 -0.00467
V12 -0.00144 0.00214 -0.00191
Ag1 0.00015 0.00146 -0.00696
Ag2 -0.02017 -0.02107 0.05455
Ag3 0.00202 0.00280 -0.00471
Ag4 0.00038 -0.00038 -0.00047
Au1 0.00031 -0.00022 0.00013
Au2 0.01018 0.00392 0.00043
Au3 0.00011 -0.00009 0.00034
Au4 -0.00777 -0.00152 -0.00547
Tl1 0.00154 0.00036 0.00160
Tl2 -0.00066 0.00060 -0.00116

Ag3 moved by 0.01500 0.00000 0.00000; energy -164522.895327
O1 0.00182 0.00200 0.00023
O2 0.00127 0.00279 0.00208
O3 0.01164 0.00406 0.00512
O4 0.00038 -0.00008 -0.00062
O5 -0.00156 0.00418 -0.00090
O6 -0.00061 0.00129 0.00054
O7 0.00137 0.00128 -0.00165
O8 -0.00127 -0.00144 -0.00108
O9 0.00228 -0.00136 0.00055
O10 0.00022 0.00150 -0.00345
O11 -0.00036 0.00088 -0.00052
O12 0.00009 0.00021 0.00014
O13 -0.00151 -0.00163 0.00308
O14 0.00157 0.00037 0.00065
O15 0.00047 0.00098 0.00001
O16 -0.00018 -0.00148 0.00113
O17 0.00155 0.00078 0.00252
O18 -0.00083 -0.00017 0.00045
O19 0.00001 -0.00007 0.00194
O20 -0.00131 0.00142 -0.00135
O21 0.00076 0.00066 0.00122
O22 0.00105 -0.00082 -0.00015
O23 -0.00108 0.00095 0.00098
O24 -0.00125 -0.00002 -0.00114
O25 -0.00174 0.00064 -0.00373
O26 0.00012 0.00174 -0.00095
O27 0.00022 -0.00042 0.00032
O28 -0.00333 -0.00070 -0.00105
O29 0.00197 0.00115 -0.00155
O30 -0.00094 -0.00068 0.00153
O31 0.00021 -0.00118 0.00128
O32 0.00094 -0.00022 0.00012
O33 0.00170 0.00161 -0.00099
O34 -0.00167 -0.00038 0.00073
O35 0.00233 0.01009 0.00350
O36 -0.00059 0.00050 -0.00459
K1 0.00064 -0.00076 -0.00001
K2 0.00060 -0.00022 -0.00009
V1 -0.00427 0.01338 0.00484
V2 0.00120 -0.01483 -0.00782
V3 -0.00382 -0.00220 -0.00190
V4 -0.00147 -0.00072 0.00438
V5 -0.00037 -0.00206 0.00035
V6 -0.00163 0.00121 -0.00103
V7 0.00058 -0.00664 -0.00425
V8 0.00237 0.00020 -0.00274
V9 -0.00149 0.00008 -0.00268
V10 0.00139 -0.01008 0.00071
V11 -0.00273 0.00224 0.00342
V12 0.00865 -0.01580 -0.00442
Ag1 -0.00098 0.00087 -0.00039
Ag2 -0.00075 0.00116 -0.00195
Ag3 -0.03400 -0.00298 -0.00161
Ag4 0.00019 -0.00011 0.00054
Au1 0.00045 -0.00027 0.00030
Au2 0.00090 0.00029 -0.00015
Au3 0.00629 0.00152 0.00712
Au4 0.00841 0.00521 0.00091
Tl1 0.00214 0.00042 0.00315
Tl2 0.00394 0.00172 -0.00105

Ag3 moved by -0.01500 0.00000 0.00000; energy -164522.895338
O1 0.00135 0.00174 0.00091
O2 -0.00016 0.00040 0.00076
O3 -0.01177 -0.00412 -0.00447
O4 0.00152 0.00011 -0.00002
O5 -0.00425 -0.00176 -0.00148
O6 0.00349 0.00024 0.00043
O7 -0.00176 0.00021 0.00109
O8 0.00159 0.00124 0.00082
O9 0.00060 -0.00026 0.00054
O10 0.00031 -0.00222 0.00355
O11 -0.00068 0.00113 -0.00012
O12 0.00000 -0.00001 -0.00023
O13 0.00059 -0.00082 -0.00249
O14 -0.00084 -0.00195 -0.00080
O15 -0.00009 0.00042 -0.00043
O16 0.00248 -0.00119 0.00121
O17 0.00108 0.00018 -0.00247
O18 0.00028 0.00011 0.00145
O19 -0.00006 -0.00057 0.00052
O20 -0.00132 0.00096 -0.00155
O21 0.00138 0.00070 -0.00046
O22 0.00123 -0.00063 -0.00034
O23 0.00037 0.00044 0.00020
O24 0.00070 -0.00060 0.00216
O25 -0.00376 -0.00215 -0.00001
O26 -0.00058 0.00071 -0.00128
O27 0.00016 -0.00014 0.00017
O28 0.00574 -0.00146 0.00112
O29 -0.00021 -0.00142 -0.00026
O30 0.00113 -0.00112 0.00206
O31 -0.00195 0.00051 -0.00115
O32 0.00070 -0.00118 -0.00064
O33 0.00000 -0.00278 -0.00065
O34 0.00267 -0.00012 -0.00263
O35 -0.00103 -0.01043 -0.00360
O36 -0.00051 -0.00032 0.00344
K1 -0.00034 -0.00050 0.00001
K2 0.00027 -0.00019 -0.00037
V1 0.00689 -0.01074 -0.00351
V2 -0.00626 0.01029 0.00479
V3 -0.00168 -0.00209 -0.00083
V4 -0.00138 -0.00094 0.00070
V5 0.00111 -0.00037 0.00072
V6 -0.00303 0.00186 0.00013
V7 -0.00034 0.00634 0.00536
V8 -0.00360 -0.00053 -0.00057
V9 -0.00023 0.00019 -0.00085
V10 -0.00003 0.00912 0.00234
V11 0.00485 0.00056 -0.00100
V12 -0.01114 0.02181 0.00373
Ag1 0.00059 -0.00104 -0.00017
Ag2 0.00077 -0.00158 0.00256
Ag3 0.03317 0.00205 0.00058
Ag4 0.00080 -0.00055 0.00023
Au1 0.00006 -0.00011 0.00029
Au2 0.00072 -0.00010 -0.00011
Au3 -0.00626 -0.00145 -0.00657
Au4 -0.00667 -0.00498 -0.00036
Tl1 -0.00227 0.00030 -0.00287
Tl2 -0.00437 -0.00115 0.00047

Ag3 moved by -0.00058 0.01499 0.00000; energy -164522.895086
O1 0.00158 0.00134 0.00054
O2 0.00015 0.00073 0.00078
O3 0.01662 0.00599 0.00762
O4 0.00172 -0.00020 -0.00004
O5 -0.00080 -0.00167 -0.00303
O6 0.00192 0.00088 0.00020
O7 0.00110 0.00046 -0.00393
O8 -0.00220 -0.00329 -0.00184
O9 0.00225 -0.00398 0.00210
O10 0.00060 0.00096 -0.00042
O11 0.00025 0.00040 0.00010
O12 0.00005 -0.00051 -0.00016
O13 0.00074 -0.00067 -0.00183
O14 -0.00078 -0.00257 -0.00150
O15 0.00008 0.00101 -0.00046
O16 0.00254 -0.00067 0.00167
O17 0.00147 0.00033 -0.00125
O18 -0.00018 -0.00012 0.00115
O19 0.00044 -0.00135 0.00099
O20 -0.00150 0.00093 -0.00198
O21 0.00202 0.00026 -0.00113
O22 0.00123 -0.00070 -0.00004
O23 -0.00011 0.00110 0.00069
O24 -0.00117 -0.00236 0.00176
O25 -0.00188 -0.00235 0.00021
O26 -0.00312 -0.00307 -0.00327
O27 -0.00009 -0.00182 0.00054
O28 0.00334 -0.00115 0.00047
O29 0.00017 -0.00217 0.00058
O30 0.00127 -0.00211 0.00230
O31 -0.00051 -0.00529 0.00201
O32 0.00040 -0.00198 -0.00082
O33 0.00278 -0.00563 -0.00347
O34 0.00004 0.00170 -0.00493
O35 0.00054 -0.00327 -0.00135
O36 0.00330 0.00523 -0.01352
K1 0.00048 0.00013 -0.00009
K2 0.00076 -0.00010 0.00028
V1 -0.00109 0.02437 0.00978
V2 -0.00682 0.00036 0.00440
V3 -0.00226 -0.00043 -0.00098
V4 -0.00294 0.00211 0.00078
V5 0.00053 -0.00172 0.00322
V6 -0.00263 0.00266 -0.00083
V7 -0.00375 0.01059 0.01105
V8 -0.00248 -0.00084 -0.00038
V9 0.00007 0.00427 -0.00243
V10 -0.00408 0.01730 0.00122
V11 -0.00257 0.03216 0.00569
V12 -0.00870 0.01291 0.00227
Ag1 0.00089 -0.00143 -0.00135
Ag2 0.00103 -0.00121 -0.00301
Ag3 -0.00191 -0.06623 -0.00399
Ag4 0.00116 -0.00038 0.00103
Au1 0.00013 -0.00003 0.00023
Au2 0.00074 -0.00007 -0.00028
Au3 -0.00404 -0.00422 -0.00365
Au4 0.00215 -0.00212 -0.00052
Tl1 0.00016 -0.00149 -0.00004
Tl2 0.00089 -0.00094 -0.00110

Ag3 moved by 0.00058 -0.01499 0.00000; energy -164522.895089
O1 0.00159 0.00240 0.00060
O2 0.00096 0.00247 0.00206
O3 -0.01594 -0.00578 -0.00660
O4 0.00018 0.00023 -0.00061
O5 -0.00498 0.00410 0.00062
O6 0.00097 0.00066 0.00079
O7 -0.00148 0.00101 0.00336
O8 0.00255 0.00311 0.00160
O9 0.00062 0.00237 -0.00098
O10 0.00009 -0.00177 0.00016
O11 -0.00130 0.00161 -0.00076
O12 0.00005 0.00072 0.00006
O13 -0.00165 -0.00179 0.00239
O14 0.00150 0.00100 0.00135
O15 0.00029 0.00040 0.00005
O16 -0.00020 -0.00197 0.00069
O17 0.00116 0.00064 0.00133
O18 -0.00035 0.00006 0.00076
O19 -0.00049 0.00072 0.00150
O20 -0.00112 0.00145 -0.00092
O21 0.00012 0.00110 0.00189
O22 0.00104 -0.00074 -0.00044
O23 -0.00061 0.00029 0.00049
O24 0.00081 0.00170 -0.00099
O25 -0.00366 0.00084 -0.00395
O26 0.00264 0.00554 0.00104
O27 0.00045 0.00124 -0.00005
O28 -0.00096 -0.00104 -0.00041
O29 0.00158 0.00187 -0.00236
O30 -0.00108 0.00032 0.00130
O31 -0.00124 0.00456 -0.00188
O32 0.00123 0.00057 0.00029
O33 -0.00102 0.00451 0.00179
O34 0.00065 -0.00199 0.00274
O35 0.00020 0.00302 0.00111
O36 -0.00475 -0.00669 0.01351
K1 -0.00019 -0.00139 0.00009
K2 0.00011 -0.00031 -0.00074
V1 0.00375 -0.02153 -0.00828
V2 0.00173 -0.00512 -0.00744
V3 -0.00324 -0.00386 -0.00176
V4 0.00010 -0.00379 0.00430
V5 0.00022 -0.00071 -0.00215
V6 -0.00204 0.00042 -0.00011
V7 0.00406 -0.01090 -0.01010
V8 0.00122 0.00053 -0.00292
V9 -0.00176 -0.00396 -0.00111
V10 0.00536 -0.01800 0.00175
V11 0.00474 -0.02997 -0.00322
V12 0.00622 -0.00655 -0.00287
Ag1 -0.00126 0.00125 0.00076
Ag2 -0.00105 0.00083 0.00364
Ag3 0.00057 0.06641 0.00220
Ag4 -0.00018 -0.00027 -0.00026
Au1 0.00038 -0.00035 0.00036
Au2 0.00087 0.00025 0.00002
Au3 0.00433 0.00416 0.00456
Au4 -0.00013 0.00255 0.00100
Tl1 -0.00031 0.00221 0.00025
Tl2 -0.00135 0.00146 0.00055

Ag3 moved by -0.00367 -0.00545 0.01349; energy -164522.895209
O1 0.00187 0.00251 -0.00141
O2 0.00001 0.00066 0.00085
O3 -0.00008 0.00046 -0.00090
O4 0.00045 0.00009 -0.00064
O5 -0.00406 -0.00066 0.00346
O6 0.00267 0.00007 0.00055
O7 -0.00042 0.00014 -0.00109
O8 0.00022 0.00003 -0.00015
O9 0.00144 0.00051 -0.00079
O10 -0.00258 -0.00253 0.00528
O11 -0.00127 0.00217 -0.00063
O12 0.00013 -0.00001 -0.00075
O13 0.00043 -0.00174 0.00181
O14 -0.00201 -0.00319 -0.00157
O15 0.00049 -0.00085 -0.00157
O16 0.00027 -0.00162 0.00098
O17 0.00172 0.00055 -0.00256
O18 -0.00070 -0.00025 0.00043
O19 0.00069 -0.00068 -0.00011
O20 -0.00198 0.00061 -0.00214
O21 0.00195 0.00051 -0.00194
O22 0.00132 -0.00085 -0.00085
O23 0.00027 0.00005 0.00020
O24 -0.00044 -0.00515 0.00925
O25 -0.00392 -0.00069 -0.00159
O26 0.00211 0.00396 0.00119
O27 0.00039 0.00142 0.00049
O28 0.00304 -0.00079 0.00087
O29 0.00119 0.00074 -0.00192
O30 -0.00035 -0.00012 0.00186
O31 -0.00120 0.00135 0.00134
O32 0.00142 -0.00021 0.00026
O33 -0.00022 -0.00212 0.00386
O34 0.00095 -0.00265 0.00515
O35 0.00049 -0.00121 0.00063
O36 -0.00596 -0.00694 0.01247
K1 -0.00005 -0.00080 -0.00015
K2 0.00059 -0.00005 0.00031
V1 0.00167 0.00157 -0.00077
V2 -0.00551 0.00985 0.00184
V3 -0.00275 -0.00239 0.00153
V4 -0.00044 -0.00258 0.00393
V5 0.00037 0.00081 0.00350
V6 -0.00302 0.00208 0.00253
V7 -0.00424 0.01804 0.00513
V8 -0.00076 0.00104 0.00011
V9 -0.00088 -0.00195 -0.00246
V10 0.00372 -0.01242 -0.00447
V11 0.00601 -0.01803 -0.00761
V12 -0.00251 0.00459 -0.00394
Ag1 -0.00233 -0.00305 0.00368
Ag2 -0.00051 -0.00162 0.00597
Ag3 0.00860 0.02257 -0.04424
Ag4 0.00078 0.00006 -0.00087
Au1 0.00026 -0.00029 0.00046
Au2 0.00088 0.00022 -0.00006
Au3 0.00898 0.00162 0.00626
Au4 -0.00664 -0.00338 -0.00057
Tl1 0.00085 0.00057 0.00108
Tl2 -0.00141 0.00000 -0.00147

Ag3 moved by 0.00367 0.00545 -0.01349; energy -164522.895211
O1 0.00131 0.00123 0.00255
O2 0.00110 0.00253 0.00200
O3 -0.00052 -0.00145 0.00092
O4 0.00145 -0.00007 0.00000
O5 -0.00172 0.00311 -0.00582
O6 0.00021 0.00146 0.00043
O7 0.00005 0.00134 0.00049
O8 0.00006 -0.00026 -0.00012
O9 0.00144 -0.00217 0.00194
O10 0.00286 0.00191 -0.00520
O11 0.00022 -0.00016 -0.00002
O12 -0.00005 0.00022 0.00066
O13 -0.00134 -0.00071 -0.00126
O14 0.00272 0.00162 0.00141
O15 -0.00012 0.00225 0.00116
O16 0.00204 -0.00104 0.00136
O17 0.00092 0.00042 0.00262
O18 0.00018 0.00019 0.00148
O19 -0.00074 0.00003 0.00257
O20 -0.00066 0.00177 -0.00077
O21 0.00021 0.00086 0.00265
O22 0.00097 -0.00060 0.00036
O23 -0.00100 0.00135 0.00098
O24 0.00024 0.00403 -0.00930
O25 -0.00159 -0.00084 -0.00212
O26 -0.00260 -0.00150 -0.00343
O27 -0.00003 -0.00199 -0.00001
O28 -0.00062 -0.00139 -0.00081
O29 0.00056 -0.00103 0.00012
O30 0.00055 -0.00168 0.00173
O31 -0.00052 -0.00207 -0.00118
O32 0.00021 -0.00121 -0.00079
O33 0.00194 0.00097 -0.00549
O34 -0.00030 0.00253 -0.00723
O35 0.00005 0.00098 -0.00088
O36 0.00462 0.00567 -0.01304
K1 0.00035 -0.00045 0.00014
K2 0.00028 -0.00036 -0.00076
V1 0.00096 0.00111 0.00214
V2 0.00045 -0.01445 -0.00492
V3 -0.00274 -0.00189 -0.00427
V4 -0.00242 0.00094 0.00114
V5 0.00038 -0.00323 -0.00239
V6 -0.00166 0.00101 -0.00344
V7 0.00455 -0.01850 -0.00399
V8 -0.00048 -0.00136 -0.00340
V9 -0.00082 0.00226 -0.00108
V10 -0.00239 0.01150 0.00754
V11 -0.00379 0.02065 0.00991
V12 -0.00012 0.00183 0.00335
Ag1 0.00200 0.00296 -0.00436
Ag2 0.00050 0.00118 -0.00525
Ag3 -0.00773 -0.02127 0.04457
Ag4 0.00020 -0.00073 0.00164
Au1 0.00025 -0.00010 0.00014
Au2 0.00073 -0.00004 -0.00020
Au3 -0.00898 -0.00163 -0.00549
Au4 0.00843 0.00369 0.00104
Tl1 -0.00100 0.00014 -0.00088
Tl2 0.00093 0.00052 0.00093

Ag4 moved by 0.01500 0.00000 0.00000; energy -164522.895227
O1 0.00034 0.00200 -0.00089
O2 0.00066 0.00174 0.00170
O3 -0.00033 -0.00035 0.00002
O4 0.00070 0.00005 -0.00026
O5 -0.00279 0.00214 -0.00162
O6 0.00155 0.00080 0.00068
O7 -0.00041 0.00119 -0.00091
O8 -0.00016 -0.00021 -0.00019
O9 0.00052 -0.00030 -0.00089
O10 0.00070 0.00074 0.00037
O11 -0.00072 0.00102 -0.00045
O12 0.00000 0.00001 0.00003
O13 -0.00707 -0.00156 -0.00264
O14 -0.00632 -0.00413 -0.00612
O15 -0.00016 0.00054 -0.00053
O16 0.00556 -0.00942 0.00971
O17 0.00035 0.00082 0.00110
O18 0.00018 0.00082 0.00162
O19 -0.00194 0.00053 0.00176
O20 -0.00316 0.00012 -0.00227
O21 -0.00212 -0.00030 0.00191
O22 0.00074 0.00033 0.00023
O23 -0.00146 0.00143 0.00035
O24 0.00009 -0.00127 -0.00047
O25 -0.00560 -0.00168 -0.00162
O26 0.00404 -0.01533 0.01114
O27 -0.00022 -0.00023 0.00023
O28 -0.00339 0.00152 -0.00160
O29 0.00023 0.00183 -0.00093
O30 0.00222 -0.00070 0.00245
O31 -0.00127 0.00045 0.00006
O32 -0.00055 -0.00147 -0.00129
O33 -0.00219 -0.00188 -0.00384
O34 0.00116 0.00063 -0.00055
O35 -0.00149 0.00144 0.00019
O36 -0.00048 0.00017 0.00059
K1 -0.00003 0.00075 -0.00135
K2 -0.00084 0.00009 -0.00079
V1 0.00153 0.00100 0.00125
V2 -0.00245 -0.00344 -0.00218
V3 -0.00231 -0.00199 -0.00167
V4 -0.00064 -0.00090 0.00303
V5 0.00403 -0.00094 0.00145
V6 -0.00046 -0.00323 -0.00364
V7 0.02323 0.00694 0.00238
V8 0.01400 -0.00332 0.00727
V9 0.00182 -0.00072 -0.00148
V10 -0.00156 -0.00499 0.00141
V11 0.01415 0.00064 0.01212
V12 0.01945 0.00410 0.00067
Ag1 0.00003 0.00044 -0.00045
Ag2 -0.00010 0.00006 0.00049
Ag3 -0.00066 0.00046 0.00033
Ag4 -0.04808 0.01997 -0.02836
Au1 0.00568 0.01319 0.00781
Au2 0.00059 -0.00004 -0.00023
Au3 -0.00332 -0.00478 -0.00047
Au4 -0.00121 -0.00477 -0.00430
Tl1 -0.00006 0.00023 -0.00001
Tl2 -0.00002 -0.00018 -0.00031

Ag4 moved by -0.01500 0.00000 0.00000; energy -164522.895211
O1 0.00284 0.00175 0.00197
O2 0.00044 0.00144 0.00114
O3 -0.00002 -0.00039 0.00019
O4 0.00121 -0.00003 -0.00038
O5 -0.00300 0.00030 -0.00074
O6 0.00135 0.00073 0.00031
O7 0.00004 0.00030 0.00033
O8 0.00045 -0.00002 -0.00009
O9 0.00238 -0.00134 0.00203
O10 0.00011 -0.00162 -0.00070
O11 -0.00032 0.00098 -0.00020
O12 0.00008 0.00018 -0.00012
O13 0.00614 -0.00094 0.00330
O14 0.00726 0.00246 0.00554
O15 0.00052 0.00088 0.00012
O16 -0.00364 0.00742 -0.00797
O17 0.00228 0.00016 -0.00103
O18 -0.00071 -0.00088 0.00030
O19 0.00188 -0.00116 0.00072
O20 0.00054 0.00226 -0.00062
O21 0.00423 0.00164 -0.00112
O22 0.00153 -0.00175 -0.00071
O23 0.00073 -0.00002 0.00084
O24 -0.00048 0.00071 0.00141
O25 0.00013 0.00017 -0.00214
O26 -0.00436 0.01723 -0.01274
O27 0.00057 -0.00031 0.00026
O28 0.00558 -0.00369 0.00188
O29 0.00153 -0.00209 -0.00086
O30 -0.00202 -0.00106 0.00113
O31 -0.00044 -0.00115 0.00009
O32 0.00221 0.00010 0.00079
O33 0.00404 0.00071 0.00214
O34 -0.00017 -0.00122 -0.00131
O35 0.00205 -0.00165 -0.00043
O36 -0.00069 0.00009 -0.00165
K1 0.00034 -0.00203 0.00136
K2 0.00170 -0.00049 0.00035
V1 0.00109 0.00170 0.00012
V2 -0.00260 -0.00122 -0.00094
V3 -0.00316 -0.00226 -0.00108
V4 -0.00224 -0.00076 0.00208
V5 -0.00329 -0.00151 -0.00040
V6 -0.00420 0.00624 0.00269
V7 -0.02269 -0.00720 -0.00131
V8 -0.01509 0.00316 -0.01071
V9 -0.00355 0.00095 -0.00208
V10 0.00288 0.00404 0.00167
V11 -0.01222 0.00187 -0.00967
V12 -0.02231 0.00223 -0.00115
Ag1 -0.00041 -0.00060 -0.00014
Ag2 0.00010 -0.00046 0.00009
Ag3 -0.00005 -0.00085 -0.00067
Ag4 0.04924 -0.02020 0.02945
Au1 -0.00524 -0.01407 -0.00749
Au2 0.00102 0.00023 -0.00003
Au3 0.00360 0.00468 0.00141
Au4 0.00330 0.00523 0.00483
Tl1 -0.00008 0.00047 0.00023
Tl2 -0.00045 0.00071 -0.00024

Ag4 moved by -0.00058 0.01499 0.00000; energy -164522.894970
O1 0.00245 0.00154 0.00292
O2 0.00088 0.00184 0.00197
O3 0.00016 -0.00119 -0.00025
O4 0.00121 -0.00001 0.00012
O5 -0.00303 -0.00002 0.00025
O6 0.00121 0.00057 0.00038
O7 -0.00035 0.00129 -0.00091
O8 0.00024 -0.00003 0.00020
O9 0.00238 -0.00060 0.00179
O10 0.00058 -0.00142 -0.00049
O11 -0.00037 0.00074 -0.00027
O12 0.00005 0.00015 0.00020
O13 0.00250 0.00037 0.00003
O14 0.00386 0.00222 0.00112
O15 0.00025 0.00045 -0.00089
O16 -0.00975 0.01874 -0.02130
O17 0.00117 0.00089 -0.00103
O18 -0.00035 0.00006 0.00093
O19 -0.00035 0.00021 0.00112
O20 -0.00243 0.00202 -0.00259
O21 0.00214 0.00177 0.00125
O22 0.00130 -0.00199 -0.00086
O23 0.00054 -0.00009 0.00091
O24 -0.00054 0.00196 0.00082
O25 -0.00113 -0.00041 -0.00140
O26 -0.00030 0.03095 -0.01829
O27 0.00056 -0.00165 0.00051
O28 0.00048 -0.00183 0.00076
O29 0.00170 -0.00155 -0.00177
O30 0.00337 -0.00165 0.00209
O31 0.00029 -0.00116 0.00093
O32 0.00076 -0.00029 -0.00053
O33 0.00317 0.00138 -0.00093
O34 0.00135 -0.00573 -0.00251
O35 0.00058 -0.00004 -0.00027
O36 -0.00036 0.00307 -0.00022
K1 0.00147 0.00026 -0.00186
K2 0.00061 -0.00123 -0.00096
V1 0.00076 0.00237 0.00017
V2 -0.00205 -0.00082 -0.00133
V3 -0.00335 -0.00257 -0.00297
V4 -0.00177 -0.00025 0.00080
V5 0.00236 -0.00157 0.00244
V6 -0.00379 0.00246 0.00257
V7 -0.00375 -0.00722 -0.00131
V8 -0.01497 -0.00143 -0.00793
V9 -0.00121 0.00076 -0.00185
V10 -0.00594 0.01151 0.00014
V11 -0.01864 -0.00839 -0.00838
V12 -0.00521 0.00126 0.00032
Ag1 -0.00001 0.00040 -0.00042
Ag2 0.00018 -0.00018 0.00041
Ag3 -0.00011 -0.00028 0.00029
Ag4 0.02293 -0.08064 0.03912
Au1 0.01395 0.01704 0.01340
Au2 0.00099 0.00035 -0.00002
Au3 0.00374 0.01370 0.00027
Au4 0.00111 0.00172 0.00262
Tl1 -0.00045 0.00064 0.00077
Tl2 -0.00106 0.00160 -0.00005

Ag4 moved by 0.00058 -0.01499 0.00000; energy -164522.894976
O1 0.00073 0.00220 -0.00182
O2 0.00021 0.00134 0.00086
O3 -0.00051 0.00046 0.00046
O4 0.00071 0.00004 -0.00076
O5 -0.00275 0.00248 -0.00265
O6 0.00169 0.00097 0.00061
O7 -0.00001 0.00019 0.00033
O8 0.00005 -0.00021 -0.00048
O9 0.00049 -0.00108 -0.00061
O10 0.00024 0.00058 0.00017
O11 -0.00066 0.00127 -0.00037
O12 0.00004 0.00006 -0.00029
O13 -0.00343 -0.00286 0.00056
O14 -0.00311 -0.00380 -0.00124
O15 0.00012 0.00097 0.00048
O16 0.01093 -0.02043 0.02216
O17 0.00147 0.00007 0.00109
O18 -0.00018 -0.00012 0.00097
O19 0.00030 -0.00086 0.00135
O20 -0.00015 0.00035 -0.00025
O21 0.00000 -0.00042 -0.00050
O22 0.00098 0.00056 0.00039
O23 -0.00126 0.00152 0.00029
O24 0.00012 -0.00254 0.00015
O25 -0.00437 -0.00112 -0.00233
O26 0.00077 -0.02986 0.01771
O27 -0.00020 0.00109 -0.00003
O28 0.00182 -0.00036 -0.00070
O29 0.00002 0.00126 0.00002
O30 -0.00323 -0.00014 0.00150
O31 -0.00203 0.00045 -0.00079
O32 0.00088 -0.00112 0.00000
O33 -0.00145 -0.00253 -0.00077
O34 -0.00036 0.00520 0.00066
O35 -0.00002 -0.00015 0.00004
O36 -0.00084 -0.00280 -0.00087
K1 -0.00119 -0.00152 0.00188
K2 0.00026 0.00082 0.00051
V1 0.00188 0.00034 0.00121
V2 -0.00300 -0.00386 -0.00176
V3 -0.00212 -0.00168 0.00023
V4 -0.00111 -0.00139 0.00427
V5 -0.00165 -0.00088 -0.00138
V6 -0.00085 0.00063 -0.00354
V7 0.00397 0.00685 0.00243
V8 0.01380 0.00111 0.00463
V9 -0.00049 -0.00047 -0.00169
V10 0.00743 -0.01262 0.00299
V11 0.02081 0.01114 0.01068
V12 0.00272 0.00509 -0.00088
Ag1 -0.00036 -0.00057 -0.00017
Ag2 -0.00018 -0.00022 0.00018
Ag3 -0.00058 -0.00013 -0.00063
Ag4 -0.02094 0.08072 -0.03780
Au1 -0.01434 -0.01842 -0.01365
Au2 0.00062 -0.00017 -0.00024
Au3 -0.00339 -0.01301 0.00051
Au4 0.00087 -0.00131 -0.00203
Tl1 0.00030 0.00006 -0.00056
Tl2 0.00058 -0.00108 -0.00050

Ag4 moved by -0.00367 -0.00545 0.01349; energy -164522.894985
O1 0.00143 0.00316 -0.00293
O2 0.00025 0.00139 0.00015
O3 -0.00031 -0.00031 0.00017
O4 0.00070 0.00041 -0.00125
O5 -0.00311 0.00191 -0.00085
O6 0.00186 0.00064 0.00025
O7 -0.00006 0.00097 -0.00147
O8 0.00011 0.00012 -0.00077
O9 0.00116 0.00012 -0.00226
O10 0.00054 -0.00253 -0.00108
O11 -0.00059 0.00130 -0.00069
O12 0.00006 0.00031 -0.00074
O13 0.00031 -0.00311 0.00593
O14 0.00783 0.00216 0.00744
O15 0.00053 -0.00016 -0.00080
O16 0.01036 -0.02122 0.02309
O17 0.00151 0.00034 -0.00193
O18 -0.00023 -0.00111 0.00077
O19 0.00094 -0.00154 0.00189
O20 -0.00262 -0.00028 -0.00147
O21 0.00145 0.00080 -0.00209
O22 0.00152 -0.00174 -0.00061
O23 -0.00115 0.00162 0.00063
O24 -0.00020 0.00077 0.00200
O25 -0.00302 0.00012 -0.00374
O26 0.00131 -0.02948 0.02251
O27 0.00011 0.00042 0.00068
O28 0.00327 -0.00380 0.00535
O29 0.00062 -0.00068 0.00100
O30 -0.00064 -0.00008 0.00271
O31 -0.00251 0.00100 0.00042
O32 0.00219 0.00025 0.00120
O33 0.00080 -0.00239 0.00549
O34 0.00003 0.00352 0.00050
O35 0.00147 -0.00181 -0.00005
O36 -0.00091 -0.00105 0.00149
K1 -0.00178 -0.00358 0.00274
K2 0.00066 -0.00018 0.00474
V1 0.00137 0.00059 0.00178
V2 -0.00310 -0.00078 0.00077
V3 -0.00258 -0.00315 0.00269
V4 -0.00142 -0.00256 0.00672
V5 0.00136 0.00025 0.00238
V6 -0.00470 0.00665 0.00095
V7 -0.01848 -0.00383 -0.00765
V8 0.01244 0.00086 0.00202
V9 -0.00161 -0.00024 -0.00427
V10 0.00456 -0.00936 -0.00202
V11 0.02475 0.00575 0.00674
V12 -0.01575 0.00396 -0.00694
Ag1 -0.00034 -0.00075 -0.00004
Ag2 0.00007 -0.00014 0.00114
Ag3 -0.00022 0.00024 -0.00145
Ag4 -0.02104 0.05743 -0.07193
Au1 0.00071 0.00181 -0.00315
Au2 0.00094 0.00020 -0.00006
Au3 -0.00273 -0.01050 -0.00071
Au4 0.00231 0.00643 0.00520
Tl1 -0.00029 0.00069 0.00090
Tl2 -0.00012 0.00022 -0.00146

Ag4 moved by 0.00367 0.00545 -0.01349; energy -164522.894977
O1 0.00175 0.00058 0.00403
O2 0.00083 0.00180 0.00268
O3 -0.00004 -0.00041 0.00004
O4 0.00122 -0.00039 0.00061
O5 -0.00268 0.00054 -0.00150
O6 0.00102 0.00090 0.00074
O7 -0.00031 0.00053 0.00087
O8 0.00020 -0.00034 0.00050
O9 0.00171 -0.00177 0.00341
O10 0.00028 0.00165 0.00074
O11 -0.00044 0.00070 0.00004
O12 0.00003 -0.00012 0.00065
O13 -0.00127 0.00062 -0.00533
O14 -0.00673 -0.00390 -0.00801
O15 -0.00017 0.00157 0.00039
O16 -0.00939 0.01994 -0.02175
O17 0.00112 0.00064 0.00198
O18 -0.00031 0.00107 0.00114
O19 -0.00100 0.00090 0.00057
O20 -0.00002 0.00266 -0.00145
O21 0.00065 0.00054 0.00283
O22 0.00075 0.00030 0.00013
O23 0.00041 -0.00020 0.00056
O24 -0.00022 -0.00134 -0.00105
O25 -0.00246 -0.00164 0.00000
O26 -0.00043 0.03006 -0.02324
O27 0.00025 -0.00098 -0.00019
O28 -0.00126 0.00169 -0.00500
O29 0.00113 0.00041 -0.00279
O30 0.00086 -0.00171 0.00090
O31 0.00078 -0.00170 -0.00026
O32 -0.00053 -0.00164 -0.00171
O33 0.00092 0.00126 -0.00716
O34 0.00096 -0.00410 -0.00236
O35 -0.00090 0.00159 -0.00020
O36 -0.00026 0.00135 -0.00249
K1 0.00203 0.00226 -0.00268
K2 0.00021 -0.00022 -0.00530
V1 0.00125 0.00210 -0.00041
V2 -0.00193 -0.00388 -0.00387
V3 -0.00288 -0.00112 -0.00542
V4 -0.00147 0.00091 -0.00163
V5 -0.00060 -0.00269 -0.00129
V6 0.00006 -0.00362 -0.00187
V7 0.01898 0.00350 0.00886
V8 -0.01356 -0.00116 -0.00529
V9 -0.00011 0.00050 0.00071
V10 -0.00321 0.00836 0.00505
V11 -0.02250 -0.00319 -0.00449
V12 0.01304 0.00240 0.00630
Ag1 -0.00004 0.00059 -0.00054
Ag2 -0.00006 -0.00026 -0.00055
Ag3 -0.00048 -0.00064 0.00110
Ag4 0.02171 -0.05800 0.07205
Au1 -0.00010 -0.00204 0.00384
Au2 0.00068 -0.00001 -0.00020
Au3 0.00303 0.01074 0.00167
Au4 -0.00030 -0.00585 -0.00456
Tl1 0.00014 0.00002 -0.00069
Tl2 -0.00035 0.00030 0.00090

Au1 moved by 0.01500 0.00000 0.00000; energy -164522.894655
O1 0.00149 0.00333 -0.00067
O2 0.00021 0.00135 0.00118
O3 -0.00011 -0.00080 0.00003
O4 0.00169 0.00012 -0.00008
O5 -0.00488 0.00211 -0.00522
O6 0.00128 0.00077 0.00068
O7 -0.00235 0.00079 -0.00252
O8 -0.00015 -0.00038 -0.00020
O9 0.00118 -0.00095 0.00059
O10 0.00045 -0.00020 -0.00016
O11 -0.00049 0.00151 -0.00028
O12 -0.00026 0.00052 -0.00003
O13 -0.00147 0.00035 0.00096
O14 -0.00047 -0.00200 -0.00186
O15 -0.00080 0.00211 0.00224
O16 0.00230 -0.00021 0.00131
O17 -0.00113 0.00020 -0.00023
O18 -0.01011 0.00095 -0.00369
O19 -0.00178 -0.00326 -0.00272
O20 0.02513 -0.03831 0.02952
O21 0.00041 0.00109 0.00008
O22 -0.00036 0.00170 0.00031
O23 -0.00041 0.00138 0.00080
O24 -0.00061 -0.00009 0.00048
O25 -0.00363 -0.00064 -0.00068
O26 -0.00067 -0.00071 0.00007
O27 -0.00003 -0.00184 -0.00058
O28 0.00174 -0.00024 0.00085
O29 -0.00785 -0.00031 -0.00450
O30 0.02402 -0.02853 0.02791
O31 -0.00378 -0.00070 0.00065
O32 -0.00805 -0.00561 -0.00851
O33 -0.00078 0.00000 -0.00072
O34 -0.00132 0.00094 -0.00096
O35 -0.00018 0.00126 0.00062
O36 -0.00096 0.00027 -0.00045
K1 -0.00101 -0.00013 -0.00083
K2 0.00002 0.00142 -0.00133
V1 0.00230 0.00204 0.00147
V2 -0.00204 -0.00287 0.00011
V3 -0.00188 -0.00266 -0.00081
V4 -0.00220 -0.00146 0.00231
V5 0.02396 0.00485 0.01399
V6 0.02770 -0.00075 -0.00026
V7 0.00368 -0.00069 0.00147
V8 -0.00093 -0.00528 -0.00124
V9 0.02442 0.01053 0.00341
V10 0.03394 -0.00996 0.02087
V11 0.00374 0.00169 0.00106
V12 0.00053 -0.00049 -0.00385
Ag1 0.00037 0.00005 0.00000
Ag2 0.00026 -0.00019 0.00031
Ag3 -0.00016 -0.00031 -0.00016
Ag4 0.00600 0.01430 0.00827
Au1 -0.12413 0.05517 -0.07654
Au2 0.00059 -0.00044 -0.00022
Au3 -0.00003 -0.00077 0.00031
Au4 0.00076 -0.00022 0.00004
Tl1 -0.00120 -0.00020 -0.00172
Tl2 -0.00193 0.00046 -0.00084

Au1 moved by -0.01500 0.00000 0.00000; energy -164522.894651
O1 0.00169 0.00043 0.00182
O2 0.00089 0.00187 0.00168
O3 -0.00022 0.00005 0.00016
O4 0.00022 -0.00009 -0.00056
O5 -0.00095 0.00030 0.00299
O6 0.00158 0.00077 0.00031
O7 0.00197 0.00084 0.00166
O8 0.00048 0.00018 -0.00007
O9 0.00170 -0.00063 0.00047
O10 0.00036 -0.00070 -0.00018
O11 -0.00054 0.00048 -0.00038
O12 0.00035 -0.00031 -0.00006
O13 0.00054 -0.00283 -0.00036
O14 0.00112 0.00040 0.00168
O15 0.00123 -0.00085 -0.00281
O16 0.00004 -0.00252 0.00107
O17 0.00365 0.00073 0.00037
O18 0.00922 -0.00096 0.00546
O19 0.00124 0.00263 0.00545
O20 -0.02835 0.04242 -0.03463
O21 0.00168 0.00030 0.00073
O22 0.00259 -0.00307 -0.00077
O23 -0.00031 0.00001 0.00038
O24 0.00019 -0.00055 0.00049
O25 -0.00187 -0.00088 -0.00310
O26 0.00019 0.00321 -0.00230
O27 0.00036 0.00128 0.00110
O28 0.00064 -0.00197 -0.00083
O29 0.00982 0.00012 0.00250
O30 -0.02287 0.02465 -0.02195
O31 0.00217 0.00009 -0.00053
O32 0.01000 0.00438 0.00830
O33 0.00249 -0.00116 -0.00091
O34 0.00231 -0.00162 -0.00095
O35 0.00075 -0.00149 -0.00087
O36 -0.00019 -0.00009 -0.00069
K1 0.00132 -0.00115 0.00084
K2 0.00084 -0.00178 0.00083
V1 0.00023 0.00060 0.00002
V2 -0.00290 -0.00176 -0.00328
V3 -0.00362 -0.00168 -0.00194
V4 -0.00067 -0.00019 0.00280
V5 -0.02268 -0.00710 -0.01276
V6 -0.03157 0.00377 -0.00070
V7 -0.00334 0.00043 -0.00037
V8 -0.00031 0.00491 -0.00217
V9 -0.02664 -0.01053 -0.00715
V10 -0.03293 0.00882 -0.01776
V11 -0.00156 0.00099 0.00141
V12 -0.00313 0.00693 0.00332
Ag1 -0.00076 -0.00021 -0.00058
Ag2 -0.00025 -0.00020 0.00029
Ag3 -0.00055 -0.00008 -0.00019
Ag4 -0.00491 -0.01442 -0.00719
Au1 0.12407 -0.05573 0.07669
Au2 0.00103 0.00062 -0.00004
Au3 0.00036 0.00079 0.00065
Au4 0.00129 0.00062 0.00044
Tl1 0.00100 0.00091 0.00192
Tl2 0.00148 0.00005 0.00031

Au1 moved by -0.00058 0.01499 0.00000; energy -164522.894316
O1 0.00175 0.00133 0.00077
O2 0.00056 0.00151 0.00176
O3 -0.00040 -0.00017 0.00048
O4 0.00085 -0.00011 -0.00021
O5 -0.00152 0.00000 0.00126
O6 0.00171 0.00068 0.00095
O7 0.00106 0.00044 0.00192
O8 0.00043 -0.00002 0.00043
O9 0.00136 -0.00098 0.00112
O10 0.00046 -0.00056 0.00008
O11 -0.00056 0.00081 -0.00052
O12 0.00013 -0.00013 -0.00003
O13 0.00023 -0.00179 -0.00151
O14 0.00170 -0.00029 -0.00081
O15 0.00157 0.00329 0.00181
O16 0.00000 0.00014 -0.00103
O17 0.00329 -0.00013 0.00108
O18 0.00345 -0.00136 -0.00098
O19 0.00471 0.00138 0.00180
O20 -0.02163 0.07791 -0.04838
O21 0.00165 0.00001 0.00040
O22 0.00163 -0.00095 -0.00051
O23 -0.00019 -0.00076 0.00005
O24 -0.00008 -0.00069 0.00035
O25 -0.00253 -0.00060 -0.00187
O26 0.00110 0.00197 0.00022
O27 -0.00021 0.00133 0.00051
O28 0.00034 -0.00084 0.00060
O29 0.00719 0.00053 -0.00011
O30 -0.01910 0.06494 -0.03960
O31 -0.00042 0.00092 0.00157
O32 0.00628 0.00051 -0.00116
O33 0.00119 -0.00023 -0.00125
O34 0.00145 -0.00153 0.00001
O35 0.00033 -0.00103 -0.00043
O36 -0.00073 0.00051 -0.00044
K1 0.00051 -0.00125 -0.00082
K2 0.00209 0.00105 -0.00165
V1 0.00075 0.00139 -0.00137
V2 -0.00285 -0.00158 -0.00380
V3 -0.00297 -0.00144 -0.00199
V4 -0.00131 -0.00034 0.00210
V5 -0.02518 -0.00825 -0.01454
V6 -0.01075 0.00121 0.00106
V7 -0.00113 -0.00018 0.00082
V8 -0.00290 0.00754 -0.00182
V9 -0.00496 -0.00563 -0.00438
V10 -0.02445 0.00312 -0.01247
V11 0.00095 0.00067 0.00093
V12 -0.00194 0.00361 0.00257
Ag1 -0.00026 0.00017 -0.00010
Ag2 -0.00006 -0.00021 0.00031
Ag3 -0.00044 -0.00003 -0.00024
Ag4 0.01437 0.01792 0.01374
Au1 0.05988 -0.16687 0.10375
Au2 0.00098 0.00012 -0.00019
Au3 0.00028 0.00039 0.00081
Au4 0.00100 0.00017 0.00012
Tl1 0.00038 0.00010 -0.00004
Tl2 0.00096 0.00236 -0.00110

Au1 moved by 0.00058 -0.01499 0.00000; energy -164522.894329
O1 0.00143 0.00242 0.00039
O2 0.00054 0.00169 0.00109
O3 0.00006 -0.00057 -0.00028
O4 0.00104 0.00013 -0.00044
O5 -0.00430 0.00242 -0.00348
O6 0.00116 0.00086 0.00004
O7 -0.00143 0.00114 -0.00266
O8 -0.00011 -0.00018 -0.00069
O9 0.00152 -0.00061 -0.00006
O10 0.00035 -0.00032 -0.00042
O11 -0.00048 0.00119 -0.00013
O12 -0.00004 0.00033 -0.00006
O13 -0.00117 -0.00064 0.00206
O14 -0.00100 -0.00129 0.00067
O15 -0.00112 -0.00205 -0.00228
O16 0.00231 -0.00278 0.00334
O17 -0.00067 0.00107 -0.00097
O18 -0.00398 0.00127 0.00295
O19 -0.00479 -0.00208 0.00082
O20 0.01629 -0.07288 0.04124
O21 0.00047 0.00137 0.00039
O22 0.00063 -0.00048 0.00003
O23 -0.00052 0.00212 0.00111
O24 -0.00034 0.00007 0.00063
O25 -0.00299 -0.00091 -0.00188
O26 -0.00167 0.00052 -0.00256
O27 0.00055 -0.00186 -0.00004
O28 0.00204 -0.00137 -0.00056
O29 -0.00534 -0.00072 -0.00182
O30 0.02219 -0.06953 0.04737
O31 -0.00122 -0.00156 -0.00141
O32 -0.00459 -0.00182 0.00058
O33 0.00049 -0.00091 -0.00036
O34 -0.00048 0.00085 -0.00192
O35 0.00024 0.00081 0.00018
O36 -0.00042 -0.00033 -0.00070
K1 -0.00022 -0.00002 0.00084
K2 -0.00119 -0.00144 0.00114
V1 0.00182 0.00128 0.00278
V2 -0.00212 -0.00305 0.00063
V3 -0.00254 -0.00287 -0.00074
V4 -0.00154 -0.00130 0.00299
V5 0.02613 0.00600 0.01576
V6 0.00602 0.00189 -0.00200
V7 0.00143 -0.00013 0.00026
V8 0.00155 -0.00770 -0.00153
V9 0.00327 0.00589 0.00086
V10 0.02557 -0.00411 0.01548
V11 0.00129 0.00202 0.00153
V12 -0.00066 0.00275 -0.00311
Ag1 -0.00013 -0.00032 -0.00048
Ag2 0.00006 -0.00018 0.00028
Ag3 -0.00027 -0.00036 -0.00012
Ag4 -0.01246 -0.01748 -0.01211
Au1 -0.06046 0.16510 -0.10384
Au2 0.00064 0.00007 -0.00007
Au3 0.00006 -0.00036 0.00016
Au4 0.00104 0.00023 0.00036
Tl1 -0.00054 0.00062 0.00025
Tl2 -0.00144 -0.00185 0.00057

Au1 moved by -0.00367 -0.00545 0.01349; energy -164522.894067
O1 0.00145 0.00316 0.00024
O2 0.00043 0.00176 0.00073
O3 -0.00008 -0.00010 -0.00063
O4 0.00080 0.00009 -0.00081
O5 -0.00306 0.00171 -0.00137
O6 0.00148 0.00107 -0.00034
O7 -0.00040 0.00091 -0.00191
O8 0.00000 0.00007 -0.00137
O9 0.00161 -0.00047 -0.00078
O10 0.00029 -0.00056 -0.00074
O11 -0.00034 0.00020 -0.00066
O12 0.00016 0.00011 -0.00019
O13 -0.00078 -0.00225 0.00319
O14 0.00144 0.00008 0.00157
O15 0.00027 -0.00181 0.00134
O16 0.00206 -0.00113 0.00268
O17 0.00029 0.00065 -0.00027
O18 0.00536 -0.00118 0.01122
O19 0.00009 -0.00186 0.00617
O20 0.01415 -0.06868 0.07070
O21 -0.00136 0.00242 0.00091
O22 0.00203 -0.00259 -0.00029
O23 -0.00105 0.00224 0.00157
O24 -0.00049 0.00038 0.00098
O25 -0.00253 -0.00105 -0.00374
O26 -0.00210 -0.00114 -0.00117
O27 0.00102 0.00124 0.00131
O28 0.00086 -0.00190 0.00006
O29 0.00198 -0.00094 0.00134
O30 0.02248 -0.06555 0.07349
O31 -0.00223 -0.00074 -0.00241
O32 0.00480 0.00365 0.01122
O33 0.00167 -0.00181 0.00010
O34 -0.00089 0.00157 -0.00106
O35 0.00073 -0.00040 -0.00082
O36 -0.00054 -0.00077 -0.00110
K1 0.00029 -0.00022 0.00421
K2 -0.00169 -0.00338 0.00213
V1 0.00094 -0.00007 0.00434
V2 -0.00261 -0.00308 0.00097
V3 -0.00268 -0.00288 0.00020
V4 -0.00165 -0.00073 0.00490
V5 0.03060 0.00835 0.01105
V6 -0.02239 0.00541 -0.00749
V7 -0.00071 -0.00025 -0.00253
V8 0.00205 -0.00732 -0.00575
V9 -0.02194 -0.00493 -0.01102
V10 0.02762 -0.00393 0.01071
V11 0.00264 0.00278 0.00303
V12 -0.00307 0.00715 0.00045
Ag1 -0.00040 -0.00042 -0.00095
Ag2 0.00017 0.00009 0.00063
Ag3 -0.00037 -0.00028 -0.00002
Ag4 0.00106 0.00191 -0.00294
Au1 -0.05835 0.13644 -0.18591
Au2 0.00097 0.00038 -0.00006
Au3 -0.00019 -0.00062 0.00031
Au4 0.00140 0.00051 0.00036
Tl1 -0.00009 0.00179 0.00319
Tl2 -0.00123 -0.00300 0.00109

Au1 moved by 0.00367 0.00545 -0.01349; energy -164522.894056
O1 0.00174 0.00059 0.00091
O2 0.00066 0.00145 0.00212
O3 -0.00025 -0.00065 0.00083
O4 0.00110 -0.00007 0.00017
O5 -0.00275 0.00072 -0.00086
O6 0.00137 0.00048 0.00133
O7 0.00003 0.00067 0.00116
O8 0.00034 -0.00027 0.00112
O9 0.00128 -0.00112 0.00186
O10 0.00052 -0.00032 0.00039
O11 -0.00069 0.00179 0.00001
O12 -0.00007 0.00009 0.00010
O13 -0.00010 -0.00027 -0.00262
O14 -0.00076 -0.00166 -0.00172
O15 0.00015 0.00303 -0.00193
O16 0.00024 -0.00156 -0.00033
O17 0.00228 0.00032 0.00034
O18 -0.00570 0.00103 -0.00977
O19 -0.00021 0.00117 -0.00356
O20 -0.02084 0.07571 -0.07812
O21 0.00349 -0.00105 -0.00012
O22 0.00021 0.00115 -0.00019
O23 0.00033 -0.00085 -0.00040
O24 0.00008 -0.00101 -0.00001
O25 -0.00296 -0.00047 -0.00003
O26 0.00161 0.00362 -0.00107
O27 -0.00063 -0.00180 -0.00080
O28 0.00151 -0.00031 -0.00003
O29 -0.00005 0.00071 -0.00320
O30 -0.01808 0.05922 -0.06598
O31 0.00062 0.00010 0.00259
O32 -0.00340 -0.00482 -0.01130
O33 0.00003 0.00067 -0.00172
O34 0.00189 -0.00231 -0.00086
O35 -0.00017 0.00018 0.00058
O36 -0.00061 0.00095 -0.00003
K1 0.00001 -0.00104 -0.00411
K2 0.00262 0.00306 -0.00266
V1 0.00160 0.00274 -0.00294
V2 -0.00234 -0.00158 -0.00411
V3 -0.00282 -0.00143 -0.00295
V4 -0.00122 -0.00092 0.00019
V5 -0.02982 -0.01051 -0.00978
V6 0.01808 -0.00239 0.00675
V7 0.00099 -0.00005 0.00362
V8 -0.00331 0.00707 0.00240
V9 0.01972 0.00510 0.00729
V10 -0.02656 0.00297 -0.00775
V11 -0.00046 -0.00011 -0.00060
V12 0.00046 -0.00073 -0.00098
Ag1 0.00001 0.00026 0.00036
Ag2 -0.00017 -0.00048 -0.00003
Ag3 -0.00034 -0.00011 -0.00033
Ag4 -0.00013 -0.00265 0.00366
Au1 0.05898 -0.13699 0.18720
Au2 0.00066 -0.00019 -0.00020
Au3 0.00051 0.00065 0.00065
Au4 0.00065 -0.00011 0.00012
Tl1 -0.00009 -0.00110 -0.00302
Tl2 0.00075 0.00347 -0.00161

Au2 moved by 0.01500 0.00000 0.00000; energy -164522.894075
O1 -0.00204 -0.00015 0.00291
O2 0.00099 0.00218 0.00196
O3 0.00002 -0.00126 0.00006
O4 0.06035 0.07451 0.03399
O5 -0.00313 0.00130 -0.00160
O6 0.00233 0.00070 0.00061
O7 -0.00088 0.00031 0.00088
O8 -0.00299 -0.00306 -0.00201
O9 -0.00109 -0.00125 0.00064
O10 0.00070 0.00089 -0.00031
O11 0.00162 0.00539 0.00185
O12 0.00834 -0.00262 0.00189
O13 -0.00109 -0.00151 -0.00043
O14 -0.00005 -0.00305 -0.00112
O15 -0.00022 -0.00002 -0.00056
O16 0.00117 -0.00120 0.00158
O17 0.00044 -0.00096 0.00121
O18 0.00194 -0.00258 0.00092
O19 -0.00027 -0.00058 0.00095
O20 -0.00196 0.00055 -0.00169
O21 0.00040 0.00052 0.00028
O22 0.08179 0.06983 0.04161
O23 -0.00115 0.00127 0.00092
O24 -0.00019 -0.00090 0.00042
O25 -0.00471 -0.00006 -0.00610
O26 -0.00041 0.00078 -0.00170
O27 -0.00013 -0.00138 -0.00063
O28 0.00112 -0.00097 -0.00088
O29 0.00150 -0.00020 -0.00402
O30 0.00045 -0.00084 0.00166
O31 -0.00096 -0.00021 -0.00107
O32 0.00000 -0.00144 -0.00121
O33 0.00063 -0.00062 -0.00198
O34 0.00029 0.00018 -0.00084
O35 0.00007 0.00017 -0.00053
O36 -0.00061 0.00007 -0.00101
K1 -0.00089 -0.00007 0.00109
K2 -0.00017 0.00175 -0.00104
V1 0.00381 0.00296 0.00161
V2 -0.00307 -0.00191 -0.00312
V3 0.00200 -0.00894 -0.00447
V4 0.04144 0.00305 0.01284
V5 0.00153 0.00010 0.00062
V6 -0.00470 0.01489 0.00492
V7 0.00144 0.00026 0.00177
V8 0.00128 0.00068 -0.00403
V9 0.00007 0.00156 0.00001
V10 -0.00030 -0.00137 0.00354
V11 0.00251 0.00177 0.00252
V12 -0.00142 0.00232 0.00289
Ag1 0.00507 -0.00432 0.01025
Ag2 0.00990 0.00192 -0.00697
Ag3 -0.00026 -0.00026 -0.00009
Ag4 0.00028 -0.00015 0.00054
Au1 0.00004 -0.00003 0.00047
Au2 -0.20219 -0.14242 -0.09246
Au3 -0.00018 -0.00113 0.00148
Au4 0.00030 -0.00090 0.00078
Tl1 0.00123 -0.00349 0.00035
Tl2 -0.00004 -0.00001 -0.00007

Au2 moved by -0.01500 0.00000 0.00000; energy -164522.894054
O1 0.00520 0.00387 -0.00172
O2 0.00009 0.00103 0.00088
O3 -0.00037 0.00053 0.00015
O4 -0.06070 -0.07940 -0.03726
O5 -0.00265 0.00117 -0.00076
O6 0.00056 0.00084 0.00038
O7 0.00051 0.00121 -0.00148
O8 0.00328 0.00282 0.00173
O9 0.00398 -0.00037 0.00048
O10 0.00011 -0.00177 -0.00006
O11 -0.00307 -0.00311 -0.00250
O12 -0.00788 0.00253 -0.00194
O13 0.00018 -0.00095 0.00101
O14 0.00079 0.00149 0.00098
O15 0.00061 0.00141 0.00013
O16 0.00115 -0.00145 0.00077
O17 0.00222 0.00200 -0.00126
O18 -0.00280 0.00261 0.00088
O19 0.00025 -0.00002 0.00155
O20 -0.00068 0.00184 -0.00122
O21 0.00173 0.00085 0.00046
O22 -0.07717 -0.06611 -0.03914
O23 0.00042 0.00012 0.00026
O24 -0.00023 0.00030 0.00055
O25 -0.00077 -0.00145 0.00232
O26 -0.00005 0.00168 -0.00053
O27 0.00051 0.00080 0.00112
O28 0.00128 -0.00122 0.00095
O29 0.00022 -0.00010 0.00236
O30 -0.00024 -0.00095 0.00195
O31 -0.00078 -0.00048 0.00125
O32 0.00164 0.00005 0.00069
O33 0.00106 -0.00053 0.00036
O34 0.00068 -0.00081 -0.00103
O35 0.00048 -0.00038 0.00029
O36 -0.00055 0.00011 -0.00013
K1 0.00118 -0.00121 -0.00112
K2 0.00103 -0.00219 0.00059
V1 -0.00119 -0.00026 -0.00023
V2 -0.00197 -0.00279 0.00009
V3 -0.00735 0.00445 0.00169
V4 -0.04426 -0.00504 -0.00789
V5 -0.00081 -0.00256 0.00050
V6 0.00032 -0.01233 -0.00590
V7 -0.00118 -0.00062 -0.00066
V8 -0.00253 -0.00100 0.00071
V9 -0.00180 -0.00128 -0.00360
V10 0.00166 0.00043 -0.00055
V11 -0.00033 0.00092 -0.00015
V12 -0.00118 0.00404 -0.00346
Ag1 -0.00526 0.00412 -0.01045
Ag2 -0.00944 -0.00213 0.00733
Ag3 -0.00045 -0.00014 -0.00026
Ag4 0.00071 -0.00051 0.00023
Au1 0.00048 -0.00035 0.00011
Au2 0.20307 0.14303 0.09214
Au3 0.00048 0.00114 -0.00052
Au4 0.00174 0.00129 -0.00033
Tl1 -0.00149 0.00435 -0.00020
Tl2 -0.00044 0.00053 -0.00047

Au2 moved by -0.00058 0.01499 0.00000; energy -164522.893802
O1 -0.00099 -0.00025 0.00289
O2 0.00234 -0.00095 0.00102
O3 -0.00033 -0.00062 -0.00047
O4 0.05347 0.11518 0.04398
O5 -0.00310 0.00109 -0.00234
O6 0.00188 0.00006 0.00055
O7 -0.00050 -0.00050 0.00086
O8 -0.00157 -0.00180 -0.00121
O9 0.00008 -0.00231 -0.00125
O10 0.00077 0.00054 0.00017
O11 -0.00328 0.00520 -0.00055
O12 -0.00306 -0.00059 0.00043
O13 -0.00092 -0.00166 -0.00008
O14 -0.00010 -0.00227 -0.00064
O15 -0.00072 0.00008 0.00021
O16 0.00191 -0.00097 0.00165
O17 -0.00027 -0.00311 0.00248
O18 0.00388 0.00434 0.00256
O19 -0.00171 -0.00205 0.00031
O20 -0.00176 0.00021 -0.00142
O21 0.00074 -0.00050 0.00149
O22 0.06752 0.08723 0.04296
O23 -0.00049 0.00091 0.00090
O24 -0.00044 -0.00059 0.00037
O25 -0.00398 0.00031 -0.00670
O26 -0.00063 0.00051 -0.00221
O27 -0.00033 -0.00070 -0.00088
O28 0.00107 -0.00089 -0.00073
O29 0.00185 -0.00074 -0.00638
O30 0.00049 -0.00089 0.00126
O31 -0.00093 -0.00030 -0.00164
O32 -0.00007 -0.00157 -0.00144
O33 0.00088 -0.00078 -0.00199
O34 0.00063 0.00017 -0.00171
O35 0.00032 0.00111 0.00049
O36 -0.00073 -0.00005 -0.00128
K1 -0.00042 0.00073 0.00241
K2 0.00055 0.00318 -0.00120
V1 0.00314 0.00267 0.00192
V2 -0.00285 0.00009 -0.00358
V3 -0.00509 0.00272 -0.00130
V4 0.02675 0.00277 0.01210
V5 0.00252 0.00112 -0.00080
V6 -0.00786 0.03923 0.01433
V7 0.00100 0.00103 0.00088
V8 0.00002 0.00103 -0.00415
V9 0.00049 0.00147 0.00158
V10 -0.00071 -0.00146 0.00577
V11 0.00251 0.00175 0.00372
V12 -0.00153 0.00165 0.00257
Ag1 0.00179 -0.00400 0.00030
Ag2 0.00538 -0.00264 -0.00315
Ag3 -0.00016 -0.00035 -0.00004
Ag4 0.00037 -0.00008 0.00056
Au1 -0.00026 -0.00019 0.00046
Au2 -0.13363 -0.24283 -0.10449
Au3 -0.00073 -0.00066 0.00151
Au4 0.00039 -0.00064 0.00035
Tl1 -0.00331 0.00069 -0.00125
Tl2 -0.00028 -0.00008 -0.00010

Au2 moved by 0.00058 -0.01499 0.00000; energy -164522.893799
O1 0.00410 0.00390 -0.00158
O2 -0.00125 0.00416 0.00182
O3 -0.00001 -0.00014 0.00068
O4 -0.05789 -0.12085 -0.04877
O5 -0.00269 0.00137 -0.00003
O6 0.00100 0.00147 0.00044
O7 0.00012 0.00200 -0.00145
O8 0.00183 0.00153 0.00091
O9 0.00273 0.00066 0.00234
O10 0.00005 -0.00141 -0.00051
O11 0.00211 -0.00285 0.00002
O12 0.00308 0.00094 -0.00048
O13 0.00000 -0.00082 0.00066
O14 0.00084 0.00071 0.00050
O15 0.00110 0.00133 -0.00062
O16 0.00041 -0.00169 0.00072
O17 0.00290 0.00409 -0.00250
O18 -0.00473 -0.00410 -0.00068
O19 0.00167 0.00143 0.00218
O20 -0.00088 0.00216 -0.00149
O21 0.00139 0.00186 -0.00075
O22 -0.06004 -0.08397 -0.03976
O23 -0.00024 0.00050 0.00029
O24 0.00001 0.00001 0.00060
O25 -0.00150 -0.00180 0.00280
O26 0.00015 0.00193 -0.00004
O27 0.00069 0.00011 0.00136
O28 0.00133 -0.00130 0.00081
O29 -0.00012 0.00042 0.00463
O30 -0.00027 -0.00090 0.00234
O31 -0.00080 -0.00040 0.00180
O32 0.00170 0.00016 0.00091
O33 0.00081 -0.00036 0.00034
O34 0.00036 -0.00078 -0.00017
O35 0.00024 -0.00130 -0.00072
O36 -0.00044 0.00025 0.00015
K1 0.00071 -0.00200 -0.00245
K2 0.00031 -0.00363 0.00076
V1 -0.00049 0.00007 -0.00052
V2 -0.00217 -0.00477 0.00051
V3 -0.00027 -0.00709 -0.00148
V4 -0.02921 -0.00465 -0.00710
V5 -0.00177 -0.00356 0.00191
V6 0.00355 -0.03600 -0.01502
V7 -0.00073 -0.00139 0.00022
V8 -0.00124 -0.00134 0.00075
V9 -0.00220 -0.00116 -0.00513
V10 0.00206 0.00051 -0.00273
V11 -0.00031 0.00094 -0.00128
V12 -0.00108 0.00467 -0.00310
Ag1 -0.00215 0.00384 -0.00086
Ag2 -0.00529 0.00223 0.00370
Ag3 -0.00054 -0.00005 -0.00031
Ag4 0.00062 -0.00058 0.00021
Au1 0.00078 -0.00019 0.00013
Au2 0.13620 0.24340 0.10466
Au3 0.00104 0.00065 -0.00055
Au4 0.00165 0.00103 0.00008
Tl1 0.00294 0.00018 0.00136
Tl2 -0.00019 0.00060 -0.00045

Au2 moved by -0.00367 -0.00545 0.01349; energy -164522.895260
O1 0.00111 0.00183 0.00200
O2 0.00009 0.00103 0.00135
O3 0.00016 -0.00093 0.00045
O4 -0.00761 -0.01430 0.01831
O5 -0.00301 0.00085 -0.00045
O6 0.00167 0.00096 0.00077
O7 -0.00001 0.00065 -0.00052
O8 0.00038 0.00009 -0.00019
O9 0.00175 -0.00098 0.00046
O10 -0.00031 -0.00218 0.00065
O11 -0.00077 -0.00064 0.00101
O12 0.00149 0.00025 -0.00312
O13 -0.00053 -0.00137 0.00073
O14 0.00036 -0.00068 0.00008
O15 0.00073 0.00086 -0.00039
O16 0.00021 -0.00233 0.00163
O17 0.00149 -0.00056 0.00194
O18 -0.00137 -0.00084 0.00189
O19 0.00012 -0.00026 0.00131
O20 -0.00129 0.00121 -0.00149
O21 0.00117 0.00049 0.00052
O22 -0.00764 -0.01127 0.01157
O23 -0.00055 0.00121 0.00086
O24 -0.00006 -0.00082 0.00090
O25 -0.00263 -0.00166 -0.00099
O26 -0.00011 0.00133 -0.00099
O27 0.00017 -0.00064 0.00027
O28 0.00222 -0.00029 0.00196
O29 -0.00041 -0.00023 0.00083
O30 -0.00014 -0.00102 0.00176
O31 -0.00077 -0.00050 0.00033
O32 0.00073 -0.00073 -0.00026
O33 0.00091 -0.00059 -0.00071
O34 0.00044 0.00050 0.00144
O35 0.00008 -0.00059 -0.00031
O36 -0.00078 0.00024 -0.00036
K1 0.00037 -0.00021 0.00025
K2 0.00038 -0.00057 -0.00017
V1 0.00092 0.00183 0.00071
V2 -0.00293 -0.00182 -0.00303
V3 -0.00289 -0.00064 -0.00075
V4 -0.00406 0.00175 -0.00184
V5 0.00046 -0.00107 0.00083
V6 -0.00086 0.00095 -0.00401
V7 0.00001 0.00004 0.00047
V8 -0.00056 -0.00058 -0.00257
V9 -0.00105 0.00020 -0.00215
V10 0.00162 0.00012 0.00022
V11 0.00080 0.00124 0.00118
V12 -0.00099 0.00396 -0.00084
Ag1 0.00238 -0.00164 0.00285
Ag2 -0.00399 -0.00070 0.00261
Ag3 -0.00047 -0.00026 -0.00024
Ag4 0.00051 -0.00037 0.00036
Au1 0.00043 -0.00029 0.00021
Au2 0.01914 0.02800 -0.03106
Au3 0.00093 0.00136 -0.00381
Au4 0.00132 0.00150 -0.00235
Tl1 0.00131 -0.00113 0.00040
Tl2 -0.00007 0.00030 -0.00046

Au2 moved by 0.00367 0.00545 -0.01349; energy -164522.895271
O1 0.00210 0.00192 -0.00083
O2 0.00105 0.00215 0.00149
O3 -0.00049 0.00016 -0.00024
O4 0.00959 0.01458 -0.01892
O5 -0.00278 0.00161 -0.00191
O6 0.00122 0.00057 0.00021
O7 -0.00036 0.00085 -0.00009
O8 -0.00013 -0.00037 -0.00012
O9 0.00110 -0.00066 0.00061
O10 0.00115 0.00134 -0.00103
O11 -0.00034 0.00293 -0.00158
O12 -0.00154 0.00000 0.00302
O13 -0.00037 -0.00110 -0.00014
O14 0.00038 -0.00087 -0.00021
O15 -0.00034 0.00056 -0.00003
O16 0.00209 -0.00034 0.00074
O17 0.00112 0.00151 -0.00191
O18 0.00057 0.00078 -0.00008
O19 -0.00013 -0.00035 0.00119
O20 -0.00135 0.00117 -0.00142
O21 0.00097 0.00087 0.00024
O22 0.00978 0.00986 -0.01186
O23 -0.00017 0.00019 0.00033
O24 -0.00037 0.00022 0.00009
O25 -0.00283 0.00014 -0.00275
O26 -0.00035 0.00113 -0.00125
O27 0.00021 0.00007 0.00023
O28 0.00016 -0.00190 -0.00194
O29 0.00214 -0.00008 -0.00261
O30 0.00036 -0.00078 0.00184
O31 -0.00097 -0.00019 -0.00017
O32 0.00091 -0.00066 -0.00026
O33 0.00078 -0.00056 -0.00091
O34 0.00054 -0.00109 -0.00325
O35 0.00048 0.00040 0.00009
O36 -0.00039 -0.00004 -0.00078
K1 -0.00009 -0.00105 -0.00024
K2 0.00049 0.00017 -0.00029
V1 0.00173 0.00091 0.00069
V2 -0.00211 -0.00283 -0.00004
V3 -0.00264 -0.00362 -0.00199
V4 0.00150 -0.00356 0.00691
V5 0.00029 -0.00139 0.00029
V6 -0.00357 0.00183 0.00308
V7 0.00025 -0.00039 0.00061
V8 -0.00069 0.00025 -0.00077
V9 -0.00066 0.00008 -0.00144
V10 -0.00027 -0.00107 0.00281
V11 0.00137 0.00143 0.00124
V12 -0.00162 0.00238 0.00025
Ag1 -0.00262 0.00149 -0.00338
Ag2 0.00411 0.00031 -0.00199
Ag3 -0.00024 -0.00014 -0.00012
Ag4 0.00048 -0.00029 0.00041
Au1 0.00010 -0.00009 0.00038
Au2 -0.01776 -0.02801 0.03060
Au3 -0.00061 -0.00133 0.00466
Au4 0.00072 -0.00114 0.00286
Tl1 -0.00153 0.00187 -0.00018
Tl2 -0.00040 0.00023 -0.00010

Au3 moved by 0.01500 0.00000 0.00000; energy -164522.894242
O1 0.00012 0.00263 -0.00338
O2 0.00045 0.00121 0.00090
O3 -0.00030 -0.00173 -0.00092
O4 0.00118 0.00021 -0.00097
O5 -0.00227 0.00131 -0.00394
O6 0.00243 0.00089 0.00087
O7 -0.00017 0.00093 -0.00142
O8 -0.00063 -0.00074 -0.00086
O9 0.00123 -0.00085 -0.00040
O10 0.00010 -0.00032 0.00014
O11 -0.00061 0.00138 -0.00067
O12 -0.00007 0.00026 -0.00018
O13 -0.00365 -0.00272 0.00199
O14 0.00131 -0.00027 0.00027
O15 0.00014 0.00033 -0.00048
O16 0.05626 0.06549 0.03277
O17 0.00077 0.00045 -0.00020
O18 0.00022 -0.00027 0.00116
O19 -0.00061 -0.00071 0.00210
O20 -0.00370 -0.00118 -0.00295
O21 -0.00127 0.00044 0.00011
O22 0.00139 -0.00005 -0.00055
O23 0.00388 0.00353 0.00170
O24 0.00828 -0.00227 0.00048
O25 -0.00330 -0.00100 -0.00241
O26 -0.00115 -0.00122 -0.00260
O27 -0.00028 -0.00112 0.00018
O28 0.00125 -0.00082 0.00053
O29 0.00003 -0.00113 -0.00032
O30 0.00110 -0.00260 0.00115
O31 -0.00060 -0.00030 0.00019
O32 0.00035 -0.00122 -0.00053
O33 0.00033 -0.00073 -0.00088
O34 0.07373 0.07366 0.03482
O35 -0.00059 0.00018 0.00007
O36 -0.00055 -0.00053 -0.00049
K1 0.00005 -0.00051 0.00015
K2 -0.00049 0.00031 0.00074
V1 0.00191 0.00283 0.00217
V2 -0.00389 -0.00304 0.00014
V3 -0.00159 -0.00207 -0.00017
V4 -0.00181 -0.00180 0.00545
V5 0.00251 -0.00042 0.00157
V6 -0.00248 0.00235 -0.00148
V7 0.00423 -0.00651 -0.00212
V8 0.03254 0.00272 0.01144
V9 -0.00005 0.00134 -0.00177
V10 -0.00051 0.01162 0.00694
V11 0.00270 0.00194 0.00222
V12 0.00024 0.00391 -0.00208
Ag1 0.00544 0.00124 -0.00500
Ag2 0.00015 -0.00024 0.00037
Ag3 0.00605 -0.00416 0.01014
Ag4 -0.00299 0.00311 -0.00237
Au1 0.00007 -0.00009 -0.00009
Au2 0.00048 -0.00080 0.00027
Au3 -0.17920 -0.14076 -0.08000
Au4 0.00042 -0.00039 -0.00015
Tl1 -0.00011 0.00015 0.00028
Tl2 0.00150 -0.00179 -0.00189

Au3 moved by -0.01500 0.00000 0.00000; energy -164522.894241
O1 0.00307 0.00112 0.00449
O2 0.00066 0.00199 0.00196
O3 -0.00005 0.00098 0.00113
O4 0.00074 -0.00018 0.00034
O5 -0.00354 0.00113 0.00170
O6 0.00046 0.00064 0.00012
O7 -0.00020 0.00058 0.00084
O8 0.00093 0.00052 0.00059
O9 0.00165 -0.00077 0.00150
O10 0.00071 -0.00059 -0.00049
O11 -0.00043 0.00062 0.00002
O12 0.00017 -0.00007 0.00007
O13 0.00272 0.00024 -0.00137
O14 -0.00059 -0.00127 -0.00042
O15 0.00023 0.00107 0.00006
O16 -0.05541 -0.07226 -0.03248
O17 0.00186 0.00054 0.00025
O18 -0.00075 0.00021 0.00074
O19 0.00055 0.00009 0.00036
O20 0.00104 0.00354 0.00002
O21 0.00342 0.00092 0.00068
O22 0.00088 -0.00140 0.00004
O23 -0.00504 -0.00190 -0.00053
O24 -0.00837 0.00143 0.00047
O25 -0.00221 -0.00053 -0.00133
O26 0.00071 0.00369 0.00037
O27 0.00066 0.00054 0.00031
O28 0.00114 -0.00136 -0.00048
O29 0.00176 0.00092 -0.00157
O30 -0.00118 0.00090 0.00232
O31 -0.00108 -0.00036 0.00001
O32 0.00127 -0.00017 0.00000
O33 0.00136 -0.00040 -0.00077
O34 -0.07107 -0.06923 -0.03429
O35 0.00114 -0.00037 -0.00030
O36 -0.00061 0.00074 -0.00062
K1 0.00025 -0.00075 -0.00016
K2 0.00135 -0.00074 -0.00121
V1 0.00069 -0.00013 -0.00084
V2 -0.00113 -0.00158 -0.00329
V3 -0.00390 -0.00220 -0.00258
V4 -0.00106 0.00015 -0.00036
V5 -0.00173 -0.00201 -0.00047
V6 -0.00220 0.00069 0.00063
V7 -0.00383 0.00596 0.00319
V8 -0.03363 -0.00335 -0.01488
V9 -0.00169 -0.00108 -0.00176
V10 0.00208 -0.01312 -0.00397
V11 -0.00054 0.00070 0.00017
V12 -0.00280 0.00244 0.00147
Ag1 -0.00560 -0.00129 0.00427
Ag2 -0.00015 -0.00016 0.00023
Ag3 -0.00650 0.00372 -0.01007
Ag4 0.00393 -0.00376 0.00314
Au1 0.00046 -0.00029 0.00071
Au2 0.00115 0.00099 -0.00054
Au3 0.17879 0.14059 0.08064
Au4 0.00163 0.00077 0.00063
Tl1 -0.00004 0.00057 -0.00006
Tl2 -0.00212 0.00240 0.00141

Au3 moved by -0.00058 0.01499 0.00000; energy -164522.893656
O1 0.00029 0.00290 -0.00370
O2 0.00016 0.00073 0.00037
O3 -0.00094 -0.00069 -0.00065
O4 0.00121 0.00020 -0.00092
O5 -0.00167 0.00051 -0.00621
O6 0.00222 0.00070 0.00029
O7 -0.00017 0.00065 -0.00148
O8 -0.00069 -0.00087 -0.00104
O9 0.00138 -0.00110 -0.00038
O10 0.00040 -0.00044 -0.00117
O11 -0.00058 0.00161 -0.00037
O12 -0.00019 0.00010 -0.00058
O13 -0.00307 -0.00320 0.00259
O14 0.00132 -0.00274 -0.00048
O15 0.00008 0.00043 -0.00046
O16 0.05609 0.11299 0.05242
O17 0.00082 0.00020 -0.00067
O18 -0.00006 -0.00053 0.00136
O19 -0.00034 -0.00133 0.00197
O20 -0.00254 -0.00063 -0.00215
O21 -0.00010 -0.00092 -0.00099
O22 0.00140 0.00000 0.00004
O23 -0.00228 0.00443 0.00124
O24 -0.00370 -0.00129 0.00129
O25 -0.00308 -0.00117 -0.00217
O26 -0.00111 0.00083 -0.00207
O27 -0.00050 -0.00094 0.00028
O28 0.00272 -0.00024 0.00043
O29 -0.00079 -0.00360 0.00119
O30 0.00495 0.00048 0.00385
O31 -0.00267 -0.00189 -0.00122
O32 0.00051 -0.00160 -0.00068
O33 0.00055 -0.00178 0.00011
O34 0.07185 0.10044 0.04020
O35 0.00026 0.00033 0.00017
O36 -0.00095 0.00014 -0.00056
K1 -0.00004 -0.00026 0.00035
K2 -0.00013 0.00122 0.00193
V1 0.00258 0.00233 0.00373
V2 -0.00409 -0.00319 0.00224
V3 -0.00132 -0.00162 0.00074
V4 -0.00190 -0.00199 0.00507
V5 0.00181 -0.00019 0.00149
V6 -0.00206 0.00389 -0.00271
V7 -0.00130 0.00362 0.00101
V8 0.02483 0.00222 0.00782
V9 0.00098 0.00255 -0.00249
V10 -0.00581 0.04074 0.01531
V11 0.00190 0.00249 0.00125
V12 -0.00107 0.00437 -0.00275
Ag1 0.00331 -0.00211 -0.00264
Ag2 0.00023 -0.00041 0.00038
Ag3 0.00091 -0.00418 0.00000
Ag4 -0.00405 0.01238 -0.00715
Au1 -0.00051 0.00016 -0.00045
Au2 -0.00031 -0.00057 0.00075
Au3 -0.13362 -0.26227 -0.10238
Au4 0.00043 -0.00090 -0.00026
Tl1 -0.00031 0.00007 0.00005
Tl2 -0.00126 -0.00100 -0.00108

Au3 moved by 0.00058 -0.01499 0.00000; energy -164522.893655
O1 0.00291 0.00087 0.00469
O2 0.00093 0.00245 0.00246
O3 0.00060 -0.00008 0.00083
O4 0.00072 -0.00017 0.00029
O5 -0.00413 0.00188 0.00393
O6 0.00067 0.00083 0.00069
O7 -0.00019 0.00085 0.00087
O8 0.00097 0.00064 0.00075
O9 0.00151 -0.00052 0.00146
O10 0.00044 -0.00047 0.00079
O11 -0.00046 0.00041 -0.00028
O12 0.00027 0.00009 0.00047
O13 0.00210 0.00067 -0.00189
O14 -0.00054 0.00118 0.00034
O15 0.00029 0.00097 0.00005
O16 -0.06017 -0.12205 -0.05462
O17 0.00182 0.00078 0.00070
O18 -0.00047 0.00046 0.00054
O19 0.00028 0.00069 0.00050
O20 -0.00012 0.00297 -0.00077
O21 0.00219 0.00227 0.00175
O22 0.00088 -0.00145 -0.00053
O23 0.00145 -0.00273 0.00007
O24 0.00319 0.00084 -0.00025
O25 -0.00243 -0.00037 -0.00157
O26 0.00070 0.00164 -0.00012
O27 0.00087 0.00035 0.00022
O28 -0.00037 -0.00196 -0.00035
O29 0.00257 0.00333 -0.00308
O30 -0.00499 -0.00206 -0.00032
O31 0.00097 0.00120 0.00141
O32 0.00111 0.00020 0.00016
O33 0.00113 0.00063 -0.00174
O34 -0.06504 -0.09472 -0.03809
O35 0.00028 -0.00051 -0.00039
O36 -0.00022 0.00011 -0.00056
K1 0.00034 -0.00100 -0.00036
K2 0.00099 -0.00165 -0.00242
V1 0.00003 0.00042 -0.00235
V2 -0.00095 -0.00141 -0.00534
V3 -0.00415 -0.00264 -0.00344
V4 -0.00100 0.00031 0.00005
V5 -0.00103 -0.00223 -0.00038
V6 -0.00261 -0.00080 0.00185
V7 0.00166 -0.00406 0.00003
V8 -0.02562 -0.00278 -0.01115
V9 -0.00269 -0.00225 -0.00104
V10 0.00742 -0.04150 -0.01204
V11 0.00021 0.00014 0.00110
V12 -0.00146 0.00198 0.00209
Ag1 -0.00360 0.00194 0.00201
Ag2 -0.00023 0.00001 0.00022
Ag3 -0.00159 0.00378 -0.00032
Ag4 0.00514 -0.01370 0.00819
Au1 0.00104 -0.00052 0.00107
Au2 0.00193 0.00076 -0.00102
Au3 0.13400 0.26257 0.10338
Au4 0.00161 0.00128 0.00078
Tl1 0.00016 0.00064 0.00017
Tl2 0.00070 0.00154 0.00055

Au3 moved by -0.00367 -0.00545 0.01349; energy -164522.895274
O1 0.00187 0.00084 0.00177
O2 0.00060 0.00164 0.00152
O3 -0.00043 -0.00075 0.00024
O4 0.00130 0.00039 0.00109
O5 -0.00442 0.00089 -0.00083
O6 0.00101 0.00042 0.00031
O7 -0.00021 0.00071 -0.00022
O8 0.00001 -0.00019 -0.00010
O9 0.00142 -0.00080 0.00050
O10 0.00045 0.00067 0.00288
O11 -0.00060 0.00074 -0.00045
O12 0.00005 0.00001 0.00005
O13 -0.00098 -0.00120 0.00129
O14 0.00042 -0.00124 -0.00009
O15 0.00020 0.00073 -0.00016
O16 -0.01235 -0.01765 0.01277
O17 0.00126 0.00032 0.00043
O18 -0.00023 0.00015 0.00105
O19 -0.00003 -0.00023 0.00102
O20 -0.00105 0.00150 -0.00164
O21 0.00113 0.00073 0.00063
O22 0.00038 -0.00161 0.00078
O23 -0.00045 -0.00026 0.00164
O24 -0.00104 0.00128 -0.00209
O25 -0.00290 -0.00086 -0.00168
O26 -0.00004 0.00101 -0.00081
O27 0.00011 0.00028 0.00024
O28 -0.00080 -0.00260 0.00046
O29 0.00056 -0.00174 0.00172
O30 -0.00235 -0.00155 0.00211
O31 -0.00066 -0.00015 0.00035
O32 0.00088 -0.00062 -0.00024
O33 0.00082 -0.00058 -0.00078
O34 -0.00906 -0.01413 0.00887
O35 0.00017 0.00070 0.00029
O36 -0.00037 -0.00034 -0.00031
K1 0.00014 -0.00067 -0.00002
K2 0.00062 0.00011 -0.00013
V1 0.00146 0.00150 0.00026
V2 -0.00168 -0.00157 -0.00232
V3 -0.00300 -0.00212 -0.00143
V4 -0.00075 0.00002 0.00230
V5 0.00010 -0.00133 0.00054
V6 -0.00229 0.00119 -0.00229
V7 0.00005 0.00045 0.00055
V8 -0.00210 0.00048 -0.00532
V9 -0.00048 -0.00028 -0.00151
V10 0.00355 -0.00139 -0.00074
V11 0.00094 0.00138 0.00132
V12 -0.00090 0.00252 -0.00098
Ag1 -0.00149 0.00003 0.00105
Ag2 -0.00012 -0.00024 0.00033
Ag3 0.00380 -0.00118 0.00332
Ag4 0.00221 -0.00616 0.00239
Au1 0.00044 -0.00005 0.00059
Au2 0.00219 0.00151 -0.00411
Au3 0.02280 0.03645 -0.02548
Au4 0.00155 0.00108 -0.00137
Tl1 0.00006 0.00040 0.00006
Tl2 -0.00181 0.00145 0.00043

Au3 moved by 0.00367 0.00545 -0.01349; energy -164522.895262
O1 0.00134 0.00292 -0.00065
O2 0.00049 0.00154 0.00131
O3 0.00010 0.00000 -0.00004
O4 0.00062 -0.00037 -0.00177
O5 -0.00137 0.00153 -0.00153
O6 0.00188 0.00111 0.00067
O7 -0.00016 0.00080 -0.00039
O8 0.00028 -0.00003 -0.00017
O9 0.00147 -0.00082 0.00059
O10 0.00038 -0.00157 -0.00317
O11 -0.00043 0.00127 -0.00020
O12 0.00004 0.00018 -0.00017
O13 0.00010 -0.00127 -0.00067
O14 0.00033 -0.00034 -0.00006
O15 0.00018 0.00065 -0.00027
O16 0.01459 0.01524 -0.01068
O17 0.00136 0.00066 -0.00042
O18 -0.00030 -0.00022 0.00085
O19 -0.00003 -0.00040 0.00144
O20 -0.00164 0.00083 -0.00130
O21 0.00097 0.00062 0.00011
O22 0.00191 0.00018 -0.00131
O23 -0.00033 0.00190 -0.00036
O24 0.00048 -0.00186 0.00312
O25 -0.00260 -0.00066 -0.00205
O26 -0.00039 0.00149 -0.00139
O27 0.00027 -0.00085 0.00026
O28 0.00316 0.00039 -0.00037
O29 0.00117 0.00142 -0.00354
O30 0.00234 -0.00022 0.00138
O31 -0.00101 -0.00052 -0.00014
O32 0.00075 -0.00077 -0.00028
O33 0.00088 -0.00057 -0.00083
O34 0.00990 0.01354 -0.01059
O35 0.00039 -0.00087 -0.00051
O36 -0.00081 0.00057 -0.00079
K1 0.00016 -0.00059 0.00001
K2 0.00024 -0.00051 -0.00030
V1 0.00115 0.00123 0.00108
V2 -0.00335 -0.00304 -0.00076
V3 -0.00249 -0.00216 -0.00126
V4 -0.00215 -0.00169 0.00279
V5 0.00070 -0.00108 0.00059
V6 -0.00239 0.00190 0.00142
V7 0.00021 -0.00076 0.00054
V8 0.00124 -0.00095 0.00202
V9 -0.00124 0.00054 -0.00201
V10 -0.00208 0.00017 0.00381
V11 0.00120 0.00125 0.00103
V12 -0.00169 0.00382 0.00034
Ag1 0.00114 -0.00020 -0.00162
Ag2 0.00012 -0.00016 0.00026
Ag3 -0.00435 0.00081 -0.00364
Ag4 -0.00122 0.00537 -0.00166
Au1 0.00008 -0.00033 0.00002
Au2 -0.00059 -0.00136 0.00394
Au3 -0.02257 -0.03641 0.02638
Au4 0.00051 -0.00069 0.00183
Tl1 -0.00022 0.00032 0.00016
Tl2 0.00127 -0.00089 -0.00102

Au4 moved by 0.01500 0.00000 0.00000; energy -164522.894143
O1 0.00104 0.00165 -0.00030
O2 -0.00049 -0.00100 0.00025
O3 -0.00079 -0.00127 -0.00017
O4 0.00092 0.00023 0.00016
O5 -0.00401 -0.00104 0.00112
O6 0.00365 -0.00191 -0.00021
O7 -0.00075 0.00053 -0.00063
O8 -0.00062 -0.00091 -0.00035
O9 0.00076 -0.00113 0.00065
O10 0.08016 0.07242 0.03740
O11 -0.00140 0.00149 -0.00014
O12 0.00005 -0.00050 -0.00013
O13 -0.00216 -0.00055 -0.00398
O14 -0.00016 -0.00135 -0.00059
O15 0.00009 -0.00038 -0.00102
O16 0.00081 -0.00120 -0.00019
O17 0.00145 0.00063 -0.00345
O18 0.00031 0.00030 0.00140
O19 0.00001 -0.00013 -0.00013
O20 -0.00213 0.00060 -0.00238
O21 0.00074 0.00055 -0.00088
O22 0.00097 -0.00029 0.00005
O23 -0.00052 0.00090 0.00024
O24 -0.00033 -0.00020 0.00023
O25 -0.00620 -0.00253 0.00014
O26 0.00057 0.00125 -0.00047
O27 0.00014 -0.00070 0.00019
O28 0.05865 0.07056 0.02972
O29 0.00033 -0.00019 -0.00120
O30 0.00104 -0.00098 0.00192
O31 -0.00128 -0.00067 0.00093
O32 -0.00160 -0.00316 -0.00200
O33 -0.00155 -0.00092 -0.00089
O34 0.00083 0.00096 -0.00103
O35 0.00324 0.00478 0.00194
O36 0.00845 -0.00137 0.00123
K1 -0.00051 0.00122 -0.00077
K2 0.00030 0.00006 -0.00002
V1 0.00243 0.00290 0.00067
V2 -0.00349 0.01181 0.00421
V3 -0.00114 -0.00142 -0.00016
V4 0.00032 -0.00009 0.00071
V5 0.00167 0.00005 0.00282
V6 -0.00351 0.00064 0.00154
V7 0.00161 0.00031 0.00207
V8 -0.00081 -0.00100 0.00167
V9 0.00123 0.00107 -0.00070
V10 0.00030 0.00041 -0.00070
V11 0.00574 -0.00551 -0.00172
V12 0.03865 0.00572 0.01196
Ag1 -0.00006 -0.00015 -0.00018
Ag2 0.00481 -0.00433 0.00972
Ag3 0.00733 0.00129 -0.00601
Ag4 -0.00176 -0.00030 0.00121
Au1 -0.00001 -0.00022 0.00063
Au2 0.00009 -0.00057 -0.00024
Au3 -0.00045 -0.00062 0.00064
Au4 -0.19317 -0.14314 -0.08323
Tl1 0.00045 -0.00140 -0.00096
Tl2 -0.00023 -0.00113 -0.00052

Au4 moved by -0.01500 0.00000 0.00000; energy -164522.894115
O1 0.00214 0.00209 0.00144
O2 0.00161 0.00420 0.00259
O3 0.00044 0.00052 0.00037
O4 0.00100 -0.00019 -0.00080
O5 -0.00173 0.00359 -0.00363
O6 -0.00109 0.00355 0.00117
O7 0.00042 0.00100 0.00005
O8 0.00090 0.00070 0.00007
O9 0.00212 -0.00047 0.00042
O10 -0.07727 -0.06811 -0.03510
O11 0.00035 0.00052 -0.00050
O12 0.00004 0.00071 0.00003
O13 0.00128 -0.00190 0.00450
O14 0.00089 -0.00022 0.00045
O15 0.00028 0.00179 0.00062
O16 0.00155 -0.00146 0.00258
O17 0.00117 0.00032 0.00364
O18 -0.00084 -0.00037 0.00051
O19 -0.00007 -0.00051 0.00262
O20 -0.00049 0.00179 -0.00051
O21 0.00140 0.00081 0.00164
O22 0.00130 -0.00120 -0.00054
O23 -0.00020 0.00048 0.00093
O24 -0.00009 -0.00042 0.00072
O25 0.00067 0.00098 -0.00381
O26 -0.00110 0.00124 -0.00178
O27 0.00022 0.00013 0.00030
O28 -0.05840 -0.07743 -0.03207
O29 0.00143 -0.00009 -0.00058
O30 -0.00083 -0.00080 0.00168
O31 -0.00046 0.00000 -0.00077
O32 0.00323 0.00176 0.00147
O33 0.00324 -0.00023 -0.00071
O34 0.00015 -0.00156 -0.00087
O35 -0.00312 -0.00473 -0.00219
O36 -0.00922 0.00132 -0.00230
K1 0.00080 -0.00252 0.00077
K2 0.00058 -0.00048 -0.00046
V1 0.00017 -0.00023 0.00073
V2 -0.00126 -0.01697 -0.00743
V3 -0.00438 -0.00290 -0.00257
V4 -0.00318 -0.00155 0.00435
V5 -0.00096 -0.00249 -0.00178
V6 -0.00114 0.00248 -0.00251
V7 -0.00132 -0.00062 -0.00099
V8 -0.00049 0.00069 -0.00497
V9 -0.00293 -0.00080 -0.00285
V10 0.00103 -0.00143 0.00383
V11 -0.00338 0.00799 0.00408
V12 -0.04113 0.00032 -0.01268
Ag1 -0.00032 -0.00001 -0.00040
Ag2 -0.00463 0.00388 -0.00877
Ag3 -0.00776 -0.00157 0.00549
Ag4 0.00274 -0.00037 -0.00050
Au1 0.00052 -0.00016 -0.00004
Au2 0.00153 0.00075 0.00002
Au3 0.00075 0.00061 0.00030
Au4 0.19474 0.14377 0.08359
Tl1 -0.00065 0.00216 0.00121
Tl2 -0.00026 0.00170 -0.00004

Au4 moved by -0.00058 0.01499 0.00000; energy -164522.893754
O1 0.00111 0.00141 0.00019
O2 -0.00044 -0.00058 0.00052
O3 -0.00110 -0.00140 0.00019
O4 0.00137 0.00055 0.00010
O5 -0.00470 -0.00339 0.00256
O6 0.00595 0.00443 0.00175
O7 -0.00154 -0.00059 -0.00142
O8 -0.00060 -0.00126 -0.00039
O9 0.00105 -0.00207 0.00147
O10 0.07195 0.09593 0.04139
O11 -0.00055 0.00175 -0.00014
O12 -0.00009 -0.00043 -0.00025
O13 -0.00132 -0.00015 -0.00448
O14 0.00004 -0.00153 -0.00105
O15 -0.00040 0.00015 -0.00128
O16 0.00155 -0.00169 0.00103
O17 0.00185 0.00027 -0.00660
O18 -0.00004 0.00015 0.00086
O19 -0.00006 -0.00026 -0.00028
O20 -0.00223 0.00048 -0.00257
O21 0.00100 0.00049 -0.00095
O22 0.00122 0.00007 -0.00092
O23 -0.00027 0.00164 0.00108
O24 -0.00048 -0.00025 -0.00003
O25 -0.00543 -0.00295 0.00042
O26 0.00036 -0.00028 -0.00180
O27 -0.00020 -0.00044 -0.00017
O28 0.05766 0.11259 0.03862
O29 0.00026 -0.00054 -0.00151
O30 0.00113 -0.00152 0.00203
O31 -0.00111 -0.00137 0.00090
O32 -0.00034 -0.00227 -0.00142
O33 -0.00079 -0.00227 -0.00228
O34 0.00081 0.00049 -0.00060
O35 -0.00280 0.00385 0.00003
O36 -0.00329 -0.00073 -0.00028
K1 0.00010 0.00295 -0.00080
K2 0.00020 0.00024 0.00022
V1 0.00323 0.00413 0.00017
V2 -0.00979 0.03703 0.01518
V3 -0.00127 -0.00055 -0.00066
V4 -0.00026 0.00026 0.00039
V5 0.00262 -0.00003 0.00421
V6 -0.00373 -0.00005 0.00346
V7 0.00148 0.00011 0.00285
V8 -0.00144 -0.00153 0.00097
V9 0.00059 0.00125 -0.00070
V10 0.00052 0.00250 -0.00203
V11 -0.00031 0.00624 0.00105
V12 0.02515 0.00748 0.00919
Ag1 0.00001 -0.00023 -0.00023
Ag2 0.00139 -0.00369 0.00082
Ag3 0.00449 -0.00240 -0.00339
Ag4 -0.00438 0.00096 0.00627
Au1 -0.00016 -0.00023 0.00050
Au2 -0.00025 -0.00076 0.00070
Au3 -0.00040 -0.00109 0.00083
Au4 -0.13482 -0.24960 -0.10188
Tl1 -0.00039 -0.00113 -0.00074
Tl2 -0.00208 -0.00007 -0.00106

Au4 moved by 0.00058 -0.01499 0.00000; energy -164522.893750
O1 0.00206 0.00233 0.00092
O2 0.00157 0.00379 0.00233
O3 0.00076 0.00066 0.00002
O4 0.00055 -0.00052 -0.00073
O5 -0.00107 0.00586 -0.00504
O6 -0.00338 -0.00266 -0.00071
O7 0.00119 0.00209 0.00084
O8 0.00088 0.00104 0.00012
O9 0.00182 0.00045 -0.00038
O10 -0.06547 -0.09122 -0.03795
O11 -0.00050 0.00027 -0.00050
O12 0.00018 0.00065 0.00015
O13 0.00043 -0.00228 0.00492
O14 0.00067 -0.00006 0.00089
O15 0.00078 0.00123 0.00084
O16 0.00078 -0.00095 0.00132
O17 0.00079 0.00066 0.00671
O18 -0.00049 -0.00021 0.00105
O19 0.00001 -0.00038 0.00274
O20 -0.00041 0.00189 -0.00034
O21 0.00114 0.00087 0.00168
O22 0.00108 -0.00155 0.00040
O23 -0.00045 -0.00024 0.00009
O24 0.00005 -0.00036 0.00099
O25 -0.00013 0.00135 -0.00402
O26 -0.00079 0.00272 -0.00041
O27 0.00056 -0.00013 0.00065
O28 -0.06153 -0.12058 -0.04254
O29 0.00149 0.00026 -0.00028
O30 -0.00093 -0.00027 0.00156
O31 -0.00063 0.00068 -0.00074
O32 0.00195 0.00083 0.00088
O33 0.00244 0.00111 0.00066
O34 0.00017 -0.00108 -0.00128
O35 0.00325 -0.00373 -0.00015
O36 0.00201 0.00108 -0.00078
K1 0.00018 -0.00427 0.00080
K2 0.00067 -0.00065 -0.00068
V1 -0.00060 -0.00143 0.00121
V2 0.00507 -0.04149 -0.01809
V3 -0.00423 -0.00376 -0.00207
V4 -0.00260 -0.00192 0.00462
V5 -0.00189 -0.00236 -0.00312
V6 -0.00094 0.00318 -0.00438
V7 -0.00118 -0.00042 -0.00171
V8 0.00016 0.00118 -0.00421
V9 -0.00227 -0.00095 -0.00283
V10 0.00083 -0.00349 0.00513
V11 0.00260 -0.00368 0.00128
V12 -0.02734 -0.00137 -0.00983
Ag1 -0.00039 0.00006 -0.00034
Ag2 -0.00138 0.00328 -0.00020
Ag3 -0.00511 0.00199 0.00299
Ag4 0.00544 -0.00168 -0.00567
Au1 0.00066 -0.00015 0.00010
Au2 0.00188 0.00094 -0.00094
Au3 0.00072 0.00109 0.00009
Au4 0.13717 0.24982 0.10254
Tl1 0.00020 0.00185 0.00097
Tl2 0.00152 0.00067 0.00046

Au4 moved by -0.00367 -0.00545 0.01349; energy -164522.895259
O1 0.00158 0.00177 0.00114
O2 0.00076 0.00204 0.00170
O3 -0.00005 0.00016 0.00012
O4 -0.00026 -0.00127 0.00006
O5 -0.00224 0.00041 0.00069
O6 0.00043 0.00045 0.00223
O7 -0.00006 0.00094 -0.00020
O8 0.00033 0.00010 -0.00008
O9 0.00150 -0.00073 0.00055
O10 -0.01156 -0.01449 0.00957
O11 -0.00067 0.00139 0.00008
O12 0.00017 -0.00019 0.00023
O13 -0.00023 -0.00211 0.00134
O14 0.00068 -0.00057 0.00010
O15 -0.00034 0.00072 0.00019
O16 0.00312 -0.00066 0.00459
O17 0.00007 -0.00018 0.00262
O18 -0.00055 -0.00048 0.00091
O19 -0.00003 -0.00045 0.00161
O20 -0.00128 0.00132 -0.00135
O21 0.00122 0.00081 0.00052
O22 0.00116 -0.00024 0.00223
O23 -0.00058 0.00007 0.00036
O24 -0.00028 -0.00022 0.00054
O25 -0.00309 -0.00067 -0.00063
O26 -0.00089 0.00144 -0.00125
O27 0.00061 -0.00071 0.00056
O28 -0.00730 -0.01794 0.01406
O29 0.00071 -0.00042 -0.00013
O30 0.00018 -0.00079 0.00204
O31 -0.00087 -0.00024 -0.00018
O32 0.00101 -0.00049 -0.00032
O33 0.00112 -0.00057 -0.00054
O34 -0.00037 -0.00223 -0.00002
O35 0.00025 -0.00160 0.00109
O36 -0.00066 0.00111 -0.00346
K1 0.00001 -0.00134 0.00002
K2 0.00049 -0.00035 -0.00028
V1 0.00133 0.00087 0.00086
V2 -0.00153 -0.00352 -0.00650
V3 -0.00310 -0.00236 -0.00146
V4 -0.00150 -0.00123 0.00152
V5 0.00007 -0.00160 -0.00007
V6 -0.00121 0.00300 -0.00187
V7 -0.00030 -0.00041 0.00031
V8 -0.00073 0.00075 -0.00249
V9 -0.00105 0.00036 -0.00181
V10 0.00073 -0.00042 -0.00007
V11 0.00106 0.00215 0.00123
V12 -0.00381 0.00466 -0.00482
Ag1 -0.00032 -0.00012 -0.00027
Ag2 0.00284 -0.00141 0.00314
Ag3 -0.00344 -0.00044 0.00157
Ag4 -0.00124 0.00107 0.00250
Au1 0.00029 -0.00028 0.00016
Au2 0.00189 0.00071 -0.00282
Au3 0.00017 0.00008 -0.00159
Au4 0.02553 0.03321 -0.02767
Tl1 -0.00039 0.00150 -0.00009
Tl2 0.00062 -0.00029 -0.00043

Au4 moved by 0.00367 0.00545 -0.01349; energy -164522.895263
O1 0.00160 0.00198 0.00000
O2 0.00038 0.00119 0.00117
O3 -0.00029 -0.00088 0.00009
O4 0.00216 0.00127 -0.00068
O5 -0.00354 0.00202 -0.00312
O6 0.00218 0.00109 -0.00131
O7 -0.00028 0.00058 -0.00037
O8 -0.00005 -0.00032 -0.00019
O9 0.00139 -0.00090 0.00055
O10 0.01223 0.01368 -0.00964
O11 -0.00037 0.00062 -0.00071
O12 -0.00008 0.00041 -0.00031
O13 -0.00064 -0.00034 -0.00078
O14 0.00004 -0.00101 -0.00025
O15 0.00071 0.00069 -0.00059
O16 -0.00079 -0.00201 -0.00231
O17 0.00255 0.00112 -0.00256
O18 0.00002 0.00041 0.00100
O19 -0.00002 -0.00020 0.00085
O20 -0.00134 0.00106 -0.00154
O21 0.00093 0.00055 0.00024
O22 0.00112 -0.00123 -0.00266
O23 -0.00013 0.00133 0.00082
O24 -0.00014 -0.00039 0.00042
O25 -0.00239 -0.00087 -0.00306
O26 0.00043 0.00101 -0.00098
O27 -0.00023 0.00012 -0.00007
O28 0.00965 0.01596 -0.01414
O29 0.00103 0.00014 -0.00167
O30 0.00003 -0.00100 0.00156
O31 -0.00088 -0.00044 0.00033
O32 0.00059 -0.00095 -0.00023
O33 0.00054 -0.00060 -0.00110
O34 0.00138 0.00167 -0.00189
O35 0.00024 0.00167 -0.00124
O36 -0.00065 -0.00090 0.00236
K1 0.00028 0.00008 -0.00004
K2 0.00038 -0.00007 -0.00019
V1 0.00129 0.00180 0.00054
V2 -0.00327 -0.00141 0.00336
V3 -0.00243 -0.00196 -0.00129
V4 -0.00138 -0.00043 0.00352
V5 0.00067 -0.00084 0.00112
V6 -0.00345 0.00013 0.00094
V7 0.00058 0.00008 0.00083
V8 -0.00056 -0.00109 -0.00081
V9 -0.00063 -0.00006 -0.00172
V10 0.00061 -0.00056 0.00317
V11 0.00112 0.00056 0.00114
V12 0.00159 0.00155 0.00422
Ag1 -0.00006 -0.00005 -0.00031
Ag2 -0.00270 0.00103 -0.00249
Ag3 0.00280 0.00003 -0.00190
Ag4 0.00224 -0.00182 -0.00181
Au1 0.00021 -0.00010 0.00043
Au2 -0.00025 -0.00053 0.00253
Au3 0.00015 -0.00007 0.00254
Au4 -0.02363 -0.03284 0.02809
Tl1 0.00020 -0.00076 0.00028
Tl2 -0.00114 0.00083 -0.00010

Tl1 moved by 0.01500 0.00000 0.00000; energy -164522.895406
O1 0.00069 0.00066 0.00287
O2 -0.00085 0.00063 0.00086
O3 -0.00014 0.00440 0.00082
O4 0.00651 -0.00076 0.00087
O5 -0.00519 -0.00028 0.00046
O6 -0.00717 0.00016 0.00127
O7 -0.00314 0.00271 -0.00129
O8 0.00215 0.00073 0.00030
O9 0.00037 -0.00068 0.00081
O10 -0.00134 0.00129 0.00072
O11 0.00804 -0.00334 -0.00483
O12 -0.00156 0.00142 0.00049
O13 -0.00066 -0.00111 -0.00008
O14 -0.00089 -0.00202 -0.00113
O15 -0.00083 0.01277 0.00387
O16 0.00236 -0.00099 0.00169
O17 -0.00337 -0.00077 -0.00078
O18 -0.00795 0.00356 -0.00108
O19 -0.00371 -0.00125 0.00362
O20 0.00138 0.00294 0.00162
O21 0.00026 0.00149 0.00081
O22 0.00025 0.00174 0.00012
O23 -0.00052 0.00132 0.00126
O24 -0.00043 -0.00007 0.00030
O25 -0.00204 -0.00065 -0.00445
O26 -0.00121 0.00061 -0.00164
O27 0.00049 -0.00138 0.00021
O28 0.00393 -0.00114 0.00092
O29 0.00025 0.00032 -0.00458
O30 0.00042 -0.00083 0.00156
O31 -0.00185 0.00056 -0.00217
O32 0.00035 -0.00121 -0.00057
O33 0.00083 -0.00027 -0.00160
O34 0.00037 -0.00040 -0.00123
O35 0.00241 -0.00259 -0.00041
O36 -0.00203 -0.00063 -0.00141
K1 -0.00027 -0.00042 -0.00020
K2 -0.00062 0.00133 0.00024
V1 0.00417 -0.00826 0.00138
V2 0.01309 0.00030 -0.00177
V3 -0.00002 -0.00344 -0.00212
V4 -0.01124 0.01249 0.00455
V5 0.01082 -0.01892 -0.01057
V6 0.01500 0.00160 0.00973
V7 0.00195 -0.00036 0.00110
V8 -0.00110 -0.00128 -0.00369
V9 0.00006 0.00146 -0.00100
V10 0.00082 -0.00019 0.00253
V11 0.00258 0.00262 0.00289
V12 -0.00700 0.00543 0.00077
Ag1 0.00046 -0.00027 0.00015
Ag2 0.00544 0.00134 0.00062
Ag3 0.00186 0.00012 0.00157
Ag4 0.00050 -0.00070 0.00000
Au1 -0.00084 0.00023 0.00016
Au2 0.00220 -0.00307 0.00062
Au3 0.00012 -0.00024 0.00053
Au4 0.00158 -0.00010 -0.00009
Tl1 -0.02362 -0.00728 -0.00329
Tl2 -0.00214 0.00072 -0.00222

Tl1 moved by -0.01500 0.00000 0.00000; energy -164522.895405
O1 0.00246 0.00306 -0.00171
O2 0.00195 0.00255 0.00197
O3 -0.00034 -0.00502 -0.00070
O4 -0.00460 0.00076 -0.00150
O5 -0.00061 0.00273 -0.00280
O6 0.01005 0.00141 -0.00027
O7 0.00276 -0.00127 0.00075
O8 -0.00188 -0.00096 -0.00059
O9 0.00249 -0.00095 0.00029
O10 0.00218 -0.00212 -0.00102
O11 -0.00921 0.00505 0.00427
O12 0.00166 -0.00123 -0.00059
O13 -0.00025 -0.00135 0.00059
O14 0.00161 0.00043 0.00098
O15 0.00077 -0.01149 -0.00410
O16 -0.00004 -0.00168 0.00066
O17 0.00599 0.00174 0.00081
O18 0.00742 -0.00357 0.00306
O19 0.00368 0.00061 -0.00120
O20 -0.00407 -0.00061 -0.00455
O21 0.00188 -0.00014 -0.00007
O22 0.00205 -0.00313 -0.00060
O23 -0.00020 0.00006 -0.00009
O24 0.00001 -0.00055 0.00066
O25 -0.00351 -0.00091 0.00073
O26 0.00075 0.00185 -0.00059
O27 -0.00014 0.00083 0.00027
O28 -0.00152 -0.00106 -0.00088
O29 0.00150 -0.00059 0.00278
O30 -0.00019 -0.00096 0.00204
O31 0.00011 -0.00124 0.00232
O32 0.00128 -0.00020 0.00004
O33 0.00084 -0.00089 -0.00003
O34 0.00061 -0.00017 -0.00062
O35 -0.00183 0.00224 0.00008
O36 0.00085 0.00085 0.00031
K1 0.00055 -0.00083 0.00020
K2 0.00147 -0.00174 -0.00071
V1 -0.00150 0.01096 -0.00004
V2 -0.01798 -0.00489 -0.00137
V3 -0.00545 -0.00081 -0.00060
V4 0.00844 -0.01407 0.00049
V5 -0.01018 0.01681 0.01185
V6 -0.01959 0.00150 -0.01049
V7 -0.00166 0.00005 0.00004
V8 -0.00014 0.00098 0.00042
V9 -0.00176 -0.00120 -0.00252
V10 0.00052 -0.00081 0.00049
V11 -0.00036 0.00004 -0.00051
V12 0.00437 0.00113 -0.00126
Ag1 -0.00084 0.00010 -0.00073
Ag2 -0.00551 -0.00179 -0.00003
Ag3 -0.00255 -0.00052 -0.00195
Ag4 0.00048 0.00005 0.00077
Au1 0.00136 -0.00061 0.00042
Au2 -0.00052 0.00308 -0.00079
Au3 0.00019 0.00024 0.00042
Au4 0.00049 0.00045 0.00049
Tl1 0.02402 0.00809 0.00305
Tl2 0.00165 -0.00022 0.00170

Tl1 moved by -0.00058 0.01499 0.00000; energy -164522.895356
O1 -0.00068 -0.00275 0.00518
O2 -0.00115 -0.00082 0.00034
O3 0.00129 -0.00461 -0.00058
O4 0.00630 -0.00031 0.00203
O5 -0.00338 -0.00021 0.00110
O6 -0.00700 0.00200 0.00059
O7 0.00140 -0.00088 -0.00215
O8 -0.00032 -0.00505 -0.00034
O9 0.00017 -0.00337 -0.00003
O10 -0.00040 0.00327 0.00133
O11 0.00994 -0.00659 -0.00626
O12 0.00102 -0.00254 -0.00046
O13 -0.00058 -0.00155 -0.00264
O14 -0.00072 -0.00189 -0.00118
O15 -0.00024 0.00145 -0.00056
O16 0.00187 -0.00172 0.00133
O17 0.00104 0.00061 -0.00120
O18 -0.00495 0.00412 0.00243
O19 -0.00010 -0.00063 -0.00066
O20 0.00004 0.00007 -0.00351
O21 0.00090 -0.00047 0.00037
O22 -0.00026 0.00355 0.00053
O23 -0.00042 0.00141 0.00155
O24 -0.00032 -0.00073 0.00024
O25 -0.00374 -0.00290 -0.00759
O26 -0.00134 -0.00032 -0.00217
O27 0.00014 -0.00031 0.00050
O28 0.00370 -0.00074 -0.00047
O29 0.00078 0.00000 -0.00216
O30 0.00023 -0.00118 0.00174
O31 -0.00038 -0.00264 0.00197
O32 0.00039 -0.00200 -0.00134
O33 0.00039 -0.00107 -0.00254
O34 0.00051 0.00073 -0.00021
O35 0.00201 -0.00207 -0.00131
O36 -0.00130 -0.00108 -0.00163
K1 0.00016 0.00092 0.00029
K2 0.00149 0.00454 0.00176
V1 -0.00353 0.01429 0.00014
V2 0.00893 -0.00291 -0.00200
V3 -0.00052 0.00334 -0.00008
V4 -0.00632 0.03291 0.00614
V5 -0.00443 0.00106 0.00522
V6 0.00764 -0.00359 0.00366
V7 0.00156 0.00137 0.00240
V8 -0.00108 0.00122 -0.00364
V9 0.00041 0.00097 -0.00102
V10 0.00015 -0.00014 0.00019
V11 0.00436 0.00512 0.00440
V12 -0.00468 0.00990 0.01049
Ag1 -0.00031 -0.00033 -0.00099
Ag2 0.00189 -0.00170 0.00026
Ag3 -0.00037 -0.00206 -0.00073
Ag4 0.00037 -0.00002 0.00086
Au1 -0.00025 -0.00049 0.00164
Au2 -0.00306 0.00027 -0.00277
Au3 -0.00005 -0.00028 0.00034
Au4 -0.00077 -0.00135 0.00037
Tl1 -0.00669 -0.03094 -0.00527
Tl2 0.00025 -0.00084 -0.00383

Tl1 moved by 0.00058 -0.01499 0.00000; energy -164522.895341
O1 0.00389 0.00653 -0.00412
O2 0.00225 0.00402 0.00251
O3 -0.00175 0.00403 0.00069
O4 -0.00450 0.00030 -0.00273
O5 -0.00240 0.00268 -0.00345
O6 0.00991 -0.00033 0.00036
O7 -0.00175 0.00240 0.00151
O8 0.00069 0.00483 0.00011
O9 0.00273 0.00176 0.00114
O10 0.00122 -0.00410 -0.00166
O11 -0.01147 0.00827 0.00585
O12 -0.00093 0.00274 0.00036
O13 -0.00033 -0.00091 0.00322
O14 0.00145 0.00032 0.00103
O15 0.00052 0.00006 0.00023
O16 0.00043 -0.00094 0.00100
O17 0.00159 0.00039 0.00122
O18 0.00456 -0.00419 -0.00037
O19 0.00005 -0.00001 0.00315
O20 -0.00262 0.00234 0.00062
O21 0.00124 0.00185 0.00037
O22 0.00257 -0.00501 -0.00100
O23 -0.00030 -0.00003 -0.00038
O24 -0.00010 0.00012 0.00073
O25 -0.00176 0.00138 0.00399
O26 0.00089 0.00279 -0.00005
O27 0.00022 -0.00024 -0.00001
O28 -0.00135 -0.00146 0.00052
O29 0.00097 -0.00029 0.00042
O30 -0.00001 -0.00061 0.00186
O31 -0.00135 0.00195 -0.00178
O32 0.00125 0.00061 0.00084
O33 0.00130 -0.00008 0.00094
O34 0.00047 -0.00131 -0.00164
O35 -0.00145 0.00182 0.00106
O36 0.00016 0.00126 0.00052
K1 0.00014 -0.00218 -0.00031
K2 -0.00060 -0.00490 -0.00217
V1 0.00601 -0.01159 0.00116
V2 -0.01387 -0.00183 -0.00108
V3 -0.00499 -0.00764 -0.00263
V4 0.00348 -0.03522 -0.00111
V5 0.00515 -0.00368 -0.00416
V6 -0.01241 0.00667 -0.00463
V7 -0.00129 -0.00170 -0.00130
V8 -0.00015 -0.00156 0.00040
V9 -0.00213 -0.00071 -0.00257
V10 0.00118 -0.00085 0.00281
V11 -0.00224 -0.00244 -0.00205
V12 0.00214 -0.00348 -0.01122
Ag1 -0.00008 0.00017 0.00041
Ag2 -0.00191 0.00133 0.00033
Ag3 -0.00033 0.00166 0.00038
Ag4 0.00061 -0.00063 -0.00008
Au1 0.00077 0.00010 -0.00105
Au2 0.00488 -0.00017 0.00266
Au3 0.00036 0.00028 0.00061
Au4 0.00283 0.00175 0.00008
Tl1 0.00686 0.03238 0.00522
Tl2 -0.00071 0.00134 0.00328

Tl1 moved by -0.00367 -0.00545 0.01349; energy -164522.895398
O1 0.00275 0.00399 -0.00238
O2 0.00180 0.00295 0.00254
O3 -0.00330 0.00765 0.00237
O4 -0.00244 0.00007 -0.00102
O5 -0.00246 0.00256 -0.00359
O6 0.00929 -0.00002 0.00133
O7 -0.00135 -0.00125 0.00582
O8 0.00154 0.00315 0.00130
O9 0.00147 0.00004 0.00249
O10 0.00076 -0.00141 0.00007
O11 -0.01014 0.00602 0.00654
O12 -0.00112 0.00230 0.00039
O13 0.00017 -0.00075 -0.00416
O14 -0.00071 -0.00207 -0.00108
O15 0.00140 -0.00847 -0.00124
O16 0.00082 -0.00149 0.00061
O17 0.00172 -0.00137 0.00482
O18 -0.00591 0.00421 0.00380
O19 0.00028 -0.00008 -0.00164
O20 -0.00183 -0.00079 -0.00319
O21 0.00155 0.00037 -0.00067
O22 0.00123 0.00094 0.00036
O23 -0.00020 -0.00008 -0.00097
O24 -0.00017 -0.00102 -0.00034
O25 -0.00467 -0.00342 0.00547
O26 -0.00042 0.00117 -0.00147
O27 -0.00069 0.00087 -0.00086
O28 0.00364 -0.00126 0.00009
O29 0.00103 0.00075 -0.00448
O30 -0.00042 -0.00027 0.00072
O31 -0.00115 0.00113 -0.00268
O32 0.00062 -0.00132 -0.00106
O33 0.00007 -0.00100 -0.00166
O34 0.00030 0.00055 -0.00133
O35 0.00486 -0.00839 0.00013
O36 0.00018 -0.00111 -0.00017
K1 -0.00007 -0.00117 -0.00026
K2 0.00052 -0.00048 -0.00143
V1 0.00596 -0.01100 -0.00393
V2 -0.01336 -0.00331 -0.00585
V3 -0.00364 -0.00479 -0.00291
V4 0.00450 -0.02188 -0.00613
V5 -0.00600 0.01275 0.00339
V6 0.01037 0.00123 0.00381
V7 0.00111 0.00124 0.00324
V8 -0.00178 -0.00007 0.00303
V9 -0.00071 -0.00098 0.00178
V10 0.00161 -0.00234 0.00567
V11 0.00123 0.00221 0.00008
V12 -0.00459 0.01979 0.00553
Ag1 0.00005 -0.00037 0.00065
Ag2 -0.00251 -0.00056 -0.00158
Ag3 0.00178 0.00036 0.00127
Ag4 0.00043 0.00025 0.00132
Au1 -0.00091 -0.00038 0.00242
Au2 0.00217 -0.00037 0.00059
Au3 0.00039 0.00012 0.00048
Au4 0.00057 0.00002 -0.00052
Tl1 0.00586 0.00917 -0.02230
Tl2 -0.00149 -0.00251 0.00681

Tl1 moved by 0.00367 0.00545 -0.01349; energy -164522.895399
O1 0.00041 -0.00027 0.00355
O2 -0.00070 0.00023 0.00029
O3 0.00293 -0.00839 -0.00225
O4 0.00426 -0.00007 0.00035
O5 -0.00332 -0.00009 0.00122
O6 -0.00641 0.00165 -0.00038
O7 0.00099 0.00275 -0.00645
O8 -0.00128 -0.00340 -0.00160
O9 0.00141 -0.00167 -0.00142
O10 0.00006 0.00056 -0.00040
O11 0.00879 -0.00436 -0.00708
O12 0.00123 -0.00212 -0.00049
O13 -0.00108 -0.00172 0.00476
O14 0.00145 0.00051 0.00095
O15 -0.00122 0.00986 0.00092
O16 0.00148 -0.00117 0.00174
O17 0.00094 0.00237 -0.00482
O18 0.00559 -0.00413 -0.00164
O19 -0.00031 -0.00055 0.00413
O20 -0.00081 0.00315 0.00030
O21 0.00060 0.00099 0.00144
O22 0.00108 -0.00236 -0.00081
O23 -0.00052 0.00150 0.00216
O24 -0.00025 0.00042 0.00132
O25 -0.00084 0.00191 -0.00924
O26 -0.00005 0.00128 -0.00076
O27 0.00107 -0.00144 0.00136
O28 -0.00132 -0.00093 -0.00006
O29 0.00071 -0.00105 0.00278
O30 0.00061 -0.00152 0.00288
O31 -0.00058 -0.00183 0.00286
O32 0.00102 -0.00006 0.00054
O33 0.00163 -0.00014 0.00004
O34 0.00068 -0.00113 -0.00052
O35 -0.00442 0.00821 -0.00055
O36 -0.00135 0.00130 -0.00096
K1 0.00037 -0.00009 0.00027
K2 0.00034 0.00005 0.00097
V1 -0.00338 0.01380 0.00537
V2 0.00841 -0.00139 0.00281
V3 -0.00186 0.00053 0.00019
V4 -0.00723 0.02012 0.01116
V5 0.00670 -0.01513 -0.00229
V6 -0.01511 0.00181 -0.00481
V7 -0.00086 -0.00157 -0.00216
V8 0.00056 -0.00025 -0.00636
V9 -0.00102 0.00126 -0.00536
V10 -0.00024 0.00136 -0.00267
V11 0.00094 0.00047 0.00233
V12 0.00211 -0.01363 -0.00615
Ag1 -0.00044 0.00021 -0.00125
Ag2 0.00248 0.00016 0.00216
Ag3 -0.00251 -0.00077 -0.00164
Ag4 0.00056 -0.00090 -0.00055
Au1 0.00142 0.00000 -0.00183
Au2 -0.00050 0.00052 -0.00080
Au3 -0.00008 -0.00011 0.00047
Au4 0.00149 0.00036 0.00098
Tl1 -0.00568 -0.00814 0.02260
Tl2 0.00105 0.00311 -0.00753

Tl2 moved by 0.01500 0.00000 0.00000; energy -164522.895389
O1 0.00162 0.00199 0.00066
O2 -0.00075 0.00053 0.00055
O3 -0.00257 0.00624 0.00475
O4 0.00191 0.00026 0.00001
O5 -0.00675 -0.00027 -0.00202
O6 -0.00374 0.00105 -0.00221
O7 -0.00298 0.00021 0.00200
O8 0.00215 0.00172 0.00200
O9 0.00063 -0.00004 0.00089
O10 -0.00052 0.00053 -0.00055
O11 -0.00058 0.00147 -0.00014
O12 -0.00011 0.00013 -0.00024
O13 0.00024 -0.00104 -0.00091
O14 -0.00044 -0.00107 -0.00044
O15 0.00035 0.00022 -0.00057
O16 0.00457 -0.00120 0.00224
O17 0.00051 0.00108 -0.00322
O18 -0.00059 0.00018 0.00091
O19 -0.00052 0.00194 -0.00309
O20 -0.00068 0.00112 -0.00143
O21 0.00113 0.00113 0.00001
O22 0.00081 -0.00068 -0.00078
O23 0.00315 -0.00159 0.00298
O24 -0.00213 -0.00023 0.00007
O25 -0.00341 -0.00098 -0.00066
O26 -0.00173 0.00047 -0.00171
O27 0.00481 0.00671 0.00764
O28 0.00553 -0.00082 0.00132
O29 -0.00281 -0.00139 0.00004
O30 -0.00562 -0.00218 0.00226
O31 -0.00535 0.00084 0.00081
O32 0.00477 0.00270 0.00148
O33 -0.00012 0.00031 -0.00031
O34 -0.00055 0.00023 -0.00047
O35 0.00541 -0.00318 -0.00125
O36 -0.00172 0.00122 -0.00008
K1 -0.00100 0.00090 0.00050
K2 0.00001 -0.00023 -0.00048
V1 0.00841 -0.00962 -0.00695
V2 0.00770 -0.00106 0.00629
V3 -0.00115 -0.00216 -0.00104
V4 -0.00189 -0.00217 0.00095
V5 0.00003 -0.00079 0.00159
V6 -0.00114 0.00108 0.00104
V7 0.00125 -0.00023 0.00153
V8 -0.00762 0.00288 -0.00149
V9 0.00558 -0.02153 -0.00283
V10 0.01640 0.00402 0.00173
V11 0.00365 -0.00023 0.00059
V12 -0.00759 0.00910 -0.00046
Ag1 0.00353 0.00140 0.00251
Ag2 0.00048 -0.00039 0.00083
Ag3 0.00379 0.00106 0.00017
Ag4 0.00071 -0.00114 0.00025
Au1 -0.00146 0.00095 -0.00081
Au2 0.00101 0.00005 0.00009
Au3 0.00202 -0.00096 -0.00118
Au4 0.00102 -0.00163 0.00050
Tl1 -0.00196 0.00077 -0.00167
Tl2 -0.02569 0.00236 -0.01216

Tl2 moved by -0.01500 0.00000 0.00000; energy -164522.895393
O1 0.00156 0.00175 0.00041
O2 0.00185 0.00265 0.00228
O3 0.00199 -0.00703 -0.00445
O4 0.00000 -0.00024 -0.00065
O5 0.00094 0.00273 -0.00039
O6 0.00667 0.00048 0.00320
O7 0.00262 0.00129 -0.00263
O8 -0.00190 -0.00199 -0.00230
O9 0.00224 -0.00159 0.00019
O10 0.00136 -0.00138 0.00021
O11 -0.00047 0.00052 -0.00051
O12 0.00020 0.00006 0.00013
O13 -0.00119 -0.00146 0.00148
O14 0.00116 -0.00051 0.00029
O15 0.00001 0.00119 0.00016
O16 -0.00218 -0.00148 0.00011
O17 0.00212 -0.00010 0.00326
O18 0.00007 -0.00024 0.00101
O19 0.00047 -0.00259 0.00555
O20 -0.00196 0.00125 -0.00148
O21 0.00099 0.00022 0.00073
O22 0.00147 -0.00076 0.00030
O23 -0.00379 0.00280 -0.00191
O24 0.00169 -0.00034 0.00091
O25 -0.00212 -0.00058 -0.00304
O26 0.00126 0.00196 -0.00053
O27 -0.00488 -0.00688 -0.00759
O28 -0.00312 -0.00137 -0.00126
O29 0.00453 0.00108 -0.00179
O30 0.00586 0.00041 0.00135
O31 0.00362 -0.00157 -0.00063
O32 -0.00314 -0.00410 -0.00202
O33 0.00179 -0.00147 -0.00132
O34 0.00156 -0.00078 -0.00136
O35 -0.00495 0.00270 0.00106
O36 0.00056 -0.00103 -0.00104
K1 0.00127 -0.00218 -0.00051
K2 0.00085 -0.00017 0.00002
V1 -0.00583 0.01248 0.00844
V2 -0.01276 -0.00360 -0.00927
V3 -0.00433 -0.00210 -0.00166
V4 -0.00097 0.00055 0.00415
V5 0.00073 -0.00166 -0.00048
V6 -0.00354 0.00199 -0.00197
V7 -0.00093 -0.00011 -0.00043
V8 0.00627 -0.00297 -0.00169
V9 -0.00730 0.02194 -0.00075
V10 -0.01490 -0.00488 0.00129
V11 -0.00146 0.00294 0.00181
V12 0.00502 -0.00260 -0.00014
Ag1 -0.00392 -0.00157 -0.00313
Ag2 -0.00047 -0.00002 -0.00024
Ag3 -0.00452 -0.00150 -0.00053
Ag4 0.00027 0.00049 0.00053
Au1 0.00195 -0.00132 0.00140
Au2 0.00061 0.00013 -0.00035
Au3 -0.00160 0.00086 0.00201
Au4 0.00100 0.00196 -0.00002
Tl1 0.00183 -0.00005 0.00186
Tl2 0.02581 -0.00216 0.01200

Tl2 moved by -0.00058 0.01499 0.00000; energy -164522.895382
O1 0.00180 0.00187 -0.00339
O2 -0.00029 0.00080 0.00051
O3 0.00030 0.00150 -0.00076
O4 0.00149 -0.00028 -0.00042
O5 -0.00304 0.00208 -0.00362
O6 -0.00053 0.00207 0.00164
O7 0.00048 0.00039 -0.00168
O8 0.00158 -0.00115 -0.00195
O9 0.00136 -0.00177 0.00003
O10 -0.00034 0.00194 0.00050
O11 -0.00061 0.00123 -0.00020
O12 -0.00002 -0.00031 -0.00047
O13 -0.00196 -0.00435 -0.00175
O14 -0.00056 -0.00240 -0.00084
O15 -0.00043 0.00129 0.00042
O16 0.00447 -0.00126 0.00129
O17 0.00139 0.00018 0.00035
O18 0.00041 -0.00012 0.00178
O19 0.00020 -0.00345 0.00535
O20 -0.00150 -0.00018 -0.00156
O21 0.00031 -0.00023 -0.00109
O22 0.00138 0.00020 0.00072
O23 0.00426 -0.00330 0.00271
O24 -0.00043 -0.00187 -0.00026
O25 -0.00447 -0.00421 0.00059
O26 -0.00147 -0.00053 -0.00209
O27 -0.00237 -0.00425 -0.00569
O28 0.00457 -0.00199 0.00154
O29 0.00172 -0.00116 0.00129
O30 -0.00622 0.00007 0.00097
O31 0.00120 -0.00132 -0.00273
O32 0.00044 -0.00745 -0.00053
O33 0.00028 -0.00313 -0.00093
O34 -0.00059 0.00334 0.00015
O35 0.00519 -0.00867 -0.00123
O36 -0.00007 -0.00176 -0.00103
K1 0.00161 0.00358 0.00263
K2 0.00044 0.00029 0.00040
V1 -0.00211 0.00168 0.00514
V2 0.00041 -0.00555 0.00006
V3 -0.00148 -0.00063 0.00075
V4 -0.00221 0.00008 0.00279
V5 0.00143 -0.00053 -0.00080
V6 -0.00347 0.00238 -0.00303
V7 0.00276 0.00423 0.00249
V8 -0.00574 0.01351 0.01024
V9 -0.01054 0.02030 -0.00279
V10 0.00998 -0.00304 0.00322
V11 0.00279 0.00552 0.00267
V12 -0.00469 0.02756 0.00063
Ag1 -0.00047 -0.00274 -0.00118
Ag2 -0.00009 -0.00040 -0.00020
Ag3 0.00092 -0.00138 -0.00056
Ag4 0.00004 0.00103 0.00076
Au1 0.00054 0.00189 -0.00236
Au2 0.00053 -0.00026 -0.00031
Au3 -0.00198 -0.00131 0.00072
Au4 -0.00036 -0.00017 -0.00093
Tl1 0.00047 -0.00071 -0.00325
Tl2 0.00326 -0.02708 -0.00464

Tl2 moved by 0.00058 -0.01499 0.00000; energy -164522.895374
O1 0.00137 0.00187 0.00453
O2 0.00140 0.00241 0.00234
O3 -0.00072 -0.00214 0.00103
O4 0.00041 0.00030 -0.00023
O5 -0.00273 0.00041 0.00121
O6 0.00354 -0.00055 -0.00056
O7 -0.00085 0.00111 0.00112
O8 -0.00124 0.00096 0.00169
O9 0.00152 0.00016 0.00106
O10 0.00119 -0.00283 -0.00082
O11 -0.00043 0.00076 -0.00046
O12 0.00011 0.00051 0.00037
O13 0.00105 0.00190 0.00241
O14 0.00129 0.00084 0.00070
O15 0.00079 0.00013 -0.00082
O16 -0.00219 -0.00141 0.00106
O17 0.00124 0.00078 -0.00026
O18 -0.00094 0.00006 0.00013
O19 -0.00024 0.00281 -0.00286
O20 -0.00113 0.00256 -0.00133
O21 0.00183 0.00158 0.00186
O22 0.00090 -0.00164 -0.00120
O23 -0.00501 0.00465 -0.00170
O24 0.00002 0.00125 0.00123
O25 -0.00101 0.00271 -0.00438
O26 0.00100 0.00300 -0.00014
O27 0.00237 0.00395 0.00592
O28 -0.00227 -0.00021 -0.00152
O29 0.00004 0.00089 -0.00307
O30 0.00648 -0.00173 0.00257
O31 -0.00292 0.00065 0.00286
O32 0.00130 0.00603 0.00007
O33 0.00143 0.00199 -0.00069
O34 0.00156 -0.00389 -0.00200
O35 -0.00486 0.00834 0.00109
O36 -0.00109 0.00196 -0.00009
K1 -0.00129 -0.00480 -0.00258
K2 0.00043 -0.00070 -0.00086
V1 0.00471 0.00087 -0.00379
V2 -0.00560 0.00087 -0.00321
V3 -0.00402 -0.00366 -0.00348
V4 -0.00064 -0.00173 0.00233
V5 -0.00070 -0.00191 0.00184
V6 -0.00120 0.00069 0.00209
V7 -0.00252 -0.00455 -0.00141
V8 0.00452 -0.01384 -0.01371
V9 0.00858 -0.02000 -0.00089
V10 -0.00856 0.00199 -0.00014
V11 -0.00064 -0.00286 -0.00026
V12 0.00216 -0.02160 -0.00121
Ag1 0.00010 0.00258 0.00061
Ag2 0.00008 0.00000 0.00080
Ag3 -0.00163 0.00101 0.00020
Ag4 0.00095 -0.00168 0.00001
Au1 -0.00001 -0.00225 0.00293
Au2 0.00109 0.00044 0.00005
Au3 0.00234 0.00133 0.00022
Au4 0.00247 0.00054 0.00146
Tl1 -0.00062 0.00146 0.00348
Tl2 -0.00322 0.02768 0.00448

Tl2 moved by -0.00367 -0.00545 0.01349; energy -164522.895416
O1 0.00247 0.00285 -0.00489
O2 -0.00069 0.00024 0.00046
O3 0.00349 -0.00777 -0.00253
O4 0.00113 -0.00005 -0.00072
O5 -0.00404 -0.00136 0.00472
O6 -0.00679 0.00249 -0.00005
O7 0.00049 0.00136 -0.00430
O8 -0.00021 -0.00218 -0.00174
O9 0.00221 -0.00115 -0.00014
O10 0.00005 0.00105 0.00000
O11 0.00006 0.00206 -0.00101
O12 -0.00014 -0.00052 -0.00095
O13 -0.00213 -0.00357 0.00742
O14 0.00031 -0.00084 -0.00037
O15 0.00101 -0.00015 -0.00165
O16 0.00508 -0.00126 0.00236
O17 0.00120 0.00154 -0.00382
O18 -0.00151 -0.00012 -0.00037
O19 0.00003 0.00155 -0.00258
O20 -0.00241 0.00045 -0.00292
O21 0.00017 0.00020 -0.00087
O22 0.00085 -0.00078 -0.00106
O23 0.00642 -0.00964 0.00339
O24 0.00063 -0.00124 0.00087
O25 -0.00189 0.00074 -0.00347
O26 0.00069 0.00224 0.00010
O27 0.00026 0.00697 0.00804
O28 -0.00070 -0.00070 -0.00004
O29 0.00020 0.00050 -0.00233
O30 0.00634 -0.00144 0.00350
O31 -0.00143 -0.00204 0.00622
O32 0.00355 0.00360 0.00250
O33 0.00071 0.00029 0.00120
O34 0.00015 -0.00194 -0.00088
O35 -0.00467 0.00795 0.00283
O36 -0.00144 0.00189 0.00012
K1 0.00043 0.00004 -0.00113
K2 0.00034 0.00022 0.00104
V1 -0.00417 0.01306 0.00319
V2 0.01055 -0.00084 0.00219
V3 -0.00162 -0.00081 0.00171
V4 -0.00284 -0.00136 0.00663
V5 0.00113 -0.00120 0.00641
V6 -0.00153 0.00048 0.00358
V7 0.00033 0.00039 -0.00059
V8 -0.00693 0.01950 0.00465
V9 0.00517 -0.01731 -0.00734
V10 -0.00887 0.00033 -0.00531
V11 0.00024 -0.00065 -0.00096
V12 0.00269 -0.01325 -0.00758
Ag1 0.00295 0.00104 0.00160
Ag2 0.00021 -0.00051 0.00114
Ag3 -0.00259 -0.00086 -0.00184
Ag4 0.00057 -0.00040 -0.00082
Au1 0.00008 -0.00200 0.00244
Au2 0.00104 0.00040 -0.00019
Au3 -0.00099 -0.00008 0.00079
Au4 0.00132 0.00009 0.00010
Tl1 -0.00156 -0.00266 0.00724
Tl2 -0.00537 0.00521 -0.02395

Tl2 moved by 0.00367 0.00545 -0.01349; energy -164522.895424
O1 0.00071 0.00090 0.00598
O2 0.00179 0.00294 0.00237
O3 -0.00390 0.00698 0.00280
O4 0.00077 0.00007 0.00008
O5 -0.00174 0.00381 -0.00705
O6 0.00964 -0.00091 0.00115
O7 -0.00085 0.00014 0.00369
O8 0.00049 0.00193 0.00146
O9 0.00068 -0.00048 0.00123
O10 0.00077 -0.00189 -0.00032
O11 -0.00110 -0.00002 0.00037
O12 0.00023 0.00072 0.00085
O13 0.00120 0.00109 -0.00682
O14 0.00041 -0.00075 0.00022
O15 -0.00063 0.00154 0.00123
O16 -0.00284 -0.00143 -0.00005
O17 0.00144 -0.00056 0.00386
O18 0.00096 0.00005 0.00226
O19 -0.00007 -0.00218 0.00502
O20 -0.00023 0.00192 0.00001
O21 0.00197 0.00116 0.00161
O22 0.00142 -0.00066 0.00058
O23 -0.00729 0.01087 -0.00256
O24 -0.00104 0.00061 0.00009
O25 -0.00362 -0.00227 -0.00025
O26 -0.00115 0.00023 -0.00234
O27 -0.00016 -0.00734 -0.00773
O28 0.00303 -0.00148 0.00008
O29 0.00155 -0.00077 0.00052
O30 -0.00607 -0.00024 0.00005
O31 -0.00030 0.00134 -0.00603
O32 -0.00191 -0.00498 -0.00304
O33 0.00099 -0.00144 -0.00281
O34 0.00086 0.00144 -0.00094
O35 0.00507 -0.00828 -0.00298
O36 0.00028 -0.00169 -0.00124
K1 -0.00014 -0.00134 0.00110
K2 0.00054 -0.00062 -0.00149
V1 0.00675 -0.01025 -0.00181
V2 -0.01547 -0.00383 -0.00532
V3 -0.00388 -0.00347 -0.00442
V4 0.00000 -0.00031 -0.00154
V5 -0.00040 -0.00122 -0.00529
V6 -0.00312 0.00259 -0.00446
V7 -0.00006 -0.00068 0.00170
V8 0.00579 -0.01991 -0.00792
V9 -0.00690 0.01757 0.00382
V10 0.01027 -0.00139 0.00833
V11 0.00192 0.00331 0.00333
V12 -0.00517 0.01948 0.00692
Ag1 -0.00336 -0.00121 -0.00217
Ag2 -0.00022 0.00011 -0.00055
Ag3 0.00185 0.00046 0.00146
Ag4 0.00042 -0.00024 0.00159
Au1 0.00043 0.00163 -0.00185
Au2 0.00058 -0.00021 -0.00008
Au3 0.00134 0.00007 0.00013
Au4 0.00073 0.00029 0.00037
Tl1 0.00138 0.00330 -0.00686
Tl2 0.00538 -0.00447 0.02363
```

The force constants are Φ(iα, jβ) = −ΔF(jβ)/Δu(iα), with the forces at rest taken off. In the first cell the force on O1 changes by -0.12754 eV/Å along its shift, so its spring that way is 0.12754/0.015 = 8.503 eV/Å² from this one sense. The two senses are averaged, and symmetry supplies the other atoms.

An exact Φ is symmetric, and each row sums to zero over the atoms, since moving the whole crystal costs nothing. The raw one is asymmetric by 0.0012 eV/Å² in root mean square and 0.022 at most, and its sums miss zero by up to 0.0068. Both faults were taken out. That repair, weighted by the masses and applied to a mode's eigenvector, measures the mode's noise, which is taken as no less than the root-mean-square asymmetry divided by the mode's mean mass, weighted by the squared displacements. For the lowest mode its size is 4.69e-05 eV/Å²/amu, which is worth 521.47 × √4.69e-05 = 3.6 cm⁻¹. A mode whose frequency is under its own noise can't be told from zero.

Each site's own block of Φ gives the springs that hold it when all other atoms stand still, and the frequencies at which it would rattle alone:

| Site | Atoms | Principal springs (eV/Å²) | Lone frequencies (cm⁻¹) |
| --- | --- | --- | --- |
| O1 | 1 | 6.89 8.59 26.49 | 342 382 671 |
| O2 | 1 | 5.08 7.09 35.59 | 294 347 778 |
| O3 | 1 | 2.98 5.26 36.18 | 225 299 784 |
| O4 | 1 | 3.98 10.25 32.88 | 260 417 748 |
| O5 | 1 | 4.97 7.45 25.75 | 291 356 662 |
| O6 | 1 | 3.46 5.18 39.89 | 242 297 823 |
| O7 | 1 | 6.57 9.50 25.29 | 334 402 656 |
| O8 | 1 | 4.67 5.62 38.36 | 282 309 807 |
| O9 | 1 | 7.53 10.35 27.52 | 358 420 684 |
| O10 | 1 | 4.34 8.71 28.01 | 272 385 690 |
| O11 | 1 | 3.92 4.91 40.33 | 258 289 828 |
| O12 | 1 | 4.50 5.05 35.92 | 277 293 781 |
| O13 | 1 | 7.44 9.71 26.98 | 356 406 677 |
| O14 | 1 | 4.49 6.36 34.53 | 276 329 766 |
| O15 | 1 | 3.10 5.31 39.59 | 229 301 820 |
| O16 | 1 | 4.37 10.55 27.91 | 273 423 689 |
| O17 | 1 | 6.83 12.33 25.81 | 341 458 662 |
| O18 | 1 | 3.61 5.63 37.32 | 248 309 796 |
| O19 | 1 | 6.39 10.21 25.28 | 330 417 655 |
| O20 | 1 | 5.30 10.45 25.83 | 300 421 663 |
| O21 | 1 | 7.71 12.39 27.92 | 362 459 689 |
| O22 | 1 | 4.67 8.91 28.41 | 282 389 695 |
| O23 | 1 | 4.00 4.88 40.33 | 261 288 828 |
| O24 | 1 | 4.43 5.15 35.05 | 274 296 772 |
| O25 | 1 | 7.21 9.95 26.66 | 350 411 673 |
| O26 | 1 | 5.07 7.57 30.81 | 294 359 724 |
| O27 | 1 | 3.03 6.08 36.33 | 227 321 786 |
| O28 | 1 | 3.73 10.02 30.79 | 252 413 723 |
| O29 | 1 | 6.66 9.97 25.88 | 336 412 663 |
| O30 | 1 | 4.58 7.38 32.40 | 279 354 742 |
| O31 | 1 | 7.73 12.83 25.01 | 363 467 652 |
| O32 | 1 | 4.68 5.63 35.22 | 282 309 774 |
| O33 | 1 | 7.22 11.19 28.04 | 350 436 690 |
| O34 | 1 | 4.53 7.50 30.81 | 278 357 724 |
| O35 | 1 | 4.22 4.69 37.02 | 268 282 793 |
| O36 | 1 | 4.66 5.19 35.15 | 281 297 773 |
| K1 | 1 | 2.01 2.55 4.62 | 118 133 179 |
| K2 | 1 | 2.06 2.54 4.69 | 120 133 181 |
| V1 | 1 | 26.84 43.07 49.41 | 379 480 514 |
| V2 | 1 | 27.03 27.37 50.28 | 380 382 518 |
| V3 | 1 | 26.66 41.13 48.22 | 377 469 507 |
| V4 | 1 | 25.47 35.92 49.66 | 369 438 515 |
| V5 | 1 | 22.01 32.38 49.95 | 343 416 516 |
| V6 | 1 | 26.74 27.59 48.96 | 378 384 511 |
| V7 | 1 | 26.29 41.23 46.88 | 375 469 500 |
| V8 | 1 | 25.94 32.25 50.09 | 372 415 517 |
| V9 | 1 | 23.65 42.71 48.59 | 355 477 509 |
| V10 | 1 | 26.02 29.90 38.77 | 373 399 455 |
| V11 | 1 | 24.90 38.15 45.30 | 365 451 492 |
| V12 | 1 | 27.14 34.73 45.50 | 381 431 493 |
| Ag1 | 1 | 1.57 4.02 5.44 | 63 101 117 |
| Ag2 | 1 | 2.14 4.18 4.83 | 73 103 110 |
| Ag3 | 1 | 2.22 3.36 4.49 | 75 92 106 |
| Ag4 | 1 | 1.91 2.93 8.58 | 69 86 147 |
| Au1 | 1 | 4.52 5.72 21.48 | 79 89 172 |
| Au2 | 1 | 2.77 5.41 28.79 | 62 86 199 |
| Au3 | 1 | 2.67 5.07 28.30 | 61 84 198 |
| Au4 | 1 | 2.76 5.20 28.42 | 62 85 198 |
| Tl1 | 1 | 1.28 1.65 2.66 | 41 47 59 |
| Tl2 | 1 | 0.96 1.91 2.78 | 36 50 61 |

#### The modes

Dividing Φ by the square roots of the two masses gives the dynamical matrix, whose eigenvalues are the squared frequencies. Three are the crystal's rigid translations, which leaves 177 optical modes. The matrix was first split by the point group's representations, so that each mode has a label however close two frequencies lie. By symmetry the optical modes are 177A, allowed in both Raman and infrared spectra.

For the highest mode the eigenvalue is 3.4825 eV/Å²/amu, and 521.47 × √3.4825 = 973.1 cm⁻¹. These are transverse frequencies, without the field of a long polar wave. The number of atoms that take part is the inverse of the sum of the squares of their shares of the kinetic energy.

| Mode | cm⁻¹ | THz | Symmetry | Allowed in | Atoms taking part | Kinetic energy and motion |
| --- | --- | --- | --- | --- | --- | --- |
| 1 | 28.8 | 0.86 | A | Raman and infrared | 2.0 | Tl 84% |
| 2 | 33.4 | 1.00 | A | Raman and infrared | 6.2 | Tl 47%, Au 27%, Ag 20% |
| 3 | 35.7 | 1.07 | A | Raman and infrared | 3.1 | Tl 55%, Au 34% |
| 4 | 37.2 | 1.12 | A | Raman and infrared | 8.4 | Au 47%, Ag 27%, Tl 19% |
| 5 | 39.8 | 1.19 | A | Raman and infrared | 4.3 | Tl 57%, Ag 15% |
| 6 | 42.1 | 1.26 | A | Raman and infrared | 2.7 | Tl 69%, Au 18% |
| 7 | 46.3 | 1.39 | A | Raman and infrared | 6.6 | Au 42%, Tl 27%, Ag 24% |
| 8 | 47.3 | 1.42 | A | Raman and infrared | 4.2 | Tl 55%, Au 25% |
| 9 | 52.8 | 1.58 | A | Raman and infrared | 5.3 | Tl 33%, Ag 31%, Au 21% |
| 10 | 54.4 | 1.63 | A | Raman and infrared | 8.1 | Tl 39%, Au 35%, Ag 16% |
| 11 | 55.6 | 1.67 | A | Raman and infrared | 7.8 | Au 50%, Ag 24% |
| 12 | 57.6 | 1.73 | A | Raman and infrared | 6.6 | Au 57%, Ag 19% |
| 13 | 59.2 | 1.77 | A | Raman and infrared | 8.3 | Ag 49%, Au 36% |
| 14 | 59.9 | 1.80 | A | Raman and infrared | 7.5 | Ag 52%, Au 20% |
| 15 | 63.5 | 1.90 | A | Raman and infrared | 8.6 | Ag 38%, Au 37% |
| 16 | 64.1 | 1.92 | A | Raman and infrared | 9.0 | Ag 43%, Au 37% |
| 17 | 66.3 | 1.99 | A | Raman and infrared | 7.2 | Ag 46%, Au 33% |
| 18 | 67.6 | 2.03 | A | Raman and infrared | 10.6 | Au 37%, Ag 37% |
| 19 | 71.3 | 2.14 | A | Raman and infrared | 8.4 | Ag 46%, Au 27% |
| 20 | 73.8 | 2.21 | A | Raman and infrared | 12.2 | Au 42%, Ag 30%, O 17% |
| 21 | 75.3 | 2.26 | A | Raman and infrared | 7.9 | Ag 39%, Au 37% |
| 22 | 79.2 | 2.37 | A | Raman and infrared | 8.0 | Ag 40%, Au 39% |
| 23 | 79.8 | 2.39 | A | Raman and infrared | 10.8 | Au 36%, Ag 33%, O 17% |
| 24 | 80.8 | 2.42 | A | Raman and infrared | 11.0 | Ag 40%, Au 30% |
| 25 | 85.5 | 2.56 | A | Raman and infrared | 3.2 | Ag 71% |
| 26 | 87.3 | 2.62 | A | Raman and infrared | 7.9 | Ag 46%, Au 32% |
| 27 | 91.8 | 2.75 | A | Raman and infrared | 12.5 | Ag 31%, Au 31%, O 21% |
| 28 | 95.1 | 2.85 | A | Raman and infrared | 23.3 | O 43%, Ag 22%, V 19% |
| 29 | 100.3 | 3.01 | A | Raman and infrared | 22.8 | O 27%, V 22%, K 17% |
| 30 | 102.8 | 3.08 | A | Raman and infrared | 10.3 | Ag 33%, O 25%, Au 19% |
| 31 | 106.3 | 3.19 | A | Raman and infrared | 7.7 | Ag 31%, Au 26%, K 18% |
| 32 | 108.3 | 3.25 | A | Raman and infrared | 7.7 | K 47%, O 26%, V 17% |
| 33 | 112.7 | 3.38 | A | Raman and infrared | 17.6 | O 32%, V 25%, K 23% |
| 34 | 113.2 | 3.39 | A | Raman and infrared | 18.6 | O 40%, K 27%, V 19% |
| 35 | 115.7 | 3.47 | A | Raman and infrared | 23.8 | O 41%, V 28% |
| 36 | 117.5 | 3.52 | A | Raman and infrared | 18.1 | O 43%, K 24%, V 19% |
| 37 | 120.5 | 3.61 | A | Raman and infrared | 7.8 | K 49%, O 25%, V 15% |
| 38 | 123.2 | 3.69 | A | Raman and infrared | 22.0 | O 39%, V 24%, Ag 19% |
| 39 | 125.2 | 3.75 | A | Raman and infrared | 7.5 | K 43%, O 27%, V 22% |
| 40 | 128.5 | 3.85 | A | Raman and infrared | 26.9 | O 42%, V 28% |
| 41 | 129.4 | 3.88 | A | Raman and infrared | 16.2 | O 39%, K 29%, V 18% |
| 42 | 137.5 | 4.12 | A | Raman and infrared | 16.4 | O 44%, V 27%, K 19% |
| 43 | 141.5 | 4.24 | A | Raman and infrared | 31.2 | O 53%, V 29% |
| 44 | 144.2 | 4.32 | A | Raman and infrared | 19.9 | O 40%, V 35%, K 18% |
| 45 | 148.9 | 4.46 | A | Raman and infrared | 30.7 | O 60%, V 30% |
| 46 | 153.7 | 4.61 | A | Raman and infrared | 28.0 | O 58%, V 30% |
| 47 | 155.0 | 4.65 | A | Raman and infrared | 29.1 | O 56%, V 32% |
| 48 | 155.9 | 4.67 | A | Raman and infrared | 24.6 | O 55%, V 34% |
| 49 | 156.9 | 4.70 | A | Raman and infrared | 24.4 | O 50%, V 36% |
| 50 | 161.4 | 4.84 | A | Raman and infrared | 27.2 | O 46%, V 36% |
| 51 | 163.3 | 4.90 | A | Raman and infrared | 28.3 | O 55%, V 25% |
| 52 | 166.7 | 5.00 | A | Raman and infrared | 27.0 | O 52%, V 38% |
| 53 | 169.9 | 5.09 | A | Raman and infrared | 32.8 | O 60%, V 27% |
| 54 | 172.6 | 5.17 | A | Raman and infrared | 13.0 | O 40%, V 29%, K 27% |
| 55 | 176.6 | 5.29 | A | Raman and infrared | 27.3 | O 63%, V 21% |
| 56 | 178.9 | 5.36 | A | Raman and infrared | 20.6 | O 53%, V 26%, K 18% |
| 57 | 182.3 | 5.46 | A | Raman and infrared | 29.3 | O 51%, V 39% |
| 58 | 187.7 | 5.63 | A | Raman and infrared | 26.9 | O 48%, V 43% |
| 59 | 189.6 | 5.69 | A | Raman and infrared | 30.2 | O 58%, V 34% |
| 60 | 192.1 | 5.76 | A | Raman and infrared | 22.0 | V 55%, O 39% |
| 61 | 194.4 | 5.83 | A | Raman and infrared | 25.6 | O 62%, V 31% |
| 62 | 200.1 | 6.00 | A | Raman and infrared | 21.0 | O 65%, V 21% |
| 63 | 203.3 | 6.10 | A | Raman and infrared | 30.8 | O 66%, V 26% |
| 64 | 209.1 | 6.27 | A | Raman and infrared | 24.8 | O 70%, V 25% |
| 65 | 211.6 | 6.34 | A | Raman and infrared | 31.7 | O 68%, V 27% |
| 66 | 212.4 | 6.37 | A | Raman and infrared | 23.1 | O 76%, V 17% |
| 67 | 216.4 | 6.49 | A | Raman and infrared | 27.4 | O 70%, V 25% |
| 68 | 217.6 | 6.52 | A | Raman and infrared | 27.8 | O 69%, V 26% |
| 69 | 222.3 | 6.66 | A | Raman and infrared | 22.6 | O 79%, V 17% |
| 70 | 225.4 | 6.76 | A | Raman and infrared | 29.8 | O 71%, V 25% |
| 71 | 227.3 | 6.81 | A | Raman and infrared | 23.2 | O 61%, V 37% |
| 72 | 230.5 | 6.91 | A | Raman and infrared | 21.6 | O 66%, V 31% |
| 73 | 233.3 | 7.00 | A | Raman and infrared | 20.7 | O 85% |
| 74 | 235.8 | 7.07 | A | Raman and infrared | 17.7 | O 67%, V 31% |
| 75 | 237.1 | 7.11 | A | Raman and infrared | 18.9 | O 70%, V 26% |
| 76 | 243.4 | 7.30 | A | Raman and infrared | 23.9 | O 76%, V 21% |
| 77 | 244.2 | 7.32 | A | Raman and infrared | 16.7 | O 77%, V 20% |
| 78 | 245.8 | 7.37 | A | Raman and infrared | 17.6 | O 77%, V 21% |
| 79 | 246.9 | 7.40 | A | Raman and infrared | 19.8 | O 80%, V 15% |
| 80 | 249.3 | 7.47 | A | Raman and infrared | 17.6 | O 76%, V 19% |
| 81 | 252.6 | 7.57 | A | Raman and infrared | 22.4 | O 82%, V 16% |
| 82 | 259.8 | 7.79 | A | Raman and infrared | 23.0 | O 76%, V 20% |
| 83 | 264.2 | 7.92 | A | Raman and infrared | 20.1 | O 76%, V 19% |
| 84 | 266.2 | 7.98 | A | Raman and infrared | 21.6 | O 82%, V 15% |
| 85 | 271.3 | 8.13 | A | Raman and infrared | 17.0 | O 76%, V 23% |
| 86 | 273.9 | 8.21 | A | Raman and infrared | 22.1 | O 77%, V 21% |
| 87 | 285.5 | 8.56 | A | Raman and infrared | 23.3 | O 86% |
| 88 | 290.4 | 8.71 | A | Raman and infrared | 18.2 | O 82%, V 16% |
| 89 | 296.1 | 8.88 | A | Raman and infrared | 26.3 | O 80%, V 19% |
| 90 | 301.3 | 9.03 | A | Raman and infrared | 22.0 | O 83%, V 16% |
| 91 | 305.2 | 9.15 | A | Raman and infrared | 17.1 | O 84% |
| 92 | 308.6 | 9.25 | A | Raman and infrared | 16.7 | O 84% |
| 93 | 316.2 | 9.48 | A | Raman and infrared | 10.1 | O 66%, V 33% |
| 94 | 317.2 | 9.51 | A | Raman and infrared | 23.1 | O 77%, V 21% |
| 95 | 323.0 | 9.68 | A | Raman and infrared | 10.8 | O 64%, V 34% |
| 96 | 325.1 | 9.75 | A | Raman and infrared | 18.9 | O 83%, V 15% |
| 97 | 334.6 | 10.03 | A | Raman and infrared | 11.5 | O 71%, V 26% |
| 98 | 341.3 | 10.23 | A | Raman and infrared | 16.4 | O 86% |
| 99 | 347.1 | 10.41 | A | Raman and infrared | 16.8 | O 91% |
| 100 | 352.2 | 10.56 | A | Raman and infrared | 18.1 | O 89% |
| 101 | 364.1 | 10.92 | A | Raman and infrared | 13.8 | O 81%, V 18% |
| 102 | 366.0 | 10.97 | A | Raman and infrared | 16.1 | O 91% |
| 103 | 368.8 | 11.06 | A | Raman and infrared | 20.5 | O 86% |
| 104 | 371.0 | 11.12 | A | Raman and infrared | 16.9 | O 80%, V 18% |
| 105 | 373.9 | 11.21 | A | Raman and infrared | 27.3 | O 82%, V 17% |
| 106 | 376.8 | 11.30 | A | Raman and infrared | 23.4 | O 86% |
| 107 | 379.5 | 11.38 | A | Raman and infrared | 21.0 | O 92% |
| 108 | 384.5 | 11.53 | A | Raman and infrared | 22.4 | O 81%, V 18% |
| 109 | 386.3 | 11.58 | A | Raman and infrared | 22.6 | O 78%, V 21% |
| 110 | 393.5 | 11.80 | A | Raman and infrared | 28.2 | O 76%, V 24% |
| 111 | 396.0 | 11.87 | A | Raman and infrared | 20.1 | O 84%, V 15% |
| 112 | 397.2 | 11.91 | A | Raman and infrared | 26.8 | O 67%, V 33% |
| 113 | 399.8 | 11.99 | A | Raman and infrared | 21.2 | O 75%, V 24% |
| 114 | 404.1 | 12.11 | A | Raman and infrared | 19.5 | O 78%, V 20% |
| 115 | 405.1 | 12.15 | A | Raman and infrared | 18.9 | O 62%, V 38% |
| 116 | 410.4 | 12.30 | A | Raman and infrared | 29.4 | O 70%, V 29% |
| 117 | 412.4 | 12.36 | A | Raman and infrared | 24.0 | O 82%, V 17% |
| 118 | 417.7 | 12.52 | A | Raman and infrared | 28.4 | O 81%, V 18% |
| 119 | 419.0 | 12.56 | A | Raman and infrared | 24.1 | O 61%, V 39% |
| 120 | 420.2 | 12.60 | A | Raman and infrared | 22.8 | O 55%, V 43% |
| 121 | 423.5 | 12.70 | A | Raman and infrared | 14.0 | V 52%, O 48% |
| 122 | 429.0 | 12.86 | A | Raman and infrared | 22.7 | O 58%, V 41% |
| 123 | 432.7 | 12.97 | A | Raman and infrared | 11.8 | O 77%, V 22% |
| 124 | 436.1 | 13.07 | A | Raman and infrared | 9.1 | O 78%, V 18% |
| 125 | 439.9 | 13.19 | A | Raman and infrared | 23.8 | O 69%, V 31% |
| 126 | 442.2 | 13.26 | A | Raman and infrared | 19.8 | O 60%, V 39% |
| 127 | 444.1 | 13.31 | A | Raman and infrared | 26.6 | O 74%, V 25% |
| 128 | 447.5 | 13.42 | A | Raman and infrared | 15.6 | O 70%, V 28% |
| 129 | 452.5 | 13.56 | A | Raman and infrared | 21.2 | O 75%, V 24% |
| 130 | 453.4 | 13.59 | A | Raman and infrared | 21.7 | O 69%, V 28% |
| 131 | 464.3 | 13.92 | A | Raman and infrared | 9.6 | O 74%, V 23% |
| 132 | 466.4 | 13.98 | A | Raman and infrared | 21.1 | O 64%, V 35% |
| 133 | 470.6 | 14.11 | A | Raman and infrared | 19.6 | O 66%, V 32% |
| 134 | 473.9 | 14.21 | A | Raman and infrared | 23.6 | O 70%, V 30% |
| 135 | 474.8 | 14.24 | A | Raman and infrared | 14.7 | O 67%, V 29% |
| 136 | 480.0 | 14.39 | A | Raman and infrared | 8.1 | O 70%, V 26% |
| 137 | 481.5 | 14.43 | A | Raman and infrared | 16.5 | O 75%, V 23% |
| 138 | 484.9 | 14.54 | A | Raman and infrared | 13.3 | O 78%, V 20% |
| 139 | 494.0 | 14.81 | A | Raman and infrared | 6.4 | O 86% |
| 140 | 499.4 | 14.97 | A | Raman and infrared | 18.1 | O 85%; stretches V–O |
| 141 | 512.8 | 15.37 | A | Raman and infrared | 12.1 | O 85% |
| 142 | 520.3 | 15.60 | A | Raman and infrared | 10.1 | O 87% |
| 143 | 524.1 | 15.71 | A | Raman and infrared | 14.0 | O 89%; stretches V–O |
| 144 | 652.0 | 19.55 | A | Raman and infrared | 7.7 | O 88%; stretches V–O |
| 145 | 666.0 | 19.97 | A | Raman and infrared | 9.2 | O 88%; stretches V–O |
| 146 | 671.1 | 20.12 | A | Raman and infrared | 9.7 | O 88%; stretches V–O |
| 147 | 685.0 | 20.54 | A | Raman and infrared | 9.0 | O 84%, V 15%; stretches V–O |
| 148 | 702.4 | 21.06 | A | Raman and infrared | 11.1 | O 86%; stretches V–O |
| 149 | 708.8 | 21.25 | A | Raman and infrared | 12.5 | O 86%; stretches V–O |
| 150 | 713.2 | 21.38 | A | Raman and infrared | 9.0 | O 94%; stretches V–O |
| 151 | 726.4 | 21.78 | A | Raman and infrared | 10.5 | O 86%; stretches V–O |
| 152 | 730.9 | 21.91 | A | Raman and infrared | 14.1 | O 85%; stretches V–O |
| 153 | 745.6 | 22.35 | A | Raman and infrared | 12.6 | O 85%; stretches V–O |
| 154 | 752.1 | 22.55 | A | Raman and infrared | 13.2 | O 87%; stretches V–O |
| 155 | 760.9 | 22.81 | A | Raman and infrared | 5.2 | O 85%, V 15%; stretches V–O |
| 156 | 777.8 | 23.32 | A | Raman and infrared | 14.0 | O 83%, V 16%; stretches V–O |
| 157 | 783.4 | 23.49 | A | Raman and infrared | 8.7 | O 89%; stretches V–O |
| 158 | 788.1 | 23.63 | A | Raman and infrared | 13.8 | O 87%; stretches V–O |
| 159 | 795.5 | 23.85 | A | Raman and infrared | 4.0 | O 84%, V 16%; stretches V–O |
| 160 | 812.2 | 24.35 | A | Raman and infrared | 4.7 | O 82%, V 18%; stretches V–O |
| 161 | 827.4 | 24.81 | A | Raman and infrared | 7.8 | O 80%, V 20%; stretches V–O |
| 162 | 846.7 | 25.38 | A | Raman and infrared | 9.2 | O 82%, V 18%; stretches V–O |
| 163 | 859.6 | 25.77 | A | Raman and infrared | 8.8 | O 76%, V 24%; stretches V–O |
| 164 | 862.2 | 25.85 | A | Raman and infrared | 6.3 | O 72%, V 28%; stretches V–O |
| 165 | 876.0 | 26.26 | A | Raman and infrared | 5.9 | O 73%, V 27%; stretches V–O |
| 166 | 882.3 | 26.45 | A | Raman and infrared | 5.0 | O 80%, V 19%; stretches V–O |
| 167 | 883.7 | 26.49 | A | Raman and infrared | 8.8 | O 74%, V 26%; stretches V–O |
| 168 | 894.5 | 26.82 | A | Raman and infrared | 5.5 | O 84%, V 16%; stretches V–O |
| 169 | 904.0 | 27.10 | A | Raman and infrared | 9.6 | O 82%, V 18%; stretches V–O |
| 170 | 909.0 | 27.25 | A | Raman and infrared | 8.6 | O 82%, V 18%; stretches V–O |
| 171 | 921.7 | 27.63 | A | Raman and infrared | 9.2 | O 81%, V 19%; stretches V–O |
| 172 | 922.6 | 27.66 | A | Raman and infrared | 9.8 | O 80%, V 20%; stretches V–O |
| 173 | 931.6 | 27.93 | A | Raman and infrared | 5.8 | O 78%, V 22%; stretches V–O |
| 174 | 934.0 | 28.00 | A | Raman and infrared | 8.3 | O 78%, V 22%; stretches V–O |
| 175 | 950.2 | 28.49 | A | Raman and infrared | 5.2 | O 78%, V 22%; stretches V–O |
| 176 | 962.3 | 28.85 | A | Raman and infrared | 7.3 | O 77%, V 23%; stretches V–O |
| 177 | 973.1 | 29.17 | A | Raman and infrared | 6.4 | O 76%, V 24%; stretches V–O |

The eigenvectors of the lowest and highest modes follow, weighted by mass and of unit length, with one partner of any degenerate set:

| Atom | 29 cm⁻¹ (A) | 33 cm⁻¹ (A) | 36 cm⁻¹ (A) | 962 cm⁻¹ (A) | 973 cm⁻¹ (A) |
| --- | --- | --- | --- | --- | --- |
| O1 | 0.008 0.006 -0.018 | 0.032 0.020 0.012 | -0.060 -0.011 -0.013 | 0.036 0.040 -0.095 | -0.014 0.000 0.024 |
| O2 | 0.014 0.007 -0.017 | -0.005 0.019 0.010 | -0.009 -0.025 -0.002 | -0.019 0.007 -0.001 | -0.037 -0.017 -0.016 |
| O3 | 0.004 0.012 -0.041 | -0.004 -0.006 0.004 | 0.005 0.007 -0.020 | 0.050 -0.118 -0.042 | 0.026 -0.106 -0.038 |
| O4 | 0.009 0.008 -0.016 | 0.028 0.008 -0.054 | -0.033 -0.034 0.062 | -0.058 -0.030 -0.025 | 0.098 0.038 0.035 |
| O5 | 0.020 0.010 -0.017 | -0.040 0.001 0.001 | -0.023 0.001 -0.009 | -0.015 0.016 -0.046 | 0.001 -0.002 -0.001 |
| O6 | 0.014 0.015 -0.017 | -0.011 -0.008 0.038 | -0.008 -0.018 0.007 | -0.496 0.021 -0.074 | -0.089 -0.003 -0.016 |
| O7 | 0.013 0.001 -0.019 | 0.002 0.016 -0.002 | -0.013 -0.016 -0.012 | 0.024 0.001 0.022 | 0.007 -0.006 -0.023 |
| O8 | 0.007 0.004 -0.022 | 0.015 -0.013 -0.003 | -0.017 0.009 -0.003 | 0.360 0.170 0.141 | -0.133 -0.082 -0.062 |
| O9 | 0.008 0.006 -0.017 | 0.011 -0.007 0.005 | -0.024 0.005 -0.005 | 0.022 0.014 0.002 | -0.012 0.009 -0.011 |
| O10 | 0.012 0.013 -0.023 | -0.015 -0.009 0.020 | 0.007 0.001 -0.010 | -0.004 -0.073 -0.029 | 0.005 -0.029 -0.010 |
| O11 | 0.001 -0.002 -0.015 | 0.038 0.016 -0.022 | -0.017 -0.010 0.012 | 0.122 -0.294 -0.100 | -0.199 0.498 0.167 |
| O12 | 0.004 0.012 -0.018 | 0.022 0.011 0.002 | -0.039 0.000 -0.015 | -0.020 0.061 0.025 | -0.038 0.134 0.044 |
| O13 | 0.011 0.023 -0.014 | -0.005 -0.013 0.006 | -0.010 0.003 -0.001 | -0.010 -0.008 0.033 | -0.011 -0.004 0.026 |
| O14 | 0.011 0.027 -0.017 | 0.011 -0.011 -0.001 | -0.022 -0.003 -0.003 | -0.022 -0.007 -0.011 | -0.014 -0.005 -0.005 |
| O15 | 0.005 -0.001 -0.012 | 0.047 0.028 -0.004 | 0.028 0.000 0.015 | 0.020 -0.056 -0.020 | 0.097 -0.335 -0.123 |
| O16 | 0.015 0.016 -0.027 | -0.011 -0.008 0.048 | -0.013 0.026 -0.050 | 0.042 0.015 0.016 | 0.051 0.019 0.024 |
| O17 | 0.012 0.008 -0.018 | 0.019 0.016 0.006 | 0.000 -0.029 -0.002 | -0.023 -0.015 0.034 | -0.012 -0.005 -0.009 |
| O18 | 0.014 0.019 -0.005 | 0.011 0.007 -0.017 | -0.002 -0.021 -0.005 | -0.064 0.009 -0.024 | -0.038 0.001 -0.018 |
| O19 | 0.008 0.014 -0.018 | 0.010 -0.012 -0.003 | -0.008 0.004 0.001 | -0.004 -0.007 0.007 | -0.006 -0.018 0.012 |
| O20 | 0.012 -0.002 -0.017 | 0.002 0.037 0.008 | -0.021 0.033 0.006 | 0.020 -0.006 0.007 | 0.013 -0.017 0.004 |
| O21 | 0.014 0.015 -0.016 | 0.006 0.007 0.002 | -0.033 0.004 0.002 | -0.012 0.007 0.002 | -0.011 0.012 0.008 |
| O22 | 0.008 0.010 -0.012 | 0.020 0.014 -0.043 | -0.010 -0.028 0.032 | -0.002 -0.029 -0.010 | 0.007 -0.028 -0.010 |
| O23 | 0.021 0.023 -0.013 | -0.014 -0.010 0.012 | -0.027 -0.001 -0.004 | -0.118 0.324 0.098 | -0.126 0.343 0.104 |
| O24 | 0.024 0.026 -0.019 | -0.004 -0.014 0.016 | -0.027 -0.010 0.007 | -0.018 0.068 0.017 | -0.026 0.094 0.026 |
| O25 | 0.011 0.000 -0.015 | -0.008 -0.024 -0.015 | -0.001 0.013 0.013 | -0.005 -0.030 0.067 | 0.002 0.026 -0.049 |
| O26 | 0.005 0.015 -0.017 | 0.004 -0.026 -0.003 | -0.020 0.030 0.001 | 0.011 0.009 0.008 | -0.014 -0.005 -0.006 |
| O27 | 0.025 0.028 0.008 | -0.058 -0.038 -0.031 | -0.012 0.014 0.006 | 0.036 -0.119 -0.030 | 0.036 -0.128 -0.034 |
| O28 | 0.014 0.013 -0.024 | -0.012 -0.017 0.020 | -0.009 0.012 -0.002 | 0.006 -0.003 0.004 | 0.033 0.012 0.013 |
| O29 | 0.015 0.018 -0.013 | -0.006 -0.019 -0.014 | -0.009 0.018 0.005 | -0.001 0.001 -0.004 | -0.002 -0.003 0.001 |
| O30 | 0.012 0.007 -0.015 | -0.004 0.006 -0.024 | -0.015 0.038 -0.001 | -0.031 0.005 -0.012 | 0.002 -0.004 0.001 |
| O31 | 0.010 0.023 -0.013 | -0.009 -0.017 0.000 | -0.021 0.008 0.001 | 0.007 0.012 -0.018 | -0.006 -0.009 -0.005 |
| O32 | 0.007 0.049 -0.015 | -0.001 -0.063 -0.010 | -0.014 0.010 0.012 | 0.037 0.011 0.025 | -0.021 -0.018 -0.015 |
| O33 | 0.004 0.017 -0.018 | 0.003 -0.022 -0.004 | -0.009 -0.001 0.003 | -0.002 0.003 0.007 | 0.000 0.002 0.008 |
| O34 | 0.014 0.014 -0.030 | -0.013 -0.008 0.030 | -0.030 0.022 -0.023 | 0.001 -0.027 -0.012 | 0.003 -0.020 -0.006 |
| O35 | -0.002 -0.008 0.001 | -0.012 -0.012 0.008 | -0.011 0.004 -0.008 | -0.015 0.046 0.014 | -0.044 0.128 0.035 |
| O36 | 0.012 0.007 -0.012 | -0.008 -0.021 -0.006 | -0.002 0.015 0.007 | 0.000 0.001 -0.002 | -0.025 0.095 0.037 |
| K1 | 0.021 0.006 -0.041 | 0.005 -0.040 -0.022 | -0.019 0.026 0.026 | 0.003 0.003 -0.004 | -0.003 0.002 0.001 |
| K2 | 0.015 0.011 -0.034 | 0.008 0.038 0.032 | -0.043 -0.066 -0.022 | -0.001 -0.001 0.006 | -0.004 0.004 0.000 |
| V1 | 0.008 0.014 -0.038 | 0.015 0.000 0.007 | -0.016 -0.011 -0.012 | -0.226 -0.041 -0.046 | 0.058 0.100 0.062 |
| V2 | 0.024 0.021 -0.029 | -0.009 -0.005 0.009 | -0.011 -0.002 -0.002 | 0.282 0.015 0.047 | 0.050 0.015 0.020 |
| V3 | 0.019 0.023 -0.027 | 0.004 0.006 0.003 | -0.033 0.004 -0.001 | 0.013 -0.045 -0.005 | 0.049 -0.068 -0.013 |
| V4 | 0.016 -0.001 -0.029 | 0.030 0.004 -0.010 | -0.041 -0.020 0.009 | -0.066 0.168 0.065 | 0.071 -0.292 -0.091 |
| V5 | 0.021 0.011 -0.031 | 0.023 0.021 0.001 | -0.004 -0.010 -0.012 | -0.018 0.038 -0.006 | -0.055 0.188 0.070 |
| V6 | 0.031 0.020 -0.020 | 0.015 0.002 -0.014 | -0.006 -0.028 0.005 | 0.045 0.013 0.010 | 0.024 0.015 0.013 |
| V7 | 0.023 0.040 -0.028 | 0.010 -0.012 0.006 | -0.041 -0.013 -0.003 | 0.027 -0.032 -0.010 | 0.030 -0.049 -0.020 |
| V8 | 0.019 0.038 -0.020 | 0.002 0.002 0.011 | -0.046 -0.007 -0.007 | 0.047 -0.186 -0.041 | 0.051 -0.194 -0.085 |
| V9 | 0.021 0.046 -0.016 | -0.026 -0.049 -0.027 | -0.024 0.027 0.010 | -0.042 0.056 0.004 | -0.006 0.082 0.020 |
| V10 | 0.013 0.015 -0.034 | -0.029 0.004 0.005 | -0.032 0.028 -0.005 | 0.014 0.003 0.031 | 0.000 0.014 0.003 |
| V11 | 0.012 0.013 -0.033 | 0.009 -0.032 -0.004 | -0.031 0.021 0.008 | -0.011 -0.007 -0.012 | 0.029 -0.053 -0.008 |
| V12 | 0.022 -0.006 -0.023 | -0.010 -0.015 -0.001 | -0.021 0.006 -0.002 | 0.012 -0.014 -0.036 | 0.004 -0.082 -0.022 |
| Ag1 | 0.146 0.082 -0.040 | -0.342 -0.073 -0.050 | 0.069 -0.036 0.066 | -0.003 0.001 0.000 | -0.003 0.001 0.000 |
| Ag2 | -0.014 0.028 -0.075 | 0.250 0.033 0.044 | 0.000 0.040 0.047 | 0.002 0.001 0.000 | -0.005 0.001 -0.001 |
| Ag3 | -0.037 0.007 -0.073 | -0.028 -0.038 0.080 | -0.056 0.049 -0.048 | -0.001 0.002 0.002 | -0.001 0.000 0.000 |
| Ag4 | 0.052 0.035 -0.087 | 0.008 -0.017 0.072 | -0.012 0.165 0.010 | 0.000 0.000 0.000 | -0.001 0.000 -0.001 |
| Au1 | 0.033 0.009 -0.045 | 0.008 0.079 -0.031 | -0.036 0.187 0.043 | -0.001 0.001 0.000 | -0.002 0.002 -0.001 |
| Au2 | 0.034 0.027 -0.045 | 0.149 0.079 -0.338 | -0.115 -0.201 0.378 | 0.005 0.006 0.003 | -0.005 -0.005 -0.003 |
| Au3 | 0.051 0.067 -0.125 | -0.097 -0.059 0.275 | -0.056 0.143 -0.278 | -0.001 -0.001 0.000 | -0.002 -0.003 -0.001 |
| Au4 | 0.050 0.066 -0.133 | -0.055 -0.073 0.143 | 0.009 0.036 -0.061 | 0.003 0.005 0.002 | -0.001 -0.001 -0.001 |
| Tl1 | -0.013 -0.179 0.331 | 0.484 0.015 -0.173 | 0.543 -0.473 -0.047 | -0.004 -0.004 0.001 | 0.004 0.003 0.000 |
| Tl2 | -0.501 -0.347 0.571 | -0.441 0.113 0.024 | -0.022 0.152 -0.084 | 0.000 0.000 0.000 | 0.001 0.002 0.002 |

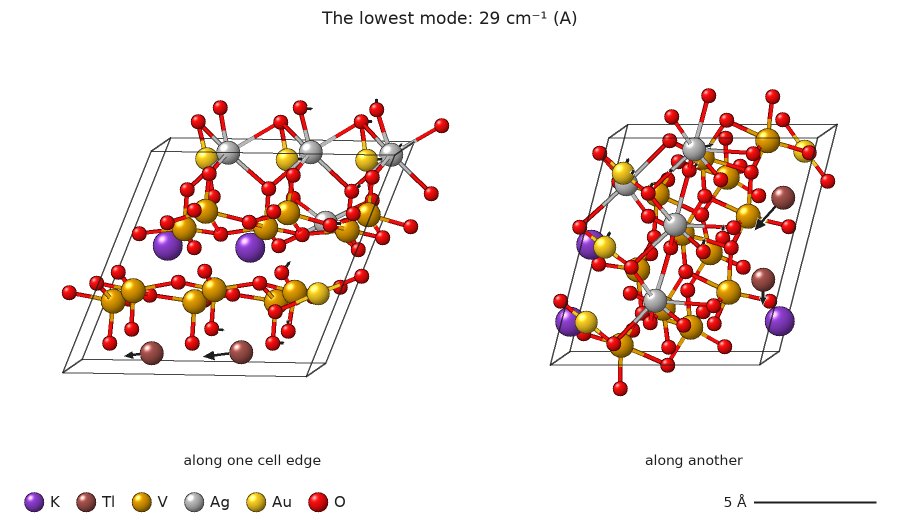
The lowest mode of ordering F1-3 (P1), at 29 cm⁻¹ (A). Its kinetic energy and motion: Tl 84%. The arrows give the atoms' displacements, much enlarged and seen along two edges of the cell. Those under 15% of the largest are left out.

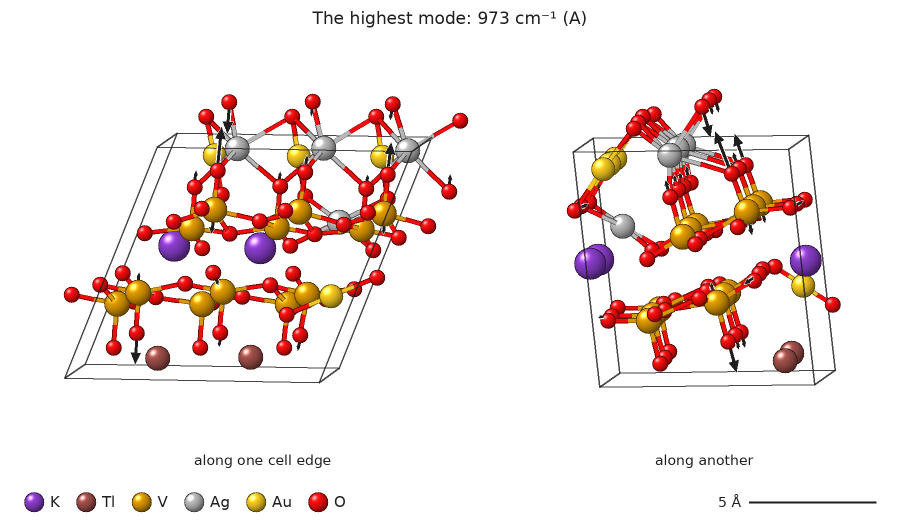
The highest mode of ordering F1-3 (P1), at 973 cm⁻¹ (A). Its kinetic energy and motion: O 76%, V 24%; stretches V–O. The arrows give the atoms' displacements, much enlarged and seen along two edges of the cell. Those under 15% of the largest are left out.

#### Convergence and error bars

To test the settings, a mode was frozen in, by 0.03 Å for the atom that moves most, in both senses. The table has its normal coordinate Q in Å √amu, and the returned forces projected on it, in eV/(Å √amu). The frequency is 521.47 times the root of (F₋ − F₊)/2Q.

| Mode | k-mesh | Cutoff (eV) | Q | F₊ | F₋ | cm⁻¹ |
| --- | --- | --- | --- | --- | --- | --- |
| 499 cm⁻¹ (A) | 4×3×3 | 500 | 0.37347 | -0.352227 | 0.335200 | 500.26 |
| 499 cm⁻¹ (A) | 5×5×5 | 500 | 0.37347 | -0.352234 | 0.335194 | 500.26 |
| 499 cm⁻¹ (A) | 4×3×3 | 650 | 0.37347 | -0.351531 | 0.334555 | 499.77 |
| 973 cm⁻¹ (A) | 4×3×3 | 500 | 0.21355 | -0.692541 | 0.798920 | 974.48 |
| 973 cm⁻¹ (A) | 5×5×5 | 500 | 0.21355 | -0.692542 | 0.798919 | 974.48 |
| 973 cm⁻¹ (A) | 4×3×3 | 650 | 0.21355 | -0.695793 | 0.796149 | 974.64 |

So the mode at 499 cm⁻¹ (A) moves by 0.00 for the finer mesh, 0.49 for the higher cutoff, 0.86 for freezing the mode in place of single atoms and 0.10 for the noise in the force constants, which add in quadrature to ±1.0 cm⁻¹.

So the mode at 973 cm⁻¹ (A) moves by 0.00 for the finer mesh, 0.16 for the higher cutoff, 1.34 for freezing the mode in place of single atoms and 0.09 for the noise in the force constants, which add in quadrature to ±1.4 cm⁻¹.

The error bars are numerical, and rounded up. They leave out the functional's own error, which is usually the larger, and all effects of temperature.

#### Against the learned potential

The search for structures calculated the same modes in its learned interatomic potential, which is neither PET-MAD nor PET-OMat, and returned the frequencies in the last column.

| Place | DFT (cm⁻¹) | Potential (cm⁻¹) |
| --- | --- | --- |
| 1 | 29 | 27 |
| 2 | 33 | 31 |
| 3 | 36 | 33 |
| 4 | 37 | 35 |
| 5 | 40 | 37 |
| 6 | 42 | 40 |
| 7 | 46 | 44 |
| 8 | 47 | 47 |
| 9 | 53 | 50 |
| 10 | 54 | 51 |
| 11 | 56 | 53 |
| 12 | 58 | 56 |
| 13 | 59 | 57 |
| 14 | 60 | 58 |
| 15 | 63 | 60 |
| 16 | 64 | 63 |
| 17 | 66 | 65 |
| 18 | 68 | 68 |
| 19 | 71 | 68 |
| 20 | 74 | 72 |
| 21 | 75 | 74 |
| 22 | 79 | 75 |
| 23 | 80 | 78 |
| 24 | 81 | 80 |
| 25 | 85 | 83 |
| 26 | 87 | 87 |
| 27 | 92 | 90 |
| 28 | 95 | 92 |
| 29 | 100 | 96 |
| 30 | 103 | 99 |
| 31 | 106 | 103 |
| 32 | 108 | 106 |
| 33 | 113 | 109 |
| 34 | 113 | 111 |
| 35 | 116 | 113 |
| 36 | 118 | 113 |
| 37 | 121 | 117 |
| 38 | 123 | 120 |
| 39 | 125 | 121 |
| 40 | 128 | 124 |
| 41 | 129 | 126 |
| 42 | 137 | 132 |
| 43 | 142 | 138 |
| 44 | 144 | 139 |
| 45 | 149 | 147 |
| 46 | 154 | 150 |
| 47 | 155 | 153 |
| 48 | 156 | 155 |
| 49 | 157 | 155 |
| 50 | 161 | 159 |
| 51 | 163 | 159 |
| 52 | 167 | 165 |
| 53 | 170 | 170 |
| 54 | 173 | 171 |
| 55 | 177 | 175 |
| 56 | 179 | 178 |
| 57 | 182 | 182 |
| 58 | 188 | 186 |
| 59 | 190 | 189 |
| 60 | 192 | 191 |
| 61 | 194 | 195 |
| 62 | 200 | 199 |
| 63 | 203 | 201 |
| 64 | 209 | 207 |
| 65 | 212 | 210 |
| 66 | 212 | 213 |
| 67 | 216 | 217 |
| 68 | 218 | 217 |
| 69 | 222 | 221 |
| 70 | 225 | 225 |
| 71 | 227 | 227 |
| 72 | 230 | 231 |
| 73 | 233 | 233 |
| 74 | 236 | 234 |
| 75 | 237 | 237 |
| 76 | 243 | 242 |
| 77 | 244 | 244 |
| 78 | 246 | 247 |
| 79 | 247 | 248 |
| 80 | 249 | 249 |
| 81 | 253 | 254 |
| 82 | 260 | 257 |
| 83 | 264 | 260 |
| 84 | 266 | 265 |
| 85 | 271 | 269 |
| 86 | 274 | 273 |
| 87 | 285 | 280 |
| 88 | 290 | 288 |
| 89 | 296 | 292 |
| 90 | 301 | 293 |
| 91 | 305 | 302 |
| 92 | 309 | 311 |
| 93 | 316 | 315 |
| 94 | 317 | 316 |
| 95 | 323 | 321 |
| 96 | 325 | 325 |
| 97 | 335 | 336 |
| 98 | 341 | 340 |
| 99 | 347 | 348 |
| 100 | 352 | 353 |
| 101 | 364 | 364 |
| 102 | 366 | 368 |
| 103 | 369 | 371 |
| 104 | 371 | 372 |
| 105 | 374 | 376 |
| 106 | 377 | 380 |
| 107 | 379 | 384 |
| 108 | 384 | 386 |
| 109 | 386 | 388 |
| 110 | 394 | 394 |
| 111 | 396 | 395 |
| 112 | 397 | 398 |
| 113 | 400 | 402 |
| 114 | 404 | 407 |
| 115 | 405 | 408 |
| 116 | 410 | 411 |
| 117 | 412 | 413 |
| 118 | 418 | 418 |
| 119 | 419 | 421 |
| 120 | 420 | 423 |
| 121 | 423 | 425 |
| 122 | 429 | 430 |
| 123 | 433 | 437 |
| 124 | 436 | 440 |
| 125 | 440 | 443 |
| 126 | 442 | 445 |
| 127 | 444 | 448 |
| 128 | 448 | 454 |
| 129 | 452 | 458 |
| 130 | 453 | 461 |
| 131 | 464 | 465 |
| 132 | 466 | 469 |
| 133 | 471 | 474 |
| 134 | 474 | 479 |
| 135 | 475 | 481 |
| 136 | 480 | 484 |
| 137 | 481 | 487 |
| 138 | 485 | 492 |
| 139 | 494 | 495 |
| 140 | 499 | 502 |
| 141 | 513 | 520 |
| 142 | 520 | 525 |
| 143 | 524 | 533 |
| 144 | 652 | 646 |
| 145 | 666 | 659 |
| 146 | 671 | 674 |
| 147 | 685 | 681 |
| 148 | 702 | 703 |
| 149 | 709 | 710 |
| 150 | 713 | 725 |
| 151 | 726 | 731 |
| 152 | 731 | 736 |
| 153 | 746 | 750 |
| 154 | 752 | 756 |
| 155 | 761 | 764 |
| 156 | 778 | 786 |
| 157 | 783 | 789 |
| 158 | 788 | 796 |
| 159 | 795 | 802 |
| 160 | 812 | 813 |
| 161 | 827 | 828 |
| 162 | 847 | 851 |
| 163 | 860 | 858 |
| 164 | 862 | 867 |
| 165 | 876 | 874 |
| 166 | 882 | 886 |
| 167 | 884 | 887 |
| 168 | 894 | 896 |
| 169 | 904 | 903 |
| 170 | 909 | 908 |
| 171 | 922 | 917 |
| 172 | 923 | 921 |
| 173 | 932 | 929 |
| 174 | 934 | 934 |
| 175 | 950 | 943 |
| 176 | 962 | 955 |
| 177 | 973 | 970 |

Paired in order of frequency, the learned potential's 177 optical modes differ from DFT's by 3 cm⁻¹ in root mean square, and by 11 at most. Above 100 cm⁻¹ the potential is 0.0% higher at the median. Its lowest is 27 cm⁻¹ and its highest 970. Each method is on its own relaxed cell.

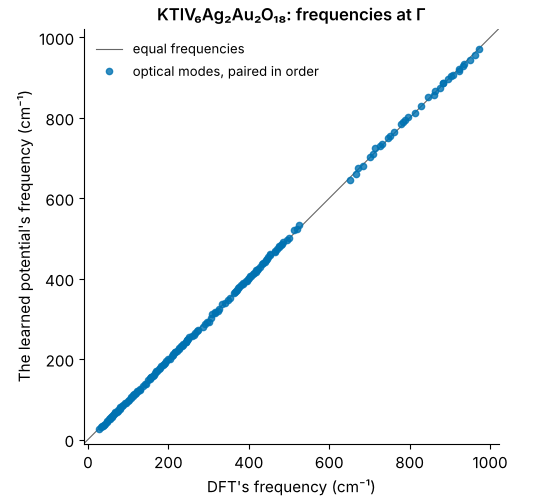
The optical frequencies at Γ of ordering F1-3 (P1), in the learned potential against DFT, paired in order of frequency and not by symmetry. An imaginary frequency is drawn as negative.

### Ordering F1-2 (P1)

#### The relaxed cell

Frequencies are curvatures of the energy at its minimum, and a low one moves a lot with a small error in the structure. So the cell and the atoms were relaxed again with the settings that give the forces: r²SCAN+rVV10 in our DFT code, with projector-augmented waves up to 500 eV and a mesh of 4×3×3 k-points through Γ. All the runs here are without spin polarisation or spin–orbit coupling. Our DFT code's steps follow, between which the energy can also shift slightly as the basis follows the cell. The aim was forces under 0.004 eV/Å and stresses under 0.01 GPa.

| Step | Energy above the lowest (meV/atom) | Largest force component (eV/Å) | Pressure (GPa) |
| --- | --- | --- | --- |
| 1 | 0.031 | 0.0502 | -0.119 |
| 2 | 0.011 | 0.0258 | 0.054 |
| 3 | 0.001 | 0.0061 | 0.006 |
| 4 | 0.000 | 0.0032 | 0.003 |

The volume went from 13.462 to 13.460 Å³ per atom. The total energy at rest is -2742.0479 eV per atom, which compares only with runs of the same build and settings. The space group is P1 and the point group 1. The gap on this mesh is 1.59 eV. The primitive cell that it returned, averaged over that symmetry, has these vectors, as rows in Å. They fix the Cartesian axes x, y and z of every tensor below:

```
 8.5971  -0.0013  -0.0004
-0.3703   9.8387   0.0035
-2.6193  -3.8812   9.5469
```

| Atom | Fractional coordinates in the primitive cell |
| --- | --- |
| O1 | 0.68727 0.67068 0.83548 |
| O2 | 0.24007 0.54676 0.69358 |
| O3 | 0.60007 0.17847 0.50507 |
| O4 | 0.94111 0.74560 0.75876 |
| O5 | 0.30743 0.31497 0.47745 |
| O6 | 0.05077 0.28239 0.58067 |
| O7 | 0.49448 0.38936 0.70560 |
| O8 | 0.75220 0.44681 0.61156 |
| O9 | 0.49848 0.60820 0.61139 |
| O10 | 0.26795 0.09549 0.56548 |
| O11 | 0.68978 0.89043 0.73622 |
| O12 | 0.41489 0.80900 0.83001 |
| O13 | 0.71667 0.66540 0.17341 |
| O14 | 0.25065 0.53236 0.04690 |
| O15 | 0.60543 0.18973 0.82426 |
| O16 | 0.95140 0.73690 0.06230 |
| O17 | 0.29983 0.32243 0.81113 |
| O18 | 0.05404 0.28076 0.92367 |
| O19 | 0.50770 0.38923 0.03940 |
| O20 | 0.75267 0.46000 0.93846 |
| O21 | 0.49407 0.60596 0.94388 |
| O22 | 0.27442 0.09675 0.89354 |
| O23 | 0.69867 0.88367 0.07723 |
| O24 | 0.41266 0.79801 0.16176 |
| O25 | 0.69767 0.66390 0.50501 |
| O26 | 0.26506 0.52200 0.36335 |
| O27 | 0.60441 0.17928 0.14436 |
| O28 | 0.96202 0.72206 0.42893 |
| O29 | 0.31412 0.31285 0.14378 |
| O30 | 0.05501 0.28079 0.25171 |
| O31 | 0.51311 0.37251 0.37043 |
| O32 | 0.75950 0.44733 0.27670 |
| O33 | 0.51410 0.60295 0.27841 |
| O34 | 0.27645 0.09647 0.23189 |
| O35 | 0.70817 0.87708 0.40793 |
| O36 | 0.40512 0.79876 0.48233 |
| K1 | 0.00794 0.51224 0.82862 |
| K2 | 0.00338 0.51514 0.16895 |
| V1 | 0.56862 0.35064 0.54305 |
| V2 | 0.24812 0.27961 0.62034 |
| V3 | 0.43728 0.63521 0.77563 |
| V4 | 0.73428 0.72345 0.69617 |
| V5 | 0.57130 0.36145 0.87582 |
| V6 | 0.24866 0.28133 0.95539 |
| V7 | 0.43547 0.62301 0.10550 |
| V8 | 0.74426 0.71839 0.02884 |
| V9 | 0.57192 0.34998 0.20580 |
| V10 | 0.25122 0.28214 0.28943 |
| V11 | 0.44387 0.62836 0.43911 |
| V12 | 0.74396 0.70964 0.35952 |
| Ag1 | 0.42245 0.96921 0.05777 |
| Ag2 | 0.42362 0.97427 0.71763 |
| Ag3 | 0.42181 0.96879 0.38159 |
| Ag4 | 0.89951 0.36533 0.43189 |
| Au1 | 0.10250 0.63355 0.56173 |
| Au2 | 0.10581 0.92210 0.82810 |
| Au3 | 0.10995 0.91802 0.14396 |
| Au4 | 0.10886 0.91413 0.49810 |
| Tl1 | 0.83833 0.08724 0.01378 |
| Tl2 | 0.84429 0.09269 0.65255 |

#### Displaced cells and force constants

Each atom that symmetry doesn't relate to an earlier one was moved by 0.015 Å, in as many directions as its site's symmetry needs, and in both senses unless symmetry turns one into the other. That takes 360 cells, where there would be 360 without symmetry. Our DFT code returned these energies in eV (at zero smearing) and forces along x, y and z in eV/Å, with the shifts in Å:

```
at rest; energy -164522.871133
O1 0.00012 0.00024 0.00083
O2 0.00017 -0.00004 -0.00064
O3 -0.00011 -0.00063 0.00024
O4 -0.00009 0.00003 0.00116
O5 -0.00014 -0.00041 -0.00008
O6 -0.00035 0.00059 -0.00057
O7 -0.00134 0.00017 0.00032
O8 0.00316 0.00288 0.00175
O9 0.00049 -0.00065 -0.00009
O10 -0.00045 0.00117 0.00117
O11 0.00141 -0.00242 -0.00032
O12 -0.00003 -0.00031 0.00003
O13 0.00047 0.00077 0.00013
O14 -0.00118 -0.00101 -0.00041
O15 0.00056 -0.00138 -0.00037
O16 0.00023 0.00024 0.00017
O17 -0.00063 -0.00083 0.00045
O18 -0.00015 0.00010 -0.00014
O19 -0.00131 0.00079 -0.00084
O20 0.00283 0.00201 0.00093
O21 0.00095 -0.00035 0.00043
O22 -0.00070 0.00078 -0.00067
O23 0.00054 -0.00116 -0.00009
O24 -0.00001 0.00038 0.00075
O25 0.00071 0.00073 -0.00057
O26 -0.00011 -0.00126 -0.00041
O27 0.00009 -0.00115 -0.00033
O28 -0.00157 0.00017 -0.00051
O29 -0.00002 0.00011 -0.00054
O30 -0.00066 -0.00016 0.00027
O31 -0.00062 0.00040 -0.00010
O32 0.00056 0.00063 0.00121
O33 0.00046 -0.00019 0.00044
O34 0.00042 -0.00064 -0.00029
O35 0.00049 -0.00072 -0.00012
O36 0.00047 -0.00064 -0.00069
K1 -0.00058 -0.00062 -0.00095
K2 -0.00059 -0.00006 -0.00018
V1 -0.00021 -0.00274 -0.00217
V2 -0.00079 -0.00054 0.00045
V3 -0.00036 0.00064 0.00064
V4 -0.00160 0.00218 -0.00063
V5 -0.00266 -0.00054 -0.00061
V6 0.00030 0.00073 -0.00018
V7 0.00086 0.00084 0.00005
V8 -0.00032 0.00158 -0.00015
V9 -0.00014 -0.00103 0.00012
V10 -0.00006 0.00283 0.00135
V11 -0.00121 0.00063 0.00052
V12 0.00139 0.00017 0.00068
Ag1 0.00004 -0.00045 -0.00025
Ag2 -0.00071 -0.00054 -0.00009
Ag3 0.00069 -0.00090 -0.00082
Ag4 -0.00007 -0.00059 0.00009
Au1 0.00098 0.00060 -0.00002
Au2 0.00046 0.00007 -0.00013
Au3 -0.00067 -0.00054 0.00048
Au4 0.00012 -0.00013 -0.00019
Tl1 0.00018 0.00023 -0.00039
Tl2 0.00029 -0.00004 -0.00011

O1 moved by 0.01500 0.00000 0.00000; energy -164522.869782
O1 -0.17919 -0.04140 0.04153
O2 0.02318 0.01646 0.02049
O3 -0.00077 -0.00151 0.00021
O4 0.03183 0.01649 -0.00957
O5 -0.00172 -0.00015 0.00180
O6 0.00063 0.00286 -0.00013
O7 -0.00117 0.00779 0.00463
O8 0.00089 -0.00465 -0.00905
O9 -0.00636 -0.00784 0.02961
O10 -0.00099 0.00311 0.00188
O11 -0.00775 0.01114 0.00254
O12 0.01745 -0.01281 0.00056
O13 -0.00074 -0.00043 -0.00040
O14 0.00095 0.00038 -0.00025
O15 -0.00023 0.00023 -0.00007
O16 0.00302 -0.00086 0.01883
O17 -0.00023 0.00088 -0.00051
O18 0.00080 0.00000 0.00022
O19 -0.00152 0.00225 -0.00141
O20 -0.00155 -0.00248 0.00201
O21 0.03220 0.02566 -0.03239
O22 0.00009 0.00228 0.00020
O23 -0.00343 -0.00352 -0.00807
O24 0.00072 -0.00077 -0.00058
O25 0.00023 0.00247 -0.02565
O26 -0.00094 -0.00197 -0.00031
O27 -0.00035 -0.00169 -0.00049
O28 -0.00001 0.00057 -0.00140
O29 -0.00013 0.00058 -0.00038
O30 -0.00005 0.00001 0.00105
O31 -0.00102 0.00079 -0.00080
O32 0.00012 -0.00034 0.00049
O33 -0.00210 0.00144 -0.00404
O34 0.00070 -0.00011 0.00003
O35 0.00022 0.00059 -0.00069
O36 0.00008 -0.00147 -0.00120
K1 -0.00571 0.00269 -0.00066
K2 -0.00092 0.00023 -0.00045
V1 0.00848 -0.00057 -0.00230
V2 0.00142 -0.00705 -0.00150
V3 0.01867 -0.02307 -0.02539
V4 0.04579 0.02279 -0.00390
V5 0.00154 -0.00443 0.00086
V6 -0.00040 -0.00194 -0.00020
V7 -0.00158 -0.00302 0.01210
V8 0.03391 0.00402 -0.01037
V9 0.00032 -0.00071 0.00160
V10 0.00008 0.00252 -0.00003
V11 0.00523 0.00472 -0.00116
V12 -0.00251 -0.00513 0.00962
Ag1 -0.00066 0.00056 0.00101
Ag2 0.00041 0.00038 -0.00067
Ag3 0.00089 -0.00095 -0.00056
Ag4 -0.00107 -0.00065 -0.00001
Au1 -0.00108 0.00299 -0.00079
Au2 -0.00308 -0.00258 -0.00290
Au3 -0.00262 -0.00184 -0.00015
Au4 -0.00018 -0.00042 -0.00044
Tl1 0.00076 -0.00081 -0.00246
Tl2 -0.00056 -0.00173 0.00005

O1 moved by -0.01500 0.00000 0.00000; energy -164522.869744
O1 0.18625 0.04148 -0.03633
O2 -0.02364 -0.01706 -0.02235
O3 0.00054 0.00025 0.00027
O4 -0.03085 -0.01592 0.01163
O5 0.00146 -0.00066 -0.00199
O6 -0.00134 -0.00173 -0.00103
O7 -0.00146 -0.00754 -0.00399
O8 0.00540 0.01041 0.01256
O9 0.00760 0.00646 -0.02981
O10 0.00012 -0.00081 0.00044
O11 0.01040 -0.01614 -0.00296
O12 -0.01827 0.01290 -0.00043
O13 0.00199 0.00239 0.00016
O14 -0.00331 -0.00239 -0.00055
O15 0.00134 -0.00295 -0.00064
O16 -0.00235 0.00129 -0.01818
O17 -0.00099 -0.00255 0.00142
O18 -0.00113 0.00021 -0.00051
O19 -0.00106 -0.00067 -0.00027
O20 0.00731 0.00679 -0.00017
O21 -0.03094 -0.02717 0.03423
O22 -0.00149 -0.00065 -0.00150
O23 0.00470 0.00096 0.00760
O24 -0.00074 0.00157 0.00209
O25 0.00133 -0.00096 0.02438
O26 0.00073 -0.00054 -0.00051
O27 0.00053 -0.00061 -0.00017
O28 -0.00321 -0.00019 0.00032
O29 0.00009 -0.00037 -0.00067
O30 -0.00128 -0.00033 -0.00053
O31 -0.00021 0.00001 0.00061
O32 0.00100 0.00162 0.00192
O33 0.00307 -0.00183 0.00493
O34 0.00013 -0.00119 -0.00063
O35 0.00078 -0.00205 0.00041
O36 0.00086 0.00017 -0.00019
K1 0.00468 -0.00394 -0.00127
K2 -0.00025 -0.00037 0.00009
V1 -0.00896 -0.00495 -0.00208
V2 -0.00311 0.00611 0.00244
V3 -0.02503 0.02474 0.02524
V4 -0.04927 -0.01776 0.00127
V5 -0.00706 0.00326 -0.00216
V6 0.00102 0.00337 -0.00021
V7 0.00321 0.00469 -0.01214
V8 -0.03522 -0.00144 0.00952
V9 -0.00064 -0.00136 -0.00136
V10 -0.00019 0.00316 0.00276
V11 -0.00765 -0.00343 0.00216
V12 0.00531 0.00540 -0.00791
Ag1 0.00071 -0.00145 -0.00157
Ag2 -0.00184 -0.00149 0.00052
Ag3 0.00050 -0.00085 -0.00108
Ag4 0.00096 -0.00053 0.00019
Au1 0.00302 -0.00185 0.00087
Au2 0.00397 0.00266 0.00252
Au3 0.00127 0.00075 0.00113
Au4 0.00041 0.00016 0.00006
Tl1 -0.00037 0.00135 0.00169
Tl2 0.00116 0.00164 -0.00025

O1 moved by -0.00056 0.01499 0.00001; energy -164522.869993
O1 -0.03521 -0.15381 0.09486
O2 0.00227 0.00204 0.00073
O3 -0.00109 0.00101 0.00043
O4 0.01888 0.00148 0.00071
O5 0.00023 -0.00118 0.00083
O6 0.00112 0.00051 -0.00030
O7 0.00367 0.00795 0.00793
O8 0.00128 0.00383 0.00871
O9 -0.00697 -0.00831 -0.01404
O10 -0.00038 0.00243 0.00175
O11 0.00337 0.02921 -0.01252
O12 -0.01047 -0.00280 -0.00104
O13 0.00418 0.00626 -0.01130
O14 -0.00038 0.00012 -0.00074
O15 -0.00101 0.00499 0.00252
O16 -0.00767 -0.00210 -0.00366
O17 0.00164 0.00024 0.00051
O18 -0.00026 0.00053 0.00013
O19 0.00076 0.00240 -0.00415
O20 0.00992 0.02741 -0.00489
O21 0.02616 0.00789 -0.01635
O22 -0.00062 0.00344 0.00046
O23 0.00185 -0.01155 0.01436
O24 0.00052 -0.00038 -0.00033
O25 0.00065 0.00314 -0.03151
O26 -0.00119 -0.00303 -0.00271
O27 -0.00021 -0.00140 -0.00044
O28 -0.00126 0.00133 -0.00212
O29 0.00026 0.00012 -0.00059
O30 0.00009 -0.00019 0.00068
O31 -0.00002 -0.00128 0.00020
O32 0.00016 0.00000 -0.00034
O33 0.00007 0.00190 -0.00668
O34 0.00061 -0.00222 -0.00059
O35 0.00068 0.00071 -0.00146
O36 -0.00014 -0.00010 -0.00155
K1 0.00182 -0.00030 -0.00207
K2 -0.00009 -0.00078 0.00099
V1 -0.00005 -0.00098 -0.00788
V2 -0.00396 -0.00083 -0.00181
V3 -0.01282 0.02211 -0.00833
V4 0.02494 0.06540 -0.02463
V5 -0.01256 -0.01046 -0.00449
V6 -0.00017 -0.00295 -0.00049
V7 -0.00107 -0.00202 0.00909
V8 -0.00599 0.02398 -0.00030
V9 0.00008 -0.00150 0.00289
V10 -0.00125 0.00549 0.00182
V11 0.00245 0.00074 0.00648
V12 -0.00386 -0.00769 0.01836
Ag1 -0.00037 0.00016 -0.00088
Ag2 0.00072 -0.00226 -0.00019
Ag3 0.00071 -0.00147 -0.00031
Ag4 0.00023 -0.00003 0.00004
Au1 0.00051 0.00008 0.00007
Au2 -0.00096 -0.00216 -0.00159
Au3 0.00005 0.00061 0.00001
Au4 -0.00005 -0.00069 -0.00045
Tl1 0.00034 -0.00173 -0.00391
Tl2 -0.00016 -0.00326 0.00005

O1 moved by 0.00056 -0.01499 -0.00001; energy -164522.869991
O1 0.03388 0.15331 -0.08952
O2 -0.00172 -0.00198 -0.00181
O3 0.00085 -0.00225 0.00005
O4 -0.01856 -0.00152 0.00167
O5 -0.00052 0.00037 -0.00100
O6 -0.00183 0.00071 -0.00085
O7 -0.00649 -0.00780 -0.00745
O8 0.00506 0.00196 -0.00522
O9 0.00800 0.00673 0.01428
O10 -0.00052 -0.00007 0.00058
O11 -0.00042 -0.03280 0.01128
O12 0.01025 0.00219 0.00110
O13 -0.00303 -0.00444 0.01118
O14 -0.00197 -0.00212 -0.00007
O15 0.00213 -0.00774 -0.00328
O16 0.00806 0.00263 0.00385
O17 -0.00290 -0.00189 0.00038
O18 -0.00004 -0.00032 -0.00041
O19 -0.00338 -0.00080 0.00250
O20 -0.00420 -0.02399 0.00703
O21 -0.02438 -0.00840 0.01730
O22 -0.00077 -0.00186 -0.00179
O23 -0.00081 0.00919 -0.01454
O24 -0.00053 0.00116 0.00182
O25 0.00082 -0.00159 0.02974
O26 0.00095 0.00050 0.00187
O27 0.00037 -0.00090 -0.00023
O28 -0.00187 -0.00097 0.00106
O29 -0.00030 0.00008 -0.00048
O30 -0.00139 -0.00012 -0.00013
O31 -0.00122 0.00209 -0.00040
O32 0.00096 0.00126 0.00276
O33 0.00084 -0.00227 0.00750
O34 0.00022 0.00091 -0.00001
O35 0.00032 -0.00215 0.00119
O36 0.00108 -0.00121 0.00015
K1 -0.00295 -0.00096 0.00016
K2 -0.00109 0.00065 -0.00135
V1 -0.00042 -0.00456 0.00351
V2 0.00243 -0.00035 0.00272
V3 0.01201 -0.02111 0.00927
V4 -0.02675 -0.05985 0.02096
V5 0.00722 0.00921 0.00328
V6 0.00078 0.00438 0.00010
V7 0.00271 0.00365 -0.00893
V8 0.00502 -0.02119 -0.00025
V9 -0.00037 -0.00055 -0.00265
V10 0.00112 0.00020 0.00089
V11 -0.00474 0.00059 -0.00546
V12 0.00654 0.00791 -0.01662
Ag1 0.00045 -0.00104 0.00037
Ag2 -0.00208 0.00118 0.00002
Ag3 0.00068 -0.00033 -0.00132
Ag4 -0.00036 -0.00116 0.00013
Au1 0.00142 0.00116 -0.00008
Au2 0.00184 0.00225 0.00131
Au3 -0.00138 -0.00170 0.00096
Au4 0.00029 0.00043 0.00007
Tl1 0.00001 0.00221 0.00306
Tl2 0.00071 0.00310 -0.00025

O1 moved by -0.00369 -0.00548 0.01347; energy -164522.868108
O1 0.09332 0.14838 -0.36401
O2 -0.00352 -0.00048 -0.00243
O3 0.00028 0.00291 0.00112
O4 -0.03631 -0.00744 -0.00431
O5 0.00128 0.00036 0.00317
O6 -0.00219 0.00042 -0.00095
O7 -0.00028 0.00297 -0.00629
O8 0.00454 0.01546 0.01522
O9 0.02938 -0.00738 0.06240
O10 -0.00025 0.00077 0.00083
O11 0.01063 -0.04354 -0.00302
O12 0.00102 0.00165 -0.00496
O13 -0.02112 -0.03143 0.05047
O14 -0.00377 -0.00490 -0.00107
O15 0.00176 -0.00907 -0.00515
O16 0.03212 -0.00232 0.01548
O17 -0.00248 -0.00176 -0.00203
O18 0.00096 -0.00021 -0.00105
O19 -0.00277 -0.00253 0.00151
O20 -0.00571 -0.02483 -0.00008
O21 -0.05007 -0.02669 0.02102
O22 -0.00052 -0.00365 -0.00318
O23 -0.01314 0.03111 0.02595
O24 -0.00115 -0.00044 0.00235
O25 -0.00094 -0.00562 0.05336
O26 0.00309 0.00228 0.00543
O27 -0.00046 0.00212 0.00109
O28 0.00088 -0.00281 0.00444
O29 -0.00019 0.00035 -0.00071
O30 -0.00099 -0.00006 0.00063
O31 -0.00172 0.00075 0.00572
O32 0.00055 0.00002 0.00442
O33 -0.00358 -0.00591 0.01682
O34 0.00014 0.00629 0.00247
O35 -0.00142 -0.00146 0.00456
O36 0.00207 -0.00350 0.00120
K1 -0.00059 -0.00221 0.00360
K2 -0.00183 0.00266 -0.00220
V1 -0.00957 -0.01255 -0.00544
V2 0.00030 -0.00129 0.00316
V3 -0.00673 -0.01229 0.03520
V4 -0.04683 -0.05888 0.05197
V5 0.00823 0.01094 0.01228
V6 -0.00084 0.00700 0.00259
V7 0.00861 0.01015 -0.01400
V8 0.00551 0.01270 0.08839
V9 0.00199 -0.00130 -0.00708
V10 0.00119 -0.00525 -0.00480
V11 -0.00324 0.00572 -0.02000
V12 0.01314 0.01688 -0.04956
Ag1 0.00295 -0.00286 0.00115
Ag2 -0.00317 0.00186 0.00058
Ag3 0.00055 -0.00037 -0.00312
Ag4 0.00084 -0.00130 -0.00153
Au1 0.00113 0.00143 -0.00015
Au2 0.00316 0.00363 0.00373
Au3 -0.00380 -0.00474 -0.00054
Au4 -0.00018 0.00029 0.00003
Tl1 -0.00214 -0.00361 0.00585
Tl2 0.00185 0.00359 -0.00053

O1 moved by 0.00369 0.00548 -0.01347; energy -164522.868084
O1 -0.09699 -0.15410 0.36323
O2 0.00457 0.00098 0.00183
O3 -0.00055 -0.00406 -0.00060
O4 0.03742 0.00755 0.00703
O5 -0.00157 -0.00119 -0.00317
O6 0.00151 0.00085 -0.00018
O7 -0.00226 -0.00226 0.00710
O8 0.00185 -0.00977 -0.01160
O9 -0.02947 0.00593 -0.06354
O10 -0.00066 0.00168 0.00155
O11 -0.00843 0.03991 0.00291
O12 -0.00053 -0.00261 0.00500
O13 0.02179 0.03260 -0.04965
O14 0.00139 0.00284 0.00023
O15 -0.00069 0.00643 0.00440
O16 -0.03044 0.00282 -0.01491
O17 0.00128 0.00017 0.00284
O18 -0.00122 0.00042 0.00076
O19 0.00022 0.00414 -0.00328
O20 0.01149 0.02865 0.00181
O21 0.05085 0.02556 -0.02026
O22 -0.00086 0.00525 0.00186
O23 0.01366 -0.03198 -0.02575
O24 0.00114 0.00117 -0.00088
O25 0.00236 0.00715 -0.05520
O26 -0.00336 -0.00483 -0.00626
O27 0.00060 -0.00434 -0.00172
O28 -0.00388 0.00314 -0.00544
O29 0.00016 -0.00013 -0.00038
O30 -0.00031 -0.00027 -0.00006
O31 0.00048 0.00001 -0.00578
O32 0.00056 0.00120 -0.00198
O33 0.00448 0.00549 -0.01596
O34 0.00070 -0.00746 -0.00301
O35 0.00238 0.00009 -0.00478
O36 -0.00115 0.00222 -0.00258
K1 -0.00044 0.00094 -0.00543
K2 0.00064 -0.00274 0.00183
V1 0.00910 0.00691 0.00069
V2 -0.00186 -0.00006 -0.00234
V3 0.00350 0.01260 -0.03528
V4 0.04975 0.07110 -0.06351
V5 -0.01367 -0.01238 -0.01330
V6 0.00137 -0.00558 -0.00288
V7 -0.00692 -0.00843 0.01427
V8 -0.00611 -0.01181 -0.07548
V9 -0.00225 -0.00079 0.00728
V10 -0.00133 0.01087 0.00736
V11 0.00090 -0.00434 0.02095
V12 -0.01041 -0.01657 0.05084
Ag1 -0.00281 0.00195 -0.00158
Ag2 0.00184 -0.00292 -0.00076
Ag3 0.00084 -0.00145 0.00145
Ag4 -0.00097 0.00010 0.00166
Au1 0.00073 -0.00014 0.00008
Au2 -0.00231 -0.00361 -0.00410
Au3 0.00235 0.00350 0.00144
Au4 0.00039 -0.00057 -0.00043
Tl1 0.00244 0.00398 -0.00662
Tl2 -0.00130 -0.00381 0.00032

O2 moved by 0.01500 0.00000 0.00000; energy -164522.868785
O1 0.02373 0.00313 0.00392
O2 -0.31578 -0.05876 -0.14654
O3 0.00019 -0.00148 -0.00047
O4 0.01497 -0.00303 0.00003
O5 -0.00200 -0.00349 0.00010
O6 -0.00323 0.01811 0.00504
O7 0.01172 -0.01367 -0.00136
O8 0.00730 0.00279 0.00186
O9 0.02866 0.01460 -0.02103
O10 -0.00379 0.00649 0.00234
O11 0.00372 -0.00237 -0.00108
O12 -0.01417 0.03193 0.00983
O13 0.00079 -0.00166 0.00679
O14 -0.00474 -0.00234 -0.00247
O15 0.00075 -0.00248 -0.00071
O16 0.00477 -0.00069 0.00110
O17 -0.00269 0.00170 -0.00457
O18 -0.00083 0.00084 -0.00082
O19 -0.00218 -0.00126 0.00099
O20 0.00440 0.00082 0.00077
O21 0.00218 -0.01025 0.02280
O22 -0.00189 0.00268 -0.00042
O23 0.00194 -0.00145 0.00141
O24 -0.00060 -0.00021 0.00163
O25 0.00350 0.00218 -0.00341
O26 -0.00574 -0.00338 -0.00066
O27 -0.00009 0.00028 0.00096
O28 -0.00110 -0.00275 0.00231
O29 -0.00045 -0.00034 -0.00031
O30 -0.00186 0.00013 0.00110
O31 -0.00024 -0.00008 -0.00137
O32 0.00328 0.00088 0.00379
O33 0.00209 -0.00083 0.00147
O34 -0.00013 0.00096 0.00058
O35 0.00130 -0.00114 0.00025
O36 -0.00035 -0.00027 -0.00063
K1 0.00075 0.00055 -0.00075
K2 -0.00048 0.00015 -0.00074
V1 -0.00367 -0.00097 0.00263
V2 0.02685 -0.01844 -0.00004
V3 0.22375 0.06078 0.11370
V4 -0.02103 -0.00250 0.00317
V5 -0.00095 0.00462 -0.00226
V6 0.00100 -0.00151 0.00258
V7 0.00668 0.00507 -0.00714
V8 -0.00723 0.00615 -0.01157
V9 -0.00208 -0.00181 -0.00265
V10 0.00241 0.00216 -0.00153
V11 0.00005 -0.00318 0.01124
V12 -0.00752 0.00032 -0.00415
Ag1 0.00105 -0.00139 -0.00228
Ag2 -0.00050 -0.00287 0.00136
Ag3 0.00105 -0.00090 -0.00124
Ag4 -0.00193 -0.00171 -0.00227
Au1 0.02917 -0.01695 0.01924
Au2 0.00129 0.00005 -0.00073
Au3 -0.00078 -0.00092 0.00042
Au4 0.00087 -0.00057 0.00053
Tl1 -0.00084 -0.00073 -0.00108
Tl2 -0.00130 -0.00102 0.00030

O2 moved by -0.01500 0.00000 0.00000; energy -164522.868852
O1 -0.02307 -0.00263 -0.00224
O2 0.30152 0.05092 0.13687
O3 -0.00042 0.00021 0.00095
O4 -0.01497 0.00308 0.00227
O5 0.00159 0.00271 -0.00009
O6 0.00254 -0.01698 -0.00626
O7 -0.01415 0.01371 0.00196
O8 -0.00098 0.00295 0.00160
O9 -0.02706 -0.01562 0.02032
O10 0.00288 -0.00398 0.00006
O11 -0.00086 -0.00246 0.00044
O12 0.01323 -0.03150 -0.00956
O13 0.00015 0.00319 -0.00654
O14 0.00233 0.00028 0.00163
O15 0.00036 -0.00030 -0.00005
O16 -0.00425 0.00118 -0.00075
O17 0.00140 -0.00310 0.00526
O18 0.00056 -0.00064 0.00054
O19 -0.00044 0.00279 -0.00264
O20 0.00123 0.00315 0.00107
O21 -0.00049 0.00925 -0.02153
O22 0.00047 -0.00105 -0.00092
O23 -0.00082 -0.00087 -0.00156
O24 0.00056 0.00097 -0.00011
O25 -0.00207 -0.00074 0.00223
O26 0.00532 0.00077 -0.00014
O27 0.00026 -0.00255 -0.00159
O28 -0.00211 0.00350 -0.00368
O29 0.00038 0.00053 -0.00075
O30 0.00055 -0.00044 -0.00054
O31 -0.00102 0.00087 0.00118
O32 -0.00211 0.00036 -0.00131
O33 -0.00117 0.00041 -0.00056
O34 0.00095 -0.00219 -0.00113
O35 -0.00032 -0.00029 -0.00049
O36 0.00128 -0.00101 -0.00075
K1 -0.00242 -0.00199 -0.00083
K2 -0.00070 -0.00025 0.00035
V1 0.00332 -0.00448 -0.00692
V2 -0.02825 0.01636 0.00064
V3 -0.20895 -0.05316 -0.10260
V4 0.01761 0.00683 -0.00437
V5 -0.00429 -0.00563 0.00112
V6 -0.00047 0.00290 -0.00285
V7 -0.00485 -0.00332 0.00714
V8 0.00649 -0.00293 0.01118
V9 0.00177 -0.00026 0.00281
V10 -0.00248 0.00349 0.00407
V11 -0.00227 0.00449 -0.00999
V12 0.01033 0.00004 0.00551
Ag1 -0.00094 0.00047 0.00170
Ag2 -0.00091 0.00173 -0.00149
Ag3 0.00035 -0.00090 -0.00041
Ag4 0.00179 0.00055 0.00245
Au1 -0.02783 0.01932 -0.02048
Au2 -0.00034 0.00005 0.00044
Au3 -0.00057 -0.00019 0.00052
Au4 -0.00066 0.00029 -0.00092
Tl1 0.00118 0.00117 0.00028
Tl2 0.00186 0.00091 -0.00051

O2 moved by -0.00056 0.01499 0.00001; energy -164522.870004
O1 0.01574 0.00281 0.00549
O2 -0.04188 -0.15229 -0.00475
O3 -0.00102 -0.00055 0.00054
O4 -0.00184 0.00091 0.00329
O5 -0.00803 0.00136 0.01447
O6 0.00657 0.01680 0.00930
O7 -0.01827 0.00739 -0.00172
O8 0.00269 0.00052 0.00137
O9 0.01042 0.00209 -0.01229
O10 -0.00420 0.01446 0.00538
O11 0.00164 -0.00049 -0.00027
O12 0.02157 0.01892 0.01502
O13 -0.00032 -0.00051 0.00188
O14 -0.00272 -0.00219 -0.00206
O15 -0.00011 -0.00034 -0.00100
O16 0.00267 -0.00020 0.00123
O17 -0.00181 0.01325 -0.01072
O18 0.00039 0.00067 -0.00044
O19 -0.00096 0.00051 -0.00311
O20 0.00216 0.00031 -0.00055
O21 -0.00363 -0.00701 0.00289
O22 -0.00096 0.00486 -0.00007
O23 0.00106 -0.00117 0.00062
O24 -0.00010 -0.00023 0.00087
O25 0.00167 0.00138 -0.00387
O26 0.00119 -0.00243 -0.00261
O27 -0.00023 -0.00055 -0.00008
O28 0.00036 -0.00714 0.00148
O29 -0.00073 -0.00020 -0.00125
O30 0.00027 -0.00041 0.00100
O31 -0.00116 -0.00142 0.00134
O32 -0.00028 0.00034 0.00008
O33 0.00177 -0.00007 -0.00078
O34 0.00019 0.00096 0.00133
O35 0.00075 0.00012 0.00004
O36 -0.00036 0.00114 -0.00058
K1 -0.00099 0.00131 -0.00058
K2 -0.00058 0.00016 0.00013
V1 0.00426 0.00200 -0.00568
V2 0.01851 -0.04118 -0.01288
V3 0.04620 0.05454 0.05197
V4 -0.00453 -0.00076 0.00519
V5 -0.00032 -0.00093 0.00635
V6 -0.00185 -0.00464 0.00583
V7 0.00333 0.00305 0.00034
V8 -0.00098 0.00569 -0.00820
V9 0.00130 -0.00109 0.00071
V10 -0.00001 0.00528 -0.00525
V11 -0.00067 -0.00224 0.00584
V12 0.00009 -0.00113 -0.00018
Ag1 0.00076 -0.00134 -0.00223
Ag2 -0.00049 -0.00365 0.00095
Ag3 0.00120 -0.00144 -0.00127
Ag4 -0.00111 0.00050 -0.00142
Au1 -0.04347 0.07910 -0.05951
Au2 -0.00006 -0.00029 0.00029
Au3 -0.00103 -0.00110 0.00029
Au4 -0.00150 -0.00075 -0.00119
Tl1 -0.00014 -0.00090 -0.00100
Tl2 -0.00042 -0.00175 0.00008

O2 moved by 0.00056 -0.01499 -0.00001; energy -164522.870007
O1 -0.01600 -0.00226 -0.00398
O2 0.04441 0.15187 0.00666
O3 0.00080 -0.00071 -0.00005
O4 0.00153 -0.00089 -0.00094
O5 0.00786 -0.00214 -0.01486
O6 -0.00758 -0.01595 -0.01070
O7 0.01589 -0.00713 0.00238
O8 0.00363 0.00527 0.00215
O9 -0.00959 -0.00349 0.01216
O10 0.00344 -0.01263 -0.00320
O11 0.00120 -0.00441 -0.00037
O12 -0.02119 -0.01896 -0.01439
O13 0.00127 0.00208 -0.00165
O14 0.00035 0.00020 0.00126
O15 0.00124 -0.00242 0.00026
O16 -0.00223 0.00068 -0.00093
O17 0.00059 -0.01529 0.01194
O18 -0.00071 -0.00046 0.00015
O19 -0.00165 0.00108 0.00146
O20 0.00353 0.00375 0.00243
O21 0.00551 0.00634 -0.00201
O22 -0.00043 -0.00332 -0.00127
O23 0.00003 -0.00119 -0.00080
O24 0.00008 0.00101 0.00062
O25 -0.00027 0.00007 0.00277
O26 -0.00140 -0.00005 0.00178
O27 0.00040 -0.00174 -0.00059
O28 -0.00365 0.00747 -0.00272
O29 0.00070 0.00041 0.00020
O30 -0.00160 0.00010 -0.00046
O31 -0.00009 0.00225 -0.00154
O32 0.00142 0.00093 0.00237
O33 -0.00083 -0.00032 0.00167
O34 0.00065 -0.00227 -0.00193
O35 0.00025 -0.00157 -0.00030
O36 0.00131 -0.00246 -0.00079
K1 -0.00021 -0.00258 -0.00130
K2 -0.00060 -0.00029 -0.00051
V1 -0.00472 -0.00754 0.00135
V2 -0.02031 0.04012 0.01386
V3 -0.04635 -0.05521 -0.05048
V4 0.00146 0.00526 -0.00658
V5 -0.00505 -0.00017 -0.00762
V6 0.00251 0.00615 -0.00630
V7 -0.00163 -0.00142 -0.00023
V8 0.00030 -0.00257 0.00811
V9 -0.00162 -0.00098 -0.00049
V10 -0.00010 0.00036 0.00801
V11 -0.00175 0.00352 -0.00490
V12 0.00267 0.00148 0.00152
Ag1 -0.00066 0.00045 0.00170
Ag2 -0.00094 0.00258 -0.00111
Ag3 0.00017 -0.00035 -0.00036
Ag4 0.00099 -0.00173 0.00160
Au1 0.04300 -0.07501 0.05604
Au2 0.00096 0.00051 -0.00049
Au3 -0.00031 0.00003 0.00067
Au4 0.00180 0.00050 0.00082
Tl1 0.00050 0.00138 0.00023
Tl2 0.00102 0.00168 -0.00028

O2 moved by -0.00369 -0.00548 0.01347; energy -164522.870267
O1 0.00723 0.00042 0.00217
O2 -0.02851 0.05861 -0.11125
O3 -0.00014 -0.00022 -0.00023
O4 0.00272 0.00098 -0.00221
O5 -0.00506 0.00619 0.00760
O6 -0.00198 0.00100 -0.00629
O7 0.00396 -0.00169 -0.00360
O8 0.00320 0.00364 0.00050
O9 -0.01925 -0.00881 0.00055
O10 -0.00008 -0.00063 0.00000
O11 0.00203 -0.00307 -0.00086
O12 0.00129 0.00794 -0.00052
O13 0.00073 -0.00017 0.00296
O14 -0.00018 -0.00144 0.00112
O15 0.00102 -0.00241 -0.00063
O16 0.00100 0.00041 0.00104
O17 0.00067 -0.01156 0.00360
O18 -0.00010 -0.00069 0.00008
O19 -0.00125 -0.00057 0.00178
O20 0.00215 0.00101 0.00126
O21 0.01163 -0.00154 0.01391
O22 -0.00086 -0.00072 -0.00064
O23 0.00051 -0.00064 0.00030
O24 -0.00038 0.00136 0.00179
O25 -0.00066 -0.00009 -0.00008
O26 -0.00643 -0.00288 0.00263
O27 -0.00014 -0.00040 0.00061
O28 0.00047 0.00335 -0.00917
O29 -0.00028 -0.00073 0.00218
O30 -0.00095 0.00031 0.00093
O31 -0.00118 0.00081 -0.00013
O32 0.00281 0.00057 0.00380
O33 -0.00040 -0.00179 0.00402
O34 -0.00013 0.00123 0.00096
O35 0.00070 -0.00124 0.00011
O36 0.00097 -0.00229 -0.00094
K1 -0.00408 -0.00260 0.00226
K2 -0.00056 0.00045 -0.00148
V1 0.00044 -0.00510 0.00119
V2 -0.00468 0.00334 0.01553
V3 -0.00202 0.00363 0.01582
V4 -0.00019 0.00027 0.00574
V5 -0.00333 0.00244 -0.00136
V6 0.00094 0.00463 -0.00487
V7 0.00109 0.00306 -0.00836
V8 -0.00281 0.00121 -0.00318
V9 -0.00180 -0.00115 -0.00344
V10 0.00189 0.00151 -0.00405
V11 0.00261 0.00604 -0.00162
V12 0.00025 0.00108 -0.00138
Ag1 0.00026 -0.00140 -0.00111
Ag2 -0.00086 -0.00060 0.00070
Ag3 0.00072 -0.00089 -0.00106
Ag4 0.00026 -0.00154 0.00093
Au1 0.03573 -0.05674 0.07248
Au2 0.00097 -0.00053 -0.00055
Au3 -0.00096 -0.00120 0.00017
Au4 0.00072 -0.00039 0.00052
Tl1 0.00001 0.00000 -0.00079
Tl2 0.00030 0.00026 0.00056

O2 moved by 0.00369 0.00548 -0.01347; energy -164522.870264
O1 -0.00745 0.00004 -0.00057
O2 0.03378 -0.06128 0.11487
O3 -0.00009 -0.00104 0.00073
O4 -0.00292 -0.00096 0.00455
O5 0.00487 -0.00716 -0.00787
O6 0.00129 0.00035 0.00517
O7 -0.00682 0.00217 0.00417
O8 0.00309 0.00211 0.00299
O9 0.02075 0.00765 -0.00067
O10 -0.00085 0.00304 0.00235
O11 0.00080 -0.00178 0.00023
O12 -0.00137 -0.00877 0.00049
O13 0.00024 0.00173 -0.00270
O14 -0.00217 -0.00058 -0.00193
O15 0.00010 -0.00036 -0.00014
O16 -0.00056 0.00007 -0.00073
O17 -0.00188 0.00969 -0.00266
O18 -0.00019 0.00088 -0.00037
O19 -0.00134 0.00213 -0.00346
O20 0.00350 0.00299 0.00059
O21 -0.00946 0.00073 -0.01260
O22 -0.00053 0.00225 -0.00072
O23 0.00057 -0.00168 -0.00049
O24 0.00036 -0.00056 -0.00029
O25 0.00210 0.00155 -0.00103
O26 0.00633 0.00036 -0.00351
O27 0.00032 -0.00190 -0.00128
O28 -0.00394 -0.00279 0.00815
O29 0.00024 0.00093 -0.00325
O30 -0.00037 -0.00064 -0.00039
O31 -0.00006 -0.00002 -0.00005
O32 -0.00170 0.00068 -0.00139
O33 0.00132 0.00138 -0.00311
O34 0.00097 -0.00253 -0.00155
O35 0.00028 -0.00019 -0.00036
O36 -0.00004 0.00101 -0.00043
K1 0.00258 0.00124 -0.00401
K2 -0.00062 -0.00057 0.00112
V1 -0.00084 -0.00036 -0.00558
V2 0.00325 -0.00466 -0.01457
V3 -0.00080 -0.00307 -0.01667
V4 -0.00302 0.00420 -0.00719
V5 -0.00202 -0.00349 0.00023
V6 -0.00035 -0.00310 0.00450
V7 0.00063 -0.00138 0.00835
V8 0.00208 0.00187 0.00304
V9 0.00151 -0.00089 0.00368
V10 -0.00201 0.00418 0.00677
V11 -0.00507 -0.00481 0.00259
V12 0.00254 -0.00072 0.00270
Ag1 -0.00018 0.00050 0.00062
Ag2 -0.00055 -0.00046 -0.00087
Ag3 0.00067 -0.00091 -0.00059
Ag4 -0.00040 0.00037 -0.00075
Au1 -0.03629 0.06152 -0.07555
Au2 -0.00005 0.00068 0.00031
Au3 -0.00038 0.00011 0.00078
Au4 -0.00050 0.00011 -0.00091
Tl1 0.00035 0.00047 0.00002
Tl2 0.00028 -0.00035 -0.00077

O3 moved by 0.01500 0.00000 0.00000; energy -164522.870345
O1 -0.00054 -0.00076 0.00070
O2 0.00048 -0.00094 -0.00095
O3 -0.10516 0.10243 0.00987
O4 -0.00116 -0.00084 0.00053
O5 0.01032 -0.00702 0.00166
O6 0.00187 0.00104 -0.00013
O7 0.00690 -0.00768 -0.01433
O8 -0.02638 0.02602 0.00095
O9 -0.00052 -0.00134 -0.00054
O10 0.00369 0.00299 -0.00025
O11 0.00063 -0.00458 -0.00042
O12 0.00042 -0.00181 -0.00050
O13 0.00062 0.00081 -0.00120
O14 -0.00121 -0.00106 -0.00054
O15 -0.00071 0.00025 0.00018
O16 0.00045 0.00015 0.00016
O17 0.00063 0.00031 -0.00192
O18 0.00191 0.00092 0.00150
O19 -0.00045 0.00079 -0.00130
O20 0.00229 0.00175 0.00018
O21 0.00130 -0.00080 -0.00096
O22 -0.00021 0.00218 -0.00005
O23 0.00062 -0.00169 -0.00051
O24 0.00079 -0.00013 -0.00086
O25 -0.00013 -0.00059 -0.00047
O26 -0.00049 -0.00248 -0.00051
O27 -0.00084 0.00042 0.00030
O28 -0.00150 -0.00022 -0.00062
O29 -0.00046 -0.00098 0.00205
O30 0.00101 -0.00020 0.00098
O31 -0.00325 -0.00449 0.00790
O32 0.00017 -0.00015 0.00140
O33 -0.00009 -0.00095 0.00058
O34 0.00149 -0.00132 0.00255
O35 0.00117 -0.00541 -0.00136
O36 0.00095 -0.00048 -0.00052
K1 -0.00032 -0.00080 -0.00061
K2 -0.00058 0.00009 -0.00013
V1 0.10418 -0.12155 -0.02028
V2 -0.00836 -0.00210 0.00434
V3 -0.00084 0.00483 0.00227
V4 -0.00072 0.00559 0.00066
V5 -0.00154 -0.00447 0.00468
V6 -0.00199 -0.00073 -0.00112
V7 0.00059 0.00179 0.00114
V8 -0.00068 0.00233 0.00107
V9 0.00244 -0.00100 -0.00302
V10 -0.00148 0.00549 -0.00532
V11 -0.00066 0.00311 0.00101
V12 0.00125 0.00366 0.00205
Ag1 0.00019 -0.00046 -0.00030
Ag2 -0.00064 -0.00084 0.00006
Ag3 0.01164 0.01554 0.01216
Ag4 -0.00089 -0.00217 -0.00009
Au1 0.00053 0.00095 -0.00018
Au2 0.00053 -0.00026 0.00031
Au3 -0.00089 -0.00102 0.00016
Au4 -0.00036 -0.00089 -0.00067
Tl1 0.00052 0.00017 -0.00112
Tl2 0.00346 -0.00142 -0.00061

O3 moved by -0.01500 0.00000 0.00000; energy -164522.870356
O1 0.00077 0.00123 0.00095
O2 -0.00013 0.00086 -0.00032
O3 0.10352 -0.10341 -0.00933
O4 0.00095 0.00087 0.00177
O5 -0.01081 0.00650 -0.00184
O6 -0.00252 0.00015 -0.00099
O7 -0.00951 0.00825 0.01495
O8 0.03267 -0.02030 0.00261
O9 0.00155 -0.00013 0.00031
O10 -0.00470 -0.00064 0.00265
O11 0.00218 -0.00033 -0.00022
O12 -0.00047 0.00117 0.00054
O13 0.00032 0.00074 0.00142
O14 -0.00115 -0.00095 -0.00026
O15 0.00181 -0.00298 -0.00091
O16 0.00000 0.00033 0.00017
O17 -0.00185 -0.00195 0.00281
O18 -0.00220 -0.00071 -0.00178
O19 -0.00214 0.00077 -0.00036
O20 0.00337 0.00227 0.00167
O21 0.00060 0.00010 0.00181
O22 -0.00118 -0.00060 -0.00128
O23 0.00046 -0.00064 0.00033
O24 -0.00083 0.00090 0.00239
O25 0.00153 0.00200 -0.00066
O26 0.00029 -0.00004 -0.00031
O27 0.00099 -0.00267 -0.00095
O28 -0.00165 0.00054 -0.00040
O29 0.00043 0.00119 -0.00308
O30 -0.00231 -0.00013 -0.00043
O31 0.00201 0.00506 -0.00777
O32 0.00093 0.00139 0.00103
O33 0.00099 0.00055 0.00031
O34 -0.00068 0.00009 -0.00318
O35 -0.00016 0.00387 0.00108
O36 -0.00001 -0.00088 -0.00087
K1 -0.00082 -0.00044 -0.00128
K2 -0.00060 -0.00021 -0.00024
V1 -0.10299 0.11639 0.01585
V2 0.00667 0.00096 -0.00347
V3 0.00007 -0.00354 -0.00091
V4 -0.00243 -0.00110 -0.00186
V5 -0.00377 0.00335 -0.00583
V6 0.00257 0.00218 0.00073
V7 0.00114 -0.00013 -0.00103
V8 0.00005 0.00084 -0.00133
V9 -0.00265 -0.00102 0.00311
V10 0.00126 0.00015 0.00800
V11 -0.00177 -0.00174 -0.00001
V12 0.00154 -0.00326 -0.00068
Ag1 -0.00011 -0.00043 -0.00020
Ag2 -0.00078 -0.00023 -0.00024
Ag3 -0.01026 -0.01787 -0.01422
Ag4 0.00074 0.00091 0.00027
Au1 0.00141 0.00025 0.00014
Au2 0.00038 0.00041 -0.00057
Au3 -0.00045 -0.00006 0.00078
Au4 0.00058 0.00064 0.00031
Tl1 -0.00015 0.00030 0.00034
Tl2 -0.00273 0.00121 0.00049

O3 moved by -0.00056 0.01499 0.00001; energy -164522.867333
O1 -0.00076 0.00187 0.00517
O2 -0.00069 0.00004 -0.00039
O3 0.11280 -0.50791 -0.12391
O4 0.00302 0.00255 0.00290
O5 -0.01310 -0.00305 -0.00324
O6 0.00045 -0.00226 0.00031
O7 -0.01618 -0.00929 0.02488
O8 0.04934 0.03736 0.02839
O9 -0.00536 0.01139 0.00184
O10 0.00680 -0.00520 -0.00407
O11 0.00088 0.00321 0.00038
O12 -0.00126 0.00244 0.00158
O13 -0.00033 0.00055 0.00321
O14 -0.00023 -0.00054 0.00037
O15 0.00341 -0.00675 -0.00444
O16 0.00098 0.00065 0.00095
O17 -0.00348 -0.00307 0.00200
O18 -0.00308 -0.00105 -0.00271
O19 -0.00317 0.00270 -0.00295
O20 0.00253 0.00184 0.00205
O21 0.00015 -0.00092 0.00399
O22 -0.00125 -0.00073 -0.00161
O23 0.00038 -0.00035 0.00099
O24 0.00098 0.00348 0.00200
O25 0.00216 0.00652 -0.00497
O26 -0.00063 0.00057 -0.00022
O27 0.00204 -0.00522 -0.00241
O28 -0.00234 0.00215 -0.00095
O29 -0.00221 0.00082 -0.00473
O30 -0.00111 0.00017 -0.00056
O31 -0.00179 0.02538 -0.03720
O32 0.00159 0.00321 0.00036
O33 0.00167 0.00265 -0.00039
O34 0.00419 -0.00811 0.00205
O35 -0.00817 0.01469 0.00364
O36 0.00002 0.00971 0.00039
K1 -0.00268 0.00025 -0.00376
K2 -0.00092 -0.00042 -0.00032
V1 -0.13701 0.44231 0.09206
V2 0.00255 0.01256 0.00154
V3 0.00399 -0.00318 -0.00735
V4 -0.00164 -0.01571 -0.00588
V5 -0.00476 0.00936 -0.00669
V6 0.00355 0.00227 0.00173
V7 0.00129 -0.00243 -0.00288
V8 -0.00008 0.00148 -0.00540
V9 -0.00737 -0.00416 0.01578
V10 0.00578 0.00850 0.00971
V11 0.00071 -0.01486 0.00334
V12 0.00306 -0.01258 -0.00112
Ag1 0.00051 -0.00005 -0.00123
Ag2 -0.00089 -0.00212 0.00118
Ag3 0.00232 0.00470 0.00555
Ag4 -0.00240 0.00126 0.00277
Au1 0.00142 -0.00043 0.00067
Au2 -0.00012 -0.00012 -0.00091
Au3 -0.00170 -0.00096 -0.00035
Au4 -0.00067 -0.00143 -0.00021
Tl1 -0.00103 0.00024 0.00046
Tl2 0.00781 -0.00397 0.00863

O3 moved by 0.00056 -0.01499 -0.00001; energy -164522.867523
O1 0.00096 -0.00139 -0.00341
O2 0.00103 -0.00013 -0.00090
O3 -0.10095 0.47294 0.11544
O4 -0.00316 -0.00247 -0.00056
O5 0.01286 0.00199 0.00300
O6 -0.00114 0.00343 -0.00147
O7 0.01341 0.00908 -0.02394
O8 -0.04130 -0.03093 -0.02419
O9 0.00622 -0.01242 -0.00196
O10 -0.00763 0.00753 0.00636
O11 0.00193 -0.00793 -0.00100
O12 0.00118 -0.00304 -0.00151
O13 0.00126 0.00100 -0.00297
O14 -0.00211 -0.00146 -0.00116
O15 -0.00227 0.00395 0.00368
O16 -0.00049 -0.00016 -0.00060
O17 0.00221 0.00140 -0.00111
O18 0.00276 0.00125 0.00241
O19 0.00054 -0.00111 0.00126
O20 0.00313 0.00218 -0.00018
O21 0.00174 0.00021 -0.00308
O22 -0.00013 0.00229 0.00027
O23 0.00070 -0.00196 -0.00114
O24 -0.00105 -0.00264 -0.00046
O25 -0.00074 -0.00502 0.00376
O26 0.00039 -0.00310 -0.00062
O27 -0.00184 0.00282 0.00173
O28 -0.00078 -0.00181 -0.00007
O29 0.00214 -0.00063 0.00365
O30 -0.00022 -0.00049 0.00112
O31 0.00060 -0.02429 0.03619
O32 -0.00044 -0.00194 0.00206
O33 -0.00075 -0.00301 0.00122
O34 -0.00326 0.00671 -0.00255
O35 0.00925 -0.01624 -0.00397
O36 0.00087 -0.01096 -0.00173
K1 0.00149 -0.00147 0.00182
K2 -0.00027 0.00030 -0.00005
V1 0.12370 -0.41285 -0.08672
V2 -0.00421 -0.01357 -0.00049
V3 -0.00463 0.00450 0.00852
V4 -0.00149 0.01974 0.00453
V5 -0.00061 -0.01035 0.00548
V6 -0.00294 -0.00081 -0.00210
V7 0.00047 0.00399 0.00294
V8 -0.00056 0.00168 0.00503
V9 0.00696 0.00216 -0.01540
V10 -0.00590 -0.00259 -0.00703
V11 -0.00308 0.01594 -0.00220
V12 -0.00030 0.01286 0.00252
Ag1 -0.00042 -0.00085 0.00069
Ag2 -0.00052 0.00104 -0.00134
Ag3 -0.00185 -0.00767 -0.00831
Ag4 0.00226 -0.00237 -0.00253
Au1 0.00053 0.00163 -0.00069
Au2 0.00100 0.00029 0.00062
Au3 0.00033 -0.00016 0.00128
Au4 0.00087 0.00115 -0.00016
Tl1 0.00138 0.00023 -0.00125
Tl2 -0.00710 0.00358 -0.00871

O3 moved by -0.00369 -0.00548 0.01347; energy -164522.870763
O1 0.00058 0.00007 0.00020
O2 -0.00023 0.00041 -0.00121
O3 -0.00375 0.04620 -0.03786
O4 -0.00103 -0.00048 0.00062
O5 0.00253 0.00099 -0.00301
O6 -0.00162 0.00185 -0.00153
O7 -0.00949 0.01518 0.00741
O8 -0.00264 0.00095 -0.00535
O9 0.00151 -0.00255 -0.00155
O10 -0.00287 0.00254 0.00198
O11 0.00152 -0.00377 -0.00046
O12 0.00031 -0.00017 -0.00005
O13 0.00035 0.00071 0.00026
O14 -0.00084 -0.00070 -0.00007
O15 -0.00046 -0.00009 0.00199
O16 0.00017 0.00035 0.00022
O17 -0.00074 -0.00056 0.00020
O18 0.00097 0.00043 0.00106
O19 -0.00203 -0.00055 0.00268
O20 0.00358 0.00265 0.00172
O21 0.00037 0.00009 0.00151
O22 -0.00059 0.00148 0.00005
O23 0.00017 -0.00077 0.00016
O24 -0.00055 0.00190 0.00270
O25 0.00032 0.00040 -0.00148
O26 0.00022 -0.00238 -0.00087
O27 -0.00036 -0.00087 0.00051
O28 -0.00251 -0.00070 -0.00095
O29 0.00033 -0.00067 0.00193
O30 -0.00010 -0.00046 0.00052
O31 0.00482 -0.02110 0.00531
O32 0.00030 -0.00013 0.00173
O33 0.00039 -0.00135 0.00074
O34 0.00234 -0.00141 0.00136
O35 0.00000 0.00055 -0.00069
O36 0.00107 -0.00447 -0.00038
K1 -0.00047 -0.00104 -0.00060
K2 -0.00057 0.00014 -0.00044
V1 0.00321 -0.04518 0.03053
V2 0.00258 -0.00450 0.00246
V3 -0.00066 -0.00194 0.00136
V4 -0.00107 0.00543 0.00079
V5 -0.00096 -0.00113 -0.00607
V6 -0.00055 0.00039 -0.00276
V7 0.00115 0.00006 -0.00125
V8 0.00004 0.00045 -0.00049
V9 0.00222 0.00166 -0.00791
V10 -0.00369 0.00446 0.00035
V11 -0.00182 0.00596 0.00221
V12 0.00258 0.00064 0.00144
Ag1 -0.00012 -0.00071 -0.00123
Ag2 -0.00058 0.00042 -0.00025
Ag3 0.00231 0.00302 -0.00045
Ag4 0.00078 0.00002 0.00048
Au1 0.00080 0.00101 0.00018
Au2 0.00061 -0.00010 0.00025
Au3 -0.00092 -0.00120 0.00024
Au4 0.00040 0.00049 -0.00015
Tl1 0.00057 0.00047 -0.00150
Tl2 0.00215 -0.00238 0.00340

O3 moved by 0.00369 0.00548 -0.01347; energy -164522.870754
O1 -0.00033 0.00041 0.00142
O2 0.00057 -0.00048 -0.00007
O3 0.00272 -0.04417 0.03843
O4 0.00082 0.00052 0.00168
O5 -0.00270 -0.00182 0.00288
O6 0.00090 -0.00064 0.00038
O7 0.00666 -0.01459 -0.00664
O8 0.00851 0.00457 0.00861
O9 -0.00043 0.00105 0.00131
O10 0.00193 -0.00017 0.00037
O11 0.00132 -0.00111 -0.00018
O12 -0.00037 -0.00045 0.00009
O13 0.00059 0.00083 -0.00001
O14 -0.00153 -0.00132 -0.00075
O15 0.00154 -0.00264 -0.00265
O16 0.00028 0.00013 0.00011
O17 -0.00050 -0.00108 0.00068
O18 -0.00127 -0.00022 -0.00135
O19 -0.00059 0.00212 -0.00434
O20 0.00211 0.00139 0.00014
O21 0.00154 -0.00077 -0.00067
O22 -0.00081 0.00008 -0.00138
O23 0.00092 -0.00156 -0.00034
O24 0.00054 -0.00114 -0.00123
O25 0.00108 0.00101 0.00037
O26 -0.00044 -0.00013 0.00005
O27 0.00053 -0.00140 -0.00116
O28 -0.00064 0.00102 -0.00008
O29 -0.00038 0.00087 -0.00298
O30 -0.00120 0.00014 0.00003
O31 -0.00620 0.02234 -0.00552
O32 0.00084 0.00138 0.00072
O33 0.00053 0.00096 0.00016
O34 -0.00155 0.00015 -0.00196
O35 0.00096 -0.00200 0.00044
O36 -0.00011 0.00319 -0.00099
K1 -0.00067 -0.00021 -0.00127
K2 -0.00061 -0.00027 0.00007
V1 -0.00242 0.03586 -0.03515
V2 -0.00417 0.00334 -0.00152
V3 -0.00010 0.00318 0.00002
V4 -0.00210 -0.00091 -0.00198
V5 -0.00435 -0.00001 0.00485
V6 0.00116 0.00106 0.00239
V7 0.00057 0.00162 0.00137
V8 -0.00067 0.00271 0.00023
V9 -0.00253 -0.00372 0.00812
V10 0.00357 0.00120 0.00227
V11 -0.00059 -0.00466 -0.00130
V12 0.00021 -0.00027 -0.00011
Ag1 0.00020 -0.00019 0.00074
Ag2 -0.00083 -0.00147 0.00007
Ag3 -0.00074 -0.00457 -0.00091
Ag4 -0.00089 -0.00123 -0.00035
Au1 0.00115 0.00020 -0.00022
Au2 0.00032 0.00025 -0.00050
Au3 -0.00042 0.00012 0.00071
Au4 -0.00017 -0.00074 -0.00022
Tl1 -0.00022 0.00000 0.00073
Tl2 -0.00151 0.00226 -0.00360

O4 moved by 0.01500 0.00000 0.00000; energy -164522.868067
O1 0.03120 0.01987 -0.02310
O2 0.01510 -0.00123 0.00613
O3 -0.00117 0.00243 0.00017
O4 -0.40493 -0.07299 -0.13585
O5 0.00152 0.00066 0.00102
O6 -0.00033 0.00033 -0.00092
O7 0.00057 0.00166 -0.00029
O8 0.00568 0.00940 0.00546
O9 0.02575 0.01164 0.00947
O10 0.00004 0.00120 0.00094
O11 0.02570 -0.04915 -0.00818
O12 0.00445 -0.00001 -0.00138
O13 0.00141 0.00235 -0.00146
O14 0.00083 0.00080 0.00133
O15 0.00083 -0.00327 -0.00150
O16 -0.00523 -0.00017 -0.00023
O17 0.00165 0.00157 -0.00274
O18 -0.00162 -0.00072 -0.00022
O19 0.00025 0.00162 -0.00083
O20 0.00254 0.00329 0.00067
O21 0.00324 0.00147 -0.00162
O22 -0.00409 0.01828 0.00759
O23 0.00075 -0.00282 -0.00129
O24 0.00047 -0.00012 0.00103
O25 -0.00125 -0.00580 0.03242
O26 0.00308 0.00244 0.00400
O27 -0.00061 0.00016 0.00096
O28 -0.00825 0.00334 -0.00719
O29 -0.00010 -0.00029 0.00467
O30 -0.00101 -0.00018 -0.00001
O31 -0.00085 0.00123 0.00259
O32 0.00090 0.00193 0.00267
O33 -0.00105 -0.00138 0.00425
O34 -0.00016 0.00099 0.00117
O35 -0.00012 -0.00193 0.00040
O36 0.00173 -0.00103 0.00156
K1 0.00102 -0.00134 -0.00012
K2 -0.00055 -0.00006 -0.00036
V1 -0.00290 -0.00928 -0.00530
V2 -0.00238 -0.00137 0.00340
V3 -0.02298 -0.00809 0.00281
V4 0.26249 0.00726 0.08743
V5 -0.00509 -0.00104 0.00031
V6 0.00315 -0.00965 -0.00554
V7 -0.00223 0.00053 -0.00138
V8 0.00201 -0.00196 0.01561
V9 -0.00138 -0.00340 -0.00319
V10 0.00157 -0.00003 -0.00316
V11 -0.00618 0.00132 -0.01458
V12 0.01137 0.00609 -0.00654
Ag1 -0.00109 0.00071 -0.00087
Ag2 -0.00509 0.00136 0.00140
Ag3 0.00021 -0.00015 -0.00149
Ag4 0.00091 -0.00070 -0.00017
Au1 -0.00130 -0.00104 -0.00478
Au2 0.06572 0.07006 0.03004
Au3 -0.00096 -0.00098 0.00177
Au4 -0.00013 0.00036 -0.00160
Tl1 0.00260 0.00251 0.00433
Tl2 0.00428 0.00329 0.00030

O4 moved by -0.01500 0.00000 0.00000; energy -164522.867954
O1 -0.03147 -0.01998 0.02561
O2 -0.01484 0.00103 -0.00745
O3 0.00093 -0.00366 0.00032
O4 0.42790 0.06741 0.14694
O5 -0.00180 -0.00149 -0.00119
O6 -0.00039 0.00089 -0.00023
O7 -0.00326 -0.00133 0.00090
O8 0.00084 -0.00351 -0.00185
O9 -0.02541 -0.01331 -0.00987
O10 -0.00094 0.00114 0.00140
O11 -0.02347 0.04632 0.00809
O12 -0.00462 -0.00060 0.00146
O13 -0.00046 -0.00081 0.00165
O14 -0.00324 -0.00282 -0.00217
O15 0.00028 0.00058 0.00078
O16 0.00588 0.00066 0.00053
O17 -0.00292 -0.00324 0.00361
O18 0.00129 0.00095 -0.00008
O19 -0.00288 -0.00007 -0.00084
O20 0.00315 0.00072 0.00119
O21 -0.00138 -0.00221 0.00254
O22 0.00272 -0.01623 -0.00875
O23 0.00032 0.00055 0.00115
O24 -0.00051 0.00091 0.00046
O25 0.00330 0.00742 -0.03422
O26 -0.00354 -0.00503 -0.00483
O27 0.00078 -0.00246 -0.00162
O28 0.00531 -0.00302 0.00619
O29 0.00005 0.00048 -0.00573
O30 -0.00029 -0.00013 0.00058
O31 -0.00039 -0.00045 -0.00277
O32 0.00024 -0.00071 -0.00024
O33 0.00196 0.00099 -0.00344
O34 0.00100 -0.00230 -0.00177
O35 0.00112 0.00054 -0.00064
O36 -0.00083 -0.00029 -0.00300
K1 -0.00216 -0.00002 -0.00174
K2 -0.00064 -0.00007 -0.00001
V1 0.00233 0.00380 0.00093
V2 0.00084 0.00028 -0.00248
V3 0.02269 0.00947 -0.00159
V4 -0.29114 -0.00351 -0.10038
V5 -0.00021 -0.00006 -0.00153
V6 -0.00257 0.01126 0.00524
V7 0.00402 0.00114 0.00150
V8 -0.00285 0.00510 -0.01615
V9 0.00110 0.00137 0.00341
V10 -0.00169 0.00573 0.00587
V11 0.00396 0.00001 0.01591
V12 -0.00891 -0.00588 0.00804
Ag1 0.00120 -0.00162 0.00036
Ag2 0.00386 -0.00251 -0.00157
Ag3 0.00119 -0.00167 -0.00014
Ag4 -0.00105 -0.00053 0.00029
Au1 0.00325 0.00231 0.00470
Au2 -0.06155 -0.06537 -0.02807
Au3 -0.00036 -0.00008 -0.00084
Au4 0.00037 -0.00061 0.00122
Tl1 -0.00233 -0.00205 -0.00520
Tl2 -0.00379 -0.00345 -0.00050

O4 moved by -0.00056 0.01499 0.00001; energy -164522.869940
O1 0.01510 0.00164 -0.00129
O2 -0.00340 0.00080 -0.00034
O3 -0.00093 0.00173 0.00046
O4 -0.05885 -0.16203 -0.03406
O5 0.00093 -0.00064 0.00081
O6 -0.00095 0.00111 -0.00028
O7 -0.00076 0.00035 -0.00014
O8 0.01098 0.01047 0.00844
O9 -0.00836 -0.00271 -0.00246
O10 -0.00050 0.00184 0.00134
O11 -0.02303 -0.00611 -0.00945
O12 0.00121 -0.00140 -0.00014
O13 0.00085 0.00153 -0.00163
O14 -0.00235 -0.00051 -0.00139
O15 0.00026 -0.00026 -0.00023
O16 0.00125 -0.00001 -0.00089
O17 -0.00043 0.00020 -0.00023
O18 -0.00145 0.00002 -0.00083
O19 -0.00093 0.00123 -0.00109
O20 0.00449 0.00303 0.00088
O21 0.00158 -0.00013 0.00027
O22 0.00254 0.00079 0.00385
O23 0.00070 -0.00255 -0.00070
O24 0.00018 0.00010 0.00048
O25 -0.00081 -0.00101 -0.00537
O26 -0.00013 -0.00135 -0.00132
O27 -0.00030 -0.00069 0.00020
O28 -0.00187 0.00023 -0.00032
O29 -0.00012 -0.00001 0.00034
O30 -0.00019 -0.00030 0.00057
O31 -0.00042 -0.00047 0.00121
O32 0.00068 0.00075 0.00135
O33 0.00086 0.00016 -0.00050
O34 0.00032 -0.00072 0.00005
O35 0.00032 -0.00110 -0.00053
O36 0.00034 -0.00014 -0.00066
K1 -0.00200 0.01161 -0.00341
K2 -0.00058 -0.00038 0.00036
V1 -0.00582 -0.00497 -0.00552
V2 -0.00006 -0.00180 0.00048
V3 0.00017 0.00218 -0.00455
V4 -0.01032 0.04187 0.00548
V5 -0.00395 -0.00261 -0.00058
V6 0.00459 -0.00456 -0.00162
V7 0.00153 0.00078 0.00149
V8 -0.00234 0.00096 0.00404
V9 -0.00023 -0.00157 -0.00071
V10 -0.00042 0.00382 0.00030
V11 -0.00152 -0.00103 0.00373
V12 0.00193 -0.00023 0.00301
Ag1 0.00006 0.00013 -0.00016
Ag2 0.00001 -0.00080 0.00024
Ag3 0.00059 -0.00106 -0.00079
Ag4 0.00060 -0.00044 -0.00063
Au1 0.00321 -0.00288 -0.00281
Au2 0.07800 0.11715 0.04490
Au3 -0.00052 -0.00034 0.00200
Au4 0.00032 0.00056 -0.00105
Tl1 -0.00018 0.00067 -0.00048
Tl2 0.00013 -0.00087 -0.00009

O4 moved by 0.00056 -0.01499 -0.00001; energy -164522.869955
O1 -0.01491 -0.00108 0.00296
O2 0.00383 -0.00086 -0.00095
O3 0.00069 -0.00300 0.00002
O4 0.05038 0.15846 0.03180
O5 -0.00123 -0.00015 -0.00098
O6 0.00028 0.00008 -0.00087
O7 -0.00194 0.00001 0.00078
O8 -0.00483 -0.00490 -0.00509
O9 0.00976 0.00172 0.00249
O10 -0.00039 0.00047 0.00099
O11 0.02523 0.00173 0.00898
O12 -0.00129 0.00079 0.00021
O13 0.00009 0.00001 0.00190
O14 0.00001 -0.00150 0.00061
O15 0.00087 -0.00251 -0.00052
O16 -0.00080 0.00051 0.00124
O17 -0.00083 -0.00187 0.00113
O18 0.00116 0.00011 0.00054
O19 -0.00168 0.00036 -0.00057
O20 0.00114 0.00099 0.00098
O21 0.00033 -0.00055 0.00058
O22 -0.00360 0.00086 -0.00499
O23 0.00038 0.00023 0.00054
O24 -0.00020 0.00068 0.00102
O25 0.00228 0.00239 0.00438
O26 -0.00008 -0.00114 0.00053
O27 0.00045 -0.00160 -0.00086
O28 -0.00127 0.00012 -0.00069
O29 0.00006 0.00021 -0.00141
O30 -0.00110 -0.00001 -0.00001
O31 -0.00084 0.00130 -0.00142
O32 0.00044 0.00051 0.00109
O33 0.00005 -0.00056 0.00141
O34 0.00051 -0.00057 -0.00064
O35 0.00067 -0.00037 0.00028
O36 0.00061 -0.00118 -0.00074
K1 0.00105 -0.01396 0.00182
K2 -0.00060 0.00026 -0.00074
V1 0.00550 -0.00053 0.00122
V2 -0.00155 0.00072 0.00044
V3 -0.00099 -0.00095 0.00599
V4 0.01034 -0.03857 -0.00599
V5 -0.00135 0.00154 -0.00064
V6 -0.00393 0.00607 0.00125
V7 0.00017 0.00087 -0.00141
V8 0.00170 0.00218 -0.00434
V9 -0.00006 -0.00050 0.00092
V10 0.00029 0.00184 0.00240
V11 -0.00090 0.00239 -0.00286
V12 0.00084 0.00061 -0.00172
Ag1 0.00004 -0.00102 -0.00033
Ag2 -0.00138 -0.00028 -0.00041
Ag3 0.00080 -0.00073 -0.00085
Ag4 -0.00074 -0.00076 0.00081
Au1 -0.00137 0.00405 0.00292
Au2 -0.07212 -0.11201 -0.04240
Au3 -0.00082 -0.00076 -0.00105
Au4 -0.00008 -0.00082 0.00066
Tl1 0.00049 -0.00018 -0.00027
Tl2 0.00042 0.00082 -0.00014

O4 moved by -0.00369 -0.00548 0.01347; energy -164522.870651
O1 -0.02310 -0.00623 -0.00075
O2 -0.00332 0.00179 -0.00536
O3 -0.00010 -0.00074 0.00013
O4 0.00056 0.04310 -0.05520
O5 -0.00009 -0.00010 0.00008
O6 0.00003 0.00043 -0.00097
O7 -0.00168 0.00044 -0.00020
O8 0.00245 0.00322 0.00039
O9 0.00511 0.00211 0.00071
O10 -0.00035 0.00048 0.00081
O11 0.00447 -0.00298 -0.00587
O12 0.00031 -0.00116 -0.00091
O13 -0.00079 -0.00161 0.00620
O14 0.00001 -0.00095 0.00066
O15 0.00062 -0.00170 -0.00070
O16 -0.00330 -0.00056 0.00188
O17 -0.00018 -0.00015 -0.00091
O18 0.00061 -0.00026 -0.00017
O19 -0.00124 0.00074 -0.00024
O20 0.00169 0.00147 0.00092
O21 -0.00018 -0.00053 0.00022
O22 0.00198 0.00500 -0.00937
O23 0.00017 -0.00073 0.00016
O24 0.00020 0.00005 0.00101
O25 0.01479 0.00017 0.01487
O26 0.00095 0.00041 0.00098
O27 -0.00016 -0.00054 0.00009
O28 -0.00093 -0.00280 0.00364
O29 0.00039 0.00031 0.00026
O30 -0.00080 0.00020 0.00052
O31 -0.00067 0.00116 0.00017
O32 0.00095 0.00122 0.00192
O33 0.00101 -0.00060 0.00405
O34 0.00043 0.00075 0.00013
O35 0.00064 -0.00165 -0.00030
O36 0.00088 -0.00167 -0.00077
K1 0.00054 -0.00760 0.00094
K2 -0.00053 0.00016 -0.00101
V1 0.00038 -0.00333 -0.00137
V2 -0.00151 -0.00044 0.00163
V3 0.00334 0.00206 0.00880
V4 0.02398 -0.00888 0.03897
V5 -0.00206 0.00002 -0.00035
V6 -0.00080 -0.00053 -0.00089
V7 -0.00023 0.00151 -0.00236
V8 0.00509 0.00477 -0.00556
V9 -0.00061 -0.00206 -0.00125
V10 0.00053 0.00041 0.00012
V11 -0.00545 -0.00046 -0.00252
V12 0.00168 0.00396 -0.01046
Ag1 0.00002 -0.00043 -0.00021
Ag2 -0.00102 -0.00034 0.00020
Ag3 0.00051 -0.00054 -0.00112
Ag4 -0.00005 -0.00080 0.00034
Au1 -0.00371 0.00281 0.00913
Au2 -0.02181 -0.02744 0.00674
Au3 -0.00158 -0.00143 0.00173
Au4 0.00033 0.00029 0.00091
Tl1 0.00075 -0.00092 -0.00102
Tl2 0.00086 0.00113 0.00053

O4 moved by 0.00369 0.00548 -0.01347; energy -164522.870622
O1 0.02320 0.00669 0.00221
O2 0.00383 -0.00192 0.00419
O3 -0.00013 -0.00050 0.00036
O4 -0.00211 -0.04183 0.05702
O5 -0.00018 -0.00071 -0.00023
O6 -0.00074 0.00076 -0.00019
O7 -0.00099 -0.00008 0.00083
O8 0.00390 0.00260 0.00313
O9 -0.00380 -0.00328 -0.00073
O10 -0.00054 0.00185 0.00152
O11 -0.00156 -0.00208 0.00525
O12 -0.00042 0.00061 0.00098
O13 0.00172 0.00316 -0.00597
O14 -0.00236 -0.00106 -0.00146
O15 0.00050 -0.00108 -0.00006
O16 0.00364 0.00100 -0.00148
O17 -0.00106 -0.00149 0.00178
O18 -0.00093 0.00046 -0.00013
O19 -0.00136 0.00083 -0.00143
O20 0.00396 0.00255 0.00093
O21 0.00210 -0.00015 0.00063
O22 -0.00320 -0.00322 0.00824
O23 0.00091 -0.00158 -0.00034
O24 -0.00022 0.00072 0.00048
O25 -0.01380 0.00114 -0.01598
O26 -0.00117 -0.00291 -0.00176
O27 0.00033 -0.00174 -0.00074
O28 -0.00227 0.00329 -0.00487
O29 -0.00044 -0.00011 -0.00129
O30 -0.00051 -0.00052 0.00003
O31 -0.00057 -0.00035 -0.00034
O32 0.00017 0.00004 0.00053
O33 -0.00011 0.00019 -0.00316
O34 0.00041 -0.00203 -0.00072
O35 0.00033 0.00019 0.00007
O36 0.00006 0.00038 -0.00060
K1 -0.00160 0.00608 -0.00282
K2 -0.00065 -0.00028 0.00064
V1 -0.00082 -0.00221 -0.00298
V2 -0.00008 -0.00065 -0.00070
V3 -0.00423 -0.00091 -0.00746
V4 -0.02503 0.01326 -0.03938
V5 -0.00327 -0.00109 -0.00085
V6 0.00143 0.00195 0.00050
V7 0.00194 0.00015 0.00246
V8 -0.00565 -0.00164 0.00541
V9 0.00030 0.00000 0.00145
V10 -0.00065 0.00525 0.00254
V11 0.00306 0.00179 0.00337
V12 0.00122 -0.00358 0.01181
Ag1 0.00004 -0.00047 -0.00030
Ag2 -0.00042 -0.00072 -0.00036
Ag3 0.00088 -0.00125 -0.00053
Ag4 -0.00007 -0.00041 -0.00019
Au1 0.00577 -0.00168 -0.00930
Au2 0.02174 0.02665 -0.00745
Au3 0.00025 0.00035 -0.00077
Au4 -0.00010 -0.00057 -0.00131
Tl1 -0.00038 0.00138 0.00027
Tl2 -0.00025 -0.00120 -0.00074

O5 moved by 0.01500 0.00000 0.00000; energy -164522.869994
O1 -0.00148 0.00055 0.00214
O2 -0.00160 -0.00804 -0.00991
O3 0.01065 -0.01347 0.00093
O4 0.00159 0.00118 0.00214
O5 -0.15240 -0.03398 0.04351
O6 0.02461 0.00706 -0.01197
O7 -0.00797 -0.00510 0.02918
O8 0.02412 0.02517 0.01621
O9 -0.00033 0.00520 0.00377
O10 -0.00698 0.01933 0.00229
O11 0.00097 -0.00075 -0.00009
O12 -0.00076 -0.00066 0.00020
O13 0.00039 0.00091 0.00043
O14 -0.00208 -0.00203 -0.00175
O15 0.00024 -0.00321 -0.00114
O16 0.00013 0.00002 0.00048
O17 -0.00163 0.00449 -0.02924
O18 0.00180 0.00024 -0.00055
O19 -0.00405 0.00292 -0.00557
O20 0.00232 0.00122 0.00081
O21 0.00025 -0.00016 -0.00002
O22 -0.00071 0.00309 -0.00136
O23 0.00065 -0.00112 0.00002
O24 0.00000 -0.00022 0.00030
O25 0.00121 0.00295 -0.00151
O26 -0.00254 -0.00192 0.00003
O27 0.00102 -0.00334 -0.00196
O28 0.00090 0.00096 0.00050
O29 -0.00326 -0.00122 -0.00088
O30 -0.00337 -0.00482 0.01805
O31 0.03165 0.02528 -0.03516
O32 0.00195 0.00240 -0.00011
O33 0.00054 0.00132 -0.00044
O34 -0.00321 -0.00529 -0.00628
O35 0.00118 -0.00082 0.00005
O36 -0.00084 0.00202 0.00017
K1 -0.00254 0.00039 -0.00143
K2 -0.00089 -0.00005 -0.00020
V1 -0.00020 -0.02945 -0.02111
V2 0.05302 0.01360 -0.00230
V3 0.00871 0.00149 -0.00012
V4 -0.00080 -0.00405 -0.00355
V5 0.00231 0.00401 -0.00232
V6 -0.00488 -0.00558 0.00990
V7 0.00201 0.00132 0.00182
V8 -0.00001 0.00180 -0.00098
V9 -0.00246 -0.00422 0.01468
V10 0.04189 0.00515 -0.00628
V11 0.00091 -0.00521 0.00111
V12 -0.00181 -0.00157 0.00054
Ag1 0.00009 -0.00019 0.00051
Ag2 0.00027 -0.00111 0.00027
Ag3 0.00286 0.00122 -0.00048
Ag4 -0.00671 0.00255 0.00116
Au1 0.00018 0.00127 -0.00044
Au2 -0.00007 -0.00050 -0.00051
Au3 -0.00011 0.00044 -0.00047
Au4 -0.00066 -0.00194 -0.00122
Tl1 -0.00063 0.00018 -0.00040
Tl2 -0.00342 0.00029 -0.00145

O5 moved by -0.01500 0.00000 0.00000; energy -164522.870019
O1 0.00169 -0.00008 -0.00043
O2 0.00199 0.00799 0.00865
O3 -0.01049 0.01172 -0.00044
O4 -0.00174 -0.00109 0.00020
O5 0.14798 0.03398 -0.04730
O6 -0.02635 -0.00619 0.01137
O7 0.00504 0.00554 -0.02869
O8 -0.01713 -0.01869 -0.01234
O9 0.00127 -0.00645 -0.00396
O10 0.00630 -0.01703 -0.00010
O11 0.00183 -0.00409 -0.00053
O12 0.00069 0.00006 -0.00014
O13 0.00056 0.00065 -0.00021
O14 -0.00028 0.00000 0.00096
O15 0.00087 0.00046 0.00041
O16 0.00037 0.00047 -0.00013
O17 0.00027 -0.00627 0.03058
O18 -0.00206 -0.00005 0.00030
O19 0.00140 -0.00135 0.00391
O20 0.00333 0.00281 0.00105
O21 0.00166 -0.00054 0.00091
O22 -0.00069 -0.00153 0.00005
O23 0.00044 -0.00120 -0.00020
O24 -0.00003 0.00101 0.00119
O25 0.00017 -0.00148 0.00033
O26 0.00221 -0.00089 -0.00084
O27 -0.00085 0.00101 0.00126
O28 -0.00405 -0.00061 -0.00153
O29 0.00282 0.00110 0.00023
O30 0.00182 0.00463 -0.01788
O31 -0.03229 -0.02380 0.03415
O32 -0.00084 -0.00116 0.00251
O33 0.00036 -0.00171 0.00132
O34 0.00388 0.00427 0.00605
O35 -0.00019 -0.00065 -0.00032
O36 0.00179 -0.00335 -0.00157
K1 0.00137 -0.00164 -0.00053
K2 -0.00030 -0.00007 -0.00017
V1 0.00347 0.02324 0.01785
V2 -0.05495 -0.01555 0.00476
V3 -0.00942 -0.00020 0.00141
V4 -0.00231 0.00829 0.00226
V5 -0.00766 -0.00514 0.00110
V6 0.00547 0.00716 -0.01063
V7 -0.00027 0.00034 -0.00172
V8 -0.00066 0.00135 0.00066
V9 0.00226 0.00219 -0.01429
V10 -0.04108 0.00086 0.00939
V11 -0.00316 0.00656 0.00002
V12 0.00458 0.00191 0.00087
Ag1 0.00002 -0.00072 -0.00103
Ag2 -0.00168 0.00004 -0.00044
Ag3 -0.00141 -0.00301 -0.00112
Ag4 0.00660 -0.00380 -0.00091
Au1 0.00174 -0.00005 0.00042
Au2 0.00098 0.00063 0.00025
Au3 -0.00126 -0.00156 0.00141
Au4 0.00091 0.00169 0.00082
Tl1 0.00097 0.00030 -0.00038
Tl2 0.00401 -0.00030 0.00119

O5 moved by -0.00056 0.01499 0.00001; energy -164522.870110
O1 0.00044 -0.00055 0.00142
O2 -0.00287 0.00189 0.00699
O3 -0.00719 -0.00291 -0.00118
O4 0.00093 -0.00023 0.00168
O5 -0.02783 -0.13701 0.09005
O6 0.01380 -0.00251 0.00029
O7 -0.00726 -0.00774 -0.01071
O8 0.00383 0.00211 0.00172
O9 0.00328 0.00461 0.00584
O10 0.00359 0.03962 -0.00807
O11 0.00174 -0.00155 -0.00053
O12 -0.00042 0.00037 0.00025
O13 0.00081 0.00060 0.00075
O14 -0.00159 -0.00148 -0.00194
O15 -0.00010 -0.00125 -0.00133
O16 -0.00025 0.00005 0.00001
O17 -0.00067 0.00491 -0.02675
O18 0.00084 0.00046 -0.00151
O19 -0.00115 0.00289 -0.00689
O20 0.00147 0.00053 -0.00071
O21 0.00152 -0.00180 0.00027
O22 -0.00030 0.00242 -0.00225
O23 0.00084 -0.00167 -0.00001
O24 0.00035 -0.00047 0.00024
O25 0.00297 0.00155 -0.00063
O26 0.00862 0.02377 -0.00667
O27 0.00060 -0.00161 -0.00073
O28 0.00064 0.00167 0.00087
O29 0.00599 0.00622 -0.01126
O30 -0.01120 -0.00108 -0.00680
O31 0.02028 0.00473 -0.01304
O32 0.00114 0.00199 0.00092
O33 0.00257 0.00116 -0.00152
O34 0.00029 -0.00611 0.01376
O35 0.00073 0.00009 0.00045
O36 -0.00150 0.00473 0.00166
K1 -0.00087 0.00036 -0.00021
K2 0.00002 -0.00093 0.00055
V1 -0.00937 0.01932 -0.00962
V2 0.02134 0.04259 -0.01758
V3 -0.00083 0.00330 -0.00436
V4 -0.00452 0.00239 -0.00250
V5 0.00061 -0.00027 0.00511
V6 -0.00470 -0.00638 0.01581
V7 0.00087 0.00131 0.00213
V8 -0.00037 0.00304 0.00000
V9 -0.00271 -0.00362 0.00644
V10 -0.00744 0.02530 -0.00842
V11 -0.01094 -0.00843 -0.00438
V12 -0.00206 -0.00160 -0.00034
Ag1 0.00036 -0.00073 -0.00028
Ag2 0.00050 -0.00251 0.00059
Ag3 0.00314 -0.00426 -0.00310
Ag4 0.00093 0.00012 -0.00135
Au1 0.00273 -0.00070 -0.00029
Au2 0.00036 -0.00033 -0.00060
Au3 -0.00070 -0.00107 0.00019
Au4 -0.00092 -0.00413 -0.00351
Tl1 0.00078 0.00045 0.00106
Tl2 -0.00116 -0.00159 0.00005

O5 moved by 0.00056 -0.01499 -0.00001; energy -164522.870119
O1 -0.00019 0.00101 0.00027
O2 0.00319 -0.00198 -0.00819
O3 0.00711 0.00169 0.00171
O4 -0.00109 0.00027 0.00065
O5 0.02879 0.13693 -0.09225
O6 -0.01481 0.00382 -0.00150
O7 0.00448 0.00828 0.01086
O8 0.00231 0.00348 0.00166
O9 -0.00221 -0.00578 -0.00588
O10 -0.00474 -0.03865 0.01084
O11 0.00109 -0.00331 -0.00010
O12 0.00036 -0.00098 -0.00019
O13 0.00015 0.00096 -0.00054
O14 -0.00078 -0.00054 0.00113
O15 0.00122 -0.00147 0.00061
O16 0.00073 0.00044 0.00032
O17 -0.00061 -0.00668 0.02793
O18 -0.00114 -0.00026 0.00123
O19 -0.00145 -0.00134 0.00524
O20 0.00418 0.00349 0.00257
O21 0.00039 0.00109 0.00061
O22 -0.00111 -0.00087 0.00094
O23 0.00025 -0.00064 -0.00016
O24 -0.00037 0.00125 0.00124
O25 -0.00154 -0.00012 -0.00051
O26 -0.00878 -0.02570 0.00553
O27 -0.00044 -0.00067 0.00007
O28 -0.00383 -0.00135 -0.00193
O29 -0.00623 -0.00614 0.01043
O30 0.00988 0.00072 0.00733
O31 -0.02149 -0.00412 0.01286
O32 -0.00004 -0.00077 0.00150
O33 -0.00163 -0.00156 0.00236
O34 0.00057 0.00492 -0.01440
O35 0.00026 -0.00154 -0.00071
O36 0.00245 -0.00602 -0.00302
K1 -0.00027 -0.00161 -0.00169
K2 -0.00120 0.00082 -0.00091
V1 0.00911 -0.02449 0.00542
V2 -0.02398 -0.04386 0.02013
V3 0.00013 -0.00195 0.00563
V4 0.00128 0.00204 0.00123
V5 -0.00598 -0.00087 -0.00629
V6 0.00531 0.00790 -0.01638
V7 0.00086 0.00037 -0.00200
V8 -0.00029 0.00011 -0.00029
V9 0.00249 0.00159 -0.00624
V10 0.00764 -0.01984 0.01125
V11 0.00849 0.00981 0.00540
V12 0.00485 0.00194 0.00173
Ag1 -0.00029 -0.00017 -0.00022
Ag2 -0.00195 0.00147 -0.00079
Ag3 -0.00175 0.00241 0.00150
Ag4 -0.00103 -0.00132 0.00153
Au1 -0.00079 0.00192 0.00025
Au2 0.00056 0.00046 0.00035
Au3 -0.00064 -0.00002 0.00077
Au4 0.00119 0.00393 0.00326
Tl1 -0.00042 0.00001 -0.00184
Tl2 0.00177 0.00151 -0.00027

O5 moved by -0.00369 -0.00548 0.01347; energy -164522.868149
O1 0.00211 0.00133 0.00422
O2 0.00183 0.01455 0.01205
O3 0.00111 0.00093 -0.00306
O4 0.00007 0.00064 0.00146
O5 0.09250 0.14381 -0.35937
O6 -0.03674 0.00128 -0.00278
O7 0.02712 -0.00375 0.05995
O8 0.00004 0.00323 0.00113
O9 0.00185 0.00198 -0.00578
O10 0.00439 -0.04850 -0.00380
O11 0.00160 -0.00342 0.00111
O12 0.00015 0.00368 0.00126
O13 0.00079 0.00168 -0.00235
O14 -0.00089 -0.00105 0.00279
O15 0.00259 -0.00421 0.00153
O16 0.00565 0.00203 0.00184
O17 -0.00153 -0.01368 0.05812
O18 -0.00099 -0.00166 0.00402
O19 -0.00607 -0.00585 0.01573
O20 0.00687 0.00523 0.00589
O21 0.00036 0.00017 0.00663
O22 -0.00238 -0.00156 0.00467
O23 0.00022 0.00068 0.00019
O24 -0.00190 0.00468 0.00245
O25 -0.00181 -0.00043 -0.00200
O26 -0.01090 -0.02929 -0.00135
O27 -0.00152 -0.00130 -0.00011
O28 -0.00615 -0.00184 -0.00353
O29 -0.02657 -0.02391 0.04054
O30 0.03354 -0.00510 0.01531
O31 -0.04418 -0.01967 0.01806
O32 -0.00126 -0.00435 0.00112
O33 -0.00149 -0.00271 0.00099
O34 -0.01197 0.03760 0.02984
O35 0.00013 -0.00196 -0.00140
O36 0.00330 -0.00885 -0.00452
K1 0.00054 -0.00231 -0.00332
K2 -0.00179 0.00261 -0.00130
V1 -0.00479 -0.01524 0.02817
V2 -0.05250 -0.04807 0.05561
V3 -0.01037 -0.00973 -0.00496
V4 -0.00195 0.00158 0.00121
V5 -0.00614 0.00432 -0.01985
V6 0.01088 0.01966 -0.04527
V7 0.00262 -0.00111 -0.00569
V8 -0.00478 -0.00244 -0.00459
V9 0.00899 0.00733 -0.01086
V10 0.01402 -0.01066 0.08582
V11 0.00999 0.01274 0.01420
V12 0.00705 0.00370 0.00520
Ag1 0.00214 -0.00142 -0.00268
Ag2 -0.00203 0.00173 -0.00125
Ag3 0.00010 -0.00203 0.00378
Ag4 -0.00151 -0.00175 0.00438
Au1 0.00084 -0.00015 0.00207
Au2 0.00051 -0.00012 0.00044
Au3 -0.00344 -0.00582 -0.00016
Au4 0.00152 0.00465 0.00464
Tl1 -0.00297 -0.00088 -0.00602
Tl2 0.00317 0.00299 -0.00046

O5 moved by 0.00369 0.00548 -0.01347; energy -164522.868141
O1 -0.00188 -0.00085 -0.00270
O2 -0.00150 -0.01455 -0.01346
O3 -0.00176 -0.00181 0.00350
O4 -0.00032 -0.00063 0.00080
O5 -0.08799 -0.14128 0.36299
O6 0.03453 0.00021 0.00121
O7 -0.02883 0.00432 -0.05864
O8 0.00560 0.00182 0.00191
O9 -0.00095 -0.00360 0.00545
O10 -0.00485 0.04963 0.00551
O11 0.00123 -0.00153 -0.00179
O12 -0.00019 -0.00438 -0.00124
O13 0.00013 -0.00015 0.00263
O14 -0.00144 -0.00091 -0.00358
O15 -0.00147 0.00148 -0.00229
O16 -0.00527 -0.00156 -0.00153
O17 0.00024 0.01181 -0.05641
O18 0.00061 0.00188 -0.00434
O19 0.00349 0.00744 -0.01736
O20 -0.00120 -0.00118 -0.00402
O21 0.00154 -0.00083 -0.00590
O22 0.00102 0.00297 -0.00607
O23 0.00085 -0.00302 -0.00037
O24 0.00191 -0.00393 -0.00095
O25 0.00319 0.00180 0.00092
O26 0.01064 0.02698 0.00062
O27 0.00169 -0.00095 -0.00051
O28 0.00296 0.00215 0.00249
O29 0.02692 0.02441 -0.04216
O30 -0.03640 0.00486 -0.01497
O31 0.04372 0.02060 -0.01788
O32 0.00238 0.00563 0.00137
O33 0.00236 0.00228 -0.00002
O34 0.01317 -0.04025 -0.03068
O35 0.00083 0.00052 0.00115
O36 -0.00232 0.00749 0.00315
K1 -0.00165 0.00102 0.00145
K2 0.00061 -0.00278 0.00093
V1 0.00699 0.01077 -0.03142
V2 0.04420 0.04033 -0.04380
V3 0.00969 0.01114 0.00669
V4 -0.00118 0.00303 -0.00233
V5 0.00076 -0.00552 0.01877
V6 -0.01027 -0.01812 0.04489
V7 -0.00096 0.00275 0.00578
V8 0.00423 0.00560 0.00439
V9 -0.00925 -0.00940 0.01080
V10 -0.01388 0.02032 -0.09825
V11 -0.01230 -0.01114 -0.01334
V12 -0.00420 -0.00335 -0.00393
Ag1 -0.00213 0.00056 0.00221
Ag2 0.00056 -0.00274 0.00106
Ag3 0.00121 0.00013 -0.00550
Ag4 0.00151 0.00046 -0.00431
Au1 0.00103 0.00143 -0.00210
Au2 0.00043 0.00030 -0.00067
Au3 0.00217 0.00483 0.00110
Au4 -0.00124 -0.00484 -0.00491
Tl1 0.00341 0.00142 0.00536
Tl2 -0.00243 -0.00308 0.00032

O6 moved by 0.01500 0.00000 0.00000; energy -164522.867429
O1 0.00108 0.00176 -0.00035
O2 -0.00291 0.00677 -0.00049
O3 0.00208 0.00023 -0.00020
O4 -0.00005 -0.00059 0.00134
O5 0.02546 0.01506 -0.02691
O6 -0.49979 0.06550 -0.11741
O7 0.02341 0.01088 0.00810
O8 0.02544 0.00438 0.00314
O9 0.00151 0.00010 0.00080
O10 0.01207 -0.04737 -0.01165
O11 0.00360 0.00244 -0.00086
O12 0.00019 -0.00021 -0.00016
O13 0.00042 0.00078 0.00189
O14 -0.00192 -0.00002 0.00006
O15 0.00365 -0.00309 -0.00074
O16 0.00025 -0.00003 -0.00060
O17 -0.00487 -0.00944 0.03211
O18 -0.00483 0.00059 -0.00179
O19 -0.00192 -0.00004 0.00265
O20 0.00646 0.00442 0.00333
O21 0.00098 0.00122 0.00048
O22 -0.00171 -0.00160 -0.00071
O23 0.00049 -0.00073 0.00021
O24 0.00015 0.00049 0.00079
O25 0.00155 0.00058 0.00054
O26 0.00010 -0.00002 -0.00051
O27 0.00098 -0.00196 0.00032
O28 -0.00175 -0.00201 0.00093
O29 0.00162 0.00026 0.00127
O30 -0.00877 -0.00075 0.00048
O31 0.00104 0.00057 -0.00022
O32 -0.00310 0.00424 -0.00349
O33 0.00142 0.00009 0.00115
O34 0.00057 -0.00124 -0.00163
O35 0.00042 0.00131 0.00210
O36 0.00127 -0.00252 -0.00094
K1 -0.00106 0.00095 0.00377
K2 -0.00052 -0.00003 -0.00032
V1 -0.02224 -0.01214 -0.00004
V2 0.44733 -0.04277 0.10597
V3 0.00190 -0.00310 0.00140
V4 -0.00300 0.00015 -0.00115
V5 -0.00800 0.00191 -0.01122
V6 0.00843 0.00681 -0.00812
V7 0.00037 0.00016 -0.00069
V8 -0.00026 -0.00012 -0.00054
V9 -0.00145 0.00159 -0.00245
V10 0.00097 -0.00009 0.01544
V11 -0.00308 0.00142 -0.00022
V12 0.00181 -0.00176 -0.00189
Ag1 -0.00025 -0.00043 -0.00026
Ag2 -0.00172 0.00082 -0.00050
Ag3 -0.00128 -0.00064 -0.00028
Ag4 0.00146 -0.00067 0.00516
Au1 0.00164 0.00084 -0.00019
Au2 0.00120 0.00082 0.00050
Au3 -0.00026 -0.00008 0.00061
Au4 0.00198 0.00516 -0.00052
Tl1 0.00006 0.00046 -0.00030
Tl2 -0.00866 -0.00932 0.00281

O6 moved by -0.01500 0.00000 0.00000; energy -164522.867625
O1 -0.00090 -0.00128 0.00201
O2 0.00286 -0.00716 -0.00093
O3 -0.00230 -0.00153 0.00070
O4 -0.00011 0.00064 0.00098
O5 -0.02548 -0.01550 0.02605
O6 0.46216 -0.05976 0.10630
O7 -0.02552 -0.01022 -0.00721
O8 -0.01908 0.00152 0.00037
O9 -0.00056 -0.00141 -0.00094
O10 -0.01309 0.04838 0.01354
O11 -0.00078 -0.00729 0.00023
O12 -0.00026 -0.00043 0.00020
O13 0.00053 0.00078 -0.00165
O14 -0.00044 -0.00198 -0.00086
O15 -0.00251 0.00031 0.00000
O16 0.00020 0.00051 0.00093
O17 0.00298 0.00767 -0.03074
O18 0.00448 -0.00038 0.00149
O19 -0.00070 0.00161 -0.00429
O20 -0.00077 -0.00039 -0.00144
O21 0.00091 -0.00189 0.00035
O22 0.00032 0.00311 -0.00063
O23 0.00059 -0.00159 -0.00038
O24 -0.00017 0.00028 0.00071
O25 -0.00014 0.00087 -0.00169
O26 -0.00033 -0.00248 -0.00032
O27 -0.00081 -0.00032 -0.00096
O28 -0.00142 0.00227 -0.00196
O29 -0.00164 -0.00004 -0.00232
O30 0.00722 0.00041 0.00012
O31 -0.00226 0.00028 -0.00005
O32 0.00427 -0.00293 0.00588
O33 -0.00050 -0.00047 -0.00027
O34 0.00026 -0.00006 0.00102
O35 0.00057 -0.00274 -0.00233
O36 -0.00035 0.00122 -0.00044
K1 -0.00022 -0.00212 -0.00552
K2 -0.00066 -0.00009 -0.00006
V1 0.02161 0.00652 -0.00417
V2 -0.41105 0.03712 -0.09417
V3 -0.00230 0.00438 -0.00003
V4 -0.00019 0.00421 -0.00013
V5 0.00268 -0.00291 0.00982
V6 -0.00777 -0.00529 0.00771
V7 0.00134 0.00150 0.00081
V8 -0.00036 0.00325 0.00026
V9 0.00110 -0.00365 0.00264
V10 -0.00086 0.00573 -0.01257
V11 0.00067 -0.00015 0.00123
V12 0.00095 0.00208 0.00324
Ag1 0.00033 -0.00046 -0.00024
Ag2 0.00030 -0.00184 0.00030
Ag3 0.00265 -0.00114 -0.00133
Ag4 -0.00214 0.00001 -0.00551
Au1 0.00024 0.00035 0.00010
Au2 -0.00029 -0.00067 -0.00076
Au3 -0.00108 -0.00100 0.00033
Au4 -0.00168 -0.00521 0.00018
Tl1 0.00029 0.00001 -0.00049
Tl2 0.00922 0.00935 -0.00310

O6 moved by -0.00056 0.01499 0.00001; energy -164522.870394
O1 0.00239 0.00016 0.00127
O2 0.01802 0.01693 0.01162
O3 0.00025 -0.00348 0.00062
O4 -0.00036 0.00056 0.00111
O5 0.00548 -0.00396 0.00219
O6 0.08160 -0.09650 0.02891
O7 -0.01228 -0.00526 -0.00305
O8 -0.00833 0.00213 0.00307
O9 0.00165 -0.00012 -0.00174
O10 -0.02558 0.00962 -0.00121
O11 0.00185 0.00103 -0.00045
O12 -0.00022 0.00179 0.00108
O13 0.00046 0.00049 0.00023
O14 -0.00094 -0.00144 -0.00033
O15 0.00110 -0.00176 -0.00131
O16 0.00030 0.00030 0.00056
O17 -0.00414 -0.00192 -0.00894
O18 -0.00019 -0.00041 -0.00018
O19 -0.00075 0.00085 -0.00206
O20 0.00125 0.00087 -0.00038
O21 0.00129 -0.00202 0.00219
O22 -0.00088 0.00124 -0.00084
O23 0.00076 -0.00107 0.00005
O24 -0.00006 0.00028 0.00081
O25 0.00084 0.00108 -0.00073
O26 0.00047 -0.00096 -0.00033
O27 -0.00009 -0.00058 -0.00030
O28 -0.00270 0.00116 -0.00193
O29 0.00053 0.00090 -0.00304
O30 0.00190 0.00022 -0.00154
O31 0.00040 0.00116 -0.00132
O32 0.00429 -0.00337 0.00642
O33 0.00071 -0.00042 0.00022
O34 0.00040 -0.00157 -0.00069
O35 0.00013 0.00043 0.00114
O36 -0.00027 0.00093 -0.00052
K1 -0.00021 0.00066 -0.00112
K2 -0.00044 -0.00011 0.00001
V1 0.00505 0.00208 -0.00462
V2 -0.04606 0.05580 -0.00557
V3 -0.01054 -0.00017 -0.00365
V4 -0.00111 -0.00078 -0.00073
V5 -0.00136 -0.00061 0.00392
V6 -0.00054 -0.00009 0.00375
V7 0.00096 0.00166 -0.00057
V8 -0.00071 0.00246 -0.00093
V9 -0.00232 -0.00315 0.00067
V10 -0.00157 0.00228 0.00435
V11 -0.00167 -0.00123 0.00106
V12 0.00270 -0.00066 0.00107
Ag1 0.00011 -0.00063 -0.00041
Ag2 -0.00054 -0.00181 0.00043
Ag3 0.00131 -0.00087 -0.00144
Ag4 -0.01261 0.02403 -0.02659
Au1 0.00218 0.00133 0.00167
Au2 0.00046 -0.00059 -0.00028
Au3 -0.00069 -0.00054 0.00035
Au4 -0.00213 0.00106 -0.00073
Tl1 0.00026 -0.00011 0.00021
Tl2 0.00023 0.00270 -0.00145

O6 moved by 0.00056 -0.01499 -0.00001; energy -164522.870388
O1 -0.00212 0.00030 0.00042
O2 -0.01728 -0.01662 -0.01256
O3 -0.00048 0.00224 -0.00013
O4 0.00020 -0.00050 0.00122
O5 -0.00583 0.00302 -0.00223
O6 -0.07945 0.09539 -0.02828
O7 0.00952 0.00545 0.00362
O8 0.01458 0.00361 0.00043
O9 -0.00065 -0.00119 0.00152
O10 0.02533 -0.00744 0.00353
O11 0.00096 -0.00596 -0.00017
O12 0.00015 -0.00237 -0.00100
O13 0.00048 0.00105 0.00000
O14 -0.00143 -0.00059 -0.00049
O15 -0.00003 -0.00097 0.00058
O16 0.00017 0.00018 -0.00022
O17 0.00285 0.00038 0.00962
O18 -0.00007 0.00062 -0.00010
O19 -0.00186 0.00071 0.00039
O20 0.00438 0.00312 0.00223
O21 0.00061 0.00130 -0.00130
O22 -0.00051 0.00035 -0.00051
O23 0.00032 -0.00125 -0.00022
O24 0.00004 0.00049 0.00069
O25 0.00057 0.00036 -0.00044
O26 -0.00069 -0.00158 -0.00051
O27 0.00025 -0.00170 -0.00035
O28 -0.00046 -0.00077 0.00089
O29 -0.00057 -0.00069 0.00196
O30 -0.00321 -0.00055 0.00208
O31 -0.00164 -0.00035 0.00111
O32 -0.00317 0.00455 -0.00397
O33 0.00022 0.00002 0.00065
O34 0.00043 0.00030 0.00011
O35 0.00087 -0.00188 -0.00141
O36 0.00121 -0.00221 -0.00086
K1 -0.00098 -0.00187 -0.00072
K2 -0.00074 -0.00001 -0.00038
V1 -0.00541 -0.00757 0.00027
V2 0.04171 -0.05545 0.00577
V3 0.00970 0.00147 0.00489
V4 -0.00209 0.00520 -0.00050
V5 -0.00388 -0.00048 -0.00507
V6 0.00107 0.00149 -0.00405
V7 0.00078 0.00003 0.00068
V8 0.00007 0.00071 0.00062
V9 0.00200 0.00109 -0.00048
V10 0.00147 0.00340 -0.00171
V11 -0.00074 0.00250 0.00000
V12 0.00006 0.00103 0.00031
Ag1 -0.00002 -0.00027 -0.00010
Ag2 -0.00087 0.00073 -0.00061
Ag3 0.00007 -0.00093 -0.00019
Ag4 0.01172 -0.02423 0.02542
Au1 -0.00023 -0.00011 -0.00170
Au2 0.00046 0.00072 0.00001
Au3 -0.00065 -0.00055 0.00060
Au4 0.00245 -0.00138 0.00034
Tl1 0.00010 0.00057 -0.00100
Tl2 0.00025 -0.00290 0.00131

O6 moved by -0.00369 -0.00548 0.01347; energy -164522.870596
O1 -0.00057 0.00012 0.00081
O2 -0.00048 0.00112 -0.00573
O3 -0.00043 0.00100 -0.00029
O4 -0.00031 0.00025 0.00076
O5 -0.01904 -0.00267 0.00135
O6 -0.00274 0.04023 -0.06323
O7 -0.00002 0.00124 -0.00108
O8 0.00603 0.00300 -0.00201
O9 0.00012 -0.00105 -0.00041
O10 0.00131 0.00330 -0.00395
O11 0.00073 -0.00522 0.00005
O12 0.00014 -0.00074 -0.00037
O13 0.00060 0.00086 0.00028
O14 -0.00030 -0.00068 0.00053
O15 0.00022 -0.00157 -0.00010
O16 0.00014 0.00064 0.00068
O17 0.01929 -0.00445 0.01490
O18 0.00072 -0.00050 0.00015
O19 -0.00128 0.00020 0.00134
O20 0.00299 0.00296 0.00167
O21 0.00096 0.00042 -0.00019
O22 -0.00046 -0.00017 -0.00072
O23 0.00034 -0.00083 0.00004
O24 -0.00019 0.00095 0.00096
O25 0.00044 0.00052 -0.00107
O26 -0.00063 -0.00209 -0.00074
O27 0.00030 -0.00182 -0.00014
O28 -0.00063 -0.00091 0.00006
O29 -0.00179 -0.00215 0.00471
O30 -0.00546 -0.00147 0.00417
O31 -0.00258 -0.00099 0.00138
O32 -0.00294 0.00344 -0.00488
O33 0.00021 -0.00036 0.00096
O34 -0.00017 0.00122 0.00058
O35 0.00068 -0.00188 -0.00179
O36 0.00051 -0.00121 -0.00075
K1 -0.00078 -0.00090 0.00067
K2 -0.00063 0.00028 -0.00077
V1 0.00226 -0.00316 0.00061
V2 -0.01610 -0.01554 0.03376
V3 0.00056 0.00052 0.00270
V4 -0.00127 0.00427 0.00054
V5 -0.00565 -0.00272 -0.00135
V6 0.00119 0.00451 -0.00831
V7 0.00015 -0.00016 -0.00082
V8 0.00011 0.00073 -0.00057
V9 0.00244 0.00200 -0.00118
V10 0.00634 0.00566 -0.00677
V11 -0.00021 0.00184 0.00077
V12 0.00030 0.00088 0.00051
Ag1 0.00007 -0.00047 -0.00045
Ag2 -0.00074 0.00007 0.00002
Ag3 0.00104 -0.00136 -0.00085
Ag4 0.01283 -0.02527 0.03172
Au1 0.00035 -0.00130 -0.00003
Au2 0.00030 0.00032 0.00017
Au3 -0.00084 -0.00112 0.00023
Au4 -0.00013 -0.00017 0.00127
Tl1 0.00004 0.00035 -0.00161
Tl2 0.00267 0.00006 0.00180

O6 moved by 0.00369 0.00548 -0.01347; energy -164522.870607
O1 0.00079 0.00033 0.00085
O2 0.00076 -0.00135 0.00444
O3 0.00019 -0.00226 0.00079
O4 0.00013 -0.00019 0.00156
O5 0.01929 0.00190 -0.00141
O6 0.00679 -0.04125 0.06419
O7 -0.00308 -0.00112 0.00155
O8 0.00023 0.00276 0.00553
O9 0.00086 -0.00027 0.00024
O10 -0.00230 -0.00052 0.00640
O11 0.00207 0.00034 -0.00068
O12 -0.00020 0.00012 0.00042
O13 0.00034 0.00068 -0.00004
O14 -0.00205 -0.00133 -0.00133
O15 0.00088 -0.00117 -0.00065
O16 0.00031 -0.00016 -0.00034
O17 -0.02014 0.00275 -0.01369
O18 -0.00098 0.00068 -0.00043
O19 -0.00130 0.00138 -0.00301
O20 0.00264 0.00107 0.00016
O21 0.00096 -0.00112 0.00105
O22 -0.00093 0.00172 -0.00064
O23 0.00075 -0.00150 -0.00022
O24 0.00017 -0.00019 0.00053
O25 0.00098 0.00093 -0.00008
O26 0.00042 -0.00041 -0.00008
O27 -0.00014 -0.00045 -0.00052
O28 -0.00252 0.00128 -0.00110
O29 0.00177 0.00237 -0.00579
O30 0.00432 0.00118 -0.00382
O31 0.00136 0.00181 -0.00157
O32 0.00408 -0.00222 0.00744
O33 0.00071 -0.00003 -0.00007
O34 0.00102 -0.00254 -0.00117
O35 0.00030 0.00042 0.00152
O36 0.00042 -0.00005 -0.00061
K1 -0.00045 -0.00024 -0.00243
K2 -0.00055 -0.00041 0.00040
V1 -0.00264 -0.00232 -0.00513
V2 0.01064 0.01507 -0.03399
V3 -0.00128 0.00083 -0.00141
V4 -0.00190 0.00013 -0.00178
V5 0.00029 0.00153 0.00029
V6 -0.00063 -0.00302 0.00792
V7 0.00156 0.00183 0.00093
V8 -0.00073 0.00244 0.00029
V9 -0.00280 -0.00411 0.00138
V10 -0.00665 0.00003 0.00948
V11 -0.00221 -0.00060 0.00025
V12 0.00247 -0.00053 0.00086
Ag1 0.00001 -0.00043 -0.00005
Ag2 -0.00067 -0.00115 -0.00019
Ag3 0.00036 -0.00044 -0.00081
Ag4 -0.01406 0.02558 -0.03291
Au1 0.00159 0.00253 -0.00001
Au2 0.00061 -0.00018 -0.00043
Au3 -0.00050 0.00004 0.00072
Au4 0.00035 -0.00011 -0.00163
Tl1 0.00032 0.00012 0.00085
Tl2 -0.00206 -0.00015 -0.00198

O7 moved by 0.01500 0.00000 0.00000; energy -164522.869772
O1 0.00022 0.00529 0.00405
O2 0.01295 -0.01643 0.00215
O3 0.00813 -0.01535 -0.01252
O4 0.00182 0.00069 0.00157
O5 -0.00659 -0.00654 0.02684
O6 0.02384 -0.00931 0.00376
O7 -0.17964 -0.01389 0.04281
O8 0.02770 0.01473 -0.00962
O9 -0.00413 0.00341 0.00116
O10 -0.00333 0.00909 0.00406
O11 0.00086 -0.00115 -0.00010
O12 0.00008 -0.00658 -0.00212
O13 -0.00002 0.00112 0.00033
O14 -0.00146 -0.00117 -0.00140
O15 -0.00014 -0.00733 0.00453
O16 0.00038 0.00054 0.00045
O17 0.03305 0.02623 -0.03343
O18 0.00171 0.00055 -0.00064
O19 -0.00945 0.00178 0.00245
O20 0.00405 -0.00479 0.01746
O21 0.00071 -0.00331 -0.01145
O22 -0.00073 0.00262 -0.00092
O23 -0.00012 -0.00066 0.00006
O24 0.00033 0.00027 -0.00018
O25 0.00083 0.00234 -0.00108
O26 -0.00164 -0.00107 -0.00028
O27 0.00068 -0.00301 -0.00174
O28 0.00021 0.00053 0.00055
O29 -0.00329 0.00004 -0.00619
O30 -0.00201 0.00005 0.00104
O31 -0.00507 0.01288 -0.02225
O32 0.00127 0.00193 0.00044
O33 0.00009 0.00158 -0.00037
O34 -0.00037 0.00013 -0.00010
O35 0.00114 -0.00135 -0.00020
O36 -0.00019 0.00056 -0.00012
K1 -0.00337 -0.00030 -0.00128
K2 -0.00114 -0.00009 -0.00049
V1 0.06134 -0.00980 -0.01768
V2 -0.01190 0.01046 -0.01041
V3 0.01477 0.01475 0.00519
V4 -0.00169 -0.00406 -0.00152
V5 0.04198 -0.00076 -0.00004
V6 0.00022 -0.00429 0.01398
V7 0.00043 -0.00211 0.00418
V8 0.00249 0.00025 -0.00272
V9 -0.00509 -0.00079 0.00722
V10 0.00689 0.00461 -0.00132
V11 0.00043 -0.00260 -0.00011
V12 -0.00116 -0.00063 0.00060
Ag1 0.00021 -0.00004 0.00070
Ag2 0.00026 -0.00027 -0.00015
Ag3 0.00214 0.00028 -0.00014
Ag4 -0.00366 0.00010 0.00013
Au1 0.00029 0.00155 -0.00294
Au2 0.00000 -0.00035 -0.00034
Au3 -0.00072 -0.00056 0.00056
Au4 0.00039 -0.00183 -0.00050
Tl1 -0.00073 0.00056 -0.00044
Tl2 -0.00426 0.00151 -0.00148

O7 moved by -0.01500 0.00000 0.00000; energy -164522.869796
O1 -0.00007 -0.00489 -0.00237
O2 -0.01292 0.01678 -0.00345
O3 -0.00828 0.01364 0.01276
O4 -0.00202 -0.00063 0.00076
O5 0.00642 0.00572 -0.02690
O6 -0.02508 0.01067 -0.00494
O7 0.18013 0.01457 -0.03795
O8 -0.02042 -0.00844 0.01277
O9 0.00505 -0.00489 -0.00119
O10 0.00257 -0.00694 -0.00174
O11 0.00192 -0.00367 -0.00052
O12 -0.00015 0.00589 0.00217
O13 0.00097 0.00044 -0.00016
O14 -0.00088 -0.00086 0.00059
O15 0.00109 0.00483 -0.00528
O16 0.00005 -0.00007 -0.00013
O17 -0.03491 -0.02851 0.03513
O18 -0.00200 -0.00034 0.00035
O19 0.00714 -0.00017 -0.00438
O20 0.00161 0.00874 -0.01534
O21 0.00135 0.00256 0.01218
O22 -0.00065 -0.00106 -0.00043
O23 0.00121 -0.00168 -0.00024
O24 -0.00034 0.00046 0.00164
O25 0.00057 -0.00086 -0.00006
O26 0.00142 -0.00145 -0.00055
O27 -0.00050 0.00070 0.00103
O28 -0.00338 -0.00018 -0.00160
O29 0.00326 0.00020 0.00508
O30 0.00066 -0.00037 -0.00048
O31 0.00387 -0.01180 0.02157
O32 -0.00015 -0.00066 0.00194
O33 0.00082 -0.00195 0.00120
O34 0.00119 -0.00142 -0.00050
O35 -0.00014 -0.00011 -0.00006
O36 0.00114 -0.00186 -0.00125
K1 0.00221 -0.00093 -0.00068
K2 -0.00003 -0.00004 0.00014
V1 -0.06098 0.00471 0.01094
V2 0.00764 -0.01313 0.00971
V3 -0.01576 -0.01281 -0.00385
V4 -0.00137 0.00836 0.00016
V5 -0.04830 -0.00010 -0.00143
V6 0.00026 0.00570 -0.01437
V7 0.00126 0.00381 -0.00394
V8 -0.00310 0.00297 0.00254
V9 0.00474 -0.00136 -0.00666
V10 -0.00690 0.00106 0.00401
V11 -0.00283 0.00385 0.00109
V12 0.00395 0.00096 0.00084
Ag1 -0.00013 -0.00085 -0.00119
Ag2 -0.00169 -0.00083 -0.00005
Ag3 -0.00073 -0.00205 -0.00148
Ag4 0.00347 -0.00130 0.00013
Au1 0.00165 -0.00034 0.00294
Au2 0.00091 0.00048 0.00008
Au3 -0.00061 -0.00051 0.00040
Au4 -0.00018 0.00160 0.00012
Tl1 0.00111 -0.00011 -0.00030
Tl2 0.00485 -0.00154 0.00120

O7 moved by -0.00056 0.01499 0.00001; energy -164522.870034
O1 0.00788 0.00833 0.00912
O2 -0.01415 0.00734 -0.00395
O3 -0.00837 -0.00957 0.01124
O4 0.00134 0.00022 0.00194
O5 -0.00513 -0.00849 -0.01015
O6 0.00927 -0.00403 0.00145
O7 -0.00816 -0.14738 0.08104
O8 0.01198 0.00410 -0.00195
O9 0.00487 0.02867 -0.01582
O10 0.00290 0.00463 0.00407
O11 0.00118 0.00098 0.00038
O12 -0.00195 0.01621 0.00675
O13 0.00100 -0.00068 -0.00084
O14 -0.00219 -0.00317 -0.00179
O15 -0.00693 0.02199 -0.01397
O16 0.00135 -0.00074 0.00048
O17 0.02636 0.00617 -0.01551
O18 0.00077 0.00048 -0.00063
O19 0.01082 0.00344 -0.01716
O20 -0.00674 -0.00934 -0.00423
O21 -0.00171 -0.00215 0.01731
O22 -0.00077 0.00432 -0.00004
O23 0.00147 -0.00118 0.00069
O24 -0.00054 -0.00081 0.00095
O25 0.00234 0.00171 -0.00292
O26 -0.00129 -0.00233 -0.00216
O27 0.00014 -0.00011 -0.00089
O28 -0.00139 0.00075 -0.00096
O29 0.00196 0.00208 -0.00555
O30 -0.00155 -0.00020 -0.00010
O31 0.00086 0.00131 -0.00461
O32 -0.00028 0.00027 -0.00105
O33 0.00226 -0.00047 -0.00204
O34 0.00043 -0.00075 -0.00077
O35 0.00072 -0.00020 0.00011
O36 -0.00028 0.00222 -0.00133
K1 0.00002 0.00101 -0.00171
K2 0.00034 0.00002 0.00121
V1 0.00033 0.03039 -0.00295
V2 -0.00536 0.02861 -0.00327
V3 0.00613 -0.02741 -0.01863
V4 -0.00724 -0.00296 -0.00019
V5 -0.01865 0.05740 -0.02942
V6 -0.00309 -0.00429 0.00643
V7 0.00325 0.00764 -0.00083
V8 -0.00408 0.00828 -0.00521
V9 0.00009 -0.00563 0.01024
V10 -0.00128 0.00186 0.00587
V11 -0.00189 -0.00299 0.01092
V12 0.00039 -0.00071 0.00313
Ag1 0.00035 -0.00143 -0.00132
Ag2 -0.00149 -0.00525 -0.00058
Ag3 0.00091 -0.00153 -0.00146
Ag4 -0.00066 0.00039 0.00062
Au1 0.00154 -0.00055 0.00213
Au2 0.00007 -0.00099 -0.00062
Au3 -0.00054 -0.00049 0.00038
Au4 -0.00008 -0.00164 -0.00054
Tl1 0.00110 -0.00205 0.00050
Tl2 0.00135 -0.00132 -0.00182

O7 moved by 0.00056 -0.01499 -0.00001; energy -164522.870032
O1 -0.00744 -0.00762 -0.00731
O2 0.01418 -0.00739 0.00259
O3 0.00818 0.00830 -0.01077
O4 -0.00150 -0.00018 0.00039
O5 0.00499 0.00747 0.01040
O6 -0.00997 0.00514 -0.00261
O7 0.00667 0.14682 -0.08399
O8 -0.00573 0.00155 0.00537
O9 -0.00373 -0.02920 0.01516
O10 -0.00389 -0.00237 -0.00180
O11 0.00167 -0.00582 -0.00102
O12 0.00183 -0.01626 -0.00652
O13 -0.00007 0.00221 0.00112
O14 -0.00017 0.00116 0.00097
O15 0.00834 -0.02555 0.01373
O16 -0.00088 0.00122 -0.00014
O17 -0.02784 -0.00767 0.01647
O18 -0.00107 -0.00028 0.00034
O19 -0.01350 -0.00195 0.01564
O20 0.01255 0.01357 0.00606
O21 0.00361 0.00134 -0.01645
O22 -0.00064 -0.00274 -0.00129
O23 -0.00040 -0.00113 -0.00085
O24 0.00052 0.00157 0.00054
O25 -0.00092 -0.00028 0.00174
O26 0.00105 -0.00024 0.00131
O27 0.00002 -0.00216 0.00026
O28 -0.00176 -0.00041 -0.00007
O29 -0.00202 -0.00190 0.00454
O30 0.00026 -0.00013 0.00067
O31 -0.00202 -0.00070 0.00475
O32 0.00139 0.00096 0.00349
O33 -0.00132 0.00007 0.00290
O34 0.00041 -0.00050 0.00021
O35 0.00025 -0.00123 -0.00035
O36 0.00121 -0.00347 -0.00007
K1 -0.00118 -0.00225 -0.00017
K2 -0.00153 -0.00013 -0.00159
V1 -0.00125 -0.03547 -0.00123
V2 0.00310 -0.02959 0.00402
V3 -0.00724 0.02934 0.02006
V4 0.00397 0.00736 -0.00100
V5 0.01341 -0.05909 0.03068
V6 0.00370 0.00575 -0.00682
V7 -0.00152 -0.00599 0.00095
V8 0.00349 -0.00514 0.00485
V9 -0.00031 0.00362 -0.01020
V10 0.00113 0.00384 -0.00330
V11 -0.00052 0.00428 -0.00973
V12 0.00239 0.00104 -0.00179
Ag1 -0.00025 0.00052 0.00077
Ag2 0.00011 0.00419 0.00044
Ag3 0.00047 -0.00029 -0.00019
Ag4 0.00054 -0.00157 -0.00045
Au1 0.00040 0.00175 -0.00214
Au2 0.00086 0.00112 0.00036
Au3 -0.00081 -0.00061 0.00056
Au4 0.00031 0.00138 0.00016
Tl1 -0.00077 0.00254 -0.00131
Tl2 -0.00077 0.00119 0.00164

O7 moved by -0.00369 -0.00548 0.01347; energy -164522.868286
O1 0.00103 0.00296 -0.00586
O2 0.00064 -0.00049 -0.00520
O3 -0.01227 0.02726 0.01156
O4 -0.00163 -0.00064 -0.00006
O5 0.02889 -0.00473 0.05912
O6 -0.00299 0.00199 -0.00292
O7 0.08138 0.13579 -0.34624
O8 -0.02244 -0.01278 -0.00261
O9 0.00121 -0.02703 0.00468
O10 0.00008 0.00295 -0.00122
O11 0.00325 -0.00594 -0.00173
O12 0.00024 -0.00161 -0.00206
O13 -0.00046 0.00084 0.00723
O14 -0.00186 0.00037 0.00095
O15 0.01118 -0.03718 -0.00498
O16 0.00212 0.00190 0.00094
O17 -0.05273 -0.02743 0.02078
O18 -0.00195 -0.00084 0.00043
O19 -0.02107 -0.00817 0.03183
O20 0.02579 0.01595 0.02002
O21 -0.00901 0.01568 0.02169
O22 -0.00153 -0.00321 -0.00065
O23 -0.00056 0.00063 0.00026
O24 -0.00129 0.00419 0.00418
O25 -0.00084 -0.00236 0.00059
O26 0.00174 -0.00328 0.00081
O27 -0.00107 -0.00087 0.00327
O28 -0.00125 -0.00043 0.00038
O29 -0.00397 -0.00641 0.01564
O30 0.00300 -0.00131 0.00329
O31 0.00072 -0.01760 0.03444
O32 0.00116 -0.00107 0.00606
O33 -0.00082 -0.00254 0.00734
O34 0.00037 0.00260 0.00331
O35 -0.00084 0.00087 0.00069
O36 0.00105 -0.00341 -0.00069
K1 -0.00042 -0.00235 0.00252
K2 -0.00217 0.00065 -0.00320
V1 -0.04844 -0.00465 0.05707
V2 -0.00915 -0.01387 0.03414
V3 -0.00378 -0.00601 0.02494
V4 -0.00063 0.01042 0.00740
V5 0.01623 -0.05433 0.08856
V6 0.00590 0.00978 -0.01634
V7 0.00429 -0.00222 -0.01259
V8 -0.00068 -0.00982 -0.00296
V9 0.00595 0.01037 -0.03124
V10 0.00151 0.00836 -0.01935
V11 0.00002 0.00861 -0.00672
V12 0.00298 0.00144 -0.00719
Ag1 0.00054 -0.00079 -0.00112
Ag2 0.00032 0.00299 0.00245
Ag3 -0.00046 -0.00352 -0.00288
Ag4 0.00247 0.00032 -0.00159
Au1 0.00073 0.00088 0.00020
Au2 0.00137 0.00136 0.00035
Au3 -0.00170 -0.00211 -0.00022
Au4 0.00007 -0.00020 -0.00011
Tl1 -0.00183 0.00269 -0.00331
Tl2 0.00161 -0.00260 0.00596

O7 moved by 0.00369 0.00548 -0.01347; energy -164522.868275
O1 -0.00105 -0.00269 0.00734
O2 0.00000 0.00004 0.00400
O3 0.01224 -0.02969 -0.01124
O4 0.00148 0.00072 0.00239
O5 -0.03017 0.00372 -0.06018
O6 0.00302 -0.00109 0.00191
O7 -0.09018 -0.13043 0.34599
O8 0.02976 0.01906 0.00636
O9 -0.00034 0.02605 -0.00471
O10 -0.00098 -0.00034 0.00365
O11 -0.00043 0.00106 0.00109
O12 -0.00028 0.00056 0.00193
O13 0.00138 0.00075 -0.00694
O14 -0.00050 -0.00237 -0.00178
O15 -0.00975 0.03324 0.00372
O16 -0.00168 -0.00138 -0.00061
O17 0.05034 0.02536 -0.01997
O18 0.00168 0.00104 -0.00071
O19 0.01827 0.00964 -0.03313
O20 -0.01931 -0.01138 -0.01766
O21 0.01080 -0.01600 -0.02078
O22 0.00014 0.00472 -0.00072
O23 0.00161 -0.00293 -0.00045
O24 0.00127 -0.00339 -0.00268
O25 0.00223 0.00383 -0.00170
O26 -0.00198 0.00077 -0.00160
O27 0.00126 -0.00150 -0.00397
O28 -0.00183 0.00079 -0.00136
O29 0.00391 0.00662 -0.01673
O30 -0.00437 0.00101 -0.00272
O31 -0.00196 0.01860 -0.03501
O32 0.00000 0.00238 -0.00361
O33 0.00171 0.00218 -0.00643
O34 0.00045 -0.00388 -0.00389
O35 0.00185 -0.00235 -0.00094
O36 -0.00013 0.00215 -0.00066
K1 -0.00083 0.00110 -0.00440
K2 0.00095 -0.00077 0.00279
V1 0.05418 0.00068 -0.07016
V2 0.00556 0.01254 -0.03396
V3 0.00297 0.00887 -0.02299
V4 -0.00244 -0.00609 -0.00881
V5 -0.01993 0.04752 -0.07921
V6 -0.00536 -0.00837 0.01608
V7 -0.00255 0.00379 0.01276
V8 0.00020 0.01271 0.00279
V9 -0.00630 -0.01237 0.03145
V10 -0.00156 -0.00272 0.02193
V11 -0.00237 -0.00736 0.00766
V12 -0.00027 -0.00112 0.00848
Ag1 -0.00046 -0.00007 0.00067
Ag2 -0.00165 -0.00397 -0.00257
Ag3 0.00192 0.00179 0.00127
Ag4 -0.00273 -0.00148 0.00177
Au1 0.00119 0.00036 -0.00032
Au2 -0.00045 -0.00121 -0.00061
Au3 0.00036 0.00102 0.00118
Au4 0.00017 -0.00013 -0.00028
Tl1 0.00213 -0.00214 0.00251
Tl2 -0.00119 0.00255 -0.00619

O8 moved by 0.01500 0.00000 0.00000; energy -164522.868442
O1 -0.00207 -0.00177 0.00081
O2 0.00434 -0.00034 0.00045
O3 -0.02900 0.04308 0.00402
O4 0.00231 0.00803 0.00428
O5 0.02036 0.00115 0.00307
O6 0.02197 -0.01010 0.00445
O7 0.02255 0.00986 -0.01796
O8 -0.35881 -0.13131 -0.15202
O9 0.01200 -0.01238 -0.00227
O10 0.00186 -0.00027 -0.00049
O11 -0.00132 0.00260 0.00072
O12 0.00016 -0.00120 -0.00012
O13 -0.00003 0.00071 -0.00089
O14 0.00128 -0.00120 0.00161
O15 0.00044 -0.00057 -0.00111
O16 0.00003 0.00089 0.00126
O17 0.00133 -0.00042 -0.00012
O18 0.00091 -0.00118 0.00025
O19 -0.00055 0.00107 -0.00241
O20 -0.00125 -0.00004 0.00059
O21 0.00093 -0.00128 -0.00038
O22 -0.00031 0.00151 -0.00021
O23 0.00021 -0.00042 0.00032
O24 -0.00023 0.00153 0.00140
O25 -0.00279 0.00632 -0.00653
O26 0.00027 -0.00289 -0.00077
O27 0.00017 -0.00152 -0.00033
O28 -0.00225 0.00169 -0.00171
O29 -0.00088 -0.00117 0.00288
O30 -0.00094 -0.00062 0.00348
O31 -0.00009 -0.00985 0.02716
O32 -0.00449 -0.00022 -0.00443
O33 -0.00082 -0.00157 0.00069
O34 0.00123 -0.00038 0.00185
O35 -0.00103 0.00249 0.00012
O36 0.00066 -0.00090 -0.00107
K1 0.00387 -0.00013 0.00439
K2 -0.00072 0.00037 -0.00050
V1 0.32002 0.11002 0.12682
V2 -0.02354 -0.00186 0.00300
V3 -0.00447 0.00383 0.00398
V4 0.01591 -0.01725 -0.00472
V5 0.00045 -0.00314 0.00898
V6 -0.00087 0.00139 -0.00237
V7 -0.00006 -0.00057 -0.00138
V8 0.00094 0.00179 -0.00211
V9 0.00678 0.00314 -0.00602
V10 -0.00298 0.00600 -0.00681
V11 0.00170 0.00515 0.00009
V12 0.00253 -0.00374 0.00542
Ag1 0.00035 -0.00053 -0.00092
Ag2 -0.00068 -0.00122 0.00028
Ag3 -0.00067 -0.00277 -0.00210
Ag4 -0.00579 0.00244 0.00550
Au1 0.00056 0.00149 0.00126
Au2 -0.00173 -0.00113 -0.00085
Au3 -0.00150 -0.00154 -0.00028
Au4 -0.00041 -0.00088 -0.00042
Tl1 -0.00005 -0.00036 -0.00100
Tl2 0.00421 0.00021 0.00318

O8 moved by -0.01500 0.00000 0.00000; energy -164522.868250
O1 0.00243 0.00218 0.00067
O2 -0.00394 0.00029 -0.00169
O3 0.03006 -0.04539 -0.00332
O4 -0.00254 -0.00796 -0.00194
O5 -0.02087 -0.00192 -0.00329
O6 -0.02255 0.01115 -0.00558
O7 -0.02556 -0.00969 0.01901
O8 0.38458 0.14925 0.16742
O9 -0.01107 0.01124 0.00210
O10 -0.00274 0.00257 0.00281
O11 0.00419 -0.00755 -0.00138
O12 -0.00021 0.00060 0.00018
O13 0.00099 0.00085 0.00112
O14 -0.00363 -0.00080 -0.00241
O15 0.00067 -0.00221 0.00037
O16 0.00041 -0.00041 -0.00094
O17 -0.00261 -0.00126 0.00108
O18 -0.00121 0.00139 -0.00053
O19 -0.00205 0.00052 0.00074
O20 0.00700 0.00412 0.00126
O21 0.00100 0.00061 0.00124
O22 -0.00108 0.00005 -0.00113
O23 0.00088 -0.00192 -0.00052
O24 0.00021 -0.00077 0.00009
O25 0.00418 -0.00513 0.00556
O26 -0.00049 0.00038 -0.00004
O27 0.00003 -0.00079 -0.00035
O28 -0.00092 -0.00133 0.00066
O29 0.00083 0.00138 -0.00393
O30 -0.00055 0.00030 -0.00288
O31 -0.00081 0.01094 -0.02751
O32 0.00569 0.00148 0.00693
O33 0.00174 0.00119 0.00022
O34 -0.00041 -0.00089 -0.00244
O35 0.00203 -0.00398 -0.00037
O36 0.00030 -0.00041 -0.00030
K1 -0.00472 -0.00115 -0.00576
K2 -0.00045 -0.00049 0.00013
V1 -0.34165 -0.12728 -0.14388
V2 0.02203 0.00079 -0.00213
V3 0.00357 -0.00262 -0.00266
V4 -0.01908 0.02241 0.00372
V5 -0.00592 0.00205 -0.01029
V6 0.00147 0.00009 0.00195
V7 0.00177 0.00223 0.00148
V8 -0.00158 0.00133 0.00195
V9 -0.00724 -0.00524 0.00621
V10 0.00297 -0.00038 0.00959
V11 -0.00418 -0.00383 0.00082
V12 0.00030 0.00415 -0.00414
Ag1 -0.00027 -0.00037 0.00042
Ag2 -0.00074 0.00016 -0.00045
Ag3 0.00210 0.00106 0.00050
Ag4 0.00608 -0.00362 -0.00573
Au1 0.00137 -0.00028 -0.00128
Au2 0.00265 0.00128 0.00060
Au3 0.00017 0.00046 0.00123
Au4 0.00065 0.00062 0.00004
Tl1 0.00041 0.00084 0.00023
Tl2 -0.00367 -0.00023 -0.00346

O8 moved by -0.00056 0.01499 0.00001; energy -164522.870148
O1 -0.00737 0.00093 0.01315
O2 -0.00007 -0.00242 -0.00082
O3 0.02374 0.03242 0.01834
O4 0.00636 0.00773 0.00645
O5 0.02103 -0.00036 0.00667
O6 0.00026 0.00031 -0.00052
O7 0.00940 0.00156 -0.01289
O8 -0.12110 -0.13901 -0.06602
O9 -0.01765 0.00726 -0.00145
O10 0.00050 0.00328 0.00085
O11 -0.00339 0.00826 0.00177
O12 -0.00077 -0.00046 0.00077
O13 -0.00011 0.00042 -0.00147
O14 -0.00121 -0.00156 -0.00058
O15 0.00037 0.00033 -0.00060
O16 0.00160 0.00025 0.00087
O17 0.00051 0.00015 -0.00272
O18 -0.00013 -0.00003 -0.00039
O19 -0.00071 0.00040 -0.00225
O20 0.00181 0.00012 -0.00032
O21 0.00062 -0.00258 0.00151
O22 -0.00049 0.00265 -0.00001
O23 0.00033 -0.00013 0.00093
O24 -0.00019 0.00106 0.00098
O25 -0.00191 0.02120 -0.01701
O26 -0.00118 -0.00394 -0.00221
O27 -0.00014 -0.00101 -0.00015
O28 -0.00033 0.00108 -0.00079
O29 -0.00101 -0.00102 0.00103
O30 0.00109 -0.00071 0.00214
O31 -0.00852 -0.01101 0.00624
O32 -0.00133 -0.00058 -0.00199
O33 0.00047 -0.00073 -0.00221
O34 0.00092 -0.00015 0.00168
O35 -0.00006 0.00332 0.00033
O36 -0.00024 0.00129 -0.00124
K1 -0.00345 0.00101 -0.00473
K2 -0.00060 0.00030 0.00008
V1 0.09523 0.10801 0.05305
V2 -0.00759 -0.00396 0.00746
V3 0.00425 0.00692 -0.00338
V4 0.01266 -0.03215 -0.01271
V5 -0.00194 -0.00253 0.00626
V6 -0.00001 -0.00070 -0.00008
V7 0.00198 0.00091 0.00052
V8 -0.00097 0.00376 -0.00509
V9 0.00341 0.00122 -0.00071
V10 0.00022 0.00725 -0.00866
V11 0.00317 0.00026 0.00933
V12 -0.00181 -0.00481 0.00908
Ag1 0.00037 -0.00072 -0.00099
Ag2 -0.00033 -0.00176 0.00001
Ag3 -0.00060 -0.00379 -0.00241
Ag4 -0.00474 0.00239 0.00498
Au1 0.00030 0.00098 0.00064
Au2 -0.00183 -0.00134 -0.00086
Au3 -0.00130 -0.00135 -0.00008
Au4 -0.00040 -0.00135 -0.00058
Tl1 -0.00012 -0.00089 -0.00158
Tl2 0.00302 -0.00594 0.00240

O8 moved by 0.00056 -0.01499 -0.00001; energy -164522.870072
O1 0.00752 -0.00052 -0.01133
O2 0.00040 0.00231 -0.00046
O3 -0.02479 -0.03431 -0.01854
O4 -0.00637 -0.00752 -0.00399
O5 -0.02125 -0.00052 -0.00680
O6 -0.00092 0.00087 -0.00064
O7 -0.01193 -0.00114 0.01341
O8 0.13117 0.14349 0.07171
O9 0.01829 -0.00852 0.00124
O10 -0.00141 -0.00091 0.00150
O11 0.00599 -0.01269 -0.00235
O12 0.00070 -0.00016 -0.00071
O13 0.00104 0.00113 0.00166
O14 -0.00116 -0.00046 -0.00025
O15 0.00074 -0.00306 -0.00015
O16 -0.00112 0.00023 -0.00053
O17 -0.00174 -0.00179 0.00359
O18 -0.00017 0.00024 0.00009
O19 -0.00189 0.00116 0.00058
O20 0.00385 0.00388 0.00216
O21 0.00129 0.00186 -0.00065
O22 -0.00090 -0.00106 -0.00132
O23 0.00075 -0.00217 -0.00110
O24 0.00017 -0.00029 0.00052
O25 0.00325 -0.01913 0.01532
O26 0.00095 0.00138 0.00136
O27 0.00030 -0.00127 -0.00050
O28 -0.00278 -0.00072 -0.00022
O29 0.00098 0.00121 -0.00207
O30 -0.00236 0.00038 -0.00159
O31 0.00740 0.01174 -0.00621
O32 0.00242 0.00180 0.00441
O33 0.00045 0.00033 0.00305
O34 -0.00009 -0.00110 -0.00225
O35 0.00105 -0.00470 -0.00057
O36 0.00117 -0.00256 -0.00015
K1 0.00225 -0.00219 0.00278
K2 -0.00058 -0.00042 -0.00044
V1 -0.09861 -0.11242 -0.05878
V2 0.00593 0.00284 -0.00652
V3 -0.00495 -0.00554 0.00464
V4 -0.01548 0.03617 0.01139
V5 -0.00338 0.00141 -0.00738
V6 0.00060 0.00215 -0.00029
V7 -0.00023 0.00076 -0.00038
V8 0.00032 -0.00059 0.00478
V9 -0.00364 -0.00322 0.00083
V10 -0.00040 -0.00157 0.01126
V11 -0.00553 0.00106 -0.00821
V12 0.00450 0.00508 -0.00757
Ag1 -0.00028 -0.00018 0.00048
Ag2 -0.00107 0.00067 -0.00018
Ag3 0.00201 0.00202 0.00078
Ag4 0.00458 -0.00351 -0.00474
Au1 0.00162 0.00022 -0.00067
Au2 0.00272 0.00145 0.00060
Au3 -0.00005 0.00026 0.00102
Au4 0.00063 0.00107 0.00020
Tl1 0.00048 0.00134 0.00078
Tl2 -0.00244 0.00579 -0.00260

O8 moved by -0.00369 -0.00548 0.01347; energy -164522.870584
O1 -0.00634 0.00646 0.00957
O2 -0.00069 0.00057 -0.00221
O3 -0.00212 -0.00053 -0.00502
O4 0.00023 0.00134 0.00048
O5 -0.00021 -0.00033 0.00001
O6 -0.00508 0.00467 -0.00480
O7 -0.02174 -0.00658 0.00117
O8 0.00079 0.02263 -0.07179
O9 0.00068 0.00088 -0.00344
O10 -0.00043 0.00123 0.00116
O11 0.00133 -0.00210 -0.00067
O12 -0.00050 0.00034 -0.00019
O13 -0.00007 -0.00038 0.00295
O14 0.00014 -0.00124 0.00091
O15 0.00073 -0.00269 -0.00023
O16 0.00034 0.00067 0.00099
O17 -0.00146 -0.00164 0.00054
O18 0.00107 -0.00071 0.00052
O19 -0.00218 -0.00135 0.00382
O20 0.00014 0.00086 0.00200
O21 0.00016 -0.00048 0.00097
O22 -0.00063 0.00074 -0.00037
O23 0.00006 -0.00007 0.00087
O24 -0.00009 0.00047 0.00101
O25 0.00293 -0.01151 0.00374
O26 0.00035 -0.00167 -0.00042
O27 -0.00090 0.00025 0.00088
O28 -0.00172 -0.00051 -0.00016
O29 0.00090 -0.00078 0.00227
O30 0.00297 -0.00085 -0.00088
O31 0.01639 0.00307 0.01744
O32 0.00193 -0.00044 0.00570
O33 0.00095 -0.00085 0.00170
O34 0.00039 0.00040 -0.00016
O35 0.00043 -0.00224 -0.00041
O36 0.00068 -0.00117 -0.00099
K1 0.00684 -0.00126 0.00886
K2 -0.00046 0.00031 -0.00091
V1 0.00799 -0.01184 0.02899
V2 0.00446 -0.00045 0.00467
V3 0.00329 -0.00150 0.00216
V4 -0.00290 -0.00367 0.00897
V5 0.00156 0.00343 -0.00578
V6 -0.00099 0.00194 -0.00251
V7 0.00011 0.00119 -0.00182
V8 0.00108 0.00217 -0.00574
V9 0.00167 -0.00010 -0.00830
V10 -0.00574 0.00198 0.00053
V11 -0.00332 0.00196 0.00149
V12 0.00243 0.00330 -0.00379
Ag1 0.00002 -0.00080 -0.00049
Ag2 -0.00055 -0.00033 0.00015
Ag3 0.00073 -0.00083 -0.00088
Ag4 -0.00492 -0.00263 0.00771
Au1 0.00002 -0.00058 0.00026
Au2 0.00022 -0.00011 -0.00031
Au3 -0.00095 -0.00097 0.00024
Au4 0.00026 0.00012 -0.00015
Tl1 0.00033 -0.00001 -0.00105
Tl2 -0.00061 0.00225 0.00077

O8 moved by 0.00369 0.00548 -0.01347; energy -164522.870590
O1 0.00644 -0.00582 -0.00775
O2 0.00105 -0.00064 0.00093
O3 0.00174 -0.00034 0.00555
O4 -0.00043 -0.00134 0.00180
O5 0.00033 -0.00048 -0.00008
O6 0.00444 -0.00353 0.00371
O7 0.01868 0.00682 -0.00059
O8 0.00198 -0.01902 0.07384
O9 0.00047 -0.00229 0.00325
O10 -0.00044 0.00110 0.00115
O11 0.00152 -0.00277 0.00004
O12 0.00044 -0.00095 0.00024
O13 0.00100 0.00193 -0.00270
O14 -0.00249 -0.00077 -0.00170
O15 0.00039 -0.00011 -0.00053
O16 0.00013 -0.00018 -0.00065
O17 0.00020 -0.00003 0.00035
O18 -0.00137 0.00091 -0.00080
O19 -0.00044 0.00295 -0.00552
O20 0.00547 0.00314 -0.00012
O21 0.00174 -0.00021 -0.00012
O22 -0.00077 0.00080 -0.00098
O23 0.00102 -0.00223 -0.00103
O24 0.00007 0.00031 0.00049
O25 -0.00160 0.01327 -0.00496
O26 -0.00058 -0.00085 -0.00040
O27 0.00108 -0.00256 -0.00155
O28 -0.00142 0.00086 -0.00087
O29 -0.00097 0.00098 -0.00334
O30 -0.00439 0.00054 0.00151
O31 -0.01811 -0.00235 -0.01799
O32 -0.00085 0.00174 -0.00342
O33 -0.00004 0.00046 -0.00080
O34 0.00044 -0.00169 -0.00040
O35 0.00054 0.00084 0.00016
O36 0.00026 -0.00010 -0.00038
K1 -0.00761 0.00002 -0.01043
K2 -0.00073 -0.00043 0.00054
V1 -0.00507 0.00795 -0.03154
V2 -0.00610 -0.00070 -0.00360
V3 -0.00403 0.00277 -0.00082
V4 -0.00036 0.00814 -0.01020
V5 -0.00685 -0.00448 0.00460
V6 0.00158 -0.00045 0.00214
V7 0.00160 0.00046 0.00190
V8 -0.00171 0.00097 0.00541
V9 -0.00193 -0.00191 0.00856
V10 0.00578 0.00373 0.00203
V11 0.00094 -0.00068 -0.00051
V12 0.00035 -0.00302 0.00517
Ag1 0.00007 -0.00010 -0.00001
Ag2 -0.00087 -0.00075 -0.00031
Ag3 0.00065 -0.00098 -0.00077
Ag4 0.00531 0.00140 -0.00807
Au1 0.00195 0.00180 -0.00029
Au2 0.00071 0.00025 0.00006
Au3 -0.00040 -0.00013 0.00070
Au4 -0.00003 -0.00040 -0.00023
Tl1 0.00001 0.00048 0.00028
Tl2 0.00121 -0.00233 -0.00094

O9 moved by 0.01500 0.00000 0.00000; energy -164522.869795
O1 -0.00694 -0.00751 0.02840
O2 0.02741 0.01074 -0.01063
O3 -0.00116 -0.00645 -0.00134
O4 0.02578 -0.00816 0.00986
O5 -0.00090 0.00233 0.00235
O6 0.00070 0.00177 -0.00022
O7 -0.00589 0.00441 0.00152
O8 0.01484 -0.01488 -0.00214
O9 -0.17962 -0.04091 0.04494
O10 -0.00112 0.00287 0.00183
O11 -0.00080 0.00740 0.00423
O12 0.00654 -0.01351 -0.01281
O13 -0.00134 0.00039 -0.00502
O14 0.00001 0.00014 -0.00028
O15 0.00006 0.00031 0.00034
O16 -0.00040 0.00018 0.00051
O17 -0.00063 0.00069 0.00008
O18 0.00048 0.00022 0.00019
O19 -0.00159 0.00277 -0.00197
O20 0.00185 0.00218 0.00112
O21 -0.00265 0.01266 -0.02066
O22 0.00023 0.00167 -0.00034
O23 -0.00107 -0.00014 0.00009
O24 0.00053 -0.00022 -0.00102
O25 0.03644 0.02597 -0.03734
O26 0.00096 -0.00824 0.01309
O27 0.00007 -0.00161 -0.00093
O28 0.00114 0.00072 -0.00129
O29 -0.00050 0.00053 -0.00105
O30 -0.00064 0.00019 0.00095
O31 0.00061 -0.00180 -0.00918
O32 0.00094 0.00023 0.00066
O33 -0.00438 -0.00031 0.00278
O34 0.00011 -0.00016 -0.00026
O35 0.00054 0.00021 -0.00075
O36 -0.00130 -0.00436 0.00402
K1 -0.00248 -0.00012 -0.00137
K2 -0.00103 -0.00003 -0.00039
V1 0.01574 0.01377 0.00322
V2 0.00040 -0.00707 -0.00126
V3 0.05027 -0.00122 -0.01288
V4 0.00283 0.02303 -0.01050
V5 -0.00116 -0.00384 -0.00174
V6 -0.00026 -0.00125 0.00015
V7 -0.00348 -0.00107 0.00735
V8 0.00564 0.00339 -0.00233
V9 -0.00109 -0.00259 0.00439
V10 0.00231 0.00185 -0.00044
V11 0.02971 0.00719 -0.00747
V12 -0.00135 -0.00366 0.01490
Ag1 -0.00024 0.00020 0.00079
Ag2 0.00025 0.00110 -0.00017
Ag3 0.00128 -0.00026 -0.00033
Ag4 -0.00192 -0.00101 0.00030
Au1 -0.00027 0.00468 0.00072
Au2 -0.00188 -0.00170 -0.00075
Au3 -0.00093 -0.00057 0.00044
Au4 -0.00015 -0.00011 -0.00026
Tl1 0.00025 -0.00023 -0.00149
Tl2 -0.00073 -0.00079 -0.00063

O9 moved by -0.01500 0.00000 0.00000; energy -164522.869799
O1 0.00703 0.00802 -0.02699
O2 -0.02831 -0.01139 0.00965
O3 0.00091 0.00522 0.00181
O4 -0.02537 0.00806 -0.00749
O5 0.00070 -0.00309 -0.00252
O6 -0.00138 -0.00061 -0.00094
O7 0.00329 -0.00384 -0.00105
O8 -0.00824 0.02021 0.00557
O9 0.17678 0.03908 -0.04945
O10 0.00025 -0.00056 0.00049
O11 0.00350 -0.01196 -0.00479
O12 -0.00666 0.01329 0.01317
O13 0.00227 0.00115 0.00524
O14 -0.00237 -0.00216 -0.00051
O15 0.00106 -0.00305 -0.00110
O16 0.00086 0.00030 -0.00019
O17 -0.00061 -0.00237 0.00081
O18 -0.00078 -0.00002 -0.00047
O19 -0.00102 -0.00122 0.00034
O20 0.00380 0.00184 0.00074
O21 0.00449 -0.01364 0.02197
O22 -0.00163 -0.00007 -0.00098
O23 0.00218 -0.00220 -0.00027
O24 -0.00056 0.00098 0.00257
O25 -0.03437 -0.02397 0.03525
O26 -0.00118 0.00569 -0.01411
O27 0.00008 -0.00064 0.00029
O28 -0.00431 -0.00037 0.00026
O29 0.00045 -0.00033 0.00003
O30 -0.00064 -0.00050 -0.00039
O31 -0.00195 0.00266 0.00911
O32 0.00016 0.00103 0.00177
O33 0.00496 -0.00013 -0.00158
O34 0.00071 -0.00110 -0.00031
O35 0.00042 -0.00165 0.00050
O36 0.00238 0.00285 -0.00534
K1 0.00136 -0.00110 -0.00055
K2 -0.00016 -0.00009 0.00002
V1 -0.01586 -0.01980 -0.00761
V2 -0.00213 0.00607 0.00226
V3 -0.05125 0.00200 0.01613
V4 -0.00277 -0.01659 0.01128
V5 -0.00416 0.00278 0.00060
V6 0.00086 0.00270 -0.00058
V7 0.00523 0.00285 -0.00752
V8 -0.00639 -0.00025 0.00210
V9 0.00084 0.00049 -0.00426
V10 -0.00244 0.00372 0.00304
V11 -0.03122 -0.00624 0.00893
V12 0.00426 0.00405 -0.01347
Ag1 0.00033 -0.00112 -0.00134
Ag2 -0.00168 -0.00220 0.00004
Ag3 0.00012 -0.00152 -0.00133
Ag4 0.00180 -0.00018 -0.00012
Au1 0.00220 -0.00360 -0.00068
Au2 0.00276 0.00180 0.00048
Au3 -0.00041 -0.00052 0.00050
Au4 0.00038 -0.00015 -0.00011
Tl1 0.00011 0.00068 0.00069
Tl2 0.00132 0.00068 0.00044

O9 moved by -0.00056 0.01499 0.00001; energy -164522.870029
O1 -0.00682 -0.00713 -0.01291
O2 0.01418 0.00294 -0.00390
O3 -0.00068 0.01128 0.00293
O4 0.01141 -0.00137 0.00653
O5 0.00564 0.00481 0.00667
O6 0.00035 0.00112 -0.00058
O7 0.00291 0.02870 -0.01605
O8 -0.00894 0.01098 0.00345
O9 -0.03340 -0.14796 0.10024
O10 -0.00088 0.00483 0.00218
O11 0.00877 0.00477 0.00573
O12 -0.00691 -0.00680 0.00939
O13 0.00256 0.00310 -0.00558
O14 -0.00142 -0.00151 -0.00196
O15 -0.00025 0.00140 -0.00058
O16 -0.00059 0.00035 -0.00047
O17 0.00116 0.00052 -0.00164
O18 0.00015 0.00004 -0.00028
O19 0.00063 0.00060 -0.00349
O20 0.00124 0.00104 -0.00053
O21 0.00111 0.00282 -0.00731
O22 -0.00031 0.00154 -0.00069
O23 0.00043 -0.00116 -0.00042
O24 0.00026 0.00148 -0.00124
O25 0.02537 0.00604 -0.01551
O26 -0.00914 -0.01373 -0.00469
O27 -0.00035 -0.00150 -0.00015
O28 0.00024 0.00056 -0.00060
O29 0.00069 -0.00114 -0.00142
O30 0.00022 -0.00143 0.00060
O31 -0.00309 -0.00033 0.01320
O32 -0.00003 -0.00133 0.00029
O33 0.01185 0.00275 -0.01459
O34 0.00100 -0.00074 0.00044
O35 0.00064 0.00092 0.00007
O36 -0.00570 0.02655 -0.01262
K1 -0.00037 -0.00022 -0.00029
K2 0.00039 -0.00005 0.00094
V1 0.00355 -0.03470 -0.01883
V2 -0.00529 -0.00670 0.00015
V3 0.00733 0.02910 -0.00142
V4 -0.00380 0.03605 -0.00712
V5 -0.00214 -0.00421 0.00852
V6 -0.00080 -0.00009 0.00201
V7 0.00027 -0.00265 0.01075
V8 -0.00105 -0.00039 0.00454
V9 0.00147 0.00337 -0.00104
V10 -0.00335 0.00998 -0.00289
V11 -0.00629 0.05511 -0.03853
V12 -0.00373 -0.00310 0.00731
Ag1 0.00002 -0.00100 -0.00070
Ag2 0.00138 -0.00550 -0.00301
Ag3 0.00004 -0.00385 -0.00067
Ag4 0.00075 0.00018 -0.00077
Au1 -0.00185 0.00228 -0.00167
Au2 0.00004 -0.00182 -0.00067
Au3 -0.00070 -0.00073 0.00039
Au4 0.00024 -0.00141 -0.00063
Tl1 0.00059 -0.00022 -0.00101
Tl2 0.00100 -0.00240 0.00013

O9 moved by 0.00056 -0.01499 -0.00001; energy -164522.870051
O1 0.00693 0.00786 0.01418
O2 -0.01390 -0.00294 0.00265
O3 0.00046 -0.01293 -0.00252
O4 -0.01159 0.00152 -0.00423
O5 -0.00607 -0.00580 -0.00695
O6 -0.00108 0.00008 -0.00056
O7 -0.00575 -0.02918 0.01720
O8 0.01554 -0.00524 0.00006
O9 0.03307 0.14635 -0.09771
O10 -0.00003 -0.00249 0.00016
O11 -0.00570 -0.00938 -0.00619
O12 0.00683 0.00622 -0.00923
O13 -0.00161 -0.00152 0.00578
O14 -0.00093 -0.00049 0.00114
O15 0.00137 -0.00420 -0.00015
O16 0.00102 0.00014 0.00078
O17 -0.00244 -0.00218 0.00258
O18 -0.00045 0.00017 -0.00001
O19 -0.00326 0.00099 0.00183
O20 0.00446 0.00303 0.00242
O21 0.00071 -0.00337 0.00787
O22 -0.00109 -0.00002 -0.00066
O23 0.00065 -0.00117 0.00024
O24 -0.00027 -0.00071 0.00270
O25 -0.02384 -0.00479 0.01437
O26 0.00879 0.01100 0.00389
O27 0.00053 -0.00081 -0.00052
O28 -0.00338 -0.00022 -0.00042
O29 -0.00072 0.00135 0.00030
O30 -0.00154 0.00111 -0.00006
O31 0.00186 0.00121 -0.01344
O32 0.00115 0.00259 0.00215
O33 -0.01086 -0.00310 0.01536
O34 -0.00015 -0.00057 -0.00104
O35 0.00037 -0.00239 -0.00033
O36 0.00646 -0.02694 0.01063
K1 -0.00079 -0.00103 -0.00162
K2 -0.00157 -0.00008 -0.00130
V1 -0.00382 0.02925 0.01454
V2 0.00379 0.00560 0.00072
V3 -0.00767 -0.02793 0.00264
V4 0.00142 -0.03165 0.00619
V5 -0.00321 0.00310 -0.00988
V6 0.00140 0.00157 -0.00237
V7 0.00137 0.00427 -0.01051
V8 0.00046 0.00351 -0.00471
V9 -0.00178 -0.00541 0.00127
V10 0.00319 -0.00425 0.00567
V11 0.00406 -0.05346 0.03731
V12 0.00648 0.00344 -0.00595
Ag1 0.00006 0.00010 0.00020
Ag2 -0.00276 0.00442 0.00278
Ag3 0.00135 0.00202 -0.00094
Ag4 -0.00089 -0.00137 0.00094
Au1 0.00381 -0.00108 0.00165
Au2 0.00089 0.00196 0.00042
Au3 -0.00063 -0.00034 0.00057
Au4 0.00001 0.00115 0.00026
Tl1 -0.00023 0.00070 0.00023
Tl2 -0.00044 0.00233 -0.00036

O9 moved by -0.00369 -0.00548 0.01347; energy -164522.868001
O1 0.03169 -0.00669 0.06456
O2 -0.03136 -0.01588 -0.00622
O3 -0.00001 -0.00163 -0.00114
O4 -0.00270 0.00091 -0.00088
O5 0.00153 0.00243 -0.00558
O6 -0.00013 -0.00136 -0.00137
O7 -0.00061 -0.02544 0.00528
O8 0.00251 0.00344 -0.00220
O9 0.10392 0.15188 -0.37464
O10 0.00147 -0.00366 -0.00104
O11 0.00158 -0.00120 -0.00387
O12 -0.01076 0.02530 0.01606
O13 -0.00426 -0.00676 0.01759
O14 -0.00198 -0.00218 0.00263
O15 0.00141 -0.00437 -0.00101
O16 0.00495 -0.00053 0.00320
O17 -0.00214 -0.00304 0.00049
O18 -0.00039 0.00009 0.00016
O19 -0.00341 -0.00209 0.00633
O20 0.00367 -0.00056 0.00178
O21 0.00424 -0.02226 0.03881
O22 -0.00234 0.00375 0.00086
O23 0.00103 0.00005 0.00209
O24 -0.00155 -0.00133 0.00699
O25 -0.05154 -0.02444 0.02017
O26 0.02434 0.01601 0.02525
O27 -0.00138 0.00223 0.00247
O28 -0.00545 -0.00079 -0.00026
O29 -0.00147 0.00077 0.00669
O30 0.00054 0.00209 0.00110
O31 -0.00911 0.01217 0.01400
O32 -0.00063 0.00241 0.00216
O33 -0.02287 -0.00859 0.03243
O34 -0.00083 0.00340 0.00140
O35 -0.00112 -0.00210 0.00021
O36 0.01066 -0.03766 -0.00468
K1 0.00042 0.00036 -0.00125
K2 -0.00269 0.00079 -0.00277
V1 -0.00392 -0.00895 0.01586
V2 -0.00222 0.00918 0.00879
V3 -0.05661 -0.00605 0.07105
V4 -0.00934 -0.01261 0.03704
V5 -0.00128 0.00814 -0.00574
V6 0.00179 0.00057 -0.00734
V7 0.00849 0.01293 -0.03139
V8 -0.00100 0.00996 -0.02066
V9 0.00384 -0.00419 -0.01140
V10 0.00199 -0.01454 -0.00386
V11 0.00974 -0.05252 0.09201
V12 0.01324 0.00672 -0.01601
Ag1 0.00103 -0.00133 -0.00282
Ag2 -0.00185 -0.00113 0.00455
Ag3 0.00102 0.00159 -0.00224
Ag4 0.00061 -0.00089 0.00124
Au1 0.00028 -0.00158 0.00452
Au2 0.00093 -0.00007 0.00012
Au3 -0.00163 -0.00162 -0.00013
Au4 -0.00040 0.00115 0.00033
Tl1 -0.00058 -0.00109 -0.00157
Tl2 0.00065 0.00083 0.00186

O9 moved by 0.00369 0.00548 -0.01347; energy -164522.867990
O1 -0.03033 0.00728 -0.06198
O2 0.03054 0.01538 0.00458
O3 -0.00020 0.00080 0.00173
O4 0.00163 -0.00058 0.00290
O5 -0.00155 -0.00308 0.00561
O6 -0.00062 0.00251 0.00020
O7 -0.00194 0.02558 -0.00488
O8 0.00350 0.00280 0.00583
O9 -0.09793 -0.15792 0.37625
O10 -0.00235 0.00605 0.00338
O11 0.00112 -0.00403 0.00305
O12 0.01042 -0.02458 -0.01560
O13 0.00526 0.00831 -0.01731
O14 -0.00044 0.00010 -0.00349
O15 -0.00029 0.00158 0.00024
O16 -0.00443 0.00102 -0.00287
O17 0.00092 0.00136 0.00036
O18 0.00007 0.00010 -0.00047
O19 0.00085 0.00362 -0.00803
O20 0.00199 0.00456 0.00003
O21 -0.00228 0.02122 -0.03732
O22 0.00092 -0.00225 -0.00223
O23 0.00010 -0.00237 -0.00227
O24 0.00152 0.00218 -0.00547
O25 0.05411 0.02621 -0.02111
O26 -0.02556 -0.01925 -0.02681
O27 0.00156 -0.00452 -0.00313
O28 0.00233 0.00112 -0.00071
O29 0.00148 -0.00062 -0.00782
O30 -0.00185 -0.00248 -0.00058
O31 0.00791 -0.01159 -0.01399
O32 0.00174 -0.00117 0.00030
O33 0.02414 0.00832 -0.03202
O34 0.00170 -0.00472 -0.00197
O35 0.00210 0.00068 -0.00042
O36 -0.01014 0.03782 0.00391
K1 -0.00150 -0.00162 -0.00061
K2 0.00157 -0.00092 0.00245
V1 0.00348 0.00172 -0.02086
V2 0.00049 -0.01024 -0.00774
V3 0.04942 0.00457 -0.05965
V4 0.00863 0.01718 -0.03727
V5 -0.00411 -0.00918 0.00470
V6 -0.00122 0.00099 0.00706
V7 -0.00671 -0.01126 0.03147
V8 0.00027 -0.00681 0.02052
V9 -0.00413 0.00224 0.01152
V10 -0.00229 0.02063 0.00646
V11 -0.01226 0.06037 -0.10429
V12 -0.01051 -0.00631 0.01715
Ag1 -0.00093 0.00037 0.00223
Ag2 0.00039 0.00002 -0.00477
Ag3 0.00032 -0.00354 0.00059
Ag4 -0.00068 -0.00029 -0.00111
Au1 0.00183 0.00266 -0.00455
Au2 0.00008 0.00028 -0.00035
Au3 0.00029 0.00053 0.00108
Au4 0.00066 -0.00145 -0.00072
Tl1 0.00093 0.00156 0.00086
Tl2 -0.00002 -0.00093 -0.00207

O10 moved by 0.01500 0.00000 0.00000; energy -164522.870215
O1 -0.00045 0.00028 0.00093
O2 -0.00319 -0.00409 -0.00276
O3 0.00416 0.00683 0.00173
O4 0.00041 0.00000 0.00139
O5 -0.00686 0.00341 0.00485
O6 0.01193 -0.02405 -0.00531
O7 -0.00425 0.00350 0.00147
O8 0.00547 0.00393 0.00281
O9 -0.00021 -0.00111 0.00169
O10 -0.12189 -0.01133 -0.00869
O11 0.00206 -0.00234 -0.00023
O12 0.00010 0.00099 -0.00043
O13 0.00079 0.00078 0.00023
O14 -0.00168 -0.00134 -0.00105
O15 0.00225 0.00246 0.00368
O16 0.00027 0.00028 0.00018
O17 -0.00329 -0.00141 -0.01287
O18 -0.00036 0.00003 -0.00062
O19 -0.00190 0.00067 -0.00098
O20 0.00368 0.00263 0.00108
O21 0.00061 -0.00008 -0.00004
O22 -0.00110 0.00210 0.00024
O23 0.00051 -0.00104 -0.00009
O24 -0.00009 0.00124 0.00207
O25 0.00132 0.00084 -0.00025
O26 -0.00118 -0.00188 -0.00106
O27 0.00017 -0.00117 -0.00032
O28 -0.00826 0.00134 0.00043
O29 -0.00015 0.00033 -0.00198
O30 -0.00144 -0.00056 0.00042
O31 -0.00049 0.00041 -0.00118
O32 0.00102 0.00099 0.00131
O33 0.00119 0.00010 -0.00050
O34 0.00001 0.00101 -0.00077
O35 -0.00027 -0.00052 0.00029
O36 0.00056 -0.00712 -0.00186
K1 -0.00127 -0.00018 -0.00034
K2 -0.00046 0.00001 -0.00019
V1 0.00043 -0.00874 -0.00349
V2 0.05411 -0.04162 -0.01092
V3 0.00380 0.00120 0.00094
V4 -0.00233 0.00200 -0.00144
V5 -0.00031 -0.00397 -0.00231
V6 -0.00054 -0.00178 0.00447
V7 0.00125 0.00076 0.00144
V8 -0.00024 0.00122 -0.00012
V9 -0.00082 -0.00092 0.00055
V10 0.00078 0.00294 0.00117
V11 -0.00185 0.00419 0.00109
V12 -0.00104 0.00110 -0.00035
Ag1 0.00005 -0.00045 0.00000
Ag2 -0.00240 -0.00162 0.00009
Ag3 -0.00071 -0.00036 -0.00300
Ag4 -0.00129 0.00052 -0.00091
Au1 0.00157 0.00123 0.00008
Au2 0.00081 0.00032 -0.00084
Au3 -0.00091 -0.00047 0.00038
Au4 0.07295 0.06947 0.03161
Tl1 -0.00001 0.00027 -0.00055
Tl2 -0.00106 -0.00119 -0.00115

O10 moved by -0.01500 0.00000 0.00000; energy -164522.870225
O1 0.00066 0.00019 0.00074
O2 0.00349 0.00381 0.00142
O3 -0.00423 -0.00793 -0.00123
O4 -0.00057 0.00007 0.00094
O5 0.00643 -0.00440 -0.00498
O6 -0.01325 0.02595 0.00409
O7 0.00165 -0.00306 -0.00076
O8 0.00087 0.00185 0.00069
O9 0.00117 -0.00020 -0.00183
O10 0.12161 0.01812 0.01314
O11 0.00077 -0.00254 -0.00041
O12 -0.00018 -0.00158 0.00047
O13 0.00015 0.00077 0.00002
O14 -0.00068 -0.00068 0.00023
O15 -0.00110 -0.00518 -0.00434
O16 0.00019 0.00021 0.00015
O17 0.00211 -0.00031 0.01357
O18 0.00009 0.00018 0.00033
O19 -0.00073 0.00091 -0.00069
O20 0.00199 0.00140 0.00080
O21 0.00128 -0.00060 0.00090
O22 -0.00030 -0.00054 -0.00159
O23 0.00057 -0.00128 -0.00009
O24 0.00007 -0.00044 -0.00052
O25 0.00011 0.00062 -0.00091
O26 0.00094 -0.00064 0.00023
O27 0.00001 -0.00112 -0.00035
O28 0.00522 -0.00128 -0.00157
O29 0.00011 -0.00012 0.00088
O30 0.00011 0.00024 0.00012
O31 -0.00077 0.00041 0.00096
O32 0.00009 0.00026 0.00111
O33 -0.00026 -0.00047 0.00137
O34 0.00082 -0.00227 0.00015
O35 0.00129 -0.00093 -0.00055
O36 0.00038 0.00571 0.00047
K1 0.00010 -0.00107 -0.00158
K2 -0.00073 -0.00014 -0.00018
V1 -0.00081 0.00316 -0.00080
V2 -0.05455 0.03924 0.01151
V3 -0.00435 0.00006 0.00038
V4 -0.00088 0.00238 0.00017
V5 -0.00496 0.00287 0.00102
V6 0.00108 0.00321 -0.00474
V7 0.00048 0.00087 -0.00132
V8 -0.00038 0.00192 -0.00018
V9 0.00053 -0.00113 -0.00030
V10 -0.00089 0.00274 0.00147
V11 -0.00056 -0.00291 -0.00007
V12 0.00379 -0.00082 0.00169
Ag1 0.00003 -0.00044 -0.00050
Ag2 0.00093 0.00052 -0.00028
Ag3 0.00216 -0.00149 0.00117
Ag4 0.00118 -0.00173 0.00112
Au1 0.00036 -0.00004 -0.00014
Au2 0.00010 -0.00018 0.00059
Au3 -0.00043 -0.00061 0.00058
Au4 -0.07427 -0.07286 -0.03333
Tl1 0.00036 0.00021 -0.00022
Tl2 0.00158 0.00114 0.00097

O10 moved by -0.00056 0.01499 0.00001; energy -164522.867958
O1 0.00211 0.00157 0.00140
O2 0.00556 0.01402 0.00445
O3 0.00151 -0.00735 -0.00037
O4 -0.00008 0.00072 0.00067
O5 0.01858 0.03974 -0.03432
O6 -0.04960 0.00817 -0.00897
O7 0.00687 0.00383 0.00589
O8 0.00161 0.00488 0.00221
O9 0.00224 0.00311 -0.00359
O10 -0.00470 -0.42787 -0.12297
O11 0.00128 -0.00174 -0.00119
O12 -0.00062 0.00176 0.00156
O13 0.00087 -0.00034 0.00582
O14 0.00044 0.00080 0.00237
O15 0.00072 -0.00916 -0.00523
O16 0.00096 0.00057 0.00134
O17 -0.00553 -0.00759 0.04022
O18 -0.00246 -0.00046 -0.00042
O19 -0.00056 0.00138 0.00144
O20 0.00307 0.00267 0.00228
O21 0.00159 0.00014 0.00312
O22 0.00179 -0.00659 -0.00525
O23 0.00095 -0.00198 0.00019
O24 -0.00017 0.00084 0.00114
O25 0.00238 0.00302 -0.00357
O26 0.00423 0.00482 0.00142
O27 0.00066 -0.00140 -0.00085
O28 0.01330 0.00354 0.00517
O29 0.00203 0.00167 -0.00175
O30 -0.00109 0.00059 -0.00192
O31 0.00102 0.00363 -0.00231
O32 0.00243 0.00284 0.00278
O33 0.00108 0.00095 0.00354
O34 0.00171 -0.00828 -0.00407
O35 0.00059 -0.00110 0.00008
O36 -0.00743 0.01449 0.00496
K1 0.00106 -0.00212 -0.00313
K2 -0.00037 -0.00136 -0.00134
V1 -0.00992 -0.00197 -0.00038
V2 -0.03925 0.26984 0.08252
V3 -0.00984 -0.00693 -0.00402
V4 -0.00213 -0.00136 0.00214
V5 -0.01062 0.00548 -0.00613
V6 0.00650 0.01292 -0.01157
V7 -0.00160 -0.00155 -0.00560
V8 -0.00136 0.00262 -0.00416
V9 -0.00179 -0.00297 0.00045
V10 -0.00322 -0.00227 0.02650
V11 -0.00291 -0.01296 -0.00259
V12 -0.00906 -0.00160 -0.00585
Ag1 0.00003 -0.00022 -0.00029
Ag2 -0.00214 0.00271 -0.00289
Ag3 0.00363 0.00065 -0.00214
Ag4 0.00138 -0.00417 0.00183
Au1 0.00371 -0.00208 0.00408
Au2 0.00144 0.00102 -0.00097
Au3 -0.00032 -0.00007 0.00158
Au4 0.06725 0.09487 0.03644
Tl1 0.00018 0.00115 0.00073
Tl2 0.00196 0.00451 -0.00044

O10 moved by 0.00056 -0.01499 -0.00001; energy -164522.868004
O1 -0.00185 -0.00107 0.00026
O2 -0.00515 -0.01376 -0.00565
O3 -0.00179 0.00580 0.00085
O4 -0.00010 -0.00065 0.00165
O5 -0.01827 -0.03961 0.03294
O6 0.04705 -0.00717 0.00722
O7 -0.00937 -0.00352 -0.00516
O8 0.00462 0.00088 0.00126
O9 -0.00124 -0.00438 0.00339
O10 0.01559 0.41431 0.12018
O11 0.00149 -0.00307 0.00057
O12 0.00056 -0.00227 -0.00146
O13 0.00008 0.00191 -0.00559
O14 -0.00278 -0.00279 -0.00316
O15 0.00039 0.00624 0.00435
O16 -0.00049 -0.00009 -0.00100
O17 0.00430 0.00523 -0.03861
O18 0.00211 0.00065 0.00012
O19 -0.00202 0.00022 -0.00310
O20 0.00257 0.00134 -0.00041
O21 0.00032 -0.00083 -0.00223
O22 -0.00312 0.00798 0.00383
O23 0.00014 -0.00034 -0.00037
O24 0.00014 -0.00006 0.00034
O25 -0.00097 -0.00157 0.00245
O26 -0.00439 -0.00725 -0.00221
O27 -0.00048 -0.00091 0.00017
O28 -0.01701 -0.00351 -0.00650
O29 -0.00202 -0.00144 0.00064
O30 -0.00025 -0.00092 0.00241
O31 -0.00222 -0.00279 0.00210
O32 -0.00129 -0.00158 -0.00033
O33 -0.00016 -0.00133 -0.00264
O34 -0.00083 0.00677 0.00342
O35 0.00038 -0.00027 -0.00030
O36 0.00835 -0.01574 -0.00633
K1 -0.00219 0.00085 0.00118
K2 -0.00081 0.00122 0.00097
V1 0.00938 -0.00326 -0.00393
V2 0.03265 -0.24725 -0.07214
V3 0.00899 0.00804 0.00520
V4 -0.00104 0.00565 -0.00341
V5 0.00519 -0.00633 0.00496
V6 -0.00583 -0.01119 0.01110
V7 0.00331 0.00318 0.00566
V8 0.00070 0.00053 0.00387
V9 0.00148 0.00091 -0.00019
V10 0.00305 0.00801 -0.02328
V11 0.00049 0.01403 0.00355
V12 0.01179 0.00185 0.00714
Ag1 0.00005 -0.00068 -0.00021
Ag2 0.00105 -0.00434 0.00316
Ag3 -0.00204 -0.00257 0.00034
Ag4 -0.00146 0.00289 -0.00156
Au1 -0.00173 0.00322 -0.00409
Au2 -0.00052 -0.00088 0.00072
Au3 -0.00102 -0.00101 -0.00060
Au4 -0.07264 -0.10208 -0.04028
Tl1 0.00018 -0.00067 -0.00147
Tl2 -0.00133 -0.00450 0.00020

O10 moved by -0.00369 -0.00548 0.01347; energy -164522.870637
O1 0.00018 0.00029 0.00064
O2 0.00006 -0.00027 -0.00129
O3 -0.00308 -0.00483 -0.00138
O4 -0.00042 -0.00006 0.00093
O5 -0.00410 -0.02423 0.00326
O6 0.00283 0.00171 -0.00571
O7 -0.00097 0.00070 -0.00261
O8 0.00164 0.00153 0.00076
O9 0.00063 -0.00099 -0.00091
O10 0.02439 0.04978 -0.04748
O11 0.00096 -0.00263 -0.00022
O12 0.00060 0.00067 -0.00055
O13 0.00045 0.00103 0.00004
O14 -0.00057 -0.00007 0.00096
O15 0.00256 0.00229 0.00283
O16 0.00084 0.00054 0.00017
O17 -0.00347 0.01467 0.01877
O18 -0.00075 0.00007 -0.00022
O19 -0.00132 0.00041 0.00089
O20 0.00402 0.00332 0.00155
O21 0.00095 0.00031 0.00057
O22 -0.00199 0.00030 0.00110
O23 0.00053 -0.00114 -0.00003
O24 -0.00023 0.00058 -0.00007
O25 0.00062 0.00054 -0.00093
O26 -0.00070 -0.00269 -0.00028
O27 -0.00001 -0.00119 -0.00005
O28 -0.00036 0.00333 -0.00969
O29 -0.00122 -0.00184 0.00440
O30 0.00041 -0.00041 0.00070
O31 -0.00148 -0.00043 0.00145
O32 0.00047 0.00032 0.00145
O33 0.00023 -0.00053 0.00083
O34 0.00051 -0.00126 0.00125
O35 0.00055 -0.00041 -0.00022
O36 0.00173 0.00046 -0.00396
K1 -0.00035 -0.00094 -0.00067
K2 -0.00072 0.00003 -0.00042
V1 0.00186 0.00085 0.00039
V2 -0.01038 -0.01875 0.03505
V3 -0.00048 0.00035 0.00183
V4 -0.00123 0.00281 0.00010
V5 -0.00463 -0.00453 -0.00126
V6 0.00335 0.00402 -0.00915
V7 0.00013 -0.00004 -0.00115
V8 -0.00097 0.00079 -0.00039
V9 0.00031 -0.00023 -0.00196
V10 0.00139 0.00733 -0.00855
V11 -0.00051 0.00136 0.00119
V12 0.00249 0.00008 0.00084
Ag1 0.00018 -0.00033 -0.00069
Ag2 0.00264 -0.00572 0.00710
Ag3 -0.00039 -0.00249 0.00261
Ag4 -0.00030 0.00007 -0.00011
Au1 0.00091 0.00064 0.00013
Au2 0.00017 0.00013 0.00108
Au3 -0.00065 -0.00143 0.00203
Au4 -0.01805 -0.02431 0.00534
Tl1 -0.00009 0.00049 -0.00097
Tl2 0.00083 -0.00007 0.00070

O10 moved by 0.00369 0.00548 -0.01347; energy -164522.870615
O1 0.00004 0.00018 0.00102
O2 0.00019 0.00005 -0.00006
O3 0.00292 0.00368 0.00190
O4 0.00025 0.00012 0.00139
O5 0.00376 0.02369 -0.00317
O6 -0.00331 -0.00058 0.00456
O7 -0.00178 -0.00038 0.00323
O8 0.00470 0.00423 0.00274
O9 0.00034 -0.00034 0.00078
O10 -0.02674 -0.04640 0.04996
O11 0.00183 -0.00220 -0.00040
O12 -0.00065 -0.00130 0.00059
O13 0.00050 0.00052 0.00017
O14 -0.00181 -0.00195 -0.00179
O15 -0.00140 -0.00497 -0.00351
O16 -0.00039 -0.00006 0.00016
O17 0.00226 -0.01593 -0.01785
O18 0.00047 0.00014 -0.00007
O19 -0.00130 0.00116 -0.00258
O20 0.00164 0.00070 0.00030
O21 0.00095 -0.00100 0.00026
O22 0.00052 0.00132 -0.00235
O23 0.00055 -0.00117 -0.00015
O24 0.00022 0.00019 0.00158
O25 0.00079 0.00090 -0.00018
O26 0.00045 0.00014 -0.00055
O27 0.00018 -0.00111 -0.00061
O28 -0.00296 -0.00325 0.00848
O29 0.00118 0.00205 -0.00548
O30 -0.00175 0.00009 -0.00013
O31 0.00023 0.00122 -0.00164
O32 0.00064 0.00092 0.00097
O33 0.00070 0.00015 0.00002
O34 0.00028 0.00010 -0.00186
O35 0.00041 -0.00100 -0.00002
O36 -0.00080 -0.00183 0.00257
K1 -0.00082 -0.00029 -0.00121
K2 -0.00046 -0.00015 0.00005
V1 -0.00219 -0.00638 -0.00474
V2 0.00916 0.01545 -0.03469
V3 -0.00011 0.00098 -0.00049
V4 -0.00195 0.00155 -0.00139
V5 -0.00061 0.00342 0.00008
V6 -0.00281 -0.00265 0.00888
V7 0.00161 0.00172 0.00130
V8 0.00034 0.00235 0.00013
V9 -0.00061 -0.00182 0.00219
V10 -0.00147 -0.00169 0.01108
V11 -0.00189 -0.00004 -0.00017
V12 0.00036 0.00023 0.00053
Ag1 -0.00010 -0.00056 0.00019
Ag2 -0.00387 0.00436 -0.00708
Ag3 0.00191 0.00062 -0.00442
Ag4 0.00016 -0.00124 0.00027
Au1 0.00103 0.00060 -0.00019
Au2 0.00075 0.00001 -0.00133
Au3 -0.00070 0.00035 -0.00110
Au4 0.01896 0.02520 -0.00544
Tl1 0.00044 -0.00002 0.00019
Tl2 -0.00026 -0.00005 -0.00092

O11 moved by 0.01500 0.00000 0.00000; energy -164522.870150
O1 -0.00891 0.00189 0.00958
O2 0.00245 0.00027 0.00079
O3 -0.00090 -0.00116 -0.00009
O4 0.02483 -0.02359 0.00185
O5 -0.00057 -0.00010 0.00013
O6 0.00186 0.00113 -0.00050
O7 -0.00187 -0.00010 0.00211
O8 0.00044 -0.00186 -0.00103
O9 -0.00166 0.00644 0.00245
O10 0.00020 0.00107 0.00084
O11 -0.13199 0.15348 0.03300
O12 0.00596 0.01165 -0.00273
O13 0.00000 0.00070 -0.00192
O14 -0.00089 -0.00104 -0.00026
O15 0.00081 -0.01314 -0.00510
O16 0.00016 0.00004 0.00032
O17 0.00006 -0.00067 0.00075
O18 0.00031 -0.00025 0.00038
O19 -0.00057 0.00118 -0.00251
O20 0.00070 0.00051 -0.00008
O21 0.00048 -0.00050 -0.00124
O22 -0.00130 0.00066 -0.00020
O23 -0.00015 -0.00060 0.00010
O24 -0.00002 0.00013 0.00064
O25 -0.00128 0.00007 -0.01881
O26 0.00102 -0.00037 0.00001
O27 -0.00029 -0.00116 -0.00042
O28 -0.00095 0.00036 -0.00108
O29 -0.00007 0.00035 -0.00063
O30 -0.00070 -0.00013 0.00013
O31 -0.00117 0.00080 -0.00066
O32 0.00021 0.00026 0.00056
O33 -0.00122 -0.00042 0.00007
O34 0.00015 -0.00033 -0.00011
O35 -0.00012 0.00006 0.00032
O36 0.00108 0.00464 0.00867
K1 -0.00098 0.00038 -0.00156
K2 -0.00071 0.00007 -0.00008
V1 0.00450 -0.00207 -0.00160
V2 -0.00255 -0.00023 -0.00046
V3 0.00083 -0.00610 0.00001
V4 0.09649 -0.13518 -0.03502
V5 -0.00360 0.00516 0.00126
V6 -0.00058 0.00038 -0.00014
V7 0.00060 0.00086 0.00098
V8 0.00046 0.00292 -0.00092
V9 0.00023 -0.00125 0.00163
V10 0.00049 0.00189 0.00111
V11 0.00394 -0.00430 -0.00260
V12 0.00033 -0.00272 0.00719
Ag1 -0.00055 -0.00028 0.00040
Ag2 0.00679 -0.00298 0.00127
Ag3 0.00088 -0.00011 -0.00136
Ag4 -0.00046 -0.00054 0.00043
Au1 -0.00064 0.00104 0.00071
Au2 0.00228 -0.00305 -0.00042
Au3 -0.00094 -0.00052 0.00019
Au4 -0.00083 -0.00026 -0.00051
Tl1 0.00256 0.00191 0.00612
Tl2 0.00537 0.00472 -0.00200

O11 moved by -0.01500 0.00000 0.00000; energy -164522.870094
O1 0.00924 -0.00120 -0.00792
O2 -0.00213 -0.00034 -0.00208
O3 0.00065 -0.00006 0.00057
O4 -0.02436 0.02286 0.00053
O5 0.00029 -0.00072 -0.00030
O6 -0.00253 0.00008 -0.00064
O7 -0.00081 0.00044 -0.00147
O8 0.00595 0.00772 0.00458
O9 0.00265 -0.00787 -0.00270
O10 -0.00109 0.00123 0.00152
O11 0.13763 -0.15628 -0.03299
O12 -0.00624 -0.01258 0.00292
O13 0.00094 0.00085 0.00219
O14 -0.00148 -0.00098 -0.00055
O15 0.00037 0.01048 0.00440
O16 0.00030 0.00045 0.00001
O17 -0.00132 -0.00101 0.00016
O18 -0.00059 0.00044 -0.00066
O19 -0.00205 0.00040 0.00085
O20 0.00497 0.00353 0.00194
O21 0.00144 -0.00021 0.00213
O22 -0.00011 0.00086 -0.00120
O23 0.00124 -0.00175 -0.00027
O24 0.00000 0.00064 0.00085
O25 0.00261 0.00143 0.01788
O26 -0.00126 -0.00215 -0.00084
O27 0.00045 -0.00112 -0.00023
O28 -0.00220 -0.00002 0.00006
O29 0.00003 -0.00014 -0.00046
O30 -0.00061 -0.00020 0.00041
O31 -0.00006 0.00001 0.00047
O32 0.00092 0.00101 0.00189
O33 0.00217 0.00004 0.00082
O34 0.00068 -0.00096 -0.00048
O35 0.00111 -0.00153 -0.00057
O36 -0.00016 -0.00600 -0.01027
K1 -0.00018 -0.00162 -0.00035
K2 -0.00048 -0.00019 -0.00029
V1 -0.00502 -0.00343 -0.00277
V2 0.00093 -0.00082 0.00136
V3 -0.00165 0.00743 0.00127
V4 -0.10182 0.13768 0.03311
V5 -0.00172 -0.00625 -0.00248
V6 0.00116 0.00116 -0.00020
V7 0.00113 0.00082 -0.00088
V8 -0.00112 0.00023 0.00071
V9 -0.00052 -0.00083 -0.00141
V10 -0.00062 0.00378 0.00161
V11 -0.00643 0.00559 0.00362
V12 0.00250 0.00310 -0.00595
Ag1 0.00064 -0.00063 -0.00092
Ag2 -0.00925 0.00240 -0.00156
Ag3 0.00051 -0.00169 -0.00027
Ag4 0.00034 -0.00065 -0.00027
Au1 0.00258 0.00016 -0.00073
Au2 -0.00130 0.00309 0.00016
Au3 -0.00040 -0.00056 0.00076
Au4 0.00106 -0.00002 0.00013
Tl1 -0.00228 -0.00143 -0.00687
Tl2 -0.00472 -0.00460 0.00171

O11 moved by -0.00056 0.01499 0.00001; energy -164522.867594
O1 0.01397 0.03146 -0.02907
O2 0.00015 0.00192 -0.00058
O3 -0.00220 0.00486 0.00043
O4 -0.04824 -0.00449 -0.01453
O5 0.00154 0.00053 -0.00031
O6 0.00445 0.00427 -0.00084
O7 -0.00007 0.00364 -0.00190
O8 0.00832 0.01364 0.00791
O9 0.01019 0.00655 0.00705
O10 -0.00037 0.00184 0.00123
O11 0.15424 -0.45843 -0.10081
O12 -0.00044 -0.00792 0.00011
O13 0.00185 0.00245 0.00034
O14 -0.00086 -0.00005 -0.00016
O15 -0.00432 0.01841 0.00763
O16 -0.00193 0.00003 -0.00147
O17 -0.00086 -0.00063 0.00127
O18 0.00199 0.00048 0.00131
O19 -0.00211 0.00109 0.00164
O20 0.00701 0.00750 0.00261
O21 0.00247 0.00254 -0.00081
O22 -0.00114 -0.00196 -0.00153
O23 0.00110 -0.00571 -0.00253
O24 0.00046 0.00035 0.00061
O25 -0.00357 -0.00709 0.03749
O26 -0.00039 -0.00042 0.00089
O27 -0.00176 0.00031 0.00073
O28 -0.00355 -0.00155 -0.00044
O29 0.00040 0.00021 -0.00004
O30 0.00362 0.00157 0.00395
O31 -0.00005 0.00111 0.00209
O32 0.00134 0.00201 0.00328
O33 0.00131 -0.00012 0.00304
O34 0.00111 -0.00178 -0.00069
O35 0.00079 -0.00642 -0.00157
O36 0.00099 -0.00831 -0.00843
K1 0.00020 -0.00405 -0.00077
K2 -0.00068 -0.00095 -0.00067
V1 -0.00801 -0.01239 -0.00656
V2 -0.00409 -0.00321 -0.00054
V3 -0.01139 0.00261 0.00266
V4 -0.12229 0.42239 0.09952
V5 -0.00251 -0.01353 -0.00476
V6 -0.00217 0.00244 -0.00101
V7 -0.00028 -0.00020 -0.00012
V8 -0.00029 -0.00255 0.01792
V9 -0.00079 -0.00316 -0.00379
V10 -0.00370 0.00260 0.00043
V11 -0.00927 0.00881 -0.00398
V12 0.00750 0.00896 -0.00913
Ag1 0.00026 -0.00004 -0.00037
Ag2 0.00788 -0.00280 0.00030
Ag3 0.00060 -0.00146 0.00022
Ag4 0.00082 -0.00201 -0.00064
Au1 0.00226 0.00102 -0.00085
Au2 0.00630 0.00377 0.00024
Au3 -0.00040 0.00065 0.00043
Au4 0.00053 0.00082 0.00093
Tl1 -0.00179 -0.00128 -0.01110
Tl2 -0.00412 -0.00830 0.00376

O11 moved by 0.00056 -0.01499 -0.00001; energy -164522.867499
O1 -0.01398 -0.03146 0.03136
O2 0.00024 -0.00198 -0.00066
O3 0.00199 -0.00616 0.00007
O4 0.04901 0.00521 0.01735
O5 -0.00183 -0.00133 0.00012
O6 -0.00511 -0.00304 -0.00030
O7 -0.00263 -0.00327 0.00254
O8 -0.00204 -0.00805 -0.00450
O9 -0.00933 -0.00778 -0.00727
O10 -0.00052 0.00049 0.00109
O11 -0.16573 0.48687 0.11047
O12 0.00045 0.00755 -0.00006
O13 -0.00092 -0.00091 -0.00010
O14 -0.00150 -0.00197 -0.00065
O15 0.00527 -0.02086 -0.00824
O16 0.00240 0.00045 0.00182
O17 -0.00040 -0.00103 -0.00036
O18 -0.00232 -0.00030 -0.00160
O19 -0.00051 0.00048 -0.00329
O20 -0.00134 -0.00346 -0.00072
O21 -0.00059 -0.00321 0.00166
O22 -0.00020 0.00357 0.00019
O23 -0.00005 0.00348 0.00239
O24 -0.00049 0.00042 0.00088
O25 0.00489 0.00911 -0.03890
O26 0.00019 -0.00207 -0.00170
O27 0.00195 -0.00261 -0.00141
O28 0.00041 0.00189 -0.00059
O29 -0.00044 -0.00001 -0.00103
O30 -0.00498 -0.00189 -0.00346
O31 -0.00119 -0.00027 -0.00231
O32 -0.00022 -0.00076 -0.00084
O33 -0.00041 -0.00027 -0.00216
O34 -0.00028 0.00050 0.00010
O35 0.00020 0.00500 0.00131
O36 -0.00001 0.00708 0.00719
K1 -0.00138 0.00282 -0.00115
K2 -0.00051 0.00084 0.00030
V1 0.00766 0.00694 0.00227
V2 0.00248 0.00213 0.00145
V3 0.01066 -0.00167 -0.00139
V4 0.13338 -0.45253 -0.11185
V5 -0.00280 0.01243 0.00352
V6 0.00279 -0.00096 0.00063
V7 0.00200 0.00186 0.00022
V8 -0.00033 0.00560 -0.01833
V9 0.00048 0.00112 0.00403
V10 0.00363 0.00304 0.00229
V11 0.00685 -0.00770 0.00484
V12 -0.00471 -0.00862 0.01044
Ag1 -0.00019 -0.00085 -0.00010
Ag2 -0.00950 0.00194 -0.00044
Ag3 0.00080 -0.00031 -0.00186
Ag4 -0.00096 0.00081 0.00082
Au1 -0.00034 0.00018 0.00083
Au2 -0.00556 -0.00374 -0.00052
Au3 -0.00095 -0.00173 0.00052
Au4 -0.00032 -0.00108 -0.00130
Tl1 0.00215 0.00184 0.01042
Tl2 0.00470 0.00825 -0.00399

O11 moved by -0.00369 -0.00548 0.01347; energy -164522.870683
O1 -0.00015 -0.02249 0.00299
O2 -0.00110 -0.00081 -0.00176
O3 0.00076 -0.00185 0.00036
O4 0.00372 -0.00073 -0.00435
O5 -0.00043 -0.00101 0.00138
O6 -0.00314 -0.00100 -0.00032
O7 -0.00148 -0.00038 -0.00044
O8 0.00297 0.00217 0.00094
O9 0.00159 0.00041 -0.00345
O10 -0.00056 0.00016 0.00102
O11 0.00827 0.03454 -0.05077
O12 -0.00270 -0.00456 0.00047
O13 -0.00065 -0.00105 0.00470
O14 -0.00121 -0.00109 -0.00031
O15 0.00107 -0.00143 -0.00172
O16 0.00040 -0.00006 0.00053
O17 -0.00074 -0.00074 -0.00043
O18 -0.00042 0.00045 -0.00150
O19 -0.00148 0.00078 -0.00065
O20 0.00217 0.00073 0.00075
O21 0.00020 -0.00111 0.00130
O22 -0.00087 0.00152 -0.00081
O23 0.00069 -0.00054 -0.00035
O24 0.00013 0.00002 0.00108
O25 -0.00595 0.01827 0.01498
O26 0.00145 0.00022 0.00057
O27 -0.00089 -0.00004 0.00025
O28 -0.00217 0.00030 -0.00061
O29 0.00022 0.00053 -0.00106
O30 0.00238 0.00094 0.00329
O31 -0.00050 0.00074 0.00064
O32 0.00081 0.00156 0.00239
O33 0.00068 -0.00024 0.00209
O34 0.00085 -0.00028 0.00008
O35 0.00029 -0.00014 -0.00040
O36 0.00192 0.00201 0.00363
K1 -0.00080 0.00019 -0.00061
K2 -0.00074 -0.00036 -0.00055
V1 -0.00045 -0.00147 -0.00155
V2 0.00128 0.00084 0.00119
V3 0.00304 0.00302 0.00456
V4 -0.00690 -0.03180 0.04117
V5 -0.00176 0.00045 0.00031
V6 0.00077 0.00014 0.00055
V7 0.00120 0.00168 -0.00187
V8 0.00121 0.00445 -0.00868
V9 -0.00032 -0.00259 -0.00138
V10 -0.00235 0.00178 -0.00035
V11 -0.00416 -0.00377 -0.00114
V12 0.00465 0.00355 -0.00803
Ag1 0.00045 -0.00058 -0.00059
Ag2 -0.00191 -0.00015 0.00012
Ag3 0.00036 -0.00024 -0.00155
Ag4 0.00025 -0.00058 -0.00047
Au1 0.00111 0.00048 0.00036
Au2 -0.00078 -0.00068 0.00135
Au3 -0.00106 -0.00048 0.00044
Au4 0.00034 -0.00012 -0.00001
Tl1 0.00088 -0.00050 0.00142
Tl2 -0.00045 0.00100 0.00080

O11 moved by 0.00369 0.00548 -0.01347; energy -164522.870673
O1 0.00040 0.02248 -0.00135
O2 0.00142 0.00074 0.00047
O3 -0.00099 0.00065 0.00015
O4 -0.00440 0.00075 0.00644
O5 0.00018 0.00020 -0.00153
O6 0.00247 0.00223 -0.00083
O7 -0.00119 0.00074 0.00107
O8 0.00343 0.00382 0.00268
O9 -0.00051 -0.00164 0.00333
O10 -0.00033 0.00219 0.00131
O11 -0.00434 -0.04266 0.04965
O12 0.00256 0.00389 -0.00041
O13 0.00158 0.00260 -0.00446
O14 -0.00116 -0.00092 -0.00050
O15 0.00007 -0.00140 0.00094
O16 0.00006 0.00055 -0.00021
O17 -0.00051 -0.00091 0.00133
O18 0.00016 -0.00024 0.00123
O19 -0.00112 0.00080 -0.00103
O20 0.00348 0.00329 0.00110
O21 0.00171 0.00042 -0.00046
O22 -0.00052 0.00002 -0.00053
O23 0.00042 -0.00178 0.00017
O24 -0.00015 0.00075 0.00041
O25 0.00749 -0.01721 -0.01640
O26 -0.00167 -0.00272 -0.00138
O27 0.00105 -0.00224 -0.00091
O28 -0.00096 0.00004 -0.00038
O29 -0.00026 -0.00032 -0.00003
O30 -0.00363 -0.00124 -0.00269
O31 -0.00074 0.00007 -0.00079
O32 0.00030 -0.00031 0.00004
O33 0.00024 -0.00015 -0.00119
O34 0.00000 -0.00101 -0.00067
O35 0.00072 -0.00132 0.00015
O36 -0.00103 -0.00334 -0.00509
K1 -0.00035 -0.00146 -0.00128
K2 -0.00045 0.00023 0.00018
V1 -0.00013 -0.00412 -0.00288
V2 -0.00289 -0.00194 -0.00029
V3 -0.00380 -0.00178 -0.00321
V4 0.00274 0.04024 -0.04153
V5 -0.00356 -0.00152 -0.00150
V6 -0.00021 0.00135 -0.00090
V7 0.00052 -0.00001 0.00199
V8 -0.00186 -0.00131 0.00839
V9 0.00005 0.00053 0.00159
V10 0.00217 0.00388 0.00302
V11 0.00171 0.00508 0.00209
V12 -0.00191 -0.00322 0.00938
Ag1 -0.00036 -0.00032 0.00009
Ag2 0.00071 -0.00099 -0.00029
Ag3 0.00103 -0.00157 -0.00009
Ag4 -0.00037 -0.00062 0.00062
Au1 0.00085 0.00073 -0.00041
Au2 0.00170 0.00085 -0.00160
Au3 -0.00028 -0.00060 0.00052
Au4 -0.00011 -0.00015 -0.00036
Tl1 -0.00050 0.00100 -0.00209
Tl2 0.00107 -0.00108 -0.00104

O12 moved by 0.01500 0.00000 0.00000; energy -164522.870396
O1 0.01820 -0.00966 0.00268
O2 -0.01352 0.02077 0.00547
O3 0.00032 -0.00182 0.00026
O4 0.00440 0.00143 0.00337
O5 -0.00087 -0.00082 -0.00025
O6 -0.00012 0.00042 -0.00039
O7 -0.00127 -0.00159 -0.00009
O8 0.00333 0.00215 0.00098
O9 0.00706 -0.00737 -0.01277
O10 -0.00031 0.00059 0.00166
O11 0.00758 -0.00262 -0.00169
O12 -0.09797 0.10328 0.03581
O13 -0.00009 -0.00004 0.00160
O14 -0.00165 -0.00168 -0.00067
O15 0.00083 -0.00143 -0.00025
O16 0.00168 0.00034 0.00074
O17 -0.00165 -0.00192 0.00142
O18 0.00067 -0.00045 -0.00010
O19 -0.00196 0.00022 -0.00046
O20 0.00232 0.00091 0.00105
O21 -0.00137 -0.00566 0.00600
O22 -0.00010 -0.00637 -0.00200
O23 0.00109 -0.00101 0.00172
O24 -0.00056 0.00223 0.00059
O25 0.00141 0.00129 -0.00209
O26 0.00017 -0.00174 -0.00140
O27 0.00076 -0.00129 -0.00126
O28 -0.00062 0.00002 -0.00004
O29 0.00005 0.00027 -0.00230
O30 -0.00062 -0.00022 0.00035
O31 -0.00029 0.00007 -0.00146
O32 0.00040 0.00030 0.00104
O33 0.00087 -0.00001 -0.00090
O34 0.00028 -0.00075 -0.00060
O35 0.00054 -0.00034 0.00011
O36 -0.00004 0.00080 -0.00085
K1 -0.00130 -0.00056 -0.00107
K2 -0.00066 0.00012 -0.00012
V1 -0.00018 0.00017 -0.00069
V2 0.00011 -0.00095 -0.00027
V3 0.07474 -0.09871 -0.03118
V4 -0.00800 -0.00057 0.00196
V5 -0.00176 0.00166 -0.00062
V6 -0.00027 0.00466 0.00128
V7 0.00325 0.00123 -0.00119
V8 0.00000 0.00255 -0.00674
V9 0.00004 -0.00032 0.00112
V10 -0.00044 0.00355 0.00276
V11 -0.00156 -0.00190 0.00592
V12 0.00064 -0.00004 0.00033
Ag1 -0.00036 -0.00176 -0.00272
Ag2 -0.00076 0.00436 -0.00478
Ag3 0.00073 -0.00097 -0.00065
Ag4 -0.00035 -0.00068 0.00003
Au1 0.00127 0.00254 0.00123
Au2 0.00819 -0.00116 0.00128
Au3 -0.00070 -0.00073 0.00022
Au4 0.00021 -0.00052 0.00001
Tl1 -0.00109 -0.00049 -0.00036
Tl2 -0.00070 0.00025 -0.00101

O12 moved by -0.01500 0.00000 0.00000; energy -164522.870390
O1 -0.01751 0.00973 -0.00097
O2 0.01387 -0.02098 -0.00694
O3 -0.00057 0.00058 0.00024
O4 -0.00467 -0.00142 -0.00109
O5 0.00059 0.00001 0.00011
O6 -0.00057 0.00078 -0.00075
O7 -0.00150 0.00219 0.00080
O8 0.00296 0.00361 0.00251
O9 -0.00614 0.00587 0.01258
O10 -0.00059 0.00176 0.00067
O11 -0.00461 -0.00220 0.00100
O12 0.09938 -0.10411 -0.03576
O13 0.00101 0.00157 -0.00135
O14 -0.00070 -0.00032 -0.00013
O15 0.00028 -0.00128 -0.00049
O16 -0.00122 0.00015 -0.00040
O17 0.00042 0.00030 -0.00055
O18 -0.00098 0.00068 -0.00019
O19 -0.00063 0.00137 -0.00123
O20 0.00332 0.00311 0.00080
O21 0.00327 0.00516 -0.00535
O22 -0.00126 0.00812 0.00071
O23 0.00000 -0.00133 -0.00184
O24 0.00055 -0.00150 0.00092
O25 -0.00001 0.00015 0.00092
O26 -0.00040 -0.00077 0.00058
O27 -0.00061 -0.00102 0.00060
O28 -0.00253 0.00033 -0.00099
O29 -0.00009 -0.00006 0.00125
O30 -0.00068 -0.00010 0.00021
O31 -0.00095 0.00073 0.00129
O32 0.00072 0.00096 0.00139
O33 0.00004 -0.00038 0.00178
O34 0.00054 -0.00051 0.00004
O35 0.00044 -0.00111 -0.00037
O36 0.00099 -0.00209 -0.00056
K1 0.00014 -0.00067 -0.00083
K2 -0.00053 -0.00024 -0.00025
V1 -0.00019 -0.00563 -0.00375
V2 -0.00174 -0.00018 0.00117
V3 -0.07740 0.10063 0.03280
V4 0.00501 0.00496 -0.00320
V5 -0.00355 -0.00284 -0.00051
V6 0.00086 -0.00328 -0.00166
V7 -0.00160 0.00041 0.00138
V8 -0.00052 0.00060 0.00644
V9 -0.00034 -0.00175 -0.00090
V10 0.00031 0.00210 -0.00009
V11 -0.00085 0.00321 -0.00493
V12 0.00214 0.00038 0.00103
Ag1 0.00059 0.00085 0.00210
Ag2 -0.00076 -0.00561 0.00471
Ag3 0.00065 -0.00083 -0.00099
Ag4 0.00022 -0.00050 0.00013
Au1 0.00071 -0.00136 -0.00123
Au2 -0.00746 0.00131 -0.00158
Au3 -0.00065 -0.00035 0.00072
Au4 0.00002 0.00026 -0.00039
Tl1 0.00146 0.00095 -0.00044
Tl2 0.00130 -0.00037 0.00083

O12 moved by -0.00056 0.01499 0.00001; energy -164522.867645
O1 -0.01340 -0.00223 -0.00154
O2 0.03183 0.01928 0.02499
O3 -0.00161 0.00207 0.00108
O4 0.00004 -0.00111 -0.00026
O5 -0.00047 0.00026 0.00456
O6 -0.00026 0.00267 -0.00019
O7 -0.00752 0.01604 0.00389
O8 0.00226 0.00273 0.00217
O9 -0.01308 -0.00710 0.02142
O10 0.00088 0.00319 0.00345
O11 0.01327 -0.00966 -0.00459
O12 0.10215 -0.45606 -0.12672
O13 -0.00048 0.00043 -0.00089
O14 -0.00016 0.00122 -0.00001
O15 0.00002 0.00631 -0.00045
O16 -0.00038 0.00037 -0.00024
O17 0.00193 0.00371 -0.00435
O18 -0.00200 0.00141 -0.00054
O19 0.00011 0.00358 -0.00268
O20 0.00235 0.00338 0.00064
O21 -0.00303 0.02880 -0.02535
O22 -0.00922 0.01593 0.00526
O23 0.00557 -0.00776 0.00053
O24 0.00165 -0.00313 -0.00044
O25 -0.00027 0.00001 -0.00145
O26 -0.00192 -0.00143 0.00081
O27 -0.00028 0.00338 0.00305
O28 -0.00229 0.00015 -0.00090
O29 -0.00045 -0.00045 0.00341
O30 -0.00033 0.00010 0.00109
O31 -0.00098 -0.00053 0.00340
O32 0.00189 0.00154 0.00246
O33 -0.00051 0.00062 -0.00027
O34 0.00147 -0.00029 0.00033
O35 0.00033 -0.00119 -0.00049
O36 0.00215 -0.00442 -0.00324
K1 -0.00159 -0.00119 0.00010
K2 -0.00058 -0.00026 -0.00042
V1 0.00360 -0.00471 -0.01007
V2 -0.00094 -0.01297 -0.00123
V3 -0.10685 0.39927 0.11334
V4 -0.00045 0.01493 0.00095
V5 -0.00156 -0.01331 0.00305
V6 0.00102 -0.01114 -0.00288
V7 -0.00570 -0.00344 0.01141
V8 0.00183 0.00824 0.00651
V9 -0.00032 -0.00526 -0.00293
V10 0.00104 0.00287 -0.00450
V11 -0.00001 0.00607 -0.00561
V12 0.00095 0.00041 0.00125
Ag1 -0.00047 -0.00254 -0.00760
Ag2 -0.00121 0.00515 -0.00439
Ag3 0.00068 -0.00133 -0.00115
Ag4 -0.00028 -0.00072 -0.00090
Au1 0.00212 0.00275 -0.00159
Au2 -0.00001 -0.00123 -0.00010
Au3 -0.00070 -0.00068 0.00052
Au4 -0.00038 -0.00004 -0.00084
Tl1 -0.00068 -0.00098 -0.00223
Tl2 0.00123 -0.00167 0.00139

O12 moved by 0.00056 -0.01499 -0.00001; energy -164522.867497
O1 0.01362 0.00299 0.00332
O2 -0.03259 -0.01940 -0.02690
O3 0.00140 -0.00339 -0.00060
O4 -0.00021 0.00117 0.00259
O5 0.00019 -0.00109 -0.00477
O6 -0.00047 -0.00151 -0.00097
O7 0.00495 -0.01610 -0.00332
O8 0.00407 0.00304 0.00133
O9 0.01421 0.00644 -0.02199
O10 -0.00167 -0.00098 -0.00109
O11 -0.01047 0.00487 0.00399
O12 -0.11271 0.48656 0.14123
O13 0.00146 0.00114 0.00114
O14 -0.00223 -0.00325 -0.00080
O15 0.00114 -0.00914 -0.00035
O16 0.00082 0.00011 0.00058
O17 -0.00318 -0.00538 0.00521
O18 0.00168 -0.00121 0.00024
O19 -0.00272 -0.00202 0.00103
O20 0.00333 0.00064 0.00123
O21 0.00499 -0.03008 0.02713
O22 0.00766 -0.01412 -0.00651
O23 -0.00463 0.00557 -0.00077
O24 -0.00169 0.00404 0.00193
O25 0.00173 0.00145 0.00031
O26 0.00168 -0.00111 -0.00166
O27 0.00048 -0.00569 -0.00372
O28 -0.00087 0.00021 -0.00015
O29 0.00040 0.00064 -0.00446
O30 -0.00100 -0.00043 -0.00056
O31 -0.00025 0.00134 -0.00362
O32 -0.00076 -0.00029 -0.00002
O33 0.00147 -0.00101 0.00115
O34 -0.00061 -0.00103 -0.00093
O35 0.00066 -0.00024 0.00024
O36 -0.00123 0.00323 0.00191
K1 0.00044 -0.00007 -0.00201
K2 -0.00060 0.00014 0.00005
V1 -0.00410 -0.00073 0.00584
V2 -0.00064 0.01213 0.00222
V3 0.11726 -0.43111 -0.12580
V4 -0.00272 -0.01069 -0.00236
V5 -0.00381 0.01245 -0.00430
V6 -0.00043 0.01264 0.00250
V7 0.00756 0.00505 -0.01146
V8 -0.00242 -0.00532 -0.00678
V9 0.00000 0.00324 0.00316
V10 -0.00116 0.00285 0.00725
V11 -0.00236 -0.00496 0.00670
V12 0.00181 -0.00008 0.00009
Ag1 0.00042 0.00187 0.00731
Ag2 -0.00003 -0.00457 0.00327
Ag3 0.00072 -0.00046 -0.00049
Ag4 0.00015 -0.00047 0.00108
Au1 -0.00011 -0.00162 0.00175
Au2 0.00103 0.00134 -0.00012
Au3 -0.00065 -0.00040 0.00043
Au4 0.00059 -0.00024 0.00044
Tl1 0.00103 0.00147 0.00146
Tl2 -0.00065 0.00160 -0.00161

O12 moved by -0.00369 -0.00548 0.01347; energy -164522.870546
O1 0.00076 0.00278 -0.00400
O2 0.00081 0.00108 -0.00423
O3 -0.00015 0.00006 0.00030
O4 -0.00258 -0.00014 -0.00028
O5 0.00032 -0.00035 -0.00034
O6 -0.00061 0.00082 -0.00082
O7 -0.00108 0.00082 -0.00097
O8 0.00330 0.00378 0.00182
O9 -0.00777 0.01125 0.01097
O10 -0.00134 0.00191 0.00009
O11 -0.00693 0.00025 0.00132
O12 0.01883 0.02321 -0.07280
O13 0.00043 -0.00001 0.00242
O14 -0.00216 -0.00186 -0.00082
O15 0.00081 -0.00293 0.00006
O16 0.00180 0.00032 0.00031
O17 -0.00063 -0.00059 -0.00083
O18 -0.00009 0.00005 -0.00020
O19 -0.00094 -0.00109 -0.00002
O20 0.00293 0.00116 0.00026
O21 0.00579 -0.02101 0.00204
O22 0.00095 0.00239 -0.00425
O23 0.00774 -0.00580 0.00224
O24 -0.00093 -0.00185 0.00352
O25 -0.00011 0.00002 0.00069
O26 0.00026 -0.00078 0.00055
O27 -0.00036 0.00020 0.00175
O28 -0.00143 0.00023 -0.00079
O29 -0.00027 -0.00020 0.00017
O30 -0.00101 0.00002 0.00041
O31 -0.00131 0.00084 0.00141
O32 0.00149 0.00082 0.00224
O33 -0.00031 -0.00181 0.00511
O34 0.00185 -0.00031 -0.00099
O35 0.00060 -0.00092 0.00013
O36 0.00012 -0.00088 0.00114
K1 -0.00011 -0.00047 -0.00036
K2 -0.00057 0.00017 -0.00062
V1 -0.00080 -0.00557 -0.00245
V2 -0.00049 -0.00065 0.00088
V3 -0.01362 -0.00960 0.04166
V4 0.00331 -0.00136 0.00187
V5 -0.00320 0.00233 0.00203
V6 0.00016 0.00134 0.00022
V7 0.00403 0.00572 -0.00785
V8 -0.00538 0.00480 0.00183
V9 -0.00007 -0.00154 -0.00231
V10 0.00053 0.00194 0.00041
V11 0.00011 0.00338 -0.00711
V12 0.00112 0.00114 -0.00238
Ag1 -0.00449 0.00206 0.01547
Ag2 -0.00377 -0.01538 0.00941
Ag3 0.00082 -0.00080 -0.00130
Ag4 -0.00016 -0.00091 -0.00026
Au1 0.00408 0.00180 0.00460
Au2 -0.00041 0.00124 -0.00242
Au3 -0.00106 -0.00109 0.00037
Au4 0.00051 0.00004 0.00043
Tl1 0.00010 -0.00009 0.00001
Tl2 0.00058 0.00006 0.00028

O12 moved by 0.00369 0.00548 -0.01347; energy -164522.870542
O1 -0.00071 -0.00228 0.00564
O2 -0.00019 -0.00101 0.00317
O3 -0.00009 -0.00132 0.00020
O4 0.00243 0.00017 0.00260
O5 -0.00062 -0.00047 0.00023
O6 -0.00009 0.00039 -0.00032
O7 -0.00172 -0.00020 0.00168
O8 0.00300 0.00197 0.00169
O9 0.00902 -0.01298 -0.01148
O10 0.00047 0.00045 0.00229
O11 0.00998 -0.00514 -0.00198
O12 -0.01835 -0.02898 0.07077
O13 0.00052 0.00156 -0.00218
O14 -0.00022 -0.00017 -0.00001
O15 0.00028 0.00015 -0.00088
O16 -0.00133 0.00016 0.00002
O17 -0.00060 -0.00103 0.00165
O18 -0.00022 0.00016 -0.00010
O19 -0.00164 0.00265 -0.00167
O20 0.00271 0.00285 0.00158
O21 -0.00371 0.01971 -0.00115
O22 -0.00242 -0.00073 0.00294
O23 -0.00648 0.00340 -0.00235
O24 0.00087 0.00249 -0.00189
O25 0.00152 0.00143 -0.00182
O26 -0.00052 -0.00176 -0.00138
O27 0.00051 -0.00251 -0.00238
O28 -0.00170 0.00012 -0.00022
O29 0.00023 0.00039 -0.00121
O30 -0.00030 -0.00034 0.00014
O31 0.00007 -0.00006 -0.00160
O32 -0.00037 0.00042 0.00019
O33 0.00126 0.00140 -0.00420
O34 -0.00096 -0.00097 0.00038
O35 0.00039 -0.00053 -0.00038
O36 0.00085 -0.00040 -0.00265
K1 -0.00105 -0.00077 -0.00152
K2 -0.00060 -0.00029 0.00025
V1 0.00044 0.00018 -0.00201
V2 -0.00112 -0.00055 0.00001
V3 0.01174 0.01503 -0.03899
V4 -0.00649 0.00583 -0.00319
V5 -0.00215 -0.00337 -0.00307
V6 0.00043 0.00007 -0.00058
V7 -0.00230 -0.00391 0.00792
V8 0.00471 -0.00160 -0.00201
V9 -0.00024 -0.00049 0.00254
V10 -0.00065 0.00377 0.00226
V11 -0.00253 -0.00206 0.00823
V12 0.00161 -0.00080 0.00372
Ag1 0.00428 -0.00253 -0.01487
Ag2 0.00252 0.01546 -0.01005
Ag3 0.00058 -0.00101 -0.00035
Ag4 0.00002 -0.00028 0.00042
Au1 -0.00214 -0.00061 -0.00467
Au2 0.00138 -0.00112 0.00214
Au3 -0.00029 -0.00001 0.00058
Au4 -0.00029 -0.00031 -0.00083
Tl1 0.00026 0.00055 -0.00078
Tl2 0.00001 -0.00016 -0.00049

O13 moved by 0.01500 0.00000 0.00000; energy -164522.870318
O1 -0.00120 0.00383 -0.02200
O2 0.00049 -0.00082 -0.00059
O3 0.00004 -0.00142 -0.00017
O4 0.00084 0.00045 0.00018
O5 -0.00022 -0.00008 0.00040
O6 -0.00041 0.00058 -0.00045
O7 -0.00184 0.00069 -0.00064
O8 0.00265 0.00229 0.00077
O9 -0.00129 0.00136 -0.00506
O10 -0.00013 0.00157 0.00139
O11 0.00095 -0.00107 -0.00114
O12 -0.00058 -0.00130 -0.00058
O13 -0.10900 -0.03348 0.08268
O14 0.01112 0.01397 0.00794
O15 0.00026 -0.00258 -0.00070
O16 0.02268 0.01324 -0.01299
O17 -0.00177 -0.00064 0.00187
O18 0.00089 0.00136 0.00004
O19 -0.00082 0.00839 0.00485
O20 -0.00197 -0.00653 -0.01253
O21 0.00061 -0.00786 0.02669
O22 -0.00130 0.00269 0.00002
O23 -0.00929 0.00813 0.00278
O24 0.00902 -0.00607 0.00158
O25 0.00456 0.00325 -0.00379
O26 0.00229 0.00061 0.00048
O27 -0.00091 0.00085 0.00040
O28 -0.00140 -0.00267 0.01230
O29 0.00058 0.00206 -0.00160
O30 0.00030 -0.00032 0.00109
O31 -0.00060 0.00186 -0.00056
O32 -0.00289 -0.00113 0.00183
O33 0.03352 0.02432 -0.03240
O34 0.00109 0.00162 0.00081
O35 -0.00091 -0.00744 -0.01345
O36 0.00127 -0.00182 -0.00183
K1 -0.00217 0.00031 -0.00056
K2 -0.00215 0.00256 -0.00051
V1 -0.00003 -0.00237 -0.00047
V2 -0.00023 -0.00068 -0.00048
V3 0.00538 0.00524 -0.00205
V4 -0.00454 -0.00383 0.00953
V5 0.00752 0.00260 -0.00155
V6 0.00197 -0.00495 -0.00275
V7 -0.02589 -0.01980 -0.02145
V8 0.04229 0.01759 -0.00483
V9 0.00280 -0.00595 0.00093
V10 -0.00121 -0.00060 0.00083
V11 -0.00453 -0.00243 0.01047
V12 0.03027 -0.00047 -0.02203
Ag1 0.00077 0.00006 -0.00064
Ag2 -0.00053 -0.00050 0.00031
Ag3 -0.00043 0.00013 -0.00026
Ag4 0.00002 -0.00054 -0.00004
Au1 -0.00093 0.00205 -0.00019
Au2 0.00005 -0.00036 -0.00036
Au3 -0.00413 -0.00341 -0.00185
Au4 -0.00092 -0.00110 -0.00063
Tl1 -0.00045 -0.00179 -0.00023
Tl2 0.00041 0.00037 0.00116

O13 moved by -0.01500 0.00000 0.00000; energy -164522.870298
O1 0.00152 -0.00331 0.02362
O2 -0.00015 0.00074 -0.00069
O3 -0.00026 0.00016 0.00066
O4 -0.00103 -0.00039 0.00212
O5 -0.00006 -0.00074 -0.00055
O6 -0.00030 0.00061 -0.00070
O7 -0.00085 -0.00034 0.00127
O8 0.00368 0.00349 0.00272
O9 0.00233 -0.00267 0.00489
O10 -0.00077 0.00075 0.00093
O11 0.00189 -0.00381 0.00048
O12 0.00051 0.00068 0.00062
O13 0.11104 0.03500 -0.08122
O14 -0.01398 -0.01658 -0.00905
O15 0.00087 -0.00019 -0.00006
O16 -0.02162 -0.01234 0.01300
O17 0.00053 -0.00102 -0.00102
O18 -0.00119 -0.00120 -0.00036
O19 -0.00178 -0.00696 -0.00659
O20 0.00759 0.01057 0.01441
O21 0.00150 0.00719 -0.02595
O22 -0.00007 -0.00119 -0.00139
O23 0.01026 -0.01054 -0.00278
O24 -0.00935 0.00711 -0.00007
O25 -0.00292 -0.00150 0.00222
O26 -0.00250 -0.00312 -0.00128
O27 0.00108 -0.00313 -0.00105
O28 -0.00170 0.00297 -0.01323
O29 -0.00062 -0.00188 0.00055
O30 -0.00162 -0.00001 -0.00055
O31 -0.00063 -0.00106 0.00037
O32 0.00405 0.00256 0.00058
O33 -0.03322 -0.02540 0.03410
O34 -0.00027 -0.00290 -0.00138
O35 0.00203 0.00592 0.01311
O36 -0.00033 0.00056 0.00048
K1 0.00103 -0.00156 -0.00131
K2 0.00131 -0.00285 0.00010
V1 -0.00041 -0.00312 -0.00388
V2 -0.00134 -0.00039 0.00142
V3 -0.00611 -0.00397 0.00337
V4 0.00132 0.00818 -0.01058
V5 -0.01292 -0.00370 0.00035
V6 -0.00148 0.00659 0.00246
V7 0.02653 0.02215 0.02146
V8 -0.04309 -0.01414 0.00388
V9 -0.00320 0.00388 -0.00078
V10 0.00110 0.00628 0.00184
V11 0.00204 0.00369 -0.00959
V12 -0.02719 0.00048 0.02321
Ag1 -0.00069 -0.00099 0.00015
Ag2 -0.00089 -0.00057 -0.00048
Ag3 0.00181 -0.00193 -0.00141
Ag4 -0.00014 -0.00065 0.00022
Au1 0.00287 -0.00083 0.00016
Au2 0.00088 0.00050 0.00011
Au3 0.00275 0.00226 0.00273
Au4 0.00116 0.00083 0.00025
Tl1 0.00081 0.00225 -0.00053
Tl2 0.00017 -0.00044 -0.00135

O13 moved by -0.00056 0.01499 0.00001; energy -164522.869970
O1 -0.00123 0.00548 -0.03244
O2 -0.00227 -0.00140 -0.00293
O3 -0.00008 -0.00083 0.00011
O4 0.00146 0.00083 -0.00071
O5 -0.00002 -0.00060 0.00090
O6 -0.00036 0.00031 -0.00059
O7 -0.00099 -0.00128 -0.00008
O8 0.00311 0.00255 0.00033
O9 0.00018 0.00158 -0.00749
O10 -0.00045 0.00002 0.00098
O11 0.00135 -0.00080 -0.00167
O12 -0.00082 -0.00067 -0.00121
O13 -0.03033 -0.15740 0.09252
O14 -0.00081 -0.00126 0.00058
O15 -0.00019 -0.00024 -0.00057
O16 0.02050 0.00016 -0.00261
O17 -0.00037 -0.00122 0.00061
O18 0.00079 0.00007 -0.00035
O19 0.00280 0.00691 0.00549
O20 0.00043 0.00080 0.00807
O21 -0.00582 -0.00528 -0.00772
O22 -0.00060 0.00190 -0.00024
O23 0.00031 0.03462 -0.01558
O24 -0.00393 -0.00293 0.00038
O25 0.00666 0.00651 -0.01112
O26 0.00054 0.00018 -0.00050
O27 -0.00164 0.00439 0.00267
O28 -0.01050 0.00058 -0.00726
O29 0.00240 0.00128 -0.00078
O30 -0.00083 0.00051 0.00102
O31 0.00136 0.00189 -0.00262
O32 0.00699 0.02265 -0.00436
O33 0.02354 0.00615 -0.01388
O34 0.00054 0.00336 0.00131
O35 -0.00057 -0.01166 0.01604
O36 0.00103 -0.00146 -0.00137
K1 -0.00113 0.00051 0.00013
K2 0.00049 0.00176 -0.00178
V1 -0.00047 -0.00308 0.00000
V2 -0.00085 0.00100 0.00063
V3 0.00645 0.00249 0.00838
V4 -0.00740 -0.00613 0.01657
V5 -0.00144 0.00172 -0.00433
V6 -0.00206 0.00049 -0.00155
V7 -0.00785 0.01870 -0.00860
V8 0.01884 0.06753 -0.02692
V9 -0.00878 -0.01005 -0.00356
V10 -0.00029 -0.00200 0.00007
V11 -0.00373 -0.00182 0.00751
V12 -0.00605 0.02510 -0.00130
Ag1 0.00167 -0.00215 -0.00003
Ag2 -0.00053 -0.00098 0.00047
Ag3 0.00032 -0.00036 -0.00176
Ag4 0.00079 -0.00136 0.00102
Au1 0.00159 -0.00027 0.00087
Au2 0.00022 -0.00041 -0.00035
Au3 -0.00270 -0.00280 -0.00084
Au4 0.00107 0.00092 -0.00032
Tl1 -0.00072 -0.00454 -0.00024
Tl2 0.00038 0.00004 0.00101

O13 moved by 0.00056 -0.01499 -0.00001; energy -164522.869957
O1 0.00148 -0.00486 0.03351
O2 0.00259 0.00131 0.00164
O3 -0.00014 -0.00045 0.00037
O4 -0.00162 -0.00077 0.00300
O5 -0.00028 -0.00023 -0.00103
O6 -0.00035 0.00087 -0.00056
O7 -0.00170 0.00162 0.00072
O8 0.00321 0.00322 0.00316
O9 0.00081 -0.00286 0.00724
O10 -0.00044 0.00230 0.00134
O11 0.00147 -0.00404 0.00101
O12 0.00074 0.00003 0.00124
O13 0.02983 0.15700 -0.08792
O14 -0.00146 -0.00066 -0.00133
O15 0.00130 -0.00249 -0.00019
O16 -0.01956 0.00024 0.00299
O17 -0.00088 -0.00043 0.00028
O18 -0.00109 0.00016 0.00005
O19 -0.00552 -0.00548 -0.00729
O20 0.00525 0.00328 -0.00615
O21 0.00777 0.00442 0.00888
O22 -0.00080 -0.00034 -0.00111
O23 0.00076 -0.03548 0.01472
O24 0.00388 0.00366 0.00112
O25 -0.00500 -0.00483 0.00956
O26 -0.00074 -0.00266 -0.00031
O27 0.00180 -0.00664 -0.00334
O28 0.00726 -0.00018 0.00613
O29 -0.00244 -0.00106 -0.00031
O30 -0.00047 -0.00083 -0.00046
O31 -0.00261 -0.00106 0.00246
O32 -0.00585 -0.02186 0.00704
O33 -0.02265 -0.00633 0.01474
O34 0.00030 -0.00460 -0.00188
O35 0.00149 0.01027 -0.01633
O36 -0.00008 0.00018 0.00000
K1 -0.00004 -0.00173 -0.00201
K2 -0.00154 -0.00195 0.00140
V1 0.00004 -0.00239 -0.00434
V2 -0.00072 -0.00206 0.00028
V3 -0.00705 -0.00112 -0.00708
V4 0.00413 0.01039 -0.01750
V5 -0.00395 -0.00287 0.00307
V6 0.00268 0.00091 0.00119
V7 0.00923 -0.01722 0.00849
V8 -0.01819 -0.06289 0.02365
V9 0.00846 0.00782 0.00377
V10 0.00017 0.00761 0.00260
V11 0.00121 0.00304 -0.00644
V12 0.00878 -0.02511 0.00257
Ag1 -0.00154 0.00124 -0.00046
Ag2 -0.00088 -0.00010 -0.00063
Ag3 0.00106 -0.00143 0.00011
Ag4 -0.00093 0.00016 -0.00087
Au1 0.00037 0.00148 -0.00089
Au2 0.00070 0.00055 0.00010
Au3 0.00131 0.00166 0.00177
Au4 -0.00082 -0.00118 -0.00004
Tl1 0.00103 0.00490 -0.00051
Tl2 0.00020 -0.00012 -0.00119

O13 moved by -0.00369 -0.00548 0.01347; energy -164522.868064
O1 0.00072 -0.01263 0.06429
O2 0.00696 0.00245 0.00538
O3 -0.00135 0.00241 0.00133
O4 -0.00221 -0.00202 0.00714
O5 0.00012 0.00016 -0.00273
O6 0.00126 0.00086 0.00006
O7 -0.00112 -0.00033 0.00756
O8 0.00240 0.00170 0.00450
O9 -0.00356 -0.00728 0.01791
O10 -0.00044 0.00663 0.00324
O11 -0.00032 -0.00319 0.00453
O12 0.00171 -0.00079 0.00294
O13 0.11338 0.14818 -0.36493
O14 -0.00093 0.00198 -0.00136
O15 -0.00035 0.00450 0.00265
O16 -0.04046 -0.00499 0.00316
O17 0.00132 -0.00042 0.00455
O18 -0.00060 0.00041 0.00173
O19 0.00117 0.00478 -0.00802
O20 0.00822 0.02145 0.02524
O21 0.02585 -0.00446 0.03898
O22 -0.00043 0.00101 -0.00042
O23 0.01141 -0.04655 0.00155
O24 0.00041 0.00327 -0.00353
O25 -0.02816 -0.03002 0.04876
O26 -0.00290 -0.00645 -0.00310
O27 0.00224 -0.00882 -0.00529
O28 0.03442 -0.00666 0.01925
O29 -0.00204 -0.00100 -0.00192
O30 -0.00081 -0.00098 -0.00160
O31 -0.00174 -0.00251 0.00024
O32 -0.00715 -0.02236 -0.00041
O33 -0.04398 -0.02100 0.01394
O34 0.00033 -0.00803 -0.00392
O35 -0.01561 0.03560 0.02850
O36 -0.00055 -0.00084 -0.00001
K1 0.00101 -0.00200 -0.00442
K2 -0.00025 -0.00347 0.00618
V1 0.00302 -0.00300 -0.00760
V2 -0.00279 -0.00555 -0.00443
V3 -0.01177 0.00313 -0.02498
V4 0.01252 0.02031 -0.05033
V5 -0.01826 -0.01401 -0.00765
V6 0.00055 -0.00099 0.00027
V7 -0.01348 -0.01634 0.02844
V8 -0.03557 -0.05556 0.03342
V9 0.00821 0.00924 0.01486
V10 -0.00065 0.01236 0.00668
V11 0.01056 0.00955 -0.00764
V12 -0.00958 -0.00245 0.11715
Ag1 -0.00281 0.00193 -0.00031
Ag2 -0.00120 -0.00065 -0.00257
Ag3 0.00358 -0.00326 0.00126
Ag4 -0.00090 0.00101 0.00005
Au1 -0.00211 0.00297 -0.00232
Au2 0.00006 0.00007 -0.00003
Au3 0.00337 0.00336 0.00424
Au4 -0.00332 -0.00356 -0.00133
Tl1 0.00245 0.00688 -0.00128
Tl2 0.00011 -0.00402 -0.00786

O13 moved by 0.00369 0.00548 -0.01347; energy -164522.868089
O1 -0.00048 0.01326 -0.06343
O2 -0.00662 -0.00257 -0.00668
O3 0.00110 -0.00361 -0.00082
O4 0.00219 0.00207 -0.00479
O5 -0.00040 -0.00098 0.00257
O6 -0.00194 0.00033 -0.00121
O7 -0.00155 0.00063 -0.00680
O8 0.00390 0.00403 -0.00102
O9 0.00448 0.00596 -0.01813
O10 -0.00046 -0.00424 -0.00087
O11 0.00308 -0.00154 -0.00512
O12 -0.00180 0.00016 -0.00290
O13 -0.11317 -0.15262 0.35895
O14 -0.00105 -0.00346 0.00085
O15 0.00140 -0.00717 -0.00335
O16 0.04240 0.00549 -0.00241
O17 -0.00257 -0.00124 -0.00354
O18 0.00037 -0.00014 -0.00196
O19 -0.00363 -0.00286 0.00653
O20 -0.00243 -0.01767 -0.02339
O21 -0.02454 0.00354 -0.03812
O22 -0.00098 0.00066 -0.00088
O23 -0.01108 0.04570 -0.00109
O24 -0.00010 -0.00274 0.00502
O25 0.02912 0.03097 -0.04920
O26 0.00261 0.00390 0.00221
O27 -0.00212 0.00668 0.00467
O28 -0.03645 0.00694 -0.02010
O29 0.00206 0.00129 0.00077
O30 -0.00053 0.00068 0.00215
O31 0.00057 0.00337 -0.00056
O32 0.00844 0.02362 0.00273
O33 0.04425 0.02051 -0.01356
O34 0.00052 0.00682 0.00337
O35 0.01608 -0.03543 -0.02856
O36 0.00149 -0.00049 -0.00139
K1 -0.00221 0.00081 0.00250
K2 -0.00072 0.00328 -0.00652
V1 -0.00340 -0.00252 0.00329
V2 0.00119 0.00446 0.00525
V3 0.01117 -0.00168 0.02615
V4 -0.01576 -0.01604 0.04896
V5 0.01291 0.01280 0.00599
V6 0.00004 0.00221 -0.00077
V7 0.01284 0.01722 -0.02932
V8 0.03980 0.06701 -0.04526
V9 -0.00874 -0.01170 -0.01450
V10 0.00050 -0.00677 -0.00392
V11 -0.01289 -0.00822 0.00894
V12 0.00990 -0.00083 -0.09770
Ag1 0.00299 -0.00283 -0.00019
Ag2 -0.00019 -0.00045 0.00239
Ag3 -0.00213 0.00146 -0.00286
Ag4 0.00079 -0.00220 0.00015
Au1 0.00393 -0.00165 0.00227
Au2 0.00083 0.00002 -0.00024
Au3 -0.00482 -0.00458 -0.00342
Au4 0.00352 0.00318 0.00091
Tl1 -0.00216 -0.00662 0.00049
Tl2 0.00044 0.00381 0.00750

O14 moved by 0.01500 0.00000 0.00000; energy -164522.867720
O1 0.00225 0.00112 -0.00113
O2 -0.00339 -0.00172 -0.00118
O3 -0.00015 0.00031 0.00101
O4 0.00196 -0.00107 0.00260
O5 -0.00106 -0.00086 -0.00019
O6 -0.00108 0.00081 0.00030
O7 -0.00164 -0.00087 -0.00092
O8 0.00561 0.00294 0.00391
O9 0.00168 -0.00085 -0.00070
O10 -0.00095 0.00278 0.00239
O11 0.00170 -0.00208 -0.00013
O12 -0.00052 0.00072 -0.00078
O13 0.01311 0.00156 0.00400
O14 -0.45787 -0.16058 -0.15122
O15 0.00037 -0.00219 -0.00114
O16 0.01074 -0.00479 0.00000
O17 -0.00534 -0.00286 0.00498
O18 -0.00136 0.02018 0.00963
O19 0.01489 -0.01388 -0.00326
O20 0.00752 0.00164 0.00145
O21 0.01969 0.01122 -0.02275
O22 -0.00602 0.01240 0.00290
O23 0.00323 -0.00181 -0.00107
O24 -0.02751 0.04272 0.01295
O25 0.00050 -0.00037 0.00275
O26 -0.00414 -0.00222 -0.00528
O27 -0.00023 -0.00137 -0.00055
O28 0.00232 -0.00089 0.00052
O29 -0.00341 0.00841 -0.00928
O30 -0.00159 0.00132 -0.00050
O31 -0.00161 -0.00073 0.00005
O32 0.00254 0.00010 0.00083
O33 0.00153 -0.00929 0.02098
O34 -0.00081 0.00423 0.00044
O35 0.00189 -0.00093 0.00151
O36 0.00008 -0.00201 -0.00027
K1 0.00165 -0.00028 0.00127
K2 -0.00015 0.00022 0.00038
V1 -0.00128 -0.00381 -0.00319
V2 0.00185 -0.00005 -0.00483
V3 0.00240 -0.00328 0.01145
V4 -0.00437 0.00237 -0.00263
V5 -0.00486 0.00161 0.00409
V6 0.03595 -0.03957 -0.01236
V7 0.40846 0.14192 0.13862
V8 -0.01713 0.00066 0.00250
V9 0.00332 0.00320 -0.00104
V10 -0.00024 -0.00383 0.00693
V11 0.00649 0.00453 -0.00132
V12 -0.00572 0.00326 -0.00763
Ag1 0.00043 -0.00380 0.00148
Ag2 -0.00013 -0.00089 -0.00060
Ag3 0.00213 -0.00180 -0.00352
Ag4 -0.00029 -0.00052 -0.00006
Au1 0.00090 0.00080 -0.00027
Au2 -0.00031 -0.00085 -0.00049
Au3 -0.00017 0.00164 0.00093
Au4 0.00010 -0.00036 -0.00026
Tl1 -0.00101 -0.00124 -0.00012
Tl2 -0.00097 -0.00102 -0.00217

O14 moved by -0.01500 0.00000 0.00000; energy -164522.867869
O1 -0.00201 -0.00063 0.00274
O2 0.00368 0.00162 -0.00010
O3 -0.00008 -0.00157 -0.00051
O4 -0.00211 0.00113 -0.00027
O5 0.00074 0.00002 0.00005
O6 0.00040 0.00038 -0.00143
O7 -0.00106 0.00118 0.00158
O8 0.00070 0.00281 -0.00042
O9 -0.00070 -0.00046 0.00052
O10 0.00005 -0.00040 -0.00002
O11 0.00112 -0.00275 -0.00050
O12 0.00044 -0.00132 0.00082
O13 -0.01198 -0.00003 -0.00367
O14 0.43264 0.14527 0.13885
O15 0.00073 -0.00057 0.00038
O16 -0.01034 0.00530 0.00031
O17 0.00396 0.00127 -0.00378
O18 0.00107 -0.02006 -0.01001
O19 -0.01733 0.01521 0.00155
O20 -0.00190 0.00234 0.00039
O21 -0.01759 -0.01176 0.02319
O22 0.00459 -0.01071 -0.00418
O23 -0.00214 -0.00049 0.00089
O24 0.02624 -0.04083 -0.01129
O25 0.00091 0.00180 -0.00386
O26 0.00390 -0.00031 0.00441
O27 0.00039 -0.00091 -0.00012
O28 -0.00543 0.00124 -0.00152
O29 0.00338 -0.00789 0.00802
O30 0.00029 -0.00165 0.00105
O31 0.00037 0.00153 -0.00027
O32 -0.00147 0.00112 0.00157
O33 -0.00081 0.00867 -0.01989
O34 0.00164 -0.00541 -0.00101
O35 -0.00089 -0.00052 -0.00174
O36 0.00085 0.00071 -0.00108
K1 -0.00305 -0.00081 -0.00361
K2 -0.00167 -0.00052 -0.00041
V1 0.00087 -0.00168 -0.00115
V2 -0.00339 -0.00099 0.00553
V3 -0.00303 0.00456 -0.01008
V4 0.00116 0.00198 0.00137
V5 -0.00031 -0.00260 -0.00535
V6 -0.03552 0.03998 0.01155
V7 -0.38191 -0.12696 -0.12645
V8 0.01647 0.00250 -0.00271
V9 -0.00351 -0.00530 0.00142
V10 0.00005 0.00939 -0.00413
V11 -0.00885 -0.00323 0.00236
V12 0.00846 -0.00286 0.00887
Ag1 -0.00035 0.00282 -0.00193
Ag2 -0.00128 -0.00020 0.00042
Ag3 -0.00071 -0.00002 0.00179
Ag4 0.00016 -0.00066 0.00022
Au1 0.00104 0.00041 0.00023
Au2 0.00122 0.00097 0.00023
Au3 -0.00115 -0.00275 0.00001
Au4 0.00013 0.00008 -0.00013
Tl1 0.00137 0.00168 -0.00064
Tl2 0.00154 0.00092 0.00194

O14 moved by -0.00056 0.01499 0.00001; energy -164522.870002
O1 0.00142 0.00137 -0.00252
O2 -0.00100 -0.00122 -0.00195
O3 -0.00017 -0.00021 0.00073
O4 0.00163 0.00063 0.00188
O5 -0.00112 -0.00090 -0.00062
O6 0.00065 0.00020 -0.00013
O7 -0.00149 -0.00195 0.00097
O8 0.00287 0.00232 0.00113
O9 0.00160 -0.00111 -0.00121
O10 -0.00075 0.00288 0.00279
O11 0.00137 -0.00148 -0.00004
O12 -0.00069 0.00185 -0.00017
O13 0.01522 0.00102 0.00728
O14 -0.13886 -0.15464 -0.06225
O15 -0.00037 -0.00180 -0.00027
O16 0.00180 0.00077 0.00010
O17 -0.00824 -0.00165 0.01602
O18 0.00685 0.01755 0.01121
O19 -0.02264 0.00642 -0.00182
O20 0.00217 -0.00121 0.00008
O21 0.01555 0.00521 -0.01667
O22 -0.00855 0.01944 0.00542
O23 0.00162 0.00018 -0.00068
O24 0.02596 0.03276 0.02067
O25 0.00033 -0.00044 0.00174
O26 -0.00181 -0.00350 -0.00346
O27 -0.00085 -0.00010 -0.00078
O28 0.00145 -0.00038 0.00107
O29 -0.00299 0.02487 -0.01825
O30 -0.00013 0.00033 0.00022
O31 -0.00034 -0.00008 -0.00276
O32 -0.00040 -0.00137 -0.00077
O33 -0.00507 -0.01044 0.00909
O34 -0.00007 0.00505 0.00022
O35 0.00142 -0.00074 0.00144
O36 0.00018 -0.00120 0.00005
K1 -0.00426 0.00236 -0.00616
K2 -0.00106 0.00197 0.00040
V1 0.00087 -0.00274 -0.00140
V2 -0.00030 0.00149 -0.00643
V3 -0.00008 -0.00298 0.01043
V4 -0.00318 0.00123 -0.00084
V5 0.00159 0.00650 -0.00394
V6 0.02581 -0.03482 -0.01577
V7 0.09812 0.10284 0.05015
V8 -0.00681 -0.00039 0.00512
V9 0.00436 -0.00100 0.00864
V10 -0.00419 -0.00399 0.01004
V11 0.00302 0.00438 -0.00100
V12 -0.00093 0.00386 -0.00917
Ag1 0.00053 -0.00516 0.00122
Ag2 0.00020 -0.00128 -0.00099
Ag3 0.00196 -0.00272 -0.00398
Ag4 -0.00014 -0.00038 0.00039
Au1 0.00087 0.00060 -0.00007
Au2 -0.00173 -0.00188 -0.00096
Au3 0.00000 -0.00291 -0.00079
Au4 -0.00009 -0.00078 -0.00045
Tl1 -0.00044 -0.00176 -0.00019
Tl2 -0.00065 -0.00084 -0.00201

O14 moved by 0.00056 -0.01499 -0.00001; energy -164522.870016
O1 -0.00120 -0.00091 0.00423
O2 0.00135 0.00115 0.00069
O3 -0.00006 -0.00105 -0.00024
O4 -0.00184 -0.00058 0.00042
O5 0.00085 0.00008 0.00049
O6 -0.00137 0.00099 -0.00101
O7 -0.00120 0.00231 -0.00031
O8 0.00345 0.00344 0.00237
O9 -0.00062 -0.00019 0.00103
O10 -0.00013 -0.00057 -0.00047
O11 0.00145 -0.00337 -0.00060
O12 0.00064 -0.00249 0.00023
O13 -0.01436 0.00054 -0.00708
O14 0.13309 0.15543 0.06040
O15 0.00149 -0.00095 -0.00047
O16 -0.00139 -0.00029 0.00024
O17 0.00708 0.00010 -0.01527
O18 -0.00752 -0.01763 -0.01183
O19 0.02027 -0.00479 0.00015
O20 0.00351 0.00526 0.00180
O21 -0.01375 -0.00601 0.01768
O22 0.00740 -0.01854 -0.00694
O23 -0.00053 -0.00253 0.00050
O24 -0.02520 -0.03140 -0.01853
O25 0.00109 0.00191 -0.00293
O26 0.00159 0.00103 0.00266
O27 0.00104 -0.00218 0.00012
O28 -0.00463 0.00074 -0.00212
O29 0.00308 -0.02545 0.01779
O30 -0.00122 -0.00065 0.00031
O31 -0.00090 0.00090 0.00260
O32 0.00154 0.00266 0.00322
O33 0.00587 0.01008 -0.00834
O34 0.00091 -0.00643 -0.00081
O35 -0.00043 -0.00073 -0.00171
O36 0.00077 -0.00007 -0.00143
K1 0.00305 -0.00368 0.00418
K2 -0.00013 -0.00211 -0.00078
V1 -0.00130 -0.00274 -0.00296
V2 -0.00128 -0.00258 0.00739
V3 -0.00063 0.00433 -0.00925
V4 0.00001 0.00314 -0.00041
V5 -0.00692 -0.00764 0.00269
V6 -0.02550 0.03562 0.01499
V7 -0.09359 -0.10226 -0.04907
V8 0.00625 0.00359 -0.00548
V9 -0.00472 -0.00114 -0.00845
V10 0.00418 0.00976 -0.00750
V11 -0.00547 -0.00318 0.00210
V12 0.00375 -0.00354 0.01066
Ag1 -0.00047 0.00427 -0.00172
Ag2 -0.00164 0.00021 0.00085
Ag3 -0.00056 0.00093 0.00232
Ag4 0.00001 -0.00081 -0.00023
Au1 0.00108 0.00060 0.00005
Au2 0.00272 0.00205 0.00073
Au3 -0.00133 0.00185 0.00176
Au4 0.00033 0.00052 0.00007
Tl1 0.00081 0.00224 -0.00058
Tl2 0.00125 0.00076 0.00182

O14 moved by -0.00369 -0.00548 0.01347; energy -164522.870597
O1 -0.00077 -0.00070 0.00184
O2 -0.00031 -0.00073 0.00037
O3 -0.00021 -0.00036 0.00045
O4 0.00032 -0.00074 0.00168
O5 -0.00076 -0.00154 0.00242
O6 -0.00012 0.00077 0.00012
O7 -0.00211 -0.00006 0.00102
O8 0.00441 0.00298 0.00316
O9 -0.00012 -0.00183 0.00300
O10 -0.00077 0.00257 0.00247
O11 0.00148 -0.00263 -0.00024
O12 0.00009 -0.00101 -0.00001
O13 -0.00070 0.00162 -0.00210
O14 0.03609 0.03643 -0.05536
O15 0.00026 -0.00093 -0.00044
O16 -0.00127 0.00098 -0.00072
O17 -0.00727 0.00618 0.01335
O18 0.00107 0.00163 -0.00429
O19 -0.00150 0.00345 -0.00523
O20 0.00229 0.00241 0.00011
O21 -0.01755 -0.00783 0.00032
O22 -0.00065 0.00041 -0.00081
O23 0.00070 -0.00156 -0.00027
O24 0.00230 -0.00062 -0.00254
O25 0.00092 0.00031 0.00125
O26 0.00159 -0.00155 0.00242
O27 0.00057 -0.00167 -0.00070
O28 -0.00092 -0.00013 0.00040
O29 0.00291 -0.01608 0.00442
O30 -0.00080 -0.00096 0.00048
O31 -0.00025 -0.00027 0.00135
O32 0.00002 0.00008 0.00152
O33 0.01568 0.00269 0.01072
O34 0.00048 -0.00284 -0.00033
O35 0.00013 0.00005 0.00007
O36 0.00009 0.00041 0.00010
K1 0.00600 -0.00336 0.00902
K2 -0.00495 -0.00171 0.00310
V1 -0.00068 -0.00265 -0.00421
V2 0.00070 0.00020 -0.00599
V3 0.00154 0.00384 -0.00522
V4 -0.00219 0.00311 -0.00285
V5 -0.00047 -0.00206 0.00014
V6 -0.00334 -0.00376 0.01356
V7 -0.03151 -0.02037 0.02142
V8 0.00366 0.00194 0.00235
V9 -0.00275 0.00011 0.00070
V10 0.00132 0.00757 -0.00384
V11 -0.00252 0.00116 -0.00571
V12 -0.00151 -0.00116 -0.00028
Ag1 -0.00004 0.00015 0.00025
Ag2 -0.00070 -0.00070 -0.00024
Ag3 0.00055 -0.00141 -0.00086
Ag4 -0.00001 -0.00034 -0.00053
Au1 0.00102 0.00109 -0.00099
Au2 0.00063 0.00031 -0.00002
Au3 -0.00055 -0.00042 0.00088
Au4 -0.00008 -0.00061 -0.00037
Tl1 0.00033 0.00053 0.00003
Tl2 0.00021 -0.00039 -0.00032

O14 moved by 0.00369 0.00548 -0.01347; energy -164522.870591
O1 0.00102 0.00118 -0.00016
O2 0.00067 0.00066 -0.00164
O3 -0.00001 -0.00092 0.00003
O4 -0.00049 0.00081 0.00065
O5 0.00048 0.00072 -0.00259
O6 -0.00059 0.00041 -0.00127
O7 -0.00057 0.00040 -0.00036
O8 0.00187 0.00277 0.00030
O9 0.00111 0.00052 -0.00318
O10 -0.00012 -0.00027 -0.00015
O11 0.00134 -0.00221 -0.00039
O12 -0.00016 0.00042 0.00008
O13 0.00138 -0.00008 0.00224
O14 -0.03449 -0.03640 0.05586
O15 0.00086 -0.00184 -0.00030
O16 0.00172 -0.00050 0.00106
O17 0.00619 -0.00803 -0.01272
O18 -0.00133 -0.00125 0.00409
O19 -0.00130 -0.00177 0.00358
O20 0.00335 0.00160 0.00175
O21 0.01992 0.00731 0.00054
O22 -0.00079 0.00122 -0.00051
O23 0.00037 -0.00075 0.00011
O24 -0.00218 0.00103 0.00390
O25 0.00050 0.00115 -0.00240
O26 -0.00178 -0.00097 -0.00320
O27 -0.00039 -0.00064 0.00002
O28 -0.00224 0.00048 -0.00143
O29 -0.00286 0.01596 -0.00543
O30 -0.00052 0.00063 0.00006
O31 -0.00099 0.00109 -0.00156
O32 0.00108 0.00116 0.00091
O33 -0.01443 -0.00303 -0.00963
O34 0.00037 0.00150 -0.00027
O35 0.00085 -0.00148 -0.00033
O36 0.00084 -0.00168 -0.00147
K1 -0.00761 0.00224 -0.01134
K2 0.00343 0.00151 -0.00335
V1 0.00027 -0.00281 -0.00011
V2 -0.00229 -0.00127 0.00696
V3 -0.00226 -0.00258 0.00652
V4 -0.00099 0.00125 0.00160
V5 -0.00483 0.00102 -0.00141
V6 0.00404 0.00530 -0.01387
V7 0.02926 0.02020 -0.02233
V8 -0.00429 0.00126 -0.00277
V9 0.00244 -0.00219 -0.00041
V10 -0.00144 -0.00183 0.00652
V11 0.00007 0.00008 0.00672
V12 0.00425 0.00144 0.00177
Ag1 0.00012 -0.00102 -0.00076
Ag2 -0.00071 -0.00038 0.00006
Ag3 0.00083 -0.00037 -0.00076
Ag4 -0.00012 -0.00084 0.00070
Au1 0.00094 0.00010 0.00096
Au2 0.00028 -0.00019 -0.00025
Au3 -0.00079 -0.00066 0.00008
Au4 0.00032 0.00035 -0.00001
Tl1 0.00003 -0.00006 -0.00080
Tl2 0.00037 0.00030 0.00010

O15 moved by 0.01500 0.00000 0.00000; energy -164522.870318
O1 -0.00068 -0.00139 0.00135
O2 0.00037 -0.00071 -0.00034
O3 -0.00138 0.00219 -0.00008
O4 0.00019 -0.00028 0.00118
O5 -0.00045 -0.00108 0.00183
O6 0.00275 0.00128 0.00019
O7 -0.00193 -0.00758 0.00884
O8 0.00304 0.00268 0.00182
O9 -0.00002 -0.00150 0.00039
O10 0.00122 0.00144 0.00391
O11 0.00165 -0.00726 -0.00166
O12 0.00025 -0.00089 0.00017
O13 0.00017 0.00002 -0.00127
O14 -0.00135 -0.00195 -0.00117
O15 -0.10941 0.11440 0.03110
O16 -0.00073 -0.00080 -0.00044
O17 0.00831 -0.00564 0.00214
O18 0.00244 0.00028 0.00048
O19 0.00682 -0.00507 -0.01698
O20 -0.03007 0.02232 0.00218
O21 0.00042 -0.00170 0.00023
O22 0.00311 0.00214 -0.00232
O23 -0.00001 -0.00333 -0.00050
O24 0.00039 -0.00150 -0.00002
O25 0.00046 0.00050 -0.00113
O26 -0.00026 -0.00139 -0.00067
O27 -0.00115 0.00030 0.00008
O28 -0.00200 -0.00019 -0.00080
O29 0.00101 0.00105 -0.00264
O30 0.00052 0.00053 0.00128
O31 0.00015 0.00063 -0.00089
O32 -0.00023 0.00028 0.00026
O33 0.00028 -0.00068 -0.00144
O34 0.00076 0.00054 0.00012
O35 0.00011 -0.00265 -0.00179
O36 0.00127 -0.00126 -0.00149
K1 -0.00049 -0.00037 -0.00138
K2 -0.00033 -0.00027 0.00041
V1 0.00334 -0.00454 -0.00536
V2 -0.00393 0.00057 -0.00633
V3 -0.00058 0.00375 0.00062
V4 -0.00176 0.00539 -0.00048
V5 0.11468 -0.13250 -0.03684
V6 -0.00679 -0.00052 0.00320
V7 0.00075 0.00550 0.00263
V8 -0.00008 0.00588 0.00186
V9 0.00089 -0.00524 0.00642
V10 -0.00135 0.00167 0.00107
V11 -0.00115 0.00165 0.00124
V12 0.00194 0.00183 0.00301
Ag1 0.00005 -0.00062 -0.00009
Ag2 0.01025 0.01467 0.00895
Ag3 0.00084 -0.00086 -0.00066
Ag4 -0.00001 -0.00070 0.00006
Au1 0.00070 0.00089 -0.00022
Au2 -0.00006 -0.00081 -0.00041
Au3 -0.00048 -0.00070 0.00076
Au4 0.00003 -0.00080 -0.00069
Tl1 0.00031 0.00216 -0.00322
Tl2 -0.00277 0.00024 0.00350

O15 moved by -0.01500 0.00000 0.00000; energy -164522.870308
O1 0.00089 0.00182 0.00034
O2 -0.00001 0.00063 -0.00092
O3 0.00113 -0.00340 0.00057
O4 -0.00037 0.00032 0.00114
O5 0.00018 0.00027 -0.00197
O6 -0.00342 -0.00008 -0.00132
O7 -0.00070 0.00775 -0.00790
O8 0.00327 0.00307 0.00167
O9 0.00099 0.00016 -0.00055
O10 -0.00213 0.00098 -0.00160
O11 0.00120 0.00233 0.00101
O12 -0.00031 0.00022 -0.00013
O13 0.00078 0.00153 0.00146
O14 -0.00099 -0.00006 0.00036
O15 0.10916 -0.11808 -0.03201
O16 0.00116 0.00126 0.00076
O17 -0.00974 0.00421 -0.00121
O18 -0.00266 -0.00008 -0.00076
O19 -0.00931 0.00687 0.01522
O20 0.03582 -0.01842 -0.00025
O21 0.00157 0.00080 0.00058
O22 -0.00460 -0.00059 0.00103
O23 0.00109 0.00096 0.00031
O24 -0.00039 0.00224 0.00149
O25 0.00095 0.00094 -0.00002
O26 0.00004 -0.00112 -0.00016
O27 0.00131 -0.00257 -0.00074
O28 -0.00117 0.00052 -0.00024
O29 -0.00102 -0.00082 0.00156
O30 -0.00183 -0.00085 -0.00073
O31 -0.00137 0.00017 0.00070
O32 0.00134 0.00097 0.00216
O33 0.00063 0.00029 0.00229
O34 0.00008 -0.00180 -0.00070
O35 0.00086 0.00116 0.00150
O36 -0.00033 -0.00004 0.00013
K1 -0.00066 -0.00088 -0.00053
K2 -0.00084 0.00014 -0.00076
V1 -0.00367 -0.00094 0.00090
V2 0.00224 -0.00171 0.00719
V3 -0.00015 -0.00235 0.00058
V4 -0.00141 -0.00096 -0.00078
V5 -0.11857 0.13290 0.03588
V6 0.00727 0.00194 -0.00362
V7 0.00092 -0.00382 -0.00240
V8 -0.00053 -0.00261 -0.00209
V9 -0.00119 0.00313 -0.00609
V10 0.00122 0.00398 0.00163
V11 -0.00126 -0.00038 -0.00021
V12 0.00086 -0.00146 -0.00159
Ag1 0.00002 -0.00027 -0.00042
Ag2 -0.01174 -0.01630 -0.00947
Ag3 0.00055 -0.00094 -0.00098
Ag4 -0.00012 -0.00049 0.00011
Au1 0.00124 0.00032 0.00018
Au2 0.00098 0.00096 0.00016
Au3 -0.00086 -0.00037 0.00019
Au4 0.00019 0.00054 0.00031
Tl1 0.00007 -0.00165 0.00241
Tl2 0.00337 -0.00032 -0.00365

O15 moved by -0.00056 0.01499 0.00001; energy -164522.867490
O1 0.00174 0.00674 -0.00480
O2 -0.00094 0.00098 -0.00169
O3 0.00156 -0.00609 -0.00001
O4 -0.00200 0.00109 0.00072
O5 -0.00197 -0.00036 -0.00379
O6 -0.00217 0.00011 -0.00147
O7 -0.00742 0.02414 -0.03158
O8 0.00398 0.00461 0.00123
O9 0.00219 0.00225 -0.00182
O10 0.00335 -0.00643 0.00311
O11 -0.01033 0.01683 0.00422
O12 -0.00014 0.00745 0.00144
O13 -0.00074 0.00187 0.00685
O14 -0.00199 -0.00144 -0.00028
O15 0.12747 -0.48506 -0.15293
O16 0.00350 0.00323 0.00186
O17 -0.01005 -0.00392 -0.00267
O18 -0.00024 -0.00170 -0.00023
O19 -0.01625 -0.01266 0.02621
O20 0.04576 0.04026 0.02776
O21 -0.00745 0.01395 0.00208
O22 0.00695 -0.00348 -0.00614
O23 -0.00070 0.00522 0.00093
O24 -0.00148 0.00366 0.00269
O25 -0.00008 0.00042 0.00276
O26 0.00069 -0.00083 0.00031
O27 0.00259 -0.00575 -0.00327
O28 -0.00008 0.00068 0.00069
O29 -0.00267 -0.00163 -0.00001
O30 -0.00274 -0.00148 -0.00176
O31 -0.00244 0.00130 -0.00125
O32 0.00071 0.00068 0.00243
O33 0.00031 -0.00064 0.00432
O34 -0.00015 -0.00190 -0.00100
O35 0.00059 0.00097 0.00172
O36 0.00020 0.00266 0.00088
K1 -0.00281 -0.00186 0.00038
K2 -0.00238 0.00089 -0.00299
V1 -0.00767 -0.00238 0.01104
V2 0.00584 0.00711 0.00865
V3 0.00160 -0.01408 0.00584
V4 0.00084 -0.01110 -0.00117
V5 -0.14931 0.42142 0.12386
V6 0.00383 0.01181 0.00283
V7 0.00532 -0.00299 -0.00915
V8 0.00151 -0.01892 -0.00635
V9 -0.00135 0.00875 -0.00768
V10 0.00191 0.00391 0.00303
V11 -0.00090 -0.00281 -0.00160
V12 0.00134 0.00004 -0.00670
Ag1 0.00008 -0.00178 0.00061
Ag2 0.00189 0.00296 0.00251
Ag3 0.00129 -0.00070 -0.00188
Ag4 -0.00056 -0.00058 0.00035
Au1 0.00125 -0.00005 0.00008
Au2 -0.00025 -0.00094 -0.00029
Au3 -0.00154 -0.00072 -0.00037
Au4 -0.00120 -0.00064 -0.00105
Tl1 0.00468 -0.00483 0.00804
Tl2 0.00699 0.00176 -0.00548

O15 moved by 0.00056 -0.01499 -0.00001; energy -164522.867685
O1 -0.00150 -0.00623 0.00639
O2 0.00125 -0.00106 0.00039
O3 -0.00176 0.00469 0.00054
O4 0.00187 -0.00103 0.00161
O5 0.00166 -0.00049 0.00365
O6 0.00145 0.00107 0.00033
O7 0.00468 -0.02352 0.03160
O8 0.00234 0.00114 0.00225
O9 -0.00120 -0.00354 0.00159
O10 -0.00416 0.00870 -0.00072
O11 0.01329 -0.02191 -0.00498
O12 0.00003 -0.00803 -0.00136
O13 0.00163 -0.00034 -0.00646
O14 -0.00039 -0.00060 -0.00054
O15 -0.11328 0.45220 0.14035
O16 -0.00301 -0.00272 -0.00150
O17 0.00888 0.00207 0.00351
O18 -0.00005 0.00190 -0.00007
O19 0.01355 0.01363 -0.02758
O20 -0.03863 -0.03550 -0.02524
O21 0.00919 -0.01433 -0.00118
O22 -0.00831 0.00503 0.00477
O23 0.00173 -0.00741 -0.00109
O24 0.00145 -0.00287 -0.00119
O25 0.00149 0.00103 -0.00392
O26 -0.00089 -0.00168 -0.00113
O27 -0.00241 0.00343 0.00261
O28 -0.00302 -0.00032 -0.00169
O29 0.00261 0.00183 -0.00109
O30 0.00142 0.00116 0.00231
O31 0.00117 -0.00050 0.00108
O32 0.00042 0.00058 0.00002
O33 0.00061 0.00024 -0.00341
O34 0.00099 0.00063 0.00043
O35 0.00039 -0.00237 -0.00193
O36 0.00069 -0.00389 -0.00222
K1 0.00163 0.00062 -0.00225
K2 0.00118 -0.00098 0.00259
V1 0.00714 -0.00294 -0.01532
V2 -0.00744 -0.00797 -0.00780
V3 -0.00227 0.01522 -0.00444
V4 -0.00406 0.01544 -0.00003
V5 0.13042 -0.39131 -0.11269
V6 -0.00331 -0.01028 -0.00304
V7 -0.00352 0.00469 0.00916
V8 -0.00204 0.02172 0.00595
V9 0.00102 -0.01075 0.00788
V10 -0.00203 0.00174 -0.00034
V11 -0.00149 0.00399 0.00260
V12 0.00142 0.00027 0.00793
Ag1 0.00001 0.00087 -0.00111
Ag2 -0.00413 -0.00514 -0.00348
Ag3 0.00011 -0.00110 0.00020
Ag4 0.00043 -0.00060 -0.00019
Au1 0.00070 0.00124 -0.00011
Au2 0.00115 0.00105 0.00002
Au3 0.00016 -0.00035 0.00130
Au4 0.00140 0.00034 0.00067
Tl1 -0.00436 0.00519 -0.00881
Tl2 -0.00630 -0.00195 0.00517

O15 moved by -0.00369 -0.00548 0.01347; energy -164522.870802
O1 -0.00002 0.00088 -0.00087
O2 0.00023 -0.00081 -0.00088
O3 0.00009 -0.00298 0.00139
O4 -0.00049 -0.00019 0.00075
O5 -0.00009 -0.00116 0.00215
O6 -0.00081 -0.00026 -0.00060
O7 0.00537 -0.01865 0.00157
O8 0.00223 0.00208 0.00180
O9 0.00064 -0.00166 -0.00009
O10 0.00133 -0.00028 0.00221
O11 0.00138 -0.00125 -0.00130
O12 0.00004 -0.00304 -0.00003
O13 0.00070 0.00038 0.00085
O14 -0.00153 -0.00054 -0.00049
O15 0.01280 0.01055 -0.04142
O16 -0.00049 -0.00010 -0.00017
O17 0.00008 0.00052 -0.00306
O18 -0.00081 0.00053 -0.00077
O19 -0.01110 0.01534 0.01043
O20 0.00403 0.00157 -0.00227
O21 0.00118 -0.00024 -0.00071
O22 -0.00317 0.00061 -0.00035
O23 0.00032 -0.00251 -0.00037
O24 0.00042 0.00100 0.00118
O25 0.00074 0.00074 -0.00053
O26 0.00038 -0.00080 0.00015
O27 -0.00061 0.00005 0.00101
O28 -0.00088 0.00060 -0.00009
O29 -0.00055 0.00003 -0.00038
O30 0.00050 0.00035 0.00141
O31 -0.00143 -0.00101 0.00375
O32 0.00139 0.00117 0.00244
O33 0.00027 0.00021 0.00230
O34 0.00061 0.00013 0.00047
O35 0.00062 0.00050 0.00084
O36 -0.00035 0.00069 0.00073
K1 -0.00030 -0.00027 -0.00040
K2 -0.00082 -0.00042 -0.00048
V1 0.00090 0.00184 -0.00785
V2 -0.00371 0.00171 0.00083
V3 -0.00073 0.00445 0.00360
V4 -0.00132 0.00216 0.00060
V5 -0.01494 -0.00958 0.03695
V6 0.00347 -0.00117 0.00147
V7 0.00067 -0.00243 -0.00097
V8 0.00029 0.00303 0.00014
V9 0.00157 -0.00006 -0.00719
V10 -0.00070 0.00245 -0.00143
V11 -0.00098 -0.00026 -0.00098
V12 0.00069 -0.00129 -0.00124
Ag1 0.00023 0.00007 -0.00027
Ag2 -0.00084 -0.00037 -0.00106
Ag3 0.00054 -0.00123 -0.00191
Ag4 0.00012 -0.00037 -0.00067
Au1 0.00098 0.00044 -0.00001
Au2 0.00071 0.00078 -0.00005
Au3 -0.00043 -0.00096 0.00082
Au4 -0.00026 -0.00061 -0.00009
Tl1 -0.00080 0.00100 -0.00023
Tl2 0.00264 -0.00136 -0.00064

O15 moved by 0.00369 0.00548 -0.01347; energy -164522.870800
O1 0.00024 -0.00045 0.00258
O2 0.00012 0.00074 -0.00037
O3 -0.00032 0.00180 -0.00094
O4 0.00029 0.00024 0.00156
O5 -0.00020 0.00034 -0.00229
O6 0.00013 0.00146 -0.00053
O7 -0.00818 0.01932 -0.00090
O8 0.00410 0.00370 0.00172
O9 0.00033 0.00036 -0.00006
O10 -0.00225 0.00265 0.00011
O11 0.00140 -0.00353 0.00069
O12 -0.00009 0.00241 0.00010
O13 0.00025 0.00117 -0.00068
O14 -0.00084 -0.00147 -0.00033
O15 -0.01285 -0.01012 0.04185
O16 0.00090 0.00055 0.00048
O17 -0.00123 -0.00218 0.00400
O18 0.00051 -0.00031 0.00048
O19 0.00832 -0.01345 -0.01194
O20 0.00112 0.00212 0.00389
O21 0.00087 -0.00073 0.00152
O22 0.00174 0.00095 -0.00099
O23 0.00078 0.00013 0.00018
O24 -0.00042 -0.00026 0.00029
O25 0.00067 0.00071 -0.00061
O26 -0.00061 -0.00171 -0.00098
O27 0.00076 -0.00232 -0.00162
O28 -0.00228 -0.00027 -0.00095
O29 0.00052 0.00020 -0.00073
O30 -0.00181 -0.00065 -0.00086
O31 0.00018 0.00183 -0.00396
O32 -0.00026 0.00009 -0.00001
O33 0.00065 -0.00058 -0.00144
O34 0.00023 -0.00140 -0.00104
O35 0.00036 -0.00196 -0.00110
O36 0.00131 -0.00198 -0.00211
K1 -0.00084 -0.00096 -0.00152
K2 -0.00035 0.00028 0.00015
V1 -0.00131 -0.00738 0.00346
V2 0.00211 -0.00283 -0.00001
V3 0.00000 -0.00310 -0.00250
V4 -0.00184 0.00221 -0.00189
V5 0.01131 0.00483 -0.03943
V6 -0.00290 0.00257 -0.00181
V7 0.00100 0.00405 0.00121
V8 -0.00092 0.00034 -0.00033
V9 -0.00186 -0.00206 0.00743
V10 0.00059 0.00319 0.00413
V11 -0.00144 0.00153 0.00202
V12 0.00209 0.00162 0.00265
Ag1 -0.00015 -0.00095 -0.00024
Ag2 -0.00039 -0.00043 0.00104
Ag3 0.00085 -0.00056 0.00028
Ag4 -0.00026 -0.00082 0.00084
Au1 0.00097 0.00076 -0.00002
Au2 0.00021 -0.00064 -0.00020
Au3 -0.00090 -0.00012 0.00014
Au4 0.00049 0.00034 -0.00029
Tl1 0.00116 -0.00053 -0.00053
Tl2 -0.00208 0.00127 0.00042

O16 moved by 0.01500 0.00000 0.00000; energy -164522.867887
O1 0.00303 -0.00744 0.03292
O2 0.00464 0.00257 0.00251
O3 0.00011 0.00011 0.00055
O4 -0.00558 0.00083 -0.00384
O5 -0.00027 -0.00092 0.00576
O6 -0.00033 0.00066 -0.00063
O7 -0.00118 0.00127 0.00294
O8 0.00297 0.00422 0.00237
O9 -0.00014 -0.00148 0.00459
O10 -0.00041 0.00188 0.00215
O11 0.00134 -0.00457 -0.00102
O12 0.00140 -0.00086 0.00191
O13 0.02253 0.02139 -0.03100
O14 0.00931 0.00094 0.00162
O15 -0.00039 0.00185 -0.00010
O16 -0.42851 -0.08592 -0.09938
O17 0.00131 0.00042 0.00133
O18 0.00025 -0.00060 -0.00053
O19 0.00048 0.00263 -0.00153
O20 0.00650 0.01116 0.00587
O21 0.02272 0.00880 0.00878
O22 -0.00006 0.00118 -0.00100
O23 0.02315 -0.04632 -0.00845
O24 0.00644 -0.00225 -0.00092
O25 0.00255 0.00248 -0.00172
O26 0.00181 0.00161 0.00214
O27 -0.00012 -0.00299 -0.00016
O28 -0.00659 0.00003 -0.00247
O29 0.00270 0.00288 -0.00376
O30 -0.00261 -0.00072 0.00029
O31 0.00099 0.00143 0.00026
O32 0.00052 0.00229 0.00126
O33 0.00278 0.00151 -0.00147
O34 -0.00299 0.02050 0.00874
O35 0.00117 -0.00231 -0.00226
O36 0.00111 -0.00141 -0.00033
K1 0.00057 -0.00026 0.00105
K2 0.00210 0.00210 -0.00121
V1 -0.00139 -0.00453 -0.00491
V2 -0.00021 -0.00170 -0.00359
V3 -0.00831 0.00100 -0.01366
V4 0.00787 0.00879 -0.00684
V5 -0.00549 -0.00728 -0.00394
V6 -0.00164 -0.00076 0.00231
V7 -0.01700 -0.00526 0.00502
V8 0.29767 0.02355 0.05544
V9 -0.00303 -0.00234 0.00073
V10 0.00284 -0.01035 -0.00417
V11 -0.00493 0.00051 -0.00200
V12 0.00087 -0.00443 0.02046
Ag1 -0.00492 0.00134 0.00118
Ag2 -0.00126 0.00015 -0.00046
Ag3 -0.00115 0.00056 -0.00200
Ag4 0.00051 -0.00090 -0.00016
Au1 0.00073 0.00100 -0.00007
Au2 0.00040 0.00060 -0.00125
Au3 0.05769 0.05680 0.03228
Au4 0.00038 0.00030 0.00032
Tl1 0.00576 0.00575 -0.00058
Tl2 0.00129 0.00051 0.00063

O16 moved by -0.01500 0.00000 0.00000; energy -164522.867739
O1 -0.00232 0.00812 -0.03189
O2 -0.00439 -0.00267 -0.00383
O3 -0.00034 -0.00139 -0.00006
O4 0.00553 -0.00081 0.00627
O5 -0.00002 0.00008 -0.00593
O6 -0.00038 0.00053 -0.00050
O7 -0.00150 -0.00097 -0.00229
O8 0.00335 0.00152 0.00113
O9 0.00113 0.00018 -0.00483
O10 -0.00048 0.00043 0.00017
O11 0.00148 -0.00022 0.00040
O12 -0.00150 0.00023 -0.00193
O13 -0.02177 -0.02038 0.03215
O14 -0.01177 -0.00304 -0.00246
O15 0.00150 -0.00459 -0.00065
O16 0.45722 0.08349 0.10411
O17 -0.00256 -0.00210 -0.00044
O18 -0.00056 0.00083 0.00025
O19 -0.00308 -0.00106 -0.00019
O20 -0.00056 -0.00702 -0.00392
O21 -0.02139 -0.00979 -0.00818
O22 -0.00134 0.00037 -0.00034
O23 -0.02269 0.04614 0.00883
O24 -0.00659 0.00304 0.00245
O25 -0.00117 -0.00107 0.00059
O26 -0.00207 -0.00414 -0.00301
O27 0.00029 0.00078 -0.00049
O28 0.00357 0.00032 0.00147
O29 -0.00275 -0.00270 0.00268
O30 0.00128 0.00042 0.00025
O31 -0.00225 -0.00065 -0.00045
O32 0.00063 -0.00105 0.00118
O33 -0.00189 -0.00192 0.00238
O34 0.00383 -0.02147 -0.00912
O35 -0.00019 0.00091 0.00206
O36 -0.00018 0.00015 -0.00105
K1 -0.00161 -0.00109 -0.00318
K2 -0.00327 -0.00238 0.00092
V1 0.00097 -0.00092 0.00057
V2 -0.00137 0.00066 0.00452
V3 0.00769 0.00027 0.01522
V4 -0.01128 -0.00454 0.00561
V5 0.00001 0.00621 0.00270
V6 0.00227 0.00224 -0.00267
V7 0.01901 0.00703 -0.00505
V8 -0.32842 -0.02289 -0.06294
V9 0.00276 0.00025 -0.00051
V10 -0.00301 0.01627 0.00695
V11 0.00258 0.00075 0.00306
V12 0.00184 0.00480 -0.01942
Ag1 0.00519 -0.00232 -0.00169
Ag2 -0.00015 -0.00125 0.00030
Ag3 0.00258 -0.00238 0.00036
Ag4 -0.00065 -0.00029 0.00033
Au1 0.00123 0.00019 0.00005
Au2 0.00052 -0.00047 0.00101
Au3 -0.05653 -0.05406 -0.02921
Au4 -0.00015 -0.00057 -0.00071
Tl1 -0.00557 -0.00541 -0.00016
Tl2 -0.00073 -0.00061 -0.00086

O16 moved by -0.00056 0.01499 0.00001; energy -164522.869882
O1 -0.00103 -0.00192 -0.00440
O2 -0.00092 -0.00061 -0.00100
O3 -0.00021 -0.00026 0.00050
O4 -0.00029 -0.00027 0.00026
O5 -0.00037 -0.00060 0.00156
O6 -0.00062 0.00064 -0.00018
O7 -0.00105 -0.00083 0.00173
O8 0.00381 0.00287 0.00239
O9 0.00045 -0.00053 -0.00109
O10 -0.00042 0.00147 0.00160
O11 0.00122 -0.00258 -0.00079
O12 0.00001 -0.00016 0.00012
O13 0.01240 0.00046 -0.00081
O14 -0.00657 -0.00072 -0.00090
O15 -0.00043 0.00143 0.00016
O16 -0.07196 -0.17072 -0.05640
O17 0.00044 -0.00080 0.00112
O18 -0.00123 0.00114 -0.00014
O19 -0.00059 0.00129 -0.00222
O20 0.01501 0.01276 0.00859
O21 -0.00482 -0.00209 -0.00083
O22 -0.00078 0.00199 -0.00044
O23 -0.02204 -0.00947 -0.00512
O24 0.00179 -0.00190 0.00049
O25 0.00095 0.00104 -0.00209
O26 -0.00098 -0.00064 -0.00125
O27 -0.00056 -0.00008 0.00015
O28 -0.00205 0.00003 -0.00128
O29 0.00043 0.00112 -0.00164
O30 -0.00159 -0.00034 -0.00012
O31 -0.00020 0.00082 0.00009
O32 0.00175 0.00137 0.00101
O33 0.00113 0.00017 -0.00037
O34 0.00362 -0.00016 0.00413
O35 0.00050 -0.00089 -0.00043
O36 0.00053 -0.00076 -0.00089
K1 -0.00060 0.00120 -0.00091
K2 -0.00020 0.00446 -0.00088
V1 -0.00063 -0.00302 -0.00352
V2 -0.00030 -0.00018 -0.00118
V3 0.00073 0.00023 0.00323
V4 -0.00168 0.00210 0.00164
V5 -0.00912 -0.00377 -0.00376
V6 0.00154 -0.00143 0.00036
V7 0.00360 0.00424 -0.00171
V8 0.00201 0.04995 0.00424
V9 -0.00108 -0.00317 0.00050
V10 0.00396 -0.00303 0.00005
V11 -0.00065 0.00054 0.00186
V12 0.00109 -0.00065 0.00503
Ag1 0.00069 -0.00045 0.00009
Ag2 -0.00075 -0.00078 -0.00009
Ag3 0.00056 -0.00027 -0.00091
Ag4 -0.00001 -0.00071 0.00005
Au1 0.00111 0.00047 0.00029
Au2 0.00076 0.00092 -0.00152
Au3 0.07346 0.12182 0.05647
Au4 0.00023 -0.00006 0.00008
Tl1 -0.00054 -0.00029 -0.00071
Tl2 0.00048 -0.00037 -0.00021

O16 moved by 0.00056 -0.01499 -0.00001; energy -164522.869898
O1 0.00132 0.00230 0.00629
O2 0.00129 0.00054 -0.00024
O3 -0.00002 -0.00101 -0.00001
O4 0.00013 0.00034 0.00206
O5 0.00007 -0.00023 -0.00171
O6 -0.00008 0.00055 -0.00097
O7 -0.00165 0.00119 -0.00110
O8 0.00250 0.00290 0.00110
O9 0.00053 -0.00078 0.00095
O10 -0.00048 0.00086 0.00073
O11 0.00161 -0.00231 0.00014
O12 -0.00007 -0.00047 -0.00008
O13 -0.01148 0.00115 0.00111
O14 0.00430 -0.00126 0.00009
O15 0.00155 -0.00421 -0.00093
O16 0.06421 0.16615 0.05232
O17 -0.00171 -0.00085 -0.00023
O18 0.00097 -0.00093 -0.00015
O19 -0.00204 0.00030 0.00056
O20 -0.00959 -0.00899 -0.00692
O21 0.00706 0.00157 0.00188
O22 -0.00062 -0.00046 -0.00091
O23 0.02264 0.00752 0.00522
O24 -0.00183 0.00268 0.00101
O25 0.00046 0.00041 0.00097
O26 0.00078 -0.00187 0.00044
O27 0.00074 -0.00222 -0.00081
O28 -0.00109 0.00032 0.00027
O29 -0.00047 -0.00091 0.00055
O30 0.00028 -0.00005 0.00067
O31 -0.00104 0.00000 -0.00027
O32 -0.00065 -0.00012 0.00143
O33 -0.00021 -0.00055 0.00124
O34 -0.00245 -0.00102 -0.00444
O35 0.00048 -0.00054 0.00019
O36 0.00040 -0.00052 -0.00049
K1 -0.00051 -0.00249 -0.00110
K2 -0.00094 -0.00521 0.00077
V1 0.00020 -0.00246 -0.00083
V2 -0.00127 -0.00090 0.00208
V3 -0.00149 0.00113 -0.00211
V4 -0.00150 0.00233 -0.00297
V5 0.00390 0.00269 0.00257
V6 -0.00098 0.00290 -0.00072
V7 -0.00198 -0.00266 0.00192
V8 0.00057 -0.04704 -0.00455
V9 0.00080 0.00110 -0.00027
V10 -0.00401 0.00870 0.00264
V11 -0.00179 0.00070 -0.00085
V12 0.00168 0.00097 -0.00368
Ag1 -0.00057 -0.00044 -0.00060
Ag2 -0.00065 -0.00029 -0.00007
Ag3 0.00084 -0.00153 -0.00072
Ag4 -0.00012 -0.00048 0.00011
Au1 0.00084 0.00074 -0.00033
Au2 0.00017 -0.00076 0.00125
Au3 -0.06997 -0.11742 -0.05200
Au4 0.00001 -0.00021 -0.00046
Tl1 0.00083 0.00083 -0.00008
Tl2 0.00009 0.00029 0.00000

O16 moved by -0.00369 -0.00548 0.01347; energy -164522.870656
O1 0.01636 0.00023 0.01302
O2 0.00025 0.00050 0.00021
O3 -0.00014 -0.00027 0.00041
O4 0.00107 -0.00102 0.00394
O5 0.00024 -0.00035 -0.00046
O6 -0.00095 0.00088 -0.00024
O7 -0.00124 0.00054 0.00011
O8 0.00395 0.00320 0.00271
O9 0.00098 -0.00104 0.00197
O10 -0.00045 0.00192 0.00119
O11 0.00164 -0.00329 -0.00015
O12 0.00009 -0.00058 -0.00036
O13 -0.02148 -0.00752 0.00700
O14 -0.00205 -0.00168 -0.00171
O15 0.00062 -0.00175 -0.00051
O16 0.04820 0.03204 -0.04447
O17 -0.00084 -0.00079 0.00017
O18 -0.00002 0.00022 -0.00058
O19 -0.00145 0.00036 -0.00129
O20 0.00290 0.00210 -0.00109
O21 -0.00177 -0.00085 -0.00219
O22 -0.00076 -0.00008 -0.00115
O23 0.00004 0.00467 -0.00516
O24 -0.00068 0.00101 0.00065
O25 -0.00036 -0.00081 0.00389
O26 0.00044 -0.00158 0.00019
O27 0.00034 -0.00144 -0.00061
O28 -0.00035 -0.00021 0.00053
O29 -0.00019 0.00011 -0.00124
O30 -0.00004 -0.00062 0.00016
O31 -0.00078 0.00003 0.00047
O32 -0.00034 -0.00018 0.00130
O33 -0.00115 -0.00125 0.00210
O34 0.00314 0.00264 -0.01019
O35 0.00021 -0.00025 0.00068
O36 0.00046 -0.00065 -0.00045
K1 -0.00177 0.00013 0.00222
K2 -0.00112 -0.00459 0.00223
V1 -0.00076 -0.00326 -0.00300
V2 -0.00023 -0.00174 0.00052
V3 -0.00372 -0.00148 0.00102
V4 -0.00223 0.00469 -0.00778
V5 -0.00266 -0.00016 0.00057
V6 0.00013 0.00166 0.00113
V7 0.00478 0.00177 0.00193
V8 -0.03109 -0.01315 0.02464
V9 0.00069 0.00006 0.00025
V10 -0.00116 0.00412 0.00189
V11 -0.00136 0.00119 -0.00163
V12 0.00289 0.00341 -0.01036
Ag1 0.00030 -0.00074 -0.00021
Ag2 -0.00081 -0.00042 -0.00025
Ag3 0.00111 -0.00109 -0.00065
Ag4 -0.00003 -0.00046 -0.00027
Au1 0.00098 0.00108 -0.00081
Au2 0.00094 0.00010 0.00141
Au3 -0.01058 -0.01565 0.01810
Au4 -0.00043 -0.00059 0.00053
Tl1 -0.00005 0.00105 0.00024
Tl2 0.00024 -0.00016 -0.00058

O16 moved by 0.00369 0.00548 -0.01347; energy -164522.870654
O1 -0.01633 0.00014 -0.01129
O2 0.00013 -0.00056 -0.00145
O3 -0.00009 -0.00100 0.00008
O4 -0.00129 0.00112 -0.00173
O5 -0.00054 -0.00048 0.00036
O6 0.00024 0.00031 -0.00090
O7 -0.00146 -0.00020 0.00057
O8 0.00235 0.00256 0.00078
O9 -0.00001 -0.00027 -0.00211
O10 -0.00044 0.00041 0.00114
O11 0.00118 -0.00157 -0.00048
O12 -0.00015 -0.00005 0.00042
O13 0.02210 0.00901 -0.00690
O14 -0.00026 -0.00031 0.00090
O15 0.00049 -0.00099 -0.00024
O16 -0.04910 -0.03058 0.04534
O17 -0.00040 -0.00086 0.00075
O18 -0.00027 -0.00003 0.00029
O19 -0.00116 0.00124 -0.00040
O20 0.00280 0.00199 0.00298
O21 0.00398 0.00026 0.00321
O22 -0.00064 0.00162 -0.00020
O23 0.00113 -0.00716 0.00496
O24 0.00064 -0.00022 0.00083
O25 0.00178 0.00226 -0.00506
O26 -0.00064 -0.00092 -0.00099
O27 -0.00016 -0.00087 -0.00005
O28 -0.00283 0.00056 -0.00157
O29 0.00018 0.00013 0.00012
O30 -0.00132 0.00029 0.00038
O31 -0.00044 0.00078 -0.00066
O32 0.00144 0.00144 0.00112
O33 0.00207 0.00088 -0.00124
O34 -0.00210 -0.00364 0.00980
O35 0.00078 -0.00119 -0.00095
O36 0.00048 -0.00062 -0.00093
K1 0.00072 -0.00150 -0.00429
K2 -0.00001 0.00416 -0.00252
V1 0.00033 -0.00222 -0.00136
V2 -0.00135 0.00066 0.00034
V3 0.00296 0.00281 0.00007
V4 -0.00088 -0.00027 0.00647
V5 -0.00266 -0.00097 -0.00182
V6 0.00044 -0.00021 -0.00147
V7 -0.00314 -0.00018 -0.00169
V8 0.03278 0.01673 -0.02487
V9 -0.00100 -0.00212 0.00001
V10 0.00107 0.00144 0.00077
V11 -0.00108 0.00006 0.00265
V12 -0.00012 -0.00311 0.01180
Ag1 -0.00025 -0.00015 -0.00029
Ag2 -0.00061 -0.00065 0.00008
Ag3 0.00026 -0.00070 -0.00100
Ag4 -0.00010 -0.00073 0.00044
Au1 0.00096 0.00013 0.00077
Au2 -0.00003 0.00002 -0.00167
Au3 0.00807 0.01345 -0.01775
Au4 0.00066 0.00032 -0.00090
Tl1 0.00045 -0.00057 -0.00101
Tl2 0.00034 0.00007 0.00036

O17 moved by 0.01500 0.00000 0.00000; energy -164522.870134
O1 0.00049 0.00254 -0.00024
O2 -0.00189 -0.00139 -0.00028
O3 0.00112 -0.00345 -0.00069
O4 0.00220 0.00032 0.00239
O5 -0.00127 -0.00064 -0.00114
O6 -0.00435 -0.00301 0.01871
O7 0.03291 0.02895 -0.03659
O8 0.00512 0.00407 0.00184
O9 0.00048 0.00115 -0.00107
O10 -0.00321 -0.00373 -0.00466
O11 0.00211 -0.00263 -0.00035
O12 -0.00107 0.00220 0.00074
O13 -0.00069 0.00098 0.00209
O14 -0.00581 -0.00883 -0.01236
O15 0.00975 -0.01069 -0.00090
O16 0.00218 0.00141 0.00092
O17 -0.13307 -0.04089 0.05269
O18 0.01904 0.01102 -0.01510
O19 -0.00530 -0.00535 0.02746
O20 0.01895 0.02220 0.01261
O21 0.00064 0.00660 0.00545
O22 -0.00805 0.01639 0.00086
O23 -0.00019 0.00090 0.00031
O24 -0.00047 -0.00052 0.00090
O25 0.00049 0.00089 -0.00055
O26 -0.00091 -0.00224 -0.00194
O27 -0.00002 -0.00288 -0.00113
O28 -0.00150 -0.00011 -0.00018
O29 -0.00383 0.00508 -0.02734
O30 0.00107 0.00001 -0.00022
O31 -0.00302 0.00262 -0.00514
O32 0.00024 -0.00028 0.00110
O33 -0.00016 0.00028 -0.00013
O34 0.00051 0.00110 -0.00117
O35 0.00048 -0.00023 0.00052
O36 0.00056 -0.00119 -0.00108
K1 -0.00480 0.00302 -0.00097
K2 -0.00234 0.00083 -0.00034
V1 -0.00344 -0.00478 0.01047
V2 0.04042 0.00001 -0.00515
V3 0.00305 -0.00567 0.00154
V4 -0.00445 0.00073 -0.00060
V5 -0.01862 -0.02570 -0.02196
V6 0.05721 0.01108 0.00053
V7 0.01132 0.00302 -0.00148
V8 0.00091 -0.00508 -0.00326
V9 0.00578 0.00437 -0.00247
V10 -0.00538 -0.00228 0.01074
V11 -0.00027 0.00084 0.00250
V12 0.00199 0.00012 -0.00047
Ag1 0.00082 -0.00092 0.00009
Ag2 0.00108 0.00156 0.00003
Ag3 0.00069 -0.00060 -0.00007
Ag4 -0.00148 0.00020 -0.00003
Au1 0.00092 0.00071 -0.00015
Au2 -0.00051 -0.00159 -0.00093
Au3 -0.00105 -0.00090 0.00008
Au4 0.00047 0.00078 -0.00114
Tl1 -0.00213 0.00010 -0.00108
Tl2 -0.00373 -0.00050 -0.00221

O17 moved by -0.01500 0.00000 0.00000; energy -164522.870168
O1 -0.00028 -0.00204 0.00187
O2 0.00220 0.00117 -0.00097
O3 -0.00136 0.00215 0.00117
O4 -0.00237 -0.00026 -0.00007
O5 0.00063 -0.00051 0.00140
O6 0.00350 0.00430 -0.02007
O7 -0.03505 -0.02788 0.03646
O8 0.00118 0.00167 0.00164
O9 0.00050 -0.00246 0.00088
O10 0.00219 0.00631 0.00728
O11 0.00073 -0.00223 -0.00030
O12 0.00100 -0.00283 -0.00070
O13 0.00161 0.00056 -0.00179
O14 0.00349 0.00684 0.01155
O15 -0.00831 0.00758 0.00011
O16 -0.00170 -0.00089 -0.00057
O17 0.12887 0.03958 -0.05439
O18 -0.02018 -0.01119 0.01535
O19 0.00245 0.00698 -0.02918
O20 -0.01277 -0.01752 -0.01043
O21 0.00121 -0.00722 -0.00458
O22 0.00683 -0.01483 -0.00235
O23 0.00124 -0.00320 -0.00047
O24 0.00044 0.00129 0.00059
O25 0.00092 0.00056 -0.00061
O26 0.00068 -0.00029 0.00113
O27 0.00019 0.00061 0.00049
O28 -0.00161 0.00046 -0.00082
O29 0.00372 -0.00498 0.02662
O30 -0.00236 -0.00035 0.00080
O31 0.00174 -0.00182 0.00497
O32 0.00087 0.00154 0.00133
O33 0.00108 -0.00067 0.00103
O34 0.00031 -0.00237 0.00062
O35 0.00050 -0.00122 -0.00077
O36 0.00037 -0.00007 -0.00029
K1 0.00352 -0.00425 -0.00088
K2 0.00115 -0.00096 -0.00008
V1 0.00312 -0.00067 -0.01473
V2 -0.04117 -0.00076 0.00635
V3 -0.00366 0.00701 -0.00020
V4 0.00126 0.00363 -0.00062
V5 0.01571 0.02395 0.02125
V6 -0.05676 -0.01031 0.00033
V7 -0.00958 -0.00134 0.00160
V8 -0.00145 0.00810 0.00291
V9 -0.00610 -0.00648 0.00268
V10 0.00528 0.00804 -0.00838
V11 -0.00213 0.00042 -0.00147
V12 0.00076 0.00022 0.00178
Ag1 -0.00074 0.00003 -0.00060
Ag2 -0.00244 -0.00262 -0.00017
Ag3 0.00072 -0.00120 -0.00159
Ag4 0.00134 -0.00139 0.00019
Au1 0.00101 0.00050 0.00011
Au2 0.00145 0.00174 0.00066
Au3 -0.00031 -0.00020 0.00086
Au4 -0.00025 -0.00107 0.00073
Tl1 0.00250 0.00042 0.00028
Tl2 0.00429 0.00044 0.00208

O17 moved by -0.00056 0.01499 0.00001; energy -164522.870114
O1 0.00182 0.00127 0.00073
O2 0.00262 0.01453 -0.00608
O3 0.00097 -0.00271 -0.00001
O4 0.00221 0.00113 0.00295
O5 0.00515 0.00551 -0.01015
O6 -0.00873 -0.00075 -0.00822
O7 0.02477 0.00694 -0.01695
O8 0.00350 0.00381 0.00136
O9 0.00202 0.00068 -0.00152
O10 -0.00089 -0.00504 0.01563
O11 0.00156 -0.00220 -0.00009
O12 -0.00109 0.00409 0.00177
O13 0.00070 0.00037 0.00040
O14 -0.00307 -0.00169 0.00700
O15 -0.00465 -0.00420 -0.00149
O16 0.00142 0.00027 0.00055
O17 -0.03535 -0.13634 0.07876
O18 0.01531 -0.00310 0.00013
O19 -0.00793 -0.00553 -0.01039
O20 0.00337 0.00159 0.00166
O21 0.00585 0.00747 0.00684
O22 0.00147 0.04192 -0.00861
O23 0.00091 -0.00001 0.00016
O24 -0.00061 0.00100 0.00102
O25 0.00095 0.00078 -0.00014
O26 -0.00030 -0.00176 -0.00196
O27 -0.00033 -0.00175 -0.00145
O28 -0.00269 0.00003 -0.00105
O29 -0.00229 0.00582 -0.02699
O30 0.00063 0.00026 -0.00135
O31 -0.00066 0.00281 -0.00677
O32 -0.00092 -0.00086 -0.00050
O33 0.00092 -0.00137 0.00031
O34 0.00099 0.00028 -0.00217
O35 0.00061 -0.00038 0.00041
O36 0.00072 -0.00118 -0.00097
K1 0.00244 -0.00085 -0.00235
K2 -0.00091 0.00081 0.00057
V1 -0.00227 -0.00420 0.00554
V2 -0.00794 0.02417 -0.00028
V3 -0.00697 -0.00787 -0.00046
V4 -0.00442 0.00078 -0.00137
V5 -0.01181 0.01978 -0.00791
V6 0.02317 0.04663 -0.02045
V7 0.00092 0.00313 -0.00414
V8 -0.00335 0.00134 -0.00170
V9 0.00383 0.00000 0.00643
V10 -0.00617 -0.00266 0.01702
V11 -0.00122 0.00063 0.00213
V12 0.00198 0.00081 0.00106
Ag1 0.00106 -0.00232 0.00054
Ag2 0.00224 -0.00377 -0.00242
Ag3 0.00106 -0.00103 -0.00069
Ag4 0.00024 -0.00130 0.00125
Au1 0.00266 -0.00015 0.00129
Au2 -0.00136 -0.00395 -0.00347
Au3 -0.00061 -0.00072 0.00001
Au4 0.00029 -0.00075 -0.00053
Tl1 -0.00094 -0.00092 -0.00015
Tl2 -0.00086 0.00073 -0.00270

O17 moved by 0.00056 -0.01499 -0.00001; energy -164522.870132
O1 -0.00158 -0.00082 0.00095
O2 -0.00233 -0.01428 0.00461
O3 -0.00120 0.00145 0.00050
O4 -0.00243 -0.00109 -0.00068
O5 -0.00565 -0.00648 0.01025
O6 0.00805 0.00192 0.00712
O7 -0.02734 -0.00683 0.01758
O8 0.00280 0.00193 0.00212
O9 -0.00103 -0.00200 0.00132
O10 0.00002 0.00742 -0.01337
O11 0.00127 -0.00263 -0.00054
O12 0.00104 -0.00473 -0.00172
O13 0.00024 0.00117 -0.00015
O14 0.00069 -0.00037 -0.00783
O15 0.00586 0.00147 0.00075
O16 -0.00096 0.00020 -0.00022
O17 0.03521 0.13590 -0.08077
O18 -0.01589 0.00344 -0.00051
O19 0.00523 0.00729 0.00833
O20 0.00216 0.00228 0.00012
O21 -0.00379 -0.00797 -0.00580
O22 -0.00302 -0.04185 0.00760
O23 0.00018 -0.00233 -0.00033
O24 0.00059 -0.00024 0.00048
O25 0.00047 0.00068 -0.00103
O26 0.00009 -0.00076 0.00114
O27 0.00050 -0.00051 0.00081
O28 -0.00045 0.00033 0.00002
O29 0.00225 -0.00573 0.02618
O30 -0.00195 -0.00059 0.00191
O31 -0.00059 -0.00202 0.00660
O32 0.00204 0.00213 0.00293
O33 0.00001 0.00097 0.00057
O34 -0.00017 -0.00157 0.00162
O35 0.00038 -0.00106 -0.00066
O36 0.00022 -0.00008 -0.00040
K1 -0.00362 -0.00036 0.00046
K2 -0.00026 -0.00094 -0.00094
V1 0.00193 -0.00126 -0.00992
V2 0.00663 -0.02529 0.00145
V3 0.00621 0.00925 0.00177
V4 0.00127 0.00359 0.00015
V5 0.00679 -0.02058 0.00686
V6 -0.02382 -0.04557 0.02226
V7 0.00085 -0.00139 0.00426
V8 0.00267 0.00189 0.00141
V9 -0.00417 -0.00214 -0.00617
V10 0.00607 0.00837 -0.01452
V11 -0.00119 0.00062 -0.00109
V12 0.00078 -0.00048 0.00030
Ag1 -0.00101 0.00145 -0.00108
Ag2 -0.00366 0.00265 0.00230
Ag3 0.00033 -0.00076 -0.00095
Ag4 -0.00037 0.00011 -0.00108
Au1 -0.00069 0.00135 -0.00129
Au2 0.00233 0.00416 0.00334
Au3 -0.00073 -0.00037 0.00095
Au4 -0.00005 0.00048 0.00016
Tl1 0.00132 0.00140 -0.00063
Tl2 0.00145 -0.00082 0.00252

O17 moved by -0.00369 -0.00548 0.01347; energy -164522.868330
O1 -0.00149 -0.00076 -0.00146
O2 -0.00463 -0.01531 -0.00099
O3 -0.00296 0.00219 0.00031
O4 -0.00442 -0.00119 -0.00227
O5 -0.02853 -0.02800 0.04317
O6 0.03122 -0.00514 0.01617
O7 -0.04999 -0.02514 0.02190
O8 0.00198 -0.00061 0.00066
O9 -0.00042 -0.00355 -0.00007
O10 -0.01129 0.03908 0.02663
O11 0.00143 -0.00170 -0.00089
O12 0.00153 -0.00688 -0.00352
O13 0.00199 0.00106 0.00392
O14 0.00462 0.01558 0.01989
O15 0.00145 -0.00054 -0.00404
O16 0.00004 0.00054 -0.00001
O17 0.09630 0.13530 -0.33579
O18 -0.03715 -0.00121 -0.00144
O19 0.02649 -0.00319 0.04452
O20 0.00089 0.00227 -0.00125
O21 0.00260 0.00221 -0.00696
O22 0.00580 -0.05050 -0.00775
O23 0.00078 -0.00321 -0.00043
O24 -0.00005 0.00589 0.00245
O25 0.00085 0.00046 -0.00104
O26 0.00030 -0.00152 0.00326
O27 0.00105 -0.00106 0.00197
O28 0.00347 0.00164 0.00193
O29 0.00237 -0.01339 0.05769
O30 -0.00297 -0.00209 0.00573
O31 -0.00486 -0.00676 0.01764
O32 0.00470 0.00373 0.00626
O33 0.00056 -0.00037 0.00698
O34 -0.00167 -0.00102 0.00581
O35 0.00046 -0.00060 -0.00034
O36 -0.00147 0.00289 0.00096
K1 -0.00066 -0.00280 0.00415
K2 0.00082 -0.00136 -0.00286
V1 0.00901 0.00325 -0.01466
V2 0.01302 -0.00721 0.07498
V3 0.00600 0.01032 0.01308
V4 0.00306 0.00423 0.00259
V5 -0.00944 -0.01157 0.03067
V6 -0.05110 -0.04259 0.04791
V7 -0.01385 -0.01222 -0.00535
V8 -0.00107 0.00229 0.00202
V9 -0.00607 0.00267 -0.02178
V10 0.01429 0.01899 -0.04575
V11 0.00052 -0.00030 -0.00499
V12 -0.00387 -0.00142 -0.00588
Ag1 -0.00094 0.00130 -0.00139
Ag2 -0.00180 -0.00160 0.00465
Ag3 0.00238 -0.00197 -0.00352
Ag4 -0.00104 0.00153 -0.00243
Au1 -0.00056 0.00095 -0.00057
Au2 0.00297 0.00503 0.00500
Au3 -0.00097 -0.00141 0.00103
Au4 -0.00218 -0.00499 -0.00142
Tl1 0.00204 0.00240 -0.00106
Tl2 0.00042 -0.00261 0.00600

O17 moved by 0.00369 0.00548 -0.01347; energy -164522.868300
O1 0.00169 0.00114 0.00322
O2 0.00495 0.01523 -0.00014
O3 0.00273 -0.00342 0.00021
O4 0.00417 0.00121 0.00454
O5 0.02865 0.02754 -0.04393
O6 -0.03341 0.00656 -0.01750
O7 0.04828 0.02573 -0.02095
O8 0.00434 0.00641 0.00287
O9 0.00135 0.00219 -0.00001
O10 0.01071 -0.03802 -0.02442
O11 0.00136 -0.00314 0.00026
O12 -0.00156 0.00618 0.00358
O13 -0.00104 0.00049 -0.00383
O14 -0.00705 -0.01738 -0.02069
O15 -0.00070 -0.00192 0.00332
O16 0.00033 -0.00011 0.00030
O17 -0.09389 -0.13248 0.34053
O18 0.03539 0.00162 0.00069
O19 -0.02829 0.00499 -0.04602
O20 0.00425 0.00110 0.00273
O21 -0.00082 -0.00328 0.00767
O22 -0.00673 0.05088 0.00572
O23 0.00032 0.00080 0.00024
O24 0.00007 -0.00519 -0.00100
O25 0.00056 0.00100 -0.00010
O26 -0.00050 -0.00094 -0.00405
O27 -0.00087 -0.00120 -0.00264
O28 -0.00669 -0.00131 -0.00300
O29 -0.00237 0.01337 -0.05798
O30 0.00157 0.00178 -0.00523
O31 0.00367 0.00759 -0.01782
O32 -0.00354 -0.00245 -0.00378
O33 0.00035 0.00001 -0.00622
O34 0.00254 -0.00042 -0.00644
O35 0.00051 -0.00086 0.00006
O36 0.00243 -0.00419 -0.00234
K1 -0.00064 0.00160 -0.00610
K2 -0.00196 0.00119 0.00252
V1 -0.00942 -0.00872 0.01008
V2 -0.01392 0.00918 -0.08886
V3 -0.00660 -0.00866 -0.01204
V4 -0.00616 0.00016 -0.00390
V5 0.00660 0.01141 -0.03087
V6 0.04571 0.03711 -0.03747
V7 0.01556 0.01403 0.00590
V8 0.00049 0.00112 -0.00218
V9 0.00566 -0.00491 0.02217
V10 -0.01439 -0.01328 0.04849
V11 -0.00298 0.00155 0.00600
V12 0.00671 0.00174 0.00738
Ag1 0.00096 -0.00213 0.00086
Ag2 0.00031 0.00043 -0.00488
Ag3 -0.00106 0.00020 0.00191
Ag4 0.00101 -0.00282 0.00263
Au1 0.00248 0.00027 0.00050
Au2 -0.00198 -0.00481 -0.00514
Au3 -0.00035 0.00037 -0.00006
Au4 0.00248 0.00479 0.00108
Tl1 -0.00157 -0.00190 0.00033
Tl2 0.00027 0.00257 -0.00619

O18 moved by 0.01500 0.00000 0.00000; energy -164522.866806
O1 0.00108 0.00016 0.00228
O2 -0.00054 0.00049 -0.00056
O3 0.00196 -0.00350 0.00091
O4 -0.00158 -0.00137 0.00106
O5 0.00180 0.00066 -0.00001
O6 -0.00506 0.00037 -0.00099
O7 0.00051 0.00117 -0.00081
O8 0.00422 0.00294 0.00343
O9 0.00112 -0.00032 -0.00004
O10 -0.00067 -0.00113 -0.00051
O11 0.00188 -0.00023 0.00037
O12 0.00079 -0.00213 -0.00041
O13 0.00148 0.00175 0.00026
O14 -0.00266 0.00597 0.00338
O15 0.00311 -0.00139 -0.00042
O16 0.00065 -0.00085 -0.00003
O17 0.01900 0.01570 -0.02821
O18 -0.58433 0.04435 -0.09944
O19 0.02067 0.00914 0.00597
O20 0.01850 0.00400 0.00411
O21 0.00215 0.00045 0.00146
O22 0.01157 -0.04721 -0.01538
O23 0.00257 0.00357 -0.00005
O24 0.00020 0.00080 0.00113
O25 0.00157 0.00161 -0.00068
O26 -0.00090 0.00010 0.00015
O27 0.00333 -0.00284 -0.00084
O28 -0.00219 0.00039 -0.00156
O29 -0.00513 -0.00960 0.03111
O30 -0.00532 0.00114 -0.00316
O31 -0.00111 -0.00035 0.00330
O32 0.00428 0.00315 0.00362
O33 0.00123 0.00098 0.00129
O34 -0.00069 -0.00277 -0.00050
O35 0.00097 0.00430 0.00491
O36 0.00045 -0.00033 -0.00079
K1 0.00076 0.00470 -0.00366
K2 -0.00185 0.00198 0.00543
V1 -0.00274 -0.00094 -0.00369
V2 0.00050 -0.00242 0.01415
V3 -0.00189 0.00130 0.00036
V4 -0.00039 0.00019 -0.00136
V5 -0.02217 -0.00852 0.00260
V6 0.54087 -0.02157 0.09981
V7 0.00188 -0.00212 -0.00131
V8 -0.00200 -0.00014 -0.00189
V9 -0.00593 0.00142 -0.01050
V10 0.00997 0.00712 -0.00442
V11 -0.00196 -0.00035 0.00016
V12 0.00125 -0.00477 -0.00031
Ag1 -0.00092 0.00096 -0.00098
Ag2 -0.00270 -0.00008 0.00107
Ag3 0.00015 -0.00079 -0.00102
Ag4 -0.00017 -0.00041 -0.00003
Au1 0.00124 0.00027 0.00035
Au2 0.00298 0.00499 -0.00001
Au3 0.00020 -0.00009 0.00128
Au4 0.00098 0.00055 -0.00033
Tl1 -0.00775 -0.00728 0.00249
Tl2 -0.00523 -0.00316 -0.01251

O18 moved by -0.01500 0.00000 0.00000; energy -164522.867030
O1 -0.00085 0.00031 -0.00061
O2 0.00085 -0.00056 -0.00071
O3 -0.00215 0.00219 -0.00040
O4 0.00134 0.00134 0.00124
O5 -0.00207 -0.00146 -0.00015
O6 0.00426 0.00083 -0.00014
O7 -0.00320 -0.00081 0.00141
O8 0.00211 0.00282 0.00009
O9 -0.00014 -0.00097 -0.00014
O10 -0.00022 0.00346 0.00283
O11 0.00097 -0.00458 -0.00100
O12 -0.00086 0.00150 0.00047
O13 -0.00059 -0.00020 -0.00001
O14 -0.00022 -0.00830 -0.00442
O15 -0.00200 -0.00139 -0.00035
O16 -0.00017 0.00132 0.00035
O17 -0.02021 -0.01702 0.02851
O18 0.54008 -0.04048 0.08908
O19 -0.02279 -0.00729 -0.00741
O20 -0.01284 0.00010 -0.00224
O21 -0.00030 -0.00115 -0.00053
O22 -0.01310 0.04754 0.01356
O23 -0.00151 -0.00591 -0.00012
O24 -0.00020 -0.00010 0.00034
O25 -0.00016 -0.00016 -0.00047
O26 0.00067 -0.00260 -0.00098
O27 -0.00314 0.00054 0.00018
O28 -0.00096 -0.00005 0.00053
O29 0.00452 0.00965 -0.03172
O30 0.00396 -0.00144 0.00368
O31 -0.00014 0.00115 -0.00346
O32 -0.00313 -0.00188 -0.00117
O33 -0.00032 -0.00133 -0.00046
O34 0.00153 0.00146 -0.00008
O35 -0.00001 -0.00570 -0.00512
O36 0.00049 -0.00095 -0.00059
K1 -0.00200 -0.00578 0.00168
K2 0.00054 -0.00203 -0.00565
V1 0.00228 -0.00452 -0.00064
V2 -0.00197 0.00133 -0.01317
V3 0.00120 -0.00001 0.00089
V4 -0.00279 0.00416 0.00011
V5 0.01677 0.00736 -0.00369
V6 -0.49563 0.01981 -0.08978
V7 0.00016 0.00386 0.00151
V8 0.00137 0.00328 0.00158
V9 0.00564 -0.00342 0.01057
V10 -0.00999 -0.00145 0.00712
V11 -0.00046 0.00159 0.00089
V12 0.00155 0.00505 0.00167
Ag1 0.00100 -0.00182 0.00046
Ag2 0.00126 -0.00097 -0.00120
Ag3 0.00123 -0.00099 -0.00062
Ag4 0.00003 -0.00078 0.00019
Au1 0.00071 0.00094 -0.00039
Au2 -0.00198 -0.00464 -0.00020
Au3 -0.00155 -0.00098 -0.00032
Au4 -0.00076 -0.00081 -0.00004
Tl1 0.00814 0.00787 -0.00330
Tl2 0.00572 0.00310 0.01234

O18 moved by -0.00056 0.01499 0.00001; energy -164522.870506
O1 -0.00002 0.00067 0.00056
O2 0.00095 0.00053 -0.00107
O3 0.00061 -0.00163 0.00035
O4 -0.00085 0.00003 0.00051
O5 -0.00008 -0.00008 -0.00187
O6 0.00033 0.00011 -0.00128
O7 -0.00098 0.00052 -0.00039
O8 0.00182 0.00269 0.00034
O9 0.00059 -0.00073 -0.00009
O10 -0.00051 0.00070 0.00095
O11 0.00106 -0.00213 0.00009
O12 -0.00063 0.00105 0.00035
O13 0.00171 0.00073 0.00079
O14 0.01915 0.01723 0.01419
O15 0.00063 -0.00317 -0.00058
O16 -0.00050 0.00129 0.00053
O17 0.00970 -0.00439 0.00191
O18 0.06485 -0.08176 0.00055
O19 -0.01009 -0.00315 -0.00288
O20 -0.00381 0.00184 0.00048
O21 0.00208 0.00050 -0.00173
O22 -0.02535 0.00650 -0.00113
O23 0.00081 0.00170 -0.00001
O24 -0.00072 0.00319 0.00172
O25 0.00076 0.00061 -0.00031
O26 0.00022 -0.00171 -0.00009
O27 0.00093 -0.00178 -0.00114
O28 -0.00142 -0.00004 0.00010
O29 -0.00343 -0.00137 -0.00919
O30 -0.00064 -0.00074 0.00023
O31 -0.00039 0.00066 -0.00158
O32 -0.00076 -0.00033 0.00021
O33 0.00095 -0.00150 0.00224
O34 0.00020 -0.00017 -0.00050
O35 0.00062 -0.00007 0.00055
O36 0.00038 -0.00062 -0.00050
K1 -0.00012 0.00441 -0.00157
K2 0.00007 0.00114 -0.00123
V1 0.00080 -0.00213 -0.00020
V2 -0.00185 -0.00056 0.00372
V3 -0.00066 -0.00136 0.00142
V4 -0.00066 0.00124 -0.00026
V5 0.00104 0.00297 -0.00336
V6 -0.04896 0.05590 -0.00637
V7 -0.00864 -0.00214 -0.00357
V8 0.00087 -0.00081 -0.00043
V9 0.00101 -0.00095 0.00388
V10 -0.00086 0.00297 0.00471
V11 -0.00115 0.00099 -0.00034
V12 0.00100 0.00047 -0.00047
Ag1 0.00026 -0.00148 0.00027
Ag2 -0.00003 -0.00047 -0.00077
Ag3 0.00077 -0.00110 -0.00103
Ag4 -0.00007 -0.00063 0.00055
Au1 0.00105 0.00047 -0.00009
Au2 -0.00243 0.00395 0.00002
Au3 -0.00083 -0.00129 0.00035
Au4 0.00026 -0.00020 -0.00056
Tl1 -0.00033 0.00129 -0.00079
Tl2 0.00129 0.00211 0.00379

O18 moved by 0.00056 -0.01499 -0.00001; energy -164522.870514
O1 0.00026 -0.00019 0.00109
O2 -0.00059 -0.00061 -0.00021
O3 -0.00087 0.00039 0.00013
O4 0.00070 0.00008 0.00182
O5 -0.00022 -0.00074 0.00169
O6 -0.00099 0.00108 0.00013
O7 -0.00172 -0.00020 0.00105
O8 0.00447 0.00306 0.00313
O9 0.00040 -0.00058 -0.00009
O10 -0.00038 0.00164 0.00139
O11 0.00178 -0.00272 -0.00073
O12 0.00055 -0.00165 -0.00029
O13 -0.00077 0.00079 -0.00053
O14 -0.02118 -0.01894 -0.01468
O15 0.00047 0.00042 -0.00016
O16 0.00096 -0.00080 -0.00019
O17 -0.01100 0.00255 -0.00083
O18 -0.06193 0.07985 -0.00013
O19 0.00730 0.00456 0.00110
O20 0.00937 0.00214 0.00137
O21 -0.00017 -0.00120 0.00257
O22 0.02449 -0.00504 -0.00029
O23 0.00025 -0.00409 -0.00016
O24 0.00069 -0.00240 -0.00022
O25 0.00065 0.00083 -0.00083
O26 -0.00044 -0.00082 -0.00075
O27 -0.00081 -0.00047 0.00050
O28 -0.00171 0.00038 -0.00112
O29 0.00340 0.00173 0.00782
O30 -0.00064 0.00042 0.00032
O31 -0.00085 0.00015 0.00134
O32 0.00185 0.00156 0.00220
O33 -0.00003 0.00109 -0.00135
O34 0.00064 -0.00108 -0.00009
O35 0.00036 -0.00140 -0.00081
O36 0.00056 -0.00067 -0.00088
K1 -0.00108 -0.00502 -0.00056
K2 -0.00128 -0.00124 0.00090
V1 -0.00118 -0.00336 -0.00412
V2 0.00024 -0.00050 -0.00291
V3 -0.00005 0.00264 -0.00012
V4 -0.00255 0.00312 -0.00099
V5 -0.00622 -0.00398 0.00207
V6 0.04577 -0.05293 0.00542
V7 0.01031 0.00385 0.00368
V8 -0.00150 0.00401 0.00015
V9 -0.00123 -0.00115 -0.00352
V10 0.00066 0.00262 -0.00191
V11 -0.00126 0.00027 0.00137
V12 0.00177 -0.00010 0.00181
Ag1 -0.00017 0.00058 -0.00078
Ag2 -0.00138 -0.00061 0.00060
Ag3 0.00062 -0.00069 -0.00061
Ag4 -0.00006 -0.00056 -0.00038
Au1 0.00089 0.00074 0.00006
Au2 0.00344 -0.00392 -0.00031
Au3 -0.00052 0.00020 0.00058
Au4 -0.00003 -0.00007 0.00019
Tl1 0.00065 -0.00088 0.00005
Tl2 -0.00070 -0.00213 -0.00400

O18 moved by -0.00369 -0.00548 0.01347; energy -164522.870743
O1 0.00024 0.00036 -0.00016
O2 -0.00054 -0.00067 -0.00055
O3 0.00055 -0.00176 0.00073
O4 0.00051 -0.00022 0.00113
O5 -0.00105 -0.00205 0.00412
O6 -0.00085 0.00074 -0.00036
O7 -0.00240 -0.00067 0.00116
O8 0.00371 0.00273 0.00249
O9 0.00058 -0.00082 0.00025
O10 -0.00079 0.00167 0.00139
O11 0.00189 -0.00178 -0.00135
O12 0.00001 -0.00067 -0.00015
O13 -0.00009 0.00035 0.00166
O14 0.00053 0.00113 -0.00417
O15 0.00041 -0.00078 -0.00078
O16 0.00004 0.00013 -0.00045
O17 -0.02293 -0.00400 0.00241
O18 0.04033 0.01554 -0.04055
O19 -0.00244 0.00077 -0.00289
O20 0.00134 0.00130 -0.00086
O21 0.00079 -0.00064 -0.00017
O22 -0.00127 0.00476 -0.00621
O23 -0.00006 -0.00417 -0.00011
O24 0.00015 0.00024 0.00072
O25 0.00106 0.00093 -0.00050
O26 0.00082 -0.00075 0.00061
O27 -0.00063 -0.00090 0.00005
O28 -0.00161 0.00066 -0.00001
O29 0.02023 -0.00109 0.01068
O30 0.00091 -0.00095 0.00165
O31 -0.00039 -0.00028 0.00229
O32 0.00089 0.00187 0.00220
O33 0.00087 0.00021 0.00077
O34 0.00072 -0.00129 -0.00020
O35 0.00054 0.00204 0.00283
O36 0.00025 -0.00002 -0.00044
K1 -0.00115 -0.00438 0.00110
K2 -0.00053 -0.00056 0.00072
V1 -0.00069 -0.00164 -0.00426
V2 0.00167 0.00198 -0.00665
V3 0.00032 0.00157 0.00121
V4 -0.00245 0.00221 -0.00063
V5 0.00137 0.00063 0.00224
V6 -0.03982 -0.01330 0.03630
V7 0.00033 0.00077 0.00056
V8 -0.00028 0.00347 0.00099
V9 -0.00319 -0.00386 -0.00070
V10 -0.00088 0.00517 -0.00594
V11 -0.00208 -0.00038 -0.00068
V12 0.00192 -0.00222 -0.00144
Ag1 0.00005 -0.00012 -0.00006
Ag2 -0.00039 -0.00095 -0.00009
Ag3 0.00045 -0.00087 -0.00124
Ag4 0.00013 -0.00029 -0.00077
Au1 0.00109 0.00067 -0.00026
Au2 0.00054 -0.00154 0.00123
Au3 -0.00074 -0.00032 0.00068
Au4 0.00020 -0.00054 -0.00025
Tl1 0.00307 0.00203 0.00001
Tl2 -0.00126 0.00059 0.00067

O18 moved by 0.00369 0.00548 -0.01347; energy -164522.870750
O1 -0.00001 0.00012 0.00182
O2 0.00089 0.00060 -0.00072
O3 -0.00078 0.00051 -0.00024
O4 -0.00068 0.00029 0.00119
O5 0.00077 0.00124 -0.00428
O6 0.00016 0.00044 -0.00079
O7 -0.00028 0.00101 -0.00049
O8 0.00259 0.00303 0.00099
O9 0.00039 -0.00049 -0.00043
O10 -0.00010 0.00066 0.00096
O11 0.00093 -0.00309 0.00071
O12 -0.00009 0.00008 0.00021
O13 0.00100 0.00118 -0.00143
O14 -0.00301 -0.00331 0.00326
O15 0.00069 -0.00198 0.00004
O16 0.00041 0.00035 0.00078
O17 0.02217 0.00243 -0.00153
O18 -0.03646 -0.01577 0.04052
O19 -0.00058 0.00063 0.00103
O20 0.00430 0.00270 0.00273
O21 0.00111 -0.00008 0.00105
O22 -0.00022 -0.00275 0.00506
O23 0.00113 0.00180 -0.00006
O24 -0.00016 0.00050 0.00076
O25 0.00035 0.00051 -0.00064
O26 -0.00103 -0.00176 -0.00144
O27 0.00078 -0.00137 -0.00071
O28 -0.00154 -0.00032 -0.00100
O29 -0.01989 0.00129 -0.01153
O30 -0.00219 0.00060 -0.00107
O31 -0.00084 0.00110 -0.00251
O32 0.00020 -0.00061 0.00020
O33 0.00006 -0.00060 0.00008
O34 0.00012 0.00000 -0.00040
O35 0.00044 -0.00353 -0.00313
O36 0.00069 -0.00126 -0.00094
K1 -0.00005 0.00340 -0.00304
K2 -0.00071 0.00052 -0.00097
V1 0.00028 -0.00384 -0.00007
V2 -0.00328 -0.00306 0.00757
V3 -0.00103 -0.00030 0.00005
V4 -0.00076 0.00217 -0.00063
V5 -0.00663 -0.00167 -0.00366
V6 0.03613 0.01479 -0.03709
V7 0.00141 0.00098 -0.00040
V8 -0.00034 -0.00027 -0.00127
V9 0.00287 0.00168 0.00110
V10 0.00069 0.00051 0.00863
V11 -0.00034 0.00163 0.00171
V12 0.00086 0.00259 0.00282
Ag1 0.00004 -0.00078 -0.00044
Ag2 -0.00101 -0.00013 -0.00009
Ag3 0.00094 -0.00092 -0.00040
Ag4 -0.00026 -0.00090 0.00094
Au1 0.00086 0.00054 0.00022
Au2 0.00036 0.00169 -0.00149
Au3 -0.00060 -0.00076 0.00027
Au4 0.00003 0.00027 -0.00013
Tl1 -0.00266 -0.00154 -0.00077
Tl2 0.00186 -0.00070 -0.00091

O19 moved by 0.01500 0.00000 0.00000; energy -164522.869869
O1 -0.00012 0.00232 -0.00006
O2 -0.00070 0.00028 -0.00070
O3 0.00073 -0.00244 -0.00108
O4 0.00147 0.00047 0.00183
O5 -0.00286 -0.00035 -0.00615
O6 -0.00097 0.00113 -0.00051
O7 -0.00965 0.01215 -0.01924
O8 0.00391 0.00351 0.00122
O9 0.00020 0.00129 -0.00178
O10 -0.00104 0.00189 0.00128
O11 0.00216 -0.00321 -0.00063
O12 -0.00069 0.00108 0.00081
O13 0.00091 0.00492 0.00464
O14 0.01467 -0.02157 -0.00453
O15 0.00866 -0.01620 -0.01507
O16 0.00200 0.00105 0.00082
O17 -0.00442 -0.00756 0.02721
O18 0.02128 -0.00768 0.00158
O19 -0.16685 -0.00973 0.05969
O20 0.02467 0.01760 -0.00990
O21 -0.00524 0.00209 0.00364
O22 -0.00216 0.00819 0.00292
O23 -0.00083 0.00078 0.00033
O24 -0.00023 -0.01015 -0.00351
O25 0.00003 0.00123 -0.00132
O26 -0.00034 -0.00156 -0.00168
O27 -0.00217 -0.00531 0.00446
O28 -0.00154 0.00046 -0.00066
O29 0.03040 0.02583 -0.03224
O30 0.00125 0.00012 0.00003
O31 -0.00497 0.00083 0.00195
O32 0.00229 -0.00621 0.01656
O33 -0.00049 -0.00324 -0.01237
O34 0.00066 0.00094 -0.00064
O35 -0.00042 0.00002 0.00024
O36 0.00089 -0.00086 -0.00176
K1 -0.00274 -0.00015 -0.00173
K2 -0.00384 0.00018 -0.00083
V1 -0.00513 -0.00286 0.00559
V2 0.00623 0.00182 -0.00249
V3 0.00159 -0.00293 -0.00104
V4 -0.00364 0.00150 0.00031
V5 0.06070 -0.00115 -0.02214
V6 -0.02440 0.00456 -0.01300
V7 0.02499 0.02007 0.00705
V8 0.00156 -0.00685 -0.00207
V9 0.03654 -0.00301 -0.00087
V10 -0.00132 -0.00150 0.01441
V11 -0.00164 -0.00159 0.00549
V12 0.00542 -0.00080 -0.00175
Ag1 0.00082 -0.00010 -0.00051
Ag2 0.00074 0.00083 0.00065
Ag3 0.00063 -0.00032 0.00041
Ag4 -0.00107 0.00025 -0.00024
Au1 0.00076 0.00051 0.00007
Au2 0.00000 -0.00154 -0.00063
Au3 -0.00136 -0.00086 0.00033
Au4 0.00012 -0.00019 -0.00020
Tl1 -0.00294 0.00173 -0.00165
Tl2 -0.00253 0.00029 -0.00053

O19 moved by -0.01500 0.00000 0.00000; energy -164522.869896
O1 0.00034 -0.00181 0.00171
O2 0.00104 -0.00035 -0.00058
O3 -0.00096 0.00120 0.00154
O4 -0.00166 -0.00041 0.00049
O5 0.00259 -0.00045 0.00595
O6 0.00026 0.00006 -0.00063
O7 0.00694 -0.01158 0.01946
O8 0.00240 0.00226 0.00223
O9 0.00078 -0.00258 0.00156
O10 0.00014 0.00047 0.00105
O11 0.00068 -0.00166 -0.00001
O12 0.00063 -0.00170 -0.00074
O13 -0.00006 -0.00344 -0.00438
O14 -0.01755 0.02017 0.00382
O15 -0.00746 0.01301 0.01401
O16 -0.00156 -0.00054 -0.00048
O17 0.00333 0.00592 -0.02620
O18 -0.02217 0.00810 -0.00186
O19 0.16666 0.01038 -0.05774
O20 -0.01825 -0.01297 0.01142
O21 0.00709 -0.00297 -0.00262
O22 0.00083 -0.00676 -0.00429
O23 0.00188 -0.00307 -0.00049
O24 0.00020 0.01092 0.00503
O25 0.00137 0.00023 0.00012
O26 0.00014 -0.00097 0.00085
O27 0.00220 0.00318 -0.00516
O28 -0.00163 -0.00013 -0.00037
O29 -0.03090 -0.02619 0.03182
O30 -0.00255 -0.00044 0.00051
O31 0.00400 0.00003 -0.00245
O32 -0.00115 0.00743 -0.01394
O33 0.00154 0.00280 0.01311
O34 0.00019 -0.00222 0.00005
O35 0.00140 -0.00149 -0.00051
O36 0.00006 -0.00045 0.00036
K1 0.00155 -0.00112 -0.00015
K2 0.00266 -0.00030 0.00041
V1 0.00466 -0.00274 -0.00964
V2 -0.00771 -0.00290 0.00336
V3 -0.00227 0.00419 0.00225
V4 0.00046 0.00286 -0.00151
V5 -0.06537 0.00071 0.01858
V6 0.02350 -0.00424 0.01162
V7 -0.02367 -0.01770 -0.00684
V8 -0.00205 0.00990 0.00166
V9 -0.03767 0.00124 0.00097
V10 0.00109 0.00711 -0.01173
V11 -0.00080 0.00287 -0.00436
V12 -0.00260 0.00121 0.00322
Ag1 -0.00075 -0.00081 -0.00001
Ag2 -0.00213 -0.00187 -0.00080
Ag3 0.00075 -0.00147 -0.00204
Ag4 0.00094 -0.00143 0.00042
Au1 0.00119 0.00069 -0.00009
Au2 0.00091 0.00170 0.00037
Au3 0.00000 -0.00023 0.00061
Au4 0.00012 -0.00007 -0.00018
Tl1 0.00332 -0.00123 0.00083
Tl2 0.00309 -0.00036 0.00038

O19 moved by -0.00056 0.01499 0.00001; energy -164522.869971
O1 0.00159 0.00180 -0.00178
O2 -0.00183 -0.00043 -0.00284
O3 -0.00014 0.00134 -0.00040
O4 0.00070 0.00048 0.00151
O5 0.00208 0.00176 -0.00571
O6 -0.00114 0.00060 -0.00143
O7 0.00002 0.00235 -0.00730
O8 0.00340 0.00248 -0.00069
O9 0.00251 -0.00085 -0.00272
O10 -0.00055 0.00173 0.00096
O11 0.00177 -0.00206 -0.00008
O12 -0.00058 0.00243 -0.00112
O13 0.00822 0.00718 0.00900
O14 -0.01649 0.00479 0.00070
O15 -0.00572 -0.01421 0.00914
O16 0.00201 0.00076 0.00038
O17 -0.00656 -0.00732 -0.00929
O18 0.00728 -0.00320 0.00067
O19 -0.00431 -0.15614 0.08647
O20 0.01275 0.00572 -0.00328
O21 0.00414 0.03126 -0.01998
O22 0.00226 0.00423 0.00261
O23 0.00018 0.00201 0.00046
O24 -0.00096 0.01996 0.00909
O25 0.00100 -0.00109 -0.00018
O26 -0.00050 -0.00398 -0.00199
O27 -0.00693 0.02353 -0.01348
O28 0.00008 -0.00133 0.00046
O29 0.02774 0.00909 -0.01712
O30 -0.00040 -0.00020 0.00024
O31 0.01284 0.00425 -0.01940
O32 -0.00873 -0.00902 -0.00694
O33 -0.00140 -0.00218 0.01706
O34 0.00021 0.00320 0.00031
O35 0.00106 -0.00091 0.00053
O36 0.00008 -0.00186 -0.00024
K1 -0.00034 -0.00054 0.00010
K2 0.00001 0.00173 -0.00110
V1 -0.00191 -0.00844 0.00970
V2 -0.00121 -0.00265 0.00578
V3 -0.00060 -0.00401 0.01377
V4 -0.00316 0.00164 0.00106
V5 0.00409 0.03687 -0.00694
V6 -0.00795 0.02518 -0.00560
V7 -0.00046 -0.02481 -0.02030
V8 -0.00519 -0.00493 0.00040
V9 -0.01672 0.05467 -0.01605
V10 -0.00392 -0.00115 0.00806
V11 0.00074 0.00676 -0.00019
V12 -0.00259 0.00628 -0.00637
Ag1 -0.00062 -0.00503 -0.00064
Ag2 -0.00025 -0.00095 -0.00093
Ag3 0.00118 -0.00211 -0.00206
Ag4 0.00044 0.00012 0.00136
Au1 0.00090 0.00054 0.00008
Au2 0.00006 -0.00139 -0.00049
Au3 -0.00094 -0.00172 -0.00021
Au4 0.00030 -0.00016 -0.00023
Tl1 0.00258 -0.00156 -0.00266
Tl2 -0.00013 -0.00048 -0.00018

O19 moved by 0.00056 -0.01499 -0.00001; energy -164522.869948
O1 -0.00134 -0.00135 0.00343
O2 0.00215 0.00032 0.00156
O3 -0.00009 -0.00261 0.00091
O4 -0.00087 -0.00043 0.00082
O5 -0.00239 -0.00262 0.00565
O6 0.00046 0.00057 0.00030
O7 -0.00256 -0.00222 0.00827
O8 0.00291 0.00327 0.00421
O9 -0.00150 -0.00046 0.00252
O10 -0.00035 0.00063 0.00140
O11 0.00105 -0.00276 -0.00055
O12 0.00051 -0.00302 0.00115
O13 -0.00710 -0.00548 -0.00865
O14 0.01379 -0.00690 -0.00155
O15 0.00684 0.01141 -0.00985
O16 -0.00154 -0.00030 -0.00006
O17 0.00545 0.00547 0.01057
O18 -0.00751 0.00331 -0.00097
O19 0.00317 0.15735 -0.09200
O20 -0.00714 -0.00183 0.00502
O21 -0.00210 -0.03114 0.02030
O22 -0.00374 -0.00272 -0.00401
O23 0.00094 -0.00435 -0.00065
O24 0.00091 -0.01863 -0.00742
O25 0.00041 0.00255 -0.00094
O26 0.00028 0.00147 0.00117
O27 0.00741 -0.02680 0.01331
O28 -0.00320 0.00169 -0.00148
O29 -0.02805 -0.00876 0.01610
O30 -0.00093 -0.00012 0.00031
O31 -0.01423 -0.00355 0.01946
O32 0.01006 0.01050 0.00939
O33 0.00233 0.00168 -0.01621
O34 0.00060 -0.00446 -0.00089
O35 -0.00009 -0.00052 -0.00077
O36 0.00086 0.00059 -0.00113
K1 -0.00080 -0.00068 -0.00200
K2 -0.00118 -0.00186 0.00076
V1 0.00157 0.00303 -0.01424
V2 -0.00041 0.00160 -0.00505
V3 -0.00014 0.00533 -0.01232
V4 -0.00003 0.00271 -0.00234
V5 -0.00980 -0.03755 0.00571
V6 0.00787 -0.02366 0.00515
V7 0.00142 0.02755 0.02071
V8 0.00448 0.00819 -0.00063
V9 0.01645 -0.05781 0.01893
V10 0.00383 0.00681 -0.00538
V11 -0.00316 -0.00554 0.00124
V12 0.00540 -0.00599 0.00767
Ag1 0.00075 0.00414 0.00018
Ag2 -0.00117 -0.00015 0.00075
Ag3 0.00022 0.00031 0.00037
Ag4 -0.00059 -0.00129 -0.00122
Au1 0.00105 0.00066 -0.00012
Au2 0.00085 0.00153 0.00023
Au3 -0.00039 0.00063 0.00116
Au4 -0.00007 -0.00012 -0.00015
Tl1 -0.00227 0.00199 0.00194
Tl2 0.00072 0.00038 -0.00006

O19 moved by -0.00369 -0.00548 0.01347; energy -164522.868308
O1 -0.00089 -0.00387 0.00306
O2 0.00276 -0.00198 0.00246
O3 -0.00073 -0.00284 0.00343
O4 -0.00075 -0.00047 0.00137
O5 -0.00453 -0.00684 0.01665
O6 0.00319 -0.00051 0.00235
O7 0.00339 -0.01827 0.03537
O8 0.00147 0.00156 0.00653
O9 -0.00121 -0.00350 0.00720
O10 -0.00039 0.00282 0.00375
O11 -0.00041 -0.00021 0.00033
O12 0.00067 -0.00330 0.00051
O13 0.00254 0.00320 -0.00781
O14 -0.00182 0.00110 -0.00519
O15 -0.01355 0.03005 0.01659
O16 -0.00148 -0.00142 -0.00120
O17 0.02761 -0.00431 0.04618
O18 -0.00214 0.00167 -0.00181
O19 0.09308 0.14502 -0.33414
O20 -0.02534 -0.01890 -0.00538
O21 0.00411 -0.02953 0.00914
O22 0.00059 0.00186 -0.00368
O23 0.00314 -0.00573 -0.00179
O24 0.00043 -0.00056 -0.00039
O25 0.00055 0.00133 0.00522
O26 -0.00133 0.00058 0.00123
O27 0.01026 -0.03261 -0.00550
O28 0.00027 0.00205 0.00032
O29 -0.04876 -0.02544 0.01867
O30 -0.00132 -0.00058 -0.00001
O31 -0.02171 -0.00910 0.03415
O32 0.02266 0.01024 0.02359
O33 -0.00760 0.01709 0.02573
O34 -0.00050 -0.00477 -0.00032
O35 0.00055 0.00204 0.00128
O36 -0.00116 0.00271 0.00202
K1 0.00105 0.00080 -0.00168
K2 -0.00005 -0.00199 0.00345
V1 0.00949 0.00977 -0.03268
V2 -0.00194 0.00520 -0.02116
V3 -0.00108 0.01032 -0.00989
V4 0.00097 0.00255 -0.00761
V5 -0.05873 -0.01454 0.07315
V6 -0.00621 -0.01245 0.03260
V7 -0.00536 -0.00614 0.02190
V8 -0.00184 0.01462 0.00871
V9 0.01508 -0.04995 0.06337
V10 0.00655 0.01008 -0.01392
V11 0.00268 -0.00142 -0.01145
V12 -0.00321 -0.01091 -0.00155
Ag1 0.00089 0.00261 0.00183
Ag2 -0.00210 -0.00383 -0.00221
Ag3 0.00112 -0.00099 -0.00170
Ag4 -0.00121 -0.00057 -0.00290
Au1 0.00098 0.00094 -0.00104
Au2 0.00052 0.00000 -0.00014
Au3 0.00053 0.00087 0.00120
Au4 -0.00092 -0.00142 -0.00071
Tl1 -0.00143 -0.00084 0.00572
Tl2 0.00259 -0.00127 -0.00321

O19 moved by 0.00369 0.00548 -0.01347; energy -164522.868322
O1 0.00109 0.00437 -0.00136
O2 -0.00242 0.00190 -0.00369
O3 0.00054 0.00147 -0.00297
O4 0.00063 0.00055 0.00097
O5 0.00420 0.00602 -0.01684
O6 -0.00394 0.00174 -0.00351
O7 -0.00612 0.01884 -0.03513
O8 0.00487 0.00424 -0.00300
O9 0.00217 0.00223 -0.00739
O10 -0.00051 -0.00048 -0.00141
O11 0.00326 -0.00468 -0.00098
O12 -0.00076 0.00272 -0.00041
O13 -0.00190 -0.00188 0.00788
O14 -0.00019 -0.00355 0.00425
O15 0.01496 -0.03416 -0.01768
O16 0.00195 0.00193 0.00156
O17 -0.02967 0.00246 -0.04562
O18 0.00254 -0.00169 0.00157
O19 -0.10195 -0.13941 0.33402
O20 0.03200 0.02358 0.00770
O21 -0.00239 0.02912 -0.00802
O22 -0.00197 -0.00002 0.00245
O23 -0.00209 0.00341 0.00163
O24 -0.00045 0.00068 0.00162
O25 0.00085 0.00018 -0.00641
O26 0.00111 -0.00307 -0.00209
O27 -0.00974 0.02925 0.00422
O28 -0.00345 -0.00166 -0.00136
O29 0.04770 0.02525 -0.01989
O30 0.00004 0.00026 0.00054
O31 0.02023 0.00979 -0.03393
O32 -0.02064 -0.00863 -0.02054
O33 0.00843 -0.01705 -0.02478
O34 0.00135 0.00344 -0.00029
O35 0.00042 -0.00345 -0.00153
O36 0.00210 -0.00396 -0.00341
K1 -0.00229 -0.00202 -0.00027
K2 -0.00121 0.00186 -0.00380
V1 -0.00997 -0.01517 0.02835
V2 0.00045 -0.00626 0.02192
V3 0.00043 -0.00905 0.01101
V4 -0.00421 0.00180 0.00634
V5 0.06021 0.01625 -0.08524
V6 0.00465 0.01355 -0.03358
V7 0.00717 0.00976 -0.02098
V8 0.00144 -0.01158 -0.00923
V9 -0.01470 0.04185 -0.05352
V10 -0.00672 -0.00448 0.01676
V11 -0.00509 0.00256 0.01259
V12 0.00611 0.01103 0.00313
Ag1 -0.00073 -0.00340 -0.00230
Ag2 0.00077 0.00283 0.00208
Ag3 0.00027 -0.00076 0.00011
Ag4 0.00103 -0.00056 0.00301
Au1 0.00096 0.00025 0.00100
Au2 0.00038 0.00006 -0.00013
Au3 -0.00189 -0.00194 -0.00025
Au4 0.00115 0.00115 0.00034
Tl1 0.00163 0.00134 -0.00649
Tl2 -0.00212 0.00121 0.00299

O20 moved by 0.01500 0.00000 0.00000; energy -164522.868196
O1 -0.00431 0.00698 -0.00705
O2 0.00178 -0.00065 -0.00120
O3 -0.00065 -0.00095 0.00078
O4 -0.00040 0.00169 0.00049
O5 -0.00065 -0.00178 0.00370
O6 0.00327 -0.00083 0.00003
O7 -0.00002 -0.00933 0.02177
O8 -0.00096 0.00171 -0.00282
O9 -0.00048 -0.00230 -0.00007
O10 0.00040 0.00145 0.00284
O11 -0.00072 0.00164 0.00003
O12 -0.00052 -0.00082 -0.00019
O13 -0.00424 -0.00185 0.00354
O14 0.00355 -0.00148 0.00011
O15 -0.03171 0.03913 0.00886
O16 0.00374 0.01271 0.00627
O17 0.01514 0.00038 0.00340
O18 0.01557 -0.00594 0.00006
O19 0.02004 0.01148 -0.02231
O20 -0.39115 -0.14731 -0.13519
O21 0.01570 -0.01325 -0.00123
O22 0.00151 0.00029 -0.00187
O23 -0.00413 0.00667 0.00138
O24 0.00003 -0.00109 -0.00008
O25 -0.00034 0.00013 -0.00105
O26 0.00212 -0.00169 0.00129
O27 -0.00042 0.00030 -0.00070
O28 -0.00083 0.00049 0.00090
O29 0.00201 0.00103 -0.00236
O30 0.00052 -0.00155 0.00121
O31 0.00021 0.00004 -0.00062
O32 -0.00327 -0.00147 0.00056
O33 0.00010 -0.00131 -0.00102
O34 0.00108 0.00114 0.00065
O35 0.00010 0.00012 0.00064
O36 0.00015 0.00039 -0.00018
K1 -0.00179 -0.00088 0.00095
K2 0.00050 0.00123 0.00013
V1 0.00848 0.00069 -0.00532
V2 -0.00611 0.00223 -0.00739
V3 0.00292 0.00583 0.00012
V4 -0.00092 -0.00320 0.00471
V5 0.34995 0.13206 0.12598
V6 -0.01932 0.00010 0.00311
V7 -0.00200 0.00414 0.00477
V8 0.02481 -0.02703 -0.00901
V9 0.00270 -0.00514 0.01011
V10 -0.00175 0.00277 -0.00080
V11 -0.00185 -0.00028 -0.00044
V12 0.00334 0.00160 -0.00444
Ag1 0.00037 -0.00108 0.00007
Ag2 -0.00184 -0.00287 -0.00134
Ag3 0.00085 -0.00106 -0.00146
Ag4 -0.00020 -0.00007 0.00008
Au1 0.00061 0.00058 -0.00022
Au2 -0.00031 -0.00079 -0.00051
Au3 -0.00397 -0.00245 -0.00088
Au4 -0.00065 -0.00109 -0.00081
Tl1 0.00204 -0.00062 0.00157
Tl2 0.00193 0.00112 0.00043

O20 moved by -0.01500 0.00000 0.00000; energy -164522.868010
O1 0.00454 -0.00682 0.00892
O2 -0.00139 0.00060 -0.00006
O3 0.00043 -0.00031 -0.00030
O4 0.00020 -0.00163 0.00182
O5 0.00036 0.00097 -0.00388
O6 -0.00397 0.00202 -0.00118
O7 -0.00246 0.00989 -0.02129
O8 0.00729 0.00407 0.00633
O9 0.00147 0.00100 -0.00007
O10 -0.00130 0.00089 -0.00051
O11 0.00355 -0.00655 -0.00067
O12 0.00047 0.00020 0.00025
O13 0.00530 0.00334 -0.00359
O14 -0.00587 -0.00050 -0.00090
O15 0.03418 -0.04282 -0.00962
O16 -0.00333 -0.01216 -0.00590
O17 -0.01657 -0.00202 -0.00254
O18 -0.01577 0.00607 -0.00035
O19 -0.02288 -0.01006 0.02100
O20 0.41702 0.16458 0.14829
O21 -0.01394 0.01278 0.00213
O22 -0.00291 0.00122 0.00052
O23 0.00529 -0.00910 -0.00158
O24 -0.00004 0.00186 0.00157
O25 0.00178 0.00134 -0.00010
O26 -0.00233 -0.00081 -0.00211
O27 0.00060 -0.00261 0.00004
O28 -0.00235 -0.00014 -0.00194
O29 -0.00206 -0.00083 0.00132
O30 -0.00184 0.00123 -0.00067
O31 -0.00145 0.00078 0.00042
O32 0.00444 0.00276 0.00187
O33 0.00084 0.00094 0.00189
O34 -0.00024 -0.00243 -0.00123
O35 0.00089 -0.00160 -0.00093
O36 0.00079 -0.00168 -0.00120
K1 0.00111 -0.00018 -0.00306
K2 -0.00149 -0.00141 -0.00014
V1 -0.00895 -0.00620 0.00097
V2 0.00452 -0.00335 0.00835
V3 -0.00376 -0.00451 0.00100
V4 -0.00221 0.00764 -0.00605
V5 -0.37727 -0.14647 -0.13904
V6 0.01990 0.00140 -0.00353
V7 0.00357 -0.00255 -0.00461
V8 -0.02536 0.03105 0.00906
V9 -0.00309 0.00306 -0.00995
V10 0.00163 0.00289 0.00349
V11 -0.00059 0.00154 0.00146
V12 -0.00059 -0.00131 0.00598
Ag1 -0.00030 0.00020 -0.00057
Ag2 0.00048 0.00188 0.00121
Ag3 0.00054 -0.00073 -0.00018
Ag4 0.00007 -0.00112 0.00009
Au1 0.00134 0.00062 0.00020
Au2 0.00124 0.00093 0.00026
Au3 0.00262 0.00138 0.00183
Au4 0.00089 0.00082 0.00044
Tl1 -0.00169 0.00114 -0.00239
Tl2 -0.00138 -0.00118 -0.00058

O20 moved by -0.00056 0.01499 0.00001; energy -164522.869984
O1 -0.00441 0.02587 -0.01984
O2 -0.00107 -0.00179 -0.00277
O3 -0.00036 -0.00079 0.00079
O4 0.00123 0.00103 0.00138
O5 -0.00092 -0.00188 0.00254
O6 0.00192 -0.00039 0.00070
O7 -0.00807 -0.01121 0.00819
O8 0.00123 0.00095 -0.00072
O9 0.00070 -0.00159 -0.00332
O10 0.00013 0.00186 0.00301
O11 -0.00002 0.00289 0.00004
O12 -0.00112 0.00104 -0.00067
O13 -0.00794 -0.00076 0.01886
O14 -0.00172 -0.00425 -0.00140
O15 0.02178 0.03541 0.01994
O16 0.00933 0.01108 0.00713
O17 0.01863 -0.00049 0.00661
O18 0.00122 0.00025 -0.00044
O19 0.01322 0.00479 -0.01777
O20 -0.13537 -0.16054 -0.06552
O21 -0.02059 0.00579 -0.00160
O22 0.00041 0.00344 -0.00085
O23 -0.00943 0.01534 0.00237
O24 -0.00066 -0.00103 0.00132
O25 -0.00058 -0.00019 -0.00165
O26 0.00002 -0.00201 -0.00090
O27 -0.00048 0.00123 -0.00022
O28 0.00040 0.00005 0.00060
O29 0.00134 0.00132 -0.00426
O30 -0.00068 -0.00041 0.00047
O31 0.00021 -0.00011 -0.00118
O32 -0.00065 -0.00112 -0.00010
O33 0.00032 -0.00235 0.00077
O34 0.00075 0.00199 0.00076
O35 0.00019 0.00076 0.00170
O36 0.00010 0.00023 -0.00036
K1 -0.00162 0.00145 0.00025
K2 -0.00305 0.00233 -0.00387
V1 0.00425 0.00026 -0.00404
V2 -0.00130 0.00323 -0.00976
V3 0.00544 0.00123 0.01142
V4 -0.00484 -0.00447 0.00812
V5 0.10136 0.11515 0.05626
V6 -0.00682 -0.00278 0.00680
V7 0.00521 0.00972 -0.00322
V8 0.02153 -0.03254 -0.01342
V9 0.00051 -0.00501 0.00864
V10 -0.00053 0.00128 0.00095
V11 -0.00005 0.00050 0.00145
V12 0.00198 0.00327 -0.00710
Ag1 0.00078 -0.00172 -0.00014
Ag2 -0.00188 -0.00400 -0.00164
Ag3 0.00097 -0.00123 -0.00169
Ag4 -0.00009 -0.00014 0.00028
Au1 0.00082 0.00040 0.00005
Au2 -0.00037 -0.00123 -0.00065
Au3 -0.00359 -0.00238 -0.00079
Au4 -0.00054 -0.00102 -0.00071
Tl1 0.00090 -0.00526 0.00158
Tl2 0.00188 -0.00143 -0.00239

O20 moved by 0.00056 -0.01499 -0.00001; energy -164522.869936
O1 0.00451 -0.02467 0.02087
O2 0.00138 0.00169 0.00147
O3 0.00012 -0.00047 -0.00028
O4 -0.00136 -0.00097 0.00096
O5 0.00063 0.00104 -0.00266
O6 -0.00262 0.00157 -0.00183
O7 0.00553 0.01150 -0.00738
O8 0.00507 0.00477 0.00421
O9 0.00029 0.00027 0.00309
O10 -0.00103 0.00051 -0.00067
O11 0.00284 -0.00765 -0.00067
O12 0.00104 -0.00165 0.00071
O13 0.00881 0.00217 -0.01846
O14 -0.00067 0.00220 0.00056
O15 -0.02144 -0.03881 -0.02135
O16 -0.00859 -0.01041 -0.00663
O17 -0.01987 -0.00121 -0.00569
O18 -0.00150 -0.00005 0.00013
O19 -0.01570 -0.00312 0.01596
O20 0.14573 0.16295 0.06966
O21 0.02220 -0.00652 0.00243
O22 -0.00181 -0.00184 -0.00049
O23 0.01011 -0.01703 -0.00249
O24 0.00064 0.00176 0.00017
O25 0.00198 0.00164 0.00046
O26 -0.00025 -0.00051 0.00005
O27 0.00064 -0.00347 -0.00044
O28 -0.00353 0.00029 -0.00161
O29 -0.00136 -0.00110 0.00314
O30 -0.00064 0.00009 0.00008
O31 -0.00144 0.00091 0.00099
O32 0.00177 0.00237 0.00251
O33 0.00061 0.00194 0.00010
O34 0.00010 -0.00322 -0.00133
O35 0.00079 -0.00218 -0.00193
O36 0.00084 -0.00151 -0.00102
K1 0.00051 -0.00265 -0.00215
K2 0.00188 -0.00240 0.00352
V1 -0.00464 -0.00568 -0.00040
V2 -0.00032 -0.00432 0.01057
V3 -0.00608 0.00015 -0.01005
V4 0.00157 0.00876 -0.00924
V5 -0.11070 -0.11567 -0.05920
V6 0.00736 0.00420 -0.00712
V7 -0.00348 -0.00792 0.00334
V8 -0.02171 0.03593 0.01342
V9 -0.00081 0.00287 -0.00830
V10 0.00040 0.00436 0.00174
V11 -0.00235 0.00076 -0.00039
V12 0.00079 -0.00292 0.00841
Ag1 -0.00066 0.00081 -0.00036
Ag2 0.00050 0.00295 0.00149
Ag3 0.00042 -0.00057 0.00004
Ag4 -0.00003 -0.00104 -0.00011
Au1 0.00113 0.00080 -0.00008
Au2 0.00128 0.00135 0.00039
Au3 0.00221 0.00127 0.00172
Au4 0.00077 0.00074 0.00033
Tl1 -0.00056 0.00565 -0.00234
Tl2 -0.00129 0.00129 0.00214

O20 moved by -0.00369 -0.00548 0.01347; energy -164522.870563
O1 0.00382 -0.01593 0.00746
O2 0.00008 -0.00058 0.00003
O3 -0.00055 0.00048 0.00092
O4 -0.00071 -0.00082 0.00117
O5 0.00015 -0.00100 0.00231
O6 0.00002 0.00023 -0.00029
O7 0.01536 0.00272 0.01299
O8 0.00462 0.00276 0.00433
O9 0.00083 -0.00121 0.00148
O10 -0.00075 0.00206 0.00122
O11 0.00157 -0.00392 -0.00036
O12 0.00060 -0.00092 -0.00039
O13 -0.00743 0.00802 0.01596
O14 -0.00173 -0.00045 -0.00117
O15 0.00223 -0.00156 -0.00334
O16 0.00041 0.00017 -0.00188
O17 -0.00130 -0.00020 -0.00124
O18 -0.00186 0.00132 -0.00123
O19 -0.02198 -0.00763 0.00013
O20 0.03036 0.03487 -0.06146
O21 0.00104 0.00185 -0.00361
O22 -0.00057 0.00018 -0.00109
O23 0.00050 -0.00165 0.00008
O24 -0.00018 0.00099 0.00070
O25 -0.00007 -0.00038 0.00247
O26 0.00099 -0.00140 0.00085
O27 0.00029 -0.00202 -0.00030
O28 -0.00060 0.00022 0.00054
O29 -0.00125 -0.00080 0.00050
O30 0.00017 -0.00080 0.00082
O31 -0.00137 -0.00103 0.00347
O32 -0.00050 -0.00016 0.00211
O33 -0.00039 -0.00042 0.00117
O34 0.00041 -0.00090 -0.00005
O35 0.00007 0.00062 0.00147
O36 0.00033 -0.00044 -0.00041
K1 -0.00286 -0.00196 0.00123
K2 0.00397 -0.00100 0.00784
V1 -0.00098 -0.00218 -0.00905
V2 -0.00399 -0.00187 0.00006
V3 -0.00376 0.00192 0.00114
V4 -0.00005 0.00576 -0.00594
V5 -0.02412 -0.01855 0.02349
V6 0.00453 0.00091 0.00283
V7 0.00293 -0.00141 0.00081
V8 -0.00354 -0.00190 0.01087
V9 0.00233 0.00272 -0.00567
V10 -0.00078 0.00400 -0.00099
V11 -0.00154 0.00083 -0.00160
V12 0.00316 0.00164 -0.00670
Ag1 0.00010 -0.00032 -0.00002
Ag2 -0.00076 -0.00035 -0.00012
Ag3 0.00071 -0.00119 -0.00111
Ag4 0.00013 -0.00026 -0.00086
Au1 0.00094 0.00097 -0.00063
Au2 0.00074 0.00047 0.00003
Au3 -0.00043 -0.00041 0.00033
Au4 -0.00012 -0.00051 -0.00030
Tl1 -0.00022 0.00188 0.00002
Tl2 0.00097 -0.00144 -0.00098

O20 moved by 0.00369 0.00548 -0.01347; energy -164522.870579
O1 -0.00370 0.01676 -0.00589
O2 0.00028 0.00051 -0.00131
O3 0.00033 -0.00176 -0.00043
O4 0.00055 0.00089 0.00116
O5 -0.00046 0.00018 -0.00247
O6 -0.00072 0.00096 -0.00084
O7 -0.01842 -0.00243 -0.01257
O8 0.00167 0.00300 -0.00089
O9 0.00014 -0.00011 -0.00164
O10 -0.00014 0.00027 0.00113
O11 0.00123 -0.00087 -0.00026
O12 -0.00067 0.00032 0.00046
O13 0.00816 -0.00625 -0.01538
O14 -0.00062 -0.00156 0.00036
O15 -0.00130 -0.00084 0.00271
O16 -0.00001 0.00023 0.00217
O17 0.00033 -0.00146 0.00222
O18 0.00158 -0.00111 0.00093
O19 0.01890 0.00904 -0.00181
O20 -0.02808 -0.03340 0.06171
O21 0.00104 -0.00264 0.00447
O22 -0.00081 0.00138 -0.00027
O23 0.00063 -0.00073 -0.00026
O24 0.00015 -0.00022 0.00079
O25 0.00147 0.00182 -0.00361
O26 -0.00119 -0.00112 -0.00166
O27 -0.00010 -0.00029 -0.00038
O28 -0.00252 0.00013 -0.00155
O29 0.00119 0.00101 -0.00159
O30 -0.00148 0.00047 -0.00027
O31 0.00013 0.00185 -0.00367
O32 0.00160 0.00140 0.00031
O33 0.00130 0.00003 -0.00031
O34 0.00042 -0.00040 -0.00054
O35 0.00090 -0.00203 -0.00169
O36 0.00060 -0.00083 -0.00096
K1 0.00193 0.00081 -0.00321
K2 -0.00483 0.00085 -0.00787
V1 0.00060 -0.00327 0.00474
V2 0.00247 0.00083 0.00072
V3 0.00306 -0.00062 0.00008
V4 -0.00313 -0.00146 0.00471
V5 0.02253 0.01939 -0.02345
V6 -0.00395 0.00051 -0.00307
V7 -0.00123 0.00305 -0.00064
V8 0.00285 0.00506 -0.01117
V9 -0.00261 -0.00474 0.00590
V10 0.00064 0.00168 0.00369
V11 -0.00088 0.00041 0.00262
V12 -0.00036 -0.00131 0.00799
Ag1 -0.00002 -0.00058 -0.00048
Ag2 -0.00066 -0.00074 -0.00006
Ag3 0.00068 -0.00061 -0.00053
Ag4 -0.00027 -0.00093 0.00103
Au1 0.00100 0.00024 0.00060
Au2 0.00017 -0.00034 -0.00029
Au3 -0.00090 -0.00067 0.00063
Au4 0.00035 0.00023 -0.00009
Tl1 0.00059 -0.00139 -0.00078
Tl2 -0.00038 0.00137 0.00076

O21 moved by 0.01500 0.00000 0.00000; energy -164522.869928
O1 0.03197 0.02701 -0.03634
O2 0.00148 -0.00456 0.00956
O3 0.00023 -0.00140 -0.00062
O4 0.00221 0.00074 0.00081
O5 -0.00085 0.00012 -0.00069
O6 -0.00031 0.00094 -0.00042
O7 -0.00174 -0.00246 -0.01181
O8 0.00312 0.00255 0.00072
O9 -0.00321 -0.00061 0.00275
O10 -0.00078 0.00180 0.00133
O11 0.00092 -0.00090 -0.00067
O12 -0.00231 -0.00450 0.00305
O13 -0.00008 -0.00608 0.02526
O14 0.01714 0.01409 -0.00976
O15 -0.00003 -0.00975 -0.00378
O16 0.02257 -0.00495 0.00091
O17 -0.00087 0.00401 0.00423
O18 0.00110 0.00126 0.00048
O19 -0.00744 0.00379 0.00218
O20 0.01789 -0.01915 -0.00354
O21 -0.16216 -0.02794 0.07530
O22 -0.00182 0.00326 0.00029
O23 -0.00007 0.00665 0.00343
O24 0.00744 -0.01544 -0.01595
O25 -0.00144 0.00017 -0.00651
O26 0.00078 -0.00008 -0.00065
O27 -0.00053 0.00013 0.00044
O28 -0.00132 0.00023 -0.00031
O29 -0.00029 0.00216 -0.00139
O30 0.00012 0.00002 0.00081
O31 -0.00094 0.00199 -0.00134
O32 -0.00051 0.00086 0.00132
O33 -0.00821 0.01034 -0.02016
O34 0.00140 0.00030 0.00030
O35 -0.00095 0.00015 -0.00003
O36 0.00108 -0.00071 -0.00266
K1 -0.00435 -0.00030 -0.00177
K2 -0.00282 0.00050 -0.00085
V1 -0.00112 -0.00404 0.00253
V2 0.00210 -0.00153 -0.00206
V3 0.03107 -0.00016 -0.00208
V4 -0.00208 -0.00227 0.01246
V5 0.01745 0.02050 0.00689
V6 0.00255 -0.00872 -0.00243
V7 0.06285 0.00585 -0.02655
V8 -0.01866 0.00804 -0.00538
V9 0.00131 -0.00379 -0.00112
V10 -0.00084 0.00077 0.00203
V11 -0.00537 -0.00123 0.00757
V12 0.00870 0.00268 -0.00451
Ag1 0.00087 0.00181 -0.00040
Ag2 0.00011 0.00026 0.00050
Ag3 0.00020 0.00000 0.00054
Ag4 -0.00031 -0.00077 0.00008
Au1 -0.00090 0.00174 -0.00024
Au2 -0.00024 -0.00031 -0.00036
Au3 -0.00284 -0.00199 -0.00040
Au4 -0.00006 -0.00013 -0.00024
Tl1 -0.00069 -0.00081 -0.00119
Tl2 -0.00054 -0.00015 0.00043

O21 moved by -0.01500 0.00000 0.00000; energy -164522.869914
O1 -0.03117 -0.02597 0.03720
O2 -0.00120 0.00449 -0.01098
O3 -0.00047 0.00016 0.00112
O4 -0.00240 -0.00069 0.00150
O5 0.00056 -0.00095 0.00058
O6 -0.00039 0.00025 -0.00072
O7 -0.00110 0.00287 0.01261
O8 0.00318 0.00322 0.00277
O9 0.00392 -0.00074 -0.00261
O10 -0.00012 0.00055 0.00101
O11 0.00188 -0.00393 0.00004
O12 0.00234 0.00371 -0.00293
O13 0.00081 0.00757 -0.02507
O14 -0.02015 -0.01665 0.00925
O15 0.00113 0.00696 0.00299
O16 -0.02153 0.00529 -0.00063
O17 -0.00030 -0.00560 -0.00333
O18 -0.00136 -0.00108 -0.00078
O19 0.00489 -0.00198 -0.00402
O20 -0.01175 0.02256 0.00530
O21 0.16117 0.02798 -0.07869
O22 0.00044 -0.00174 -0.00166
O23 0.00108 -0.00877 -0.00355
O24 -0.00751 0.01664 0.01780
O25 0.00283 0.00125 0.00538
O26 -0.00100 -0.00244 -0.00015
O27 0.00069 -0.00239 -0.00111
O28 -0.00182 0.00011 -0.00071
O29 0.00027 -0.00198 0.00031
O30 -0.00143 -0.00034 -0.00025
O31 -0.00029 -0.00120 0.00118
O32 0.00162 0.00039 0.00111
O33 0.00917 -0.01093 0.02144
O34 -0.00057 -0.00153 -0.00086
O35 0.00195 -0.00161 -0.00021
O36 -0.00015 -0.00059 0.00132
K1 0.00319 -0.00095 -0.00009
K2 0.00167 -0.00060 0.00046
V1 0.00073 -0.00146 -0.00696
V2 -0.00370 0.00041 0.00287
V3 -0.03110 0.00101 0.00374
V4 -0.00101 0.00668 -0.01367
V5 -0.02232 -0.02206 -0.00814
V6 -0.00210 0.01030 0.00219
V7 -0.06163 -0.00507 0.02905
V8 0.01995 -0.00362 0.00635
V9 -0.00162 0.00173 0.00141
V10 0.00072 0.00486 0.00061
V11 0.00300 0.00260 -0.00677
V12 -0.00604 -0.00235 0.00590
Ag1 -0.00080 -0.00276 -0.00007
Ag2 -0.00152 -0.00132 -0.00067
Ag3 0.00120 -0.00182 -0.00223
Ag4 0.00018 -0.00042 0.00008
Au1 0.00287 -0.00056 0.00021
Au2 0.00115 0.00045 0.00011
Au3 0.00146 0.00086 0.00133
Au4 0.00030 -0.00014 -0.00014
Tl1 0.00105 0.00125 0.00043
Tl2 0.00113 0.00005 -0.00064

O21 moved by -0.00056 0.01499 0.00001; energy -164522.869947
O1 0.02538 0.00829 -0.01589
O2 -0.00972 -0.00699 -0.00783
O3 -0.00058 -0.00119 0.00040
O4 0.00167 0.00028 0.00158
O5 0.00008 -0.00187 -0.00005
O6 0.00120 -0.00102 0.00005
O7 -0.00428 -0.00153 0.01688
O8 0.00221 0.00064 0.00046
O9 0.01382 0.00297 -0.01939
O10 -0.00017 0.00164 0.00217
O11 0.00131 0.00037 -0.00004
O12 -0.00544 0.02966 -0.01266
O13 -0.00708 -0.00403 -0.00954
O14 0.00957 0.00446 -0.00282
O15 -0.00065 0.01280 0.00534
O16 0.00865 -0.00102 0.00146
O17 0.00621 0.00689 0.00845
O18 0.00059 0.00094 0.00009
O19 0.00140 0.03157 -0.01991
O20 -0.01061 0.00850 0.00234
O21 -0.02139 -0.15883 0.10135
O22 -0.00162 0.00553 0.00077
O23 0.00788 0.00419 0.00499
O24 -0.00690 -0.00853 0.01158
O25 0.00271 0.00286 -0.00682
O26 0.00049 -0.00205 -0.00284
O27 -0.00076 0.00169 -0.00046
O28 -0.00312 0.00061 -0.00143
O29 0.00162 0.00189 -0.00306
O30 -0.00027 -0.00028 0.00033
O31 0.00146 0.00028 -0.00277
O32 -0.00146 0.00002 -0.00098
O33 -0.00042 0.00379 -0.01043
O34 0.00087 -0.00009 -0.00024
O35 0.00011 -0.00030 -0.00045
O36 0.00055 0.00129 -0.00236
K1 -0.00028 0.00129 -0.00206
K2 -0.00061 0.00006 0.00085
V1 0.00213 0.00250 -0.00311
V2 -0.00386 0.00427 -0.00592
V3 -0.01122 0.05423 -0.02574
V4 -0.00601 -0.00147 0.00522
V5 0.00134 -0.03018 -0.02047
V6 -0.00287 -0.00866 -0.00040
V7 0.01590 0.03256 -0.01171
V8 -0.00968 0.02850 -0.00510
V9 -0.00016 -0.00586 0.01099
V10 -0.00158 0.00288 0.00363
V11 -0.00328 -0.00477 0.01340
V12 0.00309 -0.00127 0.00841
Ag1 0.00206 -0.00533 -0.00338
Ag2 -0.00120 -0.00383 -0.00011
Ag3 0.00066 -0.00153 -0.00113
Ag4 0.00031 -0.00008 0.00073
Au1 0.00136 -0.00013 0.00016
Au2 0.00017 -0.00124 -0.00078
Au3 -0.00094 -0.00163 -0.00023
Au4 -0.00006 -0.00063 -0.00037
Tl1 0.00047 -0.00210 -0.00051
Tl2 0.00093 -0.00101 -0.00065

O21 moved by 0.00056 -0.01499 -0.00001; energy -164522.869960
O1 -0.02499 -0.00799 0.01757
O2 0.00985 0.00675 0.00653
O3 0.00035 -0.00009 0.00009
O4 -0.00183 -0.00022 0.00074
O5 -0.00035 0.00105 -0.00014
O6 -0.00191 0.00221 -0.00120
O7 0.00157 0.00198 -0.01619
O8 0.00409 0.00512 0.00304
O9 -0.01272 -0.00421 0.01902
O10 -0.00072 0.00069 0.00016
O11 0.00155 -0.00525 -0.00061
O12 0.00519 -0.02913 0.01208
O13 0.00792 0.00572 0.00953
O14 -0.01197 -0.00644 0.00211
O15 0.00180 -0.01602 -0.00624
O16 -0.00826 0.00155 -0.00113
O17 -0.00763 -0.00871 -0.00766
O18 -0.00091 -0.00072 -0.00038
O19 -0.00413 -0.03081 0.01877
O20 0.01652 -0.00440 -0.00045
O21 0.02226 0.15765 -0.09746
O22 0.00020 -0.00395 -0.00211
O23 -0.00662 -0.00635 -0.00501
O24 0.00689 0.00932 -0.01005
O25 -0.00127 -0.00138 0.00560
O26 -0.00071 -0.00045 0.00200
O27 0.00094 -0.00401 -0.00019
O28 -0.00007 -0.00025 0.00038
O29 -0.00168 -0.00168 0.00201
O30 -0.00104 -0.00004 0.00021
O31 -0.00273 0.00053 0.00260
O32 0.00260 0.00127 0.00343
O33 0.00123 -0.00407 0.01102
O34 -0.00004 -0.00123 -0.00035
O35 0.00087 -0.00115 0.00018
O36 0.00040 -0.00256 0.00096
K1 -0.00088 -0.00254 0.00013
K2 -0.00057 -0.00020 -0.00122
V1 -0.00254 -0.00794 -0.00125
V2 0.00223 -0.00532 0.00686
V3 0.01056 -0.05217 0.02440
V4 0.00278 0.00586 -0.00648
V5 -0.00631 0.02868 0.01921
V6 0.00351 0.01009 -0.00002
V7 -0.01398 -0.03096 0.01201
V8 0.00975 -0.02524 0.00501
V9 -0.00013 0.00378 -0.01089
V10 0.00145 0.00280 -0.00092
V11 0.00078 0.00598 -0.01222
V12 -0.00026 0.00157 -0.00691
Ag1 -0.00196 0.00445 0.00281
Ag2 -0.00021 0.00271 -0.00002
Ag3 0.00072 -0.00027 -0.00051
Ag4 -0.00044 -0.00110 -0.00056
Au1 0.00062 0.00130 -0.00017
Au2 0.00077 0.00137 0.00052
Au3 -0.00040 0.00056 0.00118
Au4 0.00030 0.00037 -0.00001
Tl1 -0.00013 0.00258 -0.00028
Tl2 -0.00036 0.00092 0.00046

O21 moved by -0.00369 -0.00548 0.01347; energy -164522.868076
O1 -0.04671 -0.02572 0.02246
O2 0.02282 0.00643 0.01900
O3 -0.00128 0.00289 0.00244
O4 -0.00320 -0.00046 0.00031
O5 -0.00045 -0.00022 0.00616
O6 -0.00086 0.00263 -0.00081
O7 -0.01076 0.01609 0.02184
O8 0.00278 0.00472 0.00323
O9 -0.02238 -0.00946 0.03570
O10 -0.00087 0.00322 0.00179
O11 0.00008 -0.00499 -0.00032
O12 0.00743 -0.03270 -0.00243
O13 0.02728 -0.00217 0.03945
O14 -0.03116 -0.02356 -0.00971
O15 0.00099 -0.00274 -0.00206
O16 -0.00138 0.00121 -0.00150
O17 0.00158 0.00106 -0.00710
O18 0.00014 -0.00243 -0.00155
O19 0.00220 -0.02947 0.00732
O20 0.00224 0.00347 -0.00358
O21 0.12339 0.15501 -0.35769
O22 0.00227 -0.00630 -0.00397
O23 0.00158 0.00008 -0.00358
O24 -0.01505 0.03282 0.02385
O25 -0.00297 -0.00497 0.01643
O26 -0.00231 -0.00209 0.00426
O27 0.00094 -0.00402 -0.00067
O28 0.00511 -0.00151 0.00338
O29 -0.00128 -0.00348 0.00102
O30 -0.00147 -0.00028 0.00068
O31 -0.00262 -0.00230 0.00734
O32 0.00308 -0.00115 0.00399
O33 0.00788 -0.01929 0.04020
O34 -0.00142 0.00280 0.00117
O35 0.00190 -0.00059 0.00247
O36 -0.00071 -0.00405 0.00484
K1 0.00026 -0.00283 0.00337
K2 0.00123 0.00122 -0.00135
V1 0.00284 -0.00585 -0.01326
V2 -0.00118 -0.01024 -0.00016
V3 0.00966 -0.04965 0.06894
V4 0.00634 0.00793 -0.01406
V5 -0.00864 -0.00599 0.02079
V6 -0.00370 0.01833 0.01071
V7 -0.06925 -0.01938 0.09312
V8 -0.00921 -0.01188 0.03245
V9 -0.00010 0.00795 -0.00980
V10 0.00246 0.00155 -0.00661
V11 0.00795 0.01470 -0.03073
V12 -0.00635 0.00639 -0.02548
Ag1 -0.00065 -0.00291 0.00399
Ag2 -0.00069 0.00157 -0.00079
Ag3 0.00179 -0.00212 -0.00418
Ag4 -0.00057 -0.00102 -0.00166
Au1 -0.00099 0.00303 -0.00125
Au2 0.00093 0.00148 0.00067
Au3 0.00026 -0.00138 0.00028
Au4 -0.00023 -0.00038 -0.00044
Tl1 0.00050 0.00094 0.00177
Tl2 0.00049 0.00004 -0.00064

O21 moved by 0.00369 0.00548 -0.01347; energy -164522.868071
O1 0.04794 0.02650 -0.02055
O2 -0.02346 -0.00683 -0.02073
O3 0.00104 -0.00417 -0.00194
O4 0.00302 0.00050 0.00204
O5 0.00018 -0.00066 -0.00630
O6 0.00018 -0.00150 -0.00034
O7 0.00815 -0.01611 -0.02109
O8 0.00352 0.00102 0.00029
O9 0.02374 0.00831 -0.03644
O10 0.00000 -0.00088 0.00058
O11 0.00276 0.00018 -0.00029
O12 -0.00785 0.03341 0.00313
O13 -0.02570 0.00388 -0.03916
O14 0.02768 0.02084 0.00827
O15 0.00011 0.00052 0.00153
O16 0.00104 -0.00053 0.00182
O17 -0.00252 -0.00244 0.00816
O18 -0.00046 0.00259 0.00123
O19 -0.00461 0.03079 -0.00927
O20 0.00306 0.00106 0.00557
O21 -0.11508 -0.15943 0.35806
O22 -0.00364 0.00788 0.00261
O23 -0.00065 -0.00269 0.00328
O24 0.01465 -0.03049 -0.02184
O25 0.00445 0.00644 -0.01756
O26 0.00204 -0.00050 -0.00514
O27 -0.00075 0.00171 -0.00001
O28 -0.00827 0.00187 -0.00439
O29 0.00127 0.00363 -0.00212
O30 0.00013 -0.00006 -0.00016
O31 0.00142 0.00306 -0.00754
O32 -0.00196 0.00240 -0.00159
O33 -0.00686 0.01865 -0.03881
O34 0.00224 -0.00414 -0.00178
O35 -0.00088 -0.00085 -0.00273
O36 0.00162 0.00285 -0.00617
K1 -0.00135 0.00158 -0.00529
K2 -0.00232 -0.00137 0.00102
V1 -0.00323 0.00049 0.00879
V2 -0.00052 0.00935 0.00086
V3 -0.01070 0.05765 -0.07988
V4 -0.00955 -0.00347 0.01260
V5 0.00334 0.00287 -0.02277
V6 0.00404 -0.01670 -0.01080
V7 0.06376 0.01707 -0.08075
V8 0.01111 0.01532 -0.03209
V9 -0.00027 -0.01001 0.01018
V10 -0.00260 0.00424 0.00935
V11 -0.01032 -0.01349 0.03180
V12 0.00901 -0.00610 0.02707
Ag1 0.00068 0.00196 -0.00452
Ag2 -0.00077 -0.00279 0.00062
Ag3 -0.00037 0.00024 0.00242
Ag4 0.00046 -0.00014 0.00185
Au1 0.00308 -0.00198 0.00126
Au2 0.00000 -0.00136 -0.00094
Au3 -0.00152 0.00034 0.00070
Au4 0.00046 0.00009 0.00005
Tl1 -0.00011 -0.00046 -0.00253
Tl2 0.00013 -0.00015 0.00039

O22 moved by 0.01500 0.00000 0.00000; energy -164522.870092
O1 0.00091 0.00035 0.00128
O2 -0.00102 -0.00035 -0.00127
O3 0.00036 -0.00117 0.00027
O4 -0.00349 0.00282 0.00424
O5 -0.00015 0.00000 -0.00182
O6 -0.00137 0.00038 -0.00068
O7 -0.00138 0.00011 -0.00065
O8 0.00354 0.00310 0.00201
O9 0.00143 -0.00022 -0.00149
O10 -0.00085 0.00362 0.00063
O11 0.00083 -0.00291 -0.00087
O12 0.00056 -0.00880 -0.00136
O13 -0.00015 0.00085 0.00029
O14 -0.00654 -0.00933 -0.00518
O15 0.00448 0.00647 0.00112
O16 0.00088 0.00019 0.00026
O17 -0.00812 0.00103 0.00618
O18 0.01186 -0.02405 -0.00727
O19 -0.00277 0.00378 0.00141
O20 0.00505 0.00321 0.00216
O21 -0.00019 -0.00130 0.00305
O22 -0.13791 -0.00974 -0.00453
O23 0.00102 -0.00101 -0.00001
O24 0.00004 0.00017 0.00007
O25 0.00089 0.00084 -0.00077
O26 -0.00045 -0.00168 -0.00142
O27 0.00169 0.00278 0.00414
O28 -0.00182 -0.00004 -0.00053
O29 -0.00385 0.00072 -0.01481
O30 -0.00069 -0.00017 -0.00007
O31 -0.00131 0.00035 -0.00028
O32 0.00137 0.00116 0.00152
O33 0.00012 0.00033 -0.00041
O34 0.00025 0.00063 0.00020
O35 0.00024 -0.00009 0.00040
O36 0.00048 -0.00003 0.00041
K1 -0.00082 0.00032 -0.00148
K2 -0.00142 0.00028 0.00051
V1 -0.00092 -0.00244 -0.00140
V2 0.00034 -0.00114 -0.00057
V3 -0.00103 0.00495 0.00152
V4 -0.00628 0.00441 -0.00206
V5 -0.00189 -0.00682 -0.00216
V6 0.05731 -0.04323 -0.01233
V7 0.00837 0.00302 0.00099
V8 -0.00091 0.00123 -0.00101
V9 0.00342 -0.00428 -0.00267
V10 -0.00200 0.00034 0.00671
V11 -0.00092 0.00033 0.00231
V12 0.00213 -0.00048 0.00082
Ag1 -0.00201 0.00120 -0.00248
Ag2 0.00032 -0.00049 -0.00304
Ag3 0.00060 -0.00081 -0.00049
Ag4 -0.00009 -0.00058 0.00003
Au1 0.00107 0.00083 0.00029
Au2 0.08344 0.07312 0.03276
Au3 -0.00036 -0.00014 -0.00025
Au4 -0.00031 -0.00029 -0.00020
Tl1 -0.00146 -0.00041 -0.00083
Tl2 -0.00050 -0.00094 -0.00117

O22 moved by -0.01500 0.00000 0.00000; energy -164522.870107
O1 -0.00067 0.00014 0.00038
O2 0.00134 0.00027 -0.00001
O3 -0.00060 -0.00008 0.00020
O4 0.00333 -0.00306 -0.00206
O5 -0.00013 -0.00081 0.00163
O6 0.00066 0.00082 -0.00047
O7 -0.00131 0.00024 0.00128
O8 0.00277 0.00267 0.00148
O9 -0.00043 -0.00106 0.00129
O10 -0.00004 -0.00127 0.00166
O11 0.00202 -0.00193 0.00024
O12 -0.00060 0.00805 0.00141
O13 0.00108 0.00070 -0.00004
O14 0.00407 0.00703 0.00424
O15 -0.00324 -0.00910 -0.00186
O16 -0.00040 0.00030 0.00008
O17 0.00677 -0.00288 -0.00529
O18 -0.01283 0.02490 0.00702
O19 0.00022 -0.00211 -0.00300
O20 0.00063 0.00083 -0.00029
O21 0.00207 0.00060 -0.00214
O22 0.13764 0.01573 0.00566
O23 0.00007 -0.00134 -0.00016
O24 -0.00007 0.00058 0.00141
O25 0.00052 0.00061 -0.00037
O26 0.00023 -0.00084 0.00057
O27 -0.00148 -0.00503 -0.00470
O28 -0.00132 0.00039 -0.00049
O29 0.00386 -0.00062 0.01350
O30 -0.00061 -0.00015 0.00061
O31 0.00005 0.00046 0.00007
O32 -0.00024 0.00010 0.00093
O33 0.00079 -0.00071 0.00128
O34 0.00058 -0.00192 -0.00080
O35 0.00075 -0.00138 -0.00067
O36 0.00045 -0.00122 -0.00173
K1 -0.00034 -0.00159 -0.00042
K2 0.00024 -0.00041 -0.00090
V1 0.00050 -0.00306 -0.00292
V2 -0.00192 0.00007 0.00145
V3 0.00033 -0.00364 -0.00024
V4 0.00308 -0.00013 0.00079
V5 -0.00341 0.00565 0.00097
V6 -0.05548 0.04420 0.01183
V7 -0.00641 -0.00134 -0.00085
V8 0.00026 0.00193 0.00070
V9 -0.00365 0.00220 0.00284
V10 0.00182 0.00529 -0.00390
V11 -0.00148 0.00089 -0.00126
V12 0.00064 0.00081 0.00053
Ag1 0.00208 -0.00206 0.00191
Ag2 -0.00148 -0.00069 0.00251
Ag3 0.00079 -0.00098 -0.00114
Ag4 -0.00005 -0.00062 0.00014
Au1 0.00089 0.00037 -0.00033
Au2 -0.08471 -0.07671 -0.03463
Au3 -0.00098 -0.00094 0.00121
Au4 0.00055 0.00002 -0.00015
Tl1 0.00177 0.00090 0.00007
Tl2 0.00106 0.00090 0.00094

O22 moved by -0.00056 0.01499 0.00001; energy -164522.868273
O1 0.00155 0.00294 -0.00263
O2 0.00209 0.00417 -0.00006
O3 0.00126 -0.00208 0.00081
O4 0.01702 0.00042 0.01047
O5 0.00220 0.00132 -0.00122
O6 -0.00270 0.00096 -0.00214
O7 0.00052 0.00379 -0.00210
O8 0.00387 0.00476 0.00267
O9 0.00133 0.00014 0.00387
O10 0.00091 -0.00627 -0.00199
O11 0.00133 -0.00515 -0.00061
O12 -0.00728 0.01473 0.00581
O13 0.00244 0.00197 0.00133
O14 0.01065 0.01892 0.01047
O15 0.00175 -0.00599 -0.00197
O16 0.00061 0.00149 -0.00017
O17 0.01551 0.04208 -0.03524
O18 -0.04884 0.00485 -0.00732
O19 0.00628 0.00442 0.00372
O20 0.00225 0.00459 0.00114
O21 0.00351 0.00454 -0.00493
O22 -0.00222 -0.38492 -0.12721
O23 0.00025 -0.00077 -0.00049
O24 -0.00067 0.00508 0.00294
O25 0.00093 -0.00014 0.00536
O26 0.00109 0.00092 0.00350
O27 0.00050 -0.00825 -0.00491
O28 0.00025 -0.00004 0.00129
O29 -0.00237 -0.00709 0.04054
O30 -0.00205 -0.00077 0.00016
O31 0.00000 0.00025 0.00302
O32 0.00116 0.00146 0.00282
O33 0.00124 -0.00021 0.00453
O34 0.00216 -0.00829 -0.00395
O35 0.00073 -0.00181 -0.00062
O36 0.00022 -0.00029 -0.00016
K1 0.00072 -0.00520 0.00073
K2 0.00118 -0.00149 -0.00280
V1 -0.00196 -0.00314 -0.00252
V2 -0.00389 -0.00417 0.02691
V3 0.00010 -0.01241 -0.00086
V4 -0.01387 0.00233 -0.00743
V5 -0.01219 -0.00196 0.00184
V6 -0.04162 0.23187 0.07502
V7 -0.01524 -0.01090 -0.00639
V8 -0.00102 -0.00223 0.00278
V9 -0.00963 0.00426 -0.00556
V10 0.00656 0.01388 -0.01091
V11 -0.00332 -0.00096 -0.00615
V12 -0.00058 0.00135 -0.00416
Ag1 0.00061 0.00012 -0.00023
Ag2 0.00118 0.00091 -0.00193
Ag3 0.00078 -0.00097 -0.00104
Ag4 -0.00017 -0.00120 -0.00020
Au1 0.00242 0.00109 -0.00112
Au2 0.06815 0.09004 0.03237
Au3 0.00065 0.00061 -0.00056
Au4 0.00037 0.00002 0.00158
Tl1 0.00147 0.00359 0.00039
Tl2 0.00185 0.00283 0.00345

O22 moved by 0.00056 -0.01499 -0.00001; energy -164522.868321
O1 -0.00132 -0.00246 0.00431
O2 -0.00173 -0.00418 -0.00121
O3 -0.00147 0.00079 -0.00032
O4 -0.01772 -0.00057 -0.00839
O5 -0.00242 -0.00212 0.00102
O6 0.00193 0.00023 0.00096
O7 -0.00316 -0.00342 0.00272
O8 0.00244 0.00101 0.00082
O9 -0.00034 -0.00145 -0.00404
O10 -0.00175 0.00839 0.00427
O11 0.00148 0.00035 -0.00001
O12 0.00724 -0.01541 -0.00579
O13 -0.00148 -0.00041 -0.00108
O14 -0.01285 -0.02053 -0.01111
O15 -0.00068 0.00301 0.00119
O16 -0.00015 -0.00099 0.00050
O17 -0.01626 -0.04272 0.03495
O18 0.04679 -0.00496 0.00653
O19 -0.00877 -0.00286 -0.00535
O20 0.00335 -0.00056 0.00070
O21 -0.00157 -0.00520 0.00576
O22 0.01284 0.37260 0.12060
O23 0.00080 -0.00153 0.00034
O24 0.00064 -0.00416 -0.00141
O25 0.00049 0.00160 -0.00651
O26 -0.00129 -0.00343 -0.00431
O27 -0.00032 0.00584 0.00412
O28 -0.00337 0.00038 -0.00230
O29 0.00241 0.00666 -0.04108
O30 0.00070 0.00043 0.00038
O31 -0.00121 0.00057 -0.00319
O32 -0.00005 -0.00021 -0.00038
O33 -0.00031 -0.00018 -0.00362
O34 -0.00128 0.00685 0.00331
O35 0.00026 0.00036 0.00035
O36 0.00072 -0.00097 -0.00123
K1 -0.00185 0.00387 -0.00261
K2 -0.00233 0.00133 0.00238
V1 0.00152 -0.00233 -0.00180
V2 0.00225 0.00319 -0.02548
V3 -0.00079 0.01353 0.00211
V4 0.01059 0.00200 0.00612
V5 0.00677 0.00109 -0.00303
V6 0.03691 -0.21017 -0.06609
V7 0.01677 0.01235 0.00638
V8 0.00039 0.00533 -0.00308
V9 0.00923 -0.00614 0.00586
V10 -0.00662 -0.00800 0.01353
V11 0.00091 0.00220 0.00715
V12 0.00332 -0.00102 0.00549
Ag1 -0.00039 -0.00138 -0.00002
Ag2 -0.00240 -0.00212 0.00159
Ag3 0.00061 -0.00083 -0.00060
Ag4 0.00005 0.00001 0.00037
Au1 -0.00046 0.00010 0.00108
Au2 -0.07262 -0.09587 -0.03570
Au3 -0.00198 -0.00167 0.00150
Au4 -0.00014 -0.00029 -0.00193
Tl1 -0.00107 -0.00305 -0.00116
Tl2 -0.00124 -0.00286 -0.00357

O22 moved by -0.00369 -0.00548 0.01347; energy -164522.870609
O1 0.00015 0.00026 0.00011
O2 -0.00001 -0.00094 -0.00036
O3 -0.00019 -0.00079 0.00055
O4 0.00168 0.00323 -0.00827
O5 -0.00162 -0.00260 0.00537
O6 0.00071 0.00037 -0.00008
O7 -0.00223 -0.00059 0.00166
O8 0.00320 0.00274 0.00200
O9 0.00024 -0.00105 0.00044
O10 -0.00003 -0.00076 0.00272
O11 0.00202 -0.00202 -0.00039
O12 0.00126 0.00158 -0.00354
O13 0.00054 0.00073 0.00021
O14 -0.00100 -0.00056 -0.00017
O15 -0.00236 -0.00666 -0.00227
O16 -0.00037 0.00000 -0.00021
O17 -0.00308 -0.02393 0.00264
O18 0.00124 0.00378 -0.00533
O19 -0.00045 0.00179 -0.00400
O20 0.00139 0.00056 -0.00025
O21 0.00118 -0.00057 -0.00077
O22 0.03249 0.03138 -0.05532
O23 0.00054 -0.00168 -0.00023
O24 0.00056 0.00140 0.00032
O25 0.00091 0.00096 -0.00024
O26 0.00036 0.00013 0.00169
O27 0.00222 0.00220 0.00260
O28 -0.00100 0.00054 -0.00058
O29 -0.00234 0.01501 0.02411
O30 -0.00154 -0.00018 0.00024
O31 -0.00069 -0.00010 0.00205
O32 0.00206 0.00204 0.00214
O33 0.00055 0.00041 0.00078
O34 -0.00067 -0.00133 0.00114
O35 0.00069 -0.00047 0.00012
O36 0.00004 -0.00004 -0.00119
K1 -0.00073 -0.00030 -0.00078
K2 -0.00031 -0.00041 -0.00006
V1 0.00028 -0.00190 -0.00444
V2 0.00046 0.00419 -0.00828
V3 0.00021 0.00100 0.00117
V4 -0.00137 0.00164 -0.00020
V5 -0.00137 0.00358 0.00277
V6 -0.01146 -0.00541 0.03536
V7 0.00014 0.00046 0.00100
V8 0.00006 0.00267 0.00079
V9 -0.00402 -0.00493 -0.00135
V10 0.00470 0.00620 -0.00950
V11 -0.00204 -0.00047 -0.00108
V12 0.00045 -0.00078 -0.00010
Ag1 0.00096 -0.00293 0.00487
Ag2 -0.00477 -0.00157 0.00460
Ag3 0.00083 -0.00072 -0.00139
Ag4 -0.00012 -0.00046 -0.00041
Au1 0.00102 0.00068 0.00004
Au2 -0.01853 -0.02368 0.00528
Au3 -0.00151 -0.00092 0.00220
Au4 0.00056 -0.00079 0.00210
Tl1 0.00058 0.00032 0.00039
Tl2 -0.00042 -0.00029 -0.00069

O22 moved by 0.00369 0.00548 -0.01347; energy -164522.870627
O1 0.00008 0.00020 0.00159
O2 0.00032 0.00085 -0.00092
O3 -0.00004 -0.00047 -0.00007
O4 -0.00207 -0.00338 0.01039
O5 0.00133 0.00179 -0.00555
O6 -0.00143 0.00082 -0.00105
O7 -0.00047 0.00091 -0.00100
O8 0.00311 0.00302 0.00149
O9 0.00075 -0.00025 -0.00065
O10 -0.00091 0.00326 -0.00044
O11 0.00076 -0.00276 -0.00024
O12 -0.00133 -0.00227 0.00357
O13 0.00038 0.00081 0.00003
O14 -0.00153 -0.00174 -0.00080
O15 0.00354 0.00401 0.00156
O16 0.00083 0.00048 0.00054
O17 0.00178 0.02251 -0.00147
O18 -0.00128 -0.00363 0.00500
O19 -0.00221 -0.00022 0.00231
O20 0.00429 0.00346 0.00212
O21 0.00070 -0.00016 0.00171
O22 -0.03554 -0.02907 0.05452
O23 0.00053 -0.00063 0.00006
O24 -0.00056 -0.00067 0.00114
O25 0.00052 0.00050 -0.00096
O26 -0.00059 -0.00266 -0.00254
O27 -0.00199 -0.00440 -0.00319
O28 -0.00215 -0.00021 -0.00045
O29 0.00234 -0.01435 -0.02513
O30 0.00023 -0.00013 0.00030
O31 -0.00056 0.00091 -0.00227
O32 -0.00094 -0.00079 0.00028
O33 0.00037 -0.00078 0.00006
O34 0.00145 0.00012 -0.00167
O35 0.00029 -0.00097 -0.00037
O36 0.00091 -0.00125 -0.00018
K1 -0.00044 -0.00091 -0.00114
K2 -0.00089 0.00030 -0.00029
V1 -0.00070 -0.00358 0.00011
V2 -0.00199 -0.00533 0.00899
V3 -0.00091 0.00034 0.00009
V4 -0.00176 0.00269 -0.00105
V5 -0.00387 -0.00470 -0.00401
V6 0.01243 0.00503 -0.03637
V7 0.00184 0.00131 -0.00082
V8 -0.00068 0.00050 -0.00111
V9 0.00382 0.00284 0.00162
V10 -0.00487 -0.00065 0.01232
V11 -0.00036 0.00174 0.00217
V12 0.00233 0.00110 0.00150
Ag1 -0.00081 0.00185 -0.00524
Ag2 0.00371 0.00035 -0.00506
Ag3 0.00055 -0.00107 -0.00024
Ag4 -0.00001 -0.00073 0.00058
Au1 0.00093 0.00054 -0.00006
Au2 0.02019 0.02486 -0.00529
Au3 0.00015 -0.00018 -0.00123
Au4 -0.00033 0.00052 -0.00252
Tl1 -0.00024 0.00013 -0.00117
Tl2 0.00101 0.00018 0.00045

O23 moved by 0.01500 0.00000 0.00000; energy -164522.870090
O1 -0.00399 0.00146 -0.01457
O2 0.00155 0.00053 -0.00006
O3 -0.00004 -0.00079 -0.00022
O4 0.00013 0.00019 0.00088
O5 -0.00004 -0.00011 -0.00028
O6 -0.00041 0.00081 -0.00073
O7 -0.00201 0.00108 -0.00070
O8 0.00283 0.00266 0.00104
O9 -0.00112 -0.00082 -0.00009
O10 -0.00048 0.00157 0.00131
O11 0.00072 -0.00190 -0.00014
O12 0.00050 0.00478 0.01005
O13 -0.00928 0.00031 0.00968
O14 0.00150 0.00016 0.00099
O15 0.00000 -0.00259 -0.00129
O16 0.02351 -0.02162 -0.00292
O17 -0.00133 -0.00050 0.00064
O18 0.00192 0.00047 -0.00011
O19 -0.00265 0.00036 0.00152
O20 -0.00181 -0.00787 -0.00444
O21 0.00039 0.00681 0.00442
O22 -0.00023 0.00050 -0.00064
O23 -0.13918 0.16559 0.05926
O24 0.00668 0.01054 -0.00205
O25 -0.00005 0.00027 -0.00186
O26 0.00018 -0.00122 -0.00034
O27 0.00054 -0.01262 -0.00402
O28 -0.00183 -0.00004 -0.00060
O29 0.00076 0.00033 -0.00019
O30 0.00006 -0.00043 0.00113
O31 0.00009 0.00085 -0.00159
O32 -0.00132 -0.00058 0.00039
O33 -0.00023 -0.00012 -0.00128
O34 -0.00012 -0.00066 -0.00002
O35 0.00000 0.00017 0.00016
O36 0.00056 -0.00083 -0.00089
K1 -0.00163 -0.00027 -0.00003
K2 -0.00109 0.00094 -0.00109
V1 -0.00025 -0.00277 -0.00039
V2 -0.00039 -0.00147 0.00054
V3 0.00440 -0.00403 -0.00412
V4 -0.00219 -0.00004 0.00402
V5 0.00582 0.00116 0.00103
V6 -0.00104 0.00062 -0.00137
V7 0.00119 -0.00727 0.00000
V8 0.10750 -0.15023 -0.04968
V9 -0.00108 0.00439 0.00178
V10 -0.00128 0.00246 0.00148
V11 -0.00149 0.00068 0.00140
V12 0.00326 0.00137 -0.00093
Ag1 0.00189 -0.00011 -0.00047
Ag2 -0.00051 0.00028 -0.00050
Ag3 -0.00020 -0.00066 -0.00003
Ag4 0.00007 -0.00053 0.00032
Au1 0.00087 0.00077 -0.00011
Au2 -0.00046 -0.00002 -0.00048
Au3 0.00193 -0.00314 -0.00009
Au4 0.00007 -0.00013 -0.00028
Tl1 0.00862 0.01135 -0.00398
Tl2 0.00017 -0.00008 0.00054

O23 moved by -0.01500 0.00000 0.00000; energy -164522.870062
O1 0.00414 -0.00091 0.01655
O2 -0.00122 -0.00061 -0.00121
O3 -0.00019 -0.00047 0.00071
O4 -0.00030 -0.00014 0.00145
O5 -0.00025 -0.00071 0.00011
O6 -0.00030 0.00038 -0.00042
O7 -0.00067 -0.00074 0.00134
O8 0.00349 0.00311 0.00248
O9 0.00213 -0.00048 -0.00009
O10 -0.00042 0.00076 0.00102
O11 0.00211 -0.00299 -0.00051
O12 -0.00059 -0.00546 -0.01025
O13 0.01028 0.00151 -0.00953
O14 -0.00388 -0.00219 -0.00182
O15 0.00110 -0.00012 0.00053
O16 -0.02235 0.02136 0.00318
O17 0.00009 -0.00117 0.00025
O18 -0.00216 -0.00025 -0.00019
O19 0.00006 0.00122 -0.00321
O20 0.00761 0.01203 0.00638
O21 0.00154 -0.00764 -0.00363
O22 -0.00117 0.00102 -0.00070
O23 0.14259 -0.16511 -0.05818
O24 -0.00692 -0.01007 0.00367
O25 0.00148 0.00118 0.00073
O26 -0.00040 -0.00130 -0.00049
O27 -0.00030 0.01042 0.00340
O28 -0.00132 0.00038 -0.00042
O29 -0.00081 -0.00013 -0.00088
O30 -0.00135 0.00009 -0.00056
O31 -0.00134 -0.00004 0.00140
O32 0.00246 0.00186 0.00204
O33 0.00118 -0.00028 0.00219
O34 0.00094 -0.00066 -0.00062
O35 0.00099 -0.00164 -0.00042
O36 0.00038 -0.00046 -0.00049
K1 0.00049 -0.00097 -0.00186
K2 -0.00009 -0.00107 0.00072
V1 -0.00018 -0.00271 -0.00396
V2 -0.00120 0.00039 0.00038
V3 -0.00522 0.00536 0.00539
V4 -0.00096 0.00450 -0.00539
V5 -0.01128 -0.00229 -0.00228
V6 0.00159 0.00088 0.00101
V7 0.00046 0.00900 0.00013
V8 -0.11039 0.15061 0.04829
V9 0.00079 -0.00647 -0.00156
V10 0.00113 0.00328 0.00123
V11 -0.00093 0.00058 -0.00038
V12 -0.00052 -0.00107 0.00241
Ag1 -0.00246 -0.00052 -0.00007
Ag2 -0.00090 -0.00136 0.00034
Ag3 0.00160 -0.00114 -0.00163
Ag4 -0.00020 -0.00066 -0.00016
Au1 0.00109 0.00044 0.00008
Au2 0.00139 0.00015 0.00023
Au3 -0.00320 0.00194 0.00103
Au4 0.00017 -0.00014 -0.00010
Tl1 -0.00820 -0.01048 0.00308
Tl2 0.00041 -0.00001 -0.00074

O23 moved by -0.00056 0.01499 0.00001; energy -164522.867550
O1 -0.00204 -0.01000 0.03167
O2 -0.00016 -0.00006 -0.00015
O3 -0.00064 0.00016 0.00087
O4 -0.00178 -0.00144 0.00058
O5 -0.00011 -0.00094 0.00180
O6 0.00007 0.00070 -0.00003
O7 -0.00081 0.00014 0.00247
O8 0.00392 0.00394 0.00362
O9 0.00158 -0.00060 0.00156
O10 -0.00033 0.00034 0.00088
O11 0.00202 -0.00702 -0.00134
O12 0.00012 -0.00715 -0.00809
O13 0.01008 0.03592 -0.03429
O14 -0.00191 0.00030 -0.00053
O15 -0.00155 0.00488 0.00014
O16 -0.04638 -0.00882 -0.00977
O17 0.00145 0.00041 -0.00074
O18 0.00454 0.00318 -0.00092
O19 0.00066 0.00407 -0.00416
O20 0.01086 0.01873 0.00943
O21 0.00864 0.00498 0.00621
O22 -0.00055 0.00117 -0.00106
O23 0.16340 -0.46537 -0.13558
O24 -0.00065 -0.00552 0.00117
O25 0.00286 0.00273 -0.00144
O26 0.00005 -0.00013 0.00026
O27 -0.00498 0.01862 0.00562
O28 -0.00400 0.00081 -0.00213
O29 -0.00039 0.00033 -0.00018
O30 0.00277 0.00060 0.00375
O31 -0.00142 0.00022 0.00297
O32 0.00403 0.00520 0.00290
O33 0.00197 0.00191 0.00043
O34 0.00027 -0.00330 -0.00086
O35 0.00158 -0.00568 -0.00268
O36 0.00061 -0.00053 -0.00067
K1 0.00066 -0.00170 -0.00241
K2 0.00027 -0.00360 0.00013
V1 -0.00081 -0.00374 -0.00599
V2 -0.00170 0.00001 -0.00011
V3 -0.00733 0.00831 -0.00108
V4 0.00268 0.01023 -0.00691
V5 -0.01383 -0.01079 -0.00530
V6 -0.00352 -0.00169 0.00026
V7 -0.00551 0.00298 0.00174
V8 -0.13093 0.43002 0.12676
V9 0.00063 -0.01366 -0.00442
V10 -0.00330 0.00434 -0.00101
V11 -0.00217 -0.00033 -0.00030
V12 -0.00206 -0.00381 0.02162
Ag1 0.01006 -0.00343 0.00113
Ag2 -0.00075 -0.00120 0.00094
Ag3 0.00124 -0.00063 -0.00139
Ag4 0.00004 -0.00134 -0.00110
Au1 0.00108 0.00044 0.00028
Au2 0.00093 0.00081 0.00092
Au3 0.00355 0.00344 0.00123
Au4 0.00047 0.00034 -0.00010
Tl1 -0.00417 -0.00792 0.00216
Tl2 0.00070 0.00015 0.00129

O23 moved by 0.00056 -0.01499 -0.00001; energy -164522.867422
O1 0.00214 0.01101 -0.02999
O2 0.00052 -0.00001 -0.00110
O3 0.00041 -0.00142 -0.00039
O4 0.00161 0.00149 0.00173
O5 -0.00018 0.00012 -0.00194
O6 -0.00078 0.00050 -0.00111
O7 -0.00188 0.00022 -0.00184
O8 0.00240 0.00183 -0.00011
O9 -0.00060 -0.00071 -0.00173
O10 -0.00056 0.00200 0.00145
O11 0.00082 0.00217 0.00070
O12 -0.00016 0.00655 0.00824
O13 -0.00932 -0.03492 0.03520
O14 -0.00040 -0.00227 -0.00024
O15 0.00268 -0.00768 -0.00089
O16 0.04773 0.01003 0.01050
O17 -0.00271 -0.00205 0.00162
O18 -0.00478 -0.00294 0.00063
O19 -0.00329 -0.00246 0.00249
O20 -0.00526 -0.01498 -0.00768
O21 -0.00681 -0.00559 -0.00532
O22 -0.00084 0.00037 -0.00029
O23 -0.17798 0.49522 0.14816
O24 0.00072 0.00647 0.00031
O25 -0.00146 -0.00129 0.00029
O26 -0.00026 -0.00237 -0.00108
O27 0.00500 -0.02058 -0.00617
O28 0.00087 -0.00047 0.00111
O29 0.00034 -0.00011 -0.00090
O30 -0.00411 -0.00093 -0.00322
O31 0.00017 0.00059 -0.00314
O32 -0.00290 -0.00393 -0.00044
O33 -0.00106 -0.00227 0.00043
O34 0.00062 0.00209 0.00030
O35 -0.00062 0.00434 0.00245
O36 0.00033 -0.00075 -0.00070
K1 -0.00184 0.00045 0.00052
K2 -0.00147 0.00347 -0.00051
V1 0.00037 -0.00173 0.00164
V2 0.00012 -0.00110 0.00101
V3 0.00656 -0.00712 0.00216
V4 -0.00585 -0.00582 0.00558
V5 0.00860 0.00974 0.00414
V6 0.00409 0.00314 -0.00063
V7 0.00715 -0.00166 -0.00165
V8 0.14563 -0.46019 -0.14061
V9 -0.00091 0.01155 0.00462
V10 0.00320 0.00132 0.00370
V11 -0.00026 0.00157 0.00133
V12 0.00488 0.00402 -0.02035
Ag1 -0.01007 0.00270 -0.00162
Ag2 -0.00066 0.00014 -0.00110
Ag3 0.00014 -0.00115 -0.00023
Ag4 -0.00017 0.00015 0.00126
Au1 0.00087 0.00077 -0.00032
Au2 -0.00003 -0.00066 -0.00116
Au3 -0.00508 -0.00465 -0.00033
Au4 -0.00024 -0.00061 -0.00028
Tl1 0.00468 0.00864 -0.00302
Tl2 -0.00012 -0.00024 -0.00147

O23 moved by -0.00369 -0.00548 0.01347; energy -164522.870662
O1 -0.00505 0.01627 0.02249
O2 0.00126 0.00051 0.00007
O3 -0.00032 0.00007 0.00067
O4 -0.00061 -0.00008 0.00116
O5 -0.00009 -0.00022 -0.00037
O6 -0.00023 0.00063 -0.00047
O7 -0.00123 0.00063 0.00050
O8 0.00334 0.00347 0.00268
O9 0.00068 -0.00092 0.00142
O10 -0.00048 0.00162 0.00140
O11 0.00154 -0.00309 -0.00109
O12 0.00134 0.00149 0.00333
O13 0.00198 -0.02580 0.00687
O14 -0.00250 -0.00235 -0.00138
O15 0.00111 -0.00242 -0.00032
O16 0.00347 0.00429 -0.00457
O17 -0.00083 -0.00113 0.00069
O18 -0.00232 -0.00103 0.00014
O19 -0.00130 0.00023 -0.00166
O20 0.00252 0.00086 0.00075
O21 0.00145 0.00048 -0.00339
O22 -0.00081 0.00033 -0.00082
O23 0.02840 0.00413 -0.06073
O24 -0.00336 -0.00383 0.00094
O25 -0.00072 -0.00094 0.00396
O26 -0.00032 -0.00161 -0.00040
O27 0.00020 -0.00052 -0.00151
O28 0.00022 -0.00014 0.00063
O29 -0.00046 -0.00008 -0.00091
O30 -0.00219 -0.00048 -0.00170
O31 -0.00103 0.00012 0.00035
O32 0.00020 -0.00071 0.00130
O33 -0.00043 -0.00118 0.00154
O34 -0.00020 0.00007 -0.00056
O35 0.00049 -0.00026 0.00034
O36 0.00046 -0.00089 -0.00036
K1 -0.00027 -0.00072 -0.00067
K2 -0.00091 0.00087 0.00013
V1 -0.00033 -0.00365 -0.00315
V2 -0.00098 -0.00121 0.00011
V3 -0.00469 -0.00234 0.00011
V4 0.00095 0.00695 -0.00835
V5 -0.00270 0.00055 0.00075
V6 0.00189 0.00199 0.00069
V7 0.00332 0.00500 0.00324
V8 -0.02378 0.00686 0.04477
V9 0.00092 -0.00036 0.00048
V10 0.00150 0.00250 0.00174
V11 -0.00042 0.00165 -0.00126
V12 0.00314 0.00361 -0.01167
Ag1 0.00117 -0.00140 0.00090
Ag2 -0.00093 -0.00012 -0.00055
Ag3 0.00140 -0.00112 -0.00143
Ag4 -0.00022 -0.00076 -0.00007
Au1 0.00086 0.00083 -0.00040
Au2 0.00076 0.00001 0.00016
Au3 -0.00082 -0.00148 0.00199
Au4 -0.00021 -0.00029 -0.00030
Tl1 -0.00419 -0.00491 0.00317
Tl2 0.00034 0.00003 -0.00139

O23 moved by 0.00369 0.00548 -0.01347; energy -164522.870657
O1 0.00538 -0.01621 -0.02128
O2 -0.00093 -0.00059 -0.00135
O3 0.00009 -0.00133 -0.00017
O4 0.00045 0.00013 0.00119
O5 -0.00020 -0.00060 0.00022
O6 -0.00047 0.00056 -0.00067
O7 -0.00145 -0.00031 0.00019
O8 0.00297 0.00228 0.00081
O9 0.00031 -0.00039 -0.00159
O10 -0.00041 0.00072 0.00094
O11 0.00130 -0.00175 0.00048
O12 -0.00147 -0.00214 -0.00335
O13 -0.00100 0.02679 -0.00656
O14 0.00012 0.00033 0.00056
O15 0.00000 -0.00025 -0.00039
O16 -0.00348 -0.00390 0.00484
O17 -0.00038 -0.00053 0.00022
O18 0.00207 0.00126 -0.00043
O19 -0.00129 0.00137 -0.00006
O20 0.00329 0.00354 0.00130
O21 0.00052 -0.00112 0.00430
O22 -0.00058 0.00123 -0.00053
O23 -0.02576 -0.00992 0.05925
O24 0.00325 0.00454 0.00054
O25 0.00212 0.00239 -0.00510
O26 0.00010 -0.00091 -0.00043
O27 -0.00001 -0.00183 0.00081
O28 -0.00334 0.00049 -0.00164
O29 0.00042 0.00029 -0.00017
O30 0.00092 0.00017 0.00228
O31 -0.00021 0.00069 -0.00055
O32 0.00090 0.00195 0.00113
O33 0.00135 0.00079 -0.00067
O34 0.00103 -0.00138 -0.00002
O35 0.00050 -0.00119 -0.00060
O36 0.00048 -0.00039 -0.00101
K1 -0.00088 -0.00052 -0.00126
K2 -0.00027 -0.00102 -0.00049
V1 -0.00008 -0.00183 -0.00121
V2 -0.00061 0.00013 0.00078
V3 0.00397 0.00366 0.00111
V4 -0.00417 -0.00262 0.00708
V5 -0.00287 -0.00177 -0.00208
V6 -0.00134 -0.00054 -0.00105
V7 -0.00161 -0.00332 -0.00307
V8 0.02175 0.00050 -0.04333
V9 -0.00121 -0.00170 -0.00022
V10 -0.00167 0.00320 0.00096
V11 -0.00199 -0.00039 0.00230
V12 -0.00036 -0.00329 0.01298
Ag1 -0.00091 0.00044 -0.00139
Ag2 -0.00048 -0.00097 0.00038
Ag3 0.00000 -0.00067 -0.00022
Ag4 0.00009 -0.00043 0.00023
Au1 0.00109 0.00037 0.00037
Au2 0.00015 0.00012 -0.00042
Au3 -0.00055 0.00043 -0.00104
Au4 0.00045 0.00002 -0.00008
Tl1 0.00468 0.00558 -0.00397
Tl2 0.00025 -0.00013 0.00117

O24 moved by 0.01500 0.00000 0.00000; energy -164522.870420
O1 0.00084 0.00079 -0.00003
O2 -0.00041 -0.00015 -0.00125
O3 0.00069 0.00040 0.00028
O4 0.00040 0.00023 0.00161
O5 -0.00013 -0.00005 -0.00204
O6 -0.00019 0.00055 -0.00075
O7 -0.00100 -0.00035 -0.00122
O8 0.00294 0.00269 0.00152
O9 0.00103 -0.00036 -0.00154
O10 -0.00054 0.00102 0.00084
O11 0.00140 -0.00195 0.00002
O12 -0.00059 0.00134 -0.00048
O13 0.00976 -0.00289 0.00150
O14 -0.02808 0.02354 0.00465
O15 0.00094 -0.00282 -0.00039
O16 0.00667 0.00227 0.00203
O17 -0.00108 -0.00144 0.00002
O18 0.00006 -0.00059 -0.00020
O19 -0.00158 -0.00003 -0.00076
O20 0.00285 0.00136 0.00049
O21 0.00838 -0.00707 -0.01676
O22 -0.00065 0.00014 -0.00030
O23 0.00740 -0.00157 -0.00211
O24 -0.09485 0.10183 0.04159
O25 0.00007 0.00006 0.00086
O26 -0.00037 -0.00209 -0.00056
O27 0.00062 -0.00104 -0.00060
O28 -0.00011 0.00006 0.00033
O29 -0.00109 -0.00141 0.00079
O30 0.00012 -0.00099 0.00020
O31 -0.00121 -0.00006 -0.00014
O32 0.00036 -0.00019 0.00117
O33 -0.00008 -0.00830 0.00650
O34 0.00042 -0.00758 -0.00176
O35 0.00163 -0.00144 0.00185
O36 -0.00018 0.00207 -0.00154
K1 -0.00052 -0.00097 -0.00093
K2 -0.00084 0.00001 -0.00047
V1 0.00032 -0.00278 -0.00125
V2 -0.00107 -0.00040 0.00203
V3 0.00005 -0.00272 0.00785
V4 -0.00203 0.00173 -0.00108
V5 -0.00292 0.00319 0.00047
V6 0.00026 0.00266 -0.00035
V7 0.09420 -0.10567 -0.03233
V8 -0.00949 0.00084 0.00212
V9 0.00038 0.00143 0.00078
V10 -0.00021 0.00746 0.00283
V11 0.00143 0.00024 -0.00103
V12 0.00021 0.00186 -0.00456
Ag1 0.00008 0.00354 -0.00401
Ag2 -0.00067 -0.00056 -0.00002
Ag3 -0.00059 -0.00317 -0.00513
Ag4 -0.00030 -0.00043 0.00029
Au1 0.00092 0.00057 -0.00007
Au2 0.00049 -0.00008 -0.00010
Au3 0.00716 -0.00325 0.00345
Au4 -0.00002 -0.00036 -0.00031
Tl1 -0.00144 0.00101 -0.00159
Tl2 0.00013 -0.00013 -0.00043

O24 moved by -0.01500 0.00000 0.00000; energy -164522.870412
O1 -0.00062 -0.00032 0.00167
O2 0.00075 0.00007 -0.00002
O3 -0.00093 -0.00169 0.00020
O4 -0.00058 -0.00018 0.00071
O5 -0.00016 -0.00077 0.00191
O6 -0.00051 0.00064 -0.00039
O7 -0.00168 0.00068 0.00188
O8 0.00337 0.00307 0.00197
O9 -0.00006 -0.00094 0.00135
O10 -0.00037 0.00134 0.00152
O11 0.00142 -0.00290 -0.00066
O12 0.00053 -0.00196 0.00049
O13 -0.00862 0.00423 -0.00121
O14 0.02566 -0.02561 -0.00557
O15 0.00016 0.00009 -0.00035
O16 -0.00636 -0.00185 -0.00175
O17 -0.00017 -0.00021 0.00091
O18 -0.00034 0.00081 -0.00009
O19 -0.00115 0.00186 -0.00085
O20 0.00278 0.00265 0.00136
O21 -0.00657 0.00616 0.01761
O22 -0.00075 0.00144 -0.00104
O23 -0.00619 -0.00071 0.00187
O24 0.09635 -0.10099 -0.03994
O25 0.00134 0.00138 -0.00203
O26 0.00016 -0.00041 -0.00025
O27 -0.00046 -0.00120 -0.00005
O28 -0.00304 0.00029 -0.00135
O29 0.00107 0.00166 -0.00191
O30 -0.00145 0.00070 0.00035
O31 -0.00002 0.00088 -0.00007
O32 0.00074 0.00145 0.00125
O33 0.00095 0.00806 -0.00584
O34 0.00045 0.00647 0.00124
O35 -0.00063 -0.00002 -0.00205
O36 0.00113 -0.00338 0.00017
K1 -0.00065 -0.00026 -0.00097
K2 -0.00034 -0.00013 0.00011
V1 -0.00076 -0.00270 -0.00310
V2 -0.00050 -0.00069 -0.00116
V3 -0.00076 0.00406 -0.00663
V4 -0.00115 0.00263 -0.00015
V5 -0.00234 -0.00425 -0.00180
V6 0.00030 -0.00129 -0.00005
V7 -0.09399 0.10746 0.03265
V8 0.00903 0.00237 -0.00237
V9 -0.00067 -0.00361 -0.00046
V10 0.00008 -0.00189 -0.00014
V11 -0.00392 0.00099 0.00214
V12 0.00268 -0.00152 0.00592
Ag1 -0.00011 -0.00465 0.00364
Ag2 -0.00075 -0.00052 -0.00016
Ag3 0.00213 0.00136 0.00335
Ag4 0.00018 -0.00076 -0.00012
Au1 0.00103 0.00064 0.00004
Au2 0.00043 0.00021 -0.00015
Au3 -0.00867 0.00222 -0.00260
Au4 0.00026 0.00010 -0.00007
Tl1 0.00183 -0.00060 0.00085
Tl2 0.00045 0.00003 0.00021

O24 moved by -0.00056 0.01499 0.00001; energy -164522.867760
O1 -0.00106 -0.00059 -0.00067
O2 -0.00041 -0.00067 0.00003
O3 -0.00064 0.00236 0.00303
O4 -0.00062 -0.00029 0.00050
O5 -0.00076 -0.00132 0.00426
O6 -0.00025 0.00049 0.00005
O7 -0.00145 -0.00100 0.00407
O8 0.00431 0.00360 0.00244
O9 -0.00011 0.00041 -0.00172
O10 0.00042 0.00163 0.00180
O11 0.00116 -0.00248 -0.00082
O12 0.00184 -0.00382 -0.00324
O13 -0.00650 -0.00256 0.00017
O14 0.04084 0.03144 0.02334
O15 -0.00131 0.00184 0.00110
O16 -0.00267 -0.00222 -0.00092
O17 -0.00150 -0.00023 0.00658
O18 0.00029 0.00291 0.00097
O19 -0.01172 0.01949 0.00324
O20 0.00136 0.00059 0.00063
O21 -0.01531 -0.00926 0.02787
O22 -0.00084 0.00531 0.00229
O23 0.01055 -0.00673 -0.00409
O24 0.09990 -0.44190 -0.12884
O25 0.00009 0.00086 -0.00362
O26 0.00035 0.00150 -0.00059
O27 -0.00143 0.00584 -0.00070
O28 -0.00237 0.00051 -0.00132
O29 0.00270 0.00630 -0.00684
O30 -0.00286 0.00140 0.00014
O31 0.00102 0.00303 -0.00235
O32 -0.00059 0.00197 0.00046
O33 -0.00822 0.02825 -0.02883
O34 -0.00673 0.01539 0.00580
O35 0.00408 -0.00644 0.00053
O36 0.00192 -0.00487 -0.00123
K1 -0.00206 0.00094 -0.00308
K2 -0.00262 -0.00062 0.00120
V1 -0.00033 -0.00622 -0.00392
V2 0.00027 0.00071 -0.00610
V3 0.00001 0.00781 -0.00731
V4 -0.00170 0.00188 0.00134
V5 0.00296 -0.00199 -0.01046
V6 0.00286 -0.01946 -0.00592
V7 -0.10890 0.37216 0.11418
V8 0.00266 0.01412 0.00322
V9 0.00045 -0.01455 0.00582
V10 0.00022 -0.01093 -0.00071
V11 -0.00807 -0.00244 0.01297
V12 0.00720 0.00768 0.00650
Ag1 0.00356 0.00850 -0.00668
Ag2 -0.00060 -0.00114 -0.00040
Ag3 0.00146 -0.00236 -0.00311
Ag4 0.00029 -0.00092 -0.00009
Au1 0.00083 0.00065 0.00027
Au2 -0.00030 -0.00049 -0.00076
Au3 -0.00394 -0.00111 -0.00072
Au4 0.00025 -0.00008 -0.00021
Tl1 0.00174 -0.00241 0.00133
Tl2 0.00029 -0.00046 -0.00088

O24 moved by 0.00056 -0.01499 -0.00001; energy -164522.867601
O1 0.00133 0.00108 0.00236
O2 0.00072 0.00060 -0.00132
O3 0.00045 -0.00364 -0.00254
O4 0.00044 0.00034 0.00182
O5 0.00048 0.00048 -0.00441
O6 -0.00046 0.00069 -0.00120
O7 -0.00123 0.00135 -0.00345
O8 0.00199 0.00215 0.00104
O9 0.00114 -0.00171 0.00153
O10 -0.00127 0.00065 0.00050
O11 0.00166 -0.00235 0.00019
O12 -0.00192 0.00333 0.00338
O13 0.00736 0.00426 0.00009
O14 -0.04470 -0.03400 -0.02471
O15 0.00245 -0.00466 -0.00188
O16 0.00312 0.00272 0.00125
O17 0.00028 -0.00144 -0.00578
O18 -0.00060 -0.00276 -0.00128
O19 0.00931 -0.01837 -0.00497
O20 0.00431 0.00345 0.00124
O21 0.01732 0.00931 -0.02733
O22 -0.00043 -0.00396 -0.00362
O23 -0.00953 0.00445 0.00398
O24 -0.11016 0.47179 0.14461
O25 0.00135 0.00060 0.00251
O26 -0.00058 -0.00402 -0.00023
O27 0.00165 -0.00821 -0.00004
O28 -0.00079 -0.00017 0.00030
O29 -0.00275 -0.00614 0.00579
O30 0.00152 -0.00173 0.00040
O31 -0.00227 -0.00224 0.00218
O32 0.00171 -0.00072 0.00198
O33 0.00930 -0.02910 0.03060
O34 0.00747 -0.01654 -0.00629
O35 -0.00323 0.00514 -0.00084
O36 -0.00100 0.00378 -0.00019
K1 0.00093 -0.00221 0.00120
K2 0.00147 0.00048 -0.00160
V1 -0.00011 0.00080 -0.00040
V2 -0.00187 -0.00175 0.00709
V3 -0.00068 -0.00673 0.00861
V4 -0.00149 0.00247 -0.00261
V5 -0.00836 0.00093 0.00937
V6 -0.00237 0.02139 0.00571
V7 0.12188 -0.40147 -0.12760
V8 -0.00322 -0.01110 -0.00369
V9 -0.00079 0.01272 -0.00565
V10 -0.00035 0.01670 0.00339
V11 0.00580 0.00355 -0.01207
V12 -0.00444 -0.00763 -0.00510
Ag1 -0.00321 -0.00739 0.00511
Ag2 -0.00081 0.00008 0.00023
Ag3 -0.00028 0.00078 0.00179
Ag4 -0.00042 -0.00026 0.00025
Au1 0.00113 0.00055 -0.00030
Au2 0.00120 0.00063 0.00048
Au3 0.00264 -0.00002 0.00169
Au4 -0.00003 -0.00018 -0.00017
Tl1 -0.00138 0.00291 -0.00210
Tl2 0.00030 0.00038 0.00069

O24 moved by -0.00369 -0.00548 0.01347; energy -164522.870534
O1 -0.00084 -0.00062 0.00250
O2 0.00130 0.00036 0.00059
O3 -0.00161 -0.00098 0.00120
O4 0.00024 -0.00014 0.00153
O5 -0.00032 -0.00065 0.00027
O6 -0.00040 0.00069 -0.00051
O7 -0.00220 0.00087 0.00263
O8 0.00338 0.00289 0.00206
O9 -0.00102 -0.00296 0.00593
O10 0.00044 0.00144 0.00067
O11 0.00141 -0.00265 0.00004
O12 -0.00070 -0.00049 0.00350
O13 0.00131 0.00264 -0.00445
O14 0.00132 -0.00121 -0.00333
O15 0.00046 -0.00047 0.00005
O16 -0.00191 0.00031 -0.00055
O17 -0.00005 -0.00065 0.00021
O18 -0.00001 0.00014 -0.00010
O19 -0.00133 0.00156 -0.00140
O20 0.00262 0.00317 0.00111
O21 -0.01004 0.01365 0.01707
O22 -0.00123 0.00121 -0.00162
O23 -0.00737 0.00127 0.00151
O24 0.02339 0.01685 -0.07640
O25 0.00102 0.00028 0.00146
O26 -0.00146 -0.00267 -0.00112
O27 0.00096 -0.00204 0.00033
O28 0.00003 0.00017 0.00013
O29 0.00007 0.00085 -0.00190
O30 -0.00075 -0.00033 0.00018
O31 -0.00033 -0.00104 0.00011
O32 0.00089 -0.00031 0.00080
O33 0.00712 -0.02115 0.00425
O34 0.00166 0.00097 -0.00483
O35 0.00634 -0.00446 0.00198
O36 -0.00047 -0.00558 0.00346
K1 -0.00098 -0.00101 -0.00132
K2 -0.00014 0.00006 0.00036
V1 0.00029 -0.00243 -0.00376
V2 -0.00088 -0.00102 -0.00029
V3 0.00088 0.00351 -0.01090
V4 -0.00146 0.00312 -0.00356
V5 -0.00294 -0.00427 -0.00147
V6 0.00029 0.00056 -0.00029
V7 -0.01385 -0.00095 0.03838
V8 0.00542 -0.00264 0.00139
V9 -0.00054 0.00149 0.00312
V10 -0.00050 0.00390 0.00265
V11 0.00153 0.00697 -0.00680
V12 -0.00513 0.00226 0.00200
Ag1 -0.00516 -0.01600 0.00906
Ag2 -0.00060 -0.00050 -0.00065
Ag3 -0.00077 0.00491 0.01853
Ag4 -0.00015 -0.00050 -0.00004
Au1 0.00099 0.00091 -0.00061
Au2 0.00072 0.00010 0.00029
Au3 0.00027 0.00081 -0.00210
Au4 0.00008 -0.00057 -0.00021
Tl1 0.00054 0.00064 -0.00027
Tl2 0.00013 -0.00026 -0.00083

O24 moved by 0.00369 0.00548 -0.01347; energy -164522.870519
O1 0.00107 0.00108 -0.00081
O2 -0.00098 -0.00045 -0.00187
O3 0.00133 -0.00035 -0.00073
O4 -0.00041 0.00020 0.00080
O5 0.00003 -0.00019 -0.00039
O6 -0.00031 0.00049 -0.00063
O7 -0.00048 -0.00057 -0.00197
O8 0.00293 0.00286 0.00143
O9 0.00203 0.00163 -0.00610
O10 -0.00130 0.00091 0.00166
O11 0.00141 -0.00219 -0.00067
O12 0.00068 -0.00011 -0.00364
O13 -0.00046 -0.00109 0.00467
O14 -0.00319 -0.00055 0.00270
O15 0.00064 -0.00229 -0.00078
O16 0.00239 0.00015 0.00088
O17 -0.00122 -0.00102 0.00077
O18 -0.00028 0.00009 -0.00018
O19 -0.00147 0.00035 -0.00019
O20 0.00303 0.00082 0.00076
O21 0.01224 -0.01486 -0.01652
O22 -0.00016 0.00039 0.00032
O23 0.00864 -0.00362 -0.00170
O24 -0.02289 -0.02136 0.07557
O25 0.00040 0.00118 -0.00263
O26 0.00121 0.00013 0.00026
O27 -0.00083 -0.00029 -0.00107
O28 -0.00317 0.00018 -0.00115
O29 -0.00007 -0.00058 0.00073
O30 -0.00058 0.00001 0.00036
O31 -0.00089 0.00183 -0.00034
O32 0.00021 0.00154 0.00159
O33 -0.00596 0.02019 -0.00340
O34 -0.00092 -0.00212 0.00426
O35 -0.00521 0.00296 -0.00218
O36 0.00136 0.00409 -0.00465
K1 -0.00019 -0.00021 -0.00060
K2 -0.00106 -0.00019 -0.00070
V1 -0.00073 -0.00300 -0.00057
V2 -0.00068 -0.00002 0.00114
V3 -0.00160 -0.00213 0.01224
V4 -0.00175 0.00125 0.00230
V5 -0.00232 0.00331 0.00011
V6 0.00031 0.00069 -0.00016
V7 0.01413 0.00658 -0.03667
V8 -0.00604 0.00590 -0.00171
V9 0.00022 -0.00354 -0.00267
V10 0.00035 0.00171 0.00007
V11 -0.00398 -0.00558 0.00786
V12 0.00789 -0.00189 -0.00055
Ag1 0.00545 0.01634 -0.00999
Ag2 -0.00082 -0.00059 0.00047
Ag3 0.00193 -0.00605 -0.01898
Ag4 0.00002 -0.00069 0.00021
Au1 0.00096 0.00029 0.00058
Au2 0.00019 0.00002 -0.00056
Au3 -0.00155 -0.00191 0.00306
Au4 0.00015 0.00029 -0.00017
Tl1 -0.00018 -0.00019 -0.00050
Tl2 0.00045 0.00015 0.00061

O25 moved by 0.01500 0.00000 0.00000; energy -164522.869954
O1 -0.00028 0.00034 -0.00141
O2 0.00297 0.00105 -0.00096
O3 -0.00094 0.00081 0.00019
O4 -0.00232 -0.00163 0.01591
O5 0.00039 0.00186 -0.00179
O6 0.00048 0.00076 -0.00057
O7 -0.00120 0.00181 -0.00068
O8 -0.00030 0.00027 0.00221
O9 0.03557 0.02494 -0.03817
O10 0.00015 0.00290 0.00195
O11 -0.00045 -0.00687 -0.01018
O12 0.00068 -0.00127 -0.00107
O13 0.00429 0.00681 -0.02842
O14 -0.00138 -0.00139 -0.00039
O15 0.00032 -0.00218 -0.00072
O16 0.00207 0.00056 -0.00040
O17 -0.00084 -0.00060 0.00066
O18 0.00071 0.00019 0.00052
O19 -0.00197 0.00106 -0.00108
O20 0.00178 0.00070 -0.00076
O21 -0.00116 0.00156 -0.00350
O22 -0.00051 0.00099 -0.00032
O23 -0.00022 0.00097 -0.00102
O24 -0.00064 -0.00028 0.00064
O25 -0.15711 -0.03313 0.05775
O26 0.01719 0.02598 0.01672
O27 -0.00028 -0.00239 -0.00059
O28 0.03442 0.01014 -0.00859
O29 -0.00192 0.00026 0.00196
O30 0.00050 0.00156 0.00097
O31 -0.00190 0.00672 0.00412
O32 -0.00219 -0.00750 -0.00994
O33 -0.00711 -0.00681 0.02609
O34 -0.00065 0.00243 0.00101
O35 -0.00736 0.01107 0.00036
O36 0.01176 -0.01241 -0.00120
K1 -0.00084 -0.00048 -0.00101
K2 -0.00264 0.00111 -0.00042
V1 0.00288 -0.00693 -0.00023
V2 -0.00203 -0.00319 0.00109
V3 -0.00373 -0.00321 0.01349
V4 0.03627 0.00445 -0.02508
V5 -0.00126 0.00010 0.00117
V6 0.00009 0.00100 -0.00190
V7 0.00484 0.00346 -0.00091
V8 -0.00323 -0.00569 0.01051
V9 0.00936 0.00226 -0.00031
V10 0.00363 -0.00795 -0.00227
V11 0.01400 -0.02786 -0.01804
V12 0.03086 0.01347 0.01018
Ag1 0.00041 -0.00058 -0.00003
Ag2 -0.00187 0.00057 0.00111
Ag3 0.00165 0.00009 -0.00144
Ag4 -0.00113 0.00088 0.00014
Au1 -0.00593 0.00503 0.00021
Au2 -0.00065 -0.00049 -0.00069
Au3 -0.00131 -0.00102 0.00001
Au4 -0.00269 -0.00296 -0.00292
Tl1 -0.00011 0.00009 0.00021
Tl2 0.00085 -0.00143 -0.00215

O25 moved by -0.01500 0.00000 0.00000; energy -164522.869905
O1 0.00083 0.00055 0.00265
O2 -0.00260 -0.00110 -0.00029
O3 0.00072 -0.00203 0.00033
O4 0.00223 0.00164 -0.01336
O5 -0.00065 -0.00270 0.00165
O6 -0.00121 0.00043 -0.00057
O7 -0.00147 -0.00147 0.00133
O8 0.00667 0.00571 0.00129
O9 -0.03524 -0.02701 0.03896
O10 -0.00105 -0.00050 0.00043
O11 0.00345 0.00174 0.00935
O12 -0.00074 0.00068 0.00115
O13 -0.00319 -0.00517 0.02845
O14 -0.00097 -0.00062 -0.00042
O15 0.00081 -0.00060 -0.00002
O16 -0.00165 -0.00007 0.00070
O17 -0.00041 -0.00106 0.00027
O18 -0.00101 0.00001 -0.00081
O19 -0.00063 0.00052 -0.00060
O20 0.00389 0.00334 0.00261
O21 0.00311 -0.00226 0.00438
O22 -0.00089 0.00054 -0.00104
O23 0.00131 -0.00330 0.00082
O24 0.00063 0.00103 0.00083
O25 0.16398 0.03450 -0.05618
O26 -0.01804 -0.02937 -0.01801
O27 0.00046 0.00010 -0.00008
O28 -0.03637 -0.00936 0.00732
O29 0.00190 -0.00005 -0.00308
O30 -0.00184 -0.00193 -0.00046
O31 0.00072 -0.00594 -0.00430
O32 0.00326 0.00873 0.01232
O33 0.00822 0.00631 -0.02505
O34 0.00152 -0.00379 -0.00163
O35 0.00808 -0.01260 -0.00039
O36 -0.01124 0.01159 -0.00012
K1 -0.00030 -0.00077 -0.00089
K2 0.00148 -0.00124 0.00010
V1 -0.00344 0.00134 -0.00417
V2 0.00047 0.00206 -0.00022
V3 0.00285 0.00448 -0.01235
V4 -0.03972 -0.00063 0.02368
V5 -0.00408 -0.00119 -0.00239
V6 0.00051 0.00048 0.00156
V7 -0.00311 -0.00175 0.00102
V8 0.00263 0.00878 -0.01050
V9 -0.00967 -0.00434 0.00051
V10 -0.00389 0.01387 0.00505
V11 -0.02153 0.02994 0.01751
V12 -0.02823 -0.01275 -0.00983
Ag1 -0.00033 -0.00032 -0.00046
Ag2 0.00043 -0.00164 -0.00133
Ag3 -0.00028 -0.00193 -0.00019
Ag4 0.00103 -0.00208 0.00002
Au1 0.00789 -0.00378 -0.00032
Au2 0.00156 0.00064 0.00044
Au3 -0.00002 -0.00005 0.00095
Au4 0.00293 0.00261 0.00244
Tl1 0.00048 0.00040 -0.00093
Tl2 -0.00024 0.00138 0.00192

O25 moved by -0.00056 0.01499 0.00001; energy -164522.870089
O1 0.00195 0.00279 -0.00486
O2 0.00154 0.00064 -0.00085
O3 -0.00138 0.00503 0.00188
O4 -0.00664 -0.00184 -0.00259
O5 0.00205 0.00043 -0.00028
O6 -0.00053 0.00094 -0.00070
O7 0.00025 0.00117 -0.00221
O8 0.00900 0.02310 -0.00210
O9 0.02408 0.00484 -0.01739
O10 -0.00036 0.00341 0.00191
O11 0.00076 -0.01039 0.01638
O12 0.00051 -0.00097 -0.00084
O13 0.00274 0.00639 -0.03001
O14 -0.00226 -0.00221 -0.00167
O15 0.00034 -0.00167 -0.00053
O16 0.00194 0.00062 -0.00089
O17 -0.00046 -0.00078 0.00022
O18 0.00071 0.00002 0.00028
O19 -0.00078 -0.00102 -0.00079
O20 0.00227 0.00112 -0.00078
O21 0.00049 0.00169 -0.00508
O22 -0.00059 -0.00010 -0.00076
O23 0.00012 0.00076 -0.00123
O24 -0.00065 0.00051 0.00010
O25 -0.02772 -0.14128 0.07772
O26 0.00069 -0.00106 -0.00017
O27 -0.00036 -0.00021 0.00010
O28 0.01613 -0.00103 -0.00119
O29 0.00034 -0.00073 0.00047
O30 -0.00015 -0.00064 0.00033
O31 0.00256 0.00733 0.00652
O32 -0.00138 0.00090 0.00811
O33 -0.00752 -0.00722 -0.01408
O34 0.00060 0.00053 0.00036
O35 0.00744 0.03023 -0.01661
O36 -0.00471 -0.00484 -0.00238
K1 -0.00012 -0.00117 -0.00009
K2 -0.00099 0.00084 0.00017
V1 -0.00909 -0.01151 -0.00448
V2 -0.00139 -0.00325 0.00075
V3 -0.00255 -0.00238 0.00881
V4 -0.00430 0.02869 -0.00137
V5 -0.00201 -0.00060 0.00153
V6 -0.00082 0.00233 -0.00004
V7 0.00382 0.00070 0.00536
V8 -0.00430 -0.00641 0.01343
V9 -0.00021 0.00157 -0.00543
V10 -0.00234 0.00260 -0.00052
V11 -0.01306 0.02281 -0.00721
V12 0.01366 0.05659 -0.00939
Ag1 0.00020 -0.00099 0.00007
Ag2 -0.00100 -0.00012 -0.00042
Ag3 0.00180 -0.00213 -0.00098
Ag4 0.00208 -0.00158 -0.00079
Au1 -0.00045 0.00227 -0.00148
Au2 0.00111 0.00085 -0.00038
Au3 -0.00092 -0.00093 0.00016
Au4 -0.00085 -0.00153 -0.00081
Tl1 0.00027 -0.00014 -0.00008
Tl2 0.00042 -0.00301 -0.00318

O25 moved by 0.00056 -0.01499 -0.00001; energy -164522.870072
O1 -0.00150 -0.00206 0.00624
O2 -0.00117 -0.00069 -0.00042
O3 0.00115 -0.00630 -0.00140
O4 0.00638 0.00193 0.00479
O5 -0.00234 -0.00123 0.00011
O6 -0.00017 0.00024 -0.00044
O7 -0.00294 -0.00081 0.00287
O8 -0.00270 -0.01785 0.00582
O9 -0.02312 -0.00591 0.01722
O10 -0.00054 -0.00106 0.00043
O11 0.00198 0.00552 -0.01689
O12 -0.00057 0.00036 0.00089
O13 -0.00173 -0.00469 0.02969
O14 -0.00011 0.00019 0.00085
O15 0.00077 -0.00111 -0.00022
O16 -0.00146 -0.00013 0.00120
O17 -0.00080 -0.00088 0.00070
O18 -0.00099 0.00018 -0.00056
O19 -0.00183 0.00260 -0.00090
O20 0.00339 0.00290 0.00263
O21 0.00142 -0.00236 0.00590
O22 -0.00080 0.00164 -0.00060
O23 0.00097 -0.00306 0.00103
O24 0.00062 0.00024 0.00137
O25 0.02778 0.14181 -0.07535
O26 -0.00078 -0.00123 -0.00053
O27 0.00054 -0.00208 -0.00078
O28 -0.01894 0.00128 0.00020
O29 -0.00040 0.00095 -0.00154
O30 -0.00118 0.00034 0.00021
O31 -0.00390 -0.00670 -0.00686
O32 0.00250 0.00037 -0.00572
O33 0.00847 0.00658 0.01532
O34 0.00022 -0.00180 -0.00095
O35 -0.00621 -0.03035 0.01567
O36 0.00556 0.00355 0.00099
K1 -0.00104 -0.00009 -0.00181
K2 -0.00020 -0.00095 -0.00053
V1 0.00868 0.00591 0.00015
V2 -0.00019 0.00213 0.00015
V3 0.00172 0.00363 -0.00748
V4 0.00093 -0.02469 -0.00065
V5 -0.00331 -0.00047 -0.00274
V6 0.00141 -0.00084 -0.00033
V7 -0.00202 0.00101 -0.00523
V8 0.00361 0.00944 -0.01340
V9 -0.00011 -0.00366 0.00565
V10 0.00227 0.00296 0.00321
V11 0.01061 -0.02196 0.00799
V12 -0.00989 -0.05550 0.00903
Ag1 -0.00012 0.00009 -0.00056
Ag2 -0.00042 -0.00094 0.00025
Ag3 -0.00038 0.00033 -0.00066
Ag4 -0.00221 0.00038 0.00097
Au1 0.00237 -0.00105 0.00143
Au2 -0.00018 -0.00071 0.00014
Au3 -0.00042 -0.00016 0.00079
Au4 0.00107 0.00123 0.00042
Tl1 0.00008 0.00061 -0.00067
Tl2 0.00015 0.00291 0.00289

O25 moved by -0.00369 -0.00548 0.01347; energy -164522.868159
O1 -0.02298 -0.02916 0.04017
O2 -0.00359 -0.00366 -0.00198
O3 0.00062 -0.00692 -0.00282
O4 0.03343 -0.00211 0.02123
O5 -0.00188 -0.00135 -0.00132
O6 0.00050 0.00034 -0.00079
O7 -0.00239 -0.00270 0.00161
O8 -0.00344 -0.01864 -0.00010
O9 -0.05041 -0.02415 0.02186
O10 -0.00033 -0.00275 -0.00068
O11 -0.01459 0.03603 0.02102
O12 -0.00177 -0.00067 0.00116
O13 -0.00399 -0.01211 0.06231
O14 0.00222 0.00172 0.00358
O15 0.00019 0.00194 0.00090
O16 -0.00185 -0.00139 0.00432
O17 -0.00061 -0.00050 0.00016
O18 -0.00076 0.00034 -0.00032
O19 -0.00197 0.00166 0.00502
O20 0.00287 0.00169 0.00451
O21 -0.00368 -0.00738 0.01660
O22 -0.00096 0.00641 0.00176
O23 -0.00029 -0.00318 0.00444
O24 0.00167 -0.00220 0.00231
O25 0.10313 0.12925 -0.36025
O26 0.00026 0.00053 -0.00013
O27 -0.00156 0.00400 0.00224
O28 -0.03816 -0.00272 -0.00561
O29 0.00183 0.00129 0.00210
O30 0.00028 0.00090 0.00170
O31 0.00139 0.00382 -0.00613
O32 0.00230 0.01501 0.01646
O33 0.02944 -0.00756 0.06409
O34 0.00087 -0.00073 -0.00044
O35 0.00177 -0.03989 0.00162
O36 0.00111 0.00042 -0.00465
K1 -0.00191 0.00219 -0.00231
K2 0.00052 -0.00131 -0.00171
V1 0.00826 0.00670 0.00903
V2 -0.00088 0.00440 0.00205
V3 0.01200 0.00990 -0.01081
V4 -0.00939 0.00596 0.11073
V5 -0.00105 -0.00114 -0.00661
V6 0.00151 -0.00557 -0.00549
V7 -0.00175 0.00633 -0.01968
V8 0.01018 0.02184 -0.04638
V9 -0.01031 -0.01353 -0.00522
V10 -0.00105 0.00118 0.00304
V11 -0.01333 -0.01382 0.03230
V12 -0.01918 -0.04860 0.01897
Ag1 -0.00036 0.00007 -0.00210
Ag2 0.00252 -0.00274 0.00107
Ag3 -0.00145 0.00104 -0.00024
Ag4 -0.00010 -0.00186 0.00234
Au1 0.00035 -0.00098 0.00388
Au2 -0.00333 -0.00420 -0.00195
Au3 -0.00107 -0.00070 0.00066
Au4 0.00202 0.00242 0.00223
Tl1 0.00045 -0.00218 -0.00643
Tl2 -0.00133 -0.00094 0.00670

O25 moved by 0.00369 0.00548 -0.01347; energy -164522.868198
O1 0.02293 0.02932 -0.03811
O2 0.00392 0.00355 0.00063
O3 -0.00090 0.00580 0.00332
O4 -0.03235 0.00218 -0.01847
O5 0.00165 0.00061 0.00108
O6 -0.00119 0.00086 -0.00037
O7 -0.00024 0.00309 -0.00109
O8 0.00988 0.02436 0.00350
O9 0.05042 0.02259 -0.02233
O10 -0.00055 0.00515 0.00304
O11 0.01689 -0.03941 -0.02164
O12 0.00170 0.00002 -0.00114
O13 0.00499 0.01387 -0.06315
O14 -0.00461 -0.00378 -0.00441
O15 0.00090 -0.00465 -0.00163
O16 0.00244 0.00187 -0.00397
O17 -0.00064 -0.00115 0.00069
O18 0.00050 -0.00014 0.00006
O19 -0.00063 -0.00015 -0.00659
O20 0.00276 0.00228 -0.00268
O21 0.00554 0.00668 -0.01582
O22 -0.00042 -0.00477 -0.00306
O23 0.00133 0.00098 -0.00462
O24 -0.00172 0.00298 -0.00080
O25 -0.10311 -0.13351 0.35421
O26 0.00009 -0.00212 -0.00012
O27 0.00167 -0.00622 -0.00285
O28 0.03623 0.00301 0.00490
O29 -0.00189 -0.00110 -0.00299
O30 -0.00152 -0.00115 -0.00109
O31 -0.00257 -0.00268 0.00612
O32 -0.00113 -0.01393 -0.01401
O33 -0.02957 0.00703 -0.06429
O34 -0.00008 -0.00039 -0.00007
O35 -0.00126 0.03982 -0.00131
O36 0.00023 -0.00211 0.00323
K1 0.00075 -0.00339 0.00043
K2 -0.00175 0.00124 0.00130
V1 -0.00888 -0.01258 -0.01321
V2 -0.00075 -0.00555 -0.00105
V3 -0.01272 -0.00863 0.01243
V4 0.00458 -0.00336 -0.09667
V5 -0.00421 0.00005 0.00542
V6 -0.00095 0.00703 0.00500
V7 0.00354 -0.00457 0.01973
V8 -0.01087 -0.01882 0.04627
V9 0.01005 0.01140 0.00502
V10 0.00099 0.00404 -0.00053
V11 0.00849 0.01405 -0.03251
V12 0.02726 0.05520 -0.02647
Ag1 0.00046 -0.00100 0.00158
Ag2 -0.00387 0.00167 -0.00118
Ag3 0.00291 -0.00281 -0.00144
Ag4 0.00007 0.00058 -0.00220
Au1 0.00144 0.00229 -0.00390
Au2 0.00415 0.00420 0.00164
Au3 -0.00031 -0.00042 0.00025
Au4 -0.00182 -0.00276 -0.00268
Tl1 -0.00011 0.00256 0.00553
Tl2 0.00187 0.00075 -0.00698

O26 moved by 0.01500 0.00000 0.00000; energy -164522.868480
O1 -0.00071 -0.00087 0.00375
O2 -0.00538 0.00103 -0.00877
O3 -0.00051 -0.00115 0.00029
O4 0.00332 0.00012 0.00327
O5 -0.00249 0.00834 -0.00931
O6 -0.00014 0.00119 -0.00087
O7 -0.00287 -0.00107 0.00145
O8 0.00353 0.00183 0.00193
O9 0.00142 -0.00971 0.02437
O10 -0.00151 0.00549 0.00198
O11 0.00257 -0.00267 0.00164
O12 0.00023 -0.00208 -0.00017
O13 0.00288 0.00151 -0.00203
O14 -0.00524 -0.00289 -0.00038
O15 0.00041 -0.00059 0.00046
O16 0.00218 -0.00057 0.00097
O17 -0.00143 -0.00106 0.00060
O18 -0.00092 0.00040 0.00080
O19 -0.00156 0.00037 -0.00241
O20 0.00505 0.00222 0.00283
O21 0.00184 0.00027 -0.00146
O22 -0.00105 0.00197 0.00026
O23 0.00084 -0.00099 -0.00017
O24 -0.00027 0.00084 -0.00063
O25 0.01844 0.00212 0.00496
O26 -0.35631 -0.14369 -0.16296
O27 0.00028 -0.00255 -0.00156
O28 0.01042 -0.00790 0.00438
O29 -0.00324 -0.00347 -0.00046
O30 0.00224 0.02063 0.00922
O31 0.01806 -0.01693 -0.00138
O32 0.00330 0.00047 0.00048
O33 0.02270 0.01122 -0.01521
O34 -0.00475 0.01112 0.00342
O35 0.00268 -0.00145 -0.00109
O36 -0.02797 0.04024 0.00576
K1 -0.00081 -0.00044 -0.00142
K2 0.00488 -0.00114 0.00616
V1 0.00405 0.00173 -0.00461
V2 -0.00195 -0.00634 0.00460
V3 0.00726 0.00478 -0.00254
V4 -0.00590 0.00465 -0.01075
V5 -0.00365 -0.00174 -0.00194
V6 0.00237 0.00080 -0.00409
V7 0.00418 -0.00062 0.00920
V8 -0.00264 0.00179 -0.00133
V9 -0.00173 0.00093 0.00664
V10 0.03256 -0.03774 -0.00858
V11 0.29794 0.12898 0.14227
V12 -0.01553 -0.00253 0.00299
Ag1 0.00061 -0.00067 -0.00044
Ag2 0.00041 -0.00162 -0.00296
Ag3 0.00085 -0.00412 0.00092
Ag4 -0.00209 -0.00070 0.00142
Au1 -0.00502 0.00367 0.00308
Au2 -0.00018 -0.00005 0.00029
Au3 -0.00138 -0.00111 0.00001
Au4 0.00136 0.00118 0.00046
Tl1 -0.00124 -0.00069 -0.00230
Tl2 -0.00037 -0.00073 -0.00101

O26 moved by -0.01500 0.00000 0.00000; energy -164522.868561
O1 0.00096 0.00133 -0.00207
O2 0.00568 -0.00116 0.00758
O3 0.00027 -0.00009 0.00019
O4 -0.00330 -0.00009 -0.00099
O5 0.00226 -0.00890 0.00896
O6 -0.00057 0.00001 -0.00029
O7 0.00019 0.00139 -0.00085
O8 0.00278 0.00393 0.00154
O9 -0.00073 0.00818 -0.02450
O10 0.00061 -0.00305 0.00037
O11 0.00029 -0.00218 -0.00225
O12 -0.00033 0.00150 0.00026
O13 -0.00191 0.00005 0.00220
O14 0.00280 0.00081 -0.00042
O15 0.00070 -0.00217 -0.00120
O16 -0.00169 0.00106 -0.00064
O17 0.00015 -0.00061 0.00032
O18 0.00065 -0.00021 -0.00108
O19 -0.00107 0.00117 0.00077
O20 0.00060 0.00178 -0.00099
O21 0.00006 -0.00100 0.00238
O22 -0.00036 -0.00038 -0.00157
O23 0.00025 -0.00131 0.00000
O24 0.00025 -0.00007 0.00211
O25 -0.01677 -0.00067 -0.00603
O26 0.34055 0.12996 0.15176
O27 -0.00012 0.00025 0.00090
O28 -0.01370 0.00840 -0.00548
O29 0.00306 0.00373 -0.00037
O30 -0.00355 -0.02116 -0.00884
O31 -0.01910 0.01741 0.00118
O32 -0.00222 0.00073 0.00194
O33 -0.02144 -0.01141 0.01577
O34 0.00552 -0.01226 -0.00394
O35 -0.00170 0.00004 0.00085
O36 0.02773 -0.04056 -0.00724
K1 -0.00035 -0.00080 -0.00047
K2 -0.00647 0.00124 -0.00710
V1 -0.00442 -0.00727 0.00042
V2 0.00034 0.00516 -0.00361
V3 -0.00786 -0.00346 0.00380
V4 0.00258 -0.00024 0.00937
V5 -0.00164 0.00069 0.00073
V6 -0.00176 0.00071 0.00354
V7 -0.00232 0.00234 -0.00903
V8 0.00198 0.00134 0.00105
V9 0.00162 -0.00292 -0.00647
V10 -0.03292 0.04245 0.01093
V11 -0.28373 -0.11652 -0.12943
V12 0.01829 0.00289 -0.00153
Ag1 -0.00051 -0.00025 -0.00007
Ag2 -0.00180 0.00053 0.00273
Ag3 0.00053 0.00226 -0.00252
Ag4 0.00195 -0.00050 -0.00126
Au1 0.00716 -0.00257 -0.00322
Au2 0.00111 0.00018 -0.00056
Au3 0.00003 0.00001 0.00093
Au4 -0.00112 -0.00147 -0.00085
Tl1 0.00158 0.00115 0.00151
Tl2 0.00095 0.00062 0.00078

O26 moved by -0.00056 0.01499 0.00001; energy -164522.869806
O1 -0.00057 -0.00150 0.00372
O2 -0.00170 -0.00132 -0.00324
O3 -0.00131 0.00118 -0.00061
O4 0.00351 0.00007 0.00395
O5 -0.00054 0.02359 -0.02076
O6 0.00084 0.00093 -0.00102
O7 -0.00109 -0.00081 -0.00233
O8 0.00152 0.00022 -0.00026
O9 -0.00659 -0.01292 0.01141
O10 -0.00102 0.00697 0.00183
O11 0.00227 -0.00158 0.00183
O12 -0.00052 -0.00041 0.00037
O13 0.00223 0.00222 -0.00441
O14 -0.00199 -0.00323 -0.00191
O15 0.00043 -0.00099 0.00023
O16 0.00301 0.00098 0.00084
O17 -0.00156 -0.00136 -0.00034
O18 0.00122 -0.00030 0.00059
O19 -0.00159 -0.00192 0.00006
O20 0.00231 0.00124 0.00027
O21 0.00209 -0.00112 -0.00037
O22 -0.00110 0.00287 0.00159
O23 0.00057 -0.00005 0.00000
O24 -0.00082 0.00308 0.00013
O25 0.02772 0.00185 0.00872
O26 -0.12600 -0.17995 -0.08740
O27 -0.00102 -0.00179 -0.00009
O28 0.00255 0.00000 0.00054
O29 -0.01050 0.00024 0.01966
O30 0.00986 0.01665 0.01062
O31 -0.02435 0.00965 -0.00221
O32 -0.00055 -0.00302 -0.00010
O33 0.01497 0.00420 -0.01569
O34 -0.01017 0.02361 0.00793
O35 0.00142 0.00046 -0.00022
O36 0.01941 0.03295 0.02058
K1 -0.00054 -0.00014 -0.00080
K2 -0.00560 0.00336 -0.00565
V1 0.00371 -0.00244 0.00760
V2 -0.00531 -0.00772 0.00945
V3 0.00428 0.00375 -0.00263
V4 -0.00258 0.00563 -0.01478
V5 -0.00112 -0.00017 0.00006
V6 -0.00007 0.00366 -0.00828
V7 0.00150 -0.00151 0.00899
V8 -0.00288 0.00029 -0.00015
V9 0.00546 0.00713 -0.00341
V10 0.02645 -0.02734 -0.01089
V11 0.08621 0.11583 0.06312
V12 -0.00853 -0.00421 0.00970
Ag1 0.00122 -0.00147 -0.00101
Ag2 0.00044 -0.00224 -0.00305
Ag3 0.00122 -0.00591 0.00069
Ag4 -0.00123 0.00021 0.00140
Au1 -0.00204 0.00083 0.00226
Au2 -0.00013 -0.00084 -0.00053
Au3 -0.00314 -0.00239 -0.00085
Au4 0.00088 -0.00239 -0.00140
Tl1 -0.00103 -0.00088 -0.00277
Tl2 -0.00011 -0.00171 -0.00099

O26 moved by 0.00056 -0.01499 -0.00001; energy -164522.869826
O1 0.00080 0.00201 -0.00212
O2 0.00204 0.00130 0.00193
O3 0.00110 -0.00244 0.00111
O4 -0.00371 0.00000 -0.00166
O5 0.00030 -0.02522 0.02138
O6 -0.00160 0.00026 -0.00013
O7 -0.00159 0.00117 0.00301
O8 0.00482 0.00559 0.00378
O9 0.00741 0.01167 -0.01191
O10 0.00013 -0.00474 0.00049
O11 0.00057 -0.00331 -0.00249
O12 0.00047 -0.00020 -0.00033
O13 -0.00132 -0.00070 0.00472
O14 -0.00038 0.00123 0.00113
O15 0.00069 -0.00177 -0.00098
O16 -0.00261 -0.00052 -0.00053
O17 0.00032 -0.00030 0.00128
O18 -0.00154 0.00051 -0.00089
O19 -0.00102 0.00353 -0.00173
O20 0.00336 0.00279 0.00160
O21 -0.00020 0.00045 0.00122
O22 -0.00029 -0.00136 -0.00297
O23 0.00051 -0.00229 -0.00017
O24 0.00083 -0.00235 0.00137
O25 -0.02627 -0.00030 -0.00990
O26 0.12120 0.18075 0.08463
O27 0.00119 -0.00048 -0.00056
O28 -0.00569 0.00032 -0.00155
O29 0.01063 0.00011 -0.02104
O30 -0.01170 -0.01728 -0.01043
O31 0.02349 -0.00884 0.00205
O32 0.00168 0.00432 0.00256
O33 -0.01420 -0.00468 0.01667
O34 0.01136 -0.02574 -0.00875
O35 -0.00043 -0.00193 -0.00003
O36 -0.01772 -0.03359 -0.02128
K1 -0.00062 -0.00111 -0.00110
K2 0.00433 -0.00358 0.00518
V1 -0.00420 -0.00314 -0.01199
V2 0.00387 0.00677 -0.00876
V3 -0.00505 -0.00253 0.00407
V4 -0.00053 -0.00127 0.01367
V5 -0.00422 -0.00092 -0.00130
V6 0.00068 -0.00221 0.00799
V7 0.00023 0.00323 -0.00898
V8 0.00230 0.00288 -0.00013
V9 -0.00576 -0.00930 0.00362
V10 -0.02697 0.03120 0.01285
V11 -0.08465 -0.11485 -0.05972
V12 0.01140 0.00456 -0.00840
Ag1 -0.00117 0.00058 0.00054
Ag2 -0.00185 0.00117 0.00286
Ag3 0.00014 0.00412 -0.00234
Ag4 0.00112 -0.00141 -0.00126
Au1 0.00396 0.00037 -0.00226
Au2 0.00106 0.00099 0.00028
Au3 0.00186 0.00134 0.00184
Au4 -0.00063 0.00216 0.00105
Tl1 0.00141 0.00136 0.00204
Tl2 0.00069 0.00164 0.00079

O26 moved by -0.00369 -0.00548 0.01347; energy -164522.870564
O1 0.00068 -0.00089 0.00405
O2 0.00209 -0.00187 0.00472
O3 0.00034 -0.00098 0.00013
O4 0.00172 -0.00071 0.00174
O5 0.00105 -0.01727 0.00698
O6 -0.00095 0.00040 -0.00066
O7 -0.00091 -0.00070 0.00159
O8 0.00333 0.00252 0.00167
O9 0.01523 0.00282 0.01748
O10 -0.00053 -0.00050 0.00133
O11 0.00119 -0.00149 -0.00006
O12 -0.00082 0.00128 0.00111
O13 -0.00001 0.00000 -0.00011
O14 -0.00416 -0.00261 0.00057
O15 0.00042 -0.00110 -0.00006
O16 0.00102 -0.00049 0.00066
O17 -0.00144 -0.00202 0.00339
O18 0.00005 0.00048 0.00063
O19 -0.00227 0.00042 0.00002
O20 0.00396 0.00186 0.00219
O21 0.00008 -0.00242 0.00499
O22 -0.00135 0.00315 0.00153
O23 0.00052 -0.00101 0.00019
O24 0.00021 -0.00088 0.00054
O25 0.00169 0.00072 -0.00088
O26 -0.00428 0.01859 -0.07815
O27 -0.00051 -0.00061 -0.00038
O28 -0.00596 0.00374 -0.00441
O29 -0.01018 0.01034 0.01758
O30 -0.00029 0.00113 -0.00429
O31 0.00100 0.00209 -0.00492
O32 0.00053 0.00077 0.00054
O33 -0.02028 -0.00869 -0.00061
O34 0.00044 -0.00132 0.00007
O35 0.00049 -0.00105 -0.00035
O36 -0.00252 0.00071 -0.00231
K1 -0.00049 -0.00012 -0.00173
K2 0.00614 -0.00250 0.00732
V1 -0.00244 -0.00167 -0.00132
V2 0.00140 0.00308 -0.00465
V3 0.00049 0.00158 -0.00865
V4 -0.00633 0.00163 -0.00234
V5 -0.00301 -0.00012 -0.00275
V6 0.00196 0.00141 -0.00898
V7 0.00501 0.00481 -0.00431
V8 -0.00107 0.00258 -0.00274
V9 0.00276 -0.00262 0.00164
V10 -0.00271 -0.00622 0.01373
V11 0.01497 -0.00252 0.02899
V12 0.00599 0.00055 0.00692
Ag1 0.00004 -0.00066 -0.00037
Ag2 -0.00063 -0.00090 -0.00025
Ag3 0.00062 -0.00045 -0.00010
Ag4 -0.00015 -0.00083 0.00060
Au1 -0.00218 0.00028 0.00358
Au2 0.00032 -0.00071 -0.00063
Au3 -0.00057 -0.00034 0.00074
Au4 0.00001 -0.00036 -0.00006
Tl1 0.00012 -0.00020 -0.00077
Tl2 0.00018 -0.00011 -0.00041

O26 moved by 0.00369 0.00548 -0.01347; energy -164522.870559
O1 -0.00043 0.00137 -0.00237
O2 -0.00169 0.00171 -0.00583
O3 -0.00056 -0.00029 0.00035
O4 -0.00184 0.00073 0.00054
O5 -0.00127 0.01597 -0.00697
O6 0.00022 0.00079 -0.00050
O7 -0.00176 0.00105 -0.00097
O8 0.00298 0.00324 0.00181
O9 -0.01375 -0.00400 -0.01729
O10 -0.00035 0.00278 0.00099
O11 0.00163 -0.00334 -0.00059
O12 0.00075 -0.00187 -0.00105
O13 0.00095 0.00155 0.00037
O14 0.00185 0.00062 -0.00140
O15 0.00071 -0.00168 -0.00070
O16 -0.00055 0.00098 -0.00033
O17 0.00021 0.00036 -0.00250
O18 -0.00036 -0.00028 -0.00092
O19 -0.00034 0.00115 -0.00166
O20 0.00168 0.00215 -0.00034
O21 0.00183 0.00171 -0.00410
O22 -0.00004 -0.00165 -0.00291
O23 0.00056 -0.00131 -0.00035
O24 -0.00024 0.00168 0.00096
O25 -0.00061 0.00074 -0.00037
O26 0.00664 -0.01922 0.07928
O27 0.00069 -0.00169 -0.00028
O28 0.00274 -0.00333 0.00335
O29 0.01039 -0.01044 -0.01904
O30 -0.00097 -0.00124 0.00490
O31 -0.00245 -0.00114 0.00472
O32 0.00059 0.00047 0.00190
O33 0.02162 0.00845 0.00158
O34 0.00032 0.00019 -0.00060
O35 0.00047 -0.00038 0.00012
O36 0.00361 -0.00231 0.00087
K1 -0.00066 -0.00112 -0.00016
K2 -0.00768 0.00247 -0.00794
V1 0.00197 -0.00384 -0.00294
V2 -0.00294 -0.00410 0.00552
V3 -0.00124 -0.00032 0.00988
V4 0.00303 0.00270 0.00122
V5 -0.00230 -0.00093 0.00155
V6 -0.00138 0.00008 0.00872
V7 -0.00331 -0.00317 0.00438
V8 0.00043 0.00056 0.00244
V9 -0.00305 0.00058 -0.00150
V10 0.00282 0.01202 -0.01095
V11 -0.02058 0.00192 -0.03006
V12 -0.00313 -0.00014 -0.00571
Ag1 0.00006 -0.00024 -0.00014
Ag2 -0.00080 -0.00016 0.00011
Ag3 0.00078 -0.00133 -0.00155
Ag4 0.00001 -0.00037 -0.00043
Au1 0.00406 0.00099 -0.00352
Au2 0.00061 0.00085 0.00037
Au3 -0.00080 -0.00077 0.00020
Au4 0.00021 0.00009 -0.00032
Tl1 0.00023 0.00067 -0.00002
Tl2 0.00041 0.00002 0.00021

O27 moved by 0.01500 0.00000 0.00000; energy -164522.870242
O1 -0.00033 -0.00007 0.00000
O2 0.00000 -0.00036 -0.00108
O3 -0.00103 0.00129 0.00027
O4 -0.00080 -0.00038 0.00052
O5 0.00080 0.00015 -0.00138
O6 0.00054 0.00046 -0.00013
O7 -0.00074 0.00025 -0.00079
O8 0.00323 0.00265 0.00057
O9 0.00048 -0.00109 -0.00192
O10 -0.00037 0.00175 0.00132
O11 0.00104 -0.00431 -0.00228
O12 0.00065 -0.00068 -0.00041
O13 -0.00054 -0.00101 0.00159
O14 -0.00148 -0.00196 -0.00034
O15 -0.00068 0.00110 -0.00048
O16 0.00001 -0.00043 0.00012
O17 -0.00072 -0.00124 0.00132
O18 0.00310 0.00109 0.00036
O19 -0.00348 -0.00659 0.00689
O20 0.00231 0.00142 0.00077
O21 0.00033 -0.00124 0.00086
O22 0.00087 0.00129 0.00227
O23 0.00097 -0.00618 -0.00189
O24 0.00054 -0.00116 0.00126
O25 0.00034 0.00026 -0.00270
O26 0.00010 -0.00235 -0.00147
O27 -0.11911 0.11573 0.04388
O28 -0.00181 -0.00034 -0.00086
O29 0.01305 -0.00701 0.00086
O30 0.00104 0.00024 0.00180
O31 0.00659 -0.00426 -0.01485
O32 -0.02790 0.02035 0.00491
O33 -0.00019 -0.00231 -0.00008
O34 0.00388 0.00134 -0.00164
O35 0.00048 -0.00128 -0.00028
O36 0.00064 -0.00171 -0.00115
K1 -0.00063 -0.00036 -0.00078
K2 -0.00063 0.00011 -0.00064
V1 -0.00021 -0.00650 0.00357
V2 -0.00161 -0.00111 0.00066
V3 0.00004 0.00176 0.00190
V4 -0.00103 0.00435 0.00225
V5 0.00097 -0.00178 -0.00315
V6 -0.00266 0.00195 -0.00736
V7 0.00094 0.00446 -0.00006
V8 -0.00013 0.00545 0.00001
V9 0.11482 -0.13197 -0.04812
V10 -0.00703 0.00087 0.00470
V11 -0.00137 0.00388 0.00295
V12 0.00198 0.00230 0.00150
Ag1 0.01319 0.01830 0.00796
Ag2 -0.00038 -0.00061 0.00033
Ag3 0.00067 -0.00104 -0.00093
Ag4 -0.00060 -0.00134 -0.00144
Au1 0.00051 0.00053 0.00019
Au2 0.00042 -0.00051 -0.00083
Au3 -0.00108 -0.00147 0.00055
Au4 0.00016 -0.00011 -0.00016
Tl1 0.00142 0.00015 0.00022
Tl2 0.00043 -0.00071 0.00082

O27 moved by -0.01500 0.00000 0.00000; energy -164522.870247
O1 0.00055 0.00054 0.00166
O2 0.00034 0.00028 -0.00021
O3 0.00079 -0.00253 0.00021
O4 0.00059 0.00042 0.00178
O5 -0.00106 -0.00096 0.00123
O6 -0.00124 0.00073 -0.00100
O7 -0.00192 0.00008 0.00142
O8 0.00308 0.00309 0.00291
O9 0.00049 -0.00022 0.00171
O10 -0.00053 0.00060 0.00102
O11 0.00177 -0.00057 0.00161
O12 -0.00072 0.00003 0.00047
O13 0.00145 0.00251 -0.00130
O14 -0.00086 -0.00005 -0.00046
O15 0.00177 -0.00381 -0.00027
O16 0.00042 0.00088 0.00021
O17 -0.00051 -0.00040 -0.00042
O18 -0.00336 -0.00088 -0.00064
O19 0.00089 0.00794 -0.00829
O20 0.00333 0.00258 0.00108
O21 0.00155 0.00051 0.00003
O22 -0.00229 0.00036 -0.00366
O23 0.00013 0.00378 0.00170
O24 -0.00055 0.00188 0.00021
O25 0.00108 0.00119 0.00148
O26 -0.00029 -0.00016 0.00065
O27 0.11773 -0.11890 -0.04458
O28 -0.00136 0.00066 -0.00018
O29 -0.01335 0.00754 -0.00189
O30 -0.00229 -0.00056 -0.00126
O31 -0.00770 0.00525 0.01454
O32 0.02905 -0.01919 -0.00236
O33 0.00117 0.00172 0.00089
O34 -0.00312 -0.00258 0.00114
O35 0.00051 -0.00020 0.00001
O36 0.00031 0.00040 -0.00024
K1 -0.00052 -0.00088 -0.00112
K2 -0.00054 -0.00024 0.00026
V1 -0.00023 0.00098 -0.00780
V2 0.00003 0.00001 0.00024
V3 -0.00075 -0.00044 -0.00061
V4 -0.00213 0.00005 -0.00343
V5 -0.00620 0.00071 0.00181
V6 0.00315 -0.00054 0.00694
V7 0.00077 -0.00267 0.00010
V8 -0.00047 -0.00221 -0.00032
V9 -0.11350 0.13156 0.04875
V10 0.00678 0.00474 -0.00205
V11 -0.00110 -0.00260 -0.00181
V12 0.00083 -0.00187 -0.00009
Ag1 -0.01328 -0.01995 -0.00884
Ag2 -0.00103 -0.00047 -0.00049
Ag3 0.00071 -0.00075 -0.00072
Ag4 0.00047 0.00013 0.00153
Au1 0.00143 0.00067 -0.00021
Au2 0.00049 0.00066 0.00058
Au3 -0.00028 0.00041 0.00040
Au4 0.00008 -0.00015 -0.00022
Tl1 -0.00074 0.00027 -0.00111
Tl2 0.00016 0.00061 -0.00101

O27 moved by -0.00056 0.01499 0.00001; energy -164522.867496
O1 -0.00041 -0.00002 0.00420
O2 0.00159 0.00063 0.00087
O3 0.00147 -0.00469 -0.00065
O4 0.00127 0.00055 0.00243
O5 -0.00237 -0.00099 -0.00105
O6 -0.00122 0.00113 -0.00137
O7 -0.00324 0.00112 0.00060
O8 0.00280 0.00301 0.00332
O9 0.00000 -0.00100 0.00347
O10 -0.00048 0.00091 0.00101
O11 0.00141 -0.00087 0.00159
O12 -0.00021 0.00426 0.00337
O13 0.00250 0.00645 -0.00576
O14 -0.00141 0.00006 -0.00063
O15 0.00205 -0.00607 -0.00049
O16 -0.00162 0.00126 -0.00026
O17 -0.00237 -0.00151 -0.00026
O18 -0.00196 -0.00066 -0.00065
O19 -0.00548 0.02627 -0.02684
O20 0.00430 0.00443 0.00135
O21 0.00223 0.00259 -0.00126
O22 0.00319 -0.00617 0.00118
O23 -0.01092 0.01806 0.00531
O24 0.00003 0.00748 0.00264
O25 -0.00054 0.00163 0.00526
O26 -0.00153 -0.00193 -0.00045
O27 0.12849 -0.48409 -0.17576
O28 -0.00015 0.00185 0.00071
O29 -0.01180 -0.00220 -0.00501
O30 0.00036 -0.00191 -0.00095
O31 -0.01312 -0.01425 0.02367
O32 0.03842 0.02914 0.02797
O33 -0.00492 0.01199 0.00243
O34 0.00758 -0.00599 -0.00598
O35 -0.00058 0.00349 0.00119
O36 -0.00034 0.00123 0.00038
K1 -0.00073 -0.00099 -0.00136
K2 -0.00241 -0.00103 0.00100
V1 0.00017 0.00373 -0.00980
V2 -0.00018 -0.00036 0.00067
V3 -0.00073 -0.00400 -0.00302
V4 -0.00152 0.00126 -0.00717
V5 -0.00968 -0.00071 0.00960
V6 0.00477 0.00772 0.00712
V7 0.00205 -0.01234 0.00299
V8 0.00308 -0.01237 -0.00142
V9 -0.15025 0.42148 0.15099
V10 0.00312 0.01306 0.00519
V11 0.00310 -0.00178 -0.00636
V12 0.00136 -0.01515 -0.00350
Ag1 0.00345 0.00562 0.00078
Ag2 -0.00044 -0.00026 -0.00170
Ag3 0.00046 -0.00220 0.00045
Ag4 -0.00004 0.00326 0.00050
Au1 0.00118 0.00089 -0.00079
Au2 -0.00062 -0.00048 -0.00070
Au3 -0.00146 -0.00124 0.00020
Au4 -0.00033 -0.00069 -0.00042
Tl1 0.01283 0.00095 -0.00763
Tl2 -0.00026 0.00043 -0.00122

O27 moved by 0.00056 -0.01499 -0.00001; energy -164522.867671
O1 0.00064 0.00050 -0.00254
O2 -0.00125 -0.00069 -0.00214
O3 -0.00169 0.00338 0.00114
O4 -0.00141 -0.00049 -0.00008
O5 0.00205 0.00015 0.00089
O6 0.00049 0.00007 0.00021
O7 0.00052 -0.00078 0.00006
O8 0.00353 0.00276 0.00021
O9 0.00097 -0.00031 -0.00362
O10 -0.00042 0.00144 0.00132
O11 0.00141 -0.00394 -0.00218
O12 0.00010 -0.00483 -0.00330
O13 -0.00155 -0.00487 0.00596
O14 -0.00097 -0.00208 -0.00019
O15 -0.00091 0.00319 -0.00024
O16 0.00213 -0.00078 0.00060
O17 0.00110 -0.00017 0.00116
O18 0.00166 0.00085 0.00037
O19 0.00283 -0.02428 0.02456
O20 0.00136 -0.00042 0.00051
O21 -0.00033 -0.00327 0.00210
O22 -0.00450 0.00767 -0.00248
O23 0.01214 -0.02064 -0.00555
O24 -0.00010 -0.00668 -0.00113
O25 0.00192 -0.00017 -0.00631
O26 0.00129 -0.00060 -0.00039
O27 -0.11510 0.45418 0.16116
O28 -0.00295 -0.00148 -0.00170
O29 0.01181 0.00217 0.00381
O30 -0.00165 0.00158 0.00147
O31 0.01175 0.01445 -0.02348
O32 -0.03599 -0.02745 -0.02480
O33 0.00575 -0.01208 -0.00151
O34 -0.00671 0.00466 0.00535
O35 0.00154 -0.00488 -0.00141
O36 0.00127 -0.00249 -0.00175
K1 -0.00043 -0.00025 -0.00055
K2 0.00121 0.00091 -0.00135
V1 -0.00060 -0.00915 0.00537
V2 -0.00137 -0.00073 0.00023
V3 0.00004 0.00521 0.00426
V4 -0.00168 0.00307 0.00582
V5 0.00426 -0.00024 -0.01074
V6 -0.00423 -0.00606 -0.00751
V7 -0.00029 0.01385 -0.00281
V8 -0.00376 0.01551 0.00116
V9 0.13658 -0.39445 -0.13639
V10 -0.00328 -0.00730 -0.00236
V11 -0.00545 0.00303 0.00730
V12 0.00143 0.01525 0.00477
Ag1 -0.00443 -0.00784 -0.00201
Ag2 -0.00097 -0.00082 0.00150
Ag3 0.00095 0.00040 -0.00208
Ag4 -0.00010 -0.00436 -0.00040
Au1 0.00077 0.00031 0.00075
Au2 0.00150 0.00060 0.00044
Au3 0.00009 0.00014 0.00073
Au4 0.00055 0.00041 0.00003
Tl1 -0.01237 -0.00064 0.00678
Tl2 0.00083 -0.00052 0.00098

O27 moved by -0.00369 -0.00548 0.01347; energy -164522.870771
O1 0.00028 0.00031 0.00114
O2 0.00084 0.00008 0.00029
O3 0.00011 -0.00149 0.00080
O4 0.00075 0.00046 0.00180
O5 -0.00102 -0.00075 0.00024
O6 0.00030 0.00048 -0.00003
O7 -0.00206 -0.00076 0.00355
O8 0.00329 0.00305 0.00276
O9 0.00012 -0.00026 0.00179
O10 -0.00044 0.00066 0.00128
O11 0.00143 -0.00154 0.00045
O12 -0.00099 0.00113 0.00199
O13 0.00063 0.00187 -0.00178
O14 -0.00121 -0.00156 -0.00091
O15 0.00071 -0.00292 0.00003
O16 0.00110 0.00047 0.00027
O17 -0.00069 -0.00152 0.00217
O18 -0.00078 -0.00063 -0.00014
O19 0.00503 -0.01825 -0.00192
O20 0.00210 0.00136 0.00081
O21 0.00133 -0.00128 0.00077
O22 0.00143 -0.00071 0.00028
O23 0.00130 -0.00174 -0.00157
O24 -0.00041 -0.00214 0.00044
O25 0.00104 0.00090 0.00046
O26 -0.00075 -0.00056 -0.00042
O27 0.02546 -0.00865 -0.05023
O28 -0.00149 0.00067 -0.00053
O29 -0.00081 0.00157 -0.00459
O30 -0.00111 -0.00026 -0.00083
O31 -0.01154 0.01345 0.01391
O32 0.00605 0.00538 -0.00091
O33 -0.00025 0.00231 0.00025
O34 -0.00201 -0.00158 -0.00025
O35 0.00049 -0.00049 0.00027
O36 0.00035 0.00035 -0.00022
K1 -0.00056 -0.00057 -0.00135
K2 -0.00059 -0.00001 0.00043
V1 0.00140 0.00060 -0.00937
V2 -0.00132 0.00047 -0.00173
V3 -0.00036 -0.00032 -0.00170
V4 -0.00226 0.00074 -0.00265
V5 -0.00184 0.00302 -0.00540
V6 -0.00177 0.00298 0.00152
V7 0.00063 0.00380 0.00371
V8 -0.00141 0.00193 0.00106
V9 -0.02283 0.00764 0.04504
V10 0.00357 0.00244 0.00302
V11 -0.00072 -0.00265 -0.00137
V12 0.00130 -0.00125 -0.00011
Ag1 -0.00109 -0.00277 -0.00283
Ag2 -0.00067 -0.00090 -0.00111
Ag3 0.00114 -0.00036 -0.00081
Ag4 -0.00014 -0.00204 0.00141
Au1 0.00111 0.00048 -0.00037
Au2 0.00008 -0.00057 0.00009
Au3 -0.00063 0.00034 0.00044
Au4 0.00003 -0.00027 -0.00022
Tl1 -0.00172 -0.00064 0.00231
Tl2 0.00009 0.00051 -0.00144

O27 moved by 0.00369 0.00548 -0.01347; energy -164522.870763
O1 -0.00005 0.00017 0.00052
O2 -0.00051 -0.00015 -0.00158
O3 -0.00034 0.00024 -0.00032
O4 -0.00095 -0.00041 0.00050
O5 0.00074 -0.00006 -0.00042
O6 -0.00100 0.00071 -0.00111
O7 -0.00063 0.00111 -0.00293
O8 0.00304 0.00272 0.00072
O9 0.00086 -0.00103 -0.00199
O10 -0.00045 0.00168 0.00105
O11 0.00140 -0.00332 -0.00109
O12 0.00093 -0.00175 -0.00192
O13 0.00029 -0.00036 0.00208
O14 -0.00115 -0.00046 0.00012
O15 0.00041 0.00023 -0.00081
O16 -0.00067 0.00000 0.00006
O17 -0.00057 -0.00014 -0.00126
O18 0.00049 0.00084 -0.00015
O19 -0.00777 0.02018 0.00025
O20 0.00358 0.00267 0.00107
O21 0.00056 0.00059 0.00011
O22 -0.00288 0.00230 -0.00164
O23 -0.00025 -0.00054 0.00140
O24 0.00041 0.00286 0.00108
O25 0.00040 0.00055 -0.00168
O26 0.00053 -0.00195 -0.00042
O27 -0.02667 0.00915 0.05144
O28 -0.00168 -0.00034 -0.00051
O29 0.00091 -0.00137 0.00355
O30 -0.00022 -0.00004 0.00140
O31 0.01009 -0.01233 -0.01386
O32 -0.00535 -0.00438 0.00312
O33 0.00127 -0.00296 0.00056
O34 0.00281 0.00034 -0.00032
O35 0.00050 -0.00101 -0.00054
O36 0.00060 -0.00164 -0.00117
K1 -0.00060 -0.00067 -0.00055
K2 -0.00058 -0.00010 -0.00082
V1 -0.00184 -0.00608 0.00503
V2 -0.00024 -0.00156 0.00264
V3 -0.00035 0.00161 0.00299
V4 -0.00092 0.00362 0.00145
V5 -0.00347 -0.00414 0.00416
V6 0.00237 -0.00154 -0.00198
V7 0.00109 -0.00208 -0.00374
V8 0.00082 0.00125 -0.00138
V9 0.02424 -0.01307 -0.04671
V10 -0.00371 0.00315 -0.00027
V11 -0.00175 0.00385 0.00251
V12 0.00150 0.00175 0.00153
Ag1 0.00141 0.00219 0.00239
Ag2 -0.00074 -0.00017 0.00096
Ag3 0.00024 -0.00142 -0.00084
Ag4 0.00002 0.00082 -0.00122
Au1 0.00083 0.00072 0.00035
Au2 0.00084 0.00071 -0.00035
Au3 -0.00071 -0.00142 0.00052
Au4 0.00021 0.00001 -0.00016
Tl1 0.00213 0.00109 -0.00311
Tl2 0.00049 -0.00060 0.00124

O28 moved by 0.01500 0.00000 0.00000; energy -164522.868982
O1 0.00170 0.00059 0.00404
O2 0.00064 0.00182 0.00287
O3 -0.00004 -0.00138 -0.00108
O4 -0.00676 -0.00053 -0.00019
O5 0.00232 0.00191 -0.00352
O6 -0.00055 -0.00051 -0.00004
O7 0.00043 0.00042 0.00122
O8 0.00251 0.00408 0.00189
O9 0.00319 0.00124 -0.00287
O10 -0.00718 0.01630 0.00687
O11 0.00204 -0.00436 -0.00159
O12 0.00091 -0.00098 0.00015
O13 0.00083 -0.00803 0.03563
O14 0.00265 0.00215 0.00266
O15 0.00014 0.00006 0.00087
O16 -0.00479 -0.00043 -0.00011
O17 -0.00057 -0.00195 0.00564
O18 -0.00075 0.00022 -0.00029
O19 -0.00126 0.00241 0.00191
O20 0.00358 0.00398 0.00300
O21 0.00121 -0.00186 0.00730
O22 -0.00094 0.00256 0.00063
O23 0.00029 -0.00357 0.00083
O24 0.00144 -0.00035 0.00260
O25 0.03572 0.01934 -0.02421
O26 0.01186 0.00325 -0.00011
O27 -0.00014 0.00025 0.00028
O28 -0.28312 -0.02035 -0.11504
O29 0.00189 0.00124 0.00032
O30 0.00028 -0.00052 -0.00040
O31 0.00081 0.00233 -0.00113
O32 0.00353 0.01023 0.00478
O33 0.02154 0.01152 0.00785
O34 0.00110 -0.00138 -0.00077
O35 0.01880 -0.03030 -0.00783
O36 0.00642 -0.00376 -0.00314
K1 -0.00012 -0.00069 -0.00190
K2 0.00148 -0.00093 0.00067
V1 -0.00206 -0.00372 -0.00138
V2 -0.00126 -0.00703 -0.00273
V3 -0.01039 -0.00148 -0.00411
V4 -0.00220 0.00058 0.01571
V5 -0.00433 -0.00307 -0.00474
V6 0.00172 -0.00146 -0.00471
V7 -0.00665 0.00051 -0.01335
V8 0.00704 0.01018 -0.01524
V9 -0.00280 -0.00705 -0.00181
V10 -0.00264 0.00208 0.00456
V11 -0.02001 -0.00710 0.00394
V12 0.13508 -0.02156 0.04519
Ag1 -0.00071 0.00036 -0.00098
Ag2 -0.00187 0.00055 -0.00085
Ag3 -0.00245 0.00031 0.00063
Ag4 0.00169 0.00014 0.00143
Au1 0.03113 -0.02792 0.02456
Au2 0.00015 0.00024 0.00158
Au3 -0.00046 0.00029 0.00013
Au4 0.05557 0.05689 0.01923
Tl1 0.00132 0.00104 -0.00040
Tl2 0.00302 0.00318 0.00555

O28 moved by -0.01500 0.00000 0.00000; energy -164522.868965
O1 -0.00150 -0.00013 -0.00243
O2 -0.00036 -0.00223 -0.00395
O3 -0.00019 0.00017 0.00160
O4 0.00679 0.00058 0.00250
O5 -0.00263 -0.00275 0.00337
O6 -0.00022 0.00175 -0.00113
O7 -0.00315 -0.00009 -0.00060
O8 0.00384 0.00167 0.00160
O9 -0.00226 -0.00258 0.00275
O10 0.00629 -0.01352 -0.00446
O11 0.00078 -0.00044 0.00100
O12 -0.00100 0.00037 -0.00012
O13 0.00054 0.00977 -0.03615
O14 -0.00510 -0.00422 -0.00353
O15 0.00097 -0.00285 -0.00163
O16 0.00537 0.00092 0.00046
O17 -0.00068 0.00028 -0.00480
O18 0.00048 -0.00002 0.00002
O19 -0.00135 -0.00087 -0.00360
O20 0.00207 0.00000 -0.00118
O21 0.00071 0.00118 -0.00651
O22 -0.00044 -0.00104 -0.00198
O23 0.00079 0.00132 -0.00102
O24 -0.00149 0.00112 -0.00117
O25 -0.03506 -0.01843 0.02386
O26 -0.01228 -0.00591 -0.00076
O27 0.00031 -0.00254 -0.00094
O28 0.29295 0.01700 0.11737
O29 -0.00194 -0.00106 -0.00139
O30 -0.00163 0.00021 0.00096
O31 -0.00205 -0.00154 0.00092
O32 -0.00227 -0.00905 -0.00232
O33 -0.02126 -0.01227 -0.00716
O34 -0.00028 0.00010 0.00019
O35 -0.01848 0.03037 0.00810
O36 -0.00559 0.00250 0.00180
K1 -0.00105 -0.00056 0.00002
K2 -0.00260 0.00076 -0.00119
V1 0.00165 -0.00177 -0.00296
V2 -0.00027 0.00609 0.00373
V3 0.00977 0.00271 0.00549
V4 -0.00118 0.00378 -0.01733
V5 -0.00096 0.00204 0.00358
V6 -0.00116 0.00299 0.00440
V7 0.00849 0.00118 0.01375
V8 -0.00783 -0.00719 0.01521
V9 0.00244 0.00507 0.00202
V10 0.00258 0.00361 -0.00187
V11 0.01794 0.00852 -0.00300
V12 -0.14647 0.02305 -0.05055
Ag1 0.00081 -0.00128 0.00049
Ag2 0.00048 -0.00163 0.00068
Ag3 0.00397 -0.00216 -0.00229
Ag4 -0.00185 -0.00134 -0.00128
Au1 -0.02820 0.02835 -0.02324
Au2 0.00079 -0.00010 -0.00188
Au3 -0.00088 -0.00139 0.00083
Au4 -0.05364 -0.05454 -0.01792
Tl1 -0.00099 -0.00059 -0.00038
Tl2 -0.00253 -0.00335 -0.00595

O28 moved by -0.00056 0.01499 0.00001; energy -164522.869582
O1 0.00045 0.00139 -0.00202
O2 -0.00279 -0.00760 -0.00102
O3 -0.00049 0.00135 0.00003
O4 0.00334 0.00022 -0.00122
O5 0.00055 0.00105 -0.00135
O6 -0.00251 0.00150 -0.00205
O7 -0.00105 0.00075 -0.00005
O8 0.00468 0.00379 0.00178
O9 0.00094 -0.00030 -0.00074
O10 0.00130 0.00433 0.00655
O11 0.00158 -0.00406 -0.00077
O12 -0.00023 -0.00030 0.00003
O13 -0.00230 0.00136 -0.00948
O14 -0.00239 -0.00173 -0.00140
O15 0.00022 -0.00095 0.00016
O16 0.00029 0.00011 -0.00035
O17 -0.00092 -0.00096 0.00176
O18 0.00010 -0.00010 0.00039
O19 -0.00102 -0.00077 0.00060
O20 0.00312 0.00183 0.00095
O21 0.00100 0.00014 -0.00150
O22 -0.00090 0.00049 -0.00045
O23 0.00034 -0.00044 -0.00027
O24 -0.00018 0.00075 0.00078
O25 0.00909 -0.00075 -0.00050
O26 -0.00872 -0.00190 0.00108
O27 -0.00040 0.00044 0.00073
O28 -0.01391 -0.20820 0.00455
O29 0.00137 -0.00022 0.00054
O30 -0.00192 0.00054 0.00045
O31 0.00033 0.00084 -0.00148
O32 0.01222 0.00904 0.01048
O33 -0.01042 -0.00585 -0.00390
O34 0.00030 0.00085 0.00005
O35 -0.01564 -0.00607 -0.00987
O36 0.00306 -0.00343 -0.00079
K1 -0.00063 -0.00097 -0.00046
K2 -0.00042 0.00153 -0.00029
V1 -0.00173 -0.00536 -0.00177
V2 0.00410 -0.00935 -0.00149
V3 0.00273 0.00062 0.00291
V4 -0.00425 0.00165 0.00221
V5 -0.00254 -0.00101 -0.00143
V6 0.00021 0.00198 -0.00158
V7 0.00228 -0.00027 0.00487
V8 -0.00091 -0.00090 0.00518
V9 -0.00725 -0.00194 -0.00357
V10 0.00130 0.00032 0.00175
V11 0.00249 0.00553 -0.00220
V12 -0.01563 0.04565 0.00672
Ag1 -0.00005 -0.00078 -0.00019
Ag2 -0.00086 0.00013 -0.00025
Ag3 0.00091 -0.00114 -0.00049
Ag4 -0.00010 -0.00122 0.00029
Au1 -0.02139 0.06089 -0.04005
Au2 0.00058 -0.00057 0.00025
Au3 -0.00064 -0.00043 -0.00011
Au4 0.06255 0.11880 0.03902
Tl1 0.00042 -0.00015 -0.00055
Tl2 0.00034 -0.00021 -0.00047

O28 moved by 0.00056 -0.01499 -0.00001; energy -164522.869588
O1 -0.00019 -0.00091 0.00368
O2 0.00350 0.00740 0.00017
O3 0.00027 -0.00264 0.00045
O4 -0.00352 -0.00017 0.00356
O5 -0.00083 -0.00185 0.00116
O6 0.00176 -0.00035 0.00088
O7 -0.00162 -0.00041 0.00069
O8 0.00162 0.00197 0.00171
O9 0.00006 -0.00099 0.00054
O10 -0.00182 -0.00170 -0.00396
O11 0.00125 -0.00078 0.00014
O12 0.00016 -0.00027 0.00004
O13 0.00334 0.00015 0.00967
O14 0.00003 -0.00029 0.00059
O15 0.00089 -0.00182 -0.00091
O16 0.00019 0.00036 0.00069
O17 -0.00035 -0.00072 -0.00085
O18 -0.00038 0.00030 -0.00067
O19 -0.00160 0.00235 -0.00227
O20 0.00254 0.00219 0.00092
O21 0.00090 -0.00084 0.00239
O22 -0.00049 0.00106 -0.00089
O23 0.00074 -0.00188 0.00010
O24 0.00016 0.00002 0.00072
O25 -0.00771 0.00225 -0.00062
O26 0.00847 -0.00062 -0.00191
O27 0.00058 -0.00275 -0.00141
O28 0.00203 0.20567 -0.01307
O29 -0.00144 0.00043 -0.00161
O30 0.00061 -0.00086 0.00009
O31 -0.00158 -0.00003 0.00129
O32 -0.01129 -0.00800 -0.00826
O33 0.01132 0.00562 0.00481
O34 0.00054 -0.00214 -0.00064
O35 0.01630 0.00480 0.00962
O36 -0.00212 0.00217 -0.00057
K1 -0.00053 -0.00027 -0.00144
K2 -0.00073 -0.00167 -0.00016
V1 0.00131 -0.00012 -0.00255
V2 -0.00558 0.00824 0.00241
V3 -0.00355 0.00061 -0.00169
V4 0.00100 0.00268 -0.00345
V5 -0.00279 -0.00006 0.00020
V6 0.00039 -0.00050 0.00121
V7 -0.00057 0.00194 -0.00479
V8 0.00025 0.00405 -0.00546
V9 0.00701 -0.00011 0.00380
V10 -0.00142 0.00533 0.00096
V11 -0.00487 -0.00426 0.00320
V12 0.02025 -0.04627 -0.00444
Ag1 0.00014 -0.00012 -0.00031
Ag2 -0.00053 -0.00120 0.00011
Ag3 0.00052 -0.00065 -0.00115
Ag4 -0.00003 0.00004 -0.00011
Au1 0.02530 -0.06247 0.04304
Au2 0.00034 0.00070 -0.00050
Au3 -0.00070 -0.00066 0.00106
Au4 -0.05768 -0.11271 -0.03629
Tl1 -0.00007 0.00062 -0.00022
Tl2 0.00020 0.00016 0.00030

O28 moved by -0.00369 -0.00548 0.01347; energy -164522.870298
O1 -0.00118 -0.00173 0.00514
O2 0.00409 0.00405 -0.00839
O3 -0.00009 -0.00156 0.00004
O4 -0.00565 0.00005 0.00500
O5 -0.00012 -0.00025 -0.00097
O6 0.00175 -0.00068 0.00026
O7 -0.00094 -0.00048 0.00121
O8 0.00170 0.00194 0.00164
O9 -0.00107 -0.00137 0.00085
O10 0.00170 0.00156 -0.00885
O11 0.00068 -0.00127 -0.00005
O12 0.00021 -0.00043 -0.00031
O13 0.01279 -0.00272 0.01470
O14 -0.00082 -0.00011 0.00092
O15 0.00053 -0.00086 -0.00010
O16 -0.00024 -0.00030 0.00068
O17 -0.00025 -0.00098 0.00097
O18 -0.00100 0.00066 0.00015
O19 -0.00156 0.00180 -0.00092
O20 0.00380 0.00260 0.00220
O21 0.00104 -0.00094 0.00295
O22 -0.00058 0.00202 -0.00051
O23 0.00060 -0.00225 0.00026
O24 0.00043 -0.00026 0.00081
O25 -0.01891 -0.00458 -0.00204
O26 0.00431 -0.00112 -0.00325
O27 0.00002 -0.00101 -0.00053
O28 -0.02959 0.08713 -0.09736
O29 0.00012 0.00056 -0.00081
O30 -0.00032 -0.00004 -0.00028
O31 -0.00080 0.00054 -0.00067
O32 0.00057 0.00340 -0.00117
O33 0.00960 0.00540 0.00360
O34 0.00057 -0.00163 -0.00081
O35 0.00441 -0.00152 -0.00394
O36 -0.00064 0.00112 -0.00098
K1 -0.00048 -0.00007 -0.00195
K2 -0.00060 -0.00073 0.00195
V1 0.00098 -0.00152 -0.00171
V2 -0.00380 0.00219 0.00066
V3 -0.00181 0.00036 -0.00110
V4 0.00579 0.00434 -0.00465
V5 -0.00350 -0.00131 -0.00216
V6 0.00133 -0.00133 -0.00103
V7 -0.00166 0.00099 -0.00383
V8 0.00168 0.00607 -0.00897
V9 0.00037 -0.00273 0.00139
V10 -0.00066 0.00374 0.00291
V11 -0.00027 -0.00167 0.00564
V12 0.01021 -0.01674 0.02871
Ag1 -0.00009 -0.00010 -0.00053
Ag2 -0.00046 -0.00062 0.00008
Ag3 0.00055 -0.00061 -0.00067
Ag4 0.00009 -0.00094 0.00078
Au1 0.02209 -0.05857 0.05939
Au2 -0.00079 0.00051 0.00256
Au3 -0.00049 -0.00047 0.00138
Au4 -0.01424 -0.01753 0.01196
Tl1 0.00035 0.00030 -0.00077
Tl2 0.00026 -0.00029 0.00053

O28 moved by 0.00369 0.00548 -0.01347; energy -164522.870323
O1 0.00143 0.00223 -0.00353
O2 -0.00334 -0.00437 0.00717
O3 -0.00013 0.00029 0.00044
O4 0.00535 0.00003 -0.00260
O5 -0.00016 -0.00056 0.00079
O6 -0.00249 0.00185 -0.00141
O7 -0.00172 0.00081 -0.00057
O8 0.00460 0.00382 0.00185
O9 0.00206 0.00008 -0.00106
O10 -0.00246 0.00095 0.01132
O11 0.00214 -0.00358 -0.00059
O12 -0.00029 -0.00014 0.00036
O13 -0.01212 0.00428 -0.01474
O14 -0.00152 -0.00191 -0.00172
O15 0.00058 -0.00191 -0.00065
O16 0.00070 0.00079 -0.00034
O17 -0.00101 -0.00070 -0.00006
O18 0.00073 -0.00045 -0.00044
O19 -0.00106 -0.00023 -0.00075
O20 0.00184 0.00142 -0.00035
O21 0.00085 0.00024 -0.00209
O22 -0.00082 -0.00048 -0.00084
O23 0.00048 -0.00006 -0.00043
O24 -0.00044 0.00102 0.00069
O25 0.01993 0.00592 0.00067
O26 -0.00455 -0.00142 0.00244
O27 0.00015 -0.00127 -0.00013
O28 0.02344 -0.08187 0.09275
O29 -0.00016 -0.00035 -0.00026
O30 -0.00098 -0.00029 0.00082
O31 -0.00044 0.00028 0.00046
O32 0.00058 -0.00210 0.00362
O33 -0.00850 -0.00568 -0.00268
O34 0.00026 0.00035 0.00023
O35 -0.00335 0.00002 0.00375
O36 0.00157 -0.00239 -0.00039
K1 -0.00068 -0.00117 0.00005
K2 -0.00048 0.00051 -0.00252
V1 -0.00140 -0.00396 -0.00260
V2 0.00224 -0.00325 0.00028
V3 0.00102 0.00082 0.00237
V4 -0.00892 -0.00001 0.00354
V5 -0.00181 0.00025 0.00094
V6 -0.00075 0.00282 0.00065
V7 0.00340 0.00073 0.00385
V8 -0.00232 -0.00295 0.00875
V9 -0.00066 0.00064 -0.00119
V10 0.00052 0.00191 -0.00021
V11 -0.00214 0.00293 -0.00454
V12 -0.00600 0.01655 -0.02608
Ag1 0.00018 -0.00079 0.00002
Ag2 -0.00097 -0.00045 -0.00025
Ag3 0.00084 -0.00118 -0.00098
Ag4 -0.00022 -0.00024 -0.00060
Au1 -0.01800 0.05667 -0.05669
Au2 0.00171 -0.00037 -0.00278
Au3 -0.00085 -0.00062 -0.00044
Au4 0.01380 0.01614 -0.01259
Tl1 0.00001 0.00016 0.00000
Tl2 0.00032 0.00021 -0.00071

O29 moved by 0.01500 0.00000 0.00000; energy -164522.869949
O1 0.00000 0.00052 0.00071
O2 -0.00024 -0.00077 -0.00133
O3 -0.00055 -0.00283 -0.00037
O4 -0.00014 -0.00006 0.00158
O5 -0.00324 0.00552 -0.02802
O6 0.00129 0.00120 -0.00184
O7 -0.00465 0.00203 -0.00418
O8 0.00230 0.00185 0.00214
O9 0.00002 0.00004 -0.00157
O10 -0.00058 0.00318 0.00063
O11 0.00136 -0.00201 0.00010
O12 0.00003 -0.00071 -0.00040
O13 0.00106 0.00323 -0.00101
O14 -0.00464 -0.00433 0.00059
O15 0.00157 -0.00401 -0.00176
O16 0.00295 0.00079 0.00093
O17 -0.00460 -0.00342 0.00130
O18 -0.00505 -0.00346 0.01926
O19 0.02960 0.03026 -0.03470
O20 0.00486 0.00343 0.00070
O21 0.00065 0.00128 -0.00039
O22 -0.00464 -0.00158 -0.00514
O23 0.00134 -0.00151 -0.00050
O24 -0.00109 0.00304 0.00161
O25 -0.00121 0.00103 0.00112
O26 -0.00323 -0.01192 -0.01708
O27 0.01356 -0.01272 -0.00234
O28 0.00035 0.00167 0.00079
O29 -0.15882 -0.03195 0.03651
O30 0.01819 0.00732 -0.01110
O31 -0.00559 -0.00683 0.03031
O32 0.02219 0.02332 0.01788
O33 -0.00006 0.00579 0.00440
O34 -0.00585 0.01744 -0.00146
O35 -0.00010 0.00097 0.00074
O36 0.00013 -0.00152 -0.00063
K1 -0.00097 -0.00053 -0.00108
K2 -0.00512 0.00277 0.00007
V1 0.00623 0.00313 -0.00601
V2 -0.00606 -0.00585 0.00867
V3 0.00000 0.00062 0.00253
V4 -0.00094 0.00179 -0.00149
V5 -0.00522 -0.00323 0.01307
V6 0.04755 0.00223 -0.00050
V7 0.00463 -0.00555 0.00026
V8 -0.00332 -0.00006 0.00062
V9 0.00375 -0.02849 -0.02011
V10 0.05679 0.01409 0.00284
V11 0.00899 0.00247 0.00120
V12 0.00225 -0.00669 -0.00324
Ag1 0.00238 0.00170 -0.00007
Ag2 -0.00065 -0.00030 0.00066
Ag3 0.00182 -0.00128 -0.00051
Ag4 -0.00289 0.00063 -0.00073
Au1 0.00021 0.00071 0.00010
Au2 0.00073 0.00082 -0.00134
Au3 -0.00162 -0.00230 -0.00022
Au4 -0.00042 -0.00079 -0.00053
Tl1 -0.00473 0.00001 -0.00134
Tl2 -0.00052 -0.00014 -0.00033

O29 moved by -0.01500 0.00000 0.00000; energy -164522.869975
O1 0.00023 -0.00004 0.00094
O2 0.00059 0.00069 0.00008
O3 0.00034 0.00155 0.00087
O4 0.00001 0.00013 0.00077
O5 0.00284 -0.00650 0.02833
O6 -0.00197 -0.00003 0.00075
O7 0.00191 -0.00171 0.00488
O8 0.00401 0.00391 0.00136
O9 0.00096 -0.00134 0.00141
O10 -0.00032 -0.00086 0.00174
O11 0.00146 -0.00285 -0.00075
O12 -0.00011 0.00013 0.00046
O13 -0.00014 -0.00166 0.00123
O14 0.00215 0.00200 -0.00139
O15 -0.00046 0.00120 0.00099
O16 -0.00249 -0.00031 -0.00060
O17 0.00295 0.00141 0.00006
O18 0.00459 0.00375 -0.01985
O19 -0.03170 -0.02792 0.03226
O20 0.00079 0.00057 0.00114
O21 0.00122 -0.00199 0.00127
O22 0.00307 0.00349 0.00425
O23 -0.00024 -0.00084 0.00032
O24 0.00107 -0.00233 -0.00014
O25 0.00261 0.00043 -0.00223
O26 0.00308 0.00944 0.01625
O27 -0.01284 0.00992 0.00155
O28 -0.00347 -0.00129 -0.00178
O29 0.15354 0.03271 -0.04133
O30 -0.02038 -0.00791 0.01207
O31 0.00413 0.00769 -0.03043
O32 -0.02039 -0.02137 -0.01503
O33 0.00093 -0.00610 -0.00353
O34 0.00692 -0.01875 0.00072
O35 0.00107 -0.00237 -0.00096
O36 0.00081 0.00025 -0.00074
K1 -0.00020 -0.00070 -0.00084
K2 0.00387 -0.00292 -0.00040
V1 -0.00668 -0.00862 0.00165
V2 0.00451 0.00492 -0.00821
V3 -0.00071 0.00066 -0.00128
V4 -0.00229 0.00258 0.00020
V5 0.00001 0.00220 -0.01418
V6 -0.04581 -0.00038 0.00033
V7 -0.00268 0.00732 -0.00005
V8 0.00269 0.00323 -0.00087
V9 0.00015 0.02582 0.02149
V10 -0.05722 -0.00924 0.00147
V11 -0.01137 -0.00121 -0.00015
V12 0.00061 0.00686 0.00453
Ag1 -0.00223 -0.00258 -0.00040
Ag2 -0.00073 -0.00078 -0.00085
Ag3 -0.00042 -0.00050 -0.00114
Ag4 0.00278 -0.00181 0.00079
Au1 0.00173 0.00050 -0.00014
Au2 0.00016 -0.00074 0.00105
Au3 0.00029 0.00123 0.00115
Au4 0.00065 0.00051 0.00015
Tl1 0.00505 0.00050 0.00068
Tl2 0.00109 0.00006 0.00010

O29 moved by -0.00056 0.01499 0.00001; energy -164522.870091
O1 0.00060 0.00027 0.00123
O2 -0.00025 -0.00033 -0.00179
O3 -0.00118 0.00015 -0.00060
O4 -0.00046 -0.00009 0.00123
O5 -0.00119 0.00546 -0.02364
O6 -0.00026 0.00137 -0.00266
O7 -0.00130 0.00208 -0.00596
O8 0.00192 0.00176 -0.00008
O9 0.00094 -0.00191 0.00037
O10 -0.00022 0.00266 -0.00026
O11 0.00166 -0.00232 0.00025
O12 0.00013 -0.00082 -0.00046
O13 0.00242 0.00191 -0.00005
O14 0.00708 0.02489 -0.00581
O15 0.00145 -0.00298 -0.00085
O16 0.00290 0.00133 0.00132
O17 0.00445 0.00515 -0.01054
O18 -0.00959 -0.00168 -0.00560
O19 0.02361 0.00952 -0.01667
O20 0.00367 0.00319 0.00069
O21 0.00304 0.00145 -0.00219
O22 0.00012 -0.00592 0.01324
O23 0.00074 -0.00091 -0.00012
O24 -0.00150 0.00644 0.00360
O25 0.00094 -0.00012 0.00040
O26 -0.00360 -0.00095 0.01077
O27 -0.00759 -0.00315 -0.00161
O28 -0.00049 -0.00018 0.00015
O29 -0.02599 -0.14004 0.08446
O30 0.01196 -0.00306 0.00103
O31 -0.00708 -0.00500 -0.01319
O32 0.00128 -0.00043 0.00121
O33 0.00400 0.00450 0.00631
O34 0.00518 0.04063 -0.01120
O35 0.00070 -0.00077 -0.00024
O36 -0.00007 -0.00004 -0.00048
K1 -0.00004 -0.00152 0.00000
K2 0.00168 -0.00018 -0.00143
V1 0.00181 -0.00296 0.00339
V2 -0.00507 -0.00631 0.01530
V3 -0.00029 0.00022 0.00285
V4 -0.00161 0.00296 -0.00076
V5 -0.00488 -0.00236 0.00704
V6 -0.00508 0.02491 -0.01478
V7 -0.01038 -0.00876 -0.00527
V8 -0.00376 -0.00023 -0.00015
V9 -0.00848 0.02160 -0.00517
V10 0.01820 0.03923 -0.01081
V11 -0.00115 0.00265 -0.00364
V12 -0.00208 0.00118 -0.00138
Ag1 0.00262 -0.00393 -0.00257
Ag2 -0.00038 -0.00068 -0.00001
Ag3 0.00212 -0.00301 -0.00016
Ag4 -0.00051 -0.00047 0.00100
Au1 0.00113 0.00071 -0.00016
Au2 0.00042 -0.00030 -0.00091
Au3 -0.00221 -0.00442 -0.00271
Au4 0.00009 -0.00047 -0.00044
Tl1 -0.00106 0.00029 -0.00276
Tl2 0.00086 -0.00019 0.00125

O29 moved by 0.00056 -0.01499 -0.00001; energy -164522.870085
O1 -0.00036 0.00022 0.00041
O2 0.00059 0.00025 0.00050
O3 0.00095 -0.00138 0.00110
O4 0.00030 0.00015 0.00110
O5 0.00090 -0.00637 0.02362
O6 -0.00044 -0.00019 0.00154
O7 -0.00139 -0.00175 0.00661
O8 0.00440 0.00400 0.00356
O9 0.00005 0.00059 -0.00055
O10 -0.00068 -0.00031 0.00262
O11 0.00117 -0.00253 -0.00089
O12 -0.00020 0.00022 0.00051
O13 -0.00147 -0.00039 0.00032
O14 -0.00945 -0.02626 0.00475
O15 -0.00034 0.00021 0.00010
O16 -0.00248 -0.00086 -0.00103
O17 -0.00587 -0.00694 0.01165
O18 0.00926 0.00188 0.00534
O19 -0.02604 -0.00809 0.01491
O20 0.00197 0.00081 0.00116
O21 -0.00112 -0.00216 0.00301
O22 -0.00149 0.00757 -0.01462
O23 0.00034 -0.00139 -0.00005
O24 0.00148 -0.00567 -0.00208
O25 0.00048 0.00156 -0.00154
O26 0.00335 -0.00162 -0.01160
O27 0.00793 0.00092 0.00096
O28 -0.00264 0.00050 -0.00117
O29 0.02687 0.14089 -0.08713
O30 -0.01353 0.00285 -0.00056
O31 0.00575 0.00601 0.01264
O32 -0.00032 0.00152 0.00110
O33 -0.00298 -0.00476 -0.00528
O34 -0.00459 -0.04334 0.01104
O35 0.00029 -0.00068 -0.00001
O36 0.00102 -0.00126 -0.00089
K1 -0.00111 0.00028 -0.00189
K2 -0.00287 0.00007 0.00106
V1 -0.00228 -0.00258 -0.00769
V2 0.00349 0.00524 -0.01454
V3 -0.00042 0.00106 -0.00154
V4 -0.00159 0.00140 -0.00049
V5 -0.00037 0.00131 -0.00828
V6 0.00600 -0.02374 0.01438
V7 0.01204 0.01056 0.00534
V8 0.00315 0.00340 -0.00013
V9 0.00830 -0.02342 0.00551
V10 -0.01921 -0.03358 0.01493
V11 -0.00121 -0.00131 0.00470
V12 0.00479 -0.00078 0.00271
Ag1 -0.00255 0.00298 0.00211
Ag2 -0.00104 -0.00039 -0.00016
Ag3 -0.00077 0.00125 -0.00152
Ag4 0.00041 -0.00073 -0.00084
Au1 0.00082 0.00049 0.00013
Au2 0.00050 0.00043 0.00066
Au3 0.00090 0.00339 0.00378
Au4 0.00015 0.00020 0.00006
Tl1 0.00144 0.00017 0.00202
Tl2 -0.00028 0.00010 -0.00147

O29 moved by -0.00369 -0.00548 0.01347; energy -164522.868248
O1 0.00010 0.00011 0.00057
O2 0.00064 -0.00037 0.00247
O3 0.00270 -0.00399 0.00230
O4 0.00471 0.00105 0.00346
O5 0.00056 -0.01403 0.05350
O6 0.00077 -0.00204 0.00534
O7 -0.00555 -0.00573 0.01668
O8 0.00691 0.00508 0.00656
O9 -0.00003 -0.00115 0.00687
O10 -0.00177 -0.00108 0.00596
O11 0.00126 -0.00214 -0.00100
O12 -0.00169 0.00346 0.00198
O13 -0.00138 -0.00058 -0.00118
O14 -0.01115 -0.02600 -0.00256
O15 -0.00192 0.00031 0.00000
O16 -0.00441 -0.00141 -0.00240
O17 -0.02560 -0.02709 0.04519
O18 0.03205 -0.00485 0.01287
O19 -0.04665 -0.02584 0.01863
O20 0.00033 -0.00217 0.00029
O21 -0.00053 -0.00377 0.00207
O22 -0.01252 0.03944 0.03115
O23 0.00055 -0.00082 -0.00010
O24 0.00204 -0.00820 -0.00380
O25 0.00339 0.00194 0.00213
O26 0.00190 0.01982 0.02558
O27 0.00049 -0.00122 -0.00464
O28 -0.00174 0.00088 -0.00078
O29 0.08781 0.13961 -0.34685
O30 -0.03327 0.00013 -0.00314
O31 0.02555 -0.00565 0.05019
O32 -0.00299 0.00066 -0.00099
O33 0.00187 0.00223 -0.00560
O34 0.00285 -0.05085 -0.00219
O35 0.00101 0.00038 0.00117
O36 -0.00024 0.00477 0.00047
K1 -0.00166 0.00226 -0.00249
K2 -0.00051 -0.00172 0.00379
V1 -0.00208 0.00203 -0.02041
V2 0.00947 0.01609 -0.04515
V3 0.00178 0.00036 -0.00647
V4 -0.00633 0.00064 -0.00614
V5 0.00625 0.00664 -0.01341
V6 0.01561 -0.01063 0.08306
V7 0.01225 0.01350 0.01368
V8 0.00454 0.00462 0.00139
V9 -0.00566 -0.00973 0.03208
V10 -0.04583 -0.03552 0.04313
V11 -0.01488 -0.01104 -0.00657
V12 0.00074 -0.00174 0.00301
Ag1 -0.00127 -0.00160 0.00438
Ag2 0.00138 -0.00172 -0.00296
Ag3 -0.00088 0.00095 -0.00163
Ag4 0.00125 -0.00087 -0.00184
Au1 0.00239 0.00024 -0.00165
Au2 -0.00267 -0.00573 -0.00121
Au3 0.00127 0.00359 0.00553
Au4 0.00023 -0.00052 0.00012
Tl1 0.00128 -0.00071 0.00520
Tl2 -0.00269 -0.00027 -0.00561

O29 moved by 0.00369 0.00548 -0.01347; energy -164522.868255
O1 0.00013 0.00036 0.00110
O2 -0.00028 0.00033 -0.00374
O3 -0.00292 0.00279 -0.00182
O4 -0.00496 -0.00100 -0.00118
O5 -0.00078 0.01298 -0.05291
O6 -0.00155 0.00322 -0.00647
O7 0.00289 0.00610 -0.01602
O8 -0.00055 0.00072 -0.00307
O9 0.00101 -0.00013 -0.00717
O10 0.00090 0.00330 -0.00365
O11 0.00156 -0.00273 0.00035
O12 0.00165 -0.00410 -0.00193
O13 0.00228 0.00203 0.00151
O14 0.00866 0.02400 0.00191
O15 0.00303 -0.00304 -0.00072
O16 0.00476 0.00187 0.00269
O17 0.02467 0.02572 -0.04480
O18 -0.03378 0.00514 -0.01328
O19 0.04496 0.02775 -0.02008
O20 0.00531 0.00622 0.00158
O21 0.00237 0.00301 -0.00111
O22 0.01148 -0.03918 -0.03280
O23 0.00049 -0.00149 -0.00005
O24 -0.00202 0.00887 0.00527
O25 -0.00196 -0.00049 -0.00342
O26 -0.00220 -0.02204 -0.02638
O27 -0.00078 -0.00076 0.00405
O28 -0.00149 -0.00059 -0.00031
O29 -0.08273 -0.13706 0.35010
O30 0.03051 -0.00024 0.00327
O31 -0.02592 0.00662 -0.04998
O32 0.00345 -0.00009 0.00291
O33 -0.00106 -0.00291 0.00631
O34 -0.00164 0.04828 0.00108
O35 -0.00002 -0.00192 -0.00149
O36 0.00122 -0.00611 -0.00188
K1 0.00051 -0.00355 0.00058
K2 -0.00075 0.00162 -0.00420
V1 0.00155 -0.00770 0.01622
V2 -0.01104 -0.01713 0.04603
V3 -0.00254 0.00093 0.00774
V4 0.00320 0.00372 0.00501
V5 -0.01151 -0.00770 0.01199
V6 -0.01543 0.01598 -0.09812
V7 -0.01033 -0.01143 -0.01368
V8 -0.00503 -0.00144 -0.00175
V9 0.00790 0.00864 -0.03071
V10 0.03957 0.03564 -0.03064
V11 0.01243 0.01244 0.00800
V12 0.00212 0.00233 -0.00149
Ag1 0.00129 0.00060 -0.00494
Ag2 -0.00286 0.00067 0.00283
Ag3 0.00220 -0.00268 -0.00003
Ag4 -0.00124 -0.00038 0.00200
Au1 -0.00045 0.00096 0.00164
Au2 0.00367 0.00596 0.00096
Au3 -0.00258 -0.00462 -0.00446
Au4 0.00003 0.00030 -0.00048
Tl1 -0.00075 0.00123 -0.00595
Tl2 0.00335 0.00023 0.00551

O30 moved by 0.01500 0.00000 0.00000; energy -164522.867196
O1 0.00073 0.00101 0.00093
O2 -0.00104 0.00086 -0.00092
O3 0.00155 -0.00102 0.00117
O4 -0.00045 0.00047 0.00107
O5 -0.00305 -0.01115 0.03408
O6 -0.00841 0.00288 -0.00732
O7 -0.00268 -0.00078 0.00368
O8 0.00306 0.00462 0.00648
O9 0.00049 0.00024 0.00158
O10 -0.00122 0.00070 0.00197
O11 0.00136 0.00189 0.00478
O12 0.00000 0.00003 -0.00022
O13 0.00143 0.00062 0.00018
O14 -0.00213 -0.00050 -0.00061
O15 0.00174 -0.00344 0.00041
O16 -0.00175 -0.00081 -0.00008
O17 0.00109 0.00053 -0.00105
O18 -0.00486 -0.00008 0.00025
O19 0.00060 0.00115 -0.00096
O20 0.00402 0.00204 0.00219
O21 0.00172 0.00008 -0.00008
O22 -0.00073 -0.00061 -0.00224
O23 0.00126 0.00234 -0.00022
O24 0.00077 -0.00178 -0.00001
O25 0.00185 0.00129 0.00097
O26 0.00257 0.00954 0.00509
O27 0.00176 -0.00009 0.00004
O28 -0.00062 -0.00105 -0.00038
O29 0.01931 0.01375 -0.02558
O30 -0.53112 0.04518 -0.11350
O31 0.02495 0.00791 0.00569
O32 0.02298 -0.00135 0.00774
O33 0.00236 0.00009 0.00064
O34 0.01437 -0.04707 -0.01419
O35 0.00140 -0.00156 -0.00036
O36 0.00045 -0.00029 -0.00013
K1 -0.00057 -0.00064 -0.00114
K2 0.00046 0.00428 -0.00179
V1 -0.00306 -0.00097 -0.01285
V2 0.00942 0.00502 -0.00616
V3 0.00011 -0.00038 0.00033
V4 -0.00068 -0.00302 -0.00285
V5 -0.00477 0.00108 -0.00242
V6 0.00264 -0.00233 0.01214
V7 -0.00036 0.00240 0.00077
V8 0.00151 -0.00059 -0.00094
V9 -0.02222 -0.01191 0.00310
V10 0.48498 -0.02050 0.10470
V11 -0.00252 -0.00242 -0.00147
V12 -0.00184 0.00187 0.00092
Ag1 -0.00196 -0.00024 0.00071
Ag2 -0.00132 -0.00033 -0.00061
Ag3 0.00016 0.00004 -0.00129
Ag4 -0.01061 0.00298 0.00919
Au1 0.00087 -0.00005 -0.00004
Au2 0.00107 0.00048 -0.00013
Au3 0.00093 0.00374 0.00270
Au4 0.00068 0.00037 0.00014
Tl1 -0.00673 -0.00507 -0.01321
Tl2 0.00003 0.00060 -0.00088

O30 moved by -0.01500 0.00000 0.00000; energy -164522.867417
O1 -0.00050 -0.00052 0.00073
O2 0.00137 -0.00092 -0.00035
O3 -0.00177 -0.00025 -0.00066
O4 0.00027 -0.00042 0.00124
O5 0.00215 0.01016 -0.03371
O6 0.00757 -0.00163 0.00611
O7 -0.00001 0.00113 -0.00301
O8 0.00345 0.00119 -0.00300
O9 0.00049 -0.00152 -0.00180
O10 0.00033 0.00160 0.00035
O11 0.00145 -0.00671 -0.00538
O12 -0.00006 -0.00064 0.00028
O13 -0.00049 0.00091 0.00008
O14 -0.00026 -0.00151 -0.00019
O15 -0.00061 0.00064 -0.00115
O16 0.00214 0.00121 0.00038
O17 -0.00234 -0.00218 0.00198
O18 0.00442 0.00028 -0.00051
O19 -0.00320 0.00047 -0.00076
O20 0.00166 0.00199 -0.00031
O21 0.00018 -0.00076 0.00094
O22 -0.00066 0.00214 0.00087
O23 -0.00015 -0.00460 0.00004
O24 -0.00080 0.00254 0.00150
O25 -0.00048 0.00017 -0.00213
O26 -0.00321 -0.01224 -0.00610
O27 -0.00157 -0.00223 -0.00076
O28 -0.00252 0.00140 -0.00065
O29 -0.01924 -0.01323 0.02390
O30 0.48965 -0.04156 0.10283
O31 -0.02558 -0.00688 -0.00564
O32 -0.02193 0.00276 -0.00528
O33 -0.00147 -0.00046 0.00028
O34 -0.01370 0.04458 0.01314
O35 -0.00042 0.00011 0.00011
O36 0.00051 -0.00103 -0.00126
K1 -0.00059 -0.00060 -0.00077
K2 -0.00173 -0.00426 0.00136
V1 0.00255 -0.00450 0.00829
V2 -0.01077 -0.00609 0.00706
V3 -0.00084 0.00165 0.00098
V4 -0.00249 0.00734 0.00161
V5 -0.00059 -0.00214 0.00122
V6 -0.00187 0.00379 -0.01241
V7 0.00210 -0.00074 -0.00068
V8 -0.00211 0.00372 0.00063
V9 0.02176 0.00977 -0.00276
V10 -0.44400 0.02277 -0.09064
V11 0.00032 0.00372 0.00258
V12 0.00461 -0.00154 0.00040
Ag1 0.00202 -0.00063 -0.00117
Ag2 -0.00010 -0.00074 0.00045
Ag3 0.00122 -0.00179 -0.00038
Ag4 0.01011 -0.00423 -0.00881
Au1 0.00107 0.00124 0.00001
Au2 -0.00016 -0.00034 -0.00012
Au3 -0.00219 -0.00461 -0.00168
Au4 -0.00044 -0.00063 -0.00051
Tl1 0.00693 0.00553 0.01254
Tl2 0.00055 -0.00069 0.00067

O30 moved by -0.00056 0.01499 0.00001; energy -164522.870498
O1 0.00026 0.00018 0.00098
O2 0.00050 -0.00032 -0.00012
O3 -0.00021 -0.00028 0.00000
O4 -0.00009 -0.00014 0.00150
O5 -0.00474 -0.00101 -0.00874
O6 -0.00061 0.00087 -0.00179
O7 -0.00108 0.00018 -0.00108
O8 0.00268 0.00224 0.00043
O9 0.00084 -0.00195 0.00198
O10 -0.00082 0.00194 0.00105
O11 0.00145 -0.00087 0.00140
O12 -0.00010 -0.00006 0.00033
O13 0.00027 0.00144 -0.00058
O14 0.00035 -0.00049 -0.00065
O15 0.00119 -0.00258 -0.00019
O16 -0.00026 0.00013 -0.00056
O17 -0.00052 -0.00045 -0.00143
O18 0.00134 -0.00042 -0.00088
O19 -0.00110 0.00074 -0.00122
O20 0.00138 0.00171 -0.00034
O21 0.00110 -0.00048 0.00033
O22 -0.00071 0.00023 -0.00088
O23 0.00026 -0.00054 -0.00020
O24 -0.00089 0.00200 0.00098
O25 0.00242 0.00027 0.00081
O26 0.02087 0.01622 0.01378
O27 0.00041 -0.00290 -0.00106
O28 -0.00198 0.00091 -0.00020
O29 0.00683 -0.00314 0.00168
O30 0.06314 -0.08268 0.00259
O31 -0.01105 -0.00202 -0.00236
O32 -0.00729 0.00055 0.00054
O33 0.00107 0.00021 -0.00100
O34 -0.02421 0.00716 -0.00094
O35 0.00033 -0.00008 0.00010
O36 -0.00056 0.00193 0.00007
K1 -0.00058 -0.00076 -0.00051
K2 -0.00057 0.00788 -0.00149
V1 0.00042 -0.00353 0.00158
V2 -0.00041 -0.00173 0.00452
V3 -0.00052 0.00093 -0.00045
V4 -0.00173 0.00168 -0.00226
V5 -0.00166 0.00040 0.00115
V6 -0.00158 0.00110 0.00205
V7 0.00016 -0.00116 0.00048
V8 0.00038 0.00017 0.00062
V9 0.00406 0.00291 -0.00242
V10 -0.04602 0.05251 -0.00660
V11 -0.00861 -0.00186 -0.00344
V12 0.00205 -0.00081 0.00065
Ag1 0.00067 -0.00048 -0.00087
Ag2 -0.00078 -0.00074 -0.00040
Ag3 0.00121 -0.00213 -0.00015
Ag4 0.00084 0.00095 -0.00086
Au1 0.00190 0.00086 -0.00059
Au2 0.00073 0.00009 -0.00062
Au3 -0.00320 0.00269 0.00051
Au4 -0.00012 -0.00086 -0.00033
Tl1 0.00248 0.00371 0.00529
Tl2 0.00041 -0.00029 -0.00017

O30 moved by 0.00056 -0.01499 -0.00001; energy -164522.870515
O1 -0.00003 0.00029 0.00069
O2 -0.00016 0.00024 -0.00116
O3 -0.00003 -0.00096 0.00049
O4 -0.00007 0.00019 0.00083
O5 0.00450 0.00035 0.00835
O6 -0.00006 0.00031 0.00067
O7 -0.00160 0.00017 0.00166
O8 0.00359 0.00349 0.00303
O9 0.00015 0.00063 -0.00215
O10 -0.00007 0.00042 0.00129
O11 0.00138 -0.00401 -0.00207
O12 0.00003 -0.00056 -0.00027
O13 0.00065 0.00011 0.00082
O14 -0.00269 -0.00153 -0.00016
O15 -0.00010 -0.00014 -0.00057
O16 0.00073 0.00039 0.00089
O17 -0.00074 -0.00121 0.00231
O18 -0.00158 0.00062 0.00058
O19 -0.00152 0.00083 -0.00043
O20 0.00425 0.00231 0.00217
O21 0.00080 -0.00022 0.00053
O22 -0.00069 0.00132 -0.00046
O23 0.00083 -0.00179 0.00004
O24 0.00085 -0.00122 0.00052
O25 -0.00098 0.00117 -0.00196
O26 -0.02069 -0.01845 -0.01433
O27 -0.00027 0.00064 0.00041
O28 -0.00117 -0.00056 -0.00082
O29 -0.00693 0.00321 -0.00259
O30 -0.06165 0.07994 -0.00094
O31 0.00956 0.00266 0.00207
O32 0.00831 0.00066 0.00191
O33 -0.00014 -0.00061 0.00187
O34 0.02561 -0.00862 0.00029
O35 0.00065 -0.00136 -0.00035
O36 0.00149 -0.00320 -0.00144
K1 -0.00058 -0.00048 -0.00138
K2 -0.00071 -0.00720 0.00087
V1 -0.00080 -0.00198 -0.00576
V2 -0.00125 0.00058 -0.00352
V3 -0.00020 0.00037 0.00174
V4 -0.00147 0.00273 0.00101
V5 -0.00362 -0.00150 -0.00235
V6 0.00212 0.00039 -0.00249
V7 0.00157 0.00282 -0.00037
V8 -0.00102 0.00299 -0.00091
V9 -0.00422 -0.00493 0.00253
V10 0.04239 -0.04526 0.00861
V11 0.00616 0.00315 0.00448
V12 0.00075 0.00115 0.00070
Ag1 -0.00058 -0.00041 0.00037
Ag2 -0.00063 -0.00034 0.00023
Ag3 0.00018 0.00034 -0.00150
Ag4 -0.00085 -0.00211 0.00086
Au1 0.00006 0.00034 0.00054
Au2 0.00018 0.00004 0.00036
Au3 0.00193 -0.00385 0.00044
Au4 0.00036 0.00059 -0.00005
Tl1 -0.00214 -0.00313 -0.00609
Tl2 0.00017 0.00019 -0.00003

O30 moved by -0.00369 -0.00548 0.01347; energy -164522.870756
O1 0.00061 0.00045 0.00145
O2 0.00111 0.00052 0.00040
O3 0.00012 -0.00138 0.00021
O4 -0.00025 0.00022 0.00133
O5 0.01862 -0.00314 0.01159
O6 0.00202 -0.00178 0.00512
O7 -0.00039 0.00010 0.00301
O8 0.00626 0.00446 0.00126
O9 0.00098 -0.00009 -0.00016
O10 0.00003 -0.00095 0.00065
O11 0.00129 -0.00080 0.00202
O12 0.00005 0.00026 0.00044
O13 0.00102 0.00126 -0.00102
O14 -0.00218 -0.00139 -0.00026
O15 0.00092 -0.00220 0.00001
O16 0.00094 0.00020 0.00024
O17 -0.00157 -0.00281 0.00630
O18 -0.00252 0.00018 0.00047
O19 -0.00209 0.00068 -0.00101
O20 0.00389 0.00232 0.00192
O21 0.00117 -0.00033 0.00119
O22 -0.00099 0.00121 -0.00035
O23 0.00121 0.00085 -0.00050
O24 0.00003 0.00025 0.00070
O25 0.00042 0.00082 0.00011
O26 -0.00041 -0.00075 -0.00545
O27 0.00090 -0.00182 -0.00133
O28 -0.00229 0.00037 -0.00132
O29 -0.01776 -0.00189 -0.00079
O30 0.01432 0.01596 -0.04624
O31 -0.00056 0.00085 -0.00082
O32 -0.00456 0.00264 -0.00379
O33 0.00009 -0.00001 0.00013
O34 0.00143 0.00141 -0.00675
O35 0.00041 -0.00084 -0.00017
O36 0.00077 -0.00097 -0.00090
K1 -0.00036 -0.00061 -0.00162
K2 -0.00089 -0.00472 0.00148
V1 -0.00481 -0.00507 -0.00357
V2 -0.00205 0.00346 -0.00938
V3 -0.00190 -0.00041 -0.00088
V4 -0.00127 0.00024 -0.00181
V5 -0.00406 0.00007 -0.00250
V6 0.00431 0.00330 -0.00597
V7 0.00152 0.00112 0.00018
V8 -0.00108 0.00053 -0.00076
V9 0.00402 0.00172 0.00421
V10 -0.01785 -0.01013 0.04159
V11 -0.00099 0.00051 0.00149
V12 0.00207 -0.00008 0.00160
Ag1 0.00021 -0.00073 -0.00033
Ag2 -0.00102 -0.00041 -0.00040
Ag3 0.00036 -0.00024 -0.00067
Ag4 -0.00041 -0.00389 0.00491
Au1 0.00140 0.00125 0.00070
Au2 0.00065 -0.00013 0.00000
Au3 -0.00057 -0.00191 0.00173
Au4 0.00021 0.00033 0.00003
Tl1 -0.00105 0.00139 0.00309
Tl2 0.00053 0.00057 -0.00083

O30 moved by 0.00369 0.00548 -0.01347; energy -164522.870745
O1 -0.00038 0.00002 0.00022
O2 -0.00075 -0.00059 -0.00166
O3 -0.00035 0.00013 0.00027
O4 0.00008 -0.00017 0.00099
O5 -0.01838 0.00231 -0.01150
O6 -0.00266 0.00284 -0.00603
O7 -0.00226 0.00025 -0.00238
O8 0.00012 0.00133 0.00216
O9 0.00002 -0.00121 -0.00005
O10 -0.00091 0.00325 0.00166
O11 0.00154 -0.00407 -0.00269
O12 -0.00011 -0.00087 -0.00038
O13 -0.00009 0.00029 0.00127
O14 -0.00017 -0.00062 -0.00054
O15 0.00020 -0.00056 -0.00076
O16 -0.00046 0.00029 0.00009
O17 0.00032 0.00114 -0.00536
O18 0.00228 0.00002 -0.00078
O19 -0.00052 0.00090 -0.00065
O20 0.00176 0.00170 -0.00007
O21 0.00073 -0.00036 -0.00031
O22 -0.00041 0.00032 -0.00099
O23 -0.00014 -0.00321 0.00034
O24 -0.00006 0.00054 0.00080
O25 0.00098 0.00062 -0.00128
O26 0.00006 -0.00194 0.00453
O27 -0.00073 -0.00048 0.00066
O28 -0.00087 -0.00002 0.00030
O29 0.01809 0.00214 -0.00025
O30 -0.01134 -0.01684 0.04710
O31 -0.00113 -0.00019 0.00047
O32 0.00558 -0.00136 0.00616
O33 0.00082 -0.00039 0.00076
O34 -0.00073 -0.00229 0.00634
O35 0.00056 -0.00060 -0.00008
O36 0.00018 -0.00034 -0.00049
K1 -0.00079 -0.00064 -0.00028
K2 -0.00035 0.00487 -0.00188
V1 0.00427 -0.00055 -0.00061
V2 0.00032 -0.00449 0.01020
V3 0.00116 0.00168 0.00217
V4 -0.00192 0.00416 0.00059
V5 -0.00126 -0.00115 0.00129
V6 -0.00375 -0.00181 0.00559
V7 0.00020 0.00052 -0.00010
V8 0.00042 0.00264 0.00047
V9 -0.00423 -0.00370 -0.00418
V10 0.01365 0.01607 -0.03968
V11 -0.00141 0.00082 -0.00042
V12 0.00074 0.00042 -0.00026
Ag1 -0.00011 -0.00017 -0.00018
Ag2 -0.00040 -0.00067 0.00024
Ag3 0.00103 -0.00155 -0.00097
Ag4 0.00002 0.00269 -0.00439
Au1 0.00055 -0.00002 -0.00072
Au2 0.00027 0.00026 -0.00026
Au3 -0.00079 0.00083 -0.00080
Au4 0.00002 -0.00060 -0.00040
Tl1 0.00139 -0.00095 -0.00389
Tl2 0.00007 -0.00066 0.00062

O31 moved by 0.01500 0.00000 0.00000; energy -164522.869932
O1 -0.00029 0.00083 -0.00029
O2 0.00057 -0.00056 -0.00137
O3 -0.00280 -0.00180 0.00511
O4 -0.00033 0.00023 0.00112
O5 0.03156 0.02147 -0.03090
O6 0.00129 0.00168 -0.00188
O7 -0.00566 0.00144 0.00096
O8 0.00351 -0.00506 0.01790
O9 0.00182 -0.00310 -0.01024
O10 -0.00030 0.00280 0.00091
O11 0.00086 -0.00189 -0.00012
O12 0.00030 -0.00067 -0.00080
O13 0.00047 0.00278 -0.00034
O14 -0.00217 -0.00076 -0.00017
O15 0.00132 -0.00315 -0.00180
O16 0.00184 0.00072 0.00061
O17 -0.00300 -0.00094 -0.00501
O18 -0.00063 0.00031 0.00006
O19 -0.00577 0.01428 -0.02016
O20 0.00366 0.00287 0.00065
O21 0.00062 0.00174 -0.00108
O22 -0.00138 0.00137 -0.00069
O23 0.00126 -0.00194 -0.00067
O24 -0.00060 0.00200 0.00156
O25 -0.00064 0.00387 0.00257
O26 0.01823 -0.02419 -0.00282
O27 0.00726 -0.01348 -0.01551
O28 -0.00015 0.00119 0.00010
O29 -0.00480 -0.00652 0.02419
O30 0.02423 -0.00940 0.00371
O31 -0.15909 -0.02293 0.04766
O32 0.02692 0.01581 -0.00845
O33 -0.00367 0.00231 0.00282
O34 0.00042 0.00732 0.00427
O35 -0.00039 0.00092 0.00064
O36 0.00037 -0.00730 -0.00302
K1 -0.00099 -0.00067 -0.00106
K2 -0.00264 0.00025 -0.00072
V1 0.03406 0.00070 -0.00667
V2 -0.00228 -0.00488 0.01362
V3 -0.00135 -0.00141 0.00568
V4 0.00124 0.00146 -0.00158
V5 -0.00707 -0.00131 0.00775
V6 0.00575 0.00240 -0.00182
V7 0.00250 -0.00334 -0.00184
V8 -0.00231 0.00079 0.00114
V9 0.05199 -0.00126 -0.01682
V10 -0.02530 0.01191 -0.01241
V11 0.01528 0.02007 0.00775
V12 0.00271 -0.00673 -0.00221
Ag1 0.00161 0.00075 0.00031
Ag2 -0.00070 -0.00010 0.00093
Ag3 0.00161 -0.00094 -0.00105
Ag4 -0.00355 0.00119 0.00026
Au1 -0.00051 0.00093 0.00056
Au2 0.00057 0.00015 -0.00011
Au3 -0.00104 -0.00214 -0.00019
Au4 -0.00051 -0.00053 -0.00045
Tl1 -0.00371 0.00047 -0.00059
Tl2 -0.00021 0.00003 -0.00002

O31 moved by -0.01500 0.00000 0.00000; energy -164522.869936
O1 0.00052 -0.00035 0.00190
O2 -0.00021 0.00048 0.00010
O3 0.00245 0.00080 -0.00468
O4 0.00014 -0.00018 0.00119
O5 -0.03237 -0.02277 0.03149
O6 -0.00201 -0.00048 0.00073
O7 0.00328 -0.00111 -0.00061
O8 0.00280 0.01085 -0.01424
O9 -0.00075 0.00174 0.00998
O10 -0.00058 -0.00046 0.00142
O11 0.00197 -0.00298 -0.00053
O12 -0.00036 0.00003 0.00084
O13 0.00044 -0.00119 0.00060
O14 -0.00019 -0.00125 -0.00065
O15 -0.00020 0.00040 0.00102
O16 -0.00140 -0.00024 -0.00029
O17 0.00176 -0.00070 0.00590
O18 0.00034 -0.00010 -0.00035
O19 0.00319 -0.01248 0.01812
O20 0.00199 0.00115 0.00117
O21 0.00128 -0.00242 0.00190
O22 -0.00003 0.00021 -0.00065
O23 -0.00017 -0.00041 0.00049
O24 0.00059 -0.00125 -0.00006
O25 0.00198 -0.00249 -0.00371
O26 -0.01893 0.02229 0.00203
O27 -0.00704 0.01085 0.01455
O28 -0.00301 -0.00082 -0.00111
O29 0.00492 0.00671 -0.02508
O30 -0.02629 0.00933 -0.00316
O31 0.16071 0.02289 -0.04432
O32 -0.02486 -0.01389 0.01058
O33 0.00453 -0.00287 -0.00182
O34 0.00045 -0.00875 -0.00490
O35 0.00134 -0.00232 -0.00087
O36 0.00058 0.00602 0.00166
K1 -0.00016 -0.00057 -0.00082
K2 0.00143 -0.00040 0.00037
V1 -0.03534 -0.00598 0.00211
V2 0.00060 0.00376 -0.01277
V3 0.00059 0.00274 -0.00431
V4 -0.00442 0.00298 0.00041
V5 0.00173 0.00013 -0.00870
V6 -0.00507 -0.00092 0.00140
V7 -0.00076 0.00499 0.00190
V8 0.00169 0.00238 -0.00137
V9 -0.05189 -0.00021 0.01499
V10 0.02340 -0.00739 0.01390
V11 -0.01802 -0.01834 -0.00669
V12 0.00020 0.00696 0.00344
Ag1 -0.00150 -0.00162 -0.00080
Ag2 -0.00072 -0.00097 -0.00109
Ag3 -0.00025 -0.00088 -0.00061
Ag4 0.00349 -0.00233 -0.00018
Au1 0.00247 0.00027 -0.00061
Au2 0.00035 -0.00001 -0.00015
Au3 -0.00031 0.00108 0.00115
Au4 0.00074 0.00025 0.00007
Tl1 0.00404 0.00003 -0.00011
Tl2 0.00083 -0.00015 -0.00016

O31 moved by -0.00056 0.01499 0.00001; energy -164522.870159
O1 0.00052 -0.00146 0.00073
O2 -0.00032 -0.00187 -0.00103
O3 -0.00470 0.02370 -0.01512
O4 0.00077 -0.00083 0.00189
O5 0.02311 0.00419 -0.01242
O6 -0.00027 0.00131 -0.00173
O7 0.01110 0.00156 -0.01577
O8 -0.00716 -0.00847 -0.00349
O9 -0.00180 -0.00145 0.01257
O10 -0.00046 0.00433 0.00157
O11 0.00183 -0.00173 0.00045
O12 -0.00037 -0.00123 0.00009
O13 0.00193 0.00223 -0.00212
O14 -0.00229 -0.00157 -0.00170
O15 0.00075 -0.00040 -0.00146
O16 0.00121 0.00067 0.00020
O17 0.00167 0.00166 -0.00566
O18 -0.00086 0.00032 -0.00103
O19 -0.00069 0.00411 -0.00878
O20 0.00243 0.00145 -0.00097
O21 0.00256 -0.00050 -0.00208
O22 -0.00073 0.00060 -0.00130
O23 0.00095 -0.00129 -0.00032
O24 -0.00046 0.00295 0.00004
O25 0.00716 0.00795 0.00767
O26 -0.01815 0.00820 0.00024
O27 -0.00496 -0.01525 0.00742
O28 0.00031 0.00063 0.00035
O29 -0.00702 -0.00553 -0.01245
O30 0.00583 -0.00192 0.00192
O31 -0.01706 -0.13109 0.09528
O32 0.01427 0.00482 -0.00249
O33 0.00402 0.02351 -0.01174
O34 0.00492 0.00392 0.00433
O35 0.00008 0.00246 0.00102
O36 -0.00150 0.01221 0.00382
K1 0.00038 -0.00042 0.00042
K2 -0.00052 -0.00007 0.00048
V1 -0.00965 0.05117 -0.03123
V2 -0.00436 -0.00494 0.00676
V3 0.00102 0.00621 -0.00025
V4 -0.00392 0.00699 -0.00668
V5 -0.00318 -0.00498 0.01095
V6 -0.00056 -0.00127 0.00561
V7 0.00115 -0.00268 0.00854
V8 -0.00205 0.00129 0.00205
V9 0.00764 0.03462 -0.00467
V10 -0.00397 0.02554 -0.00540
V11 0.00478 -0.03092 -0.01804
V12 -0.00475 -0.00641 -0.00010
Ag1 0.00053 -0.00094 -0.00137
Ag2 -0.00049 -0.00159 -0.00068
Ag3 -0.00034 -0.00560 -0.00141
Ag4 -0.00127 0.00154 -0.00185
Au1 0.00161 0.00088 -0.00103
Au2 0.00064 0.00013 -0.00029
Au3 -0.00080 -0.00229 -0.00032
Au4 -0.00022 -0.00136 -0.00060
Tl1 -0.00077 0.00007 -0.00022
Tl2 0.00247 -0.00315 0.00143

O31 moved by 0.00056 -0.01499 -0.00001; energy -164522.870147
O1 -0.00029 0.00193 0.00097
O2 0.00066 0.00180 -0.00024
O3 0.00463 -0.02571 0.01617
O4 -0.00093 0.00089 0.00044
O5 -0.02349 -0.00484 0.01225
O6 -0.00044 -0.00013 0.00059
O7 -0.01388 -0.00129 0.01659
O8 0.01363 0.01446 0.00695
O9 0.00277 0.00008 -0.01273
O10 -0.00045 -0.00197 0.00078
O11 0.00099 -0.00310 -0.00107
O12 0.00031 0.00063 -0.00003
O13 -0.00098 -0.00069 0.00234
O14 -0.00010 -0.00048 0.00088
O15 0.00035 -0.00236 0.00073
O16 -0.00075 -0.00019 0.00013
O17 -0.00294 -0.00335 0.00663
O18 0.00059 -0.00012 0.00075
O19 -0.00183 -0.00271 0.00738
O20 0.00322 0.00256 0.00284
O21 -0.00065 -0.00021 0.00294
O22 -0.00067 0.00097 -0.00002
O23 0.00012 -0.00101 0.00016
O24 0.00043 -0.00216 0.00143
O25 -0.00560 -0.00632 -0.00869
O26 0.01756 -0.01073 -0.00111
O27 0.00509 0.01288 -0.00800
O28 -0.00344 -0.00031 -0.00137
O29 0.00710 0.00553 0.01170
O30 -0.00705 0.00150 -0.00136
O31 0.01665 0.13174 -0.09834
O32 -0.01310 -0.00364 0.00484
O33 -0.00298 -0.02324 0.01225
O34 -0.00419 -0.00530 -0.00500
O35 0.00092 -0.00391 -0.00127
O36 0.00237 -0.01310 -0.00510
K1 -0.00155 -0.00082 -0.00233
K2 -0.00065 -0.00004 -0.00084
V1 0.00903 -0.05717 0.02906
V2 0.00281 0.00384 -0.00585
V3 -0.00173 -0.00495 0.00154
V4 0.00077 -0.00265 0.00537
V5 -0.00206 0.00396 -0.01233
V6 0.00113 0.00276 -0.00610
V7 0.00059 0.00439 -0.00828
V8 0.00142 0.00186 -0.00236
V9 -0.00818 -0.03639 0.00473
V10 0.00335 -0.01970 0.00804
V11 -0.00729 0.03231 0.01905
V12 0.00743 0.00677 0.00150
Ag1 -0.00045 0.00002 0.00086
Ag2 -0.00092 0.00051 0.00049
Ag3 0.00176 0.00382 -0.00020
Ag4 0.00114 -0.00273 0.00204
Au1 0.00034 0.00033 0.00099
Au2 0.00027 0.00000 0.00003
Au3 -0.00055 0.00122 0.00127
Au4 0.00047 0.00108 0.00022
Tl1 0.00113 0.00038 -0.00058
Tl2 -0.00194 0.00309 -0.00169

O31 moved by -0.00369 -0.00548 0.01347; energy -164522.868226
O1 -0.00057 0.00098 0.00682
O2 -0.00089 0.00203 -0.00017
O3 0.00947 -0.04274 -0.00154
O4 0.00205 0.00158 0.00233
O5 -0.04855 -0.02075 0.01667
O6 -0.00090 -0.00103 0.00118
O7 -0.02457 -0.00567 0.03356
O8 0.03198 0.01594 0.02685
O9 -0.00723 0.01202 0.01430
O10 -0.00144 -0.00244 0.00154
O11 0.00089 -0.00086 0.00071
O12 -0.00123 0.00324 0.00265
O13 -0.00050 -0.00256 0.00043
O14 -0.00038 -0.00327 0.00054
O15 -0.00042 -0.00241 0.00360
O16 -0.00020 0.00015 0.00077
O17 -0.00541 -0.00789 0.01807
O18 0.00327 -0.00122 0.00288
O19 0.00162 -0.02117 0.03436
O20 0.00232 0.00103 0.00476
O21 -0.00070 -0.00327 0.00787
O22 -0.00067 0.00347 0.00282
O23 -0.00113 0.00177 0.00132
O24 0.00027 -0.00299 0.00019
O25 0.00235 0.00332 -0.00707
O26 0.00067 -0.00091 -0.00600
O27 -0.01298 0.02716 0.01922
O28 -0.00354 -0.00153 -0.00231
O29 0.03066 -0.00681 0.05044
O30 -0.00409 0.00096 -0.00115
O31 0.08575 0.14509 -0.34938
O32 -0.02986 -0.01968 -0.00482
O33 0.00148 -0.02101 0.00307
O34 0.00134 0.00061 -0.00407
O35 0.00253 -0.00571 -0.00262
O36 0.00116 -0.00242 -0.00227
K1 -0.00263 -0.00029 -0.00424
K2 0.00102 0.00127 -0.00050
V1 0.01272 -0.05434 0.09393
V2 0.00757 0.00720 -0.01561
V3 0.00383 -0.00368 -0.01139
V4 -0.00306 -0.00858 -0.00319
V5 0.00487 0.01139 -0.03275
V6 0.00034 0.00732 -0.02143
V7 0.00145 0.01054 -0.00445
V8 0.00181 0.00131 -0.00721
V9 -0.04967 -0.01327 0.06372
V10 -0.00637 -0.01012 0.03708
V11 -0.00571 -0.00377 0.02057
V12 0.00182 0.01178 0.01176
Ag1 -0.00137 -0.00353 -0.00198
Ag2 -0.00022 -0.00032 -0.00140
Ag3 0.00208 0.00279 0.00208
Ag4 -0.00225 -0.00166 0.00638
Au1 0.00119 0.00011 0.00084
Au2 -0.00084 -0.00133 -0.00057
Au3 -0.00080 -0.00036 0.00053
Au4 0.00127 0.00133 0.00030
Tl1 0.00458 -0.00156 -0.00380
Tl2 -0.00418 0.00481 -0.00421

O31 moved by 0.00369 0.00548 -0.01347; energy -164522.868234
O1 0.00078 -0.00044 -0.00519
O2 0.00124 -0.00208 -0.00114
O3 -0.00938 0.04005 0.00149
O4 -0.00226 -0.00149 -0.00003
O5 0.04734 0.01968 -0.01702
O6 0.00017 0.00225 -0.00236
O7 0.02159 0.00595 -0.03248
O8 -0.02454 -0.00960 -0.02280
O9 0.00819 -0.01310 -0.01468
O10 0.00055 0.00475 0.00078
O11 0.00192 -0.00398 -0.00136
O12 0.00117 -0.00384 -0.00260
O13 0.00141 0.00414 -0.00014
O14 -0.00198 0.00127 -0.00131
O15 0.00156 -0.00046 -0.00437
O16 0.00072 0.00036 -0.00041
O17 0.00411 0.00624 -0.01721
O18 -0.00358 0.00144 -0.00316
O19 -0.00425 0.02307 -0.03653
O20 0.00339 0.00305 -0.00285
O21 0.00257 0.00262 -0.00700
O22 -0.00074 -0.00192 -0.00416
O23 0.00223 -0.00412 -0.00151
O24 -0.00031 0.00379 0.00134
O25 -0.00123 -0.00213 0.00571
O26 -0.00041 -0.00217 0.00509
O27 0.01345 -0.03082 -0.02031
O28 0.00041 0.00189 0.00131
O29 -0.03158 0.00690 -0.05211
O30 0.00357 -0.00155 0.00180
O31 -0.09246 -0.14034 0.34816
O32 0.03216 0.02148 0.00782
O33 -0.00069 0.02074 -0.00197
O34 -0.00042 -0.00154 0.00366
O35 -0.00156 0.00424 0.00238
O36 -0.00017 0.00066 0.00073
K1 0.00143 -0.00096 0.00229
K2 -0.00228 -0.00138 0.00010
V1 -0.01311 0.04256 -0.08555
V2 -0.00912 -0.00836 0.01668
V3 -0.00457 0.00483 0.01280
V4 -0.00001 0.01273 0.00216
V5 -0.01027 -0.01240 0.03156
V6 0.00031 -0.00585 0.02093
V7 0.00033 -0.00893 0.00439
V8 -0.00248 0.00182 0.00690
V9 0.05571 0.01457 -0.07439
V10 0.00376 0.01560 -0.03508
V11 0.00326 0.00684 -0.01883
V12 0.00116 -0.01149 -0.01062
Ag1 0.00155 0.00270 0.00149
Ag2 -0.00119 -0.00071 0.00128
Ag3 -0.00059 -0.00450 -0.00366
Ag4 0.00202 0.00055 -0.00618
Au1 0.00070 0.00109 -0.00083
Au2 0.00176 0.00148 0.00032
Au3 -0.00056 -0.00082 0.00038
Au4 -0.00104 -0.00158 -0.00067
Tl1 -0.00439 0.00205 0.00303
Tl2 0.00465 -0.00479 0.00394

O32 moved by 0.01500 0.00000 0.00000; energy -164522.868644
O1 -0.00031 -0.00017 0.00053
O2 0.00286 -0.00078 0.00230
O3 -0.00048 0.00036 0.00025
O4 0.00023 0.00015 0.00172
O5 0.00124 0.00023 -0.00142
O6 -0.00404 0.00414 -0.00399
O7 -0.00063 -0.00063 0.00082
O8 -0.00186 0.00085 0.00105
O9 0.00089 -0.00122 -0.00154
O10 0.00003 0.00305 0.00196
O11 0.00106 -0.00168 0.00016
O12 -0.00019 0.00101 0.00155
O13 -0.00301 0.00691 -0.00684
O14 0.00084 -0.00189 -0.00081
O15 -0.00022 -0.00127 0.00037
O16 0.00015 0.00144 -0.00036
O17 -0.00094 -0.00231 0.00432
O18 0.00356 -0.00106 0.00077
O19 0.00052 -0.00843 0.01981
O20 -0.00102 0.00067 -0.00184
O21 -0.00011 -0.00241 0.00211
O22 0.00010 0.00141 0.00146
O23 -0.00134 0.00220 0.00039
O24 -0.00019 -0.00078 0.00061
O25 -0.00195 -0.00133 -0.00035
O26 0.00267 -0.00224 -0.00008
O27 -0.02773 0.03456 0.01282
O28 0.00131 0.01209 0.00512
O29 0.02113 0.00172 0.00234
O30 0.02183 -0.00717 -0.00204
O31 0.02506 0.01496 -0.02129
O32 -0.32964 -0.10616 -0.11761
O33 0.01653 -0.01636 -0.00149
O34 0.00297 -0.00186 -0.00189
O35 -0.00198 0.00526 0.00223
O36 0.00112 -0.00191 -0.00172
K1 -0.00069 -0.00033 -0.00088
K2 0.00050 0.00108 0.00024
V1 0.00083 -0.00716 0.00806
V2 -0.00082 -0.00080 -0.00147
V3 -0.00247 0.00040 -0.00244
V4 -0.00083 0.00244 -0.00307
V5 0.00469 0.00280 -0.00563
V6 -0.00468 0.00369 -0.00877
V7 0.00282 0.00589 -0.00164
V8 0.00053 -0.00260 0.00436
V9 0.27174 0.08899 0.10855
V10 -0.02265 0.00257 0.00529
V11 -0.00370 0.00315 0.00582
V12 0.02198 -0.02177 -0.00499
Ag1 -0.00096 -0.00221 -0.00109
Ag2 -0.00062 -0.00090 -0.00085
Ag3 0.00084 -0.00135 -0.00032
Ag4 0.00477 -0.00277 0.00356
Au1 0.00063 0.00106 -0.00126
Au2 -0.00021 -0.00088 -0.00081
Au3 -0.00142 -0.00114 0.00010
Au4 -0.00265 -0.00255 -0.00095
Tl1 0.00350 0.00183 0.00000
Tl2 0.00043 -0.00073 -0.00123

O32 moved by -0.01500 0.00000 0.00000; energy -164522.868542
O1 0.00057 0.00067 0.00113
O2 -0.00254 0.00072 -0.00358
O3 0.00027 -0.00164 0.00024
O4 -0.00043 -0.00010 0.00058
O5 -0.00155 -0.00107 0.00134
O6 0.00334 -0.00305 0.00293
O7 -0.00205 0.00098 -0.00020
O8 0.00832 0.00499 0.00243
O9 0.00011 -0.00007 0.00135
O10 -0.00091 -0.00070 0.00038
O11 0.00177 -0.00321 -0.00083
O12 0.00013 -0.00163 -0.00150
O13 0.00393 -0.00568 0.00731
O14 -0.00317 -0.00010 0.00001
O15 0.00135 -0.00150 -0.00114
O16 0.00027 -0.00096 0.00068
O17 -0.00031 0.00067 -0.00347
O18 -0.00386 0.00127 -0.00108
O19 -0.00292 0.01026 -0.02174
O20 0.00670 0.00338 0.00372
O21 0.00202 0.00174 -0.00123
O22 -0.00151 0.00013 -0.00283
O23 0.00244 -0.00460 -0.00056
O24 0.00019 0.00154 0.00089
O25 0.00349 0.00275 -0.00101
O26 -0.00285 -0.00023 -0.00071
O27 0.02923 -0.03775 -0.01364
O28 -0.00449 -0.01164 -0.00611
O29 -0.02144 -0.00149 -0.00346
O30 -0.02308 0.00675 0.00259
O31 -0.02671 -0.01440 0.02163
O32 0.34783 0.11760 0.13026
O33 -0.01582 0.01628 0.00240
O34 -0.00214 0.00054 0.00130
O35 0.00305 -0.00684 -0.00254
O36 -0.00017 0.00064 0.00034
K1 -0.00047 -0.00091 -0.00100
K2 -0.00114 -0.00094 -0.00085
V1 -0.00140 0.00167 -0.01257
V2 -0.00076 -0.00029 0.00238
V3 0.00176 0.00089 0.00375
V4 -0.00239 0.00191 0.00197
V5 -0.01008 -0.00391 0.00446
V6 0.00529 -0.00227 0.00849
V7 -0.00117 -0.00423 0.00162
V8 -0.00111 0.00585 -0.00477
V9 -0.29064 -0.10106 -0.11901
V10 0.02261 0.00312 -0.00266
V11 0.00114 -0.00196 -0.00477
V12 -0.01921 0.02297 0.00669
Ag1 0.00109 0.00141 0.00063
Ag2 -0.00079 -0.00017 0.00069
Ag3 0.00055 -0.00043 -0.00133
Ag4 -0.00465 0.00133 -0.00312
Au1 0.00128 0.00009 0.00116
Au2 0.00114 0.00103 0.00056
Au3 0.00009 0.00007 0.00086
Au4 0.00289 0.00228 0.00059
Tl1 -0.00323 -0.00133 -0.00069
Tl2 0.00015 0.00065 0.00105

O32 moved by -0.00056 0.01499 0.00001; energy -164522.869946
O1 -0.00085 -0.00042 -0.00037
O2 0.00033 -0.00030 -0.00085
O3 -0.00088 0.00190 0.00023
O4 0.00123 0.00019 0.00223
O5 0.00159 0.00102 -0.00452
O6 0.00335 -0.00334 0.00213
O7 -0.00008 -0.00011 -0.00138
O8 0.00250 0.00173 -0.00017
O9 0.00008 -0.00262 0.00105
O10 -0.00010 0.00335 0.00182
O11 0.00105 -0.00107 0.00117
O12 -0.00036 0.00055 0.00047
O13 -0.00126 0.02305 -0.01696
O14 -0.00178 -0.00302 -0.00197
O15 0.00024 -0.00135 0.00013
O16 0.00192 0.00100 0.00008
O17 -0.00152 -0.00231 0.00289
O18 0.00223 -0.00071 0.00156
O19 -0.00815 -0.00892 0.00302
O20 0.00085 0.00022 -0.00116
O21 0.00123 -0.00089 -0.00180
O22 -0.00020 0.00163 0.00133
O23 -0.00061 0.00327 -0.00008
O24 -0.00083 0.00174 0.00002
O25 -0.00734 0.00072 0.01336
O26 -0.00035 -0.00491 -0.00180
O27 0.02059 0.02630 0.02154
O28 0.00806 0.00868 0.00868
O29 0.02158 -0.00012 0.00586
O30 -0.00349 -0.00005 0.00194
O31 0.01331 0.00470 -0.01623
O32 -0.09721 -0.16277 -0.03601
O33 -0.02251 0.00944 -0.00134
O34 0.00129 0.00191 -0.00044
O35 -0.00593 0.01419 0.00585
O36 -0.00021 -0.00107 -0.00006
K1 -0.00055 -0.00030 -0.00067
K2 -0.00076 0.00230 0.00033
V1 0.00105 -0.00648 0.00625
V2 -0.00363 -0.00244 0.00001
V3 0.00056 0.00046 0.00086
V4 -0.00144 0.00411 -0.00659
V5 0.00096 0.00154 -0.00131
V6 0.00017 0.00553 -0.01056
V7 0.00386 0.00076 0.00910
V8 -0.00284 -0.00404 0.00832
V9 0.08005 0.09463 0.05669
V10 -0.00611 0.00047 0.00899
V11 0.00414 0.00762 -0.00294
V12 0.01525 -0.03468 -0.01632
Ag1 -0.00108 -0.00359 -0.00141
Ag2 -0.00047 -0.00086 -0.00095
Ag3 0.00121 -0.00216 -0.00067
Ag4 -0.01697 0.03206 -0.03013
Au1 -0.00058 0.00109 -0.00234
Au2 -0.00025 -0.00080 -0.00060
Au3 -0.00136 -0.00165 -0.00017
Au4 -0.00212 -0.00225 -0.00076
Tl1 0.00301 -0.00138 -0.00346
Tl2 0.00014 -0.00154 -0.00188

O32 moved by 0.00056 -0.01499 -0.00001; energy -164522.869934
O1 0.00107 0.00089 0.00200
O2 0.00001 0.00021 -0.00042
O3 0.00064 -0.00312 0.00026
O4 -0.00139 -0.00014 0.00010
O5 -0.00186 -0.00183 0.00434
O6 -0.00409 0.00458 -0.00328
O7 -0.00261 0.00043 0.00203
O8 0.00381 0.00401 0.00366
O9 0.00091 0.00129 -0.00122
O10 -0.00079 -0.00096 0.00054
O11 0.00177 -0.00376 -0.00178
O12 0.00029 -0.00116 -0.00041
O13 0.00216 -0.02086 0.01666
O14 -0.00060 0.00097 0.00113
O15 0.00087 -0.00142 -0.00086
O16 -0.00142 -0.00052 0.00026
O17 0.00027 0.00064 -0.00196
O18 -0.00252 0.00091 -0.00183
O19 0.00561 0.01042 -0.00454
O20 0.00479 0.00376 0.00301
O21 0.00068 0.00018 0.00264
O22 -0.00120 -0.00004 -0.00265
O23 0.00169 -0.00552 -0.00010
O24 0.00080 -0.00098 0.00145
O25 0.00868 0.00066 -0.01436
O26 0.00012 0.00236 0.00095
O27 -0.02108 -0.02907 -0.02279
O28 -0.01100 -0.00819 -0.00953
O29 -0.02148 0.00027 -0.00689
O30 0.00230 -0.00030 -0.00145
O31 -0.01442 -0.00379 0.01592
O32 0.10078 0.16295 0.03883
O33 0.02301 -0.00977 0.00218
O34 -0.00045 -0.00316 -0.00015
O35 0.00662 -0.01504 -0.00593
O36 0.00115 -0.00022 -0.00131
K1 -0.00061 -0.00093 -0.00123
K2 -0.00033 -0.00238 -0.00072
V1 -0.00148 0.00095 -0.01049
V2 0.00210 0.00132 0.00090
V3 -0.00127 0.00083 0.00043
V4 -0.00176 0.00026 0.00529
V5 -0.00623 -0.00256 0.00001
V6 0.00040 -0.00406 0.01009
V7 -0.00211 0.00097 -0.00891
V8 0.00215 0.00715 -0.00848
V9 -0.08308 -0.09562 -0.05792
V10 0.00589 0.00516 -0.00622
V11 -0.00653 -0.00627 0.00396
V12 -0.01223 0.03515 0.01776
Ag1 0.00119 0.00271 0.00093
Ag2 -0.00094 -0.00022 0.00078
Ag3 0.00020 0.00036 -0.00097
Ag4 0.01769 -0.03430 0.03190
Au1 0.00253 0.00014 0.00230
Au2 0.00117 0.00093 0.00034
Au3 0.00001 0.00055 0.00111
Au4 0.00233 0.00195 0.00038
Tl1 -0.00263 0.00179 0.00265
Tl2 0.00043 0.00142 0.00162

O32 moved by -0.00369 -0.00548 0.01347; energy -164522.870430
O1 -0.00007 -0.00084 0.00379
O2 0.00171 -0.00070 0.00154
O3 0.00043 -0.00258 0.00049
O4 0.00067 0.00010 0.00175
O5 -0.00233 -0.00140 0.00132
O6 -0.00500 0.00566 -0.00621
O7 -0.00268 -0.00159 0.00462
O8 -0.00044 0.00074 0.00458
O9 0.00005 -0.00064 0.00031
O10 -0.00061 0.00130 0.00157
O11 0.00104 -0.00127 0.00078
O12 -0.00003 0.00016 0.00091
O13 0.00252 -0.01381 0.00456
O14 -0.00181 -0.00185 -0.00025
O15 0.00003 -0.00038 0.00067
O16 -0.00033 -0.00053 0.00036
O17 -0.00033 -0.00146 0.00291
O18 0.00017 -0.00011 0.00027
O19 0.01426 -0.00009 0.01528
O20 0.00395 0.00181 0.00266
O21 0.00122 -0.00160 0.00283
O22 -0.00082 0.00176 -0.00035
O23 0.00070 -0.00215 0.00027
O24 0.00030 -0.00050 0.00037
O25 -0.00573 0.00717 0.00925
O26 -0.00139 -0.00089 -0.00135
O27 0.00308 0.00330 -0.00325
O28 -0.00266 0.00252 -0.00339
O29 0.00156 0.00037 -0.00124
O30 0.00043 0.00121 -0.00330
O31 -0.02119 -0.00867 0.00119
O32 0.01168 0.05123 -0.08151
O33 0.00316 0.00000 -0.00423
O34 0.00069 -0.00163 -0.00103
O35 0.00066 -0.00141 -0.00029
O36 0.00045 -0.00017 -0.00104
K1 -0.00056 -0.00021 -0.00183
K2 -0.00386 -0.00230 0.00244
V1 0.00202 0.00241 -0.00802
V2 0.00237 0.00052 -0.00123
V3 -0.00170 0.00111 -0.00287
V4 -0.00082 0.00263 -0.00617
V5 -0.00228 0.00125 -0.00921
V6 -0.00297 -0.00092 -0.00090
V7 -0.00035 0.00386 0.00061
V8 0.00059 0.00469 -0.00553
V9 -0.01971 -0.01132 0.02050
V10 0.00347 0.00215 0.00529
V11 0.00098 -0.00126 0.00270
V12 -0.00130 -0.00037 0.01428
Ag1 -0.00011 -0.00032 -0.00036
Ag2 -0.00073 -0.00097 -0.00042
Ag3 0.00078 -0.00065 -0.00045
Ag4 0.01744 -0.03196 0.03683
Au1 0.00254 0.00073 0.00197
Au2 0.00026 -0.00038 -0.00038
Au3 -0.00045 -0.00007 0.00064
Au4 -0.00014 -0.00019 -0.00068
Tl1 0.00119 -0.00152 -0.00127
Tl2 0.00001 0.00004 -0.00077

O32 moved by 0.00369 0.00548 -0.01347; energy -164522.870416
O1 0.00029 0.00131 -0.00213
O2 -0.00135 0.00061 -0.00277
O3 -0.00065 0.00129 -0.00001
O4 -0.00082 -0.00004 0.00059
O5 0.00201 0.00058 -0.00149
O6 0.00421 -0.00438 0.00493
O7 -0.00003 0.00193 -0.00397
O8 0.00664 0.00497 -0.00100
O9 0.00094 -0.00066 -0.00051
O10 -0.00029 0.00105 0.00077
O11 0.00178 -0.00355 -0.00139
O12 -0.00004 -0.00075 -0.00083
O13 -0.00165 0.01570 -0.00442
O14 -0.00054 -0.00017 -0.00056
O15 0.00109 -0.00240 -0.00142
O16 0.00079 0.00102 -0.00003
O17 -0.00095 -0.00021 -0.00201
O18 -0.00046 0.00032 -0.00054
O19 -0.01726 0.00165 -0.01724
O20 0.00168 0.00220 -0.00081
O21 0.00067 0.00089 -0.00194
O22 -0.00057 -0.00020 -0.00097
O23 0.00036 -0.00012 -0.00044
O24 -0.00032 0.00126 0.00114
O25 0.00699 -0.00554 -0.01019
O26 0.00118 -0.00163 0.00052
O27 -0.00305 -0.00532 0.00270
O28 -0.00057 -0.00222 0.00227
O29 -0.00118 -0.00015 0.00024
O30 -0.00170 -0.00153 0.00380
O31 0.01949 0.00930 -0.00146
O32 -0.01437 -0.05039 0.08102
O33 -0.00202 -0.00055 0.00512
O34 0.00016 0.00035 0.00042
O35 0.00036 -0.00009 0.00003
O36 0.00049 -0.00111 -0.00035
K1 -0.00060 -0.00103 -0.00007
K2 0.00300 0.00232 -0.00291
V1 -0.00240 -0.00784 0.00372
V2 -0.00385 -0.00160 0.00216
V3 0.00097 0.00017 0.00411
V4 -0.00237 0.00172 0.00486
V5 -0.00301 -0.00229 0.00801
V6 0.00363 0.00244 0.00039
V7 0.00209 -0.00218 -0.00058
V8 -0.00121 -0.00159 0.00527
V9 0.02232 0.01081 -0.01889
V10 -0.00362 0.00344 -0.00242
V11 -0.00341 0.00250 -0.00159
V12 0.00405 0.00084 -0.01290
Ag1 0.00019 -0.00059 -0.00015
Ag2 -0.00068 -0.00011 0.00025
Ag3 0.00061 -0.00115 -0.00119
Ag4 -0.01635 0.02895 -0.03494
Au1 -0.00056 0.00047 -0.00198
Au2 0.00065 0.00051 0.00012
Au3 -0.00090 -0.00102 0.00030
Au4 0.00038 -0.00008 0.00030
Tl1 -0.00082 0.00201 0.00049
Tl2 0.00056 -0.00013 0.00056

O33 moved by 0.01500 0.00000 0.00000; energy -164522.869472
O1 -0.00248 -0.00026 -0.00457
O2 0.00181 0.00131 -0.00057
O3 -0.00066 0.00058 0.00050
O4 -0.00157 0.00038 0.00150
O5 -0.00005 0.00168 -0.00135
O6 0.00061 0.00088 -0.00047
O7 -0.00170 0.00194 -0.00044
O8 0.00187 0.00284 0.00193
O9 -0.00421 0.01042 -0.02277
O10 0.00027 0.00184 0.00138
O11 -0.00027 -0.00163 -0.00021
O12 0.00037 -0.00128 -0.00110
O13 0.03425 0.02550 -0.03047
O14 -0.00005 -0.00641 0.01432
O15 0.00037 -0.00152 -0.00068
O16 0.00258 0.00101 -0.00068
O17 -0.00125 -0.00041 0.00060
O18 0.00064 0.00063 0.00075
O19 -0.00240 -0.00108 -0.01068
O20 0.00244 0.00185 -0.00019
O21 -0.00790 -0.00154 0.00590
O22 -0.00104 0.00155 -0.00035
O23 -0.00018 0.00035 -0.00066
O24 -0.00046 -0.00852 0.00433
O25 -0.00701 -0.00759 0.02682
O26 0.02150 0.01383 -0.01126
O27 -0.00061 -0.00648 -0.00353
O28 0.02001 -0.00995 0.01140
O29 -0.00047 0.00361 0.00237
O30 0.00126 0.00051 0.00066
O31 -0.00469 0.00385 0.00127
O32 0.01695 -0.02184 -0.00050
O33 -0.22287 -0.03150 0.03304
O34 -0.00019 0.00116 0.00034
O35 -0.00164 0.01167 0.00656
O36 0.00963 -0.01556 -0.01584
K1 -0.00119 -0.00060 -0.00129
K2 -0.00375 0.00034 -0.00056
V1 0.00144 -0.00534 -0.00248
V2 -0.00214 -0.00203 0.00089
V3 -0.00605 0.00019 0.00599
V4 0.00600 0.00409 -0.00282
V5 -0.00253 -0.00271 0.00248
V6 0.00213 -0.00136 -0.00343
V7 0.04259 0.00316 0.00177
V8 -0.00115 -0.00518 0.01489
V9 0.01850 0.01177 0.00687
V10 0.00058 -0.00631 -0.00037
V11 0.06361 0.00259 -0.01877
V12 0.03356 0.02700 -0.00591
Ag1 0.00075 0.00045 -0.00001
Ag2 -0.00096 0.00037 0.00108
Ag3 0.00162 0.00198 -0.00041
Ag4 -0.00069 0.00016 -0.00136
Au1 -0.00121 0.00202 -0.00167
Au2 0.00012 0.00002 -0.00005
Au3 -0.00134 -0.00086 0.00026
Au4 -0.00225 -0.00088 -0.00083
Tl1 -0.00066 0.00019 -0.00009
Tl2 0.00013 -0.00090 -0.00156

O33 moved by -0.01500 0.00000 0.00000; energy -164522.869487
O1 0.00269 0.00071 0.00622
O2 -0.00145 -0.00141 -0.00065
O3 0.00042 -0.00180 -0.00001
O4 0.00144 -0.00033 0.00080
O5 -0.00022 -0.00253 0.00118
O6 -0.00131 0.00031 -0.00067
O7 -0.00097 -0.00162 0.00113
O8 0.00443 0.00292 0.00156
O9 0.00512 -0.01197 0.02304
O10 -0.00117 0.00054 0.00097
O11 0.00311 -0.00322 -0.00042
O12 -0.00046 0.00068 0.00121
O13 -0.03250 -0.02327 0.02968
O14 -0.00239 0.00446 -0.01543
O15 0.00072 -0.00121 -0.00004
O16 -0.00209 -0.00051 0.00101
O17 0.00000 -0.00127 0.00037
O18 -0.00091 -0.00041 -0.00101
O19 -0.00038 0.00272 0.00928
O20 0.00319 0.00216 0.00203
O21 0.00948 0.00077 -0.00480
O22 -0.00037 0.00003 -0.00098
O23 0.00123 -0.00263 0.00049
O24 0.00057 0.00906 -0.00281
O25 0.00832 0.00901 -0.02795
O26 -0.02265 -0.01704 0.01075
O27 0.00075 0.00425 0.00289
O28 -0.02278 0.01020 -0.01231
O29 0.00052 -0.00334 -0.00345
O30 -0.00256 -0.00085 -0.00013
O31 0.00351 -0.00284 -0.00163
O32 -0.01540 0.02250 0.00288
O33 0.21808 0.03009 -0.03788
O34 0.00106 -0.00248 -0.00095
O35 0.00245 -0.01268 -0.00662
O36 -0.00882 0.01470 0.01480
K1 0.00002 -0.00064 -0.00063
K2 0.00257 -0.00046 0.00022
V1 -0.00187 -0.00015 -0.00178
V2 0.00056 0.00093 -0.00005
V3 0.00538 0.00119 -0.00501
V4 -0.00930 0.00027 0.00158
V5 -0.00273 0.00164 -0.00383
V6 -0.00157 0.00276 0.00296
V7 -0.03973 -0.00174 -0.00125
V8 0.00059 0.00827 -0.01499
V9 -0.01847 -0.01448 -0.00675
V10 -0.00085 0.01213 0.00320
V11 -0.06656 -0.00192 0.02226
V12 -0.02585 -0.02421 0.00992
Ag1 -0.00066 -0.00134 -0.00050
Ag2 -0.00044 -0.00147 -0.00129
Ag3 -0.00024 -0.00383 -0.00121
Ag4 0.00057 -0.00135 0.00152
Au1 0.00322 -0.00079 0.00157
Au2 0.00079 0.00011 -0.00022
Au3 -0.00001 -0.00023 0.00068
Au4 0.00245 0.00057 0.00044
Tl1 0.00102 0.00027 -0.00069
Tl2 0.00045 0.00078 0.00129

O33 moved by -0.00056 0.01499 0.00001; energy -164522.869968
O1 0.00185 0.00241 -0.00401
O2 -0.00051 0.00002 -0.00253
O3 -0.00084 0.00210 -0.00011
O4 -0.00122 0.00033 0.00050
O5 0.00136 0.00093 -0.00181
O6 -0.00011 0.00037 -0.00077
O7 0.00043 -0.00010 -0.00187
O8 0.00184 0.00232 0.00040
O9 0.00055 0.00190 -0.00760
O10 -0.00019 0.00228 0.00133
O11 0.00125 -0.00240 -0.00041
O12 0.00014 0.00055 -0.00133
O13 0.02412 0.00696 -0.01213
O14 -0.01026 -0.01148 -0.00454
O15 0.00008 -0.00184 -0.00024
O16 0.00186 0.00064 -0.00034
O17 -0.00012 -0.00200 -0.00011
O18 0.00097 -0.00117 0.00008
O19 -0.00429 -0.00113 0.01687
O20 0.00172 -0.00017 -0.00048
O21 0.01190 0.00405 -0.01621
O22 -0.00016 0.00075 0.00011
O23 0.00066 0.00086 -0.00030
O24 -0.00829 0.02958 -0.01340
O25 -0.00560 -0.00599 -0.01457
O26 0.01033 0.00304 -0.00441
O27 -0.00186 0.01079 0.00691
O28 0.00950 -0.00471 0.00630
O29 0.00588 0.00476 0.00577
O30 -0.00046 0.00024 0.00071
O31 0.00208 0.02343 -0.01295
O32 -0.01617 0.01044 0.00078
O33 -0.02260 -0.15610 0.09085
O34 -0.00013 0.00319 0.00079
O35 0.01018 0.00651 0.00638
O36 -0.00682 -0.00718 0.00978
K1 0.00030 -0.00059 0.00027
K2 -0.00006 0.00151 -0.00085
V1 -0.00083 -0.00661 0.00656
V2 -0.00170 -0.00154 0.00213
V3 -0.00140 -0.00360 0.01226
V4 -0.00208 0.00066 0.00393
V5 -0.00029 0.00441 -0.00153
V6 -0.00330 0.00669 -0.00400
V7 -0.01177 0.05419 -0.03310
V8 -0.00453 -0.00193 0.00687
V9 0.00410 -0.02898 -0.02145
V10 -0.00351 -0.00384 0.00096
V11 0.01070 0.02897 -0.00836
V12 0.00240 0.04136 -0.00437
Ag1 -0.00047 -0.00360 -0.00019
Ag2 -0.00076 -0.00092 -0.00056
Ag3 0.00344 -0.00658 -0.00417
Ag4 0.00073 -0.00091 0.00151
Au1 0.00047 0.00172 -0.00073
Au2 0.00028 -0.00011 -0.00011
Au3 -0.00073 -0.00164 -0.00015
Au4 0.00002 -0.00118 -0.00047
Tl1 0.00133 -0.00086 -0.00108
Tl2 0.00067 -0.00080 -0.00082

O33 moved by 0.00056 -0.01499 -0.00001; energy -164522.869975
O1 -0.00161 -0.00191 0.00562
O2 0.00086 -0.00008 0.00126
O3 0.00062 -0.00341 0.00061
O4 0.00103 -0.00027 0.00179
O5 -0.00166 -0.00175 0.00167
O6 -0.00060 0.00082 -0.00037
O7 -0.00313 0.00045 0.00253
O8 0.00450 0.00348 0.00311
O9 0.00037 -0.00309 0.00713
O10 -0.00070 0.00004 0.00101
O11 0.00158 -0.00247 -0.00024
O12 -0.00020 -0.00117 0.00137
O13 -0.02303 -0.00556 0.01233
O14 0.00775 0.00931 0.00374
O15 0.00104 -0.00093 -0.00051
O16 -0.00140 -0.00016 0.00067
O17 -0.00112 0.00034 0.00099
O18 -0.00127 0.00137 -0.00038
O19 0.00168 0.00282 -0.01856
O20 0.00394 0.00419 0.00233
O21 -0.00999 -0.00470 0.01702
O22 -0.00123 0.00079 -0.00147
O23 0.00045 -0.00321 0.00011
O24 0.00801 -0.02783 0.01430
O25 0.00691 0.00768 0.01309
O26 -0.01062 -0.00552 0.00369
O27 0.00211 -0.01353 -0.00781
O28 -0.01266 0.00513 -0.00736
O29 -0.00605 -0.00469 -0.00695
O30 -0.00086 -0.00055 -0.00017
O31 -0.00342 -0.02327 0.01313
O32 0.01766 -0.00921 0.00168
O33 0.02228 0.15554 -0.08720
O34 0.00095 -0.00447 -0.00137
O35 -0.00889 -0.00766 -0.00640
O36 0.00771 0.00589 -0.01106
K1 -0.00145 -0.00066 -0.00216
K2 -0.00112 -0.00164 0.00047
V1 0.00040 0.00113 -0.01103
V2 0.00013 0.00047 -0.00122
V3 0.00060 0.00486 -0.01088
V4 -0.00109 0.00369 -0.00507
V5 -0.00503 -0.00547 0.00030
V6 0.00386 -0.00518 0.00369
V7 0.01346 -0.05224 0.03104
V8 0.00388 0.00510 -0.00713
V9 -0.00419 0.02656 0.02178
V10 0.00346 0.00948 0.00170
V11 -0.01274 -0.02767 0.00921
V12 0.00114 -0.04113 0.00608
Ag1 0.00056 0.00267 -0.00029
Ag2 -0.00066 -0.00015 0.00039
Ag3 -0.00203 0.00481 0.00248
Ag4 -0.00087 -0.00028 -0.00136
Au1 0.00149 -0.00052 0.00069
Au2 0.00065 0.00026 -0.00015
Au3 -0.00060 0.00055 0.00111
Au4 0.00022 0.00090 0.00009
Tl1 -0.00100 0.00133 0.00034
Tl2 -0.00009 0.00072 0.00060

O33 moved by -0.00369 -0.00548 0.01347; energy -164522.868052
O1 -0.00386 -0.00696 0.01664
O2 0.00088 -0.00150 0.00341
O3 0.00042 -0.00267 0.00034
O4 0.00420 -0.00090 0.00557
O5 -0.00149 -0.00325 0.00046
O6 -0.00008 0.00043 0.00008
O7 -0.00259 -0.00245 0.00709
O8 0.00420 0.00075 0.00252
O9 0.00365 -0.01798 0.03611
O10 -0.00158 0.00332 0.00234
O11 0.00160 -0.00031 0.00218
O12 -0.00141 -0.00102 0.00487
O13 -0.04616 -0.02168 0.01238
O14 0.01972 0.01243 0.01567
O15 -0.00088 0.00222 0.00245
O16 -0.00270 -0.00089 0.00145
O17 -0.00115 -0.00068 0.00700
O18 0.00002 0.00204 0.00075
O19 -0.01133 0.01630 0.02326
O20 0.00202 0.00309 0.00223
O21 -0.01933 -0.01191 0.03507
O22 -0.00155 0.00420 0.00059
O23 -0.00087 -0.00235 0.00080
O24 0.00849 -0.03368 -0.00032
O25 0.02847 -0.00696 0.06338
O26 -0.02406 -0.02223 -0.00727
O27 0.00054 -0.00225 -0.00163
O28 -0.00480 0.00108 -0.00277
O29 0.00162 0.00288 -0.00636
O30 -0.00110 -0.00178 -0.00079
O31 0.00159 -0.01976 0.00294
O32 0.00060 0.00142 -0.00397
O33 0.10174 0.14437 -0.37153
O34 0.00288 -0.00647 -0.00303
O35 0.00111 0.00050 -0.00329
O36 -0.01225 0.02689 0.01400
K1 -0.00207 0.00029 -0.00387
K2 -0.00027 -0.00194 0.00291
V1 0.00174 0.00438 -0.00822
V2 0.00023 -0.00033 -0.00615
V3 0.00666 0.01248 -0.03213
V4 -0.00109 0.00794 -0.02153
V5 0.00079 -0.00237 -0.01246
V6 0.00168 -0.01216 -0.00421
V7 0.02267 -0.05051 0.08367
V8 0.00756 0.00890 -0.01604
V9 -0.00374 -0.00762 0.01966
V10 -0.00273 0.01727 0.01138
V11 -0.06905 -0.01267 0.08639
V12 -0.00992 -0.01531 0.04073
Ag1 -0.00002 0.00201 -0.00118
Ag2 0.00013 -0.00207 -0.00265
Ag3 -0.00077 -0.00221 0.00375
Ag4 -0.00033 -0.00003 0.00060
Au1 0.00212 0.00086 -0.00097
Au2 -0.00044 -0.00102 -0.00086
Au3 -0.00056 0.00090 0.00121
Au4 0.00066 -0.00057 -0.00012
Tl1 0.00043 0.00054 -0.00122
Tl2 -0.00020 -0.00099 -0.00132

O33 moved by 0.00369 0.00548 -0.01347; energy -164522.868045
O1 0.00412 0.00742 -0.01495
O2 -0.00060 0.00138 -0.00472
O3 -0.00063 0.00140 0.00015
O4 -0.00431 0.00096 -0.00324
O5 0.00123 0.00237 -0.00061
O6 -0.00067 0.00076 -0.00125
O7 -0.00007 0.00277 -0.00648
O8 0.00213 0.00502 0.00093
O9 -0.00263 0.01645 -0.03582
O10 0.00067 -0.00101 -0.00002
O11 0.00126 -0.00452 -0.00281
O12 0.00134 0.00047 -0.00480
O13 0.04814 0.02353 -0.01195
O14 -0.02298 -0.01503 -0.01696
O15 0.00202 -0.00500 -0.00321
O16 0.00315 0.00138 -0.00112
O17 -0.00007 -0.00103 -0.00614
O18 -0.00032 -0.00190 -0.00107
O19 0.00884 -0.01515 -0.02503
O20 0.00363 0.00091 -0.00034
O21 0.02151 0.01139 -0.03465
O22 0.00018 -0.00269 -0.00193
O23 0.00196 0.00004 -0.00095
O24 -0.00881 0.03572 0.00228
O25 -0.02603 0.00847 -0.06342
O26 0.02292 0.01905 0.00612
O27 -0.00040 0.00034 0.00120
O28 0.00095 -0.00042 0.00139
O29 -0.00141 -0.00255 0.00542
O30 -0.00027 0.00143 0.00132
O31 -0.00269 0.02042 -0.00331
O32 0.00015 0.00035 0.00646
O33 -0.09311 -0.14826 0.37232
O34 -0.00202 0.00522 0.00244
O35 -0.00028 -0.00231 0.00283
O36 0.01289 -0.02697 -0.01507
K1 0.00096 -0.00153 0.00202
K2 -0.00081 0.00182 -0.00330
V1 -0.00225 -0.00987 0.00399
V2 -0.00178 -0.00071 0.00710
V3 -0.00731 -0.01123 0.03347
V4 -0.00218 -0.00358 0.02034
V5 -0.00614 0.00137 0.01120
V6 -0.00122 0.01396 0.00381
V7 -0.02279 0.05773 -0.09469
V8 -0.00819 -0.00565 0.01561
V9 0.00338 0.00401 -0.02021
V10 0.00245 -0.01142 -0.00852
V11 0.05960 0.01129 -0.07535
V12 0.01466 0.01574 -0.03844
Ag1 0.00007 -0.00305 0.00069
Ag2 -0.00153 0.00094 0.00241
Ag3 0.00212 0.00037 -0.00544
Ag4 0.00023 -0.00118 -0.00038
Au1 -0.00008 0.00029 0.00098
Au2 0.00137 0.00114 0.00060
Au3 -0.00077 -0.00202 -0.00027
Au4 -0.00034 0.00033 -0.00024
Tl1 -0.00003 -0.00010 0.00043
Tl2 0.00079 0.00093 0.00117

O34 moved by 0.01500 0.00000 0.00000; energy -164522.870198
O1 0.00040 0.00045 0.00069
O2 -0.00037 -0.00029 -0.00150
O3 0.00098 0.00315 0.00427
O4 -0.00066 -0.00009 0.00097
O5 -0.00365 -0.00072 -0.01528
O6 -0.00019 0.00058 -0.00120
O7 -0.00213 0.00016 0.00005
O8 0.00398 0.00342 0.00217
O9 0.00019 -0.00008 -0.00136
O10 -0.00085 0.00243 0.00169
O11 0.00115 -0.00175 0.00035
O12 -0.00017 0.00076 0.00202
O13 0.00115 0.00092 0.00026
O14 -0.00242 -0.00155 -0.00090
O15 0.00089 -0.00193 -0.00031
O16 -0.00315 0.00302 0.00325
O17 -0.00053 -0.00024 -0.00164
O18 -0.00125 -0.00016 -0.00022
O19 -0.00108 0.00060 -0.00188
O20 0.00349 0.00236 0.00124
O21 0.00195 0.00016 -0.00114
O22 -0.00087 0.00250 -0.00122
O23 0.00003 -0.00136 -0.00099
O24 -0.00002 -0.00678 -0.00071
O25 -0.00039 0.00087 -0.00029
O26 -0.00532 -0.01242 -0.00631
O27 0.00364 0.00621 0.00091
O28 -0.00088 0.00008 -0.00018
O29 -0.00648 0.00463 0.00211
O30 0.01302 -0.02423 -0.00459
O31 -0.00060 0.00503 0.00278
O32 0.00312 0.00160 0.00261
O33 -0.00018 -0.00076 0.00279
O34 -0.12498 -0.01211 -0.01586
O35 0.00087 -0.00126 0.00000
O36 0.00091 -0.00046 -0.00153
K1 -0.00042 -0.00059 -0.00089
K2 -0.00087 0.00088 -0.00068
V1 0.00304 -0.00556 -0.00469
V2 -0.00240 -0.00338 0.00638
V3 -0.00017 -0.00010 0.00284
V4 -0.00057 0.00127 -0.00043
V5 -0.00351 -0.00027 0.00019
V6 0.00104 0.00017 0.00041
V7 0.00009 0.00480 0.00084
V8 -0.00523 0.00321 -0.00003
V9 -0.00011 -0.00654 -0.00127
V10 0.04996 -0.03333 -0.00770
V11 0.00701 0.00295 0.00278
V12 0.00038 0.00033 -0.00039
Ag1 0.00210 0.00002 -0.00622
Ag2 -0.00083 -0.00043 0.00022
Ag3 -0.00174 -0.00198 -0.00062
Ag4 -0.00180 -0.00032 0.00107
Au1 0.00052 0.00079 0.00037
Au2 0.00015 0.00010 -0.00006
Au3 0.07424 0.06628 0.03914
Au4 0.00032 0.00014 -0.00069
Tl1 -0.00081 -0.00133 -0.00130
Tl2 -0.00002 0.00013 -0.00031

O34 moved by -0.01500 0.00000 0.00000; energy -164522.870183
O1 -0.00016 0.00003 0.00099
O2 0.00071 0.00021 0.00022
O3 -0.00118 -0.00439 -0.00372
O4 0.00050 0.00015 0.00136
O5 0.00344 -0.00019 0.01489
O6 -0.00051 0.00061 0.00006
O7 -0.00057 0.00019 0.00058
O8 0.00235 0.00235 0.00134
O9 0.00079 -0.00121 0.00116
O10 -0.00004 -0.00009 0.00063
O11 0.00167 -0.00312 -0.00102
O12 0.00009 -0.00132 -0.00188
O13 -0.00021 0.00064 -0.00002
O14 0.00003 -0.00047 0.00009
O15 0.00022 -0.00082 -0.00045
O16 0.00368 -0.00280 -0.00308
O17 -0.00073 -0.00141 0.00253
O18 0.00096 0.00036 -0.00007
O19 -0.00155 0.00098 0.00020
O20 0.00217 0.00166 0.00062
O21 -0.00003 -0.00083 0.00199
O22 -0.00054 -0.00094 -0.00017
O23 0.00109 -0.00097 0.00083
O24 0.00001 0.00743 0.00220
O25 0.00177 0.00058 -0.00087
O26 0.00496 0.00950 0.00529
O27 -0.00336 -0.00835 -0.00156
O28 -0.00226 0.00027 -0.00084
O29 0.00630 -0.00464 -0.00317
O30 -0.01507 0.02458 0.00514
O31 -0.00057 -0.00408 -0.00288
O32 -0.00199 -0.00032 -0.00017
O33 0.00108 0.00037 -0.00187
O34 0.12635 0.01473 0.01799
O35 0.00012 -0.00019 -0.00025
O36 0.00003 -0.00082 0.00013
K1 -0.00074 -0.00066 -0.00102
K2 -0.00032 -0.00103 0.00032
V1 -0.00342 0.00007 0.00030
V2 0.00076 0.00226 -0.00539
V3 -0.00055 0.00133 -0.00155
V4 -0.00263 0.00311 -0.00081
V5 -0.00181 -0.00083 -0.00140
V6 -0.00045 0.00132 -0.00083
V7 0.00164 -0.00313 -0.00075
V8 0.00456 -0.00012 -0.00029
V9 -0.00012 0.00439 0.00152
V10 -0.04883 0.03841 0.01029
V11 -0.00917 -0.00166 -0.00166
V12 0.00239 0.00000 0.00173
Ag1 -0.00174 -0.00104 0.00527
Ag2 -0.00058 -0.00064 -0.00038
Ag3 0.00310 0.00017 -0.00105
Ag4 0.00169 -0.00088 -0.00093
Au1 0.00143 0.00041 -0.00039
Au2 0.00077 0.00003 -0.00018
Au3 -0.07716 -0.07041 -0.03993
Au4 -0.00008 -0.00041 0.00031
Tl1 0.00112 0.00188 0.00050
Tl2 0.00059 -0.00021 0.00010

O34 moved by -0.00056 0.01499 0.00001; energy -164522.868298
O1 0.00065 -0.00131 0.00802
O2 0.00178 0.00165 0.00262
O3 -0.00086 -0.00829 -0.00404
O4 0.00159 0.00001 0.00317
O5 -0.00477 -0.00642 0.04047
O6 -0.00096 -0.00037 0.00100
O7 -0.00053 0.00008 0.00413
O8 0.00338 0.00334 0.00316
O9 0.00098 -0.00075 0.00460
O10 0.00122 -0.00642 -0.00222
O11 0.00174 -0.00358 -0.00031
O12 -0.00015 0.00004 0.00044
O13 0.00271 0.00484 -0.00587
O14 0.00371 0.00497 0.00094
O15 0.00172 -0.00259 0.00030
O16 0.02114 0.00128 0.00965
O17 0.00113 0.00015 0.00107
O18 -0.00225 0.00048 -0.00131
O19 0.00029 0.00470 -0.00337
O20 0.00460 0.00468 0.00222
O21 0.00183 0.00024 0.00486
O22 0.00061 -0.00691 -0.00421
O23 0.00055 -0.00383 -0.00033
O24 -0.00704 0.01638 0.00697
O25 0.00388 0.00201 0.00060
O26 0.01187 0.02455 0.01247
O27 0.00190 -0.00678 -0.00307
O28 -0.00233 0.00165 -0.00124
O29 0.01859 0.04307 -0.03407
O30 -0.04786 0.00679 -0.00781
O31 0.00747 0.00513 0.00522
O32 -0.00078 0.00309 0.00073
O33 0.00232 0.00374 -0.00409
O34 -0.00284 -0.38021 -0.12789
O35 0.00041 0.00001 -0.00075
O36 -0.00108 0.00336 0.00116
K1 -0.00030 -0.00176 -0.00238
K2 0.00056 -0.00434 0.00151
V1 -0.00770 0.00332 -0.00910
V2 0.00478 0.01178 -0.01248
V3 -0.00291 -0.00076 -0.00747
V4 -0.00320 0.00392 -0.00609
V5 -0.00549 -0.00138 -0.00160
V6 -0.00052 -0.00395 0.02310
V7 -0.00134 -0.01354 -0.00337
V8 -0.01522 0.00000 -0.00376
V9 -0.01071 -0.00097 0.00388
V10 -0.04107 0.21797 0.06822
V11 -0.01690 -0.01055 -0.00773
V12 0.00114 -0.00389 0.00572
Ag1 0.00080 0.00056 -0.00011
Ag2 -0.00082 -0.00056 -0.00032
Ag3 0.00160 0.00291 -0.00448
Ag4 0.00259 -0.00094 -0.00245
Au1 0.00244 0.00000 -0.00076
Au2 0.00095 0.00066 0.00082
Au3 0.06363 0.08762 0.04211
Au4 0.00064 0.00013 -0.00064
Tl1 0.00193 0.00412 0.00401
Tl2 0.00052 0.00090 0.00012

O34 moved by 0.00056 -0.01499 -0.00001; energy -164522.868390
O1 -0.00041 0.00179 -0.00634
O2 -0.00142 -0.00171 -0.00387
O3 0.00063 0.00687 0.00443
O4 -0.00174 0.00003 -0.00083
O5 0.00452 0.00497 -0.04006
O6 0.00023 0.00154 -0.00212
O7 -0.00213 0.00027 -0.00346
O8 0.00293 0.00241 0.00033
O9 0.00002 -0.00056 -0.00473
O10 -0.00209 0.00860 0.00450
O11 0.00109 -0.00128 -0.00033
O12 0.00008 -0.00062 -0.00039
O13 -0.00176 -0.00328 0.00612
O14 -0.00601 -0.00691 -0.00173
O15 -0.00059 -0.00019 -0.00105
O16 -0.02107 -0.00094 -0.00959
O17 -0.00234 -0.00179 -0.00018
O18 0.00189 -0.00028 0.00098
O19 -0.00286 -0.00308 0.00167
O20 0.00108 -0.00063 -0.00035
O21 0.00007 -0.00093 -0.00397
O22 -0.00195 0.00826 0.00279
O23 0.00051 0.00156 0.00017
O24 0.00700 -0.01556 -0.00550
O25 -0.00242 -0.00054 -0.00175
O26 -0.01190 -0.02650 -0.01311
O27 -0.00175 0.00427 0.00235
O28 -0.00081 -0.00129 0.00021
O29 -0.01807 -0.04192 0.03186
O30 0.04479 -0.00737 0.00785
O31 -0.00859 -0.00434 -0.00535
O32 0.00181 -0.00182 0.00167
O33 -0.00137 -0.00410 0.00493
O34 0.01449 0.36484 0.12340
O35 0.00054 -0.00141 0.00051
O36 0.00201 -0.00448 -0.00249
K1 -0.00085 0.00051 0.00047
K2 -0.00173 0.00413 -0.00185
V1 0.00717 -0.00861 0.00482
V2 -0.00631 -0.01266 0.01330
V3 0.00219 0.00202 0.00869
V4 -0.00002 0.00045 0.00481
V5 0.00014 0.00031 0.00039
V6 0.00111 0.00550 -0.02302
V7 0.00306 0.01500 0.00342
V8 0.01441 0.00308 0.00341
V9 0.01035 -0.00087 -0.00361
V10 0.03587 -0.19228 -0.05698
V11 0.01428 0.01158 0.00863
V12 0.00164 0.00415 -0.00437
Ag1 -0.00051 -0.00161 -0.00056
Ag2 -0.00059 -0.00052 0.00016
Ag3 0.00011 -0.00535 0.00333
Ag4 -0.00263 -0.00025 0.00255
Au1 -0.00047 0.00120 0.00071
Au2 -0.00001 -0.00052 -0.00102
Au3 -0.06975 -0.09416 -0.04511
Au4 -0.00041 -0.00039 0.00026
Tl1 -0.00154 -0.00357 -0.00465
Tl2 0.00007 -0.00098 -0.00031

O34 moved by -0.00369 -0.00548 0.01347; energy -164522.870612
O1 0.00015 0.00051 0.00095
O2 0.00049 0.00090 0.00046
O3 0.00248 0.00337 0.00405
O4 0.00077 0.00042 0.00141
O5 -0.00304 0.01439 0.02293
O6 -0.00137 0.00055 -0.00060
O7 -0.00126 -0.00022 0.00246
O8 0.00479 0.00441 0.00251
O9 0.00042 -0.00009 0.00047
O10 -0.00140 0.00024 0.00236
O11 0.00153 -0.00253 -0.00022
O12 -0.00024 -0.00014 -0.00116
O13 0.00046 0.00071 -0.00047
O14 -0.00201 -0.00257 -0.00041
O15 0.00042 -0.00143 -0.00004
O16 0.00133 0.00312 -0.01035
O17 -0.00209 -0.00306 0.00596
O18 0.00070 -0.00016 0.00027
O19 -0.00226 -0.00007 0.00047
O20 0.00286 0.00191 0.00125
O21 0.00089 -0.00061 0.00085
O22 -0.00070 -0.00008 0.00094
O23 0.00092 -0.00061 -0.00016
O24 0.00122 0.00173 -0.00389
O25 0.00101 0.00085 -0.00069
O26 0.00010 -0.00030 0.00065
O27 -0.00270 -0.00609 -0.00204
O28 -0.00189 -0.00005 -0.00085
O29 -0.00605 -0.02650 0.00497
O30 0.00045 0.00255 -0.00591
O31 0.00054 0.00183 -0.00374
O32 -0.00105 -0.00071 -0.00016
O33 0.00052 -0.00050 -0.00066
O34 0.02015 0.02591 -0.06121
O35 0.00033 -0.00101 -0.00026
O36 0.00134 0.00084 -0.00119
K1 -0.00072 -0.00058 -0.00131
K2 -0.00069 0.00018 0.00000
V1 -0.00325 -0.00737 -0.00271
V2 0.00344 0.00336 -0.00969
V3 -0.00075 0.00005 -0.00090
V4 -0.00257 0.00155 -0.00125
V5 -0.00215 0.00023 -0.00296
V6 0.00123 0.00580 -0.01019
V7 0.00183 0.00161 0.00135
V8 0.00037 0.00081 0.00027
V9 0.00248 0.00225 0.00485
V10 -0.00739 -0.00944 0.03198
V11 -0.00226 -0.00002 0.00123
V12 0.00163 0.00091 0.00176
Ag1 -0.00576 -0.00175 0.00675
Ag2 -0.00051 -0.00037 -0.00069
Ag3 0.00154 -0.00624 0.00695
Ag4 0.00009 -0.00093 0.00040
Au1 0.00118 0.00046 -0.00014
Au2 0.00079 -0.00087 0.00243
Au3 -0.00595 -0.00751 0.01357
Au4 -0.00017 0.00008 0.00101
Tl1 -0.00012 -0.00019 -0.00082
Tl2 -0.00013 0.00046 -0.00083

O34 moved by 0.00369 0.00548 -0.01347; energy -164522.870615
O1 0.00009 -0.00002 0.00067
O2 -0.00017 -0.00099 -0.00176
O3 -0.00265 -0.00453 -0.00346
O4 -0.00095 -0.00036 0.00090
O5 0.00278 -0.01477 -0.02311
O6 0.00065 0.00065 -0.00056
O7 -0.00144 0.00056 -0.00185
O8 0.00153 0.00135 0.00097
O9 0.00057 -0.00120 -0.00071
O10 0.00043 0.00217 0.00005
O11 0.00129 -0.00231 -0.00041
O12 0.00018 -0.00048 0.00123
O13 0.00047 0.00081 0.00077
O14 -0.00039 0.00052 -0.00040
O15 0.00070 -0.00134 -0.00071
O16 -0.00107 -0.00287 0.01055
O17 0.00083 0.00141 -0.00508
O18 -0.00100 0.00036 -0.00055
O19 -0.00037 0.00162 -0.00213
O20 0.00280 0.00209 0.00061
O21 0.00102 -0.00007 -0.00002
O22 -0.00074 0.00177 -0.00230
O23 0.00012 -0.00165 -0.00001
O24 -0.00123 -0.00106 0.00535
O25 0.00037 0.00059 -0.00047
O26 -0.00050 -0.00259 -0.00169
O27 0.00294 0.00393 0.00142
O28 -0.00124 0.00039 -0.00017
O29 0.00598 0.02701 -0.00578
O30 -0.00155 -0.00295 0.00649
O31 -0.00184 -0.00103 0.00353
O32 0.00220 0.00196 0.00261
O33 0.00038 0.00008 0.00161
O34 -0.02117 -0.02642 0.06055
O35 0.00063 -0.00043 0.00002
O36 -0.00038 -0.00218 -0.00022
K1 -0.00044 -0.00065 -0.00059
K2 -0.00050 -0.00027 -0.00039
V1 0.00293 0.00183 -0.00158
V2 -0.00508 -0.00460 0.01074
V3 0.00004 0.00123 0.00225
V4 -0.00060 0.00280 0.00004
V5 -0.00316 -0.00130 0.00175
V6 -0.00061 -0.00434 0.00964
V7 -0.00010 0.00013 -0.00124
V8 -0.00092 0.00232 -0.00057
V9 -0.00267 -0.00435 -0.00465
V10 0.00764 0.01336 -0.02984
V11 0.00010 0.00139 -0.00007
V12 0.00114 -0.00057 -0.00046
Ag1 0.00620 0.00069 -0.00758
Ag2 -0.00091 -0.00070 0.00053
Ag3 0.00000 0.00407 -0.00836
Ag4 -0.00024 -0.00026 -0.00022
Au1 0.00075 0.00074 0.00012
Au2 0.00011 0.00101 -0.00273
Au3 0.00543 0.00769 -0.01199
Au4 0.00040 -0.00034 -0.00137
Tl1 0.00046 0.00063 0.00002
Tl2 0.00071 -0.00055 0.00062

O35 moved by 0.01500 0.00000 0.00000; energy -164522.870343
O1 -0.00015 0.00041 -0.00128
O2 0.00098 0.00025 -0.00007
O3 0.00056 -0.00925 -0.00362
O4 -0.00070 -0.00017 0.00109
O5 0.00054 -0.00015 -0.00018
O6 -0.00043 0.00022 -0.00053
O7 -0.00071 0.00043 -0.00089
O8 0.00164 0.00228 0.00102
O9 0.00056 -0.00052 -0.00179
O10 -0.00123 0.00125 0.00105
O11 0.00080 -0.00218 -0.00060
O12 0.00002 -0.00047 0.00009
O13 -0.00107 -0.00030 -0.01826
O14 0.00020 -0.00003 -0.00003
O15 0.00018 -0.00129 -0.00029
O16 0.00090 0.00028 0.00005
O17 -0.00064 -0.00072 0.00047
O18 0.00035 0.00025 0.00011
O19 -0.00221 0.00132 -0.00079
O20 0.00244 0.00170 0.00025
O21 -0.00048 -0.00078 0.00140
O22 -0.00095 0.00100 -0.00043
O23 0.00005 -0.00009 0.00022
O24 0.00111 0.00405 0.00888
O25 -0.00694 0.00738 0.00160
O26 0.00207 -0.00026 0.00059
O27 0.00008 -0.00220 -0.00077
O28 0.01734 -0.01533 0.00278
O29 -0.00059 0.00028 -0.00005
O30 0.00025 -0.00029 0.00038
O31 -0.00147 -0.00005 0.00174
O32 -0.00189 -0.00563 -0.00185
O33 -0.00160 0.00918 0.00444
O34 0.00079 -0.00070 -0.00037
O35 -0.10527 0.14904 0.04002
O36 0.00611 0.00744 -0.00312
K1 -0.00063 -0.00054 -0.00098
K2 -0.00153 0.00029 0.00044
V1 -0.00104 0.00177 -0.00119
V2 -0.00148 -0.00098 0.00066
V3 -0.00136 0.00070 0.00060
V4 -0.00084 0.00253 0.00196
V5 -0.00210 -0.00083 0.00034
V6 0.00042 -0.00005 -0.00073
V7 0.00397 -0.00323 -0.00454
V8 -0.00089 -0.00145 0.00568
V9 0.00508 0.00017 0.00100
V10 -0.00078 0.00292 0.00074
V11 -0.00167 -0.00576 0.00069
V12 0.08655 -0.14670 -0.04376
Ag1 0.00013 0.00022 -0.00081
Ag2 -0.00142 -0.00035 0.00037
Ag3 -0.00094 0.00039 0.00003
Ag4 0.00018 -0.00001 -0.00030
Au1 -0.00069 0.00073 -0.00226
Au2 0.00041 0.00017 -0.00048
Au3 -0.00132 -0.00065 0.00010
Au4 0.00633 -0.00043 0.00170
Tl1 -0.00002 0.00028 -0.00021
Tl2 0.00301 0.00447 0.00967

O35 moved by -0.01500 0.00000 0.00000; energy -164522.870313
O1 0.00040 0.00007 0.00296
O2 -0.00064 -0.00031 -0.00120
O3 -0.00076 0.00814 0.00416
O4 0.00054 0.00023 0.00124
O5 -0.00083 -0.00067 0.00001
O6 -0.00027 0.00097 -0.00061
O7 -0.00199 -0.00009 0.00155
O8 0.00470 0.00351 0.00247
O9 0.00044 -0.00080 0.00164
O10 0.00033 0.00109 0.00126
O11 0.00203 -0.00273 -0.00002
O12 -0.00008 -0.00014 -0.00004
O13 0.00186 0.00186 0.01873
O14 -0.00258 -0.00200 -0.00079
O15 0.00092 -0.00146 -0.00044
O16 -0.00046 0.00020 0.00028
O17 -0.00062 -0.00095 0.00043
O18 -0.00063 -0.00005 -0.00039
O19 -0.00039 0.00024 -0.00087
O20 0.00323 0.00233 0.00164
O21 0.00242 0.00009 -0.00055
O22 -0.00044 0.00055 -0.00092
O23 0.00104 -0.00225 -0.00038
O24 -0.00115 -0.00334 -0.00762
O25 0.00850 -0.00568 -0.00284
O26 -0.00231 -0.00227 -0.00144
O27 0.00011 -0.00007 0.00012
O28 -0.01995 0.01522 -0.00367
O29 0.00058 -0.00009 -0.00103
O30 -0.00157 -0.00003 0.00016
O31 0.00025 0.00087 -0.00197
O32 0.00314 0.00711 0.00439
O33 0.00248 -0.00973 -0.00367
O34 0.00004 -0.00060 -0.00020
O35 0.10931 -0.14909 -0.03984
O36 -0.00539 -0.00900 0.00184
K1 -0.00053 -0.00071 -0.00092
K2 0.00037 -0.00041 -0.00081
V1 0.00062 -0.00731 -0.00315
V2 -0.00010 -0.00009 0.00025
V3 0.00065 0.00058 0.00067
V4 -0.00238 0.00184 -0.00312
V5 -0.00323 -0.00026 -0.00159
V6 0.00016 0.00154 0.00035
V7 -0.00231 0.00494 0.00469
V8 0.00031 0.00467 -0.00609
V9 -0.00556 -0.00225 -0.00082
V10 0.00066 0.00277 0.00199
V11 -0.00083 0.00710 0.00032
V12 -0.08670 0.14583 0.04461
Ag1 -0.00005 -0.00112 0.00031
Ag2 0.00001 -0.00073 -0.00056
Ag3 0.00205 -0.00206 -0.00173
Ag4 -0.00031 -0.00119 0.00049
Au1 0.00260 0.00047 0.00216
Au2 0.00051 -0.00003 0.00022
Au3 -0.00001 -0.00044 0.00085
Au4 -0.00597 0.00011 -0.00205
Tl1 0.00038 0.00019 -0.00057
Tl2 -0.00257 -0.00457 -0.00991

O35 moved by -0.00056 0.01499 0.00001; energy -164522.867285
O1 0.00144 0.00170 0.00101
O2 -0.00029 0.00078 -0.00102
O3 -0.00483 0.01510 0.00681
O4 -0.00129 -0.00037 -0.00036
O5 -0.00026 0.00039 -0.00115
O6 0.00166 0.00183 -0.00079
O7 -0.00200 0.00065 0.00220
O8 0.00646 0.00703 0.00263
O9 0.00141 0.00104 -0.00064
O10 -0.00020 0.00077 0.00139
O11 0.00221 -0.00807 -0.00174
O12 0.00035 -0.00076 -0.00028
O13 -0.00619 -0.01005 0.03380
O14 -0.00143 -0.00105 0.00037
O15 -0.00133 0.00021 0.00111
O16 -0.00139 0.00000 0.00016
O17 -0.00014 -0.00048 0.00087
O18 0.00482 0.00096 0.00466
O19 -0.00052 0.00061 0.00234
O20 0.00371 0.00353 0.00328
O21 0.00188 0.00013 0.00097
O22 -0.00004 -0.00029 -0.00066
O23 0.00146 -0.00617 -0.00136
O24 -0.00075 -0.00555 -0.00620
O25 0.01270 0.03098 -0.02894
O26 -0.00092 -0.00012 -0.00054
O27 -0.00045 0.00305 0.00151
O28 -0.03232 -0.00567 -0.01230
O29 0.00165 0.00011 0.00119
O30 -0.00152 0.00046 0.00016
O31 0.00102 0.00368 -0.00394
O32 0.00668 0.01555 0.00823
O33 0.01257 0.00701 0.00822
O34 -0.00014 0.00004 -0.00048
O35 0.14641 -0.50120 -0.13251
O36 -0.00004 -0.00840 -0.00094
K1 -0.00079 -0.00199 -0.00142
K2 0.00072 -0.00068 -0.00129
V1 0.00010 -0.01496 -0.00380
V2 -0.00232 -0.00185 0.00004
V3 -0.00030 0.00020 0.00138
V4 -0.00359 0.00235 0.01503
V5 -0.00323 -0.00297 -0.00475
V6 -0.00447 0.00152 -0.00258
V7 -0.00379 0.00888 -0.00276
V8 0.00327 0.00940 -0.00850
V9 -0.01026 -0.00914 -0.00554
V10 0.00060 0.00043 0.00191
V11 -0.00890 0.00504 0.00383
V12 -0.13132 0.46458 0.13418
Ag1 0.00012 -0.00126 0.00073
Ag2 -0.00054 -0.00007 -0.00068
Ag3 0.01244 -0.00416 -0.00007
Ag4 0.00011 -0.00304 0.00087
Au1 0.00107 0.00041 0.00058
Au2 0.00063 0.00097 -0.00019
Au3 -0.00016 -0.00036 0.00113
Au4 0.00153 0.00371 0.00016
Tl1 0.00101 0.00076 -0.00088
Tl2 -0.00236 -0.00522 -0.01443

O35 moved by 0.00056 -0.01499 -0.00001; energy -164522.867125
O1 -0.00122 -0.00123 0.00064
O2 0.00062 -0.00086 -0.00026
O3 0.00448 -0.01614 -0.00621
O4 0.00112 0.00043 0.00269
O5 -0.00004 -0.00121 0.00098
O6 -0.00239 -0.00066 -0.00034
O7 -0.00070 -0.00031 -0.00154
O8 -0.00013 -0.00127 0.00088
O9 -0.00044 -0.00233 0.00044
O10 -0.00066 0.00160 0.00094
O11 0.00059 0.00330 0.00111
O12 -0.00041 0.00015 0.00033
O13 0.00706 0.01232 -0.03387
O14 -0.00092 -0.00095 -0.00118
O15 0.00245 -0.00298 -0.00187
O16 0.00188 0.00048 0.00018
O17 -0.00112 -0.00118 0.00002
O18 -0.00514 -0.00074 -0.00497
O19 -0.00210 0.00098 -0.00404
O20 0.00195 0.00050 -0.00141
O21 0.00002 -0.00082 -0.00011
O22 -0.00135 0.00185 -0.00068
O23 -0.00038 0.00387 0.00117
O24 0.00076 0.00636 0.00779
O25 -0.01154 -0.03000 0.02846
O26 0.00073 -0.00238 -0.00026
O27 0.00063 -0.00537 -0.00220
O28 0.02971 0.00634 0.01165
O29 -0.00172 0.00010 -0.00226
O30 0.00022 -0.00078 0.00039
O31 -0.00228 -0.00286 0.00375
O32 -0.00561 -0.01461 -0.00591
O33 -0.01191 -0.00736 -0.00741
O34 0.00096 -0.00134 -0.00011
O35 -0.15987 0.53564 0.14597
O36 0.00102 0.00727 -0.00044
K1 -0.00038 0.00075 -0.00049
K2 -0.00192 0.00056 0.00093
V1 -0.00051 0.00945 -0.00056
V2 0.00076 0.00078 0.00088
V3 -0.00041 0.00107 -0.00009
V4 0.00042 0.00190 -0.01635
V5 -0.00210 0.00191 0.00354
V6 0.00510 -0.00005 0.00223
V7 0.00551 -0.00736 0.00278
V8 -0.00392 -0.00625 0.00822
V9 0.01007 0.00712 0.00583
V10 -0.00072 0.00523 0.00079
V11 0.00644 -0.00407 -0.00284
V12 0.14882 -0.50072 -0.14710
Ag1 -0.00002 0.00038 -0.00123
Ag2 -0.00088 -0.00100 0.00053
Ag3 -0.01102 0.00250 -0.00155
Ag4 -0.00025 0.00185 -0.00071
Au1 0.00088 0.00084 -0.00063
Au2 0.00028 -0.00083 -0.00006
Au3 -0.00119 -0.00072 -0.00018
Au4 -0.00146 -0.00409 -0.00057
Tl1 -0.00067 -0.00029 0.00011
Tl2 0.00293 0.00523 0.01419

O35 moved by -0.00369 -0.00548 0.01347; energy -164522.870627
O1 -0.00080 -0.00156 0.00536
O2 0.00045 -0.00024 -0.00026
O3 0.00032 -0.00071 -0.00062
O4 0.00100 -0.00012 0.00154
O5 -0.00011 -0.00024 -0.00068
O6 0.00094 0.00147 -0.00112
O7 -0.00133 0.00013 0.00083
O8 0.00257 0.00193 0.00155
O9 -0.00042 -0.00114 0.00077
O10 0.00005 0.00148 0.00119
O11 0.00169 -0.00170 -0.00040
O12 0.00003 -0.00042 0.00030
O13 -0.00856 0.01899 0.02329
O14 0.00001 0.00022 0.00041
O15 -0.00014 -0.00040 0.00027
O16 -0.00128 -0.00003 0.00035
O17 -0.00022 -0.00049 0.00045
O18 0.00243 0.00053 0.00259
O19 -0.00102 0.00130 -0.00025
O20 0.00331 0.00319 0.00270
O21 0.00107 -0.00069 0.00249
O22 -0.00039 0.00069 -0.00053
O23 0.00060 -0.00190 -0.00009
O24 0.00170 0.00226 0.00397
O25 -0.00141 -0.02693 0.00506
O26 -0.00126 -0.00205 -0.00115
O27 0.00016 -0.00120 -0.00003
O28 -0.00237 -0.00272 -0.00656
O29 0.00030 -0.00002 0.00023
O30 -0.00079 -0.00016 0.00026
O31 -0.00031 0.00039 -0.00109
O32 0.00117 0.00233 0.00214
O33 0.00250 0.00072 -0.00245
O34 0.00063 -0.00144 -0.00054
O35 0.00903 0.02430 -0.06277
O36 -0.00173 -0.00317 -0.00042
K1 -0.00073 -0.00114 -0.00147
K2 -0.00003 -0.00058 -0.00011
V1 0.00057 -0.00220 -0.00144
V2 -0.00170 -0.00070 0.00059
V3 -0.00032 0.00119 -0.00150
V4 0.00039 0.00395 -0.01051
V5 -0.00336 -0.00209 -0.00233
V6 -0.00202 0.00011 -0.00157
V7 -0.00199 -0.00247 -0.00168
V8 0.00306 0.00736 -0.01040
V9 -0.00210 -0.00179 0.00015
V10 -0.00006 0.00376 0.00195
V11 0.00142 0.00208 0.00396
V12 -0.00166 -0.02174 0.04214
Ag1 -0.00043 0.00015 -0.00087
Ag2 -0.00030 -0.00066 -0.00030
Ag3 -0.00023 -0.00104 0.00001
Ag4 -0.00017 -0.00054 0.00054
Au1 0.00119 0.00163 0.00032
Au2 0.00013 0.00025 -0.00016
Au3 -0.00040 -0.00029 0.00074
Au4 -0.00156 -0.00093 -0.00044
Tl1 0.00064 0.00082 -0.00132
Tl2 0.00185 0.00227 0.00692

O35 moved by 0.00369 0.00548 -0.01347; energy -164522.870626
O1 0.00101 0.00203 -0.00370
O2 -0.00012 0.00017 -0.00103
O3 -0.00054 -0.00058 0.00110
O4 -0.00114 0.00018 0.00078
O5 -0.00017 -0.00057 0.00050
O6 -0.00160 -0.00026 -0.00003
O7 -0.00136 0.00021 -0.00019
O8 0.00374 0.00382 0.00193
O9 0.00140 -0.00016 -0.00097
O10 -0.00093 0.00085 0.00115
O11 0.00116 -0.00315 -0.00022
O12 -0.00010 -0.00020 -0.00025
O13 0.00969 -0.01791 -0.02360
O14 -0.00237 -0.00224 -0.00122
O15 0.00124 -0.00236 -0.00102
O16 0.00176 0.00052 0.00000
O17 -0.00103 -0.00117 0.00045
O18 -0.00267 -0.00033 -0.00283
O19 -0.00159 0.00026 -0.00137
O20 0.00234 0.00082 -0.00084
O21 0.00083 -0.00001 -0.00162
O22 -0.00100 0.00086 -0.00081
O23 0.00048 -0.00041 -0.00007
O24 -0.00177 -0.00153 -0.00254
O25 0.00276 0.02772 -0.00610
O26 0.00102 -0.00047 0.00031
O27 0.00001 -0.00101 -0.00059
O28 -0.00103 0.00300 0.00532
O29 -0.00030 0.00023 -0.00128
O30 -0.00053 -0.00016 0.00028
O31 -0.00091 0.00044 0.00085
O32 0.00007 -0.00072 0.00046
O33 -0.00146 -0.00104 0.00339
O34 0.00020 0.00017 -0.00005
O35 -0.00672 -0.02954 0.06147
O36 0.00259 0.00183 -0.00096
K1 -0.00043 -0.00011 -0.00044
K2 -0.00115 0.00046 -0.00028
V1 -0.00098 -0.00331 -0.00286
V2 0.00010 -0.00038 0.00033
V3 -0.00037 0.00010 0.00280
V4 -0.00359 0.00040 0.00920
V5 -0.00193 0.00102 0.00108
V6 0.00256 0.00137 0.00117
V7 0.00372 0.00420 0.00171
V8 -0.00370 -0.00426 0.01014
V9 0.00157 -0.00039 -0.00004
V10 -0.00007 0.00188 0.00076
V11 -0.00385 -0.00082 -0.00284
V12 0.00317 0.02673 -0.03931
Ag1 0.00052 -0.00106 0.00038
Ag2 -0.00111 -0.00042 0.00012
Ag3 0.00174 -0.00079 -0.00164
Ag4 0.00005 -0.00068 -0.00035
Au1 0.00074 -0.00042 -0.00034
Au2 0.00078 -0.00011 -0.00010
Au3 -0.00095 -0.00080 0.00021
Au4 0.00172 0.00068 0.00005
Tl1 -0.00028 -0.00036 0.00053
Tl2 -0.00121 -0.00223 -0.00701

O36 moved by 0.01500 0.00000 0.00000; energy -164522.870298
O1 -0.00028 -0.00038 0.00225
O2 -0.00063 -0.00090 -0.00065
O3 0.00036 -0.00101 0.00087
O4 0.00119 -0.00006 0.00193
O5 -0.00144 -0.00241 0.00185
O6 0.00045 -0.00010 -0.00059
O7 -0.00200 -0.00059 0.00048
O8 0.00333 0.00219 0.00175
O9 -0.00135 -0.00671 0.00835
O10 -0.00035 -0.00662 -0.00058
O11 0.00204 -0.00191 0.00172
O12 -0.00054 0.00135 0.00017
O13 0.00126 0.00136 -0.00057
O14 -0.00156 -0.00131 -0.00105
O15 0.00135 -0.00160 -0.00116
O16 0.00087 0.00033 0.00036
O17 -0.00053 -0.00058 -0.00157
O18 -0.00016 0.00001 -0.00043
O19 -0.00089 0.00042 -0.00268
O20 0.00251 0.00163 0.00054
O21 0.00156 -0.00025 -0.00066
O22 -0.00069 0.00053 -0.00125
O23 0.00063 -0.00101 -0.00001
O24 -0.00066 0.00181 0.00011
O25 0.01230 -0.00412 0.00117
O26 -0.02798 0.01632 -0.00439
O27 0.00025 -0.00194 -0.00075
O28 0.00436 0.00295 0.00103
O29 -0.00036 -0.00045 -0.00165
O30 -0.00068 -0.00118 0.00018
O31 -0.00076 -0.00146 -0.00016
O32 0.00120 -0.00003 0.00110
O33 0.00967 -0.00723 -0.01386
O34 0.00085 -0.00216 0.00016
O35 0.00628 -0.00104 -0.00110
O36 -0.11150 0.12955 0.03669
K1 -0.00066 -0.00043 -0.00069
K2 -0.00052 -0.00066 -0.00034
V1 0.00001 0.00020 -0.00263
V2 -0.00076 0.00467 0.00148
V3 0.00272 0.00144 -0.00171
V4 -0.00276 0.00252 -0.00625
V5 -0.00244 0.00040 0.00075
V6 -0.00005 0.00101 0.00210
V7 0.00152 -0.00178 0.00623
V8 -0.00104 0.00150 -0.00043
V9 -0.00081 0.00195 0.00187
V10 -0.00053 0.00734 0.00182
V11 0.10716 -0.13129 -0.02629
V12 -0.00845 -0.00209 0.00192
Ag1 0.00017 -0.00045 -0.00018
Ag2 -0.00160 -0.00102 0.00011
Ag3 0.00112 0.00611 -0.00592
Ag4 -0.00039 -0.00041 -0.00030
Au1 0.00250 0.00150 0.00071
Au2 0.00023 -0.00016 -0.00019
Au3 -0.00065 -0.00075 0.00062
Au4 0.00904 -0.00284 -0.00027
Tl1 -0.00001 0.00012 -0.00041
Tl2 -0.00190 -0.00026 0.00039

O36 moved by -0.01500 0.00000 0.00000; energy -164522.870277
O1 0.00050 0.00087 -0.00062
O2 0.00100 0.00084 -0.00062
O3 -0.00059 -0.00019 -0.00038
O4 -0.00137 0.00012 0.00038
O5 0.00118 0.00164 -0.00206
O6 -0.00117 0.00132 -0.00056
O7 -0.00067 0.00096 0.00015
O8 0.00297 0.00358 0.00175
O9 0.00232 0.00560 -0.00881
O10 -0.00053 0.00916 0.00298
O11 0.00079 -0.00296 -0.00233
O12 0.00048 -0.00199 -0.00011
O13 -0.00034 0.00019 0.00079
O14 -0.00080 -0.00070 0.00025
O15 -0.00025 -0.00117 0.00042
O16 -0.00042 0.00015 -0.00004
O17 -0.00072 -0.00109 0.00251
O18 -0.00013 0.00019 0.00015
O19 -0.00172 0.00116 0.00102
O20 0.00315 0.00239 0.00132
O21 0.00033 -0.00044 0.00151
O22 -0.00072 0.00103 -0.00008
O23 0.00045 -0.00130 -0.00016
O24 0.00065 -0.00106 0.00134
O25 -0.01071 0.00529 -0.00230
O26 0.02771 -0.01873 0.00347
O27 -0.00008 -0.00034 0.00009
O28 -0.00765 -0.00269 -0.00208
O29 0.00032 0.00067 0.00061
O30 -0.00063 0.00087 0.00037
O31 -0.00054 0.00243 -0.00001
O32 -0.00010 0.00128 0.00132
O33 -0.00878 0.00661 0.01471
O34 -0.00003 0.00090 -0.00075
O35 -0.00521 -0.00041 0.00081
O36 0.11396 -0.12906 -0.03757
K1 -0.00049 -0.00081 -0.00121
K2 -0.00066 0.00054 -0.00002
V1 -0.00044 -0.00579 -0.00165
V2 -0.00083 -0.00586 -0.00059
V3 -0.00353 -0.00019 0.00311
V4 -0.00030 0.00182 0.00505
V5 -0.00288 -0.00149 -0.00198
V6 0.00064 0.00045 -0.00251
V7 0.00020 0.00350 -0.00617
V8 0.00042 0.00165 0.00016
V9 0.00056 -0.00399 -0.00172
V10 0.00038 -0.00179 0.00086
V11 -0.11101 0.13096 0.02716
V12 0.01144 0.00246 -0.00055
Ag1 -0.00009 -0.00045 -0.00033
Ag2 0.00025 -0.00006 -0.00037
Ag3 0.00013 -0.00809 0.00438
Ag4 0.00026 -0.00078 0.00047
Au1 -0.00056 -0.00031 -0.00077
Au2 0.00069 0.00030 -0.00007
Au3 -0.00069 -0.00033 0.00033
Au4 -0.00904 0.00268 -0.00010
Tl1 0.00037 0.00035 -0.00037
Tl2 0.00253 0.00015 -0.00063

O36 moved by -0.00056 0.01499 0.00001; energy -164522.867649
O1 -0.00067 0.00079 -0.00239
O2 0.00054 0.00180 -0.00163
O3 0.00010 0.00969 0.00020
O4 -0.00050 0.00054 0.00010
O5 0.00259 0.00512 -0.00628
O6 -0.00227 0.00212 -0.00113
O7 -0.00011 0.00308 -0.00126
O8 0.00291 0.00482 0.00187
O9 -0.00303 0.02597 -0.03210
O10 -0.00690 0.01642 0.00683
O11 0.00664 -0.00987 0.00096
O12 0.00142 -0.00408 -0.00138
O13 -0.00073 -0.00011 -0.00072
O14 -0.00253 -0.00161 0.00016
O15 -0.00007 0.00187 0.00230
O16 -0.00057 0.00009 -0.00013
O17 -0.00119 -0.00142 0.00409
O18 0.00016 0.00014 0.00066
O19 -0.00152 -0.00043 0.00238
O20 0.00387 0.00293 0.00181
O21 0.00088 0.00157 -0.00258
O22 -0.00009 0.00113 0.00032
O23 0.00035 -0.00106 -0.00037
O24 0.00271 -0.00381 -0.00551
O25 -0.01167 -0.00362 -0.00435
O26 0.04062 0.03252 0.02627
O27 -0.00097 0.00068 0.00123
O28 -0.00493 -0.00284 -0.00065
O29 -0.00088 0.00069 0.00550
O30 -0.00030 0.00243 0.00106
O31 -0.00721 0.01273 0.00139
O32 -0.00074 0.00019 0.00121
O33 -0.01497 -0.00672 0.02373
O34 0.00066 0.00323 0.00302
O35 0.00845 -0.00819 -0.00365
O36 0.12742 -0.45444 -0.09247
K1 -0.00053 -0.00100 -0.00104
K2 -0.00199 0.00146 -0.00186
V1 0.00043 -0.01709 0.00187
V2 -0.00064 -0.01355 -0.00066
V3 -0.00756 -0.00357 0.01540
V4 0.00205 0.00932 0.00826
V5 -0.00249 -0.00424 -0.00285
V6 0.00099 0.00197 -0.00649
V7 0.00014 0.00764 -0.00450
V8 0.00015 0.00121 0.00135
V9 0.00370 -0.00267 -0.00777
V10 0.00238 -0.01855 -0.00339
V11 -0.14231 0.38892 0.08807
V12 0.00659 0.01303 0.00273
Ag1 0.00007 -0.00116 -0.00035
Ag2 -0.00018 -0.00214 -0.00698
Ag3 0.00167 0.01062 -0.00866
Ag4 0.00001 -0.00128 0.00071
Au1 0.00038 0.00215 0.00065
Au2 0.00060 0.00017 0.00001
Au3 -0.00110 -0.00077 -0.00038
Au4 -0.00093 -0.00128 0.00055
Tl1 0.00044 -0.00013 -0.00128
Tl2 0.00063 -0.00138 -0.00184

O36 moved by 0.00056 -0.01499 -0.00001; energy -164522.867516
O1 0.00094 -0.00031 0.00410
O2 -0.00026 -0.00190 0.00036
O3 -0.00027 -0.01103 0.00026
O4 0.00033 -0.00049 0.00223
O5 -0.00288 -0.00599 0.00613
O6 0.00153 -0.00093 -0.00003
O7 -0.00258 -0.00276 0.00192
O8 0.00342 0.00094 0.00163
O9 0.00403 -0.02772 0.03287
O10 0.00592 -0.01392 -0.00443
O11 -0.00396 0.00516 -0.00168
O12 -0.00150 0.00359 0.00145
O13 0.00171 0.00167 0.00098
O14 0.00015 -0.00040 -0.00097
O15 0.00121 -0.00465 -0.00305
O16 0.00103 0.00039 0.00046
O17 -0.00006 -0.00025 -0.00317
O18 -0.00046 0.00006 -0.00095
O19 -0.00108 0.00202 -0.00407
O20 0.00178 0.00109 0.00004
O21 0.00105 -0.00227 0.00348
O22 -0.00128 0.00039 -0.00169
O23 0.00073 -0.00125 0.00021
O24 -0.00278 0.00473 0.00714
O25 0.01317 0.00532 0.00332
O26 -0.04223 -0.03572 -0.02782
O27 0.00116 -0.00301 -0.00191
O28 0.00178 0.00320 -0.00036
O29 0.00087 -0.00050 -0.00668
O30 -0.00104 -0.00281 -0.00055
O31 0.00609 -0.01222 -0.00162
O32 0.00187 0.00108 0.00124
O33 0.01597 0.00698 -0.02320
O34 0.00033 -0.00473 -0.00359
O35 -0.00753 0.00684 0.00345
O36 -0.13974 0.48318 0.10276
K1 -0.00062 -0.00024 -0.00086
K2 0.00082 -0.00163 0.00149
V1 -0.00090 0.01185 -0.00626
V2 -0.00092 0.01253 0.00157
V3 0.00699 0.00482 -0.01431
V4 -0.00523 -0.00521 -0.00954
V5 -0.00284 0.00322 0.00165
V6 -0.00040 -0.00047 0.00620
V7 0.00169 -0.00620 0.00457
V8 -0.00078 0.00194 -0.00166
V9 -0.00408 0.00062 0.00809
V10 -0.00260 0.02472 0.00624
V11 0.15397 -0.41991 -0.09757
V12 -0.00381 -0.01287 -0.00151
Ag1 0.00002 0.00027 -0.00017
Ag2 -0.00136 0.00125 0.00700
Ag3 0.00002 -0.01011 0.00575
Ag4 -0.00014 0.00009 -0.00055
Au1 0.00160 -0.00097 -0.00069
Au2 0.00032 -0.00003 -0.00026
Au3 -0.00026 -0.00033 0.00132
Au4 0.00124 0.00097 -0.00091
Tl1 -0.00008 0.00061 0.00053
Tl2 -0.00004 0.00131 0.00164

O36 moved by -0.00369 -0.00548 0.01347; energy -164522.870574
O1 0.00006 -0.00058 0.00308
O2 0.00028 -0.00039 -0.00049
O3 -0.00016 -0.00335 0.00080
O4 0.00179 -0.00002 0.00187
O5 0.00000 0.00025 -0.00111
O6 -0.00010 0.00037 -0.00044
O7 -0.00110 -0.00125 0.00075
O8 0.00285 0.00184 0.00109
O9 0.00656 -0.01943 0.00225
O10 0.00079 0.00277 -0.00193
O11 0.00791 -0.00655 0.00268
O12 -0.00058 -0.00171 0.00147
O13 -0.00033 0.00029 0.00076
O14 -0.00024 -0.00005 0.00071
O15 -0.00016 -0.00117 0.00063
O16 0.00067 0.00011 0.00049
O17 -0.00080 -0.00096 0.00111
O18 -0.00035 0.00028 -0.00007
O19 -0.00228 0.00168 0.00107
O20 0.00299 0.00208 0.00124
O21 -0.00095 -0.00264 0.00620
O22 0.00006 0.00123 -0.00092
O23 0.00041 -0.00123 0.00028
O24 -0.00158 0.00108 0.00674
O25 0.00170 0.00205 -0.00434
O26 -0.00193 0.00085 -0.00139
O27 0.00002 -0.00067 -0.00004
O28 -0.00412 0.00035 -0.00183
O29 0.00043 0.00021 -0.00118
O30 -0.00027 -0.00014 0.00023
O31 -0.00032 0.00038 -0.00109
O32 -0.00006 0.00148 0.00087
O33 -0.00989 0.01274 0.00983
O34 -0.00049 -0.00007 -0.00162
O35 -0.00609 0.00178 0.00095
O36 0.01463 0.04792 -0.05876
K1 -0.00066 -0.00037 -0.00141
K2 -0.00125 -0.00056 -0.00038
V1 -0.00036 0.00057 -0.00027
V2 -0.00115 -0.00003 0.00080
V3 0.00225 0.00416 -0.00724
V4 -0.00671 0.00535 0.00005
V5 -0.00222 -0.00068 -0.00222
V6 0.00071 -0.00057 -0.00110
V7 0.00269 0.00112 -0.00978
V8 -0.00016 0.00231 -0.00256
V9 -0.00002 -0.00397 -0.00017
V10 -0.00002 0.00299 0.00122
V11 -0.00275 -0.02889 0.03485
V12 0.00798 -0.00278 0.00369
Ag1 0.00010 -0.00006 -0.00073
Ag2 -0.00166 0.00070 0.00944
Ag3 -0.00336 -0.01845 0.00828
Ag4 0.00008 -0.00038 0.00045
Au1 -0.00057 -0.00058 0.00032
Au2 0.00023 -0.00038 -0.00040
Au3 -0.00063 -0.00052 0.00103
Au4 -0.00241 0.00150 -0.00300
Tl1 0.00002 0.00016 -0.00104
Tl2 0.00051 -0.00015 0.00029

O36 moved by 0.00369 0.00548 -0.01347; energy -164522.870584
O1 0.00018 0.00106 -0.00143
O2 0.00003 0.00031 -0.00082
O3 -0.00009 0.00208 -0.00038
O4 -0.00194 0.00008 0.00045
O5 -0.00025 -0.00102 0.00087
O6 -0.00062 0.00082 -0.00071
O7 -0.00157 0.00157 -0.00013
O8 0.00345 0.00390 0.00239
O9 -0.00538 0.01756 -0.00239
O10 -0.00175 -0.00032 0.00427
O11 -0.00491 0.00163 -0.00324
O12 0.00048 0.00100 -0.00133
O13 0.00127 0.00125 -0.00049
O14 -0.00215 -0.00200 -0.00153
O15 0.00125 -0.00163 -0.00138
O16 -0.00022 0.00037 -0.00015
O17 -0.00046 -0.00071 -0.00018
O18 0.00005 -0.00008 -0.00022
O19 -0.00032 -0.00013 -0.00274
O20 0.00267 0.00193 0.00062
O21 0.00289 0.00193 -0.00535
O22 -0.00143 0.00033 -0.00043
O23 0.00068 -0.00109 -0.00045
O24 0.00163 -0.00031 -0.00549
O25 -0.00042 -0.00060 0.00314
O26 0.00217 -0.00314 0.00084
O27 0.00015 -0.00162 -0.00061
O28 0.00099 -0.00003 0.00083
O29 -0.00049 -0.00001 0.00016
O30 -0.00103 -0.00016 0.00033
O31 -0.00103 0.00061 0.00094
O32 0.00118 -0.00024 0.00157
O33 0.01112 -0.01355 -0.00917
O34 0.00134 -0.00117 0.00110
O35 0.00720 -0.00326 -0.00121
O36 -0.01321 -0.05446 0.05650
K1 -0.00049 -0.00087 -0.00049
K2 0.00006 0.00045 0.00000
V1 -0.00009 -0.00603 -0.00393
V2 -0.00044 -0.00111 0.00013
V3 -0.00295 -0.00278 0.00852
V4 0.00349 -0.00095 -0.00120
V5 -0.00311 -0.00036 0.00101
V6 -0.00011 0.00208 0.00069
V7 -0.00099 0.00066 0.00998
V8 -0.00049 0.00086 0.00226
V9 -0.00022 0.00200 0.00031
V10 -0.00010 0.00248 0.00142
V11 -0.00127 0.03432 -0.03313
V12 -0.00520 0.00318 -0.00240
Ag1 -0.00002 -0.00086 0.00022
Ag2 0.00013 -0.00152 -0.00897
Ag3 0.00496 0.01805 -0.01033
Ag4 -0.00021 -0.00081 -0.00027
Au1 0.00250 0.00178 -0.00034
Au2 0.00069 0.00051 0.00015
Au3 -0.00072 -0.00057 -0.00010
Au4 0.00271 -0.00177 0.00258
Tl1 0.00033 0.00030 0.00026
Tl2 0.00007 0.00005 -0.00050

K1 moved by 0.01500 0.00000 0.00000; energy -164522.870807
O1 -0.00509 0.00242 0.00022
O2 0.00199 -0.00028 -0.00418
O3 0.00014 -0.00271 -0.00042
O4 0.00150 -0.00145 0.00219
O5 -0.00210 -0.00078 0.00045
O6 -0.00074 0.00096 -0.00073
O7 -0.00413 0.00066 0.00000
O8 0.00732 0.00021 0.00961
O9 -0.00143 -0.00052 0.00051
O10 -0.00113 0.00277 0.00190
O11 0.00101 -0.00165 -0.00036
O12 -0.00076 -0.00136 -0.00007
O13 -0.00113 0.00016 0.00123
O14 0.00127 -0.00463 0.00656
O15 0.00064 -0.00359 -0.00095
O16 0.00127 0.00026 -0.00089
O17 -0.00476 0.00205 0.00047
O18 0.00126 0.00065 -0.00017
O19 -0.00344 0.00094 0.00049
O20 0.00116 0.00080 -0.00248
O21 -0.00284 -0.00019 0.00034
O22 -0.00093 0.00205 -0.00039
O23 -0.00052 0.00005 0.00045
O24 0.00006 -0.00111 -0.00029
O25 0.00044 0.00118 -0.00195
O26 -0.00034 -0.00123 -0.00037
O27 0.00003 -0.00130 -0.00039
O28 -0.00110 0.00014 -0.00028
O29 -0.00040 0.00063 -0.00164
O30 -0.00065 -0.00016 0.00051
O31 -0.00103 0.00135 -0.00209
O32 0.00045 0.00065 0.00122
O33 -0.00014 0.00066 -0.00107
O34 0.00058 -0.00036 -0.00029
O35 0.00044 -0.00093 -0.00039
O36 0.00039 -0.00060 -0.00079
K1 -0.04284 0.00932 -0.01256
K2 -0.00151 0.00058 -0.00197
V1 0.00728 -0.00007 0.00336
V2 0.00830 -0.00465 -0.00613
V3 0.01251 0.00409 0.00169
V4 0.00148 -0.00551 0.00422
V5 0.00866 0.00446 0.00123
V6 0.00284 -0.00766 0.00413
V7 0.00877 0.00199 0.00572
V8 0.00908 -0.00130 -0.00630
V9 -0.00002 -0.00105 0.00057
V10 0.00028 0.00246 0.00162
V11 -0.00075 0.00031 0.00115
V12 0.00134 0.00016 0.00069
Ag1 0.00024 -0.00002 -0.00003
Ag2 -0.00025 -0.00026 0.00000
Ag3 0.00086 -0.00058 -0.00046
Ag4 -0.00125 -0.00058 0.00004
Au1 0.00068 0.00256 -0.00219
Au2 -0.00026 -0.00007 -0.00039
Au3 -0.00167 -0.00115 0.00020
Au4 0.00007 -0.00028 -0.00026
Tl1 -0.00019 0.00026 -0.00071
Tl2 -0.00091 0.00124 0.00041

K1 moved by -0.01500 0.00000 0.00000; energy -164522.870825
O1 0.00530 -0.00197 0.00145
O2 -0.00118 0.00038 0.00264
O3 -0.00036 0.00145 0.00091
O4 -0.00168 0.00147 0.00012
O5 0.00181 -0.00003 -0.00061
O6 0.00010 0.00021 -0.00043
O7 0.00144 -0.00033 0.00067
O8 -0.00127 0.00560 -0.00665
O9 0.00241 -0.00080 -0.00068
O10 0.00024 -0.00043 0.00044
O11 0.00181 -0.00320 -0.00027
O12 0.00069 0.00073 0.00012
O13 0.00207 0.00138 -0.00099
O14 -0.00343 0.00251 -0.00698
O15 0.00048 0.00085 0.00021
O16 -0.00090 0.00027 0.00129
O17 0.00356 -0.00370 0.00042
O18 -0.00150 -0.00041 -0.00012
O19 0.00084 0.00065 -0.00218
O20 0.00406 0.00304 0.00457
O21 0.00470 -0.00051 0.00049
O22 -0.00045 -0.00050 -0.00096
O23 0.00160 -0.00237 -0.00063
O24 -0.00008 0.00188 0.00178
O25 0.00098 0.00027 0.00080
O26 0.00012 -0.00129 -0.00045
O27 0.00014 -0.00099 -0.00028
O28 -0.00204 0.00020 -0.00074
O29 0.00036 -0.00042 0.00057
O30 -0.00067 -0.00016 0.00003
O31 -0.00021 -0.00054 0.00189
O32 0.00067 0.00060 0.00121
O33 0.00107 -0.00105 0.00195
O34 0.00026 -0.00092 -0.00029
O35 0.00054 -0.00052 0.00014
O36 0.00056 -0.00068 -0.00059
K1 0.04172 -0.01052 0.01084
K2 0.00035 -0.00069 0.00158
V1 -0.00770 -0.00540 -0.00774
V2 -0.00985 0.00349 0.00691
V3 -0.01316 -0.00276 -0.00046
V4 -0.00460 0.00998 -0.00552
V5 -0.01405 -0.00559 -0.00245
V6 -0.00234 0.00905 -0.00445
V7 -0.00704 -0.00036 -0.00554
V8 -0.00973 0.00453 0.00615
V9 -0.00027 -0.00102 -0.00033
V10 -0.00041 0.00320 0.00107
V11 -0.00166 0.00095 -0.00013
V12 0.00143 0.00018 0.00067
Ag1 -0.00016 -0.00087 -0.00047
Ag2 -0.00117 -0.00082 -0.00017
Ag3 0.00053 -0.00121 -0.00119
Ag4 0.00111 -0.00061 0.00015
Au1 0.00125 -0.00134 0.00215
Au2 0.00117 0.00019 0.00013
Au3 0.00033 0.00005 0.00074
Au4 0.00017 0.00001 -0.00012
Tl1 0.00055 0.00020 -0.00006
Tl2 0.00151 -0.00132 -0.00061

K1 moved by -0.00056 0.01499 0.00001; energy -164522.870784
O1 0.00364 0.00063 0.00019
O2 0.00141 0.00198 -0.00150
O3 -0.00030 0.00028 0.00010
O4 -0.00093 0.01342 -0.00167
O5 0.00094 0.00063 -0.00127
O6 0.00124 0.00188 -0.00002
O7 -0.00093 0.00179 -0.00083
O8 0.00352 0.00459 0.00157
O9 0.00106 -0.00023 0.00129
O10 0.00002 -0.00037 0.00030
O11 0.00243 -0.00585 -0.00050
O12 0.00005 -0.00082 -0.00001
O13 0.00147 0.00195 -0.00074
O14 -0.00099 0.00217 -0.00247
O15 0.00082 -0.00254 -0.00041
O16 0.00056 0.00213 0.00205
O17 0.00314 -0.00107 -0.00104
O18 0.00507 0.00466 -0.00092
O19 -0.00074 0.00087 0.00086
O20 0.00249 0.00408 0.00026
O21 0.00142 0.00158 -0.00115
O22 0.00026 -0.00377 -0.00191
O23 0.00093 -0.00226 -0.00056
O24 -0.00036 0.00201 0.00089
O25 0.00087 0.00017 0.00242
O26 0.00008 -0.00077 0.00039
O27 0.00035 -0.00150 -0.00036
O28 -0.00165 -0.00018 -0.00007
O29 0.00007 -0.00081 0.00238
O30 -0.00068 -0.00030 0.00021
O31 -0.00066 0.00057 0.00040
O32 0.00085 0.00095 0.00188
O33 0.00051 -0.00019 0.00154
O34 0.00045 -0.00178 -0.00071
O35 0.00058 -0.00207 -0.00121
O36 0.00066 -0.00101 -0.00050
K1 0.01098 -0.04563 0.01290
K2 0.00011 -0.00040 -0.00289
V1 -0.00165 -0.00501 -0.00205
V2 -0.00753 -0.00100 0.00560
V3 0.00092 -0.00090 0.00075
V4 -0.01335 0.00920 -0.00807
V5 -0.00119 -0.00060 -0.00031
V6 -0.01353 0.01115 -0.00706
V7 -0.00235 -0.00314 -0.00101
V8 -0.00631 -0.00060 0.00360
V9 -0.00086 -0.00064 -0.00149
V10 0.00020 0.00374 0.00079
V11 -0.00178 0.00073 -0.00132
V12 0.00116 0.00133 -0.00024
Ag1 -0.00005 -0.00004 -0.00004
Ag2 -0.00089 0.00021 0.00002
Ag3 0.00073 -0.00078 -0.00062
Ag4 0.00010 -0.00150 0.00011
Au1 0.00274 0.00182 -0.00273
Au2 0.00240 0.00375 0.00097
Au3 -0.00007 0.00091 0.00175
Au4 0.00032 0.00042 -0.00005
Tl1 0.00031 0.00172 -0.00026
Tl2 0.00191 0.00445 0.00277

K1 moved by 0.00056 -0.01499 -0.00001; energy -164522.870805
O1 -0.00338 -0.00012 0.00145
O2 -0.00101 -0.00204 0.00020
O3 0.00008 -0.00158 0.00038
O4 0.00051 -0.01221 0.00363
O5 -0.00123 -0.00144 0.00109
O6 -0.00187 -0.00074 -0.00121
O7 -0.00177 -0.00145 0.00148
O8 0.00282 0.00115 0.00200
O9 -0.00006 -0.00106 -0.00148
O10 -0.00092 0.00269 0.00203
O11 0.00040 0.00100 -0.00013
O12 -0.00012 0.00022 0.00007
O13 -0.00053 -0.00041 0.00101
O14 -0.00135 -0.00416 0.00165
O15 0.00031 -0.00025 -0.00035
O16 -0.00019 -0.00159 -0.00159
O17 -0.00443 -0.00064 0.00196
O18 -0.00529 -0.00512 0.00089
O19 -0.00188 0.00070 -0.00252
O20 0.00309 -0.00009 0.00161
O21 0.00049 -0.00227 0.00201
O22 -0.00166 0.00533 0.00056
O23 0.00015 -0.00005 0.00038
O24 0.00034 -0.00123 0.00061
O25 0.00056 0.00128 -0.00354
O26 -0.00030 -0.00175 -0.00122
O27 -0.00017 -0.00080 -0.00031
O28 -0.00149 0.00052 -0.00095
O29 -0.00012 0.00102 -0.00349
O30 -0.00063 -0.00002 0.00033
O31 -0.00059 0.00025 -0.00062
O32 0.00026 0.00030 0.00054
O33 0.00042 -0.00020 -0.00064
O34 0.00038 0.00050 0.00012
O35 0.00041 0.00064 0.00098
O36 0.00028 -0.00027 -0.00087
K1 -0.01202 0.04391 -0.01478
K2 -0.00129 0.00030 0.00252
V1 0.00129 -0.00042 -0.00223
V2 0.00593 -0.00005 -0.00473
V3 -0.00169 0.00213 0.00052
V4 0.00999 -0.00475 0.00673
V5 -0.00408 -0.00041 -0.00089
V6 0.01432 -0.00981 0.00682
V7 0.00402 0.00479 0.00107
V8 0.00570 0.00373 -0.00388
V9 0.00057 -0.00142 0.00173
V10 -0.00032 0.00192 0.00194
V11 -0.00064 0.00052 0.00234
V12 0.00160 -0.00100 0.00156
Ag1 0.00013 -0.00086 -0.00046
Ag2 -0.00052 -0.00129 -0.00019
Ag3 0.00066 -0.00101 -0.00102
Ag4 -0.00024 0.00030 0.00009
Au1 -0.00076 -0.00062 0.00267
Au2 -0.00147 -0.00356 -0.00122
Au3 -0.00128 -0.00199 -0.00079
Au4 -0.00008 -0.00069 -0.00032
Tl1 0.00003 -0.00125 -0.00050
Tl2 -0.00137 -0.00459 -0.00305

K1 moved by -0.00369 -0.00548 0.01347; energy -164522.870716
O1 0.00044 -0.00146 0.00541
O2 -0.00047 -0.00030 0.00374
O3 0.00020 -0.00293 -0.00013
O4 0.00044 -0.00644 0.00298
O5 -0.00044 -0.00004 -0.00203
O6 0.00340 -0.00005 0.00185
O7 -0.00104 -0.00125 0.00393
O8 0.00628 -0.00025 0.00912
O9 0.00042 -0.00025 -0.00094
O10 0.00012 -0.00060 0.00094
O11 0.00060 -0.00122 0.00002
O12 0.00001 0.00110 0.00100
O13 0.00086 0.00147 -0.00281
O14 0.00054 -0.00587 0.00773
O15 0.00007 0.00078 0.00073
O16 0.00164 -0.00022 0.00373
O17 -0.00096 -0.00277 0.00559
O18 -0.00477 -0.00249 0.00143
O19 -0.00167 0.00163 -0.00232
O20 0.00499 0.00264 0.00534
O21 0.00101 -0.00211 0.00474
O22 -0.00146 0.00359 0.00036
O23 0.00150 -0.00235 -0.00006
O24 0.00012 -0.00175 -0.00017
O25 0.00067 0.00158 -0.00239
O26 -0.00055 -0.00132 -0.00158
O27 0.00016 -0.00133 -0.00081
O28 -0.00252 0.00071 -0.00180
O29 -0.00007 0.00115 -0.00254
O30 -0.00082 0.00028 -0.00033
O31 -0.00061 0.00134 -0.00257
O32 0.00054 0.00076 0.00021
O33 0.00030 0.00067 -0.00215
O34 0.00042 -0.00157 -0.00101
O35 0.00045 -0.00060 -0.00035
O36 0.00066 -0.00059 -0.00116
K1 -0.00433 0.02518 -0.05242
K2 -0.00232 -0.00265 0.00613
V1 0.00663 0.00090 0.00075
V2 -0.01027 0.00452 -0.00104
V3 -0.00766 -0.00078 -0.00487
V4 0.00621 -0.00181 0.00009
V5 -0.00918 -0.00368 -0.00551
V6 0.01129 -0.00601 -0.00006
V7 0.00894 0.00450 0.00335
V8 -0.00988 0.00484 -0.00108
V9 0.00000 -0.00196 0.00319
V10 -0.00020 0.00261 0.00471
V11 -0.00112 0.00000 0.00307
V12 0.00228 -0.00080 0.00492
Ag1 0.00004 -0.00018 -0.00059
Ag2 -0.00078 -0.00096 -0.00038
Ag3 0.00073 -0.00063 -0.00017
Ag4 -0.00045 -0.00078 0.00405
Au1 -0.00083 -0.00201 0.00368
Au2 -0.00060 -0.00178 -0.00084
Au3 0.00032 0.00128 0.00147
Au4 0.00020 -0.00007 -0.00012
Tl1 0.00005 -0.00008 -0.00057
Tl2 0.00045 0.00042 -0.00148

K1 moved by 0.00369 0.00548 -0.01347; energy -164522.870730
O1 -0.00024 0.00194 -0.00374
O2 0.00117 0.00035 -0.00521
O3 -0.00042 0.00166 0.00061
O4 -0.00071 0.00680 -0.00069
O5 0.00015 -0.00077 0.00185
O6 -0.00403 0.00115 -0.00317
O7 -0.00165 0.00159 -0.00329
O8 -0.00035 0.00602 -0.00599
O9 0.00056 -0.00105 0.00075
O10 -0.00101 0.00294 0.00139
O11 0.00222 -0.00362 -0.00064
O12 -0.00008 -0.00171 -0.00095
O13 0.00008 0.00006 0.00307
O14 -0.00250 0.00371 -0.00811
O15 0.00105 -0.00355 -0.00147
O16 -0.00131 0.00083 -0.00318
O17 -0.00027 0.00110 -0.00470
O18 0.00452 0.00244 -0.00163
O19 -0.00094 -0.00006 0.00066
O20 0.00041 0.00129 -0.00335
O21 0.00090 0.00141 -0.00387
O22 0.00006 -0.00203 -0.00171
O23 -0.00041 0.00004 -0.00011
O24 -0.00014 0.00251 0.00167
O25 0.00075 -0.00013 0.00122
O26 0.00032 -0.00119 0.00074
O27 0.00001 -0.00095 0.00015
O28 -0.00061 -0.00038 0.00078
O29 0.00002 -0.00094 0.00147
O30 -0.00051 -0.00059 0.00087
O31 -0.00063 -0.00052 0.00235
O32 0.00059 0.00050 0.00222
O33 0.00062 -0.00106 0.00304
O34 0.00041 0.00029 0.00043
O35 0.00054 -0.00086 0.00009
O36 0.00028 -0.00069 -0.00022
K1 0.00310 -0.02646 0.05043
K2 0.00110 0.00248 -0.00638
V1 -0.00705 -0.00638 -0.00504
V2 0.00872 -0.00564 0.00198
V3 0.00697 0.00206 0.00619
V4 -0.00940 0.00617 -0.00129
V5 0.00384 0.00261 0.00426
V6 -0.01066 0.00747 -0.00035
V7 -0.00719 -0.00282 -0.00328
V8 0.00921 -0.00164 0.00075
V9 -0.00031 -0.00010 -0.00296
V10 0.00010 0.00303 -0.00200
V11 -0.00128 0.00126 -0.00203
V12 0.00047 0.00115 -0.00357
Ag1 0.00004 -0.00072 0.00009
Ag2 -0.00064 -0.00011 0.00021
Ag3 0.00066 -0.00116 -0.00147
Ag4 0.00031 -0.00042 -0.00396
Au1 0.00284 0.00329 -0.00379
Au2 0.00151 0.00192 0.00058
Au3 -0.00167 -0.00236 -0.00052
Au4 0.00004 -0.00019 -0.00026
Tl1 0.00030 0.00054 -0.00020
Tl2 0.00014 -0.00049 0.00128

K2 moved by 0.01500 0.00000 0.00000; energy -164522.870757
O1 -0.00022 0.00073 -0.00044
O2 0.00028 -0.00003 -0.00057
O3 -0.00011 -0.00096 0.00014
O4 -0.00004 0.00004 0.00124
O5 -0.00044 0.00019 -0.00126
O6 -0.00028 0.00075 -0.00053
O7 -0.00190 0.00109 -0.00119
O8 0.00302 0.00286 0.00185
O9 0.00006 0.00031 -0.00219
O10 -0.00031 0.00139 0.00115
O11 0.00130 -0.00251 -0.00055
O12 -0.00010 -0.00030 0.00003
O13 -0.00141 0.00178 0.00030
O14 -0.00013 -0.00136 -0.00521
O15 0.00081 -0.00315 -0.00129
O16 0.00289 0.00070 0.00048
O17 -0.00237 -0.00122 0.00137
O18 -0.00130 0.00072 -0.00013
O19 -0.00455 0.00126 -0.00088
O20 0.00373 -0.00040 0.00495
O21 -0.00130 -0.00046 0.00176
O22 -0.00153 0.00250 0.00012
O23 0.00004 -0.00031 -0.00023
O24 -0.00026 -0.00168 0.00035
O25 -0.00135 0.00025 -0.00007
O26 0.00575 -0.00611 0.00718
O27 0.00004 -0.00295 -0.00108
O28 0.00043 0.00042 0.00009
O29 -0.00452 0.00223 -0.00078
O30 0.00046 -0.00004 0.00032
O31 -0.00265 0.00040 0.00117
O32 0.00114 0.00033 -0.00233
O33 -0.00270 0.00022 0.00003
O34 0.00014 0.00049 -0.00002
O35 -0.00045 0.00056 0.00076
O36 0.00054 -0.00204 -0.00198
K1 -0.00152 0.00005 -0.00282
K2 -0.04953 0.01096 -0.00824
V1 0.00001 -0.00265 -0.00179
V2 -0.00055 -0.00075 0.00054
V3 -0.00021 0.00044 0.00096
V4 -0.00130 0.00199 -0.00012
V5 0.00428 0.00168 0.00449
V6 0.00918 -0.00328 -0.00570
V7 0.01419 0.00543 0.00157
V8 0.00219 -0.00740 0.00575
V9 0.01119 0.00356 0.00194
V10 0.00328 -0.00553 0.00531
V11 0.00680 0.00213 0.00675
V12 0.01181 -0.00334 -0.00854
Ag1 0.00048 -0.00009 -0.00027
Ag2 -0.00055 -0.00021 0.00027
Ag3 0.00088 -0.00034 -0.00053
Ag4 -0.00036 0.00052 -0.00131
Au1 -0.00025 0.00102 -0.00020
Au2 0.00033 -0.00015 -0.00018
Au3 -0.00122 -0.00044 0.00028
Au4 -0.00076 -0.00065 -0.00034
Tl1 -0.00092 0.00143 -0.00005
Tl2 -0.00016 -0.00009 -0.00035

K2 moved by -0.01500 0.00000 0.00000; energy -164522.870775
O1 0.00045 -0.00025 0.00210
O2 0.00006 -0.00005 -0.00070
O3 -0.00012 -0.00031 0.00035
O4 -0.00013 0.00002 0.00108
O5 0.00015 -0.00101 0.00110
O6 -0.00042 0.00044 -0.00061
O7 -0.00079 -0.00075 0.00183
O8 0.00329 0.00290 0.00164
O9 0.00093 -0.00162 0.00200
O10 -0.00058 0.00095 0.00118
O11 0.00153 -0.00234 -0.00009
O12 0.00003 -0.00032 0.00002
O13 0.00206 -0.00011 -0.00004
O14 -0.00165 -0.00049 0.00407
O15 0.00030 0.00038 0.00054
O16 -0.00248 -0.00024 -0.00014
O17 0.00111 -0.00044 -0.00046
O18 0.00109 -0.00054 -0.00019
O19 0.00196 0.00032 -0.00077
O20 0.00175 0.00447 -0.00341
O21 0.00319 -0.00025 -0.00088
O22 0.00013 -0.00094 -0.00146
O23 0.00104 -0.00201 0.00006
O24 0.00024 0.00243 0.00114
O25 0.00277 0.00120 -0.00109
O26 -0.00560 0.00341 -0.00745
O27 0.00013 0.00068 0.00043
O28 -0.00365 -0.00005 -0.00108
O29 0.00447 -0.00198 -0.00030
O30 -0.00172 -0.00025 0.00023
O31 0.00142 0.00042 -0.00138
O32 -0.00051 0.00069 0.00501
O33 0.00362 -0.00061 0.00083
O34 0.00070 -0.00178 -0.00057
O35 0.00144 -0.00201 -0.00102
O36 0.00040 0.00077 0.00059
K1 0.00034 -0.00130 0.00094
K2 0.04840 -0.01110 0.00764
V1 -0.00044 -0.00283 -0.00254
V2 -0.00103 -0.00034 0.00036
V3 -0.00051 0.00084 0.00031
V4 -0.00189 0.00237 -0.00112
V5 -0.00960 -0.00273 -0.00575
V6 -0.00858 0.00469 0.00521
V7 -0.01236 -0.00371 -0.00148
V8 -0.00275 0.01066 -0.00610
V9 -0.01155 -0.00566 -0.00170
V10 -0.00350 0.01111 -0.00256
V11 -0.00919 -0.00091 -0.00566
V12 -0.00912 0.00378 0.01008
Ag1 -0.00040 -0.00081 -0.00024
Ag2 -0.00086 -0.00086 -0.00044
Ag3 0.00051 -0.00145 -0.00111
Ag4 0.00024 -0.00171 0.00148
Au1 0.00221 0.00019 0.00014
Au2 0.00059 0.00029 -0.00007
Au3 -0.00014 -0.00066 0.00066
Au4 0.00099 0.00037 -0.00005
Tl1 0.00129 -0.00095 -0.00072
Tl2 0.00074 0.00000 0.00014

K2 moved by -0.00056 0.01499 0.00001; energy -164522.870823
O1 0.00044 -0.00049 0.00369
O2 0.00037 0.00020 0.00007
O3 0.00004 -0.00098 0.00037
O4 -0.00008 -0.00029 0.00128
O5 -0.00013 -0.00130 0.00260
O6 -0.00033 0.00054 -0.00020
O7 -0.00135 0.00021 0.00118
O8 0.00359 0.00326 0.00243
O9 0.00054 -0.00068 0.00096
O10 -0.00038 -0.00012 0.00076
O11 0.00155 -0.00330 -0.00095
O12 0.00015 -0.00050 0.00025
O13 0.00323 0.00274 -0.00212
O14 -0.00082 0.00107 -0.00108
O15 0.00035 -0.00040 -0.00041
O16 0.00232 0.00547 -0.00226
O17 0.00033 0.00009 -0.00040
O18 0.00194 0.00132 0.00028
O19 -0.00094 0.00257 -0.00217
O20 0.00411 0.00451 0.00111
O21 0.00159 -0.00019 0.00203
O22 -0.00032 -0.00069 -0.00157
O23 0.00157 -0.00469 -0.00017
O24 0.00006 -0.00007 0.00070
O25 0.00196 0.00169 -0.00130
O26 -0.00150 0.00236 -0.00238
O27 0.00027 -0.00205 -0.00060
O28 -0.00251 0.00175 -0.00079
O29 0.00296 -0.00001 -0.00160
O30 0.00364 0.00712 -0.00062
O31 -0.00023 0.00040 0.00142
O32 0.00148 0.00300 0.00004
O33 0.00099 0.00138 -0.00088
O34 0.00138 -0.00488 -0.00150
O35 0.00088 -0.00138 -0.00089
O36 -0.00013 0.00094 -0.00075
K1 0.00009 -0.00098 -0.00368
K2 0.01234 -0.04080 0.01558
V1 -0.00071 -0.00243 -0.00391
V2 -0.00080 0.00070 -0.00026
V3 -0.00108 0.00083 -0.00134
V4 -0.00174 0.00326 -0.00156
V5 -0.00472 -0.00319 -0.00089
V6 -0.00578 -0.00008 0.00371
V7 0.00182 -0.00043 -0.00014
V8 -0.01360 0.00953 -0.00780
V9 0.00196 -0.00111 0.00086
V10 -0.01383 0.01246 -0.00536
V11 -0.00376 -0.00300 -0.00083
V12 -0.00425 -0.00218 0.00702
Ag1 -0.00010 0.00027 -0.00024
Ag2 -0.00070 -0.00047 0.00012
Ag3 0.00061 -0.00047 -0.00056
Ag4 0.00117 0.00031 -0.00221
Au1 0.00177 -0.00026 0.00009
Au2 0.00074 0.00052 -0.00003
Au3 0.00110 0.00266 0.00197
Au4 0.00049 0.00102 0.00068
Tl1 0.00167 0.00487 0.00170
Tl2 0.00029 0.00039 0.00055

K2 moved by 0.00056 -0.01499 -0.00001; energy -164522.870824
O1 -0.00019 0.00096 -0.00201
O2 -0.00003 -0.00027 -0.00135
O3 -0.00027 -0.00029 0.00011
O4 -0.00009 0.00035 0.00105
O5 -0.00017 0.00049 -0.00278
O6 -0.00038 0.00065 -0.00095
O7 -0.00134 0.00013 -0.00056
O8 0.00272 0.00250 0.00106
O9 0.00045 -0.00063 -0.00112
O10 -0.00052 0.00246 0.00157
O11 0.00128 -0.00153 0.00033
O12 -0.00022 -0.00011 -0.00020
O13 -0.00232 -0.00110 0.00232
O14 -0.00150 -0.00308 0.00028
O15 0.00078 -0.00239 -0.00034
O16 -0.00194 -0.00433 0.00229
O17 -0.00159 -0.00175 0.00129
O18 -0.00216 -0.00116 -0.00065
O19 -0.00167 -0.00100 0.00051
O20 0.00155 -0.00051 0.00079
O21 0.00033 -0.00049 -0.00118
O22 -0.00108 0.00223 0.00023
O23 -0.00047 0.00237 0.00000
O24 -0.00009 0.00087 0.00080
O25 -0.00054 -0.00024 0.00016
O26 0.00129 -0.00485 0.00156
O27 -0.00008 -0.00026 -0.00007
O28 -0.00068 -0.00138 -0.00017
O29 -0.00306 0.00019 0.00055
O30 -0.00481 -0.00827 0.00146
O31 -0.00103 0.00040 -0.00161
O32 -0.00047 -0.00178 0.00242
O33 -0.00006 -0.00177 0.00176
O34 -0.00055 0.00359 0.00091
O35 0.00011 -0.00006 0.00064
O36 0.00107 -0.00221 -0.00062
K1 -0.00125 -0.00028 0.00179
K2 -0.01337 0.04089 -0.01595
V1 0.00029 -0.00304 -0.00041
V2 -0.00077 -0.00179 0.00119
V3 0.00036 0.00044 0.00261
V4 -0.00146 0.00110 0.00028
V5 -0.00055 0.00216 -0.00029
V6 0.00635 0.00159 -0.00410
V7 -0.00015 0.00204 0.00023
V8 0.01275 -0.00628 0.00739
V9 -0.00221 -0.00090 -0.00061
V10 0.01388 -0.00690 0.00818
V11 0.00130 0.00424 0.00182
V12 0.00703 0.00247 -0.00564
Ag1 0.00018 -0.00117 -0.00026
Ag2 -0.00072 -0.00060 -0.00029
Ag3 0.00078 -0.00133 -0.00108
Ag4 -0.00132 -0.00151 0.00241
Au1 0.00019 0.00146 -0.00016
Au2 0.00018 -0.00039 -0.00023
Au3 -0.00244 -0.00371 -0.00102
Au4 -0.00026 -0.00129 -0.00106
Tl1 -0.00135 -0.00446 -0.00251
Tl2 0.00029 -0.00047 -0.00076

K2 moved by -0.00369 -0.00548 0.01347; energy -164522.870749
O1 -0.00015 0.00142 -0.00154
O2 -0.00043 0.00014 -0.00225
O3 -0.00012 -0.00054 -0.00006
O4 -0.00025 0.00062 0.00043
O5 -0.00008 0.00042 -0.00160
O6 -0.00050 0.00075 -0.00127
O7 -0.00148 0.00116 -0.00217
O8 0.00276 0.00297 0.00076
O9 0.00041 0.00010 -0.00217
O10 -0.00051 0.00055 0.00066
O11 0.00149 -0.00251 -0.00054
O12 -0.00003 -0.00045 -0.00056
O13 -0.00037 -0.00161 0.00659
O14 -0.00096 -0.00107 0.00451
O15 0.00110 -0.00377 -0.00131
O16 -0.00223 -0.00229 0.00266
O17 -0.00064 -0.00039 -0.00193
O18 0.00442 -0.00132 0.00151
O19 -0.00115 -0.00084 0.00279
O20 0.00207 -0.00156 0.00614
O21 0.00072 0.00054 -0.00148
O22 0.00001 -0.00144 -0.00120
O23 -0.00052 0.00016 0.00017
O24 -0.00023 0.00234 0.00182
O25 0.00055 0.00080 -0.00188
O26 0.00507 -0.00604 0.00591
O27 -0.00037 0.00069 0.00090
O28 -0.00099 -0.00044 0.00203
O29 0.00027 -0.00152 0.00351
O30 -0.00386 -0.00425 0.00151
O31 -0.00072 0.00098 -0.00118
O32 0.00032 0.00022 0.00568
O33 0.00075 -0.00148 0.00379
O34 -0.00031 0.00210 0.00075
O35 0.00116 -0.00180 -0.00023
O36 0.00052 -0.00236 -0.00117
K1 -0.00216 -0.00314 0.00529
K2 0.00031 0.02589 -0.04636
V1 -0.00032 -0.00350 0.00029
V2 -0.00071 -0.00104 0.00366
V3 0.00069 -0.00026 0.00414
V4 -0.00144 0.00120 0.00237
V5 0.00448 0.00343 0.00285
V6 -0.00931 0.00569 -0.00086
V7 -0.00644 -0.00221 -0.00427
V8 0.01046 -0.00328 0.00057
V9 -0.00664 -0.00338 -0.00516
V10 0.00975 -0.00328 0.00145
V11 0.00444 0.00339 0.00300
V12 -0.00806 0.00490 -0.00183
Ag1 0.00002 -0.00088 -0.00031
Ag2 -0.00061 -0.00015 0.00047
Ag3 0.00078 -0.00076 -0.00125
Ag4 -0.00144 -0.00276 0.00256
Au1 0.00032 -0.00003 0.00424
Au2 0.00054 0.00040 0.00007
Au3 -0.00190 -0.00263 -0.00052
Au4 0.00101 0.00168 0.00056
Tl1 0.00034 0.00001 -0.00163
Tl2 0.00020 0.00045 0.00107

K2 moved by 0.00369 0.00548 -0.01347; energy -164522.870749
O1 0.00039 -0.00094 0.00319
O2 0.00075 -0.00022 0.00096
O3 -0.00011 -0.00072 0.00056
O4 0.00009 -0.00058 0.00190
O5 -0.00021 -0.00124 0.00145
O6 -0.00022 0.00045 0.00012
O7 -0.00121 -0.00082 0.00281
O8 0.00357 0.00279 0.00274
O9 0.00058 -0.00141 0.00201
O10 -0.00038 0.00180 0.00168
O11 0.00134 -0.00234 -0.00010
O12 -0.00004 -0.00017 0.00061
O13 0.00130 0.00317 -0.00632
O14 -0.00104 -0.00087 -0.00548
O15 0.00002 0.00101 0.00056
O16 0.00264 0.00309 -0.00244
O17 -0.00061 -0.00126 0.00283
O18 -0.00465 0.00146 -0.00194
O19 -0.00147 0.00242 -0.00447
O20 0.00328 0.00564 -0.00464
O21 0.00119 -0.00123 0.00233
O22 -0.00141 0.00299 -0.00015
O23 0.00160 -0.00248 -0.00035
O24 0.00021 -0.00157 -0.00034
O25 0.00086 0.00065 0.00075
O26 -0.00490 0.00341 -0.00647
O27 0.00054 -0.00298 -0.00156
O28 -0.00226 0.00088 -0.00280
O29 -0.00029 0.00172 -0.00460
O30 0.00262 0.00366 -0.00090
O31 -0.00052 -0.00018 0.00099
O32 0.00047 0.00089 -0.00312
O33 0.00018 0.00109 -0.00291
O34 0.00115 -0.00339 -0.00134
O35 -0.00017 0.00035 -0.00001
O36 0.00041 0.00108 -0.00019
K1 0.00103 0.00194 -0.00731
K2 -0.00150 -0.02603 0.04604
V1 -0.00012 -0.00198 -0.00464
V2 -0.00084 -0.00006 -0.00276
V3 -0.00138 0.00155 -0.00285
V4 -0.00177 0.00317 -0.00364
V5 -0.00982 -0.00451 -0.00404
V6 0.00994 -0.00425 0.00053
V7 0.00819 0.00387 0.00442
V8 -0.01114 0.00646 -0.00080
V9 0.00633 0.00132 0.00536
V10 -0.00986 0.00895 0.00122
V11 -0.00687 -0.00214 -0.00202
V12 0.01077 -0.00451 0.00312
Ag1 0.00007 -0.00002 -0.00019
Ag2 -0.00080 -0.00092 -0.00065
Ag3 0.00061 -0.00103 -0.00039
Ag4 0.00128 0.00152 -0.00236
Au1 0.00161 0.00124 -0.00418
Au2 0.00038 -0.00026 -0.00033
Au3 0.00056 0.00156 0.00147
Au4 -0.00077 -0.00195 -0.00094
Tl1 0.00002 0.00049 0.00086
Tl2 0.00038 -0.00055 -0.00129

V1 moved by 0.01500 0.00000 0.00000; energy -164522.866477
O1 0.00881 0.00071 -0.00699
O2 -0.00332 0.00426 0.00084
O3 0.10336 -0.12840 -0.01943
O4 -0.00270 -0.00574 -0.00123
O5 -0.00363 -0.00979 -0.01128
O6 -0.02232 0.00502 -0.00209
O7 0.05934 0.00314 -0.03717
O8 0.34590 0.11895 0.15134
O9 0.01628 0.00346 0.00188
O10 0.00014 -0.00834 -0.00032
O11 0.00611 -0.01002 -0.00229
O12 -0.00002 0.00351 0.00089
O13 0.00066 0.00054 0.00363
O14 -0.00227 0.00004 -0.00081
O15 0.00404 -0.00865 -0.00114
O16 -0.00094 -0.00021 -0.00095
O17 -0.00387 -0.00301 0.00881
O18 -0.00265 0.00101 -0.00100
O19 -0.00618 -0.00109 0.00777
O20 0.01157 0.00682 0.00433
O21 0.00003 0.00197 0.00446
O22 -0.00140 -0.00098 -0.00104
O23 0.00051 -0.00176 -0.00048
O24 0.00052 0.00029 0.00142
O25 0.00385 -0.00807 0.00628
O26 0.00408 0.00280 -0.00002
O27 0.00011 -0.00082 0.00158
O28 -0.00340 -0.00142 -0.00033
O29 0.00635 0.00239 0.00010
O30 -0.00355 0.00036 -0.00532
O31 0.03438 -0.00751 0.02042
O32 0.00182 0.00198 0.00456
O33 0.00210 -0.00070 0.00287
O34 0.00359 -0.00791 -0.00576
O35 -0.00031 -0.00048 0.00062
O36 0.00069 0.00003 -0.00049
K1 0.00694 -0.00180 0.00828
K2 -0.00037 -0.00055 -0.00043
V1 -0.62384 0.00414 -0.09228
V2 0.05627 0.02606 -0.03131
V3 0.00099 -0.01844 -0.01027
V4 -0.02125 0.04176 0.01195
V5 -0.00767 0.01114 -0.02809
V6 0.00562 0.00331 -0.00216
V7 0.00116 0.00094 -0.00328
V8 -0.00022 -0.00133 0.00291
V9 0.00567 0.00306 -0.01723
V10 -0.00867 -0.01157 0.05781
V11 -0.00950 -0.00451 0.00217
V12 0.00454 0.00278 -0.00737
Ag1 -0.00080 -0.00048 -0.00055
Ag2 -0.00124 0.00054 0.00018
Ag3 -0.00536 -0.00316 -0.00350
Ag4 0.02572 -0.00146 -0.01771
Au1 0.00350 -0.00006 -0.00027
Au2 0.00251 0.00156 0.00066
Au3 0.00020 0.00095 0.00111
Au4 0.00091 0.00202 0.00101
Tl1 0.00095 0.00151 0.00031
Tl2 0.00624 -0.00873 0.00443

V1 moved by -0.01500 0.00000 0.00000; energy -164522.866578
O1 -0.00862 -0.00033 0.00860
O2 0.00368 -0.00446 -0.00221
O3 -0.10382 0.12450 0.02022
O4 0.00253 0.00578 0.00355
O5 0.00004 0.00884 0.01042
O6 0.02153 -0.00380 0.00091
O7 -0.06296 -0.00308 0.04092
O8 -0.31578 -0.10011 -0.13392
O9 -0.01531 -0.00514 -0.00203
O10 -0.00110 0.01093 0.00267
O11 -0.00341 0.00529 0.00167
O12 -0.00003 -0.00419 -0.00086
O13 0.00029 0.00103 -0.00343
O14 -0.00012 -0.00205 -0.00002
O15 -0.00296 0.00590 0.00038
O16 0.00142 0.00070 0.00128
O17 0.00269 0.00145 -0.00811
O18 0.00238 -0.00078 0.00073
O19 0.00361 0.00276 -0.00965
O20 -0.00586 -0.00273 -0.00258
O21 0.00187 -0.00263 -0.00367
O22 0.00002 0.00256 -0.00031
O23 0.00058 -0.00058 0.00030
O24 -0.00056 0.00048 0.00006
O25 -0.00247 0.00948 -0.00741
O26 -0.00439 -0.00542 -0.00077
O27 0.00010 -0.00160 -0.00234
O28 0.00032 0.00176 -0.00067
O29 -0.00655 -0.00220 -0.00127
O30 0.00206 -0.00065 0.00591
O31 -0.03499 0.00859 -0.02080
O32 -0.00041 -0.00063 -0.00204
O33 -0.00121 0.00042 -0.00203
O34 -0.00287 0.00673 0.00530
O35 0.00134 -0.00102 -0.00088
O36 0.00024 -0.00133 -0.00086
K1 -0.00805 0.00058 -0.01010
K2 -0.00082 0.00043 0.00006
V1 0.60439 -0.01940 0.07121
V2 -0.05873 -0.02785 0.03276
V3 -0.00168 0.01998 0.01192
V4 0.01834 -0.03750 -0.01320
V5 0.00212 -0.01243 0.02732
V6 -0.00507 -0.00192 0.00192
V7 0.00057 0.00069 0.00347
V8 -0.00045 0.00449 -0.00314
V9 -0.00650 -0.00525 0.01812
V10 0.00910 0.01740 -0.05614
V11 0.00735 0.00570 -0.00137
V12 -0.00185 -0.00244 0.00873
Ag1 0.00089 -0.00039 0.00008
Ag2 -0.00015 -0.00160 -0.00035
Ag3 0.00699 0.00163 0.00204
Ag4 -0.02585 0.00028 0.01769
Au1 -0.00160 0.00129 0.00023
Au2 -0.00159 -0.00143 -0.00091
Au3 -0.00154 -0.00204 -0.00016
Au4 -0.00068 -0.00231 -0.00140
Tl1 -0.00062 -0.00103 -0.00109
Tl2 -0.00585 0.00868 -0.00477

V1 moved by -0.00056 0.01499 0.00001; energy -164522.866014
O1 0.00199 0.00213 -0.00841
O2 0.00209 0.00468 -0.00089
O3 -0.11663 0.40886 0.09030
O4 -0.00658 -0.00222 -0.00220
O5 -0.02633 0.02049 -0.01300
O6 -0.00886 0.00489 -0.00170
O7 -0.01086 0.03224 0.01035
O8 0.11124 0.11257 0.06507
O9 0.01679 -0.03231 -0.01440
O10 -0.00635 0.00188 0.00377
O11 0.00189 -0.01178 -0.00252
O12 0.00288 -0.00230 -0.00319
O13 0.00082 0.00046 -0.00027
O14 -0.00219 -0.00106 -0.00058
O15 -0.00131 -0.00102 0.00431
O16 -0.00154 -0.00008 -0.00101
O17 -0.00264 -0.00235 0.00569
O18 0.00171 0.00074 0.00186
O19 -0.00122 -0.00487 0.01042
O20 0.00598 0.00497 0.00366
O21 -0.00033 0.00478 -0.00150
O22 -0.00036 0.00042 0.00019
O23 0.00051 -0.00214 -0.00150
O24 -0.00008 -0.00310 -0.00037
O25 -0.00358 -0.00785 0.00517
O26 0.00428 -0.00087 0.00226
O27 -0.00365 0.00507 0.00487
O28 -0.00250 -0.00242 -0.00051
O29 0.00561 0.00006 0.00646
O30 0.00117 -0.00087 -0.00185
O31 0.00162 0.05523 -0.03305
O32 -0.00388 -0.00325 0.00403
O33 -0.00222 -0.00417 0.00603
O34 -0.00247 0.00544 -0.00360
O35 0.00502 -0.01269 -0.00316
O36 0.00346 -0.01502 -0.00202
K1 0.00180 -0.00279 0.00258
K2 -0.00052 0.00026 -0.00089
V1 0.02614 -0.67273 -0.08500
V2 0.02529 -0.00495 -0.00923
V3 -0.01820 -0.01432 0.03092
V4 0.01080 0.03278 0.01870
V5 0.00112 0.00293 -0.02544
V6 -0.00035 0.00252 -0.00695
V7 0.00010 0.00555 -0.00021
V8 0.00021 -0.00087 0.00620
V9 0.01109 0.01108 -0.03695
V10 -0.02168 -0.01676 0.00958
V11 -0.00864 0.04217 -0.02462
V12 0.00306 0.01568 -0.00225
Ag1 -0.00079 -0.00088 0.00140
Ag2 -0.00071 0.00357 -0.00078
Ag3 0.01406 0.02360 0.01441
Ag4 0.00856 -0.00691 -0.00548
Au1 0.00019 0.00137 -0.00022
Au2 0.00146 0.00127 0.00088
Au3 0.00059 0.00071 0.00143
Au4 0.00134 0.00309 0.00066
Tl1 0.00167 0.00101 -0.00094
Tl2 -0.02003 0.01808 -0.01655

V1 moved by 0.00056 -0.01499 -0.00001; energy -164522.865894
O1 -0.00174 -0.00158 0.00994
O2 -0.00169 -0.00467 -0.00039
O3 0.12918 -0.44685 -0.09978
O4 0.00630 0.00227 0.00446
O5 0.02615 -0.02203 0.01255
O6 0.00814 -0.00373 0.00060
O7 0.00823 -0.03284 -0.00925
O8 -0.10085 -0.10852 -0.06049
O9 -0.01556 0.03070 0.01389
O10 0.00558 0.00031 -0.00148
O11 0.00089 0.00693 0.00185
O12 -0.00291 0.00175 0.00321
O13 0.00009 0.00110 0.00060
O14 -0.00014 -0.00091 -0.00018
O15 0.00254 -0.00200 -0.00520
O16 0.00198 0.00058 0.00135
O17 0.00121 0.00057 -0.00460
O18 -0.00206 -0.00056 -0.00219
O19 -0.00148 0.00645 -0.01196
O20 -0.00025 -0.00086 -0.00169
O21 0.00218 -0.00538 0.00237
O22 -0.00103 0.00108 -0.00155
O23 0.00056 -0.00017 0.00133
O24 0.00004 0.00391 0.00192
O25 0.00492 0.00924 -0.00630
O26 -0.00440 -0.00160 -0.00301
O27 0.00382 -0.00750 -0.00548
O28 -0.00069 0.00277 -0.00053
O29 -0.00563 0.00018 -0.00755
O30 -0.00256 0.00059 0.00237
O31 -0.00246 -0.05395 0.03013
O32 0.00502 0.00461 -0.00155
O33 0.00308 0.00372 -0.00500
O34 0.00339 -0.00682 0.00301
O35 -0.00412 0.01140 0.00295
O36 -0.00251 0.01375 0.00068
K1 -0.00297 0.00152 -0.00450
K2 -0.00069 -0.00039 0.00049
V1 -0.04391 0.70699 0.09256
V2 -0.02669 0.00419 0.01019
V3 0.01721 0.01509 -0.02917
V4 -0.01362 -0.02828 -0.01960
V5 -0.00662 -0.00353 0.02375
V6 0.00103 -0.00096 0.00650
V7 0.00162 -0.00398 0.00016
V8 -0.00080 0.00393 -0.00649
V9 -0.01143 -0.01299 0.03678
V10 0.02145 0.02230 -0.00665
V11 0.00609 -0.04036 0.02508
V12 -0.00012 -0.01544 0.00344
Ag1 0.00088 -0.00001 -0.00191
Ag2 -0.00071 -0.00461 0.00064
Ag3 -0.01287 -0.02576 -0.01634
Ag4 -0.00879 0.00563 0.00574
Au1 0.00175 -0.00017 0.00021
Au2 -0.00055 -0.00109 -0.00115
Au3 -0.00195 -0.00181 -0.00048
Au4 -0.00113 -0.00336 -0.00103
Tl1 -0.00132 -0.00050 0.00018
Tl2 0.02087 -0.01831 0.01657

V1 moved by -0.00369 -0.00548 0.01347; energy -164522.868377
O1 -0.00301 -0.00569 0.00109
O2 0.00474 -0.00593 0.00241
O3 0.00095 -0.04315 0.03126
O4 0.00015 -0.00077 0.00176
O5 -0.00685 -0.01311 0.02956
O6 0.01047 -0.00429 0.00277
O7 -0.02961 -0.01460 0.07129
O8 -0.00166 -0.01159 0.02682
O9 -0.00469 -0.00531 0.01812
O10 0.00035 0.00497 0.00349
O11 0.00048 -0.00094 0.00021
O12 0.00029 -0.00768 -0.00177
O13 0.00181 0.00296 -0.00488
O14 -0.00145 -0.00060 -0.00226
O15 -0.00247 0.01207 -0.00358
O16 -0.00128 -0.00082 -0.00113
O17 0.01232 0.00768 -0.00991
O18 -0.00152 0.00134 -0.00241
O19 0.00681 0.01435 -0.03139
O20 -0.00342 -0.00203 -0.00934
O21 0.00592 -0.00350 -0.01010
O22 0.00005 0.00109 -0.00309
O23 0.00216 -0.00401 -0.00137
O24 0.00070 0.00011 -0.00103
O25 0.00315 0.00416 0.00627
O26 -0.00500 0.00616 0.00223
O27 0.00653 -0.01023 -0.01123
O28 -0.00004 0.00191 0.00023
O29 -0.00714 0.00436 -0.02043
O30 -0.01008 0.00290 -0.00033
O31 -0.01417 -0.04134 0.07717
O32 0.01111 0.00962 -0.00084
O33 0.00066 0.00922 -0.00519
O34 -0.00160 -0.00723 -0.00141
O35 -0.00005 0.00213 0.00115
O36 -0.00111 0.00801 0.00294
K1 0.00153 0.00075 -0.00032
K2 -0.00035 -0.00161 0.00206
V1 0.07857 0.16040 -0.32072
V2 -0.05226 -0.00388 -0.02568
V3 -0.00790 0.03923 0.00681
V4 0.00024 0.00470 -0.01246
V5 -0.01498 -0.03423 0.07655
V6 -0.00263 -0.00700 0.01951
V7 -0.00132 -0.00255 0.01070
V8 -0.00122 0.00749 0.00861
V9 -0.02976 -0.03107 0.08666
V10 0.05473 0.01116 0.00961
V11 0.00582 -0.03614 -0.01567
V12 -0.00177 -0.00947 0.00131
Ag1 0.00023 0.00184 0.00214
Ag2 -0.00128 -0.00308 -0.00095
Ag3 0.00015 -0.00176 -0.00328
Ag4 -0.00739 0.00017 -0.00321
Au1 0.00119 0.00102 -0.00240
Au2 0.00059 0.00016 -0.00017
Au3 0.00013 0.00159 0.00133
Au4 -0.00052 -0.00248 -0.00073
Tl1 -0.00062 0.00025 0.00396
Tl2 0.00531 -0.00569 -0.00072

V1 moved by 0.00369 0.00548 -0.01347; energy -164522.868377
O1 0.00308 0.00617 0.00069
O2 -0.00428 0.00575 -0.00367
O3 -0.00241 0.04425 -0.03123
O4 -0.00032 0.00086 0.00056
O5 0.00802 0.01244 -0.02941
O6 -0.01085 0.00540 -0.00387
O7 0.02109 0.01336 -0.06109
O8 0.00501 0.01654 -0.02495
O9 0.00563 0.00354 -0.01855
O10 -0.00127 -0.00256 -0.00109
O11 0.00227 -0.00386 -0.00083
O12 -0.00034 0.00704 0.00180
O13 -0.00089 -0.00142 0.00506
O14 -0.00092 -0.00145 0.00145
O15 0.00355 -0.01483 0.00281
O16 0.00174 0.00130 0.00147
O17 -0.01343 -0.00929 0.01079
O18 0.00128 -0.00114 0.00216
O19 -0.00932 -0.01283 0.02964
O20 0.00904 0.00606 0.01117
O21 -0.00400 0.00275 0.01086
O22 -0.00144 0.00052 0.00177
O23 -0.00108 0.00170 0.00120
O24 -0.00072 0.00060 0.00248
O25 -0.00185 -0.00261 -0.00756
O26 0.00489 -0.00887 -0.00312
O27 -0.00639 0.00780 0.01055
O28 -0.00309 -0.00156 -0.00126
O29 0.00720 -0.00420 0.01962
O30 0.00880 -0.00326 0.00097
O31 0.01322 0.04908 -0.09044
O32 -0.01009 -0.00831 0.00318
O33 0.00021 -0.00974 0.00609
O34 0.00242 0.00612 0.00082
O35 0.00110 -0.00369 -0.00144
O36 0.00207 -0.00942 -0.00433
K1 -0.00279 -0.00198 -0.00169
K2 -0.00084 0.00150 -0.00242
V1 -0.06894 -0.17284 0.32229
V2 0.04963 0.00240 0.02633
V3 0.00705 -0.03748 -0.00527
V4 -0.00316 -0.00080 0.01111
V5 0.00927 0.03282 -0.07671
V6 0.00317 0.00845 -0.01997
V7 0.00304 0.00431 -0.01054
V8 0.00062 -0.00428 -0.00892
V9 0.02989 0.02967 -0.08752
V10 -0.05571 -0.00575 -0.00743
V11 -0.00826 0.03813 0.01689
V12 0.00455 0.00991 0.00019
Ag1 -0.00013 -0.00274 -0.00263
Ag2 -0.00012 0.00202 0.00077
Ag3 0.00141 0.00023 0.00182
Ag4 0.00698 -0.00147 0.00359
Au1 0.00072 0.00020 0.00235
Au2 0.00031 -0.00005 -0.00009
Au3 -0.00146 -0.00269 -0.00038
Au4 0.00076 0.00220 0.00035
Tl1 0.00097 0.00020 -0.00474
Tl2 -0.00491 0.00579 0.00029

V2 moved by 0.01500 0.00000 0.00000; energy -164522.866232
O1 0.00235 -0.00288 0.00136
O2 0.02751 0.02003 0.01067
O3 -0.00765 0.00247 0.00324
O4 -0.00171 0.00070 0.00019
O5 0.05368 0.02500 -0.03030
O6 0.40891 -0.02510 0.08555
O7 -0.00961 -0.00398 -0.01200
O8 -0.01951 -0.00476 -0.00174
O9 0.00174 -0.00523 -0.00305
O10 0.05326 -0.03271 -0.00872
O11 -0.00033 -0.00577 0.00016
O12 0.00089 -0.00047 0.00057
O13 0.00103 0.00073 -0.00197
O14 0.00145 -0.00038 0.00227
O15 -0.00251 0.00517 -0.00184
O16 0.00079 0.00074 0.00114
O17 0.03939 -0.00673 0.02435
O18 0.00097 -0.00089 0.00249
O19 0.00570 0.00065 -0.00029
O20 -0.00245 0.00136 -0.00438
O21 0.00387 -0.00328 -0.00042
O22 0.00044 -0.00236 -0.00025
O23 0.00094 -0.00206 -0.00055
O24 -0.00029 0.00145 0.00099
O25 -0.00055 0.00006 -0.00123
O26 -0.00125 -0.00589 -0.00018
O27 -0.00073 -0.00056 -0.00091
O28 -0.00210 0.00496 -0.00205
O29 -0.00526 -0.00438 0.00771
O30 0.00928 0.00063 0.00209
O31 -0.00210 -0.00329 0.00743
O32 0.00053 -0.00223 0.00351
O33 -0.00089 -0.00117 0.00081
O34 -0.00115 0.00480 0.00625
O35 -0.00020 -0.00227 -0.00194
O36 0.00052 -0.00053 -0.00102
K1 0.00844 -0.00696 -0.01153
K2 -0.00034 -0.00007 -0.00005
V1 0.05760 0.02563 -0.03175
V2 -0.64631 0.02749 -0.05574
V3 -0.02744 0.01627 0.00110
V4 0.00148 0.00617 0.00149
V5 -0.00847 -0.02177 0.04776
V6 0.00526 0.01227 -0.02267
V7 -0.00162 -0.00057 -0.00174
V8 -0.00158 0.00481 0.00100
V9 0.00582 -0.00116 -0.00035
V10 0.00456 0.01304 -0.03494
V11 0.00185 0.00314 0.00142
V12 0.00247 0.00191 0.00284
Ag1 0.00053 -0.00050 -0.00111
Ag2 -0.00008 -0.00567 0.00174
Ag3 0.00396 -0.00523 -0.00467
Ag4 0.01990 -0.02285 0.01900
Au1 0.00171 -0.00336 0.00306
Au2 0.00037 0.00021 -0.00033
Au3 -0.00165 -0.00198 0.00059
Au4 -0.00192 -0.00615 0.00014
Tl1 0.00062 -0.00040 -0.00022
Tl2 0.01985 0.01387 -0.00299

V2 moved by -0.01500 0.00000 0.00000; energy -164522.866058
O1 -0.00217 0.00333 0.00024
O2 -0.02761 -0.02090 -0.01225
O3 0.00738 -0.00372 -0.00268
O4 0.00150 -0.00067 0.00211
O5 -0.05425 -0.02441 0.02748
O6 -0.44949 0.03071 -0.09761
O7 0.00992 0.00518 0.01348
O8 0.02607 0.01048 0.00521
O9 -0.00078 0.00376 0.00293
O10 -0.05538 0.03504 0.01077
O11 0.00315 0.00093 -0.00080
O12 -0.00096 -0.00024 -0.00055
O13 -0.00008 0.00082 0.00220
O14 -0.00378 -0.00155 -0.00298
O15 0.00367 -0.00789 0.00103
O16 -0.00037 -0.00027 -0.00084
O17 -0.04218 0.00481 -0.02328
O18 -0.00149 0.00111 -0.00288
O19 -0.00824 0.00093 -0.00135
O20 0.00819 0.00274 0.00629
O21 -0.00193 0.00260 0.00112
O22 -0.00181 0.00370 -0.00113
O23 0.00013 -0.00027 0.00037
O24 0.00028 -0.00067 0.00050
O25 0.00195 0.00135 0.00013
O26 0.00105 0.00338 -0.00061
O27 0.00091 -0.00169 0.00029
O28 -0.00112 -0.00469 0.00102
O29 0.00530 0.00459 -0.00858
O30 -0.01091 -0.00096 -0.00146
O31 0.00080 0.00400 -0.00741
O32 0.00058 0.00351 -0.00107
O33 0.00181 0.00077 0.00010
O34 0.00201 -0.00616 -0.00683
O35 0.00118 0.00086 0.00172
O36 0.00045 -0.00081 -0.00036
K1 -0.00970 0.00581 0.00984
K2 -0.00083 -0.00006 -0.00032
V1 -0.05740 -0.03074 0.02727
V2 0.68424 -0.03557 0.06989
V3 0.02701 -0.01476 0.00045
V4 -0.00461 -0.00173 -0.00275
V5 0.00297 0.02048 -0.04862
V6 -0.00430 -0.01032 0.02181
V7 0.00322 0.00218 0.00186
V8 0.00099 -0.00168 -0.00120
V9 -0.00619 -0.00091 0.00038
V10 -0.00445 -0.00722 0.03738
V11 -0.00428 -0.00178 -0.00050
V12 0.00036 -0.00159 -0.00150
Ag1 -0.00047 -0.00039 0.00061
Ag2 -0.00141 0.00467 -0.00195
Ag3 -0.00263 0.00339 0.00300
Ag4 -0.02008 0.02191 -0.01908
Au1 0.00018 0.00456 -0.00319
Au2 0.00057 -0.00003 0.00010
Au3 0.00032 0.00092 0.00037
Au4 0.00232 0.00637 -0.00049
Tl1 -0.00024 0.00087 -0.00055
Tl2 -0.01936 -0.01409 0.00286

V2 moved by -0.00056 0.01499 0.00001; energy -164522.867718
O1 -0.00661 -0.00014 -0.00190
O2 -0.01847 -0.04226 -0.01836
O3 -0.00138 0.01225 0.00064
O4 -0.00086 -0.00129 0.00055
O5 0.01291 0.04232 -0.02721
O6 -0.05557 0.05462 -0.01008
O7 0.01116 0.02972 0.00136
O8 0.00270 -0.00025 0.00023
O9 -0.00619 -0.00693 0.00648
O10 -0.03948 0.24638 0.07092
O11 0.00175 -0.00501 0.00021
O12 -0.00047 -0.01291 -0.00528
O13 0.00031 0.00231 -0.00480
O14 -0.00079 0.00105 0.00129
O15 0.00181 0.00592 0.00558
O16 -0.00098 0.00054 -0.00141
O17 -0.00181 0.02375 0.00066
O18 -0.00212 0.00004 0.00202
O19 0.00081 -0.00123 0.00540
O20 0.00583 0.00595 0.00201
O21 -0.00014 0.00457 -0.00887
O22 -0.00133 -0.00296 0.00290
O23 -0.00041 -0.00062 -0.00086
O24 0.00015 0.00160 0.00073
O25 -0.00189 -0.00205 0.00315
O26 -0.00584 -0.00859 -0.00101
O27 -0.00044 -0.00101 0.00074
O28 -0.00812 -0.00912 -0.00292
O29 -0.00517 -0.00571 0.01382
O30 0.00449 -0.00115 0.00575
O31 -0.00491 -0.00400 0.00528
O32 0.00032 -0.00114 0.00149
O33 -0.00099 -0.00121 -0.00018
O34 -0.00233 0.01120 0.00805
O35 0.00008 -0.00201 -0.00092
O36 0.00570 -0.01346 -0.00383
K1 -0.00499 -0.00106 0.00372
K2 -0.00081 0.00116 -0.00030
V1 0.02466 -0.00742 0.00149
V2 0.05050 -0.44823 -0.00905
V3 0.04693 0.02687 0.03022
V4 0.00168 0.00715 -0.00300
V5 -0.01419 -0.01981 -0.00299
V6 0.00778 0.01346 -0.02968
V7 -0.00117 -0.00187 0.00505
V8 0.00250 -0.00188 0.00604
V9 0.00131 0.00218 -0.00677
V10 0.01217 0.01562 -0.05322
V11 0.00327 0.01701 -0.00065
V12 0.00951 0.00363 0.00486
Ag1 -0.00019 0.00005 0.00016
Ag2 -0.01004 0.01668 -0.00937
Ag3 -0.01150 0.00139 0.00904
Ag4 -0.00738 0.00331 -0.00387
Au1 -0.00637 0.01207 -0.00982
Au2 0.00140 0.00238 0.00075
Au3 -0.00146 -0.00175 0.00049
Au4 0.01124 0.04254 0.01643
Tl1 0.00004 0.00040 -0.00215
Tl2 0.00341 -0.00304 0.00103

V2 moved by 0.00056 -0.01499 -0.00001; energy -164522.867579
O1 0.00671 0.00061 0.00351
O2 0.01839 0.04188 0.01671
O3 0.00111 -0.01354 -0.00014
O4 0.00067 0.00134 0.00174
O5 -0.01217 -0.04336 0.02517
O6 0.05623 -0.05571 0.00864
O7 -0.01310 -0.02969 -0.00070
O8 0.00364 0.00608 0.00322
O9 0.00703 0.00553 -0.00657
O10 0.04556 -0.27026 -0.07866
O11 0.00103 0.00006 -0.00085
O12 0.00037 0.01221 0.00530
O13 0.00064 -0.00074 0.00502
O14 -0.00152 -0.00301 -0.00207
O15 -0.00069 -0.00875 -0.00637
O16 0.00142 -0.00005 0.00173
O17 0.00048 -0.02618 0.00027
O18 0.00171 0.00015 -0.00229
O19 -0.00338 0.00284 -0.00693
O20 -0.00015 -0.00185 -0.00007
O21 0.00202 -0.00517 0.00955
O22 -0.00004 0.00420 -0.00431
O23 0.00148 -0.00172 0.00068
O24 -0.00016 -0.00080 0.00077
O25 0.00326 0.00348 -0.00427
O26 0.00557 0.00598 0.00025
O27 0.00062 -0.00129 -0.00140
O28 0.00495 0.00932 0.00186
O29 0.00519 0.00590 -0.01468
O30 -0.00584 0.00081 -0.00524
O31 0.00360 0.00484 -0.00540
O32 0.00082 0.00242 0.00099
O33 0.00187 0.00084 0.00111
O34 0.00317 -0.01261 -0.00861
O35 0.00092 0.00054 0.00063
O36 -0.00482 0.01223 0.00249
K1 0.00382 -0.00029 -0.00565
K2 -0.00038 -0.00131 -0.00010
V1 -0.02485 0.00181 -0.00560
V2 -0.06242 0.47767 0.02286
V3 -0.04669 -0.02523 -0.02835
V4 -0.00477 -0.00273 0.00175
V5 0.00866 0.01872 0.00164
V6 -0.00701 -0.01164 0.02884
V7 0.00283 0.00342 -0.00492
V8 -0.00308 0.00498 -0.00625
V9 -0.00165 -0.00423 0.00690
V10 -0.01217 -0.00976 0.05536
V11 -0.00555 -0.01574 0.00156
V12 -0.00682 -0.00331 -0.00355
Ag1 0.00026 -0.00091 -0.00066
Ag2 0.00875 -0.01793 0.00932
Ag3 0.01294 -0.00320 -0.01075
Ag4 0.00736 -0.00477 0.00420
Au1 0.00820 -0.01066 0.00964
Au2 -0.00046 -0.00220 -0.00098
Au3 0.00012 0.00068 0.00051
Au4 -0.01129 -0.04311 -0.01699
Tl1 0.00034 0.00011 0.00139
Tl2 -0.00273 0.00310 -0.00122

V2 moved by -0.00369 -0.00548 0.01347; energy -164522.868182
O1 0.00017 -0.00096 0.00308
O2 -0.00048 -0.00221 0.01284
O3 0.00574 -0.00502 0.00271
O4 0.00324 0.00044 0.00355
O5 -0.01880 -0.03604 0.05321
O6 -0.00039 -0.01414 0.03746
O7 -0.01298 -0.01353 0.03305
O8 0.01143 0.01232 0.01054
O9 0.00097 0.00239 0.00601
O10 -0.00895 -0.01425 0.03698
O11 0.00090 -0.00161 -0.00049
O12 -0.00076 0.00270 0.00142
O13 -0.00047 0.00036 -0.00263
O14 -0.00667 -0.00832 -0.01213
O15 -0.00523 0.00149 -0.00048
O16 -0.00314 -0.00160 -0.00109
O17 -0.01672 -0.01092 0.08202
O18 0.01244 0.00386 -0.00404
O19 -0.00655 0.00637 -0.02372
O20 -0.00399 -0.00866 -0.00420
O21 -0.00164 -0.00726 0.00047
O22 -0.00162 0.02635 -0.00148
O23 0.00085 -0.00163 -0.00021
O24 0.00144 -0.00622 -0.00203
O25 0.00254 0.00217 0.00010
O26 0.00591 0.01083 -0.00092
O27 0.00067 -0.00112 -0.00262
O28 -0.00204 0.00038 -0.00066
O29 0.01079 0.01708 -0.04581
O30 -0.01109 0.00337 -0.01226
O31 0.01307 0.00903 -0.01431
O32 -0.00108 0.00152 -0.00182
O33 0.00174 0.00195 -0.00534
O34 0.00714 -0.01787 -0.01839
O35 0.00100 -0.00024 0.00064
O36 -0.00050 0.00296 0.00072
K1 -0.00722 0.00562 -0.00124
K2 -0.00050 -0.00116 0.00280
V1 -0.05230 -0.01808 -0.03361
V2 0.09114 0.14147 -0.35704
V3 0.00051 0.00385 -0.01390
V4 -0.00486 -0.00061 -0.00573
V5 0.05129 0.02085 0.01487
V6 -0.03198 -0.05931 0.11031
V7 0.00847 0.01071 0.01260
V8 0.00287 0.00626 0.00164
V9 -0.00224 -0.00870 0.02133
V10 -0.02993 -0.03261 0.12477
V11 -0.00991 -0.00916 -0.00167
V12 0.00108 -0.00124 0.00398
Ag1 -0.00074 -0.00080 0.00206
Ag2 0.00209 -0.00672 -0.00317
Ag3 -0.00093 0.00443 0.00032
Ag4 0.00740 -0.00320 0.00006
Au1 0.00291 -0.00220 -0.00153
Au2 -0.00159 -0.00383 -0.00345
Au3 0.00152 0.00404 0.00121
Au4 0.00031 -0.00138 -0.00326
Tl1 0.00125 -0.00077 0.00371
Tl2 -0.00559 -0.00142 -0.00525

V2 moved by 0.00369 0.00548 -0.01347; energy -164522.868162
O1 0.00002 0.00135 -0.00142
O2 0.00099 0.00175 -0.01417
O3 -0.00610 0.00392 -0.00222
O4 -0.00343 -0.00040 -0.00125
O5 0.02499 0.04249 -0.06483
O6 0.00233 0.01520 -0.03744
O7 0.00889 0.01305 -0.03305
O8 -0.00538 -0.00668 -0.00707
O9 -0.00005 -0.00386 -0.00618
O10 0.00845 0.01873 -0.03387
O11 0.00190 -0.00335 -0.00013
O12 0.00071 -0.00339 -0.00139
O13 0.00140 0.00120 0.00273
O14 0.00428 0.00623 0.01116
O15 0.00621 -0.00407 -0.00019
O16 0.00356 0.00207 0.00141
O17 0.01399 0.00638 -0.06574
O18 -0.01285 -0.00358 0.00362
O19 0.00386 -0.00473 0.02171
O20 0.00956 0.01262 0.00597
O21 0.00350 0.00642 0.00031
O22 0.00030 -0.02485 0.00004
O23 0.00022 -0.00070 0.00002
O24 -0.00145 0.00694 0.00350
O25 -0.00117 -0.00077 -0.00121
O26 -0.00622 -0.01354 0.00012
O27 -0.00052 -0.00113 0.00195
O28 -0.00127 -0.00013 -0.00048
O29 -0.01090 -0.01691 0.04471
O30 0.00981 -0.00371 0.01276
O31 -0.01449 -0.00833 0.01427
O32 0.00218 -0.00036 0.00427
O33 -0.00085 -0.00236 0.00615
O34 -0.00626 0.01644 0.01789
O35 -0.00003 -0.00124 -0.00093
O36 0.00150 -0.00441 -0.00215
K1 0.00599 -0.00683 -0.00074
K2 -0.00069 0.00103 -0.00314
V1 0.05323 0.01281 0.02940
V2 -0.10117 -0.14813 0.35244
V3 -0.00119 -0.00230 0.01523
V4 0.00174 0.00511 0.00444
V5 -0.05557 -0.02198 -0.01554
V6 0.03227 0.06036 -0.10922
V7 -0.00666 -0.00891 -0.01223
V8 -0.00346 -0.00306 -0.00183
V9 0.00207 0.00657 -0.02103
V10 0.03020 0.03910 -0.12359
V11 0.00760 0.01072 0.00273
V12 0.00186 0.00163 -0.00247
Ag1 0.00079 -0.00007 -0.00256
Ag2 -0.00352 0.00563 0.00288
Ag3 0.00228 -0.00631 -0.00192
Ag4 -0.00749 0.00188 0.00026
Au1 -0.00103 0.00347 0.00146
Au2 0.00251 0.00396 0.00323
Au3 -0.00284 -0.00511 -0.00028
Au4 -0.00003 0.00142 0.00308
Tl1 -0.00087 0.00124 -0.00446
Tl2 0.00631 0.00143 0.00499

V3 moved by 0.01500 0.00000 0.00000; energy -164522.867495
O1 0.02453 -0.01125 -0.00288
O2 0.20724 0.05078 0.07472
O3 -0.00059 0.00373 0.00158
O4 -0.02297 -0.00030 -0.00101
O5 0.00896 -0.00052 -0.00880
O6 0.00174 -0.00946 -0.00304
O7 0.01384 0.00780 0.00372
O8 -0.00087 0.00741 0.00663
O9 0.05123 0.00901 -0.04271
O10 0.00367 -0.00814 -0.00171
O11 0.00271 -0.01353 -0.00063
O12 0.07639 -0.10896 -0.03781
O13 0.00630 0.00780 -0.00827
O14 0.00145 -0.00067 0.00255
O15 0.00033 0.00058 -0.00007
O16 -0.00773 0.00105 -0.00544
O17 0.00275 -0.00727 0.00572
O18 -0.00172 -0.00025 0.00003
O19 0.00067 0.00057 -0.00122
O20 0.00623 0.00799 0.00041
O21 0.03153 -0.01025 0.01642
O22 -0.00139 0.00126 -0.00004
O23 0.00543 -0.00799 -0.00641
O24 0.00036 0.00079 0.00244
O25 -0.00262 -0.00161 0.01152
O26 0.00741 0.00367 0.00468
O27 0.00048 -0.00152 -0.00037
O28 -0.01172 0.00298 -0.00377
O29 0.00033 0.00018 0.00203
O30 -0.00019 -0.00031 -0.00136
O31 -0.00159 0.00171 0.00493
O32 -0.00155 0.00147 -0.00052
O33 -0.00522 -0.00146 0.00624
O34 0.00061 -0.00319 -0.00172
O35 -0.00051 -0.00070 -0.00036
O36 0.00359 -0.00781 0.00019
K1 0.01225 0.00113 -0.00484
K2 -0.00043 -0.00078 0.00073
V1 0.00108 -0.02054 -0.01758
V2 -0.02816 0.04527 0.01254
V3 -0.48257 0.05841 -0.02401
V4 0.05913 0.04107 -0.04256
V5 -0.01156 -0.01030 0.00460
V6 0.00207 0.00316 -0.00623
V7 0.00199 0.00344 -0.01237
V8 -0.00457 -0.01814 0.06689
V9 0.00168 -0.00154 -0.00124
V10 -0.00212 0.00033 0.00570
V11 0.00332 0.01169 -0.03042
V12 0.01423 0.00262 0.00402
Ag1 0.00010 -0.00371 -0.00674
Ag2 -0.00492 -0.00461 0.00281
Ag3 0.00011 -0.00056 -0.00111
Ag4 0.00406 0.00153 0.00336
Au1 0.02434 -0.02653 0.02868
Au2 0.00489 -0.00120 0.00003
Au3 0.00084 0.00102 0.00103
Au4 0.00004 -0.00034 -0.00050
Tl1 0.00179 0.00351 0.00143
Tl2 0.00333 0.00149 0.00009

V3 moved by -0.01500 0.00000 0.00000; energy -164522.867439
O1 -0.01916 0.01195 0.00594
O2 -0.22549 -0.05825 -0.08711
O3 0.00033 -0.00487 -0.00104
O4 0.02270 0.00026 0.00332
O5 -0.00916 -0.00025 0.00868
O6 -0.00246 0.01064 0.00193
O7 -0.01669 -0.00677 -0.00306
O8 0.00717 -0.00149 -0.00294
O9 -0.05025 -0.00986 0.03971
O10 -0.00447 0.01038 0.00401
O11 0.00024 0.00845 0.00000
O12 -0.07577 0.10941 0.03744
O13 -0.00520 -0.00615 0.00846
O14 -0.00398 -0.00142 -0.00348
O15 0.00076 -0.00328 -0.00071
O16 0.00827 -0.00058 0.00573
O17 -0.00396 0.00568 -0.00489
O18 0.00137 0.00047 -0.00034
O19 -0.00319 0.00088 -0.00046
O20 -0.00045 -0.00379 0.00139
O21 -0.03061 0.00923 -0.01535
O22 -0.00003 0.00042 -0.00126
O23 -0.00419 0.00554 0.00610
O24 -0.00044 0.00006 -0.00084
O25 0.00397 0.00292 -0.01237
O26 -0.00772 -0.00624 -0.00543
O27 -0.00030 -0.00077 -0.00028
O28 0.00844 -0.00254 0.00267
O29 -0.00038 0.00002 -0.00304
O30 -0.00114 -0.00002 0.00190
O31 0.00035 -0.00096 -0.00498
O32 0.00268 -0.00021 0.00295
O33 0.00621 0.00098 -0.00519
O34 0.00023 0.00191 0.00113
O35 0.00150 -0.00074 0.00013
O36 -0.00265 0.00651 -0.00150
K1 -0.01342 -0.00245 0.00296
K2 -0.00073 0.00065 -0.00108
V1 -0.00158 0.01479 0.01272
V2 0.02629 -0.04635 -0.01167
V3 0.49517 -0.05230 0.03884
V4 -0.06136 -0.03573 0.04051
V5 0.00586 0.00920 -0.00542
V6 -0.00145 -0.00174 0.00588
V7 0.00014 -0.00161 0.01193
V8 0.00329 0.02101 -0.06600
V9 -0.00195 -0.00051 0.00138
V10 0.00200 0.00533 -0.00306
V11 -0.00554 -0.01020 0.03083
V12 -0.01142 -0.00222 -0.00278
Ag1 0.00007 0.00271 0.00597
Ag2 0.00346 0.00329 -0.00287
Ag3 0.00127 -0.00125 -0.00054
Ag4 -0.00415 -0.00269 -0.00320
Au1 -0.02241 0.02778 -0.02890
Au2 -0.00397 0.00141 -0.00027
Au3 -0.00216 -0.00210 -0.00008
Au4 0.00020 0.00007 0.00012
Tl1 -0.00141 -0.00301 -0.00217
Tl2 -0.00270 -0.00160 -0.00029

V3 moved by -0.00056 0.01499 0.00001; energy -164522.866316
O1 -0.02509 0.02174 -0.01087
O2 0.04833 0.05596 0.03889
O3 0.00407 -0.00450 -0.00299
O4 -0.00799 0.00123 0.00100
O5 0.00037 0.00220 -0.00999
O6 -0.00415 0.00002 -0.00206
O7 0.01193 -0.02819 -0.01556
O8 0.00651 0.00902 0.00266
O9 -0.00289 0.02785 0.00626
O10 -0.00003 -0.00591 -0.00193
O11 -0.00547 -0.00004 0.00134
O12 -0.10831 0.43290 0.13507
O13 0.00486 0.00247 0.00516
O14 -0.00523 -0.00486 0.00039
O15 0.00359 -0.01598 -0.00128
O16 0.00092 -0.00023 -0.00208
O17 -0.00702 -0.00934 0.00548
O18 0.00057 -0.00186 0.00026
O19 -0.00489 -0.00397 0.00694
O20 0.00783 0.00251 0.00404
O21 -0.00092 0.05284 -0.03676
O22 0.00364 -0.01202 -0.00435
O23 -0.00439 0.00669 -0.00142
O24 -0.00341 0.00762 0.00576
O25 -0.00293 -0.00230 0.00689
O26 0.00368 0.00177 0.00284
O27 0.00117 -0.00571 -0.00297
O28 -0.00328 0.00002 -0.00127
O29 -0.00004 -0.00033 -0.00115
O30 -0.00169 0.00007 -0.00101
O31 -0.00263 0.00581 -0.00334
O32 0.00039 0.00038 0.00164
O33 0.00025 -0.00440 0.01147
O34 -0.00029 -0.00196 -0.00167
O35 0.00059 -0.00114 0.00034
O36 0.00114 -0.00440 0.00165
K1 0.00239 -0.00205 -0.00201
K2 -0.00078 0.00015 -0.00119
V1 -0.01936 -0.01727 0.02932
V2 0.01560 0.02429 0.01834
V3 0.07995 -0.64668 -0.11413
V4 0.02927 -0.00068 -0.00830
V5 -0.01058 0.04221 -0.02552
V6 0.00148 0.01774 -0.00258
V7 0.01180 0.01221 -0.03550
V8 -0.01825 -0.02144 0.00845
V9 -0.00111 0.00495 -0.00128
V10 -0.00003 -0.00002 0.00804
V11 0.00260 0.01148 -0.02865
V12 0.00361 0.00251 -0.00714
Ag1 -0.00622 0.00968 0.02476
Ag2 0.00112 0.03113 -0.00927
Ag3 0.00103 0.00031 -0.00076
Ag4 0.00005 -0.00129 0.00128
Au1 0.00420 -0.00442 0.00536
Au2 -0.00637 0.00510 0.00153
Au3 -0.00033 -0.00037 0.00057
Au4 0.00033 0.00103 0.00030
Tl1 0.00142 0.00374 0.00217
Tl2 -0.00099 0.00374 -0.00117

V3 moved by 0.00056 -0.01499 -0.00001; energy -164522.866485
O1 0.02430 -0.02057 0.01273
O2 -0.04917 -0.05397 -0.04008
O3 -0.00433 0.00320 0.00351
O4 0.00783 -0.00125 0.00135
O5 -0.00064 -0.00312 0.00996
O6 0.00348 0.00118 0.00093
O7 -0.01444 0.02807 0.01633
O8 -0.00024 -0.00334 0.00085
O9 0.00413 -0.02835 -0.00732
O10 -0.00086 0.00831 0.00430
O11 0.00816 -0.00465 -0.00187
O12 0.09684 -0.39819 -0.12040
O13 -0.00391 -0.00096 -0.00493
O14 0.00280 0.00276 -0.00129
O15 -0.00251 0.01323 0.00049
O16 -0.00041 0.00069 0.00243
O17 0.00591 0.00778 -0.00464
O18 -0.00085 0.00206 -0.00056
O19 0.00236 0.00563 -0.00879
O20 -0.00226 0.00148 -0.00226
O21 0.00256 -0.05426 0.04071
O22 -0.00499 0.01362 0.00302
O23 0.00536 -0.00890 0.00124
O24 0.00339 -0.00663 -0.00432
O25 0.00450 0.00383 -0.00815
O26 -0.00398 -0.00443 -0.00381
O27 -0.00100 0.00339 0.00229
O28 0.00015 0.00036 0.00022
O29 0.00002 0.00052 0.00003
O30 0.00037 -0.00042 0.00156
O31 0.00144 -0.00510 0.00318
O32 0.00073 0.00083 0.00077
O33 0.00082 0.00400 -0.01072
O34 0.00115 0.00068 0.00109
O35 0.00040 -0.00027 -0.00058
O36 -0.00026 0.00339 -0.00307
K1 -0.00349 0.00085 0.00011
K2 -0.00037 -0.00027 0.00085
V1 0.01914 0.01225 -0.03413
V2 -0.01746 -0.02554 -0.01775
V3 -0.06773 0.61082 0.09776
V4 -0.03252 0.00480 0.00677
V5 0.00542 -0.04391 0.02481
V6 -0.00100 -0.01628 0.00237
V7 -0.01004 -0.01073 0.03593
V8 0.01770 0.02467 -0.00887
V9 0.00080 -0.00696 0.00164
V10 -0.00012 0.00585 -0.00533
V11 -0.00498 -0.01054 0.03033
V12 -0.00093 -0.00221 0.00854
Ag1 0.00623 -0.01062 -0.02512
Ag2 -0.00251 -0.03186 0.00891
Ag3 0.00036 -0.00215 -0.00089
Ag4 -0.00018 0.00014 -0.00111
Au1 -0.00187 0.00529 -0.00489
Au2 0.00729 -0.00500 -0.00177
Au3 -0.00102 -0.00073 0.00037
Au4 -0.00010 -0.00133 -0.00069
Tl1 -0.00104 -0.00329 -0.00293
Tl2 0.00158 -0.00387 0.00094

V3 moved by -0.00369 -0.00548 0.01347; energy -164522.868419
O1 -0.02029 -0.01343 0.03164
O2 0.02358 0.01504 0.02810
O3 -0.00012 -0.00738 -0.00070
O4 0.01058 -0.00504 0.00855
O5 -0.00329 -0.00587 -0.00203
O6 0.00114 -0.00041 0.00128
O7 -0.00614 -0.00820 0.02352
O8 0.00588 -0.00395 0.00108
O9 -0.02147 -0.01444 0.06364
O10 -0.00139 0.00203 0.00259
O11 0.00307 0.00132 0.00360
O12 -0.01052 -0.01888 0.03854
O13 -0.00510 0.00521 -0.02310
O14 0.00922 0.00948 -0.00103
O15 -0.00050 0.00814 0.00479
O16 -0.01093 0.00212 0.00010
O17 0.00173 0.00302 0.00962
O18 -0.00026 0.00160 0.00045
O19 -0.00193 0.01432 -0.00977
O20 -0.00033 0.00999 0.00426
O21 -0.00907 -0.04396 0.08164
O22 -0.00135 0.00414 0.00077
O23 -0.00316 -0.00395 -0.00031
O24 0.00764 -0.00922 -0.01408
O25 0.01444 0.01013 -0.01165
O26 -0.00624 -0.00683 -0.01424
O27 0.00070 -0.00258 -0.00268
O28 -0.00273 0.00137 -0.00153
O29 0.00162 0.00228 -0.00676
O30 -0.00070 -0.00121 -0.00085
O31 0.00485 -0.00256 -0.01121
O32 -0.00161 0.00060 -0.00271
O33 0.00694 0.01225 -0.03220
O34 0.00261 -0.00669 -0.00337
O35 0.00068 0.00009 -0.00212
O36 -0.00274 0.01592 -0.00486
K1 -0.00397 -0.00041 -0.00478
K2 -0.00026 -0.00173 0.00282
V1 -0.00340 0.03362 0.00410
V2 0.00038 0.00499 -0.01301
V3 0.06744 0.12398 -0.33586
V4 -0.05875 -0.00092 -0.03773
V5 0.00499 -0.04214 -0.02285
V6 0.00055 -0.01162 0.00046
V7 -0.03063 -0.03789 0.09453
V8 0.06007 0.01038 0.01331
V9 -0.00181 -0.00407 0.01539
V10 -0.00346 0.01375 0.01397
V11 -0.02073 -0.03933 0.08812
V12 -0.00024 -0.00779 0.02613
Ag1 -0.00286 0.00791 0.00177
Ag2 0.00184 -0.00678 -0.00439
Ag3 0.00008 -0.00156 0.00241
Ag4 -0.00025 0.00044 0.00135
Au1 0.00588 -0.00433 -0.00145
Au2 -0.00074 -0.00145 -0.00134
Au3 -0.00013 0.00143 0.00149
Au4 0.00050 -0.00125 -0.00044
Tl1 0.00094 0.00102 -0.00136
Tl2 -0.00027 -0.00075 -0.00165

V3 moved by 0.00369 0.00548 -0.01347; energy -164522.868433
O1 0.01847 0.01355 -0.03022
O2 -0.02231 -0.01576 -0.02717
O3 -0.00014 0.00619 0.00124
O4 -0.01102 0.00505 -0.00625
O5 0.00317 0.00504 0.00184
O6 -0.00184 0.00157 -0.00246
O7 0.00333 0.00952 -0.02253
O8 0.00029 0.00986 0.00246
O9 0.02861 0.01573 -0.07459
O10 0.00053 0.00028 -0.00027
O11 -0.00014 -0.00631 -0.00432
O12 0.01166 0.01535 -0.03910
O13 0.00596 -0.00363 0.02314
O14 -0.01164 -0.01152 0.00010
O15 0.00159 -0.01076 -0.00556
O16 0.01133 -0.00162 0.00015
O17 -0.00282 -0.00464 -0.00869
O18 -0.00007 -0.00138 -0.00074
O19 -0.00062 -0.01259 0.00801
O20 0.00589 -0.00583 -0.00236
O21 0.01101 0.03561 -0.06748
O22 -0.00013 -0.00240 -0.00206
O23 0.00432 0.00145 0.00012
O24 -0.00763 0.00999 0.01565
O25 -0.01319 -0.00880 0.01063
O26 0.00620 0.00425 0.01344
O27 -0.00055 0.00037 0.00207
O28 -0.00060 -0.00113 0.00055
O29 -0.00164 -0.00207 0.00575
O30 -0.00062 0.00088 0.00138
O31 -0.00612 0.00339 0.01123
O32 0.00273 0.00069 0.00515
O33 -0.00611 -0.01264 0.03314
O34 -0.00176 0.00538 0.00279
O35 0.00030 -0.00154 0.00186
O36 0.00373 -0.01719 0.00346
K1 0.00292 -0.00082 0.00282
K2 -0.00091 0.00159 -0.00317
V1 0.00313 -0.03959 -0.00887
V2 -0.00229 -0.00563 0.01403
V3 -0.07692 -0.11472 0.33206
V4 0.05680 0.00589 0.03684
V5 -0.01023 0.04033 0.02167
V6 0.00001 0.01291 -0.00089
V7 0.03213 0.03897 -0.09331
V8 -0.05994 -0.00694 -0.01291
V9 0.00153 0.00189 -0.01523
V10 0.00329 -0.00808 -0.01132
V11 0.01871 0.04109 -0.08857
V12 0.00310 0.00818 -0.02476
Ag1 0.00293 -0.00871 -0.00243
Ag2 -0.00336 0.00563 0.00436
Ag3 0.00129 -0.00029 -0.00409
Ag4 0.00017 -0.00161 -0.00117
Au1 -0.00316 0.00548 0.00188
Au2 0.00175 0.00159 0.00110
Au3 -0.00119 -0.00250 -0.00054
Au4 -0.00025 0.00097 0.00007
Tl1 -0.00058 -0.00057 0.00058
Tl2 0.00090 0.00064 0.00146

V4 moved by 0.01500 0.00000 0.00000; energy -164522.866786
O1 0.04814 0.02743 -0.02760
O2 -0.01922 -0.00375 -0.00586
O3 0.00073 -0.00058 0.00105
O4 0.29035 -0.00010 0.11052
O5 0.00066 -0.00327 -0.00144
O6 -0.00174 0.00106 -0.00043
O7 -0.00148 -0.00537 -0.00104
O8 0.02084 0.01791 0.01133
O9 0.00147 -0.00378 -0.01093
O10 -0.00116 0.00061 0.00114
O11 0.10169 -0.12498 -0.02810
O12 -0.00659 0.00066 0.00408
O13 -0.00247 -0.00511 0.01256
O14 -0.00397 -0.00271 -0.00254
O15 0.00036 0.00109 0.00086
O16 0.00989 0.00052 0.00209
O17 -0.00348 -0.00377 0.00358
O18 0.00106 0.00109 -0.00035
O19 -0.00336 -0.00086 0.00080
O20 0.00348 -0.00118 0.00151
O21 0.00044 -0.00475 0.00727
O22 -0.00530 -0.01160 -0.00676
O23 -0.00010 0.00312 0.00434
O24 -0.00046 0.00026 0.00073
O25 0.03917 -0.00030 0.00162
O26 -0.00444 -0.00250 -0.00730
O27 0.00060 -0.00104 -0.00088
O28 -0.00195 -0.00246 0.00648
O29 0.00065 0.00012 -0.00565
O30 0.00029 -0.00025 0.00088
O31 0.00219 -0.00184 -0.00184
O32 0.00133 0.00078 0.00235
O33 0.00806 -0.00041 0.00304
O34 0.00146 -0.00220 -0.00172
O35 0.00125 -0.00263 0.00149
O36 -0.00079 0.00294 -0.00525
K1 0.00248 -0.01230 0.00392
K2 -0.00030 -0.00019 0.00003
V1 -0.02016 0.00857 -0.00118
V2 0.00223 0.00276 -0.00102
V3 0.05963 0.03354 -0.03360
V4 -0.58274 0.06670 -0.04367
V5 0.00084 0.00068 -0.00208
V6 -0.00172 0.01168 0.00486
V7 0.00613 0.00332 -0.00201
V8 -0.00045 0.01170 -0.03241
V9 -0.00063 -0.00065 -0.00013
V10 -0.00302 0.00749 0.00666
V11 -0.01164 -0.01804 0.05967
V12 0.00501 0.01058 -0.02792
Ag1 0.00263 -0.00200 -0.00017
Ag2 0.01023 -0.00842 -0.00154
Ag3 0.00063 -0.00228 -0.00005
Ag4 0.00137 -0.00187 -0.00180
Au1 0.02177 -0.00421 -0.01120
Au2 0.04026 0.02596 0.01842
Au3 -0.00055 -0.00045 0.00104
Au4 0.00173 0.00081 0.00054
Tl1 -0.00543 -0.00270 -0.00716
Tl2 -0.00591 -0.00281 0.00081

V4 moved by -0.01500 0.00000 0.00000; energy -164522.866972
O1 -0.04690 -0.02786 0.03120
O2 0.01942 0.00369 0.00461
O3 -0.00098 -0.00051 -0.00053
O4 -0.26330 -0.00013 -0.09617
O5 -0.00086 0.00248 0.00135
O6 0.00107 0.00019 -0.00072
O7 -0.00117 0.00586 0.00159
O8 -0.01417 -0.01155 -0.00744
O9 -0.00412 0.00119 0.00956
O10 0.00028 0.00176 0.00120
O11 -0.09662 0.12312 0.02905
O12 0.00642 -0.00111 -0.00399
O13 0.00339 0.00666 -0.01255
O14 0.00157 0.00069 0.00169
O15 0.00072 -0.00380 -0.00161
O16 -0.00926 -0.00002 -0.00188
O17 0.00223 0.00214 -0.00272
O18 -0.00134 -0.00090 0.00006
O19 0.00074 0.00243 -0.00250
O20 0.00218 0.00518 0.00032
O21 0.00151 0.00410 -0.00654
O22 0.00405 0.01323 0.00546
O23 0.00112 -0.00536 -0.00448
O24 0.00042 0.00051 0.00075
O25 -0.03681 0.00207 -0.00267
O26 0.00405 -0.00014 0.00641
O27 -0.00049 -0.00124 0.00024
O28 -0.00093 0.00285 -0.00747
O29 -0.00070 0.00008 0.00459
O30 -0.00152 -0.00006 -0.00026
O31 -0.00347 0.00264 0.00182
O32 -0.00023 0.00040 0.00003
O33 -0.00723 0.00000 -0.00220
O34 -0.00060 0.00090 0.00116
O35 -0.00029 0.00132 -0.00176
O36 0.00167 -0.00425 0.00387
K1 -0.00359 0.01083 -0.00573
K2 -0.00089 0.00007 -0.00040
V1 0.01942 -0.01437 -0.00343
V2 -0.00386 -0.00393 0.00194
V3 -0.06085 -0.03288 0.03503
V4 0.55191 -0.06347 0.02760
V5 -0.00613 -0.00186 0.00097
V6 0.00231 -0.01012 -0.00517
V7 -0.00433 -0.00164 0.00225
V8 -0.00040 -0.00870 0.03231
V9 0.00044 -0.00136 0.00031
V10 0.00282 -0.00178 -0.00405
V11 0.00969 0.01959 -0.05901
V12 -0.00256 -0.01058 0.02979
Ag1 -0.00253 0.00109 -0.00032
Ag2 -0.01159 0.00746 0.00137
Ag3 0.00078 0.00046 -0.00159
Ag4 -0.00149 0.00067 0.00191
Au1 -0.01974 0.00535 0.01110
Au2 -0.03914 -0.02537 -0.01852
Au3 -0.00078 -0.00061 -0.00014
Au4 -0.00151 -0.00107 -0.00092
Tl1 0.00575 0.00310 0.00621
Tl2 0.00641 0.00257 -0.00101

V4 moved by -0.00056 0.01499 0.00001; energy -164522.866225
O1 0.01789 0.06210 -0.03741
O2 -0.00373 -0.00309 -0.00516
O3 0.00318 -0.01809 -0.00247
O4 -0.00579 0.04131 0.00295
O5 -0.00627 -0.00036 -0.00250
O6 -0.00235 -0.00249 -0.00008
O7 -0.00747 -0.00496 0.00562
O8 -0.01710 -0.03227 -0.02447
O9 0.01983 0.03426 0.00330
O10 -0.00060 -0.00230 0.00040
O11 -0.14654 0.45295 0.10480
O12 -0.00248 0.01240 0.00029
O13 -0.00540 -0.00745 0.01457
O14 -0.00089 -0.00190 0.00036
O15 0.00375 -0.01465 -0.00495
O16 0.00654 0.00037 0.00471
O17 -0.00194 -0.00217 0.00157
O18 -0.00219 -0.00096 -0.00109
O19 -0.00189 0.00028 -0.00094
O20 -0.00258 -0.00462 0.00062
O21 -0.00347 -0.00403 0.00368
O22 0.00174 0.00156 -0.00030
O23 -0.00170 0.00666 0.00761
O24 -0.00044 0.00008 0.00153
O25 0.00180 0.02816 0.01581
O26 0.00247 0.00226 0.00133
O27 0.00221 -0.00198 -0.00166
O28 -0.00307 -0.00027 0.00098
O29 -0.00044 0.00086 -0.00185
O30 -0.00587 -0.00089 -0.00365
O31 -0.00148 0.00522 -0.01002
O32 0.00077 0.00252 0.00251
O33 0.00203 -0.00162 0.00652
O34 -0.00053 0.00113 -0.00048
O35 0.00079 -0.00026 0.00201
O36 0.00088 0.00656 0.00610
K1 -0.00834 0.00646 -0.00492
K2 -0.00079 0.00103 -0.00088
V1 0.03967 0.02857 0.02440
V2 0.00300 0.00440 0.00049
V3 0.03542 -0.00191 0.00801
V4 0.09490 -0.66029 -0.06871
V5 0.00023 0.01521 -0.00085
V6 0.00290 0.00133 -0.00001
V7 0.00319 0.00310 -0.00557
V8 0.00544 0.01811 -0.04551
V9 -0.00301 -0.00212 0.00436
V10 0.00603 -0.00119 0.00501
V11 -0.01277 -0.02088 -0.00196
V12 0.00954 0.01070 -0.02670
Ag1 0.00024 -0.00105 0.00060
Ag2 -0.02269 0.01006 -0.00018
Ag3 0.00094 0.00178 -0.00164
Ag4 -0.00361 -0.00057 0.00342
Au1 0.00065 -0.00095 0.00162
Au2 -0.00005 0.00452 0.00309
Au3 -0.00147 -0.00212 0.00073
Au4 0.00047 0.00070 -0.00049
Tl1 0.00213 0.00680 0.02165
Tl2 0.00832 0.02404 -0.00622

V4 moved by 0.00056 -0.01499 -0.00001; energy -164522.866355
O1 -0.01909 -0.06259 0.04213
O2 0.00413 0.00301 0.00396
O3 -0.00343 0.01710 0.00301
O4 0.00414 -0.03951 -0.00053
O5 0.00612 -0.00047 0.00244
O6 0.00161 0.00368 -0.00107
O7 0.00493 0.00541 -0.00507
O8 0.02386 0.03864 0.02863
O9 -0.01949 -0.03510 -0.00331
O10 -0.00028 0.00468 0.00196
O11 0.13392 -0.42104 -0.09395
O12 0.00254 -0.01295 -0.00023
O13 0.00637 0.00907 -0.01472
O14 -0.00150 -0.00014 -0.00121
O15 -0.00260 0.01184 0.00416
O16 -0.00606 0.00011 -0.00442
O17 0.00074 0.00053 -0.00073
O18 0.00187 0.00114 0.00077
O19 -0.00067 0.00129 -0.00082
O20 0.00831 0.00877 0.00115
O21 0.00543 0.00330 -0.00290
O22 -0.00315 0.00013 -0.00103
O23 0.00279 -0.00889 -0.00792
O24 0.00042 0.00070 -0.00004
O25 -0.00040 -0.02548 -0.01762
O26 -0.00273 -0.00490 -0.00221
O27 -0.00205 -0.00032 0.00100
O28 0.00008 0.00068 -0.00199
O29 0.00040 -0.00067 0.00079
O30 0.00456 0.00054 0.00418
O31 0.00025 -0.00454 0.01009
O32 0.00031 -0.00133 -0.00012
O33 -0.00120 0.00125 -0.00596
O34 0.00138 -0.00239 -0.00008
O35 0.00016 -0.00089 -0.00219
O36 0.00009 -0.00773 -0.00736
K1 0.00737 -0.00777 0.00313
K2 -0.00039 -0.00114 0.00055
V1 -0.04104 -0.03462 -0.02941
V2 -0.00466 -0.00553 0.00045
V3 -0.03675 0.00317 -0.00696
V4 -0.07803 0.62590 0.05245
V5 -0.00572 -0.01635 -0.00023
V6 -0.00227 0.00011 -0.00032
V7 -0.00144 -0.00145 0.00584
V8 -0.00627 -0.01529 0.04603
V9 0.00279 0.00015 -0.00417
V10 -0.00620 0.00691 -0.00242
V11 0.01086 0.02224 0.00305
V12 -0.00722 -0.01096 0.02885
Ag1 -0.00015 0.00016 -0.00110
Ag2 0.02110 -0.01109 0.00002
Ag3 0.00045 -0.00359 -0.00003
Ag4 0.00356 -0.00059 -0.00331
Au1 0.00120 0.00211 -0.00160
Au2 0.00062 -0.00498 -0.00354
Au3 0.00011 0.00102 0.00023
Au4 -0.00026 -0.00100 0.00008
Tl1 -0.00176 -0.00637 -0.02231
Tl2 -0.00762 -0.02399 0.00591

V4 moved by -0.00369 -0.00548 0.01347; energy -164522.867963
O1 -0.02410 -0.05442 0.07714
O2 0.01015 0.00750 0.01205
O3 -0.00044 0.00129 0.00086
O4 0.01306 -0.00675 0.03875
O5 -0.00064 -0.00143 0.00153
O6 0.00030 0.00151 0.00019
O7 0.00028 0.00394 0.00674
O8 0.00235 0.00136 0.01326
O9 -0.01642 -0.01875 0.03347
O10 -0.00092 0.00508 0.00301
O11 -0.00376 -0.03735 0.04156
O12 0.00491 -0.00364 0.00272
O13 0.01245 0.02106 -0.04938
O14 -0.00235 -0.00048 -0.00295
O15 -0.00044 0.00242 0.00208
O16 -0.01015 0.00199 -0.00994
O17 0.00065 -0.00022 0.00215
O18 -0.00038 0.00053 0.00020
O19 0.00028 0.00297 -0.00734
O20 0.00954 0.01337 0.00011
O21 0.01455 0.00789 -0.01041
O22 -0.00162 -0.00229 -0.00155
O23 0.00571 -0.01049 -0.01288
O24 -0.00015 0.00228 -0.00187
O25 -0.03029 -0.00906 0.08195
O26 -0.00892 -0.01531 -0.00880
O27 0.00169 -0.00657 -0.00335
O28 0.01391 0.00417 -0.00167
O29 -0.00080 -0.00033 -0.00450
O30 -0.00095 -0.00140 -0.00079
O31 -0.00191 -0.00620 -0.00101
O32 -0.00199 -0.00550 -0.00785
O33 -0.00408 0.00432 -0.02227
O34 0.00067 -0.00577 -0.00242
O35 0.00240 0.01394 -0.00472
O36 -0.00439 0.00357 0.00040
K1 0.00592 -0.00668 -0.00150
K2 -0.00014 -0.00124 0.00282
V1 0.00130 0.00021 -0.01392
V2 -0.00113 -0.00533 -0.00455
V3 -0.06733 -0.01540 -0.04420
V4 0.08538 0.16923 -0.37726
V5 -0.01174 -0.01095 -0.00195
V6 -0.00018 0.00168 0.00387
V7 -0.00167 -0.00718 0.01992
V8 -0.01877 -0.03931 0.10829
V9 0.00423 0.00657 0.01250
V10 -0.00133 0.01296 0.00517
V11 0.06394 0.02375 0.02613
V12 -0.03899 -0.04574 0.11007
Ag1 -0.00165 0.00097 0.00112
Ag2 0.00048 -0.00032 -0.00350
Ag3 0.00202 -0.00341 0.00067
Ag4 -0.00210 0.00253 0.00028
Au1 -0.00292 0.00267 -0.00379
Au2 0.00580 0.00189 -0.00299
Au3 0.00225 0.00247 0.00144
Au4 -0.00140 -0.00285 -0.00185
Tl1 0.00102 0.00791 0.00307
Tl2 -0.00123 -0.00764 -0.00430

V4 moved by 0.00369 0.00548 -0.01347; energy -164522.867980
O1 0.01895 0.04693 -0.06476
O2 -0.00954 -0.00748 -0.01319
O3 0.00016 -0.00232 -0.00035
O4 -0.01508 0.00621 -0.03764
O5 0.00045 0.00066 -0.00166
O6 -0.00095 -0.00028 -0.00134
O7 -0.00283 -0.00344 -0.00610
O8 0.00407 0.00507 -0.00944
O9 0.01898 0.01802 -0.03326
O10 0.00003 -0.00270 -0.00067
O11 0.00669 0.02982 -0.04292
O12 -0.00494 0.00294 -0.00260
O13 -0.01143 -0.01936 0.04944
O14 0.00003 -0.00149 0.00217
O15 0.00152 -0.00496 -0.00276
O16 0.01061 -0.00150 0.01022
O17 -0.00184 -0.00137 -0.00131
O18 0.00008 -0.00032 -0.00047
O19 -0.00286 -0.00136 0.00570
O20 -0.00376 -0.00913 0.00174
O21 -0.01245 -0.00849 0.01118
O22 0.00029 0.00405 0.00038
O23 -0.00469 0.00828 0.01263
O24 0.00015 -0.00153 0.00336
O25 0.03410 0.01229 -0.09925
O26 0.00884 0.01292 0.00810
O27 -0.00158 0.00435 0.00275
O28 -0.01718 -0.00376 0.00058
O29 0.00077 0.00053 0.00356
O30 -0.00027 0.00111 0.00140
O31 0.00072 0.00709 0.00096
O32 0.00312 0.00684 0.01040
O33 0.00503 -0.00479 0.02338
O34 0.00017 0.00448 0.00186
O35 -0.00153 -0.01522 0.00459
O36 0.00540 -0.00495 -0.00188
K1 -0.00698 0.00548 -0.00044
K2 -0.00104 0.00110 -0.00319
V1 -0.00210 -0.00602 0.00936
V2 -0.00056 0.00416 0.00550
V3 0.06495 0.01634 0.04510
V4 -0.08306 -0.15606 0.38384
V5 0.00628 0.00952 0.00070
V6 0.00078 -0.00043 -0.00437
V7 0.00330 0.00886 -0.01982
V8 0.01778 0.04160 -0.10714
V9 -0.00458 -0.00877 -0.01250
V10 0.00112 -0.00734 -0.00260
V11 -0.06766 -0.02253 -0.02591
V12 0.04232 0.04627 -0.10980
Ag1 0.00171 -0.00184 -0.00165
Ag2 -0.00167 -0.00088 0.00335
Ag3 -0.00064 0.00161 -0.00231
Ag4 0.00206 -0.00374 -0.00013
Au1 0.00490 -0.00157 0.00382
Au2 -0.00535 -0.00183 0.00227
Au3 -0.00358 -0.00356 -0.00052
Au4 0.00164 0.00258 0.00147
Tl1 -0.00066 -0.00746 -0.00404
Tl2 0.00176 0.00739 0.00419

V5 moved by 0.01500 0.00000 0.00000; energy -164522.866291
O1 0.00440 -0.00954 0.01024
O2 0.00181 0.00237 0.00010
O3 0.00103 -0.00271 0.00158
O4 -0.00250 -0.00137 0.00062
O5 0.00477 0.00307 -0.00121
O6 -0.00574 0.00168 -0.00490
O7 0.04410 -0.01398 0.02685
O8 0.00643 0.00374 0.00771
O9 0.00198 0.00000 0.00211
O10 0.00184 -0.00662 -0.00356
O11 0.00049 -0.00234 0.00047
O12 0.00085 0.00087 0.00018
O13 0.01065 0.00235 -0.01379
O14 -0.00347 0.00311 0.00303
O15 0.11736 -0.13860 -0.03826
O16 -0.00251 -0.00640 -0.00328
O17 -0.01883 -0.01079 -0.01732
O18 -0.01965 0.00302 0.00014
O19 0.06135 0.00989 -0.04440
O20 0.37887 0.12923 0.12993
O21 0.02088 0.00403 0.00111
O22 0.00003 -0.00857 -0.00290
O23 0.00899 -0.01197 -0.00206
O24 -0.00029 0.00599 0.00259
O25 0.00212 0.00143 0.00184
O26 -0.00113 0.00025 -0.00049
O27 0.00366 -0.00799 -0.00123
O28 -0.00324 0.00023 -0.00189
O29 -0.00260 -0.00221 0.00758
O30 -0.00274 0.00076 -0.00149
O31 -0.00501 -0.00029 0.00675
O32 0.00797 0.00454 0.00517
O33 0.00056 0.00219 0.00526
O34 -0.00043 -0.00348 -0.00112
O35 0.00106 -0.00126 -0.00098
O36 0.00068 -0.00046 -0.00006
K1 0.01080 0.00130 -0.00434
K2 0.00638 -0.00189 0.00899
V1 -0.00539 0.00089 -0.01527
V2 -0.00626 -0.01213 0.05319
V3 -0.00894 -0.00774 0.00315
V4 0.00185 0.00530 -0.00845
V5 -0.64670 0.00046 -0.06247
V6 0.04879 0.02705 -0.02994
V7 0.00246 -0.02097 -0.01472
V8 -0.02734 0.05184 0.01789
V9 -0.00185 0.01154 -0.02623
V10 0.00512 0.00525 0.00074
V11 -0.00133 0.00012 -0.00261
V12 -0.00135 -0.00439 0.00724
Ag1 -0.00058 0.00034 -0.00012
Ag2 -0.00667 -0.00346 -0.00257
Ag3 0.00019 -0.00082 -0.00108
Ag4 0.00047 -0.00138 -0.00022
Au1 0.00161 0.00031 0.00012
Au2 0.00170 0.00222 0.00111
Au3 0.00183 0.00145 0.00152
Au4 0.00079 0.00135 0.00058
Tl1 0.00312 -0.00425 0.00378
Tl2 0.00755 -0.00253 -0.00460

V5 moved by -0.01500 0.00000 0.00000; energy -164522.866483
O1 -0.00419 0.00993 -0.00858
O2 -0.00152 -0.00249 -0.00133
O3 -0.00120 0.00136 -0.00115
O4 0.00239 0.00142 0.00174
O5 -0.00519 -0.00391 0.00090
O6 0.00493 -0.00044 0.00378
O7 -0.04616 0.01473 -0.02646
O8 0.00006 0.00206 -0.00409
O9 -0.00102 -0.00118 -0.00233
O10 -0.00280 0.00902 0.00600
O11 0.00238 -0.00255 -0.00111
O12 -0.00093 -0.00146 -0.00008
O13 -0.00978 -0.00094 0.01398
O14 0.00107 -0.00524 -0.00398
O15 -0.11590 0.13235 0.03711
O16 0.00299 0.00684 0.00361
O17 0.01550 0.00911 0.01806
O18 0.01928 -0.00277 -0.00045
O19 -0.06470 -0.00880 0.04573
O20 -0.34837 -0.11056 -0.11519
O21 -0.01888 -0.00516 -0.00018
O22 -0.00149 0.01034 0.00158
O23 -0.00811 0.00984 0.00191
O24 0.00030 -0.00532 -0.00115
O25 -0.00071 0.00003 -0.00302
O26 0.00088 -0.00277 -0.00037
O27 -0.00351 0.00569 0.00054
O28 0.00012 0.00011 0.00086
O29 0.00263 0.00251 -0.00886
O30 0.00143 -0.00105 0.00204
O31 0.00379 0.00117 -0.00710
O32 -0.00680 -0.00322 -0.00284
O33 0.00035 -0.00254 -0.00445
O34 0.00128 0.00222 0.00053
O35 -0.00008 -0.00017 0.00074
O36 0.00025 -0.00082 -0.00133
K1 -0.01191 -0.00245 0.00240
K2 -0.00750 0.00177 -0.00925
V1 0.00440 -0.00649 0.01142
V2 0.00518 0.01121 -0.05319
V3 0.00847 0.00894 -0.00225
V4 -0.00512 -0.00092 0.00718
V5 0.61898 -0.01212 0.04597
V6 -0.04893 -0.02625 0.03005
V7 -0.00068 0.02294 0.01529
V8 0.02710 -0.04881 -0.01818
V9 0.00132 -0.01376 0.02684
V10 -0.00529 0.00034 0.00211
V11 -0.00107 0.00111 0.00374
V12 0.00413 0.00472 -0.00582
Ag1 0.00069 -0.00122 -0.00037
Ag2 0.00549 0.00264 0.00255
Ag3 0.00120 -0.00095 -0.00054
Ag4 -0.00061 0.00018 0.00039
Au1 0.00033 0.00090 -0.00016
Au2 -0.00080 -0.00211 -0.00139
Au3 -0.00317 -0.00253 -0.00057
Au4 -0.00056 -0.00162 -0.00097
Tl1 -0.00288 0.00476 -0.00465
Tl2 -0.00707 0.00240 0.00436

V5 moved by -0.00056 0.01499 0.00001; energy -164522.866069
O1 -0.00392 -0.00941 0.00834
O2 0.00528 -0.00032 0.00401
O3 -0.00408 0.00909 0.00249
O4 -0.00050 -0.00201 0.00081
O5 0.00425 -0.00006 0.00686
O6 0.00221 0.00060 -0.00212
O7 -0.00331 0.05925 -0.03503
O8 0.00046 0.00082 0.00440
O9 -0.00290 -0.00449 0.00709
O10 -0.00392 0.00720 -0.00168
O11 0.00710 -0.01513 -0.00286
O12 0.00218 -0.01313 -0.00137
O13 0.00323 0.00316 -0.01248
O14 0.00104 0.00603 0.00123
O15 -0.12977 0.38866 0.11350
O16 -0.00645 -0.00299 -0.00253
O17 -0.02480 0.01852 -0.01080
O18 -0.00737 0.00317 0.00024
O19 -0.00468 0.03714 -0.00098
O20 0.13073 0.11758 0.06312
O21 0.02153 -0.02907 -0.01042
O22 -0.00690 -0.00068 0.00157
O23 0.00191 -0.01092 -0.00240
O24 0.00374 -0.00110 -0.00308
O25 0.00128 0.00066 -0.00113
O26 -0.00128 -0.00097 -0.00014
O27 -0.00124 -0.00128 0.00317
O28 -0.00407 -0.00039 -0.00226
O29 -0.00270 -0.00180 0.00567
O30 0.00101 0.00081 0.00185
O31 -0.00122 -0.00408 0.01093
O32 0.00368 0.00269 0.00489
O33 -0.00175 0.00462 -0.00043
O34 0.00073 -0.00140 0.00032
O35 0.00018 -0.00314 -0.00289
O36 0.00140 -0.00433 -0.00211
K1 0.00400 -0.00062 -0.00291
K2 0.00134 -0.00260 0.00343
V1 0.01172 0.00090 -0.03440
V2 -0.02176 -0.02022 0.00845
V3 -0.00987 0.04397 -0.03096
V4 -0.00040 0.01786 -0.00501
V5 0.01852 -0.66874 -0.11611
V6 0.02550 -0.00260 -0.01103
V7 -0.01985 -0.01974 0.03209
V8 0.00960 0.03848 0.02154
V9 0.00385 0.00644 -0.02665
V10 0.00053 0.00439 -0.00541
V11 -0.00144 0.00581 -0.00130
V12 0.00122 -0.00198 0.00993
Ag1 -0.00032 0.00330 -0.00053
Ag2 0.01066 0.02334 0.01314
Ag3 -0.00020 -0.00093 0.00078
Ag4 0.00052 -0.00092 -0.00126
Au1 0.00038 0.00190 -0.00075
Au2 0.00200 0.00293 0.00092
Au3 0.00074 0.00065 0.00174
Au4 0.00158 0.00115 0.00074
Tl1 -0.00934 0.01364 -0.01165
Tl2 -0.01009 0.00031 0.00940

V5 moved by 0.00056 -0.01499 -0.00001; energy -164522.865908
O1 0.00409 0.00983 -0.00668
O2 -0.00484 0.00025 -0.00520
O3 0.00381 -0.01048 -0.00191
O4 0.00030 0.00207 0.00150
O5 -0.00452 -0.00074 -0.00705
O6 -0.00299 0.00062 0.00094
O7 0.00072 -0.05829 0.03297
O8 0.00588 0.00501 -0.00086
O9 0.00383 0.00311 -0.00712
O10 0.00310 -0.00493 0.00400
O11 -0.00436 0.01041 0.00226
O12 -0.00225 0.01254 0.00146
O13 -0.00230 -0.00155 0.01263
O14 -0.00334 -0.00794 -0.00204
O15 0.14450 -0.42427 -0.12703
O16 0.00682 0.00348 0.00284
O17 0.02349 -0.02072 0.01139
O18 0.00702 -0.00296 -0.00052
O19 0.00192 -0.03650 0.00011
O20 -0.12009 -0.11467 -0.05988
O21 -0.01950 0.02852 0.01109
O22 0.00562 0.00212 -0.00296
O23 -0.00089 0.00866 0.00221
O24 -0.00372 0.00197 0.00454
O25 0.00011 0.00079 0.00006
O26 0.00107 -0.00151 -0.00064
O27 0.00152 -0.00124 -0.00395
O28 0.00092 0.00075 0.00124
O29 0.00251 0.00190 -0.00660
O30 -0.00236 -0.00114 -0.00134
O31 -0.00012 0.00485 -0.01095
O32 -0.00248 -0.00137 -0.00235
O33 0.00261 -0.00493 0.00134
O34 0.00011 0.00006 -0.00091
O35 0.00080 0.00172 0.00266
O36 -0.00047 0.00307 0.00077
K1 -0.00519 -0.00068 0.00100
K2 -0.00255 0.00245 -0.00383
V1 -0.01217 -0.00617 0.02973
V2 0.02000 0.01903 -0.00734
V3 0.00894 -0.04206 0.03166
V4 -0.00267 -0.01356 0.00362
V5 -0.04203 0.70188 0.12897
V6 -0.02473 0.00435 0.01072
V7 0.02134 0.02081 -0.03154
V8 -0.00979 -0.03528 -0.02149
V9 -0.00429 -0.00798 0.02633
V10 -0.00059 0.00132 0.00806
V11 -0.00096 -0.00459 0.00219
V12 0.00159 0.00222 -0.00859
Ag1 0.00040 -0.00417 0.00005
Ag2 -0.01225 -0.02475 -0.01354
Ag3 0.00159 -0.00086 -0.00243
Ag4 -0.00067 -0.00028 0.00142
Au1 0.00156 -0.00069 0.00071
Au2 -0.00108 -0.00280 -0.00117
Au3 -0.00209 -0.00169 -0.00080
Au4 -0.00138 -0.00142 -0.00111
Tl1 0.00978 -0.01322 0.01101
Tl2 0.01073 -0.00036 -0.00963

V5 moved by -0.00369 -0.00548 0.01347; energy -164522.868275
O1 0.00175 0.00292 0.00732
O2 -0.00359 0.00559 -0.00119
O3 0.00573 -0.00896 -0.00723
O4 0.00154 0.00120 0.00193
O5 -0.00454 0.00361 -0.01995
O6 -0.00934 0.00400 -0.00078
O7 -0.01215 -0.04149 0.07344
O8 0.01197 0.00988 -0.00095
O9 0.00026 0.00875 -0.00542
O10 -0.00127 -0.00397 0.00032
O11 0.00128 -0.00148 0.00028
O12 -0.00113 0.00732 0.00439
O13 -0.00417 -0.00387 0.00003
O14 0.00291 -0.00753 -0.00113
O15 -0.01329 -0.00851 0.03783
O16 0.00038 0.00022 0.00123
O17 -0.00624 -0.01274 0.03175
O18 0.01048 -0.00412 0.00240
O19 -0.03821 -0.02291 0.08859
O20 -0.02016 -0.01573 0.02532
O21 -0.00499 -0.00897 0.02058
O22 -0.00004 0.00593 0.00300
O23 -0.00077 0.00112 0.00140
O24 -0.00026 -0.00944 -0.00250
O25 0.00171 0.00253 -0.00578
O26 -0.00061 -0.00120 -0.00273
O27 -0.00258 0.00970 -0.00314
O28 -0.00396 -0.00051 -0.00244
O29 0.01394 0.00878 -0.01132
O30 -0.00234 0.00076 -0.00155
O31 0.00817 0.01295 -0.03164
O32 -0.00700 -0.00187 -0.01132
O33 0.00406 -0.00330 -0.01192
O34 0.00125 -0.00047 -0.00280
O35 0.00131 -0.00338 -0.00185
O36 0.00130 -0.00134 -0.00242
K1 -0.00363 -0.00081 -0.00364
K2 0.00144 0.00125 0.00072
V1 -0.02810 -0.02785 0.07295
V2 0.05121 0.00903 0.01039
V3 0.00982 -0.03499 -0.01873
V4 -0.00430 -0.00465 0.00122
V5 0.10896 0.13426 -0.34090
V6 -0.04841 -0.00467 -0.02363
V7 -0.00468 0.04571 0.01256
V8 0.00376 0.00194 -0.01238
V9 -0.01373 -0.03931 0.08384
V10 -0.00366 -0.00349 0.02111
V11 -0.00389 -0.00242 0.01181
V12 0.00349 0.00545 0.01158
Ag1 -0.00054 -0.00206 -0.00127
Ag2 0.00000 -0.00009 -0.00155
Ag3 0.00076 0.00108 0.00188
Ag4 -0.00061 -0.00169 0.00384
Au1 0.00145 -0.00023 0.00163
Au2 -0.00046 -0.00207 -0.00072
Au3 -0.00098 -0.00031 0.00046
Au4 0.00075 0.00191 0.00015
Tl1 0.00369 -0.00363 -0.00200
Tl2 -0.00380 0.00421 -0.00107

V5 moved by 0.00369 0.00548 -0.01347; energy -164522.868277
O1 -0.00165 -0.00228 -0.00584
O2 0.00401 -0.00579 -0.00009
O3 -0.00600 0.00771 0.00772
O4 -0.00168 -0.00114 0.00039
O5 0.00433 -0.00446 0.01993
O6 0.00868 -0.00283 -0.00033
O7 0.00854 0.04817 -0.08378
O8 -0.00565 -0.00412 0.00443
O9 0.00068 -0.01018 0.00526
O10 0.00036 0.00647 0.00201
O11 0.00161 -0.00344 -0.00094
O12 0.00105 -0.00804 -0.00432
O13 0.00487 0.00541 0.00048
O14 -0.00515 0.00538 0.00030
O15 0.01259 0.00804 -0.03781
O16 0.00007 0.00032 -0.00087
O17 0.00599 0.01118 -0.03050
O18 -0.01055 0.00429 -0.00272
O19 0.02893 0.02170 -0.07850
O20 0.02275 0.01878 -0.02408
O21 0.00686 0.00754 -0.01993
O22 -0.00140 -0.00428 -0.00426
O23 0.00172 -0.00333 -0.00156
O24 0.00027 0.01012 0.00392
O25 -0.00033 -0.00111 0.00459
O26 0.00041 -0.00135 0.00191
O27 0.00273 -0.01199 0.00242
O28 0.00082 0.00084 0.00142
O29 -0.01380 -0.00849 0.01016
O30 0.00107 -0.00109 0.00215
O31 -0.00930 -0.01219 0.03148
O32 0.00815 0.00315 0.01373
O33 -0.00314 0.00285 0.01265
O34 -0.00039 -0.00075 0.00225
O35 -0.00035 0.00194 0.00161
O36 -0.00035 0.00001 0.00101
K1 0.00233 -0.00046 0.00179
K2 -0.00272 -0.00134 -0.00121
V1 0.02783 0.02277 -0.07829
V2 -0.05356 -0.01044 -0.00995
V3 -0.01057 0.03695 0.02010
V4 0.00108 0.00910 -0.00233
V5 -0.10110 -0.13983 0.33897
V6 0.04806 0.00575 0.02300
V7 0.00625 -0.04335 -0.01207
V8 -0.00396 0.00051 0.01188
V9 0.01302 0.03681 -0.08257
V10 0.00345 0.00911 -0.01846
V11 0.00147 0.00376 -0.01073
V12 -0.00061 -0.00502 -0.01029
Ag1 0.00064 0.00118 0.00076
Ag2 -0.00127 -0.00071 0.00153
Ag3 0.00063 -0.00288 -0.00351
Ag4 0.00047 0.00053 -0.00368
Au1 0.00048 0.00145 -0.00169
Au2 0.00138 0.00219 0.00046
Au3 -0.00039 -0.00081 0.00048
Au4 -0.00050 -0.00219 -0.00052
Tl1 -0.00342 0.00421 0.00107
Tl2 0.00424 -0.00431 0.00099

V6 moved by 0.01500 0.00000 0.00000; energy -164522.865777
O1 -0.00060 -0.00028 -0.00077
O2 0.00091 -0.00219 -0.00058
O3 -0.00239 0.00254 -0.00004
O4 0.00273 0.00436 0.00247
O5 -0.00528 -0.00561 0.00826
O6 0.00769 0.00008 0.00252
O7 -0.00140 -0.00329 0.00532
O8 0.00200 0.00254 -0.00013
O9 -0.00007 -0.00178 0.00101
O10 -0.00124 0.00726 0.00686
O11 0.00054 -0.00491 -0.00102
O12 -0.00059 0.00038 0.00001
O13 0.00218 -0.00155 -0.00010
O14 0.03419 0.02550 0.01597
O15 -0.00648 0.00194 0.00263
O16 -0.00173 0.00141 -0.00007
O17 0.05617 0.02550 -0.02845
O18 0.49489 -0.02627 0.08321
O19 -0.02437 -0.00775 -0.01685
O20 -0.01670 -0.00584 -0.00290
O21 0.00327 -0.00352 -0.00445
O22 0.05499 -0.03653 -0.01380
O23 -0.00077 -0.00501 -0.00022
O24 -0.00003 0.00294 0.00177
O25 0.00050 -0.00040 0.00028
O26 0.00196 -0.00150 0.00194
O27 -0.00279 0.00325 -0.00168
O28 -0.00015 0.00013 0.00101
O29 0.04586 -0.00383 0.02815
O30 0.00149 -0.00190 0.00458
O31 0.00483 -0.00024 0.00118
O32 -0.00438 0.00038 -0.00394
O33 0.00232 -0.00370 0.00105
O34 0.00117 -0.00153 0.00061
O35 0.00062 -0.00548 -0.00458
O36 0.00013 0.00005 -0.00005
K1 0.00200 -0.01436 0.00631
K2 0.00824 -0.00575 -0.01069
V1 0.00512 -0.00324 -0.00421
V2 0.00406 0.00712 -0.03103
V3 0.00139 0.00199 0.00189
V4 -0.00359 0.00468 -0.00072
V5 0.04649 0.02664 -0.03011
V6 -0.70672 0.02139 -0.06471
V7 -0.03097 0.01086 0.00089
V8 0.00164 0.00595 0.00334
V9 -0.00516 -0.02217 0.04771
V10 0.00202 0.01092 -0.01810
V11 -0.00234 0.00041 -0.00256
V12 -0.00007 0.00595 0.00115
Ag1 0.00069 -0.00549 0.00203
Ag2 0.00311 -0.00514 -0.00459
Ag3 0.00145 -0.00129 -0.00170
Ag4 0.00036 -0.00048 0.00009
Au1 0.00072 0.00098 -0.00055
Au2 -0.00159 -0.00636 -0.00081
Au3 -0.00112 -0.00065 -0.00007
Au4 -0.00108 -0.00164 0.00011
Tl1 0.01441 0.00964 -0.00315
Tl2 0.01146 0.00491 0.02025

V6 moved by -0.01500 0.00000 0.00000; energy -164522.865531
O1 0.00082 0.00072 0.00249
O2 -0.00055 0.00212 -0.00066
O3 0.00216 -0.00379 0.00054
O4 -0.00300 -0.00437 -0.00017
O5 0.00507 0.00480 -0.00822
O6 -0.00852 0.00109 -0.00355
O7 -0.00135 0.00352 -0.00444
O8 0.00434 0.00323 0.00367
O9 0.00105 0.00046 -0.00113
O10 0.00037 -0.00501 -0.00455
O11 0.00229 0.00011 0.00041
O12 0.00054 -0.00103 0.00005
O13 -0.00127 0.00307 0.00026
O14 -0.03731 -0.02854 -0.01739
O15 0.00757 -0.00468 -0.00329
O16 0.00217 -0.00097 0.00038
O17 -0.05777 -0.02580 0.02704
O18 -0.54160 0.02978 -0.09383
O19 0.02352 0.00986 0.01555
O20 0.02253 0.00982 0.00478
O21 -0.00138 0.00268 0.00541
O22 -0.05780 0.03767 0.01204
O23 0.00186 0.00270 0.00005
O24 0.00000 -0.00229 -0.00033
O25 0.00092 0.00186 -0.00143
O26 -0.00217 -0.00091 -0.00267
O27 0.00302 -0.00554 0.00095
O28 -0.00303 0.00021 -0.00206
O29 -0.04748 0.00377 -0.02884
O30 -0.00303 0.00164 -0.00419
O31 -0.00598 0.00105 -0.00130
O32 0.00559 0.00097 0.00639
O33 -0.00137 0.00333 -0.00033
O34 -0.00032 0.00003 -0.00122
O35 0.00036 0.00408 0.00435
O36 0.00082 -0.00132 -0.00133
K1 -0.00317 0.01333 -0.00831
K2 -0.00953 0.00571 0.01054
V1 -0.00557 -0.00226 -0.00029
V2 -0.00551 -0.00806 0.03173
V3 -0.00213 -0.00062 -0.00075
V4 0.00044 -0.00034 -0.00058
V5 -0.05123 -0.02735 0.02858
V6 0.75478 -0.02462 0.07711
V7 0.03306 -0.00889 -0.00052
V8 -0.00224 -0.00271 -0.00364
V9 0.00454 0.01983 -0.04701
V10 -0.00157 -0.00485 0.02026
V11 -0.00018 0.00078 0.00358
V12 0.00290 -0.00567 0.00031
Ag1 -0.00067 0.00465 -0.00255
Ag2 -0.00457 0.00403 0.00439
Ag3 -0.00008 -0.00049 0.00007
Ag4 -0.00049 -0.00070 0.00007
Au1 0.00123 0.00022 0.00051
Au2 0.00275 0.00695 0.00065
Au3 -0.00020 -0.00039 0.00105
Au4 0.00132 0.00140 -0.00048
Tl1 -0.01408 -0.00924 0.00244
Tl2 -0.01085 -0.00501 -0.02059

V6 moved by -0.00056 0.01499 0.00001; energy -164522.868001
O1 -0.00253 -0.00353 0.00566
O2 -0.00207 -0.00547 0.00087
O3 -0.00150 0.00076 0.00008
O4 -0.01069 -0.00591 -0.00548
O5 -0.00629 -0.00760 0.01598
O6 0.00536 0.00006 0.00495
O7 -0.00639 -0.00491 0.00683
O8 0.00386 0.00151 0.00278
O9 -0.00148 -0.00151 -0.00125
O10 -0.00290 0.01285 0.00887
O11 0.00106 -0.00065 -0.00039
O12 0.00393 -0.01205 -0.00293
O13 -0.00541 0.00043 -0.00345
O14 -0.04271 -0.03849 -0.03202
O15 -0.00043 0.00949 0.00157
O16 -0.00120 -0.00203 -0.00011
O17 0.00843 0.04476 -0.02190
O18 -0.03887 0.05370 -0.00312
O19 0.00408 0.02559 -0.00359
O20 0.00291 -0.00119 -0.00031
O21 -0.00874 -0.01004 0.01363
O22 -0.04299 0.21025 0.06638
O23 0.00044 -0.00349 0.00030
O24 0.00195 -0.02011 -0.00712
O25 0.00098 0.00237 -0.00692
O26 -0.00013 0.00172 0.00146
O27 0.00144 0.00562 0.00538
O28 -0.00386 0.00133 -0.00303
O29 -0.00046 0.02433 -0.00598
O30 -0.00384 0.00015 0.00222
O31 0.00085 -0.00151 0.00689
O32 0.00373 0.00559 0.00237
O33 -0.00170 0.00585 -0.01242
O34 -0.00018 -0.00550 0.00321
O35 -0.00031 0.00018 -0.00062
O36 0.00077 0.00058 -0.00161
K1 -0.00913 0.01012 -0.00695
K2 -0.00491 -0.00089 0.00424
V1 0.00220 -0.00089 -0.00929
V2 0.01039 0.01224 -0.05693
V3 0.00209 0.01772 -0.00553
V4 0.00935 0.00310 0.00393
V5 0.02231 -0.00407 0.00102
V6 0.04515 -0.41281 -0.00009
V7 0.06847 0.04415 0.03476
V8 0.00423 0.00710 -0.00302
V9 -0.01521 -0.02221 -0.00379
V10 0.01165 0.01501 -0.03192
V11 -0.00371 -0.00266 0.00707
V12 0.00595 -0.00378 0.00915
Ag1 -0.00730 0.01538 -0.00897
Ag2 -0.01361 0.00217 0.01158
Ag3 -0.00003 0.00024 0.00026
Ag4 0.00004 0.00014 -0.00119
Au1 -0.00045 0.00116 0.00096
Au2 0.01570 0.03982 0.01755
Au3 -0.00016 0.00190 0.00188
Au4 -0.00070 -0.00123 -0.00020
Tl1 0.00195 -0.00084 -0.00057
Tl2 0.00061 -0.00398 -0.00113

V6 moved by 0.00056 -0.01499 -0.00001; energy -164522.867853
O1 0.00272 0.00397 -0.00395
O2 0.00239 0.00532 -0.00206
O3 0.00123 -0.00198 0.00040
O4 0.01044 0.00583 0.00776
O5 0.00604 0.00676 -0.01592
O6 -0.00612 0.00114 -0.00606
O7 0.00358 0.00525 -0.00603
O8 0.00247 0.00427 0.00076
O9 0.00242 0.00021 0.00111
O10 0.00202 -0.01060 -0.00647
O11 0.00177 -0.00421 -0.00025
O12 -0.00404 0.01150 0.00303
O13 0.00625 0.00111 0.00361
O14 0.03950 0.03696 0.03098
O15 0.00149 -0.01226 -0.00231
O16 0.00165 0.00249 0.00042
O17 -0.00867 -0.04631 0.02080
O18 0.04118 -0.05567 0.00243
O19 -0.00647 -0.02424 0.00171
O20 0.00272 0.00524 0.00215
O21 0.01044 0.00920 -0.01260
O22 0.04880 -0.23132 -0.07749
O23 0.00060 0.00107 -0.00047
O24 -0.00198 0.02079 0.00856
O25 0.00044 -0.00090 0.00574
O26 -0.00006 -0.00417 -0.00225
O27 -0.00126 -0.00793 -0.00608
O28 0.00069 -0.00098 0.00198
O29 0.00043 -0.02471 0.00513
O30 0.00244 -0.00047 -0.00165
O31 -0.00205 0.00235 -0.00697
O32 -0.00259 -0.00425 0.00010
O33 0.00256 -0.00614 0.01306
O34 0.00102 0.00392 -0.00382
O35 0.00128 -0.00169 0.00028
O36 0.00018 -0.00183 0.00023
K1 0.00776 -0.01126 0.00492
K2 0.00372 0.00066 -0.00464
V1 -0.00263 -0.00460 0.00481
V2 -0.01182 -0.01315 0.05706
V3 -0.00267 -0.01638 0.00662
V4 -0.01258 0.00125 -0.00523
V5 -0.02725 0.00292 -0.00215
V6 -0.05568 0.43920 0.01237
V7 -0.06544 -0.04180 -0.03393
V8 -0.00476 -0.00388 0.00272
V9 0.01468 0.01999 0.00402
V10 -0.01158 -0.00909 0.03414
V11 0.00124 0.00383 -0.00600
V12 -0.00311 0.00411 -0.00765
Ag1 0.00746 -0.01645 0.00857
Ag2 0.01225 -0.00328 -0.01183
Ag3 0.00141 -0.00201 -0.00190
Ag4 -0.00017 -0.00134 0.00133
Au1 0.00239 0.00006 -0.00100
Au2 -0.01507 -0.03989 -0.01799
Au3 -0.00116 -0.00295 -0.00089
Au4 0.00093 0.00095 -0.00012
Tl1 -0.00152 0.00143 -0.00018
Tl2 0.00009 0.00397 0.00110

V6 moved by -0.00369 -0.00548 0.01347; energy -164522.868154
O1 0.00124 0.00144 0.00216
O2 0.00321 0.00797 -0.00293
O3 0.00011 -0.00020 -0.00174
O4 -0.00190 -0.00048 0.00054
O5 0.01265 0.01837 -0.04457
O6 -0.01176 0.00418 -0.01209
O7 0.01311 0.00927 -0.01329
O8 0.00126 0.00349 -0.00100
O9 0.00166 0.00192 -0.00627
O10 0.00481 -0.01478 -0.01504
O11 0.00179 -0.00317 0.00033
O12 0.00000 0.00136 0.00089
O13 -0.00022 0.00014 0.00078
O14 -0.00621 -0.00890 0.01159
O15 0.00574 -0.00337 0.00176
O16 0.00348 0.00132 0.00247
O17 -0.01578 -0.03960 0.04474
O18 -0.03366 -0.01455 0.03721
O19 -0.00867 -0.01159 0.03199
O20 0.01078 0.01153 0.00873
O21 0.00173 0.00364 0.00703
O22 -0.00927 -0.00625 0.03536
O23 -0.00017 0.00098 0.00054
O24 -0.00086 0.00187 0.00108
O25 -0.00090 0.00049 -0.00419
O26 -0.00407 -0.00974 -0.01460
O27 -0.00614 0.00165 0.00052
O28 -0.00522 -0.00165 -0.00254
O29 -0.01257 -0.02298 0.08690
O30 0.01083 0.00267 -0.00337
O31 -0.00402 0.00652 -0.02253
O32 -0.00709 -0.01069 -0.00457
O33 -0.00214 -0.00507 -0.00140
O34 0.00104 0.02202 -0.00318
O35 0.00026 -0.00205 -0.00125
O36 0.00253 -0.00691 -0.00314
K1 0.00562 -0.00702 -0.00194
K2 -0.00625 0.00504 0.00023
V1 -0.00427 -0.00945 0.01766
V2 -0.02583 -0.03389 0.12201
V3 -0.00708 -0.00820 0.00070
V4 -0.00049 0.00154 0.00326
V5 -0.05073 -0.01696 -0.02863
V6 0.10380 0.14007 -0.35677
V7 0.00730 0.00441 -0.01021
V8 -0.00254 -0.00273 -0.00534
V9 0.06004 0.02082 0.01668
V10 -0.03875 -0.04783 0.10903
V11 0.00552 0.00922 0.01366
V12 0.00586 0.00477 0.00499
Ag1 0.00202 -0.00497 -0.00387
Ag2 -0.00307 0.00513 0.00144
Ag3 0.00029 -0.00130 0.00171
Ag4 0.00012 -0.00205 0.00399
Au1 0.00094 0.00021 0.00181
Au2 0.00089 0.00289 -0.00288
Au3 -0.00214 -0.00334 -0.00300
Au4 0.00188 0.00412 0.00052
Tl1 -0.00374 -0.00193 -0.00456
Tl2 0.00501 0.00264 0.00260

V6 moved by 0.00369 0.00548 -0.01347; energy -164522.868169
O1 -0.00106 -0.00103 -0.00044
O2 -0.00291 -0.00818 0.00169
O3 -0.00041 -0.00094 0.00222
O4 0.00156 0.00045 0.00164
O5 -0.01298 -0.01923 0.04441
O6 0.01087 -0.00296 0.01101
O7 -0.01601 -0.00909 0.01414
O8 0.00503 0.00225 0.00445
O9 -0.00071 -0.00325 0.00603
O10 -0.00567 0.01703 0.01744
O11 0.00102 -0.00171 -0.00097
O12 -0.00003 -0.00214 -0.00089
O13 0.00110 0.00133 -0.00058
O14 0.00383 0.00606 -0.01272
O15 -0.00474 0.00079 -0.00247
O16 -0.00305 -0.00085 -0.00214
O17 0.02013 0.04565 -0.05519
O18 0.03639 0.01513 -0.03720
O19 0.00487 0.01255 -0.03424
O20 -0.00532 -0.00762 -0.00688
O21 0.00008 -0.00450 -0.00611
O22 0.00830 0.00988 -0.03582
O23 0.00122 -0.00341 -0.00070
O24 0.00084 -0.00125 0.00036
O25 0.00230 0.00096 0.00292
O26 0.00383 0.00712 0.01357
O27 0.00617 -0.00377 -0.00110
O28 0.00204 0.00198 0.00149
O29 0.01209 0.01935 -0.07272
O30 -0.01233 -0.00294 0.00384
O31 0.00274 -0.00566 0.02210
O32 0.00812 0.01188 0.00689
O33 0.00301 0.00460 0.00214
O34 -0.00012 -0.02332 0.00252
O35 0.00071 0.00050 0.00088
O36 -0.00157 0.00558 0.00174
K1 -0.00691 0.00577 0.00007
K2 0.00502 -0.00516 -0.00067
V1 0.00394 0.00388 -0.02201
V2 0.02471 0.03349 -0.12254
V3 0.00644 0.00979 0.00056
V4 -0.00253 0.00291 -0.00439
V5 0.04666 0.01608 0.02744
V6 -0.11230 -0.14398 0.35165
V7 -0.00525 -0.00244 0.01049
V8 0.00198 0.00603 0.00504
V9 -0.05925 -0.02295 -0.01582
V10 0.03838 0.05317 -0.10505
V11 -0.00784 -0.00782 -0.01237
V12 -0.00303 -0.00433 -0.00347
Ag1 -0.00194 0.00405 0.00326
Ag2 0.00162 -0.00630 -0.00156
Ag3 0.00107 -0.00047 -0.00334
Ag4 -0.00020 0.00084 -0.00381
Au1 0.00097 0.00102 -0.00183
Au2 0.00003 -0.00241 0.00287
Au3 0.00079 0.00224 0.00398
Au4 -0.00163 -0.00439 -0.00089
Tl1 0.00422 0.00248 0.00373
Tl2 -0.00431 -0.00271 -0.00260

V7 moved by 0.01500 0.00000 0.00000; energy -164522.866447
O1 -0.00230 -0.00180 0.00814
O2 0.00590 0.00263 0.00233
O3 -0.00039 -0.00022 0.00066
O4 -0.00322 0.00058 -0.00067
O5 0.00100 -0.00037 0.00228
O6 -0.00085 0.00066 -0.00145
O7 -0.00175 0.00252 0.00504
O8 0.00226 0.00395 0.00112
O9 -0.00385 -0.00141 0.00696
O10 -0.00006 -0.00127 -0.00054
O11 0.00115 -0.00358 -0.00048
O12 0.00239 -0.00684 0.00158
O13 -0.02522 -0.00882 -0.02572
O14 0.38011 0.10254 0.11275
O15 0.00046 0.00309 0.00124
O16 -0.01781 0.00230 0.00050
O17 0.00985 -0.00033 -0.01287
O18 0.00066 -0.00930 -0.00435
O19 0.02287 0.00101 -0.00117
O20 0.00006 0.00631 0.00428
O21 0.06340 0.01734 -0.05095
O22 0.00678 -0.01508 -0.00603
O23 0.00095 -0.00756 0.00019
O24 0.09397 -0.11045 -0.03447
O25 0.00475 0.00381 -0.00109
O26 0.00306 -0.00052 0.00534
O27 0.00017 0.00004 -0.00011
O28 -0.00910 0.00130 -0.00495
O29 0.00366 -0.01093 0.00854
O30 -0.00192 -0.00090 0.00035
O31 0.00104 0.00070 0.00111
O32 0.00259 0.00373 0.00162
O33 0.04122 -0.01147 0.03265
O34 -0.00038 -0.00281 -0.00032
O35 0.00369 -0.00529 -0.00432
O36 0.00111 -0.00138 0.00129
K1 0.00728 -0.00351 0.00895
K2 0.01264 0.00138 -0.00406
V1 0.00008 -0.00349 -0.00487
V2 -0.00320 -0.00263 0.00732
V3 0.00066 0.01166 -0.02980
V4 0.00364 0.00474 -0.00101
V5 -0.00112 -0.02121 -0.01487
V6 -0.03188 0.06655 0.02478
V7 -0.62123 -0.01395 -0.04511
V8 0.04961 0.02932 -0.02919
V9 -0.00802 -0.00988 0.00226
V10 0.00278 0.00806 -0.00713
V11 -0.00478 0.00345 -0.01303
V12 -0.00252 -0.01489 0.05840
Ag1 -0.00311 -0.00413 0.00204
Ag2 -0.00156 -0.00010 -0.00013
Ag3 0.00137 -0.00507 -0.00681
Ag4 0.00031 -0.00108 0.00008
Au1 0.00188 0.00017 0.00021
Au2 0.00191 0.00132 0.00050
Au3 0.00363 -0.00328 0.00049
Au4 0.00113 0.00102 0.00027
Tl1 0.00247 0.00210 0.00020
Tl2 0.00178 0.00131 0.00206

V7 moved by -0.01500 0.00000 0.00000; energy -164522.866286
O1 0.00249 0.00217 -0.00624
O2 -0.00563 -0.00276 -0.00354
O3 0.00016 -0.00103 -0.00015
O4 0.00304 -0.00055 0.00301
O5 -0.00129 -0.00047 -0.00238
O6 0.00012 0.00052 0.00032
O7 -0.00092 -0.00222 -0.00429
O8 0.00409 0.00181 0.00241
O9 0.00486 0.00003 -0.00700
O10 -0.00083 0.00361 0.00288
O11 0.00169 -0.00128 -0.00015
O12 -0.00246 0.00624 -0.00148
O13 0.02720 0.01023 0.02573
O14 -0.41028 -0.11930 -0.12664
O15 0.00063 -0.00575 -0.00194
O16 0.01820 -0.00193 -0.00016
O17 -0.01104 -0.00119 0.01382
O18 -0.00106 0.00960 0.00407
O19 -0.02578 0.00101 -0.00057
O20 0.00563 -0.00218 -0.00228
O21 -0.06105 -0.01729 0.04878
O22 -0.00800 0.01640 0.00461
O23 0.00023 0.00508 -0.00036
O24 -0.09423 0.11326 0.03600
O25 -0.00320 -0.00234 0.00011
O26 -0.00344 -0.00203 -0.00632
O27 0.00000 -0.00231 -0.00060
O28 0.00603 -0.00098 0.00391
O29 -0.00366 0.01123 -0.00961
O30 0.00054 0.00060 0.00017
O31 -0.00223 0.00002 -0.00131
O32 -0.00140 -0.00240 0.00075
O33 -0.04108 0.01072 -0.03147
O34 0.00117 0.00164 -0.00023
O35 -0.00258 0.00378 0.00401
O36 -0.00022 0.00012 -0.00257
K1 -0.00853 0.00228 -0.01100
K2 -0.01390 -0.00160 0.00375
V1 -0.00051 -0.00199 0.00044
V2 0.00164 0.00156 -0.00649
V3 -0.00119 -0.01028 0.03068
V4 -0.00682 -0.00029 -0.00040
V5 -0.00426 0.01988 0.01316
V6 0.03215 -0.06501 -0.02512
V7 0.65005 0.02748 0.06145
V8 -0.04946 -0.02535 0.02834
V9 0.00747 0.00782 -0.00165
V10 -0.00284 -0.00245 0.00982
V11 0.00289 -0.00199 0.01364
V12 0.00467 0.01504 -0.05607
Ag1 0.00315 0.00299 -0.00243
Ag2 0.00014 -0.00099 -0.00004
Ag3 0.00011 0.00318 0.00494
Ag4 -0.00043 -0.00011 0.00010
Au1 0.00008 0.00104 -0.00024
Au2 -0.00097 -0.00118 -0.00075
Au3 -0.00498 0.00226 0.00046
Au4 -0.00088 -0.00129 -0.00065
Tl1 -0.00207 -0.00165 -0.00095
Tl2 -0.00119 -0.00141 -0.00228

V7 moved by -0.00056 0.01499 0.00001; energy -164522.866143
O1 -0.00358 -0.00263 0.00860
O2 0.00410 0.00223 0.00379
O3 0.00086 -0.00385 -0.00168
O4 -0.00027 -0.00004 0.00189
O5 0.00031 0.00007 -0.00200
O6 -0.00100 0.00136 -0.00151
O7 -0.00425 0.00675 -0.00129
O8 0.00178 0.00284 0.00178
O9 -0.00125 -0.00416 0.01106
O10 -0.00050 -0.00112 -0.00073
O11 0.00145 -0.00339 0.00022
O12 0.00026 -0.00416 0.00370
O13 -0.01952 0.01850 -0.01625
O14 0.11623 0.10322 0.05272
O15 0.00521 -0.00524 -0.00425
O16 -0.00522 0.00337 0.00085
O17 0.00118 0.00146 -0.01208
O18 -0.00315 -0.00266 -0.00218
O19 0.01680 -0.02514 -0.01485
O20 0.00625 0.01076 0.00288
O21 0.00415 0.03130 -0.00380
O22 0.00123 -0.01020 -0.00504
O23 -0.00768 0.00116 0.00318
O24 -0.11572 0.40380 0.13139
O25 0.00317 0.00054 0.00622
O26 -0.00171 -0.00376 0.00238
O27 0.00364 -0.01417 -0.00137
O28 -0.00161 -0.00099 -0.00073
O29 -0.00653 -0.00937 0.00722
O30 0.00096 -0.00207 0.00024
O31 -0.00482 -0.00328 0.00798
O32 0.00550 0.00060 0.00594
O33 0.00129 0.05344 -0.03742
O34 0.00443 -0.01470 -0.00412
O35 -0.00378 0.00749 -0.00158
O36 -0.00219 0.00632 0.00152
K1 0.00032 -0.00443 0.00150
K2 0.00351 -0.00115 -0.00260
V1 -0.00010 0.00210 -0.00386
V2 -0.00209 -0.00312 0.00966
V3 0.00216 0.01163 -0.03529
V4 0.00067 0.00444 -0.00788
V5 -0.02458 -0.02063 0.03467
V6 0.01116 0.04164 0.02287
V7 0.01158 -0.67200 -0.11543
V8 0.02997 -0.00631 -0.00930
V9 -0.00624 0.04119 -0.03072
V10 0.00180 0.02002 -0.00191
V11 0.00791 0.00612 -0.02894
V12 -0.01658 -0.02194 0.00723
Ag1 -0.00011 0.03246 -0.00842
Ag2 -0.00069 0.00114 0.00048
Ag3 -0.00773 0.01158 0.02439
Ag4 -0.00074 -0.00039 -0.00068
Au1 0.00138 0.00096 -0.00100
Au2 0.00123 0.00171 0.00041
Au3 -0.00751 0.00385 0.00179
Au4 0.00001 0.00013 -0.00002
Tl1 -0.00167 0.00539 -0.00137
Tl2 0.00034 0.00136 0.00179

V7 moved by 0.00056 -0.01499 -0.00001; energy -164522.866293
O1 0.00393 0.00317 -0.00699
O2 -0.00385 -0.00234 -0.00516
O3 -0.00108 0.00253 0.00214
O4 0.00011 0.00011 0.00044
O5 -0.00058 -0.00091 0.00180
O6 0.00030 -0.00020 0.00037
O7 0.00162 -0.00648 0.00194
O8 0.00450 0.00288 0.00167
O9 0.00233 0.00285 -0.01136
O10 -0.00037 0.00344 0.00306
O11 0.00138 -0.00142 -0.00084
O12 -0.00038 0.00380 -0.00369
O13 0.02041 -0.01657 0.01669
O14 -0.12253 -0.10364 -0.05431
O15 -0.00411 0.00242 0.00351
O16 0.00569 -0.00290 -0.00054
O17 -0.00238 -0.00320 0.01305
O18 0.00289 0.00284 0.00190
O19 -0.01910 0.02580 0.01315
O20 -0.00066 -0.00681 -0.00101
O21 -0.00209 -0.03133 0.00392
O22 -0.00257 0.01170 0.00370
O23 0.00861 -0.00334 -0.00324
O24 0.10456 -0.37023 -0.11588
O25 -0.00174 0.00088 -0.00733
O26 0.00148 0.00115 -0.00328
O27 -0.00348 0.01183 0.00068
O28 -0.00150 0.00133 -0.00026
O29 0.00661 0.00961 -0.00827
O30 -0.00227 0.00173 0.00029
O31 0.00364 0.00414 -0.00830
O32 -0.00447 0.00066 -0.00360
O33 -0.00053 -0.05401 0.04057
O34 -0.00355 0.01338 0.00354
O35 0.00463 -0.00878 0.00130
O36 0.00312 -0.00738 -0.00294
K1 -0.00144 0.00319 -0.00336
K2 -0.00462 0.00108 0.00223
V1 -0.00032 -0.00750 -0.00037
V2 0.00048 0.00212 -0.00872
V3 -0.00281 -0.01068 0.03710
V4 -0.00389 -0.00011 0.00665
V5 0.01943 0.02003 -0.03631
V6 -0.01099 -0.04010 -0.02354
V7 0.00478 0.63946 0.10058
V8 -0.03059 0.00919 0.00887
V9 0.00608 -0.04381 0.03142
V10 -0.00203 -0.01426 0.00474
V11 -0.01026 -0.00501 0.03021
V12 0.01949 0.02223 -0.00600
Ag1 0.00020 -0.03298 0.00775
Ag2 -0.00072 -0.00225 -0.00064
Ag3 0.00904 -0.01339 -0.02588
Ag4 0.00062 -0.00079 0.00087
Au1 0.00057 0.00023 0.00097
Au2 -0.00031 -0.00160 -0.00066
Au3 0.00618 -0.00497 -0.00084
Au4 0.00021 -0.00041 -0.00036
Tl1 0.00205 -0.00495 0.00058
Tl2 0.00026 -0.00146 -0.00201

V7 moved by -0.00369 -0.00548 0.01347; energy -164522.868071
O1 0.01291 0.01027 -0.01151
O2 -0.00923 -0.00157 -0.01314
O3 0.00057 -0.00212 -0.00124
O4 -0.00052 0.00117 -0.00090
O5 0.00100 0.00131 -0.00446
O6 -0.00067 -0.00030 -0.00131
O7 0.00347 -0.00349 -0.01213
O8 0.00261 0.00298 -0.00018
O9 0.00893 0.01064 -0.03162
O10 0.00072 -0.00239 -0.00062
O11 0.00231 -0.00190 -0.00223
O12 -0.00191 0.01307 -0.00578
O13 -0.00515 -0.01163 0.03280
O14 -0.02716 -0.01828 0.02344
O15 0.00112 -0.00924 -0.00311
O16 0.01130 -0.00291 0.00229
O17 -0.00525 -0.00560 0.00086
O18 -0.00053 0.00021 0.00047
O19 -0.00801 -0.00760 0.02027
O20 0.00643 -0.00503 0.00012
O21 -0.03782 -0.02600 0.08368
O22 -0.00244 0.00309 0.00110
O23 0.00341 0.00112 0.00239
O24 -0.01262 -0.00589 0.03738
O25 -0.00210 0.00474 -0.02097
O26 0.00780 0.00782 -0.00166
O27 -0.00132 0.00596 0.00474
O28 -0.01181 0.00423 -0.00492
O29 0.00164 0.00162 0.00612
O30 -0.00030 0.00114 0.00074
O31 -0.00115 0.00923 -0.00525
O32 -0.00329 0.00796 0.00284
O33 -0.00860 -0.04891 0.09006
O34 -0.00017 0.00211 0.00141
O35 -0.00291 -0.00523 -0.00243
O36 0.00685 -0.00688 -0.01190
K1 0.00214 0.00075 0.00002
K2 -0.00408 -0.00014 -0.00233
V1 -0.00335 -0.00463 0.00880
V2 -0.00134 0.00536 0.00907
V3 -0.01225 -0.03856 0.09880
V4 -0.00568 -0.00449 0.01936
V5 -0.00840 0.04000 0.00990
V6 0.00495 0.00002 -0.01261
V7 0.11031 0.14889 -0.36285
V8 -0.05295 -0.00221 -0.02305
V9 0.00748 -0.03574 -0.01980
V10 -0.00035 -0.00746 0.00156
V11 -0.02900 -0.03109 0.07682
V12 0.06253 0.01046 0.01746
Ag1 0.00274 -0.00623 -0.00416
Ag2 -0.00096 -0.00081 0.00243
Ag3 -0.00124 0.00608 -0.00035
Ag4 0.00060 -0.00125 0.00142
Au1 0.00138 -0.00177 0.00331
Au2 0.00073 -0.00027 -0.00008
Au3 -0.00189 -0.00162 -0.00025
Au4 0.00056 0.00103 0.00029
Tl1 -0.00039 -0.00106 -0.00151
Tl2 0.00032 0.00104 0.00239

V7 moved by 0.00369 0.00548 -0.01347; energy -164522.868065
O1 -0.01284 -0.00990 0.01331
O2 0.00949 0.00146 0.01187
O3 -0.00082 0.00092 0.00176
O4 0.00030 -0.00111 0.00318
O5 -0.00126 -0.00214 0.00440
O6 -0.00005 0.00148 0.00015
O7 -0.00618 0.00389 0.01300
O8 0.00370 0.00281 0.00366
O9 -0.00800 -0.01192 0.03142
O10 -0.00160 0.00470 0.00295
O11 0.00051 -0.00297 0.00158
O12 0.00190 -0.01370 0.00580
O13 0.00516 0.01305 -0.03300
O14 0.02772 0.01686 -0.02417
O15 -0.00004 0.00655 0.00243
O16 -0.01109 0.00341 -0.00193
O17 0.00425 0.00397 -0.00014
O18 0.00024 -0.00010 -0.00079
O19 0.00529 0.01019 -0.02165
O20 -0.00093 0.00918 0.00176
O21 0.04698 0.02923 -0.09589
O22 0.00115 -0.00169 -0.00249
O23 -0.00224 -0.00357 -0.00264
O24 0.01429 0.00381 -0.03711
O25 0.00350 -0.00325 0.01971
O26 -0.00805 -0.01034 0.00082
O27 0.00147 -0.00813 -0.00541
O28 0.00853 -0.00380 0.00379
O29 -0.00153 -0.00154 -0.00707
O30 -0.00107 -0.00146 -0.00020
O31 -0.00003 -0.00829 0.00499
O32 0.00432 -0.00654 -0.00037
O33 0.01067 0.04233 -0.07755
O34 0.00092 -0.00327 -0.00194
O35 0.00394 0.00365 0.00217
O36 -0.00587 0.00545 0.01058
K1 -0.00322 -0.00204 -0.00181
K2 0.00305 0.00004 0.00190
V1 0.00294 -0.00094 -0.01321
V2 -0.00030 -0.00647 -0.00816
V3 0.01187 0.04036 -0.09881
V4 0.00254 0.00889 -0.02058
V5 0.00327 -0.04170 -0.01153
V6 -0.00488 0.00233 0.01257
V7 -0.12251 -0.14390 0.36499
V8 0.05348 0.00590 0.02302
V9 -0.00779 0.03300 0.01998
V10 0.00025 0.01299 0.00097
V11 0.02636 0.03196 -0.07478
V12 -0.05875 -0.00986 -0.01525
Ag1 -0.00275 0.00527 0.00378
Ag2 -0.00047 -0.00029 -0.00262
Ag3 0.00262 -0.00776 -0.00144
Ag4 -0.00072 0.00004 -0.00124
Au1 0.00061 0.00294 -0.00332
Au2 0.00021 0.00042 -0.00017
Au3 0.00067 0.00050 0.00121
Au4 -0.00030 -0.00128 -0.00066
Tl1 0.00079 0.00151 0.00077
Tl2 0.00029 -0.00112 -0.00260

V8 moved by 0.01500 0.00000 0.00000; energy -164522.866775
O1 0.03530 -0.00391 0.01536
O2 -0.00676 -0.00098 -0.00563
O3 -0.00049 -0.00041 0.00063
O4 0.00246 -0.00194 0.00710
O5 0.00018 -0.00045 -0.00500
O6 -0.00029 0.00020 -0.00024
O7 0.00144 -0.00352 -0.00082
O8 0.00442 0.00225 0.00339
O9 0.00647 -0.00119 0.00063
O10 -0.00037 0.00014 0.00005
O11 0.00218 -0.00231 0.00162
O12 0.00018 0.00183 -0.00464
O13 0.04363 0.02068 -0.02131
O14 -0.01807 -0.00816 -0.00352
O15 0.00077 0.00050 0.00110
O16 0.32936 0.01335 0.05898
O17 0.00059 -0.00377 -0.00127
O18 -0.00180 0.00126 -0.00011
O19 0.00051 -0.00390 -0.00417
O20 0.02826 0.02501 0.01367
O21 -0.01948 -0.01108 -0.02073
O22 -0.00128 0.00007 -0.00071
O23 0.11080 -0.13334 -0.04921
O24 -0.00928 0.00301 0.00562
O25 -0.00227 -0.00339 0.00866
O26 -0.00244 -0.00394 -0.00299
O27 0.00023 0.00230 -0.00013
O28 0.00592 -0.00011 0.00362
O29 -0.00302 -0.00345 0.00249
O30 0.00117 0.00060 0.00026
O31 -0.00262 -0.00141 0.00100
O32 0.00137 -0.00186 0.00143
O33 -0.00038 -0.00440 0.00713
O34 -0.00441 -0.01563 -0.00699
O35 -0.00013 0.00293 0.00497
O36 -0.00027 -0.00020 -0.00053
K1 0.00890 -0.00632 -0.01143
K2 0.00188 -0.01329 0.00726
V1 -0.00006 -0.00221 -0.00297
V2 -0.00208 0.00222 0.00469
V3 -0.00410 -0.01739 0.05880
V4 -0.00181 0.00791 -0.01846
V5 -0.03005 0.00795 -0.00038
V6 0.00221 0.00524 -0.00030
V7 0.05020 0.03277 -0.03234
V8 -0.58669 0.07885 -0.00457
V9 0.00323 -0.00042 -0.00066
V10 -0.00251 0.01675 0.00618
V11 0.00459 0.00224 -0.00075
V12 0.00466 0.01016 -0.03347
Ag1 0.01143 -0.00772 -0.00160
Ag2 -0.00071 -0.00214 0.00031
Ag3 0.00394 -0.00276 -0.00064
Ag4 -0.00064 -0.00019 0.00007
Au1 0.00173 -0.00006 0.00001
Au2 0.00227 0.00134 0.00028
Au3 0.04222 0.03052 0.02069
Au4 -0.00039 -0.00083 -0.00001
Tl1 -0.00988 -0.00638 0.00170
Tl2 -0.00022 -0.00104 -0.00211

V8 moved by -0.01500 0.00000 0.00000; energy -164522.866959
O1 -0.03383 0.00451 -0.01304
O2 0.00697 0.00082 0.00431
O3 0.00024 -0.00086 -0.00014
O4 -0.00240 0.00193 -0.00462
O5 -0.00047 -0.00039 0.00488
O6 -0.00039 0.00099 -0.00088
O7 -0.00415 0.00385 0.00162
O8 0.00190 0.00345 0.00008
O9 -0.00556 -0.00013 -0.00083
O10 -0.00051 0.00220 0.00231
O11 0.00060 -0.00240 -0.00227
O12 -0.00034 -0.00244 0.00472
O13 -0.04173 -0.01955 0.02266
O14 0.01552 0.00617 0.00267
O15 0.00032 -0.00307 -0.00182
O16 -0.29675 -0.01159 -0.05176
O17 -0.00176 0.00216 0.00223
O18 0.00156 -0.00099 -0.00017
O19 -0.00310 0.00564 0.00237
O20 -0.02194 -0.02014 -0.01134
O21 0.01912 0.00977 0.02097
O22 -0.00011 0.00152 -0.00063
O23 -0.10709 0.13488 0.05074
O24 0.00923 -0.00217 -0.00417
O25 0.00358 0.00475 -0.00987
O26 0.00218 0.00141 0.00212
O27 -0.00011 -0.00456 -0.00053
O28 -0.00894 0.00049 -0.00466
O29 0.00299 0.00369 -0.00362
O30 -0.00246 -0.00094 0.00031
O31 0.00138 0.00222 -0.00120
O32 -0.00027 0.00307 0.00098
O33 0.00136 0.00409 -0.00649
O34 0.00539 0.01439 0.00646
O35 0.00107 -0.00422 -0.00513
O36 0.00119 -0.00108 -0.00086
K1 -0.00991 0.00498 0.00928
K2 -0.00305 0.01290 -0.00750
V1 -0.00029 -0.00322 -0.00141
V2 0.00048 -0.00327 -0.00389
V3 0.00376 0.01892 -0.05794
V4 -0.00175 -0.00381 0.01749
V5 0.02438 -0.00939 -0.00109
V6 -0.00167 -0.00390 -0.00005
V7 -0.04887 -0.03161 0.03285
V8 0.55115 -0.08041 -0.00621
V9 -0.00348 -0.00174 0.00099
V10 0.00237 -0.01095 -0.00343
V11 -0.00690 -0.00096 0.00192
V12 -0.00184 -0.00991 0.03490
Ag1 -0.01128 0.00691 0.00110
Ag2 -0.00068 0.00104 -0.00048
Ag3 -0.00254 0.00095 -0.00099
Ag4 0.00050 -0.00100 0.00009
Au1 0.00023 0.00126 -0.00004
Au2 -0.00137 -0.00121 -0.00052
Au3 -0.04344 -0.03109 -0.01949
Au4 0.00061 0.00054 -0.00042
Tl1 0.01010 0.00663 -0.00245
Tl2 0.00078 0.00089 0.00187

V8 moved by -0.00056 0.01499 0.00001; energy -164522.866093
O1 0.00150 0.02371 0.02359
O2 0.00492 0.00424 0.00214
O3 0.00064 -0.00072 -0.00085
O4 -0.00361 -0.00060 0.00325
O5 0.00007 0.00105 -0.00368
O6 -0.00203 0.00141 -0.00167
O7 -0.00279 0.00690 -0.00971
O8 0.00333 0.00505 0.00328
O9 0.00205 -0.00251 0.00879
O10 -0.00080 0.00225 0.00068
O11 0.00269 -0.00628 0.00158
O12 0.00092 0.00648 0.00686
O13 0.01404 0.06524 -0.03442
O14 -0.00145 -0.00276 -0.00097
O15 0.00477 -0.02148 -0.00592
O16 0.01105 0.04957 0.00821
O17 -0.00720 -0.00124 -0.00082
O18 -0.00180 -0.00241 0.00046
O19 -0.00965 -0.00586 0.00870
O20 -0.02682 -0.03417 -0.02557
O21 0.00746 0.02720 -0.00116
O22 -0.00102 -0.00296 -0.00109
O23 -0.16231 0.46100 0.14980
O24 -0.00038 0.01287 0.00072
O25 -0.00641 -0.00730 0.01619
O26 0.00020 -0.00245 0.00032
O27 0.00393 -0.01511 -0.00452
O28 0.00683 -0.00196 0.00582
O29 -0.00152 -0.00162 0.00148
O30 -0.00291 -0.00169 -0.00211
O31 -0.00131 0.00016 -0.00081
O32 -0.00367 -0.00496 0.00116
O33 -0.00616 -0.00379 0.00482
O34 0.00226 -0.00146 -0.00101
O35 -0.00252 0.00691 0.00835
O36 0.00042 -0.00102 -0.00007
K1 -0.00385 -0.00262 0.00133
K2 -0.00958 0.00795 -0.00521
V1 -0.00309 -0.00523 0.00257
V2 0.00247 -0.00393 0.00496
V3 -0.01950 -0.02238 -0.00694
V4 0.00841 0.01872 -0.03487
V5 0.04811 0.03756 0.02939
V6 0.00451 0.00618 -0.00156
V7 0.02607 -0.00707 0.00148
V8 0.11073 -0.67600 -0.08878
V9 0.00180 0.01606 -0.00133
V10 0.00222 0.00516 0.00343
V11 0.00157 0.00317 -0.00592
V12 0.01225 0.01956 -0.05718
Ag1 -0.01986 0.00925 -0.00094
Ag2 -0.00070 0.00269 -0.00078
Ag3 0.00059 -0.00131 0.00082
Ag4 -0.00036 0.00023 0.00066
Au1 0.00042 0.00157 -0.00127
Au2 0.00143 0.00133 -0.00012
Au3 0.00272 0.00234 0.00569
Au4 -0.00079 -0.00095 -0.00014
Tl1 0.01265 0.03510 -0.00646
Tl2 -0.00096 0.00096 -0.00061

V8 moved by 0.00056 -0.01499 -0.00001; energy -164522.866227
O1 -0.00135 -0.02195 -0.02262
O2 -0.00466 -0.00442 -0.00348
O3 -0.00088 -0.00055 0.00134
O4 0.00361 0.00073 -0.00091
O5 -0.00035 -0.00190 0.00358
O6 0.00135 -0.00025 0.00053
O7 0.00014 -0.00670 0.01060
O8 0.00296 0.00064 0.00017
O9 -0.00114 0.00121 -0.00926
O10 -0.00009 0.00011 0.00168
O11 0.00006 0.00176 -0.00215
O12 -0.00100 -0.00700 -0.00670
O13 -0.01450 -0.06485 0.03788
O14 -0.00088 0.00074 0.00018
O15 -0.00369 0.01898 0.00526
O16 -0.01187 -0.04820 -0.00727
O17 0.00606 -0.00041 0.00178
O18 0.00149 0.00262 -0.00075
O19 0.00723 0.00755 -0.01052
O20 0.03314 0.03817 0.02777
O21 -0.00560 -0.02776 0.00232
O22 -0.00036 0.00457 -0.00023
O23 0.14686 -0.42797 -0.13604
O24 0.00045 -0.01211 0.00078
O25 0.00782 0.00879 -0.01768
O26 -0.00043 -0.00008 -0.00120
O27 -0.00371 0.01275 0.00385
O28 -0.00995 0.00231 -0.00691
O29 0.00154 0.00186 -0.00262
O30 0.00155 0.00135 0.00263
O31 0.00013 0.00065 0.00054
O32 0.00485 0.00636 0.00119
O33 0.00720 0.00343 -0.00411
O34 -0.00143 0.00036 0.00046
O35 0.00354 -0.00823 -0.00878
O36 0.00051 -0.00025 -0.00132
K1 0.00269 0.00150 -0.00321
K2 0.00864 -0.00818 0.00498
V1 0.00273 -0.00017 -0.00696
V2 -0.00412 0.00289 -0.00418
V3 0.01929 0.02384 0.00821
V4 -0.01196 -0.01499 0.03426
V5 -0.05454 -0.03934 -0.03131
V6 -0.00400 -0.00478 0.00121
V7 -0.02481 0.00879 -0.00144
V8 -0.09146 0.64361 0.07063
V9 -0.00227 -0.01821 0.00172
V10 -0.00230 0.00044 -0.00071
V11 -0.00399 -0.00194 0.00715
V12 -0.00965 -0.01961 0.05969
Ag1 0.01982 -0.01011 0.00044
Ag2 -0.00070 -0.00380 0.00060
Ag3 0.00078 -0.00047 -0.00246
Ag4 0.00024 -0.00141 -0.00047
Au1 0.00153 -0.00037 0.00126
Au2 -0.00055 -0.00123 -0.00018
Au3 -0.00441 -0.00402 -0.00494
Au4 0.00103 0.00067 -0.00024
Tl1 -0.01215 -0.03431 0.00555
Tl2 0.00156 -0.00110 0.00040

V8 moved by -0.00369 -0.00548 0.01347; energy -164522.868205
O1 -0.01796 -0.00616 0.06131
O2 -0.00998 -0.00908 -0.00936
O3 0.00077 -0.00526 -0.00139
O4 0.01489 0.00505 -0.00096
O5 -0.00104 -0.00085 -0.00201
O6 -0.00011 -0.00031 -0.00107
O7 -0.00386 -0.00592 -0.00098
O8 0.00096 -0.00221 -0.00707
O9 -0.00362 0.00423 -0.02296
O10 -0.00031 -0.00255 -0.00007
O11 -0.00007 0.01531 -0.00360
O12 -0.00633 0.00237 0.00134
O13 -0.02231 -0.05579 0.05412
O14 0.00569 0.00637 0.00577
O15 0.00070 0.00021 -0.00019
O16 -0.03310 -0.01562 0.02465
O17 -0.00123 -0.00138 0.00210
O18 -0.00062 0.00043 0.00019
O19 -0.00031 0.00494 0.00515
O20 -0.00078 -0.00252 0.01143
O21 -0.00110 -0.01230 0.03564
O22 -0.00119 0.00496 0.00129
O23 -0.01515 -0.01185 0.04026
O24 0.00459 -0.00178 0.00289
O25 0.01352 0.01715 -0.04780
O26 -0.00069 -0.00015 -0.00290
O27 -0.00124 0.00201 0.00197
O28 -0.02018 0.00530 -0.01482
O29 0.00202 0.00173 -0.00037
O30 -0.00101 0.00086 0.00064
O31 0.00131 0.00300 -0.00602
O32 0.00605 0.01114 0.00001
O33 0.01663 0.00909 -0.01244
O34 0.00119 0.00055 0.00094
O35 0.00700 -0.01162 -0.01636
O36 0.00042 0.00071 -0.00289
K1 -0.00738 0.00475 -0.00020
K2 0.00750 -0.00622 -0.00082
V1 0.00349 0.00378 0.00803
V2 -0.00068 0.00553 0.00187
V3 0.06679 0.02386 0.02147
V4 -0.03420 -0.04757 0.09858
V5 0.00164 0.00293 -0.01146
V6 0.00131 -0.00496 -0.00493
V7 -0.04768 -0.01381 -0.02585
V8 0.11479 0.15583 -0.34015
V9 -0.00845 -0.01120 -0.00075
V10 0.00023 -0.00003 0.00362
V11 -0.00584 -0.00718 0.01982
V12 -0.02236 -0.04233 0.13912
Ag1 -0.00027 0.00069 -0.00329
Ag2 0.00097 -0.00276 0.00138
Ag3 -0.00146 0.00073 0.00014
Ag4 0.00001 -0.00120 0.00186
Au1 0.00266 -0.00218 0.00328
Au2 -0.00203 -0.00265 -0.00257
Au3 -0.00508 -0.00096 -0.00531
Au4 0.00285 0.00206 0.00069
Tl1 0.00015 -0.00735 -0.00535
Tl2 -0.00050 0.00019 0.00439

V8 moved by 0.00369 0.00548 -0.01347; energy -164522.868242
O1 0.01890 0.00916 -0.07319
O2 0.01038 0.00903 0.00820
O3 -0.00102 0.00408 0.00192
O4 -0.01501 -0.00505 0.00325
O5 0.00076 0.00000 0.00207
O6 -0.00059 0.00151 -0.00007
O7 0.00125 0.00635 0.00175
O8 0.00539 0.00809 0.01074
O9 0.00465 -0.00558 0.02296
O10 -0.00058 0.00490 0.00242
O11 0.00277 -0.02012 0.00303
O12 0.00634 -0.00309 -0.00141
O13 0.01831 0.04823 -0.04174
O14 -0.00794 -0.00833 -0.00661
O15 0.00036 -0.00272 -0.00052
O16 0.03176 0.01472 -0.02444
O17 0.00008 -0.00022 -0.00121
O18 0.00041 -0.00018 -0.00049
O19 -0.00219 -0.00322 -0.00688
O20 0.00661 0.00753 -0.00909
O21 0.00421 0.01187 -0.03429
O22 -0.00020 -0.00338 -0.00265
O23 0.01670 0.00634 -0.04164
O24 -0.00455 0.00234 -0.00138
O25 -0.01207 -0.01569 0.04675
O26 0.00048 -0.00231 0.00213
O27 0.00135 -0.00408 -0.00255
O28 0.01715 -0.00496 0.01373
O29 -0.00199 -0.00143 -0.00080
O30 -0.00029 -0.00117 -0.00003
O31 -0.00252 -0.00217 0.00590
O32 -0.00483 -0.00968 0.00242
O33 -0.01553 -0.00935 0.01312
O34 -0.00025 -0.00149 -0.00138
O35 -0.00609 0.01038 0.01610
O36 0.00053 -0.00203 0.00153
K1 0.00630 -0.00599 -0.00159
K2 -0.00852 0.00610 0.00039
V1 -0.00401 -0.00941 -0.01263
V2 -0.00092 -0.00664 -0.00109
V3 -0.06874 -0.02250 -0.02083
V4 0.03134 0.05229 -0.10118
V5 -0.00742 -0.00435 0.01006
V6 -0.00084 0.00633 0.00465
V7 0.04832 0.01538 0.02592
V8 -0.10901 -0.14230 0.34188
V9 0.00804 0.00878 0.00092
V10 -0.00035 0.00537 -0.00113
V11 0.00335 0.00849 -0.01885
V12 0.02485 0.04189 -0.13615
Ag1 0.00058 -0.00170 0.00282
Ag2 -0.00239 0.00168 -0.00154
Ag3 0.00284 -0.00250 -0.00183
Ag4 -0.00011 -0.00002 -0.00172
Au1 -0.00076 0.00345 -0.00330
Au2 0.00296 0.00279 0.00233
Au3 0.00315 -0.00028 0.00620
Au4 -0.00261 -0.00234 -0.00107
Tl1 0.00012 0.00754 0.00470
Tl2 0.00110 -0.00032 -0.00461

V9 moved by 0.01500 0.00000 0.00000; energy -164522.866809
O1 0.00060 0.00049 0.00341
O2 -0.00176 0.00134 -0.00244
O3 0.00243 -0.00772 0.00068
O4 -0.00132 -0.00010 0.00026
O5 -0.00246 -0.00305 0.00824
O6 -0.00163 -0.00162 0.00109
O7 -0.00626 0.00022 0.00573
O8 0.01025 0.00670 0.00716
O9 -0.00047 0.00095 0.00467
O10 -0.00112 -0.00048 0.00082
O11 0.00179 -0.00305 -0.00068
O12 0.00015 -0.00046 0.00011
O13 0.00346 -0.00776 0.00693
O14 0.00218 0.00359 -0.00044
O15 0.00163 -0.00259 0.00131
O16 -0.00263 -0.00081 -0.00010
O17 0.00524 0.00338 -0.00277
O18 -0.00596 0.00102 -0.00472
O19 0.03618 -0.01428 0.01964
O20 0.00580 0.00281 0.00483
O21 0.00239 -0.00025 0.00094
O22 0.00278 -0.00846 -0.00777
O23 -0.00037 -0.00045 0.00113
O24 0.00051 0.00103 0.00075
O25 0.01018 0.00101 -0.00920
O26 -0.00178 0.00422 0.00453
O27 0.11427 -0.14193 -0.05212
O28 -0.00419 -0.00704 -0.00362
O29 -0.00007 -0.00832 -0.01138
O30 -0.02266 0.00317 0.00017
O31 0.05122 0.01004 -0.03914
O32 0.29263 0.09854 0.09848
O33 0.01900 0.00438 0.00349
O34 0.00040 -0.01106 -0.00170
O35 0.00574 -0.01061 -0.00472
O36 -0.00020 0.00318 0.00079
K1 -0.00046 -0.00133 -0.00103
K2 0.01078 0.00249 -0.00327
V1 0.00570 0.00869 -0.02879
V2 0.00522 0.00114 0.00046
V3 0.00145 -0.00026 -0.00104
V4 -0.00213 -0.00074 0.00296
V5 -0.00448 0.00344 -0.01406
V6 -0.00435 -0.01431 0.05819
V7 -0.00672 -0.00567 0.00365
V8 0.00301 0.00375 -0.00753
V9 -0.57944 0.04863 -0.03494
V10 0.05505 0.02871 -0.03304
V11 -0.00184 -0.01789 -0.01353
V12 -0.02175 0.04582 0.01728
Ag1 -0.00715 -0.00352 -0.00250
Ag2 -0.00139 -0.00025 -0.00033
Ag3 0.00008 0.00007 -0.00069
Ag4 0.01360 -0.01808 0.02419
Au1 0.00317 0.00085 0.00206
Au2 0.00143 0.00192 0.00096
Au3 0.00041 0.00164 0.00183
Au4 0.00225 0.00216 0.00051
Tl1 0.01126 -0.00489 -0.00682
Tl2 0.00031 0.00162 0.00115

V9 moved by -0.01500 0.00000 0.00000; energy -164522.866904
O1 -0.00036 0.00000 -0.00179
O2 0.00210 -0.00143 0.00117
O3 -0.00265 0.00643 -0.00025
O4 0.00116 0.00016 0.00206
O5 0.00225 0.00234 -0.00859
O6 0.00092 0.00281 -0.00225
O7 0.00356 0.00019 -0.00522
O8 -0.00377 -0.00088 -0.00378
O9 0.00146 -0.00222 -0.00497
O10 0.00023 0.00284 0.00151
O11 0.00104 -0.00181 0.00003
O12 -0.00023 -0.00015 -0.00006
O13 -0.00254 0.00927 -0.00666
O14 -0.00465 -0.00575 -0.00033
O15 -0.00045 -0.00029 -0.00214
O16 0.00315 0.00129 0.00046
O17 -0.00664 -0.00507 0.00360
O18 0.00560 -0.00078 0.00447
O19 -0.03801 0.01614 -0.02147
O20 0.00001 0.00128 -0.00288
O21 -0.00054 -0.00033 -0.00009
O22 -0.00428 0.01014 0.00659
O23 0.00150 -0.00192 -0.00133
O24 -0.00054 -0.00025 0.00078
O25 -0.00884 0.00039 0.00801
O26 0.00157 -0.00688 -0.00554
O27 -0.11406 0.13630 0.05078
O28 0.00105 0.00742 0.00256
O29 -0.00366 0.00833 0.00950
O30 0.02132 -0.00347 0.00035
O31 -0.05263 -0.00974 0.04152
O32 -0.26978 -0.08605 -0.08415
O33 -0.01798 -0.00534 -0.00267
O34 0.00039 0.01002 0.00112
O35 -0.00489 0.00933 0.00455
O36 0.00117 -0.00455 -0.00221
K1 -0.00071 0.00009 -0.00087
K2 -0.01196 -0.00254 0.00289
V1 -0.00647 -0.01433 0.02495
V2 -0.00679 -0.00227 0.00057
V3 -0.00218 0.00151 0.00240
V4 -0.00106 0.00511 -0.00417
V5 -0.00130 -0.00459 0.01333
V6 0.00535 0.01601 -0.05970
V7 0.00876 0.00726 -0.00388
V8 -0.00370 -0.00058 0.00723
V9 0.56104 -0.05743 0.02205
V10 -0.05609 -0.02372 0.03634
V11 -0.00049 0.01942 0.01502
V12 0.02487 -0.04563 -0.01595
Ag1 0.00749 0.00288 0.00212
Ag2 -0.00001 -0.00081 0.00020
Ag3 0.00134 -0.00185 -0.00095
Ag4 -0.01370 0.01679 -0.02383
Au1 -0.00125 0.00034 -0.00209
Au2 -0.00052 -0.00180 -0.00124
Au3 -0.00177 -0.00276 -0.00089
Au4 -0.00203 -0.00244 -0.00089
Tl1 -0.01105 0.00530 0.00605
Tl2 0.00024 -0.00171 -0.00137

V9 moved by -0.00056 0.01499 0.00001; energy -164522.866301
O1 0.00041 -0.00023 0.00039
O2 -0.00053 -0.00016 -0.00095
O3 -0.00015 -0.00367 0.00190
O4 -0.00242 -0.00059 -0.00087
O5 -0.00334 -0.00309 0.00702
O6 0.00229 -0.00134 0.00265
O7 -0.00093 -0.00446 0.01107
O8 0.00712 0.00516 0.00474
O9 -0.00103 0.00366 -0.00252
O10 -0.00032 -0.00073 0.00131
O11 0.00119 -0.00454 -0.00297
O12 0.00067 -0.00451 -0.00206
O13 -0.00460 -0.00805 0.00648
O14 0.00298 -0.00094 0.00217
O15 -0.00368 0.00820 0.00346
O16 -0.00098 -0.00190 0.00015
O17 0.00459 0.00030 0.00680
O18 0.00245 0.00028 -0.00233
O19 -0.00474 0.05804 -0.03179
O20 -0.00136 -0.00207 0.00218
O21 -0.00189 -0.00531 0.00773
O22 -0.00404 0.00618 -0.00357
O23 0.00596 -0.01354 -0.00291
O24 0.00249 -0.01319 -0.00126
O25 0.00365 0.00351 -0.01217
O26 0.00189 0.00688 0.00152
O27 -0.12922 0.39162 0.13343
O28 -0.00758 -0.00070 -0.00443
O29 -0.02709 0.02160 -0.00921
O30 -0.01067 0.00323 0.00173
O31 -0.00329 0.03498 0.00092
O32 0.08649 0.09514 0.05214
O33 0.01291 -0.02759 -0.01378
O34 -0.00500 -0.00058 0.00181
O35 0.00149 -0.00843 -0.00370
O36 0.00348 -0.00229 -0.00389
K1 -0.00061 -0.00021 -0.00184
K2 0.00358 -0.00011 -0.00140
V1 0.00367 0.00925 -0.02915
V2 -0.00109 0.00263 -0.00682
V3 -0.00093 0.00659 -0.00041
V4 -0.00121 0.00112 0.00742
V5 0.01004 0.00713 -0.03608
V6 -0.02059 -0.02069 0.00742
V7 -0.00778 0.04357 -0.02387
V8 0.00029 0.01863 -0.00390
V9 0.06627 -0.63586 -0.13822
V10 0.02674 -0.00240 -0.00924
V11 -0.02110 -0.01500 0.02911
V12 0.01792 0.03034 0.02345
Ag1 0.01308 0.02492 0.01246
Ag2 -0.00144 -0.00079 0.00192
Ag3 0.00048 0.00312 -0.00136
Ag4 0.00029 -0.01158 0.00178
Au1 0.00130 0.00000 0.00158
Au2 0.00173 0.00132 0.00057
Au3 0.00056 0.00185 0.00196
Au4 0.00099 0.00136 0.00029
Tl1 -0.02015 0.00301 0.01246
Tl2 0.00074 0.00097 0.00070

V9 moved by 0.00056 -0.01499 -0.00001; energy -164522.866168
O1 -0.00020 0.00071 0.00134
O2 0.00088 0.00011 -0.00030
O3 0.00001 0.00210 -0.00148
O4 0.00225 0.00065 0.00318
O5 0.00287 0.00217 -0.00700
O6 -0.00304 0.00254 -0.00381
O7 -0.00187 0.00476 -0.01020
O8 -0.00072 0.00070 -0.00109
O9 0.00196 -0.00488 0.00233
O10 -0.00058 0.00302 0.00102
O11 0.00163 -0.00029 0.00234
O12 -0.00075 0.00393 0.00215
O13 0.00545 0.00956 -0.00623
O14 -0.00526 -0.00105 -0.00291
O15 0.00476 -0.01106 -0.00413
O16 0.00140 0.00238 0.00019
O17 -0.00581 -0.00193 -0.00587
O18 -0.00281 -0.00004 0.00201
O19 0.00229 -0.05544 0.02726
O20 0.00705 0.00616 -0.00025
O21 0.00373 0.00454 -0.00669
O22 0.00271 -0.00467 0.00219
O23 -0.00496 0.01132 0.00280
O24 -0.00250 0.01393 0.00277
O25 -0.00223 -0.00195 0.01090
O26 -0.00208 -0.00928 -0.00234
O27 0.14299 -0.42486 -0.14917
O28 0.00433 0.00104 0.00334
O29 0.02728 -0.02200 0.00783
O30 0.00933 -0.00353 -0.00122
O31 0.00165 -0.03525 0.00022
O32 -0.08215 -0.09531 -0.04872
O33 -0.01191 0.02733 0.01438
O34 0.00593 -0.00086 -0.00244
O35 -0.00054 0.00698 0.00342
O36 -0.00251 0.00106 0.00248
K1 -0.00057 -0.00104 -0.00009
K2 -0.00478 -0.00006 0.00103
V1 -0.00417 -0.01426 0.02416
V2 -0.00039 -0.00364 0.00764
V3 0.00023 -0.00535 0.00154
V4 -0.00196 0.00315 -0.00868
V5 -0.01534 -0.00795 0.03436
V6 0.02100 0.02195 -0.00756
V7 0.00932 -0.04124 0.02350
V8 -0.00078 -0.01552 0.00346
V9 -0.08295 0.66590 0.15535
V10 -0.02660 0.00829 0.01200
V11 0.01846 0.01577 -0.02762
V12 -0.01474 -0.02982 -0.02166
Ag1 -0.01317 -0.02613 -0.01315
Ag2 0.00002 -0.00028 -0.00209
Ag3 0.00090 -0.00488 -0.00025
Ag4 -0.00065 0.01057 -0.00197
Au1 0.00065 0.00118 -0.00160
Au2 -0.00083 -0.00118 -0.00081
Au3 -0.00192 -0.00292 -0.00101
Au4 -0.00075 -0.00161 -0.00066
Tl1 0.02060 -0.00249 -0.01325
Tl2 -0.00017 -0.00101 -0.00092

V9 moved by -0.00369 -0.00548 0.01347; energy -164522.868534
O1 0.00120 0.00288 -0.00547
O2 -0.00151 0.00008 -0.00408
O3 -0.00350 0.01612 -0.00366
O4 -0.00188 -0.00056 -0.00038
O5 0.01470 0.00748 -0.00962
O6 -0.00328 0.00235 -0.00394
O7 0.00604 0.01123 -0.03075
O8 -0.00568 0.00020 -0.01101
O9 0.00519 -0.00354 -0.01130
O10 0.00006 0.00260 -0.00064
O11 0.00275 -0.00494 -0.00177
O12 0.00057 -0.00145 -0.00250
O13 0.00223 0.00299 0.00953
O14 -0.00464 0.00532 0.00201
O15 0.00742 -0.01140 -0.01073
O16 0.00198 0.00166 0.00067
O17 -0.00633 0.00323 -0.02126
O18 -0.00904 0.00277 -0.00042
O19 -0.01056 -0.02866 0.05146
O20 0.01259 0.01125 -0.00057
O21 0.00044 0.01115 -0.00862
O22 -0.00287 -0.00392 -0.00204
O23 0.00032 -0.00087 -0.00025
O24 -0.00050 0.01026 0.00664
O25 -0.00330 -0.00533 -0.00133
O26 0.00556 -0.00867 -0.00044
O27 -0.02431 0.01425 0.04793
O28 -0.00045 -0.00097 0.00114
O29 -0.00846 -0.01113 0.02957
O30 0.01150 -0.00439 0.00378
O31 -0.03086 -0.02147 0.07935
O32 -0.00257 -0.00330 0.02881
O33 -0.00280 -0.01096 0.01845
O34 0.00115 0.00541 0.00510
O35 -0.00048 -0.00035 0.00066
O36 0.00118 -0.00812 -0.00261
K1 -0.00020 -0.00201 0.00199
K2 -0.00350 0.00000 -0.00344
V1 -0.01924 -0.04394 0.08422
V2 -0.00258 -0.00830 0.02165
V3 -0.00182 -0.00261 0.01588
V4 -0.00176 0.00715 0.00951
V5 -0.03060 -0.02876 0.08186
V6 0.05132 0.01038 0.00865
V7 0.00771 -0.04043 -0.02292
V8 -0.00213 -0.00654 0.00158
V9 0.10111 0.08843 -0.32376
V10 -0.05274 -0.00001 -0.02638
V11 -0.00722 0.03832 0.01053
V12 0.00452 0.00451 -0.01355
Ag1 0.00187 0.00072 -0.00130
Ag2 -0.00056 0.00172 0.00293
Ag3 0.00012 -0.00315 -0.00242
Ag4 0.00781 0.00005 -0.00119
Au1 0.00019 0.00094 0.00052
Au2 0.00154 0.00234 0.00055
Au3 -0.00128 -0.00304 -0.00063
Au4 0.00005 -0.00003 -0.00002
Tl1 -0.00598 0.00480 -0.00060
Tl2 0.00148 -0.00173 0.00464

V9 moved by 0.00369 0.00548 -0.01347; energy -164522.868534
O1 -0.00098 -0.00243 0.00710
O2 0.00188 -0.00020 0.00285
O3 0.00326 -0.01748 0.00405
O4 0.00170 0.00061 0.00269
O5 -0.01481 -0.00821 0.00938
O6 0.00257 -0.00108 0.00276
O7 -0.00863 -0.01099 0.03146
O8 0.01181 0.00559 0.01456
O9 -0.00418 0.00218 0.01096
O10 -0.00095 -0.00023 0.00299
O11 0.00005 0.00010 0.00113
O12 -0.00063 0.00079 0.00255
O13 -0.00141 -0.00133 -0.00942
O14 0.00235 -0.00749 -0.00287
O15 -0.00635 0.00859 0.00999
O16 -0.00151 -0.00119 -0.00034
O17 0.00518 -0.00493 0.02240
O18 0.00880 -0.00259 0.00018
O19 0.00777 0.03659 -0.06313
O20 -0.00699 -0.00726 0.00249
O21 0.00143 -0.01200 0.00956
O22 0.00146 0.00565 0.00070
O23 0.00082 -0.00156 0.00003
O24 0.00048 -0.00965 -0.00514
O25 0.00454 0.00680 0.00026
O26 -0.00563 0.00600 -0.00040
O27 0.02272 -0.01456 -0.04716
O28 -0.00273 0.00138 -0.00219
O29 0.00997 0.01150 -0.03019
O30 -0.01250 0.00406 -0.00330
O31 0.02311 0.01897 -0.06784
O32 0.00110 0.00364 -0.02733
O33 0.00367 0.00989 -0.01786
O34 -0.00033 -0.00661 -0.00559
O35 0.00140 -0.00101 -0.00086
O36 -0.00021 0.00679 0.00118
K1 -0.00096 0.00079 -0.00390
K2 0.00221 -0.00016 0.00311
V1 0.01854 0.03813 -0.08729
V2 0.00095 0.00720 -0.02083
V3 0.00105 0.00401 -0.01460
V4 -0.00136 -0.00275 -0.01076
V5 0.02549 0.02829 -0.08426
V6 -0.05145 -0.00924 -0.00949
V7 -0.00606 0.04288 0.02318
V8 0.00149 0.00985 -0.00174
V9 -0.09023 -0.09447 0.32179
V10 0.05158 0.00530 0.02887
V11 0.00469 -0.03652 -0.00916
V12 -0.00138 -0.00467 0.01479
Ag1 -0.00162 -0.00135 0.00092
Ag2 -0.00084 -0.00281 -0.00308
Ag3 0.00128 0.00137 0.00077
Ag4 -0.00804 -0.00123 0.00103
Au1 0.00176 0.00028 -0.00054
Au2 -0.00061 -0.00223 -0.00081
Au3 -0.00005 0.00195 0.00157
Au4 0.00016 -0.00026 -0.00037
Tl1 0.00611 -0.00431 0.00001
Tl2 -0.00091 0.00163 -0.00488

V10 moved by 0.01500 0.00000 0.00000; energy -164522.866101
O1 0.00026 -0.00095 0.00179
O2 0.00263 0.00014 0.00230
O3 -0.00147 0.00518 -0.00185
O4 0.00154 -0.00026 0.00214
O5 0.04068 -0.00659 0.02463
O6 0.00040 -0.00090 0.00628
O7 0.00561 -0.00077 0.00356
O8 0.00023 0.00314 -0.00540
O9 0.00289 -0.00383 0.00159
O10 0.00041 -0.00206 0.00171
O11 0.00196 -0.00607 -0.00416
O12 -0.00040 0.00079 0.00103
O13 -0.00069 0.00048 -0.00093
O14 -0.00132 -0.00520 -0.00059
O15 -0.00073 0.00056 -0.00066
O16 0.00312 0.00431 0.00138
O17 -0.00594 -0.00716 0.01252
O18 0.00976 -0.00029 0.00163
O19 -0.00254 -0.00318 0.00472
O20 0.00115 0.00149 -0.00052
O21 0.00017 -0.00190 0.00243
O22 -0.00259 0.00726 0.00679
O23 -0.00066 -0.00444 0.00002
O24 -0.00015 0.00065 0.00035
O25 0.00444 -0.00147 -0.00161
O26 0.03230 0.02611 0.01651
O27 -0.00683 0.00180 0.00305
O28 -0.00421 0.00143 -0.00139
O29 0.05697 0.02165 -0.02517
O30 0.44226 -0.02527 0.09350
O31 -0.02402 -0.00390 -0.01410
O32 -0.02201 -0.00626 -0.00383
O33 0.00117 -0.00371 -0.00364
O34 0.04902 -0.03724 -0.01019
O35 -0.00023 -0.00010 -0.00007
O36 0.00002 0.00178 0.00022
K1 -0.00023 -0.00035 -0.00091
K2 0.00278 -0.01370 0.00604
V1 -0.00931 -0.02487 0.04827
V2 0.00398 0.01207 -0.02710
V3 -0.00247 0.00059 -0.00371
V4 -0.00451 0.00819 -0.00030
V5 0.00254 0.00020 -0.00290
V6 0.00223 0.01254 -0.03808
V7 0.00368 0.00288 0.00126
V8 -0.00274 0.00374 0.00036
V9 0.05577 0.02797 -0.03121
V10 -0.66381 0.02272 -0.06627
V11 -0.02818 0.00951 -0.00148
V12 0.00551 0.00146 0.00423
Ag1 0.00363 -0.00529 -0.00408
Ag2 0.00012 -0.00102 -0.00094
Ag3 0.00105 -0.00583 0.00112
Ag4 0.02784 -0.00553 -0.01706
Au1 0.00326 -0.00021 -0.00235
Au2 -0.00081 -0.00168 -0.00007
Au3 -0.00116 -0.00699 -0.00210
Au4 -0.00007 -0.00029 -0.00016
Tl1 0.01631 0.00979 0.02329
Tl2 0.00141 -0.00112 0.00013

V10 moved by -0.01500 0.00000 0.00000; energy -164522.865884
O1 -0.00001 0.00142 -0.00013
O2 -0.00226 -0.00014 -0.00349
O3 0.00128 -0.00640 0.00228
O4 -0.00173 0.00032 0.00017
O5 -0.04227 0.00539 -0.02424
O6 -0.00143 0.00209 -0.00747
O7 -0.00818 0.00111 -0.00287
O8 0.00619 0.00274 0.00891
O9 -0.00186 0.00253 -0.00189
O10 -0.00126 0.00415 0.00059
O11 0.00086 0.00122 0.00353
O12 0.00035 -0.00139 -0.00097
O13 0.00162 0.00102 0.00121
O14 -0.00104 0.00318 -0.00018
O15 0.00183 -0.00328 -0.00008
O16 -0.00274 -0.00388 -0.00107
O17 0.00473 0.00549 -0.01135
O18 -0.01021 0.00048 -0.00178
O19 -0.00013 0.00467 -0.00621
O20 0.00453 0.00254 0.00241
O21 0.00173 0.00120 -0.00152
O22 0.00122 -0.00578 -0.00812
O23 0.00175 0.00216 -0.00017
O24 0.00014 0.00009 0.00116
O25 -0.00308 0.00287 0.00037
O26 -0.03321 -0.02978 -0.01802
O27 0.00698 -0.00408 -0.00364
O28 0.00101 -0.00110 0.00033
O29 -0.05701 -0.02008 0.02151
O30 -0.48672 0.02852 -0.10455
O31 0.02467 0.00524 0.01426
O32 0.02325 0.00745 0.00627
O33 -0.00026 0.00321 0.00455
O34 -0.04978 0.03590 0.00917
O35 0.00121 -0.00137 -0.00020
O36 0.00093 -0.00317 -0.00164
K1 -0.00092 -0.00090 -0.00100
K2 -0.00400 0.01377 -0.00649
V1 0.00846 0.01899 -0.05202
V2 -0.00503 -0.01264 0.02735
V3 0.00165 0.00064 0.00497
V4 0.00133 -0.00383 -0.00085
V5 -0.00787 -0.00131 0.00154
V6 -0.00137 -0.01088 0.03732
V7 -0.00194 -0.00116 -0.00125
V8 0.00215 -0.00061 -0.00071
V9 -0.05537 -0.02963 0.03106
V10 0.70751 -0.02206 0.08338
V11 0.02594 -0.00796 0.00278
V12 -0.00265 -0.00103 -0.00285
Ag1 -0.00358 0.00435 0.00355
Ag2 -0.00156 -0.00003 0.00078
Ag3 0.00029 0.00410 -0.00279
Ag4 -0.02810 0.00436 0.01741
Au1 -0.00132 0.00139 0.00234
Au2 0.00173 0.00183 -0.00019
Au3 0.00002 0.00631 0.00327
Au4 0.00032 0.00006 -0.00018
Tl1 -0.01600 -0.00933 -0.02422
Tl2 -0.00079 0.00103 -0.00032

V10 moved by -0.00056 0.01499 0.00001; energy -164522.868221
O1 -0.00021 0.00293 -0.00724
O2 -0.00058 0.00242 -0.00143
O3 0.00263 0.00479 0.00515
O4 -0.00305 0.00092 -0.00203
O5 0.00045 0.02219 -0.00837
O6 -0.00333 -0.00004 0.00126
O7 0.00019 -0.00068 0.00650
O8 0.00646 0.00744 0.00376
O9 -0.00056 0.00662 -0.01731
O10 -0.00038 -0.00400 0.00409
O11 0.00044 -0.00259 -0.00176
O12 0.00071 -0.00031 -0.00082
O13 -0.00296 -0.00418 0.00792
O14 -0.00781 -0.00802 0.00016
O15 -0.00056 -0.00038 -0.00068
O16 -0.01323 -0.00635 -0.00464
O17 -0.00556 -0.00631 0.01430
O18 0.00373 0.00046 0.00369
O19 -0.00561 -0.00319 0.00425
O20 0.00284 0.00050 0.00165
O21 -0.00109 -0.00032 -0.00170
O22 -0.00309 0.01132 0.00659
O23 0.00017 0.00044 0.00003
O24 0.00465 -0.01324 -0.00226
O25 -0.01039 0.00021 -0.00542
O26 -0.04192 -0.03234 -0.03474
O27 -0.00161 0.00887 0.00275
O28 -0.00225 -0.00242 -0.00070
O29 0.00981 0.03597 -0.02158
O30 -0.03840 0.04773 -0.00444
O31 0.00988 0.02331 -0.00202
O32 0.00112 -0.00144 -0.00034
O33 -0.00890 -0.00714 0.01127
O34 -0.03401 0.19317 0.05601
O35 0.00058 -0.00315 -0.00004
O36 0.00507 -0.02226 -0.00795
K1 -0.00096 0.00025 -0.00093
K2 -0.00914 0.00987 -0.00576
V1 -0.01445 -0.02209 -0.00676
V2 0.00921 0.01220 -0.03051
V3 -0.00282 -0.00243 0.01112
V4 0.00319 -0.00191 0.01046
V5 -0.00042 0.00104 -0.00625
V6 0.00815 0.01269 -0.04803
V7 0.00607 0.01812 -0.00297
V8 0.01362 0.00438 0.00177
V9 0.02411 -0.00656 0.00371
V10 0.04313 -0.38563 0.00219
V11 0.06644 0.04549 0.04440
V12 0.00700 0.00580 -0.00513
Ag1 -0.01337 0.00343 0.01116
Ag2 -0.00119 0.00082 0.00105
Ag3 -0.00893 0.01737 -0.01013
Ag4 -0.00254 -0.00196 0.00338
Au1 -0.00383 0.00137 0.00445
Au2 -0.00041 -0.00103 0.00101
Au3 0.01207 0.03800 0.02052
Au4 0.00082 0.00321 0.00092
Tl1 0.00098 -0.00441 -0.00267
Tl2 -0.00001 0.00105 -0.00092

V10 moved by 0.00056 -0.01499 -0.00001; energy -164522.868010
O1 0.00044 -0.00243 0.00882
O2 0.00094 -0.00244 0.00014
O3 -0.00280 -0.00607 -0.00469
O4 0.00284 -0.00086 0.00430
O5 -0.00072 -0.02358 0.00822
O6 0.00254 0.00119 -0.00234
O7 -0.00283 0.00109 -0.00579
O8 -0.00014 -0.00159 -0.00025
O9 0.00149 -0.00779 0.01673
O10 -0.00051 0.00603 -0.00178
O11 0.00237 -0.00235 0.00101
O12 -0.00076 -0.00029 0.00087
O13 0.00384 0.00568 -0.00756
O14 0.00538 0.00591 -0.00089
O15 0.00164 -0.00233 -0.00009
O16 0.01360 0.00669 0.00494
O17 0.00434 0.00464 -0.01320
O18 -0.00408 -0.00024 -0.00398
O19 0.00290 0.00479 -0.00580
O20 0.00284 0.00355 0.00025
O21 0.00294 -0.00036 0.00260
O22 0.00170 -0.00987 -0.00792
O23 0.00090 -0.00279 -0.00017
O24 -0.00471 0.01405 0.00379
O25 0.01169 0.00123 0.00416
O26 0.04072 0.03132 0.03386
O27 0.00173 -0.01114 -0.00337
O28 -0.00091 0.00274 -0.00034
O29 -0.00923 -0.03615 0.01931
O30 0.03948 -0.05041 0.00483
O31 -0.01118 -0.02299 0.00155
O32 -0.00003 0.00275 0.00278
O33 0.00958 0.00662 -0.01022
O34 0.04156 -0.21718 -0.06545
O35 0.00038 0.00169 -0.00022
O36 -0.00407 0.02085 0.00651
K1 -0.00020 -0.00151 -0.00099
K2 0.00774 -0.00990 0.00527
V1 0.01379 0.01641 0.00243
V2 -0.01066 -0.01299 0.03099
V3 0.00202 0.00363 -0.00969
V4 -0.00630 0.00630 -0.01151
V5 -0.00493 -0.00216 0.00492
V6 -0.00747 -0.01113 0.04709
V7 -0.00421 -0.01641 0.00291
V8 -0.01425 -0.00122 -0.00212
V9 -0.02406 0.00433 -0.00351
V10 -0.05307 0.41625 0.01118
V11 -0.06751 -0.04344 -0.04242
V12 -0.00405 -0.00544 0.00644
Ag1 0.01350 -0.00436 -0.01174
Ag2 -0.00024 -0.00186 -0.00120
Ag3 0.01043 -0.01937 0.00858
Ag4 0.00261 0.00074 -0.00339
Au1 0.00571 -0.00015 -0.00441
Au2 0.00133 0.00117 -0.00120
Au3 -0.01364 -0.03929 -0.01980
Au4 -0.00057 -0.00343 -0.00127
Tl1 -0.00047 0.00501 0.00210
Tl2 0.00062 -0.00110 0.00074

V10 moved by -0.00369 -0.00548 0.01347; energy -164522.868238
O1 -0.00106 -0.00006 -0.00283
O2 -0.00270 -0.00707 -0.00973
O3 -0.00678 0.00326 -0.00062
O4 -0.00351 -0.00132 -0.00072
O5 -0.01867 -0.01828 0.09101
O6 0.01306 0.00438 -0.00637
O7 -0.00611 0.00481 -0.02258
O8 -0.00469 -0.00808 -0.00372
O9 -0.00133 -0.00640 -0.00157
O10 -0.00077 0.02613 -0.00087
O11 0.00139 -0.00231 -0.00095
O12 0.00107 -0.00584 -0.00263
O13 0.00153 0.00144 0.00233
O14 0.00617 0.01058 -0.00107
O15 0.00102 -0.00068 -0.00244
O16 -0.00072 0.00015 0.00018
O17 0.01112 0.01729 -0.04651
O18 -0.00941 0.00286 -0.00954
O19 0.01221 0.00969 -0.01352
O20 0.00131 0.00225 -0.00201
O21 0.00251 0.00210 -0.00629
O22 0.00546 -0.01560 -0.01920
O23 0.00109 -0.00303 -0.00058
O24 -0.00033 0.00341 0.00285
O25 0.00044 -0.00035 0.00156
O26 -0.00231 -0.00850 0.01287
O27 0.00546 -0.00199 0.00160
O28 0.00223 0.00124 0.00232
O29 -0.01495 -0.02709 0.04026
O30 -0.01817 -0.01467 0.03981
O31 -0.01071 -0.01364 0.03421
O32 0.00965 0.01009 0.01073
O33 0.00200 0.00276 0.00694
O34 -0.00652 -0.00908 0.03203
O35 0.00008 0.00047 0.00046
O36 -0.00064 0.00221 -0.00005
K1 -0.00028 -0.00152 0.00226
K2 0.00509 -0.00606 -0.00112
V1 0.05898 0.01916 0.01313
V2 -0.03833 -0.05862 0.11444
V3 0.00502 0.00797 0.01432
V4 0.00225 0.00567 0.00200
V5 -0.00539 -0.00743 0.01918
V6 -0.02003 -0.03664 0.11622
V7 -0.00928 -0.00910 -0.00230
V8 -0.00035 0.00207 0.00342
V9 -0.05381 -0.01710 -0.03362
V10 0.08953 0.13567 -0.35132
V11 0.00198 0.00277 -0.01151
V12 -0.00254 -0.00307 -0.00638
Ag1 -0.00168 0.00511 0.00041
Ag2 -0.00133 -0.00125 0.00269
Ag3 0.00307 -0.00634 -0.00484
Ag4 -0.00648 0.00242 -0.00276
Au1 -0.00103 0.00276 0.00026
Au2 0.00275 0.00453 0.00018
Au3 -0.00055 0.00134 -0.00287
Au4 -0.00123 -0.00373 -0.00325
Tl1 0.00413 0.00276 0.00214
Tl2 0.00108 -0.00249 0.00396

V10 moved by 0.00369 0.00548 -0.01347; energy -164522.868248
O1 0.00128 0.00054 0.00435
O2 0.00305 0.00688 0.00832
O3 0.00645 -0.00436 0.00116
O4 0.00330 0.00137 0.00301
O5 0.01738 0.01368 -0.07522
O6 -0.01377 -0.00323 0.00527
O7 0.00337 -0.00440 0.02289
O8 0.01091 0.01377 0.00706
O9 0.00229 0.00501 0.00126
O10 -0.00002 -0.02387 0.00309
O11 0.00142 -0.00260 0.00022
O12 -0.00114 0.00519 0.00267
O13 -0.00065 0.00001 -0.00198
O14 -0.00866 -0.01283 0.00028
O15 0.00005 -0.00199 0.00167
O16 0.00099 0.00022 0.00004
O17 -0.01244 -0.01902 0.04747
O18 0.00898 -0.00265 0.00930
O19 -0.01500 -0.00823 0.01196
O20 0.00429 0.00172 0.00382
O21 -0.00064 -0.00282 0.00710
O22 -0.00681 0.01712 0.01797
O23 -0.00003 0.00066 0.00042
O24 0.00035 -0.00283 -0.00142
O25 0.00090 0.00175 -0.00276
O26 0.00207 0.00479 -0.01415
O27 -0.00542 -0.00015 -0.00222
O28 -0.00539 -0.00091 -0.00335
O29 0.02063 0.03342 -0.05162
O30 0.01960 0.01438 -0.03862
O31 0.00798 0.01390 -0.03490
O32 -0.00883 -0.00894 -0.00837
O33 -0.00117 -0.00327 -0.00603
O34 0.00778 0.00998 -0.03153
O35 0.00090 -0.00193 -0.00071
O36 0.00159 -0.00363 -0.00139
K1 -0.00088 0.00029 -0.00414
K2 -0.00638 0.00591 0.00078
V1 -0.05828 -0.02473 -0.01674
V2 0.03622 0.05710 -0.11207
V3 -0.00568 -0.00655 -0.01279
V4 -0.00541 -0.00123 -0.00310
V5 0.00020 0.00629 -0.02035
V6 0.02106 0.03887 -0.11811
V7 0.01116 0.01111 0.00245
V8 -0.00006 0.00120 -0.00364
V9 0.05498 0.01531 0.03388
V10 -0.09786 -0.13318 0.34684
V11 -0.00405 -0.00122 0.01278
V12 0.00541 0.00349 0.00767
Ag1 0.00172 -0.00613 -0.00087
Ag2 -0.00010 0.00019 -0.00284
Ag3 -0.00169 0.00450 0.00307
Ag4 0.00646 -0.00357 0.00273
Au1 0.00292 -0.00152 -0.00028
Au2 -0.00184 -0.00440 -0.00044
Au3 -0.00090 -0.00210 0.00403
Au4 0.00147 0.00347 0.00290
Tl1 -0.00362 -0.00222 -0.00267
Tl2 -0.00047 0.00239 -0.00415

V11 moved by 0.01500 0.00000 0.00000; energy -164522.866683
O1 0.00665 0.00410 0.00190
O2 0.00115 0.00051 0.00415
O3 0.00044 0.00133 0.00048
O4 -0.00505 -0.00050 -0.00520
O5 0.00191 -0.01007 0.00901
O6 -0.00227 0.00007 -0.00021
O7 0.00031 -0.00052 0.00186
O8 0.00616 0.00742 0.00198
O9 0.03061 -0.00481 0.01900
O10 -0.00112 -0.00051 0.00108
O11 0.00669 -0.01038 -0.00541
O12 -0.00041 0.00088 0.00193
O13 -0.00283 -0.00187 0.01135
O14 0.00645 0.00350 0.00214
O15 0.00061 -0.00107 0.00003
O16 -0.00354 0.00066 -0.00084
O17 0.00030 -0.00082 0.00269
O18 -0.00092 0.00013 -0.00131
O19 -0.00172 0.00270 0.00423
O20 0.00222 0.00314 0.00086
O21 -0.00322 -0.00259 0.00867
O22 -0.00042 -0.00134 -0.00239
O23 0.00027 -0.00214 0.00033
O24 0.00268 -0.00646 0.00178
O25 0.02078 -0.01037 -0.01186
O26 0.28111 0.08887 0.13165
O27 -0.00007 0.00318 0.00198
O28 -0.02059 0.00311 -0.00348
O29 0.01022 0.00057 -0.01280
O30 -0.00215 -0.00759 -0.00292
O31 0.01602 0.00734 0.00219
O32 -0.00186 0.00595 0.00521
O33 0.06584 0.01431 -0.04913
O34 0.00859 -0.01605 -0.00564
O35 0.00011 -0.00851 -0.00042
O36 0.10958 -0.14253 -0.03005
K1 -0.00012 -0.00118 -0.00095
K2 0.00738 -0.00230 0.00736
V1 -0.00880 -0.01045 0.00038
V2 0.00233 0.00396 -0.00664
V3 0.00436 0.00473 -0.01886
V4 -0.01266 -0.01014 0.06528
V5 -0.00279 -0.00077 -0.00378
V6 -0.00078 -0.00178 0.00593
V7 -0.00286 0.00989 -0.02840
V8 0.00543 0.00462 -0.00254
V9 -0.00087 -0.02099 -0.01501
V10 -0.02731 0.06897 0.02418
V11 -0.58996 0.01662 -0.05809
V12 0.06270 0.03113 -0.03734
Ag1 -0.00091 0.00000 -0.00047
Ag2 -0.00047 -0.00441 -0.00637
Ag3 -0.00314 -0.00651 0.00193
Ag4 0.00359 -0.00136 -0.00038
Au1 0.02146 -0.00316 -0.01333
Au2 0.00202 0.00131 0.00022
Au3 0.00061 0.00048 0.00112
Au4 0.00456 -0.00234 -0.00027
Tl1 0.00200 0.00152 0.00166
Tl2 0.00167 0.00252 0.00153

V11 moved by -0.01500 0.00000 0.00000; energy -164522.866651
O1 -0.00623 -0.00357 -0.00015
O2 -0.00118 -0.00066 -0.00552
O3 -0.00067 -0.00251 -0.00002
O4 0.00509 0.00050 0.00747
O5 -0.00215 0.00922 -0.00909
O6 0.00148 0.00114 -0.00096
O7 -0.00295 0.00074 -0.00119
O8 0.00028 -0.00151 0.00148
O9 -0.03029 0.00328 -0.01889
O10 0.00018 0.00294 0.00130
O11 -0.00368 0.00536 0.00469
O12 0.00031 -0.00144 -0.00176
O13 0.00375 0.00333 -0.01085
O14 -0.00890 -0.00558 -0.00287
O15 0.00050 -0.00168 -0.00076
O16 0.00397 -0.00020 0.00118
O17 -0.00156 -0.00085 -0.00174
O18 0.00059 0.00007 0.00102
O19 -0.00088 -0.00117 -0.00577
O20 0.00348 0.00089 0.00103
O21 0.00515 0.00179 -0.00761
O22 -0.00098 0.00287 0.00104
O23 0.00083 -0.00020 -0.00049
O24 -0.00267 0.00721 -0.00027
O25 -0.01473 0.01197 0.01178
O26 -0.30056 -0.10412 -0.14612
O27 0.00021 -0.00537 -0.00257
O28 0.01737 -0.00283 0.00245
O29 -0.01014 -0.00027 0.01169
O30 0.00070 0.00729 0.00344
O31 -0.01728 -0.00602 -0.00239
O32 0.00299 -0.00454 -0.00262
O33 -0.06432 -0.01409 0.04673
O34 -0.00758 0.01454 0.00498
O35 0.00095 0.00687 0.00019
O36 -0.10859 0.14551 0.02879
K1 -0.00103 -0.00007 -0.00093
K2 -0.00860 0.00217 -0.00781
V1 0.00805 0.00494 -0.00444
V2 -0.00381 -0.00509 0.00749
V3 -0.00450 -0.00320 0.01942
V4 0.00867 0.01435 -0.06549
V5 -0.00254 -0.00029 0.00246
V6 0.00138 0.00325 -0.00631
V7 0.00480 -0.00802 0.02808
V8 -0.00605 -0.00138 0.00211
V9 0.00048 0.01864 0.01476
V10 0.02682 -0.06300 -0.02135
V11 0.60104 -0.00830 0.07483
V12 -0.05891 -0.02999 0.03797
Ag1 0.00098 -0.00091 -0.00004
Ag2 -0.00087 0.00324 0.00599
Ag3 0.00446 0.00442 -0.00346
Ag4 -0.00367 0.00010 0.00053
Au1 -0.01916 0.00439 0.01339
Au2 -0.00107 -0.00115 -0.00047
Au3 -0.00193 -0.00155 -0.00017
Au4 -0.00431 0.00218 -0.00008
Tl1 -0.00162 -0.00105 -0.00243
Tl2 -0.00107 -0.00259 -0.00172

V11 moved by -0.00056 0.01499 0.00001; energy -164522.865928
O1 0.00394 0.00029 0.00761
O2 -0.00371 -0.00313 0.00292
O3 0.00227 -0.01602 0.00055
O4 0.00080 -0.00165 -0.00032
O5 -0.00606 -0.00939 0.00747
O6 0.00050 -0.00123 0.00023
O7 -0.00459 -0.00353 0.00666
O8 0.00749 0.00248 0.00430
O9 0.00578 0.05390 -0.03824
O10 0.00315 -0.01214 -0.00251
O11 -0.00379 0.00605 -0.00315
O12 -0.00257 0.00516 0.00447
O13 -0.00240 -0.00163 0.00765
O14 0.00237 0.00270 0.00271
O15 0.00157 -0.00478 -0.00249
O16 0.00027 0.00015 0.00077
O17 -0.00044 -0.00082 -0.00063
O18 -0.00108 0.00041 -0.00136
O19 -0.00349 0.00674 -0.00138
O20 0.00193 0.00178 0.00083
O21 -0.00075 -0.00573 0.01303
O22 -0.00097 -0.00073 -0.00256
O23 0.00060 -0.00206 0.00067
O24 -0.00052 -0.00223 0.00637
O25 -0.02870 0.02288 -0.01468
O26 0.10894 0.11552 0.07326
O27 0.00331 -0.00361 -0.00406
O28 -0.00861 0.00466 -0.00324
O29 0.00145 0.00211 -0.01177
O30 -0.00365 -0.00252 -0.00168
O31 0.01781 -0.03067 -0.01322
O32 0.00318 0.00742 0.00254
O33 0.00020 0.02798 0.00082
O34 0.00244 -0.01104 -0.00469
O35 -0.00602 0.00401 0.00157
O36 -0.14189 0.42126 0.09733
K1 -0.00090 -0.00050 -0.00169
K2 0.00064 -0.00354 0.00158
V1 -0.00494 0.03835 -0.02803
V2 0.00151 0.01578 -0.00292
V3 0.01041 0.01185 -0.03556
V4 -0.01986 -0.01961 0.00821
V5 -0.00314 0.00470 -0.00189
V6 0.00013 -0.00237 0.00771
V7 0.00378 0.00602 -0.03069
V8 0.00103 0.00405 -0.00725
V9 -0.01865 -0.01613 0.03044
V10 0.00950 0.04510 0.02317
V11 0.04375 -0.69972 -0.10486
V12 0.03260 -0.00420 -0.00986
Ag1 0.00013 0.00122 -0.00030
Ag2 -0.00664 0.00940 0.02216
Ag3 0.00240 0.03199 -0.00876
Ag4 -0.00098 -0.00094 -0.00077
Au1 0.00834 -0.00408 -0.00223
Au2 0.00082 0.00025 -0.00004
Au3 -0.00044 0.00058 0.00132
Au4 -0.00817 0.00370 0.00057
Tl1 -0.00021 0.00158 0.00170
Tl2 0.00012 0.00395 0.00224

V11 moved by 0.00056 -0.01499 -0.00001; energy -164522.866092
O1 -0.00372 0.00012 -0.00592
O2 0.00404 0.00296 -0.00423
O3 -0.00253 0.01474 -0.00013
O4 -0.00088 0.00168 0.00272
O5 0.00586 0.00858 -0.00762
O6 -0.00121 0.00241 -0.00140
O7 0.00198 0.00393 -0.00618
O8 -0.00126 0.00326 -0.00089
O9 -0.00537 -0.05548 0.04055
O10 -0.00399 0.01446 0.00484
O11 0.00648 -0.01068 0.00248
O12 0.00249 -0.00559 -0.00444
O13 0.00347 0.00326 -0.00754
O14 -0.00480 -0.00481 -0.00361
O15 -0.00045 0.00197 0.00171
O16 0.00023 0.00034 -0.00044
O17 -0.00079 -0.00085 0.00148
O18 0.00080 -0.00023 0.00107
O19 0.00093 -0.00525 -0.00028
O20 0.00370 0.00219 0.00098
O21 0.00275 0.00500 -0.01223
O22 -0.00040 0.00229 0.00122
O23 0.00048 -0.00023 -0.00083
O24 0.00044 0.00327 -0.00486
O25 0.03036 -0.02055 0.01396
O26 -0.11442 -0.11710 -0.07623
O27 -0.00318 0.00128 0.00343
O28 0.00556 -0.00432 0.00220
O29 -0.00147 -0.00196 0.01078
O30 0.00238 0.00216 0.00224
O31 -0.01931 0.03163 0.01334
O32 -0.00212 -0.00626 -0.00010
O33 0.00059 -0.02776 -0.00052
O34 -0.00155 0.00977 0.00414
O35 0.00680 -0.00520 -0.00167
O36 0.12867 -0.38854 -0.08752
K1 -0.00023 -0.00073 -0.00018
K2 -0.00181 0.00342 -0.00194
V1 0.00461 -0.04438 0.02423
V2 -0.00318 -0.01681 0.00395
V3 -0.01111 -0.01070 0.03715
V4 0.01690 0.02401 -0.00997
V5 -0.00216 -0.00568 0.00081
V6 0.00042 0.00395 -0.00806
V7 -0.00194 -0.00464 0.03119
V8 -0.00174 -0.00095 0.00700
V9 0.01859 0.01455 -0.03067
V10 -0.00999 -0.03952 -0.02076
V11 -0.02627 0.66486 0.09437
V12 -0.02998 0.00399 0.01129
Ag1 -0.00005 -0.00215 -0.00021
Ag2 0.00515 -0.01049 -0.02218
Ag3 -0.00100 -0.03334 0.00693
Ag4 0.00089 -0.00022 0.00094
Au1 -0.00630 0.00537 0.00210
Au2 0.00008 -0.00013 -0.00023
Au3 -0.00092 -0.00170 -0.00038
Au4 0.00840 -0.00401 -0.00096
Tl1 0.00057 -0.00114 -0.00248
Tl2 0.00049 -0.00406 -0.00243

V11 moved by -0.00369 -0.00548 0.01347; energy -164522.868129
O1 -0.00447 0.00455 -0.02078
O2 0.01085 0.00607 -0.00055
O3 -0.00068 0.00707 0.00295
O4 -0.01283 0.00323 -0.00240
O5 0.00206 0.00090 0.00703
O6 -0.00086 0.00186 -0.00070
O7 -0.00107 0.01104 -0.00603
O8 0.00044 0.00982 0.00488
O9 -0.01705 -0.05775 0.09839
O10 -0.00110 0.00379 0.00227
O11 -0.00082 -0.00758 -0.00202
O12 0.00587 -0.00789 -0.01054
O13 0.01134 0.00893 -0.00866
O14 -0.00615 -0.00503 -0.00946
O15 0.00081 -0.00205 -0.00177
O16 -0.00111 0.00130 -0.00211
O17 0.00087 0.00068 -0.00410
O18 0.00005 -0.00080 -0.00101
O19 0.00403 -0.00235 -0.01286
O20 0.00247 0.00261 -0.00104
O21 0.00908 0.01396 -0.03098
O22 0.00094 -0.00406 -0.00314
O23 0.00139 -0.00128 -0.00232
O24 -0.00191 0.01434 -0.00479
O25 -0.00986 -0.01176 0.03257
O26 0.00666 -0.00877 0.02427
O27 0.00107 -0.00740 -0.00334
O28 0.00890 -0.00451 0.00621
O29 -0.00247 -0.00450 -0.00200
O30 -0.00103 -0.00099 0.00079
O31 -0.00522 -0.00613 0.01909
O32 0.00492 -0.00608 0.00199
O33 -0.03173 -0.02143 0.07964
O34 -0.00037 -0.00020 0.00092
O35 0.00311 0.00255 0.00401
O36 -0.00181 -0.02997 0.03418
K1 0.00001 -0.00215 0.00138
K2 0.00252 0.00079 0.00089
V1 0.00530 -0.03850 -0.01822
V2 -0.00156 -0.00868 0.00111
V3 -0.03317 -0.03236 0.08906
V4 0.06178 0.01327 0.02001
V5 -0.00530 -0.00409 0.01048
V6 -0.00215 0.00828 0.01000
V7 -0.01099 -0.03027 0.07965
V8 -0.00350 -0.00604 0.01970
V9 -0.00596 0.03447 0.00914
V10 0.00139 0.00960 -0.00926
V11 0.07596 0.15818 -0.36260
V12 -0.05623 -0.00451 -0.03477
Ag1 -0.00026 -0.00129 0.00213
Ag2 -0.00271 0.00565 0.00016
Ag3 0.00309 -0.00797 -0.00401
Ag4 -0.00020 -0.00065 -0.00221
Au1 -0.00429 0.00248 -0.00222
Au2 0.00148 0.00182 0.00067
Au3 0.00003 -0.00078 0.00052
Au4 -0.00050 -0.00018 -0.00067
Tl1 0.00011 0.00116 0.00198
Tl2 0.00083 -0.00035 -0.00147

V11 moved by 0.00369 0.00548 -0.01347; energy -164522.868134
O1 0.00466 -0.00403 0.02215
O2 -0.01044 -0.00621 -0.00067
O3 0.00045 -0.00818 -0.00247
O4 0.01252 -0.00314 0.00460
O5 -0.00222 -0.00192 -0.00701
O6 0.00009 -0.00066 -0.00045
O7 -0.00155 -0.01053 0.00660
O8 0.00582 -0.00387 -0.00131
O9 0.01756 0.04908 -0.08495
O10 0.00014 -0.00134 0.00011
O11 0.00371 0.00257 0.00136
O12 -0.00591 0.00733 0.01069
O13 -0.01053 -0.00743 0.00892
O14 0.00377 0.00299 0.00867
O15 0.00029 -0.00064 0.00106
O16 0.00150 -0.00081 0.00241
O17 -0.00208 -0.00234 0.00506
O18 -0.00037 0.00101 0.00071
O19 -0.00665 0.00397 0.01135
O20 0.00320 0.00145 0.00290
O21 -0.00725 -0.01464 0.03191
O22 -0.00232 0.00556 0.00177
O23 -0.00031 -0.00105 0.00214
O24 0.00198 -0.01363 0.00619
O25 0.00974 0.01318 -0.03408
O26 -0.00428 0.00689 -0.02351
O27 -0.00091 0.00515 0.00274
O28 -0.01238 0.00494 -0.00733
O29 0.00268 0.00464 0.00066
O30 -0.00032 0.00069 -0.00025
O31 0.00404 0.00744 -0.01904
O32 -0.00392 0.00749 0.00047
O33 0.03901 0.02360 -0.08951
O34 0.00130 -0.00121 -0.00155
O35 -0.00212 -0.00409 -0.00430
O36 0.00423 0.02600 -0.03551
K1 -0.00115 0.00089 -0.00327
K2 -0.00358 -0.00095 -0.00116
V1 -0.00574 0.03224 0.01374
V2 0.00002 0.00750 -0.00036
V3 0.03199 0.03307 -0.08667
V4 -0.06376 -0.00850 -0.02042
V5 -0.00002 0.00292 -0.01174
V6 0.00270 -0.00686 -0.01026
V7 0.01306 0.03239 -0.08071
V8 0.00290 0.00919 -0.01991
V9 0.00571 -0.03705 -0.00927
V10 -0.00174 -0.00302 0.01231
V11 -0.08935 -0.15089 0.35843
V12 0.06040 0.00526 0.03662
Ag1 0.00033 0.00036 -0.00265
Ag2 0.00129 -0.00669 -0.00048
Ag3 -0.00181 0.00610 0.00255
Ag4 0.00012 -0.00055 0.00238
Au1 0.00651 -0.00118 0.00207
Au2 -0.00053 -0.00166 -0.00093
Au3 -0.00135 -0.00030 0.00044
Au4 0.00085 -0.00010 0.00028
Tl1 0.00028 -0.00068 -0.00275
Tl2 -0.00023 0.00025 0.00125

V12 moved by 0.01500 0.00000 0.00000; energy -164522.867963
O1 -0.00384 -0.00512 0.01059
O2 -0.00873 -0.00174 -0.00500
O3 -0.00028 0.00109 0.00220
O4 0.01013 0.00096 0.00456
O5 -0.00333 -0.00397 0.00382
O6 0.00008 0.00194 -0.00114
O7 -0.00390 -0.00092 0.00097
O8 0.00427 -0.00024 0.00193
O9 -0.00226 -0.00583 0.01012
O10 -0.00281 -0.00929 -0.00258
O11 0.00029 0.00368 0.00553
O12 -0.00079 -0.00076 -0.00065
O13 0.02962 -0.00546 -0.00525
O14 -0.00833 -0.00365 -0.00665
O15 0.00107 -0.00140 -0.00100
O16 -0.00013 -0.00006 0.00160
O17 -0.00001 -0.00021 -0.00502
O18 -0.00024 -0.00029 0.00029
O19 0.00268 -0.00307 -0.00637
O20 0.00477 0.00263 0.00365
O21 0.00830 0.00159 -0.00531
O22 0.00006 -0.00115 -0.00229
O23 0.00240 -0.00446 0.00098
O24 -0.00128 0.00615 -0.00449
O25 0.03065 0.01334 -0.01223
O26 -0.01714 -0.01188 -0.00427
O27 0.00067 -0.00110 -0.00026
O28 0.14742 -0.01320 0.04530
O29 0.00084 -0.00329 -0.00241
O30 -0.00389 0.00039 0.00036
O31 0.00065 -0.00555 -0.00190
O32 0.02132 0.01554 0.00999
O33 0.02747 0.00068 -0.00538
O34 -0.00058 -0.00091 -0.00041
O35 0.08839 -0.13647 -0.03390
O36 -0.00951 0.00418 0.00588
K1 -0.00063 -0.00085 -0.00004
K2 0.00995 -0.00535 -0.01005
V1 0.00299 -0.00110 -0.00405
V2 0.00027 0.00768 0.00368
V3 0.01254 0.00338 0.00352
V4 0.00220 0.01065 -0.04122
V5 -0.00532 -0.00080 0.00078
V6 -0.00125 0.00524 0.00612
V7 -0.00257 -0.01723 0.05904
V8 0.00293 0.01248 -0.02072
V9 -0.02364 0.01428 0.00315
V10 0.00402 0.00846 0.00036
V11 0.05930 0.03405 -0.03398
V12 -0.42674 0.11206 0.01450
Ag1 0.00007 -0.00196 0.00087
Ag2 0.00222 -0.00203 -0.00022
Ag3 0.00921 -0.00771 -0.00242
Ag4 -0.00201 -0.00446 0.00070
Au1 0.02243 -0.01624 0.01772
Au2 0.00002 -0.00038 -0.00021
Au3 0.00095 -0.00001 0.00114
Au4 0.02509 0.02352 0.01235
Tl1 -0.00012 -0.00034 -0.00185
Tl2 -0.00594 -0.00546 -0.01043

V12 moved by -0.01500 0.00000 0.00000; energy -164522.867998
O1 0.00398 0.00558 -0.00915
O2 0.00913 0.00152 0.00377
O3 0.00002 -0.00227 -0.00172
O4 -0.01015 -0.00089 -0.00226
O5 0.00306 0.00319 -0.00405
O6 -0.00077 -0.00074 -0.00004
O7 0.00121 0.00128 -0.00036
O8 0.00204 0.00599 0.00153
O9 0.00336 0.00461 -0.01055
O10 0.00202 0.01176 0.00494
O11 0.00246 -0.00844 -0.00611
O12 0.00070 0.00016 0.00068
O13 -0.02785 0.00720 0.00582
O14 0.00586 0.00156 0.00577
O15 -0.00001 -0.00136 0.00028
O16 0.00083 0.00058 -0.00123
O17 -0.00125 -0.00146 0.00592
O18 0.00006 0.00050 -0.00048
O19 -0.00535 0.00462 0.00493
O20 0.00084 0.00129 -0.00190
O21 -0.00644 -0.00232 0.00617
O22 -0.00143 0.00270 0.00096
O23 -0.00137 0.00234 -0.00118
O24 0.00119 -0.00542 0.00598
O25 -0.02843 -0.01244 0.01262
O26 0.01668 0.00934 0.00347
O27 -0.00048 -0.00108 -0.00035
O28 -0.13418 0.01223 -0.03980
O29 -0.00080 0.00352 0.00144
O30 0.00255 -0.00067 0.00021
O31 -0.00186 0.00654 0.00159
O32 -0.01989 -0.01351 -0.00717
O33 -0.03194 -0.00286 0.00424
O34 0.00142 -0.00033 -0.00017
O35 -0.08487 0.13705 0.03511
O36 0.01038 -0.00547 -0.00727
K1 -0.00054 -0.00040 -0.00185
K2 -0.01098 0.00514 0.00945
V1 -0.00339 -0.00452 -0.00016
V2 -0.00185 -0.00875 -0.00271
V3 -0.01311 -0.00212 -0.00203
V4 -0.00537 -0.00644 0.04031
V5 0.00016 -0.00022 -0.00204
V6 0.00172 -0.00371 -0.00660
V7 0.00462 0.01918 -0.05928
V8 -0.00357 -0.00969 0.02106
V9 0.02298 -0.01663 -0.00321
V10 -0.00415 -0.00290 0.00235
V11 -0.06231 -0.03319 0.03522
V12 0.41408 -0.11047 -0.02195
Ag1 0.00004 0.00102 -0.00136
Ag2 -0.00362 0.00095 0.00006
Ag3 -0.00779 0.00601 0.00078
Ag4 0.00189 0.00323 -0.00047
Au1 -0.02033 0.01743 -0.01741
Au2 0.00089 0.00052 -0.00008
Au3 -0.00232 -0.00110 -0.00020
Au4 -0.02470 -0.02359 -0.01246
Tl1 0.00047 0.00075 0.00102
Tl2 0.00646 0.00520 0.00992

V12 moved by -0.00056 0.01499 0.00001; energy -164522.865945
O1 -0.00499 -0.00753 0.01416
O2 0.00067 -0.00131 0.00003
O3 0.00336 -0.01330 -0.00352
O4 0.00550 -0.00020 0.00676
O5 -0.00173 -0.00210 0.00245
O6 -0.00231 -0.00039 -0.00067
O7 -0.00201 -0.00069 0.00109
O8 -0.00081 -0.00204 0.00207
O9 -0.00320 -0.00388 0.00426
O10 0.00061 -0.00003 0.00083
O11 -0.00144 0.00606 0.00589
O12 -0.00022 -0.00004 0.00116
O13 -0.00104 0.02681 0.00903
O14 0.00212 0.00286 0.00073
O15 0.00218 -0.00145 -0.00154
O16 -0.00424 -0.00072 0.00207
O17 -0.00070 -0.00022 -0.00086
O18 -0.00505 0.00021 -0.00415
O19 -0.00245 0.00695 -0.01054
O20 0.00418 0.00509 0.00412
O21 0.00315 -0.00174 0.00761
O22 -0.00136 0.00202 -0.00135
O23 0.00163 -0.00470 0.00251
O24 0.00174 0.00795 0.00695
O25 0.01230 0.05667 -0.03018
O26 -0.00217 -0.00536 -0.00241
O27 0.00214 -0.01618 -0.00753
O28 -0.02907 0.04638 -0.00820
O29 -0.00676 0.00094 -0.00425
O30 0.00115 -0.00110 0.00009
O31 -0.00743 -0.00616 0.00821
O32 -0.02234 -0.03565 -0.02032
O33 0.02434 0.04205 0.00741
O34 0.00063 -0.00461 -0.00103
O35 -0.15683 0.50088 0.13546
O36 -0.00140 0.01208 0.00037
K1 -0.00058 0.00056 -0.00158
K2 -0.00455 -0.00226 0.00345
V1 0.00220 0.01283 -0.00572
V2 0.00094 0.00267 0.00069
V3 0.00157 0.00295 -0.00659
V4 0.00870 0.01295 -0.04232
V5 -0.00707 -0.00275 0.00300
V6 0.00613 -0.00313 0.00468
V7 -0.01375 -0.02120 -0.00404
V8 0.00944 0.02078 -0.03490
V9 0.04595 0.02995 0.03024
V10 0.00100 0.00827 0.00038
V11 0.02682 -0.00355 0.00331
V12 0.13756 -0.69415 -0.10211
Ag1 -0.00026 0.00257 -0.00120
Ag2 -0.00040 -0.00116 0.00110
Ag3 -0.01728 0.00769 -0.00079
Ag4 -0.00396 0.00612 -0.00462
Au1 -0.00330 0.00035 0.00179
Au2 -0.00016 -0.00099 0.00006
Au3 0.00019 0.00077 0.00083
Au4 0.00053 -0.00282 -0.00084
Tl1 -0.00156 0.00218 0.00050
Tl2 0.00366 0.01383 0.02797

V12 moved by 0.00056 -0.01499 -0.00001; energy -164522.866147
O1 0.00523 0.00807 -0.01290
O2 -0.00028 0.00116 -0.00131
O3 -0.00356 0.01200 0.00396
O4 -0.00569 0.00028 -0.00448
O5 0.00151 0.00130 -0.00266
O6 0.00157 0.00155 -0.00048
O7 -0.00062 0.00102 -0.00054
O8 0.00717 0.00790 0.00136
O9 0.00429 0.00256 -0.00456
O10 -0.00149 0.00256 0.00155
O11 0.00429 -0.01084 -0.00666
O12 0.00014 -0.00055 -0.00112
O13 0.00209 -0.02384 -0.00982
O14 -0.00453 -0.00496 -0.00162
O15 -0.00107 -0.00134 0.00078
O16 0.00493 0.00122 -0.00175
O17 -0.00056 -0.00146 0.00176
O18 0.00476 -0.00003 0.00384
O19 -0.00014 -0.00553 0.00905
O20 0.00143 -0.00115 -0.00230
O21 -0.00131 0.00106 -0.00699
O22 -0.00002 -0.00044 0.00003
O23 -0.00067 0.00277 -0.00261
O24 -0.00172 -0.00705 -0.00527
O25 -0.01171 -0.05544 0.03105
O26 0.00198 0.00282 0.00166
O27 -0.00198 0.01405 0.00695
O28 0.02597 -0.04480 0.00752
O29 0.00684 -0.00076 0.00326
O30 -0.00250 0.00078 0.00047
O31 0.00635 0.00708 -0.00851
O32 0.02394 0.03695 0.02301
O33 -0.02455 -0.04221 -0.00675
O34 0.00022 0.00339 0.00048
O35 0.14235 -0.46371 -0.12109
O36 0.00240 -0.01329 -0.00172
K1 -0.00057 -0.00179 -0.00029
K2 0.00336 0.00226 -0.00380
V1 -0.00278 -0.01836 0.00154
V2 -0.00249 -0.00378 0.00028
V3 -0.00230 -0.00174 0.00805
V4 -0.01214 -0.00888 0.04200
V5 0.00182 0.00177 -0.00422
V6 -0.00559 0.00467 -0.00513
V7 0.01584 0.02272 0.00438
V8 -0.01035 -0.01828 0.03544
V9 -0.04721 -0.03248 -0.03066
V10 -0.00119 -0.00264 0.00233
V11 -0.02965 0.00487 -0.00274
V12 -0.11667 0.65408 0.08695
Ag1 0.00036 -0.00348 0.00068
Ag2 -0.00102 0.00010 -0.00126
Ag3 0.01856 -0.00945 -0.00085
Ag4 0.00395 -0.00742 0.00490
Au1 0.00513 0.00115 -0.00192
Au2 0.00107 0.00111 -0.00030
Au3 -0.00157 -0.00189 0.00007
Au4 -0.00052 0.00199 0.00024
Tl1 0.00194 -0.00178 -0.00130
Tl2 -0.00306 -0.01390 -0.02798

V12 moved by -0.00369 -0.00548 0.01347; energy -164522.868159
O1 0.01095 0.02058 -0.04829
O2 -0.00193 -0.00006 -0.00333
O3 -0.00014 0.00208 0.00159
O4 -0.01132 0.00178 -0.01400
O5 0.00117 0.00025 0.00206
O6 -0.00205 0.00086 -0.00110
O7 -0.00050 0.00299 -0.00711
O8 0.00867 0.01326 0.00137
O9 0.01545 0.00838 -0.01497
O10 -0.00110 -0.00140 -0.00014
O11 0.00861 -0.01560 -0.01473
O12 -0.00008 0.00024 -0.00315
O13 -0.02526 -0.00758 0.08918
O14 -0.00797 -0.01097 -0.00601
O15 0.00186 -0.00782 -0.00378
O16 0.02004 0.00525 -0.00514
O17 -0.00176 -0.00092 -0.00438
O18 0.00083 -0.00089 -0.00155
O19 -0.00413 -0.00687 -0.00129
O20 -0.00285 -0.00640 -0.01240
O21 -0.00641 0.00635 -0.02549
O22 -0.00051 -0.00351 -0.00251
O23 -0.00195 0.02003 -0.00634
O24 -0.00499 0.00114 0.00188
O25 -0.00471 -0.03425 0.04051
O26 0.00710 0.01127 0.01156
O27 -0.00011 0.00079 0.00023
O28 0.01467 -0.00637 0.03232
O29 -0.00119 -0.00128 0.00186
O30 -0.00026 0.00004 0.00131
O31 -0.00091 0.00367 0.00745
O32 -0.00150 -0.00486 0.01292
O33 -0.02261 -0.02072 0.03478
O34 -0.00034 0.00542 0.00270
O35 -0.00676 -0.01820 0.04183
O36 0.00490 -0.00467 0.00136
K1 -0.00055 -0.00181 0.00296
K2 -0.01015 0.00748 -0.00153
V1 -0.00925 -0.01189 -0.00290
V2 0.00023 -0.00010 0.00484
V3 -0.00146 -0.00790 0.02607
V4 -0.03262 -0.03041 0.11853
V5 0.00549 0.00883 0.01361
V6 -0.00113 0.00857 0.00372
V7 0.05822 0.02149 0.01971
V8 -0.03535 -0.06206 0.12505
V9 0.00357 0.00426 -0.01358
V10 0.00162 -0.00577 -0.00624
V11 -0.06185 -0.01739 -0.04120
V12 0.08171 0.13563 -0.36271
Ag1 0.00221 -0.00309 0.00138
Ag2 -0.00248 0.00137 0.00181
Ag3 0.00110 0.00012 -0.00454
Ag4 0.00214 -0.00400 -0.00221
Au1 0.00994 -0.00264 0.00137
Au2 0.00360 0.00277 0.00094
Au3 -0.00379 -0.00376 -0.00208
Au4 0.00615 0.00385 0.00147
Tl1 -0.00150 -0.00226 0.00361
Tl2 0.00122 0.00672 0.00272

V12 moved by 0.00369 0.00548 -0.01347; energy -164522.868100
O1 -0.01056 -0.01995 0.04977
O2 0.00245 0.00004 0.00211
O3 -0.00014 -0.00311 -0.00105
O4 0.01114 -0.00168 0.01621
O5 -0.00138 -0.00099 -0.00231
O6 0.00137 0.00033 -0.00005
O7 -0.00213 -0.00263 0.00777
O8 -0.00225 -0.00727 0.00213
O9 -0.01422 -0.00957 0.01457
O10 0.00024 0.00392 0.00261
O11 -0.00585 0.01085 0.01402
O12 0.00002 -0.00083 0.00320
O13 0.02923 0.01278 -0.10853
O14 0.00558 0.00890 0.00520
O15 -0.00079 0.00512 0.00308
O16 -0.01937 -0.00480 0.00560
O17 0.00052 -0.00075 0.00538
O18 -0.00105 0.00111 0.00134
O19 0.00158 0.00847 -0.00028
O20 0.00854 0.01051 0.01444
O21 0.00840 -0.00709 0.02652
O22 -0.00088 0.00506 0.00119
O23 0.00287 -0.02207 0.00627
O24 0.00504 -0.00044 -0.00045
O25 0.00164 0.02951 -0.03230
O26 -0.00726 -0.01364 -0.01234
O27 0.00027 -0.00290 -0.00079
O28 -0.01808 0.00715 -0.03505
O29 0.00125 0.00150 -0.00287
O30 -0.00107 -0.00034 -0.00077
O31 -0.00022 -0.00268 -0.00767
O32 0.00281 0.00720 -0.01015
O33 0.02492 0.02093 -0.03382
O34 0.00118 -0.00665 -0.00328
O35 0.00850 0.01342 -0.04364
O36 -0.00387 0.00322 -0.00273
K1 -0.00059 0.00056 -0.00487
K2 0.00912 -0.00765 0.00121
V1 0.00868 0.00604 -0.00142
V2 -0.00186 -0.00117 -0.00399
V3 0.00052 0.00912 -0.02476
V4 0.02878 0.03395 -0.11804
V5 -0.01091 -0.01004 -0.01506
V6 0.00162 -0.00707 -0.00421
V7 -0.05726 -0.01976 -0.01991
V8 0.03497 0.06538 -0.12632
V9 -0.00437 -0.00655 0.01353
V10 -0.00180 0.01131 0.00897
V11 0.05803 0.01855 0.04170
V12 -0.07733 -0.13102 0.37787
Ag1 -0.00212 0.00217 -0.00188
Ag2 0.00103 -0.00243 -0.00201
Ag3 0.00049 -0.00201 0.00291
Ag4 -0.00217 0.00275 0.00242
Au1 -0.00810 0.00369 -0.00145
Au2 -0.00267 -0.00265 -0.00122
Au3 0.00244 0.00266 0.00300
Au4 -0.00618 -0.00418 -0.00216
Tl1 0.00187 0.00266 -0.00441
Tl2 -0.00065 -0.00691 -0.00320

Ag1 moved by 0.01500 0.00000 0.00000; energy -164522.870835
O1 -0.00057 -0.00019 0.00369
O2 0.00116 0.00071 0.00018
O3 0.00004 -0.00017 0.00030
O4 -0.00124 -0.00001 0.00082
O5 -0.00011 -0.00009 0.00244
O6 -0.00065 0.00065 -0.00060
O7 -0.00118 0.00048 0.00104
O8 0.00347 0.00322 0.00194
O9 0.00021 -0.00069 0.00092
O10 -0.00044 0.00116 0.00132
O11 0.00082 -0.00222 0.00005
O12 -0.00060 -0.00080 -0.00517
O13 0.00120 0.00242 -0.00225
O14 -0.00079 -0.00050 -0.00018
O15 0.00058 -0.00136 -0.00014
O16 -0.00481 0.00069 -0.00073
O17 0.00016 0.00024 0.00003
O18 -0.00112 0.00028 -0.00033
O19 -0.00052 0.00014 0.00000
O20 0.00317 0.00274 0.00139
O21 0.00180 0.00168 0.00074
O22 -0.00274 0.00122 -0.00008
O23 0.00313 0.00891 0.00590
O24 0.00013 0.00375 -0.00377
O25 0.00108 0.00090 -0.00085
O26 0.00045 -0.00004 0.00022
O27 0.01347 0.00367 0.00392
O28 -0.00233 0.00005 -0.00092
O29 0.00227 0.00277 -0.00025
O30 -0.00265 0.00039 0.00011
O31 0.00092 0.00095 -0.00105
O32 -0.00045 -0.00054 0.00030
O33 0.00116 -0.00067 0.00039
O34 0.00215 0.00020 -0.00585
O35 0.00058 -0.00064 -0.00060
O36 0.00060 -0.00061 -0.00057
K1 -0.00038 -0.00070 -0.00093
K2 -0.00015 -0.00019 -0.00014
V1 -0.00105 -0.00360 -0.00256
V2 -0.00029 -0.00074 -0.00033
V3 -0.00036 -0.00557 -0.00512
V4 0.00099 0.00247 -0.00168
V5 -0.00330 -0.00091 -0.00158
V6 0.00099 -0.00662 -0.00078
V7 -0.00229 0.00062 0.00216
V8 0.01107 -0.01804 -0.00547
V9 -0.00747 0.01180 0.00526
V10 0.00354 -0.01042 -0.00492
V11 -0.00215 0.00068 -0.00006
V12 0.00139 -0.00016 0.00297
Ag1 -0.03979 -0.00787 0.00998
Ag2 -0.00141 0.00036 -0.00039
Ag3 -0.00034 0.00074 -0.00365
Ag4 0.00032 -0.00056 0.00038
Au1 0.00093 0.00071 0.00006
Au2 0.00492 0.00147 0.00455
Au3 0.00924 0.00542 0.00101
Au4 0.00025 0.00012 -0.00017
Tl1 0.00622 0.00243 -0.00119
Tl2 0.00078 -0.00010 0.00026

Ag1 moved by -0.01500 0.00000 0.00000; energy -164522.870834
O1 0.00080 0.00067 -0.00199
O2 -0.00082 -0.00078 -0.00146
O3 -0.00026 -0.00111 0.00019
O4 0.00106 0.00006 0.00150
O5 -0.00018 -0.00074 -0.00261
O6 -0.00007 0.00054 -0.00055
O7 -0.00151 -0.00014 -0.00040
O8 0.00285 0.00254 0.00156
O9 0.00078 -0.00062 -0.00108
O10 -0.00046 0.00117 0.00101
O11 0.00201 -0.00262 -0.00068
O12 0.00036 0.00013 0.00522
O13 -0.00025 -0.00085 0.00249
O14 -0.00157 -0.00152 -0.00063
O15 0.00055 -0.00142 -0.00061
O16 0.00530 -0.00019 0.00109
O17 -0.00140 -0.00189 0.00085
O18 0.00080 -0.00008 0.00004
O19 -0.00209 0.00145 -0.00171
O20 0.00250 0.00127 0.00047
O21 0.00013 -0.00240 0.00010
O22 0.00135 0.00037 -0.00128
O23 -0.00123 -0.01139 -0.00587
O24 -0.00005 -0.00303 0.00524
O25 0.00034 0.00055 -0.00028
O26 -0.00067 -0.00248 -0.00105
O27 -0.01300 -0.00519 -0.00416
O28 -0.00081 0.00030 -0.00010
O29 -0.00234 -0.00258 -0.00085
O30 0.00132 -0.00072 0.00040
O31 -0.00219 -0.00015 0.00090
O32 0.00160 0.00181 0.00215
O33 -0.00024 0.00030 0.00050
O34 -0.00169 -0.00126 0.00582
O35 0.00041 -0.00079 0.00035
O36 0.00034 -0.00067 -0.00080
K1 -0.00078 -0.00054 -0.00098
K2 -0.00103 0.00006 -0.00022
V1 0.00063 -0.00187 -0.00179
V2 -0.00129 -0.00034 0.00126
V3 -0.00039 0.00689 0.00639
V4 -0.00418 0.00188 0.00040
V5 -0.00203 -0.00015 0.00039
V6 -0.00037 0.00811 0.00043
V7 0.00397 0.00118 -0.00202
V8 -0.01163 0.02082 0.00505
V9 0.00716 -0.01391 -0.00506
V10 -0.00367 0.01620 0.00771
V11 -0.00026 0.00057 0.00108
V12 0.00137 0.00046 -0.00161
Ag1 0.03984 0.00648 -0.01139
Ag2 -0.00001 -0.00144 0.00024
Ag3 0.00175 -0.00256 0.00202
Ag4 -0.00046 -0.00063 -0.00021
Au1 0.00103 0.00049 -0.00009
Au2 -0.00420 -0.00127 -0.00511
Au3 -0.01109 -0.00674 0.00008
Au4 -0.00001 -0.00039 -0.00021
Tl1 -0.00579 -0.00189 0.00039
Tl2 -0.00020 0.00002 -0.00048

Ag1 moved by -0.00056 0.01499 0.00001; energy -164522.870591
O1 0.00115 0.00089 -0.00143
O2 -0.00080 -0.00099 -0.00236
O3 -0.00013 -0.00026 0.00011
O4 0.00114 0.00065 0.00178
O5 0.00012 -0.00069 -0.00130
O6 -0.00033 0.00041 -0.00066
O7 -0.00095 -0.00080 -0.00038
O8 0.00307 0.00259 0.00122
O9 0.00116 -0.00118 -0.00110
O10 -0.00046 0.00140 0.00138
O11 0.00161 -0.00202 -0.00026
O12 -0.00130 -0.00258 0.00142
O13 0.00096 -0.00096 0.00233
O14 -0.00452 -0.00586 -0.00264
O15 0.00039 -0.00273 -0.00041
O16 0.00226 0.00028 0.00040
O17 -0.00113 -0.00278 0.00147
O18 0.00128 -0.00088 0.00022
O19 -0.00099 -0.00377 0.00070
O20 0.00217 0.00069 0.00035
O21 0.00324 -0.00521 -0.00363
O22 0.00093 0.00166 -0.00269
O23 0.00078 -0.00462 -0.00252
O24 0.00393 0.00742 -0.01212
O25 0.00056 0.00017 -0.00022
O26 -0.00034 -0.00233 -0.00115
O27 0.01931 0.00671 0.00540
O28 -0.00072 -0.00012 -0.00001
O29 0.00202 -0.00339 -0.00259
O30 -0.00039 -0.00021 0.00001
O31 0.00050 -0.00006 -0.00337
O32 -0.00117 -0.00253 -0.00038
O33 0.00133 -0.00327 0.00226
O34 0.00080 0.00047 -0.00080
O35 0.00115 -0.00151 0.00043
O36 0.00047 -0.00135 -0.00053
K1 -0.00016 -0.00019 -0.00036
K2 -0.00025 0.00068 -0.00027
V1 -0.00023 -0.00314 0.00020
V2 -0.00086 -0.00005 0.00024
V3 -0.00355 0.01093 0.01322
V4 -0.00325 0.00150 0.00027
V5 -0.00185 0.00326 -0.00062
V6 -0.00484 0.01689 -0.00021
V7 -0.00258 0.03317 0.00587
V8 -0.00803 0.01172 0.00319
V9 -0.00304 0.02400 0.01060
V10 -0.00504 0.00701 0.00808
V11 -0.00071 0.00232 0.00042
V12 -0.00010 0.00313 -0.00154
Ag1 -0.00607 -0.07201 -0.00615
Ag2 0.00054 -0.00152 -0.00155
Ag3 0.00198 -0.00237 -0.00482
Ag4 0.00020 -0.00037 0.00069
Au1 0.00104 0.00043 0.00006
Au2 -0.00362 -0.00343 -0.00366
Au3 0.00107 -0.00316 -0.00051
Au4 0.00009 -0.00031 -0.00029
Tl1 0.00209 -0.00144 -0.00119
Tl2 0.00007 -0.00026 -0.00060

Ag1 moved by 0.00056 -0.01499 -0.00001; energy -164522.870602
O1 -0.00091 -0.00041 0.00308
O2 0.00113 0.00092 0.00109
O3 -0.00009 -0.00101 0.00038
O4 -0.00128 -0.00059 0.00057
O5 -0.00041 -0.00013 0.00116
O6 -0.00038 0.00078 -0.00048
O7 -0.00175 0.00114 0.00104
O8 0.00325 0.00317 0.00228
O9 -0.00018 -0.00013 0.00093
O10 -0.00044 0.00093 0.00095
O11 0.00122 -0.00282 -0.00038
O12 0.00128 0.00191 -0.00152
O13 -0.00003 0.00251 -0.00207
O14 0.00213 0.00386 0.00182
O15 0.00073 -0.00006 -0.00034
O16 -0.00177 0.00020 -0.00006
O17 -0.00012 0.00110 -0.00057
O18 -0.00158 0.00108 -0.00050
O19 -0.00164 0.00534 -0.00241
O20 0.00348 0.00331 0.00150
O21 -0.00126 0.00455 0.00445
O22 -0.00248 0.00008 0.00112
O23 0.00052 0.00225 0.00235
O24 -0.00426 -0.00852 0.01472
O25 0.00085 0.00128 -0.00091
O26 0.00012 -0.00018 0.00031
O27 -0.01795 -0.00785 -0.00533
O28 -0.00242 0.00047 -0.00101
O29 -0.00208 0.00357 0.00144
O30 -0.00093 -0.00011 0.00053
O31 -0.00176 0.00085 0.00319
O32 0.00236 0.00382 0.00285
O33 -0.00041 0.00289 -0.00134
O34 -0.00012 -0.00168 0.00029
O35 -0.00018 0.00009 -0.00068
O36 0.00047 0.00008 -0.00084
K1 -0.00100 -0.00105 -0.00154
K2 -0.00094 -0.00080 -0.00010
V1 -0.00020 -0.00233 -0.00455
V2 -0.00072 -0.00102 0.00064
V3 0.00286 -0.00961 -0.01212
V4 0.00004 0.00285 -0.00154
V5 -0.00345 -0.00429 -0.00058
V6 0.00534 -0.01512 -0.00021
V7 0.00430 -0.03202 -0.00570
V8 0.00745 -0.00856 -0.00350
V9 0.00280 -0.02584 -0.01022
V10 0.00486 -0.00143 -0.00528
V11 -0.00170 -0.00107 0.00058
V12 0.00288 -0.00283 0.00288
Ag1 0.00532 0.07168 0.00411
Ag2 -0.00193 0.00043 0.00136
Ag3 -0.00061 0.00061 0.00323
Ag4 -0.00033 -0.00081 -0.00053
Au1 0.00091 0.00077 -0.00010
Au2 0.00451 0.00352 0.00336
Au3 -0.00242 0.00213 0.00146
Au4 0.00014 0.00004 -0.00008
Tl1 -0.00172 0.00190 0.00041
Tl2 0.00050 0.00017 0.00038

Ag1 moved by -0.00369 -0.00548 0.01347; energy -164522.870709
O1 0.00108 -0.00040 0.00238
O2 -0.00154 -0.00171 -0.00233
O3 -0.00019 -0.00176 -0.00107
O4 -0.00078 -0.00014 0.00095
O5 0.00044 -0.00039 -0.00254
O6 -0.00030 0.00051 -0.00079
O7 -0.00068 -0.00047 -0.00065
O8 0.00251 0.00221 0.00121
O9 0.00129 -0.00081 -0.00241
O10 -0.00022 0.00105 0.00065
O11 0.00208 -0.00271 -0.00065
O12 -0.00146 -0.00643 0.01200
O13 -0.00025 0.00116 -0.00013
O14 0.00145 0.00201 0.00183
O15 0.00077 -0.00014 -0.00009
O16 0.00212 0.00047 0.00087
O17 -0.00034 0.00034 -0.00056
O18 -0.00107 0.00086 -0.00003
O19 -0.00185 0.00223 0.00023
O20 0.00327 0.00240 0.00137
O21 -0.00022 -0.00189 0.00490
O22 -0.00287 0.00040 0.00418
O23 -0.00027 -0.00133 0.00086
O24 -0.00505 -0.00961 0.01345
O25 0.00086 0.00117 -0.00229
O26 -0.00033 -0.00188 -0.00075
O27 -0.00275 -0.00358 -0.00328
O28 -0.00234 0.00034 -0.00103
O29 -0.00121 -0.00142 0.00397
O30 0.00060 -0.00081 0.00034
O31 -0.00094 -0.00057 -0.00065
O32 0.00069 0.00101 0.00129
O33 0.00019 0.00110 -0.00103
O34 -0.00573 -0.00105 0.00740
O35 -0.00027 0.00042 -0.00062
O36 0.00050 -0.00045 -0.00126
K1 -0.00059 -0.00056 -0.00138
K2 -0.00084 -0.00029 -0.00022
V1 -0.00027 -0.00088 -0.00001
V2 -0.00167 -0.00032 0.00298
V3 -0.00487 0.02061 0.00707
V4 -0.00160 0.00311 0.00102
V5 -0.00267 -0.00205 -0.00142
V6 0.00402 -0.01094 -0.00618
V7 0.00496 -0.01820 -0.00900
V8 -0.00169 0.00229 -0.00366
V9 0.00075 -0.00205 -0.00206
V10 -0.00261 0.01494 0.00439
V11 -0.00133 -0.00006 0.00300
V12 0.00292 -0.00165 0.00246
Ag1 0.02284 0.02436 -0.04676
Ag2 -0.00286 -0.00321 0.00407
Ag3 0.00033 -0.00229 0.00615
Ag4 -0.00004 -0.00039 0.00032
Au1 0.00089 0.00040 0.00059
Au2 0.00829 0.00184 0.00440
Au3 -0.01019 -0.00437 -0.00036
Au4 0.00007 -0.00015 -0.00013
Tl1 -0.00172 0.00013 -0.00175
Tl2 0.00069 -0.00039 0.00074

Ag1 moved by 0.00369 0.00548 -0.01347; energy -164522.870713
O1 -0.00084 0.00089 -0.00073
O2 0.00185 0.00164 0.00104
O3 -0.00004 0.00048 0.00155
O4 0.00061 0.00019 0.00138
O5 -0.00073 -0.00043 0.00238
O6 -0.00041 0.00068 -0.00036
O7 -0.00200 0.00080 0.00128
O8 0.00380 0.00354 0.00228
O9 -0.00028 -0.00048 0.00218
O10 -0.00067 0.00127 0.00167
O11 0.00073 -0.00212 0.00002
O12 0.00169 0.00525 -0.01327
O13 0.00119 0.00038 0.00041
O14 -0.00384 -0.00403 -0.00265
O15 0.00035 -0.00266 -0.00067
O16 -0.00162 0.00001 -0.00053
O17 -0.00092 -0.00201 0.00145
O18 0.00077 -0.00066 -0.00026
O19 -0.00076 -0.00069 -0.00190
O20 0.00238 0.00160 0.00048
O21 0.00216 0.00118 -0.00405
O22 0.00126 0.00154 -0.00578
O23 0.00132 -0.00101 -0.00104
O24 0.00486 0.00882 -0.01145
O25 0.00056 0.00028 0.00115
O26 0.00012 -0.00062 -0.00007
O27 0.00265 0.00098 0.00257
O28 -0.00080 0.00000 0.00001
O29 0.00119 0.00163 -0.00505
O30 -0.00193 0.00048 0.00019
O31 -0.00030 0.00136 0.00045
O32 0.00041 0.00024 0.00113
O33 0.00075 -0.00151 0.00197
O34 0.00592 0.00011 -0.00754
O35 0.00126 -0.00185 0.00037
O36 0.00043 -0.00080 -0.00011
K1 -0.00057 -0.00068 -0.00052
K2 -0.00034 0.00017 -0.00014
V1 -0.00015 -0.00457 -0.00430
V2 0.00009 -0.00075 -0.00206
V3 0.00420 -0.01951 -0.00577
V4 -0.00160 0.00123 -0.00228
V5 -0.00264 0.00102 0.00022
V6 -0.00346 0.01252 0.00585
V7 -0.00319 0.01984 0.00900
V8 0.00098 0.00092 0.00336
V9 -0.00103 -0.00001 0.00229
V10 0.00249 -0.00922 -0.00167
V11 -0.00108 0.00130 -0.00198
V12 -0.00016 0.00198 -0.00113
Ag1 -0.02121 -0.02337 0.04708
Ag2 0.00151 0.00220 -0.00435
Ag3 0.00105 0.00046 -0.00761
Ag4 -0.00009 -0.00080 -0.00016
Au1 0.00107 0.00080 -0.00063
Au2 -0.00765 -0.00171 -0.00484
Au3 0.00854 0.00320 0.00131
Au4 0.00016 -0.00012 -0.00025
Tl1 0.00206 0.00033 0.00099
Tl2 -0.00011 0.00030 -0.00095

Ag2 moved by 0.01500 0.00000 0.00000; energy -164522.870802
O1 0.00124 0.00169 -0.00105
O2 0.00037 0.00019 -0.00066
O3 -0.00004 -0.00082 0.00033
O4 -0.00453 0.00057 -0.00017
O5 0.00083 0.00086 -0.00075
O6 -0.00138 0.00071 -0.00084
O7 -0.00037 -0.00059 0.00136
O8 0.00319 0.00325 0.00208
O9 0.00146 0.00145 -0.00022
O10 -0.00209 -0.00045 0.00364
O11 0.01006 0.00637 0.00417
O12 -0.00001 -0.00091 -0.00373
O13 0.00065 0.00096 -0.00031
O14 -0.00061 -0.00007 0.00014
O15 0.01165 0.00234 0.00398
O16 -0.00033 0.00017 -0.00013
O17 0.00112 0.00217 0.00098
O18 -0.00213 0.00070 -0.00010
O19 0.00012 0.00130 -0.00182
O20 0.00168 0.00079 0.00006
O21 0.00176 -0.00080 0.00052
O22 0.00004 0.00268 -0.00416
O23 0.00074 -0.00120 -0.00030
O24 0.00003 0.00049 0.00092
O25 -0.00044 0.00040 0.00253
O26 0.00100 -0.00008 0.00046
O27 0.00042 -0.00087 -0.00010
O28 -0.00275 -0.00004 -0.00064
O29 0.00002 0.00043 0.00197
O30 -0.00127 -0.00026 -0.00029
O31 -0.00061 0.00062 0.00053
O32 0.00064 0.00087 0.00131
O33 0.00021 -0.00025 0.00127
O34 0.00029 -0.00077 -0.00016
O35 -0.00022 -0.00057 0.00020
O36 -0.00051 -0.00009 -0.00169
K1 -0.00012 -0.00079 -0.00097
K2 -0.00044 -0.00004 -0.00003
V1 -0.00076 -0.00276 -0.00296
V2 -0.00011 -0.00989 -0.00004
V3 -0.00456 0.00236 0.00307
V4 0.00935 -0.01951 -0.00523
V5 -0.00874 0.01067 0.00298
V6 0.00413 -0.01198 -0.00690
V7 0.00001 0.00081 -0.00046
V8 -0.00033 0.00157 0.00172
V9 -0.00084 -0.00178 -0.00023
V10 0.00078 0.00239 0.00073
V11 -0.00102 -0.00526 -0.00405
V12 0.00430 0.00058 -0.00032
Ag1 -0.00065 0.00075 -0.00238
Ag2 -0.04360 0.00351 -0.00453
Ag3 -0.00010 -0.00002 -0.00088
Ag4 0.00012 -0.00065 0.00012
Au1 0.00076 0.00112 0.00014
Au2 0.00725 0.00475 0.00027
Au3 -0.00055 -0.00033 0.00044
Au4 0.00785 0.00135 0.00801
Tl1 0.00239 0.00031 0.00305
Tl2 0.00464 0.00163 -0.00087

Ag2 moved by -0.01500 0.00000 0.00000; energy -164522.870826
O1 -0.00101 -0.00120 0.00273
O2 -0.00004 -0.00027 -0.00062
O3 -0.00017 -0.00045 0.00016
O4 0.00442 -0.00048 0.00253
O5 -0.00111 -0.00167 0.00056
O6 0.00065 0.00046 -0.00031
O7 -0.00232 0.00094 -0.00075
O8 0.00313 0.00250 0.00141
O9 -0.00048 -0.00277 0.00003
O10 0.00123 0.00286 -0.00134
O11 -0.00598 -0.01160 -0.00463
O12 0.00000 0.00028 0.00376
O13 0.00029 0.00059 0.00057
O14 -0.00176 -0.00195 -0.00096
O15 -0.01034 -0.00450 -0.00434
O16 0.00079 0.00031 0.00046
O17 -0.00240 -0.00387 -0.00009
O18 0.00182 -0.00050 -0.00020
O19 -0.00275 0.00027 0.00018
O20 0.00400 0.00325 0.00182
O21 0.00014 0.00012 0.00035
O22 -0.00176 -0.00097 0.00330
O23 0.00035 -0.00112 0.00013
O24 -0.00005 0.00028 0.00057
O25 0.00185 0.00107 -0.00368
O26 -0.00122 -0.00244 -0.00129
O27 -0.00024 -0.00143 -0.00057
O28 -0.00040 0.00038 -0.00039
O29 -0.00006 -0.00024 -0.00305
O30 -0.00006 -0.00006 0.00082
O31 -0.00064 0.00019 -0.00073
O32 0.00048 0.00039 0.00112
O33 0.00073 -0.00013 -0.00039
O34 0.00055 -0.00052 -0.00043
O35 0.00121 -0.00086 -0.00043
O36 0.00134 -0.00120 0.00036
K1 -0.00104 -0.00045 -0.00093
K2 -0.00075 -0.00008 -0.00034
V1 0.00033 -0.00271 -0.00135
V2 -0.00144 0.00887 0.00096
V3 0.00382 -0.00095 -0.00177
V4 -0.01247 0.02350 0.00387
V5 0.00341 -0.01179 -0.00423
V6 -0.00355 0.01361 0.00663
V7 0.00171 0.00085 0.00056
V8 -0.00030 0.00157 -0.00203
V9 0.00054 -0.00027 0.00045
V10 -0.00090 0.00328 0.00200
V11 -0.00142 0.00653 0.00509
V12 -0.00153 -0.00026 0.00165
Ag1 0.00075 -0.00167 0.00189
Ag2 0.04156 -0.00485 0.00375
Ag3 0.00148 -0.00178 -0.00075
Ag4 -0.00026 -0.00054 0.00005
Au1 0.00119 0.00007 -0.00018
Au2 -0.00654 -0.00475 -0.00047
Au3 -0.00079 -0.00075 0.00051
Au4 -0.00797 -0.00155 -0.00888
Tl1 -0.00202 0.00016 -0.00375
Tl2 -0.00402 -0.00166 0.00063

Ag2 moved by -0.00056 0.01499 0.00001; energy -164522.870615
O1 0.00100 -0.00149 0.00314
O2 -0.00215 -0.00324 -0.00265
O3 -0.00042 -0.00223 0.00056
O4 0.00203 -0.00018 0.00188
O5 -0.00076 -0.00247 0.00145
O6 0.00100 -0.00063 -0.00001
O7 -0.00110 -0.00453 0.00230
O8 0.00246 0.00162 0.00127
O9 0.00214 -0.00562 -0.00230
O10 -0.00162 0.00488 -0.00362
O11 -0.00143 -0.00525 -0.00176
O12 0.00479 0.00398 -0.01304
O13 0.00050 0.00032 -0.00014
O14 -0.00155 -0.00180 -0.00101
O15 0.01611 0.00357 0.00602
O16 0.00095 0.00002 0.00041
O17 0.00138 -0.00409 -0.00141
O18 0.00037 0.00017 -0.00044
O19 -0.00001 0.00041 -0.00427
O20 0.00053 -0.00149 -0.00091
O21 0.00170 -0.00357 0.00178
O22 -0.00070 0.00225 -0.00092
O23 0.00135 -0.00179 0.00035
O24 -0.00003 -0.00023 0.00054
O25 0.00186 0.00119 -0.00267
O26 -0.00123 -0.00305 -0.00187
O27 0.00001 -0.00088 -0.00065
O28 -0.00043 0.00090 -0.00001
O29 0.00022 -0.00005 -0.00194
O30 -0.00043 -0.00035 0.00042
O31 -0.00019 -0.00063 -0.00020
O32 0.00020 0.00028 0.00050
O33 0.00139 -0.00054 -0.00115
O34 0.00053 -0.00066 -0.00009
O35 0.00071 -0.00026 -0.00003
O36 0.00004 -0.00240 -0.00033
K1 -0.00032 0.00015 -0.00104
K2 -0.00027 0.00001 0.00035
V1 0.00088 0.00142 -0.00300
V2 -0.00602 0.01706 -0.00091
V3 -0.00414 0.03167 0.00533
V4 -0.00989 0.01326 0.00185
V5 -0.00546 0.02307 0.00857
V6 -0.00445 0.00374 0.00624
V7 0.00134 0.00254 0.00059
V8 -0.00190 0.00475 -0.00183
V9 0.00016 -0.00124 0.00262
V10 -0.00059 0.00418 0.00097
V11 -0.00502 0.01066 0.01042
V12 -0.00023 -0.00054 0.00214
Ag1 0.00096 -0.00143 -0.00330
Ag2 0.00475 -0.06832 -0.00023
Ag3 0.00190 -0.00218 -0.00200
Ag4 0.00003 -0.00009 0.00017
Au1 0.00119 0.00008 0.00036
Au2 0.00120 -0.00218 -0.00094
Au3 -0.00073 -0.00069 0.00034
Au4 -0.00429 -0.00504 -0.00444
Tl1 0.00048 -0.00170 -0.00061
Tl2 0.00121 -0.00135 -0.00086

Ag2 moved by 0.00056 -0.01499 -0.00001; energy -164522.870628
O1 -0.00079 0.00198 -0.00147
O2 0.00246 0.00317 0.00137
O3 0.00019 0.00094 -0.00007
O4 -0.00218 0.00024 0.00045
O5 0.00047 0.00164 -0.00163
O6 -0.00173 0.00181 -0.00113
O7 -0.00158 0.00484 -0.00169
O8 0.00385 0.00413 0.00221
O9 -0.00108 0.00434 0.00206
O10 0.00040 -0.00221 0.00554
O11 0.00454 0.00037 0.00112
O12 -0.00519 -0.00616 0.01417
O13 0.00044 0.00122 0.00040
O14 -0.00081 -0.00021 0.00020
O15 -0.01404 -0.00544 -0.00600
O16 -0.00049 0.00046 -0.00007
O17 -0.00266 0.00239 0.00228
O18 -0.00067 0.00004 0.00015
O19 -0.00260 0.00114 0.00261
O20 0.00519 0.00555 0.00279
O21 0.00019 0.00288 -0.00087
O22 -0.00083 -0.00064 -0.00034
O23 -0.00028 -0.00052 -0.00053
O24 0.00001 0.00100 0.00096
O25 -0.00044 0.00026 0.00150
O26 0.00100 0.00054 0.00104
O27 0.00017 -0.00141 -0.00001
O28 -0.00269 -0.00054 -0.00100
O29 -0.00026 0.00025 0.00088
O30 -0.00089 0.00003 0.00013
O31 -0.00106 0.00145 0.00002
O32 0.00093 0.00097 0.00193
O33 -0.00046 0.00015 0.00204
O34 0.00030 -0.00063 -0.00049
O35 0.00028 -0.00119 -0.00022
O36 0.00093 0.00107 -0.00122
K1 -0.00084 -0.00139 -0.00086
K2 -0.00091 -0.00014 -0.00072
V1 -0.00129 -0.00684 -0.00132
V2 0.00436 -0.01786 0.00173
V3 0.00343 -0.03089 -0.00399
V4 0.00679 -0.00891 -0.00312
V5 0.00018 -0.02395 -0.00964
V6 0.00501 -0.00234 -0.00655
V7 0.00039 -0.00088 -0.00051
V8 0.00128 -0.00163 0.00153
V9 -0.00045 -0.00081 -0.00240
V10 0.00047 0.00150 0.00172
V11 0.00264 -0.00939 -0.00953
V12 0.00297 0.00087 -0.00079
Ag1 -0.00089 0.00055 0.00283
Ag2 -0.00675 0.06773 -0.00128
Ag3 -0.00049 0.00036 0.00034
Ag4 -0.00017 -0.00110 0.00000
Au1 0.00076 0.00111 -0.00039
Au2 -0.00029 0.00236 0.00070
Au3 -0.00061 -0.00040 0.00061
Au4 0.00453 0.00471 0.00405
Tl1 -0.00013 0.00216 -0.00017
Tl2 -0.00063 0.00125 0.00065

Ag2 moved by -0.00369 -0.00548 0.01347; energy -164522.870774
O1 -0.00104 0.00039 0.00097
O2 0.00222 0.00205 0.00163
O3 0.00012 0.00112 0.00044
O4 0.00167 0.00031 0.00205
O5 0.00015 0.00064 -0.00129
O6 -0.00096 0.00146 -0.00052
O7 -0.00172 0.00160 0.00163
O8 0.00372 0.00333 0.00218
O9 -0.00042 -0.00198 0.00431
O10 0.00034 -0.00216 0.00808
O11 0.00163 -0.00335 -0.00024
O12 -0.00622 -0.00631 0.01335
O13 0.00077 0.00140 -0.00183
O14 -0.00165 -0.00180 -0.00094
O15 0.00035 -0.00104 -0.00130
O16 -0.00023 0.00032 -0.00011
O17 -0.00173 -0.00255 0.00493
O18 0.00119 -0.00066 -0.00001
O19 -0.00150 0.00005 -0.00159
O20 0.00284 0.00216 0.00090
O21 0.00099 0.00091 -0.00061
O22 -0.00372 -0.00179 0.00407
O23 -0.00018 -0.00001 -0.00039
O24 0.00005 0.00031 0.00013
O25 0.00168 0.00039 0.00069
O26 -0.00255 -0.00366 -0.00212
O27 0.00040 -0.00274 -0.00179
O28 -0.00237 -0.00022 -0.00076
O29 0.00056 0.00016 -0.00335
O30 -0.00106 -0.00037 -0.00021
O31 0.00012 0.00024 -0.00152
O32 -0.00003 -0.00012 0.00060
O33 0.00126 -0.00043 -0.00160
O34 0.00068 -0.00082 -0.00102
O35 0.00101 -0.00146 -0.00055
O36 0.00116 -0.00661 0.00571
K1 -0.00071 -0.00076 -0.00115
K2 -0.00042 0.00010 0.00031
V1 -0.00022 -0.00485 -0.00269
V2 0.00258 -0.01277 -0.00488
V3 0.00469 -0.01933 -0.00870
V4 -0.00272 0.00360 -0.00420
V5 -0.00235 -0.00015 -0.00221
V6 -0.00301 0.01336 0.00386
V7 0.00087 0.00071 0.00270
V8 0.00062 -0.00020 0.00128
V9 -0.00032 0.00105 0.00296
V10 -0.00087 0.00345 0.00462
V11 -0.00539 0.01813 0.00488
V12 0.00108 0.00137 0.00270
Ag1 -0.00040 -0.00174 0.00509
Ag2 0.00543 0.02429 -0.04239
Ag3 -0.00151 -0.00363 0.00307
Ag4 -0.00010 -0.00073 0.00025
Au1 0.00118 0.00117 -0.00111
Au2 -0.00643 -0.00340 -0.00068
Au3 -0.00061 -0.00041 0.00054
Au4 0.01064 0.00189 0.00653
Tl1 0.00121 0.00043 0.00062
Tl2 -0.00078 -0.00032 -0.00131

Ag2 moved by 0.00369 0.00548 -0.01347; energy -164522.870767
O1 0.00127 0.00010 0.00072
O2 -0.00191 -0.00212 -0.00291
O3 -0.00034 -0.00241 0.00004
O4 -0.00179 -0.00025 0.00030
O5 -0.00043 -0.00146 0.00110
O6 0.00023 -0.00028 -0.00063
O7 -0.00095 -0.00129 -0.00099
O8 0.00258 0.00241 0.00130
O9 0.00144 0.00069 -0.00450
O10 -0.00160 0.00500 -0.00604
O11 0.00108 -0.00148 -0.00041
O12 0.00595 0.00429 -0.01274
O13 0.00018 0.00015 0.00209
O14 -0.00071 -0.00021 0.00014
O15 0.00054 -0.00197 0.00038
O16 0.00069 0.00017 0.00045
O17 0.00048 0.00088 -0.00401
O18 -0.00150 0.00086 -0.00029
O19 -0.00111 0.00151 -0.00009
O20 0.00282 0.00185 0.00096
O21 0.00092 -0.00163 0.00154
O22 0.00178 0.00357 -0.00501
O23 0.00126 -0.00230 0.00022
O24 -0.00007 0.00047 0.00137
O25 -0.00026 0.00108 -0.00185
O26 0.00232 0.00115 0.00128
O27 -0.00023 0.00043 0.00112
O28 -0.00077 0.00057 -0.00026
O29 -0.00060 0.00004 0.00227
O30 -0.00025 0.00005 0.00075
O31 -0.00136 0.00057 0.00131
O32 0.00114 0.00136 0.00183
O33 -0.00032 0.00005 0.00245
O34 0.00016 -0.00048 0.00043
O35 -0.00004 0.00002 0.00030
O36 -0.00007 0.00496 -0.00792
K1 -0.00044 -0.00048 -0.00076
K2 -0.00076 -0.00023 -0.00067
V1 -0.00019 -0.00058 -0.00162
V2 -0.00418 0.01177 0.00582
V3 -0.00535 0.02052 0.00988
V4 -0.00053 0.00079 0.00293
V5 -0.00297 -0.00093 0.00098
V6 0.00359 -0.01180 -0.00421
V7 0.00086 0.00095 -0.00261
V8 -0.00126 0.00335 -0.00159
V9 0.00003 -0.00309 -0.00271
V10 0.00073 0.00223 -0.00190
V11 0.00301 -0.01703 -0.00383
V12 0.00169 -0.00105 -0.00135
Ag1 0.00048 0.00081 -0.00546
Ag2 -0.00507 -0.02392 0.04279
Ag3 0.00296 0.00191 -0.00481
Ag4 -0.00003 -0.00046 -0.00008
Au1 0.00076 0.00002 0.00107
Au2 0.00716 0.00347 0.00043
Au3 -0.00073 -0.00068 0.00041
Au4 -0.01075 -0.00218 -0.00711
Tl1 -0.00086 0.00004 -0.00141
Tl2 0.00135 0.00023 0.00111

Ag3 moved by 0.01500 0.00000 0.00000; energy -164522.870982
O1 0.00031 0.00026 0.00074
O2 0.00052 0.00049 -0.00029
O3 0.01091 0.00212 0.00618
O4 -0.00058 -0.00010 0.00077
O5 0.00197 0.00210 0.00091
O6 -0.00233 0.00114 -0.00051
O7 0.00008 0.00044 -0.00049
O8 0.00179 0.00153 0.00087
O9 0.00107 -0.00128 0.00020
O10 -0.00197 0.00400 0.00076
O11 0.00160 -0.00251 -0.00068
O12 0.00000 -0.00032 0.00016
O13 -0.00066 0.00036 0.00284
O14 0.00024 0.00030 0.00036
O15 0.00071 -0.00079 -0.00027
O16 -0.00164 0.00002 0.00003
O17 -0.00064 -0.00047 0.00252
O18 -0.00069 0.00016 -0.00055
O19 -0.00137 0.00127 -0.00019
O20 0.00298 0.00229 0.00111
O21 0.00045 -0.00039 0.00148
O22 -0.00080 0.00085 -0.00052
O23 -0.00036 -0.00064 0.00066
O24 -0.00144 0.00121 -0.00073
O25 0.00168 0.00186 -0.00228
O26 0.00005 -0.00071 -0.00023
O27 0.00007 -0.00140 0.00006
O28 -0.00476 0.00026 -0.00151
O29 0.00110 0.00160 -0.00135
O30 -0.00120 0.00033 -0.00004
O31 0.00031 -0.00060 0.00121
O32 0.00071 0.00114 0.00155
O33 0.00140 0.00258 0.00021
O34 -0.00199 0.00003 0.00016
O35 -0.00079 0.01099 0.00319
O36 0.00102 0.00019 -0.00486
K1 -0.00041 -0.00058 -0.00085
K2 -0.00041 -0.00014 -0.00007
V1 -0.00639 0.01046 0.00080
V2 0.00250 -0.01257 -0.00531
V3 -0.00094 0.00095 -0.00006
V4 -0.00168 0.00242 0.00093
V5 -0.00317 -0.00144 -0.00105
V6 0.00107 0.00005 -0.00067
V7 0.00147 -0.00753 -0.00532
V8 0.00293 0.00160 -0.00166
V9 -0.00078 -0.00126 -0.00078
V10 0.00033 -0.00683 0.00018
V11 -0.00504 0.00225 0.00284
V12 0.00992 -0.01764 -0.00388
Ag1 -0.00101 0.00081 -0.00041
Ag2 -0.00149 0.00062 -0.00231
Ag3 -0.02081 -0.00528 -0.00310
Ag4 0.00065 -0.00055 -0.00005
Au1 0.00110 0.00078 -0.00005
Au2 0.00056 0.00025 -0.00019
Au3 0.00366 0.00177 0.00452
Au4 0.00536 0.00369 0.00113
Tl1 0.00088 0.00012 -0.00005
Tl2 0.00391 -0.00024 0.00398

Ag3 moved by -0.01500 0.00000 0.00000; energy -164522.870962
O1 -0.00008 0.00022 0.00093
O2 -0.00018 -0.00057 -0.00098
O3 -0.01099 -0.00285 -0.00526
O4 0.00041 0.00015 0.00155
O5 -0.00229 -0.00295 -0.00108
O6 0.00161 0.00004 -0.00064
O7 -0.00278 -0.00011 0.00116
O8 0.00456 0.00425 0.00264
O9 -0.00008 -0.00002 -0.00038
O10 0.00090 -0.00157 0.00185
O11 0.00123 -0.00233 0.00005
O12 -0.00007 -0.00029 -0.00011
O13 0.00159 0.00119 -0.00257
O14 -0.00260 -0.00232 -0.00118
O15 0.00042 -0.00198 -0.00049
O16 0.00209 0.00045 0.00029
O17 -0.00062 -0.00120 -0.00161
O18 0.00038 0.00004 0.00025
O19 -0.00125 0.00031 -0.00149
O20 0.00268 0.00173 0.00076
O21 0.00146 -0.00030 -0.00061
O22 -0.00060 0.00070 -0.00084
O23 0.00144 -0.00167 -0.00082
O24 0.00128 -0.00043 0.00235
O25 -0.00025 -0.00039 0.00113
O26 -0.00026 -0.00181 -0.00059
O27 0.00011 -0.00090 -0.00073
O28 0.00165 0.00011 0.00051
O29 -0.00114 -0.00138 0.00025
O30 -0.00013 -0.00066 0.00058
O31 -0.00155 0.00143 -0.00144
O32 0.00042 0.00012 0.00088
O33 -0.00046 -0.00297 0.00066
O34 0.00284 -0.00129 -0.00076
O35 0.00219 -0.01238 -0.00331
O36 0.00003 -0.00149 0.00346
K1 -0.00075 -0.00066 -0.00105
K2 -0.00077 0.00001 -0.00029
V1 0.00596 -0.01601 -0.00516
V2 -0.00409 0.01163 0.00630
V3 0.00022 0.00032 0.00134
V4 -0.00152 0.00193 -0.00219
V5 -0.00216 0.00039 -0.00018
V6 -0.00046 0.00142 0.00033
V7 0.00021 0.00921 0.00544
V8 -0.00355 0.00155 0.00134
V9 0.00048 -0.00080 0.00104
V10 -0.00043 0.01252 0.00253
V11 0.00256 -0.00086 -0.00180
V12 -0.00708 0.01759 0.00510
Ag1 0.00108 -0.00171 -0.00006
Ag2 0.00009 -0.00172 0.00215
Ag3 0.02212 0.00299 0.00070
Ag4 -0.00078 -0.00064 0.00022
Au1 0.00085 0.00042 0.00003
Au2 0.00036 -0.00012 -0.00006
Au3 -0.00515 -0.00281 -0.00381
Au4 -0.00530 -0.00406 -0.00149
Tl1 -0.00053 0.00035 -0.00071
Tl2 -0.00330 0.00016 -0.00411

Ag3 moved by -0.00056 0.01499 0.00001; energy -164522.870543
O1 0.00006 -0.00034 0.00120
O2 0.00015 -0.00060 -0.00086
O3 0.01668 0.00655 0.01213
O4 0.00069 -0.00010 0.00173
O5 0.00188 -0.00378 -0.00208
O6 -0.00003 0.00062 -0.00100
O7 -0.00024 -0.00043 -0.00251
O8 0.00133 -0.00003 0.00014
O9 0.00109 -0.00354 0.00177
O10 0.00012 0.00272 0.00031
O11 0.00219 -0.00296 0.00043
O12 -0.00011 -0.00074 -0.00006
O13 0.00154 0.00137 -0.00210
O14 -0.00213 -0.00291 -0.00201
O15 0.00059 -0.00120 -0.00066
O16 0.00179 0.00094 0.00064
O17 -0.00033 -0.00097 -0.00079
O18 -0.00003 -0.00010 -0.00016
O19 -0.00073 -0.00041 -0.00131
O20 0.00266 0.00166 0.00042
O21 0.00188 -0.00094 -0.00091
O22 -0.00061 0.00070 -0.00049
O23 0.00082 -0.00091 -0.00019
O24 -0.00218 -0.00131 0.00547
O25 0.00168 -0.00050 0.00142
O26 -0.00332 -0.00641 -0.00290
O27 -0.00006 -0.00246 -0.00033
O28 -0.00021 -0.00003 0.00010
O29 -0.00045 -0.00211 0.00053
O30 0.00026 -0.00138 0.00078
O31 -0.00069 -0.00429 0.00196
O32 0.00009 -0.00067 0.00083
O33 0.00335 -0.00584 -0.00247
O34 -0.00073 0.00361 -0.00489
O35 0.00183 -0.00446 -0.00138
O36 0.00733 0.00890 -0.01396
K1 -0.00027 -0.00050 -0.00052
K2 -0.00005 0.00039 0.00029
V1 -0.00234 0.02143 0.00604
V2 -0.00524 0.00202 0.00637
V3 0.00001 0.00187 0.00055
V4 -0.00296 0.00479 -0.00279
V5 -0.00258 -0.00053 0.00161
V6 -0.00013 0.00188 -0.00029
V7 -0.00326 0.01348 0.01174
V8 -0.00231 0.00108 0.00100
V9 0.00085 0.00304 -0.00045
V10 -0.00507 0.02155 0.00136
V11 -0.00651 0.03277 0.00434
V12 -0.00575 0.00911 0.00351
Ag1 0.00174 -0.00193 -0.00191
Ag2 0.00019 -0.00181 -0.00333
Ag3 -0.00285 -0.07783 -0.01035
Ag4 0.00030 0.00003 0.00001
Au1 0.00113 0.00079 -0.00051
Au2 0.00038 -0.00010 -0.00033
Au3 -0.00457 -0.00449 -0.00395
Au4 0.00165 -0.00220 -0.00062
Tl1 -0.00002 0.00002 -0.00088
Tl2 0.00148 -0.00251 0.00032

Ag3 moved by 0.00056 -0.01499 -0.00001; energy -164522.870566
O1 0.00018 0.00082 0.00048
O2 0.00018 0.00053 -0.00042
O3 -0.01591 -0.00689 -0.01061
O4 -0.00086 0.00016 0.00060
O5 -0.00219 0.00292 0.00189
O6 -0.00068 0.00057 -0.00015
O7 -0.00246 0.00074 0.00316
O8 0.00505 0.00583 0.00338
O9 -0.00012 0.00223 -0.00189
O10 -0.00112 -0.00033 0.00209
O11 0.00063 -0.00187 -0.00106
O12 0.00004 0.00014 0.00012
O13 -0.00059 0.00019 0.00233
O14 -0.00025 0.00090 0.00120
O15 0.00053 -0.00157 -0.00009
O16 -0.00129 -0.00044 -0.00029
O17 -0.00093 -0.00070 0.00171
O18 -0.00027 0.00030 -0.00013
O19 -0.00188 0.00200 -0.00035
O20 0.00300 0.00236 0.00144
O21 0.00003 0.00024 0.00178
O22 -0.00079 0.00084 -0.00085
O23 0.00027 -0.00141 0.00002
O24 0.00226 0.00207 -0.00425
O25 -0.00027 0.00197 -0.00257
O26 0.00307 0.00390 0.00206
O27 0.00023 0.00014 -0.00034
O28 -0.00292 0.00038 -0.00112
O29 0.00041 0.00230 -0.00162
O30 -0.00160 0.00105 -0.00023
O31 -0.00056 0.00507 -0.00221
O32 0.00102 0.00192 0.00159
O33 -0.00238 0.00554 0.00333
O34 0.00124 -0.00452 0.00387
O35 -0.00073 0.00299 0.00114
O36 -0.00684 -0.01230 0.01383
K1 -0.00089 -0.00075 -0.00139
K2 -0.00114 -0.00051 -0.00066
V1 0.00198 -0.02675 -0.01020
V2 0.00362 -0.00316 -0.00540
V3 -0.00072 -0.00060 0.00071
V4 -0.00023 -0.00046 0.00153
V5 -0.00274 -0.00053 -0.00284
V6 0.00072 -0.00040 -0.00009
V7 0.00503 -0.01182 -0.01183
V8 0.00165 0.00207 -0.00130
V9 -0.00112 -0.00506 0.00069
V10 0.00488 -0.01555 0.00127
V11 0.00412 -0.03202 -0.00323
V12 0.00859 -0.00883 -0.00218
Ag1 -0.00163 0.00101 0.00139
Ag2 -0.00162 0.00076 0.00320
Ag3 0.00385 0.07693 0.00711
Ag4 -0.00044 -0.00122 0.00017
Au1 0.00082 0.00041 0.00047
Au2 0.00054 0.00023 0.00007
Au3 0.00320 0.00335 0.00485
Au4 -0.00144 0.00196 0.00026
Tl1 0.00037 0.00045 0.00010
Tl2 -0.00091 0.00242 -0.00053

Ag3 moved by -0.00369 -0.00548 0.01347; energy -164522.870696
O1 0.00032 0.00090 -0.00130
O2 -0.00029 -0.00039 -0.00116
O3 0.00281 0.00279 0.00062
O4 -0.00085 0.00011 0.00060
O5 -0.00115 -0.00190 0.00427
O6 0.00051 -0.00010 -0.00055
O7 -0.00152 -0.00024 -0.00057
O8 0.00302 0.00282 0.00159
O9 0.00057 0.00069 -0.00205
O10 -0.00237 -0.00121 0.00430
O11 0.00059 -0.00128 -0.00098
O12 0.00013 -0.00041 -0.00053
O13 0.00089 -0.00015 0.00208
O14 -0.00361 -0.00358 -0.00192
O15 0.00066 -0.00254 -0.00173
O16 -0.00090 -0.00008 -0.00014
O17 -0.00005 -0.00073 -0.00210
O18 -0.00023 -0.00004 -0.00058
O19 -0.00040 0.00005 -0.00187
O20 0.00227 0.00126 0.00030
O21 0.00200 -0.00034 -0.00243
O22 -0.00041 0.00059 -0.00135
O23 0.00139 -0.00187 -0.00085
O24 -0.00248 -0.00195 0.01542
O25 -0.00046 0.00072 -0.00047
O26 0.00255 0.00189 0.00216
O27 0.00005 0.00052 0.00001
O28 0.00011 0.00057 0.00019
O29 0.00013 0.00114 -0.00120
O30 -0.00128 0.00074 0.00044
O31 -0.00103 0.00181 0.00139
O32 0.00115 0.00111 0.00182
O33 -0.00045 -0.00182 0.00505
O34 0.00139 -0.00547 0.00730
O35 0.00121 -0.00172 0.00081
O36 -0.00700 -0.01221 0.01103
K1 -0.00041 -0.00049 -0.00031
K2 -0.00058 0.00004 -0.00065
V1 -0.00031 -0.00124 -0.00357
V2 -0.00348 0.01047 0.00357
V3 -0.00059 0.00015 0.00406
V4 -0.00039 0.00046 0.00114
V5 -0.00280 0.00115 0.00192
V6 -0.00054 0.00145 0.00268
V7 -0.00305 0.02072 0.00538
V8 -0.00028 0.00322 0.00145
V9 -0.00022 -0.00291 -0.00119
V10 0.00340 -0.00973 -0.00521
V11 0.00416 -0.01859 -0.00695
V12 0.00032 0.00146 -0.00333
Ag1 -0.00281 -0.00391 0.00500
Ag2 -0.00089 -0.00144 0.00524
Ag3 0.00647 0.02152 -0.05361
Ag4 -0.00007 -0.00063 -0.00038
Au1 0.00087 0.00036 0.00035
Au2 0.00053 0.00013 0.00006
Au3 0.00787 0.00105 0.00622
Au4 -0.00613 -0.00288 -0.00081
Tl1 0.00048 -0.00026 0.00049
Tl2 0.00119 0.00024 0.00085

Ag3 moved by 0.00369 0.00548 -0.01347; energy -164522.870712
O1 -0.00008 -0.00043 0.00297
O2 0.00063 0.00032 -0.00012
O3 -0.00329 -0.00433 -0.00048
O4 0.00067 -0.00006 0.00173
O5 0.00088 0.00107 -0.00442
O6 -0.00123 0.00129 -0.00061
O7 -0.00116 0.00057 0.00119
O8 0.00327 0.00292 0.00190
O9 0.00042 -0.00203 0.00191
O10 0.00108 0.00373 -0.00168
O11 0.00223 -0.00355 0.00035
O12 -0.00021 -0.00017 0.00059
O13 0.00006 0.00171 -0.00186
O14 0.00121 0.00155 0.00109
O15 0.00046 -0.00024 0.00098
O16 0.00137 0.00056 0.00047
O17 -0.00120 -0.00093 0.00300
O18 -0.00006 0.00024 0.00029
O19 -0.00220 0.00152 0.00018
O20 0.00338 0.00275 0.00156
O21 -0.00007 -0.00033 0.00324
O22 -0.00098 0.00095 0.00000
O23 -0.00032 -0.00044 0.00068
O24 0.00282 0.00193 -0.01534
O25 0.00188 0.00073 -0.00065
O26 -0.00279 -0.00442 -0.00300
O27 0.00012 -0.00283 -0.00068
O28 -0.00320 -0.00022 -0.00120
O29 -0.00017 -0.00093 0.00011
O30 -0.00005 -0.00107 0.00010
O31 -0.00020 -0.00104 -0.00158
O32 -0.00003 0.00013 0.00061
O33 0.00141 0.00142 -0.00416
O34 -0.00098 0.00485 -0.00823
O35 -0.00022 0.00025 -0.00107
O36 0.00769 0.00925 -0.01195
K1 -0.00075 -0.00076 -0.00159
K2 -0.00060 -0.00016 0.00028
V1 -0.00012 -0.00420 -0.00077
V2 0.00188 -0.01146 -0.00263
V3 -0.00012 0.00111 -0.00278
V4 -0.00281 0.00390 -0.00242
V5 -0.00252 -0.00220 -0.00311
V6 0.00113 0.00004 -0.00303
V7 0.00479 -0.01915 -0.00520
V8 -0.00036 -0.00008 -0.00174
V9 -0.00007 0.00090 0.00144
V10 -0.00354 0.01546 0.00794
V11 -0.00653 0.01980 0.00791
V12 0.00237 -0.00109 0.00468
Ag1 0.00298 0.00310 -0.00564
Ag2 -0.00052 0.00034 -0.00529
Ag3 -0.00372 -0.02137 0.05354
Ag4 -0.00006 -0.00056 0.00054
Au1 0.00109 0.00084 -0.00038
Au2 0.00039 0.00001 -0.00031
Au3 -0.00949 -0.00213 -0.00547
Au4 0.00617 0.00255 0.00044
Tl1 -0.00012 0.00073 -0.00126
Tl2 -0.00062 -0.00033 -0.00109

Ag4 moved by 0.01500 0.00000 0.00000; energy -164522.870696
O1 -0.00090 0.00050 0.00166
O2 -0.00169 -0.00115 -0.00124
O3 -0.00094 -0.00301 -0.00001
O4 0.00089 0.00074 0.00172
O5 -0.00675 0.00035 -0.00334
O6 0.00166 -0.01189 0.01037
O7 -0.00490 -0.00056 0.00192
O8 -0.00296 -0.00196 -0.00725
O9 -0.00136 0.00009 0.00042
O10 -0.00168 0.00252 0.00112
O11 0.00101 -0.00155 0.00027
O12 -0.00032 -0.00054 -0.00025
O13 0.00055 0.00164 -0.00044
O14 -0.00141 -0.00109 -0.00044
O15 0.00061 -0.00188 -0.00035
O16 0.00081 0.00032 0.00039
O17 -0.00204 -0.00058 -0.00095
O18 -0.00025 0.00009 0.00004
O19 -0.00232 0.00128 -0.00219
O20 0.00270 0.00198 0.00110
O21 0.00071 0.00003 -0.00007
O22 -0.00072 0.00066 -0.00079
O23 0.00068 -0.00105 -0.00018
O24 -0.00025 0.00073 0.00073
O25 -0.00038 0.00282 -0.00010
O26 -0.00214 -0.00252 -0.00157
O27 -0.00045 -0.00116 -0.00059
O28 0.00020 0.00019 0.00017
O29 -0.00288 -0.00047 -0.00015
O30 -0.01092 0.00029 -0.00281
O31 -0.00426 -0.00092 -0.00396
O32 0.00517 -0.01628 0.01397
O33 -0.00018 0.00059 0.00028
O34 -0.00134 0.00191 0.00045
O35 0.00074 -0.00053 -0.00010
O36 0.00015 -0.00059 -0.00059
K1 -0.00175 -0.00050 -0.00165
K2 -0.00089 0.00118 -0.00128
V1 0.02544 0.00684 0.00085
V2 0.01908 -0.00723 0.01163
V3 0.00375 0.00091 0.00166
V4 -0.00017 -0.00133 -0.00397
V5 -0.00213 0.00007 -0.00080
V6 0.00074 0.00087 0.00014
V7 0.00123 0.00016 0.00062
V8 -0.00089 0.00125 -0.00036
V9 0.01364 0.00005 0.01304
V10 0.02810 0.00131 0.00114
V11 0.00243 -0.00014 0.00101
V12 -0.00055 -0.00388 0.00088
Ag1 0.00043 -0.00017 0.00000
Ag2 -0.00052 -0.00043 -0.00002
Ag3 0.00141 -0.00050 -0.00047
Ag4 -0.05827 0.01672 -0.03585
Au1 0.00676 0.01671 0.00869
Au2 0.00031 -0.00010 -0.00019
Au3 -0.00076 -0.00097 0.00035
Au4 0.00019 -0.00047 -0.00022
Tl1 -0.00120 -0.00008 -0.00161
Tl2 -0.00121 0.00072 -0.00083

Ag4 moved by -0.01500 0.00000 0.00000; energy -164522.870698
O1 0.00113 -0.00002 -0.00001
O2 0.00203 0.00109 -0.00004
O3 0.00070 0.00172 0.00051
O4 -0.00107 -0.00068 0.00059
O5 0.00655 -0.00112 0.00309
O6 -0.00192 0.01233 -0.01070
O7 0.00223 0.00092 -0.00131
O8 0.00892 0.00781 0.01137
O9 0.00235 -0.00140 -0.00061
O10 0.00079 -0.00023 0.00119
O11 0.00181 -0.00330 -0.00091
O12 0.00025 -0.00008 0.00030
O13 0.00039 -0.00008 0.00069
O14 -0.00096 -0.00092 -0.00036
O15 0.00051 -0.00089 -0.00040
O16 -0.00035 0.00016 -0.00006
O17 0.00078 -0.00109 0.00191
O18 -0.00005 0.00011 -0.00033
O19 -0.00031 0.00032 0.00046
O20 0.00297 0.00205 0.00076
O21 0.00120 -0.00071 0.00092
O22 -0.00068 0.00088 -0.00056
O23 0.00041 -0.00127 0.00001
O24 0.00023 0.00004 0.00077
O25 0.00178 -0.00139 -0.00103
O26 0.00190 -0.00002 0.00073
O27 0.00062 -0.00118 -0.00012
O28 -0.00334 0.00012 -0.00118
O29 0.00279 0.00066 -0.00090
O30 0.00981 -0.00063 0.00298
O31 0.00279 0.00176 0.00382
O32 -0.00424 0.01806 -0.01226
O33 0.00109 -0.00097 0.00062
O34 0.00215 -0.00318 -0.00103
O35 0.00024 -0.00091 -0.00014
O36 0.00080 -0.00072 -0.00079
K1 0.00060 -0.00075 -0.00026
K2 -0.00030 -0.00129 0.00090
V1 -0.02614 -0.01246 -0.00513
V2 -0.02090 0.00603 -0.01055
V3 -0.00445 0.00037 -0.00034
V4 -0.00303 0.00573 0.00275
V5 -0.00322 -0.00116 -0.00039
V6 -0.00011 0.00062 -0.00055
V7 0.00050 0.00149 -0.00052
V8 0.00025 0.00190 0.00008
V9 -0.01366 -0.00192 -0.01291
V10 -0.02785 0.00436 0.00144
V11 -0.00483 0.00145 0.00003
V12 0.00335 0.00418 0.00042
Ag1 -0.00035 -0.00073 -0.00050
Ag2 -0.00090 -0.00064 -0.00015
Ag3 -0.00002 -0.00130 -0.00117
Ag4 0.05804 -0.01820 0.03548
Au1 -0.00475 -0.01499 -0.00844
Au2 0.00062 0.00024 -0.00007
Au3 -0.00058 -0.00012 0.00060
Au4 0.00005 0.00021 -0.00015
Tl1 0.00154 0.00054 0.00084
Tl2 0.00181 -0.00080 0.00062

Ag4 moved by -0.00056 0.01499 0.00001; energy -164522.870504
O1 0.00010 0.00079 0.00024
O2 -0.00093 0.00108 -0.00159
O3 -0.00161 0.00120 0.00123
O4 -0.00021 0.00016 0.00096
O5 0.00330 0.00042 0.00001
O6 -0.00021 0.02461 -0.01871
O7 -0.00051 0.00121 0.00186
O8 0.00638 0.00614 0.00190
O9 0.00014 0.00009 -0.00024
O10 0.00072 -0.00240 0.00078
O11 0.00149 -0.00386 -0.00088
O12 -0.00011 -0.00043 -0.00039
O13 0.00053 -0.00002 0.00165
O14 -0.00110 -0.00078 -0.00001
O15 0.00045 -0.00137 -0.00016
O16 -0.00010 0.00011 0.00017
O17 0.00021 -0.00152 0.00289
O18 0.00003 0.00007 0.00022
O19 -0.00043 0.00154 -0.00030
O20 0.00336 0.00249 0.00164
O21 0.00078 0.00015 0.00011
O22 -0.00068 0.00017 -0.00076
O23 0.00060 -0.00190 -0.00055
O24 0.00017 0.00005 0.00077
O25 0.00223 -0.00027 -0.00193
O26 -0.00013 -0.00039 -0.00033
O27 -0.00060 0.00259 -0.00058
O28 -0.00089 -0.00044 -0.00098
O29 0.00130 0.00030 -0.00042
O30 0.00338 0.00147 -0.00161
O31 0.00125 0.00264 0.00024
O32 -0.00217 0.03498 -0.02117
O33 0.00124 -0.00050 0.00119
O34 0.00076 -0.00108 -0.00076
O35 0.00108 -0.00316 -0.00088
O36 0.00067 -0.00132 -0.00068
K1 -0.00052 -0.00153 -0.00148
K2 0.00054 0.00085 -0.00185
V1 -0.00201 -0.00936 -0.00415
V2 -0.02391 0.00292 -0.00762
V3 0.00161 0.00000 0.00207
V4 -0.00293 0.00227 0.00264
V5 -0.00348 -0.00091 -0.00217
V6 0.00041 0.00148 -0.00147
V7 0.00036 0.00103 -0.00075
V8 0.00011 0.00243 -0.00035
V9 -0.01804 -0.01280 -0.00916
V10 -0.00612 0.00137 0.00270
V11 -0.00209 0.00026 0.00007
V12 -0.00243 0.00698 -0.00149
Ag1 0.00006 -0.00023 0.00007
Ag2 -0.00077 -0.00004 -0.00005
Ag3 0.00071 -0.00028 -0.00061
Ag4 0.01901 -0.08284 0.04523
Au1 0.01638 0.02149 0.01522
Au2 0.00061 0.00035 0.00003
Au3 -0.00050 -0.00030 0.00055
Au4 0.00090 0.00122 0.00037
Tl1 0.00029 0.00026 0.00042
Tl2 0.00128 0.00258 -0.00114

Ag4 moved by 0.00056 -0.01499 -0.00001; energy -164522.870529
O1 0.00013 -0.00031 0.00143
O2 0.00120 -0.00114 0.00024
O3 0.00141 -0.00250 -0.00077
O4 0.00003 -0.00010 0.00136
O5 -0.00355 -0.00120 -0.00020
O6 0.00061 -0.02452 0.01923
O7 -0.00217 -0.00086 -0.00122
O8 -0.00013 -0.00037 0.00152
O9 0.00084 -0.00138 0.00007
O10 -0.00162 0.00468 0.00153
O11 0.00134 -0.00099 0.00023
O12 0.00005 -0.00019 0.00044
O13 0.00042 0.00157 -0.00137
O14 -0.00126 -0.00122 -0.00079
O15 0.00067 -0.00141 -0.00060
O16 0.00055 0.00037 0.00016
O17 -0.00148 -0.00015 -0.00194
O18 -0.00034 0.00014 -0.00052
O19 -0.00218 0.00009 -0.00145
O20 0.00230 0.00154 0.00023
O21 0.00112 -0.00083 0.00074
O22 -0.00072 0.00137 -0.00059
O23 0.00048 -0.00042 0.00038
O24 -0.00019 0.00072 0.00072
O25 -0.00080 0.00173 0.00076
O26 -0.00009 -0.00210 -0.00049
O27 0.00083 -0.00497 -0.00009
O28 -0.00224 0.00076 -0.00006
O29 -0.00135 -0.00009 -0.00066
O30 -0.00461 -0.00183 0.00216
O31 -0.00253 -0.00185 -0.00036
O32 0.00229 -0.03251 0.02179
O33 -0.00031 0.00013 -0.00029
O34 0.00007 -0.00023 0.00016
O35 -0.00008 0.00170 0.00062
O36 0.00027 0.00004 -0.00069
K1 -0.00064 0.00028 -0.00042
K2 -0.00170 -0.00096 0.00145
V1 0.00168 0.00397 -0.00015
V2 0.02230 -0.00398 0.00854
V3 -0.00230 0.00129 -0.00077
V4 -0.00028 0.00208 -0.00386
V5 -0.00187 -0.00017 0.00098
V6 0.00022 0.00000 0.00110
V7 0.00136 0.00062 0.00085
V8 -0.00074 0.00073 0.00004
V9 0.01782 0.01073 0.00949
V10 0.00589 0.00433 -0.00001
V11 -0.00035 0.00097 0.00094
V12 0.00510 -0.00657 0.00276
Ag1 0.00002 -0.00066 -0.00056
Ag2 -0.00065 -0.00103 -0.00012
Ag3 0.00067 -0.00151 -0.00104
Ag4 -0.02024 0.08029 -0.04577
Au1 -0.01346 -0.01917 -0.01432
Au2 0.00032 -0.00021 -0.00028
Au3 -0.00084 -0.00077 0.00040
Au4 -0.00064 -0.00147 -0.00073
Tl1 0.00006 0.00022 -0.00118
Tl2 -0.00071 -0.00269 0.00095

Ag4 moved by -0.00369 -0.00548 0.01347; energy -164522.870398
O1 0.00030 -0.00007 -0.00081
O2 -0.00108 -0.00158 -0.00047
O3 0.00050 0.00166 0.00130
O4 -0.00050 -0.00087 0.00103
O5 0.00131 -0.00214 0.00479
O6 0.00495 -0.02938 0.02859
O7 -0.00070 0.00047 -0.00213
O8 0.00822 0.00761 0.01559
O9 0.00130 -0.00188 0.00075
O10 -0.00147 0.00355 0.00146
O11 0.00181 -0.00277 -0.00099
O12 0.00002 -0.00109 -0.00047
O13 0.00032 0.00169 -0.00001
O14 -0.00129 -0.00079 -0.00107
O15 0.00057 -0.00103 -0.00112
O16 -0.00002 0.00023 -0.00033
O17 -0.00067 0.00039 -0.00217
O18 -0.00031 0.00053 -0.00105
O19 -0.00165 0.00157 -0.00330
O20 0.00268 0.00203 -0.00024
O21 0.00108 -0.00004 -0.00084
O22 -0.00075 0.00076 -0.00123
O23 0.00070 -0.00197 -0.00041
O24 0.00017 0.00027 0.00061
O25 0.00049 -0.00025 0.00177
O26 0.00162 -0.00001 0.00120
O27 -0.00083 -0.00223 0.00084
O28 -0.00106 0.00060 0.00060
O29 -0.00047 0.00098 -0.00247
O30 0.00886 -0.00139 0.00813
O31 -0.00021 -0.00182 0.00646
O32 0.00237 -0.03393 0.03007
O33 -0.00095 0.00096 0.00086
O34 0.00163 -0.00336 -0.00066
O35 -0.00014 0.00081 0.00077
O36 0.00014 0.00014 -0.00023
K1 -0.00034 -0.00031 0.00346
K2 -0.00216 -0.00281 0.00193
V1 -0.02230 -0.00845 -0.01234
V2 0.01954 -0.00305 0.00388
V3 0.00081 0.00199 0.00242
V4 -0.00316 0.00604 0.00002
V5 -0.00280 -0.00178 0.00322
V6 0.00019 -0.00070 0.00364
V7 0.00094 0.00023 0.00124
V8 -0.00034 0.00186 0.00197
V9 0.02434 0.00555 0.00603
V10 -0.02050 0.00621 -0.00504
V11 -0.00224 0.00018 -0.00218
V12 0.00378 -0.00550 -0.00251
Ag1 0.00020 -0.00003 0.00011
Ag2 -0.00071 -0.00067 0.00009
Ag3 0.00038 -0.00130 -0.00152
Ag4 -0.02394 0.06429 -0.08995
Au1 0.00150 0.00285 -0.00371
Au2 0.00076 0.00036 -0.00003
Au3 -0.00052 -0.00012 0.00068
Au4 -0.00025 -0.00095 -0.00034
Tl1 0.00016 0.00156 0.00287
Tl2 -0.00028 -0.00311 0.00123

Ag4 moved by 0.00369 0.00548 -0.01347; energy -164522.870387
O1 -0.00006 0.00055 0.00247
O2 0.00141 0.00152 -0.00080
O3 -0.00070 -0.00296 -0.00078
O4 0.00033 0.00091 0.00129
O5 -0.00151 0.00134 -0.00498
O6 -0.00401 0.02867 -0.02818
O7 -0.00194 -0.00012 0.00281
O8 -0.00257 -0.00167 -0.01137
O9 -0.00030 0.00057 -0.00093
O10 0.00057 -0.00129 0.00084
O11 0.00102 -0.00207 0.00035
O12 -0.00009 0.00048 0.00052
O13 0.00063 -0.00014 0.00027
O14 -0.00110 -0.00122 0.00026
O15 0.00056 -0.00175 0.00037
O16 0.00048 0.00025 0.00066
O17 -0.00059 -0.00206 0.00312
O18 -0.00002 -0.00032 0.00076
O19 -0.00095 0.00005 0.00156
O20 0.00301 0.00200 0.00211
O21 0.00083 -0.00065 0.00170
O22 -0.00065 0.00079 -0.00012
O23 0.00039 -0.00035 0.00024
O24 -0.00019 0.00050 0.00088
O25 0.00093 0.00169 -0.00291
O26 -0.00186 -0.00251 -0.00204
O27 0.00104 -0.00017 -0.00164
O28 -0.00208 -0.00027 -0.00162
O29 0.00039 -0.00077 0.00138
O30 -0.00977 0.00099 -0.00811
O31 -0.00106 0.00261 -0.00660
O32 -0.00283 0.03734 -0.02964
O33 0.00187 -0.00135 0.00003
O34 -0.00082 0.00208 0.00008
O35 0.00112 -0.00226 -0.00102
O36 0.00081 -0.00143 -0.00115
K1 -0.00081 -0.00092 -0.00527
K2 0.00101 0.00275 -0.00235
V1 0.02156 0.00297 0.00786
V2 -0.02114 0.00200 -0.00301
V3 -0.00152 -0.00071 -0.00113
V4 -0.00006 -0.00165 -0.00127
V5 -0.00256 0.00070 -0.00443
V6 0.00046 0.00217 -0.00401
V7 0.00079 0.00142 -0.00113
V8 -0.00031 0.00130 -0.00227
V9 -0.02478 -0.00752 -0.00566
V10 0.02062 -0.00058 0.00785
V11 -0.00017 0.00108 0.00321
V12 -0.00104 0.00586 0.00385
Ag1 -0.00011 -0.00085 -0.00061
Ag2 -0.00071 -0.00040 -0.00026
Ag3 0.00101 -0.00049 -0.00012
Ag4 0.02424 -0.06565 0.09048
Au1 0.00035 -0.00181 0.00358
Au2 0.00016 -0.00022 -0.00022
Au3 -0.00082 -0.00096 0.00027
Au4 0.00050 0.00070 -0.00004
Tl1 0.00018 -0.00112 -0.00369
Tl2 0.00085 0.00298 -0.00144

Au1 moved by 0.01500 0.00000 0.00000; energy -164522.870258
O1 -0.00189 -0.00028 0.00025
O2 0.02895 -0.04328 0.03120
O3 -0.00056 -0.00019 0.00010
O4 -0.00226 0.00222 -0.00379
O5 -0.00092 0.00133 0.00029
O6 0.00031 0.00186 -0.00059
O7 -0.00200 0.00070 0.00007
O8 0.00278 0.00222 0.00030
O9 -0.00054 -0.00354 -0.00257
O10 0.00016 0.00391 0.00238
O11 -0.00018 -0.00120 -0.00011
O12 0.00023 0.00091 0.00413
O13 -0.00142 0.00133 -0.00360
O14 -0.00127 -0.00113 -0.00043
O15 0.00029 -0.00113 -0.00034
O16 0.00001 0.00036 0.00016
O17 -0.00067 0.00083 -0.00058
O18 0.00012 0.00019 0.00010
O19 -0.00153 0.00069 -0.00091
O20 0.00246 0.00183 0.00072
O21 -0.00093 -0.00010 -0.00212
O22 -0.00062 0.00221 -0.00001
O23 0.00044 -0.00105 -0.00020
O24 -0.00007 0.00024 0.00070
O25 -0.00628 -0.00098 -0.00368
O26 -0.00632 -0.00454 -0.00699
O27 -0.00037 -0.00095 -0.00022
O28 0.02763 -0.02114 0.01992
O29 -0.00079 0.00023 0.00090
O30 -0.00077 0.00076 0.00110
O31 -0.00212 0.00099 0.00000
O32 0.00025 -0.00095 0.00223
O33 -0.00181 -0.00083 0.00083
O34 -0.00005 0.00082 0.00041
O35 -0.00117 -0.00066 -0.00029
O36 0.00203 -0.00117 -0.00222
K1 -0.00086 0.00110 -0.00234
K2 -0.00183 0.00069 -0.00094
V1 0.00231 -0.00345 -0.00147
V2 0.00000 -0.00777 -0.00004
V3 0.02277 0.00449 0.01354
V4 0.01887 0.00266 0.00093
V5 -0.00201 -0.00107 -0.00011
V6 0.00004 -0.00068 -0.00086
V7 0.00181 0.00130 0.00087
V8 0.00038 0.00103 0.00178
V9 0.00205 -0.00062 -0.00002
V10 0.00226 -0.00191 -0.00215
V11 0.01931 0.00881 0.00343
V12 0.02294 -0.00313 0.01518
Ag1 0.00000 -0.00039 -0.00034
Ag2 -0.00092 -0.00034 0.00018
Ag3 0.00083 -0.00074 -0.00085
Ag4 0.00564 0.01427 0.00829
Au1 -0.11749 0.05634 -0.06541
Au2 -0.00178 -0.00440 -0.00383
Au3 -0.00093 -0.00082 0.00028
Au4 -0.00538 -0.00495 -0.00222
Tl1 0.00033 -0.00006 -0.00079
Tl2 0.00053 -0.00084 -0.00026

Au1 moved by -0.01500 0.00000 0.00000; energy -164522.870227
O1 0.00222 0.00079 0.00136
O2 -0.02803 0.04111 -0.03030
O3 0.00033 -0.00105 0.00038
O4 0.00229 -0.00220 0.00622
O5 0.00064 -0.00214 -0.00048
O6 -0.00109 -0.00062 -0.00061
O7 -0.00064 -0.00039 0.00052
O8 0.00359 0.00357 0.00322
O9 0.00192 0.00222 0.00219
O10 -0.00105 -0.00158 -0.00006
O11 0.00304 -0.00367 -0.00052
O12 -0.00033 -0.00135 -0.00386
O13 0.00238 0.00025 0.00372
O14 -0.00113 -0.00091 -0.00039
O15 0.00083 -0.00165 -0.00041
O16 0.00050 0.00012 0.00017
O17 -0.00059 -0.00252 0.00146
O18 -0.00041 0.00001 -0.00038
O19 -0.00109 0.00085 -0.00074
O20 0.00320 0.00217 0.00113
O21 0.00284 -0.00070 0.00320
O22 -0.00079 -0.00068 -0.00134
O23 0.00066 -0.00125 0.00003
O24 0.00004 0.00054 0.00081
O25 0.00754 0.00237 0.00269
O26 0.00587 0.00192 0.00593
O27 0.00054 -0.00132 -0.00043
O28 -0.03169 0.02335 -0.02290
O29 0.00073 -0.00003 -0.00195
O30 -0.00057 -0.00107 -0.00054
O31 0.00086 -0.00017 -0.00019
O32 0.00090 0.00218 0.00023
O33 0.00263 0.00036 0.00009
O34 0.00086 -0.00206 -0.00099
O35 0.00211 -0.00073 0.00008
O36 -0.00103 -0.00006 0.00080
K1 -0.00029 -0.00238 0.00049
K2 0.00063 -0.00079 0.00057
V1 -0.00279 -0.00208 -0.00283
V2 -0.00153 0.00676 0.00106
V3 -0.02398 -0.00334 -0.01254
V4 -0.02265 0.00165 -0.00217
V5 -0.00330 0.00006 -0.00109
V6 0.00055 0.00218 0.00048
V7 0.00000 0.00042 -0.00084
V8 -0.00112 0.00209 -0.00202
V9 -0.00237 -0.00143 0.00018
V10 -0.00232 0.00747 0.00480
V11 -0.02133 -0.00736 -0.00226
V12 -0.01982 0.00371 -0.01387
Ag1 0.00010 -0.00052 -0.00017
Ag2 -0.00050 -0.00074 -0.00034
Ag3 0.00057 -0.00105 -0.00080
Ag4 -0.00586 -0.01600 -0.00844
Au1 0.11997 -0.05433 0.06544
Au2 0.00276 0.00461 0.00362
Au3 -0.00042 -0.00028 0.00066
Au4 0.00554 0.00444 0.00187
Tl1 0.00001 0.00052 0.00002
Tl2 0.00004 0.00074 0.00003

Au1 moved by -0.00056 0.01499 0.00001; energy -164522.869745
O1 0.00262 -0.00018 0.00218
O2 -0.01754 0.07619 -0.03934
O3 0.00026 -0.00166 0.00038
O4 -0.00166 -0.00360 0.00194
O5 0.00055 -0.00176 -0.00131
O6 -0.00017 0.00126 -0.00233
O7 -0.00036 -0.00098 0.00040
O8 0.00407 0.00332 0.00089
O9 0.00469 0.00131 -0.00055
O10 0.00017 -0.00149 0.00025
O11 0.00192 -0.00203 -0.00016
O12 0.00188 0.00200 0.00271
O13 0.00199 -0.00005 0.00281
O14 -0.00100 -0.00101 0.00019
O15 0.00086 -0.00203 -0.00074
O16 0.00066 0.00012 0.00075
O17 -0.00052 -0.00165 0.00059
O18 -0.00049 -0.00005 -0.00023
O19 -0.00139 0.00071 -0.00049
O20 0.00282 0.00181 0.00125
O21 0.00217 -0.00108 0.00344
O22 -0.00047 0.00124 -0.00034
O23 0.00071 -0.00131 0.00016
O24 -0.00005 0.00045 0.00111
O25 0.00534 0.00257 -0.00025
O26 0.00316 -0.00080 0.00046
O27 0.00004 -0.00086 -0.00036
O28 -0.03237 0.06312 -0.05064
O29 0.00011 0.00020 -0.00090
O30 -0.00132 0.00004 0.00087
O31 -0.00023 0.00066 -0.00045
O32 0.00111 0.00117 0.00171
O33 0.00191 0.00097 0.00160
O34 0.00062 -0.00127 -0.00065
O35 0.00067 -0.00089 0.00101
O36 0.00134 0.00096 -0.00105
K1 0.00136 0.00059 -0.00276
K2 -0.00013 -0.00092 -0.00111
V1 -0.00100 -0.00197 -0.00161
V2 -0.00468 0.01085 0.00084
V3 -0.02846 -0.00544 -0.01524
V4 -0.00717 0.00043 -0.00034
V5 -0.00298 0.00080 -0.00111
V6 0.00069 0.00136 -0.00028
V7 0.00043 0.00118 -0.00259
V8 -0.00105 0.00252 -0.00312
V9 -0.00001 -0.00163 0.00029
V10 -0.00091 0.00373 0.00391
V11 -0.00571 -0.00451 -0.00056
V12 -0.01607 -0.00071 -0.00837
Ag1 0.00016 -0.00063 -0.00051
Ag2 -0.00017 -0.00104 0.00050
Ag3 0.00088 -0.00071 -0.00096
Ag4 0.01507 0.01916 0.01474
Au1 0.06114 -0.18339 0.09165
Au2 0.00119 0.00165 0.00228
Au3 -0.00058 -0.00043 0.00052
Au4 0.00638 0.02252 -0.00107
Tl1 0.00001 0.00023 -0.00023
Tl2 -0.00049 0.00096 0.00020

Au1 moved by 0.00056 -0.01499 -0.00001; energy -164522.869724
O1 -0.00237 0.00068 -0.00056
O2 0.02086 -0.07971 0.04239
O3 -0.00048 0.00041 0.00011
O4 0.00152 0.00363 0.00035
O5 -0.00083 0.00094 0.00116
O6 -0.00061 -0.00011 0.00121
O7 -0.00229 0.00129 0.00020
O8 0.00227 0.00244 0.00260
O9 -0.00368 -0.00257 0.00022
O10 -0.00105 0.00397 0.00209
O11 0.00092 -0.00281 -0.00046
O12 -0.00200 -0.00243 -0.00258
O13 -0.00103 0.00163 -0.00272
O14 -0.00140 -0.00103 -0.00102
O15 0.00026 -0.00075 -0.00002
O16 -0.00016 0.00037 -0.00042
O17 -0.00074 -0.00003 0.00030
O18 0.00019 0.00025 -0.00006
O19 -0.00122 0.00083 -0.00116
O20 0.00283 0.00219 0.00060
O21 -0.00027 0.00029 -0.00242
O22 -0.00092 0.00034 -0.00098
O23 0.00038 -0.00099 -0.00033
O24 0.00002 0.00033 0.00040
O25 -0.00399 -0.00120 -0.00075
O26 -0.00353 -0.00175 -0.00123
O27 0.00013 -0.00142 -0.00028
O28 0.02610 -0.05979 0.04534
O29 -0.00015 -0.00001 -0.00015
O30 -0.00003 -0.00035 -0.00032
O31 -0.00100 0.00014 0.00024
O32 0.00012 0.00006 0.00083
O33 -0.00106 -0.00142 -0.00073
O34 0.00021 0.00002 0.00009
O35 0.00028 -0.00046 -0.00119
O36 -0.00035 -0.00227 -0.00033
K1 -0.00255 -0.00185 0.00092
K2 -0.00105 0.00082 0.00071
V1 0.00055 -0.00351 -0.00269
V2 0.00328 -0.01213 0.00015
V3 0.02756 0.00659 0.01632
V4 0.00396 0.00389 -0.00093
V5 -0.00234 -0.00182 -0.00009
V6 -0.00009 0.00012 -0.00011
V7 0.00136 0.00053 0.00267
V8 0.00033 0.00059 0.00289
V9 -0.00035 -0.00043 -0.00013
V10 0.00087 0.00191 -0.00127
V11 0.00337 0.00583 0.00162
V12 0.01918 0.00110 0.00984
Ag1 -0.00007 -0.00028 0.00000
Ag2 -0.00123 -0.00004 -0.00064
Ag3 0.00052 -0.00109 -0.00069
Ag4 -0.01621 -0.02155 -0.01553
Au1 -0.05834 0.18548 -0.09101
Au2 -0.00032 -0.00148 -0.00240
Au3 -0.00076 -0.00067 0.00043
Au4 -0.00598 -0.02187 0.00055
Tl1 0.00034 0.00023 -0.00055
Tl2 0.00105 -0.00105 -0.00042

Au1 moved by -0.00369 -0.00548 0.01347; energy -164522.869766
O1 -0.00096 0.00059 0.00016
O2 0.01953 -0.07101 0.06612
O3 -0.00028 0.00024 0.00064
O4 -0.00328 -0.00192 0.00923
O5 -0.00058 -0.00061 0.00214
O6 -0.00075 0.00153 0.00064
O7 -0.00415 0.00226 0.00060
O8 0.00409 0.00353 0.00329
O9 -0.00006 -0.00206 0.00472
O10 -0.00072 0.00514 0.00287
O11 0.00230 -0.00362 -0.00016
O12 0.00028 -0.00275 0.00244
O13 0.00026 0.00174 -0.00201
O14 -0.00148 -0.00105 -0.00169
O15 0.00034 -0.00114 -0.00027
O16 0.00012 0.00053 -0.00074
O17 -0.00078 0.00017 0.00057
O18 0.00024 0.00008 -0.00034
O19 -0.00115 0.00092 -0.00189
O20 0.00274 0.00217 0.00021
O21 0.00080 -0.00006 -0.00113
O22 -0.00053 -0.00075 -0.00124
O23 0.00043 -0.00086 -0.00044
O24 -0.00004 0.00066 0.00013
O25 0.00099 -0.00086 0.00363
O26 0.00313 0.00145 0.00605
O27 0.00040 -0.00198 -0.00093
O28 0.02116 -0.05109 0.05903
O29 0.00022 -0.00009 -0.00243
O30 -0.00042 -0.00097 0.00034
O31 0.00014 -0.00073 0.00062
O32 -0.00063 -0.00130 0.00160
O33 -0.00100 -0.00120 -0.00174
O34 0.00080 -0.00142 -0.00063
O35 -0.00116 -0.00014 -0.00048
O36 0.00043 -0.00046 0.00060
K1 -0.00320 -0.00407 0.00232
K2 -0.00060 0.00017 0.00450
V1 -0.00083 -0.00305 -0.00506
V2 0.00329 -0.01150 -0.00374
V3 0.02959 0.00723 0.01059
V4 -0.01511 0.00375 -0.00730
V5 -0.00259 -0.00150 0.00088
V6 -0.00025 0.00176 0.00206
V7 0.00103 -0.00026 0.00379
V8 -0.00028 0.00021 0.00331
V9 0.00109 0.00059 0.00172
V10 -0.00241 0.00758 0.00257
V11 -0.01665 -0.00195 -0.00618
V12 0.01820 0.00367 0.00692
Ag1 0.00009 -0.00033 0.00052
Ag2 -0.00070 -0.00007 -0.00127
Ag3 0.00057 -0.00145 -0.00059
Ag4 0.00046 0.00166 -0.00360
Au1 -0.04903 0.13353 -0.16180
Au2 0.00245 0.00571 0.00387
Au3 -0.00056 -0.00044 0.00051
Au4 -0.00548 -0.01633 -0.00251
Tl1 -0.00004 0.00052 0.00028
Tl2 0.00054 -0.00036 -0.00130

Au1 moved by 0.00369 0.00548 -0.01347; energy -164522.869784
O1 0.00128 -0.00008 0.00148
O2 -0.01538 0.06653 -0.06387
O3 0.00005 -0.00150 -0.00014
O4 0.00289 0.00207 -0.00667
O5 0.00029 -0.00017 -0.00231
O6 0.00002 -0.00034 -0.00179
O7 0.00148 -0.00193 0.00001
O8 0.00225 0.00224 0.00022
O9 0.00110 0.00081 -0.00501
O10 -0.00016 -0.00277 -0.00053
O11 0.00054 -0.00123 -0.00048
O12 -0.00037 0.00237 -0.00224
O13 0.00069 -0.00017 0.00215
O14 -0.00092 -0.00098 0.00086
O15 0.00078 -0.00163 -0.00048
O16 0.00039 -0.00005 0.00107
O17 -0.00049 -0.00186 0.00034
O18 -0.00054 0.00012 0.00005
O19 -0.00147 0.00064 0.00022
O20 0.00293 0.00184 0.00164
O21 0.00112 -0.00069 0.00213
O22 -0.00088 0.00228 -0.00012
O23 0.00066 -0.00145 0.00027
O24 0.00001 0.00012 0.00137
O25 0.00033 0.00225 -0.00469
O26 -0.00326 -0.00415 -0.00708
O27 -0.00023 -0.00031 0.00027
O28 -0.02772 0.05532 -0.06304
O29 -0.00028 0.00030 0.00136
O30 -0.00091 0.00066 0.00020
O31 -0.00140 0.00154 -0.00082
O32 0.00174 0.00254 0.00081
O33 0.00184 0.00075 0.00262
O34 0.00003 0.00016 0.00005
O35 0.00210 -0.00122 0.00027
O36 0.00051 -0.00082 -0.00198
K1 0.00198 0.00273 -0.00413
K2 -0.00059 -0.00029 -0.00497
V1 0.00039 -0.00245 0.00073
V2 -0.00483 0.01038 0.00469
V3 -0.03042 -0.00628 -0.00953
V4 0.01165 0.00061 0.00595
V5 -0.00274 0.00046 -0.00209
V6 0.00085 -0.00026 -0.00243
V7 0.00076 0.00197 -0.00371
V8 -0.00044 0.00292 -0.00356
V9 -0.00137 -0.00264 -0.00150
V10 0.00234 -0.00199 0.00010
V11 0.01460 0.00326 0.00732
V12 -0.01510 -0.00328 -0.00548
Ag1 0.00001 -0.00057 -0.00103
Ag2 -0.00070 -0.00101 0.00111
Ag3 0.00083 -0.00034 -0.00105
Ag4 -0.00051 -0.00271 0.00385
Au1 0.05042 -0.13224 0.16090
Au2 -0.00152 -0.00538 -0.00395
Au3 -0.00078 -0.00065 0.00044
Au4 0.00571 0.01639 0.00217
Tl1 0.00038 -0.00006 -0.00105
Tl2 0.00003 0.00026 0.00107

Au2 moved by 0.01500 0.00000 0.00000; energy -164522.869628
O1 -0.00342 -0.00131 0.00233
O2 0.00094 -0.00050 -0.00006
O3 -0.00003 -0.00119 0.00020
O4 0.06212 0.07486 0.02468
O5 -0.00067 -0.00053 -0.00023
O6 0.00039 0.00063 -0.00054
O7 -0.00180 -0.00023 0.00104
O8 0.00097 0.00052 -0.00009
O9 -0.00184 -0.00117 -0.00045
O10 -0.00010 0.00215 0.00132
O11 0.00301 0.00370 0.00125
O12 0.00799 -0.00064 0.00109
O13 0.00006 0.00052 -0.00051
O14 -0.00193 -0.00325 -0.00133
O15 0.00005 -0.00211 -0.00054
O16 0.00018 0.00054 0.00081
O17 -0.00158 -0.00267 0.00210
O18 0.00217 -0.00270 -0.00056
O19 -0.00174 0.00039 -0.00104
O20 0.00205 0.00116 0.00069
O21 0.00026 -0.00066 0.00062
O22 0.08462 0.07715 0.03196
O23 -0.00039 -0.00070 0.00018
O24 0.00002 -0.00036 0.00075
O25 -0.00038 0.00134 -0.00483
O26 -0.00076 -0.00188 -0.00100
O27 0.00005 -0.00221 -0.00119
O28 -0.00186 0.00027 -0.00192
O29 0.00025 0.00006 -0.00393
O30 -0.00004 0.00014 0.00078
O31 -0.00051 0.00060 -0.00143
O32 -0.00011 -0.00010 0.00052
O33 0.00013 -0.00039 -0.00074
O34 0.00010 -0.00020 0.00018
O35 0.00044 -0.00055 -0.00043
O36 0.00024 -0.00051 -0.00096
K1 -0.00130 0.00127 -0.00154
K2 -0.00072 0.00021 -0.00003
V1 0.00184 -0.00165 -0.00101
V2 -0.00089 0.00038 -0.00143
V3 0.00417 -0.00612 -0.00225
V4 0.03812 0.00318 0.01683
V5 -0.00142 0.00104 -0.00063
V6 -0.00172 0.01580 0.00587
V7 0.00229 0.00164 0.00107
V8 0.00149 0.00264 -0.00202
V9 0.00082 0.00029 0.00210
V10 -0.00131 0.00194 0.00316
V11 0.00035 0.00106 0.00223
V12 0.00092 -0.00047 0.00379
Ag1 0.00470 -0.00437 0.00847
Ag2 0.00629 0.00051 -0.00542
Ag3 0.00080 -0.00097 -0.00074
Ag4 -0.00023 -0.00046 0.00043
Au1 -0.00129 0.00128 0.00184
Au2 -0.20122 -0.15209 -0.07661
Au3 -0.00141 -0.00118 -0.00034
Au4 -0.00042 -0.00046 -0.00028
Tl1 0.00130 -0.00201 -0.00183
Tl2 -0.00005 -0.00161 -0.00038

Au2 moved by -0.01500 0.00000 0.00000; energy -164522.869614
O1 0.00363 0.00176 -0.00057
O2 -0.00069 0.00046 -0.00126
O3 -0.00019 -0.00009 0.00029
O4 -0.06514 -0.08006 -0.02473
O5 0.00039 -0.00028 0.00006
O6 -0.00111 0.00057 -0.00062
O7 -0.00089 0.00059 -0.00041
O8 0.00535 0.00523 0.00358
O9 0.00281 -0.00015 0.00029
O10 -0.00080 0.00017 0.00098
O11 -0.00058 -0.00830 -0.00185
O12 -0.00767 -0.00019 -0.00102
O13 0.00089 0.00103 0.00077
O14 -0.00041 0.00126 0.00053
O15 0.00108 -0.00068 -0.00022
O16 0.00030 -0.00005 -0.00048
O17 0.00037 0.00110 -0.00134
O18 -0.00279 0.00299 0.00020
O19 -0.00083 0.00122 -0.00061
O20 0.00360 0.00287 0.00117
O21 0.00164 -0.00001 0.00022
O22 -0.08350 -0.06996 -0.03086
O23 0.00146 -0.00160 -0.00035
O24 -0.00004 0.00114 0.00075
O25 0.00183 0.00013 0.00361
O26 0.00053 -0.00064 0.00019
O27 0.00012 -0.00009 0.00054
O28 -0.00122 0.00006 0.00095
O29 -0.00031 0.00012 0.00300
O30 -0.00128 -0.00046 -0.00023
O31 -0.00073 0.00021 0.00125
O32 0.00124 0.00137 0.00192
O33 0.00080 0.00001 0.00162
O34 0.00072 -0.00113 -0.00079
O35 0.00055 -0.00089 0.00018
O36 0.00070 -0.00078 -0.00043
K1 0.00013 -0.00255 -0.00036
K2 -0.00046 -0.00034 -0.00035
V1 -0.00226 -0.00382 -0.00333
V2 -0.00069 -0.00148 0.00243
V3 -0.00468 0.00722 0.00352
V4 -0.04127 0.00087 -0.01831
V5 -0.00393 -0.00213 -0.00056
V6 0.00260 -0.01480 -0.00634
V7 -0.00059 -0.00002 -0.00097
V8 -0.00214 0.00051 0.00168
V9 -0.00114 -0.00235 -0.00191
V10 0.00122 0.00378 -0.00051
V11 -0.00274 0.00021 -0.00120
V12 0.00178 0.00079 -0.00244
Ag1 -0.00441 0.00342 -0.00861
Ag2 -0.00750 -0.00150 0.00511
Ag3 0.00059 -0.00082 -0.00090
Ag4 0.00008 -0.00074 -0.00027
Au1 0.00325 -0.00006 -0.00188
Au2 0.20204 0.15255 0.07638
Au3 0.00008 0.00008 0.00134
Au4 0.00065 0.00019 -0.00011
Tl1 -0.00104 0.00253 0.00111
Tl2 0.00060 0.00156 0.00015

Au2 moved by -0.00056 0.01499 0.00001; energy -164522.869303
O1 -0.00239 -0.00204 0.00322
O2 0.00016 -0.00044 -0.00148
O3 -0.00045 -0.00084 -0.00013
O4 0.06202 0.11150 0.03460
O5 -0.00069 -0.00082 -0.00064
O6 0.00036 -0.00003 -0.00035
O7 -0.00174 -0.00088 0.00118
O8 0.00202 0.00151 0.00069
O9 -0.00119 -0.00260 -0.00154
O10 -0.00021 0.00208 0.00168
O11 -0.00178 0.00115 -0.00053
O12 -0.00162 -0.00155 0.00045
O13 0.00006 0.00029 -0.00016
O14 -0.00206 -0.00291 -0.00115
O15 -0.00030 -0.00239 -0.00023
O16 0.00077 0.00109 0.00069
O17 -0.00225 -0.00488 0.00368
O18 0.00441 0.00448 0.00107
O19 -0.00290 -0.00072 -0.00192
O20 0.00199 0.00072 0.00061
O21 0.00059 -0.00166 0.00136
O22 0.07403 0.09661 0.03220
O23 0.00048 -0.00043 0.00013
O24 -0.00016 -0.00014 0.00052
O25 0.00020 0.00148 -0.00501
O26 -0.00021 -0.00216 -0.00167
O27 -0.00049 -0.00169 -0.00142
O28 -0.00138 -0.00044 -0.00018
O29 0.00075 -0.00025 -0.00681
O30 -0.00028 -0.00014 0.00016
O31 -0.00054 0.00046 -0.00157
O32 -0.00037 -0.00025 0.00011
O33 0.00043 -0.00037 -0.00082
O34 0.00047 -0.00009 -0.00112
O35 0.00059 0.00018 0.00048
O36 0.00025 -0.00056 -0.00120
K1 -0.00069 0.00293 -0.00154
K2 -0.00080 0.00037 0.00030
V1 0.00122 -0.00153 -0.00117
V2 -0.00066 0.00173 -0.00281
V3 -0.00177 0.00583 0.00070
V4 0.02273 0.00772 0.01012
V5 -0.00054 0.00236 -0.00118
V6 -0.00610 0.03987 0.01693
V7 0.00205 0.00248 0.00066
V8 0.00088 0.00286 -0.00225
V9 0.00167 0.00027 0.00363
V10 -0.00176 0.00173 0.00530
V11 -0.00002 0.00085 0.00284
V12 0.00093 -0.00090 0.00305
Ag1 0.00125 -0.00373 0.00040
Ag2 0.00382 -0.00267 -0.00328
Ag3 0.00088 -0.00106 -0.00077
Ag4 -0.00023 -0.00033 0.00046
Au1 -0.00342 0.00194 0.00533
Au2 -0.14415 -0.24975 -0.08991
Au3 -0.00176 -0.00139 0.00067
Au4 -0.00030 -0.00127 -0.00013
Tl1 -0.00002 -0.00127 -0.00122
Tl2 -0.00178 -0.00034 -0.00104

Au2 moved by 0.00056 -0.01499 -0.00001; energy -164522.869305
O1 0.00258 0.00245 -0.00142
O2 0.00023 0.00032 0.00024
O3 0.00023 -0.00044 0.00061
O4 -0.06863 -0.11691 -0.03574
O5 0.00040 0.00001 0.00046
O6 -0.00108 0.00122 -0.00080
O7 -0.00095 0.00123 -0.00054
O8 0.00427 0.00421 0.00279
O9 0.00213 0.00128 0.00137
O10 -0.00068 0.00024 0.00064
O11 0.00449 -0.00567 0.00001
O12 0.00143 0.00109 -0.00034
O13 0.00089 0.00126 0.00038
O14 -0.00029 0.00092 0.00035
O15 0.00143 -0.00039 -0.00051
O16 -0.00030 -0.00061 -0.00035
O17 0.00101 0.00322 -0.00288
O18 -0.00503 -0.00398 -0.00135
O19 0.00030 0.00230 0.00026
O20 0.00366 0.00330 0.00124
O21 0.00130 0.00096 -0.00050
O22 -0.06948 -0.08940 -0.03039
O23 0.00059 -0.00186 -0.00028
O24 0.00014 0.00094 0.00097
O25 0.00124 0.00000 0.00372
O26 -0.00003 -0.00037 0.00083
O27 0.00068 -0.00064 0.00072
O28 -0.00175 0.00082 -0.00085
O29 -0.00079 0.00041 0.00578
O30 -0.00104 -0.00019 0.00038
O31 -0.00070 0.00034 0.00136
O32 0.00149 0.00149 0.00231
O33 0.00049 -0.00002 0.00167
O34 0.00038 -0.00124 0.00050
O35 0.00039 -0.00161 -0.00073
O36 0.00068 -0.00072 -0.00019
K1 -0.00048 -0.00422 -0.00036
K2 -0.00037 -0.00050 -0.00067
V1 -0.00162 -0.00392 -0.00315
V2 -0.00091 -0.00279 0.00378
V3 0.00118 -0.00468 0.00051
V4 -0.02558 -0.00362 -0.01141
V5 -0.00478 -0.00342 -0.00003
V6 0.00702 -0.03819 -0.01707
V7 -0.00034 -0.00086 -0.00056
V8 -0.00153 0.00028 0.00189
V9 -0.00197 -0.00227 -0.00339
V10 0.00164 0.00400 -0.00259
V11 -0.00236 0.00042 -0.00177
V12 0.00179 0.00119 -0.00163
Ag1 -0.00115 0.00283 -0.00088
Ag2 -0.00515 0.00159 0.00307
Ag3 0.00052 -0.00074 -0.00087
Ag4 0.00010 -0.00086 -0.00029
Au1 0.00543 -0.00080 -0.00554
Au2 0.14534 0.24926 0.08994
Au3 0.00042 0.00030 0.00032
Au4 0.00055 0.00100 -0.00028
Tl1 0.00031 0.00174 0.00046
Tl2 0.00227 0.00034 0.00077

Au2 moved by -0.00369 -0.00548 0.01347; energy -164522.870783
O1 -0.00048 0.00005 0.00234
O2 -0.00057 0.00056 -0.00092
O3 0.00039 -0.00110 0.00060
O4 -0.01451 -0.02162 0.01231
O5 -0.00015 -0.00066 0.00042
O6 -0.00025 0.00070 -0.00026
O7 -0.00128 0.00022 0.00006
O8 0.00347 0.00329 0.00195
O9 0.00113 -0.00033 0.00041
O10 -0.00126 -0.00020 0.00162
O11 0.00178 -0.00476 0.00098
O12 -0.00029 0.00028 -0.00228
O13 0.00052 0.00081 0.00035
O14 -0.00097 -0.00047 -0.00016
O15 0.00076 -0.00098 -0.00044
O16 -0.00096 -0.00144 0.00057
O17 -0.00049 -0.00195 0.00238
O18 -0.00257 -0.00055 0.00091
O19 -0.00103 0.00112 -0.00063
O20 0.00299 0.00223 0.00098
O21 0.00105 -0.00037 0.00055
O22 -0.01852 -0.02049 0.00645
O23 0.00048 -0.00060 0.00036
O24 0.00005 0.00023 0.00104
O25 0.00069 0.00005 0.00006
O26 0.00046 -0.00112 -0.00034
O27 -0.00031 -0.00122 0.00012
O28 0.00000 0.00076 0.00296
O29 -0.00145 -0.00054 0.00100
O30 -0.00097 -0.00069 0.00013
O31 -0.00066 0.00018 0.00028
O32 0.00046 0.00069 0.00120
O33 0.00064 -0.00005 0.00050
O34 0.00054 -0.00017 0.00283
O35 0.00016 -0.00116 -0.00041
O36 0.00055 -0.00059 -0.00068
K1 -0.00059 -0.00145 -0.00096
K2 -0.00053 -0.00021 -0.00019
V1 -0.00054 -0.00250 -0.00228
V2 -0.00100 -0.00084 -0.00088
V3 -0.00081 0.00196 0.00078
V4 -0.00395 0.00335 -0.00577
V5 -0.00264 -0.00104 -0.00026
V6 0.00272 -0.00171 -0.00456
V7 0.00059 0.00048 -0.00005
V8 -0.00089 0.00086 -0.00128
V9 -0.00009 -0.00117 -0.00049
V10 0.00095 0.00453 0.00017
V11 -0.00172 0.00054 0.00017
V12 0.00157 0.00086 0.00015
Ag1 0.00283 -0.00122 0.00191
Ag2 -0.00378 -0.00075 0.00170
Ag3 0.00054 -0.00100 -0.00076
Ag4 -0.00002 -0.00059 0.00000
Au1 -0.00017 0.00188 0.00129
Au2 0.03704 0.04744 -0.02230
Au3 0.00038 -0.00011 -0.00147
Au4 0.00009 -0.00057 -0.00157
Tl1 -0.00084 0.00182 -0.00022
Tl2 0.00142 -0.00063 -0.00034

Au2 moved by 0.00369 0.00548 -0.01347; energy -164522.870791
O1 0.00073 0.00040 -0.00058
O2 0.00089 -0.00063 -0.00036
O3 -0.00060 -0.00019 -0.00012
O4 0.01411 0.02172 -0.01033
O5 -0.00014 -0.00015 -0.00062
O6 -0.00047 0.00049 -0.00090
O7 -0.00142 0.00013 0.00057
O8 0.00281 0.00244 0.00151
O9 -0.00019 -0.00100 -0.00060
O10 0.00039 0.00256 0.00067
O11 0.00095 0.00019 -0.00149
O12 0.00010 -0.00092 0.00236
O13 0.00043 0.00074 -0.00010
O14 -0.00136 -0.00150 -0.00062
O15 0.00037 -0.00178 -0.00031
O16 0.00143 0.00190 -0.00020
O17 -0.00076 0.00029 -0.00157
O18 0.00200 0.00075 -0.00129
O19 -0.00154 0.00048 -0.00101
O20 0.00267 0.00180 0.00088
O21 0.00086 -0.00032 0.00032
O22 0.01707 0.02229 -0.00730
O23 0.00060 -0.00169 -0.00051
O24 -0.00008 0.00057 0.00047
O25 0.00075 0.00141 -0.00125
O26 -0.00071 -0.00140 -0.00049
O27 0.00050 -0.00108 -0.00078
O28 -0.00313 -0.00044 -0.00405
O29 0.00140 0.00070 -0.00204
O30 -0.00035 0.00036 0.00041
O31 -0.00058 0.00062 -0.00048
O32 0.00066 0.00056 0.00124
O33 0.00029 -0.00033 0.00038
O34 0.00031 -0.00116 -0.00338
O35 0.00083 -0.00027 0.00016
O36 0.00038 -0.00070 -0.00071
K1 -0.00057 0.00021 -0.00094
K2 -0.00065 0.00008 -0.00019
V1 0.00015 -0.00294 -0.00202
V2 -0.00057 -0.00025 0.00187
V3 0.00014 -0.00064 0.00051
V4 0.00118 0.00089 0.00448
V5 -0.00269 -0.00006 -0.00093
V6 -0.00189 0.00288 0.00418
V7 0.00110 0.00113 0.00013
V8 0.00022 0.00228 0.00092
V9 -0.00022 -0.00087 0.00069
V10 -0.00106 0.00122 0.00254
V11 -0.00068 0.00072 0.00089
V12 0.00115 -0.00055 0.00122
Ag1 -0.00260 0.00034 -0.00237
Ag2 0.00241 -0.00034 -0.00185
Ag3 0.00084 -0.00080 -0.00088
Ag4 -0.00012 -0.00060 0.00017
Au1 0.00212 -0.00072 -0.00136
Au2 -0.03614 -0.04736 0.02182
Au3 -0.00173 -0.00102 0.00250
Au4 0.00016 0.00031 0.00120
Tl1 0.00113 -0.00132 -0.00058
Tl2 -0.00088 0.00057 0.00014

Au3 moved by 0.01500 0.00000 0.00000; energy -164522.869651
O1 -0.00181 0.00089 -0.00289
O2 0.00006 -0.00040 -0.00113
O3 -0.00033 -0.00167 -0.00051
O4 -0.00036 0.00017 0.00014
O5 0.00042 -0.00043 -0.00298
O6 0.00006 0.00059 -0.00065
O7 -0.00140 0.00031 -0.00078
O8 0.00233 0.00223 0.00095
O9 0.00023 -0.00069 -0.00125
O10 -0.00069 0.00149 0.00126
O11 0.00114 -0.00216 -0.00072
O12 -0.00005 -0.00034 -0.00043
O13 -0.00297 -0.00137 0.00290
O14 -0.00071 -0.00032 0.00014
O15 0.00075 -0.00223 -0.00041
O16 0.05629 0.07174 0.03421
O17 -0.00100 -0.00079 0.00002
O18 0.00073 -0.00001 -0.00003
O19 -0.00199 0.00050 0.00020
O20 -0.00047 -0.00102 -0.00095
O21 -0.00119 -0.00070 0.00071
O22 -0.00039 0.00209 -0.00100
O23 0.00289 0.00339 0.00226
O24 0.00808 -0.00276 0.00274
O25 0.00006 0.00045 -0.00128
O26 -0.00081 -0.00378 -0.00150
O27 -0.00030 -0.00195 -0.00073
O28 -0.00135 0.00022 -0.00024
O29 -0.00096 -0.00145 0.00064
O30 0.00073 -0.00263 -0.00023
O31 -0.00096 0.00029 -0.00038
O32 -0.00020 -0.00009 0.00096
O33 -0.00020 -0.00028 0.00033
O34 0.07705 0.07136 0.04386
O35 -0.00017 -0.00023 0.00020
O36 0.00049 -0.00105 -0.00080
K1 -0.00158 -0.00006 0.00010
K2 -0.00114 0.00167 -0.00099
V1 0.00065 -0.00143 -0.00053
V2 -0.00176 -0.00134 0.00225
V3 0.00115 0.00105 0.00179
V4 -0.00150 0.00138 0.00233
V5 -0.00016 0.00098 0.00036
V6 -0.00016 0.00121 -0.00171
V7 0.00524 -0.00596 -0.00294
V8 0.04253 0.00658 0.00906
V9 0.00093 0.00024 0.00027
V10 -0.00049 0.01542 0.00654
V11 0.00006 0.00089 0.00175
V12 0.00302 0.00110 -0.00198
Ag1 0.01045 0.00179 -0.00713
Ag2 -0.00059 -0.00059 -0.00001
Ag3 0.00518 -0.00464 0.00872
Ag4 -0.00015 -0.00043 0.00029
Au1 0.00072 0.00068 0.00007
Au2 -0.00029 -0.00105 0.00037
Au3 -0.19702 -0.14214 -0.09204
Au4 -0.00010 -0.00102 0.00083
Tl1 0.00163 -0.00341 -0.00016
Tl2 0.00042 -0.00029 0.00009

Au3 moved by -0.01500 0.00000 0.00000; energy -164522.869673
O1 0.00208 -0.00040 0.00451
O2 0.00028 0.00033 -0.00013
O3 0.00012 0.00038 0.00100
O4 0.00024 -0.00010 0.00223
O5 -0.00073 -0.00042 0.00295
O6 -0.00077 0.00060 -0.00049
O7 -0.00129 0.00004 0.00143
O8 0.00399 0.00354 0.00255
O9 0.00075 -0.00061 0.00107
O10 -0.00021 0.00080 0.00106
O11 0.00169 -0.00268 0.00008
O12 -0.00001 -0.00028 0.00047
O13 0.00391 0.00290 -0.00259
O14 -0.00169 -0.00168 -0.00095
O15 0.00037 -0.00055 -0.00035
O16 -0.05792 -0.07598 -0.03641
O17 -0.00026 -0.00087 0.00088
O18 -0.00103 0.00022 -0.00026
O19 -0.00063 0.00110 -0.00188
O20 0.00612 0.00503 0.00280
O21 0.00310 0.00000 0.00019
O22 -0.00102 -0.00056 -0.00039
O23 -0.00225 -0.00543 -0.00244
O24 -0.00776 0.00324 -0.00119
O25 0.00136 0.00100 0.00014
O26 0.00061 0.00127 0.00068
O27 0.00050 -0.00037 0.00004
O28 -0.00177 0.00014 -0.00078
O29 0.00095 0.00172 -0.00183
O30 -0.00240 0.00239 0.00071
O31 -0.00024 0.00056 0.00020
O32 0.00131 0.00135 0.00146
O33 0.00112 -0.00009 0.00054
O34 -0.07433 -0.06771 -0.04154
O35 0.00115 -0.00120 -0.00045
O36 0.00044 -0.00022 -0.00057
K1 0.00041 -0.00120 -0.00203
K2 -0.00005 -0.00183 0.00062
V1 -0.00109 -0.00404 -0.00384
V2 0.00021 0.00032 -0.00139
V3 -0.00185 0.00025 -0.00053
V4 -0.00174 0.00297 -0.00359
V5 -0.00515 -0.00204 -0.00158
V6 0.00076 0.00025 0.00141
V7 -0.00337 0.00742 0.00299
V8 -0.04312 -0.00377 -0.00948
V9 -0.00124 -0.00232 0.00000
V10 0.00067 -0.01024 -0.00395
V11 -0.00248 0.00032 -0.00072
V12 -0.00025 -0.00079 0.00330
Ag1 -0.00988 -0.00248 0.00642
Ag2 -0.00083 -0.00048 -0.00016
Ag3 -0.00362 0.00281 -0.01001
Ag4 0.00003 -0.00076 -0.00013
Au1 0.00123 0.00052 -0.00011
Au2 0.00120 0.00119 -0.00066
Au3 0.19528 0.14147 0.09289
Au4 0.00033 0.00076 -0.00120
Tl1 -0.00139 0.00403 -0.00068
Tl2 0.00016 0.00021 -0.00031

Au3 moved by -0.00056 0.01499 0.00001; energy -164522.869299
O1 -0.00109 0.00135 -0.00360
O2 -0.00020 -0.00060 -0.00168
O3 -0.00058 -0.00103 -0.00077
O4 -0.00050 0.00022 0.00019
O5 0.00083 -0.00092 -0.00580
O6 0.00009 0.00061 -0.00108
O7 -0.00137 0.00022 -0.00136
O8 0.00219 0.00205 0.00069
O9 0.00048 -0.00085 -0.00134
O10 -0.00036 0.00162 0.00037
O11 0.00145 -0.00123 0.00026
O12 -0.00023 -0.00045 -0.00068
O13 -0.00225 -0.00153 0.00281
O14 0.00099 -0.00332 -0.00062
O15 0.00039 -0.00156 -0.00096
O16 0.05041 0.11621 0.04522
O17 -0.00097 -0.00102 -0.00069
O18 0.00025 -0.00063 -0.00008
O19 -0.00161 -0.00039 0.00012
O20 0.00102 0.00020 -0.00017
O21 -0.00042 -0.00150 -0.00139
O22 -0.00031 0.00187 -0.00051
O23 -0.00216 0.00281 -0.00027
O24 -0.00308 -0.00007 0.00120
O25 0.00024 0.00033 -0.00100
O26 -0.00063 -0.00304 -0.00105
O27 -0.00083 -0.00185 0.00011
O28 -0.00073 0.00032 -0.00014
O29 -0.00175 -0.00381 0.00184
O30 0.00329 0.00348 0.00131
O31 -0.00221 -0.00140 -0.00100
O32 -0.00003 -0.00047 0.00113
O33 0.00017 -0.00130 0.00153
O34 0.06858 0.09273 0.04846
O35 0.00041 -0.00055 0.00020
O36 0.00025 -0.00084 -0.00080
K1 -0.00114 0.00078 0.00144
K2 -0.00047 0.00304 -0.00115
V1 0.00125 -0.00145 0.00109
V2 -0.00220 -0.00175 0.00457
V3 0.00116 0.00087 0.00333
V4 -0.00155 0.00061 0.00202
V5 -0.00075 0.00068 0.00070
V6 0.00019 0.00314 -0.00226
V7 -0.00200 0.00534 -0.00005
V8 0.02905 0.00561 0.00929
V9 0.00201 0.00140 -0.00105
V10 -0.00651 0.04084 0.01696
V11 -0.00025 0.00177 0.00096
V12 0.00188 0.00148 -0.00216
Ag1 0.00579 -0.00295 -0.00354
Ag2 -0.00050 -0.00067 0.00006
Ag3 0.00284 -0.00459 -0.00031
Ag4 -0.00048 -0.00038 0.00051
Au1 0.00071 0.00071 0.00007
Au2 -0.00014 -0.00076 -0.00020
Au3 -0.13472 -0.24917 -0.10991
Au4 -0.00062 -0.00069 0.00109
Tl1 -0.00348 0.00087 -0.00191
Tl2 0.00019 -0.00037 0.00006

Au3 moved by 0.00056 -0.01499 -0.00001; energy -164522.869314
O1 0.00135 -0.00082 0.00510
O2 0.00052 0.00052 0.00040
O3 0.00035 -0.00027 0.00125
O4 0.00037 -0.00016 0.00218
O5 -0.00113 0.00005 0.00568
O6 -0.00080 0.00057 -0.00006
O7 -0.00132 0.00012 0.00200
O8 0.00412 0.00369 0.00280
O9 0.00050 -0.00045 0.00114
O10 -0.00052 0.00069 0.00193
O11 0.00138 -0.00359 -0.00089
O12 0.00015 -0.00016 0.00072
O13 0.00315 0.00298 -0.00237
O14 -0.00336 0.00133 -0.00018
O15 0.00074 -0.00124 0.00021
O16 -0.05620 -0.12162 -0.04914
O17 -0.00030 -0.00064 0.00159
O18 -0.00057 0.00083 -0.00021
O19 -0.00102 0.00197 -0.00179
O20 0.00460 0.00377 0.00200
O21 0.00226 0.00078 0.00226
O22 -0.00108 -0.00034 -0.00086
O23 0.00311 -0.00477 0.00021
O24 0.00297 0.00100 0.00034
O25 0.00116 0.00111 -0.00014
O26 0.00044 0.00054 0.00023
O27 0.00102 -0.00045 -0.00078
O28 -0.00240 0.00003 -0.00086
O29 0.00171 0.00401 -0.00300
O30 -0.00494 -0.00356 -0.00075
O31 0.00099 0.00222 0.00082
O32 0.00113 0.00172 0.00129
O33 0.00074 0.00091 -0.00066
O34 -0.06243 -0.08894 -0.04495
O35 0.00057 -0.00087 -0.00043
O36 0.00068 -0.00041 -0.00057
K1 -0.00002 -0.00203 -0.00337
K2 -0.00073 -0.00321 0.00080
V1 -0.00167 -0.00398 -0.00543
V2 0.00062 0.00072 -0.00365
V3 -0.00184 0.00042 -0.00201
V4 -0.00171 0.00370 -0.00324
V5 -0.00454 -0.00170 -0.00189
V6 0.00042 -0.00166 0.00194
V7 0.00386 -0.00378 0.00010
V8 -0.02932 -0.00268 -0.00968
V9 -0.00230 -0.00344 0.00130
V10 0.00673 -0.03498 -0.01406
V11 -0.00218 -0.00056 0.00008
V12 0.00091 -0.00115 0.00339
Ag1 -0.00560 0.00204 0.00300
Ag2 -0.00091 -0.00040 -0.00023
Ag3 -0.00142 0.00279 -0.00129
Ag4 0.00036 -0.00081 -0.00035
Au1 0.00124 0.00049 -0.00010
Au2 0.00107 0.00090 -0.00011
Au3 0.13419 0.24833 0.11100
Au4 0.00086 0.00040 -0.00147
Tl1 0.00361 -0.00024 0.00104
Tl2 0.00039 0.00028 -0.00028

Au3 moved by -0.00369 -0.00548 0.01347; energy -164522.870829
O1 0.00052 -0.00076 0.00204
O2 0.00028 0.00009 -0.00051
O3 -0.00015 -0.00098 0.00020
O4 0.00133 0.00133 0.00392
O5 -0.00150 -0.00054 0.00180
O6 -0.00050 0.00047 -0.00061
O7 -0.00125 0.00004 0.00052
O8 0.00305 0.00283 0.00172
O9 0.00054 -0.00065 0.00002
O10 -0.00051 0.00188 0.00339
O11 0.00122 -0.00296 -0.00055
O12 -0.00018 -0.00021 0.00024
O13 0.00031 0.00090 0.00124
O14 -0.00167 -0.00147 -0.00041
O15 0.00084 -0.00187 -0.00005
O16 -0.00646 -0.01256 0.01954
O17 -0.00077 -0.00121 0.00125
O18 0.00019 0.00032 0.00017
O19 -0.00115 0.00067 -0.00102
O20 0.00310 0.00225 0.00084
O21 0.00121 -0.00051 0.00033
O22 -0.00157 -0.00092 0.00047
O23 0.00030 -0.00286 0.00109
O24 0.00169 0.00041 -0.00216
O25 0.00062 0.00064 -0.00025
O26 -0.00013 -0.00115 -0.00022
O27 0.00061 -0.00092 -0.00052
O28 -0.00224 -0.00043 -0.00010
O29 0.00023 -0.00101 0.00187
O30 -0.00074 -0.00069 0.00183
O31 -0.00053 0.00038 -0.00007
O32 0.00062 0.00063 0.00115
O33 0.00056 -0.00034 0.00052
O34 -0.00778 -0.01144 0.01062
O35 0.00036 -0.00033 0.00009
O36 0.00067 -0.00121 -0.00032
K1 -0.00036 -0.00015 -0.00070
K2 -0.00067 -0.00031 -0.00011
V1 -0.00040 -0.00265 -0.00244
V2 0.00009 0.00013 -0.00076
V3 -0.00080 0.00056 0.00057
V4 -0.00116 0.00318 -0.00114
V5 -0.00305 -0.00016 -0.00059
V6 -0.00004 0.00098 -0.00212
V7 0.00081 0.00210 0.00060
V8 -0.00392 0.00409 -0.00462
V9 0.00001 -0.00087 0.00033
V10 0.00022 0.00354 -0.00249
V11 -0.00133 0.00090 0.00054
V12 0.00138 -0.00020 0.00013
Ag1 -0.00420 -0.00096 0.00165
Ag2 -0.00084 -0.00059 -0.00015
Ag3 0.00257 -0.00239 0.00191
Ag4 0.00000 -0.00066 0.00006
Au1 0.00097 0.00058 -0.00007
Au2 0.00014 0.00080 -0.00242
Au3 0.01632 0.02483 -0.03154
Au4 0.00075 0.00094 -0.00432
Tl1 0.00194 -0.00148 -0.00011
Tl2 0.00047 -0.00001 -0.00025

Au3 moved by 0.00369 0.00548 -0.01347; energy -164522.870805
O1 -0.00024 0.00126 -0.00039
O2 0.00005 -0.00016 -0.00076
O3 -0.00006 -0.00030 0.00030
O4 -0.00148 -0.00129 -0.00164
O5 0.00120 -0.00031 -0.00197
O6 -0.00021 0.00071 -0.00052
O7 -0.00144 0.00030 0.00013
O8 0.00327 0.00293 0.00178
O9 0.00045 -0.00065 -0.00019
O10 -0.00039 0.00045 -0.00100
O11 0.00161 -0.00187 -0.00007
O12 0.00011 -0.00040 -0.00020
O13 0.00066 0.00064 -0.00095
O14 -0.00066 -0.00055 -0.00040
O15 0.00030 -0.00094 -0.00070
O16 0.00693 0.01325 -0.01909
O17 -0.00050 -0.00046 -0.00035
O18 -0.00049 -0.00012 -0.00047
O19 -0.00146 0.00090 -0.00066
O20 0.00251 0.00172 0.00099
O21 0.00067 -0.00020 0.00052
O22 0.00019 0.00248 -0.00186
O23 0.00071 0.00084 -0.00118
O24 -0.00184 0.00042 0.00364
O25 0.00079 0.00081 -0.00087
O26 -0.00006 -0.00133 -0.00058
O27 -0.00042 -0.00137 -0.00016
O28 -0.00090 0.00077 -0.00090
O29 -0.00030 0.00118 -0.00298
O30 -0.00086 0.00036 -0.00136
O31 -0.00067 0.00046 -0.00010
O32 0.00049 0.00063 0.00128
O33 0.00038 -0.00005 0.00036
O34 0.00842 0.01010 -0.01102
O35 0.00063 -0.00110 -0.00033
O36 0.00027 -0.00006 -0.00104
K1 -0.00081 -0.00110 -0.00118
K2 -0.00051 0.00020 -0.00026
V1 -0.00002 -0.00281 -0.00193
V2 -0.00165 -0.00119 0.00165
V3 0.00009 0.00071 0.00073
V4 -0.00210 0.00115 -0.00014
V5 -0.00224 -0.00086 -0.00059
V6 0.00064 0.00053 0.00180
V7 0.00088 -0.00042 -0.00050
V8 0.00361 -0.00109 0.00432
V9 -0.00029 -0.00120 -0.00005
V10 -0.00010 0.00187 0.00514
V11 -0.00112 0.00033 0.00047
V12 0.00138 0.00052 0.00118
Ag1 0.00440 0.00007 -0.00211
Ag2 -0.00057 -0.00048 -0.00002
Ag3 -0.00106 0.00060 -0.00350
Ag4 -0.00012 -0.00054 0.00009
Au1 0.00099 0.00063 0.00003
Au2 0.00082 -0.00064 0.00210
Au3 -0.01782 -0.02605 0.03233
Au4 -0.00049 -0.00118 0.00384
Tl1 -0.00167 0.00198 -0.00064
Tl2 0.00010 -0.00007 0.00003

Au4 moved by 0.01500 0.00000 0.00000; energy -164522.869824
O1 -0.00018 0.00006 0.00036
O2 0.00094 -0.00165 -0.00041
O3 -0.00057 -0.00144 0.00011
O4 -0.00033 0.00022 0.00141
O5 -0.00090 -0.00145 0.00073
O6 0.00130 -0.00158 -0.00129
O7 -0.00104 0.00000 0.00028
O8 0.00262 0.00234 0.00154
O9 0.00022 -0.00054 -0.00072
O10 0.07410 0.07649 0.03139
O11 0.00046 -0.00202 -0.00017
O12 0.00006 -0.00079 0.00030
O13 -0.00056 0.00168 -0.00360
O14 -0.00120 -0.00121 -0.00072
O15 0.00048 -0.00270 -0.00134
O16 0.00050 0.00036 -0.00031
O17 -0.00028 -0.00065 -0.00190
O18 0.00071 0.00028 0.00026
O19 -0.00131 0.00098 -0.00191
O20 0.00206 0.00133 0.00019
O21 0.00077 -0.00053 -0.00008
O22 -0.00113 0.00100 -0.00020
O23 0.00049 -0.00081 -0.00032
O24 -0.00015 0.00052 0.00072
O25 -0.00211 -0.00034 0.00039
O26 0.00113 -0.00044 0.00014
O27 0.00013 -0.00159 -0.00060
O28 0.05239 0.06039 0.02331
O29 -0.00055 0.00005 -0.00060
O30 -0.00010 -0.00038 0.00044
O31 -0.00125 0.00004 0.00086
O32 -0.00222 -0.00172 -0.00079
O33 -0.00188 -0.00038 0.00029
O34 0.00062 -0.00012 -0.00036
O35 0.00643 0.00112 0.00043
O36 0.00972 -0.00150 -0.00139
K1 -0.00063 -0.00043 -0.00080
K2 -0.00147 0.00027 0.00070
V1 0.00056 -0.00148 -0.00213
V2 -0.00275 0.01036 0.00457
V3 -0.00044 0.00084 0.00113
V4 0.00002 0.00260 -0.00172
V5 -0.00200 0.00097 0.00086
V6 -0.00088 -0.00010 0.00107
V7 0.00187 0.00077 0.00077
V8 -0.00082 0.00064 0.00238
V9 0.00200 -0.00008 0.00103
V10 -0.00026 0.00351 0.00012
V11 0.00329 -0.00763 -0.00235
V12 0.02638 0.00148 0.01491
Ag1 0.00017 -0.00047 -0.00027
Ag2 0.00737 -0.00468 0.01259
Ag3 0.00611 0.00091 -0.00556
Ag4 0.00000 0.00017 0.00000
Au1 -0.00450 0.00665 -0.00533
Au2 -0.00007 -0.00037 -0.00048
Au3 -0.00088 -0.00129 0.00080
Au4 -0.17490 -0.13542 -0.06694
Tl1 0.00019 0.00005 -0.00024
Tl2 0.00223 -0.00233 -0.00155

Au4 moved by -0.01500 0.00000 0.00000; energy -164522.869827
O1 0.00041 0.00042 0.00131
O2 -0.00059 0.00159 -0.00087
O3 0.00037 0.00014 0.00037
O4 0.00017 -0.00016 0.00092
O5 0.00066 0.00072 -0.00103
O6 -0.00236 0.00286 0.00005
O7 -0.00160 0.00037 0.00038
O8 0.00368 0.00342 0.00195
O9 0.00076 -0.00075 0.00053
O10 -0.07310 -0.06894 -0.02691
O11 0.00236 -0.00280 -0.00046
O12 -0.00013 0.00017 -0.00024
O13 0.00151 -0.00013 0.00384
O14 -0.00116 -0.00079 -0.00008
O15 0.00064 -0.00009 0.00059
O16 -0.00003 0.00013 0.00066
O17 -0.00100 -0.00103 0.00294
O18 -0.00102 -0.00008 -0.00055
O19 -0.00131 0.00060 0.00025
O20 0.00360 0.00269 0.00169
O21 0.00113 -0.00015 0.00094
O22 -0.00028 0.00052 -0.00115
O23 0.00059 -0.00151 0.00015
O24 0.00013 0.00024 0.00076
O25 0.00351 0.00179 -0.00149
O26 -0.00134 -0.00204 -0.00097
O27 0.00005 -0.00071 -0.00007
O28 -0.05681 -0.06390 -0.02594
O29 0.00051 0.00016 -0.00048
O30 -0.00122 0.00006 0.00010
O31 0.00000 0.00078 -0.00106
O32 0.00332 0.00294 0.00320
O33 0.00282 0.00000 0.00062
O34 0.00021 -0.00118 -0.00026
O35 -0.00587 -0.00234 -0.00070
O36 -0.00837 0.00000 -0.00004
K1 -0.00053 -0.00082 -0.00112
K2 0.00028 -0.00041 -0.00108
V1 -0.00102 -0.00401 -0.00217
V2 0.00148 -0.01200 -0.00374
V3 -0.00028 0.00041 0.00016
V4 -0.00322 0.00175 0.00044
V5 -0.00334 -0.00204 -0.00212
V6 0.00151 0.00162 -0.00148
V7 -0.00014 0.00089 -0.00068
V8 0.00017 0.00251 -0.00268
V9 -0.00228 -0.00198 -0.00079
V10 0.00013 0.00213 0.00267
V11 -0.00558 0.00862 0.00333
V12 -0.02342 -0.00144 -0.01368
Ag1 -0.00009 -0.00043 -0.00023
Ag2 -0.00845 0.00357 -0.01223
Ag3 -0.00455 -0.00259 0.00378
Ag4 -0.00013 -0.00137 0.00017
Au1 0.00642 -0.00530 0.00526
Au2 0.00100 0.00051 0.00025
Au3 -0.00045 0.00021 0.00014
Au4 0.17388 0.13440 0.06597
Tl1 0.00016 0.00043 -0.00053
Tl2 -0.00182 0.00235 0.00144

Au4 moved by -0.00056 0.01499 0.00001; energy -164522.869163
O1 -0.00016 -0.00032 0.00101
O2 -0.00025 -0.00065 -0.00126
O3 -0.00085 -0.00194 0.00019
O4 0.00041 0.00073 0.00206
O5 -0.00192 -0.00446 0.00295
O6 0.00461 0.00220 0.00141
O7 -0.00306 -0.00140 -0.00082
O8 0.00242 0.00166 0.00133
O9 0.00052 -0.00193 0.00086
O10 0.07096 0.10280 0.03492
O11 0.00132 -0.00147 0.00005
O12 -0.00043 -0.00018 0.00014
O13 -0.00044 0.00178 -0.00344
O14 -0.00141 -0.00166 -0.00126
O15 -0.00010 -0.00187 -0.00127
O16 0.00067 0.00033 -0.00016
O17 0.00028 -0.00145 -0.00484
O18 0.00049 0.00005 -0.00045
O19 -0.00136 0.00076 -0.00226
O20 0.00190 0.00111 -0.00009
O21 0.00096 -0.00084 -0.00002
O22 -0.00082 0.00089 -0.00142
O23 0.00055 -0.00069 -0.00006
O24 -0.00024 0.00042 0.00022
O25 -0.00201 -0.00075 0.00098
O26 0.00117 -0.00350 -0.00121
O27 0.00011 -0.00169 -0.00070
O28 0.04896 0.11220 0.04100
O29 -0.00065 -0.00025 -0.00133
O30 -0.00018 -0.00086 0.00063
O31 -0.00100 -0.00082 0.00088
O32 -0.00176 -0.00150 -0.00033
O33 -0.00021 -0.00126 -0.00068
O34 0.00069 -0.00039 0.00013
O35 -0.00007 0.00326 0.00054
O36 -0.00267 -0.00176 -0.00006
K1 -0.00072 -0.00008 -0.00071
K2 -0.00107 0.00105 0.00211
V1 0.00192 0.00053 -0.00283
V2 -0.00679 0.04176 0.01444
V3 -0.00059 0.00177 -0.00021
V4 -0.00072 0.00304 -0.00303
V5 -0.00121 0.00078 0.00258
V6 -0.00117 -0.00035 0.00362
V7 0.00200 0.00115 0.00178
V8 -0.00101 0.00075 0.00172
V9 0.00208 0.00052 0.00149
V10 -0.00022 0.00612 -0.00129
V11 -0.00357 0.00466 0.00145
V12 0.02425 -0.00153 0.01047
Ag1 0.00029 -0.00062 -0.00027
Ag2 0.00046 -0.00520 0.00017
Ag3 0.00441 -0.00289 -0.00341
Ag4 -0.00040 0.00071 -0.00038
Au1 -0.00346 0.02193 -0.01019
Au2 0.00015 -0.00106 -0.00113
Au3 -0.00155 -0.00109 0.00115
Au4 -0.12839 -0.26739 -0.08422
Tl1 -0.00004 0.00000 -0.00048
Tl2 -0.00110 -0.00111 -0.00044

Au4 moved by 0.00056 -0.01499 -0.00001; energy -164522.869162
O1 0.00040 0.00080 0.00064
O2 0.00066 0.00051 0.00007
O3 0.00064 0.00064 0.00031
O4 -0.00058 -0.00067 0.00028
O5 0.00166 0.00366 -0.00322
O6 -0.00561 -0.00080 -0.00257
O7 0.00040 0.00174 0.00148
O8 0.00388 0.00409 0.00216
O9 0.00047 0.00063 -0.00105
O10 -0.06586 -0.09403 -0.02908
O11 0.00149 -0.00334 -0.00067
O12 0.00036 -0.00038 -0.00008
O13 0.00141 -0.00018 0.00349
O14 -0.00097 -0.00037 0.00044
O15 0.00123 -0.00094 0.00050
O16 -0.00018 0.00015 0.00050
O17 -0.00155 -0.00028 0.00582
O18 -0.00080 0.00015 0.00015
O19 -0.00124 0.00081 0.00058
O20 0.00375 0.00289 0.00194
O21 0.00094 0.00015 0.00087
O22 -0.00055 0.00062 0.00003
O23 0.00054 -0.00161 -0.00011
O24 0.00021 0.00035 0.00126
O25 0.00335 0.00214 -0.00197
O26 -0.00139 0.00101 0.00041
O27 0.00007 -0.00062 0.00003
O28 -0.05843 -0.11881 -0.04609
O29 0.00061 0.00046 0.00023
O30 -0.00114 0.00054 -0.00009
O31 -0.00026 0.00163 -0.00107
O32 0.00286 0.00270 0.00274
O33 0.00106 0.00085 0.00156
O34 0.00015 -0.00090 -0.00073
O35 0.00094 -0.00439 -0.00064
O36 0.00353 0.00064 -0.00124
K1 -0.00043 -0.00116 -0.00119
K2 -0.00012 -0.00119 -0.00250
V1 -0.00235 -0.00599 -0.00149
V2 0.00556 -0.04258 -0.01332
V3 -0.00018 -0.00056 0.00146
V4 -0.00247 0.00129 0.00170
V5 -0.00413 -0.00179 -0.00378
V6 0.00178 0.00189 -0.00398
V7 -0.00024 0.00053 -0.00163
V8 0.00032 0.00236 -0.00194
V9 -0.00235 -0.00255 -0.00124
V10 0.00011 -0.00046 0.00404
V11 0.00128 -0.00349 -0.00050
V12 -0.02096 0.00163 -0.00906
Ag1 -0.00020 -0.00028 -0.00023
Ag2 -0.00185 0.00414 -0.00031
Ag3 -0.00293 0.00110 0.00172
Ag4 0.00028 -0.00190 0.00056
Au1 0.00551 -0.02167 0.01051
Au2 0.00076 0.00120 0.00094
Au3 0.00021 0.00001 -0.00021
Au4 0.12842 0.26811 0.08362
Tl1 0.00040 0.00046 -0.00029
Tl2 0.00157 0.00106 0.00025

Au4 moved by -0.00369 -0.00548 0.01347; energy -164522.870765
O1 0.00007 0.00025 0.00096
O2 0.00079 -0.00027 0.00009
O3 -0.00014 -0.00001 0.00020
O4 -0.00148 -0.00111 0.00122
O5 -0.00021 -0.00173 0.00180
O6 -0.00314 0.00014 -0.00001
O7 -0.00104 0.00048 0.00065
O8 0.00335 0.00311 0.00179
O9 0.00049 -0.00062 0.00007
O10 -0.01542 -0.01807 0.00991
O11 0.00140 -0.00185 0.00002
O12 0.00026 -0.00078 0.00037
O13 0.00070 0.00004 0.00105
O14 -0.00116 -0.00096 -0.00031
O15 0.00039 -0.00167 -0.00015
O16 0.00048 0.00044 0.00135
O17 -0.00190 -0.00102 0.00142
O18 -0.00074 -0.00027 -0.00038
O19 -0.00129 0.00071 -0.00059
O20 0.00280 0.00203 0.00104
O21 0.00096 -0.00028 0.00040
O22 -0.00055 0.00223 0.00244
O23 0.00047 -0.00134 -0.00014
O24 0.00000 0.00031 0.00088
O25 0.00001 0.00088 0.00020
O26 -0.00030 -0.00173 -0.00041
O27 0.00010 -0.00105 -0.00024
O28 -0.01887 -0.02376 0.00771
O29 0.00004 0.00002 -0.00014
O30 -0.00068 0.00004 0.00034
O31 -0.00056 0.00057 -0.00044
O32 0.00140 0.00144 0.00138
O33 0.00071 -0.00003 0.00068
O34 -0.00018 -0.00129 0.00044
O35 0.00075 -0.00206 -0.00005
O36 -0.00089 0.00065 -0.00323
K1 -0.00057 -0.00075 -0.00098
K2 -0.00033 0.00021 -0.00022
V1 -0.00012 -0.00346 -0.00183
V2 0.00241 -0.00396 -0.00267
V3 -0.00054 0.00057 0.00065
V4 -0.00169 0.00151 -0.00109
V5 -0.00268 -0.00052 -0.00129
V6 0.00143 0.00137 -0.00113
V7 0.00060 0.00090 -0.00009
V8 0.00022 0.00215 -0.00051
V9 -0.00086 -0.00137 -0.00007
V10 0.00005 0.00244 0.00001
V11 -0.00157 0.00195 0.00067
V12 -0.00198 0.00019 -0.00175
Ag1 -0.00007 -0.00048 -0.00021
Ag2 0.00449 -0.00127 0.00409
Ag3 -0.00085 -0.00098 0.00089
Ag4 0.00002 -0.00078 0.00033
Au1 0.00222 -0.00975 0.00194
Au2 0.00064 0.00066 -0.00104
Au3 0.00060 0.00102 -0.00316
Au4 0.03266 0.05526 -0.02306
Tl1 0.00030 0.00031 -0.00043
Tl2 -0.00100 0.00134 0.00062

Au4 moved by 0.00369 0.00548 -0.01347; energy -164522.870770
O1 0.00017 0.00023 0.00071
O2 -0.00045 0.00022 -0.00134
O3 -0.00006 -0.00128 0.00030
O4 0.00129 0.00114 0.00114
O5 -0.00008 0.00090 -0.00203
O6 0.00217 0.00107 -0.00122
O7 -0.00160 -0.00012 0.00002
O8 0.00296 0.00265 0.00171
O9 0.00050 -0.00069 -0.00023
O10 0.01448 0.02055 -0.00723
O11 0.00142 -0.00296 -0.00064
O12 -0.00034 0.00019 -0.00030
O13 0.00027 0.00151 -0.00085
O14 -0.00121 -0.00106 -0.00050
O15 0.00076 -0.00112 -0.00061
O16 0.00000 0.00004 -0.00104
O17 0.00064 -0.00067 -0.00050
O18 0.00043 0.00047 0.00008
O19 -0.00132 0.00086 -0.00110
O20 0.00285 0.00199 0.00082
O21 0.00095 -0.00041 0.00046
O22 -0.00083 -0.00069 -0.00373
O23 0.00062 -0.00097 -0.00004
O24 -0.00002 0.00046 0.00060
O25 0.00141 0.00056 -0.00129
O26 0.00010 -0.00080 -0.00042
O27 0.00008 -0.00127 -0.00044
O28 0.01534 0.02405 -0.00937
O29 -0.00009 0.00020 -0.00098
O30 -0.00063 -0.00036 0.00019
O31 -0.00069 0.00024 0.00024
O32 -0.00033 -0.00024 0.00101
O33 0.00017 -0.00036 0.00019
O34 0.00102 0.00002 -0.00106
O35 0.00021 0.00085 -0.00008
O36 0.00170 -0.00193 0.00193
K1 -0.00058 -0.00049 -0.00093
K2 -0.00086 -0.00034 -0.00013
V1 -0.00031 -0.00202 -0.00248
V2 -0.00377 0.00262 0.00360
V3 -0.00018 0.00067 0.00059
V4 -0.00152 0.00283 -0.00023
V5 -0.00265 -0.00051 0.00006
V6 -0.00081 0.00016 0.00078
V7 0.00112 0.00077 0.00023
V8 -0.00090 0.00098 0.00023
V9 0.00061 -0.00066 0.00034
V10 -0.00018 0.00324 0.00275
V11 -0.00086 -0.00067 0.00034
V12 0.00520 -0.00006 0.00315
Ag1 0.00015 -0.00042 -0.00029
Ag2 -0.00571 0.00024 -0.00421
Ag3 0.00225 -0.00083 -0.00253
Ag4 -0.00014 -0.00042 -0.00015
Au1 -0.00022 0.01086 -0.00205
Au2 0.00030 -0.00052 0.00077
Au3 -0.00197 -0.00215 0.00421
Au4 -0.03242 -0.05528 0.02275
Tl1 0.00004 0.00016 -0.00034
Tl2 0.00150 -0.00139 -0.00087

Tl1 moved by 0.01500 0.00000 0.00000; energy -164522.870936
O1 0.00067 0.00042 -0.00149
O2 -0.00084 -0.00040 -0.00125
O3 0.00022 -0.00182 0.00029
O4 0.00240 -0.00023 0.00236
O5 -0.00094 0.00016 -0.00363
O6 -0.00046 0.00068 -0.00073
O7 -0.00227 0.00108 -0.00178
O8 0.00292 0.00257 0.00173
O9 0.00056 -0.00024 -0.00075
O10 -0.00063 0.00117 0.00082
O11 0.00385 -0.00438 0.00030
O12 -0.00132 -0.00119 -0.00077
O13 -0.00017 -0.00014 0.00217
O14 -0.00238 -0.00168 -0.00084
O15 0.00062 0.00321 0.00036
O16 0.00591 -0.00024 0.00126
O17 -0.00295 -0.00206 0.00134
O18 -0.00810 -0.00068 0.00055
O19 -0.00445 0.00307 -0.00243
O20 0.00469 0.00281 0.00131
O21 0.00007 -0.00009 0.00064
O22 -0.00230 0.00200 -0.00015
O23 0.00889 -0.00543 -0.00435
O24 -0.00165 0.00188 0.00131
O25 0.00042 0.00081 -0.00034
O26 -0.00152 -0.00253 -0.00138
O27 0.00087 0.01146 0.00310
O28 -0.00041 0.00046 0.00012
O29 -0.00492 -0.00134 -0.00136
O30 -0.00747 0.00190 -0.00211
O31 -0.00449 -0.00069 0.00336
O32 0.00390 0.00355 0.00444
O33 -0.00038 0.00093 0.00091
O34 -0.00054 0.00107 -0.00019
O35 0.00029 0.00011 0.00067
O36 0.00028 -0.00039 -0.00081
K1 -0.00096 -0.00049 -0.00114
K2 -0.00171 0.00140 0.00028
V1 0.00058 -0.00121 -0.00219
V2 -0.00036 -0.00068 0.00169
V3 0.00126 0.00191 0.00244
V4 -0.00723 0.00401 -0.00048
V5 0.00037 -0.00999 0.00031
V6 0.01461 0.00305 0.00020
V7 0.00314 -0.00093 -0.00070
V8 -0.01030 0.01365 0.00200
V9 0.01095 -0.02082 -0.01158
V10 0.01611 0.00418 0.01072
V11 0.00061 0.00031 0.00080
V12 0.00109 -0.00159 -0.00199
Ag1 0.00601 0.00165 0.00015
Ag2 0.00151 -0.00015 0.00182
Ag3 0.00140 -0.00107 -0.00036
Ag4 -0.00143 -0.00053 -0.00028
Au1 0.00114 0.00045 -0.00027
Au2 0.00165 -0.00008 -0.00100
Au3 0.00087 -0.00412 0.00152
Au4 0.00013 -0.00036 -0.00013
Tl1 -0.02638 -0.00502 -0.00211
Tl2 -0.00147 0.00059 -0.00241

Tl1 moved by -0.01500 0.00000 0.00000; energy -164522.870927
O1 -0.00047 0.00003 0.00316
O2 0.00118 0.00032 -0.00003
O3 -0.00045 0.00056 0.00019
O4 -0.00252 0.00026 -0.00004
O5 0.00065 -0.00098 0.00344
O6 -0.00024 0.00052 -0.00042
O7 -0.00042 -0.00073 0.00240
O8 0.00338 0.00318 0.00175
O9 0.00041 -0.00107 0.00056
O10 -0.00026 0.00117 0.00152
O11 -0.00099 -0.00062 -0.00104
O12 0.00123 0.00061 0.00084
O13 0.00109 0.00166 -0.00189
O14 0.00001 -0.00035 0.00002
O15 0.00038 -0.00585 -0.00121
O16 -0.00542 0.00070 -0.00091
O17 0.00167 0.00038 -0.00041
O18 0.00779 0.00090 -0.00083
O19 0.00182 -0.00155 0.00081
O20 0.00096 0.00121 0.00054
O21 0.00181 -0.00062 0.00022
O22 0.00093 -0.00042 -0.00117
O23 -0.00793 0.00279 0.00425
O24 0.00163 -0.00112 0.00018
O25 0.00100 0.00064 -0.00087
O26 0.00130 0.00001 0.00054
O27 -0.00130 -0.01384 -0.00348
O28 -0.00272 -0.00012 -0.00113
O29 0.00486 0.00153 0.00025
O30 0.00619 -0.00221 0.00269
O31 0.00327 0.00150 -0.00361
O32 -0.00283 -0.00235 -0.00204
O33 0.00130 -0.00133 -0.00005
O34 0.00140 -0.00233 -0.00039
O35 0.00069 -0.00156 -0.00092
O36 0.00066 -0.00090 -0.00057
K1 -0.00021 -0.00075 -0.00076
K2 0.00050 -0.00154 -0.00066
V1 -0.00099 -0.00427 -0.00210
V2 -0.00122 -0.00041 -0.00080
V3 -0.00194 -0.00066 -0.00117
V4 0.00395 0.00054 -0.00068
V5 -0.00563 0.00892 -0.00157
V6 -0.01388 -0.00149 -0.00060
V7 -0.00140 0.00262 0.00081
V8 0.00968 -0.01040 -0.00233
V9 -0.01136 0.01911 0.01200
V10 -0.01619 0.00153 -0.00785
V11 -0.00301 0.00096 0.00026
V12 0.00168 0.00194 0.00335
Ag1 -0.00600 -0.00261 -0.00066
Ag2 -0.00291 -0.00093 -0.00201
Ag3 -0.00001 -0.00073 -0.00128
Ag4 0.00130 -0.00066 0.00044
Au1 0.00081 0.00076 0.00024
Au2 -0.00068 0.00017 0.00066
Au3 -0.00215 0.00286 -0.00049
Au4 0.00011 0.00008 -0.00025
Tl1 0.02749 0.00560 0.00085
Tl2 0.00201 -0.00070 0.00222

Tl1 moved by -0.00056 0.01499 0.00001; energy -164522.870914
O1 -0.00098 -0.00177 -0.00435
O2 -0.00074 -0.00119 -0.00161
O3 -0.00020 -0.00058 0.00049
O4 0.00210 0.00054 0.00068
O5 -0.00017 -0.00022 -0.00114
O6 -0.00012 0.00026 -0.00050
O7 -0.00097 -0.00215 0.00227
O8 0.00257 0.00175 0.00085
O9 0.00003 -0.00114 -0.00185
O10 -0.00041 0.00208 0.00185
O11 0.00300 -0.00387 -0.00133
O12 -0.00069 -0.00153 -0.00100
O13 -0.00151 -0.00396 0.00502
O14 -0.00260 -0.00303 -0.00129
O15 0.00241 -0.00642 -0.00109
O16 0.00554 -0.00011 0.00239
O17 -0.00070 -0.00195 0.00230
O18 -0.00741 0.00099 0.00005
O19 0.00030 -0.00101 -0.00231
O20 0.00191 -0.00351 0.00029
O21 -0.00003 -0.00273 -0.00004
O22 -0.00129 0.00404 0.00058
O23 0.01088 -0.00905 -0.00585
O24 0.00086 -0.00230 0.00033
O25 0.00056 0.00034 -0.00342
O26 -0.00097 -0.00235 -0.00158
O27 -0.00005 -0.00077 -0.00108
O28 -0.00081 -0.00019 -0.00038
O29 -0.00008 0.00022 -0.00165
O30 -0.00564 0.00298 0.00159
O31 -0.00026 0.00031 -0.00222
O32 0.00204 -0.00099 -0.00106
O33 0.00045 -0.00133 0.00031
O34 -0.00113 0.00307 0.00035
O35 0.00055 -0.00023 0.00072
O36 0.00036 -0.00103 -0.00095
K1 -0.00053 0.00086 -0.00068
K2 0.00066 0.00462 0.00180
V1 0.00103 -0.00200 -0.00148
V2 -0.00144 -0.00041 -0.00085
V3 0.00281 0.00423 0.00380
V4 -0.00429 0.00861 0.00969
V5 -0.00735 0.01309 -0.00090
V6 0.00923 -0.00016 -0.00037
V7 0.00265 0.00613 0.00130
V8 -0.00642 0.03525 0.00368
V9 -0.00568 0.00218 0.00526
V10 0.00883 -0.00157 0.00461
V11 0.00000 0.00204 0.00245
V12 0.00085 0.00217 -0.00129
Ag1 0.00197 -0.00210 -0.00043
Ag2 -0.00071 -0.00248 -0.00069
Ag3 0.00055 -0.00111 -0.00151
Ag4 -0.00032 -0.00059 0.00150
Au1 0.00068 0.00059 0.00023
Au2 -0.00184 -0.00151 0.00037
Au3 -0.00435 -0.00004 -0.00228
Au4 -0.00007 -0.00036 -0.00026
Tl1 -0.00396 -0.02944 -0.00587
Tl2 0.00087 -0.00118 -0.00343

Tl1 moved by 0.00056 -0.01499 -0.00001; energy -164522.870904
O1 0.00122 0.00226 0.00614
O2 0.00109 0.00112 0.00035
O3 -0.00003 -0.00068 0.00000
O4 -0.00228 -0.00050 0.00165
O5 -0.00012 -0.00061 0.00101
O6 -0.00058 0.00093 -0.00063
O7 -0.00171 0.00249 -0.00159
O8 0.00375 0.00401 0.00265
O9 0.00095 -0.00016 0.00169
O10 -0.00048 0.00025 0.00049
O11 -0.00016 -0.00101 0.00069
O12 0.00064 0.00091 0.00106
O13 0.00248 0.00556 -0.00484
O14 0.00023 0.00103 0.00049
O15 -0.00139 0.00379 0.00024
O16 -0.00518 0.00056 -0.00211
O17 -0.00055 0.00029 -0.00139
O18 0.00713 -0.00068 -0.00037
O19 -0.00289 0.00261 0.00059
O20 0.00381 0.00753 0.00161
O21 0.00196 0.00205 0.00091
O22 -0.00011 -0.00246 -0.00192
O23 -0.01029 0.00637 0.00591
O24 -0.00087 0.00308 0.00115
O25 0.00086 0.00112 0.00228
O26 0.00076 -0.00014 0.00076
O27 0.00014 -0.00141 0.00048
O28 -0.00235 0.00053 -0.00065
O29 0.00004 0.00001 0.00054
O30 0.00445 -0.00331 -0.00091
O31 -0.00098 0.00051 0.00205
O32 -0.00086 0.00228 0.00350
O33 0.00048 0.00095 0.00056
O34 0.00200 -0.00437 -0.00092
O35 0.00044 -0.00121 -0.00098
O36 0.00058 -0.00025 -0.00043
K1 -0.00062 -0.00210 -0.00123
K2 -0.00181 -0.00470 -0.00212
V1 -0.00145 -0.00348 -0.00289
V2 -0.00014 -0.00067 0.00173
V3 -0.00359 -0.00295 -0.00257
V4 0.00109 -0.00421 -0.01109
V5 0.00188 -0.01413 -0.00039
V6 -0.00856 0.00158 0.00004
V7 -0.00094 -0.00448 -0.00118
V8 0.00581 -0.03276 -0.00403
V9 0.00535 -0.00444 -0.00506
V10 -0.00907 0.00723 -0.00195
V11 -0.00243 -0.00080 -0.00143
V12 0.00192 -0.00187 0.00269
Ag1 -0.00190 0.00124 -0.00007
Ag2 -0.00069 0.00140 0.00053
Ag3 0.00083 -0.00068 -0.00013
Ag4 0.00020 -0.00060 -0.00134
Au1 0.00127 0.00061 -0.00026
Au2 0.00279 0.00166 -0.00064
Au3 0.00320 -0.00113 0.00336
Au4 0.00031 0.00009 -0.00012
Tl1 0.00465 0.03068 0.00487
Tl2 -0.00029 0.00107 0.00322

Tl1 moved by -0.00369 -0.00548 0.01347; energy -164522.870936
O1 -0.00149 -0.00227 0.00776
O2 0.00015 -0.00010 -0.00093
O3 -0.00082 0.00039 -0.00085
O4 0.00273 -0.00004 0.00157
O5 0.00006 0.00067 -0.00389
O6 -0.00034 0.00124 -0.00154
O7 -0.00130 0.00159 -0.00243
O8 0.00288 0.00230 0.00083
O9 -0.00033 -0.00117 -0.00099
O10 -0.00056 0.00182 0.00079
O11 0.00599 -0.01084 -0.00069
O12 0.00057 -0.00128 0.00034
O13 0.00149 0.00287 -0.00298
O14 -0.00012 0.00009 0.00058
O15 -0.00270 0.00677 0.00211
O16 -0.00343 0.00018 -0.00049
O17 -0.00061 0.00009 -0.00123
O18 0.00716 -0.00024 0.00057
O19 -0.00219 -0.00126 0.00504
O20 0.00446 0.00563 0.00269
O21 0.00081 0.00032 0.00244
O22 -0.00047 -0.00004 -0.00032
O23 -0.00883 0.00477 0.00683
O24 -0.00098 0.00246 0.00117
O25 0.00135 0.00113 -0.00531
O26 -0.00113 -0.00273 -0.00148
O27 0.00031 -0.01100 -0.00059
O28 -0.00216 0.00008 -0.00117
O29 0.00038 -0.00173 0.00448
O30 -0.00853 0.00290 0.00279
O31 0.00005 0.00088 -0.00362
O32 -0.00054 -0.00228 -0.00070
O33 0.00096 -0.00070 -0.00064
O34 0.00045 0.00144 0.00039
O35 0.00069 -0.00154 -0.00169
O36 0.00054 -0.00137 -0.00154
K1 -0.00079 -0.00109 -0.00122
K2 -0.00045 -0.00026 -0.00141
V1 -0.00025 -0.00388 0.00190
V2 -0.00050 -0.00213 0.00407
V3 -0.00033 0.00135 -0.00056
V4 -0.00513 0.01881 0.00538
V5 0.00201 -0.01302 -0.00530
V6 -0.00912 0.00018 -0.00512
V7 0.00013 -0.00149 -0.00154
V8 0.00644 -0.01935 -0.00882
V9 -0.00683 0.01432 0.00402
V10 0.01379 0.00272 0.00542
V11 -0.00030 0.00213 0.00338
V12 0.00038 0.00064 0.00604
Ag1 -0.00295 -0.00114 -0.00216
Ag2 0.00176 -0.00002 0.00146
Ag3 0.00085 -0.00120 0.00008
Ag4 -0.00071 0.00007 0.00292
Au1 0.00068 0.00077 0.00058
Au2 -0.00031 -0.00013 -0.00060
Au3 0.00057 -0.00117 0.00105
Au4 0.00032 -0.00008 -0.00022
Tl1 0.00764 0.00787 -0.02350
Tl2 -0.00139 -0.00289 0.00689

Tl1 moved by 0.00369 0.00548 -0.01347; energy -164522.870951
O1 0.00173 0.00276 -0.00613
O2 0.00018 0.00002 -0.00035
O3 0.00061 -0.00168 0.00135
O4 -0.00295 0.00009 0.00073
O5 -0.00036 -0.00151 0.00380
O6 -0.00040 -0.00006 0.00039
O7 -0.00138 -0.00126 0.00309
O8 0.00343 0.00347 0.00267
O9 0.00133 -0.00013 0.00082
O10 -0.00033 0.00052 0.00155
O11 -0.00327 0.00603 -0.00011
O12 -0.00065 0.00067 -0.00029
O13 -0.00056 -0.00133 0.00328
O14 -0.00225 -0.00211 -0.00140
O15 0.00380 -0.00956 -0.00296
O16 0.00381 0.00027 0.00080
O17 -0.00064 -0.00175 0.00213
O18 -0.00748 0.00051 -0.00090
O19 -0.00042 0.00284 -0.00675
O20 0.00118 -0.00164 -0.00086
O21 0.00109 -0.00102 -0.00159
O22 -0.00093 0.00161 -0.00103
O23 0.00962 -0.00742 -0.00690
O24 0.00098 -0.00172 0.00032
O25 0.00007 0.00032 0.00420
O26 0.00093 0.00024 0.00066
O27 -0.00039 0.00872 0.00005
O28 -0.00098 0.00026 0.00016
O29 -0.00040 0.00196 -0.00561
O30 0.00736 -0.00309 -0.00199
O31 -0.00128 -0.00007 0.00345
O32 0.00166 0.00352 0.00314
O33 -0.00003 0.00031 0.00153
O34 0.00041 -0.00268 -0.00095
O35 0.00030 0.00013 0.00146
O36 0.00040 0.00010 0.00017
K1 -0.00036 -0.00014 -0.00067
K2 -0.00073 0.00010 0.00104
V1 -0.00019 -0.00158 -0.00626
V2 -0.00104 0.00106 -0.00319
V3 -0.00039 -0.00006 0.00185
V4 0.00200 -0.01466 -0.00667
V5 -0.00737 0.01207 0.00415
V6 0.00980 0.00127 0.00482
V7 0.00159 0.00318 0.00166
V8 -0.00695 0.02240 0.00848
V9 0.00650 -0.01631 -0.00378
V10 -0.01394 0.00289 -0.00278
V11 -0.00214 -0.00089 -0.00238
V12 0.00241 -0.00032 -0.00474
Ag1 0.00300 0.00024 0.00165
Ag2 -0.00321 -0.00107 -0.00164
Ag3 0.00052 -0.00059 -0.00174
Ag4 0.00058 -0.00125 -0.00274
Au1 0.00127 0.00043 -0.00062
Au2 0.00125 0.00026 0.00034
Au3 -0.00187 0.00005 -0.00007
Au4 -0.00008 -0.00019 -0.00016
Tl1 -0.00685 -0.00711 0.02276
Tl2 0.00201 0.00288 -0.00728

Tl2 moved by 0.01500 0.00000 0.00000; energy -164522.870968
O1 -0.00075 -0.00024 0.00217
O2 -0.00142 -0.00083 -0.00139
O3 0.00281 0.00709 0.00604
O4 0.00396 0.00003 0.00289
O5 -0.00387 -0.00203 0.00138
O6 -0.00928 0.00028 -0.00054
O7 -0.00590 0.00105 0.00100
O8 0.00709 0.00576 0.00298
O9 -0.00054 0.00003 0.00028
O10 -0.00175 0.00279 0.00208
O11 0.00640 -0.00676 -0.00147
O12 -0.00103 0.00060 0.00044
O13 0.00060 0.00087 -0.00002
O14 -0.00244 -0.00201 -0.00125
O15 -0.00259 0.00511 0.00409
O16 0.00125 0.00047 0.00049
O17 -0.00465 -0.00214 -0.00112
O18 -0.00560 0.00089 -0.00306
O19 -0.00411 0.00026 0.00078
O20 0.00446 0.00364 0.00280
O21 0.00012 0.00026 0.00065
O22 -0.00147 0.00230 -0.00107
O23 0.00042 -0.00076 0.00010
O24 -0.00017 0.00037 0.00052
O25 0.00123 0.00087 -0.00214
O26 -0.00077 -0.00168 -0.00090
O27 0.00022 -0.00168 -0.00073
O28 0.00123 0.00034 0.00029
O29 -0.00083 0.00064 -0.00391
O30 -0.00091 -0.00005 0.00051
O31 -0.00114 0.00259 -0.00427
O32 0.00069 0.00048 0.00088
O33 0.00029 0.00017 -0.00001
O34 0.00011 -0.00043 -0.00076
O35 0.00332 -0.00334 0.00127
O36 -0.00175 -0.00037 -0.00094
K1 -0.00180 0.00097 -0.00047
K2 -0.00104 -0.00007 -0.00041
V1 0.00583 -0.02291 -0.00305
V2 0.01892 0.00333 0.00074
V3 0.00266 -0.00052 0.00034
V4 -0.00774 0.00997 -0.00084
V5 0.00463 -0.01059 -0.00715
V6 0.01145 0.00143 0.00840
V7 0.00236 0.00094 0.00054
V8 -0.00082 0.00030 -0.00168
V9 -0.00010 -0.00057 0.00165
V10 0.00103 0.00256 0.00240
V11 0.00018 0.00048 0.00143
V12 -0.00486 0.00340 0.00134
Ag1 0.00053 -0.00065 0.00025
Ag2 0.00361 0.00053 0.00036
Ag3 0.00430 0.00043 0.00170
Ag4 -0.00159 0.00035 -0.00058
Au1 0.00122 -0.00016 0.00002
Au2 0.00012 -0.00200 0.00025
Au3 -0.00054 -0.00064 0.00068
Au4 0.00222 -0.00145 -0.00160
Tl1 -0.00155 0.00075 -0.00256
Tl2 -0.02221 -0.00041 -0.00976

Tl2 moved by -0.01500 0.00000 0.00000; energy -164522.870958
O1 0.00097 0.00070 -0.00048
O2 0.00175 0.00074 0.00011
O3 -0.00339 -0.00806 -0.00590
O4 -0.00411 0.00002 -0.00056
O5 0.00356 0.00119 -0.00151
O6 0.00859 0.00097 -0.00061
O7 0.00321 -0.00074 -0.00035
O8 -0.00080 -0.00001 0.00049
O9 0.00151 -0.00134 -0.00046
O10 0.00089 -0.00041 0.00028
O11 -0.00369 0.00169 0.00089
O12 0.00097 -0.00121 -0.00039
O13 0.00036 0.00068 0.00020
O14 0.00007 -0.00001 0.00043
O15 0.00354 -0.00795 -0.00479
O16 -0.00078 0.00001 -0.00015
O17 0.00337 0.00047 0.00197
O18 0.00535 -0.00069 0.00277
O19 0.00151 0.00132 -0.00249
O20 0.00115 0.00034 -0.00096
O21 0.00179 -0.00097 0.00020
O22 0.00009 -0.00073 -0.00028
O23 0.00066 -0.00157 -0.00027
O24 0.00015 0.00039 0.00097
O25 0.00015 0.00056 0.00100
O26 0.00055 -0.00084 0.00007
O27 -0.00006 -0.00060 0.00007
O28 -0.00432 -0.00002 -0.00131
O29 0.00078 -0.00043 0.00282
O30 -0.00039 -0.00027 0.00005
O31 -0.00010 -0.00179 0.00407
O32 0.00042 0.00076 0.00153
O33 0.00060 -0.00057 0.00088
O34 0.00072 -0.00085 0.00018
O35 -0.00226 0.00174 -0.00160
O36 0.00267 -0.00087 -0.00042
K1 0.00062 -0.00222 -0.00144
K2 -0.00014 -0.00005 0.00005
V1 -0.00626 0.01758 -0.00130
V2 -0.02028 -0.00429 0.00015
V3 -0.00336 0.00182 0.00095
V4 0.00457 -0.00552 -0.00043
V5 -0.00999 0.00969 0.00604
V6 -0.01086 0.00007 -0.00865
V7 -0.00062 0.00074 -0.00040
V8 0.00017 0.00287 0.00141
V9 -0.00017 -0.00148 -0.00140
V10 -0.00116 0.00311 0.00029
V11 -0.00256 0.00075 -0.00040
V12 0.00754 -0.00285 0.00012
Ag1 -0.00044 -0.00025 -0.00075
Ag2 -0.00505 -0.00164 -0.00052
Ag3 -0.00292 -0.00223 -0.00338
Ag4 0.00144 -0.00153 0.00075
Au1 0.00072 0.00136 -0.00006
Au2 0.00078 0.00207 -0.00047
Au3 -0.00080 -0.00044 0.00027
Au4 -0.00184 0.00107 0.00110
Tl1 0.00193 -0.00028 0.00176
Tl2 0.02318 0.00004 0.00985

Tl2 moved by -0.00056 0.01499 0.00001; energy -164522.870922
O1 -0.00152 -0.00297 0.00310
O2 -0.00074 -0.00175 -0.00125
O3 -0.00170 -0.00461 -0.00459
O4 0.00309 -0.00070 0.00300
O5 0.00029 -0.00188 0.00270
O6 -0.00931 0.00315 -0.00206
O7 0.00035 -0.00105 -0.00266
O8 0.00329 -0.00309 0.00196
O9 -0.00019 -0.00307 -0.00029
O10 -0.00156 0.00558 0.00262
O11 0.00578 -0.01041 -0.00109
O12 0.00031 -0.00196 -0.00045
O13 0.00087 0.00086 -0.00408
O14 -0.00210 -0.00180 -0.00136
O15 0.00092 0.00027 -0.00114
O16 0.00075 -0.00008 0.00005
O17 -0.00094 -0.00001 -0.00221
O18 -0.00301 0.00208 0.00069
O19 -0.00087 0.00040 -0.00235
O20 0.00394 0.00064 -0.00092
O21 0.00088 -0.00133 0.00010
O22 -0.00157 0.00352 -0.00002
O23 0.00051 -0.00099 0.00006
O24 -0.00008 -0.00004 0.00033
O25 -0.00071 -0.00228 -0.00302
O26 -0.00076 -0.00293 -0.00134
O27 -0.00058 -0.00067 0.00030
O28 0.00158 0.00009 0.00005
O29 -0.00009 -0.00007 -0.00076
O30 0.00000 -0.00038 0.00103
O31 -0.00051 -0.00280 0.00416
O32 -0.00013 -0.00088 0.00053
O33 -0.00037 -0.00100 -0.00116
O34 0.00060 0.00030 0.00073
O35 0.00489 -0.00570 0.00144
O36 0.00036 -0.00201 -0.00140
K1 0.00076 0.00392 0.00177
K2 -0.00062 0.00037 0.00054
V1 -0.00925 0.01589 -0.00371
V2 0.01249 -0.00326 0.00167
V3 0.00106 0.00454 0.00187
V4 -0.00405 0.02560 0.00001
V5 -0.00541 0.00002 0.00379
V6 0.00477 -0.00308 0.00228
V7 0.00216 0.00228 0.00220
V8 -0.00126 0.00261 0.00036
V9 0.00151 0.00001 -0.00094
V10 -0.00117 0.00388 -0.00129
V11 0.00127 0.00473 0.00250
V12 -0.00370 0.01370 0.01225
Ag1 -0.00004 -0.00066 -0.00076
Ag2 0.00077 -0.00180 -0.00046
Ag3 0.00037 -0.00342 -0.00166
Ag4 0.00076 0.00205 -0.00200
Au1 0.00018 0.00160 -0.00019
Au2 -0.00107 -0.00026 -0.00137
Au3 -0.00092 -0.00088 0.00029
Au4 -0.00227 -0.00125 0.00025
Tl1 0.00089 -0.00087 -0.00378
Tl2 0.00109 -0.02812 -0.00436

Tl2 moved by 0.00056 -0.01499 -0.00001; energy -164522.870923
O1 0.00178 0.00348 -0.00148
O2 0.00107 0.00168 -0.00002
O3 0.00116 0.00360 0.00485
O4 -0.00334 0.00074 -0.00072
O5 -0.00057 0.00107 -0.00287
O6 0.00868 -0.00177 0.00084
O7 -0.00303 0.00141 0.00326
O8 0.00313 0.00883 0.00159
O9 0.00120 0.00177 0.00012
O10 0.00067 -0.00321 -0.00028
O11 -0.00316 0.00546 0.00053
O12 -0.00037 0.00135 0.00050
O13 0.00007 0.00069 0.00434
O14 -0.00026 -0.00020 0.00055
O15 0.00012 -0.00296 0.00045
O16 -0.00030 0.00056 0.00028
O17 -0.00031 -0.00163 0.00307
O18 0.00284 -0.00188 -0.00088
O19 -0.00174 0.00118 0.00070
O20 0.00176 0.00340 0.00279
O21 0.00102 0.00065 0.00075
O22 0.00020 -0.00199 -0.00132
O23 0.00057 -0.00135 -0.00023
O24 0.00007 0.00081 0.00116
O25 0.00213 0.00375 0.00196
O26 0.00054 0.00043 0.00052
O27 0.00075 -0.00161 -0.00096
O28 -0.00475 0.00023 -0.00107
O29 0.00004 0.00027 -0.00028
O30 -0.00131 0.00006 -0.00049
O31 -0.00073 0.00361 -0.00434
O32 0.00125 0.00213 0.00191
O33 0.00129 0.00061 0.00206
O34 0.00023 -0.00158 -0.00131
O35 -0.00393 0.00424 -0.00183
O36 0.00060 0.00071 0.00002
K1 -0.00189 -0.00510 -0.00362
K2 -0.00056 -0.00049 -0.00091
V1 0.00860 -0.02136 -0.00074
V2 -0.01396 0.00211 -0.00072
V3 -0.00180 -0.00327 -0.00058
V4 0.00085 -0.02164 -0.00125
V5 0.00007 -0.00123 -0.00503
V6 -0.00431 0.00455 -0.00269
V7 -0.00044 -0.00063 -0.00210
V8 0.00063 0.00053 -0.00062
V9 -0.00181 -0.00207 0.00114
V10 0.00106 0.00178 0.00397
V11 -0.00373 -0.00348 -0.00150
V12 0.00650 -0.01340 -0.01107
Ag1 0.00012 -0.00024 0.00026
Ag2 -0.00219 0.00076 0.00029
Ag3 0.00103 0.00163 0.00003
Ag4 -0.00087 -0.00321 0.00214
Au1 0.00178 -0.00040 0.00015
Au2 0.00207 0.00038 0.00118
Au3 -0.00042 -0.00021 0.00066
Au4 0.00256 0.00100 -0.00065
Tl1 -0.00053 0.00137 0.00302
Tl2 -0.00015 0.02804 0.00447

Tl2 moved by -0.00369 -0.00548 0.01347; energy -164522.870962
O1 0.00108 0.00168 -0.00067
O2 0.00127 0.00097 0.00062
O3 -0.00100 0.00675 0.00686
O4 -0.00197 0.00033 0.00077
O5 -0.00052 0.00066 -0.00216
O6 0.00795 -0.00128 0.00207
O7 -0.00198 -0.00122 0.00633
O8 0.00509 0.00667 0.00398
O9 0.00054 0.00026 0.00182
O10 -0.00064 -0.00114 0.00084
O11 -0.00327 0.00494 0.00218
O12 -0.00073 0.00139 0.00079
O13 0.00143 0.00176 -0.00528
O14 -0.00236 -0.00225 -0.00129
O15 0.00440 -0.00837 -0.00276
O16 0.00044 0.00023 -0.00019
O17 -0.00139 -0.00321 0.00641
O18 -0.00883 0.00228 -0.00063
O19 -0.00114 0.00100 -0.00395
O20 0.00244 0.00005 -0.00045
O21 0.00168 -0.00063 -0.00008
O22 -0.00112 0.00251 -0.00036
O23 0.00116 -0.00005 -0.00079
O24 -0.00023 -0.00018 -0.00014
O25 -0.00075 -0.00101 0.00596
O26 -0.00051 -0.00137 -0.00082
O27 0.00112 -0.00214 -0.00197
O28 0.00169 -0.00001 0.00103
O29 0.00002 0.00124 -0.00470
O30 -0.00154 -0.00020 -0.00103
O31 -0.00046 0.00241 -0.00406
O32 -0.00025 -0.00041 -0.00005
O33 -0.00048 -0.00068 -0.00074
O34 0.00025 -0.00086 -0.00125
O35 0.00688 -0.01085 0.00302
O36 0.00155 -0.00177 -0.00046
K1 -0.00029 -0.00007 -0.00226
K2 -0.00068 0.00037 0.00098
V1 0.00559 -0.01900 -0.00674
V2 -0.01331 0.00033 -0.00553
V3 -0.00150 -0.00143 -0.00163
V4 0.00175 -0.01394 -0.00706
V5 -0.00760 0.01033 0.00078
V6 0.01413 0.00164 0.00419
V7 0.00195 0.00206 0.00291
V8 -0.00162 0.00099 0.00388
V9 0.00036 -0.00075 0.00550
V10 0.00027 0.00178 0.00586
V11 -0.00102 0.00133 -0.00054
V12 -0.00423 0.01914 0.00681
Ag1 0.00027 -0.00075 0.00056
Ag2 -0.00306 -0.00105 -0.00175
Ag3 0.00350 0.00019 0.00101
Ag4 -0.00062 -0.00275 0.00178
Au1 0.00107 0.00072 -0.00108
Au2 0.00089 -0.00011 -0.00039
Au3 -0.00043 -0.00023 0.00046
Au4 -0.00085 0.00023 0.00022
Tl1 -0.00173 -0.00259 0.00677
Tl2 -0.00267 0.00607 -0.02356

Tl2 moved by 0.00369 0.00548 -0.01347; energy -164522.870966
O1 -0.00084 -0.00120 0.00235
O2 -0.00093 -0.00104 -0.00189
O3 0.00056 -0.00786 -0.00653
O4 0.00176 -0.00027 0.00154
O5 0.00023 -0.00146 0.00196
O6 -0.00857 0.00263 -0.00328
O7 -0.00071 0.00155 -0.00567
O8 0.00123 -0.00090 -0.00051
O9 0.00045 -0.00156 -0.00198
O10 -0.00023 0.00355 0.00153
O11 0.00594 -0.00989 -0.00274
O12 0.00066 -0.00199 -0.00073
O13 -0.00047 -0.00020 0.00549
O14 0.00000 0.00023 0.00047
O15 -0.00333 0.00554 0.00206
O16 0.00001 0.00025 0.00052
O17 0.00014 0.00155 -0.00548
O18 0.00851 -0.00202 0.00047
O19 -0.00146 0.00057 0.00227
O20 0.00320 0.00394 0.00230
O21 0.00023 -0.00007 0.00095
O22 -0.00028 -0.00093 -0.00097
O23 -0.00008 -0.00223 0.00062
O24 0.00021 0.00095 0.00163
O25 0.00215 0.00246 -0.00707
O26 0.00028 -0.00116 -0.00002
O27 -0.00093 -0.00017 0.00129
O28 -0.00489 0.00033 -0.00208
O29 -0.00006 -0.00103 0.00361
O30 0.00020 -0.00013 0.00156
O31 -0.00078 -0.00160 0.00384
O32 0.00136 0.00165 0.00247
O33 0.00139 0.00029 0.00161
O34 0.00059 -0.00043 0.00065
O35 -0.00603 0.00926 -0.00360
O36 -0.00060 0.00046 -0.00091
K1 -0.00087 -0.00121 0.00034
K2 -0.00050 -0.00048 -0.00133
V1 -0.00604 0.01352 0.00244
V2 0.01180 -0.00148 0.00644
V3 0.00077 0.00269 0.00289
V4 -0.00488 0.01817 0.00574
V5 0.00224 -0.01129 -0.00199
V6 -0.01342 -0.00017 -0.00457
V7 -0.00022 -0.00039 -0.00279
V8 0.00100 0.00213 -0.00416
V9 -0.00066 -0.00129 -0.00524
V10 -0.00038 0.00388 -0.00312
V11 -0.00139 -0.00005 0.00157
V12 0.00709 -0.01891 -0.00542
Ag1 -0.00019 -0.00015 -0.00107
Ag2 0.00162 -0.00002 0.00156
Ag3 -0.00213 -0.00200 -0.00264
Ag4 0.00049 0.00159 -0.00161
Au1 0.00088 0.00050 0.00104
Au2 0.00005 0.00023 0.00014
Au3 -0.00091 -0.00085 0.00049
Au4 0.00112 -0.00052 -0.00062
Tl1 0.00204 0.00299 -0.00737
Tl2 0.00359 -0.00598 0.02355
```

The force constants are Φ(iα, jβ) = −ΔF(jβ)/Δu(iα), with the forces at rest taken off. In the first cell the force on O1 changes by -0.17930 eV/Å along its shift, so its spring that way is 0.17930/0.015 = 11.954 eV/Å² from this one sense. The two senses are averaged, and symmetry supplies the other atoms.

An exact Φ is symmetric, and each row sums to zero over the atoms, since moving the whole crystal costs nothing. The raw one is asymmetric by 0.0012 eV/Å² in root mean square and 0.021 at most, and its sums miss zero by up to 0.00072. Both faults were taken out. That repair, weighted by the masses and applied to a mode's eigenvector, measures the mode's noise, which is taken as no less than the root-mean-square asymmetry divided by the mode's mean mass, weighted by the squared displacements. For the lowest mode its size is 4.46e-05 eV/Å²/amu, which is worth 521.47 × √4.46e-05 = 3.5 cm⁻¹. A mode whose frequency is under its own noise can't be told from zero.

Each site's own block of Φ gives the springs that hold it when all other atoms stand still, and the frequencies at which it would rattle alone:

| Site | Atoms | Principal springs (eV/Å²) | Lone frequencies (cm⁻¹) |
| --- | --- | --- | --- |
| O1 | 1 | 7.27 11.99 27.02 | 352 451 678 |
| O2 | 1 | 5.04 9.93 27.18 | 293 411 680 |
| O3 | 1 | 3.08 5.99 36.23 | 229 319 785 |
| O4 | 1 | 3.97 9.66 32.79 | 260 405 746 |
| O5 | 1 | 6.50 9.61 26.59 | 332 404 672 |
| O6 | 1 | 3.97 5.70 34.75 | 260 311 769 |
| O7 | 1 | 7.74 11.39 25.40 | 363 440 657 |
| O8 | 1 | 4.71 5.30 34.90 | 283 300 770 |
| O9 | 1 | 6.85 11.33 27.90 | 341 439 689 |
| O10 | 1 | 4.31 8.09 30.97 | 271 371 726 |
| O11 | 1 | 3.98 5.18 36.92 | 260 297 792 |
| O12 | 1 | 4.76 5.26 36.01 | 284 299 782 |
| O13 | 1 | 5.57 7.96 27.22 | 308 368 680 |
| O14 | 1 | 4.71 6.31 37.98 | 283 328 803 |
| O15 | 1 | 2.95 5.23 36.54 | 224 298 788 |
| O16 | 1 | 4.05 10.37 33.33 | 262 420 753 |
| O17 | 1 | 6.13 8.63 25.06 | 323 383 653 |
| O18 | 1 | 3.35 5.36 38.87 | 239 302 813 |
| O19 | 1 | 7.37 10.40 25.07 | 354 421 653 |
| O20 | 1 | 4.96 6.04 36.26 | 290 320 785 |
| O21 | 1 | 7.38 9.10 27.32 | 354 393 681 |
| O22 | 1 | 4.28 9.14 28.60 | 270 394 697 |
| O23 | 1 | 3.99 4.86 39.34 | 260 287 818 |
| O24 | 1 | 4.47 5.37 35.31 | 276 302 775 |
| O25 | 1 | 7.38 9.88 26.32 | 354 410 669 |
| O26 | 1 | 4.92 7.20 34.70 | 289 350 768 |
| O27 | 1 | 3.05 5.56 37.77 | 228 308 801 |
| O28 | 1 | 4.79 13.84 23.49 | 285 485 632 |
| O29 | 1 | 6.86 10.15 25.65 | 341 415 660 |
| O30 | 1 | 3.39 5.46 36.00 | 240 305 782 |
| O31 | 1 | 6.14 9.91 25.82 | 323 410 663 |
| O32 | 1 | 5.28 7.96 29.92 | 300 368 713 |
| O33 | 1 | 8.04 14.22 27.43 | 370 492 683 |
| O34 | 1 | 4.60 8.43 28.48 | 280 379 696 |
| O35 | 1 | 3.79 4.92 40.27 | 254 289 827 |
| O36 | 1 | 4.29 4.98 35.40 | 270 291 776 |
| K1 | 1 | 2.22 2.42 4.80 | 124 130 183 |
| K2 | 1 | 1.82 2.73 4.58 | 112 138 178 |
| V1 | 1 | 24.22 42.59 47.98 | 360 477 506 |
| V2 | 1 | 26.33 31.24 45.57 | 375 408 493 |
| V3 | 1 | 23.86 33.41 45.41 | 357 422 492 |
| V4 | 1 | 27.95 37.51 45.68 | 386 447 494 |
| V5 | 1 | 25.37 42.76 49.37 | 368 478 513 |
| V6 | 1 | 26.40 28.69 49.82 | 375 391 516 |
| V7 | 1 | 27.18 41.56 48.42 | 381 471 508 |
| V8 | 1 | 25.70 35.50 48.00 | 370 435 506 |
| V9 | 1 | 22.86 38.21 48.73 | 349 452 510 |
| V10 | 1 | 25.56 27.25 47.07 | 369 381 501 |
| V11 | 1 | 26.60 41.10 48.23 | 377 468 507 |
| V12 | 1 | 24.83 28.08 49.51 | 364 387 514 |
| Ag1 | 1 | 2.11 3.84 4.93 | 73 98 112 |
| Ag2 | 1 | 2.67 3.35 4.58 | 82 92 107 |
| Ag3 | 1 | 1.41 3.97 5.48 | 60 100 118 |
| Ag4 | 1 | 2.15 3.43 9.85 | 74 93 158 |
| Au1 | 1 | 4.64 6.13 20.08 | 80 92 166 |
| Au2 | 1 | 2.73 4.92 28.37 | 61 82 198 |
| Au3 | 1 | 2.78 5.36 29.04 | 62 86 200 |
| Au4 | 1 | 2.79 5.37 26.93 | 62 86 193 |
| Tl1 | 1 | 1.47 1.75 2.49 | 44 48 58 |
| Tl2 | 1 | 1.04 1.80 2.60 | 37 49 59 |

#### The modes

Dividing Φ by the square roots of the two masses gives the dynamical matrix, whose eigenvalues are the squared frequencies. Three are the crystal's rigid translations, which leaves 177 optical modes. The matrix was first split by the point group's representations, so that each mode has a label however close two frequencies lie. By symmetry the optical modes are 177A, allowed in both Raman and infrared spectra.

For the highest mode the eigenvalue is 3.4320 eV/Å²/amu, and 521.47 × √3.4320 = 966.1 cm⁻¹. These are transverse frequencies, without the field of a long polar wave. The number of atoms that take part is the inverse of the sum of the squares of their shares of the kinetic energy.

| Mode | cm⁻¹ | THz | Symmetry | Allowed in | Atoms taking part | Kinetic energy and motion |
| --- | --- | --- | --- | --- | --- | --- |
| 1 | 30.1 | 0.90 | A | Raman and infrared | 2.6 | Tl 80% |
| 2 | 31.8 | 0.95 | A | Raman and infrared | 5.9 | Tl 39%, Au 29%, Ag 24% |
| 3 | 37.2 | 1.11 | A | Raman and infrared | 4.0 | Tl 65%, Au 25% |
| 4 | 39.8 | 1.19 | A | Raman and infrared | 5.0 | Tl 55%, Ag 16% |
| 5 | 40.0 | 1.20 | A | Raman and infrared | 6.9 | Tl 40%, Au 37%, Ag 18% |
| 6 | 42.9 | 1.29 | A | Raman and infrared | 5.8 | Tl 49%, Au 27%, Ag 19% |
| 7 | 47.1 | 1.41 | A | Raman and infrared | 5.5 | Tl 51%, Au 26%, Ag 18% |
| 8 | 49.5 | 1.48 | A | Raman and infrared | 7.4 | Tl 41%, Au 29%, Ag 23% |
| 9 | 52.4 | 1.57 | A | Raman and infrared | 3.2 | Tl 54%, Au 25% |
| 10 | 54.9 | 1.64 | A | Raman and infrared | 8.7 | Ag 31%, Au 29%, Tl 29% |
| 11 | 57.2 | 1.72 | A | Raman and infrared | 7.1 | Au 55%, Ag 23% |
| 12 | 58.5 | 1.75 | A | Raman and infrared | 9.1 | Au 44%, Ag 35% |
| 13 | 60.2 | 1.80 | A | Raman and infrared | 4.8 | Ag 51%, Au 36% |
| 14 | 63.3 | 1.90 | A | Raman and infrared | 6.8 | Au 42%, Ag 41% |
| 15 | 64.9 | 1.94 | A | Raman and infrared | 6.6 | Au 39%, Ag 38% |
| 16 | 65.5 | 1.96 | A | Raman and infrared | 8.3 | Au 52%, Ag 28% |
| 17 | 67.7 | 2.03 | A | Raman and infrared | 9.8 | Ag 57%, Au 24% |
| 18 | 70.9 | 2.13 | A | Raman and infrared | 11.6 | Au 41%, Ag 27%, O 16% |
| 19 | 73.5 | 2.20 | A | Raman and infrared | 8.2 | Ag 49%, Au 24% |
| 20 | 74.9 | 2.25 | A | Raman and infrared | 6.4 | Ag 39%, Au 38% |
| 21 | 77.4 | 2.32 | A | Raman and infrared | 8.4 | Ag 52%, Au 19% |
| 22 | 78.2 | 2.35 | A | Raman and infrared | 10.5 | Ag 38%, Au 34% |
| 23 | 80.3 | 2.41 | A | Raman and infrared | 7.1 | Au 48%, Ag 29% |
| 24 | 82.8 | 2.48 | A | Raman and infrared | 3.1 | Ag 67%, Au 17% |
| 25 | 84.1 | 2.52 | A | Raman and infrared | 9.7 | Au 39%, Ag 29%, O 17% |
| 26 | 88.1 | 2.64 | A | Raman and infrared | 15.9 | Ag 31%, Au 29%, O 22% |
| 27 | 92.2 | 2.76 | A | Raman and infrared | 4.6 | Ag 43%, Au 37% |
| 28 | 95.9 | 2.87 | A | Raman and infrared | 19.4 | O 33%, Ag 25%, K 15% |
| 29 | 102.3 | 3.07 | A | Raman and infrared | 25.6 | O 31%, Au 22%, V 21% |
| 30 | 104.8 | 3.14 | A | Raman and infrared | 3.6 | K 60% |
| 31 | 109.2 | 3.27 | A | Raman and infrared | 32.2 | O 47%, V 37% |
| 32 | 109.8 | 3.29 | A | Raman and infrared | 19.7 | O 38%, V 20%, Ag 17% |
| 33 | 112.8 | 3.38 | A | Raman and infrared | 23.5 | O 45%, Ag 23% |
| 34 | 115.7 | 3.47 | A | Raman and infrared | 10.1 | K 29%, O 26%, V 20% |
| 35 | 117.9 | 3.53 | A | Raman and infrared | 7.8 | K 43%, O 20% |
| 36 | 119.0 | 3.57 | A | Raman and infrared | 9.9 | K 32%, O 31%, V 21% |
| 37 | 122.9 | 3.68 | A | Raman and infrared | 12.3 | K 36%, O 32%, V 20% |
| 38 | 124.1 | 3.72 | A | Raman and infrared | 12.9 | O 26%, K 26%, V 24% |
| 39 | 126.9 | 3.81 | A | Raman and infrared | 22.1 | O 34%, V 27%, K 19% |
| 40 | 129.5 | 3.88 | A | Raman and infrared | 22.7 | O 41%, V 26%, K 20% |
| 41 | 133.3 | 4.00 | A | Raman and infrared | 24.1 | O 46%, V 24% |
| 42 | 139.4 | 4.18 | A | Raman and infrared | 13.6 | O 41%, V 27%, K 21% |
| 43 | 144.7 | 4.34 | A | Raman and infrared | 26.2 | O 46%, V 35% |
| 44 | 145.2 | 4.35 | A | Raman and infrared | 26.4 | O 47%, V 37% |
| 45 | 148.5 | 4.45 | A | Raman and infrared | 30.2 | O 69%, V 19% |
| 46 | 152.2 | 4.56 | A | Raman and infrared | 24.4 | O 48%, V 39% |
| 47 | 152.8 | 4.58 | A | Raman and infrared | 30.5 | O 60%, V 29% |
| 48 | 154.9 | 4.64 | A | Raman and infrared | 30.4 | O 61%, V 30% |
| 49 | 158.4 | 4.75 | A | Raman and infrared | 28.3 | O 42%, V 40% |
| 50 | 160.5 | 4.81 | A | Raman and infrared | 24.5 | O 50%, V 42% |
| 51 | 163.3 | 4.90 | A | Raman and infrared | 28.2 | O 57%, V 26% |
| 52 | 167.1 | 5.01 | A | Raman and infrared | 19.0 | O 51%, V 26%, K 19% |
| 53 | 170.4 | 5.11 | A | Raman and infrared | 20.0 | O 58%, V 22%, K 18% |
| 54 | 174.4 | 5.23 | A | Raman and infrared | 19.3 | O 41%, V 28%, K 26% |
| 55 | 175.8 | 5.27 | A | Raman and infrared | 22.4 | O 66%, V 25% |
| 56 | 180.9 | 5.42 | A | Raman and infrared | 32.6 | O 60%, V 26% |
| 57 | 184.5 | 5.53 | A | Raman and infrared | 37.7 | O 60%, V 32% |
| 58 | 186.7 | 5.60 | A | Raman and infrared | 27.3 | O 53%, V 38% |
| 59 | 188.9 | 5.66 | A | Raman and infrared | 16.4 | V 61%, O 33% |
| 60 | 190.8 | 5.72 | A | Raman and infrared | 29.7 | O 59%, V 33% |
| 61 | 196.8 | 5.90 | A | Raman and infrared | 23.0 | O 57%, V 32% |
| 62 | 198.1 | 5.94 | A | Raman and infrared | 30.3 | O 62%, V 22% |
| 63 | 203.7 | 6.11 | A | Raman and infrared | 27.8 | O 69%, V 25% |
| 64 | 204.3 | 6.13 | A | Raman and infrared | 26.1 | O 63%, V 23% |
| 65 | 207.1 | 6.21 | A | Raman and infrared | 24.5 | O 68%, V 27% |
| 66 | 212.1 | 6.36 | A | Raman and infrared | 27.8 | O 63%, V 34% |
| 67 | 215.0 | 6.45 | A | Raman and infrared | 26.9 | O 68%, V 28% |
| 68 | 218.6 | 6.55 | A | Raman and infrared | 28.4 | O 71%, V 22% |
| 69 | 221.8 | 6.65 | A | Raman and infrared | 18.0 | O 87% |
| 70 | 223.4 | 6.70 | A | Raman and infrared | 17.4 | O 67%, V 30% |
| 71 | 224.8 | 6.74 | A | Raman and infrared | 25.3 | O 73%, V 24% |
| 72 | 230.2 | 6.90 | A | Raman and infrared | 24.1 | O 74%, V 22% |
| 73 | 232.4 | 6.97 | A | Raman and infrared | 24.9 | O 65%, V 32% |
| 74 | 234.9 | 7.04 | A | Raman and infrared | 20.5 | O 72%, V 25% |
| 75 | 236.4 | 7.09 | A | Raman and infrared | 12.8 | O 81%, V 17% |
| 76 | 239.2 | 7.17 | A | Raman and infrared | 22.4 | O 75%, V 22% |
| 77 | 241.0 | 7.23 | A | Raman and infrared | 19.1 | O 74%, V 22% |
| 78 | 246.3 | 7.39 | A | Raman and infrared | 14.7 | O 81%, V 15% |
| 79 | 247.2 | 7.41 | A | Raman and infrared | 23.7 | O 75%, V 23% |
| 80 | 250.1 | 7.50 | A | Raman and infrared | 13.0 | O 79%, V 19% |
| 81 | 255.8 | 7.67 | A | Raman and infrared | 22.3 | O 75%, V 22% |
| 82 | 260.6 | 7.81 | A | Raman and infrared | 20.0 | O 79% |
| 83 | 262.4 | 7.87 | A | Raman and infrared | 17.5 | O 73%, V 23% |
| 84 | 270.5 | 8.11 | A | Raman and infrared | 11.0 | O 84% |
| 85 | 271.9 | 8.15 | A | Raman and infrared | 9.6 | O 85% |
| 86 | 276.6 | 8.29 | A | Raman and infrared | 10.8 | O 72%, V 26% |
| 87 | 282.5 | 8.47 | A | Raman and infrared | 23.3 | O 76%, V 22% |
| 88 | 285.3 | 8.55 | A | Raman and infrared | 17.9 | O 85% |
| 89 | 298.6 | 8.95 | A | Raman and infrared | 22.4 | O 80%, V 18% |
| 90 | 303.7 | 9.11 | A | Raman and infrared | 17.4 | O 85% |
| 91 | 305.3 | 9.15 | A | Raman and infrared | 22.9 | O 86% |
| 92 | 307.8 | 9.23 | A | Raman and infrared | 11.2 | O 83% |
| 93 | 317.0 | 9.50 | A | Raman and infrared | 25.3 | O 72%, V 27% |
| 94 | 320.9 | 9.62 | A | Raman and infrared | 10.5 | O 67%, V 31% |
| 95 | 323.6 | 9.70 | A | Raman and infrared | 19.4 | O 73%, V 25% |
| 96 | 330.2 | 9.90 | A | Raman and infrared | 9.8 | O 73%, V 24% |
| 97 | 332.0 | 9.95 | A | Raman and infrared | 22.6 | O 74%, V 22% |
| 98 | 338.3 | 10.14 | A | Raman and infrared | 17.9 | O 78%, V 20% |
| 99 | 348.4 | 10.44 | A | Raman and infrared | 18.6 | O 86% |
| 100 | 350.7 | 10.51 | A | Raman and infrared | 19.1 | O 88% |
| 101 | 352.2 | 10.56 | A | Raman and infrared | 12.9 | O 88% |
| 102 | 357.6 | 10.72 | A | Raman and infrared | 17.7 | O 85% |
| 103 | 365.4 | 10.95 | A | Raman and infrared | 28.8 | O 76%, V 22% |
| 104 | 368.9 | 11.06 | A | Raman and infrared | 21.6 | O 88% |
| 105 | 371.8 | 11.15 | A | Raman and infrared | 21.9 | O 83%, V 17% |
| 106 | 377.7 | 11.32 | A | Raman and infrared | 23.4 | O 85% |
| 107 | 381.6 | 11.44 | A | Raman and infrared | 15.7 | O 88% |
| 108 | 382.9 | 11.48 | A | Raman and infrared | 21.4 | O 87% |
| 109 | 387.8 | 11.62 | A | Raman and infrared | 24.1 | O 85% |
| 110 | 392.5 | 11.77 | A | Raman and infrared | 24.3 | O 70%, V 30% |
| 111 | 395.5 | 11.86 | A | Raman and infrared | 24.2 | O 79%, V 21% |
| 112 | 397.2 | 11.91 | A | Raman and infrared | 20.0 | O 74%, V 25% |
| 113 | 400.7 | 12.01 | A | Raman and infrared | 26.8 | O 76%, V 21% |
| 114 | 402.3 | 12.06 | A | Raman and infrared | 28.5 | O 74%, V 25% |
| 115 | 403.4 | 12.09 | A | Raman and infrared | 29.6 | O 69%, V 29% |
| 116 | 410.2 | 12.30 | A | Raman and infrared | 26.4 | O 68%, V 31% |
| 117 | 411.0 | 12.32 | A | Raman and infrared | 21.5 | O 70%, V 29% |
| 118 | 413.3 | 12.39 | A | Raman and infrared | 28.3 | O 82%, V 17% |
| 119 | 418.6 | 12.55 | A | Raman and infrared | 26.8 | O 61%, V 39% |
| 120 | 419.9 | 12.59 | A | Raman and infrared | 23.2 | O 62%, V 37% |
| 121 | 425.9 | 12.77 | A | Raman and infrared | 13.7 | O 52%, V 47% |
| 122 | 427.5 | 12.82 | A | Raman and infrared | 17.6 | O 55%, V 45% |
| 123 | 432.1 | 12.95 | A | Raman and infrared | 15.9 | O 71%, V 28% |
| 124 | 435.8 | 13.07 | A | Raman and infrared | 19.1 | O 67%, V 32% |
| 125 | 437.1 | 13.10 | A | Raman and infrared | 22.3 | O 57%, V 41% |
| 126 | 440.9 | 13.22 | A | Raman and infrared | 15.6 | O 70%, V 28% |
| 127 | 445.2 | 13.35 | A | Raman and infrared | 24.1 | O 62%, V 36% |
| 128 | 447.8 | 13.43 | A | Raman and infrared | 22.4 | O 81%, V 17% |
| 129 | 452.5 | 13.56 | A | Raman and infrared | 16.1 | O 74%, V 25% |
| 130 | 455.3 | 13.65 | A | Raman and infrared | 17.6 | O 81%, V 18% |
| 131 | 457.6 | 13.72 | A | Raman and infrared | 20.0 | O 73%, V 23% |
| 132 | 468.5 | 14.05 | A | Raman and infrared | 16.8 | O 73%, V 27% |
| 133 | 471.2 | 14.12 | A | Raman and infrared | 24.3 | O 68%, V 31% |
| 134 | 474.9 | 14.24 | A | Raman and infrared | 22.5 | O 73%, V 26% |
| 135 | 476.7 | 14.29 | A | Raman and infrared | 19.8 | O 69%, V 30% |
| 136 | 478.8 | 14.35 | A | Raman and infrared | 11.4 | O 72%, V 24% |
| 137 | 480.9 | 14.42 | A | Raman and infrared | 14.3 | O 74%, V 25% |
| 138 | 495.1 | 14.84 | A | Raman and infrared | 14.3 | O 85%; stretches V–O |
| 139 | 500.2 | 15.00 | A | Raman and infrared | 12.5 | O 84% |
| 140 | 505.7 | 15.16 | A | Raman and infrared | 5.5 | O 89% |
| 141 | 510.4 | 15.30 | A | Raman and infrared | 10.0 | O 84%, V 16% |
| 142 | 529.7 | 15.88 | A | Raman and infrared | 11.0 | O 88%; stretches V–O |
| 143 | 532.1 | 15.95 | A | Raman and infrared | 5.3 | O 87%; stretches V–O |
| 144 | 638.8 | 19.15 | A | Raman and infrared | 2.5 | O 87%; stretches V–O |
| 145 | 662.5 | 19.86 | A | Raman and infrared | 8.3 | O 84%, V 15%; stretches V–O |
| 146 | 666.9 | 19.99 | A | Raman and infrared | 9.9 | O 95%; stretches V–O |
| 147 | 685.9 | 20.56 | A | Raman and infrared | 11.5 | O 85%; stretches V–O |
| 148 | 700.8 | 21.01 | A | Raman and infrared | 10.7 | O 86%; stretches V–O |
| 149 | 708.4 | 21.24 | A | Raman and infrared | 8.9 | O 92%; stretches V–O |
| 150 | 713.8 | 21.40 | A | Raman and infrared | 11.0 | O 86%; stretches V–O |
| 151 | 716.5 | 21.48 | A | Raman and infrared | 6.6 | O 88%; stretches V–O |
| 152 | 732.5 | 21.96 | A | Raman and infrared | 12.7 | O 85%; stretches V–O |
| 153 | 743.3 | 22.28 | A | Raman and infrared | 12.2 | O 86%; stretches V–O |
| 154 | 755.3 | 22.64 | A | Raman and infrared | 10.3 | O 88%; stretches V–O |
| 155 | 772.1 | 23.15 | A | Raman and infrared | 8.5 | O 85%; stretches V–O |
| 156 | 781.4 | 23.43 | A | Raman and infrared | 6.7 | O 87%; stretches V–O |
| 157 | 784.5 | 23.52 | A | Raman and infrared | 9.7 | O 87%; stretches V–O |
| 158 | 803.1 | 24.08 | A | Raman and infrared | 5.4 | O 82%, V 18%; stretches V–O |
| 159 | 809.0 | 24.25 | A | Raman and infrared | 5.1 | O 80%, V 20%; stretches V–O |
| 160 | 815.3 | 24.44 | A | Raman and infrared | 4.2 | O 81%, V 19%; stretches V–O |
| 161 | 827.0 | 24.79 | A | Raman and infrared | 4.3 | O 81%, V 18%; stretches V–O |
| 162 | 849.4 | 25.46 | A | Raman and infrared | 4.7 | O 76%, V 24%; stretches V–O |
| 163 | 862.0 | 25.84 | A | Raman and infrared | 8.5 | O 73%, V 27%; stretches V–O |
| 164 | 870.4 | 26.09 | A | Raman and infrared | 13.5 | O 72%, V 28%; stretches V–O |
| 165 | 877.2 | 26.30 | A | Raman and infrared | 4.9 | O 77%, V 23%; stretches V–O |
| 166 | 884.9 | 26.53 | A | Raman and infrared | 7.2 | O 79%, V 21%; stretches V–O |
| 167 | 888.6 | 26.64 | A | Raman and infrared | 10.8 | O 78%, V 22%; stretches V–O |
| 168 | 893.2 | 26.78 | A | Raman and infrared | 11.1 | O 82%, V 18%; stretches V–O |
| 169 | 901.6 | 27.03 | A | Raman and infrared | 6.1 | O 83%, V 17%; stretches V–O |
| 170 | 911.3 | 27.32 | A | Raman and infrared | 13.8 | O 79%, V 20%; stretches V–O |
| 171 | 916.3 | 27.47 | A | Raman and infrared | 6.3 | O 80%, V 20%; stretches V–O |
| 172 | 920.1 | 27.59 | A | Raman and infrared | 11.0 | O 79%, V 21%; stretches V–O |
| 173 | 925.2 | 27.74 | A | Raman and infrared | 2.8 | O 82%, V 18%; stretches V–O |
| 174 | 930.4 | 27.89 | A | Raman and infrared | 8.0 | O 79%, V 21%; stretches V–O |
| 175 | 943.5 | 28.29 | A | Raman and infrared | 6.7 | O 78%, V 22%; stretches V–O |
| 176 | 953.2 | 28.58 | A | Raman and infrared | 6.0 | O 78%, V 22%; stretches V–O |
| 177 | 966.1 | 28.96 | A | Raman and infrared | 6.7 | O 76%, V 24%; stretches V–O |

The eigenvectors of the lowest and highest modes follow, weighted by mass and of unit length, with one partner of any degenerate set:

| Atom | 30 cm⁻¹ (A) | 32 cm⁻¹ (A) | 37 cm⁻¹ (A) | 953 cm⁻¹ (A) | 966 cm⁻¹ (A) |
| --- | --- | --- | --- | --- | --- |
| O1 | -0.015 -0.003 0.012 | -0.015 0.021 0.013 | -0.011 -0.003 -0.014 | 0.005 0.042 -0.093 | 0.002 -0.018 0.029 |
| O2 | -0.006 -0.025 0.020 | -0.025 0.056 0.002 | 0.008 -0.047 -0.005 | -0.016 -0.007 -0.012 | 0.011 0.002 0.005 |
| O3 | -0.014 -0.029 -0.005 | 0.060 0.044 0.040 | 0.051 0.008 0.017 | -0.024 0.087 0.022 | -0.046 0.172 0.045 |
| O4 | -0.018 -0.011 0.024 | -0.007 0.004 0.005 | -0.002 -0.001 -0.008 | 0.005 0.006 -0.001 | -0.041 -0.013 -0.020 |
| O5 | -0.012 -0.020 0.010 | 0.004 0.023 0.015 | 0.015 -0.012 -0.004 | 0.000 -0.002 0.006 | 0.004 0.004 0.001 |
| O6 | -0.010 -0.008 0.011 | 0.006 0.010 0.013 | 0.007 -0.034 -0.015 | 0.045 -0.005 0.010 | 0.029 0.001 0.007 |
| O7 | -0.006 -0.021 0.010 | -0.012 0.012 0.002 | 0.018 -0.003 -0.001 | -0.007 -0.010 0.001 | 0.003 0.009 0.008 |
| O8 | -0.005 -0.039 0.006 | -0.016 0.077 0.021 | -0.001 0.040 -0.009 | -0.041 -0.015 -0.025 | 0.007 0.014 0.007 |
| O9 | -0.011 -0.009 0.019 | -0.017 0.020 0.003 | -0.012 0.016 -0.007 | 0.004 0.000 -0.007 | 0.001 -0.004 -0.010 |
| O10 | -0.013 -0.015 0.032 | 0.012 0.011 -0.038 | 0.022 -0.015 0.002 | -0.001 0.018 0.009 | -0.004 0.030 0.010 |
| O11 | -0.004 0.006 0.005 | 0.002 0.006 -0.011 | -0.004 -0.003 0.001 | -0.007 0.017 0.003 | 0.059 -0.159 -0.041 |
| O12 | -0.020 -0.009 0.014 | 0.000 0.033 0.011 | -0.023 -0.012 -0.016 | -0.016 0.063 0.025 | 0.028 -0.113 -0.042 |
| O13 | 0.005 0.001 0.021 | -0.062 -0.022 -0.021 | 0.054 0.017 0.009 | -0.049 -0.058 0.146 | 0.001 -0.012 0.009 |
| O14 | -0.020 0.004 0.015 | -0.007 -0.035 -0.010 | -0.010 0.031 -0.009 | 0.009 -0.005 0.001 | 0.056 0.021 0.022 |
| O15 | -0.016 -0.013 0.044 | 0.003 0.004 -0.003 | -0.005 -0.002 0.022 | -0.018 0.017 0.007 | -0.047 0.152 0.052 |
| O16 | -0.005 0.000 0.004 | -0.039 -0.013 0.049 | 0.017 0.044 -0.059 | 0.119 0.047 0.040 | -0.087 -0.031 -0.027 |
| O17 | -0.015 -0.009 0.017 | 0.010 -0.011 -0.008 | 0.006 -0.002 -0.006 | 0.013 -0.009 0.024 | 0.004 0.003 0.004 |
| O18 | -0.012 -0.013 0.015 | -0.002 -0.005 -0.030 | 0.002 0.017 -0.011 | 0.279 -0.026 0.054 | 0.130 -0.005 0.028 |
| O19 | -0.016 0.009 0.020 | -0.014 -0.017 -0.003 | -0.005 0.022 0.001 | -0.017 -0.010 -0.009 | -0.003 0.008 0.014 |
| O20 | -0.006 -0.008 0.020 | -0.025 0.017 0.001 | 0.009 -0.001 0.005 | -0.272 -0.156 -0.125 | 0.060 0.049 0.036 |
| O21 | -0.005 -0.005 0.018 | -0.036 0.009 -0.011 | 0.012 0.001 0.002 | -0.027 -0.007 -0.004 | 0.008 -0.010 0.009 |
| O22 | -0.014 -0.014 0.028 | 0.002 -0.001 -0.011 | -0.011 0.002 0.007 | 0.006 0.034 0.014 | -0.004 0.035 0.013 |
| O23 | 0.005 0.011 0.012 | -0.044 -0.017 0.021 | 0.000 0.016 -0.013 | -0.206 0.502 0.170 | 0.143 -0.357 -0.120 |
| O24 | 0.000 -0.006 0.017 | -0.046 -0.018 -0.004 | 0.018 0.008 0.003 | 0.003 -0.001 -0.007 | 0.034 -0.138 -0.052 |
| O25 | -0.017 -0.019 0.014 | -0.005 0.017 -0.006 | -0.008 0.010 -0.006 | 0.015 0.014 -0.044 | 0.016 0.005 -0.036 |
| O26 | -0.010 -0.019 0.020 | -0.021 0.004 -0.004 | 0.011 0.016 0.000 | 0.019 0.008 0.011 | 0.019 0.008 0.010 |
| O27 | 0.002 0.014 0.006 | -0.032 -0.019 0.011 | -0.033 0.012 -0.013 | 0.020 -0.069 -0.026 | -0.076 0.241 0.095 |
| O28 | -0.020 -0.019 0.039 | -0.003 0.026 -0.054 | 0.005 -0.024 0.031 | -0.031 -0.015 -0.014 | -0.049 -0.023 -0.027 |
| O29 | -0.010 0.001 0.017 | -0.024 -0.026 -0.005 | -0.009 0.033 -0.001 | 0.013 0.008 -0.025 | 0.011 0.004 0.006 |
| O30 | -0.011 -0.010 0.005 | -0.015 -0.014 0.017 | -0.002 0.019 0.015 | 0.002 -0.002 0.001 | 0.032 0.001 0.013 |
| O31 | -0.007 -0.016 0.014 | -0.012 0.010 0.005 | 0.001 0.001 -0.005 | 0.004 0.004 -0.002 | 0.006 0.018 -0.009 |
| O32 | -0.013 0.011 0.020 | -0.011 -0.014 -0.005 | 0.005 -0.005 -0.010 | 0.022 0.025 0.017 | 0.022 0.039 0.018 |
| O33 | -0.015 -0.008 0.015 | -0.021 -0.012 -0.003 | 0.017 0.009 -0.010 | 0.016 -0.004 0.010 | 0.016 -0.012 -0.002 |
| O34 | -0.006 -0.003 0.003 | -0.024 -0.024 0.046 | 0.005 0.030 -0.027 | 0.003 0.010 0.003 | -0.006 0.030 0.011 |
| O35 | -0.022 -0.021 0.009 | -0.013 0.010 -0.022 | 0.029 0.006 -0.001 | 0.121 -0.372 -0.114 | 0.166 -0.510 -0.159 |
| O36 | -0.026 -0.016 0.019 | -0.014 0.010 -0.019 | 0.012 0.030 -0.020 | 0.015 -0.053 -0.011 | 0.039 -0.131 -0.032 |
| K1 | -0.031 -0.017 0.026 | -0.017 0.018 0.018 | -0.008 -0.023 -0.041 | -0.004 -0.002 0.004 | 0.002 -0.002 -0.001 |
| K2 | -0.011 0.009 0.039 | -0.032 -0.048 -0.035 | 0.028 0.062 0.015 | 0.000 0.003 -0.006 | 0.005 -0.003 -0.001 |
| V1 | -0.014 -0.050 0.011 | 0.007 0.056 0.034 | 0.024 -0.003 -0.001 | 0.037 -0.037 0.003 | 0.020 -0.103 -0.022 |
| V2 | -0.010 -0.013 0.031 | 0.021 -0.004 -0.011 | 0.010 -0.022 -0.012 | -0.022 -0.001 -0.021 | -0.016 -0.017 -0.010 |
| V3 | -0.016 -0.012 0.033 | -0.042 0.050 0.010 | 0.003 -0.013 -0.021 | 0.025 -0.033 0.006 | -0.028 0.065 0.016 |
| V4 | -0.025 0.005 0.022 | -0.013 0.001 -0.003 | -0.002 -0.007 -0.010 | -0.008 -0.027 0.032 | -0.010 0.095 0.038 |
| V5 | -0.012 -0.007 0.037 | -0.026 -0.009 -0.007 | 0.011 0.018 0.005 | 0.163 0.079 0.058 | -0.008 -0.107 -0.053 |
| V6 | -0.020 -0.017 0.027 | -0.012 -0.008 -0.006 | 0.001 0.012 -0.006 | -0.161 0.001 -0.026 | -0.076 -0.012 -0.025 |
| V7 | -0.026 -0.016 0.023 | -0.029 -0.016 -0.009 | -0.005 0.011 -0.017 | 0.003 0.012 -0.009 | -0.056 0.068 0.011 |
| V8 | -0.013 0.014 0.027 | -0.053 -0.012 0.004 | 0.017 0.033 -0.014 | 0.086 -0.279 -0.107 | -0.039 0.213 0.061 |
| V9 | -0.020 0.003 0.030 | -0.027 -0.015 0.003 | -0.018 0.032 0.006 | -0.028 0.024 0.012 | 0.024 -0.147 -0.062 |
| V10 | -0.024 -0.013 0.017 | -0.025 -0.015 0.011 | 0.002 0.031 -0.001 | -0.006 -0.006 0.001 | -0.021 -0.017 -0.012 |
| V11 | -0.024 -0.020 0.033 | -0.038 0.005 -0.008 | 0.016 0.045 -0.005 | -0.022 0.023 0.005 | -0.041 0.069 0.021 |
| V12 | -0.018 -0.034 0.015 | -0.039 -0.002 -0.020 | 0.035 0.008 -0.008 | -0.057 0.214 0.034 | -0.079 0.289 0.110 |
| Ag1 | 0.057 -0.015 0.094 | -0.183 -0.021 0.020 | -0.009 -0.009 -0.058 | -0.004 0.000 0.000 | 0.003 -0.001 0.001 |
| Ag2 | 0.009 -0.012 0.088 | 0.001 0.050 -0.083 | 0.027 -0.010 0.033 | 0.000 -0.001 -0.002 | 0.002 -0.001 0.000 |
| Ag3 | -0.161 -0.056 0.025 | 0.418 0.063 0.077 | 0.130 0.115 -0.045 | 0.003 -0.001 0.000 | 0.005 -0.002 0.000 |
| Ag4 | -0.012 -0.031 -0.011 | -0.017 0.055 0.073 | -0.028 -0.103 -0.046 | 0.000 -0.001 0.001 | 0.002 -0.004 0.000 |
| Au1 | -0.070 -0.091 0.110 | -0.045 0.180 -0.053 | -0.005 -0.188 -0.003 | 0.001 0.000 0.001 | 0.001 0.000 0.001 |
| Au2 | -0.063 -0.069 0.159 | -0.011 0.002 -0.013 | -0.048 -0.003 0.044 | -0.003 -0.003 -0.001 | 0.001 0.001 0.001 |
| Au3 | -0.017 0.010 -0.019 | -0.159 -0.112 0.316 | 0.072 0.214 -0.335 | -0.007 -0.008 -0.004 | 0.003 0.003 0.002 |
| Au4 | -0.063 -0.081 0.177 | 0.062 0.101 -0.312 | 0.059 -0.120 0.164 | 0.001 0.001 0.000 | 0.001 0.003 0.001 |
| Tl1 | 0.022 0.291 -0.370 | -0.239 -0.161 0.085 | -0.460 0.391 0.102 | 0.004 0.004 -0.002 | -0.003 -0.002 -0.001 |
| Tl2 | 0.504 0.196 -0.533 | 0.520 -0.166 -0.082 | 0.189 -0.442 0.208 | 0.000 0.000 -0.002 | -0.002 -0.002 -0.003 |

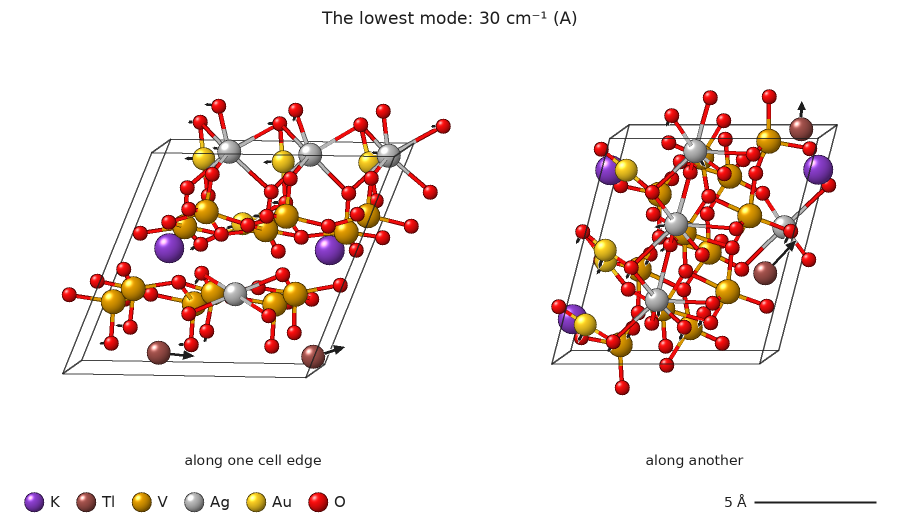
The lowest mode of ordering F1-2 (P1), at 30 cm⁻¹ (A). Its kinetic energy and motion: Tl 80%. The arrows give the atoms' displacements, much enlarged and seen along two edges of the cell. Those under 15% of the largest are left out.

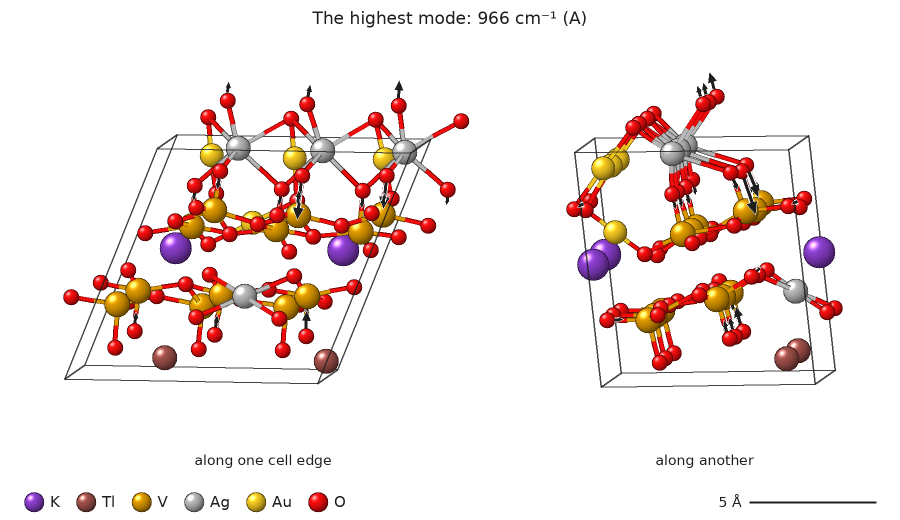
The highest mode of ordering F1-2 (P1), at 966 cm⁻¹ (A). Its kinetic energy and motion: O 76%, V 24%; stretches V–O. The arrows give the atoms' displacements, much enlarged and seen along two edges of the cell. Those under 15% of the largest are left out.

#### Convergence and error bars

To test the settings, a mode was frozen in, by 0.03 Å for the atom that moves most, in both senses. The table has its normal coordinate Q in Å √amu, and the returned forces projected on it, in eV/(Å √amu). The frequency is 521.47 times the root of (F₋ − F₊)/2Q.

| Mode | k-mesh | Cutoff (eV) | Q | F₊ | F₋ | cm⁻¹ |
| --- | --- | --- | --- | --- | --- | --- |
| 495 cm⁻¹ (A) | 4×3×3 | 500 | 0.30515 | -0.273708 | 0.276741 | 495.24 |
| 495 cm⁻¹ (A) | 5×5×5 | 500 | 0.30515 | -0.273706 | 0.276741 | 495.24 |
| 495 cm⁻¹ (A) | 4×3×3 | 650 | 0.30515 | -0.273421 | 0.276262 | 494.90 |
| 966 cm⁻¹ (A) | 4×3×3 | 500 | 0.21436 | -0.790519 | 0.684791 | 967.36 |
| 966 cm⁻¹ (A) | 5×5×5 | 500 | 0.21436 | -0.790520 | 0.684791 | 967.36 |
| 966 cm⁻¹ (A) | 4×3×3 | 650 | 0.21436 | -0.787239 | 0.688534 | 967.51 |

So the mode at 495 cm⁻¹ (A) moves by 0.00 for the finer mesh, 0.34 for the higher cutoff, 0.14 for freezing the mode in place of single atoms and 0.09 for the noise in the force constants, which add in quadrature to ±0.4 cm⁻¹.

So the mode at 966 cm⁻¹ (A) moves by 0.00 for the finer mesh, 0.15 for the higher cutoff, 1.30 for freezing the mode in place of single atoms and 0.09 for the noise in the force constants, which add in quadrature to ±1.4 cm⁻¹.

The error bars are numerical, and rounded up. They leave out the functional's own error, which is usually the larger, and all effects of temperature.

#### Against the learned potential

The search for structures calculated the same modes in its learned interatomic potential, which is neither PET-MAD nor PET-OMat, and returned the frequencies in the last column.

| Place | DFT (cm⁻¹) | Potential (cm⁻¹) |
| --- | --- | --- |
| 1 | 30 | 28 |
| 2 | 32 | 31 |
| 3 | 37 | 34 |
| 4 | 40 | 37 |
| 5 | 40 | 40 |
| 6 | 43 | 41 |
| 7 | 47 | 47 |
| 8 | 50 | 48 |
| 9 | 52 | 51 |
| 10 | 55 | 52 |
| 11 | 57 | 54 |
| 12 | 58 | 56 |
| 13 | 60 | 58 |
| 14 | 63 | 61 |
| 15 | 65 | 65 |
| 16 | 65 | 66 |
| 17 | 68 | 66 |
| 18 | 71 | 71 |
| 19 | 74 | 72 |
| 20 | 75 | 74 |
| 21 | 77 | 76 |
| 22 | 78 | 76 |
| 23 | 80 | 79 |
| 24 | 83 | 81 |
| 25 | 84 | 83 |
| 26 | 88 | 86 |
| 27 | 92 | 93 |
| 28 | 96 | 96 |
| 29 | 102 | 99 |
| 30 | 105 | 102 |
| 31 | 109 | 104 |
| 32 | 110 | 106 |
| 33 | 113 | 109 |
| 34 | 116 | 112 |
| 35 | 118 | 113 |
| 36 | 119 | 116 |
| 37 | 123 | 119 |
| 38 | 124 | 120 |
| 39 | 127 | 124 |
| 40 | 129 | 126 |
| 41 | 133 | 131 |
| 42 | 139 | 136 |
| 43 | 145 | 141 |
| 44 | 145 | 143 |
| 45 | 148 | 149 |
| 46 | 152 | 150 |
| 47 | 153 | 151 |
| 48 | 155 | 153 |
| 49 | 158 | 156 |
| 50 | 161 | 159 |
| 51 | 163 | 160 |
| 52 | 167 | 166 |
| 53 | 170 | 169 |
| 54 | 174 | 172 |
| 55 | 176 | 176 |
| 56 | 181 | 179 |
| 57 | 184 | 185 |
| 58 | 187 | 187 |
| 59 | 189 | 188 |
| 60 | 191 | 190 |
| 61 | 197 | 196 |
| 62 | 198 | 198 |
| 63 | 204 | 202 |
| 64 | 204 | 205 |
| 65 | 207 | 207 |
| 66 | 212 | 212 |
| 67 | 215 | 217 |
| 68 | 219 | 218 |
| 69 | 222 | 220 |
| 70 | 223 | 223 |
| 71 | 225 | 225 |
| 72 | 230 | 227 |
| 73 | 232 | 231 |
| 74 | 235 | 236 |
| 75 | 236 | 238 |
| 76 | 239 | 239 |
| 77 | 241 | 243 |
| 78 | 246 | 245 |
| 79 | 247 | 247 |
| 80 | 250 | 250 |
| 81 | 256 | 255 |
| 82 | 261 | 257 |
| 83 | 262 | 262 |
| 84 | 270 | 267 |
| 85 | 272 | 270 |
| 86 | 277 | 275 |
| 87 | 283 | 279 |
| 88 | 285 | 283 |
| 89 | 299 | 292 |
| 90 | 304 | 295 |
| 91 | 305 | 303 |
| 92 | 308 | 311 |
| 93 | 317 | 314 |
| 94 | 321 | 321 |
| 95 | 324 | 323 |
| 96 | 330 | 332 |
| 97 | 332 | 334 |
| 98 | 338 | 345 |
| 99 | 348 | 350 |
| 100 | 351 | 352 |
| 101 | 352 | 354 |
| 102 | 358 | 357 |
| 103 | 365 | 368 |
| 104 | 369 | 371 |
| 105 | 372 | 372 |
| 106 | 378 | 379 |
| 107 | 382 | 381 |
| 108 | 383 | 384 |
| 109 | 388 | 388 |
| 110 | 392 | 393 |
| 111 | 395 | 395 |
| 112 | 397 | 399 |
| 113 | 401 | 401 |
| 114 | 402 | 404 |
| 115 | 403 | 408 |
| 116 | 410 | 412 |
| 117 | 411 | 414 |
| 118 | 413 | 415 |
| 119 | 419 | 418 |
| 120 | 420 | 422 |
| 121 | 426 | 424 |
| 122 | 428 | 427 |
| 123 | 432 | 433 |
| 124 | 436 | 435 |
| 125 | 437 | 441 |
| 126 | 441 | 444 |
| 127 | 445 | 451 |
| 128 | 448 | 454 |
| 129 | 452 | 455 |
| 130 | 455 | 460 |
| 131 | 458 | 466 |
| 132 | 469 | 469 |
| 133 | 471 | 473 |
| 134 | 475 | 478 |
| 135 | 477 | 482 |
| 136 | 479 | 484 |
| 137 | 481 | 489 |
| 138 | 495 | 496 |
| 139 | 500 | 508 |
| 140 | 506 | 518 |
| 141 | 510 | 521 |
| 142 | 530 | 539 |
| 143 | 532 | 551 |
| 144 | 639 | 628 |
| 145 | 663 | 659 |
| 146 | 667 | 674 |
| 147 | 686 | 685 |
| 148 | 701 | 703 |
| 149 | 708 | 713 |
| 150 | 714 | 718 |
| 151 | 717 | 724 |
| 152 | 732 | 740 |
| 153 | 743 | 750 |
| 154 | 755 | 758 |
| 155 | 772 | 776 |
| 156 | 781 | 786 |
| 157 | 785 | 794 |
| 158 | 803 | 809 |
| 159 | 809 | 814 |
| 160 | 815 | 818 |
| 161 | 827 | 827 |
| 162 | 849 | 852 |
| 163 | 862 | 862 |
| 164 | 870 | 875 |
| 165 | 877 | 882 |
| 166 | 885 | 888 |
| 167 | 889 | 893 |
| 168 | 893 | 895 |
| 169 | 902 | 902 |
| 170 | 911 | 908 |
| 171 | 916 | 914 |
| 172 | 920 | 918 |
| 173 | 925 | 920 |
| 174 | 930 | 928 |
| 175 | 944 | 936 |
| 176 | 953 | 951 |
| 177 | 966 | 964 |

Paired in order of frequency, the learned potential's 177 optical modes differ from DFT's by 4 cm⁻¹ in root mean square, and by 19 at most. Above 100 cm⁻¹ the potential is 0.0% higher at the median. Its lowest is 28 cm⁻¹ and its highest 964. Each method is on its own relaxed cell.

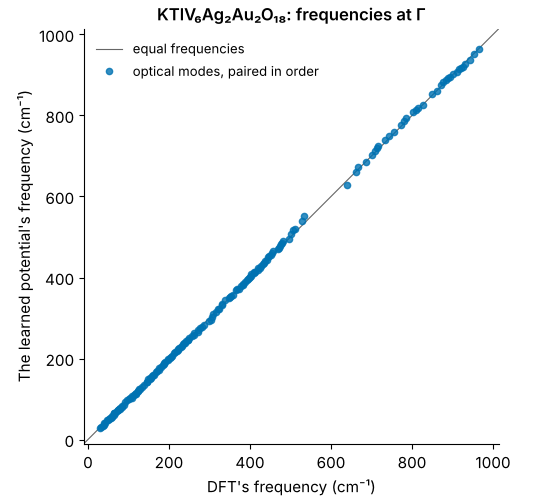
The optical frequencies at Γ of ordering F1-2 (P1), in the learned potential against DFT, paired in order of frequency and not by symmetry. An imaginary frequency is drawn as negative.

```
Our DFT code, r²SCAN+rVV10, a relaxation of the cell and the atoms: 60 atoms (P1 at rest), 4×3×3 k-points, 500 eV, 42 s on one NVIDIA GB200 GPU
Our DFT code, r²SCAN+rVV10, the forces and stress at rest: 60 atoms (P1 at rest), 4×3×3 k-points, 500 eV, 9 s on one NVIDIA GB200 GPU
Our DFT code, r²SCAN+rVV10, the forces of a displaced cell: 60 atoms (P1 at rest), 4×3×3 k-points, 500 eV, 8 s (median of 360 runs) on one NVIDIA GB200 GPU
Our DFT code, r²SCAN+rVV10, the forces of a frozen mode: 60 atoms (P1 at rest), 4×3×3 k-points, 500 eV, 8 s (median of 4 runs) on one NVIDIA GB200 GPU
Our DFT code, r²SCAN+rVV10, the forces of a frozen mode: 60 atoms (P1 at rest), 5×5×5 k-points, 500 eV, 19 s (median of 4 runs) on one NVIDIA GB200 GPU
Our DFT code, r²SCAN+rVV10, the forces of a frozen mode: 60 atoms (P1 at rest), 4×3×3 k-points, 650 eV, 12 s (median of 4 runs) on one NVIDIA GB200 GPU
Our DFT code, r²SCAN+rVV10, a relaxation of the cell and the atoms: 60 atoms (P1 at rest), 4×3×3 k-points, 500 eV, 12 s on one NVIDIA H100 GPU
Our DFT code, r²SCAN+rVV10, the forces and stress at rest: 60 atoms (P1 at rest), 4×3×3 k-points, 500 eV, 6 s on one NVIDIA H100 GPU
Our DFT code, r²SCAN+rVV10, the forces of a displaced cell: 60 atoms (P1 at rest), 4×3×3 k-points, 500 eV, 6 s (median of 360 runs) on one NVIDIA H100 GPU
Our DFT code, r²SCAN+rVV10, the forces of a frozen mode: 60 atoms (P1 at rest), 4×3×3 k-points, 500 eV, 5 s (median of 4 runs) on one NVIDIA H100 GPU
Our DFT code, r²SCAN+rVV10, the forces of a frozen mode: 60 atoms (P1 at rest), 5×5×5 k-points, 500 eV, 10 s (median of 4 runs) on one NVIDIA H100 GPU
Our DFT code, r²SCAN+rVV10, the forces of a frozen mode: 60 atoms (P1 at rest), 4×3×3 k-points, 650 eV, 7 s (median of 4 runs) on one NVIDIA H100 GPU
```

### Limits

Only Γ was calculated, so these modes say nothing of distortions that enlarge the cell. They are harmonic, at 0 K.

## Permittivity and Born charges: polymorph F1 of KTlV6Ag2Au2O18

Polymorph F1 of KTlV6Ag2Au2O18 has several orderings, and each that is calculated stands for those nearest to it. At 300 K, ordering F1-3 (P1) stands for 68% and ordering F1-2 (P1) stands for 32% of the polymorph.

### Ordering F1-3 (P1)

#### The electrons' response

A steady field polarises the electrons while the nuclei stay where they are. Density-functional perturbation theory gives that response, local fields included, here in r²SCAN in our DFT code, starting from a mesh of 3×3×3 k-points. The cell is the one that was relaxed for the vibrations, in r²SCAN+rVV10, and the axes are its Cartesian ones. The gap in this run is 1.64 eV.

It printed the following, with the sites numbered from 0 in the order O1, O2, O3, O4, O5, O6, O7, O8, O9, O10, O11, O12, O13, O14, O15, O16, O17, O18, O19, O20, O21, O22, O23, O24, O25, O26, O27, O28, O29, O30, O31, O32, O33, O34, O35, O36, K1, K2, V1, V2, V3, V4, V5, V6, V7, V8, V9, V10, V11, V12, Ag1, Ag2, Ag3, Ag4, Au1, Au2, Au3, Au4, Tl1, Tl2.

```
  ε∞ (high-frequency dielectric tensor):
        5.587505     0.193533     0.106628
        0.193533     5.829624    -0.106262
        0.106628    -0.106262     6.121187
  Born effective charges Z* (e; rows j = field, columns β = displacement):
    site 0:
        -1.85154   -0.80674    0.55718
        -0.85167   -1.82423    1.71602
         0.79227    1.67082   -5.54432
    site 1:
        -1.82174   -0.73583   -0.52945
        -1.76694   -2.69138   -1.08040
        -0.93903   -0.85020   -1.71594
    site 2:
        -1.30027    0.80792    0.20147
         0.81424   -3.10859   -0.60853
         0.26350   -0.60463   -1.33707
    site 3:
        -3.08544   -0.08791   -0.50680
        -0.90579   -1.01905   -0.21424
        -0.79151   -0.00599   -1.05874
    site 4:
        -1.50861   -0.71355    0.53039
        -0.87679   -2.07245    1.98940
         0.92432    1.82740   -5.80745
    site 5:
        -2.52566    0.04459   -0.30815
         0.05132   -0.99136   -0.04443
        -0.18371   -0.00260   -1.03689
    site 6:
        -1.75877   -0.08741    0.37736
        -0.15711   -2.25109    1.33097
         0.80497    1.43874   -4.91335
    site 7:
        -1.98146   -0.67362   -0.55508
        -1.31060   -2.05919   -0.75152
        -0.64945   -0.49286   -1.40824
    site 8:
        -1.87281   -0.41766    0.33862
        -0.42321   -2.16692    1.27792
         0.71750    1.35833   -4.58699
    site 9:
        -0.78109   -0.60197   -0.18521
         0.48469   -2.95315   -0.74004
         0.26218   -0.97250   -1.42556
    site 10:
        -1.10476    0.16762    0.19883
         0.31109   -2.14690   -0.18114
         0.16261   -0.02893   -0.78172
    site 11:
        -1.08225    0.84436    0.31691
         0.71387   -2.90172   -0.59062
         0.21117   -0.49044   -1.17954
    site 12:
        -2.07481   -0.84880    0.64912
        -0.76353   -1.51998    1.11473
         0.63052    1.18099   -4.67663
    site 13:
        -2.19900   -0.81441   -0.44035
        -1.55112   -2.46193   -1.04767
        -0.65654   -0.74211   -1.60821
    site 14:
        -1.22649    0.31456    0.25236
         0.56403   -2.13947   -0.80084
         0.54767   -1.17525   -1.38602
    site 15:
        -3.04044   -0.13819   -0.74352
        -0.63500   -1.16896   -0.10048
        -1.12386   -0.07147   -1.25547
    site 16:
        -2.15999   -0.92111    0.60778
        -0.79054   -1.66519    1.36056
         0.22865    1.45544   -5.05024
    site 17:
        -2.51153    0.22525   -0.66360
         0.33883   -0.86587    0.01528
        -0.65094   -0.11100   -1.26603
    site 18:
        -2.27370   -0.28495    0.88742
        -0.32817   -1.92181    1.00551
         0.57892    0.94216   -4.08111
    site 19:
        -2.56348   -0.56241   -1.10561
        -0.52547   -1.62520   -0.36791
        -1.40774   -0.52398   -1.97968
    site 20:
        -2.11945   -0.47914    0.64475
        -0.35588   -1.85775    1.01142
         0.43657    0.97032   -4.36392
    site 21:
        -0.82630   -0.41789   -0.10914
         0.35596   -2.90752   -0.65936
         0.19751   -1.10493   -1.31425
    site 22:
        -1.04450    0.52976    0.08305
         0.45040   -1.82404   -0.62264
         0.03313   -0.66193   -1.26362
    site 23:
        -1.14654    0.68664    0.35891
         0.71321   -2.82340   -0.53977
         0.26204   -0.45072   -1.04619
    site 24:
        -2.21882   -1.04700    0.70903
        -0.80882   -1.69039    1.39413
         0.65844    1.37270   -4.90818
    site 25:
        -2.20645   -0.75567   -0.80926
        -1.35036   -2.27843   -0.91323
        -1.02499   -0.64942   -1.72824
    site 26:
        -1.17967    0.60808   -0.17834
         0.94568   -3.30147   -0.15768
        -0.25241    0.00514   -0.95102
    site 27:
        -3.34693   -0.11084   -0.59056
        -0.82626   -0.98764   -0.29804
        -0.74544   -0.07540   -1.09739
    site 28:
        -2.00371   -0.90464    0.98749
        -0.90492   -1.54443    1.21785
         0.82965    1.30037   -5.02618
    site 29:
        -2.74268    0.24790   -0.53898
         1.08358   -1.14172    0.58197
        -0.70907    0.23482   -0.92398
    site 30:
        -2.18702   -0.17061    0.40398
        -0.03293   -2.01494    0.89193
         0.21541    0.88640   -4.02407
    site 31:
        -2.11060   -0.81285   -0.59431
        -1.09713   -1.99695   -0.91041
        -0.43352   -0.52698   -1.48530
    site 32:
        -2.13613   -0.52416    0.78003
        -0.40980   -1.87333    1.02673
         0.66488    0.99273   -4.09968
    site 33:
        -0.78482   -0.41715   -0.07781
         0.43111   -3.58339   -0.82121
         0.17868   -0.48415   -1.08783
    site 34:
        -1.09280    0.22633    0.04265
         0.36231   -2.33053   -0.35187
         0.18027   -0.54642   -1.25665
    site 35:
        -1.04326    0.56861    0.11832
         0.60371   -2.73589   -0.62570
         0.26472   -0.69677   -1.22327
    site 36:
         1.54928   -0.34053   -0.02120
         0.06353    1.42693    0.08768
         0.12215   -0.04609    1.26928
    site 37:
         1.52439   -0.38139   -0.04120
         0.04667    1.44364    0.05935
         0.07614   -0.06790    1.31681
    site 38:
         3.26548   -0.00163   -0.17256
         0.97753    5.26341    0.07212
        -0.19974   -0.27418    5.90121
    site 39:
         3.47702    1.11351   -0.11365
        -0.32925    5.85634   -0.76420
        -0.84300   -0.53925    7.17477
    site 40:
         3.55388    0.19089   -0.39337
         1.75361    5.36155    0.17828
         0.21607   -0.36921    6.01155
    site 41:
         4.79513    0.72117   -0.21054
         0.80329    4.20411   -1.04319
        -0.25054   -1.51260    6.59811
    site 42:
         4.90241    0.55459    0.36554
         0.72007    4.35576   -0.34512
         0.85293    0.11573    6.79972
    site 43:
         3.89314    1.03964   -0.50883
        -0.26516    5.37902   -0.48317
        -0.90768   -0.01629    6.58689
    site 44:
         4.12937    0.53425   -0.53749
         1.59954    5.05298    0.16824
        -0.05716   -0.16992    5.39034
    site 45:
         5.12318    0.48953   -0.19930
         0.66470    3.76807   -1.12769
         0.01850   -0.81813    6.79152
    site 46:
         3.76202    0.62639   -0.43270
         1.13656    5.12163    0.19987
        -0.22116   -0.56727    4.84043
    site 47:
         4.61050    0.96944   -0.17364
        -0.95977    6.02705   -1.11266
        -0.42227   -0.88326    7.24277
    site 48:
         4.29865    0.54991    0.00894
         1.44054    5.04580    0.04777
         0.29751   -0.17100    6.09791
    site 49:
         5.24082    0.80823   -0.35609
         0.71804    4.24996   -0.66908
        -0.46302   -0.56843    6.16785
    site 50:
         1.19413   -0.09930   -0.00706
        -0.17126    1.27945    0.02866
         0.00925   -0.00859    1.18911
    site 51:
         1.26813   -0.13828   -0.03795
        -0.17726    1.22334   -0.05167
        -0.06780    0.01166    1.15454
    site 52:
         1.27806   -0.10735   -0.01924
        -0.15657    1.29967    0.06189
        -0.03973    0.08271    1.12726
    site 53:
         1.32567   -0.20839   -0.11853
        -0.06363    1.28072    0.00687
        -0.04166    0.05812    1.14538
    site 54:
         1.15711   -0.32145   -0.03505
        -0.44440    0.52230   -0.31173
        -0.06463   -0.29228    0.85436
    site 55:
         0.88469    0.64199    0.36951
         0.52602    0.82111    0.59034
         0.40769    0.57904    0.18688
    site 56:
         0.75583    0.59060    0.45770
         0.54155    1.05868    0.47497
         0.34831    0.42891    0.22376
    site 57:
         0.87374    0.73871    0.47901
         0.54663    0.91593    0.52571
         0.45955    0.51689    0.12075
    site 58:
         2.03348    0.21817    0.26056
        -0.12449    1.69985    0.02461
         0.07763    0.15273    1.91690
    site 59:
         2.01740   -0.12581    0.32767
        -0.39850    1.78895   -0.12456
         0.21528   -0.00906    1.79085
  Z* charge neutrality: 2.027e-1 e pre-enforcement
  solved inside a basis spanned on kpoints, on 4×4×4 k-points, taken by the longest dipole's decay: ε∞ is read to err by 3.9e-2, Z* by 1.5e-1 e
```

From the change between its meshes, our DFT code puts the error of ε∞ at 0.039 and that of the charges at 0.15 e.

The principal values of the electronic permittivity ε∞ are 5.449, 5.930 and 6.160, with a mean of 5.846. Their square roots, 2.334, 2.435 and 2.482, are the refractive indices well below the gap and above the vibrations.

#### Born charges

A Born charge Z*(αβ) is the dipole along α that appears for each Å that the atom moves along β, which is also the force along β in a field along α. The charges have to sum to zero over the cell. Our DFT code's raw ones missed that by 0.2 e, which it took off itself. The printed tensors come to the following in e, for one atom of each site:

| Site | Atoms | Mean | Principal values of the symmetric part |
| --- | --- | --- | --- |
| O1 | 1 | -3.073 | -6.39 -1.99 -0.84 |
| O2 | 1 | -2.076 | -4.18 -1.13 -0.93 |
| O3 | 1 | -1.915 | -3.61 -1.15 -0.99 |
| O4 | 1 | -1.721 | -3.38 -0.93 -0.85 |
| O5 | 1 | -3.130 | -6.79 -1.74 -0.85 |
| O6 | 1 | -1.518 | -2.57 -1.02 -0.96 |
| O7 | 1 | -2.974 | -5.59 -1.78 -1.55 |
| O8 | 1 | -1.816 | -3.39 -1.03 -1.03 |
| O9 | 1 | -2.876 | -5.29 -1.86 -1.48 |
| O10 | 1 | -1.720 | -3.34 -1.05 -0.77 |
| O11 | 1 | -1.344 | -2.21 -1.12 -0.70 |
| O12 | 1 | -1.721 | -3.35 -1.03 -0.78 |
| O13 | 1 | -2.757 | -5.28 -2.15 -0.84 |
| O14 | 1 | -2.090 | -3.97 -1.32 -0.98 |
| O15 | 1 | -1.584 | -3.01 -1.05 -0.69 |
| O16 | 1 | -1.822 | -3.50 -1.12 -0.84 |
| O17 | 1 | -2.958 | -5.70 -2.37 -0.81 |
| O18 | 1 | -1.548 | -2.82 -1.08 -0.74 |
| O19 | 1 | -2.759 | -4.71 -2.02 -1.55 |
| O20 | 1 | -2.056 | -3.79 -1.40 -0.98 |
| O21 | 1 | -2.780 | -4.86 -2.05 -1.43 |
| O22 | 1 | -1.683 | -3.30 -0.95 -0.80 |
| O23 | 1 | -1.377 | -2.39 -1.08 -0.66 |
| O24 | 1 | -1.672 | -3.23 -1.01 -0.78 |
| O25 | 1 | -2.939 | -5.70 -2.28 -0.84 |
| O26 | 1 | -2.071 | -3.95 -1.25 -1.02 |
| O27 | 1 | -1.811 | -3.56 -1.17 -0.71 |
| O28 | 1 | -1.811 | -3.63 -0.96 -0.85 |
| O29 | 1 | -2.858 | -5.79 -2.01 -0.78 |
| O30 | 1 | -1.603 | -3.21 -0.99 -0.60 |
| O31 | 1 | -2.742 | -4.41 -2.14 -1.68 |
| O32 | 1 | -1.864 | -3.40 -1.25 -0.94 |
| O33 | 1 | -2.703 | -4.76 -1.93 -1.42 |
| O34 | 1 | -1.819 | -3.74 -0.94 -0.77 |
| O35 | 1 | -1.560 | -2.56 -1.09 -1.03 |
| O36 | 1 | -1.667 | -3.16 -0.98 -0.86 |
| K1 | 1 | 1.415 | 1.24 1.36 1.64 |
| K2 | 1 | 1.428 | 1.31 1.32 1.66 |
| V1 | 1 | 4.810 | 3.14 5.34 5.94 |
| V2 | 1 | 5.503 | 3.38 5.60 7.53 |
| V3 | 1 | 4.976 | 3.13 5.73 6.07 |
| V4 | 1 | 5.199 | 3.38 4.96 7.26 |
| V5 | 1 | 5.353 | 3.87 5.21 6.98 |
| V6 | 1 | 5.286 | 3.66 5.36 6.84 |
| V7 | 1 | 4.858 | 3.40 5.35 5.82 |
| V8 | 1 | 5.228 | 3.33 5.25 7.11 |
| V9 | 1 | 4.575 | 3.30 4.75 5.67 |
| V10 | 1 | 5.960 | 4.57 5.49 7.82 |
| V11 | 1 | 5.147 | 3.60 5.73 6.11 |
| V12 | 1 | 5.220 | 3.78 5.23 6.64 |
| Ag1 | 1 | 1.221 | 1.09 1.19 1.38 |
| Ag2 | 1 | 1.215 | 1.06 1.18 1.41 |
| Ag3 | 1 | 1.235 | 1.10 1.17 1.44 |
| Ag4 | 1 | 1.251 | 1.11 1.18 1.46 |
| Au1 | 1 | 0.845 | 0.21 0.97 1.35 |
| Au2 | 1 | 0.631 | -0.16 0.31 1.74 |
| Au3 | 1 | 0.679 | -0.02 0.33 1.73 |
| Au4 | 1 | 0.637 | -0.17 0.25 1.83 |
| Tl1 | 1 | 1.883 | 1.67 1.81 2.17 |
| Tl2 | 1 | 1.866 | 1.55 1.72 2.32 |

The mean Born charges are -2.12 on O (nominally -2), +1.42 on K (nominally +1), +5.18 on V (nominally +5), +1.23 on Ag (nominally +1), +0.70 on Au (nominally +1) and +1.87 on Tl (nominally +1). A Born charge differs from the ion's own charge because electrons shift along the bonds as their lengths change. The nominal charges are only those assumed for the formula, and needn't be the ions' own.

#### The lattice's part

In a slow field the ions move too, along the modes that were calculated for the vibrations at Γ. A mode with the mass-weighted eigenvector e has the dipole p(α) = Σ Z*(αβ) e(β)/√m, summed over the atoms, and adds 4π(e²/4πε₀) p(α) p(β)/(V ω²) to the permittivity, where e²/4πε₀ = 14.400 eV Å.

For the mode that adds most, at 499 cm⁻¹ (A), |p|² is 14.23322 e²/amu, ω² is 0.91717 eV/Å²/amu and V is 807.51 Å³. So it adds 4π × 14.400 × 14.23322/(807.51 × 0.91717) = 3.478 to the trace, or 1.159 to the mean. All the real modes that carry a dipole follow.

| cm⁻¹ | Symmetry | Dipole p (e/√amu) | Δε xx | yy | zz | yz | xz | xy | Mean |
| --- | --- | --- | --- | --- | --- | --- | --- | --- | --- |
| 28.8 | A | -0.0695 -0.0927 0.1201 | 0.356 | 0.632 | 1.063 | -0.820 | -0.615 | 0.474 | 0.684 |
| 33.4 | A | -0.0016 0.0446 -0.0075 | 0.000 | 0.108 | 0.003 | -0.018 | 0.001 | -0.004 | 0.037 |
| 35.7 | A | 0.0847 -0.0496 -0.0081 | 0.343 | 0.117 | 0.003 | 0.019 | -0.033 | -0.201 | 0.155 |
| 37.2 | A | 0.0484 0.0095 0.0471 | 0.103 | 0.004 | 0.098 | 0.020 | 0.100 | 0.020 | 0.068 |
| 39.8 | A | -0.1787 0.1528 0.0241 | 1.231 | 0.900 | 0.022 | 0.142 | -0.166 | -1.052 | 0.718 |
| 42.1 | A | -0.0149 0.0693 -0.0705 | 0.008 | 0.165 | 0.171 | -0.168 | 0.036 | -0.035 | 0.115 |
| 46.3 | A | 0.0146 0.0152 -0.0001 | 0.006 | 0.007 | 0.000 | 0.000 | 0.000 | 0.006 | 0.004 |
| 47.3 | A | -0.0027 -0.0703 -0.0375 | 0.000 | 0.135 | 0.038 | 0.072 | 0.003 | 0.005 | 0.058 |
| 52.8 | A | -0.0196 0.0812 0.1238 | 0.008 | 0.144 | 0.336 | 0.220 | -0.053 | -0.035 | 0.163 |
| 54.4 | A | -0.1189 -0.0452 -0.0956 | 0.291 | 0.042 | 0.188 | 0.089 | 0.234 | 0.111 | 0.173 |
| 55.6 | A | -0.0467 -0.1079 -0.0357 | 0.043 | 0.230 | 0.025 | 0.076 | 0.033 | 0.099 | 0.099 |
| 57.6 | A | -0.1012 0.0090 0.0130 | 0.188 | 0.001 | 0.003 | 0.002 | -0.024 | -0.017 | 0.064 |
| 59.2 | A | -0.0077 -0.0775 -0.0293 | 0.001 | 0.105 | 0.015 | 0.040 | 0.004 | 0.010 | 0.040 |
| 59.9 | A | 0.0306 -0.0198 -0.0165 | 0.016 | 0.007 | 0.005 | 0.006 | -0.009 | -0.010 | 0.009 |
| 63.5 | A | 0.0493 -0.0754 0.0287 | 0.037 | 0.086 | 0.012 | -0.033 | 0.021 | -0.056 | 0.045 |
| 64.1 | A | 0.0230 0.0368 0.1061 | 0.008 | 0.020 | 0.167 | 0.058 | 0.036 | 0.013 | 0.065 |
| 66.3 | A | -0.1330 -0.0083 0.0699 | 0.246 | 0.001 | 0.068 | -0.008 | -0.129 | 0.015 | 0.105 |
| 67.6 | A | 0.0435 -0.0858 0.0772 | 0.025 | 0.098 | 0.079 | -0.088 | 0.045 | -0.050 | 0.068 |
| 71.3 | A | -0.0782 0.0313 0.0105 | 0.073 | 0.012 | 0.001 | 0.004 | -0.010 | -0.029 | 0.029 |
| 73.8 | A | 0.0695 0.1550 0.0867 | 0.054 | 0.269 | 0.084 | 0.150 | 0.067 | 0.121 | 0.136 |
| 75.3 | A | -0.0054 0.0144 0.0319 | 0.000 | 0.002 | 0.011 | 0.005 | -0.002 | -0.001 | 0.004 |
| 79.2 | A | -0.1193 0.0030 -0.0429 | 0.138 | 0.000 | 0.018 | -0.001 | 0.050 | -0.003 | 0.052 |
| 79.8 | A | 0.0400 0.0476 -0.0338 | 0.015 | 0.022 | 0.011 | -0.015 | -0.013 | 0.018 | 0.016 |
| 80.8 | A | 0.0206 -0.0801 -0.0647 | 0.004 | 0.060 | 0.039 | 0.048 | -0.012 | -0.015 | 0.034 |
| 85.5 | A | -0.0364 0.0145 0.0110 | 0.011 | 0.002 | 0.001 | 0.001 | -0.003 | -0.004 | 0.005 |
| 87.3 | A | 0.0357 -0.0130 0.0078 | 0.010 | 0.001 | 0.000 | -0.001 | 0.002 | -0.004 | 0.004 |
| 91.8 | A | -0.0856 0.1348 -0.0164 | 0.053 | 0.131 | 0.002 | -0.016 | 0.010 | -0.083 | 0.062 |
| 95.1 | A | -0.0753 0.3803 0.1928 | 0.038 | 0.974 | 0.251 | 0.494 | -0.098 | -0.193 | 0.421 |
| 100.3 | A | 0.0131 -0.0075 0.0146 | 0.001 | 0.000 | 0.001 | -0.001 | 0.001 | -0.001 | 0.001 |
| 102.8 | A | -0.1091 -0.1588 -0.1347 | 0.069 | 0.145 | 0.105 | 0.123 | 0.085 | 0.100 | 0.106 |
| 106.3 | A | -0.0634 0.1718 0.0813 | 0.022 | 0.159 | 0.036 | 0.075 | -0.028 | -0.059 | 0.072 |
| 108.3 | A | 0.0682 0.0352 -0.0547 | 0.024 | 0.006 | 0.016 | -0.010 | -0.019 | 0.012 | 0.015 |
| 112.7 | A | 0.0332 -0.2632 -0.1121 | 0.005 | 0.332 | 0.060 | 0.142 | -0.018 | -0.042 | 0.133 |
| 113.2 | A | 0.0806 -0.1661 0.0118 | 0.031 | 0.131 | 0.001 | -0.009 | 0.005 | -0.064 | 0.054 |
| 115.7 | A | 0.0939 0.0942 -0.0733 | 0.040 | 0.040 | 0.024 | -0.031 | -0.031 | 0.040 | 0.035 |
| 117.5 | A | -0.1102 0.0594 -0.1047 | 0.054 | 0.016 | 0.048 | -0.027 | 0.051 | -0.029 | 0.039 |
| 120.5 | A | 0.2383 -0.0410 -0.0769 | 0.238 | 0.007 | 0.025 | 0.013 | -0.077 | -0.041 | 0.090 |
| 123.2 | A | -0.0281 0.2706 0.2341 | 0.003 | 0.294 | 0.220 | 0.254 | -0.026 | -0.030 | 0.172 |
| 125.2 | A | -0.1736 -0.0602 -0.0262 | 0.117 | 0.014 | 0.003 | 0.006 | 0.018 | 0.041 | 0.045 |
| 128.5 | A | 0.1580 0.2557 0.0703 | 0.092 | 0.241 | 0.018 | 0.066 | 0.041 | 0.149 | 0.117 |
| 129.4 | A | 0.0510 -0.0439 -0.1391 | 0.009 | 0.007 | 0.071 | 0.022 | -0.026 | -0.008 | 0.029 |
| 137.5 | A | -0.1663 0.1475 0.0394 | 0.089 | 0.070 | 0.005 | 0.019 | -0.021 | -0.079 | 0.055 |
| 141.5 | A | 0.1189 0.1224 0.0317 | 0.043 | 0.046 | 0.003 | 0.012 | 0.011 | 0.044 | 0.031 |
| 144.2 | A | -0.0546 0.1325 0.0204 | 0.009 | 0.051 | 0.001 | 0.008 | -0.003 | -0.021 | 0.020 |
| 148.9 | A | 0.0108 0.1130 -0.0130 | 0.000 | 0.035 | 0.000 | -0.004 | 0.000 | 0.003 | 0.012 |
| 153.7 | A | 0.0182 -0.1609 0.1876 | 0.001 | 0.067 | 0.091 | -0.078 | 0.009 | -0.008 | 0.053 |
| 155.0 | A | 0.1549 -0.0672 -0.0400 | 0.061 | 0.011 | 0.004 | 0.007 | -0.016 | -0.026 | 0.025 |
| 155.9 | A | -0.1680 -0.2686 -0.0895 | 0.071 | 0.181 | 0.020 | 0.060 | 0.038 | 0.113 | 0.091 |
| 156.9 | A | -0.1093 0.1602 -0.1783 | 0.030 | 0.064 | 0.079 | -0.071 | 0.048 | -0.043 | 0.057 |
| 161.4 | A | 0.0248 0.0158 0.2683 | 0.001 | 0.001 | 0.168 | 0.010 | 0.016 | 0.001 | 0.057 |
| 163.3 | A | -0.1016 0.0951 0.0722 | 0.024 | 0.021 | 0.012 | 0.016 | -0.017 | -0.022 | 0.019 |
| 166.7 | A | 0.0438 -0.1646 -0.1115 | 0.004 | 0.059 | 0.027 | 0.040 | -0.011 | -0.016 | 0.030 |
| 169.9 | A | 0.3338 0.1281 -0.1606 | 0.235 | 0.035 | 0.054 | -0.043 | -0.113 | 0.090 | 0.108 |
| 172.6 | A | 0.3105 0.0360 -0.0444 | 0.197 | 0.003 | 0.004 | -0.003 | -0.028 | 0.023 | 0.068 |
| 176.6 | A | -0.1310 0.0011 -0.0935 | 0.034 | 0.000 | 0.017 | 0.000 | 0.024 | 0.000 | 0.017 |
| 178.9 | A | -0.1560 -0.0350 -0.0564 | 0.046 | 0.002 | 0.006 | 0.004 | 0.017 | 0.010 | 0.018 |
| 182.3 | A | 0.0956 -0.0390 0.1473 | 0.017 | 0.003 | 0.040 | -0.011 | 0.026 | -0.007 | 0.020 |
| 187.7 | A | -0.1550 0.0381 -0.1702 | 0.042 | 0.003 | 0.050 | -0.011 | 0.046 | -0.010 | 0.031 |
| 189.6 | A | 0.0294 -0.0111 -0.0029 | 0.001 | 0.000 | 0.000 | 0.000 | 0.000 | -0.001 | 0.001 |
| 192.1 | A | -0.1790 -0.1083 0.2172 | 0.053 | 0.019 | 0.078 | -0.039 | -0.064 | 0.032 | 0.050 |
| 194.4 | A | 0.0754 0.0251 -0.1216 | 0.009 | 0.001 | 0.024 | -0.005 | -0.015 | 0.003 | 0.011 |
| 200.1 | A | -0.0244 -0.0412 0.0048 | 0.001 | 0.003 | 0.000 | 0.000 | 0.000 | 0.002 | 0.001 |
| 203.3 | A | 0.1672 0.0096 -0.0324 | 0.041 | 0.000 | 0.002 | 0.000 | -0.008 | 0.002 | 0.014 |
| 209.1 | A | -0.0146 0.1344 -0.2638 | 0.000 | 0.025 | 0.097 | -0.049 | 0.005 | -0.003 | 0.041 |
| 211.6 | A | -0.0435 -0.0498 -0.0478 | 0.003 | 0.003 | 0.003 | 0.003 | 0.003 | 0.003 | 0.003 |
| 212.4 | A | -0.0287 -0.0216 0.0760 | 0.001 | 0.001 | 0.008 | -0.002 | -0.003 | 0.001 | 0.003 |
| 216.4 | A | -0.0031 -0.0505 0.0025 | 0.000 | 0.003 | 0.000 | 0.000 | 0.000 | 0.000 | 0.001 |
| 217.6 | A | 0.0450 0.0769 0.0715 | 0.003 | 0.008 | 0.007 | 0.007 | 0.004 | 0.004 | 0.006 |
| 222.3 | A | -0.0637 -0.0286 0.1099 | 0.005 | 0.001 | 0.015 | -0.004 | -0.009 | 0.002 | 0.007 |
| 225.4 | A | 0.1264 0.0722 -0.0539 | 0.019 | 0.006 | 0.003 | -0.005 | -0.008 | 0.011 | 0.010 |
| 227.3 | A | -0.0215 -0.0703 0.1518 | 0.001 | 0.006 | 0.027 | -0.013 | -0.004 | 0.002 | 0.011 |
| 230.5 | A | -0.0068 0.0853 0.0192 | 0.000 | 0.008 | 0.000 | 0.002 | 0.000 | -0.001 | 0.003 |
| 233.3 | A | 0.0100 -0.0239 -0.0316 | 0.000 | 0.001 | 0.001 | 0.001 | 0.000 | 0.000 | 0.001 |
| 235.8 | A | -0.0080 -0.1137 0.0775 | 0.000 | 0.014 | 0.007 | -0.010 | -0.001 | 0.001 | 0.007 |
| 237.1 | A | 0.0259 0.0116 -0.1407 | 0.001 | 0.000 | 0.021 | -0.002 | -0.004 | 0.000 | 0.007 |
| 243.4 | A | -0.0916 -0.2347 -0.1153 | 0.009 | 0.057 | 0.014 | 0.028 | 0.011 | 0.022 | 0.026 |
| 244.2 | A | -0.0559 -0.0030 0.0531 | 0.003 | 0.000 | 0.003 | 0.000 | -0.003 | 0.000 | 0.002 |
| 245.8 | A | -0.1179 -0.0825 0.0755 | 0.014 | 0.007 | 0.006 | -0.006 | -0.009 | 0.010 | 0.009 |
| 246.9 | A | 0.0310 -0.0448 -0.1783 | 0.001 | 0.002 | 0.032 | 0.008 | -0.006 | -0.001 | 0.012 |
| 249.3 | A | -0.0183 0.0084 0.3567 | 0.000 | 0.000 | 0.125 | 0.003 | -0.006 | 0.000 | 0.042 |
| 252.6 | A | -0.1301 -0.1928 0.2706 | 0.016 | 0.036 | 0.070 | -0.050 | -0.034 | 0.024 | 0.041 |
| 259.8 | A | -0.0685 0.0020 -0.1138 | 0.004 | 0.000 | 0.012 | 0.000 | 0.007 | 0.000 | 0.005 |
| 264.2 | A | -0.0635 -0.2693 0.5564 | 0.004 | 0.063 | 0.270 | -0.131 | -0.031 | 0.015 | 0.112 |
| 266.2 | A | -0.0014 0.0270 -0.0734 | 0.000 | 0.001 | 0.005 | -0.002 | 0.000 | 0.000 | 0.002 |
| 271.3 | A | 0.0729 0.1139 0.0494 | 0.004 | 0.011 | 0.002 | 0.005 | 0.003 | 0.007 | 0.006 |
| 273.9 | A | 0.2349 0.2432 -0.5344 | 0.045 | 0.048 | 0.232 | -0.106 | -0.102 | 0.046 | 0.108 |
| 285.5 | A | 0.1541 0.0246 -0.5515 | 0.018 | 0.000 | 0.227 | -0.010 | -0.064 | 0.003 | 0.082 |
| 290.4 | A | -0.0606 -0.0580 0.7459 | 0.003 | 0.002 | 0.402 | -0.031 | -0.033 | 0.003 | 0.136 |
| 296.1 | A | -0.1928 -0.5430 1.7447 | 0.026 | 0.205 | 2.116 | -0.658 | -0.234 | 0.073 | 0.782 |
| 301.3 | A | 0.3038 0.1254 -0.3382 | 0.062 | 0.011 | 0.077 | -0.028 | -0.069 | 0.026 | 0.050 |
| 305.2 | A | 0.0463 -0.1035 -0.6031 | 0.001 | 0.007 | 0.238 | 0.041 | -0.018 | -0.003 | 0.082 |
| 308.6 | A | -0.2579 -0.2522 0.2898 | 0.043 | 0.041 | 0.054 | -0.047 | -0.048 | 0.042 | 0.046 |
| 316.2 | A | 0.2374 0.4162 -0.4223 | 0.034 | 0.106 | 0.109 | -0.107 | -0.061 | 0.060 | 0.083 |
| 317.2 | A | 0.3011 0.6596 -1.0855 | 0.055 | 0.264 | 0.714 | -0.434 | -0.198 | 0.120 | 0.344 |
| 323.0 | A | 0.1042 0.2327 -0.3806 | 0.006 | 0.032 | 0.085 | -0.052 | -0.023 | 0.014 | 0.041 |
| 325.1 | A | -0.2252 -0.1921 0.1159 | 0.029 | 0.021 | 0.008 | -0.013 | -0.015 | 0.025 | 0.019 |
| 334.6 | A | 0.0165 -0.0038 -0.0258 | 0.000 | 0.000 | 0.000 | 0.000 | 0.000 | 0.000 | 0.000 |
| 341.3 | A | -0.0581 -0.0088 -0.0175 | 0.002 | 0.000 | 0.000 | 0.000 | 0.001 | 0.000 | 0.001 |
| 347.1 | A | -0.1147 -0.1899 -0.1938 | 0.007 | 0.018 | 0.019 | 0.019 | 0.011 | 0.011 | 0.015 |
| 352.2 | A | -0.0504 -0.0606 -0.1204 | 0.001 | 0.002 | 0.007 | 0.004 | 0.003 | 0.002 | 0.003 |
| 364.1 | A | -0.1290 0.0114 0.3337 | 0.008 | 0.000 | 0.051 | 0.002 | -0.020 | -0.001 | 0.020 |
| 366.0 | A | 0.0435 0.1371 0.0325 | 0.001 | 0.009 | 0.000 | 0.002 | 0.001 | 0.003 | 0.003 |
| 368.8 | A | -0.0806 0.0413 0.0009 | 0.003 | 0.001 | 0.000 | 0.000 | 0.000 | -0.001 | 0.001 |
| 371.0 | A | 0.0638 0.2307 0.2600 | 0.002 | 0.024 | 0.030 | 0.027 | 0.007 | 0.007 | 0.018 |
| 373.9 | A | -0.0039 -0.0783 0.0284 | 0.000 | 0.003 | 0.000 | -0.001 | 0.000 | 0.000 | 0.001 |
| 376.8 | A | -0.1282 -0.1955 0.1380 | 0.007 | 0.016 | 0.008 | -0.012 | -0.008 | 0.011 | 0.011 |
| 379.5 | A | -0.0939 -0.0257 -0.0171 | 0.004 | 0.000 | 0.000 | 0.000 | 0.001 | 0.001 | 0.001 |
| 384.5 | A | 0.0084 -0.0506 0.1325 | 0.000 | 0.001 | 0.007 | -0.003 | 0.000 | 0.000 | 0.003 |
| 386.3 | A | 0.0103 -0.3282 -0.2273 | 0.000 | 0.044 | 0.021 | 0.030 | -0.001 | -0.001 | 0.022 |
| 393.5 | A | 0.1025 0.1706 0.2489 | 0.004 | 0.011 | 0.024 | 0.017 | 0.010 | 0.007 | 0.013 |
| 396.0 | A | -0.1831 -0.2304 -0.2182 | 0.013 | 0.021 | 0.018 | 0.020 | 0.016 | 0.016 | 0.017 |
| 397.2 | A | -0.0888 -0.0535 0.1399 | 0.003 | 0.001 | 0.008 | -0.003 | -0.005 | 0.002 | 0.004 |
| 399.8 | A | -0.0092 0.1019 0.1702 | 0.000 | 0.004 | 0.011 | 0.007 | -0.001 | 0.000 | 0.005 |
| 404.1 | A | -0.2570 -0.7166 -0.3340 | 0.025 | 0.192 | 0.042 | 0.089 | 0.032 | 0.069 | 0.086 |
| 405.1 | A | 0.4295 0.8662 0.3992 | 0.069 | 0.279 | 0.059 | 0.128 | 0.064 | 0.138 | 0.135 |
| 410.4 | A | -0.3286 -0.3944 -0.3248 | 0.039 | 0.056 | 0.038 | 0.046 | 0.039 | 0.047 | 0.045 |
| 412.4 | A | -0.1010 -0.5410 -0.2122 | 0.004 | 0.105 | 0.016 | 0.041 | 0.008 | 0.020 | 0.042 |
| 417.7 | A | 0.2195 0.2474 0.1454 | 0.017 | 0.021 | 0.007 | 0.013 | 0.011 | 0.019 | 0.015 |
| 419.0 | A | -0.3894 -0.1170 0.2247 | 0.053 | 0.005 | 0.018 | -0.009 | -0.030 | 0.016 | 0.025 |
| 420.2 | A | 0.0900 0.4384 -0.1974 | 0.003 | 0.066 | 0.013 | -0.030 | -0.006 | 0.014 | 0.028 |
| 423.5 | A | 0.0203 0.2525 0.1748 | 0.000 | 0.022 | 0.010 | 0.015 | 0.001 | 0.002 | 0.011 |
| 429.0 | A | 0.0545 -0.2218 -0.1088 | 0.001 | 0.016 | 0.004 | 0.008 | -0.002 | -0.004 | 0.007 |
| 432.7 | A | -0.0469 -0.0592 0.0734 | 0.001 | 0.001 | 0.002 | -0.001 | -0.001 | 0.001 | 0.001 |
| 436.1 | A | 0.2734 0.0661 0.3215 | 0.024 | 0.001 | 0.033 | 0.007 | 0.028 | 0.006 | 0.019 |
| 439.9 | A | -0.4507 0.0335 -0.4159 | 0.064 | 0.000 | 0.054 | -0.004 | 0.059 | -0.005 | 0.040 |
| 442.2 | A | -0.0677 0.1080 -0.2559 | 0.001 | 0.004 | 0.020 | -0.009 | 0.005 | -0.002 | 0.008 |
| 444.1 | A | -0.1014 -0.1467 0.5435 | 0.003 | 0.007 | 0.091 | -0.025 | -0.017 | 0.005 | 0.034 |
| 447.5 | A | 0.4279 -0.0395 -0.0981 | 0.056 | 0.000 | 0.003 | 0.001 | -0.013 | -0.005 | 0.020 |
| 452.5 | A | 0.0412 0.7129 -0.5740 | 0.001 | 0.151 | 0.098 | -0.122 | -0.007 | 0.009 | 0.083 |
| 453.4 | A | -0.2635 -0.4430 0.4242 | 0.021 | 0.058 | 0.053 | -0.056 | -0.033 | 0.035 | 0.044 |
| 464.3 | A | 0.2185 0.2372 -0.4111 | 0.013 | 0.016 | 0.048 | -0.028 | -0.025 | 0.015 | 0.026 |
| 466.4 | A | 0.1090 -0.1756 0.2557 | 0.003 | 0.009 | 0.018 | -0.013 | 0.008 | -0.005 | 0.010 |
| 470.6 | A | -0.3537 0.2540 -0.2871 | 0.034 | 0.018 | 0.023 | -0.020 | 0.028 | -0.025 | 0.025 |
| 473.9 | A | 0.2038 -0.1404 0.1327 | 0.011 | 0.005 | 0.005 | -0.005 | 0.007 | -0.008 | 0.007 |
| 474.8 | A | 0.0523 -0.1864 0.2452 | 0.001 | 0.009 | 0.016 | -0.012 | 0.003 | -0.003 | 0.009 |
| 480.0 | A | 0.4779 -0.0189 -0.0797 | 0.060 | 0.000 | 0.002 | 0.000 | -0.010 | -0.002 | 0.021 |
| 481.5 | A | -0.6356 0.0824 -0.6443 | 0.106 | 0.002 | 0.109 | -0.014 | 0.108 | -0.014 | 0.072 |
| 484.9 | A | -0.9095 -0.3280 0.6901 | 0.214 | 0.028 | 0.123 | -0.059 | -0.163 | 0.077 | 0.122 |
| 494.0 | A | -0.3638 0.4378 -1.6570 | 0.033 | 0.048 | 0.686 | -0.181 | 0.151 | -0.040 | 0.256 |
| 499.4 | A | -1.0698 -1.4026 3.3349 | 0.280 | 0.481 | 2.717 | -1.143 | -0.872 | 0.367 | 1.159 |
| 512.8 | A | -0.5580 -0.6345 1.7420 | 0.072 | 0.093 | 0.703 | -0.256 | -0.225 | 0.082 | 0.290 |
| 520.3 | A | -1.0169 0.0195 0.3712 | 0.233 | 0.000 | 0.031 | 0.002 | -0.085 | -0.004 | 0.088 |
| 524.1 | A | -0.4068 0.3359 -0.9406 | 0.037 | 0.025 | 0.196 | -0.070 | 0.085 | -0.030 | 0.086 |
| 652.0 | A | -0.0552 0.2416 -0.2186 | 0.000 | 0.008 | 0.007 | -0.008 | 0.002 | -0.002 | 0.005 |
| 666.0 | A | -0.1857 0.1785 -0.2899 | 0.005 | 0.004 | 0.012 | -0.007 | 0.007 | -0.005 | 0.007 |
| 671.1 | A | 0.4469 -0.1141 0.1926 | 0.027 | 0.002 | 0.005 | -0.003 | 0.012 | -0.007 | 0.011 |
| 685.0 | A | -0.3254 -0.0902 -0.3519 | 0.014 | 0.001 | 0.016 | 0.004 | 0.015 | 0.004 | 0.010 |
| 702.4 | A | 0.3303 0.4358 0.1955 | 0.013 | 0.023 | 0.005 | 0.011 | 0.008 | 0.018 | 0.014 |
| 708.8 | A | 0.6593 0.7470 0.6161 | 0.053 | 0.068 | 0.046 | 0.056 | 0.049 | 0.060 | 0.055 |
| 713.2 | A | -0.2204 -0.2800 -0.3643 | 0.006 | 0.009 | 0.016 | 0.012 | 0.010 | 0.007 | 0.010 |
| 726.4 | A | -0.4975 -0.8777 -0.6725 | 0.029 | 0.089 | 0.052 | 0.068 | 0.039 | 0.050 | 0.057 |
| 730.9 | A | 0.4949 1.0452 0.5025 | 0.028 | 0.125 | 0.029 | 0.060 | 0.028 | 0.059 | 0.060 |
| 745.6 | A | -0.3837 -1.1042 -0.2941 | 0.016 | 0.134 | 0.009 | 0.036 | 0.012 | 0.046 | 0.053 |
| 752.1 | A | 0.0742 -0.3579 -0.0196 | 0.001 | 0.014 | 0.000 | 0.001 | 0.000 | -0.003 | 0.005 |
| 760.9 | A | -0.7576 -0.1842 -0.3983 | 0.060 | 0.004 | 0.017 | 0.008 | 0.032 | 0.015 | 0.027 |
| 777.8 | A | 0.1557 -0.0672 0.2236 | 0.002 | 0.000 | 0.005 | -0.002 | 0.004 | -0.001 | 0.003 |
| 783.4 | A | -0.6083 0.4314 0.1963 | 0.037 | 0.018 | 0.004 | 0.008 | -0.012 | -0.026 | 0.020 |
| 788.1 | A | -0.0287 -0.3108 -0.0626 | 0.000 | 0.009 | 0.000 | 0.002 | 0.000 | 0.001 | 0.003 |
| 795.5 | A | 0.9933 -0.4442 0.1126 | 0.095 | 0.019 | 0.001 | -0.005 | 0.011 | -0.042 | 0.038 |
| 812.2 | A | 1.1712 0.0974 0.4430 | 0.127 | 0.001 | 0.018 | 0.004 | 0.048 | 0.011 | 0.049 |
| 827.4 | A | -0.0124 -0.1980 -0.1675 | 0.000 | 0.003 | 0.002 | 0.003 | 0.000 | 0.000 | 0.002 |
| 846.7 | A | -0.3962 -0.8747 -0.2007 | 0.013 | 0.065 | 0.003 | 0.015 | 0.007 | 0.029 | 0.027 |
| 859.6 | A | -0.0221 -1.5610 -0.5008 | 0.000 | 0.201 | 0.021 | 0.064 | 0.001 | 0.003 | 0.074 |
| 862.2 | A | -0.2375 -0.8131 -0.4182 | 0.005 | 0.054 | 0.014 | 0.028 | 0.008 | 0.016 | 0.024 |
| 876.0 | A | -0.1448 1.4382 0.5086 | 0.002 | 0.164 | 0.021 | 0.058 | -0.006 | -0.017 | 0.062 |
| 882.3 | A | -0.6230 0.4576 -0.0252 | 0.030 | 0.016 | 0.000 | -0.001 | 0.001 | -0.022 | 0.016 |
| 883.7 | A | 0.2951 0.3413 0.1871 | 0.007 | 0.009 | 0.003 | 0.005 | 0.004 | 0.008 | 0.006 |
| 894.5 | A | 0.3756 -0.2534 -0.0101 | 0.011 | 0.005 | 0.000 | 0.000 | 0.000 | -0.007 | 0.005 |
| 904.0 | A | 0.3418 0.4296 0.1208 | 0.009 | 0.014 | 0.001 | 0.004 | 0.003 | 0.011 | 0.008 |
| 909.0 | A | 0.8335 -0.3201 0.2329 | 0.051 | 0.008 | 0.004 | -0.005 | 0.014 | -0.020 | 0.021 |
| 921.7 | A | -0.7673 -0.1925 -0.3325 | 0.042 | 0.003 | 0.008 | 0.005 | 0.018 | 0.011 | 0.018 |
| 922.6 | A | 0.2027 0.0956 0.1442 | 0.003 | 0.001 | 0.001 | 0.001 | 0.002 | 0.001 | 0.002 |
| 931.6 | A | 0.3562 -0.4285 -0.2767 | 0.009 | 0.013 | 0.005 | 0.008 | -0.007 | -0.011 | 0.009 |
| 934.0 | A | 0.6207 -0.5488 -0.1873 | 0.027 | 0.021 | 0.002 | 0.007 | -0.008 | -0.024 | 0.017 |
| 950.2 | A | 0.1477 0.2096 0.2615 | 0.001 | 0.003 | 0.005 | 0.004 | 0.003 | 0.002 | 0.003 |
| 962.3 | A | 0.2097 -0.1461 -0.0661 | 0.003 | 0.001 | 0.000 | 0.001 | -0.001 | -0.002 | 0.002 |
| 973.1 | A | 0.3929 -0.3167 0.0565 | 0.010 | 0.006 | 0.000 | -0.001 | 0.001 | -0.008 | 0.006 |

With ε∞, the static permittivity is:

```
13.286   0.940  -1.986
 0.940  16.151  -2.115
-1.986  -2.115  20.916
```

Its principal values are 12.74, 15.36 and 22.26, with a mean of 16.78, of which the lattice gives 65%. It is the value at fixed cell shape, harmonic and at 0 K.

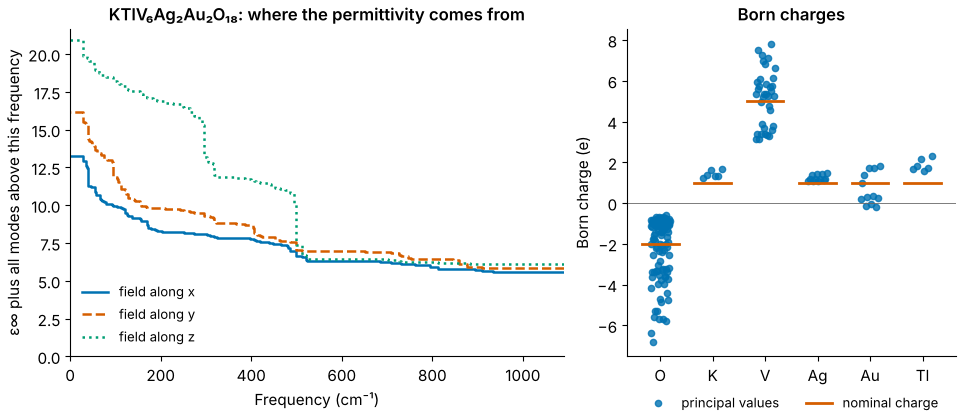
Left: the diagonal entries of the permittivity of ordering F1-3 (P1), as ε∞ plus what each real polar mode adds, summed from the highest mode down, so that they reach the static values at zero frequency. Right: the three principal values of the Born charge of each site, by element.

#### Longitudinal modes

A long longitudinal wave of polarisation carries its own field, which stiffens it. For a wave along the unit vector q, the dynamical matrix gains 4π(e²/4πε₀) (q·p)(q·p)′/(V q·ε∞·q) between any two polar modes. The table has the polar modes' frequencies in cm⁻¹, in order, without that field and for waves along each axis. A row needn't be one mode throughout, since the field mixes them.

| No field | q along x | q along y | q along z |
| --- | --- | --- | --- |
| 28.8 | 29.1 | 29.3 | 29.5 |
| 33.4 | 33.4 | 33.5 | 33.4 |
| 35.7 | 36.0 | 35.8 | 35.7 |
| 37.2 | 37.3 | 37.2 | 37.3 |
| 39.8 | 41.8 | 40.8 | 39.8 |
| 42.1 | 42.2 | 42.5 | 42.3 |
| 46.3 | 46.4 | 46.3 | 46.3 |
| 47.3 | 47.3 | 47.5 | 47.4 |
| 52.8 | 52.8 | 53.0 | 53.1 |
| 54.4 | 55.0 | 54.5 | 54.8 |
| 55.6 | 55.8 | 56.1 | 55.7 |
| 57.6 | 58.2 | 57.6 | 57.6 |
| 59.2 | 59.2 | 59.4 | 59.2 |
| 59.9 | 59.9 | 59.9 | 59.9 |
| 63.5 | 63.6 | 63.7 | 63.5 |
| 64.1 | 64.1 | 64.1 | 64.4 |
| 66.3 | 67.0 | 66.3 | 66.4 |
| 67.6 | 67.8 | 67.9 | 67.8 |
| 71.3 | 71.6 | 71.4 | 71.3 |
| 73.8 | 74.0 | 74.5 | 74.0 |
| 75.3 | 75.3 | 75.3 | 75.3 |
| 79.2 | 79.6 | 79.2 | 79.2 |
| 79.8 | 80.0 | 79.8 | 79.8 |
| 80.8 | 80.8 | 80.9 | 80.9 |
| 85.5 | 85.5 | 85.5 | 85.5 |
| 87.3 | 87.3 | 87.3 | 87.3 |
| 91.8 | 92.1 | 92.0 | 91.8 |
| 95.1 | 95.3 | 98.1 | 95.7 |
| 100.3 | 100.3 | 100.3 | 100.3 |
| 102.8 | 103.1 | 103.4 | 103.1 |
| 106.3 | 106.4 | 107.0 | 106.4 |
| 108.3 | 108.5 | 108.4 | 108.4 |
| 112.7 | 112.7 | 113.0 | 112.9 |
| 113.2 | 113.3 | 114.8 | 113.2 |
| 115.7 | 115.9 | 116.2 | 115.8 |
| 117.5 | 117.7 | 117.7 | 117.7 |
| 120.5 | 121.8 | 120.6 | 120.6 |
| 123.2 | 123.3 | 124.7 | 124.0 |
| 125.2 | 126.0 | 125.4 | 125.2 |
| 128.5 | 129.1 | 129.3 | 128.5 |
| 129.4 | 129.7 | 130.8 | 129.6 |
| 137.5 | 138.1 | 138.1 | 137.5 |
| 141.5 | 141.9 | 141.9 | 141.5 |
| 144.2 | 144.3 | 144.7 | 144.2 |
| 148.9 | 148.9 | 149.2 | 148.9 |
| 153.7 | 153.7 | 154.0 | 154.0 |
| 155.0 | 155.2 | 155.0 | 155.0 |
| 155.9 | 156.4 | 156.6 | 156.0 |
| 156.9 | 157.3 | 158.8 | 157.2 |
| 161.4 | 161.4 | 161.4 | 162.1 |
| 163.3 | 163.5 | 163.6 | 163.4 |
| 166.7 | 166.8 | 167.5 | 166.9 |
| 169.9 | 171.0 | 170.5 | 170.2 |
| 172.6 | 175.0 | 172.6 | 172.6 |
| 176.6 | 177.3 | 176.6 | 176.7 |
| 178.9 | 180.0 | 178.9 | 178.9 |
| 182.3 | 182.6 | 182.3 | 182.4 |
| 187.7 | 188.3 | 187.8 | 188.0 |
| 189.6 | 189.7 | 189.6 | 189.6 |
| 192.1 | 193.0 | 192.3 | 192.5 |
| 194.4 | 194.7 | 194.4 | 194.6 |
| 200.1 | 200.1 | 200.1 | 200.1 |
| 203.3 | 204.0 | 203.3 | 203.3 |
| 209.1 | 209.1 | 209.3 | 209.5 |
| 211.6 | 211.6 | 211.6 | 211.6 |
| 212.4 | 212.4 | 212.4 | 212.4 |
| 216.4 | 216.4 | 216.4 | 216.4 |
| 217.6 | 217.7 | 217.7 | 217.7 |
| 222.3 | 222.4 | 222.3 | 222.4 |
| 225.4 | 225.7 | 225.4 | 225.4 |
| 227.3 | 227.3 | 227.3 | 227.4 |
| 230.5 | 230.5 | 230.5 | 230.5 |
| 233.3 | 233.3 | 233.3 | 233.3 |
| 235.8 | 235.8 | 236.0 | 235.8 |
| 237.1 | 237.1 | 237.1 | 237.2 |
| 243.4 | 243.5 | 243.9 | 243.4 |
| 244.2 | 244.2 | 244.2 | 244.2 |
| 245.8 | 246.0 | 245.8 | 245.8 |
| 246.9 | 246.9 | 246.9 | 247.0 |
| 249.3 | 249.3 | 249.3 | 249.8 |
| 252.6 | 252.8 | 253.0 | 252.9 |
| 259.8 | 259.8 | 259.8 | 259.8 |
| 264.2 | 264.2 | 264.9 | 265.2 |
| 266.2 | 266.2 | 266.2 | 266.2 |
| 271.3 | 271.3 | 271.4 | 271.3 |
| 273.9 | 274.6 | 274.5 | 274.8 |
| 285.5 | 285.7 | 285.5 | 286.0 |
| 290.4 | 290.5 | 290.5 | 291.2 |
| 296.1 | 296.4 | 298.3 | 301.0 |
| 301.3 | 302.3 | 301.5 | 303.8 |
| 305.2 | 305.2 | 305.2 | 308.0 |
| 308.6 | 309.3 | 309.0 | 310.8 |
| 316.2 | 316.5 | 316.4 | 316.3 |
| 317.2 | 318.6 | 321.4 | 322.5 |
| 323.0 | 323.1 | 324.1 | 325.0 |
| 325.1 | 325.9 | 326.7 | 334.5 |
| 334.6 | 334.6 | 334.6 | 339.3 |
| 341.3 | 341.3 | 341.3 | 341.3 |
| 347.1 | 347.3 | 347.5 | 347.8 |
| 352.2 | 352.2 | 352.2 | 352.4 |
| 364.1 | 364.3 | 364.1 | 365.0 |
| 366.0 | 366.0 | 366.1 | 366.0 |
| 368.8 | 368.9 | 368.8 | 368.8 |
| 371.0 | 371.1 | 371.4 | 371.6 |
| 373.9 | 373.9 | 373.9 | 373.9 |
| 376.8 | 376.9 | 377.0 | 376.9 |
| 379.5 | 379.5 | 379.5 | 379.5 |
| 384.5 | 384.5 | 384.5 | 384.6 |
| 386.3 | 386.3 | 386.8 | 386.6 |
| 393.5 | 393.6 | 393.7 | 393.8 |
| 396.0 | 396.2 | 396.2 | 396.2 |
| 397.2 | 397.2 | 397.2 | 397.3 |
| 399.8 | 399.8 | 399.8 | 399.9 |
| 404.1 | 404.2 | 404.5 | 404.3 |
| 405.1 | 406.4 | 408.8 | 406.0 |
| 410.4 | 411.2 | 411.2 | 410.8 |
| 412.4 | 412.5 | 416.0 | 412.6 |
| 417.7 | 417.9 | 418.3 | 417.7 |
| 419.0 | 420.0 | 419.1 | 419.2 |
| 420.2 | 420.6 | 422.5 | 420.4 |
| 423.5 | 423.5 | 426.0 | 423.6 |
| 429.0 | 429.0 | 430.1 | 429.0 |
| 432.7 | 432.8 | 432.8 | 432.8 |
| 436.1 | 436.5 | 436.2 | 436.4 |
| 439.9 | 441.1 | 439.9 | 440.3 |
| 442.2 | 442.3 | 442.3 | 442.3 |
| 444.1 | 444.1 | 444.2 | 444.9 |
| 447.5 | 448.8 | 447.5 | 447.6 |
| 452.5 | 452.5 | 453.1 | 452.9 |
| 453.4 | 453.9 | 458.3 | 454.3 |
| 464.3 | 464.5 | 464.8 | 464.6 |
| 466.4 | 466.5 | 466.8 | 466.5 |
| 470.6 | 471.1 | 471.2 | 470.8 |
| 473.9 | 474.1 | 474.1 | 473.9 |
| 474.8 | 474.8 | 475.2 | 474.9 |
| 480.0 | 480.4 | 480.0 | 480.0 |
| 481.5 | 482.5 | 481.5 | 481.9 |
| 484.9 | 489.4 | 485.4 | 485.3 |
| 494.0 | 494.5 | 494.4 | 495.0 |
| 499.4 | 507.1 | 509.7 | 510.2 |
| 512.8 | 514.8 | 520.3 | 520.2 |
| 520.3 | 523.6 | 522.2 | 523.1 |
| 524.1 | 548.0 | 535.1 | 649.7 |
| 652.0 | 652.0 | 652.4 | 659.9 |
| 666.0 | 666.2 | 666.2 | 669.4 |
| 671.1 | 672.5 | 671.2 | 675.0 |
| 685.0 | 685.7 | 685.1 | 688.9 |
| 702.4 | 702.9 | 703.0 | 702.8 |
| 708.8 | 711.2 | 710.7 | 711.7 |
| 713.2 | 713.8 | 713.7 | 717.2 |
| 726.4 | 727.5 | 727.8 | 729.3 |
| 730.9 | 732.9 | 736.4 | 742.6 |
| 745.6 | 746.5 | 751.2 | 751.9 |
| 752.1 | 752.1 | 758.2 | 752.4 |
| 760.9 | 764.3 | 762.0 | 767.9 |
| 777.8 | 777.9 | 777.8 | 779.3 |
| 783.4 | 785.0 | 784.6 | 784.9 |
| 788.1 | 788.1 | 788.8 | 788.2 |
| 795.5 | 800.3 | 797.0 | 795.8 |
| 812.2 | 825.9 | 812.2 | 815.6 |
| 827.4 | 827.5 | 827.6 | 827.9 |
| 846.7 | 848.3 | 848.4 | 847.1 |
| 859.6 | 859.6 | 861.6 | 860.8 |
| 862.2 | 862.6 | 868.5 | 865.7 |
| 876.0 | 876.1 | 881.7 | 880.1 |
| 882.3 | 883.3 | 883.5 | 882.3 |
| 883.7 | 885.6 | 893.9 | 884.8 |
| 894.5 | 895.4 | 900.8 | 894.5 |
| 904.0 | 904.5 | 907.6 | 904.2 |
| 909.0 | 913.1 | 916.3 | 909.7 |
| 921.7 | 922.5 | 922.3 | 922.4 |
| 922.6 | 926.6 | 923.1 | 923.5 |
| 931.6 | 932.1 | 932.4 | 932.4 |
| 934.0 | 942.0 | 943.5 | 934.7 |
| 950.2 | 950.7 | 951.7 | 951.1 |
| 962.3 | 962.9 | 962.7 | 962.4 |
| 973.1 | 975.0 | 974.8 | 973.2 |

The Lyddane–Sachs–Teller relation checks the bookkeeping: the product of the squared frequencies with the field, over that without it, has to equal ε(0)/ε∞ along q. Along x the product is 2.378, and 13.286/5.588 = 2.378. Along y the product is 2.771, and 16.151/5.830 = 2.771. Along z the product is 3.417, and 20.916/6.121 = 3.417.

Over all directions the highest polar vibration reaches 977 cm⁻¹, against 973 without the field.

#### Error bars

The mean of ε∞ is 5.85 ± 0.04. Worked out again, it changes by 0.039 with ε∞ raised by the program's estimate of its error.

The mean static permittivity is 16.78 ± 0.47. Worked out again, it changes by 0.080 with every frequency raised by 0.20%, as the tests moved the first frozen mode, with its noise added in quadrature; by 0.458 with the Born charges raised by the program's estimate of their error; by 0.039 with ε∞ raised by the program's estimate of its error. In quadrature those give 0.466.

The error bars are numerical, and rounded up. They leave out the functional's own error, which is usually the larger, and all effects of temperature.

### Ordering F1-2 (P1)

#### The electrons' response

A steady field polarises the electrons while the nuclei stay where they are. Density-functional perturbation theory gives that response, local fields included, here in r²SCAN in our DFT code, starting from a mesh of 3×3×3 k-points. The cell is the one that was relaxed for the vibrations, in r²SCAN+rVV10, and the axes are its Cartesian ones. The gap in this run is 1.59 eV.

It returned the following, as our script lays it out, with the sites numbered from 0 in the order O1, O2, O3, O4, O5, O6, O7, O8, O9, O10, O11, O12, O13, O14, O15, O16, O17, O18, O19, O20, O21, O22, O23, O24, O25, O26, O27, O28, O29, O30, O31, O32, O33, O34, O35, O36, K1, K2, V1, V2, V3, V4, V5, V6, V7, V8, V9, V10, V11, V12, Ag1, Ag2, Ag3, Ag4, Au1, Au2, Au3, Au4, Tl1, Tl2.

```
  ε∞ (high-frequency dielectric tensor):
        5.519350     0.169522     0.092364
        0.169522     5.833977    -0.055897
        0.092364    -0.055897     6.116645
  Born effective charges Z* (e; rows j = field, columns β = displacement):
    site 0:
         -2.308731    -1.019636     0.498849
         -0.644611    -1.663364     1.401725
          0.357197     1.392600    -4.742328
    site 1:
         -2.430030    -0.472655    -1.079093
         -0.631280    -1.842714    -0.407987
         -1.267835    -0.447698    -1.812860
    site 2:
         -1.142501     0.603663    -0.196880
          0.921357    -3.324403    -0.167227
         -0.223859    -0.042498    -0.949852
    site 3:
         -3.243863    -0.154941    -0.838006
         -0.711676    -0.839654    -0.270535
         -0.800562    -0.002292    -1.212338
    site 4:
         -1.859702    -0.879869     0.951998
         -0.922700    -1.673645     1.363938
          0.803866     1.513255    -5.136022
    site 5:
         -2.654911     0.123353    -0.318916
          0.648124    -1.228999     0.447743
         -0.186038     0.123616    -0.825065
    site 6:
         -2.128951    -0.202288     0.656340
         -0.195802    -2.084011     0.874789
          0.510033     0.921951    -4.033043
    site 7:
         -2.360111    -0.815663    -0.538162
         -1.295867    -1.945052    -0.747073
         -0.575752    -0.472422    -1.393071
    site 8:
         -2.213434    -0.538060     0.813155
         -0.378247    -1.767195     0.857479
          0.586677     0.978952    -4.168975
    site 9:
         -0.712737    -0.377566    -0.005420
          0.353614    -3.360471    -0.834790
          0.206992    -0.506699    -1.027336
    site 10:
         -1.147831     0.280302     0.076657
          0.335020    -2.257203    -0.361688
          0.153128    -0.512048    -1.182301
    site 11:
         -0.994828     0.383327     0.080357
          0.490178    -2.342369    -0.591678
          0.213669    -0.728275    -1.202583
    site 12:
         -1.673183    -0.756227     0.525520
         -0.733747    -1.941286     2.105438
          0.834090     1.877959    -6.083341
    site 13:
         -1.792794    -0.628795    -0.477813
         -1.687260    -2.370196    -0.979238
         -0.830436    -0.683085    -1.526765
    site 14:
         -1.323686     0.900366     0.222468
          0.899171    -3.157427    -0.600489
          0.250426    -0.533535    -1.238358
    site 15:
         -3.123934    -0.107391    -0.473749
         -0.931718    -1.019437    -0.195538
         -0.654919     0.019526    -1.018357
    site 16:
         -1.616780    -0.720186     0.572553
         -0.931159    -1.805968     1.551417
          0.782736     1.516772    -5.251731
    site 17:
         -2.500270     0.138234    -0.365049
          0.152310    -1.018143    -0.028749
         -0.393072     0.006175    -1.120447
    site 18:
         -1.788266    -0.150186     0.441757
         -0.232743    -2.259551     1.023109
          0.692375     1.200712    -4.451593
    site 19:
         -1.962691    -0.714945    -0.558949
         -1.387272    -2.319406    -0.849470
         -0.747029    -0.617277    -1.549486
    site 20:
         -1.859974    -0.324603     0.263356
         -0.328417    -2.222862     1.550348
          0.734694     1.535610    -4.872496
    site 21:
         -0.765085    -0.588507    -0.139644
          0.403419    -2.904933    -0.777912
          0.294872    -0.958550    -1.381626
    site 22:
         -1.149761     0.221532     0.189099
          0.370979    -2.225091    -0.144066
          0.182724     0.011110    -0.816541
    site 23:
         -1.023260     0.763372     0.289547
          0.612562    -2.868627    -0.586407
          0.182116    -0.477662    -1.229962
    site 24:
         -2.105264    -0.833257     0.637190
         -0.701312    -1.346069     0.914486
          0.615856     1.057383    -4.716581
    site 25:
         -1.921907    -0.828993    -0.457889
         -1.451307    -2.696422    -1.250758
         -0.660523    -0.984872    -1.811410
    site 26:
         -1.357109     0.480109     0.405073
          0.717815    -2.430845    -0.933146
          0.693334    -1.233818    -1.471105
    site 27:
         -2.907677    -0.009169    -0.850248
         -0.108830    -1.255015     0.154746
         -1.434806     0.112610    -1.304906
    site 28:
         -1.983318    -0.876097     0.736859
         -0.866349    -1.636185     1.198714
          0.550856     1.391978    -5.235511
    site 29:
         -2.688392     0.231095    -0.450649
          0.513714    -0.918178    -0.098882
         -0.422308    -0.164870    -1.268038
    site 30:
         -2.099962    -0.323272     0.911283
         -0.369267    -1.971446     1.223202
          0.724033     1.081462    -4.190961
    site 31:
         -2.248918    -0.778901    -0.777555
         -1.139556    -1.924585    -0.792452
         -1.128353    -0.744867    -1.812730
    site 32:
         -2.102941    -0.468648     0.436850
         -0.254286    -1.773679     1.056300
          0.244384     0.871596    -4.210572
    site 33:
         -0.801921    -0.461265    -0.110985
          0.489163    -2.948468    -0.730087
          0.317120    -1.264943    -1.474420
    site 34:
         -1.034543     0.349334     0.014603
          0.448380    -1.912940    -0.622398
          0.017563    -0.734884    -1.338071
    site 35:
         -1.172328     0.657997     0.393934
          0.707701    -2.783439    -0.492559
          0.284223    -0.383165    -1.026553
    site 36:
          1.535522    -0.370245    -0.036291
          0.055291     1.471638     0.075470
          0.115683    -0.065146     1.263659
    site 37:
          1.553982    -0.356872    -0.019179
          0.058334     1.379902     0.072574
          0.089850    -0.052979     1.328308
    site 38:
          3.932321     0.652657    -0.528175
          1.285995     5.244514    -0.039723
         -0.228189    -0.498535     5.076112
    site 39:
          4.061479     0.772170    -0.450733
         -0.517129     5.480731    -0.884959
         -0.910078    -0.875494     6.505741
    site 40:
          4.938844     0.552671     0.394521
          0.717409     4.598169    -0.372181
          0.679887    -0.297616     6.565540
    site 41:
          5.018374     0.754492    -0.047253
          0.650212     3.948232    -0.415480
         -0.241372    -0.600607     5.971396
    site 42:
          3.391770     0.064061    -0.344315
          1.165992     5.363066     0.280618
         -0.070147    -0.243290     5.605073
    site 43:
          3.518831     1.048716    -0.238016
         -0.220362     5.454418    -0.454483
         -0.752055    -0.541392     6.923378
    site 44:
          3.318305     0.119351    -0.290571
          1.591933     5.286517     0.029438
          0.174602    -0.357584     6.090492
    site 45:
          4.759309     0.578275    -0.036964
          0.588257     4.506092    -1.279682
         -0.239250    -1.589557     6.852315
    site 46:
          4.092386     0.473100    -0.067241
          1.198753     4.750248     0.017370
          0.360720     0.267936     6.321444
    site 47:
          4.071045     1.047696    -0.711145
         -0.518456     5.747272    -0.464382
         -1.273100     0.277371     6.969949
    site 48:
          3.894701     0.535749    -0.501812
          1.549513     4.917259     0.342773
          0.051090    -0.247339     5.319338
    site 49:
          5.255990     0.742783     0.084568
          0.224275     3.857759    -1.244350
          0.336789    -0.701469     7.582527
    site 50:
          1.287992    -0.098794    -0.018114
         -0.166955     1.263898    -0.018020
         -0.059287     0.034720     1.126360
    site 51:
          1.276986    -0.100803    -0.015690
         -0.128134     1.265138     0.121249
         -0.021942     0.120940     1.126606
    site 52:
          1.160672    -0.098894    -0.012841
         -0.165386     1.287050    -0.012711
         -0.003532    -0.019391     1.191673
    site 53:
          1.414197    -0.124970    -0.154575
         -0.041600     1.073054    -0.013674
         -0.027391     0.035423     1.092293
    site 54:
          1.065845    -0.409689     0.000727
         -0.539088     0.782481    -0.408038
         -0.051717    -0.304601     0.883805
    site 55:
          0.870273     0.750345     0.358763
          0.535635     0.861716     0.477555
          0.350933     0.489322     0.219994
    site 56:
          0.850775     0.644533     0.347612
          0.493785     0.801736     0.575839
          0.386045     0.577502     0.236562
    site 57:
          0.721216     0.562562     0.334784
          0.538910     1.201284     0.411992
          0.249782     0.346199     0.154939
    site 58:
          2.125222     0.141261     0.164696
         -0.217730     1.690299     0.044749
         -0.030438     0.133568     1.884048
    site 59:
          2.085558     0.018282     0.308803
         -0.299552     1.806807    -0.102252
          0.205648    -0.007788     1.795781
  Z* charge neutrality: 0.02829926 e pre-enforcement
  ε∞ is read to err by 0.001110, Z* by 0.001436 e
```

This build chooses its own k-points for the field. Its relative estimates, times the values, put the error of ε∞ at 0.00111 and that of the charges at 0.00144 e.

The principal values of the electronic permittivity ε∞ are 5.429, 5.907 and 6.134, with a mean of 5.823. Their square roots, 2.330, 2.430 and 2.477, are the refractive indices well below the gap and above the vibrations.

#### Born charges

A Born charge Z*(αβ) is the dipole along α that appears for each Å that the atom moves along β, which is also the force along β in a field along α. The charges have to sum to zero over the cell. Our DFT code's raw ones missed that by 0.028 e, which it took off itself. The printed tensors come to the following in e, for one atom of each site:

| Site | Atoms | Mean | Principal values of the symmetric part |
| --- | --- | --- | --- |
| O1 | 1 | -2.905 | -5.44 -2.43 -0.84 |
| O2 | 1 | -2.029 | -3.61 -1.57 -0.91 |
| O3 | 1 | -1.806 | -3.56 -1.16 -0.69 |
| O4 | 1 | -1.765 | -3.61 -0.92 -0.76 |
| O5 | 1 | -2.890 | -5.97 -1.91 -0.78 |
| O6 | 1 | -1.570 | -2.80 -1.23 -0.68 |
| O7 | 1 | -2.749 | -4.54 -1.97 -1.73 |
| O8 | 1 | -1.899 | -3.54 -1.19 -0.97 |
| O9 | 1 | -2.717 | -4.74 -2.02 -1.39 |
| O10 | 1 | -1.700 | -3.54 -0.90 -0.66 |
| O11 | 1 | -1.529 | -2.49 -1.07 -1.03 |
| O12 | 1 | -1.513 | -2.76 -0.94 -0.84 |
| O13 | 1 | -3.233 | -7.04 -1.80 -0.86 |
| O14 | 1 | -1.897 | -3.77 -1.03 -0.89 |
| O15 | 1 | -1.906 | -3.68 -1.08 -0.96 |
| O16 | 1 | -1.721 | -3.38 -0.93 -0.85 |
| O17 | 1 | -2.891 | -6.03 -1.85 -0.79 |
| O18 | 1 | -1.546 | -2.61 -1.06 -0.97 |
| O19 | 1 | -2.833 | -5.03 -1.81 -1.66 |
| O20 | 1 | -1.944 | -3.66 -1.11 -1.06 |
| O21 | 1 | -2.985 | -5.67 -1.80 -1.49 |
| O22 | 1 | -1.684 | -3.30 -1.03 -0.72 |
| O23 | 1 | -1.397 | -2.31 -1.15 -0.73 |
| O24 | 1 | -1.707 | -3.26 -1.08 -0.78 |
| O25 | 1 | -2.723 | -5.20 -2.18 -0.79 |
| O26 | 1 | -2.143 | -4.16 -1.31 -0.96 |
| O27 | 1 | -1.753 | -3.44 -1.10 -0.72 |
| O28 | 1 | -1.823 | -3.50 -1.29 -0.67 |
| O29 | 1 | -2.952 | -5.86 -2.18 -0.82 |
| O30 | 1 | -1.625 | -2.87 -1.27 -0.74 |
| O31 | 1 | -2.754 | -4.96 -1.82 -1.48 |
| O32 | 1 | -1.995 | -3.81 -1.12 -1.05 |
| O33 | 1 | -2.696 | -4.62 -2.10 -1.36 |
| O34 | 1 | -1.742 | -3.45 -1.01 -0.76 |
| O35 | 1 | -1.429 | -2.45 -1.12 -0.72 |
| O36 | 1 | -1.661 | -3.16 -1.07 -0.75 |
| K1 | 1 | 1.424 | 1.25 1.35 1.67 |
| K2 | 1 | 1.421 | 1.28 1.34 1.64 |
| V1 | 1 | 4.751 | 3.39 4.90 5.96 |
| V2 | 1 | 5.349 | 3.88 5.02 7.15 |
| V3 | 1 | 5.368 | 3.97 5.39 6.74 |
| V4 | 1 | 4.979 | 3.54 5.22 6.18 |
| V5 | 1 | 4.787 | 3.20 5.52 5.64 |
| V6 | 1 | 5.299 | 3.39 5.33 7.17 |
| V7 | 1 | 4.898 | 3.00 5.55 6.15 |
| V8 | 1 | 5.373 | 3.63 4.91 7.58 |
| V9 | 1 | 5.055 | 3.52 5.28 6.36 |
| V10 | 1 | 5.596 | 3.74 5.75 7.30 |
| V11 | 1 | 4.710 | 3.22 5.32 5.59 |
| V12 | 1 | 5.565 | 3.47 5.40 7.82 |
| Ag1 | 1 | 1.226 | 1.11 1.15 1.41 |
| Ag2 | 1 | 1.223 | 1.05 1.20 1.42 |
| Ag3 | 1 | 1.213 | 1.08 1.19 1.37 |
| Ag4 | 1 | 1.193 | 1.05 1.07 1.46 |
| Au1 | 1 | 0.911 | 0.27 0.97 1.49 |
| Au2 | 1 | 0.651 | -0.04 0.25 1.74 |
| Au3 | 1 | 0.630 | -0.12 0.31 1.70 |
| Au4 | 1 | 0.692 | 0.00 0.36 1.71 |
| Tl1 | 1 | 1.900 | 1.65 1.91 2.14 |
| Tl2 | 1 | 1.896 | 1.64 1.76 2.28 |

The mean Born charges are -2.11 on O (nominally -2), +1.42 on K (nominally +1), +5.14 on V (nominally +5), +1.21 on Ag (nominally +1), +0.72 on Au (nominally +1) and +1.90 on Tl (nominally +1). A Born charge differs from the ion's own charge because electrons shift along the bonds as their lengths change. The nominal charges are only those assumed for the formula, and needn't be the ions' own.

#### The lattice's part

In a slow field the ions move too, along the modes that were calculated for the vibrations at Γ. A mode with the mass-weighted eigenvector e has the dipole p(α) = Σ Z*(αβ) e(β)/√m, summed over the atoms, and adds 4π(e²/4πε₀) p(α) p(β)/(V ω²) to the permittivity, where e²/4πε₀ = 14.400 eV Å.

For the mode that adds most, at 495 cm⁻¹ (A), |p|² is 12.10365 e²/amu, ω² is 0.90144 eV/Å²/amu and V is 807.62 Å³. So it adds 4π × 14.400 × 12.10365/(807.62 × 0.90144) = 3.008 to the trace, or 1.003 to the mean. All the real modes that carry a dipole follow.

| cm⁻¹ | Symmetry | Dipole p (e/√amu) | Δε xx | yy | zz | yz | xz | xy | Mean |
| --- | --- | --- | --- | --- | --- | --- | --- | --- | --- |
| 30.1 | A | 0.0813 0.0797 -0.1389 | 0.445 | 0.428 | 1.299 | -0.746 | -0.760 | 0.437 | 0.724 |
| 31.8 | A | 0.0783 -0.0818 0.0014 | 0.369 | 0.403 | 0.000 | -0.007 | 0.007 | -0.386 | 0.257 |
| 37.2 | A | -0.0282 -0.0197 0.0333 | 0.035 | 0.017 | 0.049 | -0.029 | -0.041 | 0.024 | 0.034 |
| 39.8 | A | 0.1848 -0.1520 -0.0185 | 1.316 | 0.890 | 0.013 | 0.108 | -0.132 | -1.083 | 0.740 |
| 40.0 | A | -0.0475 0.0013 -0.0689 | 0.086 | 0.000 | 0.180 | -0.003 | 0.124 | -0.002 | 0.089 |
| 42.9 | A | 0.0081 0.0993 -0.0102 | 0.002 | 0.326 | 0.003 | -0.034 | -0.003 | 0.027 | 0.111 |
| 47.1 | A | -0.0053 0.0336 0.0289 | 0.001 | 0.031 | 0.023 | 0.027 | -0.004 | -0.005 | 0.018 |
| 49.5 | A | 0.0643 0.0739 0.0035 | 0.103 | 0.136 | 0.000 | 0.007 | 0.006 | 0.118 | 0.080 |
| 52.4 | A | -0.0513 -0.0525 -0.1103 | 0.058 | 0.061 | 0.270 | 0.128 | 0.125 | 0.060 | 0.130 |
| 54.9 | A | 0.0689 0.0506 0.0696 | 0.096 | 0.052 | 0.098 | 0.071 | 0.097 | 0.071 | 0.082 |
| 57.2 | A | 0.0137 -0.0634 -0.0158 | 0.004 | 0.075 | 0.005 | 0.019 | -0.004 | -0.016 | 0.028 |
| 58.5 | A | 0.0545 0.0031 -0.0211 | 0.053 | 0.000 | 0.008 | -0.001 | -0.020 | 0.003 | 0.020 |
| 60.2 | A | -0.0196 -0.0647 0.0630 | 0.006 | 0.070 | 0.067 | -0.069 | -0.021 | 0.021 | 0.048 |
| 63.3 | A | -0.0493 -0.0553 -0.0773 | 0.037 | 0.046 | 0.091 | 0.065 | 0.058 | 0.041 | 0.058 |
| 64.9 | A | 0.0668 -0.0718 0.0665 | 0.065 | 0.075 | 0.064 | -0.069 | 0.064 | -0.069 | 0.068 |
| 65.5 | A | 0.0418 0.0589 0.0214 | 0.025 | 0.049 | 0.006 | 0.018 | 0.013 | 0.035 | 0.027 |
| 67.7 | A | -0.0031 0.0316 -0.0123 | 0.000 | 0.013 | 0.002 | -0.005 | 0.001 | -0.001 | 0.005 |
| 70.9 | A | 0.0506 -0.1069 -0.0536 | 0.031 | 0.138 | 0.035 | 0.069 | -0.033 | -0.066 | 0.068 |
| 73.5 | A | -0.0616 -0.0333 -0.0773 | 0.043 | 0.012 | 0.067 | 0.029 | 0.054 | 0.023 | 0.041 |
| 74.9 | A | -0.0303 -0.0981 -0.0411 | 0.010 | 0.104 | 0.018 | 0.044 | 0.014 | 0.032 | 0.044 |
| 77.4 | A | -0.0920 0.0282 -0.0103 | 0.086 | 0.008 | 0.001 | -0.003 | 0.010 | -0.026 | 0.032 |
| 78.2 | A | -0.0479 0.0468 0.0950 | 0.023 | 0.022 | 0.090 | 0.044 | -0.045 | -0.022 | 0.045 |
| 80.3 | A | 0.0051 -0.0500 -0.0392 | 0.000 | 0.024 | 0.015 | 0.019 | -0.002 | -0.002 | 0.013 |
| 82.8 | A | -0.1100 0.0160 0.0171 | 0.108 | 0.002 | 0.003 | 0.002 | -0.017 | -0.016 | 0.037 |
| 84.1 | A | -0.0534 0.1185 0.0229 | 0.025 | 0.121 | 0.005 | 0.023 | -0.011 | -0.055 | 0.050 |
| 88.1 | A | 0.1249 -0.2127 -0.1102 | 0.122 | 0.355 | 0.095 | 0.184 | -0.108 | -0.208 | 0.191 |
| 92.2 | A | 0.0038 -0.0577 -0.0192 | 0.000 | 0.024 | 0.003 | 0.008 | -0.001 | -0.002 | 0.009 |
| 95.9 | A | 0.1296 -0.2642 -0.0951 | 0.111 | 0.462 | 0.060 | 0.166 | -0.082 | -0.227 | 0.211 |
| 102.3 | A | 0.0555 0.1200 0.1542 | 0.018 | 0.084 | 0.138 | 0.108 | 0.050 | 0.039 | 0.080 |
| 104.8 | A | 0.0400 -0.0774 0.0067 | 0.009 | 0.033 | 0.000 | -0.003 | 0.001 | -0.017 | 0.014 |
| 109.2 | A | -0.0729 -0.0961 -0.0741 | 0.027 | 0.047 | 0.028 | 0.036 | 0.028 | 0.036 | 0.034 |
| 109.8 | A | -0.0470 -0.0572 -0.1441 | 0.011 | 0.017 | 0.105 | 0.042 | 0.034 | 0.014 | 0.044 |
| 112.8 | A | -0.0574 0.0868 0.0362 | 0.016 | 0.036 | 0.006 | 0.015 | -0.010 | -0.024 | 0.019 |
| 115.7 | A | -0.0762 -0.2278 -0.1089 | 0.026 | 0.236 | 0.054 | 0.113 | 0.038 | 0.079 | 0.106 |
| 117.9 | A | 0.1983 -0.0111 -0.0289 | 0.172 | 0.001 | 0.004 | 0.001 | -0.025 | -0.010 | 0.059 |
| 119.0 | A | -0.2182 0.2159 0.1855 | 0.205 | 0.200 | 0.148 | 0.172 | -0.174 | -0.203 | 0.184 |
| 122.9 | A | 0.0396 -0.2036 -0.0624 | 0.006 | 0.167 | 0.016 | 0.051 | -0.010 | -0.033 | 0.063 |
| 124.1 | A | -0.1712 -0.2435 -0.1907 | 0.116 | 0.235 | 0.144 | 0.184 | 0.129 | 0.165 | 0.165 |
| 126.9 | A | 0.1187 0.2913 0.1693 | 0.053 | 0.321 | 0.108 | 0.186 | 0.076 | 0.131 | 0.161 |
| 129.5 | A | 0.0791 0.1970 0.0252 | 0.023 | 0.141 | 0.002 | 0.018 | 0.007 | 0.057 | 0.055 |
| 133.3 | A | -0.1450 -0.0604 0.2099 | 0.072 | 0.012 | 0.151 | -0.043 | -0.104 | 0.030 | 0.079 |
| 139.4 | A | -0.1070 0.0968 0.0032 | 0.036 | 0.029 | 0.000 | 0.001 | -0.001 | -0.032 | 0.022 |
| 144.7 | A | -0.0371 0.0355 -0.0429 | 0.004 | 0.004 | 0.005 | -0.004 | 0.005 | -0.004 | 0.004 |
| 145.2 | A | -0.0393 0.0993 -0.1581 | 0.004 | 0.029 | 0.072 | -0.045 | 0.018 | -0.011 | 0.035 |
| 148.5 | A | -0.0650 0.1261 -0.0876 | 0.012 | 0.044 | 0.021 | -0.031 | 0.016 | -0.023 | 0.026 |
| 152.2 | A | -0.1193 0.0365 -0.0284 | 0.037 | 0.004 | 0.002 | -0.003 | 0.009 | -0.011 | 0.014 |
| 152.8 | A | -0.1087 -0.1647 -0.2483 | 0.031 | 0.071 | 0.161 | 0.107 | 0.070 | 0.047 | 0.088 |
| 154.9 | A | 0.0622 0.0782 -0.2092 | 0.010 | 0.016 | 0.111 | -0.042 | -0.033 | 0.012 | 0.045 |
| 158.4 | A | -0.1996 0.3066 0.0139 | 0.097 | 0.228 | 0.000 | 0.010 | -0.007 | -0.149 | 0.108 |
| 160.5 | A | 0.0777 0.0128 -0.2766 | 0.014 | 0.000 | 0.181 | -0.008 | -0.051 | 0.002 | 0.065 |
| 163.3 | A | 0.1346 0.1188 -0.0113 | 0.041 | 0.032 | 0.000 | -0.003 | -0.003 | 0.037 | 0.025 |
| 167.1 | A | 0.2055 0.0983 0.0004 | 0.092 | 0.021 | 0.000 | 0.000 | 0.000 | 0.044 | 0.038 |
| 170.4 | A | 0.2370 -0.0103 -0.0747 | 0.118 | 0.000 | 0.012 | 0.002 | -0.037 | -0.005 | 0.043 |
| 174.4 | A | 0.3522 0.1124 0.0113 | 0.248 | 0.025 | 0.000 | 0.003 | 0.008 | 0.079 | 0.091 |
| 175.8 | A | 0.1032 0.0276 0.0927 | 0.021 | 0.002 | 0.017 | 0.005 | 0.019 | 0.006 | 0.013 |
| 180.9 | A | 0.0452 0.0063 0.0729 | 0.004 | 0.000 | 0.010 | 0.001 | 0.006 | 0.001 | 0.005 |
| 184.5 | A | -0.0224 0.0552 -0.0820 | 0.001 | 0.005 | 0.012 | -0.008 | 0.003 | -0.002 | 0.006 |
| 186.7 | A | -0.1008 -0.0155 -0.1060 | 0.018 | 0.000 | 0.020 | 0.003 | 0.019 | 0.003 | 0.013 |
| 188.9 | A | -0.1344 -0.0473 0.1679 | 0.031 | 0.004 | 0.048 | -0.014 | -0.039 | 0.011 | 0.028 |
| 190.8 | A | 0.0686 -0.0276 0.0072 | 0.008 | 0.001 | 0.000 | 0.000 | 0.001 | -0.003 | 0.003 |
| 196.8 | A | -0.0836 -0.0330 0.0549 | 0.011 | 0.002 | 0.005 | -0.003 | -0.007 | 0.004 | 0.006 |
| 198.1 | A | 0.0822 -0.0419 -0.0560 | 0.010 | 0.003 | 0.005 | 0.004 | -0.007 | -0.005 | 0.006 |
| 203.7 | A | 0.0213 -0.1134 0.1025 | 0.001 | 0.019 | 0.015 | -0.017 | 0.003 | -0.004 | 0.012 |
| 204.3 | A | 0.0744 -0.0391 0.0477 | 0.008 | 0.002 | 0.003 | -0.003 | 0.005 | -0.004 | 0.005 |
| 207.1 | A | -0.0807 -0.0107 0.0178 | 0.009 | 0.000 | 0.000 | 0.000 | -0.002 | 0.001 | 0.003 |
| 212.1 | A | 0.0344 0.0729 -0.1979 | 0.002 | 0.007 | 0.053 | -0.020 | -0.009 | 0.003 | 0.021 |
| 215.0 | A | -0.1405 -0.0952 -0.1225 | 0.026 | 0.012 | 0.020 | 0.015 | 0.023 | 0.018 | 0.019 |
| 218.6 | A | -0.0756 0.0203 0.0167 | 0.007 | 0.001 | 0.000 | 0.000 | -0.002 | -0.002 | 0.003 |
| 221.8 | A | -0.0291 0.0768 -0.0743 | 0.001 | 0.007 | 0.007 | -0.007 | 0.003 | -0.003 | 0.005 |
| 223.4 | A | -0.0207 0.0346 -0.0595 | 0.001 | 0.001 | 0.004 | -0.003 | 0.002 | -0.001 | 0.002 |
| 224.8 | A | -0.0434 -0.0896 0.1228 | 0.002 | 0.010 | 0.018 | -0.013 | -0.006 | 0.005 | 0.010 |
| 230.2 | A | -0.0066 -0.0324 0.0468 | 0.000 | 0.001 | 0.003 | -0.002 | 0.000 | 0.000 | 0.001 |
| 232.4 | A | 0.1136 -0.1220 0.0448 | 0.015 | 0.017 | 0.002 | -0.006 | 0.006 | -0.016 | 0.011 |
| 234.9 | A | -0.0051 -0.0732 0.0312 | 0.000 | 0.006 | 0.001 | -0.003 | 0.000 | 0.000 | 0.002 |
| 236.4 | A | 0.0778 -0.0094 0.1203 | 0.007 | 0.000 | 0.016 | -0.001 | 0.010 | -0.001 | 0.007 |
| 239.2 | A | 0.0146 0.0906 0.1538 | 0.000 | 0.009 | 0.025 | 0.015 | 0.002 | 0.001 | 0.011 |
| 241.0 | A | 0.0596 -0.0377 -0.2222 | 0.004 | 0.001 | 0.052 | 0.009 | -0.014 | -0.002 | 0.019 |
| 246.3 | A | 0.0061 0.0229 -0.3883 | 0.000 | 0.001 | 0.151 | -0.009 | -0.002 | 0.000 | 0.051 |
| 247.2 | A | 0.1105 0.0891 -0.0139 | 0.012 | 0.008 | 0.000 | -0.001 | -0.002 | 0.010 | 0.007 |
| 250.1 | A | 0.0736 -0.0021 -0.1689 | 0.005 | 0.000 | 0.028 | 0.000 | -0.012 | 0.000 | 0.011 |
| 255.8 | A | -0.1098 -0.2738 0.3284 | 0.011 | 0.070 | 0.100 | -0.084 | -0.034 | 0.028 | 0.061 |
| 260.6 | A | 0.0765 0.0895 -0.1174 | 0.005 | 0.007 | 0.012 | -0.009 | -0.008 | 0.006 | 0.008 |
| 262.4 | A | -0.1757 -0.2254 0.1174 | 0.027 | 0.045 | 0.012 | -0.023 | -0.018 | 0.035 | 0.028 |
| 270.5 | A | -0.2001 -0.2284 0.6270 | 0.033 | 0.043 | 0.327 | -0.119 | -0.105 | 0.038 | 0.135 |
| 271.9 | A | 0.0892 0.1486 -0.3235 | 0.007 | 0.018 | 0.086 | -0.040 | -0.024 | 0.011 | 0.037 |
| 276.6 | A | -0.1680 -0.2359 0.5825 | 0.022 | 0.044 | 0.270 | -0.109 | -0.078 | 0.032 | 0.112 |
| 282.5 | A | -0.0194 0.0003 0.1920 | 0.000 | 0.000 | 0.028 | 0.000 | -0.003 | 0.000 | 0.009 |
| 285.3 | A | 0.1066 0.0708 -0.7713 | 0.009 | 0.004 | 0.445 | -0.041 | -0.062 | 0.006 | 0.153 |
| 298.6 | A | -0.1299 -0.4482 1.5659 | 0.012 | 0.137 | 1.675 | -0.479 | -0.139 | 0.040 | 0.608 |
| 303.7 | A | 0.1955 0.0025 -0.3458 | 0.025 | 0.000 | 0.079 | -0.001 | -0.045 | 0.000 | 0.035 |
| 305.3 | A | -0.2198 -0.0885 -0.4271 | 0.032 | 0.005 | 0.119 | 0.025 | 0.061 | 0.013 | 0.052 |
| 307.8 | A | 0.3356 0.3609 -1.0645 | 0.072 | 0.084 | 0.729 | -0.247 | -0.230 | 0.078 | 0.295 |
| 317.0 | A | 0.2454 0.3091 -0.4343 | 0.037 | 0.058 | 0.114 | -0.081 | -0.065 | 0.046 | 0.070 |
| 320.9 | A | 0.1422 0.1795 -0.2971 | 0.012 | 0.019 | 0.052 | -0.032 | -0.025 | 0.015 | 0.028 |
| 323.6 | A | 0.1825 0.3121 -0.7575 | 0.019 | 0.057 | 0.334 | -0.138 | -0.080 | 0.033 | 0.137 |
| 330.2 | A | -0.0357 -0.1045 -0.1307 | 0.001 | 0.006 | 0.010 | 0.008 | 0.003 | 0.002 | 0.005 |
| 332.0 | A | 0.2948 0.3847 -0.4175 | 0.048 | 0.082 | 0.096 | -0.089 | -0.068 | 0.063 | 0.075 |
| 338.3 | A | 0.0172 0.2232 -0.3394 | 0.000 | 0.027 | 0.061 | -0.040 | -0.003 | 0.002 | 0.029 |
| 348.4 | A | 0.0083 -0.1440 0.2717 | 0.000 | 0.010 | 0.037 | -0.020 | 0.001 | -0.001 | 0.016 |
| 350.7 | A | 0.1218 0.1371 0.0497 | 0.007 | 0.009 | 0.001 | 0.003 | 0.003 | 0.008 | 0.006 |
| 352.2 | A | 0.0660 0.2456 -0.3568 | 0.002 | 0.030 | 0.063 | -0.043 | -0.012 | 0.008 | 0.031 |
| 357.6 | A | -0.2578 -0.0134 0.0160 | 0.032 | 0.000 | 0.000 | 0.000 | -0.002 | 0.002 | 0.011 |
| 365.4 | A | 0.1085 -0.2535 -0.1713 | 0.005 | 0.029 | 0.013 | 0.020 | -0.008 | -0.013 | 0.016 |
| 368.9 | A | 0.0966 0.0184 0.1891 | 0.004 | 0.000 | 0.016 | 0.002 | 0.008 | 0.001 | 0.007 |
| 371.8 | A | 0.0308 -0.0310 0.1402 | 0.000 | 0.000 | 0.009 | -0.002 | 0.002 | 0.000 | 0.003 |
| 377.7 | A | 0.1416 -0.0856 0.1062 | 0.009 | 0.003 | 0.005 | -0.004 | 0.006 | -0.005 | 0.006 |
| 381.6 | A | -0.0311 -0.0867 0.0038 | 0.000 | 0.003 | 0.000 | 0.000 | 0.000 | 0.001 | 0.001 |
| 382.9 | A | -0.1131 -0.1104 0.0942 | 0.005 | 0.005 | 0.004 | -0.004 | -0.004 | 0.005 | 0.005 |
| 387.8 | A | -0.2102 -0.0531 -0.0157 | 0.018 | 0.001 | 0.000 | 0.000 | 0.001 | 0.005 | 0.006 |
| 392.5 | A | -0.1337 -0.3565 -0.1777 | 0.007 | 0.050 | 0.012 | 0.025 | 0.009 | 0.019 | 0.023 |
| 395.5 | A | -0.0808 -0.1181 -0.2010 | 0.003 | 0.005 | 0.016 | 0.009 | 0.006 | 0.004 | 0.008 |
| 397.2 | A | -0.1856 -0.4286 -0.1666 | 0.013 | 0.071 | 0.011 | 0.028 | 0.012 | 0.031 | 0.032 |
| 400.7 | A | -0.5684 -0.8525 -0.2245 | 0.123 | 0.276 | 0.019 | 0.073 | 0.048 | 0.184 | 0.139 |
| 402.3 | A | 0.1182 0.0112 0.3598 | 0.005 | 0.000 | 0.049 | 0.002 | 0.016 | 0.000 | 0.018 |
| 403.4 | A | -0.3904 -0.9273 -0.5028 | 0.057 | 0.322 | 0.095 | 0.175 | 0.073 | 0.136 | 0.158 |
| 410.2 | A | -0.0234 0.3682 -0.0009 | 0.000 | 0.049 | 0.000 | 0.000 | 0.000 | -0.003 | 0.016 |
| 411.0 | A | 0.2017 -0.2318 0.0268 | 0.015 | 0.019 | 0.000 | -0.002 | 0.002 | -0.017 | 0.011 |
| 413.3 | A | 0.0657 0.4316 0.3534 | 0.002 | 0.066 | 0.045 | 0.054 | 0.008 | 0.010 | 0.038 |
| 418.6 | A | 0.1723 -0.2069 -0.1731 | 0.010 | 0.015 | 0.010 | 0.012 | -0.010 | -0.012 | 0.012 |
| 419.9 | A | -0.0864 0.0307 0.1569 | 0.003 | 0.000 | 0.009 | 0.002 | -0.005 | -0.001 | 0.004 |
| 425.9 | A | 0.2395 -0.0162 -0.0761 | 0.019 | 0.000 | 0.002 | 0.000 | -0.006 | -0.001 | 0.007 |
| 427.5 | A | 0.0357 0.0050 0.3815 | 0.000 | 0.000 | 0.049 | 0.001 | 0.005 | 0.000 | 0.016 |
| 432.1 | A | -0.0657 0.1859 -0.3644 | 0.001 | 0.011 | 0.043 | -0.022 | 0.008 | -0.004 | 0.019 |
| 435.8 | A | -0.0507 -0.4422 0.4347 | 0.001 | 0.063 | 0.061 | -0.062 | -0.007 | 0.007 | 0.041 |
| 437.1 | A | -0.0729 0.1782 -0.0879 | 0.002 | 0.010 | 0.002 | -0.005 | 0.002 | -0.004 | 0.005 |
| 440.9 | A | 0.3295 0.0233 0.5620 | 0.034 | 0.000 | 0.099 | 0.004 | 0.058 | 0.002 | 0.044 |
| 445.2 | A | 0.2594 0.2730 -0.3579 | 0.021 | 0.023 | 0.039 | -0.030 | -0.029 | 0.022 | 0.028 |
| 447.8 | A | -0.1506 0.2818 -0.2332 | 0.007 | 0.024 | 0.017 | -0.020 | 0.011 | -0.013 | 0.016 |
| 452.5 | A | -0.1912 0.0219 -0.0680 | 0.011 | 0.000 | 0.001 | 0.000 | 0.004 | -0.001 | 0.004 |
| 455.3 | A | 0.4222 -0.2963 0.3643 | 0.052 | 0.026 | 0.039 | -0.032 | 0.045 | -0.037 | 0.039 |
| 457.6 | A | -0.0488 0.0641 -0.2207 | 0.001 | 0.001 | 0.014 | -0.004 | 0.003 | -0.001 | 0.005 |
| 468.5 | A | 0.0407 0.1422 -0.0032 | 0.000 | 0.006 | 0.000 | 0.000 | 0.000 | 0.002 | 0.002 |
| 471.2 | A | 0.6620 0.3008 -0.4459 | 0.120 | 0.025 | 0.055 | -0.037 | -0.081 | 0.055 | 0.067 |
| 474.9 | A | -0.4299 -0.2495 0.9829 | 0.050 | 0.017 | 0.261 | -0.066 | -0.114 | 0.029 | 0.109 |
| 476.7 | A | -0.7120 -0.3849 0.2235 | 0.136 | 0.040 | 0.013 | -0.023 | -0.043 | 0.073 | 0.063 |
| 478.8 | A | 0.1084 -0.0422 -0.0666 | 0.003 | 0.000 | 0.001 | 0.001 | -0.002 | -0.001 | 0.002 |
| 480.9 | A | -0.5321 -0.2855 0.4557 | 0.075 | 0.021 | 0.055 | -0.034 | -0.064 | 0.040 | 0.050 |
| 495.1 | A | 0.0415 -1.3010 3.2264 | 0.000 | 0.421 | 2.587 | -1.043 | 0.033 | -0.013 | 1.003 |
| 500.2 | A | 0.9221 0.5908 -1.1773 | 0.207 | 0.085 | 0.337 | -0.169 | -0.264 | 0.133 | 0.210 |
| 505.7 | A | -0.7819 -0.1878 1.4898 | 0.146 | 0.008 | 0.529 | -0.067 | -0.278 | 0.035 | 0.228 |
| 510.4 | A | 0.0671 0.6021 -1.1333 | 0.001 | 0.085 | 0.300 | -0.160 | -0.018 | 0.009 | 0.129 |
| 529.7 | A | -0.0159 -0.4187 1.3622 | 0.000 | 0.038 | 0.403 | -0.124 | -0.005 | 0.001 | 0.147 |
| 532.1 | A | 1.1690 0.4053 -0.8538 | 0.294 | 0.035 | 0.157 | -0.074 | -0.215 | 0.102 | 0.162 |
| 638.8 | A | 0.6455 -0.1015 0.5560 | 0.062 | 0.002 | 0.046 | -0.008 | 0.054 | -0.010 | 0.037 |
| 662.5 | A | 0.0409 -0.0724 -0.0431 | 0.000 | 0.001 | 0.000 | 0.000 | 0.000 | 0.000 | 0.000 |
| 666.9 | A | 0.1212 0.0897 -0.1241 | 0.002 | 0.001 | 0.002 | -0.002 | -0.002 | 0.001 | 0.002 |
| 685.9 | A | 0.1651 0.2900 0.4561 | 0.004 | 0.011 | 0.027 | 0.017 | 0.010 | 0.006 | 0.014 |
| 700.8 | A | 0.3294 0.1366 0.3107 | 0.013 | 0.002 | 0.012 | 0.005 | 0.013 | 0.006 | 0.009 |
| 708.4 | A | 0.3413 0.2759 0.4513 | 0.014 | 0.009 | 0.025 | 0.015 | 0.019 | 0.011 | 0.016 |
| 713.8 | A | -0.0300 -0.1785 0.1706 | 0.000 | 0.004 | 0.003 | -0.004 | -0.001 | 0.001 | 0.002 |
| 716.5 | A | 0.5331 0.8189 0.4840 | 0.034 | 0.080 | 0.028 | 0.047 | 0.031 | 0.052 | 0.047 |
| 732.5 | A | -0.1631 -0.3629 -0.2372 | 0.003 | 0.015 | 0.006 | 0.010 | 0.004 | 0.007 | 0.008 |
| 743.3 | A | 0.5236 1.5516 0.6179 | 0.030 | 0.265 | 0.042 | 0.106 | 0.036 | 0.090 | 0.113 |
| 755.3 | A | 0.1235 0.4286 0.0127 | 0.002 | 0.020 | 0.000 | 0.001 | 0.000 | 0.006 | 0.007 |
| 772.1 | A | 0.6493 0.0057 -0.0187 | 0.043 | 0.000 | 0.000 | 0.000 | -0.001 | 0.000 | 0.014 |
| 781.4 | A | 0.3400 -0.0699 0.2530 | 0.012 | 0.000 | 0.006 | -0.002 | 0.009 | -0.002 | 0.006 |
| 784.5 | A | 0.0221 -0.2546 -0.1641 | 0.000 | 0.006 | 0.003 | 0.004 | 0.000 | -0.001 | 0.003 |
| 803.1 | A | 0.9526 -0.3638 0.2470 | 0.086 | 0.013 | 0.006 | -0.008 | 0.022 | -0.033 | 0.035 |
| 809.0 | A | -0.1050 -0.7534 -0.5676 | 0.001 | 0.053 | 0.030 | 0.040 | 0.006 | 0.007 | 0.028 |
| 815.3 | A | -0.1692 0.5512 0.2968 | 0.003 | 0.028 | 0.008 | 0.015 | -0.005 | -0.009 | 0.013 |
| 827.0 | A | -1.1824 -0.2598 -0.4557 | 0.125 | 0.006 | 0.019 | 0.011 | 0.048 | 0.027 | 0.050 |
| 849.4 | A | 0.6498 1.4789 0.5147 | 0.036 | 0.185 | 0.022 | 0.064 | 0.028 | 0.081 | 0.081 |
| 862.0 | A | 0.3883 1.2404 0.5611 | 0.012 | 0.126 | 0.026 | 0.057 | 0.018 | 0.039 | 0.055 |
| 870.4 | A | -0.0850 -0.2925 -0.1405 | 0.001 | 0.007 | 0.002 | 0.003 | 0.001 | 0.002 | 0.003 |
| 877.2 | A | 0.5412 -1.2919 -0.3245 | 0.023 | 0.132 | 0.008 | 0.033 | -0.014 | -0.055 | 0.055 |
| 884.9 | A | 0.2235 -0.5593 -0.2334 | 0.004 | 0.024 | 0.004 | 0.010 | -0.004 | -0.010 | 0.011 |
| 888.6 | A | 0.9472 -0.7433 0.0454 | 0.069 | 0.043 | 0.000 | -0.003 | 0.003 | -0.054 | 0.037 |
| 893.2 | A | 0.2743 -0.1160 0.0378 | 0.006 | 0.001 | 0.000 | 0.000 | 0.001 | -0.002 | 0.002 |
| 901.6 | A | -0.2006 0.3053 0.0457 | 0.003 | 0.007 | 0.000 | 0.001 | -0.001 | -0.005 | 0.003 |
| 911.3 | A | 0.9216 -0.1964 -0.0006 | 0.062 | 0.003 | 0.000 | 0.000 | 0.000 | -0.013 | 0.022 |
| 916.3 | A | 0.0751 0.3845 0.4032 | 0.000 | 0.011 | 0.012 | 0.011 | 0.002 | 0.002 | 0.008 |
| 920.1 | A | 0.5811 -0.3346 -0.0284 | 0.024 | 0.008 | 0.000 | 0.001 | -0.001 | -0.014 | 0.011 |
| 925.2 | A | 0.2663 0.4015 0.2259 | 0.005 | 0.011 | 0.004 | 0.006 | 0.004 | 0.008 | 0.007 |
| 930.4 | A | -0.3705 0.0298 -0.1899 | 0.010 | 0.000 | 0.003 | 0.000 | 0.005 | -0.001 | 0.004 |
| 943.5 | A | -0.2173 -0.1933 -0.1897 | 0.003 | 0.003 | 0.002 | 0.003 | 0.003 | 0.003 | 0.003 |
| 953.2 | A | -0.0695 0.0768 0.0647 | 0.000 | 0.000 | 0.000 | 0.000 | 0.000 | 0.000 | 0.000 |
| 966.1 | A | -0.4078 0.3869 0.0137 | 0.011 | 0.010 | 0.000 | 0.000 | 0.000 | -0.010 | 0.007 |

With ε∞, the static permittivity is:

```
13.059   0.518  -2.022
 0.518  15.631  -1.884
-2.022  -1.884  21.050
```

Its principal values are 12.58, 15.04 and 22.12, with a mean of 16.58, of which the lattice gives 65%. It is the value at fixed cell shape, harmonic and at 0 K.

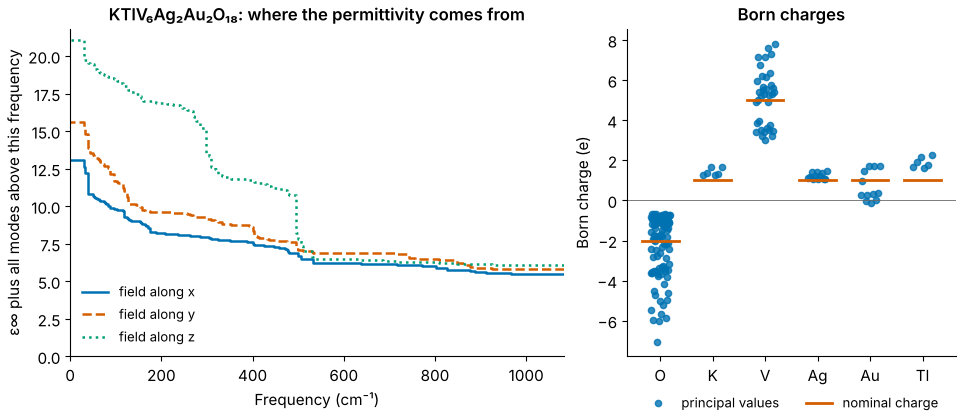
Left: the diagonal entries of the permittivity of ordering F1-2 (P1), as ε∞ plus what each real polar mode adds, summed from the highest mode down, so that they reach the static values at zero frequency. Right: the three principal values of the Born charge of each site, by element.

#### Longitudinal modes

A long longitudinal wave of polarisation carries its own field, which stiffens it. For a wave along the unit vector q, the dynamical matrix gains 4π(e²/4πε₀) (q·p)(q·p)′/(V q·ε∞·q) between any two polar modes. The table has the polar modes' frequencies in cm⁻¹, in order, without that field and for waves along each axis. A row needn't be one mode throughout, since the field mixes them.

| No field | q along x | q along y | q along z |
| --- | --- | --- | --- |
| 30.1 | 30.4 | 30.4 | 31.0 |
| 31.8 | 32.3 | 32.2 | 31.8 |
| 37.2 | 37.2 | 37.2 | 37.2 |
| 39.8 | 40.0 | 40.0 | 39.8 |
| 40.0 | 42.3 | 40.8 | 40.2 |
| 42.9 | 42.9 | 43.6 | 42.9 |
| 47.1 | 47.1 | 47.2 | 47.1 |
| 49.5 | 49.8 | 49.8 | 49.5 |
| 52.4 | 52.6 | 52.6 | 52.8 |
| 54.9 | 55.1 | 55.0 | 55.0 |
| 57.2 | 57.2 | 57.4 | 57.2 |
| 58.5 | 58.6 | 58.5 | 58.5 |
| 60.2 | 60.2 | 60.3 | 60.3 |
| 63.3 | 63.4 | 63.4 | 63.5 |
| 64.9 | 65.1 | 65.0 | 65.0 |
| 65.5 | 65.6 | 65.6 | 65.5 |
| 67.7 | 67.7 | 67.7 | 67.7 |
| 70.9 | 71.0 | 71.3 | 71.0 |
| 73.5 | 73.7 | 73.6 | 73.7 |
| 74.9 | 75.0 | 75.2 | 75.0 |
| 77.4 | 77.7 | 77.4 | 77.4 |
| 78.2 | 78.4 | 78.3 | 78.4 |
| 80.3 | 80.3 | 80.4 | 80.3 |
| 82.8 | 83.2 | 82.8 | 82.9 |
| 84.1 | 84.2 | 84.4 | 84.1 |
| 88.1 | 88.7 | 89.1 | 88.3 |
| 92.2 | 92.2 | 92.2 | 92.2 |
| 95.9 | 96.4 | 97.6 | 96.0 |
| 102.3 | 102.4 | 102.7 | 102.7 |
| 104.8 | 104.9 | 105.0 | 104.8 |
| 109.2 | 109.3 | 109.4 | 109.3 |
| 109.8 | 109.9 | 109.9 | 110.1 |
| 112.8 | 112.8 | 112.9 | 112.8 |
| 115.7 | 115.8 | 116.4 | 115.8 |
| 117.9 | 118.3 | 117.9 | 117.9 |
| 119.0 | 120.5 | 119.8 | 119.5 |
| 122.9 | 122.9 | 123.3 | 122.9 |
| 124.1 | 124.9 | 125.1 | 124.5 |
| 126.9 | 127.4 | 128.5 | 127.3 |
| 129.5 | 129.7 | 132.3 | 129.5 |
| 133.3 | 133.9 | 133.7 | 133.8 |
| 139.4 | 139.7 | 139.8 | 139.4 |
| 144.7 | 144.7 | 144.7 | 144.7 |
| 145.2 | 145.2 | 145.4 | 145.5 |
| 148.5 | 148.5 | 148.8 | 148.5 |
| 152.2 | 152.4 | 152.2 | 152.2 |
| 152.8 | 153.1 | 153.3 | 153.3 |
| 154.9 | 155.0 | 155.1 | 155.5 |
| 158.4 | 159.1 | 160.5 | 158.4 |
| 160.5 | 160.7 | 160.8 | 161.4 |
| 163.3 | 163.6 | 163.9 | 163.3 |
| 167.1 | 167.7 | 167.5 | 167.1 |
| 170.4 | 171.2 | 170.4 | 170.4 |
| 174.4 | 175.6 | 174.7 | 174.4 |
| 175.8 | 178.5 | 175.8 | 175.8 |
| 180.9 | 181.0 | 180.9 | 180.9 |
| 184.5 | 184.5 | 184.6 | 184.5 |
| 186.7 | 186.9 | 186.7 | 186.8 |
| 188.9 | 189.4 | 188.9 | 189.1 |
| 190.8 | 191.0 | 190.8 | 190.8 |
| 196.8 | 197.0 | 196.8 | 196.8 |
| 198.1 | 198.3 | 198.2 | 198.2 |
| 203.7 | 203.7 | 203.9 | 203.8 |
| 204.3 | 204.5 | 204.4 | 204.4 |
| 207.1 | 207.2 | 207.1 | 207.1 |
| 212.1 | 212.2 | 212.2 | 212.4 |
| 215.0 | 215.4 | 215.1 | 215.1 |
| 218.6 | 218.7 | 218.6 | 218.6 |
| 221.8 | 221.8 | 221.9 | 221.8 |
| 223.4 | 223.4 | 223.4 | 223.4 |
| 224.8 | 224.8 | 224.9 | 224.9 |
| 230.2 | 230.2 | 230.2 | 230.2 |
| 232.4 | 232.6 | 232.6 | 232.4 |
| 234.9 | 234.9 | 235.0 | 234.9 |
| 236.4 | 236.5 | 236.4 | 236.4 |
| 239.2 | 239.2 | 239.3 | 239.3 |
| 241.0 | 241.1 | 241.1 | 241.3 |
| 246.3 | 246.3 | 246.4 | 247.0 |
| 247.2 | 247.4 | 247.3 | 247.2 |
| 250.1 | 250.2 | 250.1 | 250.2 |
| 255.8 | 255.9 | 256.5 | 256.2 |
| 260.6 | 260.7 | 260.7 | 260.7 |
| 262.4 | 262.8 | 262.9 | 262.4 |
| 270.5 | 270.9 | 270.9 | 271.2 |
| 271.9 | 272.1 | 272.2 | 272.5 |
| 276.6 | 277.0 | 277.2 | 277.7 |
| 282.5 | 282.5 | 282.5 | 282.6 |
| 285.3 | 285.5 | 285.4 | 287.0 |
| 298.6 | 298.8 | 300.2 | 302.9 |
| 303.7 | 304.0 | 303.7 | 304.3 |
| 305.3 | 305.7 | 305.4 | 305.9 |
| 307.8 | 309.3 | 309.0 | 315.4 |
| 317.0 | 317.7 | 317.8 | 319.2 |
| 320.9 | 321.2 | 321.2 | 321.4 |
| 323.6 | 324.0 | 324.5 | 329.7 |
| 330.2 | 330.2 | 330.2 | 330.6 |
| 332.0 | 333.0 | 333.4 | 336.4 |
| 338.3 | 338.3 | 338.9 | 342.7 |
| 348.4 | 348.4 | 348.5 | 349.3 |
| 350.7 | 350.8 | 350.8 | 350.7 |
| 352.2 | 352.3 | 352.8 | 354.6 |
| 357.6 | 358.3 | 357.6 | 357.6 |
| 365.4 | 365.5 | 365.8 | 365.6 |
| 368.9 | 369.0 | 368.9 | 369.2 |
| 371.8 | 371.8 | 371.8 | 372.0 |
| 377.7 | 377.8 | 377.7 | 377.7 |
| 381.6 | 381.6 | 381.6 | 381.6 |
| 382.9 | 383.0 | 382.9 | 382.9 |
| 387.8 | 388.1 | 387.8 | 387.8 |
| 392.5 | 392.6 | 392.8 | 392.6 |
| 395.5 | 395.5 | 395.5 | 395.6 |
| 397.2 | 397.4 | 397.6 | 397.4 |
| 400.7 | 402.0 | 401.8 | 400.9 |
| 402.3 | 402.5 | 402.3 | 402.6 |
| 403.4 | 405.9 | 408.7 | 404.9 |
| 410.2 | 410.2 | 410.8 | 410.2 |
| 411.0 | 411.5 | 412.2 | 411.0 |
| 413.3 | 413.3 | 417.7 | 413.8 |
| 418.6 | 418.9 | 419.9 | 418.7 |
| 419.9 | 420.0 | 421.7 | 420.0 |
| 425.9 | 426.3 | 425.9 | 425.9 |
| 427.5 | 427.6 | 427.5 | 428.0 |
| 432.1 | 432.1 | 432.4 | 432.5 |
| 435.8 | 435.8 | 436.8 | 436.4 |
| 437.1 | 437.1 | 438.6 | 437.1 |
| 440.9 | 441.5 | 440.9 | 441.8 |
| 445.2 | 445.6 | 445.8 | 445.6 |
| 447.8 | 448.0 | 448.9 | 448.0 |
| 452.5 | 452.6 | 452.5 | 452.5 |
| 455.3 | 456.3 | 456.1 | 455.6 |
| 457.6 | 457.6 | 457.6 | 457.7 |
| 468.5 | 468.5 | 468.6 | 468.5 |
| 471.2 | 472.4 | 471.6 | 471.4 |
| 474.9 | 475.3 | 475.2 | 476.1 |
| 476.7 | 478.6 | 477.6 | 476.9 |
| 478.8 | 479.2 | 478.8 | 478.8 |
| 480.9 | 484.9 | 481.4 | 481.2 |
| 495.1 | 495.1 | 499.1 | 499.5 |
| 500.2 | 503.0 | 505.3 | 504.0 |
| 505.7 | 510.4 | 507.5 | 509.5 |
| 510.4 | 514.6 | 521.4 | 525.7 |
| 529.7 | 529.7 | 530.9 | 531.6 |
| 532.1 | 554.9 | 540.6 | 633.5 |
| 638.8 | 642.7 | 638.9 | 662.5 |
| 662.5 | 662.6 | 662.6 | 665.9 |
| 666.9 | 667.1 | 667.0 | 672.5 |
| 685.9 | 686.1 | 686.3 | 692.4 |
| 700.8 | 701.5 | 700.9 | 702.6 |
| 708.4 | 709.1 | 708.7 | 711.6 |
| 713.8 | 713.8 | 713.9 | 714.2 |
| 716.5 | 718.6 | 719.2 | 725.6 |
| 732.5 | 732.6 | 732.8 | 734.0 |
| 743.3 | 745.1 | 753.2 | 755.2 |
| 755.3 | 755.4 | 760.6 | 756.1 |
| 772.1 | 774.3 | 772.1 | 772.1 |
| 781.4 | 782.1 | 781.4 | 782.4 |
| 784.5 | 784.5 | 784.9 | 785.2 |
| 803.1 | 807.4 | 803.5 | 803.6 |
| 809.0 | 809.2 | 811.2 | 812.4 |
| 815.3 | 815.4 | 817.3 | 817.4 |
| 827.0 | 835.9 | 827.4 | 830.7 |
| 849.4 | 852.9 | 854.8 | 852.4 |
| 862.0 | 863.2 | 868.1 | 866.9 |
| 870.4 | 870.4 | 870.9 | 870.9 |
| 877.2 | 878.6 | 883.3 | 879.2 |
| 884.9 | 885.0 | 886.9 | 886.1 |
| 888.6 | 892.5 | 893.1 | 888.7 |
| 893.2 | 896.0 | 900.6 | 893.2 |
| 901.6 | 902.0 | 909.3 | 901.7 |
| 911.3 | 916.0 | 912.6 | 911.3 |
| 916.3 | 916.7 | 918.4 | 918.2 |
| 920.1 | 924.0 | 922.8 | 920.2 |
| 925.2 | 927.6 | 930.4 | 925.9 |
| 930.4 | 935.3 | 934.9 | 931.0 |
| 943.5 | 944.6 | 944.8 | 944.0 |
| 953.2 | 953.3 | 953.3 | 953.2 |
| 966.1 | 968.2 | 968.6 | 966.1 |

The Lyddane–Sachs–Teller relation checks the bookkeeping: the product of the squared frequencies with the field, over that without it, has to equal ε(0)/ε∞ along q. Along x the product is 2.366, and 13.059/5.519 = 2.366. Along y the product is 2.679, and 15.631/5.834 = 2.679. Along z the product is 3.441, and 21.050/6.117 = 3.441.

Over all directions the highest polar vibration reaches 971 cm⁻¹, against 966 without the field.

#### Error bars

The mean of ε∞ is 5.82 ± 0.01. Worked out again, it changes by 0.001 with ε∞ raised by the program's estimate of its error.

The mean static permittivity is 16.58 ± 0.06. Worked out again, it changes by 0.052 with every frequency raised by 0.07%, as the tests moved the first frozen mode, with its noise added in quadrature; by 0.004 with the Born charges raised by the program's estimate of their error; by 0.001 with ε∞ raised by the program's estimate of its error. In quadrature those give 0.052.

The error bars are numerical, and rounded up. They leave out the functional's own error, which is usually the larger, and all effects of temperature.

Weighted over these orderings, which stand for 100% of the polymorph, the mean of ε∞ is 5.84 ± 0.03, with a spread among them of 0.01, and that of the static permittivity is 16.7 ± 0.4, with a spread among them of 0.1.

```
Our DFT code, r²SCAN, ε∞ and the Born charges: 60 atoms (P1 at rest), 3×3×3 k-points, 500 eV, 3.5 min on one NVIDIA GB200 GPU
Our DFT code, r²SCAN, ε∞ and the Born charges: 60 atoms (P1 at rest), 3×3×3 k-points, 500 eV, 10 s on one NVIDIA H100 GPU
```

### Limits

The static value is harmonic, at 0 K and fixed cell shape, and leaves out any conduction by ions or electrons. The gap in r²SCAN is 1.64 eV. Such functionals usually make gaps too narrow, which makes ε∞ too high.

## Piezoelectricity, polarisation and second harmonics: polymorph F1 of KTlV6Ag2Au2O18

Polymorph F1 of KTlV6Ag2Au2O18 has several orderings, and each that is calculated stands for those nearest to it. At 300 K, ordering F1-3 (P1) stands for 68% and ordering F1-2 (P1) stands for 32% of the polymorph.

### Ordering F1-3 (P1)

#### Strained cells

The point group 1 has no inversion centre, so a strain can polarise the crystal. The relaxed cell was strained in each of the six ways, in both senses, with the atoms held at their fractional places. Each cell gave its polarisation as a Berry phase, its stress and its forces, in r²SCAN+rVV10 in our DFT code, on a mesh of 4×4×4 k-points. Shears are engineering strains, and a positive stress is a tension. The phases are along the cell's three vectors, in cycles, and only their changes mean anything. For each cell our DFT code printed the axis, the mesh, and the electronic, ionic and total phases, and returned the stress in GPa, as xx, yy, zz, yz, xz and xy, and the forces in eV/Å:

```
strain xx +1%
b1 4×4×4 0.33820785 257.65482254 257.99303039
b2 4×4×4 -0.07995392 322.25375189 322.17379798
b3 4×4×4 0.25574305 263.12671205 263.38245509
stress 2.6813 1.0646 1.0429 0.0713 0.2893 0.2440
O1 -0.04378 0.01886 0.03629
O2 0.38340 0.14090 0.11120
O3 -0.08278 0.06856 0.02319
O4 -0.36787 0.08772 -0.02439
O5 -0.00038 -0.01058 -0.02997
O6 0.62485 -0.03535 0.05822
O7 -0.00693 -0.00264 -0.00532
O8 -0.41236 -0.14693 -0.11350
O9 0.03412 0.02637 0.01697
O10 -0.05773 -0.01943 -0.02347
O11 0.06478 -0.11412 -0.03959
O12 0.06194 -0.05504 -0.03002
O13 -0.06566 0.02218 0.01867
O14 0.36456 0.15086 0.12948
O15 -0.08439 0.08482 0.03051
O16 -0.29591 0.07361 -0.02775
O17 0.06513 -0.01643 -0.01311
O18 0.55964 -0.08236 0.15454
O19 -0.02368 -0.02187 -0.00070
O20 -0.26932 -0.12194 -0.07818
O21 0.04341 0.04152 0.00974
O22 -0.05372 -0.02764 -0.03156
O23 0.06117 -0.10890 -0.03253
O24 0.06253 -0.05957 -0.02150
O25 -0.07757 0.02483 0.01031
O26 0.34480 0.13197 0.10675
O27 -0.07609 0.07152 0.01477
O28 -0.34678 0.09373 -0.04832
O29 0.04433 -0.02159 -0.01042
O30 0.38657 -0.04229 0.08848
O31 -0.02682 -0.02978 0.01000
O32 -0.34421 -0.13732 -0.15343
O33 0.03940 0.02668 0.00761
O34 -0.05324 -0.02328 -0.02364
O35 0.05651 -0.09617 -0.02415
O36 0.05373 -0.05376 -0.02689
K1 -0.00153 -0.00237 -0.00505
K2 0.00163 -0.00613 0.00498
V1 0.37925 0.10403 0.12649
V2 -0.55831 0.02124 -0.06260
V3 -0.29538 -0.11287 -0.13025
V4 0.29657 0.04697 0.07684
V5 0.16405 0.01984 0.09715
V6 -0.47431 0.09855 -0.14477
V7 -0.26066 -0.11050 -0.12743
V8 0.20319 0.00440 0.08778
V9 0.24963 0.09114 0.14380
V10 -0.29906 0.10910 -0.11723
V11 -0.21774 -0.08740 -0.13411
V12 0.27784 0.01124 0.08591
Ag1 0.00186 0.01249 0.00762
Ag2 -0.00279 0.01426 0.01299
Ag3 -0.00207 0.01377 0.00943
Ag4 -0.00706 -0.01158 -0.00223
Au1 0.02020 0.00532 0.00719
Au2 -0.01889 -0.02849 -0.01591
Au3 -0.01213 -0.03247 0.00029
Au4 -0.01784 -0.02987 -0.01820
Tl1 0.01006 0.01460 0.02697
Tl2 0.00184 0.01767 0.00208

strain xx -1%
b1 4×4×4 0.34885846 257.65482254 258.00368100
b2 4×4×4 -0.07134560 322.25375189 322.18240629
b3 4×4×4 0.25915131 263.12671205 263.38586336
stress -2.8825 -1.1302 -1.0984 -0.0791 -0.3312 -0.2684
O1 0.05645 -0.01562 -0.03342
O2 -0.40306 -0.15163 -0.11949
O3 0.08355 -0.06915 -0.02249
O4 0.40979 -0.09191 0.03069
O5 -0.00990 0.01406 0.02697
O6 -0.67733 0.04067 -0.06602
O7 0.01203 0.00521 0.00728
O8 0.43541 0.16091 0.12463
O9 -0.03838 -0.03098 -0.01964
O10 0.05961 0.02139 0.02564
O11 -0.06501 0.11855 0.03973
O12 -0.06295 0.05505 0.03035
O13 0.07746 -0.02555 -0.01541
O14 -0.38305 -0.16680 -0.14140
O15 0.08610 -0.08438 -0.03022
O16 0.33098 -0.08048 0.03823
O17 -0.07596 0.01876 0.00950
O18 -0.60462 0.08960 -0.16950
O19 0.02996 0.02398 0.00674
O20 0.28310 0.13455 0.08526
O21 -0.04872 -0.04398 -0.01343
O22 0.05705 0.02943 0.03399
O23 -0.06142 0.11267 0.03408
O24 -0.06392 0.05902 0.02258
O25 0.08557 -0.02724 -0.01069
O26 -0.36538 -0.14168 -0.12093
O27 0.07756 -0.07197 -0.01448
O28 0.38578 -0.10068 0.05793
O29 -0.05278 0.02263 0.00520
O30 -0.42084 0.04730 -0.09719
O31 0.03298 0.03200 -0.00596
O32 0.36281 0.14869 0.16556
O33 -0.04480 -0.03109 -0.01333
O34 0.05498 0.02563 0.02379
O35 -0.05535 0.09776 0.02407
O36 -0.05599 0.05396 0.02600
K1 0.00206 0.00149 0.00549
K2 -0.00073 0.00572 -0.00566
V1 -0.39482 -0.11439 -0.13814
V2 0.60271 -0.03250 0.06895
V3 0.30059 0.11996 0.13930
V4 -0.33215 -0.04582 -0.08142
V5 -0.16431 -0.02865 -0.10619
V6 0.50453 -0.10842 0.16040
V7 0.26679 0.12105 0.14008
V8 -0.22775 0.00123 -0.10202
V9 -0.25441 -0.10138 -0.15971
V10 0.32371 -0.12404 0.13397
V11 0.22616 0.09888 0.14894
V12 -0.30943 -0.00057 -0.09735
Ag1 -0.00302 -0.01205 -0.00936
Ag2 0.00220 -0.01419 -0.01406
Ag3 0.00080 -0.01380 -0.01091
Ag4 0.00783 0.01128 0.00361
Au1 -0.01984 -0.00569 -0.00710
Au2 0.01894 0.03007 0.01683
Au3 0.01154 0.03365 0.00036
Au4 0.01889 0.03173 0.01925
Tl1 -0.00984 -0.01447 -0.02787
Tl2 -0.00215 -0.01770 -0.00192

strain yy +1%
b1 4×4×4 0.34781764 257.65482254 258.00264018
b2 4×4×4 -0.07064815 322.25375189 322.18310375
b3 4×4×4 0.25810084 263.12671205 263.38481289
stress 1.0675 2.9914 0.9572 0.3914 0.0330 -0.1151
O1 -0.01035 0.02475 -0.00423
O2 0.11861 0.01482 0.05076
O3 -0.11211 0.45513 0.13216
O4 0.00836 0.05916 0.04476
O5 -0.01074 -0.02216 0.00858
O6 0.07966 0.02040 0.02046
O7 0.00499 -0.00430 0.01197
O8 -0.12987 -0.06722 -0.06939
O9 0.00856 0.01766 -0.00974
O10 -0.15878 0.22116 0.01831
O11 0.17526 -0.49187 -0.13637
O12 0.10163 -0.46193 -0.14382
O13 -0.00932 0.01651 -0.00648
O14 0.10579 0.02851 0.06302
O15 -0.13476 0.47092 0.14001
O16 0.02232 0.06355 0.05864
O17 -0.01503 0.00716 -0.00462
O18 0.06028 0.02255 0.03104
O19 -0.00529 -0.01010 0.00284
O20 -0.05624 -0.08914 -0.01363
O21 0.00703 0.02418 -0.00357
O22 -0.13782 0.25096 0.02033
O23 0.15283 -0.51793 -0.10561
O24 0.10392 -0.45874 -0.13285
O25 -0.00316 0.00321 -0.01492
O26 0.09854 0.03855 0.03323
O27 -0.11995 0.48952 0.09925
O28 0.02552 0.05945 0.03330
O29 -0.00202 0.00166 -0.01178
O30 0.05321 0.04434 -0.00660
O31 -0.00692 -0.01163 0.01282
O32 -0.12093 -0.06357 -0.08794
O33 0.01304 0.02272 -0.00976
O34 -0.13616 0.26324 0.02385
O35 0.14828 -0.50574 -0.09152
O36 0.08508 -0.45791 -0.14806
K1 -0.00084 0.01462 -0.00520
K2 -0.00287 -0.00389 -0.00016
V1 0.20432 -0.35442 -0.10926
V2 0.07697 -0.27047 -0.12090
V3 -0.20931 0.37242 0.10923
V4 -0.15100 0.48731 0.16234
V5 0.18960 -0.39457 -0.13417
V6 0.07841 -0.31416 -0.11223
V7 -0.21239 0.38867 0.10687
V8 -0.14706 0.47399 0.14962
V9 0.22139 -0.41271 -0.07178
V10 0.04409 -0.35235 -0.11346
V11 -0.19014 0.38809 0.12119
V12 -0.13912 0.48982 0.14270
Ag1 0.01981 -0.01216 0.02152
Ag2 0.02299 -0.01013 0.02173
Ag3 0.01883 -0.00785 0.01749
Ag4 -0.01513 -0.01399 -0.01144
Au1 0.00929 0.03923 0.01569
Au2 0.01355 0.02926 0.00826
Au3 0.02017 0.02611 0.02442
Au4 0.02262 0.03655 0.01271
Tl1 -0.03829 -0.04146 -0.00890
Tl2 -0.03936 -0.01580 -0.03069

strain yy -1%
b1 4×4×4 0.33916622 257.65482254 257.99398876
b2 4×4×4 -0.08067577 322.25375189 322.17307612
b3 4×4×4 0.25677115 263.12671205 263.38348320
stress -1.1272 -3.2129 -1.0173 -0.4346 -0.0341 0.1482
O1 0.01278 -0.02243 0.00819
O2 -0.11968 -0.00272 -0.04767
O3 0.12408 -0.48847 -0.14525
O4 -0.01339 -0.06241 -0.05093
O5 0.00603 0.02552 -0.01297
O6 -0.07861 -0.02069 -0.01975
O7 -0.00467 0.00116 -0.01536
O8 0.13281 0.06336 0.07113
O9 -0.00644 -0.01574 0.01195
O10 0.17534 -0.24283 -0.02400
O11 -0.19308 0.52589 0.14816
O12 -0.11379 0.49386 0.16035
O13 0.00742 -0.01975 0.00993
O14 -0.10751 -0.02278 -0.06373
O15 0.14922 -0.50066 -0.15387
O16 -0.02866 -0.07240 -0.06306
O17 0.01915 -0.00676 0.00330
O18 -0.06249 -0.02583 -0.02902
O19 0.00539 0.00537 -0.00168
O20 0.05246 0.09003 0.00878
O21 -0.00545 -0.01903 0.00524
O22 0.15356 -0.27737 -0.02716
O23 -0.16826 0.55533 0.11763
O24 -0.11760 0.49012 0.14979
O25 -0.00360 -0.00468 0.01362
O26 -0.09955 -0.02985 -0.03374
O27 0.13382 -0.52801 -0.10861
O28 -0.03058 -0.06493 -0.03905
O29 0.00503 -0.00219 0.00856
O30 -0.05211 -0.04842 0.01268
O31 0.00564 0.00537 -0.01458
O32 0.12569 0.05840 0.08970
O33 -0.01181 -0.02047 0.00906
O34 0.15150 -0.28909 -0.03175
O35 -0.16317 0.54227 0.10189
O36 -0.09803 0.49132 0.16373
K1 0.00145 -0.01720 0.00597
K2 0.00363 0.00419 0.00004
V1 -0.21419 0.38492 0.12553
V2 -0.09094 0.28446 0.12801
V3 0.21675 -0.40545 -0.12608
V4 0.16489 -0.51905 -0.17080
V5 -0.20074 0.41926 0.15240
V6 -0.09114 0.34109 0.12196
V7 0.22728 -0.42028 -0.11931
V8 0.16312 -0.50389 -0.16685
V9 -0.23860 0.44742 0.07971
V10 -0.05035 0.37792 0.12826
V11 0.20395 -0.41565 -0.13403
V12 0.15306 -0.51682 -0.15551
Ag1 -0.02115 0.01476 -0.02603
Ag2 -0.02462 0.01153 -0.02476
Ag3 -0.02075 0.00927 -0.02115
Ag4 0.01832 0.01343 0.01445
Au1 -0.01078 -0.04299 -0.01727
Au2 -0.01072 -0.02983 -0.00834
Au3 -0.02006 -0.02488 -0.02486
Au4 -0.02070 -0.03707 -0.01226
Tl1 0.04014 0.04603 0.00860
Tl2 0.04070 0.01836 0.03086

strain zz +1%
b1 4×4×4 0.34455796 257.65482254 257.99938050
b2 4×4×4 -0.07554874 322.25375189 322.17820316
b3 4×4×4 0.25845682 263.12671205 263.38516887
stress 1.0404 0.9563 2.4875 -0.2094 0.0469 0.1065
O1 0.01419 0.09553 0.02689
O2 0.06302 0.02270 0.01773
O3 -0.02580 0.06976 0.04250
O4 -0.01067 0.03636 -0.02868
O5 -0.05048 -0.06312 -0.03200
O6 0.05696 -0.00668 0.02918
O7 0.05932 -0.04565 -0.02257
O8 -0.07132 -0.03742 -0.03257
O9 -0.04654 0.03552 0.02632
O10 -0.04086 -0.00060 0.05328
O11 0.02769 -0.05992 -0.07541
O12 0.01476 -0.05141 -0.02442
O13 0.00108 0.08549 0.03579
O14 0.06338 0.03068 0.04503
O15 -0.02167 0.08023 0.05564
O16 -0.00504 0.02120 -0.01140
O17 -0.05007 -0.05710 -0.00552
O18 0.07108 -0.01377 0.04674
O19 0.02609 -0.05066 -0.03092
O20 -0.04705 -0.09186 0.01379
O21 -0.04508 0.04628 0.03324
O22 -0.03732 -0.01270 0.04018
O23 0.03770 -0.07028 -0.04875
O24 0.01195 -0.04107 -0.01982
O25 0.02137 0.07970 0.00370
O26 0.06061 0.04679 0.01630
O27 -0.01897 0.03984 0.03331
O28 -0.00113 0.03654 -0.03201
O29 -0.02308 -0.05596 -0.00744
O30 0.04830 0.04337 -0.00046
O31 0.04829 -0.04485 -0.03106
O32 -0.07244 -0.04516 -0.06632
O33 -0.04699 0.05214 0.03275
O34 -0.03789 -0.00268 0.05602
O35 0.02897 -0.06214 -0.05328
O36 0.00632 -0.05818 -0.02466
K1 -0.00260 -0.00174 0.00157
K2 -0.00103 0.00131 0.00487
V1 -0.09258 0.04545 0.01798
V2 0.11813 0.04062 0.00875
V3 0.10070 -0.03505 0.02857
V4 -0.12697 -0.05928 -0.04275
V5 -0.05007 0.04221 -0.01557
V6 0.05828 0.03158 0.06178
V7 0.08979 -0.05555 0.04289
V8 -0.10991 -0.02096 -0.06167
V9 -0.04867 0.09107 -0.01909
V10 0.06661 0.04040 0.04774
V11 0.08028 -0.02559 0.01874
V12 -0.12543 -0.03633 -0.07965
Ag1 0.00225 0.00123 -0.03081
Ag2 -0.00408 -0.00592 -0.02720
Ag3 -0.00703 -0.00410 -0.01851
Ag4 0.00280 -0.01677 0.00449
Au1 -0.00140 0.02230 -0.00352
Au2 0.02331 0.00863 0.00651
Au3 0.00954 -0.01197 0.01198
Au4 0.01719 0.00093 0.00013
Tl1 0.00332 0.00482 -0.00246
Tl2 -0.01115 -0.00817 -0.01585

strain zz -1%
b1 4×4×4 0.34236281 257.65482254 257.99718535
b2 4×4×4 -0.07562557 322.25375189 322.17812632
b3 4×4×4 0.25635461 263.12671205 263.38306666
stress -1.1009 -1.0180 -2.6552 0.2520 -0.0334 -0.1095
O1 -0.01177 -0.09761 -0.04474
O2 -0.06288 -0.01982 -0.01378
O3 0.02593 -0.07114 -0.04253
O4 0.01221 -0.03728 0.02947
O5 0.04892 0.06833 0.04709
O6 -0.05463 0.00916 -0.02800
O7 -0.06891 0.05271 0.02185
O8 0.07209 0.03760 0.03113
O9 0.05834 -0.04175 -0.02324
O10 0.04193 0.00046 -0.05539
O11 -0.02958 0.06359 0.07669
O12 -0.01422 0.04980 0.02057
O13 -0.00309 -0.09400 -0.05406
O14 -0.06284 -0.03307 -0.04553
O15 0.02242 -0.07982 -0.05689
O16 0.00623 -0.02351 0.01432
O17 0.06042 0.06053 0.02115
O18 -0.07108 0.01511 -0.04397
O19 -0.03332 0.05566 0.03213
O20 0.04373 0.09883 -0.01985
O21 0.05610 -0.05018 -0.03041
O22 0.03983 0.01276 -0.04172
O23 -0.04035 0.07190 0.04899
O24 -0.01202 0.03881 0.01745
O25 -0.02983 -0.08640 -0.02399
O26 -0.06190 -0.04599 -0.01767
O27 0.01999 -0.04007 -0.03328
O28 0.00270 -0.03980 0.03310
O29 0.02940 0.05830 0.02213
O30 -0.04654 -0.04866 0.00602
O31 -0.05880 0.04926 0.03058
O32 0.07461 0.04463 0.06622
O33 0.05737 -0.05903 -0.03206
O34 0.03960 0.00290 -0.05960
O35 -0.02985 0.06297 0.05299
O36 -0.00644 0.05691 0.01929
K1 0.00317 0.00075 -0.00143
K2 0.00235 -0.00181 -0.00547
V1 0.10848 -0.04871 -0.01582
V2 -0.13289 -0.04819 -0.02750
V3 -0.11853 0.03653 -0.03597
V4 0.13032 0.06167 0.06727
V5 0.05954 -0.05127 0.01824
V6 -0.06925 -0.02995 -0.08355
V7 -0.10082 0.06254 -0.04849
V8 0.11401 0.02374 0.07910
V9 0.05572 -0.09926 0.02093
V10 -0.07165 -0.04257 -0.06411
V11 -0.08919 0.03423 -0.01926
V12 0.12932 0.04606 0.10018
Ag1 -0.00244 -0.00045 0.03514
Ag2 0.00432 0.00684 0.03302
Ag3 0.00691 0.00496 0.02226
Ag4 -0.00188 0.01635 -0.00439
Au1 0.00180 -0.02348 0.00455
Au2 -0.02301 -0.00837 -0.00734
Au3 -0.01033 0.01241 -0.01218
Au4 -0.01647 0.00028 0.00052
Tl1 -0.00440 -0.00448 0.00398
Tl2 0.01117 0.01016 0.01594

strain yz +2%
b1 4×4×4 0.34067603 257.65482254 257.99549857
b2 4×4×4 -0.07114917 322.25375189 322.18260273
b3 4×4×4 0.25976431 263.12671205 263.38647636
stress 0.1239 0.7657 -0.4997 1.6858 0.1941 -0.0109
O1 -0.02889 -0.09415 -0.01875
O2 0.15650 0.09314 0.02649
O3 -0.08203 0.26701 0.17617
O4 0.02501 0.09256 0.01817
O5 0.05581 0.06761 0.00723
O6 0.03416 0.03271 0.00529
O7 -0.02981 0.08067 0.00004
O8 -0.16193 -0.12525 -0.05256
O9 0.04710 -0.04159 0.01648
O10 -0.13319 0.08276 0.11068
O11 0.09231 -0.25267 -0.19050
O12 0.06097 -0.29664 -0.17027
O13 -0.03270 -0.08511 0.00500
O14 0.16853 0.10934 0.04258
O15 -0.10534 0.32651 0.20362
O16 0.03895 0.09755 0.00055
O17 0.07013 0.04156 0.00885
O18 0.03156 0.01805 0.01109
O19 -0.01673 0.05280 -0.00735
O20 -0.15564 0.01734 -0.13775
O21 0.05312 -0.05779 0.03906
O22 -0.12386 0.08212 0.09301
O23 0.11232 -0.27094 -0.17305
O24 0.05149 -0.27586 -0.13919
O25 -0.04661 -0.08654 0.00195
O26 0.10761 0.04932 0.03811
O27 -0.07656 0.20883 0.11097
O28 0.02486 0.09519 0.01254
O29 0.05009 0.04048 0.02285
O30 0.05663 -0.04418 0.11526
O31 -0.04739 0.06360 -0.01657
O32 -0.17874 -0.14598 -0.07485
O33 0.03605 -0.05282 0.05563
O34 -0.12374 0.08402 0.11503
O35 0.07753 -0.21745 -0.15990
O36 0.04901 -0.30995 -0.16439
K1 -0.00809 -0.01177 -0.00398
K2 -0.00141 -0.00452 0.00658
V1 0.38265 -0.27575 -0.01719
V2 -0.10187 -0.30133 -0.08494
V3 -0.38706 0.25149 -0.00742
V4 0.05740 0.37520 0.14656
V5 0.30642 -0.40123 -0.06181
V6 -0.08066 -0.26957 -0.13054
V7 -0.36194 0.23488 -0.06575
V8 0.00219 0.40673 0.20408
V9 0.31697 -0.19067 0.10143
V10 -0.01994 -0.27768 -0.13505
V11 -0.28914 0.30303 0.00031
V12 0.07012 0.35396 0.14373
Ag1 0.03760 0.03535 0.00533
Ag2 0.03977 0.04725 -0.00532
Ag3 0.03626 0.04228 0.00053
Ag4 -0.02537 -0.02059 -0.02175
Au1 0.00109 0.02734 0.01015
Au2 -0.00588 0.00892 0.00096
Au3 -0.00436 0.02857 0.00049
Au4 -0.00828 0.01893 0.00663
Tl1 -0.01057 0.00191 0.00103
Tl2 -0.00244 -0.02896 -0.02554

strain yz -2%
b1 4×4×4 0.34601236 257.65482254 258.00083490
b2 4×4×4 -0.07991427 322.25375189 322.17383763
b3 4×4×4 0.25487987 263.12671205 263.38159192
stress -0.1766 -0.8844 0.4219 -1.6827 -0.1858 0.0074
O1 0.02864 0.08497 0.02847
O2 -0.16035 -0.08682 -0.01937
O3 0.08918 -0.28468 -0.17552
O4 -0.03141 -0.09969 -0.02110
O5 -0.05546 -0.05659 -0.01252
O6 -0.03271 -0.03277 -0.00562
O7 0.02544 -0.06920 -0.01522
O8 0.16704 0.12550 0.05015
O9 -0.04084 0.02932 -0.00230
O10 0.14552 -0.09022 -0.11272
O11 -0.09822 0.26963 0.19196
O12 -0.06586 0.31330 0.16940
O13 0.02770 0.07184 0.00233
O14 -0.17324 -0.10928 -0.03911
O15 0.11399 -0.34632 -0.20568
O16 -0.04605 -0.10628 -0.00233
O17 -0.06115 -0.03627 -0.00914
O18 -0.03411 -0.01914 -0.00920
O19 0.01364 -0.04548 -0.00180
O20 0.14767 -0.00276 0.12150
O21 -0.04754 0.04931 -0.02469
O22 0.13657 -0.08634 -0.09418
O23 -0.11818 0.28695 0.17327
O24 -0.05568 0.28781 0.13895
O25 0.03664 0.07575 0.00035
O26 -0.10920 -0.04966 -0.03394
O27 0.08145 -0.21690 -0.10665
O28 -0.03048 -0.10467 -0.01496
O29 -0.04261 -0.03509 -0.02673
O30 -0.04769 0.03047 -0.10193
O31 0.04129 -0.05670 0.00344
O32 0.18766 0.14595 0.07310
O33 -0.03099 0.04133 -0.04462
O34 0.13454 -0.09081 -0.11877
O35 -0.07998 0.22850 0.15973
O36 -0.05420 0.32706 0.16342
K1 0.00828 0.00980 0.00312
K2 0.00262 0.00403 -0.00742
V1 -0.38200 0.28240 0.02398
V2 0.08565 0.29327 0.08617
V3 0.38413 -0.25784 -0.00049
V4 -0.04854 -0.36965 -0.14649
V5 -0.31015 0.40369 0.07164
V6 0.06897 0.26971 0.13264
V7 0.36761 -0.23325 0.05981
V8 0.00764 -0.40491 -0.21487
V9 -0.32404 0.18617 -0.10159
V10 0.01208 0.27918 0.13650
V11 0.29387 -0.30072 -0.00493
V12 -0.06352 -0.33976 -0.15012
Ag1 -0.04094 -0.03679 -0.00668
Ag2 -0.04231 -0.04837 0.00614
Ag3 -0.03983 -0.04337 -0.00143
Ag4 0.02883 0.02483 0.02120
Au1 -0.00323 -0.03303 -0.00971
Au2 0.00728 -0.00949 -0.00120
Au3 0.00496 -0.02772 0.00158
Au4 0.00991 -0.01903 -0.00556
Tl1 0.00896 -0.00151 0.00111
Tl2 0.00269 0.03038 0.02865

strain xz +2%
b1 4×4×4 0.33910892 257.65482254 257.99393146
b2 4×4×4 -0.07713104 322.25375189 322.17662085
b3 4×4×4 0.25466681 263.12671205 263.38137886
stress 0.5685 0.0364 0.0398 0.1937 1.5738 0.1728
O1 -0.00370 0.00113 -0.11323
O2 0.22802 0.12441 0.18295
O3 0.02771 -0.07109 -0.07357
O4 -0.11060 0.11891 -0.05836
O5 0.00871 -0.01141 0.09548
O6 0.18338 -0.01407 0.10635
O7 -0.02032 0.04390 0.00245
O8 -0.23885 -0.11708 -0.17214
O9 0.04303 -0.02159 0.02601
O10 -0.01024 -0.14832 -0.04270
O11 -0.08592 0.10481 0.05177
O12 -0.05000 0.05257 0.09582
O13 -0.02987 -0.00456 -0.10594
O14 0.19330 0.12380 0.19549
O15 0.04241 -0.10149 -0.07999
O16 -0.14279 0.10934 -0.07046
O17 0.07573 0.00400 0.04862
O18 0.28937 -0.06553 0.16899
O19 -0.02194 0.04373 -0.04275
O20 -0.20210 -0.16202 -0.17674
O21 0.04802 -0.01217 0.02977
O22 -0.03313 -0.14989 -0.03434
O23 -0.06205 0.09032 0.04929
O24 -0.04289 0.04327 0.08763
O25 -0.03369 0.00124 -0.08205
O26 0.25275 0.13253 0.19837
O27 0.01404 -0.02668 -0.05170
O28 -0.11258 0.10395 -0.07689
O29 0.05785 -0.00141 0.09468
O30 0.23409 -0.01936 0.14733
O31 -0.05108 0.00844 0.01685
O32 -0.21729 -0.12327 -0.22872
O33 0.03989 -0.01844 0.02623
O34 -0.01420 -0.13426 -0.04063
O35 -0.05758 0.07409 0.03962
O36 -0.04758 0.04886 0.08182
K1 -0.00827 -0.01094 -0.00870
K2 0.01333 -0.00777 -0.00290
V1 0.35694 0.23477 0.04296
V2 -0.30483 0.06766 -0.01779
V3 -0.32135 -0.26899 -0.06967
V4 0.29886 -0.10098 -0.02028
V5 0.25867 0.22692 0.17177
V6 -0.39095 0.10029 -0.12715
V7 -0.26445 -0.24145 -0.07116
V8 0.30179 -0.07099 0.03208
V9 0.31601 0.11919 0.11585
V10 -0.34526 0.11931 -0.14999
V11 -0.33424 -0.25427 -0.10690
V12 0.27898 -0.06309 -0.00963
Ag1 0.01312 0.06442 -0.00069
Ag2 0.01004 0.04217 -0.02101
Ag3 0.00961 0.04785 -0.01834
Ag4 -0.00238 -0.03278 -0.00936
Au1 0.00069 0.03003 0.00158
Au2 -0.03032 -0.02753 -0.01087
Au3 -0.02685 -0.03729 -0.01692
Au4 -0.02400 -0.01681 -0.00806
Tl1 0.04544 0.02277 0.02178
Tl2 -0.00049 0.03091 -0.01186

strain xz -2%
b1 4×4×4 0.34774529 257.65482254 258.00256783
b2 4×4×4 -0.07384496 322.25375189 322.17990694
b3 4×4×4 0.26040434 263.12671205 263.38711639
stress -0.6707 -0.0981 -0.1218 -0.1859 -1.6094 -0.1909
O1 0.00525 -0.00008 0.12104
O2 -0.24039 -0.13267 -0.18158
O3 -0.02701 0.06841 0.07303
O4 0.11754 -0.12474 0.05751
O5 -0.00829 0.01607 -0.10585
O6 -0.18638 0.01573 -0.10395
O7 0.01106 -0.04208 0.01153
O8 0.25401 0.12667 0.17224
O9 -0.03408 0.01870 -0.04257
O10 0.01187 0.15295 0.04452
O11 0.08544 -0.10062 -0.05068
O12 0.04842 -0.04968 -0.09503
O13 0.02699 -0.00179 0.11588
O14 -0.20994 -0.13835 -0.19959
O15 -0.04076 0.09817 0.07782
O16 0.15505 -0.11557 0.07287
O17 -0.06872 0.00040 -0.05955
O18 -0.31708 0.06969 -0.16621
O19 0.01603 -0.04411 0.06375
O20 0.21664 0.18421 0.17153
O21 -0.04005 0.01110 -0.04670
O22 0.03608 0.15674 0.03715
O23 0.06194 -0.08674 -0.04651
O24 0.04093 -0.04183 -0.08670
O25 0.02636 -0.00643 0.08736
O26 -0.27195 -0.14364 -0.20433
O27 -0.01234 0.02792 0.05066
O28 0.12509 -0.11306 0.07755
O29 -0.05042 0.00563 -0.11032
O30 -0.24803 0.01108 -0.13869
O31 0.04385 -0.00585 -0.00033
O32 0.24611 0.13789 0.23334
O33 -0.03236 0.01584 -0.04582
O34 0.01633 0.13839 0.03910
O35 0.05934 -0.07323 -0.03811
O36 0.04515 -0.04583 -0.08257
K1 0.00913 0.00985 0.00993
K2 -0.01329 0.00844 0.00179
V1 -0.35754 -0.23694 -0.04964
V2 0.29311 -0.07461 0.01168
V3 0.31578 0.27096 0.07323
V4 -0.29680 0.10319 0.03408
V5 -0.26252 -0.23578 -0.18254
V6 0.39623 -0.10600 0.12851
V7 0.26580 0.25044 0.08359
V8 -0.30207 0.07804 -0.03024
V9 -0.32722 -0.13322 -0.13668
V10 0.34631 -0.13148 0.15561
V11 0.34003 0.26433 0.11946
V12 -0.27915 0.07729 0.01404
Ag1 -0.01173 -0.06820 0.00096
Ag2 -0.00588 -0.04522 0.02138
Ag3 -0.00635 -0.05160 0.01836
Ag4 0.00361 0.03470 0.01021
Au1 -0.00306 -0.03224 -0.00124
Au2 0.02877 0.02700 0.00809
Au3 0.02442 0.03863 0.01453
Au4 0.02454 0.01819 0.00733
Tl1 -0.04610 -0.02343 -0.02497
Tl2 0.00234 -0.03157 0.01082

strain xy +2%
b1 4×4×4 0.33890061 257.65482254 257.99372316
b2 4×4×4 -0.07167538 322.25375189 322.18207651
b3 4×4×4 0.25577702 263.12671205 263.38248907
stress 0.4754 -0.3125 0.1942 -0.0286 0.1731 1.6938
O1 -0.01633 0.00278 0.04483
O2 0.22336 0.23292 0.11617
O3 0.12523 -0.27105 -0.08498
O4 0.10256 0.11282 0.10659
O5 0.01087 -0.00122 -0.03157
O6 -0.01577 0.08928 -0.00932
O7 0.05636 -0.00827 0.02888
O8 -0.26285 -0.24518 -0.11836
O9 -0.01599 0.03971 -0.01330
O10 0.01938 -0.32524 -0.16033
O11 -0.22037 0.35099 0.10949
O12 -0.14032 0.29565 0.06968
O13 -0.01626 0.01519 0.02895
O14 0.20178 0.21802 0.11168
O15 0.14129 -0.28003 -0.09722
O16 0.09973 0.12489 0.08798
O17 -0.00692 -0.00832 -0.02492
O18 -0.08055 0.09711 -0.04215
O19 0.03794 -0.01960 0.03897
O20 -0.14139 -0.07555 -0.13144
O21 0.01514 0.04049 -0.01023
O22 0.01657 -0.30407 -0.15006
O23 -0.22278 0.34790 0.11313
O24 -0.14134 0.29321 0.04925
O25 -0.01600 0.00626 0.02716
O26 0.13631 0.17125 0.08901
O27 0.12574 -0.28910 -0.06901
O28 0.10352 0.11550 0.09959
O29 0.00213 -0.01823 -0.02778
O30 -0.04082 0.03271 0.04063
O31 0.02346 -0.01889 0.01419
O32 -0.20529 -0.24334 -0.13669
O33 -0.02169 0.03567 -0.02170
O34 0.01130 -0.31958 -0.15492
O35 -0.20794 0.31407 0.08708
O36 -0.13727 0.25811 0.05652
K1 -0.00574 -0.00899 -0.00104
K2 0.00217 -0.00892 -0.01270
V1 0.17497 0.46879 0.24720
V2 -0.03646 0.19622 0.08141
V3 -0.12053 -0.50354 -0.26491
V4 0.16697 -0.39949 -0.13025
V5 -0.04014 0.34330 0.20427
V6 0.08383 0.21747 0.09199
V7 -0.06710 -0.48823 -0.22850
V8 0.09784 -0.45597 -0.13759
V9 0.08772 0.48421 0.19387
V10 0.10278 0.17964 0.12743
V11 -0.02159 -0.38971 -0.20358
V12 0.11291 -0.37760 -0.09101
Ag1 -0.00636 0.01969 0.04503
Ag2 -0.00271 0.03238 0.03195
Ag3 0.00031 0.02720 0.03872
Ag4 -0.00366 -0.05679 -0.02647
Au1 -0.02867 0.05316 0.00249
Au2 -0.04210 -0.04943 -0.02628
Au3 -0.02101 -0.01088 -0.00875
Au4 -0.03373 -0.03075 -0.01703
Tl1 0.02134 -0.00203 0.01714
Tl2 0.03618 -0.00659 0.03086

strain xy -2%
b1 4×4×4 0.34806302 257.65482254 258.00288556
b2 4×4×4 -0.07992209 322.25375189 322.17382980
b3 4×4×4 0.25890301 263.12671205 263.38561506
stress -0.5489 0.2118 -0.2380 -0.0104 -0.1906 -1.7048
O1 0.02160 0.00059 -0.04256
O2 -0.24376 -0.23493 -0.12240
O3 -0.12341 0.26053 0.08158
O4 -0.11318 -0.13536 -0.12086
O5 -0.01775 0.00434 0.02743
O6 0.02117 -0.08567 0.01109
O7 -0.04827 0.00902 -0.03103
O8 0.28620 0.24988 0.12769
O9 0.00913 -0.04257 0.01275
O10 -0.00287 0.33507 0.16705
O11 0.21343 -0.32892 -0.10102
O12 0.13833 -0.28003 -0.06426
O13 0.01727 -0.02006 -0.02686
O14 -0.22116 -0.22412 -0.12049
O15 -0.13735 0.27183 0.09261
O16 -0.10635 -0.14665 -0.09865
O17 0.00682 0.01053 0.02360
O18 0.07783 -0.09599 0.04552
O19 -0.02948 0.01865 -0.03605
O20 0.14703 0.08249 0.12894
O21 -0.02359 -0.04151 0.00894
O22 0.00034 0.31114 0.15866
O23 0.21892 -0.32500 -0.10447
O24 0.13699 -0.27804 -0.04271
O25 0.01379 -0.00939 -0.02924
O26 -0.15162 -0.17057 -0.09647
O27 -0.12307 0.27755 0.06572
O28 -0.11323 -0.14094 -0.11224
O29 -0.00161 0.02049 0.02393
O30 0.03994 -0.03762 -0.03184
O31 -0.01535 0.01797 -0.01420
O32 0.22679 0.24467 0.14580
O33 0.01296 -0.03852 0.01868
O34 0.00159 0.33083 0.16171
O35 0.20501 -0.29595 -0.08151
O36 0.13522 -0.24636 -0.05283
K1 0.00617 0.00800 0.00093
K2 0.00088 0.00883 0.01141
V1 -0.18936 -0.46309 -0.25399
V2 0.02368 -0.19867 -0.08093
V3 0.12759 0.49459 0.27164
V4 -0.15568 0.38573 0.12831
V5 0.03599 -0.33918 -0.20496
V6 -0.09430 -0.21297 -0.09066
V7 0.08046 0.48167 0.23756
V8 -0.08620 0.44348 0.12861
V9 -0.10317 -0.47647 -0.20741
V10 -0.10376 -0.18003 -0.12280
V11 0.02998 0.38849 0.21265
V12 -0.10331 0.37622 0.08570
Ag1 0.00382 -0.02278 -0.04664
Ag2 0.00008 -0.03625 -0.03242
Ag3 -0.00351 -0.03106 -0.03995
Ag4 0.00724 0.06152 0.03008
Au1 0.02657 -0.05949 -0.00616
Au2 0.04340 0.05120 0.02740
Au3 0.01902 0.01056 0.00920
Au4 0.03442 0.03225 0.01797
Tl1 -0.02256 0.00448 -0.01782
Tl2 -0.03574 0.00566 -0.02967
```

A change of one cycle is a polarisation of one electron's charge times that vector over the volume. For the strain yy the phases change by 0.00865, 0.01003, 0.00133 over 2%. Multiplying by the unstrained vectors, dividing by 807.51 Å³ and by the strain, and taking 1 e/Å² as 16.022 C/m² gives 0.067, 0.092, 0.013 C/m² along x, y and z. Here and below a 3×6 matrix has the polarisation along x, y and z as rows and the strains xx, yy, zz, yz, xz and xy as columns. With the atoms held, and averaged over the symmetry, the piezoelectric tensor e in C/m² is:

```
-0.079   0.067   0.013  -0.031  -0.029  -0.037
-0.071   0.092  -0.007   0.033  -0.005   0.046
-0.032   0.013   0.020   0.023  -0.027  -0.015
```

Real atoms don't stay put. The strain's forces on them, Λ, shift them by Φ⁻¹Λ, where Φ is the force constants, and the Born charges turn those shifts into a polarisation. The shifts, in Å for a strain of 1, are the following for one atom of each site, along x, y and z:

| Site | xx | yy | zz | yz | xz | xy |
| --- | --- | --- | --- | --- | --- | --- |
| O1 | 0.45 0.09 0.79 | 0.01 0.07 0.91 | 0.15 0.90 -0.56 | 0.06 0.48 -0.59 | 0.63 0.10 -0.55 | -0.23 0.25 0.49 |
| O2 | 2.09 0.72 -0.24 | 1.04 -0.85 -0.05 | 1.51 0.16 0.36 | -0.41 -0.07 -0.38 | -0.45 0.05 1.21 | 0.12 0.70 -0.38 |
| O3 | -1.93 -0.38 0.30 | -0.26 1.64 -1.84 | -2.27 0.03 0.75 | 0.52 -0.57 3.02 | 0.71 0.17 -0.93 | 1.37 -0.20 0.46 |
| O4 | -1.69 0.68 0.41 | -0.47 0.44 1.75 | 0.08 0.33 -2.16 | -0.07 1.29 -0.58 | 0.23 1.02 -1.54 | -0.82 0.54 1.12 |
| O5 | -0.49 -0.09 -0.82 | 2.18 0.02 -0.31 | 2.33 -0.58 1.63 | 0.32 -0.39 1.09 | -2.25 -0.07 0.27 | 1.72 -0.52 -0.25 |
| O6 | 2.14 0.64 0.26 | 1.18 1.18 -1.39 | 1.58 0.83 0.96 | -0.36 -0.19 0.34 | -1.05 -0.72 2.80 | 0.94 1.74 -0.98 |
| O7 | 0.05 0.29 0.04 | 0.96 0.06 -0.13 | -0.02 -0.79 1.07 | 0.24 0.26 1.03 | 0.35 0.51 -0.42 | 0.57 0.19 0.25 |
| O8 | -0.76 -1.13 0.08 | -0.34 -0.16 -1.22 | -2.06 0.09 -0.21 | 0.50 -0.18 0.60 | 1.40 -0.34 -1.30 | 0.14 -0.42 0.36 |
| O9 | 1.13 0.03 0.18 | 0.24 0.15 0.44 | 0.13 0.17 -0.36 | 0.06 0.03 -0.61 | 0.39 -0.37 0.32 | -0.16 -0.09 -0.13 |
| O10 | -1.21 -0.60 -1.27 | -0.80 1.21 -2.10 | -0.38 -0.87 2.32 | -0.87 -0.76 1.80 | -0.99 -0.46 0.33 | -0.13 -0.65 -0.94 |
| O11 | 0.29 0.10 0.34 | -0.69 -1.47 1.01 | 0.07 -0.34 -3.81 | -0.48 0.75 -2.50 | -0.17 0.32 -0.37 | -1.74 0.25 -0.50 |
| O12 | 1.69 0.23 -0.31 | -1.19 -2.06 0.30 | 1.16 0.29 -0.67 | -0.82 0.06 -2.22 | -0.25 -0.42 0.98 | -1.05 0.32 -0.40 |
| O13 | -0.59 -0.28 0.57 | -0.08 0.17 0.94 | -0.12 1.42 -0.59 | 0.04 0.24 -0.52 | 0.20 -0.13 -0.76 | -0.32 -0.48 0.43 |
| O14 | 2.64 0.83 -0.33 | 0.41 0.01 0.67 | 0.76 0.26 1.02 | -0.22 -0.16 -0.40 | -0.49 0.42 1.65 | 0.13 0.33 -0.29 |
| O15 | -1.79 -0.27 -0.57 | -0.21 1.18 -1.86 | -1.17 -0.72 1.37 | 0.54 -0.24 2.16 | 0.16 0.19 -1.50 | 1.62 0.15 0.14 |
| O16 | -1.82 -0.53 1.86 | -0.60 0.85 2.13 | 0.00 0.11 -1.45 | -0.04 1.20 -0.64 | -0.14 0.68 -1.14 | -0.93 0.72 1.23 |
| O17 | 1.23 -0.20 -0.59 | 0.59 -0.09 -1.11 | -0.67 -0.78 0.97 | 0.24 -0.24 0.68 | 0.23 -0.01 0.51 | 0.68 -0.10 -0.63 |
| O18 | 2.94 1.27 -0.40 | 1.34 1.10 -0.82 | 0.23 -0.19 2.17 | -0.08 -0.20 0.33 | 0.36 -0.13 1.71 | 0.68 1.59 -0.60 |
| O19 | 0.01 -0.89 -0.26 | -0.01 -0.59 -1.18 | -0.56 -0.91 0.10 | -0.01 -0.35 0.69 | 0.04 0.09 -0.31 | 0.35 -0.08 -0.11 |
| O20 | -1.50 -1.48 0.43 | 0.22 -1.64 0.17 | -0.80 -1.80 1.12 | 0.30 0.13 0.33 | 0.50 -1.07 -1.25 | 0.05 0.34 0.08 |
| O21 | 1.00 0.27 0.21 | 0.23 -0.05 0.66 | 0.16 0.54 0.12 | -0.05 0.45 -0.31 | 0.18 -0.19 0.19 | -0.28 0.02 -0.09 |
| O22 | -0.74 -0.39 -1.38 | -0.54 0.69 -1.94 | -1.03 -1.04 1.56 | -0.57 -0.50 1.09 | -0.32 -0.58 0.39 | 0.03 -0.16 -1.35 |
| O23 | 0.54 -0.39 0.67 | -1.38 -1.63 1.22 | 0.72 0.66 -1.72 | -0.14 0.84 -1.70 | -0.26 0.35 0.02 | -2.37 -0.56 0.64 |
| O24 | 1.45 0.46 0.27 | -1.00 -1.16 0.22 | 0.72 0.72 -0.61 | -1.09 -0.20 -1.72 | 0.09 -0.28 1.56 | -1.27 -0.10 -0.24 |
| O25 | -0.37 0.02 0.36 | 0.40 -0.06 0.77 | 0.92 0.03 -1.43 | -0.02 0.03 -0.89 | 0.48 -0.21 -0.66 | -0.21 -0.56 0.17 |
| O26 | 2.16 1.09 -0.07 | 0.48 0.44 -0.02 | 1.15 0.54 0.43 | -0.21 -0.24 -0.66 | -0.01 0.22 1.18 | 0.00 0.12 -0.22 |
| O27 | -2.59 -1.34 -0.04 | 0.00 1.05 -1.83 | -1.24 -0.60 0.76 | -0.34 -1.02 1.53 | -0.19 -0.19 -1.07 | 1.06 -0.42 -0.36 |
| O28 | -2.04 0.18 0.84 | -0.41 1.22 1.33 | 0.37 1.10 -2.74 | -0.17 1.04 -0.56 | 0.46 0.43 -2.14 | -1.05 0.50 1.19 |
| O29 | 0.97 -0.20 -0.54 | 0.45 -0.34 -1.12 | -0.16 -1.15 0.69 | -0.19 -0.78 0.54 | 0.19 -0.05 0.75 | 0.39 -0.50 -0.68 |
| O30 | 2.55 2.10 -1.03 | 1.06 1.02 0.11 | 0.91 1.60 2.35 | -0.21 -0.96 1.44 | -0.17 0.89 0.86 | 0.80 0.38 0.46 |
| O31 | -0.60 -0.56 0.01 | 0.15 0.18 -1.15 | 0.11 0.05 -0.25 | -0.04 -0.68 0.57 | -0.14 -0.30 0.24 | 0.62 -0.24 -0.25 |
| O32 | -1.66 -2.37 0.32 | -0.15 -0.86 -0.92 | -0.55 -0.08 -1.29 | 0.31 -1.65 0.38 | 0.45 -0.86 -1.37 | 0.42 -1.25 -0.02 |
| O33 | 0.87 0.17 0.22 | 0.27 0.69 0.74 | 0.08 1.06 -0.13 | 0.32 -0.18 -0.51 | 0.46 -0.55 0.28 | -0.20 -0.39 -0.18 |
| O34 | -1.56 -0.15 -1.04 | -1.02 0.97 -1.48 | -1.82 -0.67 2.64 | -0.54 -1.05 2.28 | -1.00 -0.22 0.32 | 0.78 -0.67 -1.02 |
| O35 | 0.51 0.32 0.75 | -1.16 -1.21 1.60 | 0.03 0.14 -1.19 | -0.32 0.93 -1.71 | 0.19 0.03 -0.01 | -2.24 -0.24 0.37 |
| O36 | 1.68 0.46 0.00 | -0.71 -1.55 0.74 | 1.00 0.13 -0.41 | -0.97 -0.11 -2.23 | -0.10 -0.32 0.75 | -1.29 -0.12 -0.55 |
| K1 | 0.49 0.03 -0.42 | 0.16 1.20 0.10 | -0.21 0.40 -0.09 | -0.12 0.25 -0.01 | 0.09 0.04 -0.33 | -0.03 0.26 0.03 |
| K2 | 0.24 0.56 0.95 | -0.12 -0.22 0.02 | 0.25 -0.28 -0.04 | -0.15 0.43 0.22 | 0.43 0.37 0.18 | 0.05 0.63 0.12 |
| V1 | -0.09 0.10 0.33 | -0.18 0.09 -1.12 | -2.28 -0.01 0.07 | 0.68 -0.33 1.21 | 1.33 0.37 -0.28 | 0.56 0.08 0.26 |
| V2 | 0.58 -0.22 -0.78 | 1.04 -0.19 -1.27 | 1.35 -0.15 1.68 | -0.43 -0.85 0.71 | -1.00 -0.37 0.64 | 0.80 0.08 -0.60 |
| V3 | 0.98 -0.03 -0.15 | 0.05 -0.36 0.50 | 1.41 0.19 0.23 | -0.71 0.10 -0.92 | -0.47 -0.50 0.46 | -0.33 0.03 -0.31 |
| V4 | -0.23 0.12 0.63 | -0.45 0.04 0.99 | -0.02 -0.69 -2.26 | 0.07 0.85 -0.87 | 0.38 0.49 -0.63 | -0.60 -0.15 0.31 |
| V5 | -0.63 -0.27 -0.06 | 0.59 -0.09 -1.05 | -0.73 -0.48 0.49 | 0.52 -0.38 1.08 | 0.58 0.22 -0.66 | 0.51 0.25 0.18 |
| V6 | 1.19 -0.01 -0.66 | 1.32 -0.73 -1.32 | 0.23 -0.72 1.54 | -0.18 -0.84 0.50 | 0.21 -0.40 0.63 | 0.65 0.26 -0.60 |
| V7 | 1.13 0.45 0.18 | -0.39 0.27 0.65 | 0.81 0.54 0.24 | -0.66 0.11 -0.84 | -0.19 -0.27 0.66 | -0.30 -0.22 -0.25 |
| V8 | -0.13 -0.34 0.73 | -0.58 0.17 1.26 | -0.10 0.45 -1.37 | -0.04 0.96 -0.69 | 0.28 0.59 -0.53 | -0.79 -0.43 0.43 |
| V9 | -0.76 -0.83 -0.04 | 0.31 -0.33 -1.25 | -0.78 -0.23 -0.29 | 0.28 -0.90 0.90 | 0.19 -0.12 -0.44 | 0.62 -0.19 -0.06 |
| V10 | 0.59 0.21 -0.65 | 1.15 -0.49 -1.00 | 0.77 0.04 1.82 | 0.07 -1.05 0.87 | -0.80 -0.07 0.53 | 1.11 -0.25 -0.43 |
| V11 | 1.11 0.37 -0.01 | -0.20 0.06 0.49 | 1.19 0.21 -0.05 | -0.60 0.09 -0.95 | -0.27 -0.46 0.53 | -0.31 -0.28 -0.35 |
| V12 | -0.39 0.25 0.78 | -0.61 0.67 1.22 | -0.13 0.36 -1.59 | -0.14 1.12 -0.62 | 0.39 0.23 -0.71 | -0.82 -0.26 0.44 |
| Ag1 | -1.33 -0.45 -1.27 | 0.15 -0.66 0.59 | -0.38 -0.13 -1.37 | 1.79 0.15 -0.77 | -0.67 -0.17 0.47 | 0.00 0.22 0.41 |
| Ag2 | -0.93 -0.21 -0.84 | 0.76 -1.08 1.05 | -1.07 -0.20 -1.31 | 1.49 0.97 -0.48 | -0.04 0.01 0.15 | 0.83 0.74 0.40 |
| Ag3 | -0.77 0.17 -0.59 | 0.48 -0.69 1.00 | -0.90 -0.43 -0.84 | 1.83 1.05 0.07 | -0.12 0.42 0.61 | 0.57 0.52 0.79 |
| Ag4 | 0.87 0.24 0.47 | -0.72 -0.31 0.24 | 0.77 0.38 -0.18 | -0.99 -0.10 -0.71 | 0.24 -0.06 -0.45 | -0.46 -0.18 -0.14 |
| Au1 | 0.68 0.63 -0.03 | 1.05 0.22 0.31 | 0.45 0.24 1.66 | 0.14 -0.40 0.76 | 0.15 0.09 -0.16 | 0.41 0.31 0.22 |
| Au2 | -0.70 -0.03 -0.68 | -0.41 0.45 0.06 | -0.21 -0.26 -0.69 | -0.22 0.41 0.12 | 0.02 0.18 -0.57 | -0.54 0.14 0.07 |
| Au3 | -1.21 -0.77 0.92 | -0.62 0.52 0.97 | -0.60 -0.51 0.62 | -0.17 0.11 0.53 | -0.39 0.01 -0.29 | -0.47 0.19 0.24 |
| Au4 | -0.85 -0.60 -0.47 | -0.26 1.00 -0.27 | 0.14 0.24 -0.62 | -0.51 0.17 0.55 | -0.21 -0.01 -0.86 | -0.80 -0.03 0.18 |
| Tl1 | -2.12 0.79 1.56 | -0.57 -1.16 1.87 | -0.18 0.67 0.27 | 0.76 1.20 -0.39 | 1.17 0.38 0.44 | 0.70 -0.90 0.74 |
| Tl2 | -2.77 1.13 0.09 | -2.17 1.02 0.68 | -1.10 -0.28 -0.70 | 2.11 -0.14 -1.43 | -1.02 1.05 -0.39 | 0.44 -1.20 0.65 |

They add this to e, in C/m²:

```
-0.228  -0.169  -0.108   0.212   0.022   0.122
 0.164  -0.227  -0.049   0.062   0.120  -0.062
-0.017   0.073  -0.206  -0.133   0.014   0.085
```

So the whole tensor is:

```
-0.307  -0.102  -0.095   0.181  -0.007   0.085
 0.094  -0.134  -0.056   0.096   0.115  -0.016
-0.050   0.086  -0.186  -0.110  -0.014   0.070
```

Its largest entry has a size of 0.31 ± 0.01 C/m². Worked out again, it changes by 0.004 with every frequency raised by 0.20%, as the tests moved the first frozen mode, with its noise added in quadrature; by 0.005 with the Born charges raised by the program's estimate of their error. In quadrature those give 0.006.

The same shifts lower the elastic constants by ΛᵀΦ⁻¹Λ/V, from a mean of 281.8 GPa for C₁₁, C₂₂ and C₃₃ with the atoms held to 120.4. At zero field, in GPa, they are:

```
 83.2   57.8   71.3   -5.1    2.3    7.2
 57.8  106.8   85.4   -0.8    6.3   11.6
 71.3   85.4  171.4  -26.7    1.9   17.8
 -5.1   -0.8  -26.7   24.7    3.5    2.1
  2.3    6.3    1.9    3.5   28.1   -2.5
  7.2   11.6   17.8    2.1   -2.5   31.0
```

The response to a stress is d = e C⁻¹, in pC/N:

```
 -5.76   -0.79    3.66   10.08   -0.98    1.54
  3.21   -4.09    1.17    5.16    3.98   -0.41
 -0.25    4.71   -5.46  -10.73    0.58    4.43
```

Over all directions, the largest longitudinal coefficient, the charge on two faces for a force across them, is 8.7 ± 0.4 pC/N, along (-0.24, -0.82, 0.52). Worked out again, it changes by 0.29 with every frequency raised by 0.20%, as the tests moved the first frozen mode, with its noise added in quadrature; by 0.22 with the Born charges raised by the program's estimate of their error. In quadrature those give 0.36. The strained cells' mesh, cutoff and step weren't tested, and aren't in these error bars. In Kelvin's form, which doubles the shear constants, the lowest eigenvalue of the elastic constants is 23.5 GPa.

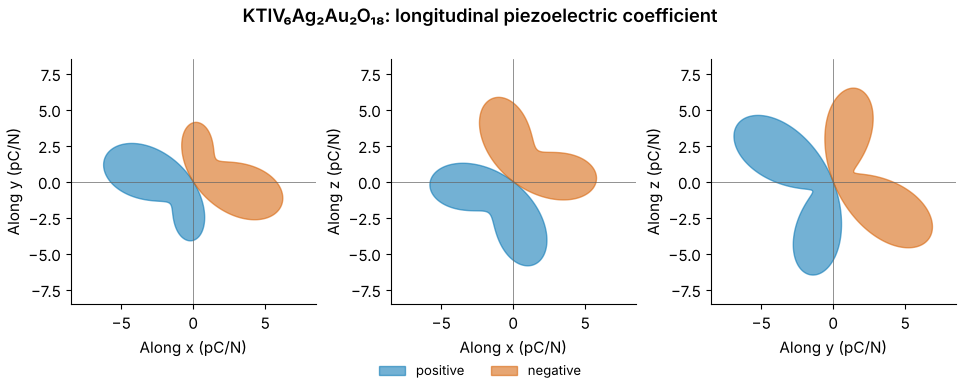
The longitudinal piezoelectric coefficient of ordering F1-3 (P1) in the three Cartesian planes. The distance from the centre is its size along that direction, and the colour its sign. A plane that looks empty has almost none.

#### Polarisation

The point group 1 is polar. A polarisation has a meaning only against a non-polar reference, and the nearest centrosymmetric arrangement that was found in this cell needs an atom to move by 2.36 Å, so none is given.

#### Second harmonics

Third-order perturbation theory in r²SCAN gives the electrons' static second-order susceptibility, half of which is the second-harmonic tensor. In pm/V, with the harmonic's polarisation as rows and the pump's pairs xx, yy, zz, yz, xz and xy as columns, it returned the susceptibility:

```
10.7885  -5.2430   1.2448  -0.7983   6.7778   9.2405
 9.2405  -1.0738   1.8153  -9.9198  -0.7983  -5.2430
 6.7778  -9.9198  12.2347   1.8153   1.2448  -0.7983
```

Halved and averaged over the symmetry, that is:

```
 5.394  -2.622   0.622  -0.399   3.389   4.620
 4.620  -0.537   0.908  -4.960  -0.399  -2.622
 3.389  -4.960   6.117   0.908   0.622  -0.399
```

The largest static second-harmonic coefficient is d₃₃ = 6.12 ± 0.14 pm/V, and the root mean square for a powder is 5.92. That error bar is the program's own estimate, and leaves out the cutoff and the relaxation's tolerance, which can matter more. These are the limits at long wavelength. The indices' dispersion, which decides whether the phases can be matched, isn't included.

### Ordering F1-2 (P1)

#### Strained cells

The point group 1 has no inversion centre, so a strain can polarise the crystal. The relaxed cell was strained in each of the six ways, in both senses, with the atoms held at their fractional places. Each cell gave its polarisation as a Berry phase, its stress and its forces, in r²SCAN+rVV10 in our DFT code, on a mesh of 4×4×4 k-points. Shears are engineering strains, and a positive stress is a tension. The phases are along the cell's three vectors, in cycles, and only their changes mean anything. For each cell our DFT code printed the axis, the mesh, and the electronic, ionic and total phases, and returned the stress in GPa, as xx, yy, zz, yz, xz and xy, and the forces in eV/Å:

```
strain xx +1%
b1 4×4×4 0.53314031 257.48272951 258.01586982
b2 4×4×4 -0.21659751 322.38173155 322.16513403
b3 4×4×4 0.18872746 269.21703165 269.40575911
stress 2.6740 1.0564 1.0229 0.0677 0.2807 0.2377
O1 -0.08570 0.02992 0.00971
O2 0.28984 0.12093 0.09599
O3 -0.07738 0.06601 0.01217
O4 -0.33915 0.10250 -0.09523
O5 0.03931 -0.01915 -0.01276
O6 0.51045 -0.05017 0.07880
O7 -0.01696 -0.03506 0.00164
O8 -0.35731 -0.14813 -0.14185
O9 0.03532 0.03519 0.00436
O10 -0.05820 -0.01640 -0.01552
O11 0.04912 -0.09784 -0.02503
O12 0.05273 -0.04712 -0.02812
O13 -0.02269 0.01431 0.04347
O14 0.41675 0.13927 0.11479
O15 -0.08845 0.07527 0.02327
O16 -0.38422 0.07313 -0.01526
O17 0.03042 -0.01212 -0.03217
O18 0.59830 -0.05972 0.07680
O19 -0.01244 -0.00998 -0.00981
O20 -0.37815 -0.13968 -0.11031
O21 0.03199 0.01670 0.01086
O22 -0.06558 -0.02431 -0.02214
O23 0.06207 -0.11298 -0.03572
O24 0.05344 -0.04073 -0.02777
O25 -0.06990 0.02455 0.02094
O26 0.32229 0.13377 0.13179
O27 -0.08971 0.08408 0.02989
O28 -0.19888 0.07101 -0.03129
O29 0.05936 -0.01031 -0.02244
O30 0.57038 -0.05962 0.10573
O31 -0.02494 -0.01055 -0.00136
O32 -0.31742 -0.13172 -0.08875
O33 0.05463 0.03749 0.00755
O34 -0.05045 -0.02292 -0.03017
O35 0.05389 -0.09028 -0.02667
O36 0.06049 -0.06658 -0.01791
K1 -0.00131 0.00123 -0.00525
K2 0.00181 -0.00315 0.00573
V1 0.28702 0.09860 0.13419
V2 -0.43269 0.08265 -0.09425
V3 -0.15408 -0.05770 -0.13253
V4 0.26838 0.00777 0.12857
V5 0.30658 0.09309 0.11956
V6 -0.51742 0.05224 -0.06845
V7 -0.35420 -0.12627 -0.14102
V8 0.32916 0.06630 0.06647
V9 0.23051 0.04741 0.09951
V10 -0.49525 0.06992 -0.09477
V11 -0.21114 -0.09352 -0.13458
V12 0.09982 -0.04268 0.07934
Ag1 -0.00212 0.01540 0.01225
Ag2 0.00524 0.00834 0.00660
Ag3 -0.00253 0.01316 0.00959
Ag4 0.01288 0.00853 0.01454
Au1 -0.00266 -0.00800 0.01330
Au2 -0.02005 -0.02808 -0.01717
Au3 -0.02218 -0.02665 -0.01885
Au4 0.00559 -0.02601 0.00886
Tl1 0.00391 0.00896 0.02487
Tl2 0.01142 0.01965 0.00599

strain xx -1%
b1 4×4×4 0.54099490 257.48272951 258.02372441
b2 4×4×4 -0.20688104 322.38173155 322.17485050
b3 4×4×4 0.19163943 269.21703165 269.40867108
stress -2.9086 -1.1493 -1.1075 -0.0801 -0.3229 -0.2667
O1 0.10113 -0.03120 -0.00482
O2 -0.31056 -0.13185 -0.11020
O3 0.07992 -0.07178 -0.01291
O4 0.37475 -0.10784 0.11204
O5 -0.04989 0.01996 0.00969
O6 -0.56160 0.05856 -0.09196
O7 0.02051 0.03890 0.00313
O8 0.38736 0.16988 0.16015
O9 -0.04000 -0.04062 -0.00855
O10 0.05833 0.01854 0.01881
O11 -0.04608 0.09931 0.02591
O12 -0.05556 0.05181 0.03024
O13 0.02986 -0.01352 -0.04348
O14 -0.44717 -0.15738 -0.12944
O15 0.09241 -0.08282 -0.02507
O16 0.42973 -0.07511 0.02277
O17 -0.04005 0.01188 0.03128
O18 -0.65687 0.06633 -0.08878
O19 0.01592 0.01360 0.01156
O20 0.40804 0.15921 0.12483
O21 -0.03703 -0.01995 -0.01314
O22 0.06611 0.02695 0.02235
O23 -0.06231 0.11821 0.03786
O24 -0.05591 0.04563 0.03134
O25 0.08334 -0.02430 -0.01996
O26 -0.34179 -0.15067 -0.14558
O27 0.09251 -0.09164 -0.03141
O28 0.22062 -0.07610 0.03901
O29 -0.07102 0.01172 0.01828
O30 -0.62654 0.06559 -0.11977
O31 0.03082 0.01372 0.00459
O32 0.33955 0.14637 0.10289
O33 -0.06183 -0.04186 -0.01102
O34 0.05231 0.02189 0.03128
O35 -0.05482 0.09642 0.02836
O36 -0.06170 0.07036 0.01770
K1 0.00061 -0.00214 0.00354
K2 -0.00284 0.00285 -0.00614
V1 -0.29890 -0.11395 -0.15129
V2 0.47098 -0.09550 0.10875
V3 0.15724 0.06189 0.14556
V4 -0.29631 -0.00238 -0.14587
V5 -0.32615 -0.10438 -0.13263
V6 0.56619 -0.06038 0.07999
V7 0.37718 0.13894 0.15438
V8 -0.36460 -0.06649 -0.07708
V9 -0.23923 -0.05556 -0.10955
V10 0.53906 -0.07366 0.11129
V11 0.21280 0.10165 0.14702
V12 -0.10700 0.04678 -0.08889
Ag1 0.00174 -0.01591 -0.01444
Ag2 -0.00865 -0.00841 -0.00793
Ag3 0.00335 -0.01467 -0.01244
Ag4 -0.01252 -0.00946 -0.01496
Au1 0.00460 0.00983 -0.01322
Au2 0.02020 0.02957 0.01719
Au3 0.01980 0.02658 0.02071
Au4 -0.00667 0.02595 -0.00962
Tl1 -0.00249 -0.00885 -0.02693
Tl2 -0.01095 -0.02054 -0.00543

strain yy +1%
b1 4×4×4 0.53981673 257.48272951 258.02254624
b2 4×4×4 -0.20738449 322.38173155 322.17434706
b3 4×4×4 0.19055017 269.21703165 269.40758181
stress 1.0561 2.9913 0.9331 0.3853 0.0272 -0.1103
O1 0.00715 0.00139 -0.00781
O2 0.03480 0.07775 -0.00098
O3 -0.11615 0.49440 0.09623
O4 0.02737 0.05739 0.02298
O5 -0.00794 -0.00240 -0.00701
O6 0.07669 0.02940 0.00942
O7 -0.00471 -0.00865 0.00993
O8 -0.10977 -0.06320 -0.08083
O9 0.01332 0.02609 -0.00570
O10 -0.14333 0.25193 0.03865
O11 0.14831 -0.48750 -0.08692
O12 0.08938 -0.46975 -0.14705
O13 -0.00756 0.01593 -0.00125
O14 0.11342 0.02295 0.04879
O15 -0.12472 0.45383 0.12563
O16 0.00873 0.06481 0.04624
O17 -0.00257 -0.02667 0.00664
O18 0.07815 0.01979 0.02041
O19 -0.00911 -0.00801 0.01158
O20 -0.12855 -0.06126 -0.07118
O21 -0.00161 0.01122 -0.01152
O22 -0.16205 0.23005 0.03588
O23 0.17626 -0.48747 -0.13135
O24 0.08253 -0.45555 -0.14773
O25 -0.01149 0.01239 -0.00021
O26 0.11424 0.01432 0.06574
O27 -0.13202 0.42990 0.14325
O28 0.04620 0.04712 0.07311
O29 -0.01135 0.00181 -0.00200
O30 0.06092 0.02524 0.02249
O31 -0.00400 -0.00975 0.00308
O32 -0.10990 -0.07214 -0.04882
O33 0.01474 0.03053 -0.00584
O34 -0.14171 0.24110 0.01592
O35 0.14234 -0.53868 -0.11062
O36 0.11606 -0.45839 -0.12222
K1 -0.00283 0.01282 -0.00348
K2 -0.00530 -0.00400 0.00235
V1 0.20697 -0.42149 -0.07778
V2 0.05284 -0.37215 -0.12478
V3 -0.16067 0.42938 0.12974
V4 -0.15124 0.47215 0.14299
V5 0.22017 -0.34826 -0.09662
V6 0.08019 -0.29652 -0.12884
V7 -0.17753 0.38089 0.12398
V8 -0.14978 0.47782 0.15566
V9 0.21416 -0.33029 -0.12596
V10 0.08146 -0.28833 -0.09938
V11 -0.23942 0.38474 0.08816
V12 -0.13585 0.48024 0.14642
Ag1 0.02324 -0.01205 0.01894
Ag2 0.01881 -0.00849 0.01731
Ag3 0.01853 -0.01542 0.02051
Ag4 0.01115 0.03558 0.01672
Au1 -0.01298 -0.00902 -0.01622
Au2 0.02500 0.03804 0.00676
Au3 0.01331 0.03098 0.00892
Au4 0.02178 0.01076 0.02777
Tl1 -0.03775 -0.04017 -0.01099
Tl2 -0.03629 -0.01714 -0.02912

strain yy -1%
b1 4×4×4 0.53432044 257.48272951 258.01704995
b2 4×4×4 -0.21616747 322.38173155 322.16556408
b3 4×4×4 0.18980675 269.21703165 269.40683840
stress -1.1497 -3.2407 -1.0220 -0.4325 -0.0288 0.1369
O1 -0.00851 -0.00121 0.01173
O2 -0.03471 -0.07717 0.00180
O3 0.13029 -0.53902 -0.10667
O4 -0.03123 -0.05971 -0.02437
O5 0.00917 0.00194 0.00541
O6 -0.08349 -0.02906 -0.01107
O7 0.00243 0.00356 -0.01137
O8 0.12338 0.06835 0.08897
O9 -0.01258 -0.02471 0.00603
O10 0.15795 -0.27567 -0.04404
O11 -0.16272 0.52330 0.09746
O12 -0.10256 0.50812 0.16599
O13 0.00791 -0.01573 0.00307
O14 -0.12212 -0.01959 -0.05168
O15 0.14093 -0.49325 -0.14024
O16 -0.01183 -0.06808 -0.05060
O17 0.00252 0.02671 -0.00768
O18 -0.08588 -0.02132 -0.02196
O19 0.00758 0.00470 -0.01575
O20 0.14120 0.06222 0.07653
O21 0.00352 -0.00862 0.01395
O22 0.17671 -0.25204 -0.04522
O23 -0.19431 0.52215 0.14510
O24 -0.09460 0.49292 0.16847
O25 0.01204 -0.01157 0.00085
O26 -0.12106 -0.00889 -0.06869
O27 0.14806 -0.46444 -0.15897
O28 -0.05866 -0.05292 -0.08256
O29 0.01307 -0.00154 -0.00023
O30 -0.06943 -0.02808 -0.02314
O31 0.00278 0.00737 -0.00469
O32 0.11562 0.07068 0.05255
O33 -0.01391 -0.02776 0.00755
O34 0.15698 -0.26829 -0.02336
O35 -0.15716 0.58154 0.12416
O36 -0.13158 0.49400 0.13684
K1 0.00226 -0.01504 0.00193
K2 0.00416 0.00457 -0.00229
V1 -0.22652 0.45340 0.08494
V2 -0.05909 0.40051 0.14018
V3 0.17250 -0.46301 -0.14517
V4 0.16451 -0.50510 -0.15753
V5 -0.24325 0.37614 0.10921
V6 -0.08472 0.31971 0.14122
V7 0.19329 -0.40981 -0.13900
V8 0.16613 -0.50732 -0.17022
V9 -0.23055 0.35379 0.14268
V10 -0.08725 0.31468 0.11331
V11 0.25700 -0.41739 -0.09865
V12 0.15706 -0.51540 -0.15980
Ag1 -0.02521 0.01312 -0.02319
Ag2 -0.02157 0.00916 -0.02087
Ag3 -0.01826 0.01647 -0.02613
Ag4 -0.01301 -0.03959 -0.01848
Au1 0.01680 0.00973 0.01887
Au2 -0.02460 -0.03955 -0.00684
Au3 -0.01325 -0.03303 -0.00848
Au4 -0.02134 -0.00828 -0.02934
Tl1 0.04031 0.04446 0.00973
Tl2 0.03874 0.01889 0.02972

strain zz +1%
b1 4×4×4 0.53832334 257.48272951 258.02105284
b2 4×4×4 -0.21129132 322.38173155 322.17044023
b3 4×4×4 0.19103854 269.21703165 269.40807019
stress 1.0186 0.9336 2.4680 -0.2086 0.0426 0.1001
O1 0.01311 0.08679 0.00826
O2 0.04254 0.08032 -0.00724
O3 -0.01670 0.03540 0.02950
O4 -0.01265 0.03150 -0.04490
O5 -0.03543 -0.05766 -0.01985
O6 0.05618 0.01335 0.02696
O7 0.04120 -0.05440 -0.02371
O8 -0.06174 -0.03651 -0.05525
O9 -0.02862 0.05632 0.03595
O10 -0.03022 0.00245 0.05561
O11 0.02862 -0.06137 -0.04891
O12 0.00506 -0.06383 -0.03491
O13 0.01098 0.08771 0.04858
O14 0.05963 0.02851 0.02063
O15 -0.02281 0.05992 0.03924
O16 -0.00669 0.03837 -0.02614
O17 -0.04271 -0.06463 -0.02699
O18 0.06107 -0.00777 0.03175
O19 0.04548 -0.03645 -0.03320
O20 -0.06679 -0.02802 -0.02783
O21 -0.05406 0.04132 0.01970
O22 -0.03814 0.01033 0.05627
O23 0.02736 -0.06077 -0.07919
O24 0.01060 -0.05210 -0.01906
O25 -0.01282 0.08300 0.02690
O26 0.06393 0.03313 0.05084
O27 -0.02416 0.07725 0.05128
O28 0.00006 -0.01166 0.00816
O29 -0.05389 -0.04074 -0.02748
O30 0.05999 -0.01273 0.03511
O31 0.04467 -0.04921 -0.01899
O32 -0.06805 -0.06052 -0.02186
O33 -0.04876 0.03751 0.04361
O34 -0.04058 -0.01712 0.03842
O35 0.03981 -0.07655 -0.05625
O36 0.01903 -0.03980 -0.02361
K1 -0.00262 -0.00276 -0.00171
K2 -0.00044 0.00100 0.00111
V1 -0.06542 0.08650 -0.03471
V2 0.09119 0.05361 0.04615
V3 0.07049 -0.03115 0.03769
V4 -0.09317 -0.04074 -0.08812
V5 -0.09077 0.05358 -0.00579
V6 0.10514 0.02169 0.04134
V7 0.10583 -0.02177 0.00753
V8 -0.13088 -0.06711 -0.02912
V9 -0.05437 0.03064 0.01033
V10 0.08814 0.02399 0.07456
V11 0.07818 -0.07020 0.04419
V12 -0.08999 -0.00122 -0.08534
Ag1 -0.00525 -0.00740 -0.02451
Ag2 -0.01327 -0.00054 -0.01743
Ag3 0.00498 -0.00249 -0.03407
Ag4 -0.00621 0.02590 0.00415
Au1 0.00586 -0.01507 0.01609
Au2 0.00867 -0.00367 -0.00178
Au3 0.02271 0.01277 0.00644
Au4 0.01358 -0.01274 0.01688
Tl1 -0.00007 0.00357 -0.00224
Tl2 -0.00682 -0.00774 -0.01305

strain zz -1%
b1 4×4×4 0.53572928 257.48272951 258.01845879
b2 4×4×4 -0.21208905 322.38173155 322.16964250
b3 4×4×4 0.18928008 269.21703165 269.40631173
stress -1.1119 -1.0214 -2.6651 0.2464 -0.0299 -0.1082
O1 -0.01596 -0.09195 -0.02441
O2 -0.04493 -0.08461 0.00641
O3 0.01850 -0.04089 -0.03052
O4 0.01557 -0.03217 0.04931
O5 0.03995 0.05910 0.03681
O6 -0.06194 -0.01304 -0.02896
O7 -0.05224 0.06093 0.02349
O8 0.07180 0.04489 0.06100
O9 0.03750 -0.06409 -0.03349
O10 0.02988 -0.00222 -0.05571
O11 -0.02894 0.06269 0.04919
O12 -0.00563 0.06715 0.03286
O13 -0.01006 -0.09155 -0.06891
O14 -0.06694 -0.03293 -0.02212
O15 0.02593 -0.06765 -0.04165
O16 0.01006 -0.03855 0.02896
O17 0.04586 0.06666 0.04603
O18 -0.06778 0.00927 -0.03278
O19 -0.05643 0.04270 0.03228
O20 0.07736 0.03411 0.03021
O21 0.06560 -0.04747 -0.01666
O22 0.03732 -0.01092 -0.06011
O23 -0.02918 0.06530 0.08300
O24 -0.01123 0.05529 0.01776
O25 0.01377 -0.08853 -0.04673
O26 -0.06907 -0.03829 -0.05410
O27 0.02657 -0.08517 -0.05436
O28 -0.00303 0.01417 -0.00910
O29 0.06106 0.04237 0.04353
O30 -0.06612 0.01428 -0.03521
O31 -0.05391 0.05605 0.01684
O32 0.07318 0.06549 0.02422
O33 0.05939 -0.04267 -0.04057
O34 0.04225 0.01480 -0.04137
O35 -0.04264 0.08131 0.05721
O36 -0.02005 0.04195 0.02067
K1 0.00180 0.00198 0.00005
K2 -0.00028 -0.00123 -0.00131
V1 0.07084 -0.09870 0.03628
V2 -0.09720 -0.05642 -0.06384
V3 -0.07857 0.03585 -0.04091
V4 0.09435 0.04462 0.10800
V5 0.09369 -0.05940 0.00673
V6 -0.10894 -0.02054 -0.05890
V7 -0.11377 0.02719 -0.01071
V8 0.13787 0.07125 0.04599
V9 0.06060 -0.03553 -0.01024
V10 -0.09269 -0.01759 -0.09091
V11 -0.08721 0.07725 -0.05030
V12 0.09808 -0.00179 0.10727
Ag1 0.00534 0.00786 0.02888
Ag2 0.01265 0.00041 0.02087
Ag3 -0.00395 0.00201 0.03771
Ag4 0.00652 -0.02774 -0.00382
Au1 -0.00406 0.01668 -0.01705
Au2 -0.00882 0.00502 0.00122
Au3 -0.02513 -0.01453 -0.00577
Au4 -0.01445 0.01211 -0.01826
Tl1 -0.00004 -0.00350 0.00253
Tl2 0.00789 0.00889 0.01345

strain yz +2%
b1 4×4×4 0.53717574 257.48272951 258.01990525
b2 4×4×4 -0.20608407 322.38173155 322.17564747
b3 4×4×4 0.19485154 269.21703165 269.41188319
stress 0.1054 0.7447 -0.5077 1.6654 0.1831 -0.0288
O1 -0.05375 -0.08003 0.01128
O2 0.13491 -0.03665 0.11618
O3 -0.07166 0.19741 0.10827
O4 0.02394 0.08185 -0.00839
O5 0.04805 0.03484 0.03402
O6 0.00772 0.00854 0.03686
O7 -0.03211 0.07339 -0.03726
O8 -0.16022 -0.14098 -0.06173
O9 0.02734 -0.05104 0.05793
O10 -0.11710 0.10856 0.11973
O11 0.07178 -0.20646 -0.15034
O12 0.04631 -0.32063 -0.17639
O13 -0.03489 -0.08138 -0.04121
O14 0.15014 0.08796 0.03405
O15 -0.08504 0.25534 0.16032
O16 0.02439 0.08923 0.02346
O17 0.04810 0.06911 0.00671
O18 0.02792 0.02637 0.00687
O19 -0.03838 0.07484 -0.00153
O20 -0.16061 -0.13011 -0.04868
O21 0.03871 -0.04972 0.01533
O22 -0.12703 0.10327 0.12738
O23 0.09397 -0.25194 -0.19050
O24 0.05009 -0.30676 -0.17923
O25 -0.03502 -0.07665 0.00275
O26 0.18028 0.09799 0.05321
O27 -0.10999 0.31382 0.20170
O28 -0.01743 0.13627 -0.06820
O29 0.05278 0.04111 0.03060
O30 0.04392 0.01622 0.00168
O31 -0.02853 0.05041 -0.00968
O32 -0.13145 -0.07085 -0.06900
O33 0.07043 -0.05197 0.02881
O34 -0.13395 0.07217 0.10191
O35 0.11163 -0.28454 -0.19141
O36 0.05606 -0.25560 -0.13252
K1 -0.01181 -0.00501 -0.00751
K2 -0.00504 -0.00176 0.00608
V1 0.31289 -0.20935 0.08726
V2 -0.02327 -0.30174 -0.09682
V3 -0.26426 0.34555 0.00305
V4 0.07107 0.35721 0.14030
V5 0.37654 -0.25686 0.01566
V6 -0.08165 -0.29808 -0.12680
V7 -0.37144 0.27260 0.02552
V8 0.07224 0.37663 0.13511
V9 0.34548 -0.35485 -0.07654
V10 -0.08642 -0.22836 -0.15109
V11 -0.36294 0.20120 -0.10525
V12 -0.01377 0.38447 0.26552
Ag1 0.04103 0.04509 -0.00783
Ag2 0.03364 0.03785 0.00654
Ag3 0.03865 0.03833 -0.00015
Ag4 0.01466 0.03130 0.01840
Au1 -0.02969 -0.02372 -0.03586
Au2 -0.01000 0.01372 0.00141
Au3 -0.00400 0.01495 0.00634
Au4 0.00640 0.04229 0.00461
Tl1 -0.01536 0.00128 0.00358
Tl2 -0.00425 -0.02618 -0.02447

strain yz -2%
b1 4×4×4 0.53656595 257.48272951 258.01929546
b2 4×4×4 -0.21738575 322.38173155 322.16434580
b3 4×4×4 0.18520081 269.21703165 269.40223246
stress -0.1899 -0.8888 0.4012 -1.6652 -0.1747 0.0219
O1 0.04955 0.07127 -0.00506
O2 -0.12995 0.02359 -0.10582
O3 0.07772 -0.21017 -0.10442
O4 -0.02580 -0.08745 0.01082
O5 -0.04185 -0.02992 -0.03485
O6 -0.01171 -0.01169 -0.03703
O7 0.02619 -0.06525 0.02360
O8 0.17661 0.14997 0.06500
O9 -0.02345 0.03885 -0.04575
O10 0.12456 -0.11547 -0.12172
O11 -0.07368 0.21705 0.15126
O12 -0.05205 0.34433 0.17924
O13 0.03237 0.06872 0.04732
O14 -0.16105 -0.08976 -0.03287
O15 0.09492 -0.27812 -0.16149
O16 -0.02876 -0.09625 -0.02448
O17 -0.04403 -0.06246 -0.00947
O18 -0.03516 -0.02779 -0.00955
O19 0.03224 -0.06398 -0.01381
O20 0.17608 0.13582 0.04987
O21 -0.03216 0.03772 -0.00050
O22 0.13561 -0.11451 -0.13325
O23 -0.10004 0.26983 0.19415
O24 -0.05626 0.33040 0.18175
O25 0.03285 0.06730 0.00259
O26 -0.19220 -0.10078 -0.05397
O27 0.12070 -0.34175 -0.20671
O28 0.00112 -0.13107 0.05650
O29 -0.04654 -0.03621 -0.03171
O30 -0.05223 -0.01702 -0.00208
O31 0.02345 -0.04097 -0.00185
O32 0.13847 0.07922 0.06723
O33 -0.06485 0.04122 -0.01507
O34 0.14674 -0.07882 -0.10357
O35 -0.11778 0.30592 0.19226
O36 -0.06021 0.26977 0.13078
K1 0.01038 0.00405 0.00457
K2 0.00397 0.00213 -0.00643
V1 -0.32192 0.20128 -0.08586
V2 0.01578 0.30325 0.10425
V3 0.26602 -0.35050 -0.01216
V4 -0.06521 -0.34813 -0.15078
V5 -0.38923 0.25944 -0.01245
V6 0.07524 0.30048 0.13051
V7 0.37737 -0.27686 -0.03113
V8 -0.06141 -0.36916 -0.14169
V9 -0.35552 0.35952 0.08396
V10 0.08194 0.23266 0.15536
V11 0.37065 -0.19695 0.10273
V12 0.03023 -0.38944 -0.26651
Ag1 -0.04342 -0.04657 0.00752
Ag2 -0.03750 -0.03994 -0.00769
Ag3 -0.04080 -0.04128 -0.00189
Ag4 -0.01705 -0.03735 -0.01852
Au1 0.03409 0.03133 0.03428
Au2 0.01085 -0.01368 -0.00108
Au3 0.00222 -0.01812 -0.00606
Au4 -0.00606 -0.04355 -0.00336
Tl1 0.01488 -0.00105 -0.00256
Tl2 0.00507 0.02685 0.02765

strain xz +2%
b1 4×4×4 0.53054426 257.48272951 258.01327377
b2 4×4×4 -0.21688553 322.38173155 322.16484601
b3 4×4×4 0.18544659 269.21703165 269.40247824
stress 0.5351 0.0128 0.0174 0.1804 1.5657 0.1673
O1 -0.05011 -0.01025 -0.08206
O2 0.22128 0.14997 0.17983
O3 0.01083 -0.02610 -0.05331
O4 -0.18868 0.11098 -0.11193
O5 0.04244 -0.00055 0.07693
O6 0.25461 -0.03150 0.13625
O7 -0.02498 0.03685 -0.00445
O8 -0.20174 -0.10628 -0.19513
O9 0.04469 -0.02086 0.05387
O10 -0.00245 -0.12798 -0.02783
O11 -0.05642 0.07038 0.03732
O12 -0.05636 0.05465 0.07800
O13 0.00479 0.00271 -0.12445
O14 0.23963 0.11664 0.16117
O15 0.03155 -0.07159 -0.07212
O16 -0.10089 0.11121 -0.04562
O17 0.01487 -0.01042 0.09119
O18 0.21985 -0.03330 0.12581
O19 -0.01899 0.03062 -0.00279
O20 -0.22949 -0.11987 -0.18879
O21 0.03803 -0.03024 0.02156
O22 -0.00879 -0.13133 -0.03147
O23 -0.08839 0.10737 0.05178
O24 -0.04880 0.05082 0.09151
O25 -0.02920 -0.00246 -0.13080
O26 0.20805 0.14228 0.22500
O27 0.03700 -0.10858 -0.08802
O28 -0.10444 0.08753 -0.07859
O29 0.04579 -0.01482 0.06327
O30 0.21211 -0.03616 0.13090
O31 -0.01918 0.04131 -0.02333
O32 -0.23998 -0.14528 -0.20594
O33 0.07589 0.00974 0.00924
O34 -0.03020 -0.15693 -0.04317
O35 -0.05215 0.08838 0.05025
O36 -0.03870 0.04492 0.09399
K1 -0.00672 -0.01259 -0.00992
K2 0.01335 -0.00913 -0.00191
V1 0.29863 0.10678 0.08496
V2 -0.34138 0.07813 -0.06500
V3 -0.30851 -0.22653 -0.15140
V4 0.33665 -0.06449 0.05768
V5 0.32175 0.23206 0.06622
V6 -0.32895 0.08744 -0.05217
V7 -0.35258 -0.26448 -0.05134
V8 0.29889 -0.09336 -0.03856
V9 0.28245 0.27407 0.14500
V10 -0.31913 0.08597 -0.06713
V11 -0.28860 -0.25096 -0.11068
V12 0.25214 -0.10823 0.09438
Ag1 0.01052 0.04080 -0.02081
Ag2 0.00683 0.04431 -0.02900
Ag3 0.01720 0.06011 0.00401
Ag4 0.01115 0.03080 0.00395
Au1 0.01560 -0.03866 0.00673
Au2 -0.03493 -0.02565 -0.01898
Au3 -0.02911 -0.02490 -0.01271
Au4 -0.01894 -0.03848 -0.00735
Tl1 0.04533 0.01722 0.01129
Tl2 0.00682 0.02784 -0.00532

strain xz -2%
b1 4×4×4 0.54342022 257.48272951 258.02614972
b2 4×4×4 -0.20650410 322.38173155 322.17522745
b3 4×4×4 0.19484620 269.21703165 269.41187785
stress -0.6703 -0.0995 -0.1287 -0.1771 -1.6004 -0.1906
O1 0.04882 0.00641 0.09280
O2 -0.24273 -0.17024 -0.18378
O3 -0.00845 0.02178 0.05177
O4 0.21259 -0.11763 0.11957
O5 -0.03642 0.00390 -0.08929
O6 -0.27070 0.03127 -0.13539
O7 0.01488 -0.03349 0.02203
O8 0.23113 0.12650 0.20522
O9 -0.03871 0.01679 -0.07305
O10 0.00207 0.13145 0.02951
O11 0.05849 -0.06848 -0.03462
O12 0.05353 -0.04674 -0.07441
O13 -0.00570 -0.00363 0.12834
O14 -0.26031 -0.13136 -0.16405
O15 -0.02768 0.06245 0.06931
O16 0.10922 -0.11592 0.04631
O17 -0.01064 0.01136 -0.09945
O18 -0.23371 0.03445 -0.12593
O19 0.00793 -0.02855 0.01748
O20 0.25420 0.13663 0.19389
O21 -0.03026 0.02786 -0.03631
O22 0.00734 0.13475 0.03077
O23 0.08801 -0.10238 -0.04886
O24 0.04639 -0.04337 -0.08779
O25 0.02983 -0.00071 0.13877
O26 -0.23381 -0.16263 -0.23331
O27 -0.03476 0.09787 0.08502
O28 0.11440 -0.08559 0.07864
O29 -0.04026 0.01827 -0.07549
O30 -0.23203 0.03849 -0.13108
O31 0.01116 -0.04091 0.03927
O32 0.26238 0.16158 0.21224
O33 -0.06902 -0.01334 -0.02555
O34 0.03207 0.16158 0.04510
O35 0.05195 -0.08161 -0.04637
O36 0.03550 -0.03929 -0.09362
K1 0.00613 0.01152 0.00897
K2 -0.01564 0.00998 0.00138
V1 -0.30629 -0.12139 -0.10319
V2 0.33662 -0.08567 0.06391
V3 0.31607 0.23288 0.16512
V4 -0.34876 0.07295 -0.05879
V5 -0.33207 -0.23734 -0.07598
V6 0.32665 -0.08875 0.04894
V7 0.35992 0.27132 0.05726
V8 -0.29452 0.09516 0.04521
V9 -0.29008 -0.27948 -0.15441
V10 0.31945 -0.08548 0.07034
V11 0.29419 0.26276 0.12624
V12 -0.24944 0.11363 -0.09333
Ag1 -0.00626 -0.04446 0.02011
Ag2 -0.00331 -0.04893 0.02935
Ag3 -0.01423 -0.06536 -0.00543
Ag4 -0.01081 -0.03470 -0.00511
Au1 -0.01212 0.04292 -0.00850
Au2 0.03586 0.02759 0.01718
Au3 0.02503 0.02233 0.01100
Au4 0.01583 0.03805 0.00285
Tl1 -0.04434 -0.01804 -0.01486
Tl2 -0.00460 -0.02904 0.00405

strain xy +2%
b1 4×4×4 0.53238176 257.48272951 258.01511127
b2 4×4×4 -0.21365791 322.38173155 322.16807363
b3 4×4×4 0.18856169 269.21703165 269.40559334
stress 0.4499 -0.3109 0.1726 -0.0465 0.1700 1.6923
O1 0.01151 0.00784 0.02584
O2 0.12519 0.04895 0.12340
O3 0.12117 -0.28181 -0.06246
O4 0.11278 0.11344 0.09573
O5 0.00128 -0.02193 -0.01873
O6 -0.08439 0.07126 -0.00732
O7 -0.00234 -0.00795 0.02803
O8 -0.22389 -0.22949 -0.11911
O9 -0.00458 0.03419 -0.03243
O10 0.01272 -0.31743 -0.14169
O11 -0.21242 0.33174 0.08021
O12 -0.14273 0.26225 0.05579
O13 -0.01983 -0.00002 0.03970
O14 0.23539 0.22222 0.11173
O15 0.14807 -0.29769 -0.08909
O16 0.08441 0.10516 0.10632
O17 0.01322 -0.00014 -0.04186
O18 -0.05700 0.09134 -0.02002
O19 0.04670 -0.01705 0.01740
O20 -0.23719 -0.24830 -0.11874
O21 -0.03477 0.03058 -0.02171
O22 0.00414 -0.32549 -0.15156
O23 -0.22720 0.35164 0.11052
O24 -0.12105 0.26415 0.06429
O25 -0.01062 0.01700 0.02840
O26 0.18111 0.22411 0.12690
O27 0.13868 -0.28098 -0.10575
O28 0.06402 0.16160 0.02793
O29 0.01785 -0.00587 -0.04146
O30 -0.05196 0.09398 -0.02726
O31 0.05293 -0.02242 0.02796
O32 -0.15420 -0.18388 -0.09961
O33 0.00226 0.05244 -0.00291
O34 0.02499 -0.30191 -0.16340
O35 -0.19964 0.33509 0.11461
O36 -0.15758 0.32034 0.05252
K1 -0.00253 -0.00741 -0.00409
K2 0.00433 -0.00963 -0.01411
V1 0.10643 0.46964 0.18105
V2 0.08563 0.19774 0.10067
V3 0.05420 -0.33726 -0.18032
V4 0.10216 -0.41346 -0.07669
V5 0.13071 0.49626 0.25374
V6 0.00970 0.19998 0.10520
V7 -0.15811 -0.45772 -0.25312
V8 0.19433 -0.38278 -0.12170
V9 0.02242 0.39157 0.23744
V10 0.03650 0.20975 0.09747
V11 -0.04413 -0.52253 -0.24020
V12 0.04684 -0.44178 -0.15255
Ag1 -0.00103 0.03464 0.02820
Ag2 -0.00930 0.02301 0.03526
Ag3 -0.00062 0.01944 0.04520
Ag4 -0.01190 0.06157 0.02044
Au1 -0.00236 -0.03581 -0.02854
Au2 -0.02887 -0.02905 -0.01840
Au3 -0.04339 -0.05056 -0.03039
Au4 -0.00392 -0.00371 0.00379
Tl1 0.02115 -0.00531 0.01504
Tl2 0.03464 -0.00360 0.02441

strain xy -2%
b1 4×4×4 0.54180860 257.48272951 258.02453811
b2 4×4×4 -0.21004172 322.38173155 322.17168982
b3 4×4×4 0.19157159 269.21703165 269.40860324
stress -0.5584 0.1812 -0.2442 0.0041 -0.1878 -1.7107
O1 -0.00929 -0.01022 -0.02198
O2 -0.13369 -0.05456 -0.12469
O3 -0.11755 0.26546 0.05861
O4 -0.12326 -0.13879 -0.10497
O5 -0.00228 0.02364 0.01672
O6 0.07846 -0.06947 0.00683
O7 0.00949 0.00899 -0.02826
O8 0.25392 0.24121 0.13414
O9 -0.00473 -0.03864 0.03061
O10 0.00031 0.33097 0.15032
O11 0.20987 -0.31158 -0.07375
O12 0.14068 -0.24721 -0.04897
O13 0.02252 0.00112 -0.03941
O14 -0.26369 -0.22982 -0.12248
O15 -0.14194 0.27792 0.08226
O16 -0.09187 -0.12627 -0.11830
O17 -0.01643 -0.00030 0.04141
O18 0.05200 -0.08921 0.01940
O19 -0.03952 0.01833 -0.02049
O20 0.26981 0.25970 0.13269
O21 0.02791 -0.03219 0.02136
O22 0.01285 0.33734 0.15632
O23 0.22011 -0.32863 -0.09984
O24 0.11935 -0.24628 -0.05644
O25 0.01427 -0.01869 -0.02896
O26 -0.20588 -0.23283 -0.13885
O27 -0.13192 0.26431 0.09884
O28 -0.07483 -0.17611 -0.04312
O29 -0.02097 0.00704 0.04011
O30 0.04552 -0.09329 0.02750
O31 -0.04603 0.02282 -0.02757
O32 0.17518 0.18994 0.11002
O33 -0.01215 -0.05485 0.00073
O34 -0.01012 0.30622 0.17000
O35 0.19783 -0.31189 -0.10675
O36 0.15241 -0.29976 -0.04711
K1 0.00139 0.00604 0.00223
K2 -0.00325 0.00952 0.01316
V1 -0.12477 -0.46570 -0.19485
V2 -0.08902 -0.19575 -0.09619
V3 -0.05327 0.32948 0.18484
V4 -0.09223 0.40416 0.06918
V5 -0.15727 -0.49128 -0.26350
V6 -0.01340 -0.19571 -0.10180
V7 0.17423 0.45438 0.26262
V8 -0.18189 0.36958 0.11255
V9 -0.03859 -0.38682 -0.24130
V10 -0.04125 -0.20141 -0.09146
V11 0.05970 0.51537 0.25111
V12 -0.03244 0.42818 0.14939
Ag1 -0.00216 -0.03962 -0.03016
Ag2 0.00449 -0.02722 -0.03627
Ag3 0.00004 -0.02417 -0.04803
Ag4 0.00949 -0.06856 -0.02392
Au1 0.00679 0.04512 0.03081
Au2 0.02907 0.03010 0.01845
Au3 0.04226 0.05050 0.03221
Au4 0.00049 -0.00028 -0.00531
Tl1 -0.02096 0.00750 -0.01652
Tl2 -0.03383 0.00219 -0.02316
```

A change of one cycle is a polarisation of one electron's charge times that vector over the volume. For the strain xx the phases change by -0.00785, -0.00972, -0.00291 over 2%. Multiplying by the unstrained vectors, dividing by 807.62 Å³ and by the strain, and taking 1 e/Å² as 16.022 C/m² gives -0.056, -0.084, -0.028 C/m² along x, y and z. Here and below a 3×6 matrix has the polarisation along x, y and z as rows and the strains xx, yy, zz, yz, xz and xy as columns. With the atoms held, and averaged over the symmetry, the piezoelectric tensor e in C/m² is:

```
-0.056   0.042   0.017  -0.012  -0.041  -0.036
-0.084   0.083   0.001   0.037  -0.033  -0.012
-0.028   0.007   0.017   0.046  -0.045  -0.014
```

Real atoms don't stay put. The strain's forces on them, Λ, shift them by Φ⁻¹Λ, where Φ is the force constants, and the Born charges turn those shifts into a polarisation. The shifts, in Å for a strain of 1, are the following for one atom of each site, along x, y and z:

| Site | xx | yy | zz | yz | xz | xy |
| --- | --- | --- | --- | --- | --- | --- |
| O1 | -0.18 0.18 0.30 | 0.44 0.28 0.87 | 0.71 0.43 -1.32 | -0.07 0.10 -0.79 | 0.08 -0.15 -0.63 | 0.02 -0.46 0.30 |
| O2 | 2.37 1.56 -0.26 | 0.02 2.86 -0.11 | 1.09 2.03 -0.46 | -0.29 -0.37 -0.25 | -0.17 1.05 0.89 | 0.17 0.09 -0.18 |
| O3 | -3.16 -1.89 0.02 | -0.71 0.17 -1.81 | -1.63 -1.17 1.25 | -0.22 -1.12 1.55 | -0.03 -0.11 -1.16 | 1.08 -0.40 0.06 |
| O4 | -1.96 0.75 0.25 | -0.59 1.47 1.29 | 0.31 0.77 -2.91 | -0.25 1.16 -0.85 | -0.20 0.60 -1.47 | -0.67 0.49 0.89 |
| O5 | 0.86 -0.51 -0.62 | 0.45 -0.84 -1.04 | 0.12 -1.42 0.74 | -0.17 -0.55 0.62 | 0.21 -0.24 0.72 | 0.56 -0.46 -0.64 |
| O6 | 2.60 1.91 -0.67 | 1.70 1.11 0.06 | 1.12 1.48 2.40 | -0.06 -0.71 1.21 | 0.27 0.37 1.50 | 0.74 0.89 0.13 |
| O7 | -0.46 -0.16 -0.08 | -0.12 -0.04 -1.11 | -0.40 -0.23 0.12 | 0.12 -0.56 0.47 | 0.05 0.12 -0.06 | 0.37 -0.22 -0.06 |
| O8 | -1.28 -3.20 -0.01 | 0.27 -2.16 -1.30 | -0.54 -0.83 -1.09 | 0.41 -1.62 0.16 | 0.74 -0.79 -1.54 | 0.20 -1.04 0.27 |
| O9 | 0.99 0.27 0.24 | 0.37 0.77 1.06 | 0.38 0.81 -0.06 | 0.02 0.15 -0.41 | 0.34 -0.34 0.28 | 0.02 -0.42 -0.15 |
| O10 | -1.51 -0.51 -0.69 | -0.65 -0.20 -1.34 | -1.16 -1.10 2.80 | -0.38 -0.87 2.10 | -0.63 -0.71 0.40 | 0.41 -0.48 -1.06 |
| O11 | 0.16 0.66 0.37 | -1.19 -0.60 1.23 | 0.28 0.47 -1.70 | -0.42 1.05 -1.71 | -0.25 0.24 -0.04 | -1.78 -0.30 0.16 |
| O12 | 1.91 0.44 -0.02 | 0.14 -0.72 1.51 | 1.13 0.60 -0.60 | -0.90 -0.08 -1.86 | -0.18 -0.17 0.90 | -1.07 -0.07 -0.55 |
| O13 | 1.35 -0.13 1.15 | -0.33 -0.40 0.59 | 0.05 0.93 -0.57 | 0.26 0.35 -0.55 | 1.31 0.09 -0.39 | -0.70 0.14 0.39 |
| O14 | 1.45 1.49 0.05 | 0.68 -0.56 0.12 | 1.02 0.65 0.62 | -0.53 -0.11 -0.45 | -0.71 0.33 1.12 | 0.06 0.65 -0.24 |
| O15 | -2.17 -0.20 0.49 | 0.59 2.01 -1.39 | -1.25 0.31 1.44 | 0.38 -0.45 2.82 | 0.21 0.24 -1.10 | 1.42 -0.27 0.25 |
| O16 | -1.42 0.52 0.09 | -0.35 0.33 1.98 | -0.04 0.78 -2.11 | 0.04 1.27 -0.61 | 0.36 1.11 -1.99 | -0.96 0.23 1.52 |
| O17 | 0.65 -0.14 -0.44 | 1.51 -0.36 -0.71 | 0.66 -0.70 1.20 | 0.32 -0.48 0.93 | -0.50 -0.12 0.64 | 0.94 -0.57 -0.43 |
| O18 | 2.68 1.01 -0.18 | 1.23 1.20 -1.32 | 1.07 0.48 1.63 | -0.12 -0.42 0.23 | -0.47 -0.34 2.03 | 0.78 1.56 -0.57 |
| O19 | -0.48 0.45 0.18 | 0.33 -0.06 -0.53 | -0.47 -0.37 0.62 | 0.07 0.12 0.89 | -0.05 0.45 -0.19 | 0.44 -0.05 0.00 |
| O20 | -1.41 -0.73 0.27 | -0.48 0.70 -0.67 | -1.88 1.02 0.20 | 0.49 -0.24 0.58 | 0.71 -0.28 -1.37 | 0.20 -0.59 0.39 |
| O21 | 1.01 0.11 0.33 | -0.26 0.17 0.14 | -0.42 0.57 -0.46 | 0.09 -0.14 -0.58 | 0.11 -0.32 0.41 | -0.22 -0.12 -0.21 |
| O22 | -1.08 -0.73 -1.15 | -0.80 1.01 -1.77 | -0.55 -0.91 2.62 | -0.49 -0.85 1.84 | -0.77 -0.49 0.35 | -0.24 -0.62 -0.87 |
| O23 | 0.42 -0.32 0.47 | -0.61 -1.95 1.40 | -0.29 -0.42 -3.65 | -0.41 0.61 -2.17 | -0.10 0.26 -0.24 | -1.81 0.17 -0.29 |
| O24 | 2.00 0.45 -0.03 | -0.98 -2.08 0.49 | 1.29 0.32 -0.26 | -0.93 -0.05 -2.14 | -0.30 -0.35 1.04 | -1.11 0.31 -0.39 |
| O25 | -0.49 -0.62 0.50 | -0.17 -0.25 0.96 | -0.14 0.85 -0.82 | -0.24 0.26 -0.48 | 0.23 -0.28 -0.70 | -0.09 -0.49 0.35 |
| O26 | 2.70 0.44 -0.30 | 0.87 -1.01 0.54 | 1.15 -0.41 1.04 | -0.05 -0.31 -0.54 | -0.22 0.18 1.29 | 0.11 0.32 -0.17 |
| O27 | -2.04 -0.33 -1.21 | -0.26 1.23 -1.81 | -1.08 -0.30 0.68 | 0.64 -0.24 2.08 | -0.11 0.19 -1.58 | 1.34 -0.11 0.01 |
| O28 | -1.48 -0.68 1.74 | -0.53 0.78 1.26 | 0.06 -0.42 -1.28 | -0.18 1.10 -0.61 | 0.24 -0.18 -0.98 | -0.84 1.06 0.47 |
| O29 | 1.06 -0.06 -0.52 | 0.36 0.07 -0.95 | -0.65 -0.54 1.09 | 0.23 -0.36 0.68 | -0.26 -0.06 0.59 | 0.78 -0.13 -0.50 |
| O30 | 2.66 1.39 -0.32 | 0.97 1.04 -0.68 | 0.38 -0.34 2.36 | -0.10 -0.15 0.10 | -0.29 -0.26 2.18 | 0.91 1.43 -0.74 |
| O31 | 0.09 -1.10 -0.25 | 0.16 -1.07 -1.07 | 0.03 -1.62 0.08 | 0.01 -0.44 0.66 | 0.07 0.25 -0.28 | 0.55 -0.18 -0.05 |
| O32 | -1.34 -1.66 0.10 | -0.13 -0.96 -0.25 | -0.91 -0.67 0.03 | 0.25 -0.10 0.53 | 0.52 -0.73 -1.61 | 0.18 -0.24 0.04 |
| O33 | 1.12 0.40 0.20 | 0.08 -0.39 0.56 | -0.01 0.39 0.05 | 0.07 0.34 -0.42 | 0.48 -0.12 0.07 | -0.38 -0.01 -0.04 |
| O34 | -0.96 -0.17 -1.58 | -0.85 1.06 -2.17 | -0.73 -0.96 1.49 | -0.68 -0.57 1.35 | -0.68 -0.43 0.43 | 0.17 -0.39 -1.31 |
| O35 | 0.85 -0.66 0.87 | -1.33 -2.15 0.98 | 0.94 0.10 -1.55 | -0.21 0.81 -1.76 | 0.25 0.05 0.11 | -2.59 -0.31 0.61 |
| O36 | 1.24 0.16 0.22 | -1.28 -1.74 -0.12 | 0.49 0.39 -0.65 | -1.22 -0.08 -2.21 | 0.13 -0.35 1.23 | -1.20 -0.14 -0.15 |
| K1 | 0.48 0.71 -0.29 | 0.32 1.45 0.00 | 0.20 0.29 -0.33 | -0.34 0.31 0.00 | -0.04 -0.08 -0.42 | 0.12 0.48 0.15 |
| K2 | 0.42 0.54 0.94 | 0.19 -0.43 0.01 | 0.65 -0.24 -0.01 | -0.21 0.46 0.37 | 0.34 0.12 -0.08 | 0.10 0.30 0.07 |
| V1 | -0.73 -1.21 -0.16 | 0.25 -1.04 -1.33 | -0.89 -0.68 -0.13 | 0.36 -0.99 0.79 | 0.44 -0.01 -0.60 | 0.53 -0.14 0.10 |
| V2 | 0.75 -0.01 -0.58 | 1.61 -1.42 -1.23 | 0.94 -0.41 1.78 | 0.08 -0.94 0.88 | -0.14 -0.55 0.69 | 0.86 -0.03 -0.42 |
| V3 | 1.28 0.31 0.08 | -0.42 0.78 0.82 | 0.92 0.46 0.08 | -0.57 0.22 -0.87 | -0.46 -0.28 0.51 | -0.11 -0.25 -0.34 |
| V4 | -0.57 0.55 0.68 | -0.79 1.09 1.24 | -0.17 0.46 -1.80 | -0.31 1.20 -0.56 | 0.01 0.36 -0.54 | -0.55 -0.38 0.39 |
| V5 | -0.68 0.23 0.32 | 0.11 0.34 -0.90 | -1.72 0.25 0.35 | 0.64 -0.24 1.17 | 0.62 0.37 -0.42 | 0.65 -0.02 0.25 |
| V6 | 1.01 -0.37 -0.71 | 1.06 -0.30 -1.27 | 0.86 -0.35 1.85 | -0.23 -0.87 0.61 | -0.56 -0.40 0.64 | 0.69 0.09 -0.50 |
| V7 | 0.59 0.05 -0.13 | 0.02 -0.39 0.41 | 1.19 0.26 0.19 | -0.80 0.05 -0.93 | -0.71 -0.45 0.44 | -0.32 0.07 -0.30 |
| V8 | 0.03 -0.21 0.62 | -0.23 -0.23 0.93 | -0.04 -0.64 -2.27 | 0.15 0.81 -0.73 | 0.43 0.45 -0.63 | -0.65 -0.16 0.41 |
| V9 | -0.68 -0.51 -0.01 | 0.27 -0.12 -0.94 | -0.98 -0.45 0.46 | 0.55 -0.37 1.00 | 0.48 0.29 -0.65 | 0.55 0.05 0.12 |
| V10 | 0.90 0.10 -0.64 | 1.03 -0.44 -1.24 | 0.40 -0.69 1.69 | -0.23 -0.77 0.47 | -0.27 -0.29 0.75 | 0.79 0.06 -0.58 |
| V11 | 1.20 0.27 0.09 | -0.32 -0.22 0.68 | 0.90 0.33 0.38 | -0.68 0.17 -0.93 | -0.06 -0.37 0.43 | -0.30 -0.30 -0.20 |
| V12 | 0.06 -0.53 0.67 | -0.71 -0.33 0.79 | 0.02 0.06 -1.73 | -0.17 0.87 -0.56 | 0.60 0.23 -0.41 | -1.03 -0.22 0.37 |
| Ag1 | -1.13 -0.39 -0.95 | 0.72 -1.06 1.86 | -1.06 -0.26 -1.36 | 1.24 0.90 -0.27 | -0.15 -0.04 0.32 | 0.44 0.66 0.25 |
| Ag2 | -0.12 0.01 -0.64 | 0.44 -0.14 1.13 | -0.31 0.03 -0.31 | 1.25 1.06 0.10 | -0.19 0.11 0.28 | -0.05 0.62 0.57 |
| Ag3 | -2.55 -0.57 -1.36 | 0.13 -1.43 0.35 | -0.54 -0.29 -1.35 | 2.18 0.31 -0.81 | -0.34 -0.08 0.40 | 0.71 0.07 0.59 |
| Ag4 | 0.14 1.26 0.98 | 1.70 1.92 0.96 | 0.23 0.80 1.21 | 0.57 -0.26 0.68 | 0.58 0.40 0.13 | 0.51 0.87 0.49 |
| Au1 | 0.45 0.47 0.87 | -0.43 1.65 0.53 | 0.43 0.69 -0.61 | -0.48 0.04 -0.62 | 0.16 0.32 -0.03 | -0.30 0.51 0.01 |
| Au2 | -0.91 -0.29 -0.64 | -0.31 1.07 -0.19 | -0.07 -0.01 -0.48 | -0.38 0.14 0.37 | -0.43 0.02 -0.57 | -0.63 0.03 -0.02 |
| Au3 | -0.71 0.04 -0.96 | -0.45 0.45 0.23 | -0.09 0.07 -0.79 | -0.24 0.44 0.20 | -0.04 0.32 -0.84 | -0.62 -0.18 0.41 |
| Au4 | -1.00 -0.85 0.85 | -0.55 0.02 0.56 | -0.44 -0.83 0.92 | -0.20 0.16 0.57 | -0.19 -0.47 -0.25 | -0.45 0.45 -0.29 |
| Tl1 | -2.55 0.49 1.45 | -0.77 -1.47 1.60 | -0.58 0.36 0.27 | 0.36 1.22 -0.15 | 0.58 0.49 0.19 | 0.52 -1.02 0.59 |
| Tl2 | -2.42 1.52 0.04 | -1.41 1.52 0.13 | 0.03 -0.19 -1.03 | 2.00 -0.32 -1.17 | -1.06 0.82 -0.22 | 0.79 -0.80 0.64 |

They add this to e, in C/m²:

```
-0.337  -0.054  -0.050   0.191  -0.016   0.116
 0.145  -0.148  -0.134   0.130   0.048   0.030
 0.011   0.076  -0.202  -0.105   0.009   0.116
```

So the whole tensor is:

```
-0.393  -0.012  -0.033   0.179  -0.056   0.080
 0.061  -0.065  -0.133   0.166   0.016   0.018
-0.016   0.083  -0.185  -0.059  -0.036   0.102
```

Its largest entry has a size of 0.39 ± 0.01 C/m². Worked out again, it changes by 0.004 with every frequency raised by 0.07%, as the tests moved the first frozen mode, with its noise added in quadrature.

The same shifts lower the elastic constants by ΛᵀΦ⁻¹Λ/V, from a mean of 282.5 GPa for C₁₁, C₂₂ and C₃₃ with the atoms held to 118.5. At zero field, in GPa, they are:

```
 83.3   54.3   68.7   -6.9    0.9    6.1
 54.3  103.1   81.6   -2.2    4.5   12.6
 68.7   81.6  169.2  -27.0    0.1   17.1
 -6.9   -2.2  -27.0   25.1    3.3    1.9
  0.9    4.5    0.1    3.3   29.3   -2.9
  6.1   12.6   17.1    1.9   -2.9   31.9
```

The response to a stress is d = e C⁻¹, in pC/N:

```
-7.97   1.25   3.90   9.55  -2.89   0.63
 2.33  -2.09   0.45   7.56  -0.04   0.26
 0.30   3.52  -4.50  -7.06  -0.52   4.51
```

Over all directions, the largest longitudinal coefficient, the charge on two faces for a force across them, is 8.4 ± 0.2 pC/N, along (-0.98, 0.15, -0.13). Worked out again, it changes by 0.15 with every frequency raised by 0.07%, as the tests moved the first frozen mode, with its noise added in quadrature. The strained cells' mesh, cutoff and step weren't tested, and aren't in these error bars. In Kelvin's form, which doubles the shear constants, the lowest eigenvalue of the elastic constants is 26.1 GPa.

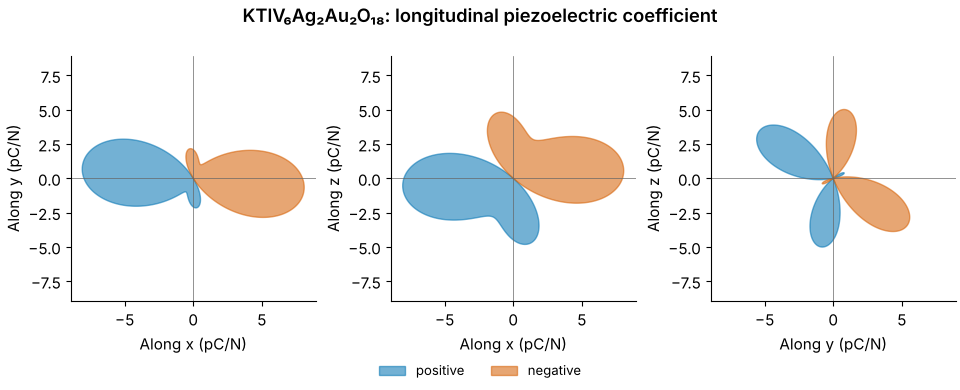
The longitudinal piezoelectric coefficient of ordering F1-2 (P1) in the three Cartesian planes. The distance from the centre is its size along that direction, and the colour its sign. A plane that looks empty has almost none.

#### Polarisation

The point group 1 is polar. A polarisation has a meaning only against a non-polar reference, and the nearest centrosymmetric arrangement that was found in this cell needs an atom to move by 2.39 Å, so none is given.

#### Second harmonics

Third-order perturbation theory in r²SCAN gives the electrons' static second-order susceptibility, half of which is the second-harmonic tensor. In pm/V, with the harmonic's polarisation as rows and the pump's pairs xx, yy, zz, yz, xz and xy as columns, it returned the susceptibility:

```
 7.7146  -5.5265   1.1972  -3.0823   3.3907   5.9216
 5.9216   0.2855   1.7739  -6.9565  -3.0823  -5.5265
 3.3907  -6.9565  12.3479   1.7739   1.1972  -3.0823
```

Halved and averaged over the symmetry, that is:

```
 3.857  -2.763   0.599  -1.541   1.695   2.961
 2.961   0.143   0.887  -3.478  -1.541  -2.763
 1.695  -3.478   6.174   0.887   0.599  -1.541
```

The largest static second-harmonic coefficient is d₃₃ = 6.174 ± 0.005 pm/V, and the root mean square for a powder is 4.69. That error bar is the program's own estimate, and leaves out the cutoff and the relaxation's tolerance, which can matter more. These are the limits at long wavelength. The indices' dispersion, which decides whether the phases can be matched, isn't included.

These values belong to single orderings and aren't averaged. A disordered crystal that holds each ordering and its inverse equally has no net piezoelectricity, polarisation or second harmonic.

The error bars are numerical, and rounded up. They leave out the functional's own error, which is usually the larger, and all effects of temperature.

These are this log's own runs. The modes and the unstrained crystal's tensors are from those of the earlier logs, whose wall times name their builds.

```
Our DFT code, r²SCAN+rVV10, the stress and forces of a strained cell: 60 atoms (P1 at rest), 4×4×4 k-points, 500 eV, 38 s (median of 12 runs) on one NVIDIA GB200 GPU
Our DFT code, r²SCAN+rVV10, the stress and forces of a strained cell: 60 atoms (P1 at rest), 4×4×4 k-points, 500 eV, 53 s (median of 12 runs) on one NVIDIA H100 GPU
```

### Limits

All values are at 0 K, for a single domain.
